# Simulated properties of Cs15Na3Nb2V2AsPO24, polymorph F2 (part 5 of 8)

The nominal charges in Cs15Na3Nb2V2AsPO24 are Cs +1, Na +1, Nb +5, V +5, As +5, P +5 and O -2. A structure search gave the polymorphs and their orderings their names. “The learned potential” is the interatomic potential of that search. PET-MAD and PET-OMat are open learned potentials, and are named wherever they're used. Our DFT code, like VASP, is a plane-wave DFT code. These logs supplement a report on the compound, whose other calculations supply the inputs that aren't derived here.

F2-1, one ordering of polymorph F2, as relaxed in r²SCAN+rVV10 with no U, in fractional coordinates:
P1; a 8.432, b 8.712, c 14.265, α 89.4, β 74.4, γ 88.4
Cs 0.996 0.223 0.541
Cs 0.833 0.727 0.861
Cs 0.172 0.765 0.157
Cs 0.990 0.745 0.513
Cs 0.836 0.262 0.832
Cs 0.273 0.488 0.328
Cs 0.612 0.514 0.672
Cs 0.060 0.440 0.016
Cs 0.508 0.767 0.458
Cs 0.670 0.237 0.158
Cs 0.487 0.247 0.495
Cs 0.661 0.774 0.155
Cs 0.879 0.040 0.331
Cs 0.207 0.949 0.724
Cs 0.455 0.042 0.969
Na 0.193 0.220 0.181
Na 0.323 0.297 0.807
Na 0.343 0.690 0.870
Nb 0.661 0.985 0.684
Nb 0.821 0.502 0.332
V 0.022 0.013 0.990
V 0.499 0.500 0.004
As 0.160 0.485 0.677
P 0.346 0.014 0.303
O 0.614 0.482 0.313
O 0.959 0.518 0.681
O 0.368 0.421 0.107
O 0.872 0.707 0.318
O 0.205 0.556 0.778
O 0.700 0.465 0.003
O 0.199 0.291 0.678
O 0.108 0.832 0.959
O 0.812 0.442 0.459
O 0.280 0.560 0.573
O 0.129 0.143 0.906
O 0.972 0.385 0.240
O 0.229 0.152 0.347
O 0.684 0.972 0.551
O 0.820 0.014 0.986
O 0.513 0.028 0.328
O 0.871 0.973 0.700
O 0.033 0.064 0.104
O 0.565 0.174 0.728
O 0.456 0.431 0.902
O 0.266 0.861 0.344
O 0.535 0.830 0.756
O 0.469 0.696 0.003
O 0.377 0.019 0.191
Cs has 5 to 9 O at 2.82–3.60 Å (uncounted ones from 3.44); Na has 5 O at 2.29–2.52 Å; Nb has 4 O at 1.85–1.86 Å; V has 4 O at 1.71–1.72 Å; As has 4 O at 1.70–1.71 Å; P has 4 O at 1.55–1.56 Å.
By those neighbours, the Cs polyhedra share corners, edges and faces with one another and form a three-dimensional network; the Na polyhedra share edges with one another and form isolated groups; no two Nb share an anion; no two V share an anion; no two As share an anion; no two P share an anion. All the bonds between cations and anions together form a three-dimensional network.

F2-16, an ordering of polymorph F2, as relaxed in r²SCAN+rVV10 with no U, in fractional coordinates:
P1; a 8.437, b 8.728, c 14.246, α 89.3, β 74.2, γ 88.3
Cs 0.494 0.725 0.542
Cs 0.332 0.228 0.860
Cs 0.669 0.266 0.159
Cs 0.487 0.244 0.515
Cs 0.331 0.764 0.831
Cs 0.377 0.542 0.332
Cs 0.705 0.449 0.724
Cs 0.954 0.542 0.971
Cs 0.005 0.269 0.459
Cs 0.165 0.740 0.160
Cs 0.980 0.749 0.496
Cs 0.159 0.276 0.156
Cs 0.771 0.989 0.330
Cs 0.105 0.016 0.673
Cs 0.556 0.943 0.018
Na 0.691 0.723 0.181
Na 0.819 0.798 0.809
Na 0.842 0.195 0.872
Nb 0.158 0.488 0.684
Nb 0.317 0.004 0.333
V 0.658 0.986 0.677
V 0.997 0.002 0.005
As 0.521 0.517 0.990
P 0.843 0.516 0.305
O 0.011 0.527 0.328
O 0.368 0.478 0.701
O 0.537 0.572 0.101
O 0.761 0.364 0.346
O 0.035 0.331 0.756
O 0.320 0.515 0.990
O 0.059 0.675 0.727
O 0.965 0.197 0.003
O 0.728 0.655 0.348
O 0.182 0.473 0.551
O 0.957 0.933 0.901
O 0.873 0.521 0.192
O 0.308 0.942 0.460
O 0.776 0.055 0.568
O 0.198 0.968 0.004
O 0.111 0.983 0.314
O 0.455 0.022 0.683
O 0.866 0.922 0.107
O 0.694 0.792 0.680
O 0.626 0.645 0.906
O 0.368 0.209 0.320
O 0.707 0.063 0.776
O 0.610 0.339 0.960
O 0.471 0.888 0.241
Cs has 5 to 9 O at 2.82–3.58 Å (uncounted ones from 3.45); Na has 5 O at 2.28–2.56 Å; Nb has 4 O at 1.85–1.86 Å; V has 4 O at 1.71–1.72 Å; As has 4 O at 1.70–1.71 Å; P has 4 O at 1.55–1.56 Å.
By those neighbours, the Cs polyhedra share corners, edges and faces with one another and form a three-dimensional network; the Na polyhedra share edges with one another and form isolated groups; no two Nb share an anion; no two V share an anion; no two As share an anion; no two P share an anion. All the bonds between cations and anions together form a three-dimensional network.

F2-38, an ordering of polymorph F2, as relaxed in r²SCAN+rVV10 with no U, in fractional coordinates:
P1; a 8.421, b 8.549, c 14.585, α 89.6, β 74.1, γ 89.1
Cs 0.460 0.733 0.558
Cs 0.317 0.228 0.855
Cs 0.676 0.253 0.160
Cs 0.498 0.263 0.512
Cs 0.328 0.768 0.827
Cs 0.390 0.559 0.324
Cs 0.710 0.445 0.718
Cs 0.956 0.543 0.968
Cs 0.022 0.264 0.458
Cs 0.158 0.745 0.155
Cs 0.991 0.739 0.508
Cs 0.143 0.259 0.158
Cs 0.774 0.957 0.340
Cs 0.111 0.045 0.669
Cs 0.550 0.963 0.003
Na 0.689 0.743 0.156
Na 0.833 0.803 0.805
Na 0.847 0.194 0.872
Nb 0.326 0.012 0.329
Nb 0.513 0.510 0.989
V 0.667 0.989 0.675
V 0.152 0.490 0.694
As 0.842 0.503 0.318
P 0.996 0.001 0.996
O 0.035 0.535 0.328
O 0.349 0.477 0.705
O 0.524 0.570 0.108
O 0.801 0.309 0.331
O 0.031 0.357 0.771
O 0.295 0.512 0.987
O 0.076 0.677 0.719
O 0.966 0.181 0.999
O 0.702 0.606 0.403
O 0.162 0.449 0.577
O 0.966 0.941 0.901
O 0.836 0.559 0.207
O 0.315 0.955 0.454
O 0.789 0.054 0.568
O 0.176 0.968 0.998
O 0.122 0.980 0.308
O 0.464 0.032 0.680
O 0.874 0.922 0.082
O 0.694 0.790 0.679
O 0.630 0.652 0.899
O 0.368 0.223 0.316
O 0.724 0.066 0.770
O 0.602 0.311 0.960
O 0.489 0.904 0.239
Cs has 4 to 8 O at 2.81–3.58 Å (uncounted ones from 3.47); Na has 4 or 5 O at 2.23–2.51 Å; Nb has 4 O at 1.84–1.86 Å; V has 4 O at 1.71–1.73 Å; As has 4 O at 1.70 Å; P has 4 O at 1.55–1.56 Å.
By those neighbours, the Cs polyhedra share corners, edges and faces with one another and form a three-dimensional network; the Na polyhedra share edges with one another and form isolated groups; no two Nb share an anion; no two V share an anion; no two As share an anion; no two P share an anion. All the bonds between cations and anions together form a three-dimensional network.

F2-5, an ordering of polymorph F2, as relaxed in r²SCAN+rVV10 with no U, in fractional coordinates:
P1; a 8.432, b 8.714, c 14.267, α 89.4, β 74.4, γ 88.4
Cs 0.495 0.725 0.542
Cs 0.331 0.230 0.861
Cs 0.670 0.267 0.158
Cs 0.488 0.247 0.514
Cs 0.334 0.764 0.832
Cs 0.377 0.542 0.332
Cs 0.705 0.452 0.725
Cs 0.953 0.544 0.970
Cs 0.006 0.269 0.459
Cs 0.168 0.739 0.159
Cs 0.985 0.750 0.495
Cs 0.159 0.277 0.156
Cs 0.771 0.990 0.328
Cs 0.110 0.017 0.672
Cs 0.558 0.943 0.017
Na 0.690 0.723 0.182
Na 0.821 0.800 0.808
Na 0.842 0.192 0.871
Nb 0.159 0.488 0.685
Nb 0.319 0.004 0.332
V 0.997 0.003 0.005
V 0.520 0.515 0.990
As 0.659 0.987 0.678
P 0.844 0.517 0.304
O 0.011 0.530 0.328
O 0.369 0.475 0.701
O 0.531 0.567 0.104
O 0.764 0.363 0.344
O 0.033 0.332 0.756
O 0.319 0.517 0.987
O 0.063 0.676 0.728
O 0.967 0.198 0.003
O 0.727 0.655 0.347
O 0.182 0.475 0.552
O 0.955 0.933 0.902
O 0.875 0.522 0.191
O 0.310 0.944 0.459
O 0.779 0.063 0.573
O 0.198 0.967 0.004
O 0.112 0.984 0.314
O 0.457 0.021 0.682
O 0.867 0.923 0.107
O 0.697 0.794 0.678
O 0.627 0.646 0.907
O 0.370 0.210 0.319
O 0.703 0.059 0.778
O 0.606 0.335 0.960
O 0.470 0.888 0.241
Cs has 5 to 9 O at 2.82–3.61 Å (uncounted ones from 3.44); Na has 5 O at 2.29–2.53 Å; Nb has 4 O at 1.85–1.86 Å; V has 4 O at 1.71–1.72 Å; As has 4 O at 1.70–1.71 Å; P has 4 O at 1.55–1.56 Å.
By those neighbours, the Cs polyhedra share corners, edges and faces with one another and form a three-dimensional network; the Na polyhedra share edges with one another and form isolated groups; no two Nb share an anion; no two V share an anion; no two As share an anion; no two P share an anion. All the bonds between cations and anions together form a three-dimensional network.

A calculation below may use another cell or other axes, or relax the structure again.

## The vibrations under pressure: polymorph F2 of Cs15Na3Nb2V2AsPO24

### Ordering F2-38 (P1)

It stands for 25% of the polymorph at 300 K. Its modes are its own, so what follows isn't averaged with other orderings.

The modes are from r²SCAN+rVV10, in our DFT code.

Pressure shortens bonds and usually raises their frequencies, and a mode that falls instead may point to a coming distortion. The elastic constants and the atoms' shifts under strain, from strained cells, gave the cell and the atoms for a small pressure of each sign. Each of those cells then had its force constants calculated as the relaxed one had, by displacements of 0.015 Å in r²SCAN+rVV10, in our DFT code.

### The squeezed cell

Its vectors, as rows in Å, are:

```
 8.3699  -0.0104   0.0075
 0.1283   8.4906  -0.0141
 3.9725   0.0100  14.0435
```

It returned this stress in GPa, positive in tension:

```
-0.4380  -0.0001  -0.0002
-0.0001  -0.4383   0.0000
-0.0002   0.0000  -0.4368
```

So its pressure is +0.4375 GPa from the relaxed cell's 0.0002, at a volume -1.20% from it. The largest force left on an atom is 4.2 meV/Å. Its displaced cells returned these forces in eV/Å, with the shifts in Å:

```
at rest
O1 -0.00154 -0.00064 -0.00029
O2 -0.00170 0.00009 -0.00014
O3 0.00006 -0.00016 -0.00029
O4 0.00053 0.00097 -0.00077
O5 0.00106 0.00128 -0.00091
O6 0.00113 -0.00008 0.00002
O7 0.00008 -0.00152 -0.00003
O8 -0.00001 -0.00158 0.00037
O9 0.00103 -0.00100 -0.00128
O10 0.00077 0.00056 0.00266
O11 0.00071 0.00090 0.00155
O12 -0.00017 0.00001 -0.00013
O13 -0.00108 0.00130 -0.00381
O14 -0.00083 -0.00081 0.00099
O15 -0.00137 0.00025 0.00041
O16 0.00266 0.00033 -0.00019
O17 0.00123 -0.00003 -0.00022
O18 0.00074 0.00050 -0.00062
O19 0.00006 0.00077 -0.00011
O20 -0.00059 -0.00091 0.00109
O21 -0.00017 -0.00150 0.00010
O22 -0.00069 -0.00038 -0.00059
O23 -0.00048 0.00135 0.00026
O24 -0.00194 0.00170 0.00229
Na1 0.00018 0.00002 0.00041
Na2 0.00003 0.00064 -0.00042
Na3 -0.00004 -0.00031 -0.00005
P1 -0.00110 -0.00080 -0.00087
V1 0.00110 -0.00012 -0.00030
V2 -0.00095 -0.00109 -0.00075
As1 0.00062 0.00083 0.00169
Nb1 0.00055 -0.00155 0.00015
Nb2 0.00064 0.00039 -0.00097
Cs1 0.00063 0.00015 0.00052
Cs2 -0.00038 0.00001 -0.00034
Cs3 -0.00025 0.00041 0.00017
Cs4 0.00023 -0.00005 0.00053
Cs5 0.00000 0.00016 -0.00037
Cs6 0.00027 0.00018 -0.00035
Cs7 0.00048 0.00030 0.00004
Cs8 -0.00034 -0.00009 -0.00096
Cs9 -0.00014 0.00030 0.00099
Cs10 -0.00050 0.00018 -0.00013
Cs11 -0.00032 -0.00021 0.00111
Cs12 0.00028 -0.00037 0.00060
Cs13 -0.00025 -0.00079 -0.00019
Cs14 -0.00113 0.00073 0.00055
Cs15 0.00090 -0.00026 -0.00144

O1 moved by 0.01500 -0.00002 0.00001
O1 -0.44113 -0.06283 -0.01976
O2 -0.00032 0.00020 -0.00064
O3 0.00332 -0.00037 -0.00171
O4 0.01342 0.02406 -0.00147
O5 0.00087 0.00118 -0.00028
O6 0.00139 -0.00032 -0.00069
O7 0.00050 -0.00132 0.00026
O8 -0.00114 -0.00115 0.00078
O9 0.03208 -0.00779 -0.01823
O10 0.00233 0.00045 0.00541
O11 0.00033 0.00082 0.00194
O12 0.02353 -0.00407 0.02120
O13 0.00122 0.00155 -0.00198
O14 -0.00330 -0.00153 0.00219
O15 -0.00303 0.00115 -0.00098
O16 0.00164 0.00255 -0.00040
O17 0.00016 0.00001 -0.00081
O18 -0.00059 -0.00006 0.00070
O19 -0.00104 0.00074 0.00013
O20 -0.00029 -0.00089 0.00097
O21 0.00335 -0.00586 -0.00003
O22 -0.00065 -0.00026 -0.00044
O23 0.00016 0.00090 0.00064
O24 0.00105 0.00233 0.00070
Na1 -0.00277 0.00230 -0.00038
Na2 0.00000 0.00071 -0.00066
Na3 -0.00006 -0.00041 -0.00028
P1 0.00177 -0.00102 -0.00201
V1 0.00230 -0.00019 -0.00085
V2 -0.00236 -0.00145 -0.00254
As1 0.36064 0.05010 0.01615
Nb1 -0.00292 -0.00097 0.00002
Nb2 -0.00071 0.00095 -0.00027
Cs1 -0.00141 0.00142 0.00230
Cs2 -0.00036 -0.00007 -0.00021
Cs3 -0.00293 -0.00117 -0.00165
Cs4 -0.00197 -0.00113 0.00244
Cs5 0.00003 0.00024 -0.00007
Cs6 0.00190 0.00061 0.00012
Cs7 0.00090 0.00023 0.00020
Cs8 0.00012 -0.00013 -0.00240
Cs9 0.00449 -0.00017 0.00218
Cs10 0.00299 0.00088 -0.00001
Cs11 0.00302 -0.00018 0.00030
Cs12 0.00379 0.00012 0.00146
Cs13 0.00105 -0.00046 -0.00013
Cs14 -0.00167 0.00074 0.00021
Cs15 0.00033 -0.00043 -0.00140

O1 moved by -0.01500 0.00002 -0.00001
O1 0.47706 0.06873 0.02126
O2 -0.00308 -0.00002 0.00036
O3 -0.00323 0.00005 0.00104
O4 -0.01259 -0.02277 -0.00007
O5 0.00125 0.00137 -0.00155
O6 0.00084 0.00017 0.00074
O7 -0.00035 -0.00171 -0.00032
O8 0.00113 -0.00201 -0.00004
O9 -0.03089 0.00605 0.01633
O10 -0.00082 0.00065 -0.00009
O11 0.00109 0.00099 0.00117
O12 -0.02446 0.00419 -0.02219
O13 -0.00341 0.00106 -0.00562
O14 0.00169 -0.00007 -0.00023
O15 0.00031 -0.00066 0.00182
O16 0.00360 -0.00191 0.00002
O17 0.00233 -0.00006 0.00038
O18 0.00209 0.00107 -0.00194
O19 0.00117 0.00081 -0.00035
O20 -0.00088 -0.00092 0.00121
O21 -0.00372 0.00279 0.00025
O22 -0.00073 -0.00051 -0.00074
O23 -0.00112 0.00179 -0.00013
O24 -0.00496 0.00113 0.00388
Na1 0.00311 -0.00230 0.00123
Na2 0.00006 0.00056 -0.00017
Na3 -0.00001 -0.00020 0.00018
P1 -0.00402 -0.00058 0.00028
V1 -0.00012 -0.00006 0.00027
V2 0.00047 -0.00073 0.00104
As1 -0.39732 -0.05543 -0.01473
Nb1 0.00412 -0.00216 0.00026
Nb2 0.00203 -0.00017 -0.00162
Cs1 0.00268 -0.00113 -0.00129
Cs2 -0.00039 0.00010 -0.00048
Cs3 0.00242 0.00202 0.00202
Cs4 0.00244 0.00106 -0.00142
Cs5 -0.00003 0.00006 -0.00067
Cs6 -0.00062 -0.00018 -0.00080
Cs7 0.00006 0.00037 -0.00011
Cs8 -0.00082 -0.00004 0.00050
Cs9 -0.00479 0.00079 -0.00023
Cs10 -0.00402 -0.00052 -0.00026
Cs11 -0.00364 -0.00024 0.00194
Cs12 -0.00322 -0.00089 -0.00027
Cs13 -0.00161 -0.00111 -0.00025
Cs14 -0.00058 0.00071 0.00089
Cs15 0.00148 -0.00009 -0.00149

O1 moved by 0.00023 0.01500 -0.00002
O1 -0.07481 -0.07976 0.00660
O2 -0.00175 -0.00022 -0.00027
O3 0.00038 -0.00131 -0.00112
O4 0.03153 0.01310 -0.00103
O5 0.00107 0.00123 -0.00108
O6 0.00137 -0.00159 -0.00031
O7 0.00071 -0.00266 0.00042
O8 0.00002 -0.00035 0.00115
O9 -0.01133 -0.01226 0.00240
O10 0.00001 -0.00174 0.00115
O11 0.00054 0.00121 0.00135
O12 -0.00677 -0.01230 -0.00272
O13 -0.00095 0.00324 -0.00381
O14 0.00091 0.00230 -0.00140
O15 -0.00227 0.00276 -0.00068
O16 0.00529 0.00687 0.00040
O17 0.00130 0.00036 -0.00039
O18 0.00015 0.00159 -0.00104
O19 -0.00089 0.00256 0.00079
O20 -0.00053 -0.00090 0.00086
O21 -0.00109 0.00238 0.00023
O22 -0.00082 -0.00039 -0.00092
O23 -0.00023 0.00051 0.00062
O24 -0.00174 0.00301 0.00278
Na1 0.00053 -0.00044 0.00069
Na2 0.00002 0.00054 -0.00049
Na3 -0.00007 -0.00032 -0.00002
P1 -0.00006 -0.00270 -0.00051
V1 0.00098 -0.00209 0.00124
V2 -0.00105 0.00008 0.00035
As1 0.05992 0.07337 0.00498
Nb1 -0.00195 -0.00859 -0.00087
Nb2 0.00023 0.00194 -0.00027
Cs1 0.00082 -0.00012 -0.00012
Cs2 -0.00036 -0.00001 -0.00042
Cs3 -0.00116 0.00053 -0.00166
Cs4 -0.00048 0.00013 0.00191
Cs5 -0.00001 0.00013 -0.00009
Cs6 0.00078 0.00273 -0.00023
Cs7 0.00043 0.00081 0.00019
Cs8 -0.00020 0.00039 -0.00071
Cs9 -0.00068 0.00851 -0.00364
Cs10 0.00047 0.00346 -0.00342
Cs11 -0.00006 0.00190 0.00149
Cs12 0.00064 -0.00019 -0.00177
Cs13 0.00150 -0.00676 -0.00016
Cs14 -0.00101 -0.00004 0.00089
Cs15 0.00064 -0.00087 -0.00134

O1 moved by -0.00023 -0.01500 0.00002
O1 0.07046 0.07802 -0.00752
O2 -0.00163 0.00041 -0.00001
O3 -0.00023 0.00099 0.00056
O4 -0.03115 -0.01144 -0.00049
O5 0.00105 0.00133 -0.00074
O6 0.00090 0.00142 0.00034
O7 -0.00054 -0.00039 -0.00048
O8 -0.00006 -0.00280 -0.00040
O9 0.01359 0.01015 -0.00501
O10 0.00154 0.00286 0.00418
O11 0.00087 0.00059 0.00177
O12 0.00664 0.01224 0.00258
O13 -0.00120 -0.00066 -0.00380
O14 -0.00258 -0.00393 0.00340
O15 -0.00050 -0.00226 0.00149
O16 0.00008 -0.00618 -0.00078
O17 0.00116 -0.00042 -0.00006
O18 0.00131 -0.00060 -0.00018
O19 0.00100 -0.00102 -0.00101
O20 -0.00065 -0.00093 0.00133
O21 0.00076 -0.00534 -0.00003
O22 -0.00055 -0.00037 -0.00026
O23 -0.00072 0.00219 -0.00010
O24 -0.00212 0.00038 0.00179
Na1 -0.00020 0.00051 0.00012
Na2 0.00003 0.00073 -0.00034
Na3 -0.00001 -0.00029 -0.00009
P1 -0.00212 0.00110 -0.00123
V1 0.00124 0.00186 -0.00185
V2 -0.00086 -0.00225 -0.00186
As1 -0.05736 -0.07056 -0.00157
Nb1 0.00297 0.00549 0.00119
Nb2 0.00102 -0.00117 -0.00168
Cs1 0.00043 0.00044 0.00119
Cs2 -0.00039 0.00003 -0.00027
Cs3 0.00065 0.00026 0.00199
Cs4 0.00094 -0.00024 -0.00085
Cs5 0.00001 0.00019 -0.00065
Cs6 -0.00023 -0.00237 -0.00047
Cs7 0.00053 -0.00021 -0.00011
Cs8 -0.00047 -0.00056 -0.00122
Cs9 0.00049 -0.00831 0.00603
Cs10 -0.00142 -0.00297 0.00292
Cs11 -0.00054 -0.00223 0.00087
Cs12 -0.00006 -0.00065 0.00289
Cs13 -0.00196 0.00516 -0.00022
Cs14 -0.00126 0.00150 0.00020
Cs15 0.00114 0.00036 -0.00154

O1 moved by 0.00408 0.00001 0.01443
O1 -0.14518 -0.01163 -0.07865
O2 -0.00023 -0.00012 0.00098
O3 0.00128 0.00047 0.00111
O4 0.00399 0.00783 -0.01360
O5 0.00042 0.00030 0.00181
O6 0.00002 0.00034 0.00229
O7 0.00064 -0.00149 0.00190
O8 0.00054 -0.00175 0.00192
O9 -0.01497 -0.00061 -0.01138
O10 0.00317 0.00074 0.00724
O11 0.00170 0.00132 0.00448
O12 0.03520 -0.00274 0.00713
O13 0.00010 0.00255 -0.00763
O14 -0.00440 -0.00179 0.00453
O15 -0.00001 -0.00068 0.00376
O16 0.00174 0.00013 -0.00496
O17 -0.00018 0.00039 0.00070
O18 0.00122 -0.00064 0.00103
O19 -0.00125 0.00138 0.00181
O20 -0.00101 -0.00189 0.00373
O21 0.00126 -0.00227 -0.00290
O22 0.00029 0.00042 0.00237
O23 -0.00066 0.00217 0.00172
O24 -0.00031 0.00044 -0.00120
Na1 -0.00192 0.00224 0.00039
Na2 -0.00005 0.00080 -0.00219
Na3 -0.00017 -0.00031 -0.00168
P1 -0.00321 -0.00072 -0.00451
V1 0.00242 -0.00098 -0.00445
V2 -0.00215 -0.00067 -0.00549
As1 0.11598 0.01809 0.07169
Nb1 -0.00074 -0.00097 0.00731
Nb2 0.00205 -0.00001 -0.00506
Cs1 0.00072 -0.00012 0.00014
Cs2 -0.00026 0.00006 -0.00242
Cs3 -0.00180 -0.00124 0.00031
Cs4 -0.00011 0.00020 0.00136
Cs5 0.00005 0.00008 -0.00244
Cs6 0.00089 0.00042 0.00324
Cs7 0.00086 0.00030 -0.00161
Cs8 -0.00063 -0.00036 -0.00369
Cs9 0.00279 -0.00638 0.00832
Cs10 0.00008 -0.00277 0.00678
Cs11 0.00073 0.00168 0.00492
Cs12 0.00145 -0.00158 0.00183
Cs13 0.00029 -0.00106 0.00252
Cs14 -0.00186 0.00051 -0.00096
Cs15 0.00126 -0.00005 -0.00249

O1 moved by -0.00408 -0.00001 -0.01443
O1 0.14380 0.01033 0.07671
O2 -0.00314 0.00031 -0.00126
O3 -0.00116 -0.00079 -0.00169
O4 -0.00277 -0.00577 0.01217
O5 0.00170 0.00226 -0.00363
O6 0.00225 -0.00050 -0.00225
O7 -0.00046 -0.00156 -0.00196
O8 -0.00057 -0.00140 -0.00117
O9 0.01725 -0.00138 0.00867
O10 -0.00161 0.00037 -0.00190
O11 -0.00028 0.00048 -0.00136
O12 -0.03641 0.00287 -0.00761
O13 -0.00223 0.00005 0.00000
O14 0.00271 0.00019 -0.00254
O15 -0.00275 0.00118 -0.00295
O16 0.00357 0.00051 0.00457
O17 0.00263 -0.00044 -0.00115
O18 0.00026 0.00164 -0.00225
O19 0.00135 0.00017 -0.00203
O20 -0.00016 0.00006 -0.00154
O21 -0.00159 -0.00070 0.00310
O22 -0.00167 -0.00119 -0.00354
O23 -0.00029 0.00052 -0.00119
O24 -0.00356 0.00297 0.00579
Na1 0.00226 -0.00220 0.00042
Na2 0.00011 0.00048 0.00135
Na3 0.00009 -0.00031 0.00156
P1 0.00102 -0.00088 0.00276
V1 -0.00019 0.00074 0.00384
V2 0.00022 -0.00150 0.00397
As1 -0.11616 -0.01678 -0.06684
Nb1 0.00182 -0.00215 -0.00697
Nb2 -0.00078 0.00079 0.00311
Cs1 0.00053 0.00044 0.00093
Cs2 -0.00049 -0.00004 0.00173
Cs3 0.00128 0.00205 -0.00001
Cs4 0.00055 -0.00031 -0.00028
Cs5 -0.00005 0.00023 0.00170
Cs6 -0.00029 -0.00005 -0.00397
Cs7 0.00010 0.00030 0.00168
Cs8 -0.00005 0.00019 0.00178
Cs9 -0.00299 0.00660 -0.00612
Cs10 -0.00100 0.00341 -0.00736
Cs11 -0.00129 -0.00184 -0.00236
Cs12 -0.00087 0.00075 -0.00072
Cs13 -0.00079 -0.00052 -0.00290
Cs14 -0.00042 0.00094 0.00205
Cs15 0.00053 -0.00046 -0.00040

O2 moved by 0.01500 -0.00002 0.00001
O1 -0.00017 -0.00072 0.00083
O2 -0.42706 0.02449 -0.04252
O3 0.00086 0.00015 0.00144
O4 0.00182 0.00090 -0.00077
O5 0.02924 0.03577 -0.03411
O6 0.00162 0.00036 0.00292
O7 0.01129 -0.05168 -0.01087
O8 -0.00194 -0.00060 -0.00091
O9 0.00242 -0.00108 -0.00307
O10 0.01029 0.01249 0.05659
O11 -0.00118 0.00032 -0.00131
O12 0.00005 -0.00012 -0.00048
O13 -0.00426 0.00233 -0.00443
O14 0.00221 -0.00061 -0.00197
O15 -0.00488 0.00004 0.00283
O16 0.00212 0.00045 0.00070
O17 0.00272 -0.00259 -0.00111
O18 0.00001 0.00044 -0.00110
O19 0.00437 0.00365 -0.00086
O20 0.00223 0.00010 0.00251
O21 -0.00102 -0.00092 0.00045
O22 0.00307 -0.00080 0.00062
O23 0.00163 0.00096 0.00102
O24 -0.00208 0.00163 0.00275
Na1 -0.00007 0.00015 0.00037
Na2 -0.00487 0.00248 0.00211
Na3 -0.00359 -0.00251 0.00257
P1 0.00432 -0.00163 0.00119
V1 -0.00438 -0.00035 0.00076
V2 0.36844 -0.02155 0.02963
As1 -0.00145 0.00126 0.00249
Nb1 0.00185 -0.00193 0.00007
Nb2 -0.00314 0.00018 -0.00493
Cs1 0.00541 -0.00108 0.00187
Cs2 0.00573 0.00018 -0.00150
Cs3 -0.00045 0.00034 0.00013
Cs4 0.00456 0.00003 0.00319
Cs5 0.00623 -0.00055 -0.00038
Cs6 0.00109 0.00052 -0.00152
Cs7 -0.00684 0.00026 -0.00153
Cs8 0.00098 0.00066 0.00228
Cs9 -0.00345 -0.00178 -0.00145
Cs10 -0.00031 0.00031 -0.00078
Cs11 -0.00362 0.00197 -0.00108
Cs12 0.00044 -0.00047 -0.00017
Cs13 -0.00094 -0.00082 0.00000
Cs14 0.00083 -0.00048 -0.00055
Cs15 -0.00011 -0.00015 -0.00188

O2 moved by -0.01500 0.00002 -0.00001
O1 -0.00292 -0.00055 -0.00143
O2 0.45705 -0.02695 0.04623
O3 -0.00074 -0.00048 -0.00203
O4 -0.00079 0.00103 -0.00077
O5 -0.02732 -0.03409 0.03315
O6 0.00056 -0.00053 -0.00295
O7 -0.01098 0.04993 0.01114
O8 0.00194 -0.00257 0.00167
O9 -0.00038 -0.00090 0.00053
O10 -0.00842 -0.01172 -0.05260
O11 0.00264 0.00149 0.00446
O12 -0.00038 0.00014 0.00023
O13 0.00215 0.00024 -0.00316
O14 -0.00390 -0.00102 0.00397
O15 0.00220 0.00046 -0.00206
O16 0.00321 0.00020 -0.00109
O17 -0.00037 0.00257 0.00070
O18 0.00149 0.00057 -0.00014
O19 -0.00431 -0.00202 0.00063
O20 -0.00345 -0.00192 -0.00026
O21 0.00069 -0.00208 -0.00025
O22 -0.00450 -0.00001 -0.00181
O23 -0.00262 0.00173 -0.00047
O24 -0.00180 0.00178 0.00183
Na1 0.00042 -0.00012 0.00045
Na2 0.00497 -0.00125 -0.00299
Na3 0.00353 0.00194 -0.00273
P1 -0.00662 0.00004 -0.00295
V1 0.00674 0.00009 -0.00135
V2 -0.40460 0.02203 -0.03502
As1 0.00272 0.00039 0.00088
Nb1 -0.00078 -0.00117 0.00024
Nb2 0.00451 0.00061 0.00296
Cs1 -0.00414 0.00144 -0.00089
Cs2 -0.00647 -0.00028 0.00093
Cs3 -0.00006 0.00048 0.00021
Cs4 -0.00404 -0.00019 -0.00226
Cs5 -0.00622 0.00095 -0.00029
Cs6 -0.00056 -0.00016 0.00083
Cs7 0.00848 0.00029 0.00160
Cs8 -0.00172 -0.00083 -0.00419
Cs9 0.00320 0.00240 0.00348
Cs10 -0.00070 0.00004 0.00054
Cs11 0.00300 -0.00244 0.00334
Cs12 0.00013 -0.00028 0.00140
Cs13 0.00045 -0.00077 -0.00037
Cs14 -0.00317 0.00191 0.00165
Cs15 0.00193 -0.00037 -0.00099

O2 moved by 0.00023 0.01500 -0.00002
O1 -0.00140 -0.00096 -0.00052
O2 0.01608 -0.07077 0.01050
O3 -0.00002 -0.00029 -0.00056
O4 0.00007 0.00014 -0.00036
O5 0.01643 -0.00962 0.00513
O6 0.00121 -0.00180 0.00008
O7 -0.02421 -0.00965 -0.00344
O8 0.00064 -0.00069 -0.00025
O9 0.00188 -0.00244 -0.00255
O10 0.00736 -0.00558 -0.00019
O11 0.00044 0.00193 0.00202
O12 -0.00011 -0.00021 -0.00042
O13 -0.00239 0.00360 -0.00517
O14 -0.00097 0.00008 0.00112
O15 -0.00130 0.00314 0.00086
O16 0.00251 0.00042 -0.00030
O17 -0.00099 0.00551 0.00025
O18 0.00086 0.00076 -0.00078
O19 0.00118 0.00418 -0.00007
O20 -0.00011 -0.00192 0.00186
O21 0.00030 -0.00081 0.00040
O22 -0.00078 0.00065 -0.00025
O23 -0.00102 0.00022 -0.00063
O24 -0.00182 0.00166 0.00203
Na1 0.00018 -0.00001 0.00051
Na2 0.00014 0.00026 -0.00062
Na3 -0.00014 -0.00052 0.00017
P1 -0.00136 -0.00237 -0.00101
V1 0.00294 -0.00498 -0.00066
V2 -0.01748 0.07428 -0.00173
As1 0.00037 0.00217 0.00244
Nb1 0.00052 -0.00251 0.00111
Nb2 0.00074 0.00259 -0.00090
Cs1 0.00159 0.00528 -0.00366
Cs2 -0.00028 0.00425 -0.00250
Cs3 -0.00027 0.00043 0.00027
Cs4 0.00139 -0.00017 -0.00253
Cs5 -0.00075 0.00503 -0.00012
Cs6 0.00039 0.00061 -0.00006
Cs7 0.00078 0.00225 0.00017
Cs8 -0.00016 0.00068 -0.00126
Cs9 -0.00012 0.00032 0.00064
Cs10 -0.00050 0.00017 -0.00015
Cs11 -0.00008 -0.00038 0.00143
Cs12 0.00028 -0.00033 0.00104
Cs13 -0.00043 -0.00135 0.00005
Cs14 -0.00253 -0.00230 0.00005
Cs15 0.00094 -0.00090 -0.00144

O2 moved by -0.00023 -0.01500 0.00002
O1 -0.00166 -0.00032 -0.00004
O2 -0.02187 0.07087 -0.01149
O3 0.00015 -0.00004 -0.00002
O4 0.00099 0.00179 -0.00118
O5 -0.01438 0.01253 -0.00710
O6 0.00105 0.00165 -0.00004
O7 0.02394 0.00634 0.00333
O8 -0.00069 -0.00246 0.00099
O9 0.00020 0.00044 -0.00002
O10 -0.00573 0.00689 0.00598
O11 0.00095 -0.00013 0.00107
O12 -0.00022 0.00023 0.00017
O13 0.00020 -0.00099 -0.00245
O14 -0.00065 -0.00167 0.00083
O15 -0.00150 -0.00264 0.00000
O16 0.00281 0.00024 -0.00006
O17 0.00352 -0.00561 -0.00071
O18 0.00060 0.00023 -0.00045
O19 -0.00102 -0.00265 -0.00016
O20 -0.00104 0.00009 0.00031
O21 -0.00065 -0.00218 -0.00019
O22 -0.00056 -0.00140 -0.00092
O23 0.00008 0.00249 0.00115
O24 -0.00207 0.00174 0.00256
Na1 0.00017 0.00005 0.00031
Na2 -0.00011 0.00103 -0.00020
Na3 0.00005 -0.00012 -0.00025
P1 -0.00078 0.00076 -0.00072
V1 -0.00084 0.00475 0.00008
V2 0.01826 -0.07697 0.00039
As1 0.00085 -0.00051 0.00094
Nb1 0.00059 -0.00060 -0.00080
Nb2 0.00051 -0.00182 -0.00103
Cs1 -0.00025 -0.00473 0.00440
Cs2 -0.00040 -0.00450 0.00211
Cs3 -0.00023 0.00038 0.00006
Cs4 -0.00090 0.00001 0.00355
Cs5 0.00083 -0.00433 -0.00035
Cs6 0.00016 -0.00024 -0.00065
Cs7 0.00007 -0.00164 -0.00009
Cs8 -0.00052 -0.00085 -0.00062
Cs9 -0.00019 0.00024 0.00130
Cs10 -0.00050 0.00019 -0.00012
Cs11 -0.00058 -0.00002 0.00077
Cs12 0.00029 -0.00041 0.00016
Cs13 -0.00007 -0.00024 -0.00042
Cs14 0.00031 0.00377 0.00105
Cs15 0.00083 0.00039 -0.00145

O2 moved by 0.00408 0.00001 0.01443
O1 -0.00164 -0.00078 0.00128
O2 -0.16309 0.01806 -0.08121
O3 0.00097 0.00045 0.00301
O4 0.00039 0.00087 0.00100
O5 -0.00419 0.01846 -0.02486
O6 0.00377 0.00042 0.00426
O7 -0.00085 -0.02240 -0.00984
O8 -0.00176 -0.00130 0.00100
O9 0.00016 -0.00054 0.00076
O10 0.03143 0.00182 0.01313
O11 -0.00112 0.00086 0.00048
O12 0.00002 -0.00031 0.00197
O13 0.00028 0.00044 -0.00105
O14 0.00029 0.00007 -0.00217
O15 -0.00452 -0.00052 0.00401
O16 0.00320 0.00062 0.00118
O17 0.00193 -0.00083 -0.00439
O18 -0.00048 -0.00001 0.00081
O19 0.00114 0.00113 -0.00240
O20 0.00144 -0.00038 0.00107
O21 -0.00011 -0.00145 0.00156
O22 0.00022 -0.00134 -0.00279
O23 0.00120 0.00092 0.00098
O24 -0.00264 0.00236 0.00444
Na1 0.00007 0.00000 -0.00070
Na2 -0.00162 0.00115 0.00149
Na3 -0.00098 -0.00095 0.00155
P1 0.00384 -0.00069 -0.00154
V1 -0.00065 0.00032 0.00417
V2 0.13411 -0.00821 0.08615
As1 0.00094 0.00086 -0.00145
Nb1 0.00033 -0.00194 -0.00347
Nb2 -0.00446 -0.00023 -0.00522
Cs1 0.00123 -0.00379 0.00639
Cs2 0.00131 -0.00349 0.00479
Cs3 -0.00022 0.00039 -0.00136
Cs4 0.00312 -0.00234 0.00060
Cs5 0.00175 0.00246 0.00305
Cs6 0.00019 0.00031 -0.00211
Cs7 -0.00274 0.00035 0.00164
Cs8 0.00187 -0.00016 -0.00164
Cs9 -0.00150 -0.00066 -0.00016
Cs10 -0.00041 0.00025 -0.00197
Cs11 -0.00164 0.00088 0.00042
Cs12 0.00026 -0.00043 -0.00139
Cs13 0.00000 -0.00074 -0.00115
Cs14 -0.00070 0.00022 0.00205
Cs15 -0.00013 -0.00016 -0.00236

O2 moved by -0.00408 -0.00001 -0.01443
O1 -0.00143 -0.00050 -0.00184
O2 0.16239 -0.01799 0.07965
O3 -0.00083 -0.00077 -0.00357
O4 0.00066 0.00105 -0.00252
O5 0.00651 -0.01593 0.02292
O6 -0.00147 -0.00057 -0.00416
O7 0.00119 0.01916 0.00970
O8 0.00171 -0.00185 -0.00026
O9 0.00190 -0.00145 -0.00331
O10 -0.03071 -0.00070 -0.00778
O11 0.00251 0.00093 0.00260
O12 -0.00036 0.00033 -0.00221
O13 -0.00244 0.00215 -0.00653
O14 -0.00194 -0.00168 0.00415
O15 0.00174 0.00100 -0.00316
O16 0.00212 0.00003 -0.00154
O17 0.00054 0.00079 0.00392
O18 0.00195 0.00100 -0.00203
O19 -0.00100 0.00040 0.00217
O20 -0.00259 -0.00143 0.00109
O21 -0.00023 -0.00153 -0.00134
O22 -0.00158 0.00057 0.00159
O23 -0.00213 0.00176 -0.00046
O24 -0.00124 0.00105 0.00016
Na1 0.00028 0.00003 0.00151
Na2 0.00166 0.00014 -0.00229
Na3 0.00090 0.00032 -0.00162
P1 -0.00599 -0.00090 -0.00019
V1 0.00283 -0.00055 -0.00474
V2 -0.13841 0.00636 -0.08633
As1 0.00030 0.00080 0.00480
Nb1 0.00076 -0.00117 0.00375
Nb2 0.00565 0.00099 0.00324
Cs1 0.00010 0.00435 -0.00552
Cs2 -0.00201 0.00319 -0.00519
Cs3 -0.00029 0.00042 0.00168
Cs4 -0.00262 0.00214 0.00029
Cs5 -0.00169 -0.00196 -0.00365
Cs6 0.00035 0.00006 0.00139
Cs7 0.00367 0.00026 -0.00156
Cs8 -0.00252 -0.00001 -0.00027
Cs9 0.00122 0.00125 0.00212
Cs10 -0.00059 0.00011 0.00169
Cs11 0.00099 -0.00130 0.00178
Cs12 0.00030 -0.00032 0.00258
Cs13 -0.00050 -0.00085 0.00077
Cs14 -0.00156 0.00122 -0.00095
Cs15 0.00191 -0.00035 -0.00053

O3 moved by 0.01500 -0.00002 0.00001
O1 0.00175 -0.00039 0.00007
O2 -0.00089 0.00000 0.00057
O3 -0.09667 -0.04626 -0.11908
O4 0.00163 -0.00011 0.00063
O5 0.00078 0.00091 -0.00130
O6 0.01319 0.00379 0.01765
O7 -0.00003 -0.00137 0.00008
O8 0.00125 -0.00205 -0.00117
O9 0.00106 -0.00084 0.00096
O10 0.00091 0.00073 0.00369
O11 0.00083 0.00106 0.00024
O12 0.00807 -0.00114 0.00663
O13 -0.00096 0.00113 -0.00278
O14 -0.00121 -0.00114 0.00227
O15 0.00116 -0.00042 0.00025
O16 0.00111 -0.00043 -0.00158
O17 0.00125 -0.00001 0.00047
O18 0.00431 0.00222 -0.00288
O19 0.00011 0.00052 0.00064
O20 -0.01613 -0.01815 0.00433
O21 -0.00128 -0.00157 0.00044
O22 -0.00055 0.00006 0.00045
O23 -0.01432 0.01898 -0.00467
O24 -0.00512 0.00365 0.00436
Na1 0.01538 0.00999 0.00546
Na2 0.00098 0.00096 -0.00073
Na3 0.00118 -0.00051 -0.00019
P1 -0.00488 -0.00118 0.00262
V1 0.00108 0.00008 -0.00181
V2 -0.00160 -0.00121 -0.00138
As1 -0.00303 0.00271 -0.00448
Nb1 0.00322 -0.00170 -0.00120
Nb2 0.09132 0.02935 0.09106
Cs1 0.00061 0.00010 -0.00026
Cs2 -0.00144 -0.00061 -0.00116
Cs3 0.00192 0.00182 0.00078
Cs4 0.00027 0.00004 -0.00024
Cs5 -0.00109 0.00079 -0.00136
Cs6 0.00295 0.00050 -0.00272
Cs7 0.00069 0.00006 -0.00117
Cs8 -0.00483 0.00103 0.00180
Cs9 -0.00020 0.00043 0.00051
Cs10 -0.00128 0.00191 0.00204
Cs11 -0.00028 -0.00033 0.00056
Cs12 -0.00186 -0.00208 0.00219
Cs13 -0.00115 -0.00091 -0.00072
Cs14 -0.00113 0.00069 0.00016
Cs15 0.00292 -0.00106 -0.00002

O3 moved by -0.01500 0.00002 -0.00001
O1 -0.00479 -0.00090 -0.00062
O2 -0.00249 0.00019 -0.00085
O3 0.09495 0.04523 0.11891
O4 -0.00058 0.00201 -0.00215
O5 0.00133 0.00164 -0.00054
O6 -0.01074 -0.00408 -0.01809
O7 0.00018 -0.00167 -0.00013
O8 -0.00128 -0.00110 0.00190
O9 0.00099 -0.00114 -0.00348
O10 0.00063 0.00038 0.00164
O11 0.00058 0.00075 0.00284
O12 -0.00832 0.00113 -0.00678
O13 -0.00120 0.00146 -0.00483
O14 -0.00045 -0.00047 -0.00027
O15 -0.00389 0.00093 0.00054
O16 0.00423 0.00109 0.00121
O17 0.00122 -0.00004 -0.00090
O18 -0.00282 -0.00119 0.00161
O19 0.00001 0.00101 -0.00085
O20 0.01486 0.01626 -0.00197
O21 0.00093 -0.00141 -0.00023
O22 -0.00082 -0.00082 -0.00160
O23 0.01326 -0.01613 0.00528
O24 0.00122 -0.00026 0.00020
Na1 -0.01421 -0.00900 -0.00421
Na2 -0.00090 0.00032 -0.00011
Na3 -0.00123 -0.00011 0.00008
P1 0.00266 -0.00043 -0.00431
V1 0.00112 -0.00031 0.00119
V2 -0.00031 -0.00096 -0.00013
As1 0.00426 -0.00101 0.00778
Nb1 -0.00215 -0.00141 0.00151
Nb2 -0.08898 -0.02883 -0.09372
Cs1 0.00066 0.00020 0.00129
Cs2 0.00067 0.00062 0.00046
Cs3 -0.00236 -0.00106 -0.00040
Cs4 0.00020 -0.00014 0.00128
Cs5 0.00107 -0.00047 0.00062
Cs6 -0.00239 -0.00014 0.00199
Cs7 0.00027 0.00053 0.00123
Cs8 0.00416 -0.00119 -0.00369
Cs9 -0.00008 0.00016 0.00146
Cs10 0.00007 -0.00149 -0.00226
Cs11 -0.00035 -0.00010 0.00165
Cs12 0.00242 0.00135 -0.00097
Cs13 0.00065 -0.00068 0.00033
Cs14 -0.00113 0.00076 0.00093
Cs15 -0.00112 0.00056 -0.00285

O3 moved by 0.00023 0.01500 -0.00002
O1 -0.00170 -0.00177 0.00043
O2 -0.00137 -0.00004 0.00042
O3 -0.04744 -0.08691 -0.10809
O4 -0.00014 -0.00063 -0.00162
O5 0.00065 0.00099 -0.00026
O6 0.01750 -0.00486 -0.00206
O7 -0.00005 -0.00157 0.00036
O8 -0.00077 0.00134 0.00051
O9 0.00116 -0.00134 -0.00061
O10 0.00094 0.00072 0.00393
O11 0.00079 0.00125 0.00028
O12 0.00036 -0.00344 0.00112
O13 -0.00065 0.00094 -0.00171
O14 -0.00115 -0.00101 0.00196
O15 -0.00205 0.00177 -0.00118
O16 0.00133 0.00126 0.00004
O17 0.00120 0.00006 0.00029
O18 0.00241 0.00458 -0.00271
O19 0.00015 0.00043 0.00051
O20 -0.01507 -0.02429 -0.00025
O21 0.00074 0.00206 -0.00190
O22 -0.00057 0.00027 -0.00030
O23 0.00218 0.00978 0.01484
O24 -0.00320 0.01062 0.01021
Na1 0.01079 0.01375 0.00528
Na2 0.00038 0.00130 -0.00058
Na3 0.00065 -0.00144 -0.00050
P1 -0.00130 -0.00508 0.00251
V1 0.00119 0.00016 -0.00127
V2 -0.00108 -0.00096 -0.00205
As1 0.00089 0.00334 0.00013
Nb1 0.00309 -0.00702 -0.00415
Nb2 0.03143 0.08659 0.08480
Cs1 0.00052 0.00026 -0.00018
Cs2 -0.00099 -0.00109 -0.00106
Cs3 -0.00008 0.00248 0.00214
Cs4 0.00013 -0.00008 0.00009
Cs5 -0.00022 0.00089 -0.00031
Cs6 0.00066 0.00305 -0.00243
Cs7 0.00053 0.00018 -0.00125
Cs8 -0.00127 0.00181 -0.00005
Cs9 0.00000 0.00022 0.00060
Cs10 0.00103 0.00186 0.00037
Cs11 -0.00019 -0.00015 0.00040
Cs12 -0.00115 -0.00198 0.00207
Cs13 -0.00038 -0.00174 -0.00059
Cs14 -0.00112 0.00061 0.00013
Cs15 0.00123 -0.00713 0.00168

O3 moved by -0.00023 -0.01500 0.00002
O1 -0.00137 0.00050 -0.00101
O2 -0.00202 0.00022 -0.00069
O3 0.04655 0.08489 0.10747
O4 0.00120 0.00257 0.00009
O5 0.00146 0.00157 -0.00155
O6 -0.01494 0.00468 0.00207
O7 0.00021 -0.00147 -0.00041
O8 0.00074 -0.00447 0.00020
O9 0.00090 -0.00065 -0.00195
O10 0.00061 0.00040 0.00141
O11 0.00063 0.00054 0.00280
O12 -0.00072 0.00345 -0.00139
O13 -0.00150 0.00164 -0.00587
O14 -0.00051 -0.00061 0.00004
O15 -0.00070 -0.00127 0.00198
O16 0.00396 -0.00061 -0.00041
O17 0.00127 -0.00011 -0.00073
O18 -0.00090 -0.00356 0.00144
O19 -0.00003 0.00111 -0.00072
O20 0.01394 0.02236 0.00252
O21 -0.00109 -0.00503 0.00212
O22 -0.00081 -0.00104 -0.00089
O23 -0.00331 -0.00678 -0.01468
O24 -0.00069 -0.00712 -0.00551
Na1 -0.00952 -0.01306 -0.00407
Na2 -0.00031 0.00000 -0.00026
Na3 -0.00071 0.00081 0.00039
P1 -0.00092 0.00346 -0.00419
V1 0.00102 -0.00038 0.00066
V2 -0.00083 -0.00121 0.00052
As1 0.00034 -0.00170 0.00325
Nb1 -0.00195 0.00389 0.00439
Nb2 -0.03036 -0.08480 -0.08691
Cs1 0.00074 0.00005 0.00121
Cs2 0.00023 0.00108 0.00037
Cs3 -0.00029 -0.00197 -0.00174
Cs4 0.00033 -0.00001 0.00096
Cs5 0.00021 -0.00055 -0.00043
Cs6 -0.00011 -0.00268 0.00168
Cs7 0.00043 0.00041 0.00131
Cs8 0.00059 -0.00197 -0.00186
Cs9 -0.00028 0.00036 0.00136
Cs10 -0.00207 -0.00144 -0.00060
Cs11 -0.00044 -0.00027 0.00181
Cs12 0.00173 0.00122 -0.00085
Cs13 -0.00012 0.00016 0.00020
Cs14 -0.00115 0.00084 0.00096
Cs15 0.00056 0.00660 -0.00452

O3 moved by 0.00408 0.00001 0.01443
O1 -0.00198 -0.00135 0.00156
O2 0.00018 -0.00021 0.00287
O3 -0.13629 -0.11102 -0.38605
O4 0.00126 -0.00143 0.00067
O5 -0.00086 -0.00014 0.00240
O6 0.05364 -0.00279 -0.00757
O7 -0.00063 -0.00068 0.00251
O8 0.00029 0.00001 -0.00443
O9 0.00212 -0.00058 0.00279
O10 0.00152 0.00142 0.01073
O11 -0.00057 -0.00028 -0.00194
O12 0.00843 -0.00183 0.00344
O13 -0.00014 0.00127 0.00195
O14 -0.00269 -0.00235 0.00685
O15 0.00035 0.00084 -0.00362
O16 -0.00087 0.00061 -0.00111
O17 0.00170 -0.00004 0.00263
O18 0.00330 0.00290 -0.00796
O19 0.00035 -0.00058 0.00359
O20 -0.01768 -0.03093 0.03185
O21 -0.00143 -0.00529 0.00138
O22 0.00043 0.00158 0.00412
O23 -0.02162 0.05073 -0.00153
O24 -0.00393 0.01076 0.00559
Na1 0.00581 0.00379 0.00908
Na2 0.00257 0.00310 -0.00340
Na3 0.00313 -0.00237 -0.00200
P1 -0.00353 -0.00312 0.00842
V1 0.00054 0.00081 -0.00727
V2 -0.00154 -0.00129 -0.00839
As1 -0.00121 0.00424 -0.00439
Nb1 0.00545 -0.00310 -0.00562
Nb2 0.10721 0.08281 0.33750
Cs1 -0.00005 -0.00012 -0.00372
Cs2 -0.00298 -0.00260 -0.00293
Cs3 -0.00021 0.00294 0.00811
Cs4 -0.00027 0.00063 -0.00310
Cs5 -0.00267 0.00253 -0.00336
Cs6 0.00142 0.00193 0.00195
Cs7 0.00061 -0.00081 -0.00490
Cs8 -0.00157 0.00029 0.00302
Cs9 0.00047 0.00123 -0.00211
Cs10 0.00118 0.00033 0.00732
Cs11 0.00055 -0.00080 -0.00260
Cs12 0.00112 0.00009 0.00640
Cs13 -0.00131 -0.00151 -0.00133
Cs14 -0.00095 0.00046 -0.00180
Cs15 0.00137 -0.00005 0.00442

O3 moved by -0.00408 -0.00001 -0.01443
O1 -0.00111 0.00008 -0.00218
O2 -0.00358 0.00040 -0.00316
O3 0.14471 0.11946 0.41023
O4 -0.00022 0.00336 -0.00224
O5 0.00299 0.00269 -0.00421
O6 -0.05251 0.00276 0.00799
O7 0.00080 -0.00236 -0.00257
O8 -0.00032 -0.00318 0.00522
O9 -0.00003 -0.00142 -0.00539
O10 0.00002 -0.00032 -0.00541
O11 0.00199 0.00209 0.00511
O12 -0.00873 0.00188 -0.00377
O13 -0.00203 0.00135 -0.00962
O14 0.00105 0.00075 -0.00490
O15 -0.00311 -0.00036 0.00450
O16 0.00619 0.00004 0.00071
O17 0.00076 -0.00001 -0.00308
O18 -0.00186 -0.00197 0.00680
O19 -0.00023 0.00215 -0.00384
O20 0.01696 0.02981 -0.03017
O21 0.00109 0.00227 -0.00121
O22 -0.00180 -0.00236 -0.00531
O23 0.02127 -0.04914 0.00235
O24 0.00008 -0.00738 -0.00110
Na1 -0.00493 -0.00322 -0.00813
Na2 -0.00254 -0.00185 0.00257
Na3 -0.00323 0.00177 0.00189
P1 0.00135 0.00157 -0.01028
V1 0.00166 -0.00106 0.00670
V2 -0.00036 -0.00089 0.00688
As1 0.00244 -0.00260 0.00785
Nb1 -0.00437 0.00000 0.00603
Nb2 -0.11473 -0.09100 -0.36505
Cs1 0.00131 0.00042 0.00477
Cs2 0.00227 0.00266 0.00226
Cs3 -0.00022 -0.00226 -0.00774
Cs4 0.00073 -0.00071 0.00417
Cs5 0.00271 -0.00225 0.00262
Cs6 -0.00092 -0.00156 -0.00198
Cs7 0.00034 0.00142 0.00503
Cs8 0.00099 -0.00049 -0.00501
Cs9 -0.00074 -0.00063 0.00411
Cs10 -0.00226 0.00006 -0.00757
Cs11 -0.00118 0.00037 0.00483
Cs12 -0.00059 -0.00086 -0.00520
Cs13 0.00081 -0.00008 0.00098
Cs14 -0.00131 0.00099 0.00290
Cs15 0.00041 -0.00035 -0.00739

O4 moved by 0.01500 -0.00002 0.00001
O1 0.01162 0.03083 -0.00051
O2 -0.00038 -0.00038 -0.00065
O3 0.00117 -0.00084 0.00017
O4 -0.08053 -0.07159 -0.00676
O5 0.00089 0.00106 -0.00050
O6 0.00234 0.00030 -0.00078
O7 0.00022 -0.00144 0.00019
O8 -0.00179 -0.00112 0.00099
O9 -0.01026 -0.01266 -0.00456
O10 0.00350 0.00195 0.00505
O11 0.00045 0.00098 0.00187
O12 -0.01206 -0.00684 0.00276
O13 0.00065 0.00138 -0.00404
O14 -0.00309 -0.00183 0.00250
O15 -0.00255 0.00031 -0.00031
O16 0.00616 -0.00053 -0.00006
O17 -0.00002 0.00089 -0.00101
O18 -0.00029 0.00088 0.00014
O19 -0.00034 0.00082 0.00004
O20 -0.00059 -0.00099 0.00137
O21 0.00652 0.00091 -0.00062
O22 -0.00066 -0.00030 -0.00030
O23 0.00083 0.00030 0.00153
O24 -0.00051 0.00199 0.00163
Na1 -0.00020 0.00022 0.00015
Na2 0.00008 0.00065 -0.00061
Na3 0.00005 -0.00036 -0.00048
P1 0.00087 -0.00136 -0.00158
V1 0.00255 -0.00021 -0.00128
V2 -0.00219 -0.00101 -0.00229
As1 0.07354 0.05868 -0.00292
Nb1 -0.00625 -0.00373 0.00131
Nb2 -0.00143 0.00121 -0.00117
Cs1 0.00018 0.00055 0.00126
Cs2 -0.00044 0.00000 -0.00005
Cs3 0.00475 0.00125 0.00370
Cs4 0.00137 -0.00071 0.00121
Cs5 -0.00005 0.00017 -0.00031
Cs6 -0.00582 0.00209 -0.00041
Cs7 0.00089 0.00024 -0.00017
Cs8 0.00009 0.00002 -0.00125
Cs9 0.00793 0.00004 0.00514
Cs10 -0.00030 -0.00087 0.00154
Cs11 0.00004 -0.00114 -0.00037
Cs12 0.00222 0.00059 0.00214
Cs13 0.00237 -0.00065 -0.00025
Cs14 -0.00180 0.00085 0.00020
Cs15 0.00029 -0.00058 -0.00167

O4 moved by -0.01500 0.00002 -0.00001
O1 -0.01440 -0.03144 -0.00008
O2 -0.00300 0.00058 0.00037
O3 -0.00104 0.00053 -0.00075
O4 0.08206 0.07464 0.00497
O5 0.00123 0.00149 -0.00133
O6 -0.00008 -0.00045 0.00082
O7 -0.00005 -0.00160 -0.00025
O8 0.00176 -0.00205 -0.00024
O9 0.01243 0.01046 0.00194
O10 -0.00195 -0.00081 0.00029
O11 0.00096 0.00082 0.00125
O12 0.01178 0.00664 -0.00290
O13 -0.00280 0.00120 -0.00357
O14 0.00143 0.00020 -0.00052
O15 -0.00020 0.00018 0.00113
O16 -0.00087 0.00117 -0.00032
O17 0.00249 -0.00096 0.00057
O18 0.00177 0.00010 -0.00135
O19 0.00046 0.00071 -0.00027
O20 -0.00058 -0.00084 0.00082
O21 -0.00691 -0.00395 0.00082
O22 -0.00071 -0.00047 -0.00088
O23 -0.00179 0.00242 -0.00102
O24 -0.00335 0.00140 0.00294
Na1 0.00052 -0.00017 0.00066
Na2 -0.00002 0.00062 -0.00023
Na3 -0.00013 -0.00026 0.00037
P1 -0.00306 -0.00022 -0.00017
V1 -0.00035 -0.00001 0.00069
V2 0.00028 -0.00118 0.00076
As1 -0.07346 -0.05817 0.00636
Nb1 0.00735 0.00069 -0.00100
Nb2 0.00271 -0.00045 -0.00077
Cs1 0.00107 -0.00024 -0.00020
Cs2 -0.00031 0.00002 -0.00064
Cs3 -0.00542 -0.00051 -0.00361
Cs4 -0.00099 0.00059 -0.00004
Cs5 0.00005 0.00014 -0.00043
Cs6 0.00636 -0.00177 -0.00029
Cs7 0.00007 0.00035 0.00025
Cs8 -0.00078 -0.00020 -0.00068
Cs9 -0.00781 0.00047 -0.00277
Cs10 -0.00068 0.00124 -0.00180
Cs11 -0.00065 0.00071 0.00259
Cs12 -0.00154 -0.00136 -0.00104
Cs13 -0.00286 -0.00095 -0.00012
Cs14 -0.00047 0.00061 0.00089
Cs15 0.00150 0.00007 -0.00122

O4 moved by 0.00023 0.01500 -0.00002
O1 0.02240 0.01185 0.00016
O2 -0.00174 -0.00074 -0.00023
O3 -0.00099 -0.00177 -0.00248
O4 -0.07849 -0.46496 0.02679
O5 0.00119 0.00113 -0.00124
O6 0.00147 -0.00101 -0.00013
O7 0.00016 -0.00235 0.00019
O8 -0.00041 -0.00065 0.00131
O9 -0.00515 0.03194 0.01634
O10 0.00030 -0.00192 0.00128
O11 0.00065 0.00132 0.00168
O12 -0.00351 0.02337 -0.02223
O13 -0.00061 0.00382 -0.00583
O14 -0.00088 0.00098 -0.00214
O15 -0.00185 0.00136 -0.00002
O16 -0.00139 0.00410 0.00017
O17 0.00159 0.00080 -0.00041
O18 0.00061 0.00290 -0.00042
O19 -0.00007 0.00284 0.00065
O20 -0.00073 -0.00069 0.00090
O21 0.00216 -0.00222 0.00028
O22 -0.00080 -0.00040 -0.00091
O23 0.00031 -0.00053 0.00142
O24 -0.00134 0.00474 0.00382
Na1 0.00234 -0.00328 0.00129
Na2 0.00007 0.00043 -0.00038
Na3 0.00001 -0.00020 -0.00016
P1 -0.00055 -0.00235 -0.00105
V1 0.00044 -0.00250 0.00159
V2 -0.00103 -0.00009 0.00016
As1 0.06423 0.38930 -0.02059
Nb1 0.00099 -0.00546 0.00070
Nb2 0.00059 0.00276 0.00040
Cs1 0.00202 -0.00179 -0.00166
Cs2 -0.00042 0.00013 -0.00035
Cs3 0.00151 0.00392 0.00029
Cs4 -0.00022 0.00276 0.00166
Cs5 -0.00006 -0.00001 -0.00037
Cs6 0.00073 0.00154 0.00000
Cs7 0.00041 0.00081 -0.00014
Cs8 -0.00026 0.00060 0.00047
Cs9 -0.00033 0.00501 -0.00012
Cs10 -0.00205 -0.00299 0.00182
Cs11 -0.00137 -0.00249 -0.00108
Cs12 0.00066 0.00304 -0.00049
Cs13 -0.00022 -0.00214 -0.00011
Cs14 -0.00114 0.00016 0.00082
Cs15 0.00075 -0.00103 -0.00165

O4 moved by -0.00023 -0.01500 0.00002
O1 -0.02485 -0.01293 -0.00075
O2 -0.00165 0.00091 -0.00005
O3 0.00110 0.00142 0.00188
O4 0.07160 0.42878 -0.02555
O5 0.00094 0.00142 -0.00059
O6 0.00079 0.00084 0.00017
O7 0.00000 -0.00071 -0.00025
O8 0.00038 -0.00248 -0.00054
O9 0.00700 -0.03303 -0.01825
O10 0.00123 0.00299 0.00401
O11 0.00077 0.00049 0.00142
O12 0.00309 -0.02278 0.02125
O13 -0.00157 -0.00120 -0.00177
O14 -0.00076 -0.00256 0.00414
O15 -0.00089 -0.00085 0.00084
O16 0.00680 -0.00342 -0.00054
O17 0.00087 -0.00083 -0.00004
O18 0.00087 -0.00187 -0.00085
O19 0.00019 -0.00128 -0.00087
O20 -0.00045 -0.00113 0.00129
O21 -0.00249 -0.00068 -0.00008
O22 -0.00058 -0.00037 -0.00026
O23 -0.00125 0.00320 -0.00089
O24 -0.00259 -0.00131 0.00076
Na1 -0.00197 0.00332 -0.00045
Na2 -0.00001 0.00085 -0.00045
Na3 -0.00008 -0.00041 0.00005
P1 -0.00167 0.00071 -0.00066
V1 0.00177 0.00224 -0.00220
V2 -0.00087 -0.00206 -0.00164
As1 -0.05528 -0.35069 0.02128
Nb1 0.00011 0.00224 -0.00041
Nb2 0.00068 -0.00195 -0.00232
Cs1 -0.00074 0.00209 0.00266
Cs2 -0.00033 -0.00011 -0.00034
Cs3 -0.00202 -0.00309 0.00003
Cs4 0.00068 -0.00288 -0.00058
Cs5 0.00006 0.00032 -0.00038
Cs6 -0.00021 -0.00112 -0.00070
Cs7 0.00054 -0.00021 0.00022
Cs8 -0.00042 -0.00076 -0.00237
Cs9 0.00001 -0.00440 0.00208
Cs10 0.00101 0.00334 -0.00204
Cs11 0.00071 0.00207 0.00327
Cs12 -0.00009 -0.00380 0.00168
Cs13 -0.00035 -0.00007 -0.00022
Cs14 -0.00112 0.00128 0.00028
Cs15 0.00105 0.00050 -0.00124

O4 moved by 0.00408 0.00001 0.01443
O1 0.00129 0.00750 -0.01310
O2 -0.00134 0.00036 0.00148
O3 0.00170 -0.00118 0.00092
O4 -0.02686 0.00701 -0.07431
O5 0.00027 0.00014 0.00185
O6 0.00151 -0.00056 0.00134
O7 -0.00020 -0.00047 0.00137
O8 -0.00116 -0.00023 0.00320
O9 -0.00370 0.02038 -0.00771
O10 0.00195 0.00354 0.00733
O11 0.00115 0.00165 0.00443
O12 -0.00248 -0.03078 0.00231
O13 -0.00170 0.00099 -0.00806
O14 -0.00200 -0.00336 0.00461
O15 -0.00214 0.00107 0.00175
O16 0.00322 -0.00017 -0.00311
O17 0.00114 -0.00049 0.00140
O18 -0.00013 0.00078 0.00131
O19 0.00014 -0.00002 0.00082
O20 -0.00100 -0.00185 0.00376
O21 0.00245 -0.00065 -0.00504
O22 0.00033 0.00035 0.00245
O23 0.00067 0.00014 0.00356
O24 0.00000 0.00117 -0.00123
Na1 -0.00132 0.00127 0.00064
Na2 -0.00001 0.00080 -0.00194
Na3 -0.00008 -0.00036 -0.00203
P1 -0.00004 -0.00304 -0.00488
V1 0.00106 0.00074 -0.00469
V2 -0.00070 -0.00148 -0.00565
As1 0.01584 -0.00298 0.06667
Nb1 -0.00161 -0.00150 0.00765
Nb2 -0.00017 0.00250 -0.00447
Cs1 0.00134 -0.00060 -0.00026
Cs2 -0.00031 0.00004 -0.00256
Cs3 0.00604 0.00104 0.00926
Cs4 -0.00013 0.00047 0.00302
Cs5 0.00000 0.00010 -0.00217
Cs6 -0.00135 0.00068 0.00265
Cs7 0.00044 -0.00007 -0.00177
Cs8 -0.00012 0.00018 -0.00333
Cs9 0.00765 -0.00121 0.00835
Cs10 0.00075 0.00061 0.00085
Cs11 -0.00096 -0.00086 0.00102
Cs12 0.00097 -0.00088 0.00281
Cs13 0.00025 -0.00100 0.00305
Cs14 -0.00115 0.00123 -0.00089
Cs15 0.00050 -0.00098 -0.00267

O4 moved by -0.00408 -0.00001 -0.01443
O1 -0.00452 -0.00893 0.01241
O2 -0.00205 -0.00017 -0.00176
O3 -0.00157 0.00088 -0.00148
O4 0.02864 -0.00247 0.07303
O5 0.00185 0.00242 -0.00368
O6 0.00074 0.00041 -0.00130
O7 0.00036 -0.00256 -0.00143
O8 0.00115 -0.00294 -0.00246
O9 0.00567 -0.02236 0.00497
O10 -0.00040 -0.00239 -0.00199
O11 0.00027 0.00015 -0.00132
O12 0.00217 0.03122 -0.00258
O13 -0.00045 0.00157 0.00043
O14 0.00034 0.00173 -0.00263
O15 -0.00060 -0.00058 -0.00093
O16 0.00208 0.00080 0.00273
O17 0.00133 0.00043 -0.00184
O18 0.00161 0.00020 -0.00253
O19 -0.00002 0.00155 -0.00106
O20 -0.00017 0.00002 -0.00158
O21 -0.00278 -0.00233 0.00525
O22 -0.00171 -0.00112 -0.00364
O23 -0.00164 0.00258 -0.00307
O24 -0.00388 0.00222 0.00583
Na1 0.00165 -0.00122 0.00016
Na2 0.00007 0.00047 0.00111
Na3 0.00001 -0.00025 0.00193
P1 -0.00218 0.00147 0.00314
V1 0.00115 -0.00095 0.00410
V2 -0.00121 -0.00071 0.00413
As1 -0.01503 0.00205 -0.06303
Nb1 0.00272 -0.00158 -0.00732
Nb2 0.00147 -0.00176 0.00253
Cs1 -0.00008 0.00091 0.00133
Cs2 -0.00044 -0.00002 0.00188
Cs3 -0.00708 -0.00039 -0.00954
Cs4 0.00047 -0.00060 -0.00181
Cs5 0.00001 0.00021 0.00144
Cs6 0.00190 -0.00033 -0.00336
Cs7 0.00052 0.00067 0.00185
Cs8 -0.00057 -0.00036 0.00142
Cs9 -0.00741 0.00168 -0.00603
Cs10 -0.00175 -0.00023 -0.00114
Cs11 0.00034 0.00045 0.00123
Cs12 -0.00033 0.00011 -0.00169
Cs13 -0.00076 -0.00060 -0.00344
Cs14 -0.00111 0.00023 0.00198
Cs15 0.00130 0.00048 -0.00021

O5 moved by 0.01500 -0.00002 0.00001
O1 -0.00173 -0.00062 -0.00090
O2 0.02665 0.01534 -0.01400
O3 -0.00021 -0.00056 -0.00219
O4 0.00036 0.00109 -0.00154
O5 -0.13797 -0.11114 0.10957
O6 0.00336 0.00024 0.00102
O7 -0.01804 0.01615 0.01375
O8 -0.00178 -0.00036 -0.00056
O9 0.00139 -0.00125 -0.00186
O10 -0.01468 -0.01334 -0.01570
O11 -0.00049 0.00234 0.00168
O12 -0.00036 0.00016 -0.00113
O13 -0.00153 0.00173 -0.00445
O14 -0.00137 -0.00073 0.00344
O15 -0.00256 0.00030 0.00108
O16 0.00258 0.00023 -0.00066
O17 0.00476 -0.00083 -0.00050
O18 0.00052 0.00058 -0.00095
O19 0.00016 0.00009 0.00081
O20 0.00095 -0.00228 -0.00098
O21 -0.00013 -0.00160 -0.00052
O22 0.00447 0.00545 0.00266
O23 0.00341 0.00037 -0.00287
O24 -0.00162 0.00148 0.00144
Na1 0.00020 0.00014 0.00095
Na2 0.00178 0.00112 -0.00131
Na3 0.00705 0.00302 -0.00396
P1 0.00074 -0.00208 -0.00055
V1 -0.00341 -0.00210 -0.00502
V2 0.12722 0.08442 -0.08355
As1 0.00089 0.00062 0.00283
Nb1 0.00042 -0.00136 0.00143
Nb2 -0.00337 0.00220 0.00220
Cs1 -0.00107 -0.00128 0.00133
Cs2 0.00046 0.00232 -0.00337
Cs3 -0.00024 0.00032 0.00114
Cs4 -0.00147 0.00105 0.00140
Cs5 -0.00183 -0.00102 -0.00197
Cs6 0.00017 0.00010 0.00063
Cs7 0.00117 0.00182 0.00097
Cs8 0.00223 0.00134 0.00001
Cs9 0.00080 0.00077 0.00025
Cs10 -0.00049 0.00030 0.00037
Cs11 0.00089 -0.00079 0.00118
Cs12 0.00031 -0.00045 0.00104
Cs13 -0.00029 -0.00082 0.00010
Cs14 0.00146 -0.00200 -0.00166
Cs15 0.00025 -0.00043 -0.00110

O5 moved by -0.01500 0.00002 -0.00001
O1 -0.00134 -0.00065 0.00032
O2 -0.02983 -0.01462 0.01321
O3 0.00034 0.00025 0.00164
O4 0.00069 0.00084 0.00000
O5 0.14002 0.11067 -0.10850
O6 -0.00115 -0.00040 -0.00099
O7 0.01815 -0.01931 -0.01364
O8 0.00175 -0.00278 0.00129
O9 0.00067 -0.00074 -0.00072
O10 0.01618 0.01428 0.02117
O11 0.00191 -0.00054 0.00142
O12 0.00003 -0.00015 0.00088
O13 -0.00063 0.00087 -0.00314
O14 -0.00026 -0.00088 -0.00149
O15 -0.00019 0.00020 -0.00027
O16 0.00273 0.00043 0.00028
O17 -0.00234 0.00078 0.00006
O18 0.00096 0.00042 -0.00029
O19 -0.00003 0.00151 -0.00105
O20 -0.00214 0.00048 0.00321
O21 -0.00021 -0.00138 0.00073
O22 -0.00587 -0.00630 -0.00387
O23 -0.00438 0.00233 0.00344
O24 -0.00226 0.00193 0.00315
Na1 0.00016 -0.00011 -0.00013
Na2 -0.00176 0.00014 0.00049
Na3 -0.00730 -0.00398 0.00420
P1 -0.00293 0.00047 -0.00117
V1 0.00565 0.00188 0.00448
V2 -0.12872 -0.08349 0.07900
As1 0.00035 0.00103 0.00055
Nb1 0.00068 -0.00175 -0.00114
Nb2 0.00468 -0.00145 -0.00420
Cs1 0.00237 0.00158 -0.00029
Cs2 -0.00092 -0.00239 0.00276
Cs3 -0.00027 0.00049 -0.00081
Cs4 0.00196 -0.00115 -0.00034
Cs5 0.00187 0.00133 0.00123
Cs6 0.00038 0.00027 -0.00134
Cs7 -0.00069 -0.00112 -0.00105
Cs8 -0.00294 -0.00152 -0.00191
Cs9 -0.00110 -0.00019 0.00173
Cs10 -0.00051 0.00006 -0.00062
Cs11 -0.00156 0.00037 0.00104
Cs12 0.00026 -0.00029 0.00016
Cs13 -0.00022 -0.00077 -0.00048
Cs14 -0.00376 0.00346 0.00278
Cs15 0.00154 -0.00008 -0.00179

O5 moved by 0.00023 0.01500 -0.00002
O1 -0.00163 -0.00068 -0.00130
O2 0.03382 -0.01143 0.00783
O3 -0.00031 -0.00046 -0.00171
O4 0.00030 0.00083 -0.00192
O5 -0.11549 -0.22789 0.16484
O6 0.00186 -0.00121 0.00020
O7 0.00125 0.03749 -0.00753
O8 -0.00119 0.00117 -0.00447
O9 0.00147 -0.00130 -0.00253
O10 -0.01488 -0.02106 -0.02699
O11 -0.00008 0.00548 -0.00050
O12 -0.00031 0.00014 -0.00120
O13 -0.00207 0.00219 -0.00223
O14 -0.00059 -0.00177 0.00448
O15 -0.00316 0.00190 0.00001
O16 0.00304 0.00029 -0.00097
O17 0.00005 0.00083 0.00102
O18 0.00118 0.00209 -0.00277
O19 -0.00056 0.00566 0.00045
O20 -0.00130 -0.00163 0.00300
O21 -0.00014 -0.00226 -0.00091
O22 0.00648 0.00487 0.00393
O23 0.00129 -0.00224 -0.00236
O24 -0.00164 0.00169 0.00133
Na1 0.00017 -0.00035 0.00097
Na2 0.00190 -0.00328 -0.00193
Na3 0.00313 0.00769 -0.00454
P1 0.00111 -0.00565 0.00301
V1 -0.00155 -0.00532 -0.00646
V2 0.09091 0.20176 -0.12881
As1 0.00060 0.00109 0.00357
Nb1 -0.00010 -0.00080 0.00082
Nb2 0.00002 0.00460 -0.00071
Cs1 -0.00110 -0.00338 0.00226
Cs2 0.00191 0.00335 -0.00123
Cs3 -0.00048 0.00077 0.00156
Cs4 -0.00065 0.00236 0.00083
Cs5 -0.00174 -0.00329 -0.00296
Cs6 0.00015 0.00003 0.00106
Cs7 -0.00413 0.00449 -0.00258
Cs8 0.00000 0.00416 0.00000
Cs9 0.00083 0.00194 0.00078
Cs10 -0.00047 -0.00015 0.00061
Cs11 0.00104 -0.00274 0.00216
Cs12 0.00048 -0.00007 0.00188
Cs13 -0.00023 -0.00090 0.00034
Cs14 0.00035 0.00223 0.00044
Cs15 0.00048 -0.00121 -0.00075

O5 moved by -0.00023 -0.01500 0.00002
O1 -0.00144 -0.00059 0.00071
O2 -0.03694 0.01132 -0.00783
O3 0.00043 0.00013 0.00109
O4 0.00074 0.00111 0.00037
O5 0.11180 0.22480 -0.15800
O6 0.00038 0.00105 -0.00017
O7 -0.00090 -0.03996 0.00713
O8 0.00116 -0.00428 0.00523
O9 0.00060 -0.00070 -0.00005
O10 0.01604 0.02177 0.03215
O11 0.00150 -0.00370 0.00367
O12 -0.00003 -0.00013 0.00092
O13 -0.00008 0.00040 -0.00545
O14 -0.00108 0.00017 -0.00249
O15 0.00042 -0.00139 0.00081
O16 0.00227 0.00036 0.00059
O17 0.00247 -0.00088 -0.00145
O18 0.00030 -0.00109 0.00155
O19 0.00068 -0.00416 -0.00066
O20 0.00016 -0.00022 -0.00084
O21 -0.00020 -0.00071 0.00110
O22 -0.00791 -0.00564 -0.00510
O23 -0.00222 0.00495 0.00287
O24 -0.00223 0.00171 0.00323
Na1 0.00019 0.00038 -0.00014
Na2 -0.00182 0.00460 0.00107
Na3 -0.00371 -0.00880 0.00505
P1 -0.00333 0.00401 -0.00480
V1 0.00376 0.00511 0.00586
V2 -0.08658 -0.19723 0.11834
As1 0.00064 0.00056 -0.00017
Nb1 0.00120 -0.00232 -0.00046
Nb2 0.00123 -0.00382 -0.00118
Cs1 0.00234 0.00370 -0.00121
Cs2 -0.00258 -0.00342 0.00058
Cs3 -0.00003 0.00003 -0.00121
Cs4 0.00111 -0.00247 0.00022
Cs5 0.00173 0.00363 0.00219
Cs6 0.00039 0.00034 -0.00175
Cs7 0.00499 -0.00391 0.00262
Cs8 -0.00066 -0.00425 -0.00173
Cs9 -0.00111 -0.00138 0.00120
Cs10 -0.00053 0.00051 -0.00085
Cs11 -0.00166 0.00233 0.00007
Cs12 0.00010 -0.00068 -0.00065
Cs13 -0.00027 -0.00069 -0.00071
Cs14 -0.00259 -0.00125 0.00041
Cs15 0.00132 0.00070 -0.00214

O5 moved by 0.00408 0.00001 0.01443
O1 -0.00098 -0.00080 0.00210
O2 -0.02630 0.01037 -0.01850
O3 -0.00039 0.00036 0.00260
O4 0.00088 0.00068 0.00169
O5 0.06670 0.12210 -0.17862
O6 0.00357 0.00087 0.00018
O7 0.01076 -0.02295 -0.01607
O8 0.00133 -0.00794 0.00561
O9 0.00044 -0.00045 0.00159
O10 -0.00688 -0.01034 0.02851
O11 0.00056 -0.00199 -0.00065
O12 0.00041 -0.00058 0.00405
O13 -0.00049 0.00046 -0.00060
O14 0.00026 0.00016 -0.00063
O15 0.00072 -0.00178 0.00024
O16 0.00306 0.00063 0.00164
O17 0.00126 -0.00058 -0.00250
O18 0.00026 -0.00051 0.00126
O19 0.00081 -0.00168 -0.00108
O20 -0.00217 0.00081 -0.00229
O21 -0.00054 -0.00149 0.00212
O22 -0.00221 -0.00214 -0.00583
O23 -0.00327 0.00284 0.00194
O24 -0.00299 0.00246 0.00485
Na1 0.00089 -0.00048 -0.00166
Na2 -0.00073 0.00089 0.00331
Na3 -0.00135 -0.00335 0.00886
P1 -0.00295 0.00692 -0.00092
V1 0.00110 0.00185 0.00388
V2 -0.04556 -0.09448 0.16294
As1 -0.00010 0.00119 -0.00322
Nb1 0.00078 -0.00190 -0.00424
Nb2 0.00179 -0.00311 -0.00139
Cs1 0.00234 0.00222 -0.00121
Cs2 -0.00290 0.00048 0.00383
Cs3 0.00046 0.00057 -0.00260
Cs4 0.00178 -0.00150 -0.00126
Cs5 0.00000 0.00077 0.00371
Cs6 0.00047 0.00032 -0.00261
Cs7 0.00546 -0.00153 0.00511
Cs8 -0.00120 -0.00190 -0.00035
Cs9 -0.00179 -0.00098 -0.00213
Cs10 -0.00105 -0.00004 -0.00213
Cs11 -0.00165 0.00122 -0.00085
Cs12 -0.00033 -0.00027 -0.00189
Cs13 -0.00030 -0.00078 -0.00157
Cs14 -0.00127 0.00511 0.00641
Cs15 0.00131 0.00030 -0.00165

O5 moved by -0.00408 -0.00001 -0.01443
O1 -0.00209 -0.00048 -0.00266
O2 0.02291 -0.01046 0.01838
O3 0.00050 -0.00068 -0.00317
O4 0.00018 0.00124 -0.00320
O5 -0.06798 -0.12369 0.17869
O6 -0.00128 -0.00102 -0.00015
O7 -0.01075 0.01982 0.01615
O8 -0.00135 0.00471 -0.00481
O9 0.00162 -0.00154 -0.00413
O10 0.00879 0.01192 -0.02356
O11 0.00084 0.00378 0.00371
O12 -0.00074 0.00059 -0.00425
O13 -0.00166 0.00213 -0.00696
O14 -0.00191 -0.00177 0.00263
O15 -0.00346 0.00226 0.00056
O16 0.00225 0.00003 -0.00199
O17 0.00121 0.00053 0.00204
O18 0.00121 0.00151 -0.00248
O19 -0.00068 0.00323 0.00086
O20 0.00098 -0.00262 0.00443
O21 0.00020 -0.00150 -0.00190
O22 0.00086 0.00138 0.00462
O23 0.00231 -0.00016 -0.00142
O24 -0.00090 0.00095 -0.00025
Na1 -0.00053 0.00050 0.00245
Na2 0.00078 0.00038 -0.00411
Na3 0.00100 0.00243 -0.00874
P1 0.00074 -0.00844 -0.00077
V1 0.00109 -0.00209 -0.00447
V2 0.04710 0.09674 -0.16688
As1 0.00133 0.00047 0.00654
Nb1 0.00032 -0.00121 0.00450
Nb2 -0.00051 0.00387 -0.00053
Cs1 -0.00107 -0.00192 0.00224
Cs2 0.00226 -0.00053 -0.00441
Cs3 -0.00096 0.00024 0.00290
Cs4 -0.00131 0.00140 0.00229
Cs5 0.00000 -0.00046 -0.00441
Cs6 0.00008 0.00006 0.00190
Cs7 -0.00469 0.00220 -0.00501
Cs8 0.00052 0.00185 -0.00131
Cs9 0.00151 0.00158 0.00410
Cs10 0.00004 0.00039 0.00186
Cs11 0.00101 -0.00165 0.00305
Cs12 0.00089 -0.00047 0.00307
Cs13 -0.00021 -0.00081 0.00118
Cs14 -0.00094 -0.00384 -0.00535
Cs15 0.00048 -0.00081 -0.00123

O6 moved by 0.01500 -0.00002 0.00001
O1 -0.00125 -0.00040 -0.00154
O2 -0.00112 0.00017 0.00246
O3 0.01195 0.01616 0.05208
O4 0.00175 0.00128 -0.00071
O5 0.00334 0.00199 0.00093
O6 -0.45577 0.00995 -0.01231
O7 0.00174 -0.00210 0.00081
O8 0.00456 0.00145 0.00005
O9 0.00159 -0.00106 -0.00176
O10 0.00135 0.00077 0.00450
O11 0.00392 0.00085 0.00275
O12 0.00311 0.00006 -0.00163
O13 -0.00106 0.00141 -0.00327
O14 -0.00064 -0.00075 0.00033
O15 -0.00061 -0.00110 0.00020
O16 -0.00055 -0.00048 -0.00302
O17 -0.00289 0.00040 0.00230
O18 0.00396 0.00048 -0.00204
O19 -0.00096 0.00260 -0.00163
O20 0.01814 0.03589 -0.03738
O21 -0.00126 -0.00253 0.00045
O22 -0.00169 -0.00171 -0.00418
O23 0.01132 -0.05118 -0.01200
O24 -0.00314 0.00398 0.00536
Na1 -0.00463 -0.00211 -0.00033
Na2 -0.00386 -0.00098 0.00158
Na3 -0.00499 0.00073 0.00179
P1 -0.00552 -0.00225 -0.00089
V1 0.00560 -0.00121 0.00182
V2 -0.00355 -0.00085 -0.00399
As1 -0.00074 0.00047 0.00306
Nb1 0.00487 -0.00193 -0.00124
Nb2 0.40135 -0.00874 0.00843
Cs1 0.00087 0.00014 -0.00008
Cs2 0.00452 -0.00103 -0.00138
Cs3 -0.00383 0.00221 -0.00187
Cs4 0.00039 0.00000 0.00018
Cs5 0.00574 0.00064 -0.00173
Cs6 0.00107 0.00044 -0.00325
Cs7 0.00108 0.00135 0.00300
Cs8 0.00053 -0.00054 -0.00184
Cs9 -0.00013 0.00032 0.00129
Cs10 0.00360 0.00027 0.00192
Cs11 -0.00047 -0.00025 0.00128
Cs12 0.00272 -0.00197 0.00371
Cs13 -0.00104 -0.00073 0.00000
Cs14 -0.00191 0.00072 0.00014
Cs15 0.00250 -0.00081 -0.00236

O6 moved by -0.01500 0.00002 -0.00001
O1 -0.00180 -0.00087 0.00094
O2 -0.00219 0.00001 -0.00268
O3 -0.01194 -0.01611 -0.05145
O4 -0.00067 0.00064 -0.00083
O5 -0.00117 0.00056 -0.00282
O6 0.42757 -0.00947 0.01158
O7 -0.00154 -0.00094 -0.00089
O8 -0.00452 -0.00467 0.00070
O9 0.00049 -0.00093 -0.00079
O10 0.00020 0.00034 0.00083
O11 -0.00244 0.00098 0.00035
O12 -0.00339 -0.00005 0.00142
O13 -0.00110 0.00119 -0.00434
O14 -0.00102 -0.00086 0.00165
O15 -0.00204 0.00157 0.00061
O16 0.00581 0.00112 0.00260
O17 0.00528 -0.00045 -0.00269
O18 -0.00243 0.00054 0.00081
O19 0.00106 -0.00104 0.00139
O20 -0.01934 -0.03689 0.03869
O21 0.00090 -0.00048 -0.00024
O22 0.00028 0.00093 0.00295
O23 -0.01237 0.05265 0.01225
O24 -0.00077 -0.00054 -0.00073
Na1 0.00495 0.00209 0.00110
Na2 0.00390 0.00221 -0.00237
Na3 0.00488 -0.00130 -0.00186
P1 0.00315 0.00067 -0.00084
V1 -0.00332 0.00096 -0.00239
V2 0.00155 -0.00133 0.00252
As1 0.00192 0.00120 0.00029
Nb1 -0.00371 -0.00119 0.00153
Nb2 -0.36837 0.00880 -0.00958
Cs1 0.00039 0.00017 0.00111
Cs2 -0.00528 0.00098 0.00063
Cs3 0.00331 -0.00136 0.00214
Cs4 0.00008 -0.00009 0.00087
Cs5 -0.00576 -0.00025 0.00090
Cs6 -0.00051 -0.00007 0.00251
Cs7 -0.00007 -0.00074 -0.00291
Cs8 -0.00234 0.00046 -0.00013
Cs9 -0.00015 0.00027 0.00070
Cs10 -0.00463 0.00015 -0.00209
Cs11 -0.00017 -0.00018 0.00094
Cs12 -0.00219 0.00117 -0.00243
Cs13 0.00052 -0.00085 -0.00038
Cs14 -0.00037 0.00074 0.00095
Cs15 -0.00064 0.00031 -0.00053

O6 moved by 0.00023 0.01500 -0.00002
O1 -0.00179 -0.00214 0.00020
O2 -0.00125 -0.00164 0.00028
O3 0.00413 -0.00486 -0.00370
O4 0.00092 0.00004 -0.00138
O5 0.00140 0.00016 0.00001
O6 0.00540 -0.04964 -0.00351
O7 -0.00038 -0.00296 -0.00088
O8 0.00102 0.00220 0.00016
O9 0.00102 -0.00127 -0.00120
O10 0.00079 0.00046 0.00284
O11 0.00018 0.00258 0.00175
O12 -0.00063 -0.00120 0.00039
O13 -0.00109 0.00138 -0.00363
O14 -0.00084 -0.00076 0.00111
O15 -0.00290 0.00543 -0.00001
O16 0.00327 0.00288 0.00058
O17 0.00071 0.00265 0.00058
O18 0.00018 0.00217 -0.00122
O19 0.00049 0.00145 -0.00056
O20 0.00989 -0.00994 0.00647
O21 -0.00042 -0.00057 -0.00064
O22 -0.00086 0.00025 -0.00039
O23 -0.01756 -0.01113 -0.00146
O24 -0.00178 0.00225 0.00281
Na1 0.00028 0.00004 0.00026
Na2 0.00008 0.00050 -0.00019
Na3 -0.00034 -0.00065 -0.00018
P1 0.00111 -0.00657 -0.00037
V1 0.00134 -0.00120 -0.00020
V2 -0.00128 0.00092 -0.00116
As1 0.00093 0.00256 0.00127
Nb1 0.00017 -0.00304 -0.00001
Nb2 -0.00022 0.06173 -0.00165
Cs1 0.00060 0.00023 0.00089
Cs2 -0.00071 0.00403 -0.00012
Cs3 -0.00024 0.00030 0.00059
Cs4 0.00023 -0.00005 0.00037
Cs5 0.00090 0.00209 -0.00011
Cs6 0.00013 0.00066 -0.00052
Cs7 0.00077 0.00098 -0.00028
Cs8 -0.00141 0.00178 -0.00100
Cs9 -0.00011 0.00030 0.00118
Cs10 -0.00030 0.00251 0.00076
Cs11 -0.00031 -0.00020 0.00096
Cs12 0.00003 -0.00011 0.00232
Cs13 -0.00010 -0.00126 -0.00036
Cs14 -0.00123 0.00016 0.00033
Cs15 -0.00021 -0.00348 -0.00137

O6 moved by -0.00023 -0.01500 0.00002
O1 -0.00129 0.00086 -0.00078
O2 -0.00215 0.00183 -0.00057
O3 -0.00404 0.00433 0.00268
O4 0.00012 0.00190 -0.00016
O5 0.00070 0.00240 -0.00183
O6 -0.00058 0.04963 0.00386
O7 0.00053 -0.00009 0.00082
O8 -0.00110 -0.00535 0.00059
O9 0.00104 -0.00072 -0.00136
O10 0.00075 0.00065 0.00248
O11 0.00120 -0.00079 0.00135
O12 0.00026 0.00121 -0.00066
O13 -0.00107 0.00122 -0.00399
O14 -0.00081 -0.00085 0.00087
O15 0.00011 -0.00490 0.00084
O16 0.00207 -0.00222 -0.00093
O17 0.00180 -0.00271 -0.00106
O18 0.00126 -0.00119 0.00001
O19 -0.00036 0.00007 0.00034
O20 -0.01101 0.00774 -0.00407
O21 0.00009 -0.00241 0.00084
O22 -0.00051 -0.00101 -0.00077
O23 0.01683 0.01417 0.00200
O24 -0.00209 0.00113 0.00176
Na1 0.00010 0.00002 0.00058
Na2 0.00000 0.00080 -0.00067
Na3 0.00029 0.00002 0.00006
P1 -0.00321 0.00499 -0.00137
V1 0.00082 0.00098 -0.00040
V2 -0.00061 -0.00310 -0.00035
As1 0.00033 -0.00092 0.00211
Nb1 0.00089 -0.00007 0.00033
Nb2 -0.00126 -0.06073 -0.00024
Cs1 0.00067 0.00008 0.00016
Cs2 -0.00009 -0.00432 -0.00080
Cs3 -0.00025 0.00049 -0.00024
Cs4 0.00023 -0.00005 0.00069
Cs5 -0.00093 -0.00161 -0.00078
Cs6 0.00041 -0.00030 -0.00016
Cs7 0.00018 -0.00039 0.00033
Cs8 0.00089 -0.00199 -0.00091
Cs9 -0.00016 0.00029 0.00080
Cs10 -0.00075 -0.00203 -0.00087
Cs11 -0.00032 -0.00022 0.00126
Cs12 0.00051 -0.00071 -0.00105
Cs13 -0.00039 -0.00032 -0.00002
Cs14 -0.00102 0.00129 0.00078
Cs15 0.00196 0.00296 -0.00151

O6 moved by 0.00408 0.00001 0.01443
O1 -0.00215 -0.00087 0.00184
O2 0.00125 0.00013 0.00394
O3 0.02072 0.00195 0.00098
O4 0.00008 0.00092 0.00078
O5 0.00263 0.00163 -0.00050
O6 -0.13055 -0.00103 -0.05028
O7 0.00146 -0.00201 0.00092
O8 0.00127 -0.00095 -0.00237
O9 0.00039 -0.00043 0.00069
O10 0.00179 0.00126 0.00640
O11 0.00189 0.00006 -0.00096
O12 -0.00052 -0.00026 0.00095
O13 -0.00037 0.00065 -0.00058
O14 -0.00171 -0.00152 0.00334
O15 -0.00110 0.00033 -0.00412
O16 0.00416 0.00107 0.00253
O17 -0.00236 0.00004 0.00343
O18 0.00152 0.00137 -0.00363
O19 -0.00080 0.00131 0.00040
O20 -0.00568 0.01538 -0.02040
O21 0.00008 -0.00171 0.00137
O22 -0.00156 -0.00054 -0.00187
O23 0.00064 -0.01642 -0.00784
O24 -0.00179 0.00249 0.00325
Na1 -0.00094 -0.00078 0.00068
Na2 -0.00119 0.00028 0.00063
Na3 -0.00167 -0.00015 0.00135
P1 -0.00249 -0.00110 0.00410
V1 0.00517 -0.00027 -0.00169
V2 -0.00520 -0.00121 -0.00481
As1 0.00191 0.00073 -0.00120
Nb1 -0.00097 -0.00161 -0.00325
Nb2 0.11039 -0.00288 0.06182
Cs1 0.00071 0.00026 -0.00150
Cs2 0.00085 0.00228 0.00314
Cs3 -0.00133 0.00123 0.00008
Cs4 0.00037 -0.00006 -0.00119
Cs5 0.00072 0.00001 0.00192
Cs6 -0.00012 0.00024 -0.00244
Cs7 0.00210 0.00040 -0.00045
Cs8 0.00090 -0.00037 0.00114
Cs9 -0.00029 0.00041 -0.00070
Cs10 0.00122 0.00085 0.00396
Cs11 -0.00034 -0.00022 -0.00047
Cs12 0.00138 -0.00007 0.00210
Cs13 0.00011 -0.00082 -0.00117
Cs14 -0.00187 0.00064 -0.00059
Cs15 0.00132 -0.00057 0.00031

O6 moved by -0.00408 -0.00001 -0.01443
O1 -0.00092 -0.00040 -0.00242
O2 -0.00468 0.00005 -0.00428
O3 -0.02020 -0.00229 -0.00190
O4 0.00097 0.00101 -0.00233
O5 -0.00054 0.00091 -0.00131
O6 0.13252 0.00069 0.05165
O7 -0.00131 -0.00102 -0.00098
O8 -0.00131 -0.00219 0.00312
O9 0.00168 -0.00156 -0.00326
O10 -0.00026 -0.00015 -0.00110
O11 -0.00049 0.00175 0.00409
O12 0.00017 0.00028 -0.00121
O13 -0.00179 0.00195 -0.00705
O14 0.00006 -0.00009 -0.00136
O15 -0.00166 0.00016 0.00496
O16 0.00118 -0.00041 -0.00289
O17 0.00486 -0.00009 -0.00391
O18 -0.00005 -0.00038 0.00241
O19 0.00094 0.00023 -0.00062
O20 0.00442 -0.01724 0.02276
O21 -0.00042 -0.00127 -0.00117
O22 0.00019 -0.00022 0.00073
O23 -0.00169 0.01941 0.00846
O24 -0.00209 0.00091 0.00131
Na1 0.00131 0.00082 0.00015
Na2 0.00127 0.00100 -0.00148
Na3 0.00162 -0.00048 -0.00149
P1 0.00031 -0.00051 -0.00586
V1 -0.00302 0.00004 0.00109
V2 0.00337 -0.00096 0.00334
As1 -0.00067 0.00092 0.00458
Nb1 0.00205 -0.00150 0.00359
Nb2 -0.10890 0.00352 -0.06498
Cs1 0.00055 0.00004 0.00256
Cs2 -0.00164 -0.00244 -0.00397
Cs3 0.00084 -0.00042 0.00028
Cs4 0.00010 -0.00003 0.00225
Cs5 -0.00075 0.00048 -0.00286
Cs6 0.00066 0.00012 0.00176
Cs7 -0.00117 0.00020 0.00051
Cs8 -0.00157 0.00020 -0.00301
Cs9 0.00002 0.00018 0.00268
Cs10 -0.00228 -0.00031 -0.00402
Cs11 -0.00029 -0.00020 0.00269
Cs12 -0.00084 -0.00077 -0.00080
Cs13 -0.00060 -0.00076 0.00080
Cs14 -0.00038 0.00081 0.00169
Cs15 0.00047 0.00006 -0.00319

O7 moved by 0.01500 -0.00002 0.00001
O1 -0.00111 -0.00002 0.00016
O2 0.00946 -0.02451 -0.00439
O3 -0.00004 -0.00029 -0.00099
O4 0.00066 0.00104 -0.00110
O5 -0.01700 0.00270 0.01538
O6 0.00276 -0.00056 0.00100
O7 -0.10164 0.11226 0.02937
O8 -0.00041 -0.00227 0.00025
O9 0.00225 -0.00126 -0.00204
O10 -0.01121 0.00519 -0.01272
O11 -0.00162 -0.00064 -0.00066
O12 -0.00008 0.00004 -0.00038
O13 -0.00215 0.00148 -0.00414
O14 -0.00074 -0.00188 0.00263
O15 -0.00272 0.00058 0.00092
O16 0.00222 -0.00013 0.00009
O17 0.00559 -0.00036 -0.00073
O18 0.00041 0.00034 -0.00103
O19 0.00859 -0.00532 0.00145
O20 0.00371 0.00037 -0.00252
O21 -0.00026 -0.00180 -0.00011
O22 0.00004 -0.00152 -0.00109
O23 -0.00060 0.00192 0.00028
O24 -0.00187 0.00169 0.00214
Na1 0.00020 0.00001 0.00057
Na2 0.01024 -0.00333 -0.00484
Na3 0.00075 0.00063 -0.00017
P1 0.00101 -0.00005 0.00087
V1 -0.00382 0.00586 -0.00110
V2 0.09774 -0.08809 -0.01906
As1 -0.00016 0.00056 0.00201
Nb1 0.00107 -0.00112 0.00044
Nb2 -0.00160 -0.00105 0.00050
Cs1 0.00000 -0.00119 0.00231
Cs2 -0.00115 0.00092 -0.00123
Cs3 -0.00023 0.00040 0.00030
Cs4 -0.00076 0.00098 0.00124
Cs5 0.00440 -0.00090 -0.00022
Cs6 0.00047 0.00008 0.00009
Cs7 -0.00472 -0.00316 -0.00023
Cs8 0.00133 -0.00106 -0.00039
Cs9 0.00058 0.00077 0.00113
Cs10 -0.00050 0.00021 -0.00032
Cs11 0.00008 0.00005 -0.00313
Cs12 0.00027 -0.00041 0.00059
Cs13 -0.00062 -0.00073 -0.00022
Cs14 0.00102 0.00369 0.00029
Cs15 0.00021 -0.00011 -0.00117

O7 moved by -0.01500 0.00002 -0.00001
O1 -0.00196 -0.00126 -0.00074
O2 -0.01287 0.02399 0.00398
O3 0.00017 -0.00003 0.00043
O4 0.00039 0.00089 -0.00043
O5 0.01923 0.00006 -0.01724
O6 -0.00052 0.00039 -0.00096
O7 0.10306 -0.11499 -0.03009
O8 0.00038 -0.00088 0.00049
O9 -0.00019 -0.00075 -0.00053
O10 0.01286 -0.00392 0.01830
O11 0.00304 0.00245 0.00375
O12 -0.00025 -0.00002 0.00013
O13 -0.00001 0.00112 -0.00346
O14 -0.00089 0.00029 -0.00069
O15 -0.00003 -0.00008 -0.00010
O16 0.00310 0.00079 -0.00046
O17 -0.00316 0.00033 0.00029
O18 0.00107 0.00065 -0.00020
O19 -0.00858 0.00698 -0.00170
O20 -0.00491 -0.00223 0.00477
O21 -0.00008 -0.00118 0.00033
O22 -0.00140 0.00077 -0.00007
O23 -0.00035 0.00076 0.00024
O24 -0.00202 0.00172 0.00245
Na1 0.00015 0.00002 0.00025
Na2 -0.01092 0.00516 0.00464
Na3 -0.00085 -0.00127 0.00008
P1 -0.00319 -0.00156 -0.00260
V1 0.00605 -0.00620 0.00052
V2 -0.10064 0.08524 0.01733
As1 0.00140 0.00111 0.00136
Nb1 0.00002 -0.00200 -0.00014
Nb2 0.00289 0.00187 -0.00247
Cs1 0.00136 0.00152 -0.00132
Cs2 0.00042 -0.00092 0.00055
Cs3 -0.00027 0.00042 0.00003
Cs4 0.00125 -0.00109 -0.00019
Cs5 -0.00402 0.00131 -0.00030
Cs6 0.00008 0.00030 -0.00080
Cs7 0.00568 0.00381 0.00032
Cs8 -0.00202 0.00090 -0.00149
Cs9 -0.00088 -0.00020 0.00083
Cs10 -0.00050 0.00015 0.00006
Cs11 -0.00078 -0.00045 0.00534
Cs12 0.00030 -0.00033 0.00061
Cs13 0.00012 -0.00086 -0.00016
Cs14 -0.00330 -0.00229 0.00081
Cs15 0.00158 -0.00041 -0.00173

O7 moved by 0.00023 0.01500 -0.00002
O1 -0.00134 -0.00176 -0.00030
O2 -0.05176 -0.00722 -0.00727
O3 0.00021 -0.00021 0.00050
O4 0.00060 0.00015 0.00028
O5 0.01834 0.03940 -0.02758
O6 0.00056 -0.00150 -0.00032
O7 0.10714 -0.37722 -0.07767
O8 0.00044 0.00272 0.00063
O9 0.00089 -0.00246 -0.00192
O10 0.01234 0.00749 0.05204
O11 0.00270 0.00700 0.01063
O12 -0.00016 -0.00032 0.00023
O13 -0.00035 0.00242 -0.00624
O14 -0.00104 0.00196 -0.00226
O15 0.00023 0.00194 0.00169
O16 0.00254 0.00103 0.00005
O17 0.00153 0.00319 -0.00068
O18 0.00084 0.00064 0.00199
O19 -0.00542 0.00290 -0.00166
O20 -0.00177 -0.00521 0.00341
O21 -0.00004 0.00021 0.00106
O22 -0.00222 0.00345 -0.00010
O23 0.00021 0.00028 -0.00137
O24 -0.00207 0.00161 0.00270
Na1 0.00027 0.00035 0.00004
Na2 -0.00044 0.00517 0.00029
Na3 -0.00165 -0.00497 0.00213
P1 -0.00461 -0.00585 -0.00816
V1 0.00325 -0.00611 0.00184
V2 -0.07876 0.32680 0.05186
As1 0.00070 0.00219 0.00129
Nb1 0.00087 -0.00361 0.00076
Nb2 0.00113 0.00380 -0.00151
Cs1 -0.00097 0.00499 0.00177
Cs2 0.00128 -0.00432 0.00290
Cs3 -0.00016 0.00016 -0.00020
Cs4 0.00219 -0.00316 -0.00157
Cs5 -0.00238 0.00557 0.00055
Cs6 0.00046 0.00085 -0.00154
Cs7 -0.00003 0.00306 0.00045
Cs8 -0.00035 0.00371 0.00064
Cs9 -0.00236 -0.00222 -0.00105
Cs10 -0.00058 0.00048 -0.00063
Cs11 -0.00019 0.00403 0.00461
Cs12 0.00022 -0.00055 0.00029
Cs13 -0.00015 -0.00131 -0.00020
Cs14 -0.00141 -0.00843 -0.00012
Cs15 0.00128 -0.00111 -0.00228

O7 moved by -0.00023 -0.01500 0.00002
O1 -0.00174 0.00050 -0.00028
O2 0.04947 0.00800 0.00728
O3 -0.00008 -0.00011 -0.00112
O4 0.00044 0.00179 -0.00184
O5 -0.01667 -0.03749 0.02644
O6 0.00169 0.00136 0.00035
O7 -0.11636 0.40009 0.08374
O8 -0.00047 -0.00588 0.00013
O9 0.00118 0.00048 -0.00064
O10 -0.01120 -0.00610 -0.04775
O11 -0.00130 -0.00525 -0.00750
O12 -0.00018 0.00034 -0.00050
O13 -0.00181 0.00015 -0.00140
O14 -0.00064 -0.00360 0.00428
O15 -0.00298 -0.00146 -0.00087
O16 0.00277 -0.00039 -0.00043
O17 0.00100 -0.00328 0.00025
O18 0.00064 0.00035 -0.00322
O19 0.00561 -0.00149 0.00147
O20 0.00067 0.00343 -0.00130
O21 -0.00030 -0.00320 -0.00088
O22 0.00080 -0.00425 -0.00108
O23 -0.00117 0.00246 0.00191
O24 -0.00180 0.00179 0.00186
Na1 0.00008 -0.00031 0.00080
Na2 0.00001 -0.00360 -0.00079
Na3 0.00161 0.00437 -0.00229
P1 0.00241 0.00428 0.00644
V1 -0.00105 0.00600 -0.00245
V2 0.08634 -0.35566 -0.05973
As1 0.00055 -0.00056 0.00210
Nb1 0.00023 0.00052 -0.00041
Nb2 0.00012 -0.00310 -0.00038
Cs1 0.00229 -0.00467 -0.00078
Cs2 -0.00206 0.00436 -0.00364
Cs3 -0.00034 0.00065 0.00055
Cs4 -0.00176 0.00307 0.00266
Cs5 0.00250 -0.00521 -0.00123
Cs6 0.00008 -0.00049 0.00085
Cs7 0.00088 -0.00257 -0.00039
Cs8 -0.00032 -0.00395 -0.00245
Cs9 0.00212 0.00282 0.00307
Cs10 -0.00042 -0.00012 0.00039
Cs11 -0.00049 -0.00441 -0.00251
Cs12 0.00035 -0.00020 0.00093
Cs13 -0.00036 -0.00027 -0.00017
Cs14 -0.00084 0.01025 0.00116
Cs15 0.00051 0.00061 -0.00059

O7 moved by 0.00408 0.00001 0.01443
O1 -0.00115 -0.00005 0.00169
O2 -0.00947 -0.00962 -0.00814
O3 0.00013 0.00018 0.00202
O4 0.00077 0.00119 0.00049
O5 0.00938 -0.00553 -0.01649
O6 0.00240 -0.00105 0.00100
O7 0.00110 -0.05008 -0.06511
O8 0.00027 -0.00019 0.00157
O9 0.00107 -0.00007 0.00085
O10 -0.00919 0.02679 0.00077
O11 0.00111 0.00535 0.00582
O12 0.00023 -0.00030 0.00239
O13 -0.00113 0.00004 -0.00140
O14 0.00020 -0.00084 -0.00067
O15 -0.00062 0.00113 0.00203
O16 0.00273 0.00010 0.00120
O17 0.00228 0.00027 -0.00228
O18 0.00044 0.00042 0.00177
O19 0.00268 -0.00145 -0.00274
O20 -0.00184 -0.00288 0.00221
O21 -0.00041 -0.00189 0.00111
O22 -0.00159 -0.00030 -0.00349
O23 -0.00048 0.00017 -0.00034
O24 -0.00264 0.00229 0.00418
Na1 0.00038 -0.00011 -0.00086
Na2 -0.00196 0.00248 0.00692
Na3 0.00034 -0.00080 0.00128
P1 -0.00259 -0.00244 -0.00578
V1 -0.00018 0.00171 0.00346
V2 0.00855 0.03098 0.07888
As1 -0.00003 0.00041 -0.00159
Nb1 0.00094 -0.00123 -0.00301
Nb2 0.00049 0.00241 -0.00302
Cs1 0.00168 0.00056 0.00126
Cs2 -0.00081 -0.00016 0.00096
Cs3 0.00001 0.00047 -0.00126
Cs4 0.00071 -0.00052 0.00019
Cs5 0.00094 0.00059 0.00321
Cs6 0.00045 0.00007 -0.00165
Cs7 -0.00028 0.00029 0.00231
Cs8 -0.00042 0.00216 -0.00540
Cs9 -0.00072 -0.00029 0.00009
Cs10 -0.00068 0.00019 -0.00183
Cs11 -0.00287 0.00175 -0.00200
Cs12 0.00004 -0.00034 -0.00079
Cs13 -0.00043 -0.00052 -0.00116
Cs14 -0.00075 -0.00045 0.00349
Cs15 0.00095 -0.00087 -0.00214

O7 moved by -0.00408 -0.00001 -0.01443
O1 -0.00193 -0.00125 -0.00227
O2 0.00571 0.00981 0.00770
O3 -0.00001 -0.00050 -0.00260
O4 0.00028 0.00073 -0.00201
O5 -0.00716 0.00824 0.01434
O6 -0.00012 0.00087 -0.00097
O7 -0.00053 0.04507 0.06438
O8 -0.00029 -0.00294 -0.00082
O9 0.00098 -0.00193 -0.00339
O10 0.01095 -0.02617 0.00470
O11 0.00031 -0.00347 -0.00266
O12 -0.00056 0.00031 -0.00263
O13 -0.00102 0.00256 -0.00621
O14 -0.00185 -0.00075 0.00265
O15 -0.00212 -0.00061 -0.00121
O16 0.00260 0.00057 -0.00157
O17 0.00017 -0.00030 0.00183
O18 0.00104 0.00058 -0.00299
O19 -0.00257 0.00300 0.00252
O20 0.00066 0.00103 -0.00002
O21 0.00007 -0.00109 -0.00089
O22 0.00023 -0.00045 0.00230
O23 -0.00047 0.00251 0.00084
O24 -0.00125 0.00112 0.00041
Na1 -0.00002 0.00013 0.00167
Na2 0.00194 -0.00116 -0.00776
Na3 -0.00042 0.00016 -0.00135
P1 0.00037 0.00081 0.00400
V1 0.00239 -0.00198 -0.00404
V2 -0.01089 -0.03106 -0.07938
As1 0.00128 0.00127 0.00494
Nb1 0.00014 -0.00190 0.00331
Nb2 0.00079 -0.00160 0.00110
Cs1 -0.00038 -0.00022 -0.00026
Cs2 0.00008 0.00015 -0.00160
Cs3 -0.00051 0.00034 0.00158
Cs4 -0.00023 0.00041 0.00084
Cs5 -0.00072 -0.00018 -0.00380
Cs6 0.00009 0.00030 0.00094
Cs7 0.00122 0.00033 -0.00223
Cs8 -0.00026 -0.00230 0.00349
Cs9 0.00043 0.00087 0.00186
Cs10 -0.00033 0.00017 0.00156
Cs11 0.00216 -0.00215 0.00408
Cs12 0.00052 -0.00040 0.00199
Cs13 -0.00007 -0.00108 0.00077
Cs14 -0.00151 0.00185 -0.00239
Cs15 0.00084 0.00034 -0.00075

O8 moved by 0.01500 -0.00002 0.00001
O1 -0.00267 -0.00058 0.00061
O2 -0.00365 0.00079 -0.00140
O3 0.00133 -0.00093 -0.00033
O4 -0.00125 0.00060 -0.00146
O5 -0.00071 0.00012 0.00099
O6 0.00566 0.00091 0.00007
O7 -0.00032 -0.00105 0.00038
O8 -0.12075 0.07095 -0.00196
O9 0.00081 -0.00105 -0.00160
O10 0.00072 0.00053 0.00260
O11 -0.01675 0.01985 0.01182
O12 -0.00166 -0.00028 -0.00092
O13 -0.00111 0.00140 -0.00414
O14 -0.00070 -0.00073 0.00068
O15 0.02546 -0.05874 -0.00109
O16 0.00388 0.00019 0.00101
O17 0.00263 -0.00095 -0.00154
O18 -0.01482 0.02060 -0.00929
O19 0.00033 0.00076 -0.00018
O20 -0.00002 -0.00141 0.00185
O21 0.00255 -0.00064 -0.00098
O22 0.00122 0.00013 0.00091
O23 0.00811 -0.00422 0.00105
O24 -0.00077 0.00190 0.00152
Na1 -0.00050 -0.00044 0.00088
Na2 -0.00077 0.00024 -0.00117
Na3 0.00824 0.00048 0.00513
P1 0.10322 -0.04877 -0.00005
V1 -0.00086 -0.00017 -0.00058
V2 0.00122 -0.00093 -0.00114
As1 0.00283 0.00127 0.00237
Nb1 -0.00159 -0.00211 0.00043
Nb2 -0.00598 0.00465 -0.00103
Cs1 0.00067 0.00015 0.00085
Cs2 0.00283 -0.00170 0.00029
Cs3 0.00499 -0.00062 -0.00404
Cs4 0.00025 -0.00007 0.00097
Cs5 0.00015 0.00148 0.00123
Cs6 -0.00040 0.00048 -0.00006
Cs7 -0.00024 0.00028 -0.00020
Cs8 0.00238 -0.00013 -0.00094
Cs9 -0.00015 0.00031 0.00077
Cs10 -0.00016 0.00142 -0.00195
Cs11 -0.00034 -0.00022 0.00112
Cs12 0.00296 -0.00127 -0.00024
Cs13 0.00034 -0.00094 0.00027
Cs14 -0.00057 0.00081 0.00024
Cs15 -0.00605 -0.00230 -0.00176

O8 moved by -0.01500 0.00002 -0.00001
O1 -0.00040 -0.00069 -0.00119
O2 0.00024 -0.00059 0.00111
O3 -0.00119 0.00063 -0.00024
O4 0.00231 0.00134 -0.00007
O5 0.00283 0.00243 -0.00282
O6 -0.00342 -0.00106 -0.00004
O7 0.00047 -0.00196 -0.00042
O8 0.12132 -0.07583 0.00307
O9 0.00125 -0.00094 -0.00096
O10 0.00083 0.00058 0.00274
O11 0.01837 -0.01765 -0.00858
O12 0.00133 0.00032 0.00066
O13 -0.00104 0.00119 -0.00347
O14 -0.00095 -0.00089 0.00130
O15 -0.02765 0.05803 0.00189
O16 0.00143 0.00046 -0.00138
O17 -0.00016 0.00088 0.00110
O18 0.01651 -0.01925 0.00799
O19 -0.00021 0.00079 -0.00004
O20 -0.00112 -0.00038 0.00031
O21 -0.00291 -0.00238 0.00121
O22 -0.00258 -0.00091 -0.00209
O23 -0.00916 0.00701 -0.00055
O24 -0.00310 0.00150 0.00306
Na1 0.00081 0.00044 -0.00004
Na2 0.00078 0.00101 0.00031
Na3 -0.00882 -0.00102 -0.00596
P1 -0.10664 0.04906 -0.00162
V1 0.00305 -0.00006 -0.00001
V2 -0.00310 -0.00127 -0.00038
As1 -0.00159 0.00037 0.00100
Nb1 0.00269 -0.00097 -0.00012
Nb2 0.00726 -0.00396 -0.00091
Cs1 0.00059 0.00015 0.00019
Cs2 -0.00335 0.00175 -0.00117
Cs3 -0.00568 0.00155 0.00467
Cs4 0.00022 -0.00003 0.00008
Cs5 -0.00011 -0.00119 -0.00198
Cs6 0.00094 -0.00012 -0.00065
Cs7 0.00119 0.00032 0.00028
Cs8 -0.00306 -0.00006 -0.00098
Cs9 -0.00013 0.00028 0.00120
Cs10 -0.00082 -0.00108 0.00171
Cs11 -0.00029 -0.00021 0.00109
Cs12 -0.00226 0.00058 0.00161
Cs13 -0.00084 -0.00064 -0.00063
Cs14 -0.00169 0.00065 0.00084
Cs15 0.00785 0.00184 -0.00112

O8 moved by 0.00023 0.01500 -0.00002
O1 -0.00112 0.00057 -0.00059
O2 -0.00073 0.00097 -0.00015
O3 -0.00039 0.00273 0.00151
O4 0.00096 0.00185 0.00049
O5 0.00225 0.00394 -0.00782
O6 0.00430 0.00366 -0.00021
O7 -0.00061 0.00279 0.00158
O8 0.06697 -0.54578 -0.01664
O9 0.00096 -0.00043 -0.00084
O10 0.00073 0.00054 0.00186
O11 0.00804 0.04784 0.03474
O12 0.00012 0.00314 0.00045
O13 -0.00101 0.00119 -0.00340
O14 -0.00094 -0.00118 0.00146
O15 -0.03764 0.02906 0.00117
O16 0.00185 -0.00089 -0.00055
O17 0.00157 -0.00113 -0.00041
O18 0.00925 0.04918 -0.02572
O19 -0.00007 0.00101 0.00037
O20 -0.00061 0.00347 -0.00110
O21 -0.00137 -0.00450 0.00288
O22 0.00083 -0.00184 0.00072
O23 -0.00633 0.00285 -0.00004
O24 -0.00029 0.00040 -0.00016
Na1 -0.00244 -0.00394 0.00203
Na2 -0.00268 -0.00217 -0.00280
Na3 0.00011 0.00760 0.00104
P1 -0.04263 0.40767 0.00905
V1 0.00032 0.00001 -0.00148
V2 -0.00241 -0.00585 0.00208
As1 0.00002 -0.00094 0.00099
Nb1 0.00052 0.00242 0.00076
Nb2 0.00118 -0.00641 -0.00092
Cs1 0.00058 -0.00018 0.00025
Cs2 -0.00078 0.00463 0.00007
Cs3 -0.00182 0.00355 0.00034
Cs4 0.00018 0.00022 0.00035
Cs5 0.00222 -0.00318 -0.00294
Cs6 0.00041 -0.00070 -0.00055
Cs7 0.00074 -0.00020 0.00058
Cs8 -0.00035 -0.00446 -0.00097
Cs9 -0.00008 0.00057 0.00062
Cs10 0.00160 -0.00371 0.00279
Cs11 -0.00023 -0.00049 0.00102
Cs12 0.00003 0.00274 -0.00072
Cs13 -0.00025 -0.00006 0.00112
Cs14 -0.00090 0.00194 -0.00085
Cs15 -0.00005 0.00153 -0.00144

O8 moved by -0.00023 -0.01500 0.00002
O1 -0.00195 -0.00186 0.00001
O2 -0.00264 -0.00080 -0.00012
O3 0.00050 -0.00308 -0.00208
O4 0.00008 0.00005 -0.00204
O5 -0.00014 -0.00143 0.00598
O6 -0.00197 -0.00383 0.00024
O7 0.00078 -0.00586 -0.00167
O8 -0.07509 0.59402 0.01907
O9 0.00111 -0.00157 -0.00171
O10 0.00081 0.00057 0.00346
O11 -0.00682 -0.04703 -0.03266
O12 -0.00045 -0.00316 -0.00067
O13 -0.00115 0.00141 -0.00423
O14 -0.00071 -0.00043 0.00053
O15 0.03564 -0.02887 -0.00038
O16 0.00348 0.00156 0.00018
O17 0.00089 0.00109 -0.00003
O18 -0.00803 -0.04945 0.02532
O19 0.00019 0.00055 -0.00060
O20 -0.00061 -0.00531 0.00329
O21 0.00104 0.00154 -0.00271
O22 -0.00220 0.00110 -0.00188
O23 0.00541 -0.00027 0.00055
O24 -0.00360 0.00303 0.00476
Na1 0.00281 0.00397 -0.00123
Na2 0.00276 0.00342 0.00199
Na3 -0.00015 -0.00821 -0.00111
P1 0.04821 -0.45842 -0.01225
V1 0.00188 -0.00026 0.00088
V2 0.00049 0.00372 -0.00357
As1 0.00120 0.00263 0.00236
Nb1 0.00057 -0.00557 -0.00044
Nb2 0.00010 0.00727 -0.00102
Cs1 0.00069 0.00048 0.00080
Cs2 0.00004 -0.00459 -0.00078
Cs3 0.00130 -0.00275 0.00003
Cs4 0.00029 -0.00031 0.00071
Cs5 -0.00224 0.00348 0.00223
Cs6 0.00013 0.00107 -0.00015
Cs7 0.00022 0.00081 -0.00050
Cs8 -0.00037 0.00478 -0.00099
Cs9 -0.00020 0.00002 0.00136
Cs10 -0.00264 0.00406 -0.00307
Cs11 -0.00040 0.00007 0.00120
Cs12 0.00055 -0.00347 0.00196
Cs13 -0.00026 -0.00154 -0.00150
Cs14 -0.00137 -0.00050 0.00195
Cs15 0.00182 -0.00210 -0.00144

O8 moved by 0.00408 0.00001 0.01443
O1 -0.00145 0.00013 0.00138
O2 -0.00345 -0.00029 0.00050
O3 -0.00107 -0.00019 -0.00472
O4 0.00063 0.00176 0.00171
O5 -0.00031 -0.00365 0.00503
O6 0.00206 0.00000 -0.00263
O7 -0.00014 -0.00113 0.00132
O8 -0.03420 -0.00090 -0.11454
O9 0.00045 -0.00029 0.00080
O10 0.00151 0.00128 0.00677
O11 0.00285 0.05797 0.01101
O12 -0.00002 0.00061 0.00108
O13 -0.00055 0.00051 -0.00008
O14 -0.00153 -0.00164 0.00388
O15 0.00579 -0.01639 -0.02005
O16 0.00306 -0.00030 0.00130
O17 0.00118 0.00028 0.00076
O18 -0.01038 -0.03677 -0.00616
O19 0.00022 0.00140 0.00065
O20 0.00076 0.00020 -0.00082
O21 -0.00083 -0.00341 0.00357
O22 0.00196 0.00091 0.00235
O23 0.00314 -0.00184 -0.00345
O24 -0.00276 0.00132 0.00285
Na1 0.00130 0.00102 0.00066
Na2 -0.00233 -0.00064 -0.00179
Na3 0.00671 0.00164 0.01255
P1 0.02843 -0.00502 0.09842
V1 0.00059 -0.00086 -0.00396
V2 0.00134 0.00066 -0.00565
As1 0.00072 -0.00094 -0.00140
Nb1 0.00026 0.00075 -0.00350
Nb2 -0.00098 0.00247 0.00534
Cs1 0.00076 0.00028 -0.00108
Cs2 0.00039 0.00017 0.00236
Cs3 -0.00512 0.00109 0.00774
Cs4 0.00042 -0.00007 -0.00133
Cs5 0.00158 -0.00025 0.00011
Cs6 0.00028 -0.00039 -0.00128
Cs7 0.00008 0.00079 -0.00057
Cs8 0.00060 0.00018 0.00267
Cs9 -0.00037 0.00041 -0.00111
Cs10 -0.00148 0.00111 -0.00001
Cs11 -0.00040 -0.00023 -0.00060
Cs12 0.00236 -0.00100 0.00260
Cs13 -0.00028 -0.00033 -0.00192
Cs14 -0.00077 0.00039 -0.00240
Cs15 -0.00096 -0.00073 0.00161

O8 moved by -0.00408 -0.00001 -0.01443
O1 -0.00162 -0.00139 -0.00196
O2 0.00009 0.00048 -0.00077
O3 0.00119 -0.00010 0.00412
O4 0.00042 0.00019 -0.00324
O5 0.00244 0.00626 -0.00692
O6 0.00021 -0.00013 0.00265
O7 0.00030 -0.00188 -0.00136
O8 0.03623 -0.00507 0.11661
O9 0.00161 -0.00170 -0.00336
O10 0.00003 -0.00017 -0.00145
O11 -0.00152 -0.05696 -0.00797
O12 -0.00031 -0.00057 -0.00134
O13 -0.00160 0.00208 -0.00753
O14 -0.00012 0.00003 -0.00189
O15 -0.00878 0.01720 0.02067
O16 0.00226 0.00093 -0.00167
O17 0.00128 -0.00034 -0.00119
O18 0.01164 0.03765 0.00469
O19 -0.00010 0.00014 -0.00086
O20 -0.00193 -0.00201 0.00300
O21 0.00050 0.00039 -0.00333
O22 -0.00334 -0.00169 -0.00353
O23 -0.00409 0.00453 0.00397
O24 -0.00111 0.00207 0.00171
Na1 -0.00098 -0.00103 0.00018
Na2 0.00237 0.00189 0.00094
Na3 -0.00798 -0.00218 -0.01394
P1 -0.03100 0.00656 -0.10007
V1 0.00162 0.00063 0.00335
V2 -0.00327 -0.00287 0.00416
As1 0.00052 0.00257 0.00478
Nb1 0.00082 -0.00382 0.00381
Nb2 0.00225 -0.00172 -0.00725
Cs1 0.00051 0.00002 0.00211
Cs2 -0.00109 -0.00011 -0.00310
Cs3 0.00435 -0.00017 -0.00721
Cs4 0.00004 -0.00002 0.00238
Cs5 -0.00156 0.00054 -0.00088
Cs6 0.00026 0.00075 0.00057
Cs7 0.00088 -0.00019 0.00065
Cs8 -0.00128 -0.00037 -0.00459
Cs9 0.00010 0.00019 0.00308
Cs10 0.00049 -0.00079 -0.00021
Cs11 -0.00023 -0.00020 0.00281
Cs12 -0.00153 0.00034 -0.00117
Cs13 -0.00022 -0.00125 0.00155
Cs14 -0.00149 0.00108 0.00349
Cs15 0.00276 0.00023 -0.00450

O9 moved by 0.01500 -0.00002 0.00001
O1 0.03041 -0.01378 -0.02632
O2 -0.00029 0.00090 -0.00144
O3 0.00011 -0.00003 0.00080
O4 -0.01089 -0.00489 -0.00240
O5 0.00142 0.00171 -0.00162
O6 0.00168 -0.00010 -0.00081
O7 0.00130 -0.00169 -0.00032
O8 -0.00024 -0.00165 -0.00016
O9 -0.14370 0.09078 0.15006
O10 0.00317 0.00088 0.00313
O11 0.00048 0.00070 0.00081
O12 -0.01259 0.00199 0.00004
O13 0.00205 -0.00027 -0.00187
O14 -0.00267 -0.00112 0.00274
O15 -0.00171 0.00033 -0.00065
O16 0.00531 0.00121 -0.00007
O17 -0.00115 -0.00059 -0.00174
O18 0.00047 0.00059 -0.00100
O19 -0.00166 0.00091 -0.00013
O20 -0.00058 -0.00074 0.00067
O21 0.00120 -0.00079 0.00072
O22 -0.00096 -0.00056 -0.00113
O23 -0.00056 0.00148 -0.00013
O24 -0.00147 0.00018 0.00302
Na1 0.00082 0.00008 -0.00082
Na2 0.00004 0.00061 -0.00022
Na3 -0.00002 -0.00033 0.00030
P1 -0.00051 -0.00061 0.00008
V1 0.00400 0.00017 -0.00080
V2 -0.00317 -0.00173 -0.00021
As1 0.12878 -0.06941 -0.11159
Nb1 -0.00338 0.00004 -0.00137
Nb2 -0.00004 0.00008 -0.00053
Cs1 0.00750 -0.00430 -0.00749
Cs2 -0.00041 -0.00003 0.00034
Cs3 0.00043 0.00028 -0.00002
Cs4 0.00109 -0.00147 0.00114
Cs5 0.00000 0.00024 0.00073
Cs6 -0.00256 -0.00128 -0.00065
Cs7 0.00103 0.00031 -0.00013
Cs8 -0.00025 -0.00010 -0.00035
Cs9 -0.00189 0.00357 -0.00140
Cs10 -0.00122 -0.00122 0.00189
Cs11 -0.00032 -0.00189 -0.00178
Cs12 -0.00005 0.00079 0.00212
Cs13 0.00229 0.00008 -0.00088
Cs14 -0.00203 0.00087 0.00060
Cs15 0.00078 -0.00019 -0.00119

O9 moved by -0.01500 0.00002 -0.00001
O1 -0.03257 0.01216 0.02499
O2 -0.00309 -0.00073 0.00117
O3 0.00004 -0.00029 -0.00142
O4 0.01179 0.00697 0.00099
O5 0.00069 0.00084 -0.00019
O6 0.00057 -0.00006 0.00085
O7 -0.00114 -0.00136 0.00027
O8 0.00020 -0.00150 0.00092
O9 0.14484 -0.08964 -0.14731
O10 -0.00164 0.00022 0.00221
O11 0.00093 0.00110 0.00232
O12 0.01217 -0.00192 -0.00009
O13 -0.00421 0.00289 -0.00576
O14 0.00102 -0.00049 -0.00077
O15 -0.00105 0.00017 0.00147
O16 -0.00004 -0.00054 -0.00032
O17 0.00364 0.00055 0.00130
O18 0.00101 0.00040 -0.00021
O19 0.00179 0.00063 -0.00010
O20 -0.00059 -0.00109 0.00152
O21 -0.00153 -0.00225 -0.00052
O22 -0.00041 -0.00021 -0.00004
O23 -0.00039 0.00122 0.00066
O24 -0.00239 0.00324 0.00155
Na1 -0.00050 -0.00003 0.00164
Na2 0.00002 0.00066 -0.00062
Na3 -0.00006 -0.00029 -0.00041
P1 -0.00167 -0.00099 -0.00185
V1 -0.00182 -0.00041 0.00021
V2 0.00127 -0.00043 -0.00132
As1 -0.12696 0.06789 0.10982
Nb1 0.00448 -0.00316 0.00170
Nb2 0.00131 0.00070 -0.00140
Cs1 -0.00638 0.00478 0.00883
Cs2 -0.00034 0.00005 -0.00103
Cs3 -0.00096 0.00053 0.00034
Cs4 -0.00067 0.00133 -0.00005
Cs5 0.00000 0.00007 -0.00148
Cs6 0.00277 0.00163 -0.00017
Cs7 -0.00007 0.00030 0.00021
Cs8 -0.00043 -0.00007 -0.00158
Cs9 0.00165 -0.00295 0.00338
Cs10 0.00025 0.00157 -0.00214
Cs11 -0.00014 0.00151 0.00404
Cs12 0.00065 -0.00153 -0.00091
Cs13 -0.00280 -0.00169 0.00052
Cs14 -0.00023 0.00057 0.00050
Cs15 0.00101 -0.00032 -0.00170

O9 moved by 0.00023 0.01500 -0.00002
O1 -0.00803 -0.01185 0.00176
O2 -0.00176 -0.00134 0.00034
O3 0.00022 -0.00051 0.00013
O4 -0.01103 0.03308 0.02429
O5 0.00081 0.00099 -0.00029
O6 0.00107 -0.00035 0.00061
O7 -0.00016 -0.00299 0.00101
O8 -0.00007 -0.00101 0.00111
O9 0.08708 -0.14922 -0.15067
O10 0.00057 -0.00152 0.00148
O11 0.00090 0.00121 0.00216
O12 0.00144 -0.01278 0.00037
O13 -0.00243 0.00446 -0.00563
O14 -0.00047 0.00149 0.00080
O15 -0.00124 0.00052 0.00101
O16 0.00382 0.00164 -0.00108
O17 0.00093 0.00178 -0.00015
O18 0.00085 0.00074 -0.00085
O19 0.00049 0.00240 0.00135
O20 -0.00070 -0.00136 0.00180
O21 0.00067 0.00154 0.00008
O22 -0.00033 0.00006 0.00032
O23 -0.00033 0.00117 0.00099
O24 -0.00359 0.00232 0.00133
Na1 0.00025 0.00069 0.00183
Na2 -0.00001 0.00068 -0.00093
Na3 -0.00005 -0.00039 -0.00051
P1 -0.00149 -0.00183 -0.00151
V1 0.00095 -0.00258 -0.00120
V2 -0.00043 0.00102 -0.00060
As1 -0.06452 0.13454 0.11376
Nb1 0.00205 -0.00583 0.00177
Nb2 0.00073 0.00096 -0.00201
Cs1 -0.00464 0.00460 0.00692
Cs2 -0.00037 -0.00005 -0.00085
Cs3 -0.00150 -0.00054 -0.00177
Cs4 -0.00149 -0.00124 0.00348
Cs5 -0.00001 0.00014 -0.00138
Cs6 0.00116 0.00255 0.00040
Cs7 0.00054 0.00088 0.00014
Cs8 -0.00036 0.00004 -0.00158
Cs9 0.00294 -0.00148 0.00329
Cs10 -0.00069 0.00097 0.00016
Cs11 -0.00101 0.00114 0.00082
Cs12 0.00122 -0.00110 -0.00091
Cs13 -0.00180 -0.00297 -0.00028
Cs14 -0.00109 -0.00019 0.00042
Cs15 0.00092 -0.00047 -0.00171

O9 moved by -0.00023 -0.01500 0.00002
O1 0.00482 0.01074 -0.00223
O2 -0.00163 0.00152 -0.00061
O3 -0.00008 0.00019 -0.00068
O4 0.01239 -0.03209 -0.02658
O5 0.00131 0.00156 -0.00153
O6 0.00118 0.00020 -0.00057
O7 0.00032 -0.00006 -0.00106
O8 0.00005 -0.00215 -0.00036
O9 -0.08837 0.14858 0.15399
O10 0.00097 0.00263 0.00384
O11 0.00051 0.00059 0.00095
O12 -0.00183 0.01288 -0.00041
O13 0.00024 -0.00187 -0.00198
O14 -0.00118 -0.00310 0.00121
O15 -0.00150 -0.00003 -0.00018
O16 0.00155 -0.00100 0.00070
O17 0.00154 -0.00183 -0.00028
O18 0.00063 0.00025 -0.00039
O19 -0.00036 -0.00087 -0.00157
O20 -0.00047 -0.00047 0.00039
O21 -0.00102 -0.00448 0.00011
O22 -0.00104 -0.00082 -0.00148
O23 -0.00063 0.00154 -0.00047
O24 -0.00031 0.00107 0.00324
Na1 0.00009 -0.00061 -0.00100
Na2 0.00007 0.00059 0.00009
Na3 -0.00002 -0.00023 0.00040
P1 -0.00072 0.00023 -0.00023
V1 0.00125 0.00235 0.00057
V2 -0.00147 -0.00319 -0.00091
As1 0.06909 -0.13383 -0.11598
Nb1 -0.00094 0.00270 -0.00144
Nb2 0.00054 -0.00020 0.00005
Cs1 0.00577 -0.00426 -0.00570
Cs2 -0.00038 0.00006 0.00015
Cs3 0.00100 0.00132 0.00212
Cs4 0.00192 0.00103 -0.00240
Cs5 0.00001 0.00017 0.00063
Cs6 -0.00060 -0.00218 -0.00110
Cs7 0.00042 -0.00028 -0.00006
Cs8 -0.00032 -0.00021 -0.00035
Cs9 -0.00325 0.00203 -0.00131
Cs10 -0.00031 -0.00057 -0.00042
Cs11 0.00042 -0.00152 0.00144
Cs12 -0.00066 0.00033 0.00213
Cs13 0.00132 0.00176 -0.00022
Cs14 -0.00117 0.00164 0.00067
Cs15 0.00087 -0.00004 -0.00117

O9 moved by 0.00408 0.00001 0.01443
O1 -0.00962 -0.00033 -0.01248
O2 -0.00305 -0.00088 0.00203
O3 0.00220 0.00049 0.00351
O4 -0.00565 0.01601 -0.00657
O5 0.00061 0.00021 0.00191
O6 0.00082 0.00000 0.00190
O7 -0.00032 -0.00217 0.00222
O8 -0.00038 -0.00117 0.00240
O9 0.10125 -0.12235 -0.24523
O10 0.00046 -0.00068 0.00286
O11 0.00120 0.00132 0.00461
O12 -0.01036 0.00806 0.03289
O13 -0.00270 0.00412 -0.01192
O14 -0.00027 0.00019 0.00009
O15 -0.00180 0.00022 0.00252
O16 0.00134 0.00024 -0.00252
O17 0.00176 0.00112 0.00165
O18 0.00012 -0.00085 0.00200
O19 0.00054 0.00363 0.00243
O20 -0.00091 -0.00208 0.00442
O21 0.00055 0.00080 -0.00214
O22 0.00044 0.00031 0.00236
O23 -0.00037 0.00219 0.00227
O24 0.00048 -0.00090 0.00003
Na1 -0.00264 0.00326 -0.00193
Na2 -0.00020 0.00074 -0.00224
Na3 -0.00025 -0.00030 -0.00186
P1 -0.00047 -0.00108 -0.00536
V1 -0.00032 -0.00327 -0.00244
V2 0.00077 0.00084 -0.00337
As1 -0.06782 0.09136 0.21311
Nb1 0.00028 -0.00202 0.00845
Nb2 0.00045 0.00014 -0.00636
Cs1 -0.00584 0.00462 0.01091
Cs2 -0.00016 0.00002 -0.00256
Cs3 -0.00203 -0.00193 -0.00135
Cs4 0.00117 0.00144 0.00320
Cs5 0.00014 0.00005 -0.00306
Cs6 0.00068 0.00007 0.00376
Cs7 -0.00028 0.00097 -0.00309
Cs8 -0.00032 -0.00035 -0.00425
Cs9 -0.00091 0.00137 0.00471
Cs10 0.00151 0.00208 -0.00127
Cs11 -0.00167 -0.00118 0.00358
Cs12 0.00158 -0.00182 -0.00041
Cs13 0.00008 -0.00236 0.00371
Cs14 -0.00080 0.00003 -0.00032
Cs15 0.00072 -0.00016 -0.00283

O9 moved by -0.00408 -0.00001 -0.01443
O1 0.00647 -0.00087 0.01214
O2 -0.00035 0.00106 -0.00231
O3 -0.00209 -0.00081 -0.00407
O4 0.00675 -0.01417 0.00524
O5 0.00152 0.00234 -0.00374
O6 0.00145 -0.00016 -0.00186
O7 0.00048 -0.00087 -0.00227
O8 0.00036 -0.00199 -0.00164
O9 -0.10672 0.12733 0.25130
O10 0.00108 0.00178 0.00244
O11 0.00022 0.00048 -0.00149
O12 0.01035 -0.00827 -0.03441
O13 0.00055 -0.00152 0.00425
O14 -0.00138 -0.00178 0.00186
O15 -0.00095 0.00028 -0.00169
O16 0.00395 0.00041 0.00214
O17 0.00071 -0.00115 -0.00209
O18 0.00136 0.00186 -0.00322
O19 -0.00041 -0.00205 -0.00264
O20 -0.00027 0.00026 -0.00222
O21 -0.00089 -0.00377 0.00235
O22 -0.00182 -0.00108 -0.00354
O23 -0.00058 0.00050 -0.00174
O24 -0.00435 0.00430 0.00458
Na1 0.00302 -0.00326 0.00274
Na2 0.00025 0.00052 0.00140
Na3 0.00018 -0.00031 0.00175
P1 -0.00174 -0.00052 0.00361
V1 0.00252 0.00301 0.00186
V2 -0.00267 -0.00300 0.00187
As1 0.07659 -0.09668 -0.21790
Nb1 0.00081 -0.00110 -0.00812
Nb2 0.00083 0.00064 0.00441
Cs1 0.00682 -0.00411 -0.00958
Cs2 -0.00059 0.00000 0.00186
Cs3 0.00153 0.00276 0.00166
Cs4 -0.00072 -0.00157 -0.00209
Cs5 -0.00013 0.00026 0.00231
Cs6 -0.00023 0.00028 -0.00451
Cs7 0.00123 -0.00036 0.00315
Cs8 -0.00037 0.00018 0.00234
Cs9 0.00065 -0.00079 -0.00268
Cs10 -0.00254 -0.00173 0.00098
Cs11 0.00114 0.00080 -0.00128
Cs12 -0.00102 0.00108 0.00159
Cs13 -0.00056 0.00078 -0.00407
Cs14 -0.00146 0.00142 0.00142
Cs15 0.00108 -0.00035 -0.00007

O10 moved by 0.01500 -0.00002 0.00001
O1 0.00004 -0.00141 0.00174
O2 0.00765 0.00662 0.02986
O3 0.00020 0.00000 0.00044
O4 0.00324 0.00047 -0.00033
O5 -0.01428 -0.01387 -0.00474
O6 0.00170 -0.00007 0.00092
O7 -0.01185 0.01030 -0.00719
O8 -0.00007 -0.00161 0.00114
O9 0.00343 -0.00123 -0.00229
O10 -0.08034 -0.02199 -0.09173
O11 0.00068 0.00114 0.00237
O12 0.00048 -0.00033 0.00070
O13 -0.00360 0.00176 -0.00546
O14 0.00284 0.00038 -0.00251
O15 -0.00146 0.00018 0.00133
O16 0.00064 0.00134 0.00177
O17 0.00414 -0.00070 0.00022
O18 0.00052 0.00030 0.00024
O19 0.00146 0.00018 -0.00076
O20 -0.00073 -0.00125 0.00095
O21 -0.00197 -0.00161 0.00064
O22 -0.00120 -0.00037 -0.00141
O23 -0.00050 0.00137 0.00043
O24 -0.00234 0.00211 0.00301
Na1 0.00017 -0.00003 0.00001
Na2 0.00092 0.00040 -0.00047
Na3 0.00061 -0.00001 -0.00042
P1 -0.00096 -0.00066 -0.00220
V1 -0.00218 -0.00047 0.00239
V2 0.08544 0.01304 0.06233
As1 -0.00267 0.00178 0.00095
Nb1 0.00424 -0.00248 -0.00012
Nb2 0.00005 0.00034 -0.00172
Cs1 -0.00017 -0.00214 0.00197
Cs2 -0.00107 0.00090 -0.00154
Cs3 -0.00023 0.00042 -0.00035
Cs4 0.00278 0.00028 0.00216
Cs5 -0.00089 -0.00073 -0.00144
Cs6 0.00153 0.00017 0.00011
Cs7 -0.00382 0.00101 0.00272
Cs8 -0.00017 -0.00021 -0.00199
Cs9 0.00687 0.00789 0.00845
Cs10 -0.00052 0.00020 -0.00096
Cs11 0.00092 0.00019 0.00159
Cs12 0.00021 -0.00038 -0.00057
Cs13 -0.00147 -0.00095 -0.00029
Cs14 0.00088 0.00005 0.00187
Cs15 0.00084 -0.00027 -0.00184

O10 moved by -0.01500 0.00002 -0.00001
O1 -0.00311 0.00015 -0.00235
O2 -0.01110 -0.00629 -0.02942
O3 -0.00008 -0.00033 -0.00106
O4 -0.00221 0.00147 -0.00123
O5 0.01662 0.01659 0.00271
O6 0.00054 -0.00009 -0.00090
O7 0.01221 -0.01365 0.00703
O8 0.00004 -0.00154 -0.00043
O9 -0.00138 -0.00075 -0.00028
O10 0.08264 0.02358 0.09791
O11 0.00073 0.00066 0.00071
O12 -0.00082 0.00035 -0.00099
O13 0.00145 0.00082 -0.00213
O14 -0.00452 -0.00202 0.00458
O15 -0.00130 0.00032 -0.00054
O16 0.00471 -0.00070 -0.00218
O17 -0.00170 0.00065 -0.00064
O18 0.00097 0.00071 -0.00150
O19 -0.00133 0.00136 0.00056
O20 -0.00044 -0.00056 0.00123
O21 0.00164 -0.00138 -0.00045
O22 -0.00014 -0.00039 0.00027
O23 -0.00045 0.00133 0.00008
O24 -0.00154 0.00129 0.00155
Na1 0.00018 0.00006 0.00082
Na2 -0.00091 0.00089 -0.00035
Na3 -0.00071 -0.00063 0.00034
P1 -0.00123 -0.00094 0.00052
V1 0.00440 0.00025 -0.00307
V2 -0.08861 -0.01535 -0.06460
As1 0.00393 -0.00015 0.00247
Nb1 -0.00319 -0.00060 0.00045
Nb2 0.00122 0.00044 -0.00018
Cs1 0.00151 0.00250 -0.00097
Cs2 0.00035 -0.00089 0.00087
Cs3 -0.00028 0.00039 0.00071
Cs4 -0.00202 -0.00057 -0.00125
Cs5 0.00093 0.00105 0.00071
Cs6 -0.00099 0.00020 -0.00081
Cs7 0.00477 -0.00042 -0.00269
Cs8 -0.00051 0.00004 0.00012
Cs9 -0.00728 -0.00756 -0.00677
Cs10 -0.00049 0.00016 0.00072
Cs11 -0.00163 -0.00052 0.00055
Cs12 0.00036 -0.00036 0.00181
Cs13 0.00098 -0.00063 -0.00008
Cs14 -0.00315 0.00138 -0.00081
Cs15 0.00095 -0.00024 -0.00103

O10 moved by 0.00023 0.01500 -0.00002
O1 -0.00162 -0.00294 -0.00005
O2 0.01023 -0.00619 -0.00182
O3 0.00023 -0.00001 0.00054
O4 0.00192 -0.00150 0.00191
O5 -0.01295 -0.02001 -0.00871
O6 0.00135 -0.00018 0.00069
O7 0.00452 0.00527 0.02639
O8 -0.00004 -0.00158 0.00112
O9 0.00140 -0.00308 -0.00267
O10 -0.02279 -0.07536 -0.08853
O11 0.00074 0.00147 0.00205
O12 0.00011 -0.00077 0.00061
O13 -0.00149 0.00478 -0.00445
O14 0.00058 0.00312 -0.00211
O15 -0.00146 0.00028 0.00111
O16 0.00252 0.00211 0.00049
O17 0.00037 0.00143 -0.00098
O18 0.00053 0.00037 0.00011
O19 -0.00028 0.00406 0.00058
O20 -0.00091 -0.00122 0.00176
O21 -0.00072 -0.00014 0.00197
O22 -0.00065 -0.00067 -0.00152
O23 -0.00050 0.00117 0.00070
O24 -0.00238 0.00230 0.00318
Na1 0.00016 -0.00010 0.00001
Na2 0.00088 -0.00055 -0.00080
Na3 0.00021 0.00025 -0.00028
P1 -0.00094 -0.00066 -0.00200
V1 0.00068 -0.00381 0.00233
V2 0.01460 0.08645 0.06146
As1 0.00015 0.00496 0.00138
Nb1 0.00143 -0.00492 -0.00092
Nb2 0.00054 0.00062 -0.00226
Cs1 -0.00075 -0.00104 0.00168
Cs2 -0.00041 0.00054 -0.00032
Cs3 -0.00024 0.00047 -0.00070
Cs4 -0.00005 0.00128 0.00065
Cs5 -0.00086 -0.00094 -0.00134
Cs6 0.00026 0.00147 0.00012
Cs7 -0.00002 0.00183 0.00085
Cs8 -0.00034 -0.00007 -0.00230
Cs9 0.00682 0.00770 0.00771
Cs10 -0.00049 0.00013 -0.00065
Cs11 -0.00013 0.00181 0.00252
Cs12 0.00024 -0.00033 -0.00053
Cs13 -0.00041 -0.00201 -0.00019
Cs14 -0.00086 -0.00541 0.00306
Cs15 0.00085 -0.00035 -0.00186

O10 moved by -0.00023 -0.01500 0.00002
O1 -0.00146 0.00168 -0.00055
O2 -0.01405 0.00644 0.00148
O3 -0.00011 -0.00032 -0.00117
O4 -0.00090 0.00345 -0.00348
O5 0.01510 0.02279 0.00678
O6 0.00090 0.00002 -0.00067
O7 -0.00425 -0.00847 -0.02585
O8 0.00001 -0.00156 -0.00040
O9 0.00066 0.00109 0.00011
O10 0.02494 0.07744 0.09474
O11 0.00068 0.00033 0.00106
O12 -0.00045 0.00080 -0.00089
O13 -0.00066 -0.00220 -0.00318
O14 -0.00226 -0.00475 0.00416
O15 -0.00129 0.00022 -0.00032
O16 0.00280 -0.00147 -0.00088
O17 0.00210 -0.00148 0.00056
O18 0.00096 0.00063 -0.00136
O19 0.00041 -0.00255 -0.00078
O20 -0.00026 -0.00061 0.00041
O21 0.00039 -0.00285 -0.00178
O22 -0.00071 -0.00008 0.00037
O23 -0.00045 0.00153 -0.00019
O24 -0.00149 0.00110 0.00137
Na1 0.00020 0.00013 0.00083
Na2 -0.00084 0.00185 -0.00003
Na3 -0.00030 -0.00090 0.00019
P1 -0.00127 -0.00095 0.00028
V1 0.00153 0.00360 -0.00300
V2 -0.01654 -0.08982 -0.06386
As1 0.00111 -0.00333 0.00202
Nb1 -0.00035 0.00182 0.00128
Nb2 0.00074 0.00016 0.00037
Cs1 0.00206 0.00141 -0.00068
Cs2 -0.00032 -0.00056 -0.00035
Cs3 -0.00027 0.00034 0.00105
Cs4 0.00061 -0.00144 0.00034
Cs5 0.00088 0.00128 0.00061
Cs6 0.00028 -0.00110 -0.00081
Cs7 0.00096 -0.00123 -0.00079
Cs8 -0.00034 -0.00010 0.00043
Cs9 -0.00732 -0.00721 -0.00597
Cs10 -0.00051 0.00023 0.00042
Cs11 -0.00068 -0.00200 -0.00043
Cs12 0.00033 -0.00042 0.00177
Cs13 -0.00009 0.00043 -0.00017
Cs14 -0.00141 0.00685 -0.00201
Cs15 0.00094 -0.00016 -0.00102

O10 moved by 0.00408 0.00001 0.01443
O1 0.00153 -0.00235 0.00410
O2 0.05404 -0.00200 0.00340
O3 0.00108 0.00110 0.00772
O4 0.00355 -0.00052 0.00339
O5 -0.02130 -0.03148 0.02939
O6 0.00306 0.00007 0.00352
O7 -0.01835 0.05058 0.00003
O8 -0.00010 -0.00236 0.00473
O9 0.00212 -0.00221 -0.00145
O10 -0.11573 -0.09712 -0.43938
O11 0.00105 0.00214 0.00586
O12 0.00087 -0.00124 0.00478
O13 -0.00313 0.00236 -0.00612
O14 0.00416 0.00383 -0.01203
O15 -0.00119 -0.00028 0.00424
O16 0.00162 0.00206 0.00369
O17 0.00411 -0.00075 -0.00406
O18 -0.00037 -0.00055 0.00404
O19 -0.00054 0.00346 -0.00432
O20 -0.00223 -0.00200 0.00424
O21 -0.00172 0.00199 0.00417
O22 -0.00439 -0.00334 -0.00530
O23 -0.00109 0.00180 0.00293
O24 -0.00349 0.00219 0.00644
Na1 0.00062 0.00009 -0.00259
Na2 0.00408 -0.00218 -0.00201
Na3 0.00285 0.00277 -0.00305
P1 -0.00123 0.00052 -0.00782
V1 -0.00116 -0.00230 0.01197
V2 0.08929 0.06920 0.38808
As1 -0.00344 0.00352 -0.00341
Nb1 0.00392 -0.00563 -0.00346
Nb2 -0.00042 -0.00021 -0.00899
Cs1 0.00141 -0.00042 0.00849
Cs2 -0.00309 0.00356 -0.00391
Cs3 0.00030 0.00021 -0.00378
Cs4 0.00223 -0.00081 0.00720
Cs5 -0.00342 -0.00326 -0.00300
Cs6 0.00221 0.00175 -0.00650
Cs7 0.00032 0.00051 0.00402
Cs8 -0.00039 -0.00095 -0.00680
Cs9 0.00571 0.00658 0.00910
Cs10 -0.00086 0.00044 -0.00400
Cs11 -0.00095 0.00224 0.00771
Cs12 -0.00021 -0.00056 -0.00389
Cs13 -0.00131 -0.00148 -0.00144
Cs14 -0.00078 0.00136 0.00773
Cs15 0.00079 -0.00029 -0.00366

O10 moved by -0.00408 -0.00001 -0.01443
O1 -0.00461 0.00107 -0.00465
O2 -0.05611 0.00204 -0.00392
O3 -0.00096 -0.00141 -0.00827
O4 -0.00251 0.00244 -0.00488
O5 0.02275 0.03312 -0.03075
O6 -0.00079 -0.00023 -0.00347
O7 0.01792 -0.05242 -0.00056
O8 0.00007 -0.00081 -0.00396
O9 -0.00007 0.00021 -0.00108
O10 0.11078 0.09060 0.41405
O11 0.00037 -0.00033 -0.00273
O12 -0.00120 0.00124 -0.00499
O13 0.00100 0.00023 -0.00143
O14 -0.00580 -0.00541 0.01396
O15 -0.00155 0.00078 -0.00340
O16 0.00371 -0.00140 -0.00405
O17 -0.00166 0.00070 0.00356
O18 0.00185 0.00154 -0.00524
O19 0.00064 -0.00190 0.00405
O20 0.00104 0.00017 -0.00205
O21 0.00138 -0.00498 -0.00394
O22 0.00298 0.00255 0.00405
O23 0.00013 0.00089 -0.00240
O24 -0.00040 0.00124 -0.00182
Na1 -0.00027 -0.00007 0.00339
Na2 -0.00399 0.00342 0.00117
Na3 -0.00289 -0.00335 0.00293
P1 -0.00097 -0.00210 0.00605
V1 0.00338 0.00205 -0.01247
V2 -0.08418 -0.06345 -0.35819
As1 0.00470 -0.00186 0.00672
Nb1 -0.00285 0.00252 0.00371
Nb2 0.00168 0.00098 0.00702
Cs1 -0.00007 0.00078 -0.00742
Cs2 0.00231 -0.00350 0.00321
Cs3 -0.00080 0.00061 0.00409
Cs4 -0.00165 0.00064 -0.00620
Cs5 0.00339 0.00352 0.00225
Cs6 -0.00168 -0.00137 0.00574
Cs7 0.00054 0.00011 -0.00387
Cs8 -0.00029 0.00076 0.00483
Cs9 -0.00648 -0.00648 -0.00754
Cs10 -0.00014 -0.00009 0.00373
Cs11 0.00021 -0.00249 -0.00557
Cs12 0.00078 -0.00018 0.00507
Cs13 0.00082 -0.00011 0.00105
Cs14 -0.00149 -0.00002 -0.00655
Cs15 0.00100 -0.00022 0.00076

O11 moved by 0.01500 -0.00002 0.00001
O1 -0.00192 -0.00080 0.00085
O2 -0.00362 -0.00014 -0.00149
O3 0.00020 -0.00009 -0.00164
O4 0.00027 0.00090 -0.00024
O5 -0.00014 0.00049 -0.00071
O6 0.00429 -0.00065 0.00036
O7 -0.00224 0.00051 0.00105
O8 -0.01774 0.00591 0.00737
O9 0.00081 -0.00080 -0.00071
O10 0.00074 0.00058 0.00302
O11 -0.17190 -0.06705 -0.17125
O12 -0.00069 0.00006 0.00018
O13 -0.00098 0.00120 -0.00276
O14 -0.00137 -0.00140 0.00289
O15 0.04364 0.01230 0.04857
O16 0.00332 0.00053 0.00086
O17 0.00479 -0.00026 -0.00151
O18 -0.01780 0.00048 -0.01187
O19 0.00122 0.00272 0.00002
O20 0.00424 0.00350 -0.00051
O21 -0.00015 -0.00173 0.00065
O22 0.00744 -0.00121 0.00811
O23 0.00077 -0.00001 -0.00055
O24 -0.00173 0.00161 0.00181
Na1 0.00040 -0.00032 0.00143
Na2 0.00627 0.00234 0.00174
Na3 0.00383 0.00176 0.00011
P1 0.14977 0.04615 0.11618
V1 -0.00398 -0.00271 -0.00537
V2 0.00128 -0.00199 -0.00096
As1 0.00140 0.00072 0.00083
Nb1 -0.00049 -0.00121 -0.00078
Nb2 -0.00371 -0.00087 0.00175
Cs1 0.00051 -0.00001 0.00054
Cs2 -0.00263 -0.00340 0.00250
Cs3 0.00027 0.00051 0.00032
Cs4 0.00018 0.00013 0.00017
Cs5 0.00064 0.00194 0.00263
Cs6 0.00007 0.00014 -0.00056
Cs7 -0.00026 0.00046 -0.00010
Cs8 0.00217 -0.00136 -0.00008
Cs9 -0.00011 0.00049 0.00034
Cs10 -0.00089 0.00187 -0.00246
Cs11 -0.00020 -0.00041 0.00042
Cs12 -0.00026 -0.00156 -0.00111
Cs13 -0.00009 -0.00076 -0.00058
Cs14 0.00100 0.00089 -0.00017
Cs15 -0.00661 0.00060 0.00070

O11 moved by -0.01500 0.00002 -0.00001
O1 -0.00116 -0.00048 -0.00143
O2 0.00020 0.00032 0.00120
O3 -0.00005 -0.00023 0.00109
O4 0.00078 0.00102 -0.00131
O5 0.00226 0.00205 -0.00109
O6 -0.00207 0.00048 -0.00032
O7 0.00242 -0.00355 -0.00110
O8 0.01740 -0.00945 -0.00697
O9 0.00126 -0.00120 -0.00186
O10 0.00080 0.00053 0.00230
O11 0.17258 0.06709 0.16906
O12 0.00034 -0.00004 -0.00045
O13 -0.00118 0.00140 -0.00486
O14 -0.00027 -0.00020 -0.00095
O15 -0.04508 -0.01154 -0.04638
O16 0.00200 0.00013 -0.00123
O17 -0.00236 0.00022 0.00106
O18 0.01925 0.00050 0.01004
O19 -0.00110 -0.00119 -0.00026
O20 -0.00544 -0.00540 0.00273
O21 -0.00019 -0.00125 -0.00046
O22 -0.00891 0.00047 -0.00941
O23 -0.00171 0.00273 0.00108
O24 -0.00213 0.00180 0.00279
Na1 -0.00009 0.00032 -0.00061
Na2 -0.00663 -0.00146 -0.00305
Na3 -0.00407 -0.00214 -0.00030
P1 -0.15169 -0.04557 -0.11240
V1 0.00622 0.00249 0.00485
V2 -0.00317 -0.00018 -0.00055
As1 -0.00015 0.00094 0.00257
Nb1 0.00157 -0.00191 0.00109
Nb2 0.00500 0.00168 -0.00375
Cs1 0.00076 0.00032 0.00051
Cs2 0.00192 0.00340 -0.00319
Cs3 -0.00082 0.00032 0.00004
Cs4 0.00029 -0.00023 0.00090
Cs5 -0.00041 -0.00173 -0.00343
Cs6 0.00047 0.00022 -0.00014
Cs7 0.00122 0.00015 0.00018
Cs8 -0.00286 0.00121 -0.00186
Cs9 -0.00016 0.00010 0.00165
Cs10 -0.00008 -0.00151 0.00219
Cs11 -0.00044 -0.00001 0.00180
Cs12 0.00086 0.00082 0.00232
Cs13 -0.00041 -0.00083 0.00022
Cs14 -0.00328 0.00057 0.00126
Cs15 0.00828 -0.00112 -0.00357

O11 moved by 0.00023 0.01500 -0.00002
O1 -0.00163 -0.00033 0.00017
O2 -0.00228 0.00112 -0.00003
O3 0.00022 0.00020 -0.00157
O4 0.00060 0.00138 -0.00001
O5 0.00249 0.00583 -0.00433
O6 0.00112 0.00160 -0.00083
O7 -0.00148 0.00462 0.00496
O8 0.01867 0.04641 0.05560
O9 0.00083 -0.00068 -0.00079
O10 0.00101 0.00112 0.00385
O11 -0.06917 -0.16191 -0.14823
O12 -0.00029 0.00069 -0.00021
O13 -0.00087 0.00099 -0.00319
O14 -0.00098 -0.00100 0.00136
O15 0.00067 -0.01761 0.00260
O16 0.00264 0.00002 0.00020
O17 0.00136 -0.00091 -0.00018
O18 -0.00028 -0.01878 -0.01527
O19 0.00026 -0.00083 0.00106
O20 0.00327 0.00342 -0.00178
O21 -0.00043 -0.00227 0.00125
O22 -0.00212 -0.00231 -0.00231
O23 -0.00263 0.00504 0.00094
O24 -0.00169 0.00132 0.00201
Na1 -0.00019 -0.00020 0.00169
Na2 0.00232 0.00626 0.00121
Na3 0.00169 0.00529 0.00277
P1 0.04711 0.13801 0.09786
V1 0.00125 0.00202 -0.00020
V2 -0.00077 -0.00766 -0.00076
As1 0.00086 -0.00007 0.00106
Nb1 0.00036 -0.00049 -0.00050
Nb2 -0.00072 -0.00495 0.00206
Cs1 0.00070 0.00023 -0.00015
Cs2 -0.00388 -0.00147 0.00208
Cs3 0.00138 -0.00022 -0.00218
Cs4 0.00027 -0.00013 0.00018
Cs5 0.00158 0.00121 -0.00090
Cs6 0.00023 -0.00009 -0.00055
Cs7 0.00046 -0.00068 -0.00003
Cs8 0.00093 -0.00802 0.00076
Cs9 -0.00020 0.00026 0.00052
Cs10 -0.00017 0.00030 0.00045
Cs11 -0.00038 -0.00014 0.00053
Cs12 -0.00094 -0.00094 -0.00128
Cs13 -0.00019 -0.00057 -0.00035
Cs14 -0.00116 0.00243 0.00111
Cs15 0.00017 0.00249 -0.00065

O11 moved by -0.00023 -0.01500 0.00002
O1 -0.00144 -0.00094 -0.00077
O2 -0.00108 -0.00094 -0.00025
O3 -0.00010 -0.00050 0.00102
O4 0.00045 0.00055 -0.00153
O5 -0.00037 -0.00328 0.00248
O6 0.00116 -0.00175 0.00088
O7 0.00166 -0.00772 -0.00508
O8 -0.01828 -0.04820 -0.05336
O9 0.00124 -0.00131 -0.00178
O10 0.00053 -0.00002 0.00143
O11 0.06970 0.16279 0.14789
O12 -0.00005 -0.00066 -0.00003
O13 -0.00130 0.00160 -0.00445
O14 -0.00067 -0.00061 0.00062
O15 -0.00379 0.01794 -0.00209
O16 0.00267 0.00063 -0.00059
O17 0.00111 0.00086 -0.00027
O18 0.00169 0.01981 0.01350
O19 -0.00014 0.00240 -0.00130
O20 -0.00451 -0.00526 0.00399
O21 0.00009 -0.00074 -0.00104
O22 0.00076 0.00154 0.00116
O23 0.00166 -0.00237 -0.00041
O24 -0.00218 0.00208 0.00255
Na1 0.00052 0.00018 -0.00087
Na2 -0.00255 -0.00515 -0.00234
Na3 -0.00217 -0.00512 -0.00301
P1 -0.04773 -0.14038 -0.09629
V1 0.00095 -0.00229 -0.00039
V2 -0.00116 0.00552 -0.00071
As1 0.00037 0.00172 0.00233
Nb1 0.00073 -0.00259 0.00084
Nb2 0.00202 0.00574 -0.00405
Cs1 0.00056 0.00007 0.00120
Cs2 0.00311 0.00153 -0.00279
Cs3 -0.00188 0.00106 0.00250
Cs4 0.00019 0.00003 0.00088
Cs5 -0.00153 -0.00095 0.00011
Cs6 0.00031 0.00045 -0.00015
Cs7 0.00050 0.00129 0.00012
Cs8 -0.00162 0.00776 -0.00266
Cs9 -0.00007 0.00033 0.00147
Cs10 -0.00082 0.00001 -0.00069
Cs11 -0.00025 -0.00029 0.00170
Cs12 0.00151 0.00022 0.00249
Cs13 -0.00031 -0.00101 0.00000
Cs14 -0.00110 -0.00098 -0.00001
Cs15 0.00162 -0.00301 -0.00226

O11 moved by 0.00408 0.00001 0.01443
O1 -0.00127 -0.00088 0.00284
O2 -0.00498 0.00054 -0.00078
O3 -0.00116 -0.00134 -0.00387
O4 0.00075 0.00108 0.00217
O5 0.00085 -0.00094 -0.00305
O6 0.00315 -0.00006 -0.00275
O7 -0.00266 0.00777 0.00509
O8 0.00504 0.03305 0.00895
O9 0.00024 -0.00035 0.00213
O10 0.00156 0.00104 0.00684
O11 -0.21867 -0.16655 -0.48922
O12 0.00007 -0.00134 0.00307
O13 -0.00067 0.00050 0.00326
O14 -0.00141 -0.00229 0.00601
O15 0.03909 0.00920 0.01694
O16 0.00425 0.00078 0.00255
O17 0.00215 -0.00065 -0.00011
O18 0.00103 0.00310 0.06261
O19 0.00094 0.00298 0.00116
O20 0.00245 0.00351 -0.00512
O21 -0.00065 -0.00163 0.00247
O22 0.01019 -0.00196 0.00664
O23 -0.00076 0.00158 -0.00281
O24 -0.00484 0.00266 0.00584
Na1 0.00373 0.00374 -0.00108
Na2 0.00348 0.00219 0.00723
Na3 0.00072 0.00315 0.00788
P1 0.15770 0.11332 0.37667
V1 -0.00248 -0.00227 -0.00760
V2 0.00231 -0.00633 -0.00335
As1 0.00046 0.00060 -0.00375
Nb1 0.00016 -0.00182 -0.00716
Nb2 -0.00119 -0.00130 0.00642
Cs1 0.00098 -0.00021 -0.00193
Cs2 -0.00019 -0.00005 0.00581
Cs3 0.00238 -0.00240 -0.00211
Cs4 0.00071 0.00029 -0.00203
Cs5 0.00234 0.00032 0.00478
Cs6 0.00030 0.00023 -0.00197
Cs7 -0.00022 0.00035 0.00029
Cs8 0.00087 -0.00195 0.00410
Cs9 -0.00059 0.00074 -0.00201
Cs10 -0.00322 0.00353 -0.00286
Cs11 -0.00058 -0.00067 -0.00187
Cs12 -0.00172 -0.00265 -0.00218
Cs13 -0.00046 -0.00085 -0.00379
Cs14 0.00069 0.00206 -0.00425
Cs15 -0.00090 0.00024 0.00392

O11 moved by -0.00408 -0.00001 -0.01443
O1 -0.00180 -0.00039 -0.00342
O2 0.00161 -0.00034 0.00052
O3 0.00128 0.00101 0.00323
O4 0.00030 0.00085 -0.00371
O5 0.00125 0.00349 0.00127
O6 -0.00090 -0.00009 0.00277
O7 0.00284 -0.01087 -0.00516
O8 -0.00512 -0.03579 -0.00842
O9 0.00182 -0.00165 -0.00469
O10 -0.00002 0.00008 -0.00150
O11 0.20272 0.15224 0.45615
O12 -0.00040 0.00134 -0.00333
O13 -0.00148 0.00208 -0.01089
O14 -0.00025 0.00068 -0.00402
O15 -0.04089 -0.00845 -0.01587
O16 0.00108 -0.00012 -0.00292
O17 0.00031 0.00060 -0.00031
O18 0.00028 -0.00208 -0.06159
O19 -0.00083 -0.00145 -0.00136
O20 -0.00360 -0.00530 0.00731
O21 0.00031 -0.00135 -0.00228
O22 -0.01163 0.00122 -0.00781
O23 -0.00018 0.00111 0.00333
O24 0.00093 0.00075 -0.00126
Na1 -0.00335 -0.00367 0.00193
Na2 -0.00420 -0.00154 -0.00872
Na3 -0.00089 -0.00360 -0.00804
P1 -0.14237 -0.09902 -0.34370
V1 0.00470 0.00205 0.00698
V2 -0.00423 0.00416 0.00181
As1 0.00077 0.00105 0.00713
Nb1 0.00093 -0.00131 0.00748
Nb2 0.00245 0.00207 -0.00830
Cs1 0.00028 0.00052 0.00296
Cs2 -0.00054 0.00009 -0.00652
Cs3 -0.00288 0.00319 0.00247
Cs4 -0.00024 -0.00039 0.00308
Cs5 -0.00232 -0.00002 -0.00556
Cs6 0.00024 0.00013 0.00128
Cs7 0.00118 0.00025 -0.00023
Cs8 -0.00154 0.00173 -0.00600
Cs9 0.00031 -0.00016 0.00399
Cs10 0.00219 -0.00314 0.00261
Cs11 -0.00005 0.00025 0.00409
Cs12 0.00228 0.00189 0.00340
Cs13 -0.00005 -0.00074 0.00340
Cs14 -0.00296 -0.00058 0.00522
Cs15 0.00264 -0.00074 -0.00678

O12 moved by 0.01500 -0.00002 0.00001
O1 0.02278 -0.00772 0.03057
O2 -0.00148 0.00014 -0.00001
O3 0.00823 0.00027 0.00627
O4 -0.01144 -0.00212 0.00017
O5 0.00087 0.00114 -0.00026
O6 0.00437 -0.00057 -0.00126
O7 0.00017 -0.00151 0.00036
O8 -0.00151 -0.00127 0.00095
O9 -0.01134 0.00084 -0.00864
O10 0.00142 0.00082 0.00356
O11 0.00019 0.00079 0.00195
O12 -0.12501 0.06158 -0.14182
O13 -0.00076 0.00112 -0.00466
O14 -0.00165 -0.00123 0.00198
O15 -0.00339 0.00109 -0.00082
O16 0.00544 0.00155 0.00114
O17 0.00100 -0.00002 -0.00011
O18 -0.00188 -0.00018 0.00076
O19 -0.00020 0.00063 0.00021
O20 -0.00078 -0.00177 0.00225
O21 0.00163 -0.00086 -0.00077
O22 -0.00047 -0.00016 0.00006
O23 -0.00023 0.00233 0.00098
O24 0.00200 -0.00115 0.00013
Na1 0.01649 -0.01557 0.00951
Na2 0.00008 0.00079 -0.00082
Na3 0.00007 -0.00047 -0.00051
P1 0.00212 -0.00113 -0.00218
V1 0.00132 -0.00004 -0.00130
V2 -0.00107 -0.00104 -0.00176
As1 0.09935 -0.03878 0.10488
Nb1 -0.00411 -0.00074 0.00226
Nb2 -0.00357 -0.00031 -0.00521
Cs1 0.00057 0.00035 0.00105
Cs2 -0.00046 -0.00014 -0.00044
Cs3 0.00185 -0.00016 0.00035
Cs4 0.00042 -0.00025 0.00068
Cs5 -0.00006 0.00030 -0.00040
Cs6 -0.00722 -0.00096 0.00142
Cs7 0.00054 0.00023 -0.00036
Cs8 0.00131 -0.00026 -0.00131
Cs9 -0.00055 0.00183 -0.00063
Cs10 0.00503 0.00110 0.00084
Cs11 -0.00041 -0.00112 -0.00048
Cs12 -0.00029 0.00222 0.00246
Cs13 0.00209 -0.00001 0.00041
Cs14 -0.00128 0.00073 0.00027
Cs15 -0.00016 -0.00026 -0.00170

O12 moved by -0.01500 0.00002 -0.00001
O1 -0.02519 0.00629 -0.03032
O2 -0.00191 0.00004 -0.00029
O3 -0.00816 -0.00060 -0.00693
O4 0.01239 0.00421 -0.00184
O5 0.00126 0.00142 -0.00158
O6 -0.00213 0.00041 0.00129
O7 0.00000 -0.00153 -0.00042
O8 0.00148 -0.00188 -0.00020
O9 0.01341 -0.00281 0.00584
O10 0.00012 0.00028 0.00176
O11 0.00122 0.00101 0.00116
O12 0.12545 -0.06182 0.13962
O13 -0.00139 0.00147 -0.00293
O14 0.00000 -0.00038 -0.00001
O15 0.00062 -0.00058 0.00162
O16 -0.00014 -0.00088 -0.00150
O17 0.00146 -0.00003 -0.00034
O18 0.00336 0.00117 -0.00198
O19 0.00032 0.00091 -0.00045
O20 -0.00038 -0.00004 -0.00008
O21 -0.00196 -0.00215 0.00098
O22 -0.00092 -0.00061 -0.00125
O23 -0.00071 0.00035 -0.00047
O24 -0.00589 0.00460 0.00448
Na1 -0.01671 0.01660 -0.00931
Na2 -0.00002 0.00048 -0.00001
Na3 -0.00014 -0.00015 0.00041
P1 -0.00430 -0.00047 0.00045
V1 0.00088 -0.00020 0.00073
V2 -0.00085 -0.00114 0.00026
As1 -0.09907 0.03951 -0.09921
Nb1 0.00521 -0.00239 -0.00200
Nb2 0.00486 0.00110 0.00333
Cs1 0.00068 -0.00004 0.00001
Cs2 -0.00030 0.00016 -0.00024
Cs3 -0.00242 0.00089 -0.00006
Cs4 0.00002 0.00015 0.00039
Cs5 0.00007 0.00001 -0.00032
Cs6 0.00767 0.00134 -0.00211
Cs7 0.00042 0.00037 0.00045
Cs8 -0.00199 0.00009 -0.00062
Cs9 0.00030 -0.00123 0.00260
Cs10 -0.00567 -0.00054 -0.00121
Cs11 -0.00020 0.00069 0.00269
Cs12 0.00090 -0.00297 -0.00126
Cs13 -0.00258 -0.00157 -0.00080
Cs14 -0.00099 0.00072 0.00083
Cs15 0.00195 -0.00025 -0.00118

O12 moved by 0.00023 0.01500 -0.00002
O1 -0.00544 -0.01290 -0.00164
O2 -0.00182 -0.00012 -0.00044
O3 -0.00095 -0.00359 -0.00178
O4 -0.00628 0.02376 -0.03069
O5 0.00122 0.00141 -0.00157
O6 0.00123 -0.00130 -0.00030
O7 0.00011 -0.00185 -0.00035
O8 -0.00033 0.00159 0.00107
O9 0.00276 -0.01382 0.00637
O10 0.00043 -0.00022 0.00147
O11 0.00075 0.00157 0.00013
O12 0.05977 -0.12413 0.13819
O13 -0.00122 0.00158 -0.00292
O14 -0.00047 -0.00004 0.00033
O15 -0.00094 0.00187 -0.00071
O16 0.00331 0.00235 0.00073
O17 0.00127 0.00025 -0.00052
O18 0.00151 0.00593 -0.00481
O19 0.00014 0.00106 -0.00025
O20 -0.00062 -0.00080 0.00058
O21 0.00107 0.00135 -0.00097
O22 -0.00089 -0.00044 -0.00110
O23 0.00025 -0.00013 0.00107
O24 -0.00500 0.00609 0.00440
Na1 -0.01600 0.02009 -0.01019
Na2 0.00009 0.00061 -0.00005
Na3 0.00002 -0.00041 -0.00002
P1 -0.00257 -0.00541 0.00298
V1 0.00107 -0.00044 0.00051
V2 -0.00096 -0.00089 0.00043
As1 -0.03631 0.10064 -0.09634
Nb1 0.00126 -0.00621 -0.00211
Nb2 0.00031 0.00281 0.00055
Cs1 0.00078 0.00020 0.00013
Cs2 -0.00041 -0.00004 -0.00019
Cs3 -0.00003 0.00307 -0.00160
Cs4 -0.00067 -0.00026 0.00202
Cs5 -0.00007 0.00018 0.00016
Cs6 0.00120 0.00290 -0.00115
Cs7 0.00046 0.00046 0.00030
Cs8 -0.00040 0.00176 -0.00055
Cs9 0.00145 -0.00012 0.00261
Cs10 0.00031 0.00252 -0.00073
Cs11 -0.00054 0.00002 0.00096
Cs12 0.00274 -0.00194 -0.00145
Cs13 -0.00143 -0.00807 -0.00225
Cs14 -0.00111 0.00055 0.00085
Cs15 0.00093 -0.00147 -0.00115

O12 moved by -0.00023 -0.01500 0.00002
O1 0.00219 0.01173 0.00091
O2 -0.00157 0.00031 0.00015
O3 0.00110 0.00326 0.00123
O4 0.00747 -0.02247 0.02997
O5 0.00091 0.00115 -0.00027
O6 0.00103 0.00114 0.00033
O7 0.00005 -0.00119 0.00029
O8 0.00031 -0.00473 -0.00034
O9 -0.00072 0.01182 -0.00918
O10 0.00110 0.00134 0.00384
O11 0.00067 0.00023 0.00294
O12 -0.05974 0.12304 -0.14001
O13 -0.00094 0.00099 -0.00466
O14 -0.00117 -0.00158 0.00166
O15 -0.00179 -0.00137 0.00151
O16 0.00203 -0.00170 -0.00109
O17 0.00119 -0.00030 0.00007
O18 -0.00002 -0.00491 0.00353
O19 -0.00002 0.00047 0.00002
O20 -0.00055 -0.00103 0.00159
O21 -0.00142 -0.00431 0.00120
O22 -0.00050 -0.00033 -0.00010
O23 -0.00121 0.00285 -0.00056
O24 0.00108 -0.00267 0.00022
Na1 0.01525 -0.01919 0.01026
Na2 -0.00004 0.00066 -0.00078
Na3 -0.00009 -0.00020 -0.00008
P1 0.00034 0.00380 -0.00466
V1 0.00114 0.00022 -0.00109
V2 -0.00095 -0.00129 -0.00191
As1 0.03842 -0.09799 0.10176
Nb1 -0.00015 0.00309 0.00237
Nb2 0.00096 -0.00205 -0.00248
Cs1 0.00047 0.00012 0.00093
Cs2 -0.00034 0.00005 -0.00049
Cs3 -0.00065 -0.00257 0.00185
Cs4 0.00114 0.00015 -0.00097
Cs5 0.00007 0.00013 -0.00089
Cs6 -0.00066 -0.00253 0.00043
Cs7 0.00050 0.00014 -0.00021
Cs8 -0.00028 -0.00193 -0.00138
Cs9 -0.00174 0.00068 -0.00063
Cs10 -0.00122 -0.00209 0.00041
Cs11 -0.00009 -0.00043 0.00128
Cs12 -0.00218 0.00116 0.00265
Cs13 0.00091 0.00652 0.00185
Cs14 -0.00115 0.00090 0.00025
Cs15 0.00087 0.00096 -0.00172

O12 moved by 0.00408 0.00001 0.01443
O1 0.02628 -0.00550 0.00960
O2 -0.00199 -0.00017 0.00209
O3 0.00871 0.00107 0.00330
O4 -0.00005 -0.02105 0.00116
O5 0.00004 0.00024 0.00368
O6 0.00055 0.00032 0.00117
O7 -0.00014 -0.00116 0.00266
O8 -0.00118 -0.00095 0.00197
O9 -0.00239 -0.00004 0.03100
O10 0.00175 0.00134 0.00756
O11 0.00087 0.00079 0.00479
O12 -0.17506 0.15855 -0.42181
O13 -0.00208 0.00254 -0.00715
O14 -0.00202 -0.00192 0.00458
O15 -0.00333 0.00023 0.00147
O16 0.00431 0.00008 -0.00317
O17 0.00097 0.00022 0.00186
O18 -0.00109 -0.00370 0.00222
O19 0.00006 0.00124 0.00209
O20 -0.00012 -0.00253 0.00456
O21 0.00078 -0.00261 -0.00317
O22 0.00071 0.00061 0.00313
O23 -0.00008 0.00360 0.00185
O24 0.00084 -0.00057 -0.00410
Na1 0.01343 -0.01408 0.01331
Na2 -0.00036 0.00123 -0.00271
Na3 -0.00038 -0.00074 -0.00219
P1 0.00199 -0.00069 -0.00605
V1 0.00092 -0.00077 -0.00519
V2 0.00004 -0.00043 -0.00694
As1 0.12887 -0.11064 0.35937
Nb1 -0.00136 -0.00036 0.00710
Nb2 -0.00150 -0.00116 -0.00708
Cs1 0.00235 -0.00139 -0.00273
Cs2 -0.00001 -0.00033 -0.00267
Cs3 0.00020 -0.00098 0.00553
Cs4 0.00198 0.00147 -0.00163
Cs5 0.00034 0.00042 -0.00301
Cs6 -0.00164 -0.00023 0.00469
Cs7 0.00018 0.00025 -0.00244
Cs8 0.00039 -0.00112 -0.00627
Cs9 -0.00218 0.00259 -0.00132
Cs10 0.00147 0.00016 0.00522
Cs11 -0.00202 -0.00215 -0.00159
Cs12 0.00163 -0.00115 0.00568
Cs13 0.00034 -0.00134 0.00308
Cs14 -0.00112 0.00055 -0.00118
Cs15 0.00014 0.00028 -0.00233

O12 moved by -0.00408 -0.00001 -0.01443
O1 -0.02850 0.00407 -0.00990
O2 -0.00140 0.00035 -0.00236
O3 -0.00865 -0.00138 -0.00385
O4 0.00105 0.02253 -0.00273
O5 0.00208 0.00231 -0.00552
O6 0.00172 -0.00047 -0.00112
O7 0.00030 -0.00188 -0.00272
O8 0.00116 -0.00222 -0.00120
O9 0.00428 -0.00188 -0.03234
O10 -0.00021 -0.00024 -0.00225
O11 0.00055 0.00102 -0.00166
O12 0.16308 -0.14573 0.39064
O13 -0.00009 0.00007 -0.00052
O14 0.00037 0.00031 -0.00261
O15 0.00059 0.00026 -0.00063
O16 0.00100 0.00056 0.00277
O17 0.00150 -0.00027 -0.00230
O18 0.00257 0.00471 -0.00341
O19 0.00006 0.00032 -0.00231
O20 -0.00107 0.00070 -0.00236
O21 -0.00111 -0.00038 0.00336
O22 -0.00208 -0.00138 -0.00430
O23 -0.00088 -0.00091 -0.00132
O24 -0.00469 0.00394 0.00868
Na1 -0.01377 0.01499 -0.01272
Na2 0.00042 0.00003 0.00187
Na3 0.00032 0.00014 0.00208
P1 -0.00421 -0.00089 0.00427
V1 0.00128 0.00051 0.00460
V2 -0.00194 -0.00174 0.00545
As1 -0.11577 0.09921 -0.32622
Nb1 0.00245 -0.00273 -0.00672
Nb2 0.00280 0.00193 0.00511
Cs1 -0.00107 0.00167 0.00377
Cs2 -0.00075 0.00036 0.00197
Cs3 -0.00074 0.00172 -0.00524
Cs4 -0.00150 -0.00154 0.00270
Cs5 -0.00034 -0.00012 0.00227
Cs6 0.00211 0.00058 -0.00537
Cs7 0.00078 0.00035 0.00251
Cs8 -0.00108 0.00095 0.00425
Cs9 0.00188 -0.00197 0.00329
Cs10 -0.00249 0.00019 -0.00549
Cs11 0.00137 0.00171 0.00380
Cs12 -0.00105 0.00039 -0.00449
Cs13 -0.00083 -0.00021 -0.00341
Cs14 -0.00115 0.00090 0.00228
Cs15 0.00166 -0.00079 -0.00057

O13 moved by 0.01500 -0.00002 0.00001
O1 0.00079 -0.00055 0.00025
O2 -0.00492 -0.00116 0.00220
O3 0.00018 0.00027 0.00068
O4 0.00225 0.00142 -0.00192
O5 0.00061 0.00029 -0.00017
O6 0.00115 -0.00009 0.00076
O7 -0.00099 -0.00077 0.00023
O8 -0.00005 -0.00151 0.00094
O9 0.00417 -0.00240 -0.00388
O10 -0.00176 0.00017 0.00122
O11 0.00081 0.00112 0.00196
O12 0.00014 -0.00014 -0.00127
O13 -0.06800 0.03313 -0.09556
O14 0.00266 -0.00042 -0.00045
O15 -0.00136 0.00027 0.00117
O16 0.01059 -0.00397 0.01822
O17 0.00397 0.00015 0.00228
O18 0.00053 0.00040 -0.00037
O19 0.00230 0.00076 0.00002
O20 -0.00071 -0.00117 0.00193
O21 -0.00841 -0.01605 -0.00427
O22 0.00012 -0.00006 0.00053
O23 -0.00050 0.00145 0.00079
O24 -0.01980 0.01656 0.00388
Na1 0.00087 -0.00025 0.00040
Na2 -0.00012 0.00059 -0.00067
Na3 -0.00014 -0.00020 -0.00040
P1 -0.00123 -0.00088 -0.00165
V1 -0.00314 -0.00055 -0.00071
V2 0.00287 -0.00064 -0.00080
As1 -0.00307 0.00158 0.00424
Nb1 0.07814 -0.02086 0.06809
Nb2 0.00067 0.00039 -0.00240
Cs1 0.00631 -0.00604 0.00493
Cs2 -0.00026 0.00009 -0.00114
Cs3 0.00032 0.00044 0.00016
Cs4 0.00109 -0.00168 0.00027
Cs5 0.00012 -0.00002 -0.00157
Cs6 0.00209 0.00105 0.00066
Cs7 -0.00032 0.00038 -0.00027
Cs8 -0.00034 -0.00010 -0.00141
Cs9 -0.00125 0.00185 0.00136
Cs10 -0.00116 -0.00033 -0.00095
Cs11 -0.00039 -0.00131 0.00307
Cs12 -0.00039 0.00009 -0.00029
Cs13 -0.00656 -0.00175 0.00206
Cs14 0.00123 0.00072 0.00018
Cs15 0.00087 -0.00021 -0.00231

O13 moved by -0.01500 0.00002 -0.00001
O1 -0.00384 -0.00073 -0.00085
O2 0.00151 0.00133 -0.00245
O3 -0.00005 -0.00058 -0.00123
O4 -0.00120 0.00052 0.00036
O5 0.00151 0.00226 -0.00164
O6 0.00111 -0.00007 -0.00071
O7 0.00115 -0.00226 -0.00027
O8 0.00002 -0.00165 -0.00018
O9 -0.00210 0.00039 0.00128
O10 0.00329 0.00094 0.00409
O11 0.00061 0.00069 0.00116
O12 -0.00049 0.00015 0.00099
O13 0.06477 -0.03017 0.08754
O14 -0.00431 -0.00119 0.00245
O15 -0.00139 0.00023 -0.00034
O16 -0.00497 0.00477 -0.01897
O17 -0.00150 -0.00019 -0.00270
O18 0.00094 0.00060 -0.00085
O19 -0.00217 0.00079 -0.00023
O20 -0.00047 -0.00066 0.00028
O21 0.00796 0.01273 0.00451
O22 -0.00148 -0.00070 -0.00168
O23 -0.00046 0.00125 -0.00025
O24 0.01574 -0.01309 0.00085
Na1 -0.00050 0.00026 0.00041
Na2 0.00017 0.00069 -0.00017
Na3 0.00007 -0.00041 0.00028
P1 -0.00098 -0.00072 -0.00011
V1 0.00533 0.00030 0.00007
V2 -0.00474 -0.00153 -0.00072
As1 0.00429 0.00009 -0.00081
Nb1 -0.07594 0.01778 -0.06746
Nb2 0.00059 0.00038 0.00043
Cs1 -0.00497 0.00614 -0.00372
Cs2 -0.00049 -0.00007 0.00044
Cs3 -0.00080 0.00038 0.00016
Cs4 -0.00055 0.00163 0.00083
Cs5 -0.00011 0.00032 0.00081
Cs6 -0.00154 -0.00069 -0.00135
Cs7 0.00128 0.00023 0.00033
Cs8 -0.00034 -0.00008 -0.00052
Cs9 0.00092 -0.00124 0.00066
Cs10 0.00014 0.00067 0.00068
Cs11 -0.00041 0.00077 -0.00080
Cs12 0.00093 -0.00082 0.00148
Cs13 0.00605 0.00015 -0.00242
Cs14 -0.00350 0.00074 0.00094
Cs15 0.00092 -0.00030 -0.00060

O13 moved by 0.00023 0.01500 -0.00002
O1 -0.00126 0.00131 0.00094
O2 -0.00070 0.00234 -0.00129
O3 -0.00010 -0.00050 -0.00028
O4 0.00064 0.00347 -0.00112
O5 0.00148 0.00214 -0.00189
O6 0.00124 0.00000 -0.00068
O7 0.00025 -0.00037 -0.00139
O8 0.00009 -0.00169 -0.00046
O9 -0.00049 0.00218 0.00205
O10 0.00121 0.00403 0.00362
O11 0.00061 0.00060 0.00077
O12 -0.00034 0.00031 0.00118
O13 0.02939 -0.07150 0.09626
O14 -0.00144 -0.00331 0.00301
O15 -0.00120 0.00010 -0.00038
O16 -0.01367 -0.00814 0.00361
O17 0.00193 -0.00200 -0.00037
O18 0.00114 0.00058 -0.00152
O19 -0.00088 -0.00328 -0.00261
O20 -0.00046 -0.00066 0.00018
O21 -0.00422 0.00786 -0.01948
O22 -0.00137 -0.00087 -0.00163
O23 -0.00057 0.00160 -0.00037
O24 0.01366 -0.01559 -0.00023
Na1 -0.00008 0.00089 0.00054
Na2 0.00017 0.00083 0.00026
Na3 0.00004 -0.00046 0.00040
P1 -0.00134 -0.00072 0.00051
V1 0.00143 0.00443 -0.00052
V2 -0.00229 -0.00370 -0.00032
As1 0.00145 -0.00323 -0.00124
Nb1 -0.01741 0.07725 -0.07260
Nb2 0.00050 0.00000 0.00021
Cs1 -0.00547 0.00882 -0.00512
Cs2 -0.00042 -0.00013 0.00021
Cs3 -0.00088 -0.00037 0.00120
Cs4 -0.00145 -0.00056 -0.00186
Cs5 -0.00009 0.00043 0.00099
Cs6 -0.00058 -0.00511 -0.00311
Cs7 0.00066 -0.00057 0.00045
Cs8 -0.00033 -0.00013 -0.00038
Cs9 0.00169 -0.00106 0.00040
Cs10 -0.00044 0.00088 0.00002
Cs11 -0.00145 0.00090 0.00135
Cs12 0.00085 -0.00108 0.00167
Cs13 0.00076 0.00138 -0.00140
Cs14 -0.00119 0.00295 0.00085
Cs15 0.00097 -0.00021 -0.00045

O13 moved by -0.00023 -0.01500 0.00002
O1 -0.00181 -0.00259 -0.00155
O2 -0.00271 -0.00217 0.00103
O3 0.00023 0.00019 -0.00030
O4 0.00041 -0.00157 -0.00045
O5 0.00063 0.00039 0.00008
O6 0.00102 -0.00016 0.00073
O7 -0.00009 -0.00266 0.00135
O8 -0.00012 -0.00147 0.00122
O9 0.00258 -0.00418 -0.00466
O10 0.00032 -0.00293 0.00172
O11 0.00081 0.00121 0.00236
O12 0.00000 -0.00029 -0.00147
O13 -0.03184 0.07530 -0.10406
O14 -0.00020 0.00170 -0.00105
O15 -0.00155 0.00040 0.00122
O16 0.01931 0.00891 -0.00392
O17 0.00053 0.00196 -0.00006
O18 0.00033 0.00041 0.00032
O19 0.00102 0.00487 0.00242
O20 -0.00071 -0.00117 0.00203
O21 0.00372 -0.01112 0.01926
O22 0.00000 0.00010 0.00047
O23 -0.00038 0.00110 0.00091
O24 -0.01761 0.01916 0.00498
Na1 0.00044 -0.00088 0.00027
Na2 -0.00011 0.00044 -0.00110
Na3 -0.00011 -0.00015 -0.00052
P1 -0.00085 -0.00086 -0.00229
V1 0.00077 -0.00471 -0.00008
V2 0.00040 0.00154 -0.00123
As1 -0.00023 0.00491 0.00468
Nb1 0.01837 -0.08145 0.07289
Nb2 0.00078 0.00078 -0.00217
Cs1 0.00704 -0.00878 0.00646
Cs2 -0.00033 0.00015 -0.00092
Cs3 0.00038 0.00120 -0.00088
Cs4 0.00201 0.00064 0.00298
Cs5 0.00009 -0.00012 -0.00175
Cs6 0.00113 0.00548 0.00244
Cs7 0.00029 0.00118 -0.00038
Cs8 -0.00035 -0.00005 -0.00154
Cs9 -0.00198 0.00171 0.00161
Cs10 -0.00057 -0.00055 -0.00029
Cs11 0.00073 -0.00142 0.00091
Cs12 -0.00029 0.00036 -0.00048
Cs13 -0.00125 -0.00297 0.00104
Cs14 -0.00108 -0.00150 0.00026
Cs15 0.00082 -0.00030 -0.00246

O13 moved by 0.00408 0.00001 0.01443
O1 0.00085 -0.00065 -0.00442
O2 -0.00319 -0.00154 0.00340
O3 0.00107 0.00194 0.00547
O4 0.00077 -0.00086 -0.00523
O5 0.00031 0.00259 0.00263
O6 0.00164 0.00009 0.00330
O7 -0.00055 -0.00364 0.00253
O8 -0.00035 -0.00115 0.00433
O9 0.00376 -0.00315 -0.01057
O10 -0.00152 -0.00013 0.00035
O11 0.00174 0.00156 0.00844
O12 -0.00091 0.00081 -0.00349
O13 -0.10374 0.10300 -0.36858
O14 0.00015 0.00105 -0.00279
O15 -0.00107 0.00017 0.00451
O16 0.05504 0.00950 0.00173
O17 0.00714 0.00063 0.00402
O18 -0.00101 -0.00041 0.00467
O19 0.00179 0.00132 0.00210
O20 -0.00156 -0.00234 0.00578
O21 -0.01264 -0.05558 -0.00706
O22 -0.00105 0.00063 0.00412
O23 -0.00055 0.00185 0.00347
O24 -0.02968 0.02615 0.03186
Na1 0.00271 -0.00266 -0.00228
Na2 0.00066 0.00143 -0.00349
Na3 0.00052 -0.00062 -0.00369
P1 -0.00175 -0.00125 -0.00976
V1 -0.00408 -0.00167 -0.00177
V2 0.00123 0.00055 -0.00190
As1 -0.00196 0.00318 0.01048
Nb1 0.08300 -0.07356 0.32369
Nb2 0.00041 0.00024 -0.00894
Cs1 0.00501 -0.00518 0.00712
Cs2 -0.00073 -0.00017 -0.00434
Cs3 0.00251 0.00229 -0.00320
Cs4 -0.00041 -0.00263 0.00697
Cs5 -0.00049 0.00030 -0.00466
Cs6 0.00115 0.00066 0.00354
Cs7 0.00006 0.00041 -0.00170
Cs8 -0.00035 -0.00016 -0.00379
Cs9 -0.00024 0.00004 0.00895
Cs10 -0.00234 -0.00237 -0.00358
Cs11 0.00120 0.00021 0.00782
Cs12 -0.00202 0.00184 -0.00300
Cs13 -0.00243 -0.00148 0.00523
Cs14 0.00109 -0.00117 -0.00213
Cs15 0.00078 -0.00004 -0.00610

O13 moved by -0.00408 -0.00001 -0.01443
O1 -0.00392 -0.00062 0.00390
O2 -0.00021 0.00173 -0.00370
O3 -0.00095 -0.00228 -0.00606
O4 0.00029 0.00280 0.00374
O5 0.00182 0.00000 -0.00449
O6 0.00062 -0.00024 -0.00329
O7 0.00071 0.00060 -0.00261
O8 0.00032 -0.00201 -0.00360
O9 -0.00171 0.00120 0.00806
O10 0.00305 0.00125 0.00491
O11 -0.00033 0.00024 -0.00535
O12 0.00058 -0.00080 0.00328
O13 0.10777 -0.10854 0.38565
O14 -0.00177 -0.00266 0.00471
O15 -0.00168 0.00033 -0.00371
O16 -0.05084 -0.00911 -0.00194
O17 -0.00464 -0.00069 -0.00446
O18 0.00250 0.00141 -0.00592
O19 -0.00165 0.00020 -0.00236
O20 0.00039 0.00052 -0.00362
O21 0.01269 0.05377 0.00773
O22 -0.00035 -0.00141 -0.00533
O23 -0.00041 0.00085 -0.00296
O24 0.02644 -0.02333 -0.02776
Na1 -0.00238 0.00271 0.00310
Na2 -0.00060 -0.00016 0.00267
Na3 -0.00059 0.00000 0.00359
P1 -0.00045 -0.00035 0.00805
V1 0.00625 0.00146 0.00124
V2 -0.00314 -0.00274 0.00046
As1 0.00319 -0.00154 -0.00720
Nb1 -0.08839 0.07859 -0.34869
Nb2 0.00086 0.00054 0.00704
Cs1 -0.00341 0.00505 -0.00581
Cs2 -0.00002 0.00018 0.00367
Cs3 -0.00305 -0.00150 0.00354
Cs4 0.00095 0.00264 -0.00587
Cs5 0.00049 0.00002 0.00394
Cs6 -0.00061 -0.00038 -0.00431
Cs7 0.00090 0.00019 0.00180
Cs8 -0.00033 -0.00001 0.00189
Cs9 -0.00007 0.00059 -0.00702
Cs10 0.00135 0.00276 0.00333
Cs11 -0.00192 -0.00069 -0.00557
Cs12 0.00262 -0.00262 0.00423
Cs13 0.00204 -0.00009 -0.00566
Cs14 -0.00341 0.00268 0.00351
Cs15 0.00101 -0.00048 0.00325

O14 moved by 0.01500 -0.00002 0.00001
O1 -0.00403 0.00115 -0.00330
O2 0.00137 -0.00012 0.00015
O3 -0.00032 -0.00048 -0.00213
O4 -0.00174 0.00093 -0.00134
O5 0.00050 0.00155 0.00037
O6 0.00132 -0.00010 -0.00096
O7 0.00015 -0.00173 0.00102
O8 0.00011 -0.00169 -0.00039
O9 -0.00082 -0.00061 -0.00018
O10 0.00445 0.00193 0.00680
O11 0.00015 0.00075 0.00112
O12 -0.00099 0.00037 -0.00113
O13 0.00242 0.00062 -0.00380
O14 -0.11187 -0.05883 0.13740
O15 -0.00114 0.00024 -0.00064
O16 0.00370 -0.00031 -0.00231
O17 0.02298 0.00575 -0.02400
O18 0.00091 0.00072 -0.00143
O19 -0.01073 0.02123 0.00475
O20 -0.00058 0.00018 -0.00035
O21 0.00191 -0.00191 -0.00098
O22 -0.02461 -0.01691 -0.00623
O23 -0.00049 0.00070 -0.00079
O24 -0.00110 0.00108 0.00077
Na1 0.00020 -0.00003 0.00100
Na2 0.00207 0.00028 -0.00042
Na3 0.00132 0.00025 0.00047
P1 -0.00153 -0.00077 0.00049
V1 0.11800 0.03817 -0.09879
V2 -0.00386 -0.00200 -0.00407
As1 0.00472 0.00016 0.00243
Nb1 -0.00289 -0.00023 0.00232
Nb2 0.00058 0.00052 0.00119
Cs1 -0.00193 -0.00196 -0.00137
Cs2 -0.00161 0.00094 0.00082
Cs3 -0.00029 0.00045 0.00099
Cs4 -0.00052 0.00282 -0.00274
Cs5 -0.00153 -0.00061 0.00074
Cs6 -0.00074 -0.00008 0.00006
Cs7 0.00194 -0.00069 -0.00086
Cs8 -0.00038 -0.00013 -0.00060
Cs9 0.00723 0.00795 -0.00544
Cs10 -0.00049 0.00008 0.00098
Cs11 0.00145 0.00048 0.00049
Cs12 0.00040 -0.00030 0.00206
Cs13 0.00162 -0.00072 -0.00030
Cs14 -0.00615 0.00130 -0.00184
Cs15 0.00089 -0.00039 -0.00001

O14 moved by -0.01500 0.00002 -0.00001
O1 0.00094 -0.00240 0.00269
O2 -0.00473 0.00030 -0.00043
O3 0.00044 0.00015 0.00152
O4 0.00277 0.00100 -0.00020
O5 0.00161 0.00102 -0.00219
O6 0.00095 -0.00006 0.00099
O7 0.00000 -0.00132 -0.00107
O8 -0.00014 -0.00146 0.00113
O9 0.00287 -0.00138 -0.00237
O10 -0.00290 -0.00080 -0.00143
O11 0.00125 0.00105 0.00199
O12 0.00065 -0.00035 0.00087
O13 -0.00455 0.00196 -0.00383
O14 0.10957 0.05784 -0.13784
O15 -0.00160 0.00026 0.00145
O16 0.00161 0.00096 0.00192
O17 -0.02061 -0.00603 0.02424
O18 0.00057 0.00028 0.00019
O19 0.01083 -0.01941 -0.00507
O20 -0.00060 -0.00199 0.00251
O21 -0.00224 -0.00108 0.00118
O22 0.02320 0.01625 0.00487
O23 -0.00046 0.00199 0.00129
O24 -0.00276 0.00232 0.00379
Na1 0.00016 0.00006 -0.00017
Na2 -0.00196 0.00098 -0.00040
Na3 -0.00136 -0.00085 -0.00057
P1 -0.00068 -0.00082 -0.00222
V1 -0.11507 -0.03946 0.10052
V2 0.00193 -0.00020 0.00253
As1 -0.00344 0.00148 0.00095
Nb1 0.00396 -0.00287 -0.00196
Nb2 0.00069 0.00025 -0.00309
Cs1 0.00317 0.00226 0.00239
Cs2 0.00084 -0.00092 -0.00150
Cs3 -0.00022 0.00036 -0.00065
Cs4 0.00081 -0.00281 0.00373
Cs5 0.00150 0.00091 -0.00147
Cs6 0.00128 0.00044 -0.00075
Cs7 -0.00097 0.00130 0.00094
Cs8 -0.00030 -0.00004 -0.00131
Cs9 -0.00742 -0.00714 0.00720
Cs10 -0.00051 0.00028 -0.00123
Cs11 -0.00200 -0.00099 0.00167
Cs12 0.00017 -0.00045 -0.00084
Cs13 -0.00213 -0.00087 -0.00010
Cs14 0.00401 0.00015 0.00298
Cs15 0.00090 -0.00012 -0.00285

O14 moved by 0.00023 0.01500 -0.00002
O1 -0.00230 0.00253 -0.00117
O2 -0.00144 0.00096 0.00072
O3 -0.00028 -0.00037 -0.00186
O4 -0.00053 0.00275 -0.00316
O5 0.00112 0.00029 0.00010
O6 0.00119 -0.00004 -0.00076
O7 -0.00100 0.00130 0.00025
O8 0.00007 -0.00196 -0.00054
O9 0.00068 0.00132 -0.00015
O10 0.00205 0.00452 0.00724
O11 0.00009 0.00071 0.00015
O12 -0.00061 0.00079 -0.00120
O13 -0.00064 -0.00123 -0.00196
O14 -0.06112 -0.10922 0.13385
O15 -0.00135 0.00010 -0.00064
O16 0.00247 -0.00138 -0.00091
O17 0.02068 -0.01296 0.00616
O18 0.00095 0.00068 -0.00173
O19 0.00830 0.02013 -0.02455
O20 -0.00061 0.00065 0.00022
O21 0.00135 -0.00428 -0.00248
O22 -0.01903 -0.01913 -0.00607
O23 -0.00048 0.00070 -0.00051
O24 -0.00135 0.00117 0.00111
Na1 0.00022 -0.00007 0.00098
Na2 0.00178 -0.00056 0.00119
Na3 0.00076 0.00069 0.00071
P1 -0.00115 -0.00032 0.00120
V1 0.04158 0.10975 -0.09462
V2 -0.00164 -0.00359 -0.00456
As1 0.00197 -0.00288 0.00264
Nb1 -0.00050 0.00291 0.00075
Nb2 0.00071 0.00042 0.00061
Cs1 -0.00179 -0.00204 -0.00136
Cs2 -0.00082 0.00096 0.00019
Cs3 -0.00028 0.00050 0.00125
Cs4 0.00232 0.00059 0.00001
Cs5 -0.00125 -0.00089 0.00096
Cs6 -0.00006 -0.00090 0.00007
Cs7 0.00093 -0.00479 -0.00273
Cs8 -0.00041 -0.00022 -0.00056
Cs9 0.00882 0.00909 -0.00723
Cs10 -0.00052 0.00004 0.00065
Cs11 0.00239 -0.00026 -0.00284
Cs12 0.00036 -0.00026 0.00207
Cs13 -0.00014 0.00110 -0.00026
Cs14 -0.00236 0.00305 -0.00114
Cs15 0.00087 -0.00034 -0.00007

O14 moved by -0.00023 -0.01500 0.00002
O1 -0.00078 -0.00378 0.00058
O2 -0.00195 -0.00077 -0.00099
O3 0.00040 0.00004 0.00125
O4 0.00156 -0.00082 0.00160
O5 0.00100 0.00224 -0.00192
O6 0.00107 -0.00012 0.00079
O7 0.00116 -0.00430 -0.00030
O8 -0.00010 -0.00120 0.00127
O9 0.00137 -0.00329 -0.00241
O10 -0.00048 -0.00338 -0.00184
O11 0.00131 0.00109 0.00293
O12 0.00027 -0.00077 0.00093
O13 -0.00151 0.00381 -0.00562
O14 0.05984 0.10694 -0.13358
O15 -0.00140 0.00040 0.00144
O16 0.00284 0.00202 0.00053
O17 -0.01794 0.01284 -0.00673
O18 0.00053 0.00032 0.00048
O19 -0.00845 -0.01874 0.02507
O20 -0.00057 -0.00246 0.00198
O21 -0.00167 0.00126 0.00265
O22 0.01768 0.01830 0.00466
O23 -0.00047 0.00198 0.00102
O24 -0.00252 0.00223 0.00345
Na1 0.00014 0.00010 -0.00015
Na2 -0.00171 0.00179 -0.00200
Na3 -0.00081 -0.00128 -0.00079
P1 -0.00105 -0.00127 -0.00290
V1 -0.04020 -0.10903 0.09587
V2 -0.00028 0.00139 0.00298
As1 -0.00071 0.00450 0.00077
Nb1 0.00157 -0.00596 -0.00044
Nb2 0.00057 0.00036 -0.00253
Cs1 0.00305 0.00231 0.00238
Cs2 0.00006 -0.00091 -0.00085
Cs3 -0.00023 0.00031 -0.00090
Cs4 -0.00191 -0.00060 0.00099
Cs5 0.00124 0.00118 -0.00169
Cs6 0.00059 0.00126 -0.00076
Cs7 0.00003 0.00538 0.00277
Cs8 -0.00028 0.00004 -0.00135
Cs9 -0.00877 -0.00829 0.00887
Cs10 -0.00048 0.00031 -0.00090
Cs11 -0.00289 -0.00045 0.00496
Cs12 0.00021 -0.00049 -0.00084
Cs13 -0.00037 -0.00269 -0.00014
Cs14 0.00010 -0.00158 0.00221
Cs15 0.00092 -0.00017 -0.00279

O14 moved by 0.00408 0.00001 0.01443
O1 -0.00104 -0.00248 0.00212
O2 -0.00373 0.00021 -0.00241
O3 0.00118 0.00067 0.00473
O4 0.00137 -0.00207 0.00229
O5 0.00328 0.00466 -0.00288
O6 0.00054 0.00004 0.00228
O7 0.00169 -0.00475 -0.00185
O8 -0.00028 -0.00115 0.00313
O9 0.00223 -0.00112 -0.00234
O10 -0.00165 -0.00206 -0.00824
O11 0.00241 0.00120 0.00592
O12 0.00057 -0.00055 0.00293
O13 -0.00153 0.00308 -0.00713
O14 0.10611 0.11274 -0.31362
O15 -0.00168 0.00022 0.00343
O16 -0.00134 0.00098 0.00289
O17 -0.04050 0.01395 -0.01636
O18 -0.00002 -0.00038 0.00399
O19 0.00491 -0.04112 -0.01036
O20 -0.00098 -0.00353 0.00476
O21 -0.00122 -0.00098 0.00269
O22 0.00788 0.00428 0.03424
O23 -0.00050 0.00317 0.00320
O24 -0.00118 0.00268 0.00578
Na1 -0.00050 -0.00040 -0.00207
Na2 -0.00339 0.00342 -0.00301
Na3 -0.00253 -0.00229 -0.00300
P1 -0.00055 -0.00098 -0.00759
V1 -0.07044 -0.08469 0.29328
V2 -0.00039 0.00019 0.00838
As1 -0.00047 0.00394 -0.00117
Nb1 0.00367 -0.00353 -0.00131
Nb2 0.00107 0.00000 -0.00700
Cs1 0.00045 -0.00032 0.00663
Cs2 0.00149 -0.00209 -0.00309
Cs3 -0.00053 0.00067 -0.00290
Cs4 -0.00267 0.00123 0.00608
Cs5 0.00259 0.00227 -0.00279
Cs6 0.00063 0.00072 -0.00145
Cs7 0.00025 0.00039 0.00168
Cs8 -0.00039 -0.00001 -0.00245
Cs9 -0.00269 -0.00248 0.00491
Cs10 -0.00005 0.00001 -0.00307
Cs11 0.00028 -0.00157 0.00759
Cs12 0.00042 -0.00027 -0.00263
Cs13 -0.00207 -0.00256 -0.00473
Cs14 -0.00161 0.00060 0.00574
Cs15 0.00091 0.00010 -0.00520

O14 moved by -0.00408 -0.00001 -0.01443
O1 -0.00200 0.00119 -0.00267
O2 0.00032 -0.00003 0.00213
O3 -0.00106 -0.00099 -0.00532
O4 -0.00029 0.00402 -0.00382
O5 -0.00117 -0.00212 0.00103
O6 0.00171 -0.00020 -0.00225
O7 -0.00153 0.00171 0.00178
O8 0.00025 -0.00199 -0.00239
O9 -0.00015 -0.00088 -0.00021
O10 0.00316 0.00316 0.01356
O11 -0.00099 0.00060 -0.00283
O12 -0.00089 0.00056 -0.00318
O13 -0.00066 -0.00049 -0.00043
O14 -0.09939 -0.10756 0.30157
O15 -0.00107 0.00028 -0.00262
O16 0.00668 -0.00031 -0.00325
O17 0.04246 -0.01359 0.01539
O18 0.00150 0.00138 -0.00524
O19 -0.00460 0.04218 0.00975
O20 -0.00019 0.00170 -0.00260
O21 0.00087 -0.00198 -0.00247
O22 -0.00925 -0.00504 -0.03468
O23 -0.00046 -0.00046 -0.00268
O24 -0.00273 0.00073 -0.00119
Na1 0.00086 0.00044 0.00290
Na2 0.00343 -0.00213 0.00219
Na3 0.00244 0.00166 0.00290
P1 -0.00165 -0.00062 0.00588
V1 0.06444 0.07757 -0.27948
V2 -0.00149 -0.00235 -0.00988
As1 0.00167 -0.00229 0.00452
Nb1 -0.00256 0.00040 0.00158
Nb2 0.00020 0.00077 0.00508
Cs1 0.00081 0.00061 -0.00560
Cs2 -0.00223 0.00209 0.00241
Cs3 0.00003 0.00013 0.00324
Cs4 0.00305 -0.00127 -0.00509
Cs5 -0.00256 -0.00195 0.00205
Cs6 -0.00008 -0.00035 0.00074
Cs7 0.00069 0.00027 -0.00156
Cs8 -0.00030 -0.00016 0.00055
Cs9 0.00253 0.00320 -0.00302
Cs10 -0.00096 0.00035 0.00281
Cs11 -0.00088 0.00108 -0.00543
Cs12 0.00015 -0.00048 0.00384
Cs13 0.00153 0.00096 0.00428
Cs14 -0.00051 0.00085 -0.00457
Cs15 0.00088 -0.00061 0.00231

O15 moved by 0.01500 -0.00002 0.00001
O1 -0.00320 -0.00149 0.00160
O2 -0.00521 0.00024 -0.00238
O3 0.00258 -0.00088 0.00079
O4 -0.00064 0.00050 -0.00123
O5 -0.00013 -0.00049 0.00160
O6 0.00180 -0.00160 0.00010
O7 -0.00126 0.00010 0.00113
O8 0.02649 -0.03831 0.00046
O9 0.00071 -0.00086 -0.00163
O10 0.00069 0.00047 0.00288
O11 0.04458 0.00252 0.03013
O12 -0.00216 0.00046 -0.00159
O13 -0.00106 0.00147 -0.00349
O14 -0.00060 -0.00078 0.00061
O15 -0.54339 0.09246 -0.00747
O16 0.00350 0.00090 0.00141
O17 0.00252 -0.00013 -0.00158
O18 0.05401 0.00702 -0.02746
O19 0.00074 0.00132 -0.00038
O20 0.00243 -0.00182 0.00030
O21 0.00087 -0.00120 -0.00034
O22 0.00296 -0.00043 0.00073
O23 0.00371 0.00193 0.00017
O24 0.00127 0.00158 0.00191
Na1 -0.00326 -0.00289 0.00212
Na2 -0.00350 -0.00152 -0.00277
Na3 -0.00431 0.00244 -0.00289
P1 0.41235 -0.06181 0.00782
V1 -0.00123 -0.00088 -0.00038
V2 0.00285 -0.00112 -0.00192
As1 0.00367 0.00117 0.00264
Nb1 -0.00173 -0.00187 -0.00061
Nb2 -0.00431 0.00214 -0.00165
Cs1 0.00070 0.00005 0.00104
Cs2 0.00389 0.00095 -0.00154
Cs3 -0.00322 0.00281 0.00319
Cs4 0.00027 0.00006 0.00078
Cs5 0.00370 -0.00076 -0.00156
Cs6 -0.00046 0.00038 -0.00042
Cs7 -0.00033 0.00044 0.00016
Cs8 0.00109 -0.00025 -0.00172
Cs9 -0.00015 0.00044 0.00074
Cs10 0.00347 -0.00173 0.00067
Cs11 -0.00034 -0.00034 0.00088
Cs12 0.00365 -0.00074 0.00032
Cs13 0.00054 -0.00089 0.00131
Cs14 -0.00027 0.00106 -0.00121
Cs15 -0.00427 -0.00006 -0.00128

O15 moved by -0.01500 0.00002 -0.00001
O1 0.00015 0.00023 -0.00220
O2 0.00186 -0.00005 0.00212
O3 -0.00247 0.00054 -0.00137
O4 0.00171 0.00143 -0.00030
O5 0.00226 0.00305 -0.00343
O6 0.00038 0.00145 -0.00007
O7 0.00144 -0.00316 -0.00119
O8 -0.02667 0.03586 0.00030
O9 0.00136 -0.00113 -0.00093
O10 0.00085 0.00064 0.00245
O11 -0.04414 -0.00075 -0.02790
O12 0.00185 -0.00044 0.00135
O13 -0.00110 0.00112 -0.00411
O14 -0.00105 -0.00083 0.00137
O15 0.59220 -0.10277 0.00978
O16 0.00179 -0.00025 -0.00181
O17 -0.00008 0.00008 0.00115
O18 -0.05383 -0.00619 0.02715
O19 -0.00063 0.00021 0.00016
O20 -0.00363 -0.00007 0.00188
O21 -0.00122 -0.00178 0.00054
O22 -0.00437 -0.00033 -0.00197
O23 -0.00468 0.00082 0.00034
O24 -0.00518 0.00184 0.00274
Na1 0.00360 0.00295 -0.00133
Na2 0.00356 0.00281 0.00197
Na3 0.00422 -0.00309 0.00279
P1 -0.46406 0.07054 -0.01109
V1 0.00348 0.00066 -0.00018
V2 -0.00479 -0.00105 0.00041
As1 -0.00247 0.00049 0.00073
Nb1 0.00287 -0.00125 0.00089
Nb2 0.00567 -0.00134 -0.00030
Cs1 0.00056 0.00026 -0.00001
Cs2 -0.00466 -0.00092 0.00082
Cs3 0.00271 -0.00203 -0.00289
Cs4 0.00020 -0.00016 0.00027
Cs5 -0.00369 0.00105 0.00080
Cs6 0.00102 -0.00001 -0.00028
Cs7 0.00129 0.00016 -0.00007
Cs8 -0.00182 0.00006 -0.00019
Cs9 -0.00013 0.00014 0.00124
Cs10 -0.00450 0.00207 -0.00090
Cs11 -0.00029 -0.00008 0.00133
Cs12 -0.00306 0.00003 0.00093
Cs13 -0.00105 -0.00069 -0.00169
Cs14 -0.00200 0.00040 0.00231
Cs15 0.00658 -0.00047 -0.00158

O15 moved by 0.00023 0.01500 -0.00002
O1 -0.00066 0.00184 -0.00148
O2 -0.00198 0.00299 -0.00092
O3 -0.00056 0.00137 0.00055
O4 0.00057 0.00206 0.00006
O5 0.00109 0.00289 -0.00299
O6 -0.00017 0.00507 0.00049
O7 0.00039 0.00021 0.00080
O8 -0.05857 0.02804 -0.00056
O9 0.00111 -0.00072 -0.00135
O10 0.00070 0.00058 0.00213
O11 0.01340 -0.01697 0.00788
O12 0.00063 0.00163 -0.00041
O13 -0.00106 0.00115 -0.00389
O14 -0.00083 -0.00095 0.00095
O15 0.08672 -0.12107 0.01201
O16 0.00205 -0.00155 -0.00070
O17 0.00161 -0.00171 -0.00058
O18 0.01928 -0.01692 -0.00864
O19 -0.00056 -0.00006 0.00044
O20 -0.00124 0.00040 0.00043
O21 -0.00034 -0.00284 0.00135
O22 -0.00040 -0.00134 -0.00091
O23 -0.00199 0.00466 0.00070
O24 -0.00177 0.00088 0.00154
Na1 -0.00047 -0.00077 0.00069
Na2 -0.00017 0.00028 -0.00072
Na3 0.00177 0.00074 0.00248
P1 -0.05842 0.10845 -0.00165
V1 0.00095 0.00122 -0.00024
V2 -0.00093 -0.00329 0.00013
As1 -0.00032 -0.00118 0.00181
Nb1 0.00099 0.00064 0.00040
Nb2 0.00274 -0.00541 -0.00182
Cs1 0.00061 0.00008 0.00013
Cs2 -0.00057 0.00457 -0.00183
Cs3 0.00116 0.00029 -0.00222
Cs4 0.00021 -0.00001 0.00068
Cs5 -0.00026 0.00304 0.00322
Cs6 0.00062 -0.00047 -0.00019
Cs7 0.00043 -0.00041 0.00028
Cs8 -0.00188 -0.00619 -0.00116
Cs9 -0.00013 0.00031 0.00085
Cs10 -0.00173 0.00596 -0.00539
Cs11 -0.00029 -0.00025 0.00132
Cs12 -0.00121 -0.00078 -0.00291
Cs13 -0.00039 -0.00023 0.00012
Cs14 -0.00103 0.00139 0.00070
Cs15 0.00090 0.00244 -0.00153

O15 moved by -0.00023 -0.01500 0.00002
O1 -0.00244 -0.00313 0.00093
O2 -0.00144 -0.00280 0.00062
O3 0.00071 -0.00168 -0.00113
O4 0.00048 -0.00014 -0.00160
O5 0.00102 -0.00035 0.00116
O6 0.00247 -0.00526 -0.00045
O7 -0.00024 -0.00323 -0.00085
O8 0.05731 -0.03053 0.00132
O9 0.00095 -0.00127 -0.00121
O10 0.00084 0.00053 0.00320
O11 -0.01156 0.01888 -0.00462
O12 -0.00098 -0.00161 0.00015
O13 -0.00110 0.00144 -0.00372
O14 -0.00082 -0.00066 0.00104
O15 -0.09063 0.12206 -0.01121
O16 0.00328 0.00222 0.00034
O17 0.00087 0.00165 0.00012
O18 -0.01740 0.01810 0.00732
O19 0.00069 0.00162 -0.00067
O20 0.00009 -0.00219 0.00175
O21 0.00001 -0.00016 -0.00114
O22 -0.00095 0.00057 -0.00023
O23 0.00104 -0.00198 -0.00018
O24 -0.00208 0.00253 0.00302
Na1 0.00080 0.00075 0.00016
Na2 0.00019 0.00096 -0.00015
Na3 -0.00187 -0.00131 -0.00260
P1 0.05754 -0.11149 -0.00007
V1 0.00122 -0.00147 -0.00037
V2 -0.00094 0.00110 -0.00164
As1 0.00158 0.00284 0.00157
Nb1 0.00008 -0.00374 -0.00008
Nb2 -0.00154 0.00619 -0.00011
Cs1 0.00066 0.00022 0.00091
Cs2 -0.00009 -0.00432 0.00087
Cs3 -0.00168 0.00055 0.00257
Cs4 0.00026 -0.00008 0.00038
Cs5 0.00033 -0.00285 -0.00418
Cs6 -0.00009 0.00084 -0.00052
Cs7 0.00052 0.00102 -0.00020
Cs8 0.00124 0.00603 -0.00075
Cs9 -0.00015 0.00028 0.00113
Cs10 0.00083 -0.00585 0.00548
Cs11 -0.00035 -0.00019 0.00089
Cs12 0.00180 0.00014 0.00421
Cs13 -0.00011 -0.00136 -0.00048
Cs14 -0.00123 0.00008 0.00038
Cs15 0.00087 -0.00293 -0.00136

O15 moved by 0.00408 0.00001 0.01443
O1 -0.00336 -0.00190 0.00399
O2 -0.00031 0.00051 0.00216
O3 0.00063 -0.00188 -0.00403
O4 -0.00050 0.00043 0.00064
O5 0.00138 0.00039 -0.00056
O6 0.00112 -0.00090 -0.00446
O7 0.00020 0.00015 0.00177
O8 0.00594 -0.01103 -0.01946
O9 -0.00008 -0.00036 0.00102
O10 0.00165 0.00121 0.00629
O11 0.05778 0.00280 0.01279
O12 -0.00190 -0.00091 0.00085
O13 -0.00035 0.00057 0.00018
O14 -0.00177 -0.00178 0.00420
O15 -0.16281 0.03800 -0.10846
O16 0.00475 0.00133 0.00320
O17 0.00019 -0.00014 0.00160
O18 -0.02841 -0.00288 -0.01038
O19 -0.00044 0.00102 0.00115
O20 0.00045 0.00078 -0.00224
O21 0.00057 -0.00090 0.00102
O22 0.00133 -0.00050 0.00116
O23 0.00029 0.00102 -0.00190
O24 -0.00162 0.00225 0.00370
Na1 0.00059 0.00081 0.00074
Na2 -0.00236 -0.00128 -0.00185
Na3 -0.00217 0.00234 0.00011
P1 0.12657 -0.01912 0.10006
V1 0.00210 -0.00013 -0.00386
V2 -0.00222 -0.00219 -0.00376
As1 0.00384 0.00123 -0.00131
Nb1 -0.00214 -0.00245 -0.00456
Nb2 -0.00050 0.00114 0.00555
Cs1 0.00068 0.00019 -0.00165
Cs2 -0.00002 -0.00284 0.00399
Cs3 -0.00044 0.00001 0.00139
Cs4 0.00039 0.00001 -0.00126
Cs5 0.00118 0.00290 0.00702
Cs6 -0.00055 0.00048 -0.00143
Cs7 0.00079 0.00028 -0.00030
Cs8 -0.00016 -0.00052 0.00161
Cs9 -0.00033 0.00053 -0.00108
Cs10 0.00135 -0.00639 0.00820
Cs11 -0.00034 -0.00035 -0.00097
Cs12 0.00063 -0.00180 0.00065
Cs13 0.00044 -0.00097 -0.00178
Cs14 -0.00119 0.00108 -0.00218
Cs15 -0.00086 -0.00020 0.00245

O15 moved by -0.00408 -0.00001 -0.01443
O1 0.00026 0.00061 -0.00452
O2 -0.00309 -0.00034 -0.00245
O3 -0.00047 0.00155 0.00342
O4 0.00153 0.00149 -0.00218
O5 0.00073 0.00215 -0.00124
O6 0.00113 0.00074 0.00447
O7 -0.00004 -0.00319 -0.00182
O8 -0.00558 0.00762 0.02041
O9 0.00214 -0.00162 -0.00358
O10 -0.00010 -0.00010 -0.00095
O11 -0.05773 -0.00120 -0.00999
O12 0.00153 0.00093 -0.00112
O13 -0.00181 0.00203 -0.00779
O14 0.00012 0.00017 -0.00222
O15 0.16195 -0.03700 0.10790
O16 0.00059 -0.00067 -0.00354
O17 0.00227 0.00009 -0.00204
O18 0.03028 0.00384 0.00886
O19 0.00056 0.00053 -0.00138
O20 -0.00162 -0.00262 0.00443
O21 -0.00089 -0.00209 -0.00081
O22 -0.00271 -0.00026 -0.00234
O23 -0.00121 0.00166 0.00243
O24 -0.00221 0.00115 0.00086
Na1 -0.00027 -0.00082 0.00011
Na2 0.00240 0.00255 0.00101
Na3 0.00207 -0.00296 -0.00026
P1 -0.13042 0.01802 -0.10010
V1 0.00010 -0.00011 0.00327
V2 0.00033 0.00003 0.00224
As1 -0.00256 0.00044 0.00469
Nb1 0.00319 -0.00066 0.00487
Nb2 0.00175 -0.00034 -0.00748
Cs1 0.00059 0.00012 0.00269
Cs2 -0.00064 0.00305 -0.00480
Cs3 -0.00010 0.00083 -0.00101
Cs4 0.00008 -0.00010 0.00232
Cs5 -0.00104 -0.00288 -0.00809
Cs6 0.00108 -0.00011 0.00073
Cs7 0.00016 0.00032 0.00037
Cs8 -0.00052 0.00036 -0.00353
Cs9 0.00005 0.00007 0.00305
Cs10 -0.00224 0.00627 -0.00804
Cs11 -0.00030 -0.00008 0.00318
Cs12 -0.00002 0.00115 0.00065
Cs13 -0.00092 -0.00062 0.00141
Cs14 -0.00108 0.00037 0.00328
Cs15 0.00269 -0.00032 -0.00535

O16 moved by 0.01500 -0.00002 0.00001
O1 -0.00247 0.00199 -0.00098
O2 -0.00225 -0.00005 0.00059
O3 -0.00151 -0.00146 -0.00354
O4 0.00407 -0.00316 -0.00117
O5 0.00099 0.00167 -0.00047
O6 -0.00208 0.00058 0.00249
O7 -0.00036 -0.00163 0.00017
O8 0.00123 -0.00241 0.00044
O9 0.00374 0.00007 -0.00340
O10 -0.00129 0.00044 0.00214
O11 0.00137 0.00089 0.00302
O12 0.00265 0.00060 0.00079
O13 0.00652 -0.01543 0.04958
O14 0.00024 -0.00100 -0.00347
O15 -0.00050 -0.00038 0.00235
O16 -0.43665 -0.06754 -0.05589
O17 0.00353 -0.00035 0.00070
O18 0.00366 0.00026 0.00109
O19 0.00072 0.00122 -0.00016
O20 -0.00059 -0.00126 0.00104
O21 0.00046 0.05486 -0.00711
O22 -0.00122 -0.00050 -0.00125
O23 -0.00082 0.00195 0.00000
O24 0.02938 -0.02445 -0.03389
Na1 -0.00424 0.00182 0.00161
Na2 0.00005 0.00077 -0.00050
Na3 -0.00014 -0.00039 -0.00024
P1 -0.00294 0.00030 -0.00340
V1 -0.00105 -0.00074 0.00232
V2 -0.00032 -0.00117 -0.00076
As1 -0.00228 0.00168 0.00184
Nb1 0.38352 0.05074 0.04944
Nb2 0.00451 0.00044 0.00036
Cs1 -0.00223 0.00199 -0.00076
Cs2 -0.00030 -0.00002 -0.00101
Cs3 -0.00468 -0.00048 0.00252
Cs4 -0.00297 -0.00093 -0.00073
Cs5 0.00004 0.00016 -0.00109
Cs6 0.00112 -0.00087 -0.00012
Cs7 0.00026 0.00025 0.00010
Cs8 -0.00108 -0.00026 -0.00151
Cs9 0.00583 0.00222 0.00206
Cs10 0.00301 -0.00027 -0.00178
Cs11 0.00372 -0.00072 0.00391
Cs12 0.00384 0.00164 -0.00051
Cs13 0.00582 -0.00080 -0.00394
Cs14 0.00000 0.00011 -0.00133
Cs15 0.00167 -0.00033 0.00046

O16 moved by -0.01500 0.00002 -0.00001
O1 -0.00051 -0.00323 0.00038
O2 -0.00116 0.00023 -0.00085
O3 0.00160 0.00114 0.00292
O4 -0.00295 0.00514 -0.00038
O5 0.00113 0.00089 -0.00135
O6 0.00428 -0.00072 -0.00241
O7 0.00052 -0.00141 -0.00022
O8 -0.00123 -0.00075 0.00030
O9 -0.00162 -0.00211 0.00083
O10 0.00278 0.00066 0.00316
O11 0.00006 0.00092 0.00009
O12 -0.00293 -0.00059 -0.00107
O13 -0.00894 0.01760 -0.05608
O14 -0.00185 -0.00060 0.00545
O15 -0.00220 0.00087 -0.00150
O16 0.41440 0.06267 0.05037
O17 -0.00104 0.00029 -0.00112
O18 -0.00213 0.00074 -0.00237
O19 -0.00058 0.00032 -0.00007
O20 -0.00059 -0.00057 0.00115
O21 -0.00114 -0.05661 0.00708
O22 -0.00016 -0.00027 0.00008
O23 -0.00015 0.00077 0.00053
O24 -0.03299 0.02731 0.03766
Na1 0.00458 -0.00175 -0.00074
Na2 0.00001 0.00050 -0.00034
Na3 0.00007 -0.00023 0.00012
P1 0.00066 -0.00191 0.00168
V1 0.00323 0.00051 -0.00292
V2 -0.00157 -0.00100 -0.00073
As1 0.00336 -0.00001 0.00158
Nb1 -0.35331 -0.04849 -0.04425
Nb2 -0.00317 0.00033 -0.00229
Cs1 0.00348 -0.00165 0.00175
Cs2 -0.00045 0.00003 0.00030
Cs3 0.00415 0.00126 -0.00212
Cs4 0.00342 0.00079 0.00173
Cs5 -0.00004 0.00015 0.00033
Cs6 -0.00051 0.00118 -0.00057
Cs7 0.00069 0.00035 -0.00002
Cs8 0.00039 0.00009 -0.00041
Cs9 -0.00609 -0.00158 -0.00005
Cs10 -0.00405 0.00056 0.00144
Cs11 -0.00439 0.00024 -0.00159
Cs12 -0.00330 -0.00231 0.00166
Cs13 -0.00766 -0.00087 0.00377
Cs14 -0.00225 0.00134 0.00241
Cs15 0.00015 -0.00018 -0.00334

O16 moved by 0.00023 0.01500 -0.00002
O1 0.00067 0.00586 -0.00113
O2 -0.00158 0.00018 0.00014
O3 -0.00071 0.00077 0.00017
O4 -0.00029 0.00467 -0.00103
O5 0.00096 0.00125 -0.00058
O6 0.00031 0.00249 0.00103
O7 -0.00038 -0.00080 -0.00014
O8 -0.00014 -0.00282 -0.00023
O9 0.00193 0.00034 -0.00163
O10 0.00177 0.00233 0.00416
O11 0.00091 0.00059 0.00198
O12 0.00108 0.00202 -0.00070
O13 -0.00541 -0.00730 0.00773
O14 -0.00145 -0.00250 0.00177
O15 -0.00080 -0.00165 0.00131
O16 -0.06809 -0.05801 -0.01962
O17 0.00151 -0.00021 0.00001
O18 0.00158 -0.00071 0.00014
O19 0.00076 -0.00029 -0.00065
O20 -0.00069 -0.00111 0.00148
O21 0.02078 -0.00092 0.00383
O22 -0.00072 -0.00043 -0.00045
O23 -0.00064 0.00218 0.00011
O24 -0.00500 -0.01154 -0.01046
Na1 -0.00052 0.00039 0.00044
Na2 0.00006 0.00072 -0.00047
Na3 0.00001 -0.00032 -0.00017
P1 -0.00196 0.00123 -0.00172
V1 0.00095 0.00100 -0.00088
V2 -0.00085 -0.00175 -0.00188
As1 -0.00287 -0.00526 0.00266
Nb1 0.05678 0.06483 0.00705
Nb2 0.00158 -0.00099 -0.00161
Cs1 0.00035 0.00041 0.00062
Cs2 -0.00042 0.00003 -0.00036
Cs3 -0.00069 0.00005 0.00094
Cs4 -0.00018 -0.00030 0.00001
Cs5 0.00000 0.00019 -0.00085
Cs6 0.00210 -0.00348 -0.00002
Cs7 0.00050 -0.00006 -0.00018
Cs8 -0.00063 -0.00064 -0.00131
Cs9 -0.00058 0.00223 0.00115
Cs10 -0.00017 0.00592 0.00345
Cs11 -0.00093 -0.00093 0.00509
Cs12 0.00145 0.00030 0.00259
Cs13 -0.00043 0.00068 -0.00061
Cs14 -0.00108 0.00108 0.00009
Cs15 0.00116 0.00030 -0.00129

O16 moved by -0.00023 -0.01500 0.00002
O1 -0.00378 -0.00720 0.00056
O2 -0.00181 0.00001 -0.00043
O3 0.00085 -0.00108 -0.00075
O4 0.00129 -0.00275 -0.00050
O5 0.00116 0.00130 -0.00126
O6 0.00198 -0.00266 -0.00102
O7 0.00055 -0.00223 0.00009
O8 0.00010 -0.00034 0.00097
O9 0.00010 -0.00231 -0.00091
O10 -0.00020 -0.00122 0.00117
O11 0.00050 0.00121 0.00112
O12 -0.00144 -0.00200 0.00045
O13 0.00319 0.01009 -0.01571
O14 -0.00021 0.00088 0.00021
O15 -0.00196 0.00216 -0.00050
O16 0.07470 0.05963 0.01980
O17 0.00094 0.00016 -0.00046
O18 -0.00012 0.00171 -0.00136
O19 -0.00065 0.00184 0.00043
O20 -0.00049 -0.00070 0.00070
O21 -0.02072 -0.00237 -0.00353
O22 -0.00066 -0.00034 -0.00074
O23 -0.00031 0.00051 0.00041
O24 0.00101 0.01520 0.01522
Na1 0.00089 -0.00039 0.00037
Na2 -0.00001 0.00054 -0.00036
Na3 -0.00008 -0.00030 0.00007
P1 -0.00022 -0.00282 -0.00002
V1 0.00126 -0.00124 0.00030
V2 -0.00106 -0.00043 0.00037
As1 0.00420 0.00691 0.00070
Nb1 -0.05724 -0.06907 -0.00690
Nb2 -0.00035 0.00177 -0.00033
Cs1 0.00094 -0.00014 0.00044
Cs2 -0.00033 -0.00001 -0.00032
Cs3 0.00021 0.00078 -0.00062
Cs4 0.00066 0.00022 0.00105
Cs5 0.00001 0.00012 0.00012
Cs6 -0.00160 0.00387 -0.00069
Cs7 0.00046 0.00066 0.00025
Cs8 -0.00004 0.00046 -0.00060
Cs9 0.00027 -0.00147 0.00095
Cs10 -0.00090 -0.00580 -0.00401
Cs11 0.00028 0.00044 -0.00288
Cs12 -0.00091 -0.00089 -0.00150
Cs13 0.00011 -0.00224 0.00020
Cs14 -0.00120 0.00039 0.00102
Cs15 0.00062 -0.00082 -0.00161

O16 moved by 0.00408 0.00001 0.01443
O1 -0.00199 0.00065 -0.00516
O2 -0.00099 -0.00007 0.00117
O3 -0.00169 -0.00028 -0.00169
O4 0.00161 0.00017 -0.00382
O5 0.00059 0.00064 0.00114
O6 -0.00242 0.00087 0.00414
O7 0.00023 -0.00132 0.00133
O8 0.00146 -0.00217 0.00155
O9 0.00188 -0.00155 -0.00421
O10 0.00211 0.00116 0.00585
O11 0.00189 0.00126 0.00439
O12 0.00185 0.00102 -0.00318
O13 0.01913 0.00019 0.00725
O14 -0.00258 -0.00151 0.00341
O15 0.00039 -0.00044 0.00385
O16 -0.16577 -0.03589 -0.06789
O17 0.00095 0.00009 0.00107
O18 0.00333 0.00013 0.00091
O19 -0.00029 0.00076 0.00115
O20 -0.00107 -0.00169 0.00309
O21 -0.00247 0.02304 -0.00758
O22 -0.00002 0.00020 0.00170
O23 -0.00106 0.00213 0.00118
O24 -0.00141 -0.01556 -0.02630
Na1 -0.00171 0.00069 0.00168
Na2 -0.00004 0.00078 -0.00174
Na3 -0.00018 -0.00027 -0.00134
P1 -0.00458 -0.00015 -0.00487
V1 0.00142 -0.00017 -0.00344
V2 -0.00134 -0.00095 -0.00418
As1 -0.00037 0.00076 0.00731
Nb1 0.14910 0.01794 0.08039
Nb2 0.00508 0.00030 -0.00265
Cs1 -0.00054 0.00120 -0.00038
Cs2 -0.00026 0.00006 -0.00239
Cs3 -0.00200 0.00026 0.00206
Cs4 -0.00094 -0.00080 0.00003
Cs5 0.00006 0.00009 -0.00237
Cs6 0.00076 -0.00031 0.00176
Cs7 0.00066 0.00021 -0.00116
Cs8 -0.00129 -0.00029 -0.00240
Cs9 0.00086 0.00179 0.00439
Cs10 0.00080 0.00486 0.00658
Cs11 0.00198 0.00242 0.00022
Cs12 0.00080 0.00078 0.00159
Cs13 -0.00293 -0.00113 0.00142
Cs14 -0.00114 0.00043 -0.00161
Cs15 0.00219 -0.00027 -0.00222

O16 moved by -0.00408 -0.00001 -0.01443
O1 -0.00107 -0.00192 0.00462
O2 -0.00241 0.00026 -0.00146
O3 0.00184 -0.00004 0.00113
O4 -0.00056 0.00175 0.00231
O5 0.00154 0.00192 -0.00299
O6 0.00472 -0.00104 -0.00415
O7 -0.00006 -0.00172 -0.00140
O8 -0.00151 -0.00098 -0.00081
O9 0.00018 -0.00043 0.00167
O10 -0.00058 -0.00006 -0.00055
O11 -0.00048 0.00054 -0.00131
O12 -0.00221 -0.00101 0.00297
O13 -0.02086 0.00250 -0.01507
O14 0.00093 -0.00009 -0.00145
O15 -0.00316 0.00095 -0.00307
O16 0.16788 0.03619 0.06919
O17 0.00152 -0.00014 -0.00152
O18 -0.00188 0.00087 -0.00214
O19 0.00041 0.00079 -0.00139
O20 -0.00010 -0.00013 -0.00092
O21 0.00202 -0.02622 0.00783
O22 -0.00136 -0.00098 -0.00289
O23 0.00011 0.00056 -0.00067
O24 -0.00257 0.01886 0.03090
Na1 0.00208 -0.00067 -0.00089
Na2 0.00009 0.00049 0.00092
Na3 0.00011 -0.00034 0.00124
P1 0.00243 -0.00146 0.00317
V1 0.00079 -0.00007 0.00287
V2 -0.00057 -0.00123 0.00270
As1 0.00162 0.00091 -0.00400
Nb1 -0.14502 -0.02031 -0.08122
Nb2 -0.00386 0.00048 0.00072
Cs1 0.00182 -0.00090 0.00144
Cs2 -0.00049 -0.00005 0.00172
Cs3 0.00152 0.00056 -0.00177
Cs4 0.00142 0.00071 0.00105
Cs5 -0.00005 0.00022 0.00165
Cs6 -0.00022 0.00067 -0.00248
Cs7 0.00030 0.00039 0.00125
Cs8 0.00062 0.00012 0.00050
Cs9 -0.00116 -0.00106 -0.00232
Cs10 -0.00185 -0.00488 -0.00719
Cs11 -0.00263 -0.00289 0.00208
Cs12 -0.00026 -0.00142 -0.00052
Cs13 0.00254 -0.00045 -0.00183
Cs14 -0.00113 0.00103 0.00272
Cs15 -0.00041 -0.00024 -0.00066

O17 moved by 0.01500 -0.00002 0.00001
O1 -0.00263 -0.00055 -0.00145
O2 -0.00009 -0.00221 0.00015
O3 0.00008 -0.00020 0.00019
O4 -0.00074 0.00135 -0.00051
O5 0.00463 0.00005 -0.00189
O6 -0.00298 -0.00057 -0.00260
O7 0.00448 -0.00136 -0.00017
O8 0.00140 -0.00125 -0.00008
O9 -0.00138 -0.00127 -0.00005
O10 0.00371 -0.00034 0.00484
O11 0.00431 0.00097 0.00153
O12 -0.00040 0.00005 -0.00033
O13 0.00168 0.00196 0.00154
O14 0.02102 0.01839 -0.04893
O15 -0.00006 0.00061 -0.00105
O16 0.00495 0.00058 -0.00114
O17 -0.44089 0.08559 0.02015
O18 0.00155 0.00087 -0.00141
O19 -0.00251 -0.05448 0.00037
O20 -0.00202 -0.00289 0.00461
O21 0.00072 -0.00206 0.00012
O22 0.02788 0.01804 0.04023
O23 -0.00193 0.00352 0.00223
O24 -0.00262 0.00200 0.00312
Na1 0.00008 0.00014 0.00044
Na2 -0.00551 0.00310 -0.00371
Na3 -0.00471 -0.00228 -0.00244
P1 -0.00356 -0.00157 -0.00031
V1 0.38768 -0.06766 -0.01390
V2 -0.00604 0.00100 -0.00167
As1 0.00229 0.00067 0.00155
Nb1 -0.00182 -0.00100 -0.00266
Nb2 0.00546 0.00050 -0.00248
Cs1 0.00649 -0.00121 0.00066
Cs2 0.00280 0.00041 0.00086
Cs3 -0.00035 0.00034 0.00008
Cs4 0.00528 0.00014 -0.00208
Cs5 0.00422 -0.00107 -0.00055
Cs6 -0.00037 0.00028 -0.00069
Cs7 0.00136 0.00097 -0.00099
Cs8 -0.00145 0.00013 -0.00062
Cs9 -0.00314 -0.00219 0.00318
Cs10 -0.00045 0.00019 0.00042
Cs11 -0.00424 0.00207 0.00424
Cs12 0.00034 -0.00035 0.00136
Cs13 0.00109 -0.00049 0.00119
Cs14 -0.00554 0.00097 0.00216
Cs15 0.00193 0.00015 -0.00351

O17 moved by -0.01500 0.00002 -0.00001
O1 -0.00046 -0.00072 0.00085
O2 -0.00318 0.00236 -0.00042
O3 0.00004 -0.00013 -0.00078
O4 0.00177 0.00059 -0.00103
O5 -0.00246 0.00257 0.00007
O6 0.00518 0.00041 0.00259
O7 -0.00426 -0.00174 0.00012
O8 -0.00139 -0.00189 0.00082
O9 0.00341 -0.00073 -0.00250
O10 -0.00212 0.00147 0.00049
O11 -0.00284 0.00083 0.00164
O12 0.00006 -0.00003 0.00008
O13 -0.00378 0.00063 -0.00916
O14 -0.02264 -0.01947 0.04973
O15 -0.00265 -0.00010 0.00184
O16 0.00038 0.00008 0.00075
O17 0.41242 -0.07777 -0.01894
O18 -0.00005 0.00014 0.00018
O19 0.00210 0.05474 -0.00053
O20 0.00082 0.00105 -0.00239
O21 -0.00103 -0.00091 0.00009
O22 -0.02899 -0.01831 -0.04042
O23 0.00095 -0.00080 -0.00170
O24 -0.00126 0.00140 0.00146
Na1 0.00027 -0.00011 0.00038
Na2 0.00555 -0.00177 0.00282
Na3 0.00461 0.00163 0.00227
P1 0.00128 -0.00006 -0.00147
V1 -0.35353 0.05972 0.01185
V2 0.00399 -0.00318 0.00017
As1 -0.00102 0.00098 0.00182
Nb1 0.00288 -0.00212 0.00298
Nb2 -0.00412 0.00027 0.00055
Cs1 -0.00524 0.00143 0.00031
Cs2 -0.00360 -0.00032 -0.00143
Cs3 -0.00016 0.00047 0.00025
Cs4 -0.00486 -0.00014 0.00300
Cs5 -0.00422 0.00131 -0.00013
Cs6 0.00090 0.00010 -0.00001
Cs7 -0.00034 -0.00030 0.00107
Cs8 0.00074 -0.00030 -0.00129
Cs9 0.00284 0.00273 -0.00115
Cs10 -0.00055 0.00017 -0.00066
Cs11 0.00358 -0.00245 -0.00196
Cs12 0.00023 -0.00040 -0.00014
Cs13 -0.00158 -0.00110 -0.00156
Cs14 0.00246 0.00050 -0.00113
Cs15 -0.00012 -0.00066 0.00062

O17 moved by 0.00023 0.01500 -0.00002
O1 -0.00151 -0.00025 0.00012
O2 -0.00428 0.00568 -0.00024
O3 0.00007 -0.00007 -0.00031
O4 0.00144 0.00176 -0.00151
O5 0.00030 0.00211 -0.00127
O6 0.00151 0.00259 -0.00008
O7 -0.00020 0.00174 0.00037
O8 -0.00092 -0.00267 0.00095
O9 0.00045 0.00082 0.00007
O10 0.00013 0.00201 0.00213
O11 0.00051 0.00002 0.00096
O12 -0.00017 0.00028 0.00012
O13 -0.00088 -0.00067 -0.00308
O14 0.00532 -0.01362 0.01306
O15 -0.00146 -0.00143 0.00030
O16 0.00237 0.00015 0.00001
O17 0.07671 -0.07939 -0.00504
O18 0.00057 0.00014 -0.00052
O19 -0.02586 0.00374 0.00167
O20 -0.00096 0.00041 0.00010
O21 -0.00098 -0.00240 -0.00049
O22 0.00425 -0.01321 -0.01329
O23 0.00017 0.00188 0.00074
O24 -0.00188 0.00164 0.00223
Na1 0.00019 0.00000 0.00038
Na2 0.00110 0.00026 0.00038
Na3 0.00076 0.00024 0.00022
P1 -0.00069 0.00107 -0.00047
V1 -0.06005 0.08555 0.00156
V2 0.00198 -0.00572 -0.00029
As1 0.00033 -0.00083 0.00123
Nb1 0.00100 -0.00033 -0.00018
Nb2 0.00013 -0.00135 -0.00080
Cs1 0.00003 0.00353 0.00022
Cs2 -0.00018 0.00317 0.00205
Cs3 -0.00021 0.00041 0.00024
Cs4 0.00071 0.00140 0.00154
Cs5 -0.00029 0.00401 -0.00179
Cs6 0.00031 -0.00037 -0.00044
Cs7 -0.00134 -0.00331 -0.00026
Cs8 -0.00030 -0.00079 -0.00094
Cs9 0.00016 0.00066 0.00090
Cs10 -0.00052 0.00017 -0.00007
Cs11 0.00041 -0.00086 0.00027
Cs12 0.00026 -0.00039 0.00019
Cs13 -0.00039 -0.00028 -0.00060
Cs14 0.00112 0.00236 0.00064
Cs15 0.00078 0.00020 -0.00097

O17 moved by -0.00023 -0.01500 0.00002
O1 -0.00155 -0.00103 -0.00069
O2 0.00082 -0.00544 -0.00003
O3 0.00005 -0.00025 -0.00028
O4 -0.00038 0.00016 -0.00003
O5 0.00179 0.00042 -0.00055
O6 0.00078 -0.00275 0.00013
O7 0.00034 -0.00474 -0.00042
O8 0.00087 -0.00050 -0.00020
O9 0.00165 -0.00280 -0.00264
O10 0.00138 -0.00090 0.00318
O11 0.00088 0.00179 0.00213
O12 -0.00017 -0.00027 -0.00037
O13 -0.00129 0.00327 -0.00452
O14 -0.00714 0.01177 -0.01080
O15 -0.00130 0.00192 0.00053
O16 0.00294 0.00051 -0.00037
O17 -0.07325 0.07871 0.00445
O18 0.00090 0.00085 -0.00071
O19 0.02661 -0.00205 -0.00193
O20 -0.00021 -0.00222 0.00207
O21 0.00063 -0.00060 0.00069
O22 -0.00578 0.01222 0.01191
O23 -0.00111 0.00080 -0.00023
O24 -0.00200 0.00177 0.00235
Na1 0.00016 0.00003 0.00044
Na2 -0.00101 0.00098 -0.00120
Na3 -0.00081 -0.00083 -0.00030
P1 -0.00148 -0.00264 -0.00125
V1 0.06106 -0.08456 -0.00212
V2 -0.00379 0.00353 -0.00122
As1 0.00089 0.00249 0.00216
Nb1 0.00011 -0.00277 0.00049
Nb2 0.00111 0.00212 -0.00113
Cs1 0.00116 -0.00354 0.00061
Cs2 -0.00062 -0.00305 -0.00257
Cs3 -0.00029 0.00040 0.00010
Cs4 -0.00028 -0.00134 -0.00061
Cs5 0.00022 -0.00391 0.00129
Cs6 0.00024 0.00073 -0.00025
Cs7 0.00225 0.00389 0.00033
Cs8 -0.00037 0.00062 -0.00097
Cs9 -0.00042 -0.00004 0.00105
Cs10 -0.00049 0.00018 -0.00019
Cs11 -0.00103 0.00041 0.00193
Cs12 0.00030 -0.00035 0.00101
Cs13 -0.00013 -0.00131 0.00021
Cs14 -0.00327 -0.00090 0.00046
Cs15 0.00100 -0.00072 -0.00190

O17 moved by 0.00408 0.00001 0.01443
O1 -0.00240 -0.00076 0.00049
O2 -0.00214 -0.00006 -0.00397
O3 0.00072 0.00031 0.00250
O4 -0.00057 0.00091 0.00113
O5 0.00175 0.00212 -0.00338
O6 0.00244 0.00056 0.00231
O7 0.00076 -0.00189 -0.00198
O8 -0.00091 -0.00166 0.00158
O9 -0.00107 -0.00097 0.00133
O10 0.00196 -0.00044 -0.00066
O11 0.00044 0.00098 0.00198
O12 -0.00012 -0.00027 0.00187
O13 0.00203 0.00129 0.00118
O14 -0.01806 0.01087 -0.02162
O15 -0.00234 0.00003 0.00221
O16 0.00414 0.00061 0.00061
O17 -0.09546 0.01691 -0.06056
O18 0.00012 0.00000 0.00096
O19 0.00010 -0.01130 -0.00383
O20 -0.00003 -0.00168 0.00173
O21 0.00045 -0.00197 0.00150
O22 0.02211 -0.00393 -0.00508
O23 0.00018 0.00191 0.00136
O24 -0.00280 0.00250 0.00462
Na1 0.00011 0.00002 -0.00066
Na2 -0.00150 0.00134 -0.00035
Na3 -0.00090 -0.00089 -0.00008
P1 0.00072 -0.00036 -0.00285
V1 0.09041 -0.01558 0.07011
V2 -0.00175 -0.00069 0.00395
As1 0.00212 0.00091 -0.00151
Nb1 -0.00099 -0.00143 -0.00460
Nb2 -0.00115 -0.00009 -0.00364
Cs1 0.00238 0.00117 0.00340
Cs2 0.00054 0.00327 0.00738
Cs3 -0.00017 0.00037 -0.00142
Cs4 0.00054 0.00024 0.00223
Cs5 0.00050 -0.00274 0.00358
Cs6 -0.00031 0.00032 -0.00170
Cs7 0.00030 0.00022 0.00143
Cs8 0.00018 -0.00013 -0.00136
Cs9 -0.00054 0.00012 0.00131
Cs10 -0.00045 0.00021 -0.00159
Cs11 -0.00100 -0.00012 0.00201
Cs12 0.00022 -0.00040 -0.00103
Cs13 0.00063 -0.00081 -0.00129
Cs14 -0.00152 0.00105 0.00366
Cs15 0.00034 -0.00005 -0.00325

O17 moved by -0.00408 -0.00001 -0.01443
O1 -0.00066 -0.00051 -0.00106
O2 -0.00125 0.00024 0.00370
O3 -0.00060 -0.00064 -0.00310
O4 0.00164 0.00102 -0.00268
O5 0.00035 0.00043 0.00155
O6 -0.00015 -0.00070 -0.00226
O7 -0.00063 -0.00113 0.00193
O8 0.00087 -0.00151 -0.00084
O9 0.00316 -0.00101 -0.00391
O10 -0.00045 0.00156 0.00601
O11 0.00096 0.00082 0.00111
O12 -0.00021 0.00028 -0.00212
O13 -0.00424 0.00129 -0.00885
O14 0.01641 -0.01247 0.02384
O15 -0.00041 0.00047 -0.00139
O16 0.00115 0.00005 -0.00097
O17 0.09874 -0.01741 0.06097
O18 0.00136 0.00099 -0.00220
O19 -0.00003 0.01327 0.00359
O20 -0.00113 -0.00013 0.00042
O21 -0.00081 -0.00101 -0.00130
O22 -0.02311 0.00303 0.00355
O23 -0.00113 0.00077 -0.00085
O24 -0.00108 0.00090 -0.00006
Na1 0.00024 0.00001 0.00149
Na2 0.00159 -0.00008 -0.00045
Na3 0.00085 0.00028 0.00000
P1 -0.00290 -0.00122 0.00114
V1 -0.08909 0.01531 -0.07150
V2 -0.00013 -0.00150 -0.00549
As1 -0.00091 0.00074 0.00490
Nb1 0.00212 -0.00169 0.00495
Nb2 0.00239 0.00087 0.00173
Cs1 -0.00118 -0.00101 -0.00247
Cs2 -0.00141 -0.00296 -0.00771
Cs3 -0.00033 0.00044 0.00176
Cs4 -0.00013 -0.00013 -0.00142
Cs5 -0.00057 0.00288 -0.00420
Cs6 0.00086 0.00004 0.00100
Cs7 0.00065 0.00038 -0.00134
Cs8 -0.00085 -0.00005 -0.00055
Cs9 0.00028 0.00049 0.00064
Cs10 -0.00055 0.00014 0.00133
Cs11 0.00039 -0.00033 0.00017
Cs12 0.00035 -0.00035 0.00224
Cs13 -0.00115 -0.00078 0.00091
Cs14 -0.00070 0.00041 -0.00255
Cs15 0.00144 -0.00046 0.00038

O18 moved by 0.01500 -0.00002 0.00001
O1 -0.00288 -0.00120 0.00060
O2 -0.00244 0.00023 -0.00119
O3 0.00362 0.00142 0.00136
O4 -0.00051 0.00085 -0.00138
O5 0.00084 0.00170 -0.00133
O6 0.00430 -0.00068 -0.00008
O7 -0.00025 -0.00141 -0.00024
O8 -0.01584 0.00703 -0.00648
O9 0.00076 -0.00089 -0.00184
O10 0.00055 0.00035 0.00159
O11 -0.01789 0.00016 0.00754
O12 -0.00278 0.00080 -0.00129
O13 -0.00128 0.00169 -0.00555
O14 -0.00065 -0.00060 0.00016
O15 0.05340 0.01794 -0.04606
O16 0.00555 0.00114 0.00170
O17 0.00203 -0.00020 -0.00109
O18 -0.20524 -0.11209 0.18954
O19 0.00027 0.00082 -0.00037
O20 0.00035 0.00043 0.00206
O21 0.00048 -0.00259 -0.00014
O22 -0.00069 -0.00053 -0.00007
O23 -0.00011 0.00048 0.00135
O24 0.00451 0.00043 -0.00438
Na1 0.01271 0.01086 -0.00754
Na2 0.00043 0.00068 -0.00128
Na3 0.00128 0.00019 -0.00052
P1 0.16768 0.07209 -0.12975
V1 0.00004 -0.00029 0.00024
V2 -0.00017 -0.00123 0.00019
As1 0.00293 0.00102 0.00294
Nb1 -0.00415 0.00025 0.00351
Nb2 -0.00401 -0.00082 -0.00290
Cs1 0.00063 0.00003 0.00123
Cs2 -0.00141 -0.00151 0.00151
Cs3 0.00129 0.00223 0.00019
Cs4 0.00021 0.00005 0.00114
Cs5 -0.00095 0.00189 0.00176
Cs6 -0.00066 0.00011 0.00001
Cs7 0.00028 0.00022 0.00007
Cs8 0.00185 -0.00116 -0.00165
Cs9 -0.00017 0.00042 0.00126
Cs10 0.00117 0.00223 -0.00331
Cs11 -0.00030 -0.00031 0.00141
Cs12 -0.00099 -0.00285 -0.00185
Cs13 0.00167 -0.00064 0.00059
Cs14 -0.00098 0.00079 0.00114
Cs15 -0.00443 0.00046 -0.00280

O18 moved by -0.01500 0.00002 -0.00001
O1 -0.00020 -0.00008 -0.00117
O2 -0.00097 -0.00005 0.00091
O3 -0.00350 -0.00178 -0.00197
O4 0.00156 0.00108 -0.00016
O5 0.00128 0.00083 -0.00047
O6 -0.00208 0.00051 0.00011
O7 0.00041 -0.00161 0.00020
O8 0.01552 -0.01053 0.00746
O9 0.00130 -0.00111 -0.00072
O10 0.00099 0.00077 0.00376
O11 0.01920 0.00153 -0.00384
O12 0.00245 -0.00078 0.00102
O13 -0.00087 0.00089 -0.00203
O14 -0.00100 -0.00101 0.00183
O15 -0.05451 -0.01699 0.04551
O16 -0.00025 -0.00049 -0.00207
O17 0.00043 0.00015 0.00064
O18 0.20484 0.10987 -0.18366
O19 -0.00015 0.00073 0.00014
O20 -0.00151 -0.00228 0.00010
O21 -0.00082 -0.00038 0.00035
O22 -0.00066 -0.00024 -0.00112
O23 -0.00082 0.00225 -0.00084
O24 -0.00845 0.00299 0.00906
Na1 -0.01282 -0.01161 0.00892
Na2 -0.00042 0.00057 0.00044
Na3 -0.00141 -0.00079 0.00041
P1 -0.16865 -0.06962 0.12079
V1 0.00216 0.00005 -0.00084
V2 -0.00171 -0.00094 -0.00172
As1 -0.00169 0.00063 0.00044
Nb1 0.00527 -0.00339 -0.00326
Nb2 0.00530 0.00162 0.00099
Cs1 0.00063 0.00028 -0.00019
Cs2 0.00070 0.00152 -0.00219
Cs3 -0.00186 -0.00138 0.00019
Cs4 0.00026 -0.00014 -0.00009
Cs5 0.00100 -0.00158 -0.00248
Cs6 0.00120 0.00026 -0.00072
Cs7 0.00067 0.00038 0.00001
Cs8 -0.00254 0.00099 -0.00026
Cs9 -0.00011 0.00017 0.00071
Cs10 -0.00193 -0.00198 0.00312
Cs11 -0.00033 -0.00012 0.00080
Cs12 0.00159 0.00209 0.00307
Cs13 -0.00218 -0.00095 -0.00095
Cs14 -0.00128 0.00066 -0.00006
Cs15 0.00595 -0.00095 -0.00015

O18 moved by 0.00023 0.01500 -0.00002
O1 -0.00211 0.00046 -0.00130
O2 -0.00176 0.00036 -0.00066
O3 0.00181 0.00391 0.00177
O4 0.00090 0.00333 -0.00058
O5 0.00115 0.00287 -0.00202
O6 0.00117 0.00160 0.00093
O7 -0.00008 -0.00136 -0.00007
O8 0.02007 0.04833 -0.04477
O9 0.00112 -0.00075 -0.00271
O10 0.00056 0.00042 0.00161
O11 0.00037 -0.01846 0.00454
O12 -0.00087 0.00543 -0.00430
O13 -0.00118 0.00139 -0.00475
O14 -0.00060 -0.00062 0.00000
O15 0.00587 -0.01723 -0.00549
O16 0.00246 -0.00087 -0.00048
O17 0.00161 -0.00039 -0.00085
O18 -0.11559 -0.19965 0.19270
O19 0.00014 0.00048 -0.00032
O20 0.00052 -0.00053 0.00174
O21 -0.00096 -0.00333 0.00162
O22 -0.00099 -0.00087 -0.00127
O23 -0.00242 0.00441 0.00037
O24 0.00038 -0.00109 -0.00017
Na1 0.01079 0.01545 -0.00855
Na2 0.00023 0.00104 -0.00097
Na3 0.00259 -0.00042 0.00290
P1 0.07484 0.16731 -0.12967
V1 0.00072 0.00020 0.00079
V2 -0.00094 -0.00175 0.00030
As1 0.00168 -0.00232 0.00559
Nb1 0.00030 0.00133 0.00153
Nb2 -0.00051 -0.00392 -0.00375
Cs1 0.00057 0.00013 0.00112
Cs2 -0.00220 -0.00075 0.00170
Cs3 0.00199 -0.00021 -0.00365
Cs4 0.00014 -0.00005 0.00094
Cs5 -0.00011 0.00087 -0.00054
Cs6 0.00019 -0.00083 0.00008
Cs7 0.00040 0.00002 0.00019
Cs8 0.00069 -0.00750 -0.00330
Cs9 -0.00006 0.00026 0.00128
Cs10 0.00101 0.00146 -0.00005
Cs11 -0.00025 -0.00019 0.00169
Cs12 -0.00247 -0.00243 -0.00245
Cs13 0.00002 0.00096 0.00052
Cs14 -0.00106 0.00088 0.00127
Cs15 -0.00011 0.00265 -0.00251

O18 moved by -0.00023 -0.01500 0.00002
O1 -0.00094 -0.00174 0.00073
O2 -0.00162 -0.00018 0.00039
O3 -0.00172 -0.00424 -0.00239
O4 0.00016 -0.00143 -0.00094
O5 0.00098 -0.00032 0.00014
O6 0.00112 -0.00175 -0.00091
O7 0.00024 -0.00165 0.00002
O8 -0.01955 -0.04990 0.04418
O9 0.00094 -0.00124 0.00018
O10 0.00098 0.00069 0.00372
O11 0.00096 0.02009 -0.00084
O12 0.00055 -0.00546 0.00411
O13 -0.00097 0.00120 -0.00285
O14 -0.00106 -0.00099 0.00200
O15 -0.00902 0.01745 0.00657
O16 0.00286 0.00153 0.00010
O17 0.00085 0.00034 0.00042
O18 0.11399 0.19929 -0.18746
O19 -0.00002 0.00108 0.00011
O20 -0.00171 -0.00126 0.00042
O21 0.00062 0.00032 -0.00140
O22 -0.00037 0.00010 0.00012
O23 0.00145 -0.00175 0.00014
O24 -0.00426 0.00452 0.00474
Na1 -0.01136 -0.01623 0.01014
Na2 -0.00021 0.00019 0.00013
Na3 -0.00267 -0.00013 -0.00300
P1 -0.07306 -0.16793 0.12104
V1 0.00148 -0.00044 -0.00141
V2 -0.00098 -0.00045 -0.00180
As1 -0.00047 0.00400 -0.00228
Nb1 0.00079 -0.00443 -0.00123
Nb2 0.00181 0.00471 0.00187
Cs1 0.00070 0.00017 -0.00009
Cs2 0.00144 0.00080 -0.00239
Cs3 -0.00256 0.00122 0.00403
Cs4 0.00033 -0.00004 0.00011
Cs5 0.00013 -0.00060 -0.00021
Cs6 0.00036 0.00120 -0.00080
Cs7 0.00056 0.00058 -0.00011
Cs8 -0.00139 0.00726 0.00142
Cs9 -0.00022 0.00034 0.00068
Cs10 -0.00197 -0.00119 -0.00015
Cs11 -0.00038 -0.00024 0.00052
Cs12 0.00302 0.00171 0.00366
Cs13 -0.00053 -0.00256 -0.00089
Cs14 -0.00120 0.00058 -0.00020
Cs15 0.00192 -0.00318 -0.00035

O18 moved by 0.00408 0.00001 0.01443
O1 -0.00063 -0.00122 0.00122
O2 -0.00235 -0.00002 0.00113
O3 -0.00111 -0.00169 -0.00662
O4 0.00096 0.00114 0.00078
O5 0.00068 -0.00068 0.00095
O6 0.00062 -0.00081 -0.00264
O7 -0.00040 0.00102 0.00240
O8 -0.01255 -0.02357 -0.00444
O9 0.00057 -0.00118 0.00129
O10 0.00155 0.00120 0.00678
O11 -0.01473 -0.01274 0.06695
O12 0.00042 -0.00382 0.00199
O13 -0.00091 0.00053 0.00094
O14 -0.00157 -0.00179 0.00562
O15 -0.01314 -0.00235 -0.01401
O16 0.00513 0.00125 0.00138
O17 0.00068 0.00004 0.00135
O18 0.11969 0.14511 -0.33125
O19 0.00011 0.00134 0.00128
O20 0.00129 0.00212 -0.00098
O21 -0.00043 0.00035 0.00036
O22 0.00250 -0.00006 0.00327
O23 0.00040 -0.00076 -0.00165
O24 -0.00752 0.00282 0.00498
Na1 -0.00360 -0.00548 0.00894
Na2 -0.00343 -0.00196 -0.00334
Na3 -0.00305 0.00344 -0.00126
P1 -0.07185 -0.09533 0.26857
V1 0.00087 -0.00061 -0.00567
V2 -0.00001 -0.00203 -0.00485
As1 -0.00075 0.00153 -0.00233
Nb1 0.00081 -0.00403 -0.00470
Nb2 0.00016 0.00101 0.00640
Cs1 0.00089 0.00030 -0.00189
Cs2 0.00157 0.00166 -0.00139
Cs3 0.00022 -0.00122 0.00428
Cs4 0.00064 -0.00019 -0.00169
Cs5 0.00252 -0.00184 -0.00160
Cs6 0.00053 0.00068 -0.00111
Cs7 0.00032 0.00038 -0.00072
Cs8 0.00007 -0.00069 0.00185
Cs9 -0.00061 0.00023 -0.00108
Cs10 -0.00182 0.00104 0.00339
Cs11 -0.00061 -0.00014 -0.00121
Cs12 -0.00108 -0.00215 0.00366
Cs13 -0.00075 -0.00131 -0.00558
Cs14 -0.00077 0.00108 -0.00292
Cs15 0.00048 -0.00055 0.00318

O18 moved by -0.00408 -0.00001 -0.01443
O1 -0.00244 -0.00006 -0.00181
O2 -0.00103 0.00020 -0.00140
O3 0.00126 0.00138 0.00600
O4 0.00009 0.00080 -0.00232
O5 0.00144 0.00323 -0.00273
O6 0.00162 0.00065 0.00267
O7 0.00057 -0.00408 -0.00246
O8 0.01262 0.02040 0.00555
O9 0.00149 -0.00082 -0.00385
O10 0.00000 -0.00008 -0.00143
O11 0.01660 0.01483 -0.06635
O12 -0.00077 0.00380 -0.00227
O13 -0.00125 0.00206 -0.00856
O14 -0.00009 0.00018 -0.00361
O15 0.01002 0.00274 0.01528
O16 0.00023 -0.00059 -0.00175
O17 0.00178 -0.00008 -0.00177
O18 -0.12879 -0.15322 0.34399
O19 0.00001 0.00020 -0.00149
O20 -0.00246 -0.00394 0.00319
O21 0.00009 -0.00332 -0.00017
O22 -0.00390 -0.00070 -0.00443
O23 -0.00134 0.00344 0.00217
O24 0.00361 0.00058 -0.00042
Na1 0.00378 0.00535 -0.00810
Na2 0.00352 0.00326 0.00249
Na3 0.00297 -0.00408 0.00111
P1 0.08024 0.10291 -0.28264
V1 0.00134 0.00038 0.00505
V2 -0.00190 -0.00013 0.00331
As1 0.00199 0.00013 0.00573
Nb1 0.00027 0.00090 0.00502
Nb2 0.00110 -0.00023 -0.00832
Cs1 0.00038 0.00001 0.00292
Cs2 -0.00232 -0.00164 0.00067
Cs3 -0.00074 0.00205 -0.00389
Cs4 -0.00017 0.00009 0.00274
Cs5 -0.00253 0.00214 0.00082
Cs6 0.00001 -0.00031 0.00041
Cs7 0.00064 0.00022 0.00079
Cs8 -0.00075 0.00050 -0.00379
Cs9 0.00033 0.00035 0.00306
Cs10 0.00091 -0.00075 -0.00355
Cs11 -0.00002 -0.00028 0.00342
Cs12 0.00165 0.00141 -0.00240
Cs13 0.00025 -0.00028 0.00522
Cs14 -0.00150 0.00037 0.00403
Cs15 0.00122 0.00005 -0.00609

O19 moved by 0.01500 -0.00002 0.00001
O1 -0.00264 -0.00158 -0.00133
O2 0.00266 0.00111 -0.00026
O3 0.00011 -0.00007 -0.00001
O4 0.00013 0.00083 -0.00057
O5 0.00114 0.00063 -0.00015
O6 0.00012 0.00036 -0.00060
O7 0.00873 -0.00723 0.00028
O8 0.00026 -0.00170 0.00047
O9 -0.00069 -0.00055 -0.00031
O10 0.00216 0.00017 0.00164
O11 0.00186 0.00110 0.00214
O12 -0.00043 0.00009 -0.00006
O13 0.00115 0.00034 -0.00266
O14 -0.01176 0.00763 0.00918
O15 -0.00069 -0.00038 -0.00030
O16 0.00330 0.00103 -0.00073
O17 -0.00093 -0.02595 0.00051
O18 0.00095 0.00058 -0.00062
O19 -0.07425 0.05111 -0.00703
O20 -0.00264 -0.00192 0.00363
O21 -0.00004 -0.00154 0.00017
O22 -0.01414 0.01230 -0.00875
O23 -0.00045 0.00092 0.00035
O24 -0.00191 0.00176 0.00226
Na1 0.00015 -0.00007 0.00038
Na2 0.00394 0.00067 -0.00139
Na3 0.00012 -0.00002 -0.00022
P1 -0.00230 -0.00058 -0.00107
V1 0.08232 -0.04422 0.00195
V2 -0.00654 0.00368 0.00031
As1 0.00231 0.00091 0.00138
Nb1 -0.00054 -0.00185 -0.00027
Nb2 0.00194 0.00093 -0.00164
Cs1 0.00663 0.00025 0.00226
Cs2 -0.00061 0.00070 0.00003
Cs3 -0.00027 0.00048 0.00016
Cs4 -0.00014 0.00036 0.00006
Cs5 0.00054 -0.00068 0.00108
Cs6 -0.00030 0.00017 -0.00048
Cs7 0.00227 0.00157 -0.00007
Cs8 -0.00088 -0.00010 -0.00124
Cs9 0.00011 0.00076 0.00115
Cs10 -0.00048 0.00007 0.00025
Cs11 0.00263 0.00060 0.00056
Cs12 0.00031 -0.00029 0.00074
Cs13 0.00030 -0.00085 -0.00043
Cs14 -0.00474 -0.00111 0.00058
Cs15 0.00126 -0.00038 -0.00135

O19 moved by -0.01500 0.00002 -0.00001
O1 -0.00043 0.00028 0.00074
O2 -0.00602 -0.00095 -0.00001
O3 0.00001 -0.00025 -0.00059
O4 0.00092 0.00108 -0.00096
O5 0.00094 0.00188 -0.00165
O6 0.00215 -0.00052 0.00063
O7 -0.00844 0.00408 -0.00032
O8 -0.00029 -0.00145 0.00028
O9 0.00276 -0.00146 -0.00226
O10 -0.00063 0.00091 0.00366
O11 -0.00046 0.00073 0.00097
O12 0.00009 -0.00008 -0.00020
O13 -0.00331 0.00230 -0.00498
O14 0.00984 -0.00938 -0.00688
O15 -0.00206 0.00089 0.00112
O16 0.00201 -0.00036 0.00036
O17 0.00361 0.02646 -0.00097
O18 0.00053 0.00042 -0.00061
O19 0.07381 -0.04775 0.00667
O20 0.00145 0.00010 -0.00145
O21 -0.00030 -0.00144 0.00004
O22 0.01246 -0.01316 0.00738
O23 -0.00050 0.00175 0.00015
O24 -0.00196 0.00165 0.00231
Na1 0.00020 0.00010 0.00045
Na2 -0.00349 0.00059 0.00097
Na3 -0.00016 -0.00057 0.00014
P1 0.00010 -0.00102 -0.00067
V1 -0.07922 0.04191 -0.00259
V2 0.00462 -0.00574 -0.00182
As1 -0.00107 0.00077 0.00200
Nb1 0.00163 -0.00128 0.00060
Nb2 -0.00068 -0.00013 -0.00029
Cs1 -0.00577 -0.00005 -0.00151
Cs2 -0.00016 -0.00066 -0.00071
Cs3 -0.00023 0.00034 0.00018
Cs4 0.00058 -0.00043 0.00098
Cs5 -0.00069 0.00097 -0.00171
Cs6 0.00084 0.00020 -0.00021
Cs7 -0.00132 -0.00084 0.00014
Cs8 0.00020 -0.00007 -0.00068
Cs9 -0.00036 -0.00014 0.00080
Cs10 -0.00053 0.00029 -0.00050
Cs11 -0.00311 -0.00107 0.00148
Cs12 0.00026 -0.00046 0.00047
Cs13 -0.00081 -0.00075 0.00004
Cs14 0.00246 0.00252 0.00051
Cs15 0.00053 -0.00014 -0.00152

O19 moved by 0.00023 0.01500 -0.00002
O1 -0.00158 0.00116 0.00034
O2 0.00118 0.00351 -0.00056
O3 -0.00018 -0.00050 -0.00165
O4 0.00058 0.00304 -0.00161
O5 0.00039 0.00622 -0.00327
O6 0.00294 0.00060 0.00006
O7 -0.00598 0.00076 -0.00059
O8 -0.00003 -0.00136 0.00104
O9 0.00115 0.00066 0.00165
O10 0.00021 0.00389 0.00561
O11 0.00269 -0.00076 0.00331
O12 -0.00031 0.00030 0.00040
O13 -0.00107 -0.00282 -0.00319
O14 0.01966 0.01842 -0.04855
O15 -0.00081 -0.00062 0.00049
O16 0.00312 -0.00074 -0.00034
O17 -0.05407 0.00311 0.00252
O18 0.00079 0.00020 -0.00004
O19 0.05042 -0.46174 0.01123
O20 0.00049 0.00163 -0.00916
O21 -0.00005 -0.00198 -0.00065
O22 0.02491 0.02397 0.04079
O23 -0.00127 0.00584 0.00139
O24 -0.00228 0.00139 0.00252
Na1 0.00030 0.00057 0.00052
Na2 0.00268 0.01130 0.00361
Na3 -0.00237 -0.00410 -0.00246
P1 -0.00209 -0.00106 -0.00264
V1 -0.03782 0.39987 -0.00422
V2 -0.00042 -0.00785 -0.00125
As1 0.00120 -0.00239 -0.00011
Nb1 0.00057 -0.00004 -0.00040
Nb2 -0.00151 -0.00465 0.00366
Cs1 -0.00033 0.00624 -0.00003
Cs2 0.00122 -0.00361 -0.00307
Cs3 -0.00014 -0.00003 0.00026
Cs4 0.00221 -0.00454 0.00298
Cs5 -0.00231 0.00556 0.00057
Cs6 0.00033 -0.00052 -0.00073
Cs7 0.00112 -0.00319 0.00019
Cs8 0.00012 -0.00050 -0.00022
Cs9 -0.00236 -0.00381 0.00327
Cs10 -0.00061 0.00060 -0.00013
Cs11 -0.00076 0.00499 -0.00095
Cs12 0.00021 -0.00071 0.00068
Cs13 0.00018 0.00058 0.00098
Cs14 -0.00151 0.00198 0.00092
Cs15 0.00121 0.00117 -0.00315

O19 moved by -0.00023 -0.01500 0.00002
O1 -0.00148 -0.00240 -0.00090
O2 -0.00463 -0.00326 0.00028
O3 0.00031 0.00018 0.00106
O4 0.00048 -0.00108 0.00005
O5 0.00180 -0.00360 0.00141
O6 -0.00068 -0.00074 -0.00002
O7 0.00606 -0.00364 0.00054
O8 0.00000 -0.00181 -0.00028
O9 0.00092 -0.00262 -0.00419
O10 0.00135 -0.00273 -0.00028
O11 -0.00125 0.00252 -0.00021
O12 -0.00002 -0.00029 -0.00064
O13 -0.00109 0.00535 -0.00440
O14 -0.02077 -0.02000 0.04931
O15 -0.00193 0.00110 0.00031
O16 0.00220 0.00138 -0.00003
O17 0.05520 -0.00353 -0.00287
O18 0.00069 0.00079 -0.00119
O19 -0.04526 0.43063 -0.01072
O20 -0.00165 -0.00334 0.01125
O21 -0.00029 -0.00102 0.00085
O22 -0.02560 -0.02471 -0.04093
O23 0.00031 -0.00308 -0.00081
O24 -0.00161 0.00202 0.00207
Na1 0.00005 -0.00054 0.00031
Na2 -0.00245 -0.01004 -0.00425
Na3 0.00225 0.00348 0.00230
P1 -0.00012 -0.00051 0.00091
V1 0.03495 -0.36646 0.00284
V2 -0.00148 0.00551 -0.00023
As1 0.00003 0.00400 0.00347
Nb1 0.00052 -0.00304 0.00069
Nb2 0.00277 0.00533 -0.00559
Cs1 0.00152 -0.00595 0.00101
Cs2 -0.00194 0.00361 0.00232
Cs3 -0.00036 0.00084 0.00007
Cs4 -0.00170 0.00441 -0.00188
Cs5 0.00222 -0.00524 -0.00124
Cs6 0.00022 0.00088 0.00002
Cs7 -0.00013 0.00296 0.00000
Cs8 -0.00080 0.00031 -0.00169
Cs9 0.00204 0.00436 -0.00124
Cs10 -0.00039 -0.00025 -0.00013
Cs11 0.00020 -0.00547 0.00302
Cs12 0.00036 -0.00003 0.00053
Cs13 -0.00067 -0.00215 -0.00135
Cs14 -0.00070 -0.00044 0.00018
Cs15 0.00059 -0.00165 0.00027

O19 moved by 0.00408 0.00001 0.01443
O1 -0.00160 -0.00003 0.00128
O2 -0.00122 0.00042 -0.00225
O3 0.00080 0.00045 0.00330
O4 0.00057 0.00165 0.00019
O5 0.00198 0.00162 -0.00193
O6 -0.00062 -0.00037 0.00077
O7 0.00394 -0.00460 -0.00301
O8 -0.00001 -0.00114 0.00117
O9 0.00055 0.00053 0.00152
O10 0.00052 0.00110 -0.00161
O11 0.00116 0.00209 0.00293
O12 0.00008 -0.00010 0.00201
O13 -0.00036 -0.00137 -0.00130
O14 0.00095 -0.02229 -0.00805
O15 -0.00145 0.00062 0.00155
O16 0.00279 0.00000 0.00095
O17 0.00123 -0.00545 -0.00384
O18 0.00055 0.00032 0.00084
O19 -0.02711 0.02546 -0.07242
O20 -0.00167 -0.00641 0.01000
O21 -0.00035 -0.00215 0.00084
O22 -0.00955 0.02534 -0.01410
O23 0.00004 -0.00010 0.00042
O24 -0.00251 0.00226 0.00419
Na1 -0.00003 -0.00007 -0.00072
Na2 0.00082 0.00127 0.00454
Na3 -0.00048 -0.00033 -0.00007
P1 -0.00100 -0.00131 -0.00320
V1 0.02520 -0.02122 0.07510
V2 -0.00269 0.00106 0.00415
As1 0.00098 -0.00049 -0.00168
Nb1 0.00073 -0.00075 -0.00307
Nb2 0.00242 0.00364 -0.00607
Cs1 0.00637 0.00079 0.00518
Cs2 0.00004 -0.00008 -0.00003
Cs3 -0.00031 0.00046 -0.00112
Cs4 -0.00013 0.00012 0.00087
Cs5 0.00177 -0.00006 0.00104
Cs6 0.00023 -0.00021 -0.00164
Cs7 0.00101 0.00053 0.00228
Cs8 -0.00065 0.00037 -0.00163
Cs9 0.00015 0.00044 0.00116
Cs10 -0.00037 0.00014 -0.00159
Cs11 -0.00148 -0.00116 0.00590
Cs12 0.00030 -0.00033 -0.00063
Cs13 -0.00024 -0.00020 -0.00153
Cs14 -0.00228 0.00061 0.00250
Cs15 0.00092 -0.00103 -0.00319

O19 moved by -0.00408 -0.00001 -0.01443
O1 -0.00146 -0.00126 -0.00186
O2 -0.00216 -0.00026 0.00198
O3 -0.00067 -0.00077 -0.00388
O4 0.00048 0.00026 -0.00171
O5 0.00013 0.00090 0.00011
O6 0.00284 0.00021 -0.00074
O7 -0.00375 0.00154 0.00294
O8 -0.00002 -0.00201 -0.00043
O9 0.00152 -0.00254 -0.00410
O10 0.00102 -0.00002 0.00694
O11 0.00025 -0.00027 0.00017
O12 -0.00041 0.00011 -0.00226
O13 -0.00180 0.00400 -0.00632
O14 -0.00262 0.02096 0.01042
O15 -0.00130 -0.00011 -0.00074
O16 0.00253 0.00066 -0.00132
O17 0.00171 0.00537 0.00342
O18 0.00093 0.00068 -0.00207
O19 0.02613 -0.02159 0.07136
O20 0.00048 0.00449 -0.00764
O21 0.00001 -0.00083 -0.00063
O22 0.00810 -0.02583 0.01269
O23 -0.00098 0.00275 0.00008
O24 -0.00137 0.00115 0.00039
Na1 0.00038 0.00010 0.00154
Na2 -0.00009 0.00002 -0.00465
Na3 0.00042 -0.00027 -0.00002
P1 -0.00121 -0.00029 0.00147
V1 -0.02277 0.01821 -0.07552
V2 0.00079 -0.00318 -0.00568
As1 0.00025 0.00217 0.00507
Nb1 0.00036 -0.00237 0.00339
Nb2 -0.00111 -0.00280 0.00410
Cs1 -0.00547 -0.00058 -0.00434
Cs2 -0.00081 0.00013 -0.00062
Cs3 -0.00019 0.00035 0.00145
Cs4 0.00058 -0.00018 0.00015
Cs5 -0.00178 0.00033 -0.00173
Cs6 0.00031 0.00058 0.00094
Cs7 -0.00006 0.00018 -0.00222
Cs8 -0.00004 -0.00054 -0.00029
Cs9 -0.00041 0.00018 0.00079
Cs10 -0.00063 0.00021 0.00134
Cs11 0.00104 0.00066 -0.00388
Cs12 0.00026 -0.00042 0.00184
Cs13 -0.00026 -0.00140 0.00116
Cs14 0.00001 0.00084 -0.00140
Cs15 0.00088 0.00050 0.00031

O20 moved by 0.01500 -0.00002 0.00001
O1 -0.00124 -0.00058 -0.00081
O2 0.00116 0.00051 0.00115
O3 -0.01543 -0.01439 -0.01392
O4 0.00052 0.00083 -0.00119
O5 0.00260 0.00051 -0.00301
O6 0.01992 0.00992 -0.01039
O7 0.00440 -0.00281 -0.00257
O8 0.00053 -0.00160 0.00162
O9 0.00104 -0.00111 -0.00161
O10 0.00062 0.00023 0.00099
O11 0.00555 0.00474 0.00333
O12 -0.00037 -0.00003 0.00043
O13 -0.00119 0.00142 -0.00479
O14 -0.00082 -0.00083 0.00059
O15 0.00167 -0.00046 0.00063
O16 0.00266 0.00023 -0.00069
O17 -0.00017 -0.00038 0.00075
O18 0.00166 0.00161 0.00108
O19 -0.00198 0.00185 -0.00063
O20 -0.10627 -0.09481 0.10123
O21 -0.00012 -0.00128 -0.00032
O22 -0.00201 0.00072 -0.00078
O23 -0.01620 0.01724 0.01359
O24 -0.00197 0.00094 0.00170
Na1 0.00145 0.00027 -0.00186
Na2 0.01053 0.00653 -0.00664
Na3 0.00137 0.00015 -0.00073
P1 -0.00589 -0.00270 -0.00482
V1 0.00310 -0.00074 0.00005
V2 -0.00486 0.00054 0.00182
As1 0.00015 0.00111 0.00204
Nb1 0.00045 -0.00147 0.00130
Nb2 0.10017 0.07333 -0.07873
Cs1 0.00059 0.00001 0.00055
Cs2 -0.00195 -0.00070 -0.00137
Cs3 0.00078 0.00000 0.00019
Cs4 0.00024 0.00003 0.00096
Cs5 0.00078 0.00102 -0.00201
Cs6 0.00025 0.00006 0.00085
Cs7 0.00331 0.00187 0.00107
Cs8 -0.00346 0.00156 -0.00186
Cs9 -0.00012 0.00031 0.00156
Cs10 -0.00194 0.00087 0.00067
Cs11 -0.00030 -0.00029 0.00185
Cs12 -0.00053 -0.00087 0.00096
Cs13 -0.00026 -0.00081 -0.00001
Cs14 -0.00181 0.00069 0.00092
Cs15 0.00340 -0.00319 -0.00313

O20 moved by -0.01500 0.00002 -0.00001
O1 -0.00183 -0.00069 0.00023
O2 -0.00452 -0.00034 -0.00144
O3 0.01552 0.01414 0.01316
O4 0.00053 0.00110 -0.00035
O5 -0.00048 0.00202 0.00115
O6 -0.01745 -0.01041 0.01077
O7 -0.00422 -0.00025 0.00246
O8 -0.00057 -0.00157 -0.00086
O9 0.00103 -0.00088 -0.00095
O10 0.00091 0.00088 0.00430
O11 -0.00411 -0.00288 -0.00020
O12 0.00003 0.00004 -0.00067
O13 -0.00097 0.00117 -0.00284
O14 -0.00083 -0.00078 0.00140
O15 -0.00439 0.00097 0.00021
O16 0.00266 0.00043 0.00031
O17 0.00266 0.00033 -0.00120
O18 -0.00019 -0.00060 -0.00228
O19 0.00210 -0.00033 0.00042
O20 0.10414 0.09404 -0.10015
O21 -0.00022 -0.00171 0.00052
O22 0.00063 -0.00148 -0.00038
O23 0.01520 -0.01441 -0.01315
O24 -0.00191 0.00246 0.00287
Na1 -0.00106 -0.00023 0.00267
Na2 -0.01011 -0.00475 0.00529
Na3 -0.00140 -0.00076 0.00061
P1 0.00365 0.00108 0.00303
V1 -0.00091 0.00052 -0.00065
V2 0.00293 -0.00268 -0.00328
As1 0.00108 0.00055 0.00133
Nb1 0.00063 -0.00163 -0.00097
Nb2 -0.09839 -0.07406 0.07838
Cs1 0.00067 0.00029 0.00050
Cs2 0.00117 0.00072 0.00067
Cs3 -0.00126 0.00080 0.00015
Cs4 0.00022 -0.00012 0.00010
Cs5 -0.00111 -0.00061 0.00118
Cs6 0.00030 0.00030 -0.00153
Cs7 -0.00233 -0.00126 -0.00099
Cs8 0.00298 -0.00178 0.00001
Cs9 -0.00016 0.00028 0.00042
Cs10 0.00091 -0.00051 -0.00093
Cs11 -0.00033 -0.00014 0.00037
Cs12 0.00108 0.00012 0.00024
Cs13 -0.00024 -0.00077 -0.00037
Cs14 -0.00045 0.00076 0.00019
Cs15 -0.00158 0.00266 0.00022

O20 moved by 0.00023 0.01500 -0.00002
O1 -0.00151 -0.00062 -0.00132
O2 -0.00064 -0.00092 0.00014
O3 -0.01723 -0.02331 -0.02715
O4 0.00045 0.00118 -0.00173
O5 -0.00031 0.00059 0.00124
O6 0.03768 -0.00923 0.00646
O7 0.00144 -0.00589 -0.00246
O8 -0.00051 0.00284 0.00168
O9 0.00121 -0.00144 -0.00255
O10 0.00043 0.00025 0.00161
O11 0.00525 0.00524 0.00489
O12 -0.00103 0.00013 -0.00155
O13 -0.00134 0.00155 -0.00523
O14 0.00027 0.00073 -0.00204
O15 -0.00221 0.00155 0.00242
O16 0.00231 0.00012 -0.00090
O17 -0.00076 0.00131 -0.00046
O18 0.00212 0.00086 0.00218
O19 -0.00097 0.00326 -0.00550
O20 -0.09509 -0.21134 0.16936
O21 0.00011 -0.00029 -0.00065
O22 -0.00138 0.00376 -0.00326
O23 -0.00423 0.03778 -0.00326
O24 -0.00189 0.00040 0.00363
Na1 0.00091 0.00290 -0.00148
Na2 0.00561 0.01020 -0.00571
Na3 0.00150 -0.00440 -0.00135
P1 -0.00291 -0.00668 -0.00685
V1 0.00293 -0.00466 0.00443
V2 -0.00145 0.00330 -0.00085
As1 0.00068 0.00059 0.00375
Nb1 0.00102 -0.00241 0.00090
Nb2 0.07332 0.18606 -0.13545
Cs1 0.00083 0.00060 0.00174
Cs2 -0.00165 -0.00335 -0.00221
Cs3 0.00077 -0.00210 0.00121
Cs4 0.00024 -0.00046 0.00122
Cs5 0.00161 0.00391 -0.00140
Cs6 0.00016 0.00011 0.00187
Cs7 0.00064 0.00482 0.00103
Cs8 -0.00331 0.00336 -0.00309
Cs9 -0.00018 -0.00014 0.00174
Cs10 -0.00097 0.00259 -0.00028
Cs11 -0.00055 0.00030 0.00225
Cs12 -0.00041 -0.00236 0.00158
Cs13 -0.00026 -0.00079 0.00027
Cs14 -0.00153 -0.00013 0.00131
Cs15 0.00086 0.00025 -0.00016

O20 moved by -0.00023 -0.01500 0.00002
O1 -0.00156 -0.00065 0.00075
O2 -0.00274 0.00111 -0.00042
O3 0.01767 0.02334 0.02671
O4 0.00060 0.00075 0.00020
O5 0.00240 0.00198 -0.00305
O6 -0.03574 0.00924 -0.00661
O7 -0.00130 0.00284 0.00242
O8 0.00049 -0.00597 -0.00094
O9 0.00086 -0.00054 0.00000
O10 0.00112 0.00087 0.00374
O11 -0.00380 -0.00344 -0.00181
O12 0.00070 -0.00012 0.00130
O13 -0.00082 0.00104 -0.00236
O14 -0.00192 -0.00234 0.00403
O15 -0.00056 -0.00106 -0.00162
O16 0.00300 0.00053 0.00054
O17 0.00323 -0.00137 0.00001
O18 -0.00061 0.00013 -0.00341
O19 0.00111 -0.00179 0.00530
O20 0.09816 0.21427 -0.17555
O21 -0.00045 -0.00269 0.00087
O22 -0.00001 -0.00451 0.00201
O23 0.00318 -0.03536 0.00404
O24 -0.00200 0.00301 0.00101
Na1 -0.00056 -0.00284 0.00230
Na2 -0.00499 -0.00853 0.00432
Na3 -0.00159 0.00375 0.00127
P1 0.00071 0.00506 0.00513
V1 -0.00071 0.00448 -0.00498
V2 -0.00044 -0.00548 -0.00069
As1 0.00056 0.00106 -0.00039
Nb1 0.00008 -0.00071 -0.00063
Nb2 -0.07674 -0.19104 0.14215
Cs1 0.00043 -0.00029 -0.00071
Cs2 0.00091 0.00334 0.00155
Cs3 -0.00129 0.00289 -0.00089
Cs4 0.00023 0.00036 -0.00018
Cs5 -0.00167 -0.00355 0.00064
Cs6 0.00039 0.00026 -0.00258
Cs7 0.00030 -0.00435 -0.00115
Cs8 0.00270 -0.00353 0.00122
Cs9 -0.00010 0.00073 0.00022
Cs10 -0.00002 -0.00221 0.00002
Cs11 -0.00008 -0.00072 -0.00005
Cs12 0.00099 0.00160 -0.00038
Cs13 -0.00024 -0.00079 -0.00066
Cs14 -0.00074 0.00158 -0.00021
Cs15 0.00089 -0.00032 -0.00247

O20 moved by 0.00408 0.00001 0.01443
O1 -0.00158 -0.00084 0.00223
O2 0.00040 0.00093 -0.00017
O3 -0.00128 -0.00556 0.02629
O4 0.00079 0.00074 0.00170
O5 -0.00052 0.00294 -0.00425
O6 -0.03041 0.00839 -0.01417
O7 -0.00225 0.00046 0.00140
O8 0.00087 -0.00371 -0.00141
O9 0.00063 -0.00034 0.00206
O10 0.00060 0.00112 0.00540
O11 0.00046 -0.00082 -0.00373
O12 0.00089 -0.00050 0.00315
O13 -0.00032 0.00044 0.00039
O14 -0.00220 -0.00163 0.00494
O15 -0.00131 -0.00057 -0.00265
O16 0.00261 0.00068 0.00169
O17 0.00420 -0.00112 -0.00025
O18 0.00193 0.00141 -0.00251
O19 0.00192 -0.00872 0.00783
O20 0.06985 0.13989 -0.19834
O21 -0.00062 -0.00221 0.00217
O22 -0.00191 -0.00206 -0.00407
O23 0.01238 -0.02357 -0.01697
O24 -0.00286 0.00355 0.00531
Na1 -0.00199 -0.00198 -0.00225
Na2 -0.00200 -0.00234 0.00829
Na3 -0.00080 0.00024 0.00401
P1 -0.00159 0.00135 0.00507
V1 -0.00014 0.00821 -0.00193
V2 -0.00044 -0.00417 -0.00152
As1 0.00059 0.00096 -0.00336
Nb1 0.00121 -0.00176 -0.00502
Nb2 -0.04840 -0.11323 0.17826
Cs1 -0.00012 0.00037 -0.00200
Cs2 -0.00057 0.00042 0.00412
Cs3 -0.00153 0.00197 -0.00205
Cs4 -0.00028 -0.00007 -0.00168
Cs5 -0.00189 -0.00002 0.00448
Cs6 0.00037 0.00032 -0.00362
Cs7 0.00074 -0.00195 0.00259
Cs8 0.00205 -0.00122 0.00362
Cs9 0.00016 0.00049 -0.00159
Cs10 0.00085 -0.00133 -0.00177
Cs11 0.00036 -0.00022 -0.00163
Cs12 0.00113 0.00084 -0.00112
Cs13 -0.00040 -0.00082 -0.00179
Cs14 -0.00059 0.00101 0.00020
Cs15 0.00102 0.00406 0.00468

O20 moved by -0.00408 -0.00001 -0.01443
O1 -0.00150 -0.00043 -0.00282
O2 -0.00382 -0.00075 -0.00010
O3 0.00119 0.00492 -0.02660
O4 0.00026 0.00119 -0.00326
O5 0.00265 -0.00040 0.00246
O6 0.03248 -0.00833 0.01404
O7 0.00241 -0.00348 -0.00144
O8 -0.00091 0.00055 0.00215
O9 0.00144 -0.00166 -0.00464
O10 0.00095 -0.00001 -0.00007
O11 0.00093 0.00261 0.00685
O12 -0.00123 0.00051 -0.00343
O13 -0.00184 0.00216 -0.00803
O14 0.00055 0.00001 -0.00297
O15 -0.00144 0.00107 0.00347
O16 0.00271 -0.00002 -0.00208
O17 -0.00176 0.00107 -0.00019
O18 -0.00047 -0.00042 0.00127
O19 -0.00181 0.01037 -0.00815
O20 -0.06728 -0.13635 0.19745
O21 0.00028 -0.00079 -0.00197
O22 0.00055 0.00128 0.00296
O23 -0.01318 0.02624 0.01733
O24 -0.00102 -0.00015 -0.00075
Na1 0.00234 0.00201 0.00309
Na2 0.00233 0.00385 -0.00926
Na3 0.00074 -0.00085 -0.00415
P1 -0.00060 -0.00293 -0.00681
V1 0.00234 -0.00851 0.00130
V2 -0.00146 0.00198 -0.00001
As1 0.00065 0.00070 0.00677
Nb1 -0.00012 -0.00134 0.00536
Nb2 0.04597 0.10849 -0.17656
Cs1 0.00140 -0.00007 0.00306
Cs2 -0.00018 -0.00039 -0.00484
Cs3 0.00102 -0.00115 0.00240
Cs4 0.00075 -0.00002 0.00275
Cs5 0.00177 0.00039 -0.00531
Cs6 0.00017 0.00004 0.00292
Cs7 0.00021 0.00239 -0.00280
Cs8 -0.00259 0.00099 -0.00552
Cs9 -0.00044 0.00010 0.00358
Cs10 -0.00186 0.00168 0.00154
Cs11 -0.00101 -0.00021 0.00386
Cs12 -0.00056 -0.00158 0.00234
Cs13 -0.00010 -0.00076 0.00143
Cs14 -0.00167 0.00045 0.00089
Cs15 0.00073 -0.00439 -0.00751

O21 moved by 0.01500 -0.00002 0.00001
O1 0.00200 -0.00160 0.00019
O2 -0.00256 0.00059 0.00016
O3 -0.00104 0.00078 -0.00127
O4 0.00727 0.00322 0.00005
O5 0.00110 0.00130 -0.00131
O6 0.00005 -0.00031 0.00058
O7 -0.00001 -0.00138 -0.00025
O8 0.00272 -0.00284 -0.00110
O9 0.00239 -0.00016 -0.00091
O10 -0.00103 0.00003 0.00156
O11 0.00073 0.00064 0.00105
O12 0.00162 0.00124 0.00034
O13 -0.00933 -0.00256 -0.01478
O14 0.00125 0.00066 -0.00067
O15 -0.00033 0.00006 0.00087
O16 0.00357 0.02087 -0.00275
O17 0.00210 -0.00085 0.00018
O18 0.00139 -0.00031 -0.00106
O19 0.00019 0.00088 -0.00034
O20 -0.00054 -0.00063 0.00061
O21 -0.06219 -0.06894 0.01994
O22 -0.00082 -0.00057 -0.00105
O23 -0.00158 0.00195 -0.00077
O24 -0.01629 -0.00336 0.01405
Na1 0.00043 -0.00051 0.00035
Na2 0.00004 0.00056 -0.00017
Na3 -0.00002 -0.00019 0.00052
P1 -0.00253 0.00071 -0.00030
V1 -0.00001 -0.00010 0.00095
V2 -0.00012 -0.00124 0.00014
As1 -0.00540 -0.00265 0.00081
Nb1 0.06884 0.05388 -0.00388
Nb2 0.00243 -0.00039 -0.00017
Cs1 0.00089 -0.00035 0.00039
Cs2 -0.00038 0.00005 -0.00039
Cs3 0.00500 0.00093 -0.00333
Cs4 0.00013 -0.00018 -0.00318
Cs5 -0.00001 0.00011 -0.00023
Cs6 0.00181 0.00016 0.00002
Cs7 0.00017 0.00036 0.00037
Cs8 -0.00078 -0.00038 -0.00062
Cs9 0.00454 -0.00108 -0.00196
Cs10 -0.00079 -0.00030 -0.00084
Cs11 -0.00064 -0.00047 0.00157
Cs12 -0.00088 0.00042 -0.00243
Cs13 -0.00409 0.00114 -0.00057
Cs14 -0.00074 0.00075 0.00109
Cs15 0.00143 0.00010 -0.00146

O21 moved by -0.01500 0.00002 -0.00001
O1 -0.00507 0.00037 -0.00077
O2 -0.00084 -0.00039 -0.00045
O3 0.00116 -0.00107 0.00071
O4 -0.00616 -0.00124 -0.00158
O5 0.00102 0.00125 -0.00052
O6 0.00221 0.00016 -0.00055
O7 0.00017 -0.00165 0.00019
O8 -0.00274 -0.00035 0.00182
O9 -0.00034 -0.00180 -0.00163
O10 0.00258 0.00110 0.00376
O11 0.00068 0.00116 0.00205
O12 -0.00197 -0.00119 -0.00060
O13 0.00700 0.00523 0.00678
O14 -0.00290 -0.00230 0.00267
O15 -0.00241 0.00043 -0.00006
O16 0.00206 -0.02061 0.00246
O17 0.00035 0.00079 -0.00063
O18 0.00009 0.00129 -0.00016
O19 -0.00007 0.00065 0.00011
O20 -0.00064 -0.00119 0.00157
O21 0.06097 0.06453 -0.01939
O22 -0.00056 -0.00020 -0.00012
O23 0.00061 0.00076 0.00128
O24 0.01214 0.00685 -0.00930
Na1 -0.00006 0.00052 0.00045
Na2 0.00001 0.00071 -0.00066
Na3 -0.00005 -0.00042 -0.00062
P1 0.00033 -0.00226 -0.00144
V1 0.00222 -0.00012 -0.00156
V2 -0.00179 -0.00095 -0.00165
As1 0.00664 0.00421 0.00256
Nb1 -0.06666 -0.05535 0.00411
Nb2 -0.00116 0.00114 -0.00177
Cs1 0.00039 0.00063 0.00067
Cs2 -0.00037 -0.00003 -0.00030
Cs3 -0.00528 -0.00006 0.00336
Cs4 0.00041 0.00010 0.00425
Cs5 0.00001 0.00020 -0.00050
Cs6 -0.00130 0.00005 -0.00073
Cs7 0.00079 0.00024 -0.00029
Cs8 0.00010 0.00019 -0.00129
Cs9 -0.00507 0.00174 0.00418
Cs10 -0.00023 0.00064 0.00057
Cs11 -0.00001 0.00003 0.00066
Cs12 0.00134 -0.00114 0.00356
Cs13 0.00356 -0.00268 0.00019
Cs14 -0.00153 0.00071 0.00003
Cs15 0.00036 -0.00060 -0.00144

O21 moved by 0.00023 0.01500 -0.00002
O1 -0.00583 0.00324 0.00013
O2 -0.00112 0.00077 -0.00026
O3 -0.00002 0.00336 -0.00426
O4 0.00304 0.00014 -0.00056
O5 0.00095 0.00050 -0.00088
O6 0.00008 0.00085 0.00008
O7 -0.00022 0.00018 -0.00036
O8 0.00089 -0.00461 -0.00185
O9 0.00181 0.00199 0.00089
O10 0.00062 0.00188 0.00628
O11 0.00047 0.00014 0.00147
O12 0.00052 0.00281 -0.00147
O13 -0.01534 0.01099 -0.05615
O14 -0.00121 -0.00352 0.00159
O15 -0.00107 -0.00108 0.00095
O16 0.05777 0.00071 0.00948
O17 0.00068 -0.00092 -0.00055
O18 -0.00035 -0.00130 0.00159
O19 0.00001 0.00030 -0.00078
O20 -0.00036 0.00029 0.00028
O21 -0.06564 -0.41915 0.03750
O22 -0.00043 -0.00068 -0.00067
O23 -0.00081 0.00102 -0.00086
O24 -0.03041 0.02978 0.03839
Na1 0.00167 -0.00441 -0.00080
Na2 0.00001 0.00027 -0.00020
Na3 0.00001 0.00014 0.00048
P1 -0.00098 0.00406 -0.00225
V1 0.00122 0.00057 -0.00047
V2 -0.00146 -0.00243 -0.00288
As1 0.00178 -0.00249 0.00183
Nb1 0.05141 0.35971 -0.03174
Nb2 0.00184 -0.00085 0.00200
Cs1 0.00222 -0.00343 0.00174
Cs2 -0.00041 0.00037 0.00002
Cs3 -0.00047 0.00522 0.00176
Cs4 0.00014 0.00477 -0.00228
Cs5 0.00001 -0.00015 -0.00013
Cs6 0.00030 0.00635 0.00265
Cs7 0.00047 -0.00003 0.00003
Cs8 -0.00054 -0.00077 -0.00062
Cs9 0.00159 0.00616 -0.00011
Cs10 -0.00127 -0.00403 -0.00221
Cs11 -0.00138 -0.00362 0.00224
Cs12 0.00189 0.00414 0.00139
Cs13 -0.00119 0.00019 0.00043
Cs14 -0.00177 0.00198 0.00241
Cs15 0.00092 0.00063 -0.00331

O21 moved by -0.00023 -0.01500 0.00002
O1 0.00270 -0.00459 -0.00070
O2 -0.00226 -0.00060 -0.00002
O3 0.00015 -0.00375 0.00360
O4 -0.00202 0.00169 -0.00098
O5 0.00117 0.00205 -0.00094
O6 0.00216 -0.00102 -0.00005
O7 0.00039 -0.00324 0.00031
O8 -0.00094 0.00152 0.00264
O9 0.00030 -0.00404 -0.00346
O10 0.00091 -0.00082 -0.00097
O11 0.00095 0.00168 0.00165
O12 -0.00084 -0.00286 0.00119
O13 0.01356 -0.00819 0.04969
O14 -0.00043 0.00196 0.00036
O15 -0.00169 0.00161 -0.00014
O16 -0.05371 0.00030 -0.01013
O17 0.00180 0.00089 0.00011
O18 0.00184 0.00234 -0.00284
O19 0.00011 0.00127 0.00057
O20 -0.00081 -0.00212 0.00191
O21 0.07106 0.44462 -0.04087
O22 -0.00095 -0.00008 -0.00050
O23 -0.00012 0.00164 0.00141
O24 0.02717 -0.02657 -0.03464
Na1 -0.00136 0.00445 0.00167
Na2 0.00004 0.00100 -0.00064
Na3 -0.00008 -0.00076 -0.00060
P1 -0.00121 -0.00575 0.00053
V1 0.00098 -0.00084 -0.00011
V2 -0.00045 0.00027 0.00138
As1 -0.00056 0.00431 0.00157
Nb1 -0.05599 -0.39276 0.03553
Nb2 -0.00057 0.00168 -0.00390
Cs1 -0.00099 0.00376 -0.00075
Cs2 -0.00034 -0.00035 -0.00072
Cs3 0.00004 -0.00440 -0.00153
Cs4 0.00037 -0.00484 0.00344
Cs5 -0.00001 0.00046 -0.00062
Cs6 0.00035 -0.00474 -0.00327
Cs7 0.00049 0.00064 0.00005
Cs8 -0.00014 0.00062 -0.00130
Cs9 -0.00190 -0.00559 0.00211
Cs10 0.00030 0.00440 0.00202
Cs11 0.00078 0.00321 -0.00007
Cs12 -0.00140 -0.00488 -0.00025
Cs13 0.00074 -0.00185 -0.00081
Cs14 -0.00048 -0.00055 -0.00133
Cs15 0.00087 -0.00117 0.00043

O21 moved by 0.00408 0.00001 0.01443
O1 -0.00070 -0.00077 -0.00311
O2 -0.00160 0.00052 0.00130
O3 0.00009 -0.00183 0.00064
O4 0.00167 0.00175 -0.00549
O5 0.00046 0.00033 0.00116
O6 0.00116 -0.00085 0.00134
O7 -0.00016 -0.00054 0.00097
O8 -0.00033 0.00078 0.00370
O9 0.00200 -0.00078 -0.00360
O10 0.00079 0.00222 0.00627
O11 0.00125 0.00192 0.00364
O12 -0.00052 -0.00068 -0.00302
O13 -0.00763 -0.01847 -0.01313
O14 -0.00130 -0.00286 0.00341
O15 -0.00152 0.00139 0.00157
O16 -0.00367 0.00960 -0.00658
O17 0.00149 -0.00082 0.00129
O18 0.00067 0.00173 -0.00039
O19 0.00016 0.00008 0.00054
O20 -0.00098 -0.00156 0.00315
O21 0.00177 0.01601 -0.04571
O22 0.00010 0.00015 0.00171
O23 -0.00025 0.00080 0.00223
O24 0.00308 0.01004 -0.00992
Na1 0.00020 0.00017 0.00113
Na2 0.00003 0.00072 -0.00156
Na3 -0.00014 -0.00028 -0.00155
P1 -0.00135 -0.00433 -0.00280
V1 0.00059 0.00064 -0.00338
V2 -0.00067 -0.00161 -0.00450
As1 -0.00059 -0.00010 0.00685
Nb1 0.01558 -0.01880 0.06327
Nb2 0.00070 0.00211 -0.00430
Cs1 0.00042 0.00018 0.00023
Cs2 -0.00028 0.00009 -0.00229
Cs3 -0.00370 0.00034 0.00610
Cs4 -0.00194 -0.00086 -0.00167
Cs5 -0.00003 0.00006 -0.00174
Cs6 0.00093 0.00222 0.00208
Cs7 0.00037 -0.00003 -0.00120
Cs8 -0.00035 0.00043 -0.00212
Cs9 -0.00244 0.00140 0.00571
Cs10 -0.00069 0.00018 0.00054
Cs11 -0.00009 -0.00019 0.00137
Cs12 -0.00135 -0.00005 0.00000
Cs13 -0.00125 -0.00026 0.00158
Cs14 -0.00095 0.00108 -0.00083
Cs15 0.00098 -0.00120 -0.00289

O21 moved by -0.00408 -0.00001 -0.01443
O1 -0.00236 -0.00048 0.00255
O2 -0.00180 -0.00032 -0.00158
O3 0.00005 0.00154 -0.00121
O4 -0.00061 0.00019 0.00396
O5 0.00166 0.00223 -0.00299
O6 0.00110 0.00071 -0.00131
O7 0.00032 -0.00249 -0.00103
O8 0.00029 -0.00396 -0.00298
O9 0.00006 -0.00118 0.00103
O10 0.00073 -0.00110 -0.00094
O11 0.00017 -0.00013 -0.00053
O12 0.00018 0.00072 0.00278
O13 0.00533 0.02079 0.00520
O14 -0.00034 0.00123 -0.00144
O15 -0.00124 -0.00091 -0.00075
O16 0.00943 -0.00896 0.00638
O17 0.00099 0.00075 -0.00173
O18 0.00079 -0.00075 -0.00081
O19 -0.00003 0.00146 -0.00077
O20 -0.00020 -0.00026 -0.00096
O21 -0.00259 -0.02133 0.04640
O22 -0.00148 -0.00092 -0.00290
O23 -0.00070 0.00191 -0.00171
O24 -0.00711 -0.00660 0.01490
Na1 0.00017 -0.00017 -0.00033
Na2 0.00003 0.00055 0.00073
Na3 0.00007 -0.00033 0.00145
P1 -0.00084 0.00278 0.00105
V1 0.00161 -0.00087 0.00279
V2 -0.00123 -0.00058 0.00298
As1 0.00182 0.00172 -0.00349
Nb1 -0.01421 0.01833 -0.06362
Nb2 0.00057 -0.00136 0.00238
Cs1 0.00085 0.00010 0.00083
Cs2 -0.00047 -0.00007 0.00161
Cs3 0.00340 0.00051 -0.00590
Cs4 0.00249 0.00079 0.00285
Cs5 0.00003 0.00025 0.00100
Cs6 -0.00041 -0.00203 -0.00281
Cs7 0.00059 0.00062 0.00128
Cs8 -0.00034 -0.00061 0.00021
Cs9 0.00208 -0.00077 -0.00368
Cs10 -0.00033 0.00015 -0.00084
Cs11 -0.00055 -0.00025 0.00087
Cs12 0.00182 -0.00066 0.00110
Cs13 0.00074 -0.00131 -0.00195
Cs14 -0.00131 0.00039 0.00194
Cs15 0.00080 0.00071 0.00000

O22 moved by 0.01500 -0.00002 0.00001
O1 -0.00150 -0.00077 0.00072
O2 0.00211 -0.00008 -0.00027
O3 0.00020 -0.00004 0.00082
O4 0.00055 0.00086 0.00028
O5 0.00625 0.00842 -0.00398
O6 0.00015 -0.00024 -0.00062
O7 0.00080 -0.00306 -0.00118
O8 0.00189 -0.00007 0.00260
O9 0.00076 -0.00064 -0.00003
O10 0.00024 0.00059 -0.00102
O11 0.00891 -0.00067 0.01064
O12 0.00006 -0.00019 0.00126
O13 -0.00028 0.00059 -0.00441
O14 -0.02465 -0.01863 0.01674
O15 0.00231 0.00047 0.00148
O16 0.00212 0.00031 0.00066
O17 0.02958 0.00446 0.01495
O18 0.00072 0.00019 0.00274
O19 -0.01316 0.02625 -0.00547
O20 -0.00191 -0.00157 0.00018
O21 -0.00030 -0.00122 0.00096
O22 -0.15486 -0.07753 -0.15605
O23 -0.00303 0.00363 0.00175
O24 -0.00215 0.00197 0.00349
Na1 0.00025 0.00021 -0.00040
Na2 0.00457 0.00584 0.00072
Na3 0.00873 0.00269 0.00498
P1 -0.00604 -0.00360 -0.00953
V1 0.14705 0.05709 0.11455
V2 -0.00540 -0.00352 0.00449
As1 0.00063 0.00080 -0.00031
Nb1 0.00116 -0.00201 -0.00101
Nb2 0.00221 -0.00103 -0.00140
Cs1 -0.00173 -0.00121 -0.00055
Cs2 -0.00400 0.00285 0.00363
Cs3 -0.00013 0.00019 -0.00106
Cs4 -0.00152 0.00125 -0.00045
Cs5 -0.00287 -0.00130 0.00186
Cs6 0.00026 0.00021 -0.00098
Cs7 0.00326 -0.00281 0.00194
Cs8 -0.00102 0.00000 -0.00141
Cs9 0.00097 0.00096 0.00102
Cs10 -0.00057 0.00040 -0.00097
Cs11 0.00137 -0.00084 0.00077
Cs12 0.00016 -0.00054 -0.00023
Cs13 -0.00050 -0.00091 -0.00159
Cs14 -0.00492 0.00202 0.00277
Cs15 0.00331 0.00023 -0.00308

O22 moved by -0.01500 0.00002 -0.00001
O1 -0.00157 -0.00050 -0.00130
O2 -0.00546 0.00026 0.00000
O3 -0.00008 -0.00028 -0.00142
O4 0.00050 0.00108 -0.00182
O5 -0.00410 -0.00579 0.00215
O6 0.00213 0.00008 0.00065
O7 -0.00064 -0.00001 0.00112
O8 -0.00191 -0.00307 -0.00184
O9 0.00131 -0.00136 -0.00254
O10 0.00129 0.00053 0.00633
O11 -0.00743 0.00244 -0.00743
O12 -0.00039 0.00020 -0.00151
O13 -0.00187 0.00199 -0.00325
O14 0.02320 0.01728 -0.01468
O15 -0.00502 0.00003 -0.00065
O16 0.00319 0.00034 -0.00103
O17 -0.02730 -0.00477 -0.01596
O18 0.00076 0.00080 -0.00394
O19 0.01342 -0.02466 0.00548
O20 0.00073 -0.00023 0.00199
O21 -0.00004 -0.00176 -0.00076
O22 0.15411 0.07912 0.15999
O23 0.00207 -0.00097 -0.00126
O24 -0.00173 0.00143 0.00107
Na1 0.00012 -0.00018 0.00122
Na2 -0.00435 -0.00475 -0.00149
Na3 -0.00832 -0.00286 -0.00449
P1 0.00380 0.00198 0.00774
V1 -0.14649 -0.06001 -0.12062
V2 0.00346 0.00133 -0.00597
As1 0.00061 0.00085 0.00368
Nb1 -0.00006 -0.00110 0.00135
Nb2 -0.00095 0.00181 -0.00051
Cs1 0.00298 0.00152 0.00159
Cs2 0.00315 -0.00282 -0.00432
Cs3 -0.00037 0.00062 0.00139
Cs4 0.00197 -0.00135 0.00151
Cs5 0.00284 0.00161 -0.00260
Cs6 0.00029 0.00016 0.00029
Cs7 -0.00228 0.00342 -0.00186
Cs8 0.00034 -0.00017 -0.00051
Cs9 -0.00122 -0.00037 0.00096
Cs10 -0.00044 -0.00004 0.00071
Cs11 -0.00198 0.00041 0.00144
Cs12 0.00041 -0.00021 0.00144
Cs13 -0.00001 -0.00068 0.00121
Cs14 0.00287 -0.00057 -0.00177
Cs15 -0.00151 -0.00075 0.00024

O22 moved by 0.00023 0.01500 -0.00002
O1 -0.00141 -0.00065 0.00052
O2 -0.00204 0.00112 -0.00102
O3 0.00050 0.00050 0.00165
O4 0.00061 0.00094 -0.00002
O5 0.00706 0.00655 -0.00446
O6 -0.00021 0.00057 0.00021
O7 -0.00104 0.00234 0.00036
O8 0.00053 -0.00304 0.00161
O9 0.00085 -0.00055 -0.00050
O10 0.00078 0.00025 -0.00047
O11 -0.00003 -0.00103 0.00026
O12 0.00006 -0.00005 0.00087
O13 -0.00075 0.00080 -0.00284
O14 -0.01773 -0.01953 0.01081
O15 -0.00137 -0.00071 0.00031
O16 0.00253 0.00029 0.00047
O17 0.01984 -0.01296 -0.00865
O18 0.00059 0.00001 -0.00019
O19 0.01244 0.02518 0.02246
O20 0.00050 0.00321 -0.00096
O21 -0.00035 -0.00178 0.00072
O22 -0.08056 -0.12583 -0.12598
O23 -0.00245 0.00772 0.00728
O24 -0.00215 0.00201 0.00311
Na1 0.00006 -0.00016 -0.00008
Na2 0.00250 0.00335 0.00220
Na3 0.00374 0.00692 0.00390
P1 -0.00137 0.00185 -0.00063
V1 0.05898 0.11872 0.09022
V2 -0.00294 -0.00623 0.00399
As1 0.00046 0.00073 0.00035
Nb1 0.00075 -0.00134 -0.00134
Nb2 0.00187 -0.00619 -0.00252
Cs1 -0.00058 -0.00140 -0.00019
Cs2 0.00254 0.00103 -0.00103
Cs3 -0.00035 0.00054 -0.00092
Cs4 -0.00006 0.00103 0.00063
Cs5 -0.00175 -0.00133 0.00122
Cs6 0.00029 0.00012 -0.00092
Cs7 0.00181 -0.00554 0.00100
Cs8 -0.00062 -0.00098 -0.00132
Cs9 0.00021 0.00102 0.00138
Cs10 -0.00042 0.00005 -0.00073
Cs11 0.00085 -0.00163 0.00007
Cs12 0.00030 -0.00030 -0.00024
Cs13 -0.00040 -0.00082 -0.00112
Cs14 -0.00312 0.00333 0.00246
Cs15 0.00104 0.00192 -0.00197

O22 moved by -0.00023 -0.01500 0.00002
O1 -0.00166 -0.00063 -0.00110
O2 -0.00137 -0.00093 0.00073
O3 -0.00037 -0.00081 -0.00221
O4 0.00044 0.00098 -0.00151
O5 -0.00486 -0.00397 0.00261
O6 0.00245 -0.00073 -0.00018
O7 0.00121 -0.00534 -0.00042
O8 -0.00056 -0.00013 -0.00086
O9 0.00121 -0.00144 -0.00207
O10 0.00076 0.00085 0.00576
O11 0.00144 0.00284 0.00283
O12 -0.00039 0.00006 -0.00111
O13 -0.00141 0.00179 -0.00475
O14 0.01619 0.01790 -0.00866
O15 -0.00138 0.00120 0.00051
O16 0.00278 0.00037 -0.00084
O17 -0.01720 0.01287 0.00832
O18 0.00088 0.00098 -0.00103
O19 -0.01268 -0.02384 -0.02334
O20 -0.00168 -0.00501 0.00317
O21 0.00001 -0.00121 -0.00051
O22 0.08026 0.12507 0.12718
O23 0.00148 -0.00501 -0.00668
O24 -0.00173 0.00140 0.00148
Na1 0.00029 0.00018 0.00089
Na2 -0.00214 -0.00275 -0.00289
Na3 -0.00351 -0.00741 -0.00370
P1 -0.00083 -0.00342 -0.00109
V1 -0.05841 -0.11837 -0.09333
V2 0.00101 0.00402 -0.00545
As1 0.00078 0.00094 0.00301
Nb1 0.00034 -0.00176 0.00163
Nb2 -0.00058 0.00693 0.00054
Cs1 0.00184 0.00167 0.00123
Cs2 -0.00331 -0.00096 0.00036
Cs3 -0.00015 0.00028 0.00124
Cs4 0.00052 -0.00109 0.00042
Cs5 0.00176 0.00162 -0.00195
Cs6 0.00025 0.00025 0.00021
Cs7 -0.00086 0.00630 -0.00097
Cs8 -0.00007 0.00081 -0.00061
Cs9 -0.00048 -0.00041 0.00060
Cs10 -0.00059 0.00030 0.00046
Cs11 -0.00148 0.00117 0.00215
Cs12 0.00027 -0.00044 0.00144
Cs13 -0.00011 -0.00077 0.00073
Cs14 0.00086 -0.00186 -0.00135
Cs15 0.00075 -0.00244 -0.00089

O22 moved by 0.00408 0.00001 0.01443
O1 -0.00138 -0.00099 0.00290
O2 0.00049 0.00034 -0.00269
O3 0.00108 0.00014 0.00444
O4 0.00081 0.00062 0.00248
O5 0.00559 0.00746 -0.00786
O6 -0.00257 0.00011 -0.00049
O7 -0.00021 -0.00145 -0.00309
O8 0.00195 0.00007 0.00350
O9 0.00043 -0.00002 0.00216
O10 -0.00017 -0.00034 -0.00275
O11 0.01137 -0.00133 0.00883
O12 0.00052 -0.00053 0.00378
O13 0.00019 0.00009 0.00048
O14 -0.01259 -0.01061 0.04080
O15 0.00092 -0.00003 0.00207
O16 0.00188 0.00048 0.00252
O17 0.04731 -0.01131 -0.01107
O18 0.00124 -0.00026 0.00399
O19 -0.01098 0.04670 -0.01249
O20 -0.00113 -0.00363 -0.00263
O21 -0.00066 -0.00149 0.00276
O22 -0.18877 -0.13670 -0.32208
O23 -0.00371 0.01273 0.00744
O24 -0.00310 0.00309 0.00835
Na1 -0.00054 0.00068 -0.00218
Na2 0.00090 0.00785 0.00875
Na3 0.00554 0.00242 0.01012
P1 -0.00521 -0.00314 -0.01028
V1 0.14822 0.10188 0.27590
V2 -0.00397 -0.00381 0.00707
As1 0.00045 0.00086 -0.00406
Nb1 0.00209 -0.00247 -0.00698
Nb2 0.00439 -0.00580 -0.00356
Cs1 -0.00271 -0.00286 -0.00150
Cs2 0.00178 -0.00024 0.00516
Cs3 -0.00056 -0.00013 -0.00341
Cs4 -0.00213 0.00271 -0.00194
Cs5 -0.00016 0.00068 0.00546
Cs6 0.00031 0.00028 -0.00260
Cs7 0.00241 -0.00463 0.00570
Cs8 -0.00122 -0.00009 -0.00094
Cs9 0.00191 0.00266 -0.00165
Cs10 -0.00005 0.00071 -0.00292
Cs11 0.00251 -0.00276 -0.00155
Cs12 0.00039 -0.00078 -0.00227
Cs13 -0.00077 -0.00102 -0.00356
Cs14 -0.00495 0.00180 0.00731
Cs15 0.00289 0.00211 -0.00741

O22 moved by -0.00408 -0.00001 -0.01443
O1 -0.00169 -0.00028 -0.00349
O2 -0.00390 -0.00017 0.00243
O3 -0.00096 -0.00048 -0.00504
O4 0.00024 0.00131 -0.00403
O5 -0.00355 -0.00500 0.00605
O6 0.00483 -0.00027 0.00051
O7 0.00037 -0.00158 0.00305
O8 -0.00197 -0.00322 -0.00277
O9 0.00164 -0.00198 -0.00473
O10 0.00172 0.00145 0.00815
O11 -0.00992 0.00310 -0.00577
O12 -0.00086 0.00055 -0.00404
O13 -0.00236 0.00251 -0.00806
O14 0.01122 0.00924 -0.03972
O15 -0.00367 0.00054 -0.00127
O16 0.00345 0.00018 -0.00290
O17 -0.04577 0.01167 0.01110
O18 0.00025 0.00126 -0.00525
O19 0.01164 -0.04602 0.01293
O20 -0.00003 0.00180 0.00478
O21 0.00032 -0.00149 -0.00257
O22 0.19956 0.14642 0.33874
O23 0.00276 -0.01002 -0.00694
O24 -0.00078 0.00032 -0.00377
Na1 0.00089 -0.00064 0.00301
Na2 -0.00072 -0.00685 -0.00950
Na3 -0.00459 -0.00222 -0.00932
P1 0.00302 0.00155 0.00860
V1 -0.15930 -0.11304 -0.29570
V2 0.00211 0.00168 -0.00866
As1 0.00079 0.00079 0.00744
Nb1 -0.00100 -0.00064 0.00728
Nb2 -0.00313 0.00660 0.00168
Cs1 0.00403 0.00321 0.00255
Cs2 -0.00261 0.00028 -0.00580
Cs3 0.00005 0.00094 0.00375
Cs4 0.00262 -0.00283 0.00299
Cs5 0.00015 -0.00039 -0.00620
Cs6 0.00023 0.00010 0.00191
Cs7 -0.00148 0.00541 -0.00563
Cs8 0.00054 -0.00008 -0.00096
Cs9 -0.00221 -0.00210 0.00362
Cs10 -0.00095 -0.00035 0.00267
Cs11 -0.00318 0.00235 0.00376
Cs12 0.00019 0.00003 0.00349
Cs13 0.00027 -0.00056 0.00321
Cs14 0.00285 -0.00038 -0.00626
Cs15 -0.00110 -0.00265 0.00467

O23 moved by 0.01500 -0.00002 0.00001
O1 -0.00089 -0.00040 -0.00067
O2 0.00043 -0.00048 0.00099
O3 -0.01378 0.00272 -0.01881
O4 0.00183 0.00173 0.00007
O5 0.00497 0.00299 -0.00494
O6 0.01311 -0.01721 -0.00206
O7 -0.00005 -0.00082 0.00000
O8 0.00867 -0.00763 0.00171
O9 0.00095 -0.00084 -0.00115
O10 0.00074 0.00053 0.00202
O11 0.00194 -0.00128 0.00090
O12 0.00007 0.00074 0.00022
O13 -0.00110 0.00120 -0.00388
O14 -0.00084 -0.00081 0.00098
O15 0.00284 -0.00135 0.00001
O16 0.00233 0.00016 -0.00070
O17 -0.00020 0.00063 0.00086
O18 0.00109 -0.00146 0.00020
O19 0.00009 -0.00003 0.00042
O20 -0.01636 -0.00448 0.01887
O21 -0.00127 -0.00183 0.00065
O22 -0.00324 -0.00231 -0.00322
O23 -0.09760 0.12238 0.03292
O24 -0.00239 0.00069 0.00210
Na1 0.00151 0.00075 0.00045
Na2 0.00111 0.00142 -0.00064
Na3 0.01209 -0.00432 -0.00521
P1 -0.00586 0.00756 -0.00104
V1 0.00304 0.00071 0.00063
V2 -0.00343 -0.00295 0.00089
As1 -0.00030 -0.00014 0.00158
Nb1 0.00122 -0.00076 0.00028
Nb2 0.09335 -0.09464 -0.02312
Cs1 0.00062 0.00013 0.00046
Cs2 -0.00028 -0.00113 -0.00194
Cs3 0.00187 -0.00046 -0.00232
Cs4 0.00025 -0.00004 0.00033
Cs5 -0.00120 0.00083 -0.00116
Cs6 0.00047 -0.00016 0.00046
Cs7 0.00245 -0.00086 0.00051
Cs8 -0.00528 -0.00303 -0.00149
Cs9 -0.00018 0.00028 0.00111
Cs10 -0.00160 0.00107 0.00053
Cs11 -0.00033 -0.00022 0.00119
Cs12 -0.00179 -0.00124 0.00246
Cs13 -0.00049 -0.00048 -0.00039
Cs14 -0.00175 0.00090 0.00079
Cs15 0.00320 0.00401 -0.00187

O23 moved by -0.01500 0.00002 -0.00001
O1 -0.00218 -0.00087 0.00008
O2 -0.00381 0.00068 -0.00127
O3 0.01381 -0.00314 0.01809
O4 -0.00078 0.00020 -0.00161
O5 -0.00283 -0.00040 0.00306
O6 -0.01064 0.01753 0.00219
O7 0.00020 -0.00220 -0.00006
O8 -0.00859 0.00437 -0.00093
O9 0.00111 -0.00115 -0.00141
O10 0.00079 0.00058 0.00328
O11 -0.00053 0.00306 0.00220
O12 -0.00041 -0.00072 -0.00047
O13 -0.00106 0.00139 -0.00375
O14 -0.00082 -0.00080 0.00101
O15 -0.00555 0.00182 0.00082
O16 0.00300 0.00049 0.00033
O17 0.00268 -0.00069 -0.00131
O18 0.00038 0.00243 -0.00141
O19 0.00004 0.00156 -0.00063
O20 0.01510 0.00249 -0.01663
O21 0.00093 -0.00117 -0.00045
O22 0.00186 0.00155 0.00207
O23 0.09487 -0.12029 -0.03190
O24 -0.00149 0.00271 0.00247
Na1 -0.00113 -0.00071 0.00038
Na2 -0.00103 -0.00014 -0.00020
Na3 -0.01134 0.00315 0.00440
P1 0.00365 -0.00905 -0.00071
V1 -0.00086 -0.00094 -0.00123
V2 0.00151 0.00074 -0.00236
As1 0.00154 0.00179 0.00179
Nb1 -0.00013 -0.00234 0.00004
Nb2 -0.09112 0.09644 0.02144
Cs1 0.00065 0.00018 0.00058
Cs2 -0.00070 0.00111 0.00116
Cs3 -0.00231 0.00124 0.00269
Cs4 0.00022 -0.00005 0.00073
Cs5 0.00118 -0.00051 0.00042
Cs6 0.00007 0.00052 -0.00114
Cs7 -0.00148 0.00145 -0.00046
Cs8 0.00460 0.00284 -0.00043
Cs9 -0.00010 0.00032 0.00087
Cs10 0.00058 -0.00071 -0.00078
Cs11 -0.00031 -0.00021 0.00103
Cs12 0.00235 0.00049 -0.00127
Cs13 -0.00001 -0.00110 0.00001
Cs14 -0.00052 0.00056 0.00031
Cs15 -0.00137 -0.00447 -0.00102

O23 moved by 0.00023 0.01500 -0.00002
O1 -0.00198 -0.00147 0.00069
O2 -0.00205 -0.00105 -0.00045
O3 0.01760 0.00790 0.04679
O4 -0.00053 -0.00089 -0.00173
O5 0.00011 -0.00229 0.00090
O6 -0.05113 -0.01250 -0.00402
O7 0.00066 -0.00263 -0.00142
O8 -0.00552 0.00003 -0.00134
O9 0.00116 -0.00118 -0.00043
O10 0.00079 0.00038 0.00313
O11 -0.00063 0.00461 0.00217
O12 0.00083 -0.00150 0.00195
O13 -0.00098 0.00154 -0.00331
O14 -0.00147 -0.00143 0.00305
O15 -0.00078 0.00357 -0.00009
O16 0.00325 0.00115 0.00046
O17 0.00337 0.00050 -0.00022
O18 -0.00012 0.00358 -0.00254
O19 -0.00034 0.00522 -0.00148
O20 0.01521 0.03555 -0.02931
O21 0.00042 -0.00181 -0.00064
O22 0.00158 0.00596 0.01051
O23 0.12365 -0.38581 -0.08092
O24 -0.00172 0.00426 0.00105
Na1 -0.00175 -0.00436 -0.00008
Na2 -0.00149 -0.00346 0.00127
Na3 -0.00087 0.00452 0.00039
P1 0.00033 -0.00682 0.00044
V1 -0.00266 -0.00493 -0.00602
V2 -0.00047 0.00145 -0.00116
As1 0.00093 0.00369 -0.00035
Nb1 -0.00032 -0.00251 0.00052
Nb2 -0.09668 0.34085 0.06169
Cs1 0.00046 -0.00021 0.00029
Cs2 -0.00253 0.00476 -0.00005
Cs3 -0.00058 0.00590 0.00306
Cs4 0.00010 0.00034 0.00013
Cs5 0.00169 -0.00345 0.00174
Cs6 0.00031 0.00088 -0.00313
Cs7 0.00051 0.00443 0.00194
Cs8 0.00017 0.00238 -0.00047
Cs9 0.00003 0.00068 0.00060
Cs10 0.00110 -0.00330 -0.00178
Cs11 -0.00012 -0.00057 0.00065
Cs12 -0.00037 0.00236 0.00147
Cs13 -0.00007 -0.00139 -0.00024
Cs14 -0.00082 0.00017 -0.00024
Cs15 0.00175 -0.00307 -0.00347

O23 moved by -0.00023 -0.01500 0.00002
O1 -0.00110 0.00019 -0.00125
O2 -0.00134 0.00122 0.00017
O3 -0.01705 -0.00832 -0.04649
O4 0.00156 0.00279 0.00018
O5 0.00194 0.00480 -0.00265
O6 0.05230 0.01178 0.00388
O7 -0.00050 -0.00046 0.00134
O8 0.00545 -0.00307 0.00206
O9 0.00090 -0.00081 -0.00212
O10 0.00075 0.00074 0.00223
O11 0.00206 -0.00277 0.00092
O12 -0.00116 0.00149 -0.00218
O13 -0.00117 0.00105 -0.00428
O14 -0.00018 -0.00018 -0.00107
O15 -0.00203 -0.00301 0.00089
O16 0.00207 -0.00049 -0.00082
O17 -0.00091 -0.00053 -0.00022
O18 0.00163 -0.00254 0.00130
O19 0.00047 -0.00368 0.00124
O20 -0.01607 -0.03692 0.03088
O21 -0.00074 -0.00117 0.00083
O22 -0.00294 -0.00666 -0.01172
O23 -0.11543 0.36635 0.07554
O24 -0.00217 -0.00081 0.00360
Na1 0.00205 0.00438 0.00087
Na2 0.00152 0.00473 -0.00206
Na3 0.00120 -0.00535 -0.00078
P1 -0.00252 0.00509 -0.00216
V1 0.00487 0.00467 0.00541
V2 -0.00141 -0.00356 -0.00039
As1 0.00032 -0.00199 0.00370
Nb1 0.00142 -0.00064 -0.00025
Nb2 0.08883 -0.31693 -0.05768
Cs1 0.00081 0.00052 0.00075
Cs2 0.00169 -0.00478 -0.00067
Cs3 0.00011 -0.00510 -0.00262
Cs4 0.00036 -0.00044 0.00092
Cs5 -0.00165 0.00376 -0.00243
Cs6 0.00023 -0.00050 0.00240
Cs7 0.00043 -0.00376 -0.00195
Cs8 -0.00074 -0.00246 -0.00142
Cs9 -0.00030 -0.00009 0.00137
Cs10 -0.00206 0.00364 0.00148
Cs11 -0.00052 0.00014 0.00155
Cs12 0.00092 -0.00311 -0.00024
Cs13 -0.00043 -0.00021 -0.00015
Cs14 -0.00145 0.00127 0.00133
Cs15 -0.00005 0.00178 0.00073

O23 moved by 0.00408 0.00001 0.01443
O1 -0.00099 -0.00023 0.00095
O2 -0.00041 -0.00093 0.00069
O3 -0.00854 0.01504 -0.00601
O4 0.00212 0.00228 0.00243
O5 -0.00091 -0.00072 0.00054
O6 -0.00715 -0.00629 -0.00536
O7 0.00006 -0.00290 -0.00060
O8 0.00311 -0.00351 -0.00320
O9 0.00063 -0.00024 0.00086
O10 0.00093 0.00098 0.00511
O11 0.00026 0.00096 -0.00147
O12 0.00060 0.00099 0.00135
O13 -0.00059 0.00065 -0.00076
O14 -0.00183 -0.00153 0.00421
O15 -0.00031 0.00024 -0.00184
O16 0.00231 0.00014 0.00066
O17 0.00273 0.00059 0.00065
O18 0.00189 0.00005 -0.00261
O19 0.00016 0.00161 0.00018
O20 0.00798 -0.00563 -0.01473
O21 -0.00146 -0.00267 0.00251
O22 0.00007 0.00576 0.00545
O23 0.00421 -0.04077 -0.05463
O24 -0.00272 0.00160 0.00376
Na1 -0.00016 -0.00030 0.00025
Na2 0.00031 0.00023 0.00089
Na3 -0.00202 0.00125 0.00773
P1 -0.00256 0.00141 0.00375
V1 -0.00108 -0.00211 -0.00530
V2 -0.00096 0.00108 -0.00304
As1 -0.00008 -0.00123 -0.00114
Nb1 0.00150 -0.00021 -0.00350
Nb2 0.00405 0.03328 0.06505
Cs1 0.00036 0.00026 -0.00087
Cs2 -0.00161 0.00010 0.00232
Cs3 -0.00031 0.00102 0.00131
Cs4 0.00010 -0.00001 -0.00133
Cs5 -0.00029 0.00010 0.00097
Cs6 0.00050 -0.00026 -0.00183
Cs7 0.00057 0.00302 -0.00417
Cs8 -0.00079 -0.00011 0.00166
Cs9 -0.00014 0.00042 -0.00080
Cs10 -0.00023 -0.00021 -0.00021
Cs11 -0.00007 -0.00019 -0.00045
Cs12 0.00117 0.00000 0.00011
Cs13 -0.00056 -0.00033 -0.00135
Cs14 -0.00094 0.00013 -0.00032
Cs15 0.00113 -0.00277 0.00215

O23 moved by -0.00408 -0.00001 -0.01443
O1 -0.00207 -0.00104 -0.00154
O2 -0.00300 0.00113 -0.00096
O3 0.00847 -0.01511 0.00514
O4 -0.00104 -0.00033 -0.00395
O5 0.00304 0.00329 -0.00236
O6 0.00982 0.00617 0.00549
O7 0.00010 -0.00012 0.00057
O8 -0.00313 0.00035 0.00394
O9 0.00143 -0.00175 -0.00343
O10 0.00061 0.00014 0.00022
O11 0.00115 0.00083 0.00459
O12 -0.00093 -0.00096 -0.00162
O13 -0.00157 0.00194 -0.00687
O14 0.00018 -0.00009 -0.00224
O15 -0.00243 0.00024 0.00266
O16 0.00300 0.00051 -0.00105
O17 -0.00028 -0.00065 -0.00108
O18 -0.00041 0.00092 0.00137
O19 -0.00004 -0.00008 -0.00039
O20 -0.00924 0.00367 0.01724
O21 0.00110 -0.00033 -0.00229
O22 -0.00144 -0.00662 -0.00668
O23 -0.00592 0.04548 0.05577
O24 -0.00116 0.00178 0.00081
Na1 0.00053 0.00035 0.00059
Na2 -0.00024 0.00106 -0.00176
Na3 0.00206 -0.00192 -0.00785
P1 0.00036 -0.00298 -0.00549
V1 0.00331 0.00190 0.00472
V2 -0.00095 -0.00328 0.00153
As1 0.00131 0.00285 0.00454
Nb1 -0.00040 -0.00287 0.00382
Nb2 -0.00233 -0.03451 -0.06795
Cs1 0.00091 0.00004 0.00191
Cs2 0.00075 -0.00013 -0.00311
Cs3 -0.00003 -0.00027 -0.00063
Cs4 0.00037 -0.00009 0.00239
Cs5 0.00029 0.00023 -0.00175
Cs6 0.00005 0.00062 0.00115
Cs7 0.00038 -0.00245 0.00423
Cs8 0.00011 -0.00007 -0.00358
Cs9 -0.00014 0.00017 0.00278
Cs10 -0.00079 0.00058 -0.00001
Cs11 -0.00057 -0.00024 0.00268
Cs12 -0.00061 -0.00076 0.00112
Cs13 0.00005 -0.00125 0.00098
Cs14 -0.00133 0.00133 0.00142
Cs15 0.00067 0.00232 -0.00506

O24 moved by 0.01500 -0.00002 0.00001
O1 0.00148 -0.00049 0.00054
O2 -0.00183 0.00022 -0.00083
O3 -0.00311 -0.00135 -0.00146
O4 0.00195 0.00158 0.00084
O5 0.00138 0.00157 -0.00208
O6 -0.00005 0.00010 0.00051
O7 0.00016 -0.00166 -0.00077
O8 0.00115 0.00006 -0.00082
O9 0.00149 -0.00265 0.00110
O10 0.00037 0.00012 0.00117
O11 0.00091 0.00114 -0.00151
O12 0.00378 -0.00311 0.00163
O13 -0.01875 0.01707 -0.02793
O14 0.00000 -0.00024 0.00158
O15 0.00187 0.00036 -0.00020
O16 0.03381 -0.00303 -0.00823
O17 0.00055 0.00005 -0.00092
O18 0.00725 0.00271 -0.00827
O19 0.00009 0.00043 -0.00071
O20 -0.00062 -0.00086 0.00015
O21 -0.01435 -0.03001 0.00934
O22 -0.00090 -0.00060 -0.00172
O23 -0.00093 0.00157 -0.00042
O24 -0.16472 0.11364 0.15366
Na1 0.01435 -0.01072 -0.00962
Na2 0.00004 0.00064 0.00040
Na3 0.00001 -0.00045 0.00083
P1 -0.00566 -0.00426 0.00572
V1 0.00181 0.00032 0.00034
V2 -0.00102 -0.00114 0.00098
As1 -0.00391 0.00277 -0.00208
Nb1 0.14586 -0.08200 -0.11276
Nb2 0.00252 0.00039 0.00053
Cs1 0.00183 -0.00042 0.00021
Cs2 -0.00040 -0.00012 0.00036
Cs3 0.00173 -0.00289 -0.00035
Cs4 0.00168 0.00020 0.00053
Cs5 0.00000 0.00029 0.00039
Cs6 0.00318 0.00348 -0.00219
Cs7 0.00047 0.00034 0.00060
Cs8 -0.00094 0.00027 -0.00011
Cs9 -0.00258 0.00162 0.00216
Cs10 -0.00470 -0.00282 -0.00374
Cs11 -0.00199 -0.00090 0.00172
Cs12 -0.00183 0.00081 -0.00140
Cs13 -0.00339 -0.00238 0.00032
Cs14 -0.00148 0.00101 0.00214
Cs15 0.00344 -0.00064 0.00037

O24 moved by -0.01500 0.00002 -0.00001
O1 -0.00452 -0.00078 -0.00113
O2 -0.00156 -0.00003 0.00055
O3 0.00323 0.00107 0.00092
O4 -0.00089 0.00038 -0.00238
O5 0.00074 0.00099 0.00026
O6 0.00232 -0.00026 -0.00047
O7 0.00001 -0.00138 0.00072
O8 -0.00118 -0.00321 0.00156
O9 0.00057 0.00064 -0.00366
O10 0.00117 0.00100 0.00415
O11 0.00050 0.00067 0.00460
O12 -0.00411 0.00309 -0.00189
O13 0.01674 -0.01470 0.02038
O14 -0.00165 -0.00137 0.00044
O15 -0.00459 0.00014 0.00101
O16 -0.02857 0.00394 0.00822
O17 0.00191 -0.00010 0.00048
O18 -0.00573 -0.00171 0.00696
O19 0.00004 0.00111 0.00049
O20 -0.00057 -0.00097 0.00205
O21 0.01413 0.02711 -0.00931
O22 -0.00048 -0.00017 0.00056
O23 -0.00003 0.00112 0.00095
O24 0.16190 -0.11341 -0.15408
Na1 -0.01351 0.00998 0.00977
Na2 0.00001 0.00063 -0.00124
Na3 -0.00007 -0.00017 -0.00094
P1 0.00343 0.00264 -0.00742
V1 0.00040 -0.00055 -0.00096
V2 -0.00088 -0.00104 -0.00249
As1 0.00512 -0.00110 0.00546
Nb1 -0.14682 0.08267 0.11841
Nb2 -0.00125 0.00037 -0.00249
Cs1 -0.00055 0.00072 0.00083
Cs2 -0.00036 0.00013 -0.00105
Cs3 -0.00217 0.00373 0.00066
Cs4 -0.00120 -0.00030 0.00052
Cs5 0.00000 0.00002 -0.00114
Cs6 -0.00262 -0.00315 0.00149
Cs7 0.00049 0.00026 -0.00053
Cs8 0.00025 -0.00044 -0.00180
Cs9 0.00228 -0.00105 -0.00018
Cs10 0.00363 0.00319 0.00350
Cs11 0.00133 0.00048 0.00049
Cs12 0.00238 -0.00156 0.00261
Cs13 0.00316 0.00082 -0.00054
Cs14 -0.00079 0.00044 -0.00104
Cs15 -0.00164 0.00013 -0.00330

O24 moved by 0.00023 0.01500 -0.00002
O1 -0.00090 0.00067 -0.00176
O2 -0.00177 0.00006 0.00054
O3 0.00196 0.00863 0.00849
O4 0.00084 0.00397 -0.00137
O5 0.00084 0.00127 -0.00009
O6 0.00336 0.00045 0.00020
O7 0.00007 -0.00161 0.00057
O8 0.00020 -0.00287 -0.00009
O9 -0.00048 -0.00037 -0.00350
O10 0.00117 0.00115 0.00302
O11 0.00062 0.00053 0.00252
O12 -0.00296 0.00437 -0.00163
O13 0.01351 -0.01607 0.01731
O14 -0.00143 -0.00131 0.00217
O15 -0.00146 -0.00057 0.00101
O16 -0.02269 -0.01273 -0.01090
O17 0.00152 -0.00009 0.00051
O18 -0.00044 -0.00225 0.00080
O19 0.00012 0.00046 0.00044
O20 -0.00134 -0.00220 0.00321
O21 -0.00564 0.02629 0.01053
O22 -0.00043 -0.00008 0.00075
O23 -0.00149 0.00389 0.00043
O24 0.11001 -0.14626 -0.14078
Na1 -0.00995 0.01466 0.01018
Na2 0.00018 0.00087 -0.00116
Na3 0.00019 -0.00038 -0.00057
P1 -0.00076 0.00114 -0.00266
V1 0.00085 0.00013 -0.00196
V2 -0.00074 -0.00097 -0.00170
As1 0.00252 -0.00364 0.00519
Nb1 -0.08063 0.12931 0.10623
Nb2 -0.00120 -0.00266 -0.00739
Cs1 0.00021 0.00122 0.00104
Cs2 -0.00055 -0.00014 -0.00097
Cs3 -0.00325 -0.00237 0.00377
Cs4 -0.00050 -0.00145 -0.00013
Cs5 -0.00017 0.00030 -0.00124
Cs6 -0.00149 -0.00404 -0.00006
Cs7 0.00048 0.00014 -0.00064
Cs8 -0.00010 -0.00076 -0.00162
Cs9 0.00097 -0.00172 0.00010
Cs10 -0.00357 0.00159 -0.00020
Cs11 -0.00007 0.00098 0.00124
Cs12 0.00140 -0.00206 0.00241
Cs13 0.00316 0.00181 0.00131
Cs14 -0.00088 0.00047 -0.00079
Cs15 0.00067 0.00225 -0.00281

O24 moved by -0.00023 -0.01500 0.00002
O1 -0.00220 -0.00195 0.00118
O2 -0.00161 0.00013 -0.00082
O3 -0.00185 -0.00902 -0.00919
O4 0.00021 -0.00208 -0.00016
O5 0.00128 0.00127 -0.00174
O6 -0.00112 -0.00061 -0.00017
O7 0.00009 -0.00143 -0.00063
O8 -0.00023 -0.00029 0.00084
O9 0.00256 -0.00161 0.00096
O10 0.00037 -0.00003 0.00232
O11 0.00080 0.00128 0.00059
O12 0.00265 -0.00437 0.00137
O13 -0.01551 0.01858 -0.02493
O14 -0.00022 -0.00030 -0.00020
O15 -0.00129 0.00107 -0.00018
O16 0.02801 0.01332 0.01039
O17 0.00094 0.00004 -0.00095
O18 0.00190 0.00324 -0.00201
O19 0.00000 0.00109 -0.00066
O20 0.00018 0.00039 -0.00104
O21 0.00500 -0.02926 -0.00994
O22 -0.00095 -0.00069 -0.00192
O23 0.00054 -0.00123 0.00008
O24 -0.11143 0.14966 0.14184
Na1 0.01109 -0.01517 -0.01006
Na2 -0.00012 0.00039 0.00032
Na3 -0.00026 -0.00023 0.00046
P1 -0.00144 -0.00272 0.00091
V1 0.00135 -0.00037 0.00137
V2 -0.00117 -0.00121 0.00018
As1 -0.00130 0.00533 -0.00183
Nb1 0.07864 -0.13153 -0.10196
Nb2 0.00249 0.00345 0.00551
Cs1 0.00105 -0.00093 0.00000
Cs2 -0.00020 0.00016 0.00029
Cs3 0.00275 0.00332 -0.00345
Cs4 0.00096 0.00137 0.00118
Cs5 0.00017 0.00000 0.00050
Cs6 0.00201 0.00417 -0.00052
Cs7 0.00048 0.00046 0.00071
Cs8 -0.00059 0.00059 -0.00029
Cs9 -0.00125 0.00234 0.00188
Cs10 0.00255 -0.00130 -0.00008
Cs11 -0.00056 -0.00143 0.00097
Cs12 -0.00083 0.00133 -0.00121
Cs13 -0.00364 -0.00342 -0.00169
Cs14 -0.00139 0.00099 0.00189
Cs15 0.00112 -0.00277 -0.00012

O24 moved by 0.00408 0.00001 0.01443
O1 -0.00224 -0.00010 -0.00312
O2 -0.00129 -0.00013 0.00168
O3 0.00122 0.00703 0.00219
O4 0.00028 0.00261 -0.00368
O5 0.00033 0.00046 0.00154
O6 0.00373 0.00043 0.00029
O7 -0.00005 -0.00115 0.00169
O8 -0.00045 -0.00348 0.00084
O9 0.00186 -0.00237 -0.00311
O10 0.00136 0.00130 0.00617
O11 0.00029 0.00072 0.00441
O12 -0.00120 0.00120 -0.00544
O13 -0.00461 0.00324 0.01910
O14 -0.00205 -0.00174 0.00503
O15 -0.00091 -0.00043 0.00178
O16 -0.02334 -0.01262 -0.02139
O17 0.00185 -0.00007 0.00169
O18 -0.00396 -0.00117 0.00186
O19 0.00004 0.00090 0.00162
O20 -0.00116 0.00036 0.00402
O21 0.00729 0.02571 -0.01303
O22 0.00041 0.00034 0.00481
O23 -0.00078 0.00021 0.00160
O24 0.10399 -0.10791 -0.18439
Na1 -0.00340 0.00481 0.01017
Na2 0.00056 0.00048 -0.00273
Na3 0.00068 0.00029 -0.00207
P1 -0.00047 0.00223 -0.00511
V1 0.00018 -0.00050 -0.00593
V2 -0.00082 -0.00097 -0.00474
As1 0.00104 0.00009 0.00821
Nb1 -0.07522 0.08248 0.18025
Nb2 -0.00191 -0.00140 -0.00502
Cs1 -0.00055 0.00176 -0.00238
Cs2 -0.00086 0.00046 -0.00243
Cs3 0.00069 0.00286 0.00526
Cs4 -0.00073 -0.00131 -0.00142
Cs5 -0.00052 -0.00021 -0.00277
Cs6 -0.00003 -0.00291 0.00459
Cs7 0.00048 0.00017 -0.00161
Cs8 0.00014 -0.00067 -0.00184
Cs9 0.00153 -0.00171 -0.00089
Cs10 -0.00454 -0.00145 0.00335
Cs11 0.00058 0.00097 -0.00058
Cs12 -0.00038 0.00040 0.00425
Cs13 0.00305 -0.00052 0.00514
Cs14 -0.00076 0.00037 -0.00202
Cs15 0.00063 0.00098 -0.00584

O24 moved by -0.00408 -0.00001 -0.01443
O1 -0.00083 -0.00117 0.00255
O2 -0.00210 0.00032 -0.00198
O3 -0.00107 -0.00740 -0.00272
O4 0.00076 -0.00068 0.00215
O5 0.00180 0.00210 -0.00338
O6 -0.00149 -0.00059 -0.00026
O7 0.00021 -0.00190 -0.00176
O8 0.00041 0.00034 -0.00008
O9 0.00020 0.00039 0.00055
O10 0.00017 -0.00019 -0.00088
O11 0.00113 0.00108 -0.00130
O12 0.00084 -0.00118 0.00521
O13 0.00217 -0.00042 -0.02660
O14 0.00041 0.00014 -0.00308
O15 -0.00187 0.00093 -0.00096
O16 0.02856 0.01304 0.02082
O17 0.00061 0.00002 -0.00215
O18 0.00545 0.00215 -0.00305
O19 0.00008 0.00064 -0.00186
O20 -0.00002 -0.00222 -0.00184
O21 -0.00753 -0.02867 0.01313
O22 -0.00180 -0.00111 -0.00604
O23 -0.00017 0.00252 -0.00108
O24 -0.10343 0.10775 0.18606
Na1 0.00397 -0.00496 -0.00938
Na2 -0.00051 0.00080 0.00191
Na3 -0.00077 -0.00092 0.00197
P1 -0.00171 -0.00384 0.00335
V1 0.00203 0.00027 0.00538
V2 -0.00109 -0.00120 0.00326
As1 0.00021 0.00156 -0.00485
Nb1 0.07175 -0.08182 -0.17665
Nb2 0.00318 0.00218 0.00306
Cs1 0.00181 -0.00145 0.00344
Cs2 0.00012 -0.00045 0.00175
Cs3 -0.00117 -0.00202 -0.00499
Cs4 0.00120 0.00121 0.00249
Cs5 0.00053 0.00053 0.00205
Cs6 0.00054 0.00319 -0.00530
Cs7 0.00047 0.00043 0.00170
Cs8 -0.00082 0.00050 -0.00008
Cs9 -0.00181 0.00229 0.00288
Cs10 0.00352 0.00179 -0.00368
Cs11 -0.00122 -0.00139 0.00281
Cs12 0.00096 -0.00116 -0.00307
Cs13 -0.00331 -0.00102 -0.00540
Cs14 -0.00151 0.00109 0.00313
Cs15 0.00113 -0.00148 0.00280

Na1 moved by 0.01500 -0.00002 0.00001
O1 -0.00446 -0.00022 -0.00163
O2 -0.00194 0.00010 -0.00018
O3 0.01443 0.00928 0.00088
O4 0.00017 0.00311 -0.00220
O5 0.00108 0.00127 -0.00018
O6 -0.00366 0.00009 0.00020
O7 0.00010 -0.00143 0.00017
O8 -0.00067 -0.00418 0.00173
O9 0.00169 -0.00093 -0.00441
O10 0.00077 0.00054 0.00312
O11 0.00095 0.00055 0.00516
O12 0.01673 -0.01637 0.00967
O13 -0.00039 0.00102 -0.00135
O14 -0.00080 -0.00077 0.00028
O15 -0.00478 -0.00034 0.00183
O16 -0.00176 -0.00032 -0.00092
O17 0.00114 -0.00001 -0.00026
O18 0.01373 0.01171 -0.00833
O19 0.00004 0.00090 -0.00031
O20 0.00067 -0.00020 -0.00151
O21 0.00008 0.00003 0.00005
O22 -0.00062 -0.00051 -0.00136
O23 0.00084 -0.00057 -0.00047
O24 0.01174 -0.00867 -0.00514
Na1 -0.07722 0.00690 0.00437
Na2 -0.00069 0.00049 -0.00034
Na3 -0.00093 -0.00022 -0.00008
P1 0.00484 0.00460 -0.00884
V1 0.00123 -0.00019 0.00046
V2 -0.00073 -0.00103 -0.00130
As1 0.00502 -0.00358 0.00878
Nb1 0.00623 -0.00591 -0.00587
Nb2 0.00522 0.00485 0.00726
Cs1 0.00026 0.00030 0.00057
Cs2 0.00033 0.00016 -0.00034
Cs3 -0.00246 0.00063 0.00017
Cs4 -0.00021 -0.00008 0.00060
Cs5 0.00076 -0.00006 -0.00039
Cs6 0.00198 0.00384 -0.00537
Cs7 0.00042 0.00039 0.00041
Cs8 -0.00014 -0.00262 -0.00489
Cs9 0.00049 0.00017 0.00107
Cs10 0.00738 0.00007 -0.00013
Cs11 0.00015 -0.00011 0.00121
Cs12 0.00159 -0.00040 0.00064
Cs13 0.00025 0.00171 0.00342
Cs14 -0.00110 0.00072 0.00031
Cs15 0.00229 -0.00467 0.00344

Na1 moved by -0.01500 0.00002 -0.00001
O1 0.00142 -0.00104 0.00105
O2 -0.00145 0.00008 -0.00010
O3 -0.01516 -0.01056 -0.00191
O4 0.00088 -0.00121 0.00069
O5 0.00104 0.00129 -0.00165
O6 0.00591 -0.00023 -0.00016
O7 0.00006 -0.00161 -0.00023
O8 0.00065 0.00104 -0.00101
O9 0.00037 -0.00106 0.00186
O10 0.00078 0.00058 0.00220
O11 0.00047 0.00125 -0.00206
O12 -0.01648 0.01541 -0.00930
O13 -0.00176 0.00156 -0.00626
O14 -0.00085 -0.00084 0.00170
O15 0.00207 0.00082 -0.00101
O16 0.00706 0.00096 0.00052
O17 0.00133 -0.00004 -0.00018
O18 -0.01179 -0.00997 0.00655
O19 0.00008 0.00064 0.00009
O20 -0.00184 -0.00161 0.00370
O21 -0.00042 -0.00300 0.00016
O22 -0.00075 -0.00026 0.00018
O23 -0.00180 0.00327 0.00099
O24 -0.01612 0.01284 0.01039
Na1 0.07784 -0.00642 -0.00385
Na2 0.00075 0.00078 -0.00049
Na3 0.00086 -0.00040 -0.00002
P1 -0.00708 -0.00615 0.00712
V1 0.00097 -0.00005 -0.00106
V2 -0.00117 -0.00115 -0.00021
As1 -0.00380 0.00518 -0.00545
Nb1 -0.00513 0.00282 0.00619
Nb2 -0.00395 -0.00413 -0.00919
Cs1 0.00101 0.00000 0.00047
Cs2 -0.00109 -0.00014 -0.00035
Cs3 0.00196 0.00019 0.00016
Cs4 0.00068 -0.00001 0.00045
Cs5 -0.00075 0.00037 -0.00036
Cs6 -0.00141 -0.00351 0.00472
Cs7 0.00053 0.00021 -0.00033
Cs8 -0.00058 0.00244 0.00296
Cs9 -0.00077 0.00042 0.00091
Cs10 -0.00834 0.00029 -0.00013
Cs11 -0.00078 -0.00032 0.00101
Cs12 -0.00103 -0.00035 0.00057
Cs13 -0.00079 -0.00329 -0.00379
Cs14 -0.00117 0.00074 0.00079
Cs15 -0.00047 0.00421 -0.00638

Na1 moved by 0.00023 0.01500 -0.00002
O1 0.00073 -0.00114 0.00136
O2 -0.00156 0.00006 -0.00019
O3 0.00933 0.01290 0.00046
O4 0.00070 -0.00232 0.00046
O5 0.00118 0.00091 -0.00144
O6 -0.00104 -0.00004 -0.00022
O7 0.00008 -0.00118 -0.00015
O8 -0.00048 -0.00555 0.00159
O9 0.00110 -0.00034 0.00205
O10 0.00072 0.00044 0.00277
O11 0.00038 0.00072 0.00556
O12 -0.01545 0.01920 -0.01021
O13 -0.00132 0.00217 -0.00648
O14 -0.00087 -0.00089 0.00057
O15 -0.00435 -0.00047 0.00209
O16 0.00437 0.00068 0.00000
O17 0.00136 -0.00004 -0.00025
O18 0.01267 0.01676 -0.00996
O19 -0.00002 0.00133 -0.00018
O20 -0.00031 0.00197 -0.00109
O21 -0.00068 -0.00588 0.00042
O22 -0.00049 -0.00056 0.00003
O23 0.00027 -0.00307 -0.00028
O24 -0.01245 0.01689 0.01050
Na1 0.00539 -0.08366 0.00593
Na2 -0.00016 -0.00010 -0.00060
Na3 -0.00026 0.00066 -0.00027
P1 0.00457 0.00655 -0.00941
V1 0.00080 -0.00067 -0.00036
V2 -0.00115 -0.00128 -0.00049
As1 -0.00354 0.00599 -0.00576
Nb1 -0.00429 0.00367 0.00654
Nb2 0.00501 0.00408 0.00773
Cs1 0.00076 -0.00039 0.00047
Cs2 -0.00023 0.00083 -0.00046
Cs3 -0.00019 0.00750 0.00021
Cs4 0.00034 0.00054 0.00052
Cs5 0.00017 -0.00061 -0.00048
Cs6 0.00380 0.00135 -0.00482
Cs7 0.00051 0.00045 0.00033
Cs8 -0.00266 0.00089 0.00310
Cs9 -0.00026 0.00104 0.00094
Cs10 -0.00033 -0.00255 0.00009
Cs11 -0.00034 -0.00081 0.00104
Cs12 0.00027 0.00125 0.00070
Cs13 0.00253 0.00015 0.00414
Cs14 -0.00113 0.00083 0.00053
Cs15 -0.00348 0.00180 -0.00702

Na1 moved by -0.00023 -0.01500 0.00002
O1 -0.00378 -0.00013 -0.00192
O2 -0.00183 0.00013 -0.00009
O3 -0.01011 -0.01391 -0.00144
O4 0.00033 0.00422 -0.00199
O5 0.00094 0.00165 -0.00038
O6 0.00330 -0.00012 0.00025
O7 0.00008 -0.00186 0.00009
O8 0.00044 0.00242 -0.00084
O9 0.00097 -0.00165 -0.00461
O10 0.00082 0.00067 0.00255
O11 0.00103 0.00108 -0.00244
O12 0.01619 -0.02008 0.01071
O13 -0.00083 0.00041 -0.00112
O14 -0.00078 -0.00072 0.00141
O15 0.00161 0.00097 -0.00129
O16 0.00094 -0.00003 -0.00037
O17 0.00111 -0.00001 -0.00020
O18 -0.01027 -0.01492 0.00796
O19 0.00014 0.00022 -0.00004
O20 -0.00086 -0.00378 0.00327
O21 0.00035 0.00291 -0.00023
O22 -0.00089 -0.00021 -0.00121
O23 -0.00121 0.00575 0.00081
O24 0.00777 -0.01292 -0.00521
Na1 -0.00535 0.08388 -0.00538
Na2 0.00021 0.00137 -0.00023
Na3 0.00019 -0.00128 0.00016
P1 -0.00673 -0.00814 0.00768
V1 0.00140 0.00043 -0.00024
V2 -0.00075 -0.00089 -0.00102
As1 0.00483 -0.00435 0.00911
Nb1 0.00536 -0.00679 -0.00622
Nb2 -0.00377 -0.00330 -0.00966
Cs1 0.00050 0.00070 0.00057
Cs2 -0.00052 -0.00081 -0.00023
Cs3 -0.00031 -0.00671 0.00013
Cs4 0.00013 -0.00063 0.00053
Cs5 -0.00016 0.00092 -0.00026
Cs6 -0.00328 -0.00095 0.00415
Cs7 0.00045 0.00016 -0.00025
Cs8 0.00199 -0.00104 -0.00504
Cs9 -0.00002 -0.00045 0.00104
Cs10 -0.00069 0.00291 -0.00034
Cs11 -0.00029 0.00038 0.00118
Cs12 0.00030 -0.00200 0.00051
Cs13 -0.00301 -0.00176 -0.00448
Cs14 -0.00113 0.00063 0.00057
Cs15 0.00522 -0.00233 0.00408

Na1 moved by 0.00408 0.00001 0.01443
O1 -0.00310 -0.00024 -0.00043
O2 -0.00180 0.00019 -0.00125
O3 0.00856 0.00679 0.00733
O4 0.00019 0.00237 -0.00084
O5 0.00159 0.00180 -0.00292
O6 -0.00087 -0.00018 0.00052
O7 0.00024 -0.00186 -0.00128
O8 0.00025 -0.00072 0.00085
O9 0.00001 0.00042 -0.00413
O10 0.00038 0.00016 -0.00009
O11 0.00175 0.00201 0.00074
O12 0.01367 -0.01465 0.01302
O13 -0.00088 0.00134 -0.00581
O14 -0.00026 -0.00026 -0.00185
O15 -0.00063 0.00032 0.00063
O16 0.00257 0.00017 0.00059
O17 0.00124 -0.00005 -0.00132
O18 -0.00365 -0.00533 0.00813
O19 0.00002 0.00091 -0.00129
O20 -0.00239 -0.00247 -0.00166
O21 -0.00015 -0.00226 0.00084
O22 -0.00145 -0.00088 -0.00317
O23 -0.00008 0.00036 -0.00012
O24 -0.00760 0.00879 0.01260
Na1 -0.01698 0.00745 -0.05384
Na2 -0.00008 0.00036 0.00132
Na3 -0.00024 -0.00037 0.00093
P1 -0.00390 -0.00392 0.00074
V1 0.00128 -0.00015 0.00303
V2 -0.00125 -0.00118 0.00232
As1 0.00614 -0.00510 0.00573
Nb1 -0.00214 0.00134 0.00285
Nb2 0.00662 0.00596 0.00270
Cs1 0.00047 0.00014 0.00236
Cs2 -0.00027 0.00004 0.00069
Cs3 -0.00063 0.00027 -0.00309
Cs4 0.00002 -0.00007 0.00186
Cs5 0.00017 0.00009 0.00092
Cs6 -0.00447 -0.00368 0.00134
Cs7 0.00056 0.00047 0.00121
Cs8 -0.00397 0.00355 0.00173
Cs9 0.00011 0.00021 0.00202
Cs10 0.00158 0.00032 -0.00348
Cs11 -0.00015 -0.00018 0.00247
Cs12 0.00050 -0.00056 -0.00163
Cs13 0.00411 0.00430 0.00434
Cs14 -0.00122 0.00082 0.00165
Cs15 0.00612 -0.00679 0.00275

Na1 moved by -0.00408 -0.00001 -0.01443
O1 0.00005 -0.00103 -0.00011
O2 -0.00159 -0.00001 0.00097
O3 -0.00881 -0.00751 -0.00800
O4 0.00086 -0.00048 -0.00066
O5 0.00053 0.00076 0.00109
O6 0.00312 0.00002 -0.00050
O7 -0.00008 -0.00117 0.00123
O8 -0.00028 -0.00241 -0.00013
O9 0.00202 -0.00237 0.00157
O10 0.00116 0.00095 0.00542
O11 -0.00035 -0.00022 0.00233
O12 -0.01338 0.01388 -0.01305
O13 -0.00126 0.00124 -0.00177
O14 -0.00140 -0.00135 0.00383
O15 -0.00208 0.00018 0.00016
O16 0.00271 0.00048 -0.00095
O17 0.00123 0.00000 0.00087
O18 0.00525 0.00643 -0.00933
O19 0.00010 0.00064 0.00107
O20 0.00128 0.00072 0.00386
O21 -0.00018 -0.00070 -0.00063
O22 0.00007 0.00011 0.00199
O23 -0.00087 0.00232 0.00063
O24 0.00347 -0.00518 -0.00800
Na1 0.01720 -0.00657 0.05445
Na2 0.00014 0.00092 -0.00216
Na3 0.00017 -0.00024 -0.00104
P1 0.00168 0.00230 -0.00234
V1 0.00092 -0.00009 -0.00362
V2 -0.00066 -0.00100 -0.00383
As1 -0.00484 0.00667 -0.00248
Nb1 0.00325 -0.00447 -0.00261
Nb2 -0.00542 -0.00529 -0.00454
Cs1 0.00079 0.00017 -0.00131
Cs2 -0.00049 -0.00002 -0.00137
Cs3 0.00012 0.00055 0.00342
Cs4 0.00044 -0.00003 -0.00080
Cs5 -0.00017 0.00022 -0.00166
Cs6 0.00496 0.00401 -0.00206
Cs7 0.00040 0.00013 -0.00114
Cs8 0.00334 -0.00377 -0.00365
Cs9 -0.00038 0.00038 -0.00005
Cs10 -0.00260 0.00004 0.00322
Cs11 -0.00048 -0.00025 -0.00026
Cs12 0.00007 -0.00018 0.00284
Cs13 -0.00453 -0.00578 -0.00465
Cs14 -0.00105 0.00063 -0.00055
Cs15 -0.00442 0.00642 -0.00569

Na2 moved by 0.01500 -0.00002 0.00001
O1 -0.00156 -0.00064 -0.00037
O2 -0.00661 0.00029 -0.00044
O3 0.00100 0.00018 0.00210
O4 0.00057 0.00100 -0.00082
O5 0.00283 0.00311 -0.00219
O6 -0.00275 0.00002 -0.00017
O7 0.01105 -0.00222 -0.00537
O8 -0.00079 -0.00429 -0.00184
O9 0.00104 -0.00104 -0.00152
O10 0.00169 0.00141 0.00660
O11 0.00738 0.00342 0.00396
O12 -0.00012 0.00007 -0.00054
O13 -0.00122 0.00144 -0.00311
O14 0.00119 0.00090 -0.00313
O15 -0.00489 0.00012 -0.00106
O16 0.00268 0.00036 -0.00026
O17 -0.00431 0.00111 -0.00026
O18 0.00117 0.00071 -0.00435
O19 0.00358 0.00328 -0.00089
O20 0.00953 0.00394 -0.00380
O21 -0.00016 -0.00151 0.00009
O22 0.00370 0.00191 -0.00105
O23 0.00059 -0.00017 0.00024
O24 -0.00193 0.00185 0.00284
Na1 -0.00055 -0.00016 0.00050
Na2 -0.05631 -0.00188 0.00664
Na3 -0.00255 0.00053 -0.00008
P1 0.00461 0.00270 0.00808
V1 0.01059 -0.01359 0.01255
V2 0.00372 -0.01047 -0.00427
As1 0.00063 0.00082 0.00206
Nb1 0.00063 -0.00165 -0.00036
Nb2 0.00401 0.00507 -0.00627
Cs1 0.00191 0.00063 0.00063
Cs2 0.00133 -0.00014 -0.00046
Cs3 -0.00081 0.00059 0.00030
Cs4 0.00100 -0.00047 0.00051
Cs5 0.00743 -0.00001 -0.00040
Cs6 0.00031 0.00024 -0.00062
Cs7 0.00013 0.00353 0.00127
Cs8 0.00039 -0.00288 0.00197
Cs9 -0.00076 -0.00008 0.00094
Cs10 0.00005 -0.00005 -0.00002
Cs11 -0.00159 0.00029 0.00111
Cs12 0.00071 -0.00021 0.00076
Cs13 -0.00020 -0.00077 0.00016
Cs14 0.00051 0.00511 -0.00393
Cs15 0.00116 -0.00238 -0.00574

Na2 moved by -0.01500 0.00002 -0.00001
O1 -0.00151 -0.00063 -0.00021
O2 0.00323 -0.00010 0.00017
O3 -0.00087 -0.00049 -0.00267
O4 0.00048 0.00093 -0.00071
O5 -0.00071 -0.00056 0.00037
O6 0.00499 -0.00017 0.00019
O7 -0.01012 -0.00141 0.00467
O8 0.00076 0.00113 0.00260
O9 0.00102 -0.00096 -0.00104
O10 -0.00014 -0.00030 -0.00127
O11 -0.00552 -0.00125 -0.00037
O12 -0.00022 -0.00006 0.00029
O13 -0.00094 0.00115 -0.00450
O14 -0.00285 -0.00251 0.00511
O15 0.00216 0.00037 0.00188
O16 0.00264 0.00030 -0.00011
O17 0.00675 -0.00117 -0.00017
O18 0.00032 0.00029 0.00311
O19 -0.00386 -0.00171 0.00027
O20 -0.01110 -0.00630 0.00653
O21 -0.00019 -0.00148 0.00011
O22 -0.00521 -0.00259 -0.00020
O23 -0.00154 0.00286 0.00027
O24 -0.00196 0.00156 0.00174
Na1 0.00089 0.00019 0.00032
Na2 0.05606 0.00361 -0.00720
Na3 0.00247 -0.00117 -0.00003
P1 -0.00680 -0.00427 -0.00982
V1 -0.00839 0.01351 -0.01333
V2 -0.00561 0.00830 0.00272
As1 0.00061 0.00084 0.00132
Nb1 0.00046 -0.00146 0.00067
Nb2 -0.00273 -0.00430 0.00434
Cs1 -0.00065 -0.00032 0.00040
Cs2 -0.00208 0.00016 -0.00023
Cs3 0.00030 0.00023 0.00003
Cs4 -0.00053 0.00037 0.00054
Cs5 -0.00743 0.00031 -0.00033
Cs6 0.00024 0.00013 -0.00008
Cs7 0.00086 -0.00294 -0.00120
Cs8 -0.00110 0.00269 -0.00387
Cs9 0.00048 0.00067 0.00103
Cs10 -0.00105 0.00040 -0.00024
Cs11 0.00095 -0.00071 0.00112
Cs12 -0.00014 -0.00054 0.00045
Cs13 -0.00030 -0.00082 -0.00054
Cs14 -0.00280 -0.00361 0.00499
Cs15 0.00066 0.00188 0.00287

Na2 moved by 0.00023 0.01500 -0.00002
O1 -0.00146 -0.00073 -0.00014
O2 0.00010 -0.00032 -0.00015
O3 0.00040 0.00050 0.00223
O4 0.00054 0.00076 -0.00060
O5 0.00154 -0.00264 -0.00078
O6 -0.00053 -0.00020 0.00009
O7 -0.00382 0.00284 0.00284
O8 -0.00041 -0.00439 -0.00086
O9 0.00101 -0.00095 -0.00116
O10 0.00053 -0.00063 -0.00012
O11 0.00284 0.00671 0.00310
O12 -0.00002 -0.00002 0.00045
O13 -0.00113 0.00150 -0.00295
O14 -0.00114 -0.00194 0.00392
O15 -0.00358 -0.00006 -0.00099
O16 0.00280 0.00042 -0.00008
O17 0.00359 -0.00040 -0.00017
O18 0.00081 0.00093 -0.00339
O19 0.00018 0.01151 0.00051
O20 0.00495 0.00825 -0.00355
O21 -0.00025 -0.00186 0.00021
O22 0.00452 0.00297 0.00545
O23 0.00033 -0.00280 -0.00040
O24 -0.00194 0.00195 0.00214
Na1 0.00002 -0.00072 0.00016
Na2 -0.00350 -0.04948 0.00663
Na3 0.00044 0.00599 0.00158
P1 0.00238 0.00315 0.00612
V1 -0.01161 -0.00350 -0.01543
V2 -0.00509 0.00598 0.00269
As1 0.00045 0.00113 0.00129
Nb1 0.00036 -0.00128 -0.00026
Nb2 0.00408 0.00637 -0.00679
Cs1 0.00037 -0.00070 0.00063
Cs2 -0.00047 0.00158 -0.00010
Cs3 -0.00038 0.00099 0.00004
Cs4 0.00013 0.00067 0.00042
Cs5 0.00029 -0.00191 -0.00033
Cs6 0.00028 0.00018 -0.00055
Cs7 0.00376 0.00637 0.00298
Cs8 -0.00349 0.00203 -0.00476
Cs9 0.00006 0.00090 0.00084
Cs10 -0.00038 -0.00042 -0.00028
Cs11 -0.00003 -0.00119 0.00158
Cs12 0.00036 0.00010 0.00048
Cs13 -0.00026 -0.00086 -0.00030
Cs14 0.00352 0.00392 -0.00423
Cs15 -0.00112 -0.00062 0.00200

Na2 moved by -0.00023 -0.01500 0.00002
O1 -0.00161 -0.00054 -0.00043
O2 -0.00347 0.00050 -0.00013
O3 -0.00027 -0.00081 -0.00281
O4 0.00051 0.00117 -0.00094
O5 0.00051 0.00518 -0.00099
O6 0.00277 0.00004 -0.00006
O7 0.00432 -0.00606 -0.00315
O8 0.00038 0.00126 0.00161
O9 0.00105 -0.00104 -0.00140
O10 0.00100 0.00174 0.00544
O11 -0.00116 -0.00472 0.00028
O12 -0.00032 0.00003 -0.00070
O13 -0.00103 0.00110 -0.00466
O14 -0.00050 0.00034 -0.00193
O15 0.00084 0.00057 0.00182
O16 0.00253 0.00024 -0.00029
O17 -0.00112 0.00036 -0.00027
O18 0.00067 0.00007 0.00217
O19 -0.00004 -0.00989 -0.00070
O20 -0.00669 -0.01046 0.00630
O21 -0.00009 -0.00113 -0.00001
O22 -0.00619 -0.00304 -0.00677
O23 -0.00126 0.00547 0.00090
O24 -0.00195 0.00146 0.00245
Na1 0.00033 0.00075 0.00066
Na2 0.00385 0.05031 -0.00782
Na3 -0.00050 -0.00651 -0.00164
P1 -0.00457 -0.00476 -0.00788
V1 0.01372 0.00320 0.01475
V2 0.00324 -0.00805 -0.00425
As1 0.00079 0.00053 0.00208
Nb1 0.00073 -0.00183 0.00057
Nb2 -0.00282 -0.00556 0.00487
Cs1 0.00089 0.00101 0.00041
Cs2 -0.00028 -0.00157 -0.00058
Cs3 -0.00012 -0.00018 0.00030
Cs4 0.00034 -0.00076 0.00063
Cs5 -0.00029 0.00222 -0.00041
Cs6 0.00026 0.00019 -0.00015
Cs7 -0.00287 -0.00584 -0.00295
Cs8 0.00284 -0.00220 0.00289
Cs9 -0.00034 -0.00031 0.00113
Cs10 -0.00062 0.00078 0.00002
Cs11 -0.00061 0.00077 0.00065
Cs12 0.00020 -0.00084 0.00073
Cs13 -0.00024 -0.00073 -0.00008
Cs14 -0.00572 -0.00247 0.00526
Cs15 0.00291 0.00007 -0.00489

Na2 moved by 0.00408 0.00001 0.01443
O1 -0.00178 -0.00071 -0.00201
O2 -0.00057 -0.00009 0.00097
O3 0.00003 -0.00022 -0.00253
O4 0.00036 0.00101 -0.00226
O5 0.00067 0.00034 0.00270
O6 0.00196 0.00015 0.00049
O7 -0.00155 -0.00107 0.00723
O8 -0.00095 -0.00461 -0.00139
O9 0.00123 -0.00150 -0.00322
O10 0.00095 0.00041 0.00214
O11 0.00510 0.00350 0.00977
O12 -0.00054 0.00038 -0.00242
O13 -0.00136 0.00199 -0.00664
O14 -0.00027 0.00118 -0.00273
O15 -0.00461 -0.00003 -0.00076
O16 0.00259 0.00029 -0.00152
O17 -0.00340 0.00109 0.00070
O18 0.00002 0.00003 -0.00431
O19 -0.00040 0.00528 0.00427
O20 -0.00366 -0.00435 0.01015
O21 0.00007 -0.00129 -0.00111
O22 0.00156 0.00268 0.00808
O23 -0.00039 0.00253 0.00164
O24 -0.00115 0.00102 -0.00010
Na1 0.00005 -0.00021 0.00216
Na2 -0.00836 0.00634 -0.05361
Na3 -0.00088 0.00174 -0.00278
P1 0.00531 0.00416 0.00820
V1 0.01458 -0.01852 0.00719
V2 -0.00283 0.00295 -0.00179
As1 0.00095 0.00089 0.00482
Nb1 0.00015 -0.00145 0.00374
Nb2 -0.00218 -0.00349 0.00202
Cs1 0.00117 0.00051 0.00159
Cs2 0.00040 0.00014 -0.00300
Cs3 -0.00046 0.00060 0.00167
Cs4 0.00040 -0.00038 0.00160
Cs5 0.00213 -0.00009 -0.00381
Cs6 0.00019 0.00018 0.00085
Cs7 0.00162 0.00354 -0.00127
Cs8 0.00301 -0.00497 0.00107
Cs9 -0.00028 -0.00004 0.00232
Cs10 -0.00035 -0.00003 0.00131
Cs11 -0.00094 0.00057 0.00500
Cs12 0.00049 -0.00024 0.00193
Cs13 -0.00009 -0.00082 0.00111
Cs14 -0.00470 -0.00238 0.00058
Cs15 -0.00327 0.00305 0.00196

Na2 moved by -0.00408 -0.00001 -0.01443
O1 -0.00129 -0.00056 0.00144
O2 -0.00280 0.00027 -0.00125
O3 0.00011 -0.00009 0.00197
O4 0.00069 0.00092 0.00072
O5 0.00145 0.00220 -0.00451
O6 0.00027 -0.00031 -0.00045
O7 0.00182 -0.00206 -0.00730
O8 0.00091 0.00146 0.00215
O9 0.00084 -0.00049 0.00066
O10 0.00058 0.00070 0.00316
O11 -0.00301 -0.00116 -0.00605
O12 0.00021 -0.00036 0.00216
O13 -0.00080 0.00060 -0.00099
O14 -0.00136 -0.00280 0.00471
O15 0.00188 0.00052 0.00160
O16 0.00273 0.00037 0.00115
O17 0.00588 -0.00114 -0.00115
O18 0.00144 0.00095 0.00308
O19 -0.00017 -0.00371 -0.00524
O20 0.00221 0.00229 -0.00783
O21 -0.00041 -0.00170 0.00131
O22 -0.00300 -0.00345 -0.00934
O23 -0.00055 0.00015 -0.00112
O24 -0.00273 0.00239 0.00468
Na1 0.00030 0.00024 -0.00133
Na2 0.00883 -0.00556 0.05295
Na3 0.00080 -0.00237 0.00265
P1 -0.00744 -0.00569 -0.00998
V1 -0.01265 0.01852 -0.00787
V2 0.00091 -0.00506 0.00031
As1 0.00029 0.00076 -0.00144
Nb1 0.00095 -0.00165 -0.00343
Nb2 0.00345 0.00429 -0.00400
Cs1 0.00009 -0.00021 -0.00055
Cs2 -0.00115 -0.00012 0.00230
Cs3 -0.00005 0.00021 -0.00133
Cs4 0.00006 0.00028 -0.00054
Cs5 -0.00212 0.00040 0.00306
Cs6 0.00035 0.00019 -0.00155
Cs7 -0.00066 -0.00295 0.00137
Cs8 -0.00365 0.00472 -0.00297
Cs9 0.00000 0.00063 -0.00034
Cs10 -0.00065 0.00039 -0.00157
Cs11 0.00031 -0.00101 -0.00283
Cs12 0.00008 -0.00050 -0.00072
Cs13 -0.00041 -0.00077 -0.00149
Cs14 0.00245 0.00385 0.00055
Cs15 0.00501 -0.00352 -0.00483

Na3 moved by 0.01500 -0.00002 0.00001
O1 -0.00156 -0.00067 -0.00042
O2 -0.00523 0.00005 -0.00010
O3 0.00126 0.00051 0.00266
O4 0.00062 0.00101 -0.00084
O5 0.00833 0.00476 -0.00435
O6 -0.00381 -0.00032 -0.00030
O7 0.00087 -0.00314 0.00015
O8 0.00877 -0.00163 0.00593
O9 0.00105 -0.00101 -0.00151
O10 0.00143 0.00080 0.00544
O11 0.00472 0.00270 0.00131
O12 -0.00006 0.00006 -0.00052
O13 -0.00119 0.00138 -0.00320
O14 0.00052 -0.00005 -0.00197
O15 -0.00562 0.00214 -0.00060
O16 0.00256 0.00038 -0.00031
O17 -0.00343 0.00084 0.00020
O18 0.00209 0.00311 -0.00413
O19 0.00020 -0.00154 -0.00061
O20 0.00080 0.00062 -0.00010
O21 -0.00016 -0.00145 -0.00001
O22 0.00759 0.00289 0.00196
O23 0.01081 0.00040 -0.00483
O24 -0.00190 0.00193 0.00303
Na1 -0.00072 -0.00020 0.00045
Na2 -0.00248 0.00115 -0.00058
Na3 -0.06246 -0.00264 -0.00425
P1 0.00785 -0.01453 0.01226
V1 0.00700 0.00331 0.00743
V2 0.00287 0.00360 -0.00607
As1 0.00062 0.00084 0.00208
Nb1 0.00077 -0.00174 -0.00037
Nb2 0.00526 -0.00789 -0.00428
Cs1 0.00132 0.00047 0.00053
Cs2 0.00730 0.00022 -0.00085
Cs3 -0.00166 0.00080 0.00016
Cs4 0.00078 -0.00032 0.00055
Cs5 0.00181 -0.00015 -0.00054
Cs6 0.00031 0.00024 -0.00064
Cs7 0.00142 -0.00299 0.00310
Cs8 -0.00061 0.00344 0.00063
Cs9 -0.00055 0.00008 0.00104
Cs10 0.00020 -0.00013 -0.00002
Cs11 -0.00087 0.00000 0.00124
Cs12 0.00116 -0.00005 0.00116
Cs13 -0.00023 -0.00078 0.00013
Cs14 -0.00109 -0.00115 -0.00397
Cs15 0.00334 0.00474 -0.00606

Na3 moved by -0.01500 0.00002 -0.00001
O1 -0.00151 -0.00061 -0.00016
O2 0.00187 0.00013 -0.00017
O3 -0.00114 -0.00083 -0.00326
O4 0.00043 0.00092 -0.00070
O5 -0.00602 -0.00183 0.00214
O6 0.00606 0.00016 0.00032
O7 -0.00071 0.00011 -0.00020
O8 -0.00830 -0.00163 -0.00451
O9 0.00101 -0.00098 -0.00105
O10 0.00011 0.00031 -0.00013
O11 -0.00318 -0.00104 0.00187
O12 -0.00027 -0.00005 0.00027
O13 -0.00097 0.00122 -0.00442
O14 -0.00217 -0.00156 0.00395
O15 0.00291 -0.00163 0.00140
O16 0.00276 0.00028 -0.00007
O17 0.00588 -0.00087 -0.00062
O18 -0.00061 -0.00211 0.00291
O19 -0.00007 0.00308 0.00039
O20 -0.00197 -0.00244 0.00228
O21 -0.00018 -0.00154 0.00021
O22 -0.00946 -0.00411 -0.00374
O23 -0.01262 0.00287 0.00604
O24 -0.00198 0.00148 0.00155
Na1 0.00108 0.00023 0.00037
Na2 0.00254 0.00015 -0.00025
Na3 0.06291 0.00191 0.00350
P1 -0.01009 0.01282 -0.01384
V1 -0.00480 -0.00357 -0.00804
V2 -0.00480 -0.00578 0.00457
As1 0.00062 0.00082 0.00130
Nb1 0.00032 -0.00136 0.00068
Nb2 -0.00400 0.00868 0.00240
Cs1 -0.00005 -0.00017 0.00051
Cs2 -0.00800 -0.00019 0.00015
Cs3 0.00116 0.00001 0.00016
Cs4 -0.00032 0.00023 0.00050
Cs5 -0.00181 0.00046 -0.00020
Cs6 0.00023 0.00012 -0.00006
Cs7 -0.00044 0.00361 -0.00305
Cs8 -0.00010 -0.00360 -0.00254
Cs9 0.00027 0.00051 0.00094
Cs10 -0.00121 0.00049 -0.00023
Cs11 0.00023 -0.00042 0.00098
Cs12 -0.00059 -0.00069 0.00005
Cs13 -0.00027 -0.00080 -0.00051
Cs14 -0.00122 0.00261 0.00506
Cs15 -0.00154 -0.00533 0.00324

Na3 moved by 0.00023 0.01500 -0.00002
O1 -0.00164 -0.00065 -0.00026
O2 -0.00397 -0.00008 -0.00017
O3 -0.00011 -0.00127 -0.00233
O4 0.00048 0.00107 -0.00081
O5 0.00495 0.00975 -0.00531
O6 0.00206 -0.00042 -0.00011
O7 0.00103 -0.00622 -0.00078
O8 0.00082 0.00629 0.00214
O9 0.00101 -0.00107 -0.00127
O10 0.00109 0.00113 0.00580
O11 0.00293 0.00569 0.00458
O12 -0.00033 -0.00009 -0.00055
O13 -0.00098 0.00114 -0.00415
O14 -0.00025 0.00018 -0.00126
O15 0.00133 0.00126 0.00236
O16 0.00258 0.00032 -0.00013
O17 -0.00079 0.00055 -0.00027
O18 0.00124 0.00038 0.00310
O19 0.00034 -0.00307 -0.00022
O20 -0.00009 -0.00496 0.00149
O21 -0.00005 -0.00105 0.00010
O22 0.00206 0.00671 0.00089
O23 -0.00415 0.00639 0.00296
O24 -0.00208 0.00164 0.00297
Na1 0.00025 0.00098 0.00032
Na2 0.00084 0.00683 0.00145
Na3 -0.00348 -0.05448 0.00449
P1 -0.01376 -0.00302 -0.01825
V1 0.00496 0.00345 0.00578
V2 0.00316 0.00619 -0.00718
As1 0.00084 0.00067 0.00182
Nb1 0.00076 -0.00203 -0.00003
Nb2 -0.00365 0.00726 0.00237
Cs1 0.00088 0.00092 0.00043
Cs2 0.00000 -0.00225 -0.00024
Cs3 -0.00010 -0.00063 0.00085
Cs4 0.00040 -0.00065 0.00042
Cs5 -0.00038 0.00181 -0.00001
Cs6 0.00025 0.00024 -0.00029
Cs7 -0.00304 0.00279 -0.00388
Cs8 0.00329 0.00642 0.00263
Cs9 -0.00034 -0.00018 0.00085
Cs10 -0.00057 0.00093 -0.00023
Cs11 -0.00055 0.00040 0.00107
Cs12 0.00019 -0.00093 0.00066
Cs13 -0.00024 -0.00079 -0.00026
Cs14 -0.00306 0.00008 0.00433
Cs15 0.00589 0.00239 -0.00585

Na3 moved by -0.00023 -0.01500 0.00002
O1 -0.00143 -0.00062 -0.00032
O2 0.00059 0.00026 -0.00011
O3 0.00025 0.00095 0.00175
O4 0.00057 0.00086 -0.00073
O5 -0.00232 -0.00674 0.00284
O6 0.00018 0.00028 0.00014
O7 -0.00089 0.00321 0.00075
O8 -0.00094 -0.00950 -0.00151
O9 0.00105 -0.00092 -0.00129
O10 0.00045 -0.00003 -0.00048
O11 -0.00109 -0.00472 -0.00127
O12 -0.00001 0.00011 0.00028
O13 -0.00118 0.00146 -0.00347
O14 -0.00140 -0.00179 0.00323
O15 -0.00408 -0.00077 -0.00155
O16 0.00274 0.00034 -0.00025
O17 0.00325 -0.00060 -0.00017
O18 0.00022 0.00060 -0.00434
O19 -0.00021 0.00459 0.00001
O20 -0.00103 0.00315 0.00065
O21 -0.00029 -0.00195 0.00011
O22 -0.00374 -0.00763 -0.00239
O23 0.00293 -0.00356 -0.00223
O24 -0.00180 0.00177 0.00161
Na1 0.00010 -0.00095 0.00051
Na2 -0.00080 -0.00566 -0.00233
Na3 0.00309 0.05433 -0.00405
P1 0.01168 0.00149 0.01660
V1 -0.00276 -0.00368 -0.00636
V2 -0.00505 -0.00839 0.00566
As1 0.00040 0.00098 0.00156
Nb1 0.00034 -0.00107 0.00035
Nb2 0.00486 -0.00657 -0.00424
Cs1 0.00039 -0.00062 0.00062
Cs2 -0.00076 0.00226 -0.00045
Cs3 -0.00040 0.00144 -0.00053
Cs4 0.00006 0.00056 0.00064
Cs5 0.00039 -0.00150 -0.00073
Cs6 0.00029 0.00012 -0.00041
Cs7 0.00396 -0.00220 0.00391
Cs8 -0.00390 -0.00651 -0.00447
Cs9 0.00006 0.00077 0.00113
Cs10 -0.00044 -0.00058 -0.00002
Cs11 -0.00009 -0.00083 0.00115
Cs12 0.00038 0.00018 0.00055
Cs13 -0.00026 -0.00080 -0.00012
Cs14 0.00079 0.00141 -0.00323
Cs15 -0.00417 -0.00289 0.00302

Na3 moved by 0.00408 0.00001 0.01443
O1 -0.00177 -0.00061 -0.00188
O2 -0.00010 0.00025 0.00073
O3 0.00027 -0.00041 -0.00138
O4 0.00014 0.00087 -0.00266
O5 -0.00078 -0.00220 0.00800
O6 0.00153 -0.00028 0.00085
O7 0.00017 0.00018 0.00136
O8 0.00823 -0.00070 0.01418
O9 0.00138 -0.00145 -0.00324
O10 0.00058 0.00040 0.00052
O11 0.00199 0.00422 0.00941
O12 -0.00058 0.00005 -0.00224
O13 -0.00143 0.00176 -0.00718
O14 0.00005 0.00012 -0.00291
O15 -0.00526 0.00325 0.00109
O16 0.00246 0.00023 -0.00146
O17 -0.00230 0.00049 0.00049
O18 0.00065 0.00406 -0.00263
O19 -0.00008 -0.00215 -0.00022
O20 -0.00086 -0.00174 0.00502
O21 0.00038 -0.00097 -0.00158
O22 0.00573 0.00382 0.00822
O23 -0.00197 0.00171 0.00789
O24 -0.00107 0.00126 0.00024
Na1 -0.00010 -0.00025 0.00142
Na2 -0.00067 0.00233 -0.00316
Na3 -0.02111 0.00340 -0.06708
P1 0.01223 -0.02096 0.00530
V1 0.00736 0.00431 0.00835
V2 -0.00406 -0.00536 0.00275
As1 0.00091 0.00114 0.00484
Nb1 0.00028 -0.00183 0.00391
Nb2 -0.00127 0.00446 -0.00234
Cs1 0.00080 0.00033 0.00158
Cs2 0.00178 0.00020 -0.00437
Cs3 -0.00126 0.00124 0.00529
Cs4 0.00028 -0.00028 0.00194
Cs5 0.00058 -0.00005 -0.00292
Cs6 0.00018 0.00026 0.00083
Cs7 0.00411 -0.00499 0.00185
Cs8 0.00108 0.00420 -0.00193
Cs9 -0.00013 -0.00002 0.00277
Cs10 -0.00027 -0.00008 0.00099
Cs11 -0.00049 0.00004 0.00255
Cs12 0.00097 -0.00007 0.00231
Cs13 -0.00012 -0.00087 0.00113
Cs14 -0.00551 0.00402 0.00515
Cs15 -0.00293 -0.00328 -0.00176

Na3 moved by -0.00408 -0.00001 -0.01443
O1 -0.00131 -0.00066 0.00130
O2 -0.00326 -0.00006 -0.00101
O3 -0.00013 0.00009 0.00082
O4 0.00091 0.00105 0.00112
O5 0.00319 0.00507 -0.01005
O6 0.00070 0.00013 -0.00082
O7 -0.00002 -0.00320 -0.00142
O8 -0.00708 -0.00266 -0.01214
O9 0.00068 -0.00055 0.00068
O10 0.00095 0.00070 0.00478
O11 -0.00055 -0.00240 -0.00624
O12 0.00024 -0.00004 0.00199
O13 -0.00073 0.00083 -0.00042
O14 -0.00168 -0.00171 0.00488
O15 0.00252 -0.00276 -0.00028
O16 0.00286 0.00043 0.00109
O17 0.00476 -0.00054 -0.00093
O18 0.00080 -0.00305 0.00141
O19 0.00020 0.00368 0.00000
O20 -0.00032 -0.00008 -0.00286
O21 -0.00072 -0.00202 0.00179
O22 -0.00803 -0.00532 -0.01019
O23 0.00090 0.00107 -0.00734
O24 -0.00281 0.00215 0.00435
Na1 0.00045 0.00028 -0.00060
Na2 0.00073 -0.00105 0.00235
Na3 0.02038 -0.00334 0.06660
P1 -0.01417 0.01920 -0.00696
V1 -0.00521 -0.00459 -0.00895
V2 0.00215 0.00317 -0.00422
As1 0.00034 0.00052 -0.00147
Nb1 0.00081 -0.00128 -0.00360
Nb2 0.00256 -0.00374 0.00038
Cs1 0.00047 -0.00003 -0.00054
Cs2 -0.00255 -0.00018 0.00369
Cs3 0.00074 -0.00042 -0.00489
Cs4 0.00019 0.00019 -0.00088
Cs5 -0.00058 0.00036 0.00218
Cs6 0.00036 0.00011 -0.00153
Cs7 -0.00321 0.00568 -0.00179
Cs8 -0.00176 -0.00435 -0.00001
Cs9 -0.00015 0.00061 -0.00080
Cs10 -0.00074 0.00043 -0.00125
Cs11 -0.00014 -0.00047 -0.00034
Cs12 -0.00040 -0.00067 -0.00110
Cs13 -0.00038 -0.00072 -0.00151
Cs14 0.00333 -0.00261 -0.00410
Cs15 0.00470 0.00277 -0.00117

P1 moved by 0.01500 -0.00002 0.00001
O1 0.00137 0.00034 -0.00331
O2 0.00379 -0.00028 0.00343
O3 -0.00370 -0.00029 -0.00177
O4 0.00249 0.00149 -0.00021
O5 0.00290 0.00348 -0.00336
O6 -0.00318 0.00215 -0.00021
O7 0.00218 -0.00508 -0.00217
O8 0.10566 -0.05033 0.00169
O9 0.00161 -0.00139 -0.00078
O10 0.00091 0.00072 0.00248
O11 0.15143 0.04510 0.11221
O12 0.00304 -0.00149 0.00219
O13 -0.00121 0.00105 -0.00446
O14 -0.00125 -0.00085 0.00169
O15 0.46223 -0.06998 0.01120
O16 0.00087 -0.00052 -0.00332
O17 -0.00119 0.00041 0.00235
O18 0.16843 0.06947 -0.12340
O19 -0.00114 -0.00018 0.00034
O20 -0.00536 -0.00263 0.00194
O21 -0.00160 -0.00137 0.00024
O22 -0.00560 -0.00058 -0.00344
O23 -0.00523 0.00282 0.00009
O24 -0.00647 0.00211 0.00419
Na1 0.00612 0.00551 -0.00413
Na2 0.00573 0.00401 0.00455
Na3 0.00893 -0.01305 0.01105
P1 -0.93483 0.01215 -0.00081
V1 0.00541 0.00114 0.00016
V2 -0.00668 -0.00006 0.00039
As1 -0.00446 0.00074 0.00014
Nb1 0.00510 -0.00195 0.00069
Nb2 0.01050 0.00019 -0.00057
Cs1 0.00051 0.00039 -0.00035
Cs2 0.00321 0.01197 -0.01339
Cs3 0.00460 -0.00657 -0.00659
Cs4 0.00019 -0.00028 0.00011
Cs5 0.00041 -0.00755 -0.01138
Cs6 0.00155 0.00004 -0.00024
Cs7 0.00180 0.00016 -0.00012
Cs8 -0.00465 0.00141 -0.00042
Cs9 -0.00013 -0.00001 0.00152
Cs10 -0.00184 -0.00836 0.01187
Cs11 -0.00030 0.00005 0.00147
Cs12 0.00073 0.00705 0.00934
Cs13 -0.00162 -0.00089 -0.00254
Cs14 -0.00254 0.00011 0.00291
Cs15 0.03129 -0.00034 -0.00125

P1 moved by -0.01500 0.00002 -0.00001
O1 -0.00443 -0.00162 0.00273
O2 -0.00715 0.00045 -0.00369
O3 0.00382 -0.00003 0.00115
O4 -0.00144 0.00043 -0.00132
O5 -0.00078 -0.00092 0.00153
O6 0.00547 -0.00232 0.00024
O7 -0.00202 0.00202 0.00210
O8 -0.10420 0.04440 -0.00097
O9 0.00045 -0.00061 -0.00178
O10 0.00063 0.00040 0.00284
O11 -0.15003 -0.04541 -0.11413
O12 -0.00338 0.00148 -0.00243
O13 -0.00095 0.00154 -0.00317
O14 -0.00041 -0.00076 0.00032
O15 -0.41423 0.05991 -0.00884
O16 0.00447 0.00118 0.00295
O17 0.00366 -0.00046 -0.00277
O18 -0.16790 -0.07231 0.12896
O19 0.00126 0.00174 -0.00056
O20 0.00419 0.00084 0.00026
O21 0.00126 -0.00163 -0.00004
O22 0.00424 -0.00018 0.00233
O23 0.00430 -0.00019 0.00043
O24 0.00260 0.00130 0.00035
Na1 -0.00578 -0.00557 0.00504
Na2 -0.00568 -0.00279 -0.00546
Na3 -0.00902 0.01264 -0.01140
P1 0.88159 0.00542 -0.00403
V1 -0.00322 -0.00139 -0.00080
V2 0.00474 -0.00210 -0.00189
As1 0.00569 0.00092 0.00322
Nb1 -0.00402 -0.00115 -0.00036
Nb2 -0.00925 0.00062 -0.00133
Cs1 0.00076 -0.00009 0.00139
Cs2 -0.00394 -0.01183 0.01254
Cs3 -0.00511 0.00745 0.00702
Cs4 0.00028 0.00018 0.00094
Cs5 -0.00039 0.00779 0.01057
Cs6 -0.00101 0.00032 -0.00046
Cs7 -0.00084 0.00044 0.00019
Cs8 0.00398 -0.00156 -0.00149
Cs9 -0.00014 0.00060 0.00046
Cs10 0.00084 0.00864 -0.01206
Cs11 -0.00034 -0.00047 0.00075
Cs12 -0.00017 -0.00772 -0.00802
Cs13 0.00112 -0.00071 0.00216
Cs14 0.00027 0.00134 -0.00182
Cs15 -0.02980 -0.00020 -0.00162

P1 moved by 0.00023 0.01500 -0.00002
O1 -0.00171 -0.00252 -0.00019
O2 -0.00245 -0.00147 0.00027
O3 -0.00037 -0.00444 -0.00267
O4 -0.00001 -0.00054 -0.00294
O5 -0.00020 -0.00350 0.00743
O6 -0.00043 -0.00580 0.00012
O7 0.00086 -0.00664 -0.00194
O8 -0.05095 0.45671 0.00840
O9 0.00123 -0.00204 -0.00162
O10 0.00091 0.00071 0.00400
O11 0.04806 0.14060 0.09824
O12 -0.00045 -0.00461 0.00009
O13 -0.00116 0.00136 -0.00425
O14 -0.00081 -0.00033 0.00082
O15 -0.06169 0.11111 -0.00037
O16 0.00375 0.00232 0.00013
O17 0.00044 0.00185 0.00048
O18 0.07277 0.16776 -0.12295
O19 0.00026 0.00047 -0.00069
O20 -0.00254 -0.00677 0.00387
O21 0.00130 0.00339 -0.00401
O22 -0.00355 0.00229 -0.00228
O23 0.00776 -0.00471 0.00019
O24 -0.00548 0.00370 0.00647
Na1 0.00562 0.00736 -0.00438
Na2 0.00356 0.00459 0.00375
Na3 -0.01370 -0.00254 -0.01699
P1 -0.00492 -0.90931 0.02306
V1 0.00262 -0.00030 0.00083
V2 0.00041 0.00503 -0.00414
As1 0.00070 0.00429 0.00210
Nb1 0.00116 -0.00785 -0.00097
Nb2 0.00112 0.01174 -0.00074
Cs1 0.00070 0.00068 0.00068
Cs2 0.01179 0.00191 -0.01283
Cs3 -0.00850 0.00100 0.01312
Cs4 0.00030 -0.00048 0.00063
Cs5 -0.00618 0.00532 0.00644
Cs6 0.00018 0.00162 -0.00007
Cs7 0.00035 0.00124 -0.00072
Cs8 -0.00077 0.02583 -0.00128
Cs9 -0.00021 -0.00016 0.00154
Cs10 -0.00778 0.00765 -0.00819
Cs11 -0.00045 0.00025 0.00113
Cs12 0.00833 0.00189 0.01229
Cs13 -0.00057 -0.00195 -0.00245
Cs14 -0.00169 -0.00097 0.00163
Cs15 0.00242 -0.00570 -0.00106

P1 moved by -0.00023 -0.01500 0.00002
O1 -0.00136 0.00125 -0.00040
O2 -0.00094 0.00165 -0.00054
O3 0.00051 0.00412 0.00206
O4 0.00106 0.00249 0.00139
O5 0.00232 0.00604 -0.00920
O6 0.00263 0.00565 -0.00008
O7 -0.00070 0.00360 0.00190
O8 0.04300 -0.40948 -0.00608
O9 0.00083 0.00004 -0.00096
O10 0.00063 0.00041 0.00134
O11 -0.04798 -0.13777 -0.09790
O12 0.00011 0.00464 -0.00039
O13 -0.00099 0.00123 -0.00337
O14 -0.00084 -0.00128 0.00116
O15 0.05674 -0.10886 0.00118
O16 0.00157 -0.00167 -0.00051
O17 0.00202 -0.00190 -0.00092
O18 -0.07507 -0.16747 0.12829
O19 -0.00014 0.00106 0.00047
O20 0.00139 0.00493 -0.00167
O21 -0.00164 -0.00637 0.00421
O22 0.00214 -0.00305 0.00108
O23 -0.00869 0.00741 0.00033
O24 0.00157 -0.00030 -0.00186
Na1 -0.00536 -0.00735 0.00529
Na2 -0.00355 -0.00331 -0.00464
Na3 0.01339 0.00195 0.01668
P1 0.01808 0.85539 -0.03009
V1 -0.00040 0.00008 -0.00142
V2 -0.00230 -0.00720 0.00259
As1 0.00054 -0.00264 0.00131
Nb1 -0.00005 0.00472 0.00127
Nb2 0.00018 -0.01096 -0.00118
Cs1 0.00056 -0.00037 0.00036
Cs2 -0.01244 -0.00189 0.01201
Cs3 0.00792 -0.00017 -0.01270
Cs4 0.00017 0.00038 0.00043
Cs5 0.00625 -0.00501 -0.00728
Cs6 0.00036 -0.00126 -0.00062
Cs7 0.00060 -0.00064 0.00078
Cs8 0.00006 -0.02618 -0.00065
Cs9 -0.00007 0.00075 0.00043
Cs10 0.00687 -0.00732 0.00807
Cs11 -0.00019 -0.00067 0.00109
Cs12 -0.00769 -0.00262 -0.01097
Cs13 0.00006 0.00037 0.00207
Cs14 -0.00058 0.00242 -0.00054
Cs15 -0.00059 0.00520 -0.00182

P1 moved by 0.00408 0.00001 0.01443
O1 -0.00184 -0.00001 -0.00444
O2 0.00178 -0.00018 -0.00041
O3 0.00236 0.00298 0.00773
O4 0.00039 0.00092 -0.00443
O5 0.00185 0.00559 -0.00173
O6 -0.00008 0.00101 0.00495
O7 0.00232 -0.00955 -0.00597
O8 0.02938 -0.00564 0.09966
O9 0.00213 -0.00174 -0.00589
O10 -0.00050 -0.00049 -0.00396
O11 0.14285 0.09784 0.34359
O12 -0.00054 0.00329 -0.00430
O13 -0.00185 0.00258 -0.01268
O14 0.00037 0.00113 -0.00594
O15 0.12703 -0.01823 0.09979
O16 -0.00030 -0.00069 -0.00438
O17 0.00113 0.00046 -0.00168
O18 -0.07966 -0.10296 0.28096
O19 -0.00046 -0.00119 -0.00227
O20 -0.00569 -0.00710 0.00834
O21 -0.00001 -0.00281 -0.00194
O22 -0.01030 -0.00010 -0.00846
O23 -0.00193 0.00301 0.00487
O24 0.00313 0.00000 -0.00317
Na1 -0.00595 -0.00662 0.00289
Na2 0.01014 0.00812 0.00755
Na3 0.01474 -0.02057 0.00550
P1 -0.23222 0.03791 -0.84442
V1 0.00359 0.00157 0.00865
V2 -0.00471 0.00335 0.00525
As1 0.00079 0.00080 0.00887
Nb1 0.00137 0.00053 0.00974
Nb2 0.00315 0.00043 -0.01389
Cs1 0.00029 0.00032 0.00411
Cs2 -0.00942 -0.00622 -0.00151
Cs3 -0.00565 0.00793 0.00186
Cs4 -0.00029 -0.00026 0.00407
Cs5 -0.00998 0.00534 0.00006
Cs6 0.00026 -0.00023 0.00167
Cs7 0.00121 0.00017 0.00052
Cs8 -0.00180 0.00239 -0.00820
Cs9 0.00043 -0.00005 0.00491
Cs10 0.00880 -0.01086 0.00704
Cs11 -0.00004 0.00009 0.00511
Cs12 0.00721 0.00934 0.00632
Cs13 -0.00024 -0.00070 0.00622
Cs14 -0.00235 -0.00078 0.00991
Cs15 0.00911 -0.00012 -0.01045

P1 moved by -0.00408 -0.00001 -0.01443
O1 -0.00122 -0.00126 0.00385
O2 -0.00518 0.00037 0.00012
O3 -0.00225 -0.00331 -0.00828
O4 0.00067 0.00099 0.00289
O5 0.00025 -0.00309 -0.00009
O6 0.00233 -0.00117 -0.00490
O7 -0.00215 0.00651 0.00590
O8 -0.02901 -0.00148 -0.09912
O9 -0.00006 -0.00025 0.00333
O10 0.00203 0.00160 0.00926
O11 -0.15939 -0.11225 -0.37620
O12 0.00023 -0.00327 0.00406
O13 -0.00031 0.00002 0.00506
O14 -0.00202 -0.00273 0.00790
O15 -0.12887 0.01825 -0.10067
O16 0.00557 0.00134 0.00398
O17 0.00133 -0.00051 0.00123
O18 0.07070 0.09479 -0.26977
O19 0.00058 0.00275 0.00204
O20 0.00449 0.00525 -0.00616
O21 -0.00033 -0.00019 0.00215
O22 0.00898 -0.00066 0.00731
O23 0.00097 -0.00032 -0.00436
O24 -0.00703 0.00342 0.00780
Na1 0.00619 0.00654 -0.00204
Na2 -0.01020 -0.00696 -0.00848
Na3 -0.01517 0.02033 -0.00575
P1 0.25735 -0.00985 0.86793
V1 -0.00140 -0.00183 -0.00925
V2 0.00283 -0.00551 -0.00675
As1 0.00043 0.00086 -0.00550
Nb1 -0.00024 -0.00364 -0.00944
Nb2 -0.00185 0.00037 0.01193
Cs1 0.00098 -0.00002 -0.00306
Cs2 0.00874 0.00629 0.00087
Cs3 0.00507 -0.00707 -0.00154
Cs4 0.00076 0.00016 -0.00301
Cs5 0.01005 -0.00509 -0.00080
Cs6 0.00029 0.00059 -0.00237
Cs7 -0.00026 0.00044 -0.00043
Cs8 0.00112 -0.00254 0.00628
Cs9 -0.00070 0.00064 -0.00292
Cs10 -0.00968 0.01103 -0.00723
Cs11 -0.00060 -0.00052 -0.00288
Cs12 -0.00650 -0.00991 -0.00503
Cs13 -0.00027 -0.00089 -0.00656
Cs14 0.00009 0.00223 -0.00886
Cs15 -0.00728 -0.00039 0.00756

V1 moved by 0.01500 -0.00002 0.00001
O1 -0.00033 -0.00078 0.00072
O2 -0.00726 0.00205 -0.00037
O3 0.00005 -0.00007 -0.00087
O4 0.00197 0.00029 -0.00123
O5 -0.00344 -0.00134 0.00037
O6 0.00555 0.00012 0.00298
O7 -0.00483 0.00075 0.00003
O8 -0.00196 -0.00234 0.00038
O9 0.00392 -0.00120 -0.00357
O10 -0.00249 0.00018 0.00128
O11 -0.00438 0.00113 -0.00079
O12 0.00005 -0.00003 -0.00038
O13 -0.00529 0.00168 -0.00790
O14 0.11513 0.03916 -0.10358
O15 -0.00373 0.00015 0.00209
O16 0.00055 0.00021 0.00074
O17 0.35553 -0.06240 -0.01083
O18 -0.00031 0.00014 -0.00059
O19 0.07996 -0.03707 0.00222
O20 0.00141 0.00087 -0.00073
O21 -0.00127 -0.00137 -0.00012
O22 0.14681 0.05821 0.12118
O23 0.00146 -0.00243 -0.00255
O24 -0.00125 0.00144 0.00114
Na1 0.00031 -0.00029 0.00056
Na2 0.00949 -0.01227 0.01118
Na3 0.00583 0.00349 0.00483
P1 0.00321 0.00066 0.00056
V1 -0.74945 0.00281 -0.01009
V2 0.00785 -0.00135 -0.00137
As1 -0.00151 0.00149 0.00271
Nb1 0.00276 -0.00177 0.00278
Nb2 -0.00457 0.00164 0.00001
Cs1 0.00699 0.01449 0.01168
Cs2 0.00125 -0.00657 -0.01060
Cs3 -0.00014 0.00061 0.00051
Cs4 0.00098 -0.00734 0.01090
Cs5 0.00411 0.00976 -0.01127
Cs6 0.00102 0.00013 0.00027
Cs7 -0.00313 0.00212 0.00026
Cs8 0.00103 -0.00025 -0.00123
Cs9 0.00357 0.00468 -0.00337
Cs10 -0.00057 0.00005 -0.00059
Cs11 0.00531 -0.00801 -0.00688
Cs12 0.00022 -0.00030 -0.00004
Cs13 -0.00180 -0.00127 -0.00090
Cs14 0.03218 0.00125 -0.00060
Cs15 -0.00074 -0.00108 0.00109

V1 moved by -0.01500 0.00002 -0.00001
O1 -0.00275 -0.00049 -0.00131
O2 0.00386 -0.00191 0.00010
O3 0.00008 -0.00025 0.00030
O4 -0.00093 0.00165 -0.00031
O5 0.00563 0.00382 -0.00222
O6 -0.00338 -0.00028 -0.00300
O7 0.00505 -0.00372 -0.00009
O8 0.00195 -0.00083 0.00034
O9 -0.00190 -0.00080 0.00103
O10 0.00408 0.00092 0.00411
O11 0.00582 0.00068 0.00380
O12 -0.00039 0.00004 0.00012
O13 0.00317 0.00092 0.00044
O14 -0.11791 -0.03835 0.10164
O15 0.00098 0.00035 -0.00132
O16 0.00482 0.00045 -0.00112
O17 -0.38566 0.07042 0.01182
O18 0.00181 0.00087 -0.00069
O19 -0.08156 0.03887 -0.00218
O20 -0.00261 -0.00274 0.00302
O21 0.00095 -0.00164 0.00032
O22 -0.14668 -0.05506 -0.11528
O23 -0.00243 0.00517 0.00312
O24 -0.00265 0.00197 0.00347
Na1 0.00004 0.00032 0.00026
Na2 -0.00950 0.01333 -0.01184
Na3 -0.00598 -0.00406 -0.00489
P1 -0.00542 -0.00224 -0.00220
V1 0.78547 -0.01747 0.00448
V2 -0.00980 -0.00081 -0.00018
As1 0.00276 0.00016 0.00067
Nb1 -0.00170 -0.00132 -0.00255
Nb2 0.00594 -0.00085 -0.00199
Cs1 -0.00567 -0.01442 -0.01082
Cs2 -0.00200 0.00674 0.01012
Cs3 -0.00037 0.00021 -0.00017
Cs4 -0.00047 0.00741 -0.01005
Cs5 -0.00405 -0.00963 0.01071
Cs6 -0.00048 0.00023 -0.00098
Cs7 0.00408 -0.00146 -0.00021
Cs8 -0.00173 0.00008 -0.00066
Cs9 -0.00390 -0.00411 0.00534
Cs10 -0.00043 0.00030 0.00034
Cs11 -0.00600 0.00750 0.00903
Cs12 0.00035 -0.00044 0.00126
Cs13 0.00132 -0.00031 0.00055
Cs14 -0.03432 0.00021 0.00169
Cs15 0.00254 0.00058 -0.00400

V1 moved by 0.00023 0.01500 -0.00002
O1 -0.00159 -0.00260 -0.00113
O2 -0.00196 -0.00471 0.00037
O3 0.00025 0.00011 0.00060
O4 0.00044 -0.00140 0.00014
O5 -0.00102 -0.00389 0.00169
O6 0.00013 -0.00114 0.00021
O7 0.00598 -0.00763 0.00018
O8 -0.00009 -0.00144 -0.00038
O9 0.00137 -0.00346 -0.00462
O10 0.00035 -0.00313 0.00050
O11 -0.00192 0.00308 0.00005
O12 -0.00008 -0.00032 -0.00080
O13 -0.00156 0.00584 -0.00538
O14 0.04108 0.10769 -0.09810
O15 -0.00217 0.00160 0.00065
O16 0.00201 0.00145 -0.00005
O17 -0.05691 0.08392 0.00140
O18 0.00056 0.00081 -0.00107
O19 -0.03869 0.36671 -0.00847
O20 -0.00119 -0.00542 0.00984
O21 -0.00018 -0.00078 0.00088
O22 0.06129 0.11748 0.09749
O23 0.00037 -0.00349 -0.00210
O24 -0.00150 0.00194 0.00176
Na1 0.00011 -0.00053 0.00040
Na2 -0.01323 -0.00264 -0.01550
Na3 0.00350 0.00321 0.00366
P1 0.00021 -0.00101 0.00052
V1 -0.00598 -0.71232 0.00809
V2 -0.00082 0.00851 -0.00110
As1 0.00011 0.00439 0.00366
Nb1 0.00070 -0.00343 0.00136
Nb2 0.00180 0.00628 -0.00415
Cs1 0.01562 0.00496 0.01227
Cs2 -0.00586 0.00439 0.00626
Cs3 -0.00031 0.00083 0.00021
Cs4 -0.00669 0.00709 -0.00688
Cs5 0.01039 0.00073 -0.01003
Cs6 0.00027 0.00099 0.00020
Cs7 0.00016 0.02771 -0.00044
Cs8 -0.00047 0.00062 -0.00157
Cs9 0.00375 0.00541 -0.00352
Cs10 -0.00044 -0.00022 -0.00012
Cs11 -0.00852 0.00206 0.01355
Cs12 0.00033 -0.00005 0.00059
Cs13 -0.00080 -0.00241 -0.00090
Cs14 0.00086 -0.00365 -0.00005
Cs15 0.00039 -0.00208 -0.00019

V1 moved by -0.00023 -0.01500 0.00002
O1 -0.00149 0.00135 0.00056
O2 -0.00133 0.00494 -0.00065
O3 -0.00013 -0.00044 -0.00124
O4 0.00061 0.00336 -0.00168
O5 0.00309 0.00653 -0.00356
O6 0.00218 0.00099 -0.00018
O7 -0.00592 0.00460 -0.00025
O8 0.00006 -0.00170 0.00113
O9 0.00070 0.00149 0.00213
O10 0.00118 0.00430 0.00489
O11 0.00340 -0.00131 0.00312
O12 -0.00026 0.00034 0.00056
O13 -0.00059 -0.00332 -0.00224
O14 -0.04084 -0.11104 0.09677
O15 -0.00056 -0.00111 0.00017
O16 0.00333 -0.00081 -0.00034
O17 0.05872 -0.08607 -0.00168
O18 0.00093 0.00018 -0.00015
O19 0.04422 -0.39975 0.00919
O20 0.00004 0.00363 -0.00786
O21 -0.00016 -0.00219 -0.00068
O22 -0.05994 -0.11953 -0.09490
O23 -0.00133 0.00624 0.00259
O24 -0.00239 0.00146 0.00282
Na1 0.00025 0.00057 0.00043
Na2 0.01361 0.00404 0.01499
Na3 -0.00354 -0.00393 -0.00376
P1 -0.00244 -0.00062 -0.00231
V1 -0.00125 0.75173 -0.01019
V2 -0.00110 -0.01078 -0.00044
As1 0.00114 -0.00277 -0.00032
Nb1 0.00039 0.00032 -0.00105
Nb2 -0.00059 -0.00557 0.00234
Cs1 -0.01458 -0.00459 -0.01143
Cs2 0.00506 -0.00444 -0.00692
Cs3 -0.00019 -0.00003 0.00013
Cs4 0.00708 -0.00721 0.00785
Cs5 -0.01053 -0.00032 0.00941
Cs6 0.00028 -0.00063 -0.00091
Cs7 0.00082 -0.02712 0.00057
Cs8 -0.00020 -0.00079 -0.00033
Cs9 -0.00406 -0.00490 0.00552
Cs10 -0.00057 0.00059 -0.00013
Cs11 0.00808 -0.00248 -0.01159
Cs12 0.00023 -0.00071 0.00062
Cs13 0.00031 0.00084 0.00055
Cs14 -0.00310 0.00510 0.00113
Cs15 0.00141 0.00159 -0.00271

V1 moved by 0.00408 0.00001 0.01443
O1 -0.00175 0.00080 -0.00402
O2 -0.00222 0.00027 0.00396
O3 -0.00138 -0.00105 -0.00703
O4 -0.00002 0.00259 -0.00502
O5 -0.00478 -0.00531 0.00495
O6 0.00440 0.00004 -0.00111
O7 -0.00201 0.00115 0.00397
O8 -0.00084 -0.00293 -0.00320
O9 0.00135 -0.00190 -0.00394
O10 0.00249 0.00299 0.01372
O11 -0.00566 0.00113 -0.00500
O12 -0.00108 0.00077 -0.00483
O13 -0.00260 0.00121 -0.00638
O14 -0.06091 -0.07598 0.27896
O15 -0.00212 0.00028 -0.00266
O16 0.00458 -0.00031 -0.00380
O17 0.08918 -0.01517 0.07150
O18 0.00097 0.00144 -0.00611
O19 0.02462 -0.01176 0.07527
O20 0.00030 0.00411 -0.00108
O21 0.00074 -0.00166 -0.00339
O22 0.15951 0.10802 0.29526
O23 0.00097 -0.00529 -0.00580
O24 -0.00111 0.00000 -0.00388
Na1 0.00094 -0.00014 0.00357
Na2 0.01519 -0.01779 0.00674
Na3 0.00913 0.00655 0.00788
P1 0.00057 0.00071 0.00835
V1 -0.22599 -0.00154 -0.74756
V2 0.00224 -0.00061 -0.01309
As1 0.00118 -0.00078 0.00791
Nb1 -0.00166 0.00020 0.00710
Nb2 -0.00266 0.00333 0.00619
Cs1 0.01153 0.01315 0.00320
Cs2 -0.00788 0.00472 0.00119
Cs3 0.00005 0.00055 0.00435
Cs4 0.00936 -0.00992 0.00543
Cs5 -0.00834 -0.00519 0.00031
Cs6 0.00019 -0.00017 0.00198
Cs7 -0.00096 0.00396 -0.00572
Cs8 0.00035 -0.00029 0.00020
Cs9 -0.00623 -0.00700 0.00589
Cs10 -0.00099 -0.00004 0.00353
Cs11 -0.00744 0.00833 0.00282
Cs12 0.00019 -0.00019 0.00448
Cs13 0.00083 0.00019 0.00598
Cs14 0.00777 0.00028 -0.00885
Cs15 0.00005 -0.00174 0.00775

V1 moved by -0.00408 -0.00001 -0.01443
O1 -0.00134 -0.00209 0.00342
O2 -0.00122 -0.00007 -0.00425
O3 0.00151 0.00074 0.00644
O4 0.00107 -0.00070 0.00348
O5 0.00686 0.00780 -0.00670
O6 -0.00208 -0.00019 0.00118
O7 0.00222 -0.00422 -0.00400
O8 0.00077 -0.00025 0.00394
O9 0.00073 -0.00009 0.00134
O10 -0.00095 -0.00190 -0.00845
O11 0.00694 0.00070 0.00805
O12 0.00074 -0.00076 0.00456
O13 0.00045 0.00141 -0.00130
O14 0.06831 0.08221 -0.29219
O15 -0.00066 0.00022 0.00349
O16 0.00070 0.00097 0.00342
O17 -0.08735 0.01659 -0.07092
O18 0.00049 -0.00045 0.00488
O19 -0.02349 0.01475 -0.07529
O20 -0.00147 -0.00590 0.00335
O21 -0.00107 -0.00134 0.00358
O22 -0.14679 -0.09737 -0.27668
O23 -0.00187 0.00784 0.00626
O24 -0.00275 0.00340 0.00842
Na1 -0.00059 0.00015 -0.00274
Na2 -0.01481 0.01859 -0.00754
Na3 -0.00899 -0.00699 -0.00786
P1 -0.00270 -0.00226 -0.01003
V1 0.20436 -0.02073 0.74111
V2 -0.00409 -0.00151 0.01158
As1 0.00007 0.00247 -0.00450
Nb1 0.00275 -0.00331 -0.00672
Nb2 0.00386 -0.00248 -0.00814
Cs1 -0.01034 -0.01295 -0.00207
Cs2 0.00703 -0.00464 -0.00194
Cs3 -0.00056 0.00027 -0.00400
Cs4 -0.00904 0.01001 -0.00437
Cs5 0.00831 0.00547 -0.00118
Cs6 0.00034 0.00054 -0.00266
Cs7 0.00187 -0.00321 0.00574
Cs8 -0.00102 0.00012 -0.00213
Cs9 0.00604 0.00767 -0.00394
Cs10 -0.00001 0.00039 -0.00379
Cs11 0.00690 -0.00886 -0.00053
Cs12 0.00038 -0.00054 -0.00327
Cs13 -0.00134 -0.00180 -0.00641
Cs14 -0.00989 0.00114 0.00991
Cs15 0.00171 0.00119 -0.01051

V2 moved by 0.01500 -0.00002 0.00001
O1 -0.00297 -0.00071 -0.00113
O2 0.40240 -0.02515 0.03443
O3 -0.00060 -0.00029 -0.00076
O4 -0.00072 0.00091 -0.00016
O5 0.12911 0.08538 -0.08283
O6 -0.00142 -0.00039 -0.00375
O7 0.10008 -0.08462 -0.01742
O8 0.00216 -0.00306 0.00217
O9 -0.00120 -0.00044 0.00116
O10 0.08888 0.01457 0.06791
O11 0.00294 0.00109 0.00437
O12 -0.00028 0.00001 0.00093
O13 0.00275 -0.00012 -0.00261
O14 -0.00375 -0.00144 0.00244
O15 0.00249 0.00020 -0.00202
O16 0.00329 0.00042 -0.00077
O17 -0.00378 0.00296 0.00037
O18 0.00151 0.00051 0.00016
O19 -0.00554 0.00132 -0.00032
O20 -0.00450 -0.00138 0.00269
O21 0.00067 -0.00202 0.00014
O22 -0.00514 -0.00226 -0.00250
O23 -0.00296 0.00186 0.00093
O24 -0.00201 0.00192 0.00244
Na1 0.00040 -0.00019 0.00005
Na2 0.00476 -0.00359 -0.00368
Na3 0.00384 0.00370 -0.00435
P1 -0.00687 0.00064 -0.00320
V1 0.00996 -0.00010 0.00046
V2 -0.76408 0.00152 -0.00478
As1 0.00278 0.00061 0.00007
Nb1 -0.00077 -0.00127 -0.00069
Nb2 0.00674 0.00069 -0.00017
Cs1 0.00425 0.01393 -0.01182
Cs2 -0.00011 -0.01082 0.01154
Cs3 -0.00007 0.00051 -0.00032
Cs4 0.00232 -0.00581 -0.00924
Cs5 0.00176 0.01334 0.00977
Cs6 -0.00055 -0.00013 0.00009
Cs7 0.03510 -0.00019 0.00037
Cs8 -0.00385 -0.00112 -0.00453
Cs9 0.00306 0.00309 0.00532
Cs10 -0.00069 0.00003 0.00020
Cs11 0.00382 -0.00513 0.00754
Cs12 0.00012 -0.00026 0.00098
Cs13 0.00057 -0.00071 -0.00062
Cs14 -0.00594 0.00235 0.00242
Cs15 0.00206 -0.00035 -0.00125

V2 moved by -0.01500 0.00002 -0.00001
O1 -0.00013 -0.00056 0.00054
O2 -0.37063 0.02244 -0.03071
O3 0.00070 -0.00005 0.00011
O4 0.00175 0.00102 -0.00138
O5 -0.12680 -0.08717 0.08542
O6 0.00368 0.00022 0.00372
O7 -0.09827 0.08399 0.01833
O8 -0.00215 -0.00012 -0.00139
O9 0.00324 -0.00155 -0.00367
O10 -0.08512 -0.01406 -0.06343
O11 -0.00150 0.00074 -0.00118
O12 -0.00005 0.00001 -0.00117
O13 -0.00485 0.00268 -0.00499
O14 0.00204 -0.00018 -0.00035
O15 -0.00516 0.00030 0.00279
O16 0.00203 0.00023 0.00039
O17 0.00626 -0.00297 -0.00079
O18 -0.00002 0.00049 -0.00137
O19 0.00562 0.00009 0.00013
O20 0.00329 -0.00048 -0.00058
O21 -0.00100 -0.00099 0.00005
O22 0.00371 0.00154 0.00130
O23 0.00198 0.00085 -0.00045
O24 -0.00187 0.00149 0.00213
Na1 -0.00004 0.00022 0.00077
Na2 -0.00458 0.00490 0.00286
Na3 -0.00383 -0.00435 0.00427
P1 0.00455 -0.00222 0.00141
V1 -0.00769 -0.00009 -0.00111
V2 0.72301 0.00162 -0.00530
As1 -0.00151 0.00103 0.00327
Nb1 0.00186 -0.00182 0.00101
Nb2 -0.00541 0.00009 -0.00165
Cs1 -0.00307 -0.01344 0.01267
Cs2 -0.00068 0.01062 -0.01200
Cs3 -0.00043 0.00030 0.00066
Cs4 -0.00187 0.00559 0.01008
Cs5 -0.00183 -0.01280 -0.01032
Cs6 0.00108 0.00048 -0.00076
Cs7 -0.03424 0.00080 -0.00026
Cs8 0.00315 0.00095 0.00257
Cs9 -0.00326 -0.00245 -0.00332
Cs10 -0.00032 0.00033 -0.00045
Cs11 -0.00441 0.00473 -0.00538
Cs12 0.00045 -0.00048 0.00025
Cs13 -0.00106 -0.00087 0.00024
Cs14 0.00367 -0.00089 -0.00133
Cs15 -0.00025 -0.00017 -0.00162

V2 moved by 0.00023 0.01500 -0.00002
O1 -0.00192 0.00054 0.00023
O2 -0.01804 0.07626 -0.00090
O3 -0.00007 -0.00003 -0.00048
O4 0.00059 0.00195 -0.00119
O5 0.08378 0.19741 -0.12081
O6 0.00134 0.00193 -0.00023
O7 -0.08982 0.35347 0.05939
O8 0.00017 -0.00641 0.00217
O9 0.00035 0.00114 0.00094
O10 0.01557 0.08944 0.06743
O11 -0.00019 -0.00571 -0.00368
O12 -0.00012 0.00021 0.00056
O13 -0.00059 -0.00136 -0.00215
O14 -0.00177 -0.00331 0.00263
O15 -0.00138 -0.00196 -0.00078
O16 0.00259 -0.00033 -0.00003
O17 0.00321 -0.00465 -0.00038
O18 0.00061 -0.00014 -0.00158
O19 0.00472 -0.00596 0.00077
O20 0.00099 0.00348 -0.00255
O21 -0.00030 -0.00287 -0.00040
O22 -0.00315 -0.00553 -0.00278
O23 -0.00237 0.00389 0.00307
O24 -0.00199 0.00183 0.00243
Na1 0.00024 -0.00019 0.00030
Na2 -0.00942 0.00779 0.00645
Na3 0.00469 0.00698 -0.00585
P1 -0.00012 0.00536 0.00349
V1 0.00096 0.00956 0.00022
V2 -0.00330 -0.76077 -0.00209
As1 0.00096 -0.00093 0.00047
Nb1 0.00050 0.00017 -0.00084
Nb2 0.00117 -0.00500 -0.00034
Cs1 0.01253 0.00597 -0.01141
Cs2 -0.00981 0.00718 -0.00941
Cs3 -0.00020 0.00049 -0.00020
Cs4 -0.00518 0.00321 0.00645
Cs5 0.01397 0.00761 0.01068
Cs6 0.00000 -0.00049 0.00003
Cs7 0.00362 -0.00740 0.00043
Cs8 -0.00102 -0.00607 0.00087
Cs9 0.00294 0.00265 0.00504
Cs10 -0.00054 0.00002 -0.00006
Cs11 -0.00490 0.00122 -0.00811
Cs12 0.00023 -0.00032 0.00031
Cs13 -0.00023 -0.00012 -0.00057
Cs14 -0.00016 0.02897 0.00341
Cs15 0.00088 0.00089 -0.00094

V2 moved by -0.00023 -0.01500 0.00002
O1 -0.00117 -0.00180 -0.00082
O2 0.01366 -0.07490 0.00139
O3 0.00019 -0.00029 -0.00014
O4 0.00045 -0.00001 -0.00037
O5 -0.08908 -0.20161 0.12919
O6 0.00092 -0.00207 0.00027
O7 0.07999 -0.32906 -0.05279
O8 -0.00021 0.00321 -0.00148
O9 0.00171 -0.00311 -0.00350
O10 -0.01535 -0.08681 -0.06270
O11 0.00157 0.00745 0.00661
O12 -0.00022 -0.00019 -0.00083
O13 -0.00159 0.00394 -0.00537
O14 0.00012 0.00164 -0.00053
O15 -0.00142 0.00244 0.00156
O16 0.00274 0.00097 -0.00036
O17 -0.00081 0.00457 -0.00004
O18 0.00088 0.00116 0.00028
O19 -0.00451 0.00752 -0.00096
O20 -0.00213 -0.00523 0.00471
O21 -0.00004 -0.00016 0.00058
O22 0.00187 0.00474 0.00162
O23 0.00141 -0.00120 -0.00253
O24 -0.00188 0.00158 0.00214
Na1 0.00011 0.00021 0.00054
Na2 0.00920 -0.00641 -0.00708
Na3 -0.00486 -0.00759 0.00584
P1 -0.00199 -0.00690 -0.00505
V1 0.00122 -0.00974 -0.00091
V2 0.02106 0.73535 -0.01660
As1 0.00030 0.00256 0.00292
Nb1 0.00056 -0.00324 0.00113
Nb2 0.00008 0.00574 -0.00158
Cs1 -0.01112 -0.00576 0.01230
Cs2 0.00921 -0.00712 0.00882
Cs3 -0.00031 0.00033 0.00055
Cs4 0.00568 -0.00324 -0.00544
Cs5 -0.01371 -0.00729 -0.01123
Cs6 0.00053 0.00085 -0.00069
Cs7 -0.00276 0.00798 -0.00040
Cs8 0.00035 0.00586 -0.00272
Cs9 -0.00319 -0.00201 -0.00306
Cs10 -0.00046 0.00033 -0.00017
Cs11 0.00417 -0.00169 0.01014
Cs12 0.00035 -0.00042 0.00092
Cs13 -0.00027 -0.00146 0.00020
Cs14 -0.00211 -0.02767 -0.00240
Cs15 0.00090 -0.00139 -0.00192

V2 moved by 0.00408 0.00001 0.01443
O1 -0.00361 0.00041 -0.00474
O2 0.13630 -0.00820 0.08500
O3 -0.00070 -0.00142 -0.00783
O4 -0.00126 0.00183 -0.00506
O5 -0.04474 -0.09540 0.16442
O6 -0.00272 -0.00051 -0.00419
O7 0.00919 0.02958 0.07827
O8 0.00021 0.00076 -0.00393
O9 0.00098 -0.00072 -0.00342
O10 0.08183 0.06058 0.36028
O11 0.00113 0.00093 -0.00017
O12 -0.00116 0.00113 -0.00574
O13 -0.00011 0.00136 -0.00469
O14 -0.00477 -0.00451 0.01131
O15 -0.00145 0.00110 -0.00291
O16 0.00281 -0.00073 -0.00376
O17 -0.00101 0.00124 0.00489
O18 0.00187 0.00149 -0.00473
O19 -0.00046 0.00047 0.00443
O20 0.00079 -0.00117 0.00014
O21 0.00091 -0.00367 -0.00384
O22 0.00310 0.00355 0.00532
O23 0.00042 0.00110 -0.00225
O24 -0.00029 0.00083 -0.00212
Na1 -0.00029 0.00023 0.00352
Na2 -0.00204 0.00286 -0.00145
Na3 -0.00413 -0.00532 0.00368
P1 -0.00157 -0.00367 0.00415
V1 0.00294 -0.00046 -0.01218
V2 -0.19832 0.01172 -0.71589
As1 0.00326 -0.00087 0.00826
Nb1 -0.00143 0.00112 0.00569
Nb2 0.00266 0.00182 0.00573
Cs1 -0.00883 -0.00712 -0.00192
Cs2 0.00947 -0.01214 0.00841
Cs3 -0.00084 0.00040 0.00425
Cs4 -0.00864 0.00596 0.00067
Cs5 0.00891 0.01256 0.00515
Cs6 -0.00084 -0.00082 0.00545
Cs7 0.00724 0.00104 -0.00702
Cs8 -0.00194 0.00303 0.01287
Cs9 0.00893 0.00817 0.00870
Cs10 -0.00014 0.00015 0.00379
Cs11 0.00749 -0.01062 0.00438
Cs12 0.00080 -0.00035 0.00503
Cs13 0.00030 -0.00050 0.00146
Cs14 -0.00133 0.00319 -0.00776
Cs15 0.00107 -0.00036 0.00038

V2 moved by -0.00408 -0.00001 -0.01443
O1 0.00059 -0.00171 0.00421
O2 -0.13575 0.00730 -0.08759
O3 0.00084 0.00111 0.00733
O4 0.00235 0.00009 0.00356
O5 0.04246 0.09192 -0.16381
O6 0.00492 0.00035 0.00422
O7 -0.00962 -0.03315 -0.08014
O8 -0.00024 -0.00387 0.00471
O9 0.00111 -0.00130 0.00082
O10 -0.08737 -0.06758 -0.38719
O11 0.00031 0.00089 0.00338
O12 0.00083 -0.00113 0.00552
O13 -0.00210 0.00125 -0.00300
O14 0.00319 0.00297 -0.00952
O15 -0.00130 -0.00060 0.00377
O16 0.00249 0.00140 0.00342
O17 0.00350 -0.00130 -0.00535
O18 -0.00040 -0.00050 0.00354
O19 0.00053 0.00114 -0.00471
O20 -0.00200 -0.00070 0.00215
O21 -0.00127 0.00075 0.00409
O22 -0.00456 -0.00436 -0.00652
O23 -0.00137 0.00161 0.00282
O24 -0.00360 0.00258 0.00674
Na1 0.00065 -0.00020 -0.00272
Na2 0.00216 -0.00163 0.00052
Na3 0.00403 0.00467 -0.00385
P1 -0.00064 0.00203 -0.00600
V1 -0.00074 0.00017 0.01174
V2 0.20449 0.00190 0.74821
As1 -0.00208 0.00256 -0.00490
Nb1 0.00256 -0.00429 -0.00538
Nb2 -0.00135 -0.00104 -0.00778
Cs1 0.01016 0.00748 0.00313
Cs2 -0.01008 0.01196 -0.00907
Cs3 0.00034 0.00041 -0.00394
Cs4 0.00927 -0.00618 0.00042
Cs5 -0.00883 -0.01212 -0.00591
Cs6 0.00141 0.00121 -0.00623
Cs7 -0.00629 -0.00041 0.00714
Cs8 0.00121 -0.00316 -0.01464
Cs9 -0.00935 -0.00772 -0.00683
Cs10 -0.00087 0.00021 -0.00407
Cs11 -0.00831 0.01045 -0.00219
Cs12 -0.00024 -0.00040 -0.00385
Cs13 -0.00082 -0.00110 -0.00184
Cs14 -0.00093 -0.00181 0.00893
Cs15 0.00072 -0.00016 -0.00330

As1 moved by 0.01500 -0.00002 0.00001
O1 0.39654 0.05590 0.01434
O2 -0.00379 -0.00012 0.00078
O3 -0.00359 0.00017 -0.00114
O4 0.07465 0.05951 -0.00552
O5 0.00133 0.00125 -0.00174
O6 -0.00020 0.00024 0.00174
O7 -0.00070 -0.00144 -0.00049
O8 0.00220 -0.00220 -0.00015
O9 0.12864 -0.06835 -0.10968
O10 -0.00254 0.00011 -0.00066
O11 0.00148 0.00114 0.00117
O12 0.09956 -0.03844 0.09801
O13 -0.00476 0.00219 -0.00546
O14 0.00327 0.00048 -0.00130
O15 0.00170 -0.00074 0.00287
O16 -0.00015 -0.00316 -0.00042
O17 0.00289 -0.00032 0.00088
O18 0.00306 0.00155 -0.00270
O19 0.00175 0.00134 -0.00021
O20 -0.00106 -0.00085 0.00119
O21 -0.00618 -0.00019 0.00056
O22 -0.00068 -0.00054 -0.00077
O23 -0.00140 0.00166 -0.00020
O24 -0.00646 0.00369 0.00401
Na1 0.00459 -0.00421 0.00486
Na2 0.00004 0.00046 -0.00007
Na3 -0.00004 -0.00009 0.00024
P1 -0.00620 -0.00065 0.00076
V1 -0.00103 -0.00061 0.00090
V2 0.00119 -0.00078 0.00143
As1 -0.73882 -0.00156 -0.00082
Nb1 0.00938 -0.00337 -0.00073
Nb2 0.00387 0.00003 -0.00115
Cs1 0.00480 -0.00341 -0.00553
Cs2 -0.00037 0.00021 -0.00080
Cs3 0.00499 0.00726 0.00750
Cs4 0.00396 0.00434 -0.00486
Cs5 -0.00002 -0.00006 -0.00094
Cs6 0.03048 0.00059 0.00010
Cs7 -0.00031 0.00053 -0.00031
Cs8 -0.00106 0.00011 0.00080
Cs9 0.00345 -0.01472 0.01474
Cs10 -0.00036 0.00814 -0.01166
Cs11 -0.00095 0.00514 0.01038
Cs12 0.00042 -0.00895 -0.00953
Cs13 -0.00540 -0.00185 -0.00010
Cs14 -0.00016 0.00067 0.00110
Cs15 0.00197 -0.00008 -0.00145

As1 moved by -0.01500 0.00002 -0.00001
O1 -0.36143 -0.05011 -0.01293
O2 0.00039 0.00030 -0.00106
O3 0.00372 -0.00049 0.00061
O4 -0.07234 -0.05652 0.00394
O5 0.00079 0.00130 -0.00009
O6 0.00247 -0.00040 -0.00169
O7 0.00086 -0.00161 0.00043
O8 -0.00222 -0.00095 0.00090
O9 -0.12710 0.06962 0.11238
O10 0.00406 0.00099 0.00595
O11 -0.00007 0.00067 0.00194
O12 -0.09886 0.03939 -0.10069
O13 0.00259 0.00041 -0.00219
O14 -0.00490 -0.00207 0.00326
O15 -0.00444 0.00124 -0.00204
O16 0.00550 0.00381 0.00004
O17 -0.00042 0.00028 -0.00133
O18 -0.00157 -0.00053 0.00146
O19 -0.00163 0.00021 -0.00001
O20 -0.00013 -0.00099 0.00100
O21 0.00584 -0.00272 -0.00035
O22 -0.00070 -0.00022 -0.00041
O23 0.00044 0.00104 0.00073
O24 0.00257 -0.00030 0.00058
Na1 -0.00423 0.00430 -0.00410
Na2 0.00002 0.00081 -0.00076
Na3 -0.00004 -0.00053 -0.00035
P1 0.00397 -0.00096 -0.00249
V1 0.00323 0.00036 -0.00149
V2 -0.00309 -0.00139 -0.00291
As1 0.70041 -0.00904 -0.00057
Nb1 -0.00829 0.00021 0.00106
Nb2 -0.00260 0.00074 -0.00082
Cs1 -0.00354 0.00373 0.00660
Cs2 -0.00038 -0.00019 0.00011
Cs3 -0.00548 -0.00651 -0.00726
Cs4 -0.00348 -0.00447 0.00597
Cs5 0.00002 0.00037 0.00019
Cs6 -0.03022 -0.00019 -0.00082
Cs7 0.00126 0.00007 0.00038
Cs8 0.00037 -0.00028 -0.00271
Cs9 -0.00374 0.01521 -0.01264
Cs10 -0.00067 -0.00774 0.01135
Cs11 0.00031 -0.00553 -0.00812
Cs12 0.00012 0.00814 0.01066
Cs13 0.00490 0.00021 -0.00028
Cs14 -0.00211 0.00078 0.00000
Cs15 -0.00018 -0.00043 -0.00144

As1 moved by 0.00023 0.01500 -0.00002
O1 0.05624 0.07070 0.00294
O2 -0.00129 0.00142 -0.00021
O3 0.00187 0.00234 0.00272
O4 0.05678 0.35234 -0.01920
O5 0.00086 0.00154 -0.00049
O6 0.00075 0.00167 0.00005
O7 -0.00020 -0.00014 -0.00040
O8 0.00046 -0.00338 -0.00157
O9 -0.06715 0.13364 0.11645
O10 0.00168 0.00468 0.00513
O11 0.00061 0.00002 0.00136
O12 -0.03822 0.09879 -0.09813
O13 -0.00041 -0.00275 -0.00161
O14 -0.00142 -0.00445 0.00437
O15 -0.00099 -0.00178 0.00077
O16 0.00342 -0.00583 -0.00051
O17 0.00111 -0.00169 -0.00007
O18 0.00096 -0.00265 0.00006
O19 0.00016 -0.00241 -0.00151
O20 -0.00032 -0.00116 0.00116
O21 -0.00369 -0.00484 0.00012
O22 -0.00071 -0.00049 -0.00054
O23 -0.00145 0.00420 -0.00159
O24 -0.00006 -0.00279 0.00100
Na1 -0.00417 0.00519 -0.00444
Na2 0.00002 0.00093 -0.00035
Na3 -0.00003 -0.00046 0.00027
P1 -0.00125 0.00267 -0.00088
V1 0.00173 0.00343 -0.00216
V2 -0.00112 -0.00283 -0.00245
As1 -0.00076 -0.69339 -0.00252
Nb1 -0.00074 0.00773 0.00025
Nb2 0.00041 -0.00338 -0.00265
Cs1 -0.00296 0.00337 0.00614
Cs2 -0.00036 -0.00017 -0.00005
Cs3 0.00688 0.00145 0.01219
Cs4 0.00494 -0.00024 -0.00749
Cs5 0.00005 0.00041 -0.00021
Cs6 -0.00098 -0.00529 -0.00078
Cs7 0.00071 -0.00064 0.00047
Cs8 -0.00035 -0.00106 -0.00261
Cs9 -0.01481 0.00356 -0.01210
Cs10 0.00622 0.00633 -0.00812
Cs11 0.00455 0.00365 0.00730
Cs12 -0.00751 0.00196 0.01168
Cs13 0.00068 0.02696 -0.00079
Cs14 -0.00116 0.00180 0.00014
Cs15 0.00106 0.00106 -0.00115

As1 moved by -0.00023 -0.01500 0.00002
O1 -0.06055 -0.07323 -0.00355
O2 -0.00211 -0.00124 -0.00007
O3 -0.00176 -0.00266 -0.00332
O4 -0.06353 -0.38766 0.02035
O5 0.00126 0.00101 -0.00134
O6 0.00151 -0.00183 -0.00002
O7 0.00036 -0.00290 0.00034
O8 -0.00050 0.00022 0.00233
O9 0.06578 -0.13471 -0.11327
O10 -0.00016 -0.00358 0.00018
O11 0.00081 0.00179 0.00176
O12 0.03698 -0.09985 0.09569
O13 -0.00176 0.00536 -0.00604
O14 -0.00021 0.00286 -0.00243
O15 -0.00176 0.00228 0.00005
O16 0.00183 0.00648 0.00014
O17 0.00137 0.00164 -0.00037
O18 0.00051 0.00365 -0.00125
O19 -0.00003 0.00397 0.00128
O20 -0.00086 -0.00067 0.00103
O21 0.00335 0.00183 0.00008
O22 -0.00067 -0.00028 -0.00064
O23 0.00050 -0.00152 0.00211
O24 -0.00380 0.00620 0.00359
Na1 0.00446 -0.00516 0.00519
Na2 0.00004 0.00033 -0.00049
Na3 -0.00004 -0.00016 -0.00038
P1 -0.00094 -0.00426 -0.00089
V1 0.00046 -0.00368 0.00159
V2 -0.00078 0.00065 0.00095
As1 0.01527 0.73346 -0.00027
Nb1 0.00188 -0.01084 0.00009
Nb2 0.00087 0.00416 0.00073
Cs1 0.00420 -0.00306 -0.00506
Cs2 -0.00039 0.00019 -0.00065
Cs3 -0.00744 -0.00063 -0.01191
Cs4 -0.00450 0.00015 0.00859
Cs5 -0.00004 -0.00010 -0.00053
Cs6 0.00158 0.00565 0.00008
Cs7 0.00025 0.00125 -0.00040
Cs8 -0.00034 0.00089 0.00070
Cs9 0.01463 -0.00295 0.01419
Cs10 -0.00716 -0.00599 0.00777
Cs11 -0.00515 -0.00409 -0.00502
Cs12 0.00815 -0.00270 -0.01057
Cs13 -0.00121 -0.02831 0.00043
Cs14 -0.00109 -0.00035 0.00097
Cs15 0.00073 -0.00158 -0.00174

As1 moved by 0.00408 0.00001 0.01443
O1 0.11702 0.01710 0.06773
O2 -0.00149 0.00074 -0.00324
O3 -0.00682 -0.00150 -0.00498
O4 0.01621 -0.00150 0.06390
O5 0.00223 0.00304 -0.00633
O6 0.00210 -0.00042 -0.00278
O7 0.00018 -0.00189 -0.00351
O8 0.00124 -0.00242 -0.00304
O9 -0.07469 0.09655 0.21831
O10 -0.00087 0.00014 -0.00310
O11 0.00008 0.00036 -0.00375
O12 0.11875 -0.10037 0.32684
O13 0.00033 -0.00133 0.00392
O14 0.00101 0.00043 -0.00268
O15 0.00038 0.00008 -0.00218
O16 0.00202 0.00032 0.00538
O17 0.00157 -0.00056 -0.00309
O18 0.00258 0.00455 -0.00556
O19 0.00023 -0.00081 -0.00344
O20 -0.00037 0.00108 -0.00405
O21 -0.00266 -0.00100 0.00563
O22 -0.00261 -0.00169 -0.00584
O23 -0.00082 -0.00052 -0.00268
O24 -0.00680 0.00570 0.01030
Na1 0.00817 -0.00834 0.00376
Na2 0.00038 0.00021 0.00271
Na3 0.00034 -0.00013 0.00307
P1 -0.00397 -0.00035 0.00719
V1 0.00149 0.00167 0.00596
V2 -0.00191 -0.00215 0.00686
As1 -0.18585 -0.01259 -0.70389
Nb1 0.00308 -0.00259 -0.01274
Nb2 0.00145 0.00127 0.00727
Cs1 -0.00473 0.00482 0.00772
Cs2 -0.00075 0.00015 0.00323
Cs3 0.00879 0.01242 0.00410
Cs4 -0.00379 -0.00504 0.00330
Cs5 -0.00026 0.00013 0.00348
Cs6 0.00905 0.00015 -0.00859
Cs7 0.00079 0.00023 0.00388
Cs8 -0.00046 0.00048 0.00709
Cs9 0.01189 -0.01454 0.00896
Cs10 -0.01060 -0.00602 -0.00012
Cs11 0.00672 0.00693 0.00835
Cs12 -0.00792 0.00687 0.00069
Cs13 -0.00126 -0.00003 -0.00726
Cs14 -0.00103 0.00102 0.00280
Cs15 0.00153 -0.00058 0.00045

As1 moved by -0.00408 -0.00001 -0.01443
O1 -0.11860 -0.01791 -0.06982
O2 -0.00191 -0.00056 0.00296
O3 0.00696 0.00116 0.00439
O4 -0.01483 0.00599 -0.06575
O5 -0.00011 -0.00049 0.00450
O6 0.00016 0.00026 0.00282
O7 -0.00003 -0.00115 0.00345
O8 -0.00128 -0.00072 0.00380
O9 0.06910 -0.09134 -0.21251
O10 0.00238 0.00097 0.00841
O11 0.00133 0.00145 0.00685
O12 -0.13106 0.11356 -0.35729
O13 -0.00251 0.00393 -0.01151
O14 -0.00264 -0.00203 0.00465
O15 -0.00314 0.00043 0.00299
O16 0.00332 0.00034 -0.00574
O17 0.00092 0.00051 0.00265
O18 -0.00110 -0.00353 0.00432
O19 -0.00010 0.00234 0.00320
O20 -0.00081 -0.00291 0.00622
O21 0.00231 -0.00199 -0.00543
O22 0.00123 0.00092 0.00466
O23 -0.00012 0.00321 0.00320
O24 0.00291 -0.00227 -0.00573
Na1 -0.00789 0.00847 -0.00302
Na2 -0.00033 0.00106 -0.00354
Na3 -0.00041 -0.00049 -0.00318
P1 0.00178 -0.00127 -0.00891
V1 0.00069 -0.00190 -0.00654
V2 0.00002 -0.00002 -0.00835
As1 0.20472 -0.00893 0.73085
Nb1 -0.00198 -0.00055 0.01303
Nb2 -0.00019 -0.00049 -0.00920
Cs1 0.00595 -0.00449 -0.00665
Cs2 -0.00001 -0.00013 -0.00392
Cs3 -0.00941 -0.01173 -0.00382
Cs4 0.00421 0.00492 -0.00226
Cs5 0.00026 0.00019 -0.00422
Cs6 -0.00845 0.00021 0.00790
Cs7 0.00016 0.00037 -0.00378
Cs8 -0.00023 -0.00064 -0.00901
Cs9 -0.01196 0.01487 -0.00691
Cs10 0.00960 0.00640 -0.00010
Cs11 -0.00726 -0.00724 -0.00606
Cs12 0.00856 -0.00766 0.00055
Cs13 0.00076 -0.00161 0.00688
Cs14 -0.00123 0.00043 -0.00170
Cs15 0.00026 0.00007 -0.00333

Nb1 moved by 0.01500 -0.00002 0.00001
O1 -0.00508 -0.00302 -0.00062
O2 -0.00038 0.00004 -0.00073
O3 0.00274 0.00231 0.00401
O4 -0.00624 0.00145 -0.00110
O5 0.00093 0.00063 -0.00063
O6 0.00538 -0.00050 -0.00274
O7 0.00060 -0.00121 0.00024
O8 -0.00215 -0.00159 0.00069
O9 -0.00287 0.00058 -0.00047
O10 0.00445 0.00139 0.00512
O11 -0.00031 0.00073 0.00147
O12 -0.00481 0.00080 -0.00078
O13 0.07521 -0.01836 0.06452
O14 -0.00424 -0.00179 0.00513
O15 -0.00367 0.00073 -0.00169
O16 0.35660 0.04913 0.04616
O17 -0.00109 0.00045 -0.00117
O18 -0.00396 0.00031 0.00105
O19 -0.00102 0.00082 0.00038
O20 -0.00068 -0.00044 0.00181
O21 0.06674 0.05070 -0.00381
O22 -0.00009 -0.00019 0.00083
O23 0.00019 0.00048 0.00105
O24 0.14535 -0.08283 -0.11869
Na1 0.00582 -0.00493 -0.00402
Na2 0.00011 0.00045 -0.00086
Na3 0.00019 -0.00010 -0.00040
P1 0.00345 -0.00023 -0.00137
V1 0.00331 -0.00001 -0.00318
V2 -0.00226 -0.00110 -0.00245
As1 0.00944 -0.00060 0.00182
Nb1 -0.69099 0.00378 0.01290
Nb2 -0.00450 0.00009 -0.00336
Cs1 0.00318 -0.00298 0.00437
Cs2 -0.00055 0.00012 0.00006
Cs3 0.00727 0.00822 -0.00878
Cs4 0.00462 0.00496 0.00704
Cs5 -0.00014 0.00007 -0.00004
Cs6 -0.00473 -0.00097 0.00015
Cs7 0.00092 0.00029 -0.00049
Cs8 0.00075 -0.00008 -0.00076
Cs9 0.00359 -0.01383 -0.01140
Cs10 0.00073 0.00813 0.01025
Cs11 0.00119 0.00487 -0.00708
Cs12 0.00319 -0.00869 0.01033
Cs13 0.03707 0.00054 0.00027
Cs14 -0.00244 0.00128 0.00120
Cs15 -0.00083 0.00014 -0.00427

Nb1 moved by -0.01500 0.00002 -0.00001
O1 0.00197 0.00179 0.00003
O2 -0.00302 0.00014 0.00047
O3 -0.00263 -0.00266 -0.00467
O4 0.00735 0.00035 -0.00045
O5 0.00119 0.00193 -0.00118
O6 -0.00319 0.00035 0.00283
O7 -0.00044 -0.00184 -0.00029
O8 0.00213 -0.00159 0.00007
O9 0.00499 -0.00254 -0.00217
O10 -0.00297 -0.00029 0.00018
O11 0.00175 0.00107 0.00170
O12 0.00451 -0.00076 0.00054
O13 -0.07883 0.01985 -0.07069
O14 0.00262 0.00018 -0.00329
O15 0.00092 -0.00025 0.00256
O16 -0.38021 -0.05397 -0.05141
O17 0.00361 -0.00050 0.00074
O18 0.00546 0.00066 -0.00217
O19 0.00115 0.00074 -0.00060
O20 -0.00050 -0.00139 0.00038
O21 -0.06872 -0.05346 0.00347
O22 -0.00130 -0.00058 -0.00203
O23 -0.00115 0.00223 -0.00053
O24 -0.14730 0.08143 0.11662
Na1 -0.00554 0.00490 0.00479
Na2 -0.00006 0.00083 0.00002
Na3 -0.00027 -0.00052 0.00028
P1 -0.00567 -0.00132 -0.00047
V1 -0.00116 -0.00025 0.00266
V2 0.00036 -0.00107 0.00095
As1 -0.00824 0.00231 0.00158
Nb1 0.72207 0.00427 -0.00181
Nb2 0.00585 0.00069 0.00145
Cs1 -0.00199 0.00331 -0.00334
Cs2 -0.00020 -0.00010 -0.00077
Cs3 -0.00785 -0.00732 0.00906
Cs4 -0.00422 -0.00502 -0.00594
Cs5 0.00015 0.00024 -0.00072
Cs6 0.00527 0.00127 -0.00082
Cs7 0.00003 0.00031 0.00057
Cs8 -0.00144 -0.00010 -0.00118
Cs9 -0.00369 0.01456 0.01351
Cs10 -0.00171 -0.00795 -0.01071
Cs11 -0.00176 -0.00539 0.00944
Cs12 -0.00256 0.00809 -0.00926
Cs13 -0.03760 -0.00212 -0.00062
Cs14 0.00020 0.00016 -0.00016
Cs15 0.00263 -0.00065 0.00140

Nb1 moved by 0.00023 0.01500 -0.00002
O1 -0.00094 -0.00775 0.00014
O2 -0.00206 -0.00087 -0.00043
O3 -0.00004 -0.00558 -0.00169
O4 -0.00181 -0.00282 -0.00012
O5 0.00125 0.00204 -0.00131
O6 0.00085 -0.00157 0.00003
O7 0.00053 -0.00361 0.00021
O8 -0.00063 0.00247 0.00294
O9 0.00256 -0.00529 -0.00224
O10 -0.00012 -0.00281 -0.00132
O11 0.00105 0.00195 0.00120
O12 0.00056 -0.00466 0.00087
O13 -0.01865 0.08140 -0.07606
O14 0.00045 0.00363 -0.00137
O15 -0.00172 0.00246 -0.00046
O16 0.05758 0.06818 0.00598
O17 0.00178 0.00120 -0.00024
O18 0.00250 0.00335 -0.00369
O19 -0.00023 0.00228 0.00082
O20 -0.00052 -0.00178 0.00089
O21 0.05897 0.38959 -0.03704
O22 -0.00113 -0.00016 -0.00138
O23 0.00032 0.00040 0.00146
O24 -0.07969 0.13180 0.10607
Na1 -0.00406 0.00528 0.00457
Na2 -0.00007 0.00092 -0.00030
Na3 -0.00022 -0.00079 -0.00030
P1 -0.00144 -0.00712 0.00141
V1 0.00090 -0.00198 0.00154
V2 -0.00069 0.00063 0.00197
As1 -0.00105 0.01014 0.00115
Nb1 -0.01666 -0.71398 -0.00188
Nb2 0.00067 0.00356 -0.00082
Cs1 -0.00237 0.00413 -0.00372
Cs2 -0.00024 -0.00033 -0.00047
Cs3 0.00899 0.00097 -0.01182
Cs4 0.00549 0.00059 0.00969
Cs5 0.00010 0.00042 -0.00021
Cs6 0.00228 0.03379 -0.00098
Cs7 0.00046 0.00096 0.00052
Cs8 -0.00027 0.00098 -0.00105
Cs9 -0.01501 0.00484 0.01446
Cs10 0.00584 0.00641 0.00746
Cs11 0.00494 0.00505 -0.00532
Cs12 -0.00777 0.00082 -0.00864
Cs13 -0.00126 -0.00615 -0.00112
Cs14 -0.00051 -0.00083 -0.00044
Cs15 0.00110 -0.00212 0.00105

Nb1 moved by -0.00023 -0.01500 0.00002
O1 -0.00201 0.00641 -0.00073
O2 -0.00134 0.00104 0.00016
O3 0.00018 0.00524 0.00128
O4 0.00282 0.00479 -0.00143
O5 0.00087 0.00054 -0.00052
O6 0.00145 0.00140 0.00000
O7 -0.00036 0.00053 -0.00026
O8 0.00058 -0.00555 -0.00215
O9 -0.00052 0.00324 -0.00038
O10 0.00165 0.00389 0.00653
O11 0.00037 -0.00013 0.00191
O12 -0.00093 0.00463 -0.00110
O13 0.01756 -0.07728 0.07012
O14 -0.00209 -0.00517 0.00334
O15 -0.00104 -0.00194 0.00127
O16 -0.05256 -0.06575 -0.00683
O17 0.00072 -0.00124 -0.00018
O18 -0.00100 -0.00233 0.00241
O19 0.00036 -0.00074 -0.00104
O20 -0.00067 -0.00009 0.00133
O21 -0.05348 -0.36277 0.03371
O22 -0.00025 -0.00060 0.00020
O23 -0.00127 0.00232 -0.00090
O24 0.08002 -0.12902 -0.10671
Na1 0.00446 -0.00516 -0.00379
Na2 0.00012 0.00037 -0.00054
Na3 0.00015 0.00016 0.00018
P1 -0.00076 0.00541 -0.00312
V1 0.00129 0.00175 -0.00213
V2 -0.00120 -0.00278 -0.00342
As1 0.00223 -0.00843 0.00223
Nb1 0.00693 0.67846 0.00979
Nb2 0.00057 -0.00278 -0.00123
Cs1 0.00361 -0.00374 0.00475
Cs2 -0.00051 0.00033 -0.00024
Cs3 -0.00931 -0.00022 0.01192
Cs4 -0.00493 -0.00076 -0.00847
Cs5 -0.00009 -0.00010 -0.00054
Cs6 -0.00174 -0.03339 0.00027
Cs7 0.00049 -0.00036 -0.00044
Cs8 -0.00041 -0.00114 -0.00088
Cs9 0.01456 -0.00441 -0.01232
Cs10 -0.00691 -0.00596 -0.00775
Cs11 -0.00561 -0.00542 0.00758
Cs12 0.00821 -0.00166 0.00973
Cs13 0.00081 0.00456 0.00075
Cs14 -0.00173 0.00226 0.00148
Cs15 0.00069 0.00160 -0.00391

Nb1 moved by 0.00408 0.00001 0.01443
O1 -0.00264 -0.00227 0.00681
O2 -0.00140 0.00100 -0.00391
O3 -0.00053 -0.00359 -0.00463
O4 -0.00021 0.00166 0.00634
O5 0.00227 0.00167 -0.00558
O6 0.00096 -0.00035 -0.00380
O7 0.00051 -0.00086 -0.00321
O8 -0.00032 -0.00102 -0.00330
O9 -0.00154 0.00102 0.00772
O10 0.00154 -0.00027 -0.00014
O11 -0.00047 0.00021 -0.00558
O12 0.00062 -0.00196 0.00602
O13 0.08798 -0.07844 0.34495
O14 0.00029 -0.00055 0.00015
O15 -0.00270 0.00061 -0.00469
O16 0.14550 0.01976 0.08190
O17 -0.00216 -0.00019 -0.00452
O18 0.00274 0.00173 -0.00600
O19 -0.00066 0.00026 -0.00310
O20 0.00049 -0.00005 -0.00424
O21 0.01459 -0.01940 0.06428
O22 -0.00165 -0.00176 -0.00702
O23 -0.00018 0.00146 -0.00324
O24 -0.07069 0.07918 0.17823
Na1 -0.00407 0.00490 0.00361
Na2 -0.00045 0.00019 0.00320
Na3 -0.00048 -0.00042 0.00377
P1 0.00062 -0.00171 0.00851
V1 0.00431 0.00105 0.00509
V2 -0.00215 -0.00203 0.00454
As1 0.00219 0.00049 -0.01096
Nb1 -0.18788 -0.00144 -0.69847
Nb2 0.00025 0.00056 0.00691
Cs1 0.00788 -0.00843 0.00682
Cs2 -0.00010 -0.00015 0.00425
Cs3 -0.00681 -0.00638 0.00290
Cs4 0.00833 0.00948 0.00410
Cs5 0.00041 0.00033 0.00432
Cs6 -0.00069 0.00072 -0.00778
Cs7 0.00065 0.00041 0.00259
Cs8 -0.00018 0.00019 0.00207
Cs9 -0.01030 0.00809 -0.00292
Cs10 0.00717 0.00993 0.00728
Cs11 -0.00755 -0.00525 0.00020
Cs12 0.00851 -0.01019 0.00816
Cs13 0.01105 -0.00055 -0.00799
Cs14 -0.00329 0.00268 0.00945
Cs15 0.00028 -0.00027 0.00688

Nb1 moved by -0.00408 -0.00001 -0.01443
O1 -0.00048 0.00100 -0.00736
O2 -0.00196 -0.00080 0.00359
O3 0.00062 0.00326 0.00392
O4 0.00128 0.00031 -0.00783
O5 -0.00014 0.00085 0.00372
O6 0.00128 0.00019 0.00380
O7 -0.00034 -0.00214 0.00313
O8 0.00031 -0.00216 0.00399
O9 0.00356 -0.00298 -0.01014
O10 0.00006 0.00140 0.00554
O11 0.00188 0.00158 0.00861
O12 -0.00092 0.00197 -0.00628
O13 -0.08373 0.07294 -0.32732
O14 -0.00197 -0.00110 0.00192
O15 -0.00002 -0.00012 0.00549
O16 -0.14488 -0.02070 -0.08073
O17 0.00453 0.00013 0.00402
O18 -0.00123 -0.00072 0.00469
O19 0.00076 0.00128 0.00286
O20 -0.00165 -0.00173 0.00637
O21 -0.01452 0.01571 -0.06278
O22 0.00028 0.00098 0.00582
O23 -0.00078 0.00121 0.00372
O24 0.07234 -0.08079 -0.17753
Na1 0.00445 -0.00490 -0.00274
Na2 0.00050 0.00107 -0.00401
Na3 0.00041 -0.00019 -0.00384
P1 -0.00286 0.00015 -0.01014
V1 -0.00203 -0.00127 -0.00570
V2 0.00021 -0.00017 -0.00607
As1 -0.00092 0.00112 0.01426
Nb1 0.18126 0.01379 0.67457
Nb2 0.00105 0.00021 -0.00872
Cs1 -0.00647 0.00856 -0.00569
Cs2 -0.00065 0.00017 -0.00490
Cs3 0.00630 0.00721 -0.00244
Cs4 -0.00771 -0.00937 -0.00307
Cs5 -0.00040 -0.00002 -0.00502
Cs6 0.00121 -0.00042 0.00704
Cs7 0.00031 0.00019 -0.00250
Cs8 -0.00051 -0.00036 -0.00395
Cs9 0.01001 -0.00747 0.00467
Cs10 -0.00825 -0.00970 -0.00752
Cs11 0.00680 0.00473 0.00194
Cs12 -0.00801 0.00955 -0.00695
Cs13 -0.01149 -0.00100 0.00757
Cs14 0.00097 -0.00117 -0.00820
Cs15 0.00154 -0.00024 -0.00978

Nb2 moved by 0.01500 -0.00002 0.00001
O1 -0.00291 -0.00100 0.00154
O2 -0.00552 0.00025 -0.00427
O3 0.08946 0.02994 0.09091
O4 -0.00153 0.00096 -0.00105
O5 -0.00295 0.00074 0.00147
O6 0.37025 -0.00510 0.00492
O7 -0.00214 -0.00099 0.00046
O8 -0.00661 -0.00087 0.00056
O9 0.00037 -0.00090 -0.00131
O10 0.00019 0.00046 0.00177
O11 -0.00361 -0.00040 0.00092
O12 -0.00436 -0.00025 -0.00122
O13 -0.00104 0.00116 -0.00405
O14 -0.00088 -0.00073 0.00144
O15 -0.00637 0.00246 0.00065
O16 0.00646 0.00123 0.00334
O17 0.00596 -0.00059 -0.00338
O18 -0.00388 -0.00059 0.00020
O19 0.00135 -0.00134 0.00132
O20 0.09827 0.07348 -0.07721
O21 0.00162 -0.00033 -0.00034
O22 0.00089 0.00081 0.00282
O23 0.09108 -0.09454 -0.02283
O24 -0.00006 -0.00014 -0.00084
Na1 0.00470 0.00436 0.00538
Na2 0.00334 0.00402 -0.00429
Na3 0.00454 -0.00466 -0.00336
P1 0.00873 -0.00053 -0.00107
V1 -0.00409 0.00113 -0.00216
V2 0.00510 -0.00062 -0.00044
As1 0.00385 0.00054 0.00167
Nb1 -0.00458 -0.00144 0.00119
Nb2 -0.69293 0.00289 -0.00586
Cs1 0.00045 0.00026 0.00119
Cs2 0.00297 0.01192 0.01008
Cs3 0.00514 -0.00698 0.00922
Cs4 0.00010 -0.00017 0.00090
Cs5 0.00269 -0.00972 0.01092
Cs6 -0.00092 0.00000 0.00216
Cs7 -0.00285 -0.00091 -0.00368
Cs8 0.03776 -0.00154 0.00018
Cs9 -0.00017 0.00022 0.00041
Cs10 0.00310 -0.00840 -0.01152
Cs11 -0.00022 -0.00009 0.00073
Cs12 0.00264 0.00553 -0.00745
Cs13 0.00084 -0.00088 -0.00032
Cs14 -0.00007 0.00066 0.00088
Cs15 -0.00414 0.00074 -0.00060

Nb2 moved by -0.01500 0.00002 -0.00001
O1 -0.00017 -0.00026 -0.00216
O2 0.00214 -0.00007 0.00407
O3 -0.09081 -0.02937 -0.08889
O4 0.00261 0.00099 -0.00050
O5 0.00511 0.00183 -0.00320
O6 -0.39946 0.00564 -0.00563
O7 0.00234 -0.00206 -0.00048
O8 0.00665 -0.00217 0.00017
O9 0.00172 -0.00110 -0.00128
O10 0.00137 0.00066 0.00363
O11 0.00509 0.00219 0.00222
O12 0.00407 0.00027 0.00087
O13 -0.00112 0.00144 -0.00355
O14 -0.00077 -0.00088 0.00051
O15 0.00361 -0.00198 0.00016
O16 -0.00122 -0.00060 -0.00378
O17 -0.00361 0.00055 0.00301
O18 0.00544 0.00158 -0.00147
O19 -0.00126 0.00294 -0.00160
O20 -0.10025 -0.07255 0.07647
O21 -0.00198 -0.00269 0.00055
O22 -0.00227 -0.00162 -0.00410
O23 -0.09336 0.09430 0.02257
O24 -0.00384 0.00362 0.00552
Na1 -0.00447 -0.00430 -0.00452
Na2 -0.00340 -0.00274 0.00346
Na3 -0.00473 0.00401 0.00324
P1 -0.01102 -0.00114 -0.00066
V1 0.00642 -0.00139 0.00163
V2 -0.00705 -0.00155 -0.00117
As1 -0.00263 0.00110 0.00178
Nb1 0.00578 -0.00169 -0.00092
Nb2 0.72931 -0.00350 0.00570
Cs1 0.00082 0.00004 -0.00016
Cs2 -0.00363 -0.01209 -0.01095
Cs3 -0.00575 0.00776 -0.00884
Cs4 0.00037 0.00007 0.00014
Cs5 -0.00260 0.01020 -0.01185
Cs6 0.00147 0.00037 -0.00292
Cs7 0.00380 0.00152 0.00384
Cs8 -0.03845 0.00134 -0.00210
Cs9 -0.00010 0.00037 0.00158
Cs10 -0.00405 0.00891 0.01147
Cs11 -0.00042 -0.00033 0.00149
Cs12 -0.00203 -0.00638 0.00881
Cs13 -0.00136 -0.00070 -0.00005
Cs14 -0.00221 0.00080 0.00020
Cs15 0.00594 -0.00129 -0.00228

Nb2 moved by 0.00023 0.01500 -0.00002
O1 -0.00100 0.00089 -0.00081
O2 -0.00197 0.00229 -0.00078
O3 0.03115 0.08507 0.08323
O4 0.00131 0.00328 0.00121
O5 0.00281 0.00540 -0.00501
O6 -0.00143 0.06074 -0.00124
O7 -0.00141 0.00198 0.00247
O8 0.00414 -0.00848 0.00131
O9 0.00071 -0.00041 -0.00142
O10 0.00071 0.00079 0.00207
O11 -0.00067 -0.00443 0.00014
O12 -0.00090 0.00243 -0.00150
O13 -0.00107 0.00090 -0.00394
O14 -0.00071 -0.00079 0.00061
O15 0.00031 -0.00552 0.00066
O16 0.00278 -0.00103 -0.00022
O17 0.00144 -0.00177 -0.00079
O18 -0.00057 -0.00378 0.00034
O19 0.00060 -0.00423 0.00314
O20 0.07793 0.19056 -0.14152
O21 -0.00091 -0.00275 0.00212
O22 -0.00207 -0.00687 -0.00646
O23 -0.08974 0.31868 0.05872
O24 -0.00190 -0.00135 0.00036
Na1 0.00473 0.00363 0.00509
Na2 0.00483 0.00657 -0.00590
Na3 -0.00811 0.00664 0.00640
P1 -0.00115 0.01054 -0.00074
V1 0.00223 0.00579 0.00224
V2 -0.00056 -0.00644 0.00064
As1 0.00031 -0.00289 0.00265
Nb1 0.00015 0.00162 0.00042
Nb2 -0.01627 -0.69816 -0.00058
Cs1 0.00064 0.00024 0.00026
Cs2 0.01137 0.00681 0.00982
Cs3 -0.00728 0.00300 -0.01254
Cs4 0.00025 -0.00021 0.00061
Cs5 -0.01031 0.00597 -0.00873
Cs6 0.00018 -0.00095 0.00205
Cs7 -0.00003 -0.00667 0.00297
Cs8 0.00246 -0.00751 -0.00072
Cs9 -0.00026 0.00017 0.00079
Cs10 -0.00777 0.00417 0.00659
Cs11 -0.00037 -0.00013 0.00109
Cs12 0.00472 0.00134 -0.00568
Cs13 -0.00033 0.00007 -0.00029
Cs14 -0.00106 0.00174 0.00113
Cs15 0.00203 0.03309 -0.00023

Nb2 moved by -0.00023 -0.01500 0.00002
O1 -0.00208 -0.00218 0.00027
O2 -0.00144 -0.00212 0.00049
O3 -0.02951 -0.08631 -0.08211
O4 -0.00028 -0.00141 -0.00276
O5 -0.00072 -0.00292 0.00321
O6 0.00432 -0.06179 0.00063
O7 0.00158 -0.00500 -0.00254
O8 -0.00425 0.00531 -0.00060
O9 0.00135 -0.00158 -0.00110
O10 0.00083 0.00033 0.00328
O11 0.00203 0.00627 0.00295
O12 0.00062 -0.00244 0.00133
O13 -0.00108 0.00169 -0.00365
O14 -0.00097 -0.00084 0.00145
O15 -0.00301 0.00606 0.00012
O16 0.00256 0.00170 -0.00013
O17 0.00107 0.00172 0.00036
O18 0.00202 0.00483 -0.00164
O19 -0.00048 0.00583 -0.00333
O20 -0.07352 -0.18651 0.13413
O21 0.00058 -0.00028 -0.00192
O22 0.00073 0.00618 0.00550
O23 0.09802 -0.33913 -0.06435
O24 -0.00197 0.00480 0.00416
Na1 -0.00436 -0.00372 -0.00419
Na2 -0.00468 -0.00532 0.00498
Na3 0.00829 -0.00732 -0.00669
P1 -0.00105 -0.01218 -0.00093
V1 -0.00011 -0.00608 -0.00300
V2 -0.00132 0.00429 -0.00216
As1 0.00094 0.00463 0.00064
Nb1 0.00090 -0.00473 -0.00010
Nb2 0.00045 0.71795 0.01338
Cs1 0.00062 0.00005 0.00076
Cs2 -0.01230 -0.00671 -0.01061
Cs3 0.00686 -0.00209 0.01307
Cs4 0.00021 0.00012 0.00042
Cs5 0.01021 -0.00575 0.00795
Cs6 0.00036 0.00132 -0.00284
Cs7 0.00097 0.00732 -0.00293
Cs8 -0.00305 0.00737 -0.00114
Cs9 -0.00002 0.00043 0.00116
Cs10 0.00674 -0.00393 -0.00682
Cs11 -0.00026 -0.00031 0.00110
Cs12 -0.00419 -0.00200 0.00694
Cs13 -0.00016 -0.00167 -0.00009
Cs14 -0.00120 -0.00029 -0.00005
Cs15 -0.00026 -0.03353 -0.00258

Nb2 moved by 0.00408 0.00001 0.01443
O1 -0.00125 -0.00007 -0.00406
O2 -0.00650 0.00026 -0.00444
O3 0.11784 0.09452 0.36307
O4 -0.00024 0.00229 -0.00429
O5 0.00306 0.00134 -0.00164
O6 0.11333 -0.00179 0.06339
O7 0.00090 -0.00195 -0.00238
O8 -0.00186 -0.00138 0.00678
O9 0.00126 -0.00197 -0.00680
O10 -0.00013 -0.00074 -0.00543
O11 0.00218 0.00345 0.00799
O12 -0.00549 0.00146 -0.00537
O13 -0.00243 0.00241 -0.01151
O14 0.00124 0.00069 -0.00554
O15 -0.00340 0.00004 0.00718
O16 0.00501 -0.00006 -0.00124
O17 0.00108 -0.00001 -0.00338
O18 -0.00243 -0.00249 0.00757
O19 -0.00022 0.00459 -0.00461
O20 -0.04719 -0.10947 0.17706
O21 0.00111 0.00168 -0.00359
O22 -0.00071 -0.00155 -0.00222
O23 0.00350 0.03387 0.06726
O24 0.00004 -0.00511 -0.00304
Na1 0.00948 0.00959 0.00314
Na2 -0.00414 -0.00394 0.00301
Na3 -0.00202 0.00177 -0.00134
P1 0.00198 -0.00047 -0.01400
V1 0.00064 -0.00286 0.00615
V2 0.00138 -0.00038 0.00596
As1 0.00135 -0.00089 0.00998
Nb1 -0.00323 -0.00127 0.00894
Nb2 -0.20393 -0.01585 -0.69962
Cs1 0.00123 -0.00010 0.00520
Cs2 0.00839 0.01072 0.00388
Cs3 0.01005 -0.01371 0.00537
Cs4 0.00061 -0.00021 0.00482
Cs5 0.01126 -0.01082 0.00694
Cs6 -0.00028 -0.00028 0.01180
Cs7 -0.00221 0.00456 0.01518
Cs8 0.00736 -0.00024 -0.00918
Cs9 -0.00043 -0.00025 0.00511
Cs10 -0.00962 0.00652 -0.00096
Cs11 -0.00097 -0.00007 0.00546
Cs12 -0.00461 -0.00433 -0.00130
Cs13 0.00046 -0.00045 0.00200
Cs14 -0.00121 0.00100 0.00281
Cs15 -0.00024 0.00197 -0.01015

Nb2 moved by -0.00408 -0.00001 -0.01443
O1 -0.00181 -0.00119 0.00347
O2 0.00318 -0.00006 0.00415
O3 -0.10889 -0.08568 -0.33810
O4 0.00126 -0.00032 0.00275
O5 -0.00091 0.00127 -0.00030
O6 -0.11313 0.00243 -0.06134
O7 -0.00073 -0.00111 0.00228
O8 0.00187 -0.00184 -0.00595
O9 0.00078 -0.00002 0.00421
O10 0.00166 0.00184 0.01067
O11 -0.00073 -0.00165 -0.00488
O12 0.00501 -0.00142 0.00508
O13 0.00026 0.00018 0.00384
O14 -0.00287 -0.00228 0.00746
O15 0.00063 0.00044 -0.00634
O16 0.00038 0.00072 0.00091
O17 0.00139 -0.00005 0.00290
O18 0.00387 0.00344 -0.00867
O19 0.00035 -0.00313 0.00439
O20 0.05050 0.11448 -0.17867
O21 -0.00142 -0.00460 0.00377
O22 -0.00072 0.00074 0.00090
O23 -0.00368 -0.03094 -0.06549
O24 -0.00389 0.00839 0.00759
Na1 -0.00887 -0.00928 -0.00231
Na2 0.00424 0.00525 -0.00379
Na3 0.00188 -0.00234 0.00136
P1 -0.00415 -0.00103 0.01214
V1 0.00159 0.00269 -0.00663
V2 -0.00334 -0.00182 -0.00735
As1 -0.00008 0.00249 -0.00655
Nb1 0.00423 -0.00183 -0.00858
Nb2 0.19305 -0.00047 0.67272
Cs1 0.00004 0.00041 -0.00412
Cs2 -0.00917 -0.01077 -0.00448
Cs3 -0.01041 0.01427 -0.00511
Cs4 -0.00014 0.00010 -0.00374
Cs5 -0.01137 0.01126 -0.00765
Cs6 0.00079 0.00063 -0.01232
Cs7 0.00323 -0.00403 -0.01522
Cs8 -0.00801 0.00002 0.00723
Cs9 0.00015 0.00083 -0.00311
Cs10 0.00851 -0.00611 0.00056
Cs11 0.00033 -0.00035 -0.00321
Cs12 0.00515 0.00355 0.00237
Cs13 -0.00094 -0.00112 -0.00237
Cs14 -0.00106 0.00046 -0.00167
Cs15 0.00201 -0.00238 0.00719

Cs1 moved by 0.01500 -0.00002 0.00001
O1 -0.00357 -0.00040 0.00039
O2 0.00306 0.00092 -0.00089
O3 0.00004 -0.00027 -0.00100
O4 0.00009 0.00235 0.00009
O5 -0.00067 -0.00041 0.00134
O6 0.00137 -0.00012 0.00003
O7 -0.00065 -0.00314 0.00127
O8 0.00002 -0.00163 0.00049
O9 0.00805 -0.00643 -0.01000
O10 -0.00012 -0.00086 0.00368
O11 0.00058 0.00097 0.00195
O12 -0.00022 0.00016 0.00165
O13 0.00450 -0.00492 -0.00112
O14 -0.00337 -0.00320 0.00153
O15 -0.00131 0.00023 0.00043
O16 -0.00020 0.00007 -0.00060
O17 0.00713 -0.00068 -0.00001
O18 0.00074 0.00044 -0.00035
O19 0.00650 -0.00020 0.00449
O20 -0.00062 -0.00071 0.00031
O21 0.00008 0.00010 -0.00019
O22 -0.00305 -0.00156 -0.00343
O23 -0.00049 0.00117 -0.00003
O24 -0.00075 0.00126 0.00073
Na1 -0.00020 0.00015 0.00036
Na2 0.00131 0.00036 -0.00021
Na3 0.00065 -0.00007 -0.00007
P1 -0.00122 -0.00073 -0.00118
V1 0.00743 0.01502 0.00932
V2 0.00274 0.01058 -0.01160
As1 0.00478 -0.00284 -0.00506
Nb1 0.00313 -0.00457 0.00688
Nb2 0.00045 0.00040 -0.00029
Cs1 -0.04638 0.00104 0.00153
Cs2 -0.00100 0.00035 -0.00032
Cs3 -0.00060 0.00031 0.00018
Cs4 -0.00205 -0.00029 0.00050
Cs5 -0.00233 -0.00009 -0.00034
Cs6 0.00043 0.00171 0.00280
Cs7 0.00241 -0.00163 0.00177
Cs8 -0.00033 -0.00014 -0.00138
Cs9 0.00121 0.00038 0.00107
Cs10 -0.00020 0.00035 -0.00013
Cs11 0.00912 -0.00024 0.00088
Cs12 0.00054 -0.00053 0.00062
Cs13 0.00020 0.00095 -0.00283
Cs14 0.00190 -0.00331 -0.00216
Cs15 0.00088 -0.00030 -0.00108

Cs1 moved by -0.01500 0.00002 -0.00001
O1 0.00052 -0.00086 -0.00095
O2 -0.00650 -0.00075 0.00062
O3 0.00009 -0.00005 0.00041
O4 0.00097 -0.00043 -0.00163
O5 0.00278 0.00296 -0.00317
O6 0.00089 -0.00004 0.00001
O7 0.00071 0.00011 -0.00126
O8 -0.00006 -0.00153 0.00025
O9 -0.00583 0.00422 0.00707
O10 0.00156 0.00191 0.00165
O11 0.00083 0.00083 0.00115
O12 -0.00011 -0.00015 -0.00192
O13 -0.00678 0.00779 -0.00671
O14 0.00173 0.00156 0.00044
O15 -0.00145 0.00028 0.00039
O16 0.00551 0.00058 0.00024
O17 -0.00459 0.00063 -0.00040
O18 0.00074 0.00056 -0.00088
O19 -0.00589 0.00184 -0.00432
O20 -0.00055 -0.00111 0.00187
O21 -0.00042 -0.00310 0.00040
O22 0.00166 0.00079 0.00223
O23 -0.00046 0.00152 0.00055
O24 -0.00313 0.00215 0.00386
Na1 0.00055 -0.00012 0.00047
Na2 -0.00125 0.00091 -0.00061
Na3 -0.00072 -0.00054 -0.00003
P1 -0.00097 -0.00087 -0.00055
V1 -0.00524 -0.01503 -0.00977
V2 -0.00456 -0.01290 0.01021
As1 -0.00357 0.00448 0.00839
Nb1 -0.00203 0.00148 -0.00660
Nb2 0.00082 0.00037 -0.00164
Cs1 0.04730 -0.00096 -0.00050
Cs2 0.00024 -0.00033 -0.00037
Cs3 0.00010 0.00050 0.00016
Cs4 0.00252 0.00021 0.00056
Cs5 0.00234 0.00040 -0.00046
Cs6 0.00013 -0.00135 -0.00352
Cs7 -0.00145 0.00220 -0.00167
Cs8 -0.00035 -0.00004 -0.00053
Cs9 -0.00149 0.00021 0.00090
Cs10 -0.00080 0.00000 -0.00013
Cs11 -0.00980 -0.00018 0.00128
Cs12 0.00003 -0.00022 0.00059
Cs13 -0.00072 -0.00253 0.00244
Cs14 -0.00419 0.00484 0.00330
Cs15 0.00091 -0.00021 -0.00180

Cs1 moved by 0.00023 0.01500 -0.00002
O1 -0.00028 -0.00094 -0.00094
O2 -0.00291 0.00498 -0.00389
O3 0.00001 -0.00006 -0.00057
O4 0.00091 -0.00097 -0.00164
O5 -0.00040 -0.00226 0.00167
O6 0.00112 -0.00001 0.00014
O7 -0.00128 0.00328 0.00078
O8 -0.00002 -0.00190 0.00051
O9 -0.00331 0.00339 0.00428
O10 -0.00158 -0.00070 0.00271
O11 0.00054 0.00099 0.00123
O12 0.00003 0.00004 -0.00175
O13 -0.00726 0.01026 -0.00754
O14 -0.00298 -0.00297 0.00110
O15 -0.00148 0.00018 0.00048
O16 0.00445 0.00057 0.00039
O17 0.00004 0.00371 0.00142
O18 0.00061 0.00048 -0.00042
O19 0.00032 0.00690 0.00064
O20 -0.00073 -0.00046 0.00136
O21 -0.00065 -0.00506 0.00029
O22 -0.00209 -0.00192 -0.00340
O23 -0.00050 0.00098 0.00038
O24 -0.00250 0.00278 0.00411
Na1 0.00032 -0.00053 0.00035
Na2 0.00052 -0.00023 -0.00018
Na3 0.00029 0.00046 0.00004
P1 -0.00086 -0.00028 -0.00076
V1 0.01573 0.00463 0.00939
V2 0.01274 0.00475 -0.01231
As1 -0.00288 0.00407 0.00742
Nb1 -0.00258 0.00238 -0.00774
Nb2 0.00075 0.00049 -0.00125
Cs1 0.00099 -0.05138 0.00046
Cs2 -0.00080 0.00116 -0.00043
Cs3 -0.00006 0.00085 0.00009
Cs4 0.00010 0.01022 0.00122
Cs5 -0.00039 -0.00239 0.00051
Cs6 0.00180 0.00032 0.00280
Cs7 -0.00139 0.00149 -0.00146
Cs8 -0.00037 -0.00021 -0.00134
Cs9 -0.00001 0.00175 0.00105
Cs10 -0.00061 -0.00031 -0.00022
Cs11 -0.00058 -0.00272 0.00114
Cs12 0.00012 0.00000 0.00049
Cs13 0.00163 -0.00021 -0.00293
Cs14 -0.00537 0.00474 0.00375
Cs15 0.00086 -0.00031 -0.00140

Cs1 moved by -0.00023 -0.01500 0.00002
O1 -0.00277 -0.00035 0.00035
O2 -0.00054 -0.00510 0.00392
O3 0.00011 -0.00026 -0.00003
O4 0.00014 0.00287 0.00011
O5 0.00253 0.00483 -0.00352
O6 0.00114 -0.00015 -0.00010
O7 0.00144 -0.00637 -0.00083
O8 -0.00001 -0.00125 0.00023
O9 0.00553 -0.00544 -0.00705
O10 0.00310 0.00172 0.00264
O11 0.00087 0.00082 0.00188
O12 -0.00036 -0.00003 0.00147
O13 0.00473 -0.00734 -0.00041
O14 0.00131 0.00139 0.00087
O15 -0.00127 0.00032 0.00034
O16 0.00089 0.00009 -0.00076
O17 0.00249 -0.00339 -0.00159
O18 0.00087 0.00052 -0.00081
O19 -0.00017 -0.00526 -0.00081
O20 -0.00045 -0.00137 0.00083
O21 0.00032 0.00207 -0.00006
O22 0.00072 0.00116 0.00221
O23 -0.00045 0.00171 0.00014
O24 -0.00139 0.00063 0.00049
Na1 0.00003 0.00056 0.00048
Na2 -0.00047 0.00150 -0.00066
Na3 -0.00037 -0.00108 -0.00014
P1 -0.00134 -0.00132 -0.00097
V1 -0.01332 -0.00493 -0.00985
V2 -0.01482 -0.00692 0.01095
As1 0.00411 -0.00236 -0.00402
Nb1 0.00363 -0.00548 0.00797
Nb2 0.00053 0.00029 -0.00067
Cs1 0.00053 0.05145 0.00033
Cs2 0.00005 -0.00115 -0.00025
Cs3 -0.00045 -0.00004 0.00024
Cs4 0.00039 -0.01044 -0.00023
Cs5 0.00040 0.00269 -0.00131
Cs6 -0.00126 0.00007 -0.00351
Cs7 0.00237 -0.00088 0.00155
Cs8 -0.00031 0.00004 -0.00057
Cs9 -0.00027 -0.00116 0.00092
Cs10 -0.00040 0.00066 -0.00003
Cs11 -0.00007 0.00229 0.00108
Cs12 0.00044 -0.00074 0.00072
Cs13 -0.00211 -0.00140 0.00253
Cs14 0.00301 -0.00324 -0.00259
Cs15 0.00093 -0.00021 -0.00149

Cs1 moved by 0.00408 0.00001 0.01443
O1 -0.00035 -0.00123 -0.00100
O2 0.00090 -0.00368 0.00534
O3 -0.00069 -0.00086 -0.00452
O4 0.00111 -0.00076 -0.00154
O5 0.00136 0.00246 -0.00223
O6 0.00062 0.00027 -0.00185
O7 0.00164 -0.00077 0.00061
O8 0.00031 -0.00187 -0.00128
O9 -0.00477 0.00365 0.00870
O10 0.00193 0.00129 0.01051
O11 0.00069 0.00026 -0.00078
O12 0.00032 -0.00035 -0.00304
O13 0.00444 -0.00583 0.00211
O14 -0.00334 -0.00322 0.00779
O15 -0.00084 -0.00015 -0.00190
O16 0.00068 0.00036 -0.00087
O17 0.00304 -0.00033 0.00278
O18 0.00143 0.00105 -0.00314
O19 0.00374 0.00004 0.00547
O20 -0.00058 0.00032 -0.00166
O21 -0.00023 0.00013 -0.00025
O22 -0.00237 -0.00138 -0.00310
O23 -0.00054 0.00108 -0.00119
O24 -0.00190 0.00207 -0.00095
Na1 0.00012 0.00001 0.00221
Na2 0.00049 0.00066 0.00068
Na3 0.00016 -0.00033 0.00099
P1 -0.00197 -0.00060 0.00287
V1 0.01377 0.01533 0.00186
V2 -0.01175 -0.00910 -0.00298
As1 -0.00406 0.00532 0.00870
Nb1 0.00491 -0.00645 0.00719
Nb2 0.00123 0.00015 0.00370
Cs1 -0.01132 0.00016 -0.06075
Cs2 -0.00057 0.00005 0.00122
Cs3 -0.00043 0.00046 0.00200
Cs4 -0.00031 0.00058 -0.00332
Cs5 -0.00084 0.00137 0.01279
Cs6 0.00388 0.00410 0.00612
Cs7 0.00278 -0.00193 0.00095
Cs8 -0.00050 -0.00016 0.00055
Cs9 -0.00001 0.00068 -0.00123
Cs10 -0.00046 0.00011 0.00180
Cs11 0.00262 -0.00041 -0.00281
Cs12 0.00042 -0.00034 0.00227
Cs13 -0.00349 -0.00372 0.00226
Cs14 -0.00234 0.00173 -0.00133
Cs15 0.00111 -0.00019 0.00022

Cs1 moved by -0.00408 -0.00001 -0.01443
O1 -0.00270 -0.00004 0.00040
O2 -0.00434 0.00363 -0.00540
O3 0.00081 0.00054 0.00393
O4 -0.00006 0.00267 -0.00002
O5 0.00074 0.00008 0.00043
O6 0.00163 -0.00043 0.00188
O7 -0.00149 -0.00229 -0.00061
O8 -0.00034 -0.00129 0.00203
O9 0.00717 -0.00588 -0.01159
O10 -0.00042 -0.00021 -0.00515
O11 0.00073 0.00154 0.00389
O12 -0.00066 0.00037 0.00277
O13 -0.00692 0.00887 -0.00999
O14 0.00169 0.00161 -0.00577
O15 -0.00190 0.00064 0.00271
O16 0.00465 0.00029 0.00050
O17 -0.00048 0.00039 -0.00310
O18 0.00005 -0.00005 0.00191
O19 -0.00326 0.00161 -0.00543
O20 -0.00061 -0.00214 0.00384
O21 -0.00010 -0.00313 0.00045
O22 0.00098 0.00061 0.00191
O23 -0.00042 0.00162 0.00172
O24 -0.00195 0.00131 0.00555
Na1 0.00024 0.00002 -0.00140
Na2 -0.00042 0.00061 -0.00151
Na3 -0.00023 -0.00028 -0.00111
P1 -0.00023 -0.00099 -0.00461
V1 -0.01139 -0.01533 -0.00248
V2 0.00981 0.00694 0.00134
As1 0.00534 -0.00368 -0.00531
Nb1 -0.00389 0.00343 -0.00690
Nb2 0.00004 0.00062 -0.00563
Cs1 0.01211 -0.00016 0.06161
Cs2 -0.00019 -0.00003 -0.00191
Cs3 -0.00007 0.00035 -0.00166
Cs4 0.00077 -0.00065 0.00439
Cs5 0.00081 -0.00102 -0.01311
Cs6 -0.00343 -0.00386 -0.00702
Cs7 -0.00179 0.00250 -0.00087
Cs8 -0.00018 -0.00001 -0.00247
Cs9 -0.00026 -0.00009 0.00322
Cs10 -0.00055 0.00025 -0.00206
Cs11 -0.00327 -0.00003 0.00504
Cs12 0.00015 -0.00040 -0.00106
Cs13 0.00304 0.00217 -0.00266
Cs14 0.00010 -0.00031 0.00239
Cs15 0.00068 -0.00032 -0.00311

Cs2 moved by 0.01500 -0.00002 0.00001
O1 -0.00152 -0.00062 -0.00018
O2 0.00437 0.00003 -0.00011
O3 -0.00099 -0.00076 -0.00273
O4 0.00046 0.00092 -0.00069
O5 0.00158 0.00356 -0.00384
O6 0.00606 -0.00048 -0.00007
O7 -0.00071 0.00017 -0.00027
O8 0.00294 -0.00207 0.00038
O9 0.00100 -0.00099 -0.00104
O10 0.00006 0.00051 0.00006
O11 -0.00158 -0.00254 0.00239
O12 -0.00025 -0.00003 0.00027
O13 -0.00097 0.00125 -0.00421
O14 -0.00205 -0.00122 0.00328
O15 0.00289 -0.00004 -0.00048
O16 0.00274 0.00028 -0.00009
O17 0.00447 0.00014 -0.00009
O18 -0.00032 -0.00130 0.00170
O19 -0.00016 0.00236 0.00039
O20 -0.00214 -0.00217 0.00134
O21 -0.00017 -0.00153 0.00020
O22 -0.00422 0.00261 0.00272
O23 -0.00012 -0.00075 -0.00096
O24 -0.00196 0.00153 0.00179
Na1 0.00088 0.00015 0.00033
Na2 0.00174 0.00051 -0.00010
Na3 0.00758 -0.00005 0.00003
P1 0.00247 0.01117 -0.01125
V1 0.00269 -0.00565 -0.00856
V2 -0.00063 -0.01055 0.00929
As1 0.00062 0.00084 0.00131
Nb1 0.00037 -0.00141 0.00050
Nb2 0.00391 0.01226 0.00725
Cs1 0.00001 -0.00027 0.00050
Cs2 -0.03825 -0.00615 0.00026
Cs3 0.00071 0.00007 -0.00006
Cs4 -0.00043 0.00031 0.00032
Cs5 -0.00233 0.00020 -0.00018
Cs6 0.00023 0.00013 -0.00011
Cs7 0.00576 0.00459 -0.00404
Cs8 0.00181 -0.00352 -0.00299
Cs9 0.00025 0.00049 0.00097
Cs10 -0.00109 0.00051 -0.00024
Cs11 0.00016 -0.00039 0.00102
Cs12 -0.00083 -0.00067 -0.00008
Cs13 -0.00026 -0.00081 -0.00044
Cs14 0.00142 0.00331 0.00469
Cs15 0.00380 -0.00389 0.00184

Cs2 moved by -0.01500 0.00002 -0.00001
O1 -0.00155 -0.00066 -0.00040
O2 -0.00783 0.00011 -0.00013
O3 0.00112 0.00044 0.00212
O4 0.00059 0.00101 -0.00085
O5 0.00021 -0.00088 0.00190
O6 -0.00375 0.00030 0.00011
O7 0.00086 -0.00321 0.00021
O8 -0.00325 -0.00115 0.00059
O9 0.00107 -0.00100 -0.00152
O10 0.00148 0.00060 0.00527
O11 0.00296 0.00437 0.00072
O12 -0.00009 0.00004 -0.00053
O13 -0.00120 0.00134 -0.00341
O14 0.00040 -0.00039 -0.00129
O15 -0.00565 0.00058 0.00128
O16 0.00258 0.00037 -0.00028
O17 -0.00193 -0.00020 -0.00032
O18 0.00179 0.00230 -0.00294
O19 0.00029 -0.00081 -0.00061
O20 0.00097 0.00034 0.00085
O21 -0.00017 -0.00146 0.00000
O22 0.00293 -0.00336 -0.00387
O23 -0.00054 0.00349 0.00160
O24 -0.00192 0.00188 0.00279
Na1 -0.00053 -0.00012 0.00050
Na2 -0.00168 0.00076 -0.00073
Na3 -0.00772 -0.00058 -0.00013
P1 -0.00468 -0.01289 0.00966
V1 -0.00056 0.00535 0.00786
V2 -0.00122 0.00847 -0.01091
As1 0.00062 0.00081 0.00207
Nb1 0.00072 -0.00169 -0.00019
Nb2 -0.00269 -0.01135 -0.00909
Cs1 0.00125 0.00057 0.00054
Cs2 0.03777 0.00597 -0.00122
Cs3 -0.00121 0.00075 0.00041
Cs4 0.00089 -0.00041 0.00075
Cs5 0.00234 0.00014 -0.00055
Cs6 0.00031 0.00023 -0.00059
Cs7 -0.00472 -0.00387 0.00400
Cs8 -0.00250 0.00340 0.00111
Cs9 -0.00052 0.00010 0.00101
Cs10 0.00008 -0.00015 -0.00002
Cs11 -0.00080 -0.00004 0.00120
Cs12 0.00140 -0.00007 0.00127
Cs13 -0.00024 -0.00078 0.00007
Cs14 -0.00370 -0.00190 -0.00366
Cs15 -0.00199 0.00331 -0.00466

Cs2 moved by 0.00023 0.01500 -0.00002
O1 -0.00162 -0.00065 -0.00021
O2 -0.00141 0.00462 -0.00387
O3 -0.00057 -0.00125 -0.00290
O4 0.00052 0.00108 -0.00073
O5 0.00343 0.00470 -0.00113
O6 0.00023 0.00431 0.00292
O7 0.00100 -0.00585 -0.00045
O8 -0.00169 0.00302 0.00100
O9 0.00099 -0.00105 -0.00125
O10 0.00166 0.00110 0.00605
O11 -0.00272 -0.00062 0.00244
O12 -0.00032 -0.00004 -0.00043
O13 -0.00099 0.00115 -0.00401
O14 0.00009 0.00010 -0.00141
O15 -0.00042 0.00453 -0.00281
O16 0.00264 0.00034 -0.00012
O17 0.00168 0.00301 0.00279
O18 -0.00079 -0.00029 0.00156
O19 0.00073 -0.00282 -0.00040
O20 -0.00133 -0.00425 0.00170
O21 -0.00013 -0.00114 0.00018
O22 0.00209 0.00059 -0.00163
O23 -0.00157 0.00614 0.00069
O24 -0.00207 0.00155 0.00279
Na1 0.00034 0.00083 0.00040
Na2 -0.00010 0.00221 -0.00024
Na3 0.00029 -0.00256 0.00010
P1 0.01081 0.00114 -0.01084
V1 -0.00549 0.00432 0.00629
V2 -0.01174 0.00608 -0.01018
As1 0.00082 0.00065 0.00176
Nb1 0.00065 -0.00188 -0.00005
Nb2 0.01274 0.00712 0.00698
Cs1 0.00097 0.00130 0.00046
Cs2 -0.00706 -0.05471 0.00391
Cs3 -0.00002 -0.00027 0.00015
Cs4 0.00058 -0.00105 0.00031
Cs5 -0.00005 0.01260 0.00079
Cs6 0.00025 0.00021 -0.00027
Cs7 0.00442 0.00146 -0.00264
Cs8 -0.00367 0.00283 0.00127
Cs9 -0.00043 -0.00020 0.00088
Cs10 -0.00078 0.00135 -0.00037
Cs11 -0.00061 0.00040 0.00105
Cs12 0.00008 -0.00171 0.00070
Cs13 -0.00023 -0.00076 -0.00023
Cs14 0.00135 0.00057 0.00308
Cs15 -0.00254 0.00184 -0.00411

Cs2 moved by -0.00023 -0.01500 0.00002
O1 -0.00145 -0.00062 -0.00037
O2 -0.00207 -0.00412 0.00323
O3 0.00070 0.00093 0.00228
O4 0.00054 0.00085 -0.00081
O5 -0.00131 -0.00208 -0.00075
O6 0.00209 -0.00407 -0.00254
O7 -0.00082 0.00282 0.00041
O8 0.00166 -0.00624 -0.00025
O9 0.00108 -0.00094 -0.00131
O10 -0.00011 0.00002 -0.00071
O11 0.00416 0.00238 0.00066
O12 -0.00002 0.00005 0.00018
O13 -0.00117 0.00144 -0.00361
O14 -0.00174 -0.00171 0.00339
O15 -0.00244 -0.00431 0.00390
O16 0.00268 0.00031 -0.00026
O17 0.00086 -0.00320 -0.00345
O18 0.00228 0.00127 -0.00280
O19 -0.00062 0.00435 0.00018
O20 0.00014 0.00244 0.00046
O21 -0.00021 -0.00185 0.00003
O22 -0.00347 -0.00140 0.00043
O23 0.00064 -0.00338 -0.00011
O24 -0.00181 0.00185 0.00179
Na1 0.00001 -0.00080 0.00043
Na2 0.00015 -0.00094 -0.00060
Na3 -0.00035 0.00195 -0.00020
P1 -0.01317 -0.00266 0.00923
V1 0.00773 -0.00453 -0.00694
V2 0.00969 -0.00826 0.00854
As1 0.00042 0.00101 0.00161
Nb1 0.00044 -0.00122 0.00036
Nb2 -0.01133 -0.00638 -0.00880
Cs1 0.00030 -0.00099 0.00058
Cs2 0.00636 0.05458 -0.00464
Cs3 -0.00048 0.00108 0.00018
Cs4 -0.00011 0.00095 0.00076
Cs5 0.00005 -0.01251 -0.00157
Cs6 0.00029 0.00015 -0.00043
Cs7 -0.00341 -0.00088 0.00269
Cs8 0.00292 -0.00300 -0.00315
Cs9 0.00015 0.00079 0.00110
Cs10 -0.00022 -0.00099 0.00012
Cs11 -0.00002 -0.00082 0.00116
Cs12 0.00049 0.00097 0.00048
Cs13 -0.00027 -0.00083 -0.00014
Cs14 -0.00362 0.00092 -0.00199
Cs15 0.00439 -0.00235 0.00126

Cs2 moved by 0.00408 0.00001 0.01443
O1 -0.00140 -0.00071 -0.00237
O2 -0.00125 -0.00195 0.00504
O3 -0.00101 -0.00101 -0.00333
O4 0.00080 0.00094 -0.00305
O5 -0.00174 0.00111 0.00320
O6 0.00153 0.00027 0.00391
O7 -0.00098 0.00209 0.00142
O8 0.00149 -0.00132 0.00292
O9 0.00168 -0.00149 -0.00361
O10 -0.00057 0.00057 -0.00128
O11 0.00281 0.00226 0.00718
O12 -0.00028 0.00014 -0.00230
O13 -0.00180 0.00183 -0.00771
O14 -0.00004 -0.00044 -0.00146
O15 -0.00140 -0.00121 0.00496
O16 0.00205 0.00031 -0.00204
O17 0.00326 0.00210 0.00685
O18 0.00223 0.00194 -0.00150
O19 0.00035 -0.00139 0.00022
O20 -0.00200 -0.00305 0.00592
O21 -0.00021 -0.00115 -0.00180
O22 0.00216 -0.00030 0.00467
O23 -0.00185 0.00114 0.00312
O24 -0.00127 0.00104 -0.00012
Na1 0.00037 -0.00006 0.00141
Na2 0.00039 0.00084 -0.00295
Na3 0.00158 -0.00013 -0.00392
P1 -0.01262 -0.00927 -0.00142
V1 -0.00839 0.00486 0.00187
V2 0.01033 -0.01249 0.00749
As1 0.00018 0.00114 0.00528
Nb1 0.00090 -0.00163 0.00471
Nb2 0.01174 0.01337 0.00257
Cs1 0.00049 -0.00005 0.00208
Cs2 -0.00994 0.00216 -0.05293
Cs3 -0.00032 0.00051 0.00199
Cs4 -0.00008 -0.00020 0.00415
Cs5 -0.00055 0.00040 -0.00523
Cs6 0.00037 0.00016 0.00124
Cs7 -0.00234 -0.00172 -0.00103
Cs8 -0.00210 0.00118 -0.00307
Cs9 0.00010 0.00014 0.00292
Cs10 -0.00065 0.00004 0.00160
Cs11 -0.00022 -0.00014 0.00265
Cs12 0.00008 0.00001 0.00646
Cs13 -0.00034 -0.00083 0.00117
Cs14 0.00362 0.00418 0.00420
Cs15 0.00486 -0.00416 -0.00011

Cs2 moved by -0.00408 -0.00001 -0.01443
O1 -0.00167 -0.00057 0.00179
O2 -0.00222 0.00245 -0.00560
O3 0.00113 0.00068 0.00274
O4 0.00025 0.00099 0.00151
O5 0.00379 0.00153 -0.00515
O6 0.00081 -0.00023 -0.00370
O7 0.00115 -0.00515 -0.00149
O8 -0.00160 -0.00188 -0.00208
O9 0.00038 -0.00051 0.00105
O10 0.00212 0.00053 0.00660
O11 -0.00141 -0.00048 -0.00405
O12 -0.00005 -0.00013 0.00206
O13 -0.00035 0.00076 0.00010
O14 -0.00161 -0.00117 0.00343
O15 -0.00144 0.00151 -0.00398
O16 0.00327 0.00035 0.00166
O17 -0.00068 -0.00245 -0.00768
O18 -0.00076 -0.00095 0.00030
O19 -0.00023 0.00295 -0.00045
O20 0.00082 0.00122 -0.00373
O21 -0.00013 -0.00184 0.00201
O22 -0.00354 -0.00049 -0.00591
O23 0.00104 0.00164 -0.00246
O24 -0.00262 0.00237 0.00471
Na1 -0.00002 0.00009 -0.00060
Na2 -0.00033 0.00044 0.00212
Na3 -0.00163 -0.00048 0.00382
P1 0.01038 0.00769 -0.00041
V1 0.01067 -0.00515 -0.00244
V2 -0.01243 0.01054 -0.00908
As1 0.00106 0.00053 -0.00191
Nb1 0.00020 -0.00149 -0.00440
Nb2 -0.01034 -0.01243 -0.00451
Cs1 0.00078 0.00035 -0.00103
Cs2 0.00923 -0.00246 0.05262
Cs3 -0.00018 0.00030 -0.00167
Cs4 0.00055 0.00011 -0.00314
Cs5 0.00055 -0.00005 0.00452
Cs6 0.00017 0.00021 -0.00194
Cs7 0.00330 0.00231 0.00114
Cs8 0.00143 -0.00137 0.00113
Cs9 -0.00038 0.00045 -0.00095
Cs10 -0.00036 0.00032 -0.00186
Cs11 -0.00042 -0.00029 -0.00043
Cs12 0.00047 -0.00075 -0.00518
Cs13 -0.00016 -0.00076 -0.00155
Cs14 -0.00601 -0.00280 -0.00318
Cs15 -0.00300 0.00358 -0.00276

Cs3 moved by 0.01500 -0.00002 0.00001
O1 -0.00420 -0.00151 -0.00114
O2 -0.00189 0.00008 -0.00005
O3 0.00216 -0.00003 -0.00091
O4 0.00570 0.00270 0.00476
O5 0.00108 0.00106 -0.00018
O6 -0.00246 -0.00002 -0.00009
O7 0.00010 -0.00143 0.00024
O8 0.00543 -0.00329 -0.00621
O9 0.00173 -0.00226 -0.00332
O10 0.00079 0.00057 0.00322
O11 0.00125 0.00253 0.00414
O12 0.00201 0.00033 -0.00020
O13 -0.00053 0.00066 -0.00109
O14 -0.00086 -0.00083 0.00071
O15 -0.00433 0.00172 0.00108
O16 -0.00175 -0.00005 -0.00077
O17 0.00113 0.00001 -0.00011
O18 0.00234 0.00273 -0.00058
O19 0.00004 0.00088 -0.00017
O20 0.00044 0.00010 -0.00053
O21 0.00485 -0.00187 -0.00486
O22 -0.00057 -0.00049 -0.00095
O23 0.00157 0.00098 -0.00052
O24 -0.00003 -0.00132 0.00273
Na1 -0.00203 0.00010 0.00064
Na2 -0.00053 0.00051 -0.00047
Na3 -0.00145 -0.00013 -0.00068
P1 0.00374 -0.00912 -0.00784
V1 0.00122 -0.00018 -0.00001
V2 -0.00078 -0.00104 -0.00141
As1 0.00584 0.00797 0.00967
Nb1 0.00810 0.00739 -0.00873
Nb2 0.00611 -0.00674 0.00811
Cs1 0.00029 0.00035 0.00043
Cs2 0.00058 0.00023 -0.00069
Cs3 -0.05116 -0.00080 0.00332
Cs4 -0.00050 -0.00021 0.00044
Cs5 0.00054 -0.00005 -0.00047
Cs6 0.00077 -0.00345 -0.00343
Cs7 0.00046 0.00033 0.00033
Cs8 -0.00021 0.00223 -0.00352
Cs9 0.00095 0.00011 0.00108
Cs10 0.00117 0.00011 0.00007
Cs11 0.00008 -0.00006 0.00107
Cs12 0.01188 -0.00020 0.00151
Cs13 -0.00021 -0.00352 0.00234
Cs14 -0.00109 0.00069 0.00018
Cs15 0.00221 0.00427 0.00290

Cs3 moved by -0.01500 0.00002 -0.00001
O1 0.00115 0.00022 0.00055
O2 -0.00150 0.00011 -0.00023
O3 -0.00211 -0.00018 0.00028
O4 -0.00447 -0.00069 -0.00601
O5 0.00104 0.00150 -0.00165
O6 0.00469 -0.00015 0.00014
O7 0.00006 -0.00161 -0.00030
O8 -0.00524 0.00002 0.00664
O9 0.00034 0.00026 0.00076
O10 0.00075 0.00054 0.00210
O11 0.00016 -0.00072 -0.00103
O12 -0.00227 -0.00022 0.00001
O13 -0.00164 0.00193 -0.00654
O14 -0.00079 -0.00078 0.00127
O15 0.00160 -0.00121 -0.00025
O16 0.00707 0.00072 0.00038
O17 0.00133 -0.00007 -0.00033
O18 -0.00081 -0.00176 -0.00070
O19 0.00008 0.00066 -0.00006
O20 -0.00162 -0.00193 0.00271
O21 -0.00544 -0.00118 0.00542
O22 -0.00081 -0.00028 -0.00024
O23 -0.00260 0.00176 0.00095
O24 -0.00392 0.00472 0.00190
Na1 0.00238 -0.00007 0.00018
Na2 0.00058 0.00076 -0.00036
Na3 0.00137 -0.00047 0.00059
P1 -0.00597 0.00745 0.00605
V1 0.00099 -0.00006 -0.00058
V2 -0.00113 -0.00114 -0.00009
As1 -0.00463 -0.00623 -0.00624
Nb1 -0.00701 -0.01063 0.00916
Nb2 -0.00478 0.00757 -0.01012
Cs1 0.00098 -0.00005 0.00061
Cs2 -0.00133 -0.00021 0.00000
Cs3 0.05041 0.00155 -0.00324
Cs4 0.00097 0.00012 0.00061
Cs5 -0.00053 0.00036 -0.00027
Cs6 -0.00020 0.00384 0.00275
Cs7 0.00050 0.00026 -0.00025
Cs8 -0.00050 -0.00239 0.00160
Cs9 -0.00123 0.00048 0.00090
Cs10 -0.00218 0.00025 -0.00033
Cs11 -0.00071 -0.00037 0.00115
Cs12 -0.01112 -0.00054 -0.00030
Cs13 -0.00032 0.00192 -0.00270
Cs14 -0.00118 0.00077 0.00092
Cs15 -0.00040 -0.00483 -0.00583

Cs3 moved by 0.00023 0.01500 -0.00002
O1 -0.00317 -0.00048 -0.00157
O2 -0.00177 0.00012 -0.00013
O3 0.00145 0.00224 0.00193
O4 0.00148 0.00449 -0.00023
O5 0.00097 0.00164 -0.00070
O6 0.00287 -0.00020 0.00036
O7 0.00007 -0.00176 0.00005
O8 -0.00103 0.00156 0.00125
O9 0.00091 -0.00194 -0.00372
O10 0.00079 0.00062 0.00246
O11 0.00081 0.00027 -0.00133
O12 -0.00056 0.00303 -0.00134
O13 -0.00104 0.00050 -0.00180
O14 -0.00078 -0.00072 0.00126
O15 0.00099 0.00010 -0.00069
O16 0.00172 -0.00004 -0.00011
O17 0.00117 -0.00002 -0.00023
O18 0.00261 -0.00032 -0.00286
O19 0.00013 0.00034 -0.00007
O20 -0.00098 -0.00339 0.00281
O21 0.00043 0.00328 -0.00024
O22 -0.00090 -0.00025 -0.00108
O23 -0.00129 0.00687 0.00116
O24 -0.00524 -0.00122 0.00577
Na1 0.00037 0.00713 0.00020
Na2 0.00020 0.00122 -0.00027
Na3 0.00033 -0.00134 0.00069
P1 -0.00800 -0.00021 0.00875
V1 0.00130 0.00031 -0.00021
V2 -0.00084 -0.00101 -0.00081
As1 0.00760 0.00184 0.01246
Nb1 0.00841 -0.00090 -0.00921
Nb2 -0.00670 0.00292 -0.01336
Cs1 0.00053 0.00060 0.00060
Cs2 -0.00070 -0.00066 -0.00015
Cs3 -0.00218 -0.03799 -0.00299
Cs4 0.00007 -0.00064 0.00061
Cs5 -0.00015 0.00075 -0.00027
Cs6 -0.00313 0.00370 0.00427
Cs7 0.00046 0.00019 -0.00020
Cs8 0.00170 0.00179 -0.00443
Cs9 0.00013 -0.00034 0.00107
Cs10 -0.00066 0.00222 -0.00040
Cs11 -0.00032 0.00028 0.00120
Cs12 0.00024 -0.00291 0.00035
Cs13 -0.00313 0.00252 -0.00466
Cs14 -0.00113 0.00066 0.00061
Cs15 0.00595 0.00517 0.00519

Cs3 moved by -0.00023 -0.01500 0.00002
O1 0.00009 -0.00078 0.00098
O2 -0.00162 0.00007 -0.00015
O3 -0.00149 -0.00217 -0.00260
O4 -0.00044 -0.00254 -0.00134
O5 0.00115 0.00091 -0.00113
O6 -0.00060 0.00005 -0.00033
O7 0.00009 -0.00128 -0.00011
O8 0.00096 -0.00472 -0.00044
O9 0.00114 -0.00004 0.00114
O10 0.00075 0.00049 0.00286
O11 0.00060 0.00151 0.00445
O12 0.00041 -0.00264 0.00119
O13 -0.00112 0.00209 -0.00581
O14 -0.00087 -0.00090 0.00073
O15 -0.00376 0.00038 0.00151
O16 0.00360 0.00068 -0.00026
O17 0.00130 -0.00003 -0.00021
O18 -0.00105 0.00109 0.00157
O19 -0.00001 0.00121 -0.00015
O20 -0.00020 0.00156 -0.00062
O21 -0.00074 -0.00631 0.00040
O22 -0.00048 -0.00052 -0.00010
O23 0.00032 -0.00413 -0.00062
O24 0.00133 0.00446 -0.00118
Na1 -0.00002 -0.00708 0.00062
Na2 -0.00014 0.00005 -0.00057
Na3 -0.00040 0.00073 -0.00078
P1 0.00587 -0.00133 -0.01059
V1 0.00090 -0.00054 -0.00039
V2 -0.00106 -0.00116 -0.00070
As1 -0.00629 -0.00024 -0.00897
Nb1 -0.00739 -0.00213 0.00961
Nb2 0.00788 -0.00218 0.01130
Cs1 0.00073 -0.00030 0.00044
Cs2 -0.00005 0.00068 -0.00054
Cs3 0.00180 0.03843 0.00340
Cs4 0.00040 0.00055 0.00043
Cs5 0.00016 -0.00044 -0.00047
Cs6 0.00360 -0.00330 -0.00487
Cs7 0.00050 0.00041 0.00027
Cs8 -0.00235 -0.00196 0.00245
Cs9 -0.00041 0.00093 0.00090
Cs10 -0.00034 -0.00186 0.00015
Cs11 -0.00032 -0.00070 0.00102
Cs12 0.00030 0.00216 0.00086
Cs13 0.00269 -0.00414 0.00437
Cs14 -0.00113 0.00080 0.00049
Cs15 -0.00428 -0.00577 -0.00823

Cs3 moved by 0.00408 0.00001 0.01443
O1 -0.00405 -0.00261 0.00014
O2 -0.00179 0.00018 -0.00162
O3 0.00118 0.00175 0.00725
O4 0.00570 0.00161 0.00945
O5 0.00200 0.00253 -0.00373
O6 -0.00176 0.00037 0.00043
O7 0.00022 -0.00186 -0.00141
O8 -0.00264 -0.00183 0.00717
O9 0.00104 -0.00322 -0.00329
O10 0.00027 -0.00028 -0.00098
O11 0.00098 -0.00091 -0.00008
O12 0.00063 -0.00156 0.00521
O13 -0.00092 0.00212 -0.00642
O14 -0.00004 0.00021 -0.00238
O15 0.00075 -0.00170 0.00095
O16 0.00368 0.00094 0.00094
O17 0.00113 0.00005 -0.00176
O18 0.00118 -0.00258 0.00346
O19 0.00004 0.00089 -0.00141
O20 -0.00029 0.00036 -0.00157
O21 -0.00210 0.00004 0.00571
O22 -0.00183 -0.00143 -0.00393
O23 -0.00241 0.00405 0.00149
O24 -0.00191 0.00436 0.00769
Na1 -0.00042 0.00008 -0.00278
Na2 0.00000 0.00048 0.00103
Na3 -0.00042 0.00040 0.00483
P1 -0.00631 0.00944 0.00084
V1 0.00146 -0.00010 0.00386
V2 -0.00138 -0.00142 0.00329
As1 0.00924 0.01436 0.00583
Nb1 -0.00600 -0.01039 0.00277
Nb2 0.01070 -0.01388 0.00427
Cs1 0.00054 0.00014 0.00232
Cs2 -0.00034 0.00006 0.00146
Cs3 -0.01101 -0.00332 -0.06184
Cs4 -0.00017 -0.00016 0.00415
Cs5 0.00007 0.00016 0.00108
Cs6 -0.00259 0.00417 -0.00002
Cs7 0.00061 0.00031 0.00170
Cs8 -0.00270 -0.00331 0.00077
Cs9 0.00042 0.00016 0.00286
Cs10 -0.00008 0.00034 -0.00318
Cs11 -0.00022 -0.00016 0.00261
Cs12 0.00259 -0.00056 -0.00459
Cs13 0.00252 -0.00629 0.00282
Cs14 -0.00127 0.00084 0.00209
Cs15 0.00569 0.00722 0.00249

Cs3 moved by -0.00408 -0.00001 -0.01443
O1 0.00096 0.00132 -0.00072
O2 -0.00160 0.00000 0.00134
O3 -0.00111 -0.00204 -0.00795
O4 -0.00410 0.00051 -0.01029
O5 0.00011 0.00002 0.00190
O6 0.00404 -0.00053 -0.00040
O7 -0.00006 -0.00118 0.00135
O8 0.00284 -0.00138 -0.00665
O9 0.00101 0.00120 0.00073
O10 0.00127 0.00139 0.00630
O11 0.00042 0.00273 0.00317
O12 -0.00092 0.00160 -0.00539
O13 -0.00123 0.00047 -0.00117
O14 -0.00161 -0.00182 0.00436
O15 -0.00349 0.00220 -0.00015
O16 0.00162 -0.00029 -0.00131
O17 0.00134 -0.00010 0.00131
O18 0.00033 0.00357 -0.00475
O19 0.00008 0.00065 0.00118
O20 -0.00089 -0.00220 0.00377
O21 0.00154 -0.00306 -0.00530
O22 0.00046 0.00067 0.00276
O23 0.00126 -0.00129 -0.00140
O24 -0.00200 -0.00098 -0.00305
Na1 0.00077 -0.00005 0.00361
Na2 0.00005 0.00079 -0.00186
Na3 0.00036 -0.00103 -0.00501
P1 0.00414 -0.01110 -0.00249
V1 0.00074 -0.00014 -0.00446
V2 -0.00052 -0.00075 -0.00480
As1 -0.00785 -0.01248 -0.00241
Nb1 0.00707 0.00726 -0.00255
Nb2 -0.00959 0.01491 -0.00626
Cs1 0.00072 0.00017 -0.00128
Cs2 -0.00041 -0.00005 -0.00215
Cs3 0.01024 0.00386 0.06208
Cs4 0.00063 0.00006 -0.00306
Cs5 -0.00007 0.00015 -0.00182
Cs6 0.00310 -0.00378 -0.00071
Cs7 0.00034 0.00029 -0.00163
Cs8 0.00205 0.00318 -0.00268
Cs9 -0.00069 0.00043 -0.00088
Cs10 -0.00092 0.00002 0.00292
Cs11 -0.00041 -0.00026 -0.00040
Cs12 -0.00203 -0.00019 0.00578
Cs13 -0.00297 0.00457 -0.00315
Cs14 -0.00099 0.00061 -0.00099
Cs15 -0.00400 -0.00791 -0.00545

Cs4 moved by 0.01500 -0.00002 0.00001
O1 -0.00373 -0.00132 0.00000
O2 0.00257 0.00118 0.00163
O3 0.00010 -0.00026 -0.00083
O4 0.00176 0.00051 -0.00148
O5 -0.00066 0.00042 0.00117
O6 0.00128 -0.00008 0.00011
O7 -0.00092 0.00047 0.00074
O8 0.00000 -0.00164 0.00056
O9 0.00193 -0.00270 -0.00056
O10 0.00301 0.00029 0.00405
O11 0.00065 0.00094 0.00206
O12 0.00003 -0.00090 0.00163
O13 -0.00030 -0.00047 -0.00476
O14 -0.00139 0.00127 -0.00178
O15 -0.00134 0.00022 0.00056
O16 -0.00054 -0.00004 -0.00050
O17 0.00634 0.00038 -0.00131
O18 0.00072 0.00041 -0.00019
O19 -0.00029 0.00274 -0.00038
O20 -0.00058 -0.00091 0.00055
O21 -0.00035 -0.00164 -0.00219
O22 -0.00243 -0.00065 -0.00257
O23 -0.00046 0.00122 0.00012
O24 -0.00050 0.00095 0.00089
Na1 -0.00027 0.00013 0.00032
Na2 0.00079 0.00052 -0.00045
Na3 0.00052 -0.00015 -0.00016
P1 -0.00114 -0.00073 -0.00140
V1 0.00179 -0.00705 0.00913
V2 0.00116 -0.00653 -0.01059
As1 0.00433 0.00550 -0.00353
Nb1 0.00498 0.00357 0.00719
Nb2 0.00050 0.00041 -0.00054
Cs1 -0.00165 0.00002 0.00060
Cs2 -0.00104 0.00036 -0.00049
Cs3 -0.00098 0.00025 -0.00003
Cs4 -0.03055 0.00344 0.00464
Cs5 -0.00061 -0.00016 -0.00044
Cs6 0.00025 -0.00186 0.00188
Cs7 0.00237 0.00172 0.00255
Cs8 -0.00031 -0.00015 -0.00137
Cs9 0.00937 0.00141 0.00130
Cs10 -0.00016 0.00033 -0.00021
Cs11 0.00131 -0.00048 0.00118
Cs12 0.00078 -0.00055 0.00047
Cs13 0.00011 -0.00387 -0.00299
Cs14 0.00271 0.00382 -0.00336
Cs15 0.00089 -0.00029 -0.00121

Cs4 moved by -0.01500 0.00002 -0.00001
O1 0.00068 0.00003 -0.00056
O2 -0.00604 -0.00098 -0.00190
O3 0.00003 -0.00006 0.00024
O4 -0.00060 0.00145 -0.00020
O5 0.00278 0.00213 -0.00301
O6 0.00098 -0.00008 -0.00008
O7 0.00109 -0.00352 -0.00080
O8 -0.00003 -0.00152 0.00018
O9 0.00018 0.00073 -0.00203
O10 -0.00179 0.00102 0.00137
O11 0.00076 0.00086 0.00105
O12 -0.00036 0.00091 -0.00188
O13 -0.00195 0.00301 -0.00290
O14 -0.00006 -0.00297 0.00378
O15 -0.00141 0.00028 0.00026
O16 0.00585 0.00071 0.00014
O17 -0.00379 -0.00046 0.00087
O18 0.00076 0.00059 -0.00104
O19 0.00042 -0.00119 0.00016
O20 -0.00060 -0.00092 0.00163
O21 -0.00007 -0.00138 0.00235
O22 0.00106 -0.00011 0.00139
O23 -0.00049 0.00148 0.00040
O24 -0.00338 0.00246 0.00370
Na1 0.00062 -0.00010 0.00050
Na2 -0.00074 0.00075 -0.00038
Na3 -0.00059 -0.00047 0.00006
P1 -0.00105 -0.00086 -0.00034
V1 0.00034 0.00674 -0.00963
V2 -0.00303 0.00443 0.00921
As1 -0.00312 -0.00380 0.00687
Nb1 -0.00387 -0.00675 -0.00695
Nb2 0.00077 0.00036 -0.00139
Cs1 0.00292 0.00026 0.00044
Cs2 0.00029 -0.00034 -0.00021
Cs3 0.00048 0.00056 0.00037
Cs4 0.03123 -0.00348 -0.00361
Cs5 0.00061 0.00047 -0.00030
Cs6 0.00031 0.00223 -0.00259
Cs7 -0.00141 -0.00109 -0.00243
Cs8 -0.00037 -0.00002 -0.00054
Cs9 -0.00962 -0.00082 0.00063
Cs10 -0.00085 0.00002 -0.00005
Cs11 -0.00195 0.00006 0.00103
Cs12 -0.00021 -0.00020 0.00073
Cs13 -0.00064 0.00226 0.00259
Cs14 -0.00502 -0.00244 0.00454
Cs15 0.00091 -0.00022 -0.00167

Cs4 moved by 0.00023 0.01500 -0.00002
O1 -0.00267 -0.00043 0.00030
O2 -0.00154 0.00006 -0.00246
O3 0.00016 -0.00020 0.00038
O4 -0.00009 0.00381 -0.00006
O5 0.00214 0.00366 -0.00270
O6 0.00118 -0.00008 -0.00001
O7 0.00110 -0.00461 -0.00079
O8 -0.00004 -0.00132 0.00036
O9 -0.00033 -0.00206 0.00067
O10 0.00120 0.00194 0.00182
O11 0.00088 0.00082 0.00187
O12 -0.00037 -0.00020 0.00153
O13 -0.00278 0.00059 -0.00611
O14 0.00199 -0.00026 0.00147
O15 -0.00127 0.00028 0.00044
O16 0.00176 0.00007 -0.00074
O17 0.00148 0.00127 -0.00001
O18 0.00083 0.00049 -0.00077
O19 0.00044 -0.00369 -0.00008
O20 -0.00051 -0.00132 0.00104
O21 -0.00032 0.00328 -0.00077
O22 0.00059 0.00065 0.00189
O23 -0.00047 0.00174 0.00030
O24 -0.00167 0.00028 0.00090
Na1 0.00014 0.00060 0.00040
Na2 -0.00038 0.00136 -0.00064
Na3 -0.00031 -0.00090 -0.00022
P1 -0.00133 -0.00122 -0.00103
V1 -0.00621 0.00703 -0.00838
V2 -0.00663 0.00214 0.00704
As1 0.00511 0.00059 -0.00485
Nb1 0.00556 -0.00085 0.00860
Nb2 0.00051 0.00022 -0.00109
Cs1 0.00036 0.01055 0.00125
Cs2 -0.00002 -0.00099 -0.00062
Cs3 -0.00043 -0.00019 0.00010
Cs4 0.00324 -0.03004 0.00174
Cs5 0.00039 0.00106 -0.00040
Cs6 -0.00199 0.00251 -0.00404
Cs7 0.00176 0.00025 0.00152
Cs8 -0.00032 -0.00001 -0.00075
Cs9 -0.00075 -0.00211 0.00119
Cs10 -0.00049 0.00068 -0.00013
Cs11 -0.00046 0.00155 0.00129
Cs12 0.00044 -0.00077 0.00061
Cs13 -0.00298 0.00272 0.00396
Cs14 0.00221 0.00127 -0.00246
Cs15 0.00092 -0.00020 -0.00155

Cs4 moved by -0.00023 -0.01500 0.00002
O1 -0.00040 -0.00082 -0.00087
O2 -0.00189 0.00020 0.00221
O3 -0.00003 -0.00012 -0.00096
O4 0.00116 -0.00184 -0.00150
O5 -0.00001 -0.00110 0.00087
O6 0.00108 -0.00008 0.00004
O7 -0.00093 0.00158 0.00072
O8 0.00001 -0.00184 0.00038
O9 0.00244 0.00021 -0.00327
O10 0.00028 -0.00075 0.00356
O11 0.00053 0.00098 0.00123
O12 0.00003 0.00023 -0.00178
O13 0.00051 0.00179 -0.00153
O14 -0.00363 -0.00143 0.00057
O15 -0.00148 0.00022 0.00037
O16 0.00357 0.00058 0.00036
O17 0.00104 -0.00148 -0.00027
O18 0.00065 0.00050 -0.00046
O19 -0.00033 0.00522 -0.00016
O20 -0.00066 -0.00050 0.00114
O21 -0.00006 -0.00633 0.00095
O22 -0.00197 -0.00143 -0.00308
O23 -0.00048 0.00096 0.00022
O24 -0.00221 0.00313 0.00370
Na1 0.00022 -0.00057 0.00042
Na2 0.00044 -0.00008 -0.00019
Na3 0.00023 0.00029 0.00011
P1 -0.00087 -0.00037 -0.00070
V1 0.00852 -0.00728 0.00790
V2 0.00467 -0.00433 -0.00848
As1 -0.00384 0.00098 0.00817
Nb1 -0.00452 -0.00220 -0.00838
Nb2 0.00076 0.00055 -0.00084
Cs1 0.00090 -0.01011 -0.00017
Cs2 -0.00073 0.00101 -0.00007
Cs3 -0.00008 0.00100 0.00025
Cs4 -0.00265 0.03007 -0.00084
Cs5 -0.00038 -0.00076 -0.00033
Cs6 0.00249 -0.00214 0.00328
Cs7 -0.00080 0.00033 -0.00144
Cs8 -0.00036 -0.00017 -0.00116
Cs9 0.00046 0.00270 0.00079
Cs10 -0.00052 -0.00033 -0.00013
Cs11 -0.00017 -0.00198 0.00093
Cs12 0.00013 0.00002 0.00061
Cs13 0.00255 -0.00435 -0.00444
Cs14 -0.00452 0.00020 0.00359
Cs15 0.00087 -0.00031 -0.00133

Cs4 moved by 0.00408 0.00001 0.01443
O1 -0.00027 0.00048 0.00007
O2 0.00209 -0.00254 -0.00016
O3 -0.00065 -0.00060 -0.00386
O4 0.00150 0.00193 0.00121
O5 0.00143 0.00131 -0.00235
O6 0.00084 -0.00023 -0.00158
O7 0.00049 -0.00302 -0.00033
O8 0.00042 -0.00178 -0.00155
O9 0.00186 0.00137 0.00137
O10 0.00306 0.00060 0.00930
O11 0.00035 0.00058 -0.00076
O12 0.00002 0.00119 -0.00186
O13 -0.00116 -0.00150 0.00239
O14 -0.00412 -0.00067 0.00675
O15 -0.00111 0.00038 -0.00141
O16 0.00062 -0.00026 -0.00045
O17 0.00020 0.00106 0.00212
O18 0.00133 0.00086 -0.00288
O19 -0.00048 0.00366 0.00030
O20 -0.00017 -0.00025 -0.00138
O21 -0.00383 -0.00423 -0.00184
O22 -0.00211 -0.00033 -0.00332
O23 -0.00066 0.00093 -0.00159
O24 -0.00154 0.00086 -0.00005
Na1 0.00013 0.00004 0.00170
Na2 0.00022 0.00051 0.00065
Na3 0.00013 -0.00037 0.00132
P1 -0.00152 -0.00068 0.00263
V1 0.01143 -0.00931 0.00433
V2 -0.00971 0.00330 -0.00073
As1 -0.00357 -0.00553 0.00454
Nb1 0.00794 0.00841 0.00388
Nb2 0.00096 0.00049 0.00333
Cs1 -0.00002 0.00081 -0.00332
Cs2 -0.00077 -0.00010 0.00334
Cs3 -0.00053 0.00046 0.00372
Cs4 -0.00420 0.00216 -0.03150
Cs5 -0.00014 0.00014 0.00112
Cs6 0.00261 -0.00393 0.00265
Cs7 0.00349 0.00236 0.00269
Cs8 -0.00039 -0.00001 0.00051
Cs9 0.00172 0.00091 -0.00268
Cs10 -0.00046 0.00015 0.00136
Cs11 0.00013 -0.00047 -0.00166
Cs12 0.00040 -0.00036 0.00242
Cs13 -0.00289 0.00279 0.00092
Cs14 -0.00408 -0.00125 0.00053
Cs15 0.00103 -0.00028 0.00012

Cs4 moved by -0.00408 -0.00001 -0.01443
O1 -0.00279 -0.00176 -0.00066
O2 -0.00549 0.00280 0.00005
O3 0.00078 0.00028 0.00328
O4 -0.00034 0.00003 -0.00293
O5 0.00068 0.00122 0.00054
O6 0.00142 0.00007 0.00161
O7 -0.00033 -0.00001 0.00028
O8 -0.00045 -0.00138 0.00230
O9 0.00023 -0.00334 -0.00399
O10 -0.00152 0.00053 -0.00390
O11 0.00107 0.00123 0.00387
O12 -0.00037 -0.00118 0.00159
O13 -0.00105 0.00408 -0.01010
O14 0.00248 -0.00099 -0.00468
O15 -0.00164 0.00012 0.00223
O16 0.00473 0.00092 0.00008
O17 0.00233 -0.00132 -0.00231
O18 0.00015 0.00014 0.00165
O19 0.00060 -0.00210 -0.00052
O20 -0.00100 -0.00158 0.00357
O21 0.00340 0.00122 0.00189
O22 0.00072 -0.00042 0.00214
O23 -0.00029 0.00176 0.00211
O24 -0.00234 0.00255 0.00464
Na1 0.00023 -0.00001 -0.00088
Na2 -0.00016 0.00076 -0.00149
Na3 -0.00020 -0.00024 -0.00143
P1 -0.00069 -0.00093 -0.00437
V1 -0.00909 0.00890 -0.00487
V2 0.00774 -0.00545 -0.00085
As1 0.00483 0.00724 -0.00113
Nb1 -0.00698 -0.01169 -0.00361
Nb2 0.00031 0.00029 -0.00526
Cs1 0.00128 -0.00054 0.00433
Cs2 0.00001 0.00012 -0.00399
Cs3 0.00004 0.00036 -0.00343
Cs4 0.00462 -0.00192 0.03252
Cs5 0.00014 0.00017 -0.00186
Cs6 -0.00211 0.00439 -0.00340
Cs7 -0.00246 -0.00171 -0.00257
Cs8 -0.00029 -0.00016 -0.00242
Cs9 -0.00202 -0.00031 0.00468
Cs10 -0.00054 0.00020 -0.00161
Cs11 -0.00076 0.00004 0.00388
Cs12 0.00017 -0.00039 -0.00121
Cs13 0.00242 -0.00443 -0.00130
Cs14 0.00180 0.00270 0.00054
Cs15 0.00076 -0.00023 -0.00301

Cs5 moved by 0.01500 -0.00002 0.00001
O1 -0.00151 -0.00065 -0.00024
O2 0.00450 -0.00077 -0.00012
O3 -0.00102 -0.00036 -0.00280
O4 0.00048 0.00091 -0.00076
O5 -0.00079 -0.00042 -0.00038
O6 0.00692 0.00075 -0.00085
O7 0.00407 -0.00408 -0.00047
O8 0.00011 0.00065 0.00196
O9 0.00104 -0.00101 -0.00114
O10 -0.00014 -0.00030 -0.00061
O11 0.00110 0.00251 0.00386
O12 -0.00024 -0.00006 0.00024
O13 -0.00097 0.00121 -0.00435
O14 -0.00235 -0.00202 0.00410
O15 0.00229 -0.00010 0.00051
O16 0.00270 0.00032 -0.00014
O17 0.00547 -0.00036 -0.00086
O18 -0.00025 0.00039 0.00228
O19 0.00077 -0.00150 0.00149
O20 0.00056 0.00065 -0.00102
O21 -0.00018 -0.00148 0.00007
O22 -0.00353 -0.00210 0.00008
O23 -0.00167 0.00305 0.00030
O24 -0.00194 0.00153 0.00175
Na1 0.00093 0.00017 0.00038
Na2 0.00746 0.00082 -0.00032
Na3 0.00177 -0.00072 0.00004
P1 -0.00066 -0.00700 -0.01134
V1 0.00517 0.01031 -0.01017
V2 0.00086 0.01265 0.00789
As1 0.00060 0.00087 0.00143
Nb1 0.00040 -0.00146 0.00062
Nb2 0.00325 -0.00998 0.01014
Cs1 -0.00170 -0.00020 0.00037
Cs2 -0.00271 -0.00003 -0.00026
Cs3 0.00029 0.00024 0.00009
Cs4 -0.00038 0.00035 0.00055
Cs5 -0.04245 -0.00536 -0.00269
Cs6 0.00023 0.00013 -0.00005
Cs7 0.00280 -0.00260 -0.00153
Cs8 0.00463 0.00494 -0.00600
Cs9 0.00033 0.00058 0.00103
Cs10 -0.00129 0.00055 -0.00035
Cs11 0.00056 -0.00063 0.00111
Cs12 -0.00016 -0.00065 0.00047
Cs13 -0.00028 -0.00082 -0.00044
Cs14 0.00063 -0.00183 0.00320
Cs15 0.00429 0.00296 0.00293

Cs5 moved by -0.01500 0.00002 -0.00001
O1 -0.00157 -0.00063 -0.00033
O2 -0.00795 0.00101 -0.00017
O3 0.00114 0.00004 0.00219
O4 0.00058 0.00102 -0.00078
O5 0.00291 0.00298 -0.00144
O6 -0.00459 -0.00090 0.00088
O7 -0.00435 0.00094 0.00017
O8 -0.00016 -0.00381 -0.00123
O9 0.00103 -0.00098 -0.00142
O10 0.00168 0.00142 0.00595
O11 0.00004 -0.00059 -0.00068
O12 -0.00010 0.00008 -0.00049
O13 -0.00120 0.00139 -0.00326
O14 0.00069 0.00041 -0.00210
O15 -0.00509 0.00060 0.00028
O16 0.00262 0.00034 -0.00023
O17 -0.00297 0.00029 0.00040
O18 0.00171 0.00060 -0.00352
O19 -0.00045 0.00305 -0.00186
O20 -0.00134 -0.00258 0.00330
O21 -0.00016 -0.00151 0.00013
O22 0.00217 0.00132 -0.00123
O23 0.00072 -0.00034 0.00022
O24 -0.00194 0.00188 0.00284
Na1 -0.00058 -0.00014 0.00045
Na2 -0.00740 0.00046 -0.00053
Na3 -0.00184 0.00011 -0.00014
P1 -0.00146 0.00547 0.00971
V1 -0.00300 -0.01044 0.00945
V2 -0.00273 -0.01500 -0.00950
As1 0.00064 0.00079 0.00194
Nb1 0.00069 -0.00165 -0.00031
Nb2 -0.00204 0.01062 -0.01194
Cs1 0.00297 0.00051 0.00074
Cs2 0.00196 0.00002 -0.00043
Cs3 -0.00079 0.00057 0.00025
Cs4 0.00084 -0.00044 0.00050
Cs5 0.04263 0.00595 0.00201
Cs6 0.00031 0.00023 -0.00065
Cs7 -0.00184 0.00316 0.00159
Cs8 -0.00539 -0.00524 0.00422
Cs9 -0.00061 0.00001 0.00094
Cs10 0.00028 -0.00019 0.00007
Cs11 -0.00119 0.00020 0.00110
Cs12 0.00072 -0.00010 0.00074
Cs13 -0.00022 -0.00077 0.00006
Cs14 -0.00289 0.00332 -0.00214
Cs15 -0.00247 -0.00341 -0.00572

Cs5 moved by 0.00023 0.01500 -0.00002
O1 -0.00144 -0.00067 -0.00039
O2 -0.00239 0.00456 0.00218
O3 0.00068 0.00055 0.00198
O4 0.00054 0.00080 -0.00083
O5 -0.00014 -0.00219 0.00007
O6 0.00169 0.00167 -0.00026
O7 -0.00096 0.00381 0.00064
O8 0.00132 -0.00488 -0.00039
O9 0.00112 -0.00101 -0.00141
O10 -0.00013 -0.00055 -0.00064
O11 0.00253 0.00200 0.00126
O12 -0.00003 0.00003 0.00013
O13 -0.00125 0.00158 -0.00361
O14 -0.00161 -0.00185 0.00346
O15 -0.00226 0.00328 0.00376
O16 0.00267 0.00036 -0.00025
O17 0.00014 0.00407 -0.00295
O18 0.00246 0.00120 -0.00313
O19 -0.00074 0.00617 -0.00008
O20 0.00027 0.00280 0.00063
O21 -0.00022 -0.00180 0.00002
O22 -0.00220 -0.00185 0.00038
O23 0.00017 -0.00225 -0.00001
O24 -0.00180 0.00185 0.00186
Na1 -0.00003 -0.00075 0.00040
Na2 -0.00003 -0.00143 -0.00061
Na3 -0.00031 0.00134 -0.00018
P1 -0.00877 0.00437 0.00658
V1 0.01093 0.00039 -0.00877
V2 0.01203 0.00636 0.00841
As1 0.00041 0.00109 0.00170
Nb1 0.00046 -0.00130 0.00036
Nb2 -0.00923 0.00626 -0.00943
Cs1 0.00035 -0.00239 0.00184
Cs2 -0.00036 0.01267 -0.00009
Cs3 -0.00045 0.00100 0.00022
Cs4 -0.00009 0.00087 0.00059
Cs5 -0.00629 -0.05152 -0.00215
Cs6 0.00029 0.00018 -0.00039
Cs7 -0.00196 0.00256 0.00139
Cs8 0.00430 0.00160 -0.00474
Cs9 0.00013 0.00080 0.00107
Cs10 -0.00023 -0.00109 0.00004
Cs11 0.00000 -0.00085 0.00123
Cs12 0.00048 0.00042 0.00080
Cs13 -0.00028 -0.00086 -0.00013
Cs14 -0.00364 0.00258 -0.00179
Cs15 0.00390 0.00008 0.00123

Cs5 moved by -0.00023 -0.01500 0.00002
O1 -0.00163 -0.00061 -0.00019
O2 -0.00108 -0.00481 -0.00282
O3 -0.00055 -0.00088 -0.00257
O4 0.00051 0.00113 -0.00071
O5 0.00227 0.00474 -0.00188
O6 0.00062 -0.00205 0.00052
O7 0.00112 -0.00692 -0.00075
O8 -0.00134 0.00175 0.00113
O9 0.00095 -0.00098 -0.00115
O10 0.00167 0.00167 0.00599
O11 -0.00115 -0.00015 0.00189
O12 -0.00031 -0.00002 -0.00038
O13 -0.00091 0.00102 -0.00400
O14 -0.00003 0.00024 -0.00147
O15 -0.00056 -0.00263 -0.00272
O16 0.00265 0.00029 -0.00012
O17 0.00238 -0.00387 0.00226
O18 -0.00098 -0.00020 0.00189
O19 0.00088 -0.00458 -0.00017
O20 -0.00140 -0.00468 0.00161
O21 -0.00012 -0.00119 0.00019
O22 0.00081 0.00111 -0.00156
O23 -0.00113 0.00494 0.00051
O24 -0.00208 0.00156 0.00273
Na1 0.00038 0.00078 0.00042
Na2 0.00008 0.00269 -0.00022
Na3 0.00023 -0.00196 0.00007
P1 0.00652 -0.00600 -0.00825
V1 -0.00864 -0.00070 0.00810
V2 -0.01413 -0.00856 -0.01009
As1 0.00083 0.00057 0.00167
Nb1 0.00063 -0.00182 -0.00005
Nb2 0.01062 -0.00545 0.00759
Cs1 0.00092 0.00271 -0.00074
Cs2 -0.00039 -0.01243 -0.00054
Cs3 -0.00005 -0.00019 0.00011
Cs4 0.00055 -0.00097 0.00045
Cs5 0.00643 0.05198 0.00150
Cs6 0.00025 0.00019 -0.00031
Cs7 0.00296 -0.00196 -0.00132
Cs8 -0.00505 -0.00176 0.00288
Cs9 -0.00041 -0.00021 0.00090
Cs10 -0.00078 0.00145 -0.00031
Cs11 -0.00063 0.00043 0.00098
Cs12 0.00009 -0.00116 0.00042
Cs13 -0.00022 -0.00073 -0.00025
Cs14 0.00134 -0.00113 0.00285
Cs15 -0.00209 -0.00061 -0.00409

Cs5 moved by 0.00408 0.00001 0.01443
O1 -0.00123 -0.00038 -0.00244
O2 -0.00009 -0.00010 0.00316
O3 -0.00118 -0.00014 -0.00369
O4 0.00057 0.00095 -0.00259
O5 -0.00098 -0.00163 0.00372
O6 0.00146 0.00039 0.00264
O7 0.00115 -0.00140 0.00329
O8 0.00156 -0.00348 0.00088
O9 0.00210 -0.00199 -0.00423
O10 -0.00051 -0.00060 -0.00057
O11 0.00376 0.00081 0.00655
O12 -0.00022 0.00049 -0.00266
O13 -0.00219 0.00260 -0.00793
O14 -0.00017 0.00012 -0.00090
O15 -0.00158 0.00391 0.00851
O16 0.00199 -0.00014 -0.00199
O17 0.00221 -0.00150 0.00347
O18 0.00252 0.00027 -0.00160
O19 0.00158 0.00102 0.00131
O20 -0.00181 -0.00146 0.00589
O21 -0.00004 -0.00127 -0.00131
O22 0.00069 0.00065 0.00481
O23 -0.00156 0.00383 0.00185
O24 -0.00121 0.00080 -0.00048
Na1 0.00037 -0.00005 0.00170
Na2 0.00202 0.00072 -0.00381
Na3 0.00030 -0.00008 -0.00254
P1 -0.01160 0.00430 -0.00035
V1 -0.00835 -0.00648 0.00081
V2 0.00915 0.01296 0.00439
As1 0.00007 0.00101 0.00562
Nb1 0.00083 -0.00137 0.00486
Nb2 0.01237 -0.01069 0.00626
Cs1 0.00006 0.00093 0.01320
Cs2 -0.00083 0.00112 -0.00526
Cs3 -0.00020 0.00046 0.00162
Cs4 0.00000 0.00003 0.00205
Cs5 -0.01375 -0.00310 -0.05853
Cs6 0.00045 0.00016 0.00135
Cs7 -0.00041 0.00091 -0.00190
Cs8 -0.00403 -0.00268 -0.00173
Cs9 0.00008 0.00021 0.00245
Cs10 -0.00081 -0.00017 0.00440
Cs11 -0.00016 -0.00017 0.00275
Cs12 0.00026 -0.00030 0.00232
Cs13 -0.00041 -0.00087 0.00120
Cs14 0.00154 -0.00214 0.00163
Cs15 0.00624 0.00356 0.00183

Cs5 moved by -0.00408 -0.00001 -0.01443
O1 -0.00183 -0.00089 0.00185
O2 -0.00339 0.00015 -0.00358
O3 0.00130 -0.00017 0.00311
O4 0.00048 0.00098 0.00105
O5 0.00311 0.00419 -0.00556
O6 0.00086 -0.00076 -0.00238
O7 -0.00122 -0.00177 -0.00353
O8 -0.00159 0.00033 -0.00012
O9 -0.00004 0.00000 0.00167
O10 0.00205 0.00172 0.00589
O11 -0.00235 0.00101 -0.00338
O12 -0.00011 -0.00047 0.00240
O13 0.00003 -0.00001 0.00032
O14 -0.00147 -0.00172 0.00285
O15 -0.00131 -0.00309 -0.00731
O16 0.00333 0.00079 0.00161
O17 0.00033 0.00161 -0.00408
O18 -0.00103 0.00071 0.00039
O19 -0.00143 0.00055 -0.00161
O20 0.00075 -0.00046 -0.00360
O21 -0.00030 -0.00173 0.00152
O22 -0.00204 -0.00141 -0.00599
O23 0.00060 -0.00112 -0.00131
O24 -0.00268 0.00260 0.00506
Na1 -0.00001 0.00008 -0.00088
Na2 -0.00197 0.00056 0.00299
Na3 -0.00036 -0.00054 0.00242
P1 0.00931 -0.00585 -0.00146
V1 0.01059 0.00625 -0.00133
V2 -0.01120 -0.01537 -0.00593
As1 0.00117 0.00064 -0.00224
Nb1 0.00026 -0.00174 -0.00454
Nb2 -0.01093 0.01127 -0.00815
Cs1 0.00123 -0.00066 -0.01257
Cs2 0.00007 -0.00114 0.00455
Cs3 -0.00030 0.00035 -0.00129
Cs4 0.00047 -0.00013 -0.00099
Cs5 0.01383 0.00373 0.05792
Cs6 0.00010 0.00020 -0.00206
Cs7 0.00135 -0.00029 0.00200
Cs8 0.00334 0.00251 -0.00023
Cs9 -0.00036 0.00038 -0.00046
Cs10 -0.00020 0.00052 -0.00461
Cs11 -0.00048 -0.00026 -0.00053
Cs12 0.00031 -0.00045 -0.00112
Cs13 -0.00009 -0.00071 -0.00158
Cs14 -0.00385 0.00364 -0.00054
Cs15 -0.00432 -0.00399 -0.00465

Cs6 moved by 0.01500 -0.00002 0.00001
O1 -0.00070 -0.00019 -0.00003
O2 -0.00087 0.00020 -0.00046
O3 0.00273 0.00017 0.00013
O4 -0.00556 0.00156 -0.00073
O5 0.00095 0.00116 -0.00069
O6 0.00190 -0.00023 -0.00061
O7 0.00028 -0.00133 0.00010
O8 -0.00068 -0.00143 0.00057
O9 -0.00144 -0.00007 -0.00001
O10 0.00202 0.00052 0.00433
O11 0.00051 0.00087 0.00164
O12 -0.00755 0.00104 0.00005
O13 0.00074 0.00042 -0.00338
O14 -0.00183 -0.00111 0.00164
O15 -0.00211 0.00061 -0.00023
O16 0.00344 0.00217 0.00009
O17 0.00060 0.00002 -0.00065
O18 -0.00019 0.00043 -0.00008
O19 -0.00051 0.00084 0.00001
O20 -0.00061 -0.00102 0.00119
O21 0.00139 -0.00154 0.00037
O22 -0.00071 -0.00037 -0.00055
O23 -0.00027 0.00137 0.00043
O24 0.00095 -0.00007 0.00119
Na1 0.00184 0.00353 -0.00498
Na2 0.00006 0.00064 -0.00051
Na3 0.00000 -0.00033 -0.00015
P1 0.00018 -0.00091 -0.00124
V1 0.00185 -0.00014 -0.00058
V2 -0.00176 -0.00134 -0.00169
As1 0.03102 -0.00095 0.00219
Nb1 -0.00441 0.00048 0.00055
Nb2 -0.00054 0.00033 -0.00113
Cs1 0.00077 0.00169 0.00428
Cs2 -0.00041 -0.00001 -0.00023
Cs3 0.00021 -0.00298 -0.00294
Cs4 0.00019 -0.00230 0.00300
Cs5 -0.00004 0.00018 -0.00017
Cs6 -0.03352 -0.00191 -0.00096
Cs7 0.00069 0.00028 0.00003
Cs8 -0.00005 -0.00008 -0.00124
Cs9 0.00231 0.00349 -0.00150
Cs10 0.00357 -0.00311 0.00494
Cs11 0.00262 -0.00262 -0.00304
Cs12 0.00189 0.00107 0.00226
Cs13 0.00191 0.00052 -0.00015
Cs14 -0.00141 0.00077 0.00048
Cs15 0.00056 -0.00030 -0.00153

Cs6 moved by -0.01500 0.00002 -0.00001
O1 -0.00323 -0.00116 -0.00055
O2 -0.00252 -0.00001 0.00017
O3 -0.00261 -0.00051 -0.00079
O4 0.00663 0.00044 -0.00080
O5 0.00117 0.00140 -0.00114
O6 0.00032 0.00007 0.00065
O7 -0.00011 -0.00170 -0.00016
O8 0.00066 -0.00173 0.00018
O9 0.00388 -0.00191 -0.00247
O10 -0.00050 0.00059 0.00102
O11 0.00091 0.00094 0.00147
O12 0.00734 -0.00103 -0.00027
O13 -0.00289 0.00218 -0.00419
O14 0.00019 -0.00050 0.00033
O15 -0.00063 -0.00012 0.00105
O16 0.00180 -0.00152 -0.00047
O17 0.00187 -0.00007 0.00021
O18 0.00168 0.00056 -0.00115
O19 0.00063 0.00071 -0.00024
O20 -0.00056 -0.00079 0.00097
O21 -0.00172 -0.00143 -0.00015
O22 -0.00068 -0.00041 -0.00064
O23 -0.00067 0.00130 0.00008
O24 -0.00483 0.00351 0.00340
Na1 -0.00154 -0.00347 0.00577
Na2 -0.00001 0.00063 -0.00032
Na3 -0.00008 -0.00028 0.00005
P1 -0.00239 -0.00068 -0.00050
V1 0.00035 -0.00010 0.00000
V2 -0.00014 -0.00084 0.00018
As1 -0.02968 0.00251 0.00118
Nb1 0.00558 -0.00361 -0.00028
Nb2 0.00185 0.00047 -0.00072
Cs1 0.00047 -0.00138 -0.00322
Cs2 -0.00034 0.00003 -0.00046
Cs3 -0.00076 0.00377 0.00326
Cs4 0.00025 0.00219 -0.00194
Cs5 0.00004 0.00013 -0.00056
Cs6 0.03448 0.00228 0.00017
Cs7 0.00027 0.00032 0.00006
Cs8 -0.00064 -0.00009 -0.00068
Cs9 -0.00258 -0.00295 0.00352
Cs10 -0.00461 0.00354 -0.00531
Cs11 -0.00328 0.00225 0.00534
Cs12 -0.00131 -0.00184 -0.00107
Cs13 -0.00242 -0.00208 -0.00023
Cs14 -0.00086 0.00069 0.00062
Cs15 0.00124 -0.00022 -0.00135

Cs6 moved by 0.00023 0.01500 -0.00002
O1 -0.00111 0.00191 -0.00016
O2 -0.00134 0.00052 -0.00010
O3 0.00042 0.00271 0.00141
O4 0.00236 0.00224 -0.00079
O5 0.00097 0.00111 -0.00074
O6 0.00139 0.00040 0.00000
O7 -0.00003 -0.00084 -0.00011
O8 0.00027 -0.00246 -0.00029
O9 -0.00046 0.00141 -0.00096
O10 0.00077 0.00183 0.00434
O11 0.00067 0.00064 0.00162
O12 -0.00142 0.00275 -0.00024
O13 -0.00019 -0.00398 -0.00356
O14 -0.00110 -0.00188 0.00163
O15 -0.00119 -0.00040 0.00065
O16 0.00169 -0.00329 -0.00040
O17 0.00131 -0.00058 -0.00011
O18 0.00064 -0.00051 -0.00006
O19 0.00003 0.00008 -0.00051
O20 -0.00071 -0.00098 0.00127
O21 -0.00016 0.00340 0.00226
O22 -0.00066 -0.00045 -0.00050
O23 -0.00081 0.00204 -0.00010
O24 0.00144 -0.00229 -0.00189
Na1 0.00390 0.00113 -0.00473
Na2 0.00008 0.00063 -0.00044
Na3 0.00002 -0.00025 0.00000
P1 -0.00122 0.00064 -0.00127
V1 0.00106 0.00068 -0.00065
V2 -0.00127 -0.00176 -0.00175
As1 0.00145 -0.00463 0.00158
Nb1 -0.00067 0.03210 0.00107
Nb2 0.00044 -0.00074 -0.00137
Cs1 0.00216 0.00026 0.00427
Cs2 -0.00043 0.00004 -0.00035
Cs3 -0.00384 0.00390 0.00522
Cs4 -0.00179 0.00227 -0.00316
Cs5 -0.00005 0.00015 -0.00038
Cs6 -0.00235 -0.04363 0.00027
Cs7 0.00050 0.00009 -0.00004
Cs8 -0.00037 -0.00039 -0.00104
Cs9 0.00277 0.00246 -0.00134
Cs10 -0.00369 0.00055 -0.00296
Cs11 -0.00242 -0.00013 0.00344
Cs12 0.00182 0.00057 0.00225
Cs13 0.00132 0.00137 -0.00008
Cs14 -0.00116 0.00109 0.00060
Cs15 0.00096 0.00027 -0.00176

Cs6 moved by -0.00023 -0.01500 0.00002
O1 -0.00195 -0.00319 -0.00042
O2 -0.00205 -0.00033 -0.00018
O3 -0.00031 -0.00303 -0.00204
O4 -0.00132 -0.00038 -0.00074
O5 0.00115 0.00143 -0.00108
O6 0.00084 -0.00056 0.00004
O7 0.00019 -0.00220 0.00006
O8 -0.00030 -0.00069 0.00105
O9 0.00253 -0.00340 -0.00158
O10 0.00076 -0.00074 0.00101
O11 0.00075 0.00117 0.00149
O12 0.00110 -0.00274 -0.00003
O13 -0.00196 0.00665 -0.00415
O14 -0.00054 0.00028 0.00034
O15 -0.00156 0.00091 0.00016
O16 0.00372 0.00397 0.00003
O17 0.00115 0.00053 -0.00034
O18 0.00083 0.00152 -0.00116
O19 0.00009 0.00148 0.00029
O20 -0.00046 -0.00083 0.00090
O21 -0.00033 -0.00769 -0.00212
O22 -0.00072 -0.00032 -0.00068
O23 -0.00014 0.00063 0.00062
O24 -0.00529 0.00608 0.00637
Na1 -0.00352 -0.00116 0.00552
Na2 -0.00003 0.00064 -0.00039
Na3 -0.00010 -0.00037 -0.00011
P1 -0.00098 -0.00224 -0.00048
V1 0.00114 -0.00093 0.00007
V2 -0.00064 -0.00042 0.00023
As1 -0.00024 0.00638 0.00180
Nb1 0.00164 -0.03518 -0.00071
Nb2 0.00086 0.00154 -0.00050
Cs1 -0.00089 0.00001 -0.00323
Cs2 -0.00032 -0.00002 -0.00033
Cs3 0.00342 -0.00311 -0.00500
Cs4 0.00230 -0.00237 0.00428
Cs5 0.00005 0.00016 -0.00036
Cs6 0.00298 0.04493 -0.00072
Cs7 0.00046 0.00051 0.00012
Cs8 -0.00031 0.00022 -0.00087
Cs9 -0.00310 -0.00185 0.00335
Cs10 0.00267 -0.00025 0.00269
Cs11 0.00178 -0.00033 -0.00122
Cs12 -0.00127 -0.00129 -0.00107
Cs13 -0.00179 -0.00297 -0.00029
Cs14 -0.00110 0.00036 0.00050
Cs15 0.00084 -0.00078 -0.00114

Cs6 moved by 0.00408 0.00001 0.01443
O1 -0.00079 -0.00039 0.00327
O2 -0.00260 0.00042 -0.00166
O3 -0.00143 -0.00198 0.00209
O4 -0.00120 0.00146 0.00227
O5 0.00198 0.00258 -0.00337
O6 -0.00142 -0.00025 -0.00146
O7 0.00057 -0.00263 -0.00141
O8 0.00009 -0.00174 -0.00058
O9 0.00013 0.00000 0.00329
O10 0.00157 0.00098 -0.00312
O11 0.00045 0.00070 0.00001
O12 -0.00049 -0.00049 0.00445
O13 0.00039 -0.00163 -0.00001
O14 -0.00071 -0.00050 -0.00003
O15 -0.00164 0.00051 -0.00083
O16 0.00308 0.00115 0.00194
O17 0.00073 -0.00011 -0.00159
O18 0.00084 0.00089 -0.00133
O19 -0.00022 0.00043 -0.00133
O20 0.00055 0.00117 -0.00246
O21 0.00062 0.00135 0.00254
O22 -0.00130 -0.00092 -0.00265
O23 0.00034 -0.00130 -0.00139
O24 -0.00291 0.00149 0.00741
Na1 -0.00420 -0.00325 0.00203
Na2 -0.00022 0.00045 0.00083
Na3 -0.00031 -0.00025 0.00118
P1 -0.00065 -0.00056 0.00102
V1 0.00191 0.00041 0.00176
V2 -0.00077 -0.00081 0.00472
As1 0.00935 -0.00008 -0.00657
Nb1 -0.00033 -0.00157 -0.00728
Nb2 0.00274 0.00269 0.01026
Cs1 0.00377 0.00363 0.00735
Cs2 -0.00016 0.00008 0.00121
Cs3 -0.00308 0.00392 0.00053
Cs4 0.00239 -0.00425 0.00364
Cs5 0.00028 0.00012 0.00130
Cs6 -0.00963 -0.00012 -0.03230
Cs7 0.00049 0.00039 0.00126
Cs8 -0.00053 0.00006 0.00007
Cs9 -0.00160 -0.00093 0.00021
Cs10 0.00511 -0.00350 0.00279
Cs11 -0.00309 0.00146 0.00241
Cs12 0.00187 0.00117 0.00062
Cs13 0.00048 -0.00020 -0.00166
Cs14 -0.00130 0.00073 0.00131
Cs15 0.00090 -0.00072 -0.00073

Cs6 moved by -0.00408 -0.00001 -0.01443
O1 -0.00236 -0.00089 -0.00384
O2 -0.00079 -0.00023 0.00138
O3 0.00165 0.00170 -0.00338
O4 0.00224 0.00046 -0.00379
O5 0.00014 -0.00002 0.00154
O6 0.00370 0.00010 0.00151
O7 -0.00040 -0.00041 0.00135
O8 -0.00011 -0.00142 0.00132
O9 0.00204 -0.00197 -0.00578
O10 -0.00001 0.00014 0.00847
O11 0.00096 0.00110 0.00310
O12 0.00017 0.00050 -0.00474
O13 -0.00252 0.00421 -0.00754
O14 -0.00095 -0.00111 0.00203
O15 -0.00111 -0.00001 0.00164
O16 0.00221 -0.00049 -0.00233
O17 0.00173 0.00005 0.00115
O18 0.00064 0.00010 0.00009
O19 0.00034 0.00111 0.00111
O20 -0.00174 -0.00301 0.00467
O21 -0.00094 -0.00433 -0.00229
O22 -0.00007 0.00015 0.00148
O23 -0.00130 0.00403 0.00193
O24 -0.00095 0.00195 -0.00286
Na1 0.00460 0.00332 -0.00119
Na2 0.00028 0.00082 -0.00167
Na3 0.00024 -0.00037 -0.00128
P1 -0.00155 -0.00103 -0.00275
V1 0.00030 -0.00064 -0.00238
V2 -0.00114 -0.00137 -0.00621
As1 -0.00806 0.00174 0.00990
Nb1 0.00144 -0.00151 0.00758
Nb2 -0.00148 -0.00195 -0.01236
Cs1 -0.00240 -0.00321 -0.00611
Cs2 -0.00060 -0.00006 -0.00190
Cs3 0.00260 -0.00314 -0.00016
Cs4 -0.00188 0.00406 -0.00254
Cs5 -0.00028 0.00019 -0.00205
Cs6 0.00991 0.00025 0.03212
Cs7 0.00047 0.00021 -0.00119
Cs8 -0.00015 -0.00023 -0.00198
Cs9 0.00134 0.00154 0.00173
Cs10 -0.00627 0.00395 -0.00310
Cs11 0.00243 -0.00188 -0.00021
Cs12 -0.00132 -0.00193 0.00062
Cs13 -0.00098 -0.00138 0.00127
Cs14 -0.00097 0.00073 -0.00022
Cs15 0.00089 0.00022 -0.00215

Cs7 moved by 0.01500 -0.00002 0.00001
O1 -0.00112 -0.00069 -0.00002
O2 -0.00967 0.00059 -0.00132
O3 0.00027 -0.00011 -0.00020
O4 0.00093 0.00089 -0.00092
O5 0.00230 -0.00336 0.00419
O6 0.00168 0.00021 0.00154
O7 -0.00509 -0.00194 0.00066
O8 -0.00073 -0.00130 0.00016
O9 0.00157 -0.00095 -0.00222
O10 -0.00350 0.00013 0.00381
O11 -0.00003 0.00089 0.00103
O12 -0.00011 -0.00002 -0.00046
O13 -0.00188 0.00150 -0.00401
O14 0.00064 -0.00038 0.00034
O15 -0.00219 0.00022 0.00096
O16 0.00244 0.00035 0.00006
O17 0.00204 -0.00182 -0.00063
O18 0.00054 0.00043 -0.00073
O19 0.00185 0.00139 -0.00006
O20 0.00222 -0.00079 0.00061
O21 -0.00048 -0.00150 0.00008
O22 0.00209 0.00091 0.00066
O23 0.00149 0.00135 -0.00018
O24 -0.00195 0.00171 0.00230
Na1 0.00012 0.00005 0.00051
Na2 -0.00037 0.00395 0.00086
Na3 0.00087 -0.00383 0.00351
P1 0.00022 -0.00094 -0.00047
V1 -0.00247 -0.00044 -0.00074
V2 0.03386 0.00163 -0.00358
As1 -0.00017 0.00107 0.00224
Nb1 0.00099 -0.00158 0.00020
Nb2 -0.00265 -0.00005 -0.00291
Cs1 0.00257 -0.00173 0.00234
Cs2 0.00483 0.00377 -0.00470
Cs3 -0.00028 0.00039 0.00031
Cs4 0.00212 0.00119 0.00306
Cs5 0.00234 -0.00232 -0.00192
Cs6 0.00048 0.00020 -0.00040
Cs7 -0.03627 0.00209 -0.00184
Cs8 0.00104 0.00026 0.00065
Cs9 -0.00045 -0.00044 -0.00099
Cs10 -0.00045 0.00020 -0.00022
Cs11 -0.00068 0.00113 -0.00051
Cs12 0.00031 -0.00039 0.00046
Cs13 -0.00044 -0.00080 -0.00012
Cs14 0.00056 -0.00084 0.00009
Cs15 0.00058 -0.00023 -0.00147

Cs7 moved by -0.01500 0.00002 -0.00001
O1 -0.00196 -0.00059 -0.00056
O2 0.00564 -0.00034 0.00101
O3 -0.00014 -0.00020 -0.00036
O4 0.00012 0.00104 -0.00061
O5 0.00046 0.00579 -0.00586
O6 0.00053 -0.00037 -0.00153
O7 0.00531 -0.00119 -0.00072
O8 0.00070 -0.00185 0.00058
O9 0.00048 -0.00104 -0.00034
O10 0.00509 0.00098 0.00162
O11 0.00145 0.00091 0.00207
O12 -0.00023 0.00003 0.00021
O13 -0.00028 0.00109 -0.00359
O14 -0.00228 -0.00124 0.00161
O15 -0.00056 0.00028 -0.00015
O16 0.00288 0.00030 -0.00043
O17 0.00034 0.00179 0.00020
O18 0.00094 0.00057 -0.00051
O19 -0.00173 0.00019 -0.00017
O20 -0.00341 -0.00103 0.00164
O21 0.00014 -0.00149 0.00013
O22 -0.00346 -0.00169 -0.00183
O23 -0.00244 0.00134 0.00075
O24 -0.00193 0.00170 0.00229
Na1 0.00023 -0.00002 0.00031
Na2 0.00036 -0.00269 -0.00170
Na3 -0.00099 0.00319 -0.00359
P1 -0.00243 -0.00065 -0.00125
V1 0.00475 0.00018 0.00017
V2 -0.03549 -0.00371 0.00199
As1 0.00140 0.00059 0.00114
Nb1 0.00010 -0.00153 0.00010
Nb2 0.00400 0.00083 0.00085
Cs1 -0.00129 0.00208 -0.00133
Cs2 -0.00565 -0.00387 0.00413
Cs3 -0.00023 0.00043 0.00002
Cs4 -0.00165 -0.00132 -0.00206
Cs5 -0.00231 0.00268 0.00122
Cs6 0.00006 0.00017 -0.00031
Cs7 0.03699 -0.00135 0.00170
Cs8 -0.00172 -0.00042 -0.00253
Cs9 0.00014 0.00102 0.00296
Cs10 -0.00055 0.00016 -0.00003
Cs11 0.00001 -0.00155 0.00273
Cs12 0.00026 -0.00036 0.00075
Cs13 -0.00006 -0.00079 -0.00026
Cs14 -0.00283 0.00227 0.00100
Cs15 0.00122 -0.00028 -0.00142

Cs7 moved by 0.00023 0.01500 -0.00002
O1 -0.00159 -0.00013 -0.00026
O2 -0.00182 0.00205 -0.00011
O3 -0.00016 -0.00027 -0.00137
O4 0.00048 0.00147 -0.00114
O5 0.00257 0.00538 -0.00320
O6 0.00217 0.00060 -0.00015
O7 -0.00348 0.00139 0.00094
O8 -0.00005 -0.00208 0.00088
O9 0.00105 -0.00041 -0.00060
O10 0.00143 0.00207 0.00266
O11 0.00085 -0.00009 0.00154
O12 -0.00024 0.00017 -0.00016
O13 -0.00102 0.00042 -0.00370
O14 -0.00182 -0.00588 0.00138
O15 -0.00125 -0.00047 0.00036
O16 0.00260 -0.00003 -0.00026
O17 0.00192 -0.00367 -0.00049
O18 0.00065 0.00022 -0.00051
O19 0.00126 -0.00189 -0.00034
O20 0.00102 0.00371 -0.00154
O21 -0.00011 -0.00184 -0.00025
O22 -0.00376 -0.00637 -0.00490
O23 -0.00160 0.00545 0.00345
O24 -0.00190 0.00155 0.00215
Na1 0.00026 0.00016 0.00056
Na2 0.00330 0.00677 0.00210
Na3 -0.00330 0.00220 -0.00459
P1 -0.00121 0.00015 -0.00096
V1 0.00282 0.02726 0.00285
V2 -0.00096 -0.00876 0.00013
As1 0.00083 -0.00012 0.00155
Nb1 0.00054 -0.00089 0.00026
Nb2 -0.00063 -0.00661 0.00375
Cs1 -0.00127 0.00133 -0.00123
Cs2 0.00391 0.00119 -0.00369
Cs3 -0.00022 0.00030 0.00017
Cs4 0.00166 -0.00007 0.00228
Cs5 -0.00286 0.00241 0.00106
Cs6 0.00026 -0.00003 -0.00026
Cs7 0.00163 -0.02990 0.00087
Cs8 0.00005 -0.00073 -0.00070
Cs9 -0.00087 0.00015 0.00318
Cs10 -0.00057 0.00029 0.00001
Cs11 0.00120 0.00111 -0.00174
Cs12 0.00025 -0.00048 0.00065
Cs13 -0.00025 -0.00051 -0.00014
Cs14 -0.00264 0.00280 0.00100
Cs15 0.00089 0.00067 -0.00152

Cs7 moved by -0.00023 -0.01500 0.00002
O1 -0.00147 -0.00115 -0.00031
O2 -0.00158 -0.00186 -0.00017
O3 0.00029 -0.00005 0.00079
O4 0.00057 0.00045 -0.00040
O5 -0.00041 -0.00283 0.00137
O6 0.00008 -0.00075 0.00019
O7 0.00365 -0.00433 -0.00099
O8 0.00002 -0.00109 -0.00014
O9 0.00102 -0.00157 -0.00197
O10 0.00013 -0.00096 0.00263
O11 0.00056 0.00189 0.00155
O12 -0.00010 -0.00015 -0.00009
O13 -0.00114 0.00217 -0.00390
O14 0.00014 0.00424 0.00070
O15 -0.00150 0.00096 0.00046
O16 0.00272 0.00068 -0.00011
O17 0.00063 0.00361 0.00005
O18 0.00083 0.00078 -0.00073
O19 -0.00120 0.00427 -0.00002
O20 -0.00220 -0.00540 0.00389
O21 -0.00023 -0.00116 0.00046
O22 0.00240 0.00535 0.00375
O23 0.00065 -0.00278 -0.00289
O24 -0.00198 0.00186 0.00244
Na1 0.00009 -0.00013 0.00026
Na2 -0.00316 -0.00545 -0.00286
Na3 0.00327 -0.00279 0.00453
P1 -0.00098 -0.00173 -0.00076
V1 -0.00071 -0.02752 -0.00353
V2 -0.00100 0.00652 -0.00162
As1 0.00040 0.00178 0.00182
Nb1 0.00055 -0.00221 0.00004
Nb2 0.00191 0.00735 -0.00576
Cs1 0.00250 -0.00105 0.00224
Cs2 -0.00472 -0.00114 0.00303
Cs3 -0.00029 0.00051 0.00016
Cs4 -0.00120 0.00001 -0.00123
Cs5 0.00281 -0.00211 -0.00177
Cs6 0.00029 0.00039 -0.00045
Cs7 -0.00063 0.02977 -0.00092
Cs8 -0.00074 0.00055 -0.00122
Cs9 0.00060 0.00047 -0.00121
Cs10 -0.00044 0.00006 -0.00027
Cs11 -0.00180 -0.00155 0.00391
Cs12 0.00032 -0.00026 0.00056
Cs13 -0.00025 -0.00108 -0.00024
Cs14 0.00041 -0.00134 0.00009
Cs15 0.00091 -0.00118 -0.00135

Cs7 moved by 0.00408 0.00001 0.01443
O1 -0.00127 -0.00051 -0.00190
O2 -0.00529 0.00038 0.00157
O3 -0.00104 -0.00138 -0.00493
O4 0.00044 0.00078 -0.00256
O5 0.00235 -0.00250 0.00525
O6 0.00414 -0.00034 -0.00085
O7 -0.00159 -0.00121 0.00251
O8 -0.00044 -0.00098 -0.00023
O9 0.00102 -0.00090 -0.00460
O10 0.00221 0.00120 0.00615
O11 0.00037 0.00083 0.00172
O12 -0.00054 0.00025 -0.00259
O13 -0.00158 0.00175 -0.00554
O14 -0.00130 -0.00333 0.00267
O15 -0.00149 0.00047 0.00020
O16 0.00266 0.00012 -0.00135
O17 0.00046 -0.00079 0.00133
O18 0.00071 0.00062 -0.00140
O19 0.00045 0.00103 0.00219
O20 0.00117 0.00026 0.00355
O21 0.00006 -0.00151 -0.00124
O22 0.00189 0.00088 0.00490
O23 0.00055 0.00323 -0.00417
O24 -0.00140 0.00104 0.00048
Na1 0.00052 0.00030 0.00151
Na2 0.00112 0.00438 -0.00174
Na3 0.00319 -0.00509 0.00190
P1 -0.00089 -0.00156 -0.00025
V1 0.00036 -0.00067 -0.00620
V2 0.00877 0.00001 -0.00869
As1 0.00008 0.00132 0.00575
Nb1 0.00015 -0.00109 0.00287
Nb2 -0.00394 0.00321 0.01489
Cs1 0.00280 -0.00182 0.00147
Cs2 -0.00281 -0.00145 -0.00156
Cs3 0.00002 0.00017 0.00179
Cs4 0.00311 0.00167 0.00315
Cs5 -0.00086 0.00080 -0.00234
Cs6 0.00031 0.00011 0.00087
Cs7 -0.01123 0.00152 -0.02361
Cs8 0.00143 0.00025 0.00043
Cs9 -0.00155 0.00124 0.00373
Cs10 -0.00075 0.00039 0.00117
Cs11 -0.00204 -0.00204 0.00283
Cs12 0.00016 -0.00054 0.00199
Cs13 -0.00022 -0.00083 0.00066
Cs14 -0.00100 0.00050 -0.00081
Cs15 0.00073 -0.00012 -0.00096

Cs7 moved by -0.00408 -0.00001 -0.01443
O1 -0.00180 -0.00076 0.00132
O2 0.00189 -0.00019 -0.00185
O3 0.00115 0.00104 0.00431
O4 0.00061 0.00116 0.00103
O5 -0.00007 0.00500 -0.00706
O6 -0.00186 0.00018 0.00088
O7 0.00177 -0.00183 -0.00255
O8 0.00040 -0.00217 0.00098
O9 0.00104 -0.00110 0.00206
O10 -0.00065 -0.00009 -0.00086
O11 0.00104 0.00098 0.00140
O12 0.00020 -0.00023 0.00233
O13 -0.00057 0.00084 -0.00208
O14 -0.00035 0.00171 -0.00073
O15 -0.00127 0.00003 0.00063
O16 0.00266 0.00053 0.00097
O17 0.00198 0.00073 -0.00178
O18 0.00076 0.00038 0.00018
O19 -0.00033 0.00051 -0.00240
O20 -0.00233 -0.00189 -0.00100
O21 -0.00040 -0.00148 0.00144
O22 -0.00326 -0.00167 -0.00606
O23 -0.00147 -0.00049 0.00474
O24 -0.00248 0.00236 0.00410
Na1 -0.00017 -0.00027 -0.00069
Na2 -0.00107 -0.00310 0.00087
Na3 -0.00322 0.00440 -0.00200
P1 -0.00130 -0.00005 -0.00150
V1 0.00186 0.00044 0.00563
V2 -0.01072 -0.00219 0.00715
As1 0.00117 0.00033 -0.00239
Nb1 0.00094 -0.00202 -0.00255
Nb2 0.00512 -0.00236 -0.01654
Cs1 -0.00155 0.00216 -0.00042
Cs2 0.00206 0.00148 0.00083
Cs3 -0.00052 0.00064 -0.00146
Cs4 -0.00272 -0.00181 -0.00214
Cs5 0.00087 -0.00050 0.00157
Cs6 0.00023 0.00025 -0.00157
Cs7 0.01205 -0.00105 0.02316
Cs8 -0.00209 -0.00041 -0.00233
Cs9 0.00131 -0.00068 -0.00179
Cs10 -0.00026 -0.00003 -0.00142
Cs11 0.00142 0.00164 -0.00061
Cs12 0.00041 -0.00021 -0.00078
Cs13 -0.00028 -0.00075 -0.00103
Cs14 -0.00127 0.00097 0.00191
Cs15 0.00106 -0.00039 -0.00192

Cs8 moved by 0.01500 -0.00002 0.00001
O1 -0.00106 -0.00051 -0.00073
O2 -0.00032 0.00025 0.00176
O3 -0.00448 -0.00102 -0.00038
O4 0.00096 0.00103 -0.00066
O5 0.00365 0.00157 -0.00257
O6 0.00313 -0.00131 0.00096
O7 0.00176 -0.00156 -0.00062
O8 0.00271 -0.00161 0.00059
O9 0.00112 -0.00102 -0.00128
O10 0.00094 0.00055 0.00254
O11 0.00322 0.00216 0.00209
O12 0.00148 -0.00008 0.00019
O13 -0.00108 0.00131 -0.00383
O14 -0.00087 -0.00087 0.00095
O15 0.00011 -0.00134 0.00019
O16 0.00193 0.00004 -0.00098
O17 0.00014 0.00003 0.00063
O18 0.00294 0.00152 -0.00080
O19 -0.00048 0.00124 -0.00028
O20 -0.00401 -0.00384 0.00439
O21 -0.00062 -0.00168 0.00022
O22 -0.00137 -0.00065 -0.00131
O23 -0.00546 0.00190 0.00119
O24 -0.00254 0.00196 0.00296
Na1 0.00042 -0.00231 -0.00344
Na2 0.00079 -0.00253 0.00284
Na3 -0.00026 0.00329 0.00149
P1 -0.00546 -0.00117 -0.00118
V1 0.00248 -0.00027 0.00002
V2 -0.00449 -0.00172 -0.00134
As1 -0.00011 0.00084 0.00176
Nb1 0.00164 -0.00150 0.00002
Nb2 0.03868 0.00254 -0.00373
Cs1 0.00064 0.00012 0.00035
Cs2 0.00177 -0.00336 -0.00281
Cs3 -0.00009 0.00241 -0.00233
Cs4 0.00026 -0.00002 0.00047
Cs5 0.00504 0.00480 -0.00569
Cs6 0.00057 0.00015 -0.00063
Cs7 0.00186 0.00067 0.00146
Cs8 -0.04819 0.00062 -0.00016
Cs9 -0.00013 0.00031 0.00116
Cs10 0.00147 0.00252 0.00374
Cs11 -0.00032 -0.00026 0.00128
Cs12 0.00110 -0.00188 0.00273
Cs13 -0.00049 -0.00076 -0.00020
Cs14 -0.00146 0.00078 0.00057
Cs15 0.00247 -0.00130 -0.00163

Cs8 moved by -0.01500 0.00002 -0.00001
O1 -0.00200 -0.00077 0.00015
O2 -0.00302 -0.00007 -0.00203
O3 0.00450 0.00069 -0.00027
O4 0.00009 0.00089 -0.00088
O5 -0.00153 0.00100 0.00068
O6 0.00026 0.00103 -0.00080
O7 -0.00160 -0.00147 0.00052
O8 -0.00273 -0.00157 0.00017
O9 0.00094 -0.00097 -0.00127
O10 0.00060 0.00055 0.00275
O11 -0.00181 -0.00034 0.00100
O12 -0.00182 0.00009 -0.00041
O13 -0.00108 0.00129 -0.00379
O14 -0.00079 -0.00075 0.00104
O15 -0.00280 0.00182 0.00063
O16 0.00339 0.00061 0.00060
O17 0.00233 -0.00008 -0.00106
O18 -0.00146 -0.00051 -0.00041
O19 0.00060 0.00030 0.00006
O20 0.00246 0.00207 -0.00227
O21 0.00027 -0.00131 -0.00002
O22 -0.00001 -0.00012 0.00014
O23 0.00441 0.00085 -0.00067
O24 -0.00135 0.00145 0.00162
Na1 -0.00002 0.00235 0.00427
Na2 -0.00069 0.00382 -0.00369
Na3 0.00024 -0.00390 -0.00159
P1 0.00318 -0.00040 -0.00057
V1 -0.00027 0.00004 -0.00063
V2 0.00252 -0.00046 -0.00007
As1 0.00132 0.00083 0.00158
Nb1 -0.00055 -0.00161 0.00030
Nb2 -0.03757 -0.00183 0.00187
Cs1 0.00062 0.00018 0.00069
Cs2 -0.00254 0.00331 0.00208
Cs3 -0.00038 -0.00161 0.00267
Cs4 0.00020 -0.00007 0.00059
Cs5 -0.00497 -0.00436 0.00481
Cs6 -0.00002 0.00022 -0.00006
Cs7 -0.00090 -0.00008 -0.00141
Cs8 0.04694 -0.00083 -0.00176
Cs9 -0.00015 0.00028 0.00082
Cs10 -0.00248 -0.00211 -0.00392
Cs11 -0.00031 -0.00017 0.00094
Cs12 -0.00055 0.00111 -0.00150
Cs13 -0.00001 -0.00083 -0.00017
Cs14 -0.00081 0.00067 0.00053
Cs15 -0.00066 0.00081 -0.00125

Cs8 moved by 0.00023 0.01500 -0.00002
O1 -0.00157 -0.00017 -0.00056
O2 -0.00093 0.00085 -0.00040
O3 0.00110 0.00170 -0.00020
O4 0.00064 0.00164 -0.00051
O5 0.00254 0.00542 -0.00336
O6 0.00065 0.00180 -0.00014
O7 -0.00087 0.00234 0.00255
O8 0.00000 -0.00649 0.00070
O9 0.00102 -0.00087 -0.00154
O10 0.00065 0.00057 0.00181
O11 -0.00055 -0.00689 0.00003
O12 -0.00031 0.00185 -0.00112
O13 -0.00109 0.00125 -0.00388
O14 -0.00087 -0.00094 0.00109
O15 -0.00156 -0.00588 -0.00001
O16 0.00247 -0.00022 -0.00036
O17 0.00143 -0.00073 -0.00031
O18 -0.00030 -0.00681 -0.00096
O19 0.00004 0.00038 0.00036
O20 0.00103 0.00247 -0.00049
O21 -0.00046 -0.00219 0.00073
O22 -0.00060 -0.00128 -0.00062
O23 -0.00349 0.00377 0.00107
O24 -0.00159 0.00103 0.00160
Na1 -0.00236 0.00096 0.00488
Na2 -0.00276 0.00273 -0.00464
Na3 0.00344 0.00613 0.00337
P1 0.00038 0.02519 0.00129
V1 0.00096 0.00058 -0.00047
V2 -0.00205 -0.00704 0.00275
As1 0.00079 -0.00014 0.00218
Nb1 0.00058 -0.00049 0.00043
Nb2 -0.00023 -0.00699 -0.00071
Cs1 0.00058 0.00002 0.00045
Cs2 -0.00376 0.00293 0.00190
Cs3 0.00205 0.00228 -0.00387
Cs4 0.00017 0.00003 0.00062
Cs5 0.00523 0.00182 -0.00462
Cs6 0.00028 -0.00012 -0.00021
Cs7 0.00084 -0.00034 0.00031
Cs8 -0.00036 -0.02384 -0.00170
Cs9 -0.00009 0.00035 0.00102
Cs10 0.00190 0.00051 0.00273
Cs11 -0.00028 -0.00028 0.00113
Cs12 -0.00119 0.00055 -0.00158
Cs13 -0.00027 -0.00051 0.00003
Cs14 -0.00111 0.00140 0.00048
Cs15 -0.00010 0.00170 -0.00127

Cs8 moved by -0.00023 -0.01500 0.00002
O1 -0.00149 -0.00111 -0.00002
O2 -0.00245 -0.00067 0.00011
O3 -0.00099 -0.00201 -0.00036
O4 0.00041 0.00028 -0.00103
O5 -0.00042 -0.00295 0.00140
O6 0.00160 -0.00194 0.00016
O7 0.00103 -0.00535 -0.00263
O8 0.00001 0.00275 0.00010
O9 0.00104 -0.00112 -0.00101
O10 0.00089 0.00054 0.00350
O11 0.00197 0.00883 0.00310
O12 -0.00002 -0.00183 0.00091
O13 -0.00107 0.00134 -0.00374
O14 -0.00078 -0.00068 0.00090
O15 -0.00127 0.00638 0.00082
O16 0.00285 0.00088 -0.00001
O17 0.00103 0.00068 -0.00013
O18 0.00180 0.00789 -0.00032
O19 0.00008 0.00118 -0.00059
O20 -0.00223 -0.00428 0.00267
O21 0.00012 -0.00080 -0.00053
O22 -0.00076 0.00052 -0.00054
O23 0.00252 -0.00117 -0.00056
O24 -0.00228 0.00238 0.00298
Na1 0.00269 -0.00098 -0.00403
Na2 0.00278 -0.00148 0.00376
Na3 -0.00360 -0.00680 -0.00357
P1 -0.00252 -0.02678 -0.00296
V1 0.00124 -0.00083 -0.00014
V2 0.00014 0.00487 -0.00420
As1 0.00043 0.00182 0.00116
Nb1 0.00051 -0.00262 -0.00012
Nb2 0.00152 0.00778 -0.00122
Cs1 0.00068 0.00028 0.00059
Cs2 0.00308 -0.00290 -0.00263
Cs3 -0.00260 -0.00146 0.00427
Cs4 0.00030 -0.00013 0.00043
Cs5 -0.00514 -0.00153 0.00383
Cs6 0.00026 0.00049 -0.00049
Cs7 0.00013 0.00095 -0.00022
Cs8 -0.00031 0.02423 -0.00013
Cs9 -0.00019 0.00025 0.00096
Cs10 -0.00288 -0.00019 -0.00297
Cs11 -0.00035 -0.00015 0.00109
Cs12 0.00178 -0.00127 0.00281
Cs13 -0.00023 -0.00108 -0.00040
Cs14 -0.00116 0.00006 0.00060
Cs15 0.00187 -0.00222 -0.00162

Cs8 moved by 0.00408 0.00001 0.01443
O1 -0.00281 -0.00034 -0.00275
O2 0.00177 -0.00022 -0.00120
O3 0.00146 0.00044 0.00298
O4 0.00038 0.00236 -0.00304
O5 0.00268 0.00212 -0.00129
O6 0.00075 -0.00042 0.00255
O7 0.00106 -0.00008 -0.00478
O8 0.00074 -0.00158 0.00406
O9 0.00165 -0.00161 -0.00474
O10 -0.00019 -0.00075 -0.00287
O11 0.00224 0.00288 0.00649
O12 -0.00004 0.00038 -0.00515
O13 -0.00151 0.00186 -0.00652
O14 -0.00049 -0.00045 -0.00062
O15 -0.00170 -0.00037 0.00313
O16 0.00193 -0.00009 -0.00170
O17 0.00126 0.00000 -0.00049
O18 0.00067 -0.00148 0.00237
O19 -0.00035 0.00160 -0.00075
O20 -0.00242 -0.00375 0.00680
O21 0.00003 -0.00122 -0.00112
O22 -0.00131 -0.00079 -0.00066
O23 -0.00234 0.00197 0.00327
O24 -0.00129 0.00112 0.00137
Na1 -0.00357 0.00338 0.00311
Na2 0.00301 -0.00391 0.00170
Na3 0.00143 0.00406 -0.00100
P1 -0.00177 -0.00119 -0.00834
V1 0.00120 -0.00075 0.00105
V2 -0.00529 0.00050 0.01367
As1 0.00210 -0.00078 0.00931
Nb1 0.00105 -0.00162 0.00307
Nb2 0.01213 0.00114 -0.01022
Cs1 0.00022 -0.00022 0.00210
Cs2 -0.00177 0.00127 -0.00253
Cs3 -0.00269 -0.00233 0.00190
Cs4 -0.00016 0.00017 0.00209
Cs5 -0.00355 -0.00218 -0.00113
Cs6 0.00008 0.00010 0.00067
Cs7 0.00237 0.00063 0.00137
Cs8 -0.01250 -0.00069 -0.02252
Cs9 0.00030 0.00029 0.00271
Cs10 0.00362 0.00342 0.00329
Cs11 0.00004 -0.00038 0.00286
Cs12 0.00209 -0.00247 0.00231
Cs13 -0.00026 -0.00060 0.00084
Cs14 -0.00133 0.00107 0.00130
Cs15 0.00110 -0.00045 -0.00296

Cs8 moved by -0.00408 -0.00001 -0.01443
O1 -0.00027 -0.00093 0.00217
O2 -0.00520 0.00041 0.00091
O3 -0.00137 -0.00076 -0.00353
O4 0.00068 -0.00041 0.00150
O5 -0.00057 0.00032 -0.00084
O6 0.00161 0.00026 -0.00254
O7 -0.00092 -0.00300 0.00472
O8 -0.00077 -0.00160 -0.00331
O9 0.00041 -0.00038 0.00218
O10 0.00174 0.00187 0.00823
O11 -0.00083 -0.00106 -0.00342
O12 -0.00028 -0.00037 0.00502
O13 -0.00065 0.00073 -0.00108
O14 -0.00115 -0.00116 0.00260
O15 -0.00102 0.00086 -0.00230
O16 0.00339 0.00074 0.00133
O17 0.00122 -0.00005 0.00003
O18 0.00082 0.00250 -0.00356
O19 0.00048 -0.00007 0.00052
O20 0.00116 0.00196 -0.00466
O21 -0.00037 -0.00177 0.00133
O22 -0.00007 0.00002 -0.00054
O23 0.00137 0.00073 -0.00277
O24 -0.00260 0.00229 0.00323
Na1 0.00387 -0.00331 -0.00230
Na2 -0.00299 0.00525 -0.00253
Na3 -0.00150 -0.00470 0.00094
P1 -0.00046 -0.00039 0.00660
V1 0.00100 0.00052 -0.00163
V2 0.00347 -0.00274 -0.01544
As1 -0.00087 0.00243 -0.00588
Nb1 0.00005 -0.00149 -0.00277
Nb2 -0.01083 -0.00037 0.00834
Cs1 0.00104 0.00052 -0.00106
Cs2 0.00100 -0.00124 0.00188
Cs3 0.00216 0.00311 -0.00158
Cs4 0.00063 -0.00026 -0.00104
Cs5 0.00356 0.00250 0.00044
Cs6 0.00046 0.00027 -0.00138
Cs7 -0.00145 -0.00003 -0.00131
Cs8 0.01181 0.00058 0.02084
Cs9 -0.00058 0.00030 -0.00074
Cs10 -0.00453 -0.00299 -0.00349
Cs11 -0.00068 -0.00005 -0.00065
Cs12 -0.00150 0.00170 -0.00110
Cs13 -0.00024 -0.00098 -0.00122
Cs14 -0.00093 0.00038 -0.00020
Cs15 0.00070 -0.00007 0.00007

Cs9 moved by 0.01500 -0.00002 0.00001
O1 0.00309 -0.00130 0.00140
O2 -0.00502 0.00017 -0.00063
O3 0.00001 -0.00002 0.00035
O4 0.00817 0.00072 0.00463
O5 0.00201 0.00223 -0.00290
O6 0.00114 -0.00005 -0.00015
O7 0.00081 -0.00378 -0.00083
O8 -0.00003 -0.00152 0.00013
O9 -0.00076 0.00211 -0.00159
O10 0.00795 0.00768 0.00715
O11 0.00073 0.00084 0.00108
O12 -0.00060 0.00160 -0.00212
O13 -0.00213 0.00314 -0.00359
O14 0.00643 0.00767 -0.00364
O15 -0.00139 0.00026 0.00021
O16 0.00864 -0.00020 -0.00083
O17 -0.00177 0.00032 0.00018
O18 0.00071 0.00058 -0.00109
O19 0.00029 -0.00142 0.00012
O20 -0.00057 -0.00095 0.00140
O21 0.00480 0.00014 -0.00376
O22 0.00041 -0.00005 0.00124
O23 -0.00051 0.00152 0.00027
O24 -0.00438 0.00286 0.00472
Na1 0.00080 -0.00012 0.00049
Na2 -0.00059 0.00084 -0.00038
Na3 -0.00045 -0.00050 0.00007
P1 -0.00109 -0.00087 -0.00028
V1 0.00485 0.00369 -0.00771
V2 0.00220 0.00196 0.00788
As1 0.00426 -0.01384 0.01301
Nb1 0.00414 -0.01649 -0.01149
Nb2 0.00060 0.00027 -0.00125
Cs1 0.00199 0.00026 0.00027
Cs2 0.00001 -0.00029 -0.00020
Cs3 0.00084 0.00066 0.00043
Cs4 0.00972 -0.00080 -0.00019
Cs5 0.00047 0.00042 -0.00027
Cs6 0.00272 0.00310 -0.00259
Cs7 0.00019 -0.00043 -0.00136
Cs8 -0.00033 -0.00003 -0.00050
Cs9 -0.05618 -0.00150 -0.00447
Cs10 -0.00101 0.00000 0.00002
Cs11 -0.00266 0.00099 0.00093
Cs12 -0.00102 -0.00028 0.00115
Cs13 0.00227 0.00265 0.00179
Cs14 -0.00065 -0.00201 0.00457
Cs15 0.00089 -0.00020 -0.00166

Cs9 moved by -0.01500 0.00002 -0.00001
O1 -0.00619 0.00002 -0.00200
O2 0.00163 0.00000 0.00033
O3 0.00012 -0.00030 -0.00093
O4 -0.00758 0.00129 -0.00660
O5 0.00011 0.00033 0.00107
O6 0.00112 -0.00010 0.00018
O7 -0.00064 0.00072 0.00077
O8 -0.00001 -0.00163 0.00062
O9 0.00279 -0.00414 -0.00096
O10 -0.00621 -0.00625 -0.00150
O11 0.00068 0.00097 0.00203
O12 0.00025 -0.00159 0.00187
O13 0.00004 -0.00057 -0.00404
O14 -0.00822 -0.00964 0.00593
O15 -0.00137 0.00024 0.00061
O16 -0.00327 0.00083 0.00043
O17 0.00421 -0.00035 -0.00065
O18 0.00077 0.00042 -0.00013
O19 -0.00017 0.00297 -0.00034
O20 -0.00061 -0.00088 0.00079
O21 -0.00482 -0.00317 0.00365
O22 -0.00178 -0.00071 -0.00242
O23 -0.00044 0.00118 0.00026
O24 0.00049 0.00055 -0.00012
Na1 -0.00045 0.00015 0.00033
Na2 0.00064 0.00043 -0.00045
Na3 0.00038 -0.00011 -0.00018
P1 -0.00110 -0.00073 -0.00146
V1 -0.00263 -0.00396 0.00714
V2 -0.00411 -0.00411 -0.00932
As1 -0.00294 0.01570 -0.00981
Nb1 -0.00315 0.01322 0.01168
Nb2 0.00067 0.00051 -0.00068
Cs1 -0.00072 0.00005 0.00078
Cs2 -0.00076 0.00030 -0.00048
Cs3 -0.00135 0.00015 -0.00011
Cs4 -0.00927 0.00070 0.00130
Cs5 -0.00046 -0.00011 -0.00047
Cs6 -0.00218 -0.00269 0.00185
Cs7 0.00078 0.00103 0.00144
Cs8 -0.00035 -0.00014 -0.00141
Cs9 0.05598 0.00218 0.00680
Cs10 0.00000 0.00035 -0.00028
Cs11 0.00203 -0.00144 0.00127
Cs12 0.00159 -0.00047 0.00008
Cs13 -0.00278 -0.00429 -0.00220
Cs14 -0.00164 0.00344 -0.00344
Cs15 0.00090 -0.00031 -0.00123

Cs9 moved by 0.00023 0.01500 -0.00002
O1 -0.00198 0.00800 -0.00712
O2 -0.00383 0.00017 -0.00055
O3 0.00020 -0.00023 0.00065
O4 0.00043 0.00569 -0.00215
O5 0.00156 0.00294 -0.00241
O6 0.00116 -0.00007 0.00013
O7 0.00057 -0.00407 -0.00078
O8 0.00000 -0.00131 0.00048
O9 0.00429 -0.00274 -0.00109
O10 0.00875 0.00807 0.00747
O11 0.00091 0.00086 0.00196
O12 0.00136 -0.00039 0.00179
O13 0.00047 -0.00013 -0.00454
O14 0.00666 0.00776 -0.00399
O15 -0.00123 0.00026 0.00060
O16 0.00465 0.00203 0.00064
O17 -0.00127 0.00037 0.00029
O18 0.00087 0.00046 -0.00072
O19 0.00051 -0.00336 -0.00011
O20 -0.00058 -0.00135 0.00131
O21 -0.00147 0.00441 0.00153
O22 -0.00001 0.00033 0.00172
O23 -0.00050 0.00174 0.00040
O24 -0.00065 -0.00033 -0.00011
Na1 0.00006 0.00076 0.00035
Na2 -0.00035 0.00125 -0.00066
Na3 -0.00026 -0.00078 -0.00032
P1 -0.00141 -0.00125 -0.00114
V1 0.00554 0.00501 -0.00924
V2 0.00187 0.00125 0.00684
As1 -0.01440 0.00405 -0.00928
Nb1 -0.01350 0.00311 0.01201
Nb2 0.00056 0.00025 -0.00151
Cs1 0.00074 0.00161 0.00090
Cs2 -0.00017 -0.00049 -0.00056
Cs3 -0.00042 -0.00023 0.00008
Cs4 0.00149 -0.00248 0.00084
Cs5 0.00029 0.00066 -0.00054
Cs6 0.00356 0.00233 -0.00259
Cs7 -0.00025 0.00013 0.00121
Cs8 -0.00032 -0.00004 -0.00097
Cs9 -0.00285 -0.05712 0.01037
Cs10 -0.00030 0.00134 -0.00048
Cs11 -0.00100 0.00969 0.00275
Cs12 0.00030 -0.00184 0.00044
Cs13 0.00297 0.00195 0.00188
Cs14 -0.00393 0.00196 -0.00426
Cs15 0.00094 -0.00022 -0.00152

Cs9 moved by -0.00023 -0.01500 0.00002
O1 -0.00119 -0.00881 0.00609
O2 0.00044 0.00002 0.00027
O3 -0.00007 -0.00009 -0.00123
O4 0.00062 -0.00372 0.00059
O5 0.00056 -0.00039 0.00058
O6 0.00110 -0.00009 -0.00009
O7 -0.00041 0.00105 0.00071
O8 -0.00003 -0.00186 0.00026
O9 -0.00219 0.00078 -0.00146
O10 -0.00689 -0.00681 -0.00183
O11 0.00051 0.00094 0.00114
O12 -0.00169 0.00042 -0.00203
O13 -0.00259 0.00263 -0.00307
O14 -0.00871 -0.00966 0.00636
O15 -0.00152 0.00024 0.00021
O16 0.00068 -0.00160 -0.00121
O17 0.00376 -0.00042 -0.00073
O18 0.00061 0.00054 -0.00051
O19 -0.00038 0.00490 -0.00014
O20 -0.00060 -0.00048 0.00088
O21 0.00117 -0.00745 -0.00137
O22 -0.00137 -0.00110 -0.00291
O23 -0.00046 0.00096 0.00012
O24 -0.00324 0.00374 0.00471
Na1 0.00029 -0.00073 0.00046
Na2 0.00041 0.00002 -0.00016
Na3 0.00019 0.00017 0.00022
P1 -0.00079 -0.00034 -0.00059
V1 -0.00340 -0.00527 0.00874
V2 -0.00375 -0.00344 -0.00833
As1 0.01544 -0.00248 0.01250
Nb1 0.01475 -0.00612 -0.01183
Nb2 0.00071 0.00052 -0.00042
Cs1 0.00052 -0.00131 0.00015
Cs2 -0.00058 0.00051 -0.00013
Cs3 -0.00009 0.00104 0.00026
Cs4 -0.00102 0.00239 0.00020
Cs5 -0.00029 -0.00035 -0.00020
Cs6 -0.00297 -0.00197 0.00186
Cs7 0.00121 0.00045 -0.00114
Cs8 -0.00036 -0.00014 -0.00095
Cs9 0.00265 0.05760 -0.00826
Cs10 -0.00071 -0.00098 0.00022
Cs11 0.00037 -0.01002 -0.00048
Cs12 0.00027 0.00109 0.00080
Cs13 -0.00352 -0.00355 -0.00230
Cs14 0.00170 -0.00049 0.00541
Cs15 0.00085 -0.00029 -0.00136

Cs9 moved by 0.00408 0.00001 0.01443
O1 0.00083 -0.00529 0.00695
O2 -0.00499 -0.00017 -0.00074
O3 -0.00041 -0.00049 -0.00310
O4 0.00620 -0.00014 0.00668
O5 0.00059 0.00133 -0.00438
O6 0.00141 0.00010 -0.00180
O7 0.00042 -0.00413 -0.00117
O8 -0.00022 -0.00192 -0.00173
O9 -0.00174 0.00209 0.00296
O10 0.01028 0.00919 0.01029
O11 0.00009 0.00043 -0.00140
O12 -0.00182 0.00201 -0.00253
O13 -0.00103 0.00121 0.00415
O14 -0.00499 -0.00616 0.00543
O15 -0.00162 0.00012 -0.00165
O16 0.00531 0.00021 0.00263
O17 0.00249 -0.00003 -0.00036
O18 0.00100 0.00080 -0.00289
O19 0.00030 0.00232 0.00009
O20 -0.00003 -0.00020 -0.00157
O21 -0.00176 -0.00207 0.00458
O22 -0.00034 0.00009 -0.00272
O23 -0.00037 0.00102 -0.00156
O24 -0.00147 0.00114 0.00074
Na1 0.00042 -0.00006 0.00145
Na2 -0.00019 0.00056 0.00093
Na3 -0.00011 -0.00049 0.00175
P1 -0.00060 -0.00029 0.00306
V1 -0.00208 -0.00335 0.00374
V2 0.00411 0.00364 0.00822
As1 0.01462 -0.01588 0.00896
Nb1 -0.01045 0.00749 -0.00333
Nb2 0.00007 0.00019 0.00323
Cs1 0.00108 0.00024 -0.00180
Cs2 -0.00029 -0.00018 0.00163
Cs3 0.00013 0.00056 0.00209
Cs4 0.00316 -0.00008 -0.00346
Cs5 0.00018 0.00031 0.00110
Cs6 -0.00148 -0.00125 -0.00102
Cs7 -0.00152 0.00226 0.00297
Cs8 -0.00018 -0.00004 0.00085
Cs9 -0.02069 0.00829 -0.06034
Cs10 -0.00069 -0.00011 0.00170
Cs11 -0.00104 0.00019 -0.00288
Cs12 0.00036 -0.00005 0.00721
Cs13 0.00243 0.00227 -0.00056
Cs14 0.00382 -0.00546 0.00761
Cs15 0.00083 -0.00020 -0.00001

Cs9 moved by -0.00408 -0.00001 -0.01443
O1 -0.00399 0.00436 -0.00775
O2 0.00157 0.00035 0.00046
O3 0.00054 0.00016 0.00251
O4 -0.00568 0.00222 -0.00861
O5 0.00150 0.00120 0.00252
O6 0.00084 -0.00027 0.00184
O7 -0.00026 0.00107 0.00111
O8 0.00019 -0.00124 0.00248
O9 0.00382 -0.00411 -0.00556
O10 -0.00824 -0.00758 -0.00457
O11 0.00133 0.00137 0.00451
O12 0.00150 -0.00202 0.00228
O13 -0.00110 0.00135 -0.01176
O14 0.00319 0.00440 -0.00334
O15 -0.00113 0.00038 0.00246
O16 0.00004 0.00031 -0.00317
O17 -0.00005 -0.00001 -0.00008
O18 0.00049 0.00020 0.00166
O19 -0.00017 -0.00080 -0.00030
O20 -0.00115 -0.00162 0.00375
O21 0.00153 -0.00095 -0.00447
O22 -0.00101 -0.00083 0.00156
O23 -0.00058 0.00168 0.00208
O24 -0.00240 0.00226 0.00383
Na1 -0.00007 0.00010 -0.00062
Na2 0.00024 0.00071 -0.00176
Na3 0.00003 -0.00013 -0.00186
P1 -0.00161 -0.00132 -0.00480
V1 0.00428 0.00311 -0.00442
V2 -0.00592 -0.00571 -0.00965
As1 -0.01362 0.01783 -0.00567
Nb1 0.01153 -0.01056 0.00378
Nb2 0.00122 0.00059 -0.00516
Cs1 0.00018 0.00007 0.00283
Cs2 -0.00046 0.00019 -0.00233
Cs3 -0.00064 0.00025 -0.00175
Cs4 -0.00266 -0.00003 0.00449
Cs5 -0.00017 0.00000 -0.00184
Cs6 0.00202 0.00161 0.00034
Cs7 0.00244 -0.00163 -0.00286
Cs8 -0.00051 -0.00013 -0.00276
Cs9 0.02056 -0.00847 0.06253
Cs10 -0.00031 0.00047 -0.00196
Cs11 0.00039 -0.00062 0.00507
Cs12 0.00022 -0.00070 -0.00610
Cs13 -0.00294 -0.00389 0.00021
Cs14 -0.00595 0.00671 -0.00631
Cs15 0.00097 -0.00032 -0.00287

Cs10 moved by 0.01500 -0.00002 0.00001
O1 0.00197 0.00026 -0.00074
O2 -0.00150 0.00009 -0.00010
O3 -0.00049 0.00135 0.00168
O4 0.00071 -0.00056 0.00048
O5 0.00107 0.00131 -0.00148
O6 0.00526 0.00009 0.00069
O7 0.00008 -0.00160 -0.00021
O8 0.00031 0.00054 -0.00075
O9 0.00029 -0.00117 0.00103
O10 0.00076 0.00057 0.00229
O11 0.00030 0.00122 -0.00115
O12 0.00496 0.00056 0.00050
O13 -0.00172 0.00136 -0.00554
O14 -0.00082 -0.00082 0.00146
O15 0.00261 -0.00113 0.00119
O16 0.00622 0.00062 0.00018
O17 0.00129 -0.00004 -0.00019
O18 0.00214 0.00204 -0.00253
O19 0.00009 0.00066 0.00002
O20 -0.00202 -0.00137 0.00292
O21 -0.00044 -0.00227 -0.00001
O22 -0.00076 -0.00030 -0.00011
O23 -0.00157 0.00296 0.00086
O24 -0.00607 -0.00131 -0.00072
Na1 0.00800 0.00008 0.00036
Na2 0.00058 0.00075 -0.00042
Na3 0.00067 -0.00038 -0.00001
P1 -0.00240 -0.00807 0.00910
V1 0.00103 -0.00005 -0.00079
V2 -0.00114 -0.00112 -0.00032
As1 0.00078 0.00745 -0.00881
Nb1 0.00172 0.00484 0.00785
Nb2 0.00420 -0.00699 -0.01147
Cs1 0.00093 0.00005 0.00048
Cs2 -0.00096 -0.00027 -0.00032
Cs3 0.00142 0.00022 0.00013
Cs4 0.00058 -0.00004 0.00047
Cs5 -0.00078 0.00045 -0.00045
Cs6 0.00439 -0.00309 0.00447
Cs7 0.00053 0.00023 -0.00023
Cs8 0.00163 0.00226 0.00268
Cs9 -0.00064 0.00051 0.00093
Cs10 -0.03620 0.00021 0.00308
Cs11 -0.00079 -0.00035 0.00110
Cs12 -0.00168 -0.00037 0.00049
Cs13 0.00168 -0.00313 -0.00352
Cs14 -0.00116 0.00074 0.00076
Cs15 0.00496 0.00305 -0.00533

Cs10 moved by -0.01500 0.00002 -0.00001
O1 -0.00504 -0.00151 0.00010
O2 -0.00189 0.00010 -0.00018
O3 0.00087 -0.00177 -0.00229
O4 0.00034 0.00250 -0.00202
O5 0.00105 0.00124 -0.00034
O6 -0.00297 -0.00024 -0.00062
O7 0.00008 -0.00144 0.00015
O8 -0.00035 -0.00370 0.00150
O9 0.00176 -0.00081 -0.00360
O10 0.00079 0.00055 0.00303
O11 0.00111 0.00058 0.00426
O12 -0.00574 -0.00081 -0.00060
O13 -0.00043 0.00123 -0.00207
O14 -0.00084 -0.00079 0.00052
O15 -0.00537 0.00158 -0.00031
O16 -0.00085 0.00000 -0.00058
O17 0.00118 -0.00001 -0.00026
O18 -0.00095 -0.00089 0.00119
O19 0.00003 0.00088 -0.00024
O20 0.00084 -0.00046 -0.00072
O21 0.00011 -0.00071 0.00021
O22 -0.00062 -0.00047 -0.00107
O23 0.00061 -0.00024 -0.00034
O24 0.00226 0.00469 0.00528
Na1 -0.00771 -0.00005 0.00046
Na2 -0.00052 0.00052 -0.00042
Na3 -0.00074 -0.00023 -0.00010
P1 0.00027 0.00653 -0.01091
V1 0.00117 -0.00019 0.00019
V2 -0.00077 -0.00105 -0.00119
As1 0.00048 -0.00587 0.01226
Nb1 -0.00072 -0.00789 -0.00746
Nb2 -0.00295 0.00767 0.00941
Cs1 0.00033 0.00026 0.00056
Cs2 0.00021 0.00028 -0.00036
Cs3 -0.00192 0.00059 0.00020
Cs4 -0.00011 -0.00006 0.00058
Cs5 0.00079 -0.00013 -0.00027
Cs6 -0.00380 0.00338 -0.00506
Cs7 0.00043 0.00037 0.00031
Cs8 -0.00232 -0.00248 -0.00466
Cs9 0.00036 0.00008 0.00104
Cs10 0.03554 0.00044 -0.00331
Cs11 0.00016 -0.00007 0.00110
Cs12 0.00225 -0.00037 0.00072
Cs13 -0.00218 0.00158 0.00320
Cs14 -0.00110 0.00072 0.00034
Cs15 -0.00311 -0.00349 0.00235

Cs10 moved by 0.00023 0.01500 -0.00002
O1 -0.00080 0.00250 -0.00360
O2 -0.00156 0.00008 -0.00010
O3 0.00177 0.00144 -0.00064
O4 -0.00053 -0.00221 -0.00002
O5 0.00118 0.00094 -0.00118
O6 0.00128 0.00211 0.00052
O7 0.00011 -0.00122 -0.00003
O8 0.00124 -0.00545 0.00100
O9 -0.00038 -0.00020 0.00113
O10 0.00079 0.00051 0.00293
O11 0.00240 0.00104 0.00451
O12 0.00067 0.00226 -0.00034
O13 -0.00159 0.00202 -0.00635
O14 -0.00093 -0.00094 0.00085
O15 -0.00326 0.00630 -0.00583
O16 0.00235 0.00635 0.00517
O17 0.00124 -0.00003 -0.00018
O18 0.00286 0.00185 -0.00035
O19 -0.00005 0.00120 -0.00011
O20 0.00009 0.00147 -0.00064
O21 -0.00065 -0.00571 0.00024
O22 -0.00047 -0.00051 -0.00009
O23 0.00039 -0.00212 -0.00038
O24 -0.00501 0.00317 0.00142
Na1 0.00019 -0.00271 0.00059
Na2 -0.00019 0.00004 -0.00057
Na3 -0.00033 0.00045 -0.00024
P1 -0.00967 0.00670 -0.00974
V1 0.00098 -0.00052 -0.00050
V2 -0.00111 -0.00124 -0.00074
As1 0.00855 0.00698 -0.00715
Nb1 0.00863 0.00460 0.00823
Nb2 -0.00791 0.00448 0.00784
Cs1 0.00081 -0.00033 0.00039
Cs2 -0.00005 0.00117 -0.00059
Cs3 -0.00030 0.00244 0.00036
Cs4 0.00039 0.00046 0.00046
Cs5 0.00036 -0.00112 -0.00083
Cs6 -0.00299 0.00060 -0.00321
Cs7 0.00050 0.00042 0.00024
Cs8 0.00199 0.00028 0.00176
Cs9 -0.00032 0.00146 0.00073
Cs10 -0.00117 -0.04871 0.00491
Cs11 -0.00049 -0.00111 0.00085
Cs12 0.00062 0.00998 0.00074
Cs13 -0.00289 -0.00062 0.00246
Cs14 -0.00117 0.00082 0.00047
Cs15 0.00440 0.00070 -0.00440

Cs10 moved by -0.00023 -0.01500 0.00002
O1 -0.00233 -0.00393 0.00326
O2 -0.00183 0.00011 -0.00018
O3 -0.00160 -0.00184 0.00001
O4 0.00159 0.00413 -0.00153
O5 0.00094 0.00161 -0.00065
O6 0.00104 -0.00244 -0.00066
O7 0.00005 -0.00182 -0.00003
O8 -0.00126 0.00231 -0.00024
O9 0.00245 -0.00179 -0.00369
O10 0.00075 0.00061 0.00239
O11 -0.00098 0.00077 -0.00139
O12 -0.00114 -0.00234 0.00017
O13 -0.00057 0.00057 -0.00127
O14 -0.00072 -0.00067 0.00113
O15 0.00040 -0.00553 0.00627
O16 0.00306 -0.00540 -0.00516
O17 0.00122 -0.00002 -0.00026
O18 -0.00141 -0.00078 -0.00094
O19 0.00017 0.00035 -0.00011
O20 -0.00126 -0.00329 0.00282
O21 0.00030 0.00272 -0.00006
O22 -0.00091 -0.00026 -0.00109
O23 -0.00134 0.00481 0.00091
O24 0.00112 0.00029 0.00319
Na1 0.00018 0.00274 0.00023
Na2 0.00024 0.00123 -0.00026
Na3 0.00026 -0.00107 0.00013
P1 0.00737 -0.00831 0.00791
V1 0.00123 0.00029 -0.00009
V2 -0.00080 -0.00093 -0.00076
As1 -0.00740 -0.00530 0.01060
Nb1 -0.00746 -0.00772 -0.00783
Nb2 0.00926 -0.00367 -0.00984
Cs1 0.00045 0.00064 0.00065
Cs2 -0.00070 -0.00115 -0.00010
Cs3 -0.00021 -0.00163 -0.00002
Cs4 0.00007 -0.00055 0.00060
Cs5 -0.00036 0.00143 0.00011
Cs6 0.00354 -0.00020 0.00251
Cs7 0.00046 0.00018 -0.00017
Cs8 -0.00269 -0.00043 -0.00369
Cs9 0.00004 -0.00087 0.00125
Cs10 0.00028 0.04891 -0.00525
Cs11 -0.00015 0.00068 0.00136
Cs12 -0.00006 -0.01079 0.00047
Cs13 0.00238 -0.00099 -0.00282
Cs14 -0.00110 0.00063 0.00063
Cs15 -0.00257 -0.00123 0.00149

Cs10 moved by 0.00408 0.00001 0.01443
O1 -0.00051 -0.00359 0.00683
O2 -0.00228 0.00008 -0.00178
O3 0.00196 0.00070 0.00709
O4 0.00219 0.00238 0.00012
O5 0.00154 0.00198 -0.00320
O6 0.00421 0.00061 0.00351
O7 -0.00010 -0.00203 -0.00172
O8 -0.00168 0.00183 0.00066
O9 0.00278 -0.00079 -0.00231
O10 -0.00004 0.00005 -0.00107
O11 -0.00162 0.00155 -0.00128
O12 0.00227 -0.00037 0.00512
O13 -0.00204 0.00147 -0.00751
O14 0.00024 -0.00009 -0.00212
O15 0.00038 -0.00511 0.00830
O16 0.00211 0.00425 0.00744
O17 0.00177 0.00001 -0.00182
O18 -0.00195 0.00104 0.00318
O19 0.00043 0.00073 -0.00164
O20 -0.00020 -0.00118 -0.00030
O21 -0.00093 -0.00374 0.00096
O22 -0.00151 -0.00093 -0.00303
O23 -0.00014 0.00020 0.00014
O24 -0.00657 0.00090 0.00601
Na1 0.00232 0.00023 -0.00295
Na2 0.00028 0.00053 0.00100
Na3 0.00025 -0.00043 0.00105
P1 0.00995 -0.01068 0.00571
V1 0.00063 -0.00008 0.00336
V2 -0.00070 -0.00105 0.00321
As1 -0.01045 -0.00483 0.00189
Nb1 0.01104 0.00744 0.00682
Nb2 -0.00944 0.00501 -0.00139
Cs1 0.00072 0.00004 0.00243
Cs2 -0.00064 -0.00029 0.00142
Cs3 0.00040 0.00009 -0.00295
Cs4 0.00025 -0.00004 0.00202
Cs5 -0.00041 0.00041 0.00415
Cs6 0.00638 -0.00354 0.00253
Cs7 0.00040 0.00042 0.00129
Cs8 0.00384 0.00321 0.00236
Cs9 -0.00014 0.00002 0.00276
Cs10 -0.00709 0.00457 -0.05808
Cs11 -0.00046 -0.00013 0.00468
Cs12 -0.00055 -0.00079 -0.00428
Cs13 -0.00359 0.00120 0.00075
Cs14 -0.00108 0.00084 0.00215
Cs15 -0.00223 -0.00208 -0.00148

Cs10 moved by -0.00408 -0.00001 -0.01443
O1 -0.00265 0.00200 -0.00702
O2 -0.00111 0.00011 0.00150
O3 -0.00181 -0.00104 -0.00771
O4 -0.00113 -0.00046 -0.00164
O5 0.00058 0.00058 0.00137
O6 -0.00189 -0.00100 -0.00374
O7 0.00027 -0.00101 0.00166
O8 0.00165 -0.00500 0.00008
O9 -0.00070 -0.00119 -0.00022
O10 0.00158 0.00106 0.00640
O11 0.00306 0.00023 0.00439
O12 -0.00261 0.00037 -0.00532
O13 -0.00012 0.00111 -0.00011
O14 -0.00189 -0.00153 0.00410
O15 -0.00326 0.00608 -0.00792
O16 0.00329 -0.00318 -0.00741
O17 0.00070 -0.00007 0.00138
O18 0.00339 0.00004 -0.00450
O19 -0.00031 0.00081 0.00142
O20 -0.00097 -0.00063 0.00246
O21 0.00059 0.00073 -0.00075
O22 0.00013 0.00015 0.00184
O23 -0.00081 0.00249 0.00037
O24 0.00267 0.00253 -0.00136
Na1 -0.00196 -0.00021 0.00378
Na2 -0.00023 0.00074 -0.00183
Na3 -0.00033 -0.00019 -0.00116
P1 -0.01230 0.00927 -0.00749
V1 0.00157 -0.00015 -0.00395
V2 -0.00121 -0.00114 -0.00471
As1 0.01161 0.00647 0.00138
Nb1 -0.00981 -0.01038 -0.00645
Nb2 0.01074 -0.00425 -0.00044
Cs1 0.00055 0.00027 -0.00140
Cs2 -0.00011 0.00032 -0.00211
Cs3 -0.00090 0.00073 0.00328
Cs4 0.00022 -0.00005 -0.00097
Cs5 0.00043 -0.00010 -0.00493
Cs6 -0.00570 0.00381 -0.00317
Cs7 0.00056 0.00018 -0.00120
Cs8 -0.00462 -0.00346 -0.00433
Cs9 -0.00015 0.00057 -0.00079
Cs10 0.00616 -0.00475 0.05771
Cs11 -0.00018 -0.00030 -0.00243
Cs12 0.00112 0.00007 0.00549
Cs13 0.00306 -0.00278 -0.00114
Cs14 -0.00119 0.00062 -0.00105
Cs15 0.00403 0.00157 -0.00137

Cs11 moved by 0.01500 -0.00002 0.00001
O1 0.00178 -0.00046 -0.00019
O2 -0.00500 0.00040 -0.00058
O3 0.00009 -0.00004 0.00060
O4 0.00086 -0.00008 -0.00154
O5 0.00229 0.00262 -0.00265
O6 0.00098 -0.00007 0.00003
O7 0.00054 -0.00140 -0.00277
O8 -0.00004 -0.00149 0.00029
O9 0.00084 -0.00175 -0.00276
O10 0.00209 0.00077 0.00174
O11 0.00082 0.00083 0.00124
O12 -0.00028 -0.00021 -0.00186
O13 -0.00097 0.00027 -0.00220
O14 0.00087 0.00182 0.00113
O15 -0.00140 0.00028 0.00039
O16 0.00674 -0.00032 0.00105
O17 -0.00269 0.00075 0.00016
O18 0.00075 0.00056 -0.00093
O19 0.00284 0.00028 -0.00211
O20 -0.00057 -0.00115 0.00180
O21 -0.00048 -0.00257 0.00043
O22 0.00098 0.00076 0.00189
O23 -0.00049 0.00155 0.00052
O24 -0.00360 0.00197 0.00370
Na1 0.00064 -0.00002 0.00045
Na2 -0.00124 0.00095 -0.00071
Na3 -0.00059 -0.00053 -0.00008
P1 -0.00108 -0.00092 -0.00058
V1 0.00676 -0.00846 -0.00929
V2 0.00315 -0.00571 0.00635
As1 0.00003 0.00569 0.00909
Nb1 0.00200 0.00370 -0.00776
Nb2 0.00074 0.00033 -0.00167
Cs1 0.01011 -0.00024 0.00093
Cs2 0.00010 -0.00029 -0.00038
Cs3 0.00014 0.00040 0.00015
Cs4 0.00186 -0.00022 0.00053
Cs5 0.00088 0.00046 -0.00045
Cs6 0.00324 -0.00199 -0.00410
Cs7 0.00014 0.00180 -0.00165
Cs8 -0.00035 -0.00005 -0.00058
Cs9 -0.00249 -0.00035 0.00091
Cs10 -0.00098 0.00002 -0.00013
Cs11 -0.03323 0.00261 0.00473
Cs12 -0.00002 -0.00022 0.00058
Cs13 0.00287 -0.00419 0.00424
Cs14 -0.00057 0.00420 0.00382
Cs15 0.00091 -0.00021 -0.00178

Cs11 moved by -0.01500 0.00002 -0.00001
O1 -0.00489 -0.00083 -0.00041
O2 0.00163 -0.00020 0.00029
O3 0.00003 -0.00028 -0.00118
O4 0.00017 0.00201 0.00001
O5 -0.00017 -0.00006 0.00081
O6 0.00128 -0.00008 0.00000
O7 -0.00032 -0.00166 0.00272
O8 0.00001 -0.00166 0.00046
O9 0.00102 -0.00032 0.00011
O10 -0.00046 0.00026 0.00365
O11 0.00059 0.00097 0.00187
O12 -0.00007 0.00024 0.00161
O13 -0.00099 0.00244 -0.00545
O14 -0.00259 -0.00341 0.00090
O15 -0.00135 0.00022 0.00042
O16 -0.00137 0.00100 -0.00144
O17 0.00514 -0.00081 -0.00061
O18 0.00073 0.00043 -0.00030
O19 -0.00289 0.00136 0.00211
O20 -0.00060 -0.00068 0.00039
O21 0.00015 -0.00043 -0.00023
O22 -0.00236 -0.00153 -0.00308
O23 -0.00047 0.00115 0.00000
O24 -0.00028 0.00143 0.00089
Na1 -0.00029 0.00005 0.00037
Na2 0.00130 0.00032 -0.00013
Na3 0.00052 -0.00008 -0.00003
P1 -0.00112 -0.00067 -0.00116
V1 -0.00455 0.00833 0.00882
V2 -0.00508 0.00348 -0.00779
As1 0.00129 -0.00407 -0.00578
Nb1 -0.00096 -0.00675 0.00799
Nb2 0.00053 0.00044 -0.00026
Cs1 -0.00880 0.00055 0.00016
Cs2 -0.00085 0.00031 -0.00031
Cs3 -0.00065 0.00041 0.00018
Cs4 -0.00139 0.00012 0.00053
Cs5 -0.00087 -0.00015 -0.00028
Cs6 -0.00267 0.00231 0.00331
Cs7 0.00083 -0.00120 0.00173
Cs8 -0.00033 -0.00012 -0.00133
Cs9 0.00221 0.00097 0.00107
Cs10 -0.00003 0.00034 -0.00011
Cs11 0.03264 -0.00321 -0.00265
Cs12 0.00058 -0.00052 0.00063
Cs13 -0.00340 0.00267 -0.00470
Cs14 -0.00172 -0.00271 -0.00269
Cs15 0.00088 -0.00030 -0.00110

Cs11 moved by 0.00023 0.01500 -0.00002
O1 -0.00148 0.00137 0.00143
O2 0.00046 -0.00011 0.00036
O3 -0.00005 -0.00010 -0.00085
O4 -0.00039 -0.00132 -0.00119
O5 0.00049 -0.00123 0.00072
O6 0.00109 -0.00007 0.00002
O7 0.00036 0.00267 0.00189
O8 -0.00002 -0.00186 0.00036
O9 -0.00068 0.00032 -0.00188
O10 0.00123 0.00233 0.00503
O11 0.00051 0.00098 0.00114
O12 -0.00107 0.00024 -0.00190
O13 -0.00209 0.00251 -0.00306
O14 -0.00013 -0.00053 -0.00057
O15 -0.00150 0.00022 0.00030
O16 0.00225 -0.00032 0.00272
O17 0.00343 -0.00068 -0.00074
O18 0.00064 0.00053 -0.00052
O19 0.00094 0.00604 -0.00134
O20 -0.00067 -0.00041 0.00113
O21 -0.00044 -0.00492 0.00022
O22 -0.00128 -0.00176 -0.00303
O23 -0.00048 0.00100 0.00029
O24 -0.00266 0.00293 0.00374
Na1 0.00029 -0.00059 0.00041
Na2 0.00051 -0.00035 0.00024
Na3 0.00017 0.00030 0.00015
P1 -0.00084 -0.00034 -0.00062
V1 -0.00661 0.00211 0.01076
V2 -0.00579 0.00039 -0.01015
As1 0.00591 0.00471 0.00763
Nb1 0.00576 0.00368 -0.00666
Nb2 0.00076 0.00048 -0.00087
Cs1 0.00075 -0.00236 0.00034
Cs2 -0.00054 0.00062 -0.00022
Cs3 -0.00009 0.00089 0.00017
Cs4 -0.00001 0.00172 0.00034
Cs5 -0.00040 -0.00047 -0.00021
Cs6 -0.00211 0.00030 0.00201
Cs7 0.00181 0.00164 -0.00227
Cs8 -0.00038 -0.00015 -0.00111
Cs9 0.00105 0.01007 0.00104
Cs10 -0.00065 -0.00072 0.00000
Cs11 0.00200 -0.03514 -0.00683
Cs12 0.00014 0.00028 0.00069
Cs13 -0.00357 -0.00009 -0.00340
Cs14 0.00252 0.00553 0.00566
Cs15 0.00086 -0.00030 -0.00135

Cs11 moved by -0.00023 -0.01500 0.00002
O1 -0.00164 -0.00277 -0.00219
O2 -0.00386 0.00030 -0.00064
O3 0.00018 -0.00022 0.00026
O4 0.00145 0.00323 -0.00033
O5 0.00163 0.00379 -0.00255
O6 0.00116 -0.00009 0.00002
O7 -0.00017 -0.00577 -0.00194
O8 -0.00001 -0.00130 0.00039
O9 0.00271 -0.00236 -0.00072
O10 0.00048 -0.00148 0.00038
O11 0.00090 0.00082 0.00197
O12 0.00073 -0.00023 0.00164
O13 0.00000 0.00018 -0.00461
O14 -0.00166 -0.00078 0.00262
O15 -0.00125 0.00028 0.00051
O16 0.00310 0.00105 -0.00311
O17 -0.00097 0.00063 0.00030
O18 0.00083 0.00047 -0.00071
O19 -0.00083 -0.00439 0.00111
O20 -0.00051 -0.00142 0.00106
O21 0.00008 0.00194 0.00000
O22 -0.00009 0.00099 0.00184
O23 -0.00047 0.00170 0.00023
O24 -0.00123 0.00049 0.00085
Na1 0.00006 0.00061 0.00041
Na2 -0.00045 0.00161 -0.00109
Na3 -0.00024 -0.00092 -0.00025
P1 -0.00136 -0.00126 -0.00111
V1 0.00871 -0.00241 -0.01120
V2 0.00394 -0.00253 0.00874
As1 -0.00471 -0.00301 -0.00428
Nb1 -0.00459 -0.00679 0.00688
Nb2 0.00052 0.00030 -0.00106
Cs1 0.00052 0.00266 0.00069
Cs2 -0.00021 -0.00060 -0.00047
Cs3 -0.00041 -0.00008 0.00016
Cs4 0.00048 -0.00181 0.00071
Cs5 0.00040 0.00078 -0.00053
Cs6 0.00266 0.00009 -0.00272
Cs7 -0.00087 -0.00103 0.00238
Cs8 -0.00030 -0.00002 -0.00080
Cs9 -0.00133 -0.00958 0.00089
Cs10 -0.00035 0.00107 -0.00025
Cs11 -0.00274 0.03467 0.00900
Cs12 0.00043 -0.00102 0.00052
Cs13 0.00303 -0.00153 0.00299
Cs14 -0.00469 -0.00401 -0.00444
Cs15 0.00093 -0.00022 -0.00153

Cs11 moved by 0.00408 0.00001 0.01443
O1 -0.00146 -0.00039 0.00343
O2 -0.00473 0.00052 -0.00033
O3 -0.00045 -0.00080 -0.00362
O4 -0.00080 -0.00138 -0.00068
O5 0.00146 0.00265 -0.00336
O6 0.00125 -0.00022 -0.00160
O7 -0.00385 0.00199 -0.00259
O8 0.00000 -0.00165 -0.00136
O9 -0.00182 -0.00147 0.00151
O10 0.00164 0.00204 0.00896
O11 0.00008 0.00033 -0.00133
O12 -0.00171 -0.00018 -0.00286
O13 0.00079 0.00122 0.00277
O14 -0.00095 -0.00382 0.00773
O15 -0.00160 0.00046 -0.00161
O16 0.00640 0.00396 -0.00158
O17 0.00314 -0.00065 -0.00004
O18 0.00104 0.00107 -0.00310
O19 0.00030 -0.00124 0.00445
O20 0.00013 0.00012 -0.00166
O21 0.00019 -0.00068 0.00032
O22 -0.00055 -0.00107 -0.00247
O23 -0.00040 0.00097 -0.00125
O24 -0.00180 0.00189 0.00080
Na1 0.00040 -0.00006 0.00176
Na2 -0.00033 0.00118 0.00345
Na3 -0.00007 -0.00040 0.00135
P1 -0.00075 -0.00081 0.00311
V1 -0.00503 0.00984 0.00104
V2 0.00643 -0.01130 0.00273
As1 0.00929 0.00789 0.00836
Nb1 -0.00698 -0.00621 -0.00056
Nb2 0.00030 0.00038 0.00328
Cs1 0.00302 0.00007 -0.00326
Cs2 -0.00034 -0.00012 0.00121
Cs3 -0.00019 0.00050 0.00168
Cs4 0.00075 0.00007 -0.00226
Cs5 0.00025 0.00036 0.00124
Cs6 -0.00294 0.00190 0.00109
Cs7 -0.00119 -0.00200 0.00174
Cs8 -0.00018 -0.00005 0.00086
Cs9 -0.00093 0.00167 -0.00295
Cs10 -0.00063 -0.00011 0.00341
Cs11 -0.00558 -0.00709 -0.03630
Cs12 0.00031 -0.00016 0.00238
Cs13 0.00495 -0.00507 0.00297
Cs14 0.00232 0.00619 0.00316
Cs15 0.00084 -0.00028 0.00002

Cs11 moved by -0.00408 -0.00001 -0.01443
O1 -0.00169 -0.00113 -0.00436
O2 0.00132 -0.00034 0.00005
O3 0.00058 0.00048 0.00303
O4 0.00186 0.00333 -0.00086
O5 0.00066 -0.00008 0.00153
O6 0.00101 0.00007 0.00164
O7 0.00406 -0.00505 0.00268
O8 -0.00002 -0.00151 0.00211
O9 0.00383 -0.00058 -0.00416
O10 -0.00005 -0.00095 -0.00352
O11 0.00134 0.00147 0.00443
O12 0.00139 0.00021 0.00261
O13 -0.00293 0.00141 -0.01045
O14 -0.00074 0.00223 -0.00568
O15 -0.00115 0.00003 0.00243
O16 -0.00110 -0.00327 0.00110
O17 -0.00070 0.00061 -0.00040
O18 0.00044 -0.00008 0.00187
O19 -0.00036 0.00283 -0.00444
O20 -0.00130 -0.00194 0.00385
O21 -0.00052 -0.00230 -0.00012
O22 -0.00081 0.00030 0.00131
O23 -0.00055 0.00173 0.00178
O24 -0.00208 0.00151 0.00377
Na1 -0.00005 0.00009 -0.00094
Na2 0.00038 0.00011 -0.00423
Na3 -0.00001 -0.00021 -0.00146
P1 -0.00145 -0.00078 -0.00485
V1 0.00719 -0.01002 -0.00171
V2 -0.00820 0.00893 -0.00418
As1 -0.00819 -0.00637 -0.00507
Nb1 0.00812 0.00311 0.00096
Nb2 0.00098 0.00039 -0.00521
Cs1 -0.00174 0.00024 0.00428
Cs2 -0.00041 0.00014 -0.00190
Cs3 -0.00032 0.00031 -0.00134
Cs4 -0.00028 -0.00017 0.00332
Cs5 -0.00024 -0.00005 -0.00198
Cs6 0.00352 -0.00154 -0.00179
Cs7 0.00212 0.00257 -0.00166
Cs8 -0.00050 -0.00012 -0.00277
Cs9 0.00065 -0.00108 0.00496
Cs10 -0.00037 0.00047 -0.00370
Cs11 0.00520 0.00686 0.03856
Cs12 0.00026 -0.00058 -0.00117
Cs13 -0.00557 0.00359 -0.00342
Cs14 -0.00452 -0.00462 -0.00203
Cs15 0.00096 -0.00023 -0.00290

Cs12 moved by 0.01500 -0.00002 0.00001
O1 0.00196 -0.00034 -0.00007
O2 -0.00154 0.00009 -0.00021
O3 -0.00206 -0.00157 0.00122
O4 0.00233 0.00133 -0.00055
O5 0.00109 0.00147 -0.00156
O6 0.00361 -0.00034 0.00047
O7 0.00007 -0.00159 -0.00027
O8 0.00250 -0.00191 0.00157
O9 0.00068 -0.00004 0.00017
O10 0.00069 0.00051 0.00217
O11 0.00014 -0.00032 -0.00036
O12 -0.00079 0.00248 0.00144
O13 -0.00174 0.00187 -0.00605
O14 -0.00071 -0.00073 0.00110
O15 0.00196 -0.00131 -0.00021
O16 0.00625 0.00146 -0.00063
O17 0.00129 -0.00005 -0.00031
O18 -0.00056 -0.00222 -0.00165
O19 0.00009 0.00070 -0.00010
O20 -0.00139 -0.00160 0.00220
O21 -0.00122 0.00016 -0.00119
O22 -0.00082 -0.00037 -0.00045
O23 -0.00253 0.00072 0.00178
O24 -0.00405 0.00286 0.00219
Na1 0.00149 -0.00003 0.00026
Na2 0.00045 0.00071 -0.00033
Na3 0.00084 -0.00041 0.00041
P1 -0.00062 0.00720 0.00608
V1 0.00103 -0.00007 -0.00037
V2 -0.00112 -0.00114 -0.00016
As1 0.00079 -0.00698 -0.00688
Nb1 0.00339 -0.00963 0.00800
Nb2 0.00294 0.00481 -0.00673
Cs1 0.00089 -0.00001 0.00059
Cs2 -0.00149 -0.00017 -0.00021
Cs3 0.01116 0.00021 -0.00069
Cs4 0.00073 0.00010 0.00051
Cs5 -0.00044 0.00036 -0.00027
Cs6 0.00187 0.00172 0.00086
Cs7 0.00050 0.00027 -0.00010
Cs8 0.00049 -0.00158 0.00067
Cs9 -0.00145 0.00034 0.00143
Cs10 -0.00247 0.00053 -0.00044
Cs11 -0.00062 -0.00036 0.00122
Cs12 -0.02533 0.00330 -0.00112
Cs13 0.00041 0.00055 -0.00143
Cs14 -0.00117 0.00076 0.00088
Cs15 0.00249 -0.00169 -0.00285

Cs12 moved by -0.01500 0.00002 -0.00001
O1 -0.00505 -0.00094 -0.00050
O2 -0.00185 0.00010 -0.00008
O3 0.00221 0.00123 -0.00178
O4 -0.00143 0.00064 -0.00085
O5 0.00103 0.00109 -0.00027
O6 -0.00131 0.00020 -0.00045
O7 0.00009 -0.00145 0.00022
O8 -0.00271 -0.00131 -0.00100
O9 0.00138 -0.00194 -0.00273
O10 0.00085 0.00060 0.00316
O11 0.00127 0.00212 0.00347
O12 0.00040 -0.00246 -0.00168
O13 -0.00042 0.00072 -0.00158
O14 -0.00094 -0.00088 0.00089
O15 -0.00475 0.00181 0.00102
O16 -0.00089 -0.00080 0.00028
O17 0.00118 -0.00001 -0.00014
O18 0.00202 0.00324 0.00044
O19 0.00004 0.00085 -0.00013
O20 0.00022 -0.00023 -0.00001
O21 0.00101 -0.00315 0.00149
O22 -0.00056 -0.00040 -0.00073
O23 0.00160 0.00196 -0.00124
O24 0.00017 0.00056 0.00238
Na1 -0.00113 0.00006 0.00056
Na2 -0.00040 0.00056 -0.00051
Na3 -0.00091 -0.00020 -0.00053
P1 -0.00153 -0.00885 -0.00789
V1 0.00117 -0.00017 -0.00022
V2 -0.00079 -0.00103 -0.00135
As1 0.00050 0.00870 0.01033
Nb1 -0.00236 0.00644 -0.00759
Nb2 -0.00172 -0.00399 0.00473
Cs1 0.00038 0.00032 0.00045
Cs2 0.00074 0.00019 -0.00045
Cs3 -0.01185 0.00061 0.00102
Cs4 -0.00026 -0.00020 0.00055
Cs5 0.00044 -0.00004 -0.00047
Cs6 -0.00133 -0.00133 -0.00154
Cs7 0.00045 0.00033 0.00018
Cs8 -0.00116 0.00142 -0.00260
Cs9 0.00117 0.00026 0.00053
Cs10 0.00146 -0.00018 0.00018
Cs11 -0.00002 -0.00007 0.00100
Cs12 0.02630 -0.00403 0.00222
Cs13 -0.00090 -0.00215 0.00106
Cs14 -0.00110 0.00069 0.00022
Cs15 -0.00070 0.00116 -0.00006

Cs12 moved by 0.00023 0.01500 -0.00002
O1 -0.00099 -0.00034 -0.00160
O2 -0.00179 0.00013 -0.00017
O3 -0.00170 -0.00174 0.00070
O4 0.00153 0.00440 -0.00156
O5 0.00098 0.00159 -0.00079
O6 -0.00039 0.00030 0.00078
O7 0.00004 -0.00169 0.00001
O8 -0.00089 0.00151 -0.00005
O9 0.00218 -0.00171 -0.00309
O10 0.00076 0.00060 0.00247
O11 -0.00049 0.00032 -0.00049
O12 0.00242 -0.00152 -0.00164
O13 -0.00063 0.00058 -0.00165
O14 -0.00075 -0.00070 0.00108
O15 -0.00172 -0.00029 -0.00107
O16 0.00470 0.00081 0.00047
O17 0.00126 -0.00005 -0.00025
O18 -0.00173 -0.00159 -0.00178
O19 0.00015 0.00043 -0.00009
O20 -0.00110 -0.00290 0.00252
O21 0.00061 0.00301 0.00019
O22 -0.00085 -0.00031 -0.00096
O23 -0.00138 0.00410 0.00092
O24 -0.00079 0.00000 0.00275
Na1 0.00017 0.00164 0.00022
Na2 0.00020 0.00110 -0.00033
Na3 0.00030 -0.00087 0.00017
P1 0.00623 0.00149 0.00708
V1 0.00117 0.00022 -0.00014
V2 -0.00085 -0.00104 -0.00076
As1 -0.00796 0.00314 0.01158
Nb1 -0.00778 -0.00028 -0.00759
Nb2 0.00667 0.00202 -0.00686
Cs1 0.00048 0.00052 0.00059
Cs2 -0.00069 -0.00133 0.00013
Cs3 0.00010 -0.00214 -0.00008
Cs4 0.00006 -0.00044 0.00059
Cs5 -0.00028 0.00095 -0.00022
Cs6 0.00176 0.00111 0.00087
Cs7 0.00046 0.00019 -0.00013
Cs8 -0.00183 0.00082 -0.00269
Cs9 -0.00007 -0.00117 0.00128
Cs10 -0.00052 0.01061 -0.00058
Cs11 -0.00017 0.00043 0.00128
Cs12 0.00355 -0.02402 -0.00005
Cs13 0.00137 0.00056 -0.00170
Cs14 -0.00110 0.00067 0.00060
Cs15 -0.00069 0.00092 0.00000

Cs12 moved by -0.00023 -0.01500 0.00002
O1 -0.00210 -0.00080 0.00111
O2 -0.00160 0.00005 -0.00011
O3 0.00180 0.00144 -0.00128
O4 -0.00048 -0.00243 0.00004
O5 0.00114 0.00097 -0.00104
O6 0.00269 -0.00034 -0.00084
O7 0.00012 -0.00134 -0.00007
O8 0.00087 -0.00472 0.00079
O9 -0.00012 -0.00027 0.00053
O10 0.00078 0.00051 0.00286
O11 0.00190 0.00147 0.00360
O12 -0.00274 0.00159 0.00139
O13 -0.00152 0.00201 -0.00598
O14 -0.00090 -0.00092 0.00090
O15 -0.00106 0.00066 0.00180
O16 0.00064 -0.00035 -0.00068
O17 0.00121 -0.00001 -0.00019
O18 0.00324 0.00256 0.00057
O19 -0.00003 0.00111 -0.00014
O20 -0.00007 0.00107 -0.00032
O21 -0.00095 -0.00604 0.00005
O22 -0.00052 -0.00046 -0.00022
O23 0.00043 -0.00138 -0.00041
O24 -0.00310 0.00339 0.00182
Na1 0.00018 -0.00161 0.00060
Na2 -0.00015 0.00017 -0.00051
Na3 -0.00037 0.00026 -0.00028
P1 -0.00851 -0.00303 -0.00894
V1 0.00103 -0.00045 -0.00045
V2 -0.00106 -0.00114 -0.00075
As1 0.00910 -0.00154 -0.00808
Nb1 0.00893 -0.00277 0.00797
Nb2 -0.00536 -0.00128 0.00487
Cs1 0.00078 -0.00022 0.00045
Cs2 -0.00006 0.00135 -0.00080
Cs3 -0.00058 0.00295 0.00041
Cs4 0.00040 0.00034 0.00046
Cs5 0.00029 -0.00064 -0.00053
Cs6 -0.00120 -0.00075 -0.00156
Cs7 0.00049 0.00041 0.00021
Cs8 0.00113 -0.00100 0.00076
Cs9 -0.00021 0.00176 0.00067
Cs10 -0.00049 -0.01017 0.00032
Cs11 -0.00047 -0.00086 0.00094
Cs12 -0.00295 0.02325 0.00115
Cs13 -0.00189 -0.00214 0.00134
Cs14 -0.00117 0.00079 0.00050
Cs15 0.00250 -0.00143 -0.00290

Cs12 moved by 0.00408 0.00001 0.01443
O1 0.00024 -0.00276 0.00087
O2 -0.00241 0.00052 -0.00193
O3 0.00100 0.00086 0.00546
O4 0.00253 0.00001 0.00115
O5 0.00150 0.00253 -0.00368
O6 0.00476 0.00147 0.00069
O7 0.00007 -0.00185 -0.00148
O8 -0.00032 -0.00298 0.00273
O9 0.00239 -0.00222 -0.00229
O10 -0.00040 -0.00056 -0.00163
O11 -0.00109 -0.00122 -0.00129
O12 0.00144 -0.00130 0.00489
O13 -0.00211 0.00250 -0.00779
O14 0.00061 0.00059 -0.00261
O15 -0.00079 -0.00361 0.00028
O16 0.00263 0.00257 0.00112
O17 0.00197 -0.00044 -0.00208
O18 -0.00198 -0.00313 0.00277
O19 0.00020 0.00082 -0.00138
O20 -0.00045 -0.00017 -0.00044
O21 -0.00331 -0.00023 0.00009
O22 -0.00152 -0.00118 -0.00321
O23 0.00076 0.00198 -0.00035
O24 -0.00445 0.00380 0.00649
Na1 0.00057 0.00009 -0.00187
Na2 0.00029 0.00054 0.00089
Na3 0.00073 -0.00029 0.00163
P1 0.00733 0.01235 0.00431
V1 0.00046 -0.00011 0.00374
V2 -0.00065 -0.00139 0.00375
As1 -0.00908 0.00957 0.00212
Nb1 0.01080 -0.01281 0.00720
Nb2 -0.00655 -0.00436 -0.00211
Cs1 0.00072 0.00000 0.00219
Cs2 -0.00132 0.00008 0.00565
Cs3 0.00376 0.00008 -0.00549
Cs4 0.00024 0.00000 0.00237
Cs5 -0.00025 0.00040 0.00142
Cs6 0.00232 0.00218 -0.00048
Cs7 0.00034 0.00034 0.00142
Cs8 0.00190 -0.00261 0.00062
Cs9 0.00001 0.00014 0.00766
Cs10 -0.00114 0.00040 -0.00507
Cs11 -0.00043 -0.00017 0.00291
Cs12 -0.00822 0.00013 -0.02929
Cs13 -0.00184 -0.00219 -0.00021
Cs14 -0.00101 0.00084 0.00235
Cs15 -0.00022 0.00085 -0.00210

Cs12 moved by -0.00408 -0.00001 -0.01443
O1 -0.00332 0.00158 -0.00132
O2 -0.00098 -0.00034 0.00166
O3 -0.00086 -0.00116 -0.00609
O4 -0.00155 0.00195 -0.00257
O5 0.00063 0.00002 0.00187
O6 -0.00248 -0.00153 -0.00079
O7 0.00009 -0.00119 0.00142
O8 0.00005 -0.00028 -0.00225
O9 -0.00033 0.00023 -0.00025
O10 0.00194 0.00166 0.00695
O11 0.00252 0.00304 0.00440
O12 -0.00180 0.00134 -0.00511
O13 -0.00005 0.00010 0.00017
O14 -0.00225 -0.00220 0.00459
O15 -0.00203 0.00408 0.00044
O16 0.00277 -0.00201 -0.00133
O17 0.00049 0.00040 0.00164
O18 0.00347 0.00416 -0.00406
O19 -0.00008 0.00073 0.00116
O20 -0.00071 -0.00165 0.00261
O21 0.00306 -0.00280 0.00029
O22 0.00014 0.00041 0.00202
O23 -0.00171 0.00072 0.00085
O24 0.00056 -0.00038 -0.00187
Na1 -0.00021 -0.00006 0.00270
Na2 -0.00023 0.00074 -0.00172
Na3 -0.00081 -0.00032 -0.00174
P1 -0.00965 -0.01416 -0.00611
V1 0.00175 -0.00014 -0.00433
V2 -0.00125 -0.00077 -0.00526
As1 0.01026 -0.00788 0.00117
Nb1 -0.00956 0.00951 -0.00682
Nb2 0.00783 0.00515 0.00025
Cs1 0.00055 0.00031 -0.00116
Cs2 0.00059 -0.00007 -0.00643
Cs3 -0.00425 0.00074 0.00584
Cs4 0.00023 -0.00009 -0.00132
Cs5 0.00025 -0.00009 -0.00215
Cs6 -0.00176 -0.00179 -0.00023
Cs7 0.00061 0.00027 -0.00134
Cs8 -0.00261 0.00249 -0.00254
Cs9 -0.00030 0.00045 -0.00560
Cs10 0.00014 -0.00007 0.00482
Cs11 -0.00021 -0.00026 -0.00070
Cs12 0.00900 -0.00062 0.03043
Cs13 0.00134 0.00060 -0.00018
Cs14 -0.00125 0.00061 -0.00125
Cs15 0.00201 -0.00135 -0.00076

Cs13 moved by 0.01500 -0.00002 0.00001
O1 -0.00017 0.00109 -0.00011
O2 -0.00240 -0.00007 0.00031
O3 -0.00084 -0.00027 -0.00113
O4 0.00315 0.00099 -0.00099
O5 0.00103 0.00130 -0.00096
O6 0.00035 0.00008 0.00061
O7 -0.00028 -0.00141 -0.00012
O8 0.00058 -0.00158 0.00017
O9 0.00358 -0.00260 -0.00166
O10 -0.00046 0.00042 0.00189
O11 0.00087 0.00096 0.00129
O12 0.00217 -0.00120 -0.00019
O13 -0.00743 0.00239 -0.00439
O14 0.00107 -0.00072 -0.00137
O15 -0.00057 0.00010 0.00089
O16 0.01010 0.00001 -0.00506
O17 0.00256 -0.00017 0.00032
O18 0.00267 0.00074 -0.00170
O19 0.00062 0.00118 -0.00026
O20 -0.00060 -0.00092 0.00094
O21 -0.00401 -0.00245 0.00015
O22 -0.00093 -0.00052 -0.00106
O23 -0.00072 0.00154 0.00001
O24 -0.00542 0.00515 0.00646
Na1 0.00072 0.00278 0.00474
Na2 0.00008 0.00063 -0.00026
Na3 -0.00002 -0.00030 0.00008
P1 -0.00249 -0.00110 -0.00044
V1 -0.00045 -0.00064 0.00125
V2 -0.00014 -0.00108 -0.00039
As1 -0.00457 0.00183 0.00210
Nb1 0.03785 -0.00308 0.00130
Nb2 0.00174 0.00028 -0.00056
Cs1 0.00112 0.00200 -0.00300
Cs2 -0.00038 0.00003 -0.00043
Cs3 -0.00018 -0.00250 0.00302
Cs4 0.00063 -0.00282 -0.00233
Cs5 -0.00003 0.00012 -0.00053
Cs6 0.00244 0.00169 -0.00020
Cs7 0.00029 0.00030 0.00013
Cs8 -0.00059 -0.00010 -0.00090
Cs9 0.00238 0.00353 0.00308
Cs10 0.00142 -0.00252 -0.00416
Cs11 0.00282 -0.00359 0.00574
Cs12 0.00093 0.00125 -0.00125
Cs13 -0.04913 -0.00115 -0.00048
Cs14 -0.00067 0.00069 0.00049
Cs15 0.00133 -0.00024 -0.00104

Cs13 moved by -0.01500 0.00002 -0.00001
O1 -0.00283 -0.00235 -0.00048
O2 -0.00100 0.00026 -0.00059
O3 0.00096 -0.00004 0.00056
O4 -0.00208 0.00094 -0.00056
O5 0.00110 0.00126 -0.00087
O6 0.00191 -0.00024 -0.00056
O7 0.00045 -0.00163 0.00006
O8 -0.00060 -0.00157 0.00057
O9 -0.00151 0.00059 -0.00090
O10 0.00199 0.00069 0.00342
O11 0.00055 0.00085 0.00181
O12 -0.00250 0.00120 -0.00010
O13 0.00517 0.00020 -0.00332
O14 -0.00269 -0.00088 0.00343
O15 -0.00216 0.00040 -0.00007
O16 -0.00338 0.00077 0.00444
O17 -0.00011 0.00013 -0.00076
O18 -0.00119 0.00026 0.00043
O19 -0.00049 0.00035 0.00004
O20 -0.00058 -0.00091 0.00126
O21 0.00365 -0.00063 0.00006
O22 -0.00044 -0.00024 -0.00010
O23 -0.00023 0.00116 0.00051
O24 0.00112 -0.00177 -0.00201
Na1 -0.00031 -0.00277 -0.00393
Na2 -0.00003 0.00064 -0.00057
Na3 -0.00005 -0.00031 -0.00018
P1 0.00025 -0.00051 -0.00127
V1 0.00267 0.00042 -0.00189
V2 -0.00176 -0.00110 -0.00111
As1 0.00572 -0.00015 0.00130
Nb1 -0.03682 0.00010 -0.00098
Nb2 -0.00046 0.00049 -0.00139
Cs1 0.00018 -0.00171 0.00405
Cs2 -0.00037 -0.00002 -0.00026
Cs3 -0.00028 0.00332 -0.00269
Cs4 -0.00012 0.00274 0.00339
Cs5 0.00003 0.00019 -0.00022
Cs6 -0.00189 -0.00135 -0.00049
Cs7 0.00067 0.00030 -0.00005
Cs8 -0.00010 -0.00007 -0.00101
Cs9 -0.00267 -0.00289 -0.00106
Cs10 -0.00243 0.00282 0.00383
Cs11 -0.00345 0.00309 -0.00343
Cs12 -0.00038 -0.00197 0.00243
Cs13 0.04767 -0.00053 0.00054
Cs14 -0.00160 0.00077 0.00061
Cs15 0.00047 -0.00027 -0.00185

Cs13 moved by 0.00023 0.01500 -0.00002
O1 -0.00123 -0.00658 -0.00065
O2 -0.00173 -0.00047 -0.00007
O3 -0.00006 -0.00111 -0.00101
O4 0.00075 0.00029 -0.00105
O5 0.00103 0.00118 -0.00089
O6 0.00118 -0.00055 -0.00002
O7 0.00014 -0.00204 0.00024
O8 -0.00016 -0.00083 0.00089
O9 0.00195 -0.00361 -0.00313
O10 0.00059 -0.00067 0.00198
O11 0.00074 0.00112 0.00148
O12 0.00063 -0.00734 -0.00091
O13 -0.00213 0.00350 -0.00426
O14 -0.00071 0.00109 -0.00087
O15 -0.00146 0.00082 0.00026
O16 0.00279 0.00178 -0.00061
O17 0.00155 0.00049 -0.00031
O18 0.00093 0.00226 -0.00123
O19 0.00002 0.00214 0.00052
O20 -0.00061 -0.00091 0.00107
O21 0.00169 -0.00047 0.00010
O22 -0.00080 -0.00040 -0.00079
O23 -0.00017 0.00076 0.00065
O24 -0.00360 0.00439 0.00306
Na1 0.00267 0.00100 0.00499
Na2 0.00005 0.00057 -0.00045
Na3 -0.00003 -0.00030 -0.00013
P1 -0.00122 -0.00197 -0.00073
V1 0.00060 -0.00173 0.00088
V2 -0.00086 -0.00042 -0.00046
As1 -0.00042 0.02846 0.00276
Nb1 0.00244 -0.00699 0.00003
Nb2 0.00056 0.00126 -0.00060
Cs1 0.00238 0.00076 -0.00308
Cs2 -0.00039 0.00004 -0.00038
Cs3 -0.00300 0.00374 -0.00472
Cs4 -0.00285 0.00351 0.00515
Cs5 -0.00002 0.00009 -0.00045
Cs6 0.00160 0.00236 -0.00011
Cs7 0.00047 0.00058 0.00000
Cs8 -0.00031 0.00020 -0.00077
Cs9 0.00340 0.00304 0.00326
Cs10 -0.00281 0.00038 0.00253
Cs11 -0.00368 0.00052 -0.00235
Cs12 0.00166 0.00097 -0.00127
Cs13 -0.00133 -0.03064 0.00223
Cs14 -0.00110 0.00038 0.00058
Cs15 0.00087 -0.00061 -0.00139

Cs13 moved by -0.00023 -0.01500 0.00002
O1 -0.00191 0.00530 0.00008
O2 -0.00166 0.00065 -0.00021
O3 0.00020 0.00079 0.00043
O4 0.00038 0.00236 -0.00053
O5 0.00109 0.00138 -0.00094
O6 0.00108 0.00039 0.00005
O7 0.00003 -0.00101 -0.00030
O8 0.00013 -0.00231 -0.00015
O9 0.00010 0.00120 0.00066
O10 0.00095 0.00177 0.00333
O11 0.00067 0.00068 0.00161
O12 -0.00097 0.00730 0.00071
O13 -0.00004 -0.00092 -0.00331
O14 -0.00093 -0.00269 0.00289
O15 -0.00128 -0.00032 0.00055
O16 0.00250 -0.00113 0.00026
O17 0.00090 -0.00054 -0.00013
O18 0.00056 -0.00126 -0.00005
O19 0.00010 -0.00061 -0.00075
O20 -0.00057 -0.00092 0.00112
O21 -0.00202 -0.00243 0.00010
O22 -0.00057 -0.00036 -0.00038
O23 -0.00078 0.00194 -0.00013
O24 -0.00030 -0.00099 0.00153
Na1 -0.00233 -0.00092 -0.00419
Na2 0.00000 0.00070 -0.00038
Na3 -0.00005 -0.00032 0.00002
P1 -0.00100 0.00034 -0.00097
V1 0.00161 0.00151 -0.00150
V2 -0.00105 -0.00176 -0.00104
As1 0.00173 -0.02688 0.00056
Nb1 -0.00133 0.00380 0.00025
Nb2 0.00071 -0.00048 -0.00134
Cs1 -0.00114 -0.00043 0.00415
Cs2 -0.00036 -0.00003 -0.00031
Cs3 0.00243 -0.00291 0.00495
Cs4 0.00325 -0.00357 -0.00399
Cs5 0.00003 0.00022 -0.00029
Cs6 -0.00108 -0.00199 -0.00060
Cs7 0.00049 0.00002 0.00008
Cs8 -0.00038 -0.00037 -0.00115
Cs9 -0.00362 -0.00245 -0.00124
Cs10 0.00182 0.00002 -0.00280
Cs11 0.00309 -0.00092 0.00459
Cs12 -0.00107 -0.00173 0.00246
Cs13 0.00083 0.02873 -0.00275
Cs14 -0.00116 0.00107 0.00052
Cs15 0.00093 0.00009 -0.00149

Cs13 moved by 0.00408 0.00001 0.01443
O1 -0.00111 -0.00015 0.00245
O2 -0.00171 0.00027 -0.00103
O3 -0.00068 -0.00057 -0.00154
O4 0.00117 0.00102 0.00243
O5 0.00133 0.00178 -0.00238
O6 0.00110 -0.00020 -0.00086
O7 -0.00005 -0.00151 -0.00101
O8 0.00058 -0.00034 -0.00153
O9 0.00104 -0.00145 0.00270
O10 0.00034 0.00051 0.00124
O11 0.00037 0.00075 -0.00200
O12 0.00104 -0.00231 0.00292
O13 -0.00066 0.00039 0.00090
O14 -0.00039 -0.00083 -0.00409
O15 0.00028 0.00047 -0.00146
O16 0.00078 -0.00010 0.00120
O17 0.00293 -0.00048 -0.00155
O18 0.00200 0.00122 -0.00653
O19 -0.00001 0.00202 -0.00144
O20 -0.00041 -0.00047 -0.00061
O21 -0.00158 -0.00113 0.00198
O22 -0.00210 -0.00130 -0.00373
O23 -0.00073 0.00135 -0.00092
O24 -0.00252 0.00407 0.00853
Na1 0.00376 0.00482 0.00507
Na2 0.00038 0.00052 0.00083
Na3 0.00028 -0.00037 0.00122
P1 -0.00373 -0.00300 0.00624
V1 -0.00003 -0.00094 0.00656
V2 -0.00114 -0.00145 0.00110
As1 -0.00070 0.00052 -0.00530
Nb1 0.01109 -0.00291 -0.00742
Nb2 0.00080 0.00027 0.00137
Cs1 -0.00181 -0.00195 0.00275
Cs2 -0.00063 -0.00002 0.00106
Cs3 0.00215 -0.00469 0.00322
Cs4 -0.00236 0.00331 0.00161
Cs5 -0.00025 0.00021 0.00105
Cs6 0.00090 0.00070 -0.00178
Cs7 0.00049 0.00035 0.00089
Cs8 -0.00042 0.00012 0.00009
Cs9 0.00248 0.00317 0.00061
Cs10 -0.00320 0.00204 0.00066
Cs11 0.00489 -0.00431 0.00437
Cs12 -0.00074 -0.00138 0.00044
Cs13 -0.01372 0.00152 -0.01925
Cs14 -0.00090 0.00081 0.00118
Cs15 0.00141 -0.00033 -0.00026

Cs13 moved by -0.00408 -0.00001 -0.01443
O1 -0.00195 -0.00113 -0.00303
O2 -0.00168 -0.00008 0.00075
O3 0.00081 0.00025 0.00095
O4 -0.00013 0.00089 -0.00397
O5 0.00079 0.00077 0.00055
O6 0.00116 0.00004 0.00089
O7 0.00021 -0.00153 0.00095
O8 -0.00062 -0.00284 0.00229
O9 0.00101 -0.00055 -0.00526
O10 0.00120 0.00061 0.00410
O11 0.00105 0.00105 0.00511
O12 -0.00138 0.00231 -0.00322
O13 -0.00152 0.00219 -0.00848
O14 -0.00123 -0.00076 0.00617
O15 -0.00305 0.00003 0.00228
O16 0.00454 0.00076 -0.00156
O17 -0.00045 0.00042 0.00110
O18 -0.00054 -0.00023 0.00527
O19 0.00013 -0.00045 0.00120
O20 -0.00076 -0.00135 0.00279
O21 0.00124 -0.00185 -0.00179
O22 0.00072 0.00052 0.00254
O23 -0.00022 0.00134 0.00144
O24 -0.00156 -0.00071 -0.00408
Na1 -0.00347 -0.00490 -0.00432
Na2 -0.00032 0.00075 -0.00166
Na3 -0.00035 -0.00024 -0.00132
P1 0.00155 0.00142 -0.00804
V1 0.00223 0.00071 -0.00709
V2 -0.00076 -0.00073 -0.00262
As1 0.00192 0.00113 0.00868
Nb1 -0.01010 -0.00020 0.00776
Nb2 0.00046 0.00050 -0.00330
Cs1 0.00302 0.00221 -0.00169
Cs2 -0.00013 0.00004 -0.00175
Cs3 -0.00271 0.00564 -0.00294
Cs4 0.00280 -0.00335 -0.00057
Cs5 0.00025 0.00010 -0.00179
Cs6 -0.00036 -0.00033 0.00109
Cs7 0.00047 0.00025 -0.00081
Cs8 -0.00026 -0.00030 -0.00201
Cs9 -0.00274 -0.00255 0.00134
Cs10 0.00222 -0.00169 -0.00089
Cs11 -0.00540 0.00378 -0.00209
Cs12 0.00131 0.00063 0.00079
Cs13 0.01356 -0.00299 0.01895
Cs14 -0.00136 0.00064 -0.00009
Cs15 0.00038 -0.00018 -0.00263

Cs14 moved by 0.01500 -0.00002 0.00001
O1 -0.00208 -0.00051 -0.00088
O2 0.00035 -0.00136 -0.00025
O3 0.00006 -0.00015 -0.00011
O4 -0.00014 0.00097 -0.00060
O5 0.00368 0.00272 -0.00183
O6 0.00036 -0.00017 -0.00054
O7 0.00224 -0.00184 -0.00024
O8 0.00055 -0.00135 0.00059
O9 0.00013 -0.00094 -0.00068
O10 0.00279 0.00083 0.00244
O11 0.00284 0.00084 0.00286
O12 -0.00031 0.00003 -0.00007
O13 0.00129 0.00120 -0.00217
O14 -0.00601 -0.00196 0.00189
O15 -0.00050 0.00033 0.00010
O16 0.00378 0.00037 -0.00051
O17 -0.00236 0.00221 0.00051
O18 0.00089 0.00057 -0.00028
O19 -0.00354 0.00047 -0.00027
O20 -0.00127 -0.00129 0.00184
O21 0.00023 -0.00214 0.00017
O22 -0.00475 -0.00232 -0.00351
O23 -0.00109 0.00167 0.00063
O24 -0.00228 0.00196 0.00278
Na1 0.00021 0.00002 0.00031
Na2 0.00171 0.00519 -0.00458
Na3 0.00006 -0.00223 -0.00466
P1 -0.00252 -0.00134 -0.00176
V1 0.03425 0.00130 -0.00053
V2 -0.00581 -0.00011 0.00040
As1 0.00160 0.00078 0.00151
Nb1 -0.00077 -0.00093 -0.00166
Nb2 0.00171 0.00044 -0.00134
Cs1 0.00368 -0.00414 -0.00164
Cs2 0.00219 0.00249 0.00397
Cs3 -0.00021 0.00040 0.00001
Cs4 0.00412 0.00329 -0.00367
Cs5 0.00175 -0.00239 0.00196
Cs6 -0.00001 0.00016 -0.00045
Cs7 0.00218 -0.00124 -0.00030
Cs8 -0.00067 -0.00006 -0.00108
Cs9 0.00038 -0.00251 0.00593
Cs10 -0.00053 0.00015 -0.00006
Cs11 0.00028 0.00336 0.00447
Cs12 0.00025 -0.00034 0.00074
Cs13 0.00021 -0.00077 -0.00008
Cs14 -0.04017 -0.00139 0.00245
Cs15 0.00130 -0.00022 -0.00184

Cs14 moved by -0.01500 0.00002 -0.00001
O1 -0.00099 -0.00077 0.00030
O2 -0.00365 0.00153 -0.00003
O3 0.00006 -0.00017 -0.00049
O4 0.00119 0.00096 -0.00093
O5 -0.00156 -0.00014 0.00000
O6 0.00190 0.00001 0.00057
O7 -0.00207 -0.00122 0.00018
O8 -0.00057 -0.00180 0.00017
O9 0.00193 -0.00105 -0.00188
O10 -0.00125 0.00032 0.00284
O11 -0.00143 0.00096 0.00029
O12 -0.00003 -0.00002 -0.00018
O13 -0.00343 0.00138 -0.00551
O14 0.00416 0.00035 0.00015
O15 -0.00223 0.00016 0.00071
O16 0.00153 0.00029 0.00014
O17 0.00563 -0.00229 -0.00091
O18 0.00059 0.00043 -0.00093
O19 0.00366 0.00117 0.00006
O20 0.00009 -0.00053 0.00033
O21 -0.00057 -0.00084 0.00003
O22 0.00303 0.00156 0.00238
O23 0.00014 0.00102 -0.00012
O24 -0.00159 0.00144 0.00180
Na1 0.00014 0.00002 0.00051
Na2 -0.00160 -0.00397 0.00379
Na3 -0.00007 0.00163 0.00456
P1 0.00028 -0.00027 -0.00003
V1 -0.03226 -0.00167 -0.00005
V2 0.00381 -0.00214 -0.00189
As1 -0.00035 0.00088 0.00185
Nb1 0.00187 -0.00219 0.00201
Nb2 -0.00043 0.00033 -0.00058
Cs1 -0.00241 0.00435 0.00263
Cs2 -0.00294 -0.00242 -0.00457
Cs3 -0.00030 0.00041 0.00032
Cs4 -0.00362 -0.00330 0.00463
Cs5 -0.00177 0.00265 -0.00266
Cs6 0.00055 0.00021 -0.00026
Cs7 -0.00121 0.00186 0.00038
Cs8 -0.00002 -0.00012 -0.00084
Cs9 -0.00061 0.00313 -0.00398
Cs10 -0.00047 0.00021 -0.00020
Cs11 -0.00088 -0.00383 -0.00229
Cs12 0.00032 -0.00041 0.00047
Cs13 -0.00071 -0.00082 -0.00030
Cs14 0.03765 0.00302 -0.00145
Cs15 0.00050 -0.00029 -0.00103

Cs14 moved by 0.00023 0.01500 -0.00002
O1 -0.00153 -0.00140 -0.00052
O2 -0.00290 -0.00296 -0.00033
O3 0.00003 -0.00028 -0.00056
O4 0.00063 0.00041 -0.00028
O5 -0.00165 0.00337 0.00461
O6 0.00111 -0.00064 -0.00008
O7 0.00309 -0.01109 -0.00203
O8 0.00007 -0.00035 0.00000
O9 0.00117 -0.00191 -0.00203
O10 0.00011 -0.00554 0.00361
O11 0.00091 0.00260 0.00293
O12 -0.00017 -0.00017 -0.00030
O13 -0.00104 0.00351 -0.00582
O14 -0.00033 0.00149 0.00069
O15 -0.00103 0.00090 0.00068
O16 0.00206 0.00068 -0.00033
O17 0.00140 0.00163 0.00005
O18 0.00081 0.00065 -0.00025
O19 -0.00180 0.00197 0.00028
O20 -0.00063 -0.00177 0.00140
O21 -0.00014 -0.00024 0.00045
O22 0.00054 0.00217 0.00013
O23 -0.00032 0.00080 -0.00041
O24 -0.00166 0.00144 0.00184
Na1 0.00017 0.00012 0.00051
Na2 0.00439 0.00384 -0.00492
Na3 -0.00192 -0.00100 0.00385
P1 -0.00175 -0.00250 -0.00230
V1 0.00214 -0.00444 -0.00088
V2 0.00068 0.02737 0.00142
As1 0.00058 0.00190 0.00200
Nb1 0.00109 -0.00310 0.00198
Nb2 0.00058 0.00140 -0.00067
Cs1 -0.00334 0.00413 0.00267
Cs2 0.00227 -0.00019 0.00261
Cs3 -0.00029 0.00034 0.00029
Cs4 0.00345 0.00047 -0.00249
Cs5 -0.00252 0.00202 -0.00260
Cs6 0.00031 0.00054 -0.00037
Cs7 -0.00106 0.00237 0.00023
Cs8 -0.00029 0.00059 -0.00060
Cs9 -0.00288 0.00151 -0.00453
Cs10 -0.00049 0.00027 -0.00002
Cs11 0.00310 0.00453 0.00573
Cs12 0.00032 -0.00044 0.00071
Cs13 -0.00028 -0.00113 -0.00009
Cs14 -0.00394 -0.03331 -0.00484
Cs15 0.00098 -0.00052 -0.00143

Cs14 moved by -0.00023 -0.01500 0.00002
O1 -0.00154 0.00013 -0.00006
O2 -0.00057 0.00313 0.00005
O3 0.00010 -0.00005 -0.00004
O4 0.00042 0.00153 -0.00126
O5 0.00373 -0.00025 -0.00618
O6 0.00115 0.00049 0.00010
O7 -0.00294 0.00769 0.00205
O8 -0.00010 -0.00280 0.00075
O9 0.00090 -0.00008 -0.00052
O10 0.00141 0.00669 0.00182
O11 0.00052 -0.00081 0.00022
O12 -0.00017 0.00018 0.00005
O13 -0.00110 -0.00094 -0.00188
O14 -0.00134 -0.00309 0.00127
O15 -0.00172 -0.00040 0.00014
O16 0.00324 -0.00003 -0.00005
O17 0.00105 -0.00169 -0.00049
O18 0.00067 0.00035 -0.00097
O19 0.00194 -0.00050 -0.00050
O20 -0.00054 -0.00006 0.00078
O21 -0.00020 -0.00273 -0.00025
O22 -0.00193 -0.00292 -0.00129
O23 -0.00064 0.00190 0.00093
O24 -0.00221 0.00196 0.00273
Na1 0.00018 -0.00008 0.00032
Na2 -0.00441 -0.00255 0.00416
Na3 0.00183 0.00033 -0.00395
P1 -0.00046 0.00089 0.00054
V1 0.00010 0.00429 0.00028
V2 -0.00247 -0.02925 -0.00288
As1 0.00066 -0.00025 0.00137
Nb1 0.00002 -0.00002 -0.00162
Nb2 0.00069 -0.00063 -0.00124
Cs1 0.00470 -0.00384 -0.00169
Cs2 -0.00300 0.00016 -0.00329
Cs3 -0.00021 0.00047 0.00005
Cs4 -0.00295 -0.00060 0.00351
Cs5 0.00258 -0.00170 0.00189
Cs6 0.00024 -0.00018 -0.00034
Cs7 0.00199 -0.00177 -0.00015
Cs8 -0.00039 -0.00076 -0.00129
Cs9 0.00256 -0.00094 0.00645
Cs10 -0.00051 0.00009 -0.00023
Cs11 -0.00382 -0.00501 -0.00364
Cs12 0.00025 -0.00031 0.00050
Cs13 -0.00022 -0.00045 -0.00029
Cs14 0.00172 0.03444 0.00564
Cs15 0.00082 0.00002 -0.00145

Cs14 moved by 0.00408 0.00001 0.01443
O1 -0.00200 -0.00027 -0.00186
O2 -0.00220 -0.00076 0.00164
O3 -0.00030 -0.00055 -0.00248
O4 0.00001 0.00123 -0.00206
O5 -0.00038 0.00181 0.00536
O6 0.00053 -0.00032 -0.00116
O7 0.00042 -0.00224 0.00292
O8 -0.00015 -0.00287 -0.00244
O9 0.00084 -0.00111 -0.00200
O10 0.00260 0.00306 0.00935
O11 0.00061 0.00141 -0.00255
O12 -0.00047 0.00030 -0.00176
O13 -0.00077 0.00153 -0.00619
O14 -0.00456 -0.00268 0.00699
O15 -0.00283 0.00045 -0.00193
O16 0.00118 -0.00008 -0.00193
O17 0.00177 0.00065 0.00262
O18 0.00136 0.00121 -0.00416
O19 -0.00089 0.00102 0.00178
O20 -0.00042 -0.00030 0.00086
O21 0.00045 0.00011 -0.00141
O22 0.00040 0.00090 0.00477
O23 -0.00041 0.00068 -0.00057
O24 -0.00051 0.00047 -0.00057
Na1 -0.00005 0.00000 0.00155
Na2 -0.00382 -0.00262 -0.00035
Na3 -0.00440 0.00290 0.00456
P1 0.00078 0.00006 0.00767
V1 0.00907 -0.00028 -0.00939
V2 -0.00047 0.00195 -0.00928
As1 0.00141 0.00041 0.00375
Nb1 0.00084 -0.00230 0.00825
Nb2 0.00126 0.00097 0.00107
Cs1 -0.00116 0.00209 -0.00116
Cs2 0.00441 0.00310 0.00341
Cs3 -0.00060 0.00047 0.00176
Cs4 -0.00251 -0.00200 0.00049
Cs5 0.00307 -0.00282 0.00062
Cs6 0.00013 0.00023 0.00041
Cs7 0.00051 0.00032 -0.00129
Cs8 -0.00041 -0.00014 -0.00025
Cs9 0.00377 -0.00508 0.00810
Cs10 -0.00031 0.00009 0.00144
Cs11 0.00294 0.00551 0.00371
Cs12 0.00059 -0.00031 0.00235
Cs13 -0.00018 -0.00076 0.00050
Cs14 -0.00977 -0.00510 -0.03062
Cs15 0.00068 -0.00033 -0.00049

Cs14 moved by -0.00408 -0.00001 -0.01443
O1 -0.00106 -0.00101 0.00128
O2 -0.00116 0.00096 -0.00190
O3 0.00043 0.00023 0.00190
O4 0.00104 0.00070 0.00052
O5 0.00248 0.00093 -0.00712
O6 0.00172 0.00016 0.00120
O7 -0.00025 -0.00084 -0.00298
O8 0.00012 -0.00030 0.00317
O9 0.00123 -0.00089 -0.00057
O10 -0.00108 -0.00193 -0.00410
O11 0.00082 0.00037 0.00583
O12 0.00014 -0.00029 0.00151
O13 -0.00133 0.00101 -0.00165
O14 0.00286 0.00109 -0.00512
O15 0.00007 0.00006 0.00274
O16 0.00415 0.00074 0.00157
O17 0.00079 -0.00071 -0.00309
O18 0.00012 -0.00021 0.00294
O19 0.00100 0.00050 -0.00201
O20 -0.00076 -0.00153 0.00134
O21 -0.00079 -0.00312 0.00162
O22 -0.00185 -0.00167 -0.00595
O23 -0.00054 0.00202 0.00109
O24 -0.00338 0.00295 0.00517
Na1 0.00040 0.00003 -0.00073
Na2 0.00386 0.00388 -0.00053
Na3 0.00426 -0.00347 -0.00464
P1 -0.00299 -0.00169 -0.00934
V1 -0.00685 0.00006 0.00888
V2 -0.00148 -0.00417 0.00780
As1 -0.00018 0.00125 -0.00037
Nb1 0.00026 -0.00080 -0.00803
Nb2 0.00002 -0.00019 -0.00302
Cs1 0.00242 -0.00178 0.00224
Cs2 -0.00503 -0.00300 -0.00403
Cs3 0.00010 0.00034 -0.00143
Cs4 0.00299 0.00191 0.00061
Cs5 -0.00302 0.00308 -0.00136
Cs6 0.00041 0.00014 -0.00111
Cs7 0.00046 0.00027 0.00137
Cs8 -0.00027 -0.00004 -0.00168
Cs9 -0.00418 0.00586 -0.00633
Cs10 -0.00069 0.00026 -0.00169
Cs11 -0.00365 -0.00608 -0.00154
Cs12 -0.00002 -0.00043 -0.00114
Cs13 -0.00032 -0.00083 -0.00087
Cs14 0.00762 0.00641 0.03195
Cs15 0.00112 -0.00018 -0.00240

Cs15 moved by 0.01500 -0.00002 0.00001
O1 -0.00211 -0.00088 0.00025
O2 -0.00272 0.00016 -0.00091
O3 0.00209 0.00014 -0.00034
O4 -0.00008 0.00083 -0.00101
O5 0.00041 0.00087 -0.00029
O6 0.00265 -0.00118 0.00002
O7 -0.00061 -0.00112 0.00022
O8 -0.00697 -0.00246 0.00041
O9 0.00092 -0.00097 -0.00144
O10 0.00072 0.00051 0.00257
O11 -0.00666 0.00029 0.00185
O12 -0.00122 0.00006 -0.00062
O13 -0.00110 0.00137 -0.00392
O14 -0.00083 -0.00083 0.00100
O15 -0.00708 0.00036 0.00010
O16 0.00341 0.00058 0.00094
O17 0.00224 -0.00015 -0.00108
O18 -0.00429 -0.00044 0.00049
O19 0.00043 0.00107 -0.00020
O20 0.00190 -0.00098 0.00054
O21 0.00036 -0.00148 0.00005
O22 0.00172 -0.00028 0.00076
O23 0.00179 0.00221 -0.00013
O24 0.00061 0.00144 0.00133
Na1 0.00153 -0.00438 0.00553
Na2 0.00025 -0.00139 -0.00479
Na3 0.00238 0.00470 -0.00474
P1 0.02952 0.00027 -0.00101
V1 -0.00052 -0.00060 -0.00066
V2 0.00020 -0.00112 -0.00090
As1 0.00169 0.00097 0.00205
Nb1 -0.00117 -0.00133 -0.00002
Nb2 -0.00436 0.00160 -0.00073
Cs1 0.00062 0.00012 0.00075
Cs2 0.00252 -0.00346 0.00289
Cs3 0.00104 0.00554 0.00485
Cs4 0.00022 -0.00002 0.00067
Cs5 0.00338 0.00308 0.00411
Cs6 -0.00007 0.00025 -0.00025
Cs7 0.00016 0.00029 -0.00004
Cs8 0.00122 -0.00110 -0.00120
Cs9 -0.00014 0.00034 0.00092
Cs10 0.00351 0.00355 -0.00447
Cs11 -0.00030 -0.00025 0.00104
Cs12 0.00188 -0.00198 -0.00099
Cs13 0.00018 -0.00083 0.00023
Cs14 -0.00073 0.00080 0.00020
Cs15 -0.02861 -0.00416 -0.00402

Cs15 moved by -0.01500 0.00002 -0.00001
O1 -0.00096 -0.00040 -0.00084
O2 -0.00068 0.00002 0.00064
O3 -0.00195 -0.00049 -0.00021
O4 0.00113 0.00111 -0.00052
O5 0.00171 0.00168 -0.00152
O6 -0.00048 0.00103 0.00001
O7 0.00077 -0.00192 -0.00028
O8 0.00694 -0.00080 0.00034
O9 0.00115 -0.00102 -0.00113
O10 0.00083 0.00060 0.00276
O11 0.00824 0.00152 0.00130
O12 0.00089 -0.00003 0.00036
O13 -0.00105 0.00122 -0.00368
O14 -0.00082 -0.00078 0.00097
O15 0.00378 0.00017 0.00071
O16 0.00188 0.00007 -0.00133
O17 0.00020 0.00010 0.00064
O18 0.00610 0.00144 -0.00169
O19 -0.00031 0.00047 -0.00003
O20 -0.00309 -0.00087 0.00165
O21 -0.00070 -0.00151 0.00016
O22 -0.00309 -0.00049 -0.00200
O23 -0.00277 0.00049 0.00067
O24 -0.00449 0.00198 0.00330
Na1 -0.00123 0.00437 -0.00467
Na2 -0.00025 0.00266 0.00395
Na3 -0.00249 -0.00525 0.00457
P1 -0.03159 -0.00182 -0.00075
V1 0.00276 0.00037 0.00012
V2 -0.00211 -0.00106 -0.00061
As1 -0.00046 0.00068 0.00133
Nb1 0.00230 -0.00179 0.00030
Nb2 0.00572 -0.00077 -0.00123
Cs1 0.00065 0.00019 0.00029
Cs2 -0.00327 0.00355 -0.00365
Cs3 -0.00158 -0.00467 -0.00447
Cs4 0.00024 -0.00008 0.00038
Cs5 -0.00339 -0.00284 -0.00494
Cs6 0.00061 0.00012 -0.00045
Cs7 0.00080 0.00031 0.00012
Cs8 -0.00191 0.00092 -0.00072
Cs9 -0.00014 0.00025 0.00106
Cs10 -0.00456 -0.00328 0.00432
Cs11 -0.00034 -0.00018 0.00117
Cs12 -0.00131 0.00127 0.00223
Cs13 -0.00068 -0.00076 -0.00060
Cs14 -0.00154 0.00066 0.00088
Cs15 0.03056 0.00362 0.00108

Cs15 moved by 0.00023 0.01500 -0.00002
O1 -0.00172 -0.00125 -0.00002
O2 -0.00160 -0.00056 -0.00008
O3 -0.00073 -0.00704 0.00003
O4 0.00019 0.00020 -0.00144
O5 0.00086 0.00031 -0.00027
O6 0.00063 -0.00331 -0.00015
O7 0.00022 -0.00238 -0.00069
O8 -0.00220 0.00030 0.00045
O9 0.00109 -0.00121 -0.00120
O10 0.00076 0.00046 0.00263
O11 0.00146 0.00363 0.00179
O12 -0.00019 -0.00121 0.00043
O13 -0.00103 0.00134 -0.00357
O14 -0.00096 -0.00089 0.00140
O15 -0.00125 0.00294 0.00039
O16 0.00259 0.00089 -0.00015
O17 0.00166 0.00043 -0.00013
O18 0.00139 0.00339 -0.00112
O19 -0.00005 0.00218 -0.00087
O20 -0.00345 -0.00087 0.00617
O21 0.00019 -0.00059 -0.00099
O22 -0.00016 0.00181 0.00176
O23 0.00385 -0.00074 -0.00369
O24 -0.00229 0.00422 0.00371
Na1 -0.00422 0.00211 -0.00510
Na2 -0.00209 0.00031 0.00352
Na3 0.00509 0.00231 -0.00473
P1 -0.00072 -0.00628 -0.00067
V1 0.00025 -0.00194 -0.00160
V2 -0.00102 0.00006 -0.00085
As1 0.00081 0.00215 0.00130
Nb1 0.00093 -0.00344 -0.00002
Nb2 0.00157 0.03361 0.00099
Cs1 0.00058 0.00010 0.00060
Cs2 -0.00397 0.00210 -0.00332
Cs3 0.00437 0.00592 0.00689
Cs4 0.00019 0.00001 0.00051
Cs5 0.00321 0.00052 0.00271
Cs6 0.00023 0.00071 -0.00082
Cs7 0.00050 0.00122 0.00015
Cs8 -0.00136 0.00188 -0.00086
Cs9 -0.00008 0.00033 0.00103
Cs10 0.00282 0.00116 -0.00301
Cs11 -0.00028 -0.00025 0.00106
Cs12 -0.00113 0.00079 0.00214
Cs13 -0.00023 -0.00115 -0.00027
Cs14 -0.00109 0.00046 0.00045
Cs15 -0.00361 -0.04470 -0.00449

Cs15 moved by -0.00023 -0.01500 0.00002
O1 -0.00136 -0.00002 -0.00056
O2 -0.00179 0.00074 -0.00020
O3 0.00086 0.00666 -0.00073
O4 0.00086 0.00173 -0.00010
O5 0.00125 0.00224 -0.00154
O6 0.00170 0.00314 0.00018
O7 -0.00006 -0.00067 0.00064
O8 0.00214 -0.00337 0.00029
O9 0.00097 -0.00078 -0.00136
O10 0.00078 0.00066 0.00270
O11 -0.00003 -0.00182 0.00128
O12 -0.00015 0.00122 -0.00068
O13 -0.00112 0.00125 -0.00402
O14 -0.00069 -0.00072 0.00058
O15 -0.00151 -0.00243 0.00041
O16 0.00272 -0.00024 -0.00021
O17 0.00080 -0.00048 -0.00031
O18 0.00012 -0.00239 -0.00010
O19 0.00017 -0.00065 0.00065
O20 0.00233 -0.00154 -0.00423
O21 -0.00053 -0.00237 0.00119
O22 -0.00122 -0.00255 -0.00297
O23 -0.00470 0.00422 0.00403
O24 -0.00160 -0.00081 0.00095
Na1 0.00462 -0.00202 0.00597
Na2 0.00215 0.00101 -0.00436
Na3 -0.00508 -0.00296 0.00456
P1 -0.00149 0.00459 -0.00103
V1 0.00197 0.00172 0.00102
V2 -0.00088 -0.00223 -0.00068
As1 0.00043 -0.00049 0.00207
Nb1 0.00019 0.00029 0.00026
Nb2 -0.00039 -0.03303 -0.00293
Cs1 0.00068 0.00020 0.00044
Cs2 0.00315 -0.00209 0.00259
Cs3 -0.00476 -0.00504 -0.00639
Cs4 0.00027 -0.00011 0.00054
Cs5 -0.00324 -0.00017 -0.00346
Cs6 0.00031 -0.00034 0.00013
Cs7 0.00046 -0.00062 -0.00010
Cs8 0.00070 -0.00205 -0.00105
Cs9 -0.00020 0.00026 0.00095
Cs10 -0.00386 -0.00077 0.00278
Cs11 -0.00036 -0.00017 0.00115
Cs12 0.00167 -0.00155 -0.00091
Cs13 -0.00027 -0.00044 -0.00011
Cs14 -0.00117 0.00100 0.00064
Cs15 0.00516 0.04405 0.00201

Cs15 moved by 0.00408 0.00001 0.01443
O1 -0.00165 -0.00061 -0.00119
O2 -0.00240 0.00012 -0.00115
O3 0.00198 0.00289 0.00525
O4 0.00014 0.00073 -0.00200
O5 0.00122 0.00183 -0.00106
O6 0.00066 -0.00030 0.00201
O7 0.00016 -0.00223 -0.00073
O8 -0.00222 -0.00178 0.00353
O9 0.00124 -0.00125 -0.00277
O10 0.00037 0.00014 0.00053
O11 0.00075 0.00149 0.00640
O12 -0.00071 0.00030 -0.00106
O13 -0.00191 0.00229 -0.00829
O14 0.00054 0.00047 -0.00314
O15 -0.00274 0.00020 0.00419
O16 0.00471 0.00053 -0.00117
O17 -0.00047 0.00041 -0.00170
O18 -0.00192 -0.00078 0.00472
O19 0.00024 -0.00078 -0.00190
O20 -0.00152 0.00013 0.00747
O21 -0.00004 -0.00331 -0.00136
O22 -0.00163 -0.00084 -0.00589
O23 -0.00026 -0.00041 0.00389
O24 0.00055 0.00028 -0.00270
Na1 0.00531 -0.00665 0.00471
Na2 -0.00402 0.00345 0.00296
Na3 -0.00384 -0.00315 -0.00032
P1 0.00741 -0.00017 -0.01000
V1 0.00310 0.00094 0.00800
V2 -0.00046 -0.00062 0.00101
As1 0.00091 0.00115 0.00367
Nb1 -0.00268 0.00096 0.00927
Nb2 0.00010 0.00186 -0.00981
Cs1 0.00097 0.00018 0.00215
Cs2 0.00349 -0.00354 0.00099
Cs3 0.00438 0.00830 0.00425
Cs4 0.00045 -0.00014 0.00207
Cs5 0.00503 0.00342 0.00289
Cs6 0.00009 -0.00010 0.00041
Cs7 0.00037 0.00022 0.00051
Cs8 -0.00010 -0.00019 -0.00249
Cs9 -0.00035 0.00024 0.00246
Cs10 -0.00311 -0.00167 -0.00035
Cs11 -0.00064 -0.00013 0.00264
Cs12 -0.00063 0.00061 -0.00013
Cs13 0.00026 -0.00076 0.00100
Cs14 -0.00141 0.00077 0.00152
Cs15 -0.00972 -0.00444 -0.02928

Cs15 moved by -0.00408 -0.00001 -0.01443
O1 -0.00142 -0.00066 0.00063
O2 -0.00099 0.00006 0.00086
O3 -0.00183 -0.00322 -0.00576
O4 0.00091 0.00120 0.00047
O5 0.00090 0.00073 -0.00079
O6 0.00157 0.00014 -0.00199
O7 0.00000 -0.00081 0.00067
O8 0.00219 -0.00136 -0.00277
O9 0.00082 -0.00073 0.00021
O10 0.00117 0.00097 0.00478
O11 0.00070 0.00032 -0.00329
O12 0.00037 -0.00028 0.00082
O13 -0.00026 0.00031 0.00065
O14 -0.00219 -0.00208 0.00513
O15 -0.00007 0.00030 -0.00336
O16 0.00064 0.00013 0.00080
O17 0.00295 -0.00047 0.00127
O18 0.00347 0.00175 -0.00587
O19 -0.00012 0.00234 0.00169
O20 0.00037 -0.00213 -0.00534
O21 -0.00031 0.00029 0.00155
O22 0.00026 0.00011 0.00453
O23 -0.00068 0.00314 -0.00333
O24 -0.00437 0.00308 0.00747
Na1 -0.00486 0.00653 -0.00384
Na2 0.00413 -0.00222 -0.00379
Na3 0.00377 0.00253 0.00027
P1 -0.00959 -0.00143 0.00819
V1 -0.00089 -0.00117 -0.00865
V2 -0.00145 -0.00156 -0.00249
As1 0.00033 0.00050 -0.00031
Nb1 0.00373 -0.00404 -0.00884
Nb2 0.00121 -0.00106 0.00785
Cs1 0.00029 0.00012 -0.00111
Cs2 -0.00432 0.00363 -0.00168
Cs3 -0.00476 -0.00728 -0.00385
Cs4 0.00002 0.00005 -0.00102
Cs5 -0.00515 -0.00319 -0.00369
Cs6 0.00045 0.00046 -0.00111
Cs7 0.00059 0.00038 -0.00042
Cs8 -0.00059 0.00002 0.00057
Cs9 0.00007 0.00036 -0.00048
Cs10 0.00209 0.00202 0.00005
Cs11 0.00001 -0.00030 -0.00042
Cs12 0.00119 -0.00135 0.00131
Cs13 -0.00075 -0.00083 -0.00138
Cs14 -0.00085 0.00069 -0.00042
Cs15 0.01125 0.00404 0.02620
```

### The stretched cell

Its vectors, as rows in Å, are:

```
 8.4279  -0.0124   0.0082
 0.1272   8.5490  -0.0098
 4.0010   0.0164  14.1883
```

It returned this stress in GPa, positive in tension:

```
 0.4138  -0.0001  -0.0002
-0.0001   0.4136  -0.0001
-0.0002  -0.0001   0.4153
```

So its pressure is -0.4145 GPa from the relaxed cell's 0.0002, at a volume +1.20% from it. The largest force left on an atom is 3.9 meV/Å. Its displaced cells returned these forces in eV/Å, with the shifts in Å:

```
at rest
O1 -0.00143 -0.00057 -0.00023
O2 -0.00153 0.00007 -0.00003
O3 0.00014 -0.00011 -0.00037
O4 0.00042 0.00080 -0.00074
O5 0.00101 0.00123 -0.00091
O6 0.00101 -0.00009 -0.00001
O7 0.00002 -0.00146 0.00002
O8 -0.00006 -0.00152 0.00038
O9 0.00095 -0.00089 -0.00114
O10 0.00079 0.00062 0.00274
O11 0.00057 0.00076 0.00166
O12 -0.00019 0.00000 -0.00004
O13 -0.00090 0.00112 -0.00362
O14 -0.00078 -0.00074 0.00088
O15 -0.00132 0.00019 0.00050
O16 0.00263 0.00029 -0.00014
O17 0.00116 0.00004 -0.00025
O18 0.00070 0.00050 -0.00043
O19 0.00008 0.00070 -0.00012
O20 -0.00053 -0.00089 0.00106
O21 -0.00012 -0.00140 0.00007
O22 -0.00063 -0.00030 -0.00064
O23 -0.00044 0.00132 0.00021
O24 -0.00204 0.00168 0.00205
Na1 0.00017 0.00000 0.00039
Na2 0.00005 0.00061 -0.00040
Na3 -0.00007 -0.00029 -0.00008
P1 -0.00090 -0.00064 -0.00123
V1 0.00102 -0.00021 -0.00010
V2 -0.00093 -0.00104 -0.00106
As1 0.00072 0.00079 0.00136
Nb1 0.00041 -0.00148 0.00017
Nb2 0.00061 0.00033 -0.00079
Cs1 0.00057 0.00013 0.00043
Cs2 -0.00037 0.00004 -0.00034
Cs3 -0.00026 0.00037 0.00017
Cs4 0.00023 -0.00006 0.00051
Cs5 0.00000 0.00013 -0.00032
Cs6 0.00028 0.00022 -0.00021
Cs7 0.00048 0.00025 -0.00001
Cs8 -0.00037 -0.00007 -0.00089
Cs9 -0.00016 0.00027 0.00098
Cs10 -0.00044 0.00021 -0.00012
Cs11 -0.00030 -0.00017 0.00105
Cs12 0.00030 -0.00037 0.00057
Cs13 -0.00031 -0.00078 -0.00014
Cs14 -0.00111 0.00069 0.00052
Cs15 0.00084 -0.00026 -0.00132

O1 moved by 0.01500 -0.00002 0.00001
O1 -0.43381 -0.06301 -0.01932
O2 -0.00013 0.00017 -0.00053
O3 0.00331 -0.00029 -0.00166
O4 0.01288 0.02387 -0.00123
O5 0.00082 0.00112 -0.00029
O6 0.00132 -0.00033 -0.00070
O7 0.00043 -0.00128 0.00031
O8 -0.00113 -0.00112 0.00079
O9 0.03139 -0.00739 -0.01800
O10 0.00235 0.00055 0.00547
O11 0.00021 0.00069 0.00205
O12 0.02348 -0.00411 0.02106
O13 0.00139 0.00137 -0.00186
O14 -0.00316 -0.00142 0.00209
O15 -0.00289 0.00104 -0.00077
O16 0.00181 0.00258 -0.00038
O17 0.00008 0.00008 -0.00084
O18 -0.00060 -0.00006 0.00085
O19 -0.00100 0.00068 0.00011
O20 -0.00027 -0.00088 0.00094
O21 0.00335 -0.00555 -0.00009
O22 -0.00060 -0.00018 -0.00049
O23 0.00017 0.00089 0.00057
O24 0.00104 0.00219 0.00047
Na1 -0.00275 0.00232 -0.00049
Na2 0.00003 0.00068 -0.00064
Na3 -0.00009 -0.00039 -0.00030
P1 0.00184 -0.00084 -0.00234
V1 0.00222 -0.00028 -0.00065
V2 -0.00236 -0.00140 -0.00283
As1 0.35618 0.05025 0.01535
Nb1 -0.00320 -0.00093 0.00009
Nb2 -0.00069 0.00087 -0.00016
Cs1 -0.00144 0.00143 0.00226
Cs2 -0.00036 -0.00004 -0.00022
Cs3 -0.00286 -0.00119 -0.00165
Cs4 -0.00193 -0.00119 0.00241
Cs5 0.00002 0.00021 -0.00003
Cs6 0.00006 0.00040 0.00027
Cs7 0.00089 0.00019 0.00014
Cs8 0.00007 -0.00012 -0.00224
Cs9 0.00442 -0.00006 0.00190
Cs10 0.00309 0.00064 0.00033
Cs11 0.00297 -0.00028 -0.00001
Cs12 0.00374 0.00025 0.00149
Cs13 0.00106 -0.00040 -0.00010
Cs14 -0.00164 0.00070 0.00017
Cs15 0.00030 -0.00042 -0.00129

O1 moved by -0.01500 0.00002 -0.00001
O1 0.46950 0.06912 0.02090
O2 -0.00294 -0.00004 0.00048
O3 -0.00307 0.00008 0.00085
O4 -0.01224 -0.02289 -0.00026
O5 0.00120 0.00133 -0.00153
O6 0.00068 0.00015 0.00069
O7 -0.00040 -0.00163 -0.00028
O8 0.00104 -0.00193 -0.00004
O9 -0.03036 0.00585 0.01637
O10 -0.00080 0.00067 0.00000
O11 0.00094 0.00083 0.00128
O12 -0.02445 0.00422 -0.02187
O13 -0.00321 0.00089 -0.00536
O14 0.00164 -0.00005 -0.00036
O15 0.00029 -0.00067 0.00181
O16 0.00337 -0.00201 0.00008
O17 0.00227 -0.00001 0.00034
O18 0.00202 0.00106 -0.00173
O19 0.00119 0.00073 -0.00036
O20 -0.00080 -0.00090 0.00116
O21 -0.00361 0.00268 0.00023
O22 -0.00065 -0.00042 -0.00079
O23 -0.00105 0.00175 -0.00016
O24 -0.00514 0.00122 0.00362
Na1 0.00309 -0.00234 0.00130
Na2 0.00007 0.00054 -0.00016
Na3 -0.00005 -0.00019 0.00015
P1 -0.00368 -0.00043 -0.00011
V1 -0.00020 -0.00015 0.00046
V2 0.00052 -0.00069 0.00071
As1 -0.39217 -0.05571 -0.01454
Nb1 0.00412 -0.00204 0.00023
Nb2 0.00195 -0.00019 -0.00138
Cs1 0.00258 -0.00118 -0.00143
Cs2 -0.00038 0.00012 -0.00047
Cs3 0.00234 0.00196 0.00202
Cs4 0.00238 0.00109 -0.00143
Cs5 -0.00002 0.00005 -0.00061
Cs6 0.00115 0.00010 -0.00067
Cs7 0.00007 0.00030 -0.00016
Cs8 -0.00082 -0.00002 0.00046
Cs9 -0.00476 0.00063 0.00005
Cs10 -0.00398 -0.00021 -0.00060
Cs11 -0.00355 -0.00005 0.00213
Cs12 -0.00314 -0.00100 -0.00037
Cs13 -0.00173 -0.00115 -0.00019
Cs14 -0.00057 0.00069 0.00087
Cs15 0.00139 -0.00010 -0.00134

O1 moved by 0.00022 0.01500 -0.00002
O1 -0.07475 -0.07809 0.00572
O2 -0.00159 -0.00023 -0.00016
O3 0.00041 -0.00118 -0.00116
O4 0.03136 0.01306 -0.00084
O5 0.00103 0.00119 -0.00108
O6 0.00126 -0.00150 -0.00033
O7 0.00063 -0.00259 0.00046
O8 -0.00003 -0.00033 0.00113
O9 -0.01112 -0.01224 0.00239
O10 0.00005 -0.00158 0.00121
O11 0.00041 0.00106 0.00146
O12 -0.00694 -0.01231 -0.00266
O13 -0.00078 0.00304 -0.00360
O14 0.00087 0.00220 -0.00148
O15 -0.00215 0.00248 -0.00051
O16 0.00530 0.00672 0.00041
O17 0.00123 0.00041 -0.00041
O18 0.00015 0.00155 -0.00087
O19 -0.00082 0.00246 0.00075
O20 -0.00048 -0.00088 0.00084
O21 -0.00092 0.00242 0.00021
O22 -0.00076 -0.00030 -0.00095
O23 -0.00019 0.00052 0.00055
O24 -0.00189 0.00292 0.00248
Na1 0.00053 -0.00045 0.00066
Na2 0.00005 0.00052 -0.00047
Na3 -0.00010 -0.00031 -0.00005
P1 0.00008 -0.00248 -0.00087
V1 0.00088 -0.00213 0.00137
V2 -0.00101 0.00010 0.00003
As1 0.06017 0.07398 0.00461
Nb1 -0.00211 -0.00828 -0.00086
Nb2 0.00022 0.00178 -0.00013
Cs1 0.00075 -0.00014 -0.00019
Cs2 -0.00035 0.00003 -0.00040
Cs3 -0.00115 0.00049 -0.00163
Cs4 -0.00047 0.00010 0.00188
Cs5 -0.00001 0.00010 -0.00006
Cs6 0.00053 0.00281 -0.00010
Cs7 0.00045 0.00072 0.00012
Cs8 -0.00024 0.00038 -0.00066
Cs9 -0.00052 0.00772 -0.00273
Cs10 0.00031 0.00286 -0.00231
Cs11 -0.00014 0.00160 0.00084
Cs12 0.00075 -0.00057 -0.00211
Cs13 0.00150 -0.00675 -0.00012
Cs14 -0.00099 -0.00004 0.00087
Cs15 0.00060 -0.00083 -0.00123

O1 moved by -0.00022 -0.01500 0.00002
O1 0.07072 0.07651 -0.00651
O2 -0.00145 0.00037 0.00009
O3 -0.00011 0.00097 0.00045
O4 -0.03118 -0.01174 -0.00064
O5 0.00099 0.00127 -0.00074
O6 0.00078 0.00131 0.00030
O7 -0.00058 -0.00034 -0.00042
O8 -0.00008 -0.00271 -0.00037
O9 0.01322 0.01034 -0.00473
O10 0.00154 0.00283 0.00427
O11 0.00073 0.00045 0.00187
O12 0.00676 0.01225 0.00269
O13 -0.00099 -0.00082 -0.00364
O14 -0.00245 -0.00369 0.00326
O15 -0.00050 -0.00210 0.00151
O16 0.00001 -0.00610 -0.00070
O17 0.00109 -0.00034 -0.00010
O18 0.00124 -0.00057 0.00001
O19 0.00097 -0.00107 -0.00099
O20 -0.00059 -0.00092 0.00128
O21 0.00070 -0.00520 -0.00008
O22 -0.00050 -0.00029 -0.00031
O23 -0.00068 0.00214 -0.00013
O24 -0.00217 0.00042 0.00160
Na1 -0.00021 0.00048 0.00011
Na2 0.00005 0.00070 -0.00033
Na3 -0.00004 -0.00028 -0.00011
P1 -0.00185 0.00120 -0.00160
V1 0.00118 0.00172 -0.00159
V2 -0.00085 -0.00218 -0.00215
As1 -0.05748 -0.07126 -0.00185
Nb1 0.00286 0.00533 0.00121
Nb2 0.00098 -0.00111 -0.00147
Cs1 0.00036 0.00042 0.00108
Cs2 -0.00039 0.00005 -0.00028
Cs3 0.00063 0.00022 0.00196
Cs4 0.00092 -0.00024 -0.00086
Cs5 0.00001 0.00016 -0.00057
Cs6 0.00003 -0.00237 -0.00032
Cs7 0.00052 -0.00023 -0.00015
Cs8 -0.00050 -0.00052 -0.00114
Cs9 0.00029 -0.00756 0.00508
Cs10 -0.00113 -0.00232 0.00186
Cs11 -0.00043 -0.00185 0.00138
Cs12 -0.00015 -0.00025 0.00320
Cs13 -0.00208 0.00517 -0.00016
Cs14 -0.00123 0.00143 0.00016
Cs15 0.00107 0.00031 -0.00140

O1 moved by 0.00407 0.00002 0.01444
O1 -0.14236 -0.01250 -0.07549
O2 -0.00010 -0.00013 0.00103
O3 0.00136 0.00052 0.00110
O4 0.00392 0.00774 -0.01359
O5 0.00037 0.00023 0.00179
O6 -0.00007 0.00033 0.00218
O7 0.00055 -0.00143 0.00190
O8 0.00045 -0.00169 0.00188
O9 -0.01517 -0.00064 -0.01123
O10 0.00314 0.00081 0.00725
O11 0.00153 0.00116 0.00453
O12 0.03496 -0.00271 0.00688
O13 0.00029 0.00235 -0.00747
O14 -0.00410 -0.00166 0.00429
O15 -0.00007 -0.00072 0.00366
O16 0.00165 0.00010 -0.00475
O17 -0.00021 0.00044 0.00063
O18 0.00113 -0.00064 0.00125
O19 -0.00118 0.00135 0.00175
O20 -0.00097 -0.00186 0.00363
O21 0.00128 -0.00207 -0.00282
O22 0.00034 0.00048 0.00224
O23 -0.00063 0.00215 0.00162
O24 -0.00033 0.00041 -0.00127
Na1 -0.00192 0.00225 0.00025
Na2 -0.00003 0.00076 -0.00213
Na3 -0.00020 -0.00028 -0.00165
P1 -0.00283 -0.00053 -0.00482
V1 0.00228 -0.00106 -0.00407
V2 -0.00211 -0.00066 -0.00568
As1 0.11422 0.01805 0.07165
Nb1 -0.00084 -0.00095 0.00709
Nb2 0.00197 -0.00006 -0.00476
Cs1 0.00065 -0.00015 0.00007
Cs2 -0.00027 0.00009 -0.00233
Cs3 -0.00177 -0.00126 0.00025
Cs4 -0.00010 0.00019 0.00133
Cs5 0.00005 0.00006 -0.00231
Cs6 0.00035 0.00037 0.00342
Cs7 0.00084 0.00026 -0.00163
Cs8 -0.00064 -0.00035 -0.00350
Cs9 0.00249 -0.00542 0.00749
Cs10 0.00038 -0.00181 0.00570
Cs11 0.00059 0.00107 0.00395
Cs12 0.00151 -0.00196 0.00146
Cs13 0.00025 -0.00102 0.00252
Cs14 -0.00180 0.00049 -0.00094
Cs15 0.00116 -0.00006 -0.00233

O1 moved by -0.00407 -0.00002 -0.01444
O1 0.14117 0.01135 0.07370
O2 -0.00294 0.00027 -0.00110
O3 -0.00108 -0.00074 -0.00184
O4 -0.00290 -0.00600 0.01221
O5 0.00165 0.00222 -0.00360
O6 0.00210 -0.00052 -0.00220
O7 -0.00050 -0.00150 -0.00186
O8 -0.00057 -0.00134 -0.00112
O9 0.01727 -0.00114 0.00880
O10 -0.00154 0.00042 -0.00177
O11 -0.00039 0.00036 -0.00120
O12 -0.03621 0.00284 -0.00717
O13 -0.00205 -0.00011 0.00021
O14 0.00251 0.00018 -0.00252
O15 -0.00258 0.00110 -0.00266
O16 0.00359 0.00047 0.00446
O17 0.00252 -0.00037 -0.00114
O18 0.00026 0.00164 -0.00210
O19 0.00133 0.00005 -0.00199
O20 -0.00010 0.00007 -0.00151
O21 -0.00150 -0.00071 0.00295
O22 -0.00159 -0.00107 -0.00351
O23 -0.00025 0.00050 -0.00120
O24 -0.00374 0.00296 0.00537
Na1 0.00226 -0.00225 0.00053
Na2 0.00013 0.00046 0.00132
Na3 0.00005 -0.00030 0.00150
P1 0.00106 -0.00075 0.00235
V1 -0.00021 0.00064 0.00386
V2 0.00023 -0.00142 0.00355
As1 -0.11416 -0.01682 -0.06748
Nb1 0.00165 -0.00202 -0.00672
Nb2 -0.00076 0.00073 0.00317
Cs1 0.00047 0.00043 0.00083
Cs2 -0.00047 -0.00001 0.00164
Cs3 0.00124 0.00199 0.00005
Cs4 0.00053 -0.00033 -0.00029
Cs5 -0.00005 0.00021 0.00168
Cs6 0.00027 0.00009 -0.00386
Cs7 0.00012 0.00024 0.00160
Cs8 -0.00010 0.00021 0.00172
Cs9 -0.00273 0.00563 -0.00532
Cs10 -0.00117 0.00249 -0.00623
Cs11 -0.00112 -0.00119 -0.00155
Cs12 -0.00090 0.00115 -0.00040
Cs13 -0.00086 -0.00055 -0.00280
Cs14 -0.00043 0.00090 0.00197
Cs15 0.00051 -0.00046 -0.00030

O2 moved by 0.01500 -0.00002 0.00001
O1 -0.00003 -0.00066 0.00084
O2 -0.42261 0.02228 -0.03844
O3 0.00092 0.00020 0.00127
O4 0.00170 0.00071 -0.00078
O5 0.02797 0.03546 -0.03467
O6 0.00153 0.00032 0.00281
O7 0.01151 -0.05138 -0.01065
O8 -0.00191 -0.00054 -0.00091
O9 0.00236 -0.00101 -0.00300
O10 0.01089 0.01333 0.05611
O11 -0.00128 0.00022 -0.00117
O12 0.00003 -0.00013 -0.00042
O13 -0.00399 0.00209 -0.00422
O14 0.00228 -0.00052 -0.00200
O15 -0.00477 0.00004 0.00279
O16 0.00211 0.00042 0.00068
O17 0.00281 -0.00254 -0.00108
O18 -0.00001 0.00044 -0.00093
O19 0.00444 0.00352 -0.00081
O20 0.00225 0.00007 0.00245
O21 -0.00095 -0.00085 0.00040
O22 0.00314 -0.00060 0.00064
O23 0.00165 0.00092 0.00091
O24 -0.00218 0.00162 0.00245
Na1 -0.00007 0.00012 0.00037
Na2 -0.00483 0.00248 0.00212
Na3 -0.00361 -0.00253 0.00254
P1 0.00442 -0.00149 0.00085
V1 -0.00454 -0.00052 0.00083
V2 0.36579 -0.02004 0.02617
As1 -0.00139 0.00125 0.00225
Nb1 0.00168 -0.00187 0.00013
Nb2 -0.00307 0.00017 -0.00456
Cs1 0.00528 -0.00135 0.00199
Cs2 0.00575 0.00046 -0.00174
Cs3 -0.00045 0.00030 0.00014
Cs4 0.00444 0.00025 0.00336
Cs5 0.00612 -0.00083 -0.00054
Cs6 0.00107 0.00055 -0.00128
Cs7 -0.00835 0.00036 -0.00146
Cs8 0.00094 0.00072 0.00235
Cs9 -0.00333 -0.00172 -0.00149
Cs10 -0.00024 0.00033 -0.00074
Cs11 -0.00355 0.00201 -0.00116
Cs12 0.00045 -0.00045 -0.00016
Cs13 -0.00100 -0.00081 0.00005
Cs14 0.00078 -0.00064 -0.00055
Cs15 -0.00015 -0.00017 -0.00173

O2 moved by -0.01500 0.00002 -0.00001
O1 -0.00284 -0.00048 -0.00132
O2 0.45289 -0.02456 0.04200
O3 -0.00065 -0.00041 -0.00202
O4 -0.00088 0.00089 -0.00070
O5 -0.02613 -0.03387 0.03374
O6 0.00042 -0.00051 -0.00290
O7 -0.01131 0.04973 0.01101
O8 0.00184 -0.00251 0.00168
O9 -0.00050 -0.00076 0.00073
O10 -0.00902 -0.01245 -0.05197
O11 0.00246 0.00130 0.00454
O12 -0.00042 0.00014 0.00034
O13 0.00225 0.00013 -0.00300
O14 -0.00387 -0.00098 0.00378
O15 0.00221 0.00034 -0.00182
O16 0.00316 0.00016 -0.00098
O17 -0.00061 0.00264 0.00060
O18 0.00142 0.00056 0.00006
O19 -0.00434 -0.00204 0.00056
O20 -0.00336 -0.00185 -0.00027
O21 0.00072 -0.00197 -0.00027
O22 -0.00445 -0.00004 -0.00192
O23 -0.00257 0.00173 -0.00047
O24 -0.00189 0.00174 0.00163
Na1 0.00041 -0.00012 0.00042
Na2 0.00496 -0.00130 -0.00297
Na3 0.00348 0.00199 -0.00275
P1 -0.00631 0.00023 -0.00333
V1 0.00674 0.00008 -0.00104
V2 -0.40179 0.02039 -0.03181
As1 0.00287 0.00031 0.00047
Nb1 -0.00088 -0.00108 0.00021
Nb2 0.00439 0.00050 0.00294
Cs1 -0.00414 0.00168 -0.00119
Cs2 -0.00648 -0.00050 0.00117
Cs3 -0.00007 0.00043 0.00019
Cs4 -0.00394 -0.00044 -0.00247
Cs5 -0.00611 0.00119 -0.00003
Cs6 -0.00053 -0.00010 0.00087
Cs7 0.00991 0.00009 0.00143
Cs8 -0.00174 -0.00086 -0.00414
Cs9 0.00305 0.00229 0.00352
Cs10 -0.00063 0.00009 0.00051
Cs11 0.00297 -0.00239 0.00330
Cs12 0.00015 -0.00028 0.00132
Cs13 0.00039 -0.00076 -0.00033
Cs14 -0.00307 0.00200 0.00159
Cs15 0.00185 -0.00035 -0.00089

O2 moved by 0.00022 0.01500 -0.00002
O1 -0.00129 -0.00088 -0.00045
O2 0.01409 -0.06843 0.00885
O3 0.00006 -0.00023 -0.00061
O4 0.00001 0.00001 -0.00035
O5 0.01649 -0.00933 0.00475
O6 0.00108 -0.00174 0.00005
O7 -0.02451 -0.01006 -0.00316
O8 0.00054 -0.00064 -0.00021
O9 0.00176 -0.00230 -0.00236
O10 0.00766 -0.00563 0.00005
O11 0.00030 0.00175 0.00210
O12 -0.00014 -0.00021 -0.00032
O13 -0.00212 0.00329 -0.00492
O14 -0.00090 0.00013 0.00097
O15 -0.00130 0.00289 0.00098
O16 0.00248 0.00038 -0.00025
O17 -0.00104 0.00542 0.00018
O18 0.00080 0.00075 -0.00058
O19 0.00118 0.00411 -0.00007
O20 -0.00006 -0.00188 0.00181
O21 0.00032 -0.00073 0.00035
O22 -0.00068 0.00070 -0.00033
O23 -0.00091 0.00024 -0.00064
O24 -0.00193 0.00165 0.00181
Na1 0.00018 -0.00002 0.00049
Na2 0.00015 0.00023 -0.00060
Na3 -0.00018 -0.00052 0.00017
P1 -0.00107 -0.00213 -0.00137
V1 0.00283 -0.00494 -0.00043
V2 -0.01549 0.07471 -0.00165
As1 0.00047 0.00207 0.00208
Nb1 0.00039 -0.00240 0.00107
Nb2 0.00069 0.00243 -0.00076
Cs1 0.00133 0.00457 -0.00291
Cs2 -0.00012 0.00335 -0.00150
Cs3 -0.00028 0.00039 0.00026
Cs4 0.00139 -0.00028 -0.00269
Cs5 -0.00074 0.00430 -0.00040
Cs6 0.00039 0.00063 0.00005
Cs7 0.00084 0.00230 0.00011
Cs8 -0.00018 0.00069 -0.00118
Cs9 -0.00015 0.00029 0.00064
Cs10 -0.00044 0.00020 -0.00015
Cs11 -0.00008 -0.00031 0.00135
Cs12 0.00029 -0.00034 0.00097
Cs13 -0.00048 -0.00131 0.00008
Cs14 -0.00252 -0.00229 0.00003
Cs15 0.00087 -0.00087 -0.00132

O2 moved by -0.00022 -0.01500 0.00002
O1 -0.00155 -0.00027 0.00000
O2 -0.01952 0.06844 -0.00956
O3 0.00022 0.00001 -0.00013
O4 0.00085 0.00160 -0.00112
O5 -0.01454 0.01215 -0.00671
O6 0.00095 0.00156 -0.00008
O7 0.02413 0.00687 0.00316
O8 -0.00067 -0.00238 0.00095
O9 0.00015 0.00051 0.00007
O10 -0.00600 0.00708 0.00588
O11 0.00081 -0.00024 0.00122
O12 -0.00025 0.00021 0.00024
O13 0.00030 -0.00104 -0.00233
O14 -0.00063 -0.00159 0.00075
O15 -0.00138 -0.00252 0.00007
O16 0.00277 0.00020 -0.00003
O17 0.00343 -0.00540 -0.00070
O18 0.00058 0.00024 -0.00028
O19 -0.00097 -0.00273 -0.00018
O20 -0.00098 0.00008 0.00029
O21 -0.00056 -0.00206 -0.00021
O22 -0.00054 -0.00128 -0.00093
O23 0.00005 0.00242 0.00106
O24 -0.00215 0.00171 0.00229
Na1 0.00017 0.00003 0.00030
Na2 -0.00008 0.00101 -0.00019
Na3 0.00002 -0.00009 -0.00029
P1 -0.00066 0.00085 -0.00108
V1 -0.00088 0.00453 0.00024
V2 0.01631 -0.07727 -0.00033
As1 0.00096 -0.00049 0.00064
Nb1 0.00045 -0.00057 -0.00073
Nb2 0.00051 -0.00176 -0.00082
Cs1 -0.00013 -0.00408 0.00351
Cs2 -0.00055 -0.00351 0.00107
Cs3 -0.00024 0.00034 0.00007
Cs4 -0.00092 0.00009 0.00368
Cs5 0.00082 -0.00368 0.00001
Cs6 0.00018 -0.00017 -0.00048
Cs7 0.00002 -0.00179 -0.00013
Cs8 -0.00056 -0.00082 -0.00058
Cs9 -0.00020 0.00022 0.00130
Cs10 -0.00044 0.00022 -0.00010
Cs11 -0.00054 0.00000 0.00072
Cs12 0.00030 -0.00040 0.00017
Cs13 -0.00014 -0.00026 -0.00036
Cs14 0.00034 0.00369 0.00100
Cs15 0.00079 0.00036 -0.00131

O2 moved by 0.00407 0.00002 0.01444
O1 -0.00153 -0.00071 0.00128
O2 -0.15754 0.01563 -0.07721
O3 0.00103 0.00049 0.00283
O4 0.00030 0.00073 0.00095
O5 -0.00509 0.01794 -0.02473
O6 0.00359 0.00039 0.00406
O7 -0.00078 -0.02177 -0.00966
O8 -0.00172 -0.00125 0.00097
O9 0.00009 -0.00046 0.00086
O10 0.03126 0.00212 0.01209
O11 -0.00119 0.00074 0.00062
O12 0.00000 -0.00032 0.00200
O13 0.00037 0.00032 -0.00093
O14 0.00034 0.00014 -0.00221
O15 -0.00436 -0.00050 0.00388
O16 0.00319 0.00057 0.00118
O17 0.00190 -0.00074 -0.00428
O18 -0.00048 0.00000 0.00093
O19 0.00115 0.00106 -0.00235
O20 0.00143 -0.00039 0.00108
O21 -0.00008 -0.00138 0.00146
O22 0.00022 -0.00121 -0.00277
O23 0.00116 0.00090 0.00089
O24 -0.00273 0.00231 0.00407
Na1 0.00007 -0.00001 -0.00070
Na2 -0.00156 0.00111 0.00146
Na3 -0.00100 -0.00092 0.00147
P1 0.00386 -0.00055 -0.00183
V1 -0.00072 0.00017 0.00419
V2 0.13002 -0.00737 0.08483
As1 0.00103 0.00081 -0.00168
Nb1 0.00021 -0.00184 -0.00331
Nb2 -0.00428 -0.00024 -0.00486
Cs1 0.00129 -0.00317 0.00568
Cs2 0.00118 -0.00233 0.00386
Cs3 -0.00023 0.00036 -0.00131
Cs4 0.00302 -0.00239 0.00038
Cs5 0.00163 0.00183 0.00278
Cs6 0.00021 0.00035 -0.00188
Cs7 -0.00303 0.00034 0.00176
Cs8 0.00179 -0.00012 -0.00157
Cs9 -0.00145 -0.00065 -0.00016
Cs10 -0.00034 0.00027 -0.00190
Cs11 -0.00158 0.00090 0.00038
Cs12 0.00028 -0.00041 -0.00134
Cs13 -0.00008 -0.00074 -0.00107
Cs14 -0.00072 0.00014 0.00199
Cs15 -0.00014 -0.00018 -0.00217

O2 moved by -0.00407 -0.00002 -0.01444
O1 -0.00132 -0.00044 -0.00172
O2 0.15691 -0.01557 0.07585
O3 -0.00074 -0.00070 -0.00354
O4 0.00055 0.00088 -0.00242
O5 0.00729 -0.01551 0.02279
O6 -0.00153 -0.00056 -0.00402
O7 0.00099 0.01863 0.00961
O8 0.00159 -0.00179 -0.00022
O9 0.00180 -0.00132 -0.00313
O10 -0.03048 -0.00088 -0.00656
O11 0.00230 0.00077 0.00268
O12 -0.00039 0.00032 -0.00206
O13 -0.00216 0.00191 -0.00628
O14 -0.00189 -0.00162 0.00397
O15 0.00169 0.00085 -0.00284
O16 0.00207 0.00001 -0.00146
O17 0.00044 0.00082 0.00374
O18 0.00186 0.00099 -0.00179
O19 -0.00096 0.00032 0.00209
O20 -0.00247 -0.00138 0.00101
O21 -0.00016 -0.00141 -0.00131
O22 -0.00147 0.00061 0.00147
O23 -0.00202 0.00174 -0.00047
O24 -0.00135 0.00105 0.00004
Na1 0.00028 0.00001 0.00147
Na2 0.00163 0.00012 -0.00223
Na3 0.00085 0.00032 -0.00159
P1 -0.00560 -0.00072 -0.00062
V1 0.00274 -0.00058 -0.00438
V2 -0.13402 0.00558 -0.08562
As1 0.00042 0.00076 0.00438
Nb1 0.00061 -0.00112 0.00362
Nb2 0.00541 0.00090 0.00324
Cs1 -0.00010 0.00367 -0.00497
Cs2 -0.00186 0.00212 -0.00428
Cs3 -0.00029 0.00037 0.00164
Cs4 -0.00254 0.00217 0.00049
Cs5 -0.00157 -0.00140 -0.00329
Cs6 0.00035 0.00010 0.00145
Cs7 0.00396 0.00016 -0.00178
Cs8 -0.00250 -0.00001 -0.00021
Cs9 0.00112 0.00118 0.00211
Cs10 -0.00053 0.00015 0.00164
Cs11 0.00097 -0.00124 0.00169
Cs12 0.00032 -0.00033 0.00247
Cs13 -0.00054 -0.00083 0.00078
Cs14 -0.00149 0.00123 -0.00095
Cs15 0.00180 -0.00033 -0.00046

O3 moved by 0.01500 -0.00002 0.00001
O1 0.00177 -0.00036 0.00015
O2 -0.00073 -0.00002 0.00067
O3 -0.09468 -0.04556 -0.11800
O4 0.00149 -0.00027 0.00063
O5 0.00073 0.00085 -0.00129
O6 0.01309 0.00391 0.01756
O7 -0.00009 -0.00132 0.00014
O8 0.00115 -0.00191 -0.00120
O9 0.00094 -0.00074 0.00110
O10 0.00094 0.00081 0.00376
O11 0.00067 0.00090 0.00031
O12 0.00764 -0.00115 0.00664
O13 -0.00078 0.00094 -0.00257
O14 -0.00117 -0.00109 0.00217
O15 0.00122 -0.00045 0.00027
O16 0.00110 -0.00043 -0.00150
O17 0.00118 0.00004 0.00042
O18 0.00423 0.00240 -0.00277
O19 0.00013 0.00044 0.00064
O20 -0.01606 -0.01807 0.00447
O21 -0.00119 -0.00146 0.00040
O22 -0.00049 0.00014 0.00040
O23 -0.01461 0.01899 -0.00477
O24 -0.00512 0.00364 0.00417
Na1 0.01405 0.00856 0.00493
Na2 0.00101 0.00096 -0.00074
Na3 0.00115 -0.00052 -0.00023
P1 -0.00464 -0.00112 0.00238
V1 0.00101 0.00000 -0.00161
V2 -0.00157 -0.00119 -0.00169
As1 -0.00279 0.00269 -0.00468
Nb1 0.00305 -0.00166 -0.00119
Nb2 0.09213 0.02894 0.09025
Cs1 0.00054 0.00008 -0.00035
Cs2 -0.00143 -0.00060 -0.00114
Cs3 0.00174 0.00215 0.00063
Cs4 0.00026 0.00003 -0.00026
Cs5 -0.00108 0.00077 -0.00130
Cs6 0.00305 0.00054 -0.00247
Cs7 0.00069 0.00001 -0.00123
Cs8 -0.00490 0.00107 0.00203
Cs9 -0.00022 0.00040 0.00049
Cs10 -0.00193 0.00224 0.00221
Cs11 -0.00027 -0.00028 0.00048
Cs12 -0.00181 -0.00201 0.00215
Cs13 -0.00117 -0.00091 -0.00066
Cs14 -0.00111 0.00066 0.00013
Cs15 0.00285 -0.00103 0.00010

O3 moved by -0.01500 0.00002 -0.00001
O1 -0.00460 -0.00079 -0.00058
O2 -0.00231 0.00016 -0.00073
O3 0.09318 0.04475 0.11775
O4 -0.00064 0.00185 -0.00210
O5 0.00128 0.00159 -0.00054
O6 -0.01087 -0.00423 -0.01806
O7 0.00013 -0.00161 -0.00010
O8 -0.00126 -0.00113 0.00194
O9 0.00094 -0.00104 -0.00335
O10 0.00064 0.00043 0.00172
O11 0.00045 0.00062 0.00300
O12 -0.00794 0.00114 -0.00661
O13 -0.00101 0.00129 -0.00466
O14 -0.00039 -0.00040 -0.00039
O15 -0.00384 0.00083 0.00072
O16 0.00418 0.00101 0.00122
O17 0.00115 0.00002 -0.00093
O18 -0.00282 -0.00137 0.00187
O19 0.00004 0.00095 -0.00086
O20 0.01490 0.01623 -0.00218
O21 0.00094 -0.00133 -0.00026
O22 -0.00077 -0.00072 -0.00165
O23 0.01362 -0.01619 0.00527
O24 0.00102 -0.00030 -0.00010
Na1 -0.01294 -0.00767 -0.00372
Na2 -0.00089 0.00027 -0.00007
Na3 -0.00127 -0.00007 0.00007
P1 0.00283 -0.00018 -0.00478
V1 0.00103 -0.00041 0.00138
V2 -0.00029 -0.00090 -0.00043
As1 0.00423 -0.00108 0.00732
Nb1 -0.00224 -0.00129 0.00153
Nb2 -0.08988 -0.02855 -0.09264
Cs1 0.00059 0.00018 0.00121
Cs2 0.00067 0.00067 0.00045
Cs3 -0.00220 -0.00146 -0.00026
Cs4 0.00019 -0.00015 0.00126
Cs5 0.00106 -0.00050 0.00066
Cs6 -0.00247 -0.00009 0.00203
Cs7 0.00027 0.00048 0.00119
Cs8 0.00416 -0.00119 -0.00379
Cs9 -0.00010 0.00014 0.00147
Cs10 0.00089 -0.00177 -0.00242
Cs11 -0.00033 -0.00006 0.00161
Cs12 0.00239 0.00128 -0.00099
Cs13 0.00055 -0.00066 0.00037
Cs14 -0.00111 0.00073 0.00090
Cs15 -0.00118 0.00054 -0.00272

O3 moved by 0.00022 0.01500 -0.00002
O1 -0.00157 -0.00164 0.00048
O2 -0.00121 -0.00006 0.00052
O3 -0.04675 -0.08495 -0.10687
O4 -0.00020 -0.00076 -0.00153
O5 0.00060 0.00094 -0.00025
O6 0.01741 -0.00490 -0.00211
O7 -0.00011 -0.00152 0.00041
O8 -0.00079 0.00143 0.00047
O9 0.00106 -0.00123 -0.00046
O10 0.00096 0.00080 0.00397
O11 0.00064 0.00112 0.00034
O12 0.00037 -0.00334 0.00126
O13 -0.00051 0.00078 -0.00154
O14 -0.00110 -0.00095 0.00184
O15 -0.00189 0.00167 -0.00108
O16 0.00134 0.00120 0.00004
O17 0.00112 0.00012 0.00025
O18 0.00255 0.00451 -0.00264
O19 0.00017 0.00035 0.00049
O20 -0.01489 -0.02436 -0.00026
O21 0.00075 0.00209 -0.00189
O22 -0.00051 0.00035 -0.00036
O23 0.00221 0.00978 0.01495
O24 -0.00334 0.01011 0.00975
Na1 0.00932 0.01262 0.00477
Na2 0.00042 0.00128 -0.00058
Na3 0.00064 -0.00145 -0.00052
P1 -0.00120 -0.00496 0.00226
V1 0.00112 0.00008 -0.00106
V2 -0.00105 -0.00092 -0.00233
As1 0.00095 0.00320 -0.00021
Nb1 0.00303 -0.00682 -0.00398
Nb2 0.03111 0.08705 0.08398
Cs1 0.00046 0.00024 -0.00027
Cs2 -0.00100 -0.00106 -0.00105
Cs3 0.00027 0.00178 0.00233
Cs4 0.00013 -0.00010 0.00005
Cs5 -0.00022 0.00086 -0.00027
Cs6 0.00066 0.00318 -0.00222
Cs7 0.00053 0.00014 -0.00131
Cs8 -0.00123 0.00182 0.00001
Cs9 -0.00002 0.00020 0.00059
Cs10 0.00141 0.00168 0.00023
Cs11 -0.00018 -0.00011 0.00035
Cs12 -0.00108 -0.00195 0.00204
Cs13 -0.00046 -0.00169 -0.00055
Cs14 -0.00110 0.00058 0.00011
Cs15 0.00118 -0.00715 0.00188

O3 moved by -0.00022 -0.01500 0.00002
O1 -0.00129 0.00050 -0.00094
O2 -0.00184 0.00019 -0.00057
O3 0.04611 0.08312 0.10617
O4 0.00105 0.00238 0.00006
O5 0.00142 0.00152 -0.00156
O6 -0.01508 0.00469 0.00205
O7 0.00015 -0.00141 -0.00036
O8 0.00068 -0.00444 0.00026
O9 0.00083 -0.00056 -0.00182
O10 0.00062 0.00045 0.00151
O11 0.00050 0.00039 0.00296
O12 -0.00078 0.00334 -0.00135
O13 -0.00127 0.00144 -0.00566
O14 -0.00046 -0.00054 -0.00006
O15 -0.00074 -0.00129 0.00207
O16 0.00389 -0.00062 -0.00033
O17 0.00120 -0.00005 -0.00074
O18 -0.00112 -0.00350 0.00174
O19 0.00000 0.00104 -0.00072
O20 0.01387 0.02247 0.00246
O21 -0.00100 -0.00486 0.00204
O22 -0.00075 -0.00094 -0.00092
O23 -0.00326 -0.00683 -0.01488
O24 -0.00075 -0.00667 -0.00554
Na1 -0.00813 -0.01200 -0.00360
Na2 -0.00031 -0.00004 -0.00023
Na3 -0.00077 0.00085 0.00036
P1 -0.00061 0.00366 -0.00466
V1 0.00093 -0.00048 0.00084
V2 -0.00080 -0.00116 0.00019
As1 0.00049 -0.00165 0.00293
Nb1 -0.00216 0.00384 0.00426
Nb2 -0.03012 -0.08539 -0.08580
Cs1 0.00067 0.00003 0.00112
Cs2 0.00026 0.00111 0.00036
Cs3 -0.00066 -0.00132 -0.00193
Cs4 0.00032 -0.00003 0.00095
Cs5 0.00021 -0.00058 -0.00037
Cs6 -0.00010 -0.00272 0.00177
Cs7 0.00043 0.00035 0.00127
Cs8 0.00049 -0.00194 -0.00179
Cs9 -0.00029 0.00034 0.00137
Cs10 -0.00231 -0.00120 -0.00044
Cs11 -0.00042 -0.00023 0.00174
Cs12 0.00169 0.00120 -0.00088
Cs13 -0.00017 0.00012 0.00025
Cs14 -0.00112 0.00081 0.00092
Cs15 0.00050 0.00662 -0.00446

O3 moved by 0.00407 0.00002 0.01444
O1 -0.00178 -0.00126 0.00166
O2 0.00026 -0.00021 0.00290
O3 -0.13460 -0.10950 -0.37934
O4 0.00118 -0.00159 0.00071
O5 -0.00087 -0.00017 0.00238
O6 0.05327 -0.00254 -0.00779
O7 -0.00069 -0.00066 0.00251
O8 0.00023 0.00006 -0.00437
O9 0.00195 -0.00047 0.00297
O10 0.00161 0.00158 0.01054
O11 -0.00070 -0.00039 -0.00186
O12 0.00819 -0.00183 0.00378
O13 -0.00001 0.00103 0.00217
O14 -0.00264 -0.00230 0.00668
O15 0.00042 0.00077 -0.00346
O16 -0.00088 0.00059 -0.00113
O17 0.00161 0.00002 0.00252
O18 0.00327 0.00305 -0.00774
O19 0.00035 -0.00065 0.00351
O20 -0.01727 -0.03067 0.03185
O21 -0.00135 -0.00512 0.00133
O22 0.00049 0.00161 0.00402
O23 -0.02176 0.05021 -0.00130
O24 -0.00399 0.01053 0.00558
Na1 0.00498 0.00299 0.00889
Na2 0.00259 0.00307 -0.00338
Na3 0.00307 -0.00238 -0.00200
P1 -0.00336 -0.00302 0.00793
V1 0.00049 0.00075 -0.00696
V2 -0.00152 -0.00129 -0.00848
As1 -0.00106 0.00421 -0.00479
Nb1 0.00537 -0.00299 -0.00564
Nb2 0.10654 0.08174 0.33232
Cs1 -0.00009 -0.00013 -0.00375
Cs2 -0.00290 -0.00250 -0.00284
Cs3 -0.00044 0.00324 0.00789
Cs4 -0.00026 0.00058 -0.00309
Cs5 -0.00262 0.00245 -0.00324
Cs6 0.00148 0.00187 0.00099
Cs7 0.00063 -0.00084 -0.00494
Cs8 -0.00153 0.00036 0.00300
Cs9 0.00043 0.00117 -0.00212
Cs10 0.00119 0.00032 0.00723
Cs11 0.00054 -0.00072 -0.00265
Cs12 0.00110 0.00008 0.00620
Cs13 -0.00135 -0.00148 -0.00128
Cs14 -0.00093 0.00043 -0.00179
Cs15 0.00136 0.00002 0.00441

O3 moved by -0.00407 -0.00002 -0.01444
O1 -0.00109 0.00013 -0.00216
O2 -0.00333 0.00034 -0.00297
O3 0.14317 0.11799 0.40305
O4 -0.00033 0.00320 -0.00222
O5 0.00290 0.00263 -0.00419
O6 -0.05236 0.00247 0.00815
O7 0.00074 -0.00226 -0.00247
O8 -0.00034 -0.00312 0.00517
O9 -0.00003 -0.00132 -0.00530
O10 -0.00004 -0.00035 -0.00507
O11 0.00185 0.00191 0.00525
O12 -0.00855 0.00187 -0.00393
O13 -0.00179 0.00123 -0.00946
O14 0.00110 0.00083 -0.00495
O15 -0.00306 -0.00041 0.00452
O16 0.00614 -0.00001 0.00082
O17 0.00071 0.00005 -0.00304
O18 -0.00192 -0.00212 0.00694
O19 -0.00019 0.00207 -0.00377
O20 0.01665 0.02959 -0.03024
O21 0.00111 0.00230 -0.00123
O22 -0.00175 -0.00222 -0.00529
O23 0.02149 -0.04865 0.00201
O24 -0.00005 -0.00719 -0.00159
Na1 -0.00411 -0.00245 -0.00795
Na2 -0.00252 -0.00187 0.00258
Na3 -0.00325 0.00182 0.00185
P1 0.00159 0.00179 -0.01051
V1 0.00155 -0.00119 0.00677
V2 -0.00033 -0.00079 0.00636
As1 0.00250 -0.00265 0.00760
Nb1 -0.00456 0.00005 0.00607
Nb2 -0.11412 -0.08998 -0.35915
Cs1 0.00122 0.00039 0.00462
Cs2 0.00220 0.00263 0.00217
Cs3 -0.00001 -0.00264 -0.00751
Cs4 0.00070 -0.00070 0.00412
Cs5 0.00265 -0.00222 0.00261
Cs6 -0.00096 -0.00143 -0.00079
Cs7 0.00032 0.00136 0.00497
Cs8 0.00088 -0.00053 -0.00485
Cs9 -0.00074 -0.00062 0.00411
Cs10 -0.00214 0.00013 -0.00747
Cs11 -0.00113 0.00037 0.00476
Cs12 -0.00054 -0.00084 -0.00506
Cs13 0.00073 -0.00009 0.00102
Cs14 -0.00129 0.00096 0.00283
Cs15 0.00030 -0.00042 -0.00713

O4 moved by 0.01500 -0.00002 0.00001
O1 0.01129 0.03082 -0.00029
O2 -0.00023 -0.00036 -0.00052
O3 0.00121 -0.00074 0.00012
O4 -0.07831 -0.06835 -0.00657
O5 0.00084 0.00101 -0.00049
O6 0.00220 0.00027 -0.00077
O7 0.00015 -0.00137 0.00023
O8 -0.00176 -0.00107 0.00097
O9 -0.01026 -0.01274 -0.00452
O10 0.00337 0.00196 0.00511
O11 0.00032 0.00083 0.00197
O12 -0.01203 -0.00719 0.00296
O13 0.00081 0.00117 -0.00389
O14 -0.00295 -0.00173 0.00239
O15 -0.00245 0.00024 -0.00018
O16 0.00612 -0.00046 0.00002
O17 -0.00006 0.00089 -0.00100
O18 -0.00028 0.00082 0.00029
O19 -0.00031 0.00073 0.00002
O20 -0.00054 -0.00097 0.00132
O21 0.00646 0.00103 -0.00063
O22 -0.00060 -0.00021 -0.00035
O23 0.00076 0.00034 0.00138
O24 -0.00063 0.00193 0.00139
Na1 -0.00020 0.00022 0.00013
Na2 0.00010 0.00062 -0.00058
Na3 0.00001 -0.00034 -0.00048
P1 0.00098 -0.00117 -0.00192
V1 0.00243 -0.00027 -0.00107
V2 -0.00214 -0.00101 -0.00256
As1 0.07332 0.05607 -0.00262
Nb1 -0.00621 -0.00367 0.00130
Nb2 -0.00138 0.00110 -0.00103
Cs1 0.00012 0.00053 0.00116
Cs2 -0.00043 0.00003 -0.00006
Cs3 0.00414 0.00101 0.00278
Cs4 0.00101 -0.00078 0.00176
Cs5 -0.00005 0.00015 -0.00027
Cs6 -0.00571 0.00213 -0.00025
Cs7 0.00086 0.00020 -0.00021
Cs8 0.00004 0.00003 -0.00118
Cs9 0.00719 0.00015 0.00443
Cs10 -0.00022 -0.00078 0.00152
Cs11 0.00004 -0.00106 -0.00041
Cs12 0.00210 0.00061 0.00217
Cs13 0.00235 -0.00086 -0.00020
Cs14 -0.00175 0.00082 0.00016
Cs15 0.00027 -0.00056 -0.00154

O4 moved by -0.01500 0.00002 -0.00001
O1 -0.01386 -0.03131 -0.00017
O2 -0.00281 0.00051 0.00046
O3 -0.00092 0.00054 -0.00086
O4 0.07959 0.07112 0.00485
O5 0.00117 0.00144 -0.00132
O6 -0.00018 -0.00045 0.00075
O7 -0.00011 -0.00155 -0.00020
O8 0.00165 -0.00198 -0.00022
O9 0.01227 0.01076 0.00218
O10 -0.00178 -0.00069 0.00038
O11 0.00082 0.00068 0.00137
O12 0.01171 0.00699 -0.00292
O13 -0.00259 0.00104 -0.00334
O14 0.00138 0.00024 -0.00063
O15 -0.00019 0.00012 0.00119
O16 -0.00088 0.00103 -0.00031
O17 0.00239 -0.00083 0.00049
O18 0.00168 0.00016 -0.00114
O19 0.00047 0.00066 -0.00027
O20 -0.00053 -0.00081 0.00079
O21 -0.00674 -0.00388 0.00076
O22 -0.00066 -0.00038 -0.00092
O23 -0.00164 0.00233 -0.00098
O24 -0.00342 0.00141 0.00268
Na1 0.00052 -0.00020 0.00064
Na2 0.00000 0.00060 -0.00022
Na3 -0.00016 -0.00024 0.00033
P1 -0.00277 -0.00008 -0.00056
V1 -0.00038 -0.00013 0.00087
V2 0.00028 -0.00109 0.00042
As1 -0.07299 -0.05570 0.00541
Nb1 0.00703 0.00078 -0.00095
Nb2 0.00259 -0.00045 -0.00056
Cs1 0.00100 -0.00025 -0.00028
Cs2 -0.00031 0.00005 -0.00062
Cs3 -0.00480 -0.00034 -0.00267
Cs4 -0.00064 0.00064 -0.00065
Cs5 0.00005 0.00011 -0.00037
Cs6 0.00628 -0.00173 -0.00016
Cs7 0.00011 0.00029 0.00018
Cs8 -0.00079 -0.00017 -0.00062
Cs9 -0.00713 0.00031 -0.00210
Cs10 -0.00063 0.00121 -0.00177
Cs11 -0.00062 0.00072 0.00251
Cs12 -0.00140 -0.00136 -0.00112
Cs13 -0.00296 -0.00072 -0.00009
Cs14 -0.00047 0.00058 0.00087
Cs15 0.00141 0.00005 -0.00109

O4 moved by 0.00022 0.01500 -0.00002
O1 0.02247 0.01204 0.00030
O2 -0.00160 -0.00074 -0.00009
O3 -0.00091 -0.00169 -0.00256
O4 -0.07510 -0.45850 0.02341
O5 0.00113 0.00108 -0.00121
O6 0.00130 -0.00101 -0.00016
O7 0.00011 -0.00229 0.00025
O8 -0.00042 -0.00054 0.00131
O9 -0.00535 0.03104 0.01648
O10 0.00034 -0.00175 0.00135
O11 0.00052 0.00117 0.00177
O12 -0.00377 0.02356 -0.02183
O13 -0.00047 0.00363 -0.00561
O14 -0.00077 0.00104 -0.00223
O15 -0.00176 0.00130 0.00009
O16 -0.00123 0.00402 0.00024
O17 0.00151 0.00083 -0.00043
O18 0.00061 0.00286 -0.00037
O19 -0.00004 0.00277 0.00065
O20 -0.00065 -0.00068 0.00087
O21 0.00222 -0.00195 0.00024
O22 -0.00073 -0.00031 -0.00095
O23 0.00031 -0.00050 0.00129
O24 -0.00154 0.00479 0.00353
Na1 0.00238 -0.00328 0.00139
Na2 0.00008 0.00041 -0.00038
Na3 -0.00004 -0.00019 -0.00019
P1 -0.00042 -0.00225 -0.00132
V1 0.00035 -0.00257 0.00174
V2 -0.00096 -0.00006 -0.00018
As1 0.06157 0.38470 -0.01797
Nb1 0.00084 -0.00550 0.00077
Nb2 0.00058 0.00263 0.00058
Cs1 0.00192 -0.00179 -0.00173
Cs2 -0.00041 0.00016 -0.00037
Cs3 0.00119 0.00388 -0.00004
Cs4 -0.00034 0.00272 0.00187
Cs5 -0.00005 -0.00003 -0.00033
Cs6 0.00075 0.00161 0.00018
Cs7 0.00041 0.00074 -0.00020
Cs8 -0.00030 0.00061 0.00043
Cs9 -0.00024 0.00493 0.00009
Cs10 -0.00198 -0.00287 0.00186
Cs11 -0.00135 -0.00238 -0.00113
Cs12 0.00079 0.00297 -0.00064
Cs13 -0.00054 -0.00375 -0.00007
Cs14 -0.00112 0.00014 0.00079
Cs15 0.00070 -0.00101 -0.00151

O4 moved by -0.00022 -0.01500 0.00002
O1 -0.02470 -0.01299 -0.00077
O2 -0.00146 0.00086 0.00003
O3 0.00118 0.00145 0.00180
O4 0.06832 0.42224 -0.02246
O5 0.00090 0.00137 -0.00061
O6 0.00073 0.00082 0.00013
O7 -0.00007 -0.00065 -0.00021
O8 0.00031 -0.00248 -0.00055
O9 0.00702 -0.03196 -0.01813
O10 0.00122 0.00295 0.00409
O11 0.00063 0.00035 0.00155
O12 0.00329 -0.02297 0.02104
O13 -0.00134 -0.00136 -0.00162
O14 -0.00077 -0.00249 0.00399
O15 -0.00087 -0.00090 0.00091
O16 0.00657 -0.00342 -0.00053
O17 0.00080 -0.00074 -0.00008
O18 0.00080 -0.00184 -0.00053
O19 0.00021 -0.00135 -0.00088
O20 -0.00042 -0.00111 0.00124
O21 -0.00245 -0.00076 -0.00011
O22 -0.00052 -0.00029 -0.00032
O23 -0.00119 0.00313 -0.00086
O24 -0.00259 -0.00140 0.00056
Na1 -0.00201 0.00329 -0.00058
Na2 0.00001 0.00081 -0.00042
Na3 -0.00011 -0.00039 0.00003
P1 -0.00139 0.00093 -0.00111
V1 0.00170 0.00213 -0.00196
V2 -0.00088 -0.00200 -0.00191
As1 -0.05272 -0.34646 0.01834
Nb1 0.00000 0.00243 -0.00044
Nb2 0.00064 -0.00194 -0.00215
Cs1 -0.00077 0.00205 0.00256
Cs2 -0.00033 -0.00008 -0.00032
Cs3 -0.00171 -0.00314 0.00035
Cs4 0.00078 -0.00287 -0.00082
Cs5 0.00005 0.00029 -0.00031
Cs6 -0.00021 -0.00111 -0.00060
Cs7 0.00055 -0.00023 0.00017
Cs8 -0.00045 -0.00073 -0.00220
Cs9 -0.00011 -0.00438 0.00187
Cs10 0.00108 0.00329 -0.00208
Cs11 0.00074 0.00204 0.00320
Cs12 -0.00019 -0.00373 0.00177
Cs13 -0.00013 0.00163 -0.00017
Cs14 -0.00111 0.00123 0.00024
Cs15 0.00097 0.00049 -0.00112

O4 moved by 0.00407 0.00002 0.01444
O1 0.00148 0.00770 -0.01307
O2 -0.00121 0.00032 0.00153
O3 0.00174 -0.00106 0.00087
O4 -0.02617 0.00451 -0.07142
O5 0.00025 0.00010 0.00182
O6 0.00137 -0.00055 0.00128
O7 -0.00026 -0.00044 0.00137
O8 -0.00114 -0.00017 0.00315
O9 -0.00381 0.02046 -0.00742
O10 0.00193 0.00341 0.00728
O11 0.00102 0.00149 0.00450
O12 -0.00236 -0.03062 0.00188
O13 -0.00146 0.00084 -0.00787
O14 -0.00192 -0.00323 0.00449
O15 -0.00205 0.00098 0.00182
O16 0.00311 -0.00012 -0.00300
O17 0.00105 -0.00039 0.00131
O18 -0.00013 0.00073 0.00147
O19 0.00017 -0.00007 0.00080
O20 -0.00095 -0.00182 0.00365
O21 0.00246 -0.00052 -0.00491
O22 0.00039 0.00042 0.00236
O23 0.00062 0.00020 0.00332
O24 -0.00011 0.00112 -0.00134
Na1 -0.00132 0.00125 0.00054
Na2 0.00000 0.00077 -0.00189
Na3 -0.00012 -0.00034 -0.00200
P1 0.00011 -0.00282 -0.00513
V1 0.00101 0.00063 -0.00440
V2 -0.00070 -0.00143 -0.00578
As1 0.01640 -0.00110 0.06662
Nb1 -0.00167 -0.00148 0.00743
Nb2 -0.00014 0.00232 -0.00419
Cs1 0.00126 -0.00060 -0.00036
Cs2 -0.00031 0.00007 -0.00248
Cs3 0.00497 0.00077 0.00798
Cs4 0.00039 0.00056 0.00233
Cs5 0.00000 0.00008 -0.00207
Cs6 -0.00138 0.00074 0.00271
Cs7 0.00044 -0.00010 -0.00177
Cs8 -0.00016 0.00018 -0.00316
Cs9 0.00665 -0.00097 0.00761
Cs10 0.00080 0.00062 0.00081
Cs11 -0.00095 -0.00082 0.00094
Cs12 0.00114 -0.00092 0.00267
Cs13 0.00023 -0.00095 0.00315
Cs14 -0.00113 0.00118 -0.00089
Cs15 0.00046 -0.00095 -0.00252

O4 moved by -0.00407 -0.00002 -0.01444
O1 -0.00450 -0.00899 0.01250
O2 -0.00184 -0.00018 -0.00159
O3 -0.00146 0.00087 -0.00159
O4 0.02770 -0.00036 0.07025
O5 0.00178 0.00236 -0.00364
O6 0.00065 0.00037 -0.00130
O7 0.00030 -0.00247 -0.00133
O8 0.00105 -0.00288 -0.00240
O9 0.00562 -0.02222 0.00496
O10 -0.00035 -0.00214 -0.00179
O11 0.00012 0.00001 -0.00117
O12 0.00199 0.03103 -0.00197
O13 -0.00032 0.00137 0.00062
O14 0.00035 0.00173 -0.00273
O15 -0.00057 -0.00062 -0.00080
O16 0.00213 0.00067 0.00271
O17 0.00128 0.00046 -0.00182
O18 0.00153 0.00024 -0.00232
O19 0.00000 0.00145 -0.00105
O20 -0.00012 0.00004 -0.00154
O21 -0.00269 -0.00227 0.00505
O22 -0.00165 -0.00102 -0.00364
O23 -0.00152 0.00248 -0.00293
O24 -0.00397 0.00222 0.00545
Na1 0.00165 -0.00123 0.00023
Na2 0.00009 0.00045 0.00109
Na3 -0.00003 -0.00025 0.00185
P1 -0.00191 0.00157 0.00266
V1 0.00104 -0.00102 0.00419
V2 -0.00116 -0.00066 0.00365
As1 -0.01538 0.00013 -0.06369
Nb1 0.00251 -0.00144 -0.00708
Nb2 0.00138 -0.00169 0.00260
Cs1 -0.00014 0.00088 0.00125
Cs2 -0.00043 0.00001 0.00180
Cs3 -0.00596 -0.00018 -0.00821
Cs4 -0.00005 -0.00071 -0.00119
Cs5 0.00000 0.00019 0.00143
Cs6 0.00194 -0.00030 -0.00314
Cs7 0.00052 0.00059 0.00175
Cs8 -0.00059 -0.00032 0.00137
Cs9 -0.00649 0.00139 -0.00533
Cs10 -0.00166 -0.00018 -0.00109
Cs11 0.00036 0.00049 0.00119
Cs12 -0.00048 0.00015 -0.00161
Cs13 -0.00085 -0.00064 -0.00344
Cs14 -0.00109 0.00022 0.00192
Cs15 0.00122 0.00045 -0.00010

O5 moved by 0.01500 -0.00002 0.00001
O1 -0.00161 -0.00055 -0.00083
O2 0.02557 0.01546 -0.01441
O3 -0.00013 -0.00051 -0.00223
O4 0.00026 0.00092 -0.00148
O5 -0.13263 -0.10611 0.10646
O6 0.00326 0.00025 0.00098
O7 -0.01792 0.01566 0.01367
O8 -0.00180 -0.00030 -0.00054
O9 0.00130 -0.00113 -0.00173
O10 -0.01493 -0.01342 -0.01459
O11 -0.00063 0.00218 0.00176
O12 -0.00039 0.00016 -0.00102
O13 -0.00132 0.00152 -0.00429
O14 -0.00130 -0.00067 0.00323
O15 -0.00252 0.00023 0.00116
O16 0.00255 0.00019 -0.00061
O17 0.00465 -0.00077 -0.00054
O18 0.00047 0.00058 -0.00076
O19 0.00018 0.00010 0.00080
O20 0.00095 -0.00222 -0.00092
O21 -0.00007 -0.00149 -0.00055
O22 0.00439 0.00536 0.00264
O23 0.00343 0.00029 -0.00294
O24 -0.00171 0.00145 0.00123
Na1 0.00020 0.00013 0.00093
Na2 0.00177 0.00107 -0.00131
Na3 0.00652 0.00216 -0.00306
P1 0.00095 -0.00190 -0.00092
V1 -0.00341 -0.00209 -0.00471
V2 0.12431 0.08042 -0.08178
As1 0.00099 0.00059 0.00249
Nb1 0.00028 -0.00129 0.00143
Nb2 -0.00333 0.00219 0.00229
Cs1 -0.00102 -0.00123 0.00122
Cs2 0.00051 0.00226 -0.00331
Cs3 -0.00024 0.00028 0.00112
Cs4 -0.00138 0.00099 0.00137
Cs5 -0.00178 -0.00103 -0.00188
Cs6 0.00018 0.00014 0.00071
Cs7 0.00025 0.00196 0.00044
Cs8 0.00223 0.00137 0.00006
Cs9 0.00076 0.00074 0.00041
Cs10 -0.00042 0.00033 0.00037
Cs11 0.00086 -0.00074 0.00113
Cs12 0.00033 -0.00045 0.00101
Cs13 -0.00034 -0.00081 0.00015
Cs14 0.00157 -0.00181 -0.00163
Cs15 0.00019 -0.00042 -0.00099

O5 moved by -0.01500 0.00002 -0.00001
O1 -0.00124 -0.00059 0.00038
O2 -0.02844 -0.01479 0.01383
O3 0.00042 0.00030 0.00152
O4 0.00059 0.00068 0.00001
O5 0.13462 0.10577 -0.10553
O6 -0.00128 -0.00043 -0.00100
O7 0.01791 -0.01872 -0.01347
O8 0.00169 -0.00273 0.00129
O9 0.00060 -0.00065 -0.00056
O10 0.01647 0.01450 0.02022
O11 0.00177 -0.00067 0.00156
O12 0.00000 -0.00015 0.00094
O13 -0.00048 0.00072 -0.00293
O14 -0.00024 -0.00082 -0.00151
O15 -0.00011 0.00014 -0.00016
O16 0.00271 0.00040 0.00033
O17 -0.00237 0.00084 0.00003
O18 0.00092 0.00042 -0.00011
O19 -0.00001 0.00134 -0.00105
O20 -0.00202 0.00046 0.00307
O21 -0.00017 -0.00131 0.00069
O22 -0.00567 -0.00603 -0.00393
O23 -0.00433 0.00237 0.00341
O24 -0.00236 0.00191 0.00287
Na1 0.00015 -0.00012 -0.00014
Na2 -0.00171 0.00014 0.00052
Na3 -0.00684 -0.00306 0.00323
P1 -0.00273 0.00062 -0.00153
V1 0.00549 0.00168 0.00455
V2 -0.12587 -0.07962 0.07678
As1 0.00046 0.00098 0.00023
Nb1 0.00055 -0.00167 -0.00110
Nb2 0.00458 -0.00154 -0.00394
Cs1 0.00218 0.00150 -0.00035
Cs2 -0.00095 -0.00227 0.00271
Cs3 -0.00028 0.00045 -0.00079
Cs4 0.00187 -0.00112 -0.00035
Cs5 0.00181 0.00129 0.00124
Cs6 0.00038 0.00031 -0.00113
Cs7 0.00030 -0.00138 -0.00060
Cs8 -0.00300 -0.00151 -0.00183
Cs9 -0.00110 -0.00021 0.00156
Cs10 -0.00045 0.00009 -0.00062
Cs11 -0.00149 0.00040 0.00096
Cs12 0.00027 -0.00029 0.00013
Cs13 -0.00028 -0.00076 -0.00043
Cs14 -0.00382 0.00321 0.00268
Cs15 0.00148 -0.00009 -0.00165

O5 moved by 0.00022 0.01500 -0.00002
O1 -0.00153 -0.00061 -0.00125
O2 0.03367 -0.01110 0.00754
O3 -0.00023 -0.00040 -0.00177
O4 0.00020 0.00066 -0.00187
O5 -0.11033 -0.22179 0.16238
O6 0.00172 -0.00122 0.00014
O7 0.00101 0.03703 -0.00783
O8 -0.00118 0.00123 -0.00438
O9 0.00137 -0.00119 -0.00240
O10 -0.01510 -0.02149 -0.02600
O11 -0.00019 0.00534 -0.00040
O12 -0.00035 0.00016 -0.00114
O13 -0.00180 0.00198 -0.00223
O14 -0.00052 -0.00169 0.00427
O15 -0.00308 0.00184 0.00008
O16 0.00297 0.00025 -0.00092
O17 0.00007 0.00089 0.00099
O18 0.00115 0.00211 -0.00260
O19 -0.00055 0.00558 0.00046
O20 -0.00125 -0.00160 0.00299
O21 -0.00007 -0.00212 -0.00092
O22 0.00638 0.00487 0.00391
O23 0.00135 -0.00225 -0.00237
O24 -0.00173 0.00164 0.00110
Na1 0.00016 -0.00036 0.00097
Na2 0.00194 -0.00326 -0.00196
Na3 0.00220 0.00680 -0.00337
P1 0.00128 -0.00543 0.00260
V1 -0.00157 -0.00533 -0.00617
V2 0.08657 0.19770 -0.12764
As1 0.00073 0.00104 0.00324
Nb1 -0.00020 -0.00075 0.00089
Nb2 0.00003 0.00449 -0.00054
Cs1 -0.00109 -0.00325 0.00211
Cs2 0.00200 0.00333 -0.00117
Cs3 -0.00047 0.00072 0.00154
Cs4 -0.00065 0.00228 0.00083
Cs5 -0.00173 -0.00328 -0.00290
Cs6 0.00016 0.00008 0.00113
Cs7 -0.00367 0.00440 -0.00255
Cs8 -0.00002 0.00419 0.00006
Cs9 0.00082 0.00189 0.00092
Cs10 -0.00040 -0.00011 0.00062
Cs11 0.00104 -0.00266 0.00212
Cs12 0.00048 -0.00008 0.00184
Cs13 -0.00029 -0.00088 0.00039
Cs14 0.00030 0.00155 -0.00010
Cs15 0.00042 -0.00121 -0.00064

O5 moved by -0.00022 -0.01500 0.00002
O1 -0.00132 -0.00053 0.00078
O2 -0.03647 0.01096 -0.00733
O3 0.00051 0.00018 0.00100
O4 0.00064 0.00095 0.00038
O5 0.10680 0.21879 -0.15562
O6 0.00029 0.00103 -0.00018
O7 -0.00079 -0.03939 0.00751
O8 0.00107 -0.00422 0.00514
O9 0.00052 -0.00060 0.00011
O10 0.01630 0.02232 0.03133
O11 0.00134 -0.00385 0.00379
O12 -0.00004 -0.00014 0.00103
O13 0.00002 0.00025 -0.00507
O14 -0.00106 0.00021 -0.00251
O15 0.00045 -0.00146 0.00094
O16 0.00228 0.00033 0.00062
O17 0.00229 -0.00081 -0.00148
O18 0.00025 -0.00112 0.00174
O19 0.00071 -0.00424 -0.00069
O20 0.00022 -0.00020 -0.00090
O21 -0.00016 -0.00066 0.00105
O22 -0.00769 -0.00546 -0.00516
O23 -0.00220 0.00492 0.00277
O24 -0.00234 0.00170 0.00297
Na1 0.00018 0.00037 -0.00017
Na2 -0.00182 0.00453 0.00113
Na3 -0.00282 -0.00786 0.00379
P1 -0.00308 0.00411 -0.00512
V1 0.00362 0.00493 0.00596
V2 -0.08247 -0.19331 0.11666
As1 0.00073 0.00052 -0.00050
Nb1 0.00103 -0.00222 -0.00050
Nb2 0.00116 -0.00382 -0.00100
Cs1 0.00219 0.00354 -0.00123
Cs2 -0.00267 -0.00333 0.00053
Cs3 -0.00004 0.00000 -0.00119
Cs4 0.00109 -0.00242 0.00018
Cs5 0.00172 0.00358 0.00223
Cs6 0.00040 0.00037 -0.00154
Cs7 0.00454 -0.00393 0.00249
Cs8 -0.00070 -0.00424 -0.00167
Cs9 -0.00113 -0.00137 0.00105
Cs10 -0.00047 0.00054 -0.00085
Cs11 -0.00162 0.00233 -0.00001
Cs12 0.00011 -0.00066 -0.00068
Cs13 -0.00033 -0.00068 -0.00066
Cs14 -0.00250 -0.00060 0.00090
Cs15 0.00125 0.00069 -0.00199

O5 moved by 0.00407 0.00002 0.01444
O1 -0.00088 -0.00073 0.00214
O2 -0.02702 0.01001 -0.01825
O3 -0.00031 0.00042 0.00251
O4 0.00078 0.00054 0.00169
O5 0.06524 0.12114 -0.18034
O6 0.00348 0.00086 0.00018
O7 0.01078 -0.02347 -0.01613
O8 0.00121 -0.00784 0.00544
O9 0.00035 -0.00035 0.00173
O10 -0.00629 -0.00974 0.02950
O11 0.00039 -0.00216 -0.00057
O12 0.00039 -0.00058 0.00405
O13 -0.00034 0.00029 -0.00035
O14 0.00033 0.00024 -0.00079
O15 0.00074 -0.00182 0.00033
O16 0.00309 0.00059 0.00169
O17 0.00120 -0.00051 -0.00252
O18 0.00022 -0.00049 0.00139
O19 0.00085 -0.00176 -0.00110
O20 -0.00205 0.00085 -0.00237
O21 -0.00049 -0.00142 0.00207
O22 -0.00218 -0.00208 -0.00589
O23 -0.00329 0.00284 0.00186
O24 -0.00311 0.00244 0.00456
Na1 0.00087 -0.00048 -0.00168
Na2 -0.00077 0.00092 0.00339
Na3 -0.00055 -0.00234 0.00801
P1 -0.00270 0.00698 -0.00112
V1 0.00104 0.00177 0.00412
V2 -0.04398 -0.09373 0.16420
As1 0.00001 0.00114 -0.00350
Nb1 0.00064 -0.00181 -0.00422
Nb2 0.00167 -0.00320 -0.00119
Cs1 0.00224 0.00217 -0.00126
Cs2 -0.00293 0.00052 0.00384
Cs3 0.00045 0.00054 -0.00259
Cs4 0.00177 -0.00150 -0.00128
Cs5 0.00002 0.00076 0.00380
Cs6 0.00048 0.00036 -0.00243
Cs7 0.00473 -0.00143 0.00498
Cs8 -0.00116 -0.00201 -0.00024
Cs9 -0.00173 -0.00095 -0.00198
Cs10 -0.00098 -0.00002 -0.00215
Cs11 -0.00164 0.00127 -0.00092
Cs12 -0.00030 -0.00025 -0.00192
Cs13 -0.00036 -0.00077 -0.00151
Cs14 -0.00116 0.00453 0.00632
Cs15 0.00125 0.00029 -0.00149

O5 moved by -0.00407 -0.00002 -0.01444
O1 -0.00197 -0.00041 -0.00258
O2 0.02399 -0.01015 0.01837
O3 0.00057 -0.00063 -0.00324
O4 0.00007 0.00106 -0.00314
O5 -0.06676 -0.12307 0.18075
O6 -0.00142 -0.00104 -0.00021
O7 -0.01089 0.02046 0.01632
O8 -0.00132 0.00473 -0.00464
O9 0.00154 -0.00142 -0.00399
O10 0.00822 0.01143 -0.02445
O11 0.00074 0.00366 0.00385
O12 -0.00077 0.00059 -0.00409
O13 -0.00145 0.00194 -0.00684
O14 -0.00188 -0.00172 0.00256
O15 -0.00336 0.00218 0.00067
O16 0.00217 -0.00001 -0.00195
O17 0.00112 0.00058 0.00200
O18 0.00118 0.00148 -0.00225
O19 -0.00067 0.00315 0.00086
O20 0.00097 -0.00262 0.00443
O21 0.00025 -0.00138 -0.00191
O22 0.00095 0.00150 0.00459
O23 0.00240 -0.00020 -0.00146
O24 -0.00098 0.00092 -0.00045
Na1 -0.00051 0.00048 0.00244
Na2 0.00086 0.00030 -0.00415
Na3 0.00016 0.00148 -0.00795
P1 0.00090 -0.00819 -0.00129
V1 0.00100 -0.00219 -0.00432
V2 0.04568 0.09631 -0.16905
As1 0.00143 0.00044 0.00617
Nb1 0.00019 -0.00115 0.00451
Nb2 -0.00046 0.00386 -0.00037
Cs1 -0.00111 -0.00190 0.00211
Cs2 0.00230 -0.00050 -0.00441
Cs3 -0.00095 0.00020 0.00290
Cs4 -0.00132 0.00138 0.00226
Cs5 -0.00002 -0.00050 -0.00439
Cs6 0.00008 0.00009 0.00200
Cs7 -0.00395 0.00199 -0.00498
Cs8 0.00041 0.00200 -0.00129
Cs9 0.00142 0.00151 0.00394
Cs10 0.00010 0.00043 0.00189
Cs11 0.00104 -0.00162 0.00299
Cs12 0.00089 -0.00048 0.00304
Cs13 -0.00026 -0.00080 0.00121
Cs14 -0.00101 -0.00333 -0.00533
Cs15 0.00043 -0.00081 -0.00113

O6 moved by 0.01500 -0.00002 0.00001
O1 -0.00109 -0.00034 -0.00145
O2 -0.00093 0.00013 0.00249
O3 0.01205 0.01621 0.05171
O4 0.00163 0.00107 -0.00070
O5 0.00330 0.00191 0.00096
O6 -0.44873 0.00782 -0.01123
O7 0.00169 -0.00206 0.00080
O8 0.00455 0.00137 0.00010
O9 0.00150 -0.00096 -0.00159
O10 0.00140 0.00086 0.00451
O11 0.00381 0.00076 0.00287
O12 0.00304 0.00005 -0.00135
O13 -0.00089 0.00123 -0.00311
O14 -0.00059 -0.00068 0.00021
O15 -0.00036 -0.00123 0.00032
O16 -0.00063 -0.00050 -0.00297
O17 -0.00293 0.00048 0.00217
O18 0.00400 0.00053 -0.00180
O19 -0.00091 0.00249 -0.00161
O20 0.01755 0.03577 -0.03739
O21 -0.00118 -0.00244 0.00044
O22 -0.00162 -0.00158 -0.00421
O23 0.01175 -0.05079 -0.01219
O24 -0.00320 0.00394 0.00506
Na1 -0.00458 -0.00218 -0.00047
Na2 -0.00382 -0.00103 0.00167
Na3 -0.00501 0.00080 0.00179
P1 -0.00544 -0.00204 -0.00134
V1 0.00547 -0.00130 0.00202
V2 -0.00348 -0.00077 -0.00420
As1 -0.00065 0.00049 0.00262
Nb1 0.00473 -0.00183 -0.00117
Nb2 0.39650 -0.00703 0.00777
Cs1 0.00080 0.00012 -0.00015
Cs2 0.00443 -0.00119 -0.00156
Cs3 -0.00374 0.00215 -0.00186
Cs4 0.00038 -0.00002 0.00017
Cs5 0.00562 0.00079 -0.00186
Cs6 0.00109 0.00048 -0.00305
Cs7 0.00107 0.00129 0.00298
Cs8 -0.00157 -0.00033 -0.00185
Cs9 -0.00014 0.00030 0.00128
Cs10 0.00356 0.00056 0.00214
Cs11 -0.00045 -0.00020 0.00121
Cs12 0.00263 -0.00214 0.00383
Cs13 -0.00110 -0.00073 0.00006
Cs14 -0.00189 0.00067 0.00012
Cs15 0.00238 -0.00090 -0.00219

O6 moved by -0.01500 0.00002 -0.00001
O1 -0.00174 -0.00080 0.00097
O2 -0.00205 0.00000 -0.00251
O3 -0.01188 -0.01606 -0.05125
O4 -0.00076 0.00053 -0.00078
O5 -0.00123 0.00054 -0.00284
O6 0.42050 -0.00752 0.01051
O7 -0.00161 -0.00087 -0.00079
O8 -0.00459 -0.00447 0.00066
O9 0.00040 -0.00082 -0.00069
O10 0.00018 0.00038 0.00096
O11 -0.00261 0.00078 0.00046
O12 -0.00337 -0.00004 0.00132
O13 -0.00090 0.00101 -0.00412
O14 -0.00097 -0.00080 0.00155
O15 -0.00217 0.00158 0.00068
O16 0.00584 0.00107 0.00264
O17 0.00518 -0.00040 -0.00263
O18 -0.00255 0.00048 0.00094
O19 0.00106 -0.00107 0.00135
O20 -0.01865 -0.03673 0.03863
O21 0.00092 -0.00038 -0.00030
O22 0.00034 0.00098 0.00289
O23 -0.01272 0.05223 0.01233
O24 -0.00090 -0.00055 -0.00093
Na1 0.00490 0.00214 0.00122
Na2 0.00390 0.00221 -0.00242
Na3 0.00483 -0.00135 -0.00190
P1 0.00349 0.00079 -0.00112
V1 -0.00335 0.00087 -0.00220
V2 0.00154 -0.00132 0.00211
As1 0.00204 0.00110 0.00008
Nb1 -0.00384 -0.00114 0.00150
Nb2 -0.36388 0.00716 -0.00864
Cs1 0.00033 0.00015 0.00100
Cs2 -0.00518 0.00119 0.00081
Cs3 0.00321 -0.00138 0.00214
Cs4 0.00007 -0.00010 0.00083
Cs5 -0.00565 -0.00045 0.00113
Cs6 -0.00051 -0.00003 0.00260
Cs7 -0.00006 -0.00078 -0.00299
Cs8 -0.00019 0.00027 0.00002
Cs9 -0.00017 0.00024 0.00069
Cs10 -0.00446 -0.00007 -0.00229
Cs11 -0.00015 -0.00014 0.00089
Cs12 -0.00208 0.00135 -0.00261
Cs13 0.00046 -0.00084 -0.00034
Cs14 -0.00035 0.00072 0.00091
Cs15 -0.00064 0.00040 -0.00045

O6 moved by 0.00022 0.01500 -0.00002
O1 -0.00167 -0.00197 0.00026
O2 -0.00111 -0.00158 0.00038
O3 0.00434 -0.00483 -0.00355
O4 0.00080 -0.00011 -0.00132
O5 0.00137 0.00011 0.00002
O6 0.00342 -0.04835 -0.00367
O7 -0.00039 -0.00286 -0.00079
O8 0.00091 0.00223 0.00018
O9 0.00093 -0.00116 -0.00105
O10 0.00081 0.00053 0.00292
O11 0.00006 0.00238 0.00182
O12 -0.00064 -0.00116 0.00049
O13 -0.00090 0.00119 -0.00345
O14 -0.00079 -0.00070 0.00099
O15 -0.00287 0.00527 0.00007
O16 0.00322 0.00271 0.00058
O17 0.00064 0.00254 0.00051
O18 0.00015 0.00214 -0.00104
O19 0.00048 0.00137 -0.00054
O20 0.01022 -0.00973 0.00616
O21 -0.00034 -0.00051 -0.00063
O22 -0.00079 0.00031 -0.00047
O23 -0.01752 -0.01149 -0.00158
O24 -0.00191 0.00219 0.00253
Na1 0.00027 0.00001 0.00024
Na2 0.00008 0.00046 -0.00015
Na3 -0.00037 -0.00064 -0.00020
P1 0.00133 -0.00624 -0.00074
V1 0.00129 -0.00125 -0.00002
V2 -0.00124 0.00090 -0.00149
As1 0.00102 0.00245 0.00092
Nb1 0.00005 -0.00286 -0.00001
Nb2 0.00106 0.06241 -0.00125
Cs1 0.00053 0.00020 0.00078
Cs2 -0.00080 0.00337 -0.00053
Cs3 -0.00024 0.00027 0.00059
Cs4 0.00023 -0.00006 0.00035
Cs5 0.00096 0.00152 0.00060
Cs6 0.00015 0.00069 -0.00038
Cs7 0.00077 0.00093 -0.00032
Cs8 -0.00127 0.00199 -0.00090
Cs9 -0.00014 0.00028 0.00116
Cs10 -0.00014 0.00222 0.00020
Cs11 -0.00030 -0.00016 0.00091
Cs12 -0.00006 -0.00050 0.00272
Cs13 -0.00016 -0.00124 -0.00031
Cs14 -0.00122 0.00016 0.00029
Cs15 -0.00024 -0.00342 -0.00125

O6 moved by -0.00022 -0.01500 0.00002
O1 -0.00119 0.00082 -0.00072
O2 -0.00195 0.00172 -0.00044
O3 -0.00411 0.00441 0.00238
O4 0.00004 0.00172 -0.00016
O5 0.00063 0.00235 -0.00183
O6 0.00113 0.04833 0.00394
O7 0.00041 -0.00006 0.00083
O8 -0.00108 -0.00526 0.00057
O9 0.00096 -0.00063 -0.00124
O10 0.00077 0.00071 0.00255
O11 0.00104 -0.00088 0.00150
O12 0.00022 0.00117 -0.00058
O13 -0.00089 0.00104 -0.00380
O14 -0.00076 -0.00078 0.00076
O15 0.00020 -0.00487 0.00094
O16 0.00207 -0.00212 -0.00084
O17 0.00173 -0.00248 -0.00105
O18 0.00121 -0.00116 0.00019
O19 -0.00030 0.00000 0.00031
O20 -0.01123 0.00758 -0.00383
O21 0.00011 -0.00228 0.00077
O22 -0.00046 -0.00090 -0.00079
O23 0.01685 0.01447 0.00202
O24 -0.00215 0.00115 0.00154
Na1 0.00011 0.00002 0.00056
Na2 0.00004 0.00078 -0.00067
Na3 0.00025 0.00004 0.00004
P1 -0.00303 0.00498 -0.00173
V1 0.00071 0.00084 -0.00019
V2 -0.00060 -0.00298 -0.00063
As1 0.00044 -0.00089 0.00181
Nb1 0.00074 -0.00009 0.00036
Nb2 -0.00255 -0.06155 -0.00028
Cs1 0.00060 0.00007 0.00010
Cs2 0.00000 -0.00357 -0.00036
Cs3 -0.00025 0.00044 -0.00024
Cs4 0.00022 -0.00006 0.00066
Cs5 -0.00099 -0.00110 -0.00137
Cs6 0.00040 -0.00025 -0.00001
Cs7 0.00018 -0.00044 0.00027
Cs8 0.00067 -0.00215 -0.00088
Cs9 -0.00018 0.00026 0.00081
Cs10 -0.00077 -0.00168 -0.00032
Cs11 -0.00030 -0.00018 0.00119
Cs12 0.00063 -0.00030 -0.00152
Cs13 -0.00045 -0.00033 0.00003
Cs14 -0.00099 0.00123 0.00075
Cs15 0.00187 0.00290 -0.00138

O6 moved by 0.00407 0.00002 0.01444
O1 -0.00201 -0.00080 0.00182
O2 0.00135 0.00011 0.00389
O3 0.02073 0.00198 0.00063
O4 0.00001 0.00075 0.00076
O5 0.00257 0.00155 -0.00046
O6 -0.12736 -0.00173 -0.04865
O7 0.00136 -0.00195 0.00093
O8 0.00123 -0.00093 -0.00227
O9 0.00032 -0.00035 0.00080
O10 0.00182 0.00134 0.00636
O11 0.00172 -0.00004 -0.00081
O12 -0.00050 -0.00028 0.00110
O13 -0.00023 0.00050 -0.00046
O14 -0.00164 -0.00144 0.00315
O15 -0.00097 0.00027 -0.00386
O16 0.00411 0.00099 0.00242
O17 -0.00233 0.00013 0.00320
O18 0.00152 0.00141 -0.00340
O19 -0.00074 0.00120 0.00037
O20 -0.00599 0.01517 -0.02032
O21 0.00010 -0.00165 0.00128
O22 -0.00146 -0.00044 -0.00191
O23 0.00066 -0.01623 -0.00803
O24 -0.00192 0.00244 0.00298
Na1 -0.00093 -0.00083 0.00060
Na2 -0.00116 0.00027 0.00064
Na3 -0.00169 -0.00012 0.00131
P1 -0.00235 -0.00097 0.00359
V1 0.00497 -0.00035 -0.00141
V2 -0.00504 -0.00118 -0.00496
As1 0.00194 0.00072 -0.00146
Nb1 -0.00100 -0.00151 -0.00313
Nb2 0.10820 -0.00226 0.06254
Cs1 0.00064 0.00023 -0.00154
Cs2 0.00072 0.00165 0.00277
Cs3 -0.00131 0.00118 0.00008
Cs4 0.00036 -0.00007 -0.00117
Cs5 0.00063 0.00062 0.00136
Cs6 -0.00010 0.00028 -0.00225
Cs7 0.00209 0.00034 -0.00049
Cs8 0.00015 -0.00025 0.00137
Cs9 -0.00031 0.00038 -0.00067
Cs10 0.00128 0.00049 0.00349
Cs11 -0.00032 -0.00018 -0.00049
Cs12 0.00146 0.00036 0.00160
Cs13 0.00002 -0.00082 -0.00109
Cs14 -0.00182 0.00060 -0.00058
Cs15 0.00124 -0.00058 0.00038

O6 moved by -0.00407 -0.00002 -0.01444
O1 -0.00084 -0.00034 -0.00228
O2 -0.00444 0.00003 -0.00400
O3 -0.02007 -0.00222 -0.00171
O4 0.00083 0.00086 -0.00225
O5 -0.00057 0.00089 -0.00134
O6 0.12913 0.00138 0.04992
O7 -0.00134 -0.00097 -0.00090
O8 -0.00136 -0.00210 0.00303
O9 0.00158 -0.00144 -0.00310
O10 -0.00025 -0.00011 -0.00091
O11 -0.00060 0.00156 0.00416
O12 0.00010 0.00029 -0.00118
O13 -0.00156 0.00174 -0.00680
O14 0.00008 -0.00004 -0.00140
O15 -0.00167 0.00011 0.00489
O16 0.00117 -0.00041 -0.00269
O17 0.00470 -0.00006 -0.00374
O18 -0.00014 -0.00041 0.00254
O19 0.00092 0.00019 -0.00061
O20 0.00483 -0.01700 0.02262
O21 -0.00034 -0.00114 -0.00115
O22 0.00022 -0.00014 0.00067
O23 -0.00163 0.01917 0.00855
O24 -0.00214 0.00091 0.00109
Na1 0.00129 0.00084 0.00019
Na2 0.00128 0.00097 -0.00146
Na3 0.00157 -0.00047 -0.00150
P1 0.00058 -0.00032 -0.00607
V1 -0.00296 -0.00007 0.00119
V2 0.00326 -0.00090 0.00287
As1 -0.00048 0.00085 0.00419
Nb1 0.00180 -0.00144 0.00349
Nb2 -0.10680 0.00279 -0.06533
Cs1 0.00049 0.00003 0.00242
Cs2 -0.00150 -0.00174 -0.00359
Cs3 0.00081 -0.00046 0.00028
Cs4 0.00009 -0.00005 0.00219
Cs5 -0.00067 -0.00020 -0.00217
Cs6 0.00065 0.00017 0.00185
Cs7 -0.00115 0.00015 0.00046
Cs8 -0.00089 0.00012 -0.00312
Cs9 -0.00001 0.00016 0.00264
Cs10 -0.00220 0.00010 -0.00355
Cs11 -0.00027 -0.00016 0.00259
Cs12 -0.00089 -0.00117 -0.00037
Cs13 -0.00064 -0.00075 0.00081
Cs14 -0.00039 0.00079 0.00162
Cs15 0.00043 0.00007 -0.00301

O7 moved by 0.01500 -0.00002 0.00001
O1 -0.00101 0.00003 0.00020
O2 0.00991 -0.02477 -0.00420
O3 0.00003 -0.00023 -0.00107
O4 0.00056 0.00089 -0.00106
O5 -0.01688 0.00245 0.01540
O6 0.00265 -0.00052 0.00092
O7 -0.09952 0.11122 0.02788
O8 -0.00045 -0.00222 0.00025
O9 0.00210 -0.00111 -0.00184
O10 -0.01169 0.00530 -0.01281
O11 -0.00170 -0.00077 -0.00050
O12 -0.00011 0.00004 -0.00027
O13 -0.00192 0.00125 -0.00395
O14 -0.00073 -0.00182 0.00251
O15 -0.00263 0.00050 0.00098
O16 0.00222 -0.00013 0.00009
O17 0.00555 -0.00035 -0.00075
O18 0.00037 0.00035 -0.00084
O19 0.00838 -0.00542 0.00141
O20 0.00364 0.00040 -0.00254
O21 -0.00020 -0.00169 -0.00015
O22 0.00007 -0.00144 -0.00112
O23 -0.00057 0.00190 0.00021
O24 -0.00196 0.00166 0.00188
Na1 0.00020 0.00000 0.00055
Na2 0.00874 -0.00232 -0.00365
Na3 0.00074 0.00066 -0.00022
P1 0.00116 0.00010 0.00050
V1 -0.00377 0.00578 -0.00088
V2 0.09841 -0.08710 -0.01871
As1 -0.00003 0.00051 0.00168
Nb1 0.00088 -0.00105 0.00046
Nb2 -0.00158 -0.00113 0.00071
Cs1 -0.00035 -0.00128 0.00242
Cs2 -0.00117 0.00096 -0.00125
Cs3 -0.00024 0.00035 0.00030
Cs4 -0.00076 0.00094 0.00123
Cs5 0.00356 -0.00112 -0.00063
Cs6 0.00045 0.00011 0.00022
Cs7 -0.00471 -0.00325 -0.00025
Cs8 0.00128 -0.00105 -0.00038
Cs9 0.00055 0.00074 0.00116
Cs10 -0.00044 0.00024 -0.00030
Cs11 0.00013 0.00007 -0.00323
Cs12 0.00029 -0.00041 0.00057
Cs13 -0.00066 -0.00072 -0.00017
Cs14 0.00105 0.00358 0.00029
Cs15 0.00017 -0.00010 -0.00103

O7 moved by -0.01500 0.00002 -0.00001
O1 -0.00184 -0.00118 -0.00066
O2 -0.01298 0.02421 0.00400
O3 0.00025 0.00002 0.00035
O4 0.00030 0.00071 -0.00041
O5 0.01901 0.00021 -0.01726
O6 -0.00065 0.00033 -0.00095
O7 0.10075 -0.11371 -0.02840
O8 0.00033 -0.00081 0.00049
O9 -0.00021 -0.00068 -0.00045
O10 0.01338 -0.00389 0.01853
O11 0.00284 0.00229 0.00382
O12 -0.00028 -0.00003 0.00020
O13 0.00013 0.00099 -0.00328
O14 -0.00081 0.00036 -0.00079
O15 0.00000 -0.00012 0.00003
O16 0.00304 0.00072 -0.00038
O17 -0.00327 0.00044 0.00024
O18 0.00103 0.00065 -0.00003
O19 -0.00832 0.00693 -0.00169
O20 -0.00474 -0.00222 0.00471
O21 -0.00004 -0.00110 0.00029
O22 -0.00131 0.00086 -0.00014
O23 -0.00030 0.00074 0.00020
O24 -0.00212 0.00170 0.00221
Na1 0.00014 0.00000 0.00024
Na2 -0.00930 0.00404 0.00340
Na3 -0.00092 -0.00126 0.00008
P1 -0.00294 -0.00139 -0.00295
V1 0.00585 -0.00630 0.00070
V2 -0.10122 0.08426 0.01636
As1 0.00148 0.00107 0.00104
Nb1 -0.00006 -0.00192 -0.00013
Nb2 0.00281 0.00184 -0.00233
Cs1 0.00156 0.00157 -0.00160
Cs2 0.00046 -0.00090 0.00058
Cs3 -0.00028 0.00038 0.00003
Cs4 0.00123 -0.00108 -0.00022
Cs5 -0.00322 0.00148 0.00019
Cs6 0.00011 0.00034 -0.00064
Cs7 0.00568 0.00380 0.00023
Cs8 -0.00204 0.00092 -0.00137
Cs9 -0.00089 -0.00021 0.00080
Cs10 -0.00043 0.00018 0.00005
Cs11 -0.00078 -0.00039 0.00532
Cs12 0.00031 -0.00033 0.00058
Cs13 0.00004 -0.00086 -0.00011
Cs14 -0.00328 -0.00223 0.00074
Cs15 0.00150 -0.00042 -0.00160

O7 moved by 0.00022 0.01500 -0.00002
O1 -0.00125 -0.00168 -0.00024
O2 -0.05135 -0.00772 -0.00667
O3 0.00028 -0.00017 0.00039
O4 0.00051 -0.00001 0.00027
O5 0.01778 0.03886 -0.02803
O6 0.00043 -0.00148 -0.00034
O7 0.10592 -0.37155 -0.07475
O8 0.00038 0.00274 0.00069
O9 0.00080 -0.00232 -0.00173
O10 0.01297 0.00828 0.05156
O11 0.00253 0.00677 0.01054
O12 -0.00018 -0.00032 0.00032
O13 -0.00021 0.00230 -0.00595
O14 -0.00094 0.00204 -0.00233
O15 0.00026 0.00183 0.00179
O16 0.00251 0.00096 0.00009
O17 0.00126 0.00327 -0.00069
O18 0.00079 0.00061 0.00213
O19 -0.00540 0.00299 -0.00164
O20 -0.00178 -0.00512 0.00341
O21 -0.00001 0.00025 0.00099
O22 -0.00211 0.00349 -0.00016
O23 0.00028 0.00022 -0.00142
O24 -0.00218 0.00161 0.00243
Na1 0.00026 0.00032 0.00003
Na2 0.00067 0.00466 -0.00048
Na3 -0.00174 -0.00492 0.00213
P1 -0.00432 -0.00553 -0.00850
V1 0.00315 -0.00624 0.00199
V2 -0.07842 0.32298 0.04966
As1 0.00079 0.00211 0.00098
Nb1 0.00073 -0.00348 0.00074
Nb2 0.00111 0.00375 -0.00137
Cs1 -0.00115 0.00482 0.00175
Cs2 0.00133 -0.00418 0.00286
Cs3 -0.00017 0.00013 -0.00019
Cs4 0.00217 -0.00308 -0.00157
Cs5 -0.00270 0.00534 0.00030
Cs6 0.00046 0.00087 -0.00131
Cs7 -0.00003 0.00306 0.00046
Cs8 -0.00040 0.00374 0.00072
Cs9 -0.00229 -0.00213 -0.00106
Cs10 -0.00051 0.00050 -0.00061
Cs11 -0.00007 0.00402 0.00466
Cs12 0.00023 -0.00054 0.00026
Cs13 -0.00021 -0.00129 -0.00015
Cs14 -0.00139 -0.00965 0.00019
Cs15 0.00122 -0.00110 -0.00214

O7 moved by -0.00022 -0.01500 0.00002
O1 -0.00161 0.00055 -0.00022
O2 0.04939 0.00846 0.00689
O3 -0.00001 -0.00005 -0.00117
O4 0.00033 0.00163 -0.00178
O5 -0.01620 -0.03704 0.02691
O6 0.00159 0.00131 0.00031
O7 -0.11525 0.39438 0.08075
O8 -0.00049 -0.00579 0.00008
O9 0.00110 0.00055 -0.00055
O10 -0.01180 -0.00679 -0.04712
O11 -0.00141 -0.00530 -0.00719
O12 -0.00021 0.00034 -0.00042
O13 -0.00158 -0.00009 -0.00132
O14 -0.00064 -0.00355 0.00412
O15 -0.00289 -0.00148 -0.00079
O16 0.00274 -0.00039 -0.00039
O17 0.00112 -0.00324 0.00020
O18 0.00061 0.00037 -0.00299
O19 0.00564 -0.00172 0.00143
O20 0.00079 0.00337 -0.00137
O21 -0.00023 -0.00305 -0.00087
O22 0.00081 -0.00412 -0.00112
O23 -0.00116 0.00247 0.00186
O24 -0.00189 0.00175 0.00164
Na1 0.00008 -0.00032 0.00077
Na2 -0.00103 -0.00313 -0.00001
Na3 0.00163 0.00436 -0.00234
P1 0.00254 0.00429 0.00606
V1 -0.00110 0.00595 -0.00221
V2 0.08604 -0.35150 -0.05797
As1 0.00066 -0.00057 0.00176
Nb1 0.00010 0.00054 -0.00037
Nb2 0.00008 -0.00315 -0.00016
Cs1 0.00234 -0.00454 -0.00094
Cs2 -0.00210 0.00428 -0.00360
Cs3 -0.00034 0.00060 0.00054
Cs4 -0.00175 0.00297 0.00261
Cs5 0.00281 -0.00502 -0.00088
Cs6 0.00010 -0.00043 0.00091
Cs7 0.00088 -0.00267 -0.00049
Cs8 -0.00033 -0.00395 -0.00240
Cs9 0.00201 0.00267 0.00307
Cs10 -0.00036 -0.00008 0.00038
Cs11 -0.00057 -0.00432 -0.00269
Cs12 0.00036 -0.00020 0.00090
Cs13 -0.00041 -0.00027 -0.00013
Cs14 -0.00082 0.01135 0.00081
Cs15 0.00045 0.00060 -0.00048

O7 moved by 0.00407 0.00002 0.01444
O1 -0.00104 0.00000 0.00168
O2 -0.00910 -0.00949 -0.00792
O3 0.00022 0.00023 0.00189
O4 0.00067 0.00104 0.00047
O5 0.00928 -0.00593 -0.01657
O6 0.00223 -0.00101 0.00094
O7 0.00026 -0.04770 -0.06327
O8 0.00021 -0.00016 0.00157
O9 0.00098 0.00000 0.00091
O10 -0.00932 0.02655 0.00038
O11 0.00096 0.00504 0.00577
O12 0.00019 -0.00030 0.00237
O13 -0.00097 -0.00013 -0.00121
O14 0.00024 -0.00077 -0.00077
O15 -0.00058 0.00103 0.00208
O16 0.00275 0.00009 0.00119
O17 0.00223 0.00031 -0.00225
O18 0.00040 0.00041 0.00188
O19 0.00261 -0.00152 -0.00270
O20 -0.00182 -0.00280 0.00218
O21 -0.00036 -0.00181 0.00105
O22 -0.00156 -0.00023 -0.00351
O23 -0.00044 0.00017 -0.00038
O24 -0.00273 0.00225 0.00384
Na1 0.00036 -0.00011 -0.00085
Na2 -0.00119 0.00203 0.00662
Na3 0.00030 -0.00078 0.00122
P1 -0.00234 -0.00219 -0.00605
V1 -0.00021 0.00163 0.00357
V2 0.00917 0.02957 0.07857
As1 0.00008 0.00037 -0.00180
Nb1 0.00078 -0.00115 -0.00292
Nb2 0.00045 0.00229 -0.00282
Cs1 0.00179 0.00058 0.00101
Cs2 -0.00080 -0.00011 0.00092
Cs3 0.00000 0.00043 -0.00123
Cs4 0.00070 -0.00051 0.00019
Cs5 0.00025 0.00030 0.00284
Cs6 0.00045 0.00012 -0.00146
Cs7 -0.00025 0.00024 0.00227
Cs8 -0.00043 0.00218 -0.00540
Cs9 -0.00071 -0.00028 0.00011
Cs10 -0.00060 0.00022 -0.00178
Cs11 -0.00286 0.00177 -0.00217
Cs12 0.00007 -0.00033 -0.00079
Cs13 -0.00048 -0.00052 -0.00108
Cs14 -0.00072 -0.00017 0.00336
Cs15 0.00090 -0.00085 -0.00197

O7 moved by -0.00407 -0.00002 -0.01444
O1 -0.00182 -0.00116 -0.00214
O2 0.00567 0.00962 0.00770
O3 0.00005 -0.00044 -0.00263
O4 0.00018 0.00056 -0.00194
O5 -0.00716 0.00854 0.01443
O6 -0.00019 0.00081 -0.00097
O7 0.00023 0.04284 0.06265
O8 -0.00031 -0.00286 -0.00083
O9 0.00090 -0.00179 -0.00318
O10 0.01111 -0.02580 0.00525
O11 0.00017 -0.00345 -0.00240
O12 -0.00058 0.00030 -0.00243
O13 -0.00081 0.00238 -0.00602
O14 -0.00180 -0.00070 0.00253
O15 -0.00204 -0.00064 -0.00107
O16 0.00252 0.00050 -0.00148
O17 0.00008 -0.00022 0.00174
O18 0.00100 0.00059 -0.00274
O19 -0.00246 0.00293 0.00245
O20 0.00074 0.00099 -0.00007
O21 0.00012 -0.00098 -0.00090
O22 0.00032 -0.00035 0.00223
O23 -0.00044 0.00246 0.00078
O24 -0.00135 0.00111 0.00026
Na1 -0.00001 0.00011 0.00163
Na2 0.00122 -0.00077 -0.00742
Na3 -0.00046 0.00017 -0.00133
P1 0.00053 0.00088 0.00355
V1 0.00227 -0.00208 -0.00377
V2 -0.01147 -0.02957 -0.07972
As1 0.00138 0.00122 0.00450
Nb1 0.00004 -0.00182 0.00324
Nb2 0.00077 -0.00158 0.00124
Cs1 -0.00063 -0.00029 -0.00019
Cs2 0.00008 0.00017 -0.00156
Cs3 -0.00051 0.00030 0.00155
Cs4 -0.00023 0.00037 0.00080
Cs5 -0.00006 0.00005 -0.00334
Cs6 0.00011 0.00034 0.00103
Cs7 0.00120 0.00027 -0.00229
Cs8 -0.00031 -0.00228 0.00361
Cs9 0.00038 0.00082 0.00184
Cs10 -0.00027 0.00020 0.00153
Cs11 0.00220 -0.00209 0.00414
Cs12 0.00052 -0.00040 0.00193
Cs13 -0.00013 -0.00106 0.00079
Cs14 -0.00150 0.00151 -0.00233
Cs15 0.00077 0.00033 -0.00066

O8 moved by 0.01500 -0.00002 0.00001
O1 -0.00251 -0.00053 0.00061
O2 -0.00341 0.00070 -0.00123
O3 0.00135 -0.00085 -0.00042
O4 -0.00127 0.00047 -0.00139
O5 -0.00074 0.00012 0.00091
O6 0.00557 0.00083 0.00004
O7 -0.00037 -0.00101 0.00041
O8 -0.11794 0.07101 -0.00099
O9 0.00074 -0.00095 -0.00145
O10 0.00073 0.00060 0.00267
O11 -0.01699 0.01935 0.01195
O12 -0.00163 -0.00028 -0.00082
O13 -0.00092 0.00122 -0.00394
O14 -0.00066 -0.00067 0.00060
O15 0.02517 -0.05854 -0.00153
O16 0.00389 0.00015 0.00106
O17 0.00255 -0.00083 -0.00152
O18 -0.01492 0.02070 -0.00877
O19 0.00036 0.00070 -0.00019
O20 0.00001 -0.00139 0.00182
O21 0.00241 -0.00055 -0.00098
O22 0.00122 0.00023 0.00088
O23 0.00792 -0.00431 0.00096
O24 -0.00091 0.00184 0.00123
Na1 -0.00048 -0.00045 0.00088
Na2 -0.00071 0.00023 -0.00114
Na3 0.00740 0.00044 0.00406
P1 0.10369 -0.04850 -0.00098
V1 -0.00091 -0.00028 -0.00043
V2 0.00116 -0.00088 -0.00144
As1 0.00282 0.00120 0.00204
Nb1 -0.00169 -0.00203 0.00046
Nb2 -0.00588 0.00458 -0.00081
Cs1 0.00060 0.00013 0.00075
Cs2 0.00218 -0.00172 0.00080
Cs3 0.00448 -0.00059 -0.00328
Cs4 0.00024 -0.00008 0.00092
Cs5 0.00011 0.00143 0.00129
Cs6 -0.00037 0.00051 0.00008
Cs7 -0.00021 0.00023 -0.00025
Cs8 0.00237 -0.00002 -0.00090
Cs9 -0.00017 0.00029 0.00078
Cs10 -0.00010 0.00144 -0.00195
Cs11 -0.00032 -0.00018 0.00106
Cs12 0.00250 -0.00128 -0.00071
Cs13 0.00027 -0.00092 0.00027
Cs14 -0.00057 0.00078 0.00022
Cs15 -0.00602 -0.00233 -0.00165

O8 moved by -0.01500 0.00002 -0.00001
O1 -0.00035 -0.00061 -0.00107
O2 0.00034 -0.00056 0.00116
O3 -0.00106 0.00066 -0.00031
O4 0.00213 0.00115 -0.00008
O5 0.00277 0.00233 -0.00273
O6 -0.00357 -0.00101 -0.00007
O7 0.00041 -0.00188 -0.00035
O8 0.11844 -0.07569 0.00206
O9 0.00116 -0.00083 -0.00083
O10 0.00084 0.00064 0.00281
O11 0.01834 -0.01743 -0.00848
O12 0.00125 0.00032 0.00073
O13 -0.00087 0.00102 -0.00329
O14 -0.00090 -0.00082 0.00116
O15 -0.02724 0.05772 0.00252
O16 0.00137 0.00043 -0.00135
O17 -0.00022 0.00089 0.00101
O18 0.01653 -0.01936 0.00784
O19 -0.00019 0.00070 -0.00005
O20 -0.00105 -0.00037 0.00026
O21 -0.00267 -0.00228 0.00114
O22 -0.00246 -0.00084 -0.00215
O23 -0.00889 0.00705 -0.00056
O24 -0.00315 0.00151 0.00285
Na1 0.00079 0.00042 -0.00007
Na2 0.00077 0.00097 0.00031
Na3 -0.00802 -0.00095 -0.00487
P1 -0.10668 0.04903 -0.00140
V1 0.00295 -0.00014 0.00022
V2 -0.00299 -0.00122 -0.00069
As1 -0.00136 0.00035 0.00068
Nb1 0.00252 -0.00090 -0.00013
Nb2 0.00710 -0.00399 -0.00077
Cs1 0.00053 0.00013 0.00011
Cs2 -0.00271 0.00184 -0.00165
Cs3 -0.00516 0.00142 0.00388
Cs4 0.00021 -0.00004 0.00008
Cs5 -0.00009 -0.00119 -0.00194
Cs6 0.00093 -0.00007 -0.00050
Cs7 0.00117 0.00026 0.00023
Cs8 -0.00311 -0.00013 -0.00089
Cs9 -0.00014 0.00026 0.00118
Cs10 -0.00074 -0.00104 0.00172
Cs11 -0.00027 -0.00017 0.00103
Cs12 -0.00179 0.00059 0.00199
Cs13 -0.00088 -0.00064 -0.00055
Cs14 -0.00165 0.00062 0.00079
Cs15 0.00771 0.00187 -0.00098

O8 moved by 0.00022 0.01500 -0.00002
O1 -0.00103 0.00061 -0.00052
O2 -0.00056 0.00093 -0.00004
O3 -0.00024 0.00282 0.00140
O4 0.00085 0.00175 0.00052
O5 0.00220 0.00389 -0.00777
O6 0.00404 0.00362 -0.00023
O7 -0.00068 0.00281 0.00160
O8 0.06684 -0.53888 -0.02127
O9 0.00087 -0.00033 -0.00073
O10 0.00074 0.00058 0.00195
O11 0.00773 0.04640 0.03525
O12 0.00009 0.00308 0.00039
O13 -0.00083 0.00100 -0.00320
O14 -0.00090 -0.00112 0.00139
O15 -0.03720 0.02852 0.00168
O16 0.00186 -0.00094 -0.00051
O17 0.00150 -0.00104 -0.00040
O18 0.00931 0.04977 -0.02502
O19 -0.00004 0.00095 0.00036
O20 -0.00044 0.00350 -0.00114
O21 -0.00132 -0.00439 0.00277
O22 0.00089 -0.00173 0.00071
O23 -0.00640 0.00308 -0.00011
O24 -0.00038 0.00039 -0.00036
Na1 -0.00252 -0.00392 0.00221
Na2 -0.00267 -0.00218 -0.00280
Na3 0.00020 0.00769 0.00120
P1 -0.04247 0.40317 0.01198
V1 0.00026 -0.00010 -0.00133
V2 -0.00234 -0.00574 0.00175
As1 0.00017 -0.00101 0.00075
Nb1 0.00036 0.00241 0.00073
Nb2 0.00113 -0.00654 -0.00076
Cs1 0.00051 -0.00018 0.00015
Cs2 -0.00099 0.00458 0.00030
Cs3 -0.00149 0.00345 0.00003
Cs4 0.00017 0.00020 0.00031
Cs5 0.00218 -0.00314 -0.00287
Cs6 0.00042 -0.00066 -0.00041
Cs7 0.00074 -0.00025 0.00053
Cs8 -0.00027 -0.00562 -0.00076
Cs9 -0.00011 0.00054 0.00060
Cs10 0.00166 -0.00359 0.00282
Cs11 -0.00022 -0.00045 0.00094
Cs12 -0.00022 0.00270 -0.00097
Cs13 -0.00031 -0.00006 0.00109
Cs14 -0.00090 0.00192 -0.00087
Cs15 -0.00021 0.00156 -0.00133

O8 moved by -0.00022 -0.01500 0.00002
O1 -0.00181 -0.00176 0.00006
O2 -0.00247 -0.00081 -0.00002
O3 0.00050 -0.00305 -0.00213
O4 -0.00001 -0.00017 -0.00201
O5 -0.00019 -0.00148 0.00595
O6 -0.00195 -0.00382 0.00020
O7 0.00073 -0.00576 -0.00160
O8 -0.07505 0.58671 0.02429
O9 0.00103 -0.00146 -0.00155
O10 0.00084 0.00066 0.00351
O11 -0.00678 -0.04584 -0.03294
O12 -0.00047 -0.00311 -0.00043
O13 -0.00096 0.00124 -0.00405
O14 -0.00066 -0.00036 0.00037
O15 0.03531 -0.02844 -0.00071
O16 0.00341 0.00153 0.00022
O17 0.00083 0.00112 -0.00010
O18 -0.00818 -0.05008 0.02498
O19 0.00020 0.00046 -0.00061
O20 -0.00067 -0.00530 0.00326
O21 0.00109 0.00162 -0.00265
O22 -0.00214 0.00115 -0.00196
O23 0.00555 -0.00054 0.00051
O24 -0.00371 0.00299 0.00446
Na1 0.00288 0.00391 -0.00144
Na2 0.00279 0.00338 0.00201
Na3 -0.00032 -0.00826 -0.00133
P1 0.04849 -0.45304 -0.01647
V1 0.00179 -0.00033 0.00111
V2 0.00048 0.00370 -0.00386
As1 0.00126 0.00262 0.00195
Nb1 0.00047 -0.00541 -0.00039
Nb2 0.00009 0.00730 -0.00082
Cs1 0.00062 0.00045 0.00072
Cs2 0.00027 -0.00448 -0.00101
Cs3 0.00095 -0.00274 0.00035
Cs4 0.00028 -0.00032 0.00070
Cs5 -0.00221 0.00340 0.00225
Cs6 0.00014 0.00112 0.00000
Cs7 0.00022 0.00076 -0.00055
Cs8 -0.00050 0.00592 -0.00106
Cs9 -0.00021 0.00001 0.00137
Cs10 -0.00256 0.00401 -0.00309
Cs11 -0.00038 0.00010 0.00116
Cs12 0.00083 -0.00341 0.00215
Cs13 -0.00031 -0.00152 -0.00137
Cs14 -0.00132 -0.00054 0.00190
Cs15 0.00186 -0.00213 -0.00130

O8 moved by 0.00407 0.00002 0.01444
O1 -0.00132 0.00017 0.00139
O2 -0.00327 -0.00030 0.00059
O3 -0.00104 -0.00018 -0.00474
O4 0.00053 0.00161 0.00170
O5 -0.00035 -0.00360 0.00484
O6 0.00199 -0.00001 -0.00258
O7 -0.00020 -0.00103 0.00136
O8 -0.03243 -0.00584 -0.11180
O9 0.00037 -0.00018 0.00093
O10 0.00156 0.00136 0.00674
O11 0.00262 0.05798 0.01198
O12 -0.00003 0.00060 0.00120
O13 -0.00040 0.00035 0.00007
O14 -0.00148 -0.00158 0.00371
O15 0.00545 -0.01591 -0.02013
O16 0.00308 -0.00034 0.00131
O17 0.00113 0.00032 0.00069
O18 -0.01024 -0.03613 -0.00668
O19 0.00025 0.00133 0.00063
O20 0.00079 0.00025 -0.00087
O21 -0.00078 -0.00327 0.00335
O22 0.00204 0.00094 0.00229
O23 0.00310 -0.00188 -0.00340
O24 -0.00283 0.00132 0.00262
Na1 0.00131 0.00099 0.00056
Na2 -0.00234 -0.00069 -0.00179
Na3 0.00546 0.00163 0.01126
P1 0.02805 -0.00117 0.09829
V1 0.00051 -0.00092 -0.00369
V2 0.00127 0.00056 -0.00583
As1 0.00080 -0.00095 -0.00166
Nb1 0.00011 0.00073 -0.00340
Nb2 -0.00096 0.00236 0.00537
Cs1 0.00068 0.00025 -0.00114
Cs2 0.00073 0.00028 0.00211
Cs3 -0.00441 0.00104 0.00709
Cs4 0.00041 -0.00008 -0.00131
Cs5 0.00157 -0.00029 0.00015
Cs6 0.00030 -0.00034 -0.00109
Cs7 0.00009 0.00071 -0.00059
Cs8 0.00054 0.00033 0.00274
Cs9 -0.00039 0.00038 -0.00109
Cs10 -0.00140 0.00110 0.00001
Cs11 -0.00038 -0.00019 -0.00064
Cs12 0.00164 -0.00104 0.00195
Cs13 -0.00033 -0.00032 -0.00180
Cs14 -0.00078 0.00040 -0.00237
Cs15 -0.00100 -0.00075 0.00169

O8 moved by -0.00407 -0.00002 -0.01444
O1 -0.00153 -0.00129 -0.00185
O2 0.00024 0.00043 -0.00065
O3 0.00132 -0.00001 0.00398
O4 0.00031 0.00001 -0.00317
O5 0.00238 0.00610 -0.00672
O6 0.00004 -0.00015 0.00254
O7 0.00024 -0.00187 -0.00131
O8 0.03430 0.00003 0.11378
O9 0.00153 -0.00159 -0.00321
O10 0.00002 -0.00012 -0.00127
O11 -0.00156 -0.05728 -0.00874
O12 -0.00036 -0.00056 -0.00129
O13 -0.00139 0.00188 -0.00730
O14 -0.00008 0.00009 -0.00195
O15 -0.00832 0.01661 0.02095
O16 0.00218 0.00090 -0.00159
O17 0.00120 -0.00025 -0.00119
O18 0.01143 0.03704 0.00557
O19 -0.00008 0.00007 -0.00087
O20 -0.00186 -0.00202 0.00298
O21 0.00054 0.00044 -0.00318
O22 -0.00329 -0.00155 -0.00355
O23 -0.00398 0.00452 0.00382
O24 -0.00123 0.00203 0.00144
Na1 -0.00099 -0.00102 0.00025
Na2 0.00242 0.00189 0.00097
Na3 -0.00672 -0.00213 -0.01263
P1 -0.03020 0.00297 -0.10057
V1 0.00154 0.00050 0.00348
V2 -0.00315 -0.00267 0.00373
As1 0.00065 0.00249 0.00438
Nb1 0.00070 -0.00364 0.00374
Nb2 0.00217 -0.00172 -0.00693
Cs1 0.00045 0.00002 0.00200
Cs2 -0.00142 -0.00016 -0.00284
Cs3 0.00366 -0.00021 -0.00656
Cs4 0.00004 -0.00004 0.00232
Cs5 -0.00156 0.00053 -0.00082
Cs6 0.00026 0.00078 0.00067
Cs7 0.00087 -0.00022 0.00057
Cs8 -0.00129 -0.00047 -0.00453
Cs9 0.00007 0.00016 0.00305
Cs10 0.00054 -0.00072 -0.00022
Cs11 -0.00021 -0.00016 0.00273
Cs12 -0.00082 0.00038 -0.00061
Cs13 -0.00028 -0.00123 0.00152
Cs14 -0.00145 0.00100 0.00341
Cs15 0.00268 0.00024 -0.00432

O9 moved by 0.01500 -0.00002 0.00001
O1 0.02990 -0.01338 -0.02616
O2 -0.00009 0.00084 -0.00132
O3 0.00015 0.00001 0.00065
O4 -0.01091 -0.00517 -0.00244
O5 0.00136 0.00164 -0.00162
O6 0.00156 -0.00012 -0.00082
O7 0.00117 -0.00164 -0.00025
O8 -0.00027 -0.00159 -0.00016
O9 -0.14154 0.08868 0.14837
O10 0.00310 0.00092 0.00323
O11 0.00034 0.00056 0.00091
O12 -0.01275 0.00197 0.00015
O13 0.00216 -0.00043 -0.00167
O14 -0.00255 -0.00107 0.00260
O15 -0.00163 0.00028 -0.00052
O16 0.00532 0.00115 0.00006
O17 -0.00119 -0.00048 -0.00173
O18 0.00043 0.00060 -0.00084
O19 -0.00158 0.00083 -0.00014
O20 -0.00052 -0.00072 0.00063
O21 0.00121 -0.00076 0.00068
O22 -0.00091 -0.00047 -0.00119
O23 -0.00051 0.00144 -0.00018
O24 -0.00156 0.00014 0.00276
Na1 0.00083 0.00002 -0.00076
Na2 0.00006 0.00059 -0.00019
Na3 -0.00005 -0.00031 0.00028
P1 -0.00033 -0.00046 -0.00026
V1 0.00385 0.00007 -0.00058
V2 -0.00311 -0.00164 -0.00054
As1 0.12920 -0.06767 -0.11112
Nb1 -0.00347 0.00009 -0.00140
Nb2 -0.00006 0.00004 -0.00035
Cs1 0.00670 -0.00364 -0.00623
Cs2 -0.00040 0.00000 0.00033
Cs3 0.00043 0.00025 0.00001
Cs4 0.00105 -0.00161 0.00118
Cs5 0.00000 0.00021 0.00076
Cs6 -0.00324 -0.00119 -0.00084
Cs7 0.00100 0.00026 -0.00015
Cs8 -0.00029 -0.00007 -0.00029
Cs9 -0.00195 0.00350 -0.00138
Cs10 -0.00113 -0.00116 0.00187
Cs11 -0.00080 -0.00200 -0.00204
Cs12 -0.00006 0.00078 0.00205
Cs13 0.00234 0.00005 -0.00083
Cs14 -0.00197 0.00083 0.00057
Cs15 0.00073 -0.00020 -0.00106

O9 moved by -0.01500 0.00002 -0.00001
O1 -0.03185 0.01190 0.02495
O2 -0.00296 -0.00072 0.00127
O3 0.00015 -0.00023 -0.00142
O4 0.01160 0.00692 0.00108
O5 0.00066 0.00080 -0.00018
O6 0.00046 -0.00007 0.00080
O7 -0.00114 -0.00130 0.00031
O8 0.00015 -0.00144 0.00092
O9 0.14241 -0.08735 -0.14527
O10 -0.00152 0.00031 0.00225
O11 0.00080 0.00095 0.00244
O12 0.01227 -0.00190 -0.00001
O13 -0.00395 0.00269 -0.00559
O14 0.00099 -0.00041 -0.00086
O15 -0.00101 0.00010 0.00154
O16 -0.00010 -0.00056 -0.00035
O17 0.00353 0.00055 0.00123
O18 0.00096 0.00039 0.00000
O19 0.00175 0.00056 -0.00010
O20 -0.00054 -0.00107 0.00149
O21 -0.00144 -0.00208 -0.00055
O22 -0.00035 -0.00013 -0.00008
O23 -0.00036 0.00121 0.00060
O24 -0.00249 0.00324 0.00131
Na1 -0.00052 -0.00001 0.00155
Na2 0.00004 0.00063 -0.00061
Na3 -0.00009 -0.00027 -0.00044
P1 -0.00144 -0.00082 -0.00222
V1 -0.00182 -0.00049 0.00038
V2 0.00126 -0.00043 -0.00160
As1 -0.12708 0.06609 0.10866
Nb1 0.00431 -0.00306 0.00177
Nb2 0.00128 0.00064 -0.00123
Cs1 -0.00571 0.00407 0.00736
Cs2 -0.00033 0.00008 -0.00102
Cs3 -0.00098 0.00047 0.00031
Cs4 -0.00065 0.00145 -0.00014
Cs5 0.00000 0.00005 -0.00141
Cs6 0.00351 0.00162 0.00033
Cs7 -0.00003 0.00024 0.00013
Cs8 -0.00046 -0.00006 -0.00151
Cs9 0.00166 -0.00293 0.00334
Cs10 0.00029 0.00157 -0.00211
Cs11 0.00035 0.00170 0.00417
Cs12 0.00068 -0.00151 -0.00091
Cs13 -0.00296 -0.00164 0.00056
Cs14 -0.00024 0.00055 0.00046
Cs15 0.00094 -0.00032 -0.00157

O9 moved by 0.00022 0.01500 -0.00002
O1 -0.00765 -0.01187 0.00160
O2 -0.00163 -0.00132 0.00043
O3 0.00029 -0.00044 0.00005
O4 -0.01131 0.03194 0.02431
O5 0.00077 0.00094 -0.00029
O6 0.00095 -0.00035 0.00056
O7 -0.00018 -0.00290 0.00101
O8 -0.00011 -0.00096 0.00111
O9 0.08500 -0.14408 -0.14614
O10 0.00060 -0.00134 0.00155
O11 0.00077 0.00107 0.00228
O12 0.00143 -0.01289 0.00023
O13 -0.00223 0.00422 -0.00547
O14 -0.00043 0.00149 0.00062
O15 -0.00119 0.00045 0.00109
O16 0.00368 0.00153 -0.00102
O17 0.00089 0.00179 -0.00016
O18 0.00080 0.00071 -0.00061
O19 0.00051 0.00235 0.00134
O20 -0.00065 -0.00133 0.00177
O21 0.00074 0.00166 0.00003
O22 -0.00027 0.00013 0.00027
O23 -0.00030 0.00115 0.00092
O24 -0.00373 0.00237 0.00110
Na1 0.00021 0.00066 0.00173
Na2 0.00001 0.00065 -0.00091
Na3 -0.00009 -0.00037 -0.00053
P1 -0.00126 -0.00164 -0.00189
V1 0.00083 -0.00264 -0.00094
V2 -0.00041 0.00099 -0.00088
As1 -0.06269 0.13186 0.11038
Nb1 0.00190 -0.00575 0.00175
Nb2 0.00071 0.00089 -0.00181
Cs1 -0.00398 0.00436 0.00588
Cs2 -0.00036 -0.00001 -0.00084
Cs3 -0.00148 -0.00054 -0.00175
Cs4 -0.00153 -0.00138 0.00350
Cs5 -0.00001 0.00012 -0.00131
Cs6 0.00111 0.00266 0.00049
Cs7 0.00053 0.00081 0.00005
Cs8 -0.00039 0.00005 -0.00150
Cs9 0.00287 -0.00149 0.00322
Cs10 -0.00060 0.00097 0.00013
Cs11 -0.00130 0.00106 0.00061
Cs12 0.00124 -0.00109 -0.00091
Cs13 -0.00182 -0.00383 0.00014
Cs14 -0.00108 -0.00018 0.00040
Cs15 0.00086 -0.00046 -0.00159

O9 moved by -0.00022 -0.01500 0.00002
O1 0.00466 0.01089 -0.00194
O2 -0.00143 0.00145 -0.00049
O3 0.00000 0.00023 -0.00077
O4 0.01247 -0.03125 -0.02654
O5 0.00124 0.00151 -0.00152
O6 0.00107 0.00017 -0.00058
O7 0.00022 -0.00004 -0.00097
O8 0.00001 -0.00208 -0.00036
O9 -0.08632 0.14354 0.14951
O10 0.00098 0.00258 0.00392
O11 0.00037 0.00045 0.00105
O12 -0.00188 0.01299 -0.00009
O13 0.00042 -0.00199 -0.00178
O14 -0.00112 -0.00297 0.00116
O15 -0.00143 -0.00008 -0.00007
O16 0.00163 -0.00096 0.00073
O17 0.00144 -0.00171 -0.00034
O18 0.00060 0.00027 -0.00027
O19 -0.00034 -0.00097 -0.00158
O20 -0.00042 -0.00046 0.00036
O21 -0.00099 -0.00441 0.00010
O22 -0.00098 -0.00072 -0.00152
O23 -0.00058 0.00151 -0.00050
O24 -0.00037 0.00097 0.00297
Na1 0.00012 -0.00061 -0.00094
Na2 0.00009 0.00057 0.00010
Na3 -0.00005 -0.00022 0.00037
P1 -0.00054 0.00037 -0.00057
V1 0.00121 0.00223 0.00071
V2 -0.00144 -0.00306 -0.00124
As1 0.06734 -0.13114 -0.11302
Nb1 -0.00106 0.00277 -0.00139
Nb2 0.00051 -0.00023 0.00020
Cs1 0.00498 -0.00405 -0.00485
Cs2 -0.00038 0.00009 0.00015
Cs3 0.00097 0.00124 0.00210
Cs4 0.00196 0.00115 -0.00247
Cs5 0.00001 0.00015 0.00066
Cs6 -0.00053 -0.00221 -0.00089
Cs7 0.00043 -0.00031 -0.00007
Cs8 -0.00035 -0.00019 -0.00031
Cs9 -0.00322 0.00200 -0.00125
Cs10 -0.00026 -0.00051 -0.00038
Cs11 0.00074 -0.00136 0.00152
Cs12 -0.00065 0.00033 0.00206
Cs13 0.00122 0.00259 -0.00053
Cs14 -0.00114 0.00157 0.00063
Cs15 0.00081 -0.00005 -0.00104

O9 moved by 0.00407 0.00002 0.01444
O1 -0.00962 -0.00032 -0.01241
O2 -0.00294 -0.00086 0.00212
O3 0.00227 0.00056 0.00345
O4 -0.00582 0.01585 -0.00638
O5 0.00054 0.00014 0.00191
O6 0.00073 0.00000 0.00184
O7 -0.00034 -0.00207 0.00218
O8 -0.00041 -0.00114 0.00239
O9 0.10016 -0.11851 -0.24260
O10 0.00052 -0.00055 0.00296
O11 0.00107 0.00118 0.00472
O12 -0.01038 0.00769 0.03321
O13 -0.00249 0.00386 -0.01165
O14 -0.00019 0.00019 0.00003
O15 -0.00173 0.00014 0.00258
O16 0.00130 0.00017 -0.00239
O17 0.00168 0.00112 0.00158
O18 0.00008 -0.00087 0.00221
O19 0.00056 0.00354 0.00240
O20 -0.00089 -0.00207 0.00436
O21 0.00059 0.00086 -0.00212
O22 0.00052 0.00040 0.00231
O23 -0.00036 0.00217 0.00219
O24 0.00041 -0.00094 -0.00018
Na1 -0.00263 0.00324 -0.00192
Na2 -0.00017 0.00071 -0.00220
Na3 -0.00028 -0.00028 -0.00186
P1 -0.00027 -0.00088 -0.00570
V1 -0.00040 -0.00330 -0.00223
V2 0.00080 0.00081 -0.00363
As1 -0.06686 0.08873 0.21131
Nb1 0.00017 -0.00194 0.00837
Nb2 0.00044 0.00008 -0.00614
Cs1 -0.00476 0.00390 0.00965
Cs2 -0.00016 0.00006 -0.00251
Cs3 -0.00198 -0.00193 -0.00136
Cs4 0.00126 0.00155 0.00310
Cs5 0.00013 0.00002 -0.00296
Cs6 0.00013 0.00008 0.00365
Cs7 -0.00025 0.00087 -0.00310
Cs8 -0.00035 -0.00034 -0.00410
Cs9 -0.00095 0.00133 0.00469
Cs10 0.00155 0.00207 -0.00130
Cs11 -0.00215 -0.00133 0.00325
Cs12 0.00157 -0.00179 -0.00043
Cs13 0.00004 -0.00204 0.00370
Cs14 -0.00079 0.00004 -0.00031
Cs15 0.00066 -0.00017 -0.00269

O9 moved by -0.00407 -0.00002 -0.01444
O1 0.00668 -0.00075 0.01218
O2 -0.00012 0.00099 -0.00218
O3 -0.00201 -0.00077 -0.00417
O4 0.00671 -0.01434 0.00510
O5 0.00148 0.00231 -0.00374
O6 0.00130 -0.00019 -0.00186
O7 0.00038 -0.00086 -0.00213
O8 0.00030 -0.00190 -0.00163
O9 -0.10582 0.12360 0.24901
O10 0.00106 0.00177 0.00248
O11 0.00007 0.00034 -0.00138
O12 0.01031 -0.00789 -0.03455
O13 0.00071 -0.00161 0.00437
O14 -0.00136 -0.00166 0.00170
O15 -0.00090 0.00023 -0.00156
O16 0.00393 0.00041 0.00211
O17 0.00064 -0.00103 -0.00209
O18 0.00132 0.00188 -0.00306
O19 -0.00040 -0.00212 -0.00263
O20 -0.00018 0.00028 -0.00223
O21 -0.00083 -0.00364 0.00226
O22 -0.00177 -0.00100 -0.00358
O23 -0.00052 0.00048 -0.00176
O24 -0.00448 0.00430 0.00429
Na1 0.00300 -0.00327 0.00270
Na2 0.00027 0.00051 0.00140
Na3 0.00013 -0.00030 0.00170
P1 -0.00153 -0.00040 0.00323
V1 0.00244 0.00286 0.00204
V2 -0.00265 -0.00287 0.00152
As1 0.07583 -0.09402 -0.21679
Nb1 0.00066 -0.00102 -0.00800
Nb2 0.00078 0.00059 0.00453
Cs1 0.00564 -0.00344 -0.00852
Cs2 -0.00057 0.00002 0.00182
Cs3 0.00147 0.00269 0.00166
Cs4 -0.00082 -0.00170 -0.00203
Cs5 -0.00013 0.00024 0.00231
Cs6 0.00035 0.00036 -0.00410
Cs7 0.00120 -0.00036 0.00305
Cs8 -0.00040 0.00021 0.00233
Cs9 0.00065 -0.00081 -0.00268
Cs10 -0.00244 -0.00165 0.00102
Cs11 0.00164 0.00103 -0.00107
Cs12 -0.00099 0.00106 0.00155
Cs13 -0.00064 0.00048 -0.00398
Cs14 -0.00143 0.00134 0.00135
Cs15 0.00101 -0.00035 0.00005

O10 moved by 0.01500 -0.00002 0.00001
O1 0.00015 -0.00133 0.00175
O2 0.00842 0.00687 0.02959
O3 0.00029 0.00006 0.00043
O4 0.00299 0.00033 -0.00029
O5 -0.01461 -0.01417 -0.00406
O6 0.00162 -0.00008 0.00088
O7 -0.01242 0.01098 -0.00717
O8 -0.00011 -0.00156 0.00118
O9 0.00325 -0.00111 -0.00208
O10 -0.07952 -0.02340 -0.09365
O11 0.00054 0.00099 0.00250
O12 0.00044 -0.00034 0.00081
O13 -0.00330 0.00154 -0.00515
O14 0.00272 0.00055 -0.00257
O15 -0.00139 0.00011 0.00143
O16 0.00076 0.00124 0.00166
O17 0.00405 -0.00066 0.00008
O18 0.00046 0.00028 0.00046
O19 0.00138 0.00011 -0.00083
O20 -0.00069 -0.00125 0.00090
O21 -0.00183 -0.00146 0.00061
O22 -0.00117 -0.00028 -0.00152
O23 -0.00049 0.00135 0.00037
O24 -0.00243 0.00207 0.00276
Na1 0.00017 -0.00004 -0.00003
Na2 0.00101 0.00033 -0.00049
Na3 0.00063 0.00005 -0.00046
P1 -0.00075 -0.00048 -0.00260
V1 -0.00219 -0.00058 0.00267
V2 0.08762 0.01444 0.06472
As1 -0.00247 0.00171 0.00062
Nb1 0.00385 -0.00240 -0.00010
Nb2 0.00001 0.00027 -0.00156
Cs1 -0.00058 -0.00239 0.00197
Cs2 -0.00111 0.00095 -0.00154
Cs3 -0.00023 0.00038 -0.00039
Cs4 0.00189 0.00076 0.00240
Cs5 -0.00093 -0.00078 -0.00137
Cs6 0.00143 0.00020 0.00020
Cs7 -0.00378 0.00099 0.00281
Cs8 -0.00020 -0.00020 -0.00198
Cs9 0.00572 0.00652 0.00730
Cs10 -0.00045 0.00023 -0.00097
Cs11 0.00076 0.00075 0.00141
Cs12 0.00022 -0.00038 -0.00061
Cs13 -0.00146 -0.00093 -0.00026
Cs14 0.00095 0.00001 0.00190
Cs15 0.00078 -0.00027 -0.00171

O10 moved by -0.01500 0.00002 -0.00001
O1 -0.00301 0.00020 -0.00224
O2 -0.01152 -0.00658 -0.02894
O3 -0.00001 -0.00028 -0.00121
O4 -0.00215 0.00129 -0.00122
O5 0.01683 0.01677 0.00202
O6 0.00039 -0.00011 -0.00092
O7 0.01264 -0.01421 0.00710
O8 0.00000 -0.00147 -0.00045
O9 -0.00137 -0.00066 -0.00021
O10 0.08189 0.02501 0.09971
O11 0.00059 0.00051 0.00079
O12 -0.00084 0.00035 -0.00092
O13 0.00152 0.00069 -0.00207
O14 -0.00430 -0.00207 0.00441
O15 -0.00124 0.00026 -0.00044
O16 0.00452 -0.00067 -0.00198
O17 -0.00175 0.00073 -0.00056
O18 0.00094 0.00072 -0.00135
O19 -0.00121 0.00128 0.00061
O20 -0.00037 -0.00053 0.00121
O21 0.00160 -0.00134 -0.00050
O22 -0.00005 -0.00030 0.00028
O23 -0.00039 0.00129 0.00003
O24 -0.00164 0.00128 0.00131
Na1 0.00017 0.00004 0.00084
Na2 -0.00095 0.00090 -0.00030
Na3 -0.00080 -0.00066 0.00033
P1 -0.00103 -0.00081 0.00019
V1 0.00425 0.00018 -0.00295
V2 -0.09073 -0.01660 -0.06736
As1 0.00394 -0.00015 0.00214
Nb1 -0.00306 -0.00053 0.00046
Nb2 0.00121 0.00041 0.00001
Cs1 0.00177 0.00270 -0.00114
Cs2 0.00040 -0.00088 0.00087
Cs3 -0.00029 0.00035 0.00074
Cs4 -0.00118 -0.00105 -0.00152
Cs5 0.00096 0.00105 0.00074
Cs6 -0.00087 0.00024 -0.00060
Cs7 0.00474 -0.00051 -0.00287
Cs8 -0.00055 0.00008 0.00023
Cs9 -0.00615 -0.00619 -0.00558
Cs10 -0.00042 0.00018 0.00074
Cs11 -0.00143 -0.00102 0.00061
Cs12 0.00038 -0.00036 0.00179
Cs13 0.00085 -0.00063 -0.00001
Cs14 -0.00318 0.00136 -0.00090
Cs15 0.00089 -0.00024 -0.00091

O10 moved by 0.00022 0.01500 -0.00002
O1 -0.00147 -0.00278 0.00001
O2 0.01122 -0.00635 -0.00168
O3 0.00032 0.00006 0.00057
O4 0.00177 -0.00156 0.00176
O5 -0.01318 -0.02057 -0.00807
O6 0.00125 -0.00018 0.00067
O7 0.00449 0.00609 0.02610
O8 -0.00008 -0.00155 0.00115
O9 0.00128 -0.00286 -0.00244
O10 -0.02426 -0.07514 -0.09093
O11 0.00059 0.00133 0.00214
O12 0.00008 -0.00075 0.00071
O13 -0.00129 0.00448 -0.00413
O14 0.00074 0.00302 -0.00221
O15 -0.00140 0.00021 0.00122
O16 0.00251 0.00195 0.00057
O17 0.00031 0.00140 -0.00105
O18 0.00048 0.00036 0.00030
O19 -0.00031 0.00401 0.00047
O20 -0.00087 -0.00119 0.00174
O21 -0.00068 -0.00009 0.00187
O22 -0.00057 -0.00059 -0.00163
O23 -0.00049 0.00116 0.00066
O24 -0.00250 0.00227 0.00294
Na1 0.00016 -0.00011 -0.00004
Na2 0.00095 -0.00064 -0.00078
Na3 0.00021 0.00034 -0.00030
P1 -0.00072 -0.00045 -0.00235
V1 0.00057 -0.00387 0.00259
V2 0.01603 0.08844 0.06424
As1 0.00023 0.00471 0.00106
Nb1 0.00129 -0.00466 -0.00092
Nb2 0.00049 0.00054 -0.00214
Cs1 -0.00116 -0.00144 0.00171
Cs2 -0.00044 0.00064 -0.00035
Cs3 -0.00023 0.00043 -0.00071
Cs4 0.00063 0.00107 0.00048
Cs5 -0.00089 -0.00101 -0.00127
Cs6 0.00026 0.00139 0.00019
Cs7 0.00002 0.00177 0.00081
Cs8 -0.00037 -0.00007 -0.00230
Cs9 0.00541 0.00680 0.00673
Cs10 -0.00043 0.00016 -0.00069
Cs11 0.00033 0.00128 0.00269
Cs12 0.00025 -0.00032 -0.00058
Cs13 -0.00046 -0.00192 -0.00016
Cs14 -0.00085 -0.00540 0.00313
Cs15 0.00079 -0.00036 -0.00173

O10 moved by -0.00022 -0.01500 0.00002
O1 -0.00138 0.00165 -0.00049
O2 -0.01469 0.00653 0.00156
O3 -0.00005 -0.00028 -0.00135
O4 -0.00094 0.00318 -0.00327
O5 0.01521 0.02323 0.00614
O6 0.00076 0.00000 -0.00072
O7 -0.00433 -0.00917 -0.02547
O8 -0.00003 -0.00148 -0.00042
O9 0.00060 0.00108 0.00016
O10 0.02636 0.07735 0.09699
O11 0.00055 0.00019 0.00119
O12 -0.00047 0.00076 -0.00081
O13 -0.00049 -0.00226 -0.00312
O14 -0.00233 -0.00452 0.00404
O15 -0.00122 0.00017 -0.00023
O16 0.00275 -0.00137 -0.00087
O17 0.00202 -0.00132 0.00057
O18 0.00092 0.00065 -0.00119
O19 0.00048 -0.00264 -0.00069
O20 -0.00018 -0.00059 0.00035
O21 0.00045 -0.00271 -0.00175
O22 -0.00068 0.00001 0.00039
O23 -0.00039 0.00149 -0.00026
O24 -0.00157 0.00108 0.00112
Na1 0.00018 0.00011 0.00084
Na2 -0.00086 0.00189 -0.00001
Na3 -0.00037 -0.00095 0.00016
P1 -0.00108 -0.00084 -0.00008
V1 0.00149 0.00347 -0.00286
V2 -0.01786 -0.09170 -0.06699
As1 0.00123 -0.00317 0.00169
Nb1 -0.00047 0.00172 0.00131
Nb2 0.00073 0.00013 0.00060
Cs1 0.00232 0.00177 -0.00089
Cs2 -0.00028 -0.00059 -0.00031
Cs3 -0.00028 0.00030 0.00107
Cs4 -0.00011 -0.00125 0.00047
Cs5 0.00090 0.00131 0.00065
Cs6 0.00030 -0.00094 -0.00060
Cs7 0.00093 -0.00128 -0.00085
Cs8 -0.00038 -0.00005 0.00055
Cs9 -0.00591 -0.00635 -0.00497
Cs10 -0.00044 0.00026 0.00046
Cs11 -0.00107 -0.00141 -0.00072
Cs12 0.00035 -0.00041 0.00175
Cs13 -0.00016 0.00036 -0.00011
Cs14 -0.00137 0.00677 -0.00213
Cs15 0.00088 -0.00016 -0.00089

O10 moved by 0.00407 0.00002 0.01444
O1 0.00162 -0.00229 0.00410
O2 0.05384 -0.00177 0.00243
O3 0.00116 0.00112 0.00739
O4 0.00339 -0.00068 0.00330
O5 -0.02042 -0.03075 0.03025
O6 0.00290 0.00007 0.00340
O7 -0.01869 0.05027 -0.00038
O8 -0.00014 -0.00229 0.00464
O9 0.00204 -0.00210 -0.00127
O10 -0.11747 -0.09971 -0.43102
O11 0.00090 0.00194 0.00588
O12 0.00087 -0.00125 0.00475
O13 -0.00294 0.00221 -0.00566
O14 0.00413 0.00387 -0.01182
O15 -0.00115 -0.00033 0.00421
O16 0.00169 0.00197 0.00363
O17 0.00398 -0.00065 -0.00401
O18 -0.00040 -0.00056 0.00413
O19 -0.00047 0.00335 -0.00425
O20 -0.00214 -0.00196 0.00412
O21 -0.00168 0.00194 0.00407
O22 -0.00424 -0.00314 -0.00533
O23 -0.00110 0.00178 0.00282
O24 -0.00362 0.00224 0.00603
Na1 0.00058 0.00007 -0.00257
Na2 0.00406 -0.00221 -0.00198
Na3 0.00281 0.00280 -0.00301
P1 -0.00101 0.00070 -0.00800
V1 -0.00131 -0.00249 0.01186
V2 0.09221 0.07207 0.38122
As1 -0.00336 0.00347 -0.00358
Nb1 0.00369 -0.00551 -0.00342
Nb2 -0.00042 -0.00028 -0.00858
Cs1 0.00135 -0.00037 0.00820
Cs2 -0.00308 0.00352 -0.00381
Cs3 0.00027 0.00019 -0.00374
Cs4 0.00246 -0.00090 0.00701
Cs5 -0.00334 -0.00323 -0.00286
Cs6 0.00220 0.00180 -0.00621
Cs7 0.00031 0.00050 0.00396
Cs8 -0.00041 -0.00097 -0.00664
Cs9 0.00436 0.00539 0.00815
Cs10 -0.00077 0.00045 -0.00395
Cs11 -0.00121 0.00276 0.00745
Cs12 -0.00018 -0.00052 -0.00386
Cs13 -0.00135 -0.00146 -0.00137
Cs14 -0.00067 0.00128 0.00774
Cs15 0.00075 -0.00031 -0.00344

O10 moved by -0.00407 -0.00002 -0.01444
O1 -0.00448 0.00114 -0.00453
O2 -0.05560 0.00176 -0.00277
O3 -0.00088 -0.00133 -0.00810
O4 -0.00255 0.00227 -0.00475
O5 0.02180 0.03232 -0.03157
O6 -0.00086 -0.00025 -0.00341
O7 0.01813 -0.05202 -0.00006
O8 0.00003 -0.00076 -0.00386
O9 -0.00016 0.00032 -0.00098
O10 0.11216 0.09292 0.40642
O11 0.00024 -0.00042 -0.00253
O12 -0.00126 0.00125 -0.00479
O13 0.00117 0.00002 -0.00152
O14 -0.00567 -0.00531 0.01352
O15 -0.00148 0.00070 -0.00318
O16 0.00358 -0.00139 -0.00390
O17 -0.00168 0.00073 0.00345
O18 0.00179 0.00155 -0.00497
O19 0.00062 -0.00194 0.00397
O20 0.00106 0.00017 -0.00201
O21 0.00144 -0.00474 -0.00391
O22 0.00295 0.00252 0.00399
O23 0.00022 0.00086 -0.00239
O24 -0.00046 0.00114 -0.00191
Na1 -0.00024 -0.00007 0.00334
Na2 -0.00393 0.00341 0.00117
Na3 -0.00293 -0.00334 0.00284
P1 -0.00078 -0.00196 0.00551
V1 0.00336 0.00205 -0.01198
V2 -0.08669 -0.06587 -0.35254
As1 0.00483 -0.00189 0.00624
Nb1 -0.00289 0.00255 0.00369
Nb2 0.00163 0.00094 0.00696
Cs1 -0.00016 0.00070 -0.00731
Cs2 0.00231 -0.00340 0.00311
Cs3 -0.00078 0.00054 0.00405
Cs4 -0.00189 0.00070 -0.00605
Cs5 0.00330 0.00345 0.00221
Cs6 -0.00165 -0.00135 0.00576
Cs7 0.00055 0.00001 -0.00391
Cs8 -0.00034 0.00082 0.00481
Cs9 -0.00514 -0.00531 -0.00661
Cs10 -0.00011 -0.00003 0.00369
Cs11 0.00051 -0.00294 -0.00543
Cs12 0.00077 -0.00021 0.00498
Cs13 0.00074 -0.00011 0.00107
Cs14 -0.00156 -0.00002 -0.00663
Cs15 0.00093 -0.00021 0.00081

O11 moved by 0.01500 -0.00002 0.00001
O1 -0.00180 -0.00073 0.00087
O2 -0.00341 -0.00016 -0.00132
O3 0.00026 -0.00004 -0.00171
O4 0.00017 0.00075 -0.00021
O5 -0.00019 0.00046 -0.00074
O6 0.00420 -0.00063 0.00029
O7 -0.00224 0.00054 0.00107
O8 -0.01788 0.00578 0.00727
O9 0.00072 -0.00069 -0.00057
O10 0.00076 0.00064 0.00309
O11 -0.16883 -0.06418 -0.16852
O12 -0.00070 0.00004 0.00029
O13 -0.00079 0.00101 -0.00257
O14 -0.00133 -0.00135 0.00280
O15 0.04323 0.01170 0.04879
O16 0.00331 0.00049 0.00092
O17 0.00477 -0.00021 -0.00151
O18 -0.01791 0.00056 -0.01176
O19 0.00119 0.00264 0.00005
O20 0.00419 0.00349 -0.00060
O21 -0.00010 -0.00162 0.00060
O22 0.00747 -0.00109 0.00808
O23 0.00076 -0.00001 -0.00061
O24 -0.00184 0.00158 0.00161
Na1 0.00040 -0.00031 0.00136
Na2 0.00546 0.00162 0.00089
Na3 0.00374 0.00197 0.00008
P1 0.14882 0.04413 0.11397
V1 -0.00404 -0.00275 -0.00521
V2 0.00124 -0.00194 -0.00126
As1 0.00147 0.00068 0.00050
Nb1 -0.00062 -0.00115 -0.00077
Nb2 -0.00368 -0.00093 0.00193
Cs1 0.00044 -0.00003 0.00043
Cs2 -0.00260 -0.00336 0.00245
Cs3 0.00027 0.00045 0.00029
Cs4 0.00017 0.00012 0.00014
Cs5 0.00016 0.00210 0.00279
Cs6 0.00008 0.00019 -0.00041
Cs7 -0.00024 0.00040 -0.00014
Cs8 0.00209 -0.00128 -0.00003
Cs9 -0.00013 0.00046 0.00033
Cs10 -0.00080 0.00188 -0.00242
Cs11 -0.00018 -0.00037 0.00036
Cs12 -0.00022 -0.00154 -0.00112
Cs13 -0.00015 -0.00076 -0.00053
Cs14 0.00100 0.00086 -0.00017
Cs15 -0.00670 0.00060 0.00095

O11 moved by -0.01500 0.00002 -0.00001
O1 -0.00107 -0.00042 -0.00133
O2 0.00033 0.00029 0.00126
O3 0.00004 -0.00017 0.00100
O4 0.00067 0.00085 -0.00128
O5 0.00221 0.00197 -0.00105
O6 -0.00222 0.00044 -0.00031
O7 0.00230 -0.00347 -0.00102
O8 0.01747 -0.00920 -0.00686
O9 0.00118 -0.00109 -0.00173
O10 0.00081 0.00060 0.00238
O11 0.16924 0.06400 0.16658
O12 0.00030 -0.00003 -0.00038
O13 -0.00100 0.00123 -0.00469
O14 -0.00021 -0.00012 -0.00108
O15 -0.04457 -0.01108 -0.04641
O16 0.00194 0.00010 -0.00120
O17 -0.00247 0.00029 0.00100
O18 0.01928 0.00041 0.01030
O19 -0.00103 -0.00126 -0.00031
O20 -0.00529 -0.00535 0.00274
O21 -0.00014 -0.00117 -0.00048
O22 -0.00880 0.00052 -0.00946
O23 -0.00162 0.00268 0.00104
O24 -0.00222 0.00178 0.00249
Na1 -0.00010 0.00028 -0.00056
Na2 -0.00575 -0.00075 -0.00212
Na3 -0.00405 -0.00233 -0.00032
P1 -0.15033 -0.04333 -0.11099
V1 0.00612 0.00234 0.00508
V2 -0.00308 -0.00013 -0.00087
As1 -0.00001 0.00090 0.00225
Nb1 0.00144 -0.00182 0.00112
Nb2 0.00491 0.00164 -0.00358
Cs1 0.00070 0.00030 0.00044
Cs2 0.00191 0.00342 -0.00314
Cs3 -0.00082 0.00030 0.00007
Cs4 0.00028 -0.00024 0.00088
Cs5 0.00004 -0.00193 -0.00348
Cs6 0.00047 0.00026 0.00000
Cs7 0.00120 0.00011 0.00012
Cs8 -0.00284 0.00116 -0.00177
Cs9 -0.00018 0.00008 0.00165
Cs10 -0.00003 -0.00146 0.00216
Cs11 -0.00042 0.00003 0.00174
Cs12 0.00085 0.00080 0.00228
Cs13 -0.00047 -0.00081 0.00027
Cs14 -0.00324 0.00052 0.00120
Cs15 0.00827 -0.00112 -0.00357

O11 moved by 0.00022 0.01500 -0.00002
O1 -0.00151 -0.00027 0.00021
O2 -0.00207 0.00106 0.00008
O3 0.00028 0.00026 -0.00160
O4 0.00050 0.00121 0.00001
O5 0.00243 0.00579 -0.00435
O6 0.00106 0.00154 -0.00083
O7 -0.00153 0.00459 0.00483
O8 0.01828 0.04513 0.05585
O9 0.00075 -0.00058 -0.00065
O10 0.00103 0.00118 0.00387
O11 -0.06629 -0.15699 -0.14297
O12 -0.00030 0.00068 -0.00008
O13 -0.00070 0.00083 -0.00300
O14 -0.00093 -0.00093 0.00124
O15 0.00042 -0.01782 0.00242
O16 0.00263 -0.00002 0.00023
O17 0.00127 -0.00082 -0.00021
O18 -0.00033 -0.01867 -0.01597
O19 0.00029 -0.00087 0.00100
O20 0.00329 0.00339 -0.00181
O21 -0.00038 -0.00218 0.00117
O22 -0.00203 -0.00224 -0.00232
O23 -0.00261 0.00500 0.00088
O24 -0.00176 0.00130 0.00175
Na1 -0.00020 -0.00025 0.00161
Na2 0.00156 0.00576 0.00052
Na3 0.00180 0.00492 0.00277
P1 0.04523 0.13572 0.09407
V1 0.00118 0.00185 0.00001
V2 -0.00076 -0.00753 -0.00096
As1 0.00094 -0.00009 0.00074
Nb1 0.00022 -0.00043 -0.00046
Nb2 -0.00068 -0.00492 0.00216
Cs1 0.00063 0.00021 -0.00022
Cs2 -0.00382 -0.00144 0.00200
Cs3 0.00132 -0.00022 -0.00213
Cs4 0.00026 -0.00013 0.00017
Cs5 0.00183 0.00103 -0.00095
Cs6 0.00025 -0.00005 -0.00039
Cs7 0.00046 -0.00072 -0.00008
Cs8 0.00081 -0.00816 0.00086
Cs9 -0.00022 0.00024 0.00052
Cs10 -0.00010 0.00031 0.00044
Cs11 -0.00036 -0.00010 0.00048
Cs12 -0.00090 -0.00086 -0.00127
Cs13 -0.00025 -0.00057 -0.00028
Cs14 -0.00114 0.00236 0.00118
Cs15 0.00014 0.00250 -0.00054

O11 moved by -0.00022 -0.01500 0.00002
O1 -0.00135 -0.00087 -0.00069
O2 -0.00095 -0.00093 -0.00015
O3 -0.00001 -0.00046 0.00090
O4 0.00035 0.00039 -0.00150
O5 -0.00040 -0.00334 0.00251
O6 0.00098 -0.00171 0.00082
O7 0.00158 -0.00757 -0.00486
O8 -0.01799 -0.04685 -0.05361
O9 0.00115 -0.00121 -0.00164
O10 0.00054 0.00005 0.00156
O11 0.06668 0.15770 0.14311
O12 -0.00009 -0.00065 0.00001
O13 -0.00110 0.00142 -0.00426
O14 -0.00063 -0.00055 0.00051
O15 -0.00342 0.01803 -0.00172
O16 0.00262 0.00060 -0.00053
O17 0.00106 0.00090 -0.00030
O18 0.00166 0.01971 0.01457
O19 -0.00013 0.00229 -0.00125
O20 -0.00441 -0.00519 0.00395
O21 0.00014 -0.00063 -0.00103
O22 0.00079 0.00164 0.00108
O23 0.00172 -0.00238 -0.00045
O24 -0.00230 0.00205 0.00231
Na1 0.00052 0.00021 -0.00082
Na2 -0.00173 -0.00470 -0.00159
Na3 -0.00234 -0.00474 -0.00306
P1 -0.04558 -0.13784 -0.09351
V1 0.00086 -0.00230 -0.00021
V2 -0.00112 0.00548 -0.00111
As1 0.00050 0.00166 0.00199
Nb1 0.00061 -0.00251 0.00083
Nb2 0.00192 0.00560 -0.00380
Cs1 0.00050 0.00005 0.00110
Cs2 0.00307 0.00157 -0.00270
Cs3 -0.00184 0.00098 0.00246
Cs4 0.00019 0.00001 0.00085
Cs5 -0.00179 -0.00083 0.00027
Cs6 0.00031 0.00049 -0.00002
Cs7 0.00051 0.00122 0.00006
Cs8 -0.00157 0.00796 -0.00264
Cs9 -0.00010 0.00030 0.00146
Cs10 -0.00075 0.00007 -0.00067
Cs11 -0.00024 -0.00025 0.00162
Cs12 0.00150 0.00016 0.00241
Cs13 -0.00037 -0.00100 0.00002
Cs14 -0.00109 -0.00097 -0.00015
Cs15 0.00153 -0.00303 -0.00211

O11 moved by 0.00407 0.00002 0.01444
O1 -0.00116 -0.00081 0.00283
O2 -0.00477 0.00047 -0.00063
O3 -0.00113 -0.00134 -0.00395
O4 0.00064 0.00090 0.00216
O5 0.00078 -0.00100 -0.00309
O6 0.00304 -0.00010 -0.00275
O7 -0.00266 0.00762 0.00497
O8 0.00503 0.03347 0.00982
O9 0.00015 -0.00023 0.00227
O10 0.00160 0.00108 0.00682
O11 -0.21534 -0.16074 -0.48670
O12 0.00005 -0.00136 0.00322
O13 -0.00048 0.00031 0.00337
O14 -0.00138 -0.00225 0.00585
O15 0.03899 0.00870 0.01713
O16 0.00424 0.00074 0.00257
O17 0.00216 -0.00058 -0.00012
O18 0.00070 0.00203 0.06255
O19 0.00094 0.00295 0.00114
O20 0.00252 0.00351 -0.00517
O21 -0.00058 -0.00154 0.00238
O22 0.01027 -0.00184 0.00663
O23 -0.00073 0.00154 -0.00284
O24 -0.00494 0.00263 0.00559
Na1 0.00374 0.00371 -0.00120
Na2 0.00233 0.00129 0.00627
Na3 0.00060 0.00334 0.00792
P1 0.15586 0.10939 0.37457
V1 -0.00255 -0.00237 -0.00738
V2 0.00227 -0.00621 -0.00356
As1 0.00056 0.00058 -0.00404
Nb1 0.00005 -0.00176 -0.00704
Nb2 -0.00121 -0.00134 0.00655
Cs1 0.00089 -0.00024 -0.00200
Cs2 -0.00013 0.00000 0.00576
Cs3 0.00231 -0.00236 -0.00212
Cs4 0.00068 0.00029 -0.00204
Cs5 0.00243 0.00018 0.00475
Cs6 0.00032 0.00028 -0.00179
Cs7 -0.00021 0.00029 0.00027
Cs8 0.00081 -0.00183 0.00414
Cs9 -0.00059 0.00072 -0.00202
Cs10 -0.00312 0.00350 -0.00284
Cs11 -0.00055 -0.00062 -0.00191
Cs12 -0.00166 -0.00258 -0.00222
Cs13 -0.00051 -0.00085 -0.00365
Cs14 0.00060 0.00220 -0.00453
Cs15 -0.00087 0.00024 0.00407

O11 moved by -0.00407 -0.00002 -0.01444
O1 -0.00169 -0.00033 -0.00329
O2 0.00174 -0.00033 0.00058
O3 0.00140 0.00112 0.00316
O4 0.00021 0.00071 -0.00364
O5 0.00123 0.00344 0.00131
O6 -0.00103 -0.00008 0.00271
O7 0.00272 -0.01061 -0.00494
O8 -0.00518 -0.03606 -0.00926
O9 0.00175 -0.00155 -0.00455
O10 -0.00003 0.00017 -0.00133
O11 0.19915 0.14657 0.45359
O12 -0.00044 0.00135 -0.00330
O13 -0.00131 0.00192 -0.01062
O14 -0.00019 0.00077 -0.00408
O15 -0.04067 -0.00809 -0.01587
O16 0.00103 -0.00015 -0.00286
O17 0.00016 0.00065 -0.00036
O18 0.00052 -0.00105 -0.06119
O19 -0.00079 -0.00157 -0.00137
O20 -0.00356 -0.00525 0.00729
O21 0.00035 -0.00124 -0.00225
O22 -0.01159 0.00128 -0.00789
O23 -0.00014 0.00109 0.00325
O24 0.00084 0.00073 -0.00150
Na1 -0.00337 -0.00368 0.00201
Na2 -0.00295 -0.00065 -0.00769
Na3 -0.00083 -0.00376 -0.00813
P1 -0.14021 -0.09522 -0.34213
V1 0.00461 0.00196 0.00715
V2 -0.00414 0.00414 0.00140
As1 0.00088 0.00099 0.00677
Nb1 0.00078 -0.00122 0.00738
Nb2 0.00242 0.00200 -0.00807
Cs1 0.00024 0.00051 0.00286
Cs2 -0.00057 0.00010 -0.00646
Cs3 -0.00282 0.00307 0.00247
Cs4 -0.00023 -0.00041 0.00304
Cs5 -0.00240 0.00007 -0.00543
Cs6 0.00025 0.00017 0.00138
Cs7 0.00118 0.00020 -0.00031
Cs8 -0.00154 0.00164 -0.00591
Cs9 0.00028 -0.00018 0.00399
Cs10 0.00222 -0.00305 0.00260
Cs11 -0.00005 0.00029 0.00401
Cs12 0.00225 0.00183 0.00338
Cs13 -0.00012 -0.00072 0.00335
Cs14 -0.00283 -0.00079 0.00544
Cs15 0.00249 -0.00074 -0.00668

O12 moved by 0.01500 -0.00002 0.00001
O1 0.02286 -0.00781 0.03042
O2 -0.00130 0.00012 0.00010
O3 0.00790 0.00036 0.00610
O4 -0.01149 -0.00252 0.00033
O5 0.00081 0.00108 -0.00025
O6 0.00421 -0.00057 -0.00123
O7 0.00010 -0.00145 0.00040
O8 -0.00150 -0.00122 0.00095
O9 -0.01155 0.00097 -0.00846
O10 0.00143 0.00088 0.00367
O11 0.00007 0.00066 0.00206
O12 -0.12317 0.06166 -0.14002
O13 -0.00057 0.00096 -0.00455
O14 -0.00158 -0.00116 0.00188
O15 -0.00327 0.00101 -0.00065
O16 0.00553 0.00152 0.00118
O17 0.00093 0.00004 -0.00014
O18 -0.00184 -0.00021 0.00093
O19 -0.00018 0.00057 0.00021
O20 -0.00073 -0.00174 0.00221
O21 0.00162 -0.00075 -0.00081
O22 -0.00040 -0.00008 0.00002
O23 -0.00024 0.00229 0.00093
O24 0.00188 -0.00143 -0.00021
Na1 0.01526 -0.01400 0.00890
Na2 0.00010 0.00075 -0.00080
Na3 0.00003 -0.00045 -0.00052
P1 0.00221 -0.00096 -0.00252
V1 0.00125 -0.00013 -0.00111
V2 -0.00106 -0.00100 -0.00207
As1 0.10013 -0.03919 0.10346
Nb1 -0.00432 -0.00060 0.00238
Nb2 -0.00346 -0.00038 -0.00498
Cs1 0.00052 0.00032 0.00094
Cs2 -0.00045 -0.00011 -0.00045
Cs3 0.00163 -0.00058 0.00022
Cs4 0.00043 -0.00026 0.00064
Cs5 -0.00007 0.00027 -0.00037
Cs6 -0.00719 -0.00092 0.00158
Cs7 0.00054 0.00018 -0.00041
Cs8 0.00119 -0.00023 -0.00127
Cs9 -0.00063 0.00180 -0.00060
Cs10 0.00448 0.00076 0.00100
Cs11 -0.00042 -0.00106 -0.00053
Cs12 -0.00035 0.00222 0.00238
Cs13 0.00206 -0.00003 0.00045
Cs14 -0.00125 0.00070 0.00024
Cs15 -0.00017 -0.00026 -0.00159

O12 moved by -0.01500 0.00002 -0.00001
O1 -0.02505 0.00651 -0.03006
O2 -0.00175 0.00002 -0.00018
O3 -0.00768 -0.00058 -0.00692
O4 0.01224 0.00428 -0.00194
O5 0.00121 0.00138 -0.00158
O6 -0.00220 0.00038 0.00119
O7 -0.00006 -0.00148 -0.00037
O8 0.00139 -0.00182 -0.00020
O9 0.01345 -0.00273 0.00593
O10 0.00015 0.00035 0.00180
O11 0.00107 0.00086 0.00126
O12 0.12347 -0.06176 0.13786
O13 -0.00120 0.00127 -0.00266
O14 0.00001 -0.00032 -0.00014
O15 0.00063 -0.00063 0.00165
O16 -0.00029 -0.00092 -0.00145
O17 0.00140 0.00003 -0.00038
O18 0.00324 0.00120 -0.00178
O19 0.00034 0.00083 -0.00046
O20 -0.00033 -0.00003 -0.00012
O21 -0.00185 -0.00207 0.00096
O22 -0.00086 -0.00052 -0.00131
O23 -0.00064 0.00034 -0.00052
O24 -0.00596 0.00482 0.00432
Na1 -0.01544 0.01492 -0.00871
Na2 0.00000 0.00046 0.00001
Na3 -0.00018 -0.00014 0.00038
P1 -0.00398 -0.00032 0.00006
V1 0.00080 -0.00029 0.00092
V2 -0.00081 -0.00108 -0.00004
As1 -0.09958 0.03978 -0.09835
Nb1 0.00515 -0.00237 -0.00208
Nb2 0.00469 0.00107 0.00345
Cs1 0.00059 -0.00004 -0.00006
Cs2 -0.00029 0.00019 -0.00023
Cs3 -0.00221 0.00124 0.00007
Cs4 0.00000 0.00013 0.00039
Cs5 0.00007 0.00000 -0.00026
Cs6 0.00766 0.00138 -0.00198
Cs7 0.00042 0.00032 0.00040
Cs8 -0.00194 0.00010 -0.00053
Cs9 0.00034 -0.00125 0.00257
Cs10 -0.00502 -0.00016 -0.00135
Cs11 -0.00016 0.00072 0.00262
Cs12 0.00098 -0.00296 -0.00124
Cs13 -0.00267 -0.00153 -0.00074
Cs14 -0.00097 0.00069 0.00080
Cs15 0.00184 -0.00026 -0.00103

O12 moved by 0.00022 0.01500 -0.00002
O1 -0.00537 -0.01284 -0.00154
O2 -0.00165 -0.00014 -0.00033
O3 -0.00089 -0.00343 -0.00185
O4 -0.00671 0.02379 -0.03039
O5 0.00117 0.00137 -0.00157
O6 0.00110 -0.00127 -0.00034
O7 0.00006 -0.00179 -0.00030
O8 -0.00037 0.00159 0.00106
O9 0.00266 -0.01383 0.00615
O10 0.00045 -0.00013 0.00153
O11 0.00060 0.00142 0.00023
O12 0.05963 -0.12234 0.13695
O13 -0.00102 0.00138 -0.00265
O14 -0.00043 0.00002 0.00019
O15 -0.00089 0.00176 -0.00060
O16 0.00326 0.00228 0.00076
O17 0.00121 0.00029 -0.00056
O18 0.00150 0.00570 -0.00460
O19 0.00016 0.00097 -0.00027
O20 -0.00056 -0.00078 0.00054
O21 0.00112 0.00152 -0.00095
O22 -0.00083 -0.00036 -0.00116
O23 0.00027 -0.00012 0.00095
O24 -0.00537 0.00609 0.00420
Na1 -0.01431 0.01855 -0.00954
Na2 0.00011 0.00059 -0.00003
Na3 -0.00002 -0.00040 -0.00003
P1 -0.00235 -0.00520 0.00254
V1 0.00099 -0.00051 0.00071
V2 -0.00092 -0.00084 0.00011
As1 -0.03642 0.10145 -0.09580
Nb1 0.00123 -0.00613 -0.00219
Nb2 0.00029 0.00265 0.00073
Cs1 0.00070 0.00019 0.00006
Cs2 -0.00040 -0.00001 -0.00017
Cs3 -0.00046 0.00236 -0.00176
Cs4 -0.00067 -0.00030 0.00199
Cs5 -0.00007 0.00016 0.00021
Cs6 0.00119 0.00296 -0.00102
Cs7 0.00046 0.00040 0.00026
Cs8 -0.00042 0.00170 -0.00048
Cs9 0.00143 -0.00020 0.00258
Cs10 -0.00003 0.00235 -0.00056
Cs11 -0.00049 0.00009 0.00093
Cs12 0.00281 -0.00205 -0.00147
Cs13 -0.00151 -0.00805 -0.00228
Cs14 -0.00109 0.00052 0.00082
Cs15 0.00087 -0.00142 -0.00102

O12 moved by -0.00022 -0.01500 0.00002
O1 0.00233 0.01180 0.00093
O2 -0.00140 0.00028 0.00026
O3 0.00119 0.00321 0.00114
O4 0.00771 -0.02283 0.02972
O5 0.00086 0.00108 -0.00027
O6 0.00092 0.00108 0.00031
O7 -0.00001 -0.00113 0.00033
O8 0.00027 -0.00462 -0.00032
O9 -0.00079 0.01204 -0.00868
O10 0.00112 0.00137 0.00392
O11 0.00054 0.00009 0.00307
O12 -0.05980 0.12138 -0.13875
O13 -0.00077 0.00083 -0.00455
O14 -0.00112 -0.00150 0.00158
O15 -0.00172 -0.00138 0.00159
O16 0.00202 -0.00170 -0.00103
O17 0.00112 -0.00023 0.00004
O18 -0.00009 -0.00468 0.00368
O19 0.00001 0.00041 0.00002
O20 -0.00051 -0.00101 0.00157
O21 -0.00137 -0.00429 0.00111
O22 -0.00043 -0.00024 -0.00012
O23 -0.00116 0.00279 -0.00055
O24 0.00125 -0.00272 -0.00007
Na1 0.01365 -0.01774 0.00961
Na2 -0.00001 0.00063 -0.00077
Na3 -0.00013 -0.00018 -0.00011
P1 0.00053 0.00390 -0.00495
V1 0.00106 0.00011 -0.00091
V2 -0.00094 -0.00125 -0.00221
As1 0.03880 -0.09896 0.10070
Nb1 -0.00038 0.00316 0.00248
Nb2 0.00093 -0.00199 -0.00231
Cs1 0.00042 0.00009 0.00083
Cs2 -0.00034 0.00009 -0.00050
Cs3 -0.00020 -0.00191 0.00202
Cs4 0.00112 0.00016 -0.00098
Cs5 0.00007 0.00010 -0.00083
Cs6 -0.00064 -0.00251 0.00059
Cs7 0.00050 0.00009 -0.00027
Cs8 -0.00033 -0.00182 -0.00131
Cs9 -0.00175 0.00071 -0.00061
Cs10 -0.00075 -0.00185 0.00025
Cs11 -0.00010 -0.00041 0.00118
Cs12 -0.00222 0.00128 0.00262
Cs13 0.00088 0.00652 0.00197
Cs14 -0.00113 0.00087 0.00022
Cs15 0.00081 0.00090 -0.00160

O12 moved by 0.00407 0.00002 0.01444
O1 0.02614 -0.00549 0.00931
O2 -0.00183 -0.00018 0.00214
O3 0.00859 0.00119 0.00346
O4 -0.00004 -0.02097 0.00066
O5 0.00000 0.00016 0.00360
O6 0.00060 0.00032 0.00116
O7 -0.00019 -0.00110 0.00259
O8 -0.00119 -0.00103 0.00200
O9 -0.00249 -0.00019 0.03139
O10 0.00179 0.00141 0.00752
O11 0.00075 0.00069 0.00495
O12 -0.17268 0.15739 -0.41376
O13 -0.00185 0.00234 -0.00705
O14 -0.00193 -0.00185 0.00441
O15 -0.00321 0.00012 0.00163
O16 0.00419 0.00004 -0.00312
O17 0.00091 0.00027 0.00178
O18 -0.00115 -0.00370 0.00260
O19 0.00008 0.00119 0.00205
O20 -0.00020 -0.00251 0.00452
O21 0.00081 -0.00245 -0.00314
O22 0.00077 0.00068 0.00306
O23 -0.00010 0.00353 0.00182
O24 0.00080 -0.00068 -0.00423
Na1 0.01242 -0.01298 0.01318
Na2 -0.00030 0.00116 -0.00265
Na3 -0.00039 -0.00069 -0.00218
P1 0.00214 -0.00040 -0.00653
V1 0.00083 -0.00085 -0.00490
V2 0.00000 -0.00041 -0.00705
As1 0.12807 -0.11020 0.35212
Nb1 -0.00151 -0.00027 0.00696
Nb2 -0.00143 -0.00120 -0.00698
Cs1 0.00228 -0.00144 -0.00278
Cs2 -0.00004 -0.00027 -0.00261
Cs3 -0.00005 -0.00138 0.00532
Cs4 0.00194 0.00147 -0.00160
Cs5 0.00030 0.00037 -0.00291
Cs6 -0.00172 -0.00023 0.00489
Cs7 0.00020 0.00020 -0.00247
Cs8 0.00033 -0.00111 -0.00666
Cs9 -0.00220 0.00255 -0.00123
Cs10 0.00160 0.00030 0.00509
Cs11 -0.00199 -0.00206 -0.00160
Cs12 0.00164 -0.00121 0.00551
Cs13 0.00031 -0.00134 0.00314
Cs14 -0.00110 0.00053 -0.00117
Cs15 0.00010 0.00028 -0.00224

O12 moved by -0.00407 -0.00002 -0.01444
O1 -0.02815 0.00420 -0.00950
O2 -0.00122 0.00031 -0.00220
O3 -0.00838 -0.00139 -0.00417
O4 0.00084 0.02214 -0.00218
O5 0.00202 0.00229 -0.00543
O6 0.00143 -0.00049 -0.00117
O7 0.00023 -0.00183 -0.00255
O8 0.00108 -0.00202 -0.00123
O9 0.00421 -0.00154 -0.03245
O10 -0.00022 -0.00018 -0.00206
O11 0.00039 0.00084 -0.00160
O12 0.16069 -0.14461 0.38346
O13 0.00005 -0.00008 -0.00025
O14 0.00037 0.00037 -0.00266
O15 0.00059 0.00025 -0.00060
O16 0.00106 0.00053 0.00281
O17 0.00142 -0.00020 -0.00228
O18 0.00254 0.00471 -0.00343
O19 0.00008 0.00022 -0.00228
O20 -0.00088 0.00072 -0.00239
O21 -0.00104 -0.00035 0.00327
O22 -0.00202 -0.00128 -0.00433
O23 -0.00079 -0.00089 -0.00139
O24 -0.00484 0.00399 0.00831
Na1 -0.01278 0.01384 -0.01267
Na2 0.00041 0.00005 0.00184
Na3 0.00025 0.00011 0.00202
P1 -0.00395 -0.00086 0.00404
V1 0.00121 0.00042 0.00469
V2 -0.00185 -0.00166 0.00494
As1 -0.11481 0.09871 -0.32030
Nb1 0.00232 -0.00267 -0.00656
Nb2 0.00267 0.00187 0.00536
Cs1 -0.00113 0.00168 0.00363
Cs2 -0.00070 0.00036 0.00192
Cs3 -0.00050 0.00205 -0.00503
Cs4 -0.00148 -0.00158 0.00262
Cs5 -0.00031 -0.00012 0.00226
Cs6 0.00221 0.00066 -0.00528
Cs7 0.00076 0.00030 0.00243
Cs8 -0.00108 0.00099 0.00483
Cs9 0.00187 -0.00198 0.00319
Cs10 -0.00248 0.00011 -0.00536
Cs11 0.00138 0.00170 0.00370
Cs12 -0.00103 0.00045 -0.00438
Cs13 -0.00091 -0.00020 -0.00338
Cs14 -0.00112 0.00086 0.00221
Cs15 0.00158 -0.00079 -0.00041

O13 moved by 0.01500 -0.00002 0.00001
O1 0.00089 -0.00050 0.00032
O2 -0.00466 -0.00110 0.00218
O3 0.00025 0.00028 0.00055
O4 0.00212 0.00121 -0.00183
O5 0.00058 0.00032 -0.00020
O6 0.00102 -0.00010 0.00068
O7 -0.00101 -0.00077 0.00024
O8 -0.00009 -0.00145 0.00091
O9 0.00401 -0.00228 -0.00370
O10 -0.00163 0.00025 0.00127
O11 0.00068 0.00096 0.00209
O12 0.00011 -0.00012 -0.00113
O13 -0.06403 0.02996 -0.08906
O14 0.00264 -0.00036 -0.00063
O15 -0.00130 0.00021 0.00123
O16 0.00914 -0.00417 0.01832
O17 0.00389 0.00018 0.00212
O18 0.00051 0.00039 -0.00015
O19 0.00224 0.00069 -0.00001
O20 -0.00064 -0.00115 0.00185
O21 -0.00809 -0.01518 -0.00424
O22 0.00013 0.00000 0.00041
O23 -0.00046 0.00143 0.00070
O24 -0.01972 0.01609 0.00250
Na1 0.00080 -0.00025 0.00034
Na2 -0.00009 0.00057 -0.00064
Na3 -0.00017 -0.00020 -0.00041
P1 -0.00101 -0.00071 -0.00200
V1 -0.00307 -0.00063 -0.00038
V2 0.00274 -0.00061 -0.00104
As1 -0.00291 0.00151 0.00386
Nb1 0.07658 -0.01896 0.06348
Nb2 0.00065 0.00034 -0.00213
Cs1 0.00560 -0.00488 0.00400
Cs2 -0.00026 0.00012 -0.00109
Cs3 0.00025 0.00039 0.00015
Cs4 0.00084 -0.00199 0.00008
Cs5 0.00011 -0.00002 -0.00146
Cs6 0.00202 0.00102 0.00073
Cs7 -0.00027 0.00031 -0.00029
Cs8 -0.00037 -0.00008 -0.00132
Cs9 -0.00129 0.00192 0.00133
Cs10 -0.00103 -0.00027 -0.00092
Cs11 -0.00055 -0.00137 0.00302
Cs12 -0.00034 0.00008 -0.00029
Cs13 -0.00673 -0.00161 0.00219
Cs14 0.00111 0.00078 0.00048
Cs15 0.00082 -0.00023 -0.00209

O13 moved by -0.01500 0.00002 -0.00001
O1 -0.00372 -0.00064 -0.00080
O2 0.00159 0.00122 -0.00221
O3 0.00003 -0.00048 -0.00126
O4 -0.00127 0.00040 0.00032
O5 0.00143 0.00212 -0.00160
O6 0.00101 -0.00009 -0.00070
O7 0.00105 -0.00216 -0.00019
O8 -0.00003 -0.00159 -0.00014
O9 -0.00211 0.00048 0.00137
O10 0.00320 0.00098 0.00419
O11 0.00047 0.00056 0.00126
O12 -0.00051 0.00013 0.00103
O13 0.06122 -0.02733 0.08122
O14 -0.00419 -0.00111 0.00240
O15 -0.00133 0.00017 -0.00021
O16 -0.00356 0.00489 -0.01898
O17 -0.00156 -0.00010 -0.00260
O18 0.00088 0.00060 -0.00070
O19 -0.00207 0.00072 -0.00022
O20 -0.00043 -0.00064 0.00029
O21 0.00774 0.01203 0.00441
O22 -0.00137 -0.00059 -0.00165
O23 -0.00042 0.00123 -0.00027
O24 0.01545 -0.01267 0.00173
Na1 -0.00043 0.00024 0.00044
Na2 0.00018 0.00065 -0.00017
Na3 0.00003 -0.00038 0.00024
P1 -0.00078 -0.00056 -0.00049
V1 0.00510 0.00020 0.00013
V2 -0.00457 -0.00147 -0.00109
As1 0.00434 0.00008 -0.00108
Nb1 -0.07468 0.01599 -0.06262
Nb2 0.00056 0.00033 0.00051
Cs1 -0.00439 0.00496 -0.00297
Cs2 -0.00048 -0.00003 0.00039
Cs3 -0.00074 0.00035 0.00016
Cs4 -0.00031 0.00191 0.00097
Cs5 -0.00011 0.00028 0.00080
Cs6 -0.00145 -0.00058 -0.00113
Cs7 0.00122 0.00019 0.00025
Cs8 -0.00037 -0.00006 -0.00047
Cs9 0.00092 -0.00136 0.00067
Cs10 0.00015 0.00068 0.00066
Cs11 -0.00020 0.00093 -0.00087
Cs12 0.00091 -0.00081 0.00142
Cs13 0.00610 0.00003 -0.00244
Cs14 -0.00334 0.00061 0.00057
Cs15 0.00085 -0.00029 -0.00056

O13 moved by 0.00022 0.01500 -0.00002
O1 -0.00115 0.00136 0.00098
O2 -0.00059 0.00219 -0.00110
O3 -0.00003 -0.00042 -0.00041
O4 0.00052 0.00329 -0.00106
O5 0.00141 0.00206 -0.00186
O6 0.00112 -0.00002 -0.00068
O7 0.00014 -0.00025 -0.00131
O8 0.00004 -0.00165 -0.00044
O9 -0.00056 0.00222 0.00208
O10 0.00118 0.00398 0.00373
O11 0.00046 0.00047 0.00088
O12 -0.00034 0.00028 0.00124
O13 0.02658 -0.06875 0.09291
O14 -0.00140 -0.00318 0.00287
O15 -0.00115 0.00004 -0.00026
O16 -0.01340 -0.00809 0.00343
O17 0.00180 -0.00184 -0.00041
O18 0.00107 0.00058 -0.00132
O19 -0.00076 -0.00323 -0.00254
O20 -0.00041 -0.00064 0.00016
O21 -0.00405 0.00728 -0.01962
O22 -0.00129 -0.00077 -0.00165
O23 -0.00053 0.00155 -0.00041
O24 0.01341 -0.01555 0.00026
Na1 -0.00008 0.00085 0.00057
Na2 0.00018 0.00079 0.00026
Na3 0.00000 -0.00044 0.00037
P1 -0.00112 -0.00056 0.00012
V1 0.00137 0.00419 -0.00034
V2 -0.00216 -0.00359 -0.00069
As1 0.00151 -0.00317 -0.00153
Nb1 -0.01576 0.07695 -0.07045
Nb2 0.00047 -0.00004 0.00037
Cs1 -0.00427 0.00743 -0.00405
Cs2 -0.00041 -0.00009 0.00020
Cs3 -0.00087 -0.00038 0.00119
Cs4 -0.00165 -0.00089 -0.00193
Cs5 -0.00008 0.00039 0.00098
Cs6 -0.00043 -0.00502 -0.00298
Cs7 0.00063 -0.00057 0.00039
Cs8 -0.00036 -0.00011 -0.00033
Cs9 0.00178 -0.00113 0.00037
Cs10 -0.00038 0.00088 0.00004
Cs11 -0.00173 0.00073 0.00147
Cs12 0.00087 -0.00107 0.00163
Cs13 0.00062 0.00131 -0.00133
Cs14 -0.00107 0.00283 0.00057
Cs15 0.00090 -0.00020 -0.00039

O13 moved by -0.00022 -0.01500 0.00002
O1 -0.00170 -0.00250 -0.00146
O2 -0.00247 -0.00207 0.00106
O3 0.00031 0.00022 -0.00032
O4 0.00033 -0.00171 -0.00045
O5 0.00061 0.00037 0.00007
O6 0.00090 -0.00017 0.00067
O7 -0.00010 -0.00267 0.00137
O8 -0.00016 -0.00140 0.00120
O9 0.00248 -0.00401 -0.00442
O10 0.00039 -0.00275 0.00175
O11 0.00068 0.00105 0.00248
O12 -0.00005 -0.00027 -0.00134
O13 -0.02864 0.07214 -0.10035
O14 -0.00015 0.00170 -0.00114
O15 -0.00148 0.00033 0.00129
O16 0.01898 0.00878 -0.00366
O17 0.00053 0.00192 -0.00009
O18 0.00032 0.00041 0.00048
O19 0.00094 0.00468 0.00233
O20 -0.00066 -0.00115 0.00197
O21 0.00366 -0.01035 0.01933
O22 0.00004 0.00018 0.00040
O23 -0.00035 0.00109 0.00084
O24 -0.01755 0.01907 0.00399
Na1 0.00044 -0.00087 0.00020
Na2 -0.00008 0.00042 -0.00108
Na3 -0.00015 -0.00014 -0.00054
P1 -0.00067 -0.00071 -0.00262
V1 0.00067 -0.00465 0.00012
V2 0.00032 0.00153 -0.00146
As1 -0.00008 0.00477 0.00432
Nb1 0.01647 -0.08098 0.07082
Nb2 0.00075 0.00071 -0.00198
Cs1 0.00566 -0.00740 0.00518
Cs2 -0.00033 0.00017 -0.00090
Cs3 0.00036 0.00113 -0.00087
Cs4 0.00219 0.00092 0.00300
Cs5 0.00008 -0.00013 -0.00165
Cs6 0.00100 0.00549 0.00260
Cs7 0.00032 0.00107 -0.00043
Cs8 -0.00038 -0.00003 -0.00147
Cs9 -0.00211 0.00172 0.00163
Cs10 -0.00050 -0.00049 -0.00030
Cs11 0.00106 -0.00116 0.00067
Cs12 -0.00028 0.00036 -0.00050
Cs13 -0.00123 -0.00289 0.00107
Cs14 -0.00115 -0.00144 0.00048
Cs15 0.00077 -0.00031 -0.00226

O13 moved by 0.00407 0.00002 0.01444
O1 0.00089 -0.00056 -0.00436
O2 -0.00297 -0.00148 0.00340
O3 0.00117 0.00196 0.00540
O4 0.00063 -0.00100 -0.00517
O5 0.00025 0.00238 0.00269
O6 0.00150 0.00007 0.00320
O7 -0.00059 -0.00349 0.00256
O8 -0.00038 -0.00108 0.00428
O9 0.00366 -0.00306 -0.01034
O10 -0.00136 0.00006 0.00066
O11 0.00161 0.00141 0.00847
O12 -0.00101 0.00089 -0.00345
O13 -0.09651 0.09873 -0.36381
O14 0.00005 0.00106 -0.00262
O15 -0.00105 0.00011 0.00454
O16 0.05450 0.00909 0.00288
O17 0.00681 0.00066 0.00385
O18 -0.00103 -0.00044 0.00485
O19 0.00172 0.00126 0.00208
O20 -0.00150 -0.00235 0.00572
O21 -0.01224 -0.05530 -0.00689
O22 -0.00087 0.00071 0.00406
O23 -0.00054 0.00186 0.00337
O24 -0.03049 0.02621 0.03071
Na1 0.00269 -0.00271 -0.00240
Na2 0.00064 0.00137 -0.00345
Na3 0.00045 -0.00058 -0.00365
P1 -0.00149 -0.00102 -0.01001
V1 -0.00395 -0.00174 -0.00171
V2 0.00119 0.00060 -0.00237
As1 -0.00178 0.00309 0.01018
Nb1 0.07771 -0.07042 0.32071
Nb2 0.00039 0.00020 -0.00867
Cs1 0.00384 -0.00374 0.00622
Cs2 -0.00071 -0.00012 -0.00426
Cs3 0.00244 0.00223 -0.00320
Cs4 -0.00069 -0.00293 0.00668
Cs5 -0.00046 0.00027 -0.00453
Cs6 0.00111 0.00061 0.00350
Cs7 0.00011 0.00034 -0.00178
Cs8 -0.00038 -0.00016 -0.00371
Cs9 -0.00024 -0.00003 0.00894
Cs10 -0.00221 -0.00228 -0.00355
Cs11 0.00139 0.00047 0.00750
Cs12 -0.00197 0.00184 -0.00294
Cs13 -0.00238 -0.00145 0.00522
Cs14 0.00134 -0.00144 -0.00300
Cs15 0.00074 -0.00008 -0.00582

O13 moved by -0.00407 -0.00002 -0.01444
O1 -0.00374 -0.00058 0.00396
O2 -0.00009 0.00161 -0.00348
O3 -0.00090 -0.00219 -0.00615
O4 0.00023 0.00261 0.00374
O5 0.00179 0.00011 -0.00454
O6 0.00053 -0.00026 -0.00324
O7 0.00062 0.00056 -0.00255
O8 0.00027 -0.00196 -0.00354
O9 -0.00178 0.00131 0.00811
O10 0.00292 0.00118 0.00475
O11 -0.00048 0.00010 -0.00516
O12 0.00064 -0.00089 0.00342
O13 0.10043 -0.10444 0.38118
O14 -0.00158 -0.00253 0.00432
O15 -0.00158 0.00026 -0.00355
O16 -0.05033 -0.00877 -0.00303
O17 -0.00445 -0.00059 -0.00436
O18 0.00245 0.00144 -0.00573
O19 -0.00154 0.00012 -0.00235
O20 0.00044 0.00056 -0.00363
O21 0.01238 0.05367 0.00749
O22 -0.00041 -0.00131 -0.00537
O23 -0.00034 0.00080 -0.00297
O24 0.02707 -0.02344 -0.02707
Na1 -0.00236 0.00273 0.00319
Na2 -0.00054 -0.00014 0.00266
Na3 -0.00059 -0.00001 0.00351
P1 -0.00030 -0.00026 0.00759
V1 0.00597 0.00134 0.00157
V2 -0.00304 -0.00269 0.00031
As1 0.00322 -0.00153 -0.00756
Nb1 -0.08290 0.07539 -0.34561
Nb2 0.00083 0.00047 0.00712
Cs1 -0.00240 0.00362 -0.00510
Cs2 -0.00003 0.00020 0.00359
Cs3 -0.00299 -0.00152 0.00354
Cs4 0.00121 0.00291 -0.00562
Cs5 0.00045 0.00000 0.00391
Cs6 -0.00055 -0.00025 -0.00398
Cs7 0.00085 0.00015 0.00177
Cs8 -0.00036 0.00003 0.00193
Cs9 -0.00011 0.00062 -0.00702
Cs10 0.00136 0.00273 0.00331
Cs11 -0.00208 -0.00087 -0.00537
Cs12 0.00259 -0.00261 0.00410
Cs13 0.00188 -0.00010 -0.00556
Cs14 -0.00360 0.00288 0.00427
Cs15 0.00094 -0.00044 0.00322

O14 moved by 0.01500 -0.00002 0.00001
O1 -0.00383 0.00113 -0.00300
O2 0.00156 -0.00011 0.00026
O3 -0.00025 -0.00042 -0.00221
O4 -0.00175 0.00083 -0.00131
O5 0.00048 0.00152 0.00039
O6 0.00121 -0.00011 -0.00096
O7 0.00005 -0.00162 0.00107
O8 0.00007 -0.00164 -0.00038
O9 -0.00083 -0.00051 -0.00003
O10 0.00430 0.00211 0.00683
O11 0.00000 0.00061 0.00122
O12 -0.00099 0.00036 -0.00101
O13 0.00253 0.00044 -0.00375
O14 -0.11049 -0.05849 0.13486
O15 -0.00107 0.00017 -0.00053
O16 0.00357 -0.00033 -0.00214
O17 0.02274 0.00595 -0.02366
O18 0.00088 0.00073 -0.00126
O19 -0.01080 0.02130 0.00486
O20 -0.00052 0.00021 -0.00038
O21 0.00186 -0.00179 -0.00100
O22 -0.02471 -0.01664 -0.00639
O23 -0.00045 0.00067 -0.00082
O24 -0.00122 0.00106 0.00058
Na1 0.00021 -0.00003 0.00100
Na2 0.00211 0.00024 -0.00039
Na3 0.00131 0.00029 0.00045
P1 -0.00135 -0.00062 0.00013
V1 0.11858 0.03824 -0.09754
V2 -0.00386 -0.00204 -0.00438
As1 0.00465 0.00010 0.00201
Nb1 -0.00278 -0.00021 0.00229
Nb2 0.00054 0.00046 0.00135
Cs1 -0.00199 -0.00194 -0.00147
Cs2 -0.00160 0.00095 0.00078
Cs3 -0.00029 0.00040 0.00100
Cs4 -0.00088 0.00292 -0.00280
Cs5 -0.00153 -0.00065 0.00078
Cs6 -0.00066 -0.00002 0.00020
Cs7 0.00192 -0.00075 -0.00089
Cs8 -0.00042 -0.00011 -0.00055
Cs9 0.00631 0.00640 -0.00446
Cs10 -0.00043 0.00012 0.00097
Cs11 0.00131 0.00106 0.00054
Cs12 0.00041 -0.00030 0.00200
Cs13 0.00144 -0.00074 -0.00035
Cs14 -0.00616 0.00121 -0.00202
Cs15 0.00084 -0.00039 0.00010

O14 moved by -0.01500 0.00002 -0.00001
O1 0.00096 -0.00225 0.00252
O2 -0.00458 0.00025 -0.00032
O3 0.00052 0.00020 0.00144
O4 0.00258 0.00078 -0.00018
O5 0.00153 0.00095 -0.00219
O6 0.00082 -0.00007 0.00093
O7 -0.00002 -0.00131 -0.00102
O8 -0.00018 -0.00140 0.00113
O9 0.00271 -0.00126 -0.00224
O10 -0.00271 -0.00085 -0.00132
O11 0.00112 0.00090 0.00212
O12 0.00059 -0.00035 0.00092
O13 -0.00430 0.00178 -0.00351
O14 0.10834 0.05773 -0.13564
O15 -0.00155 0.00020 0.00153
O16 0.00168 0.00091 0.00184
O17 -0.02051 -0.00610 0.02383
O18 0.00052 0.00026 0.00039
O19 0.01095 -0.01964 -0.00520
O20 -0.00055 -0.00197 0.00247
O21 -0.00209 -0.00101 0.00113
O22 0.02341 0.01615 0.00493
O23 -0.00043 0.00196 0.00122
O24 -0.00285 0.00229 0.00349
Na1 0.00014 0.00003 -0.00020
Na2 -0.00196 0.00097 -0.00040
Na3 -0.00142 -0.00086 -0.00060
P1 -0.00045 -0.00066 -0.00258
V1 -0.11589 -0.03976 0.09975
V2 0.00198 -0.00006 0.00223
As1 -0.00316 0.00146 0.00071
Nb1 0.00359 -0.00274 -0.00190
Nb2 0.00066 0.00021 -0.00290
Cs1 0.00309 0.00221 0.00231
Cs2 0.00084 -0.00087 -0.00147
Cs3 -0.00022 0.00033 -0.00066
Cs4 0.00117 -0.00295 0.00375
Cs5 0.00150 0.00091 -0.00141
Cs6 0.00122 0.00047 -0.00061
Cs7 -0.00094 0.00124 0.00087
Cs8 -0.00033 -0.00002 -0.00123
Cs9 -0.00655 -0.00567 0.00624
Cs10 -0.00044 0.00030 -0.00121
Cs11 -0.00183 -0.00147 0.00151
Cs12 0.00019 -0.00043 -0.00084
Cs13 -0.00206 -0.00084 0.00004
Cs14 0.00406 0.00018 0.00308
Cs15 0.00083 -0.00013 -0.00271

O14 moved by 0.00022 0.01500 -0.00002
O1 -0.00215 0.00242 -0.00105
O2 -0.00125 0.00092 0.00083
O3 -0.00021 -0.00032 -0.00194
O4 -0.00060 0.00259 -0.00307
O5 0.00107 0.00026 0.00012
O6 0.00107 -0.00005 -0.00078
O7 -0.00107 0.00137 0.00031
O8 0.00002 -0.00191 -0.00053
O9 0.00059 0.00136 -0.00007
O10 0.00217 0.00441 0.00724
O11 -0.00006 0.00057 0.00025
O12 -0.00063 0.00078 -0.00110
O13 -0.00047 -0.00135 -0.00184
O14 -0.06069 -0.10786 0.13211
O15 -0.00128 0.00004 -0.00054
O16 0.00250 -0.00129 -0.00088
O17 0.02080 -0.01310 0.00622
O18 0.00091 0.00070 -0.00156
O19 0.00843 0.02024 -0.02434
O20 -0.00054 0.00067 0.00017
O21 0.00133 -0.00406 -0.00236
O22 -0.01888 -0.01904 -0.00639
O23 -0.00044 0.00067 -0.00054
O24 -0.00146 0.00115 0.00091
Na1 0.00022 -0.00008 0.00098
Na2 0.00182 -0.00060 0.00121
Na3 0.00074 0.00073 0.00070
P1 -0.00096 -0.00017 0.00085
V1 0.04169 0.11080 -0.09406
V2 -0.00165 -0.00356 -0.00487
As1 0.00202 -0.00280 0.00228
Nb1 -0.00063 0.00277 0.00070
Nb2 0.00067 0.00036 0.00078
Cs1 -0.00181 -0.00202 -0.00147
Cs2 -0.00082 0.00099 0.00019
Cs3 -0.00028 0.00045 0.00125
Cs4 0.00268 0.00044 0.00010
Cs5 -0.00126 -0.00092 0.00100
Cs6 -0.00003 -0.00079 0.00021
Cs7 0.00091 -0.00482 -0.00282
Cs8 -0.00044 -0.00020 -0.00050
Cs9 0.00716 0.00760 -0.00594
Cs10 -0.00046 0.00008 0.00068
Cs11 0.00265 -0.00090 -0.00299
Cs12 0.00037 -0.00026 0.00202
Cs13 -0.00023 0.00100 -0.00029
Cs14 -0.00235 0.00306 -0.00121
Cs15 0.00081 -0.00035 0.00005

O14 moved by -0.00022 -0.01500 0.00002
O1 -0.00072 -0.00355 0.00057
O2 -0.00181 -0.00079 -0.00088
O3 0.00049 0.00010 0.00118
O4 0.00143 -0.00098 0.00156
O5 0.00095 0.00216 -0.00192
O6 0.00094 -0.00013 0.00074
O7 0.00110 -0.00425 -0.00026
O8 -0.00013 -0.00114 0.00127
O9 0.00129 -0.00313 -0.00221
O10 -0.00056 -0.00315 -0.00170
O11 0.00119 0.00094 0.00306
O12 0.00023 -0.00076 0.00100
O13 -0.00131 0.00356 -0.00537
O14 0.05965 0.10579 -0.13225
O15 -0.00135 0.00033 0.00153
O16 0.00276 0.00185 0.00059
O17 -0.01821 0.01310 -0.00685
O18 0.00049 0.00030 0.00068
O19 -0.00853 -0.01901 0.02482
O20 -0.00052 -0.00243 0.00195
O21 -0.00155 0.00123 0.00246
O22 0.01766 0.01838 0.00488
O23 -0.00044 0.00195 0.00095
O24 -0.00260 0.00220 0.00316
Na1 0.00013 0.00008 -0.00019
Na2 -0.00170 0.00179 -0.00200
Na3 -0.00086 -0.00128 -0.00083
P1 -0.00083 -0.00110 -0.00327
V1 -0.04054 -0.11033 0.09582
V2 -0.00022 0.00146 0.00269
As1 -0.00055 0.00435 0.00047
Nb1 0.00143 -0.00567 -0.00036
Nb2 0.00055 0.00032 -0.00235
Cs1 0.00294 0.00226 0.00231
Cs2 0.00007 -0.00088 -0.00085
Cs3 -0.00024 0.00028 -0.00090
Cs4 -0.00228 -0.00049 0.00086
Cs5 0.00125 0.00116 -0.00162
Cs6 0.00058 0.00123 -0.00062
Cs7 0.00005 0.00530 0.00276
Cs8 -0.00031 0.00006 -0.00128
Cs9 -0.00720 -0.00688 0.00761
Cs10 -0.00041 0.00033 -0.00091
Cs11 -0.00313 0.00030 0.00500
Cs12 0.00023 -0.00047 -0.00085
Cs13 -0.00039 -0.00257 -0.00001
Cs14 0.00014 -0.00165 0.00222
Cs15 0.00086 -0.00017 -0.00266

O14 moved by 0.00407 0.00002 0.01444
O1 -0.00089 -0.00241 0.00211
O2 -0.00348 0.00016 -0.00226
O3 0.00126 0.00071 0.00460
O4 0.00129 -0.00219 0.00231
O5 0.00315 0.00452 -0.00288
O6 0.00042 0.00002 0.00218
O7 0.00161 -0.00463 -0.00179
O8 -0.00029 -0.00105 0.00307
O9 0.00213 -0.00108 -0.00214
O10 -0.00163 -0.00195 -0.00787
O11 0.00228 0.00104 0.00597
O12 0.00056 -0.00058 0.00296
O13 -0.00143 0.00288 -0.00669
O14 0.10429 0.11163 -0.30640
O15 -0.00159 0.00016 0.00346
O16 -0.00108 0.00093 0.00284
O17 -0.04011 0.01395 -0.01634
O18 -0.00002 -0.00038 0.00400
O19 0.00488 -0.04071 -0.01075
O20 -0.00094 -0.00350 0.00466
O21 -0.00120 -0.00085 0.00262
O22 0.00763 0.00386 0.03423
O23 -0.00048 0.00312 0.00306
O24 -0.00137 0.00265 0.00537
Na1 -0.00047 -0.00036 -0.00204
Na2 -0.00332 0.00340 -0.00294
Na3 -0.00254 -0.00226 -0.00299
P1 -0.00040 -0.00085 -0.00779
V1 -0.06890 -0.08405 0.28721
V2 -0.00029 0.00032 0.00783
As1 -0.00045 0.00391 -0.00139
Nb1 0.00342 -0.00347 -0.00130
Nb2 0.00105 -0.00004 -0.00671
Cs1 0.00036 -0.00035 0.00642
Cs2 0.00145 -0.00200 -0.00299
Cs3 -0.00052 0.00060 -0.00286
Cs4 -0.00297 0.00141 0.00584
Cs5 0.00250 0.00220 -0.00264
Cs6 0.00064 0.00076 -0.00131
Cs7 0.00024 0.00037 0.00158
Cs8 -0.00042 0.00000 -0.00234
Cs9 -0.00211 -0.00186 0.00469
Cs10 0.00000 0.00006 -0.00303
Cs11 0.00040 -0.00173 0.00736
Cs12 0.00042 -0.00026 -0.00263
Cs13 -0.00223 -0.00270 -0.00497
Cs14 -0.00168 0.00050 0.00569
Cs15 0.00085 0.00009 -0.00499

O14 moved by -0.00407 -0.00002 -0.01444
O1 -0.00193 0.00126 -0.00254
O2 0.00041 -0.00003 0.00219
O3 -0.00098 -0.00093 -0.00535
O4 -0.00042 0.00382 -0.00379
O5 -0.00114 -0.00208 0.00105
O6 0.00160 -0.00021 -0.00222
O7 -0.00157 0.00170 0.00182
O8 0.00018 -0.00198 -0.00233
O9 -0.00023 -0.00071 -0.00013
O10 0.00317 0.00318 0.01334
O11 -0.00114 0.00047 -0.00266
O12 -0.00094 0.00058 -0.00303
O13 -0.00039 -0.00065 -0.00051
O14 -0.09763 -0.10637 0.29454
O15 -0.00104 0.00022 -0.00245
O16 0.00637 -0.00034 -0.00312
O17 0.04194 -0.01347 0.01532
O18 0.00142 0.00138 -0.00488
O19 -0.00451 0.04164 0.01012
O20 -0.00012 0.00171 -0.00257
O21 0.00094 -0.00193 -0.00247
O22 -0.00888 -0.00446 -0.03477
O23 -0.00040 -0.00047 -0.00265
O24 -0.00273 0.00071 -0.00128
Na1 0.00082 0.00037 0.00284
Na2 0.00340 -0.00217 0.00216
Na3 0.00238 0.00167 0.00285
P1 -0.00139 -0.00043 0.00535
V1 0.06287 0.07678 -0.27348
V2 -0.00154 -0.00239 -0.00994
As1 0.00186 -0.00234 0.00410
Nb1 -0.00258 0.00049 0.00160
Nb2 0.00017 0.00070 0.00514
Cs1 0.00077 0.00061 -0.00557
Cs2 -0.00218 0.00206 0.00231
Cs3 0.00001 0.00012 0.00320
Cs4 0.00334 -0.00148 -0.00490
Cs5 -0.00248 -0.00192 0.00201
Cs6 -0.00007 -0.00030 0.00089
Cs7 0.00071 0.00019 -0.00156
Cs8 -0.00033 -0.00014 0.00056
Cs9 0.00191 0.00253 -0.00282
Cs10 -0.00087 0.00037 0.00279
Cs11 -0.00096 0.00132 -0.00533
Cs12 0.00017 -0.00048 0.00377
Cs13 0.00159 0.00112 0.00464
Cs14 -0.00039 0.00089 -0.00459
Cs15 0.00082 -0.00060 0.00235

O15 moved by 0.01500 -0.00002 0.00001
O1 -0.00301 -0.00137 0.00152
O2 -0.00499 0.00015 -0.00217
O3 0.00266 -0.00073 0.00072
O4 -0.00070 0.00038 -0.00119
O5 -0.00019 -0.00052 0.00156
O6 0.00188 -0.00164 0.00009
O7 -0.00129 0.00013 0.00115
O8 0.02610 -0.03786 0.00019
O9 0.00064 -0.00077 -0.00148
O10 0.00071 0.00053 0.00294
O11 0.04399 0.00207 0.03023
O12 -0.00213 0.00044 -0.00146
O13 -0.00088 0.00128 -0.00334
O14 -0.00054 -0.00072 0.00053
O15 -0.53720 0.09127 -0.00735
O16 0.00356 0.00085 0.00151
O17 0.00249 -0.00006 -0.00160
O18 0.05355 0.00736 -0.02700
O19 0.00076 0.00125 -0.00039
O20 0.00249 -0.00172 0.00030
O21 0.00088 -0.00111 -0.00034
O22 0.00305 -0.00034 0.00077
O23 0.00373 0.00173 0.00012
O24 0.00107 0.00150 0.00143
Na1 -0.00320 -0.00295 0.00226
Na2 -0.00345 -0.00158 -0.00280
Na3 -0.00429 0.00251 -0.00292
P1 0.40928 -0.06101 0.00729
V1 -0.00134 -0.00098 -0.00024
V2 0.00281 -0.00106 -0.00220
As1 0.00362 0.00110 0.00229
Nb1 -0.00191 -0.00173 -0.00051
Nb2 -0.00441 0.00206 -0.00148
Cs1 0.00063 0.00003 0.00095
Cs2 0.00384 0.00064 -0.00112
Cs3 -0.00310 0.00270 0.00316
Cs4 0.00026 0.00004 0.00075
Cs5 0.00362 -0.00053 -0.00108
Cs6 -0.00044 0.00041 -0.00027
Cs7 -0.00032 0.00038 0.00011
Cs8 0.00108 -0.00024 -0.00169
Cs9 -0.00018 0.00041 0.00074
Cs10 0.00358 -0.00130 0.00026
Cs11 -0.00033 -0.00029 0.00084
Cs12 0.00357 -0.00096 0.00006
Cs13 0.00046 -0.00088 0.00125
Cs14 -0.00029 0.00104 -0.00121
Cs15 -0.00610 0.00009 -0.00116

O15 moved by -0.01500 0.00002 -0.00001
O1 0.00018 0.00024 -0.00200
O2 0.00198 -0.00002 0.00214
O3 -0.00240 0.00050 -0.00145
O4 0.00156 0.00123 -0.00029
O5 0.00223 0.00298 -0.00339
O6 0.00007 0.00147 -0.00012
O7 0.00134 -0.00307 -0.00111
O8 -0.02637 0.03552 0.00058
O9 0.00126 -0.00102 -0.00080
O10 0.00087 0.00071 0.00254
O11 -0.04382 -0.00059 -0.02778
O12 0.00176 -0.00044 0.00139
O13 -0.00091 0.00095 -0.00389
O14 -0.00102 -0.00077 0.00123
O15 0.58583 -0.10162 0.00982
O16 0.00167 -0.00029 -0.00182
O17 -0.00020 0.00013 0.00112
O18 -0.05345 -0.00656 0.02704
O19 -0.00061 0.00013 0.00015
O20 -0.00357 -0.00012 0.00181
O21 -0.00112 -0.00168 0.00048
O22 -0.00433 -0.00025 -0.00210
O23 -0.00461 0.00097 0.00029
O24 -0.00519 0.00186 0.00272
Na1 0.00353 0.00298 -0.00150
Na2 0.00355 0.00282 0.00202
Na3 0.00413 -0.00313 0.00278
P1 -0.46019 0.07000 -0.01125
V1 0.00342 0.00059 0.00007
V2 -0.00470 -0.00102 0.00007
As1 -0.00220 0.00047 0.00042
Nb1 0.00279 -0.00125 0.00082
Nb2 0.00570 -0.00137 -0.00011
Cs1 0.00050 0.00023 -0.00009
Cs2 -0.00459 -0.00054 0.00040
Cs3 0.00258 -0.00200 -0.00285
Cs4 0.00019 -0.00016 0.00026
Cs5 -0.00361 0.00077 0.00041
Cs6 0.00101 0.00003 -0.00015
Cs7 0.00129 0.00011 -0.00013
Cs8 -0.00187 0.00009 -0.00010
Cs9 -0.00014 0.00013 0.00123
Cs10 -0.00447 0.00171 -0.00047
Cs11 -0.00027 -0.00005 0.00126
Cs12 -0.00295 0.00026 0.00114
Cs13 -0.00109 -0.00069 -0.00154
Cs14 -0.00195 0.00035 0.00225
Cs15 0.00820 -0.00062 -0.00145

O15 moved by 0.00022 0.01500 -0.00002
O1 -0.00060 0.00168 -0.00139
O2 -0.00174 0.00278 -0.00074
O3 -0.00045 0.00138 0.00044
O4 0.00047 0.00189 0.00007
O5 0.00104 0.00284 -0.00297
O6 -0.00035 0.00496 0.00046
O7 0.00030 0.00022 0.00081
O8 -0.05835 0.02761 -0.00014
O9 0.00103 -0.00062 -0.00122
O10 0.00071 0.00063 0.00222
O11 0.01274 -0.01726 0.00771
O12 0.00059 0.00157 -0.00036
O13 -0.00088 0.00098 -0.00370
O14 -0.00079 -0.00088 0.00084
O15 0.08583 -0.11863 0.01115
O16 0.00204 -0.00153 -0.00064
O17 0.00152 -0.00157 -0.00058
O18 0.01974 -0.01676 -0.00853
O19 -0.00050 -0.00011 0.00040
O20 -0.00117 0.00039 0.00042
O21 -0.00031 -0.00271 0.00126
O22 -0.00036 -0.00122 -0.00095
O23 -0.00202 0.00467 0.00064
O24 -0.00182 0.00090 0.00131
Na1 -0.00048 -0.00078 0.00070
Na2 -0.00013 0.00027 -0.00069
Na3 0.00173 0.00071 0.00249
P1 -0.05773 0.10873 -0.00201
V1 0.00089 0.00107 -0.00004
V2 -0.00095 -0.00318 -0.00018
As1 -0.00019 -0.00117 0.00154
Nb1 0.00084 0.00059 0.00040
Nb2 0.00275 -0.00529 -0.00164
Cs1 0.00054 0.00006 0.00006
Cs2 -0.00071 0.00397 -0.00118
Cs3 0.00113 0.00024 -0.00219
Cs4 0.00020 -0.00003 0.00065
Cs5 -0.00016 0.00268 0.00251
Cs6 0.00062 -0.00041 -0.00005
Cs7 0.00044 -0.00044 0.00022
Cs8 -0.00191 -0.00607 -0.00112
Cs9 -0.00015 0.00028 0.00085
Cs10 -0.00141 0.00528 -0.00428
Cs11 -0.00027 -0.00020 0.00124
Cs12 -0.00117 -0.00108 -0.00319
Cs13 -0.00044 -0.00023 0.00015
Cs14 -0.00101 0.00132 0.00067
Cs15 0.00091 0.00247 -0.00140

O15 moved by -0.00022 -0.01500 0.00002
O1 -0.00228 -0.00284 0.00095
O2 -0.00134 -0.00264 0.00066
O3 0.00075 -0.00159 -0.00117
O4 0.00037 -0.00030 -0.00155
O5 0.00098 -0.00041 0.00115
O6 0.00242 -0.00517 -0.00049
O7 -0.00028 -0.00313 -0.00077
O8 0.05702 -0.02999 0.00092
O9 0.00086 -0.00116 -0.00106
O10 0.00086 0.00060 0.00325
O11 -0.01117 0.01887 -0.00422
O12 -0.00099 -0.00156 0.00028
O13 -0.00091 0.00126 -0.00354
O14 -0.00077 -0.00060 0.00092
O15 -0.08958 0.11947 -0.01018
O16 0.00324 0.00213 0.00037
O17 0.00082 0.00164 0.00007
O18 -0.01794 0.01794 0.00759
O19 0.00068 0.00152 -0.00064
O20 0.00013 -0.00215 0.00168
O21 0.00007 -0.00010 -0.00112
O22 -0.00086 0.00062 -0.00029
O23 0.00114 -0.00204 -0.00022
O24 -0.00223 0.00246 0.00275
Na1 0.00080 0.00074 0.00012
Na2 0.00020 0.00091 -0.00015
Na3 -0.00191 -0.00124 -0.00266
P1 0.05722 -0.11142 -0.00043
V1 0.00113 -0.00150 -0.00018
V2 -0.00088 0.00109 -0.00194
As1 0.00166 0.00274 0.00119
Nb1 -0.00004 -0.00355 -0.00005
Nb2 -0.00160 0.00596 0.00006
Cs1 0.00059 0.00020 0.00081
Cs2 0.00006 -0.00368 0.00025
Cs3 -0.00165 0.00052 0.00254
Cs4 0.00025 -0.00009 0.00037
Cs5 0.00023 -0.00253 -0.00335
Cs6 -0.00007 0.00086 -0.00037
Cs7 0.00052 0.00094 -0.00024
Cs8 0.00121 0.00595 -0.00066
Cs9 -0.00017 0.00026 0.00111
Cs10 0.00063 -0.00509 0.00435
Cs11 -0.00033 -0.00015 0.00085
Cs12 0.00178 0.00043 0.00440
Cs13 -0.00017 -0.00134 -0.00042
Cs14 -0.00121 0.00007 0.00034
Cs15 0.00075 -0.00297 -0.00124

O15 moved by 0.00407 0.00002 0.01444
O1 -0.00312 -0.00174 0.00378
O2 -0.00026 0.00050 0.00212
O3 0.00062 -0.00179 -0.00401
O4 -0.00055 0.00030 0.00064
O5 0.00131 0.00032 -0.00057
O6 0.00108 -0.00093 -0.00432
O7 0.00012 0.00021 0.00177
O8 0.00525 -0.01040 -0.01958
O9 -0.00013 -0.00028 0.00112
O10 0.00166 0.00128 0.00624
O11 0.05762 0.00231 0.01297
O12 -0.00185 -0.00091 0.00100
O13 -0.00020 0.00041 0.00031
O14 -0.00171 -0.00171 0.00402
O15 -0.16052 0.03662 -0.10533
O16 0.00479 0.00128 0.00323
O17 0.00015 -0.00009 0.00150
O18 -0.02813 -0.00290 -0.01043
O19 -0.00039 0.00098 0.00110
O20 0.00052 0.00080 -0.00224
O21 0.00058 -0.00081 0.00095
O22 0.00144 -0.00043 0.00114
O23 0.00034 0.00096 -0.00188
O24 -0.00177 0.00218 0.00335
Na1 0.00062 0.00077 0.00067
Na2 -0.00234 -0.00135 -0.00185
Na3 -0.00217 0.00240 0.00013
P1 0.12529 -0.01873 0.09986
V1 0.00198 -0.00024 -0.00358
V2 -0.00211 -0.00217 -0.00395
As1 0.00373 0.00117 -0.00158
Nb1 -0.00225 -0.00232 -0.00438
Nb2 -0.00055 0.00105 0.00551
Cs1 0.00060 0.00015 -0.00167
Cs2 0.00017 -0.00221 0.00358
Cs3 -0.00042 -0.00001 0.00135
Cs4 0.00037 0.00000 -0.00124
Cs5 0.00127 0.00234 0.00629
Cs6 -0.00050 0.00052 -0.00123
Cs7 0.00077 0.00023 -0.00032
Cs8 -0.00020 -0.00050 0.00161
Cs9 -0.00035 0.00049 -0.00105
Cs10 0.00118 -0.00515 0.00706
Cs11 -0.00032 -0.00030 -0.00097
Cs12 0.00058 -0.00224 0.00020
Cs13 0.00036 -0.00096 -0.00168
Cs14 -0.00117 0.00106 -0.00216
Cs15 -0.00141 -0.00015 0.00258

O15 moved by -0.00407 -0.00002 -0.01444
O1 0.00024 0.00058 -0.00420
O2 -0.00280 -0.00038 -0.00218
O3 -0.00032 0.00157 0.00325
O4 0.00138 0.00130 -0.00212
O5 0.00070 0.00211 -0.00122
O6 0.00093 0.00074 0.00427
O7 -0.00008 -0.00314 -0.00173
O8 -0.00496 0.00711 0.02052
O9 0.00202 -0.00150 -0.00340
O10 -0.00009 -0.00004 -0.00076
O11 -0.05785 -0.00099 -0.00996
O12 0.00143 0.00092 -0.00109
O13 -0.00158 0.00183 -0.00754
O14 0.00015 0.00023 -0.00226
O15 0.15976 -0.03578 0.10502
O16 0.00049 -0.00069 -0.00349
O17 0.00217 0.00016 -0.00200
O18 0.02992 0.00387 0.00927
O19 0.00056 0.00042 -0.00134
O20 -0.00158 -0.00260 0.00436
O21 -0.00081 -0.00198 -0.00081
O22 -0.00269 -0.00016 -0.00241
O23 -0.00119 0.00167 0.00230
O24 -0.00226 0.00118 0.00071
Na1 -0.00030 -0.00081 0.00014
Na2 0.00242 0.00256 0.00105
Na3 0.00199 -0.00299 -0.00032
P1 -0.12869 0.01795 -0.10065
V1 0.00007 -0.00018 0.00337
V2 0.00027 0.00010 0.00181
As1 -0.00224 0.00041 0.00431
Nb1 0.00303 -0.00064 0.00472
Nb2 0.00174 -0.00035 -0.00708
Cs1 0.00053 0.00011 0.00254
Cs2 -0.00082 0.00246 -0.00437
Cs3 -0.00013 0.00077 -0.00097
Cs4 0.00008 -0.00012 0.00225
Cs5 -0.00115 -0.00234 -0.00724
Cs6 0.00104 -0.00007 0.00081
Cs7 0.00019 0.00027 0.00029
Cs8 -0.00054 0.00037 -0.00340
Cs9 0.00003 0.00005 0.00301
Cs10 -0.00194 0.00514 -0.00692
Cs11 -0.00028 -0.00004 0.00306
Cs12 0.00006 0.00157 0.00103
Cs13 -0.00096 -0.00061 0.00141
Cs14 -0.00105 0.00032 0.00319
Cs15 0.00311 -0.00036 -0.00522

O16 moved by 0.01500 -0.00002 0.00001
O1 -0.00216 0.00209 -0.00103
O2 -0.00206 -0.00007 0.00071
O3 -0.00142 -0.00137 -0.00360
O4 0.00396 -0.00313 -0.00122
O5 0.00093 0.00157 -0.00041
O6 -0.00225 0.00054 0.00245
O7 -0.00039 -0.00157 0.00026
O8 0.00122 -0.00231 0.00049
O9 0.00369 0.00006 -0.00329
O10 -0.00111 0.00052 0.00227
O11 0.00126 0.00076 0.00315
O12 0.00275 0.00058 0.00075
O13 0.00526 -0.01530 0.04962
O14 0.00019 -0.00088 -0.00326
O15 -0.00035 -0.00043 0.00249
O16 -0.42596 -0.06649 -0.06132
O17 0.00334 -0.00027 0.00066
O18 0.00361 0.00027 0.00113
O19 0.00069 0.00111 -0.00013
O20 -0.00056 -0.00123 0.00107
O21 0.00055 0.05435 -0.00737
O22 -0.00111 -0.00038 -0.00117
O23 -0.00078 0.00191 -0.00003
O24 0.03021 -0.02444 -0.03300
Na1 -0.00420 0.00187 0.00176
Na2 0.00007 0.00074 -0.00053
Na3 -0.00018 -0.00036 -0.00030
P1 -0.00286 0.00039 -0.00370
V1 -0.00102 -0.00082 0.00225
V2 -0.00032 -0.00109 -0.00116
As1 -0.00235 0.00161 0.00172
Nb1 0.37552 0.05012 0.05382
Nb2 0.00450 0.00040 0.00050
Cs1 -0.00224 0.00193 -0.00085
Cs2 -0.00029 0.00002 -0.00105
Cs3 -0.00460 -0.00055 0.00257
Cs4 -0.00287 -0.00096 -0.00074
Cs5 0.00004 0.00013 -0.00107
Cs6 0.00117 -0.00071 0.00007
Cs7 0.00028 0.00020 0.00001
Cs8 -0.00112 -0.00025 -0.00148
Cs9 0.00565 0.00212 0.00223
Cs10 0.00294 -0.00042 -0.00196
Cs11 0.00354 -0.00069 0.00391
Cs12 0.00384 0.00172 -0.00062
Cs13 0.00344 -0.00104 -0.00371
Cs14 -0.00003 0.00007 -0.00133
Cs15 0.00160 -0.00031 0.00044

O16 moved by -0.01500 0.00002 -0.00001
O1 -0.00060 -0.00320 0.00055
O2 -0.00101 0.00020 -0.00075
O3 0.00166 0.00115 0.00283
O4 -0.00304 0.00479 -0.00027
O5 0.00109 0.00088 -0.00140
O6 0.00422 -0.00071 -0.00243
O7 0.00043 -0.00136 -0.00022
O8 -0.00130 -0.00073 0.00026
O9 -0.00174 -0.00189 0.00098
O10 0.00265 0.00071 0.00318
O11 -0.00011 0.00076 0.00019
O12 -0.00307 -0.00058 -0.00085
O13 -0.00733 0.01712 -0.05576
O14 -0.00171 -0.00059 0.00501
O15 -0.00224 0.00079 -0.00144
O16 0.40419 0.06166 0.05543
O17 -0.00099 0.00034 -0.00114
O18 -0.00216 0.00072 -0.00204
O19 -0.00051 0.00028 -0.00012
O20 -0.00051 -0.00056 0.00105
O21 -0.00113 -0.05594 0.00727
O22 -0.00015 -0.00021 -0.00009
O23 -0.00011 0.00076 0.00045
O24 -0.03398 0.02726 0.03631
Na1 0.00454 -0.00183 -0.00093
Na2 0.00003 0.00048 -0.00028
Na3 0.00004 -0.00023 0.00014
P1 0.00098 -0.00168 0.00126
V1 0.00304 0.00041 -0.00247
V2 -0.00151 -0.00099 -0.00095
As1 0.00365 -0.00003 0.00105
Nb1 -0.34621 -0.04782 -0.04815
Nb2 -0.00322 0.00027 -0.00208
Cs1 0.00336 -0.00163 0.00167
Cs2 -0.00045 0.00006 0.00035
Cs3 0.00407 0.00125 -0.00217
Cs4 0.00332 0.00081 0.00170
Cs5 -0.00004 0.00013 0.00042
Cs6 -0.00054 0.00110 -0.00047
Cs7 0.00067 0.00030 -0.00004
Cs8 0.00036 0.00011 -0.00032
Cs9 -0.00595 -0.00153 -0.00022
Cs10 -0.00385 0.00077 0.00161
Cs11 -0.00417 0.00030 -0.00171
Cs12 -0.00328 -0.00238 0.00170
Cs13 -0.00528 -0.00061 0.00363
Cs14 -0.00218 0.00131 0.00235
Cs15 0.00011 -0.00021 -0.00307

O16 moved by 0.00022 0.01500 -0.00002
O1 0.00085 0.00581 -0.00108
O2 -0.00140 0.00015 0.00023
O3 -0.00059 0.00080 0.00010
O4 -0.00028 0.00447 -0.00095
O5 0.00090 0.00119 -0.00057
O6 0.00020 0.00234 0.00095
O7 -0.00041 -0.00078 -0.00007
O8 -0.00019 -0.00277 -0.00023
O9 0.00183 0.00037 -0.00153
O10 0.00173 0.00227 0.00421
O11 0.00077 0.00044 0.00209
O12 0.00105 0.00199 -0.00062
O13 -0.00540 -0.00739 0.00756
O14 -0.00139 -0.00230 0.00165
O15 -0.00074 -0.00165 0.00139
O16 -0.06689 -0.05761 -0.01961
O17 0.00141 -0.00014 -0.00004
O18 0.00153 -0.00071 0.00033
O19 0.00071 -0.00029 -0.00061
O20 -0.00063 -0.00109 0.00144
O21 0.02104 -0.00073 0.00411
O22 -0.00064 -0.00033 -0.00048
O23 -0.00061 0.00214 0.00007
O24 -0.00501 -0.01166 -0.01064
Na1 -0.00051 0.00037 0.00042
Na2 0.00008 0.00069 -0.00047
Na3 -0.00002 -0.00030 -0.00019
P1 -0.00173 0.00139 -0.00209
V1 0.00091 0.00083 -0.00068
V2 -0.00085 -0.00167 -0.00215
As1 -0.00278 -0.00509 0.00232
Nb1 0.05522 0.06557 0.00802
Nb2 0.00152 -0.00098 -0.00142
Cs1 0.00029 0.00038 0.00054
Cs2 -0.00041 0.00005 -0.00035
Cs3 -0.00069 0.00001 0.00093
Cs4 -0.00018 -0.00030 0.00000
Cs5 -0.00001 0.00016 -0.00078
Cs6 0.00211 -0.00345 0.00012
Cs7 0.00050 -0.00007 -0.00022
Cs8 -0.00065 -0.00061 -0.00124
Cs9 -0.00041 0.00160 0.00063
Cs10 -0.00008 0.00549 0.00274
Cs11 -0.00092 -0.00105 0.00520
Cs12 0.00151 0.00029 0.00259
Cs13 -0.00073 0.00089 -0.00051
Cs14 -0.00107 0.00101 0.00007
Cs15 0.00109 0.00029 -0.00118

O16 moved by -0.00022 -0.01500 0.00002
O1 -0.00374 -0.00702 0.00063
O2 -0.00165 -0.00002 -0.00030
O3 0.00089 -0.00100 -0.00083
O4 0.00109 -0.00288 -0.00053
O5 0.00112 0.00125 -0.00126
O6 0.00186 -0.00253 -0.00101
O7 0.00045 -0.00214 0.00011
O8 0.00006 -0.00027 0.00098
O9 0.00004 -0.00213 -0.00073
O10 -0.00013 -0.00103 0.00127
O11 0.00036 0.00107 0.00123
O12 -0.00147 -0.00197 0.00055
O13 0.00355 0.00981 -0.01515
O14 -0.00017 0.00082 0.00010
O15 -0.00190 0.00204 -0.00039
O16 0.07342 0.05913 0.01990
O17 0.00091 0.00021 -0.00048
O18 -0.00015 0.00171 -0.00118
O19 -0.00055 0.00170 0.00036
O20 -0.00043 -0.00069 0.00067
O21 -0.02087 -0.00237 -0.00387
O22 -0.00061 -0.00027 -0.00080
O23 -0.00027 0.00050 0.00035
O24 0.00082 0.01527 0.01490
Na1 0.00088 -0.00040 0.00035
Na2 0.00002 0.00052 -0.00033
Na3 -0.00012 -0.00028 0.00004
P1 -0.00004 -0.00266 -0.00037
V1 0.00115 -0.00125 0.00048
V2 -0.00101 -0.00042 0.00003
As1 0.00432 0.00666 0.00038
Nb1 -0.05590 -0.06964 -0.00785
Nb2 -0.00034 0.00165 -0.00016
Cs1 0.00086 -0.00014 0.00034
Cs2 -0.00032 0.00003 -0.00032
Cs3 0.00020 0.00074 -0.00062
Cs4 0.00065 0.00020 0.00102
Cs5 0.00000 0.00010 0.00016
Cs6 -0.00159 0.00393 -0.00054
Cs7 0.00046 0.00057 0.00020
Cs8 -0.00008 0.00048 -0.00053
Cs9 0.00005 -0.00091 0.00144
Cs10 -0.00085 -0.00530 -0.00327
Cs11 0.00031 0.00066 -0.00312
Cs12 -0.00094 -0.00087 -0.00156
Cs13 0.00028 -0.00244 0.00020
Cs14 -0.00116 0.00039 0.00099
Cs15 0.00058 -0.00080 -0.00147

O16 moved by 0.00407 0.00002 0.01444
O1 -0.00184 0.00069 -0.00497
O2 -0.00087 -0.00009 0.00126
O3 -0.00158 -0.00025 -0.00183
O4 0.00153 0.00009 -0.00376
O5 0.00054 0.00059 0.00117
O6 -0.00254 0.00080 0.00394
O7 0.00013 -0.00126 0.00135
O8 0.00143 -0.00210 0.00153
O9 0.00188 -0.00147 -0.00402
O10 0.00203 0.00126 0.00587
O11 0.00177 0.00111 0.00448
O12 0.00186 0.00099 -0.00312
O13 0.01898 -0.00010 0.00849
O14 -0.00243 -0.00145 0.00327
O15 0.00053 -0.00049 0.00393
O16 -0.16790 -0.03563 -0.07000
O17 0.00093 0.00014 0.00103
O18 0.00328 0.00014 0.00100
O19 -0.00022 0.00067 0.00110
O20 -0.00101 -0.00163 0.00300
O21 -0.00238 0.02380 -0.00815
O22 0.00004 0.00028 0.00165
O23 -0.00102 0.00207 0.00110
O24 -0.00041 -0.01614 -0.02689
Na1 -0.00174 0.00072 0.00177
Na2 -0.00001 0.00075 -0.00172
Na3 -0.00021 -0.00025 -0.00135
P1 -0.00443 0.00000 -0.00511
V1 0.00127 -0.00024 -0.00318
V2 -0.00128 -0.00092 -0.00442
As1 -0.00032 0.00068 0.00688
Nb1 0.15056 0.01870 0.08376
Nb2 0.00498 0.00028 -0.00232
Cs1 -0.00063 0.00120 -0.00053
Cs2 -0.00027 0.00010 -0.00235
Cs3 -0.00202 0.00019 0.00214
Cs4 -0.00096 -0.00085 -0.00006
Cs5 0.00006 0.00006 -0.00229
Cs6 0.00080 -0.00025 0.00186
Cs7 0.00064 0.00015 -0.00120
Cs8 -0.00130 -0.00029 -0.00233
Cs9 0.00105 0.00115 0.00390
Cs10 0.00087 0.00419 0.00584
Cs11 0.00199 0.00262 -0.00027
Cs12 0.00075 0.00101 0.00157
Cs13 -0.00355 -0.00114 0.00172
Cs14 -0.00108 0.00039 -0.00160
Cs15 0.00212 -0.00027 -0.00211

O16 moved by -0.00407 -0.00002 -0.01444
O1 -0.00100 -0.00183 0.00455
O2 -0.00218 0.00022 -0.00133
O3 0.00188 0.00003 0.00111
O4 -0.00069 0.00150 0.00230
O5 0.00149 0.00187 -0.00300
O6 0.00461 -0.00100 -0.00401
O7 -0.00009 -0.00166 -0.00132
O8 -0.00156 -0.00093 -0.00078
O9 0.00001 -0.00031 0.00175
O10 -0.00045 -0.00003 -0.00043
O11 -0.00064 0.00040 -0.00118
O12 -0.00227 -0.00100 0.00310
O13 -0.02033 0.00244 -0.01592
O14 0.00088 -0.00002 -0.00153
O15 -0.00319 0.00087 -0.00295
O16 0.16957 0.03577 0.07127
O17 0.00140 -0.00007 -0.00155
O18 -0.00192 0.00086 -0.00187
O19 0.00039 0.00073 -0.00136
O20 -0.00005 -0.00015 -0.00091
O21 0.00202 -0.02676 0.00833
O22 -0.00131 -0.00088 -0.00294
O23 0.00015 0.00057 -0.00069
O24 -0.00378 0.01938 0.03097
Na1 0.00211 -0.00073 -0.00101
Na2 0.00011 0.00047 0.00093
Na3 0.00007 -0.00033 0.00121
P1 0.00269 -0.00128 0.00269
V1 0.00077 -0.00018 0.00300
V2 -0.00058 -0.00116 0.00233
As1 0.00177 0.00090 -0.00421
Nb1 -0.14634 -0.02086 -0.08444
Nb2 -0.00382 0.00039 0.00075
Cs1 0.00176 -0.00094 0.00141
Cs2 -0.00047 -0.00002 0.00169
Cs3 0.00153 0.00054 -0.00184
Cs4 0.00142 0.00073 0.00108
Cs5 -0.00006 0.00020 0.00167
Cs6 -0.00024 0.00069 -0.00230
Cs7 0.00032 0.00034 0.00118
Cs8 0.00057 0.00015 0.00055
Cs9 -0.00139 -0.00049 -0.00184
Cs10 -0.00180 -0.00412 -0.00642
Cs11 -0.00260 -0.00299 0.00243
Cs12 -0.00018 -0.00164 -0.00055
Cs13 0.00302 -0.00042 -0.00204
Cs14 -0.00114 0.00100 0.00265
Cs15 -0.00047 -0.00024 -0.00051

O17 moved by 0.01500 -0.00002 0.00001
O1 -0.00253 -0.00048 -0.00135
O2 0.00024 -0.00222 0.00025
O3 0.00015 -0.00015 0.00009
O4 -0.00081 0.00118 -0.00051
O5 0.00454 0.00009 -0.00185
O6 -0.00307 -0.00059 -0.00254
O7 0.00446 -0.00150 -0.00011
O8 0.00135 -0.00119 -0.00005
O9 -0.00143 -0.00113 0.00007
O10 0.00371 -0.00027 0.00487
O11 0.00422 0.00081 0.00171
O12 -0.00043 0.00005 -0.00023
O13 0.00185 0.00172 0.00146
O14 0.02091 0.01869 -0.04850
O15 0.00005 0.00052 -0.00093
O16 0.00480 0.00051 -0.00101
O17 -0.43345 0.08463 0.02012
O18 0.00152 0.00087 -0.00119
O19 -0.00250 -0.05422 0.00009
O20 -0.00197 -0.00286 0.00450
O21 0.00075 -0.00195 0.00009
O22 0.02767 0.01777 0.04014
O23 -0.00182 0.00346 0.00213
O24 -0.00270 0.00197 0.00282
Na1 0.00007 0.00012 0.00042
Na2 -0.00542 0.00316 -0.00373
Na3 -0.00470 -0.00229 -0.00250
P1 -0.00338 -0.00140 -0.00074
V1 0.38257 -0.06695 -0.01369
V2 -0.00608 0.00102 -0.00193
As1 0.00240 0.00061 0.00119
Nb1 -0.00180 -0.00094 -0.00252
Nb2 0.00535 0.00046 -0.00229
Cs1 0.00629 -0.00149 0.00033
Cs2 0.00271 0.00071 0.00128
Cs3 -0.00036 0.00030 0.00009
Cs4 0.00516 0.00037 -0.00228
Cs5 0.00419 -0.00130 -0.00023
Cs6 -0.00033 0.00031 -0.00054
Cs7 0.00134 0.00092 -0.00108
Cs8 -0.00148 0.00015 -0.00055
Cs9 -0.00305 -0.00212 0.00319
Cs10 -0.00038 0.00022 0.00042
Cs11 -0.00415 0.00211 0.00414
Cs12 0.00035 -0.00035 0.00132
Cs13 0.00099 -0.00048 0.00117
Cs14 -0.00766 0.00104 0.00187
Cs15 0.00186 0.00015 -0.00337

O17 moved by -0.01500 0.00002 -0.00001
O1 -0.00034 -0.00066 0.00087
O2 -0.00318 0.00232 -0.00030
O3 0.00012 -0.00007 -0.00084
O4 0.00164 0.00043 -0.00097
O5 -0.00248 0.00242 0.00004
O6 0.00504 0.00040 0.00247
O7 -0.00436 -0.00150 0.00015
O8 -0.00143 -0.00183 0.00081
O9 0.00329 -0.00065 -0.00234
O10 -0.00209 0.00153 0.00062
O11 -0.00302 0.00070 0.00168
O12 0.00004 -0.00004 0.00016
O13 -0.00359 0.00051 -0.00871
O14 -0.02242 -0.01963 0.04909
O15 -0.00264 -0.00014 0.00192
O16 0.00047 0.00007 0.00070
O17 0.40506 -0.07679 -0.01897
O18 -0.00011 0.00013 0.00033
O19 0.00214 0.05435 -0.00028
O20 0.00088 0.00106 -0.00236
O21 -0.00097 -0.00084 0.00005
O22 -0.02866 -0.01788 -0.04042
O23 0.00092 -0.00079 -0.00170
O24 -0.00138 0.00139 0.00127
Na1 0.00028 -0.00012 0.00037
Na2 0.00550 -0.00189 0.00287
Na3 0.00453 0.00168 0.00229
P1 0.00152 0.00010 -0.00175
V1 -0.34890 0.05893 0.01201
V2 0.00409 -0.00310 -0.00019
As1 -0.00092 0.00096 0.00153
Nb1 0.00260 -0.00203 0.00287
Nb2 -0.00407 0.00021 0.00071
Cs1 -0.00519 0.00166 0.00046
Cs2 -0.00350 -0.00055 -0.00184
Cs3 -0.00016 0.00043 0.00024
Cs4 -0.00475 -0.00040 0.00316
Cs5 -0.00420 0.00149 -0.00035
Cs6 0.00088 0.00014 0.00012
Cs7 -0.00031 -0.00036 0.00106
Cs8 0.00071 -0.00028 -0.00123
Cs9 0.00272 0.00261 -0.00117
Cs10 -0.00049 0.00020 -0.00065
Cs11 0.00353 -0.00240 -0.00200
Cs12 0.00025 -0.00039 -0.00016
Cs13 -0.00159 -0.00109 -0.00145
Cs14 0.00474 0.00036 -0.00088
Cs15 -0.00016 -0.00067 0.00074

O17 moved by 0.00022 0.01500 -0.00002
O1 -0.00139 -0.00020 0.00016
O2 -0.00412 0.00551 -0.00011
O3 0.00015 -0.00002 -0.00039
O4 0.00128 0.00158 -0.00143
O5 0.00024 0.00206 -0.00125
O6 0.00141 0.00240 -0.00008
O7 -0.00032 0.00182 0.00040
O8 -0.00090 -0.00258 0.00091
O9 0.00041 0.00087 0.00013
O10 0.00013 0.00198 0.00224
O11 0.00036 -0.00010 0.00108
O12 -0.00019 0.00027 0.00020
O13 -0.00073 -0.00076 -0.00293
O14 0.00548 -0.01376 0.01287
O15 -0.00140 -0.00142 0.00038
O16 0.00235 0.00012 0.00004
O17 0.07585 -0.07789 -0.00474
O18 0.00054 0.00015 -0.00034
O19 -0.02619 0.00379 0.00162
O20 -0.00088 0.00042 0.00007
O21 -0.00088 -0.00227 -0.00048
O22 0.00417 -0.01302 -0.01326
O23 0.00015 0.00183 0.00067
O24 -0.00197 0.00161 0.00199
Na1 0.00019 -0.00002 0.00037
Na2 0.00112 0.00023 0.00042
Na3 0.00071 0.00026 0.00018
P1 -0.00051 0.00115 -0.00082
V1 -0.05881 0.08591 0.00176
V2 0.00200 -0.00554 -0.00065
As1 0.00045 -0.00078 0.00091
Nb1 0.00083 -0.00031 -0.00015
Nb2 0.00010 -0.00133 -0.00061
Cs1 -0.00018 0.00276 -0.00026
Cs2 -0.00008 0.00277 0.00118
Cs3 -0.00022 0.00037 0.00023
Cs4 0.00074 0.00101 0.00204
Cs5 -0.00038 0.00353 -0.00131
Cs6 0.00032 -0.00029 -0.00029
Cs7 -0.00129 -0.00331 -0.00031
Cs8 -0.00033 -0.00076 -0.00089
Cs9 0.00013 0.00062 0.00090
Cs10 -0.00045 0.00020 -0.00007
Cs11 0.00042 -0.00080 0.00022
Cs12 0.00028 -0.00038 0.00019
Cs13 -0.00044 -0.00030 -0.00053
Cs14 0.00112 0.00247 0.00060
Cs15 0.00073 0.00018 -0.00084

O17 moved by -0.00022 -0.01500 0.00002
O1 -0.00145 -0.00095 -0.00061
O2 0.00100 -0.00532 0.00006
O3 0.00013 -0.00019 -0.00036
O4 -0.00041 0.00002 -0.00006
O5 0.00175 0.00036 -0.00055
O6 0.00064 -0.00259 0.00007
O7 0.00033 -0.00471 -0.00036
O8 0.00078 -0.00047 -0.00016
O9 0.00151 -0.00264 -0.00242
O10 0.00142 -0.00074 0.00321
O11 0.00075 0.00161 0.00222
O12 -0.00020 -0.00026 -0.00027
O13 -0.00107 0.00299 -0.00430
O14 -0.00720 0.01204 -0.01083
O15 -0.00125 0.00179 0.00063
O16 0.00290 0.00046 -0.00032
O17 -0.07257 0.07731 0.00409
O18 0.00085 0.00084 -0.00052
O19 0.02699 -0.00226 -0.00190
O20 -0.00017 -0.00218 0.00202
O21 0.00062 -0.00054 0.00062
O22 -0.00558 0.01222 0.01179
O23 -0.00102 0.00080 -0.00026
O24 -0.00210 0.00175 0.00210
Na1 0.00016 0.00002 0.00042
Na2 -0.00099 0.00096 -0.00120
Na3 -0.00083 -0.00081 -0.00031
P1 -0.00125 -0.00240 -0.00162
V1 0.05971 -0.08511 -0.00193
V2 -0.00376 0.00344 -0.00147
As1 0.00098 0.00235 0.00182
Nb1 0.00001 -0.00263 0.00049
Nb2 0.00109 0.00200 -0.00097
Cs1 0.00123 -0.00277 0.00094
Cs2 -0.00070 -0.00259 -0.00171
Cs3 -0.00029 0.00036 0.00011
Cs4 -0.00032 -0.00100 -0.00114
Cs5 0.00031 -0.00347 0.00089
Cs6 0.00024 0.00074 -0.00012
Cs7 0.00221 0.00378 0.00029
Cs8 -0.00041 0.00062 -0.00090
Cs9 -0.00043 -0.00005 0.00104
Cs10 -0.00042 0.00021 -0.00018
Cs11 -0.00100 0.00044 0.00186
Cs12 0.00031 -0.00035 0.00095
Cs13 -0.00019 -0.00127 0.00024
Cs14 -0.00324 -0.00107 0.00044
Cs15 0.00094 -0.00070 -0.00177

O17 moved by 0.00407 0.00002 0.01444
O1 -0.00229 -0.00069 0.00052
O2 -0.00187 -0.00011 -0.00373
O3 0.00079 0.00035 0.00234
O4 -0.00062 0.00075 0.00108
O5 0.00168 0.00210 -0.00335
O6 0.00224 0.00050 0.00213
O7 0.00072 -0.00187 -0.00187
O8 -0.00090 -0.00157 0.00154
O9 -0.00111 -0.00083 0.00142
O10 0.00188 -0.00041 -0.00049
O11 0.00033 0.00083 0.00212
O12 -0.00015 -0.00027 0.00190
O13 0.00209 0.00109 0.00120
O14 -0.01771 0.01106 -0.02163
O15 -0.00227 -0.00002 0.00224
O16 0.00407 0.00055 0.00067
O17 -0.09316 0.01698 -0.05834
O18 0.00010 0.00000 0.00110
O19 -0.00008 -0.01127 -0.00412
O20 -0.00001 -0.00168 0.00171
O21 0.00047 -0.00188 0.00141
O22 0.02208 -0.00399 -0.00534
O23 0.00017 0.00188 0.00125
O24 -0.00288 0.00245 0.00425
Na1 0.00011 0.00001 -0.00067
Na2 -0.00145 0.00135 -0.00035
Na3 -0.00092 -0.00088 -0.00014
P1 0.00086 -0.00024 -0.00316
V1 0.08862 -0.01534 0.07096
V2 -0.00175 -0.00063 0.00350
As1 0.00219 0.00085 -0.00176
Nb1 -0.00102 -0.00135 -0.00441
Nb2 -0.00105 -0.00011 -0.00338
Cs1 0.00213 0.00053 0.00294
Cs2 0.00063 0.00258 0.00631
Cs3 -0.00018 0.00033 -0.00137
Cs4 0.00049 0.00072 0.00166
Cs5 0.00064 -0.00224 0.00324
Cs6 -0.00026 0.00036 -0.00150
Cs7 0.00029 0.00016 0.00132
Cs8 0.00012 -0.00010 -0.00127
Cs9 -0.00055 0.00010 0.00131
Cs10 -0.00039 0.00025 -0.00155
Cs11 -0.00096 -0.00007 0.00195
Cs12 0.00024 -0.00039 -0.00099
Cs13 0.00053 -0.00080 -0.00119
Cs14 -0.00220 0.00103 0.00365
Cs15 0.00029 -0.00006 -0.00308

O17 moved by -0.00407 -0.00002 -0.01444
O1 -0.00055 -0.00045 -0.00097
O2 -0.00118 0.00024 0.00368
O3 -0.00052 -0.00057 -0.00310
O4 0.00148 0.00086 -0.00257
O5 0.00032 0.00034 0.00154
O6 -0.00018 -0.00067 -0.00214
O7 -0.00072 -0.00103 0.00192
O8 0.00078 -0.00148 -0.00080
O9 0.00303 -0.00093 -0.00372
O10 -0.00032 0.00166 0.00599
O11 0.00079 0.00068 0.00119
O12 -0.00024 0.00028 -0.00198
O13 -0.00393 0.00113 -0.00849
O14 0.01616 -0.01253 0.02362
O15 -0.00037 0.00039 -0.00123
O16 0.00116 0.00003 -0.00095
O17 0.09628 -0.01732 0.05869
O18 0.00130 0.00099 -0.00198
O19 0.00019 0.01309 0.00387
O20 -0.00104 -0.00009 0.00036
O21 -0.00072 -0.00092 -0.00128
O22 -0.02297 0.00327 0.00371
O23 -0.00104 0.00075 -0.00085
O24 -0.00118 0.00090 -0.00018
Na1 0.00023 -0.00001 0.00146
Na2 0.00158 -0.00014 -0.00042
Na3 0.00080 0.00031 0.00000
P1 -0.00264 -0.00102 0.00072
V1 -0.08745 0.01489 -0.07195
V2 -0.00008 -0.00146 -0.00565
As1 -0.00077 0.00071 0.00449
Nb1 0.00188 -0.00161 0.00479
Nb2 0.00224 0.00078 0.00182
Cs1 -0.00107 -0.00039 -0.00218
Cs2 -0.00148 -0.00224 -0.00668
Cs3 -0.00033 0.00040 0.00171
Cs4 -0.00009 -0.00066 -0.00086
Cs5 -0.00071 0.00235 -0.00377
Cs6 0.00083 0.00009 0.00110
Cs7 0.00067 0.00033 -0.00134
Cs8 -0.00086 -0.00003 -0.00051
Cs9 0.00025 0.00045 0.00064
Cs10 -0.00049 0.00017 0.00130
Cs11 0.00040 -0.00029 0.00011
Cs12 0.00036 -0.00035 0.00214
Cs13 -0.00117 -0.00077 0.00091
Cs14 0.00002 0.00036 -0.00261
Cs15 0.00137 -0.00046 0.00047

O18 moved by 0.01500 -0.00002 0.00001
O1 -0.00274 -0.00110 0.00060
O2 -0.00225 0.00019 -0.00105
O3 0.00365 0.00165 0.00131
O4 -0.00055 0.00072 -0.00132
O5 0.00078 0.00166 -0.00133
O6 0.00426 -0.00068 -0.00008
O7 -0.00032 -0.00136 -0.00019
O8 -0.01595 0.00718 -0.00629
O9 0.00069 -0.00079 -0.00171
O10 0.00056 0.00040 0.00168
O11 -0.01809 0.00000 0.00737
O12 -0.00272 0.00083 -0.00124
O13 -0.00107 0.00149 -0.00535
O14 -0.00060 -0.00054 0.00009
O15 0.05303 0.01844 -0.04545
O16 0.00550 0.00109 0.00175
O17 0.00197 -0.00013 -0.00110
O18 -0.20300 -0.11251 0.18600
O19 0.00029 0.00074 -0.00037
O20 0.00044 0.00049 0.00205
O21 0.00049 -0.00248 -0.00016
O22 -0.00064 -0.00043 -0.00008
O23 -0.00014 0.00051 0.00126
O24 0.00413 0.00034 -0.00455
Na1 0.01180 0.00945 -0.00688
Na2 0.00047 0.00067 -0.00128
Na3 0.00127 0.00019 -0.00052
P1 0.16766 0.07275 -0.12742
V1 -0.00005 -0.00038 0.00038
V2 -0.00016 -0.00117 -0.00013
As1 0.00294 0.00095 0.00262
Nb1 -0.00426 0.00037 0.00343
Nb2 -0.00407 -0.00097 -0.00277
Cs1 0.00057 0.00002 0.00113
Cs2 -0.00139 -0.00149 0.00148
Cs3 0.00109 0.00250 0.00036
Cs4 0.00021 0.00003 0.00110
Cs5 -0.00097 0.00184 0.00180
Cs6 -0.00063 0.00013 0.00015
Cs7 0.00028 0.00016 0.00000
Cs8 0.00182 -0.00114 -0.00160
Cs9 -0.00019 0.00039 0.00125
Cs10 0.00102 0.00235 -0.00335
Cs11 -0.00029 -0.00026 0.00135
Cs12 -0.00089 -0.00271 -0.00183
Cs13 0.00153 -0.00064 0.00062
Cs14 -0.00095 0.00076 0.00110
Cs15 -0.00452 0.00051 -0.00280

O18 moved by -0.01500 0.00002 -0.00001
O1 -0.00012 -0.00004 -0.00105
O2 -0.00082 -0.00005 0.00098
O3 -0.00338 -0.00190 -0.00207
O4 0.00140 0.00089 -0.00016
O5 0.00123 0.00077 -0.00046
O6 -0.00228 0.00049 0.00005
O7 0.00035 -0.00155 0.00024
O8 0.01554 -0.01056 0.00727
O9 0.00121 -0.00099 -0.00058
O10 0.00102 0.00084 0.00381
O11 0.01912 0.00140 -0.00344
O12 0.00234 -0.00081 0.00115
O13 -0.00071 0.00074 -0.00185
O14 -0.00096 -0.00095 0.00168
O15 -0.05404 -0.01760 0.04512
O16 -0.00027 -0.00051 -0.00203
O17 0.00035 0.00021 0.00060
O18 0.20242 0.11013 -0.17978
O19 -0.00012 0.00066 0.00012
O20 -0.00149 -0.00231 0.00004
O21 -0.00072 -0.00030 0.00030
O22 -0.00059 -0.00016 -0.00120
O23 -0.00072 0.00216 -0.00086
O24 -0.00827 0.00303 0.00873
Na1 -0.01189 -0.01017 0.00822
Na2 -0.00042 0.00053 0.00047
Na3 -0.00148 -0.00076 0.00036
P1 -0.16814 -0.06985 0.11777
V1 0.00209 -0.00004 -0.00059
V2 -0.00167 -0.00091 -0.00201
As1 -0.00148 0.00063 0.00011
Nb1 0.00511 -0.00336 -0.00314
Nb2 0.00530 0.00167 0.00121
Cs1 0.00056 0.00025 -0.00027
Cs2 0.00069 0.00156 -0.00216
Cs3 -0.00167 -0.00173 0.00002
Cs4 0.00025 -0.00015 -0.00010
Cs5 0.00101 -0.00158 -0.00242
Cs6 0.00119 0.00032 -0.00057
Cs7 0.00067 0.00033 -0.00002
Cs8 -0.00257 0.00101 -0.00019
Cs9 -0.00012 0.00015 0.00071
Cs10 -0.00166 -0.00203 0.00317
Cs11 -0.00031 -0.00008 0.00073
Cs12 0.00152 0.00196 0.00299
Cs13 -0.00215 -0.00093 -0.00089
Cs14 -0.00126 0.00063 -0.00009
Cs15 0.00593 -0.00101 0.00011

O18 moved by 0.00022 0.01500 -0.00002
O1 -0.00200 0.00048 -0.00124
O2 -0.00159 0.00033 -0.00054
O3 0.00206 0.00389 0.00180
O4 0.00074 0.00314 -0.00058
O5 0.00110 0.00285 -0.00199
O6 0.00110 0.00155 0.00091
O7 -0.00014 -0.00133 -0.00004
O8 0.02014 0.04903 -0.04414
O9 0.00105 -0.00067 -0.00260
O10 0.00057 0.00047 0.00168
O11 0.00031 -0.01852 0.00357
O12 -0.00091 0.00520 -0.00420
O13 -0.00100 0.00121 -0.00459
O14 -0.00054 -0.00054 -0.00011
O15 0.00625 -0.01714 -0.00549
O16 0.00244 -0.00090 -0.00043
O17 0.00155 -0.00032 -0.00088
O18 -0.11601 -0.20000 0.19205
O19 0.00016 0.00039 -0.00034
O20 0.00058 -0.00054 0.00176
O21 -0.00086 -0.00317 0.00150
O22 -0.00097 -0.00077 -0.00134
O23 -0.00240 0.00447 0.00039
O24 0.00024 -0.00104 -0.00038
Na1 0.00944 0.01402 -0.00776
Na2 0.00030 0.00107 -0.00095
Na3 0.00260 -0.00048 0.00291
P1 0.07557 0.16929 -0.12924
V1 0.00065 0.00011 0.00099
V2 -0.00091 -0.00166 0.00000
As1 0.00180 -0.00228 0.00522
Nb1 0.00013 0.00128 0.00153
Nb2 -0.00060 -0.00397 -0.00374
Cs1 0.00050 0.00012 0.00104
Cs2 -0.00220 -0.00077 0.00168
Cs3 0.00223 -0.00096 -0.00384
Cs4 0.00014 -0.00007 0.00093
Cs5 -0.00015 0.00088 -0.00047
Cs6 0.00019 -0.00076 0.00024
Cs7 0.00041 -0.00003 0.00013
Cs8 0.00066 -0.00748 -0.00337
Cs9 -0.00008 0.00023 0.00130
Cs10 0.00125 0.00145 0.00003
Cs11 -0.00024 -0.00014 0.00163
Cs12 -0.00235 -0.00234 -0.00245
Cs13 -0.00005 0.00090 0.00057
Cs14 -0.00104 0.00083 0.00126
Cs15 -0.00015 0.00270 -0.00240

O18 moved by -0.00022 -0.01500 0.00002
O1 -0.00084 -0.00163 0.00080
O2 -0.00145 -0.00019 0.00049
O3 -0.00182 -0.00412 -0.00257
O4 0.00011 -0.00155 -0.00088
O5 0.00093 -0.00040 0.00012
O6 0.00094 -0.00173 -0.00096
O7 0.00017 -0.00156 0.00008
O8 -0.01970 -0.05045 0.04357
O9 0.00084 -0.00111 0.00034
O10 0.00101 0.00077 0.00380
O11 0.00074 0.01985 0.00035
O12 0.00054 -0.00523 0.00420
O13 -0.00079 0.00103 -0.00263
O14 -0.00102 -0.00094 0.00188
O15 -0.00927 0.01723 0.00675
O16 0.00281 0.00149 0.00014
O17 0.00078 0.00038 0.00038
O18 0.11402 0.19937 -0.18615
O19 0.00000 0.00102 0.00010
O20 -0.00167 -0.00121 0.00032
O21 0.00062 0.00035 -0.00135
O22 -0.00026 0.00017 0.00010
O23 0.00151 -0.00186 0.00002
O24 -0.00432 0.00442 0.00446
Na1 -0.00993 -0.01476 0.00927
Na2 -0.00023 0.00011 0.00013
Na3 -0.00274 -0.00004 -0.00305
P1 -0.07319 -0.16934 0.11964
V1 0.00139 -0.00054 -0.00123
V2 -0.00096 -0.00045 -0.00211
As1 -0.00038 0.00387 -0.00256
Nb1 0.00069 -0.00423 -0.00120
Nb2 0.00184 0.00464 0.00221
Cs1 0.00063 0.00014 -0.00019
Cs2 0.00145 0.00089 -0.00236
Cs3 -0.00279 0.00186 0.00421
Cs4 0.00032 -0.00005 0.00007
Cs5 0.00016 -0.00066 -0.00019
Cs6 0.00037 0.00121 -0.00066
Cs7 0.00056 0.00053 -0.00015
Cs8 -0.00142 0.00728 0.00161
Cs9 -0.00024 0.00032 0.00066
Cs10 -0.00208 -0.00111 -0.00022
Cs11 -0.00036 -0.00021 0.00045
Cs12 0.00293 0.00163 0.00360
Cs13 -0.00057 -0.00248 -0.00084
Cs14 -0.00118 0.00057 -0.00025
Cs15 0.00184 -0.00323 -0.00021

O18 moved by 0.00407 0.00002 0.01444
O1 -0.00054 -0.00115 0.00132
O2 -0.00219 -0.00004 0.00120
O3 -0.00112 -0.00170 -0.00663
O4 0.00084 0.00086 0.00080
O5 0.00063 -0.00073 0.00090
O6 0.00058 -0.00083 -0.00264
O7 -0.00046 0.00102 0.00238
O8 -0.01228 -0.02299 -0.00518
O9 0.00047 -0.00102 0.00145
O10 0.00159 0.00127 0.00675
O11 -0.01495 -0.01376 0.06678
O12 0.00040 -0.00378 0.00228
O13 -0.00069 0.00036 0.00112
O14 -0.00154 -0.00175 0.00534
O15 -0.01296 -0.00238 -0.01407
O16 0.00496 0.00121 0.00138
O17 0.00065 0.00009 0.00127
O18 0.11707 0.14446 -0.32360
O19 0.00014 0.00130 0.00124
O20 0.00134 0.00214 -0.00106
O21 -0.00034 0.00043 0.00032
O22 0.00257 0.00001 0.00319
O23 0.00045 -0.00078 -0.00167
O24 -0.00760 0.00284 0.00497
Na1 -0.00326 -0.00511 0.00905
Na2 -0.00338 -0.00199 -0.00328
Na3 -0.00305 0.00347 -0.00120
P1 -0.06952 -0.09449 0.26210
V1 0.00077 -0.00071 -0.00533
V2 -0.00002 -0.00199 -0.00503
As1 -0.00060 0.00153 -0.00276
Nb1 0.00076 -0.00397 -0.00471
Nb2 0.00013 0.00095 0.00650
Cs1 0.00080 0.00025 -0.00193
Cs2 0.00153 0.00168 -0.00132
Cs3 0.00037 -0.00149 0.00403
Cs4 0.00061 -0.00017 -0.00168
Cs5 0.00246 -0.00182 -0.00149
Cs6 0.00053 0.00073 -0.00094
Cs7 0.00032 0.00033 -0.00074
Cs8 0.00003 -0.00066 0.00186
Cs9 -0.00060 0.00022 -0.00108
Cs10 -0.00200 0.00120 0.00325
Cs11 -0.00057 -0.00012 -0.00124
Cs12 -0.00107 -0.00214 0.00348
Cs13 -0.00079 -0.00131 -0.00565
Cs14 -0.00079 0.00107 -0.00291
Cs15 0.00032 -0.00056 0.00320

O18 moved by -0.00407 -0.00002 -0.01444
O1 -0.00231 0.00001 -0.00178
O2 -0.00085 0.00017 -0.00124
O3 0.00141 0.00149 0.00585
O4 0.00000 0.00076 -0.00229
O5 0.00139 0.00318 -0.00268
O6 0.00143 0.00064 0.00260
O7 0.00050 -0.00397 -0.00234
O8 0.01226 0.01992 0.00630
O9 0.00142 -0.00077 -0.00373
O10 -0.00001 -0.00003 -0.00126
O11 0.01655 0.01560 -0.06594
O12 -0.00080 0.00376 -0.00238
O13 -0.00111 0.00188 -0.00836
O14 -0.00003 0.00026 -0.00356
O15 0.00996 0.00264 0.01553
O16 0.00034 -0.00063 -0.00166
O17 0.00168 -0.00001 -0.00176
O18 -0.12592 -0.15244 0.33608
O19 0.00003 0.00009 -0.00147
O20 -0.00240 -0.00391 0.00319
O21 0.00011 -0.00321 -0.00019
O22 -0.00385 -0.00060 -0.00444
O23 -0.00132 0.00341 0.00209
O24 0.00349 0.00051 -0.00090
Na1 0.00341 0.00493 -0.00822
Na2 0.00351 0.00323 0.00247
Na3 0.00290 -0.00408 0.00101
P1 0.07802 0.10227 -0.27631
V1 0.00129 0.00030 0.00510
V2 -0.00184 -0.00007 0.00289
As1 0.00205 0.00004 0.00550
Nb1 0.00005 0.00099 0.00506
Nb2 0.00108 -0.00028 -0.00806
Cs1 0.00033 0.00002 0.00278
Cs2 -0.00227 -0.00160 0.00059
Cs3 -0.00090 0.00225 -0.00363
Cs4 -0.00015 0.00004 0.00268
Cs5 -0.00248 0.00208 0.00081
Cs6 0.00003 -0.00028 0.00054
Cs7 0.00064 0.00017 0.00070
Cs8 -0.00076 0.00051 -0.00367
Cs9 0.00028 0.00031 0.00304
Cs10 0.00122 -0.00085 -0.00340
Cs11 -0.00003 -0.00022 0.00333
Cs12 0.00166 0.00140 -0.00229
Cs13 0.00017 -0.00026 0.00535
Cs14 -0.00144 0.00031 0.00395
Cs15 0.00127 0.00006 -0.00586

O19 moved by 0.01500 -0.00002 0.00001
O1 -0.00253 -0.00146 -0.00123
O2 0.00287 0.00106 -0.00017
O3 0.00019 -0.00002 -0.00011
O4 0.00004 0.00067 -0.00054
O5 0.00109 0.00057 -0.00013
O6 0.00003 0.00031 -0.00060
O7 0.00843 -0.00717 0.00032
O8 0.00021 -0.00164 0.00047
O9 -0.00072 -0.00044 -0.00018
O10 0.00208 0.00018 0.00179
O11 0.00167 0.00097 0.00225
O12 -0.00045 0.00008 0.00003
O13 0.00126 0.00026 -0.00254
O14 -0.01181 0.00779 0.00903
O15 -0.00063 -0.00041 -0.00017
O16 0.00323 0.00092 -0.00063
O17 -0.00100 -0.02625 0.00029
O18 0.00091 0.00058 -0.00043
O19 -0.07219 0.04980 -0.00577
O20 -0.00252 -0.00185 0.00347
O21 0.00000 -0.00145 0.00013
O22 -0.01404 0.01249 -0.00856
O23 -0.00042 0.00092 0.00031
O24 -0.00201 0.00174 0.00202
Na1 0.00015 -0.00008 0.00036
Na2 0.00329 0.00057 -0.00218
Na3 0.00008 0.00000 -0.00024
P1 -0.00208 -0.00043 -0.00144
V1 0.08256 -0.04265 0.00176
V2 -0.00640 0.00370 -0.00008
As1 0.00239 0.00086 0.00103
Nb1 -0.00058 -0.00175 -0.00024
Nb2 0.00186 0.00085 -0.00143
Cs1 0.00555 0.00002 0.00151
Cs2 -0.00060 0.00071 0.00004
Cs3 -0.00028 0.00043 0.00016
Cs4 -0.00014 0.00036 0.00002
Cs5 0.00013 -0.00073 0.00141
Cs6 -0.00026 0.00022 -0.00032
Cs7 0.00238 0.00154 -0.00013
Cs8 -0.00089 -0.00008 -0.00118
Cs9 0.00008 0.00072 0.00114
Cs10 -0.00041 0.00010 0.00023
Cs11 0.00239 0.00064 0.00089
Cs12 0.00032 -0.00028 0.00071
Cs13 0.00022 -0.00084 -0.00037
Cs14 -0.00460 -0.00114 0.00054
Cs15 0.00119 -0.00038 -0.00122

O19 moved by -0.01500 0.00002 -0.00001
O1 -0.00034 0.00030 0.00076
O2 -0.00590 -0.00095 0.00011
O3 0.00009 -0.00019 -0.00065
O4 0.00081 0.00092 -0.00093
O5 0.00090 0.00184 -0.00166
O6 0.00200 -0.00050 0.00057
O7 -0.00827 0.00413 -0.00026
O8 -0.00033 -0.00140 0.00028
O9 0.00261 -0.00135 -0.00211
O10 -0.00051 0.00103 0.00366
O11 -0.00054 0.00057 0.00108
O12 0.00006 -0.00008 -0.00011
O13 -0.00305 0.00201 -0.00472
O14 0.00998 -0.00940 -0.00696
O15 -0.00200 0.00079 0.00119
O16 0.00203 -0.00033 0.00034
O17 0.00354 0.02688 -0.00080
O18 0.00049 0.00042 -0.00043
O19 0.07181 -0.04660 0.00542
O20 0.00144 0.00006 -0.00135
O21 -0.00024 -0.00134 0.00001
O22 0.01248 -0.01317 0.00710
O23 -0.00046 0.00170 0.00009
O24 -0.00206 0.00162 0.00206
Na1 0.00020 0.00008 0.00043
Na2 -0.00283 0.00063 0.00175
Na3 -0.00019 -0.00056 0.00011
P1 0.00030 -0.00085 -0.00101
V1 -0.07964 0.04019 -0.00202
V2 0.00453 -0.00567 -0.00204
As1 -0.00093 0.00073 0.00170
Nb1 0.00140 -0.00123 0.00060
Nb2 -0.00065 -0.00016 -0.00014
Cs1 -0.00479 0.00015 -0.00091
Cs2 -0.00015 -0.00062 -0.00071
Cs3 -0.00024 0.00030 0.00018
Cs4 0.00057 -0.00045 0.00097
Cs5 -0.00027 0.00097 -0.00195
Cs6 0.00082 0.00024 -0.00009
Cs7 -0.00142 -0.00092 0.00010
Cs8 0.00015 -0.00005 -0.00062
Cs9 -0.00037 -0.00015 0.00081
Cs10 -0.00046 0.00031 -0.00047
Cs11 -0.00283 -0.00103 0.00104
Cs12 0.00028 -0.00045 0.00044
Cs13 -0.00084 -0.00074 0.00008
Cs14 0.00236 0.00248 0.00049
Cs15 0.00048 -0.00015 -0.00139

O19 moved by 0.00022 0.01500 -0.00002
O1 -0.00146 0.00119 0.00044
O2 0.00129 0.00349 -0.00044
O3 -0.00011 -0.00045 -0.00172
O4 0.00046 0.00287 -0.00155
O5 0.00043 0.00616 -0.00329
O6 0.00279 0.00058 0.00000
O7 -0.00607 0.00098 -0.00054
O8 -0.00005 -0.00129 0.00104
O9 0.00106 0.00080 0.00178
O10 0.00023 0.00397 0.00564
O11 0.00254 -0.00087 0.00347
O12 -0.00033 0.00029 0.00051
O13 -0.00088 -0.00287 -0.00299
O14 0.01987 0.01869 -0.04819
O15 -0.00074 -0.00066 0.00062
O16 0.00306 -0.00071 -0.00030
O17 -0.05381 0.00328 0.00245
O18 0.00074 0.00018 0.00018
O19 0.04909 -0.45575 0.00845
O20 0.00053 0.00155 -0.00892
O21 0.00001 -0.00191 -0.00066
O22 0.02505 0.02320 0.04085
O23 -0.00123 0.00572 0.00126
O24 -0.00236 0.00137 0.00226
Na1 0.00029 0.00054 0.00048
Na2 0.00274 0.01127 0.00371
Na3 -0.00241 -0.00409 -0.00251
P1 -0.00187 -0.00092 -0.00306
V1 -0.03705 0.39528 -0.00189
V2 -0.00045 -0.00787 -0.00152
As1 0.00130 -0.00239 -0.00047
Nb1 0.00042 0.00001 -0.00040
Nb2 -0.00145 -0.00456 0.00375
Cs1 -0.00075 0.00614 -0.00033
Cs2 0.00119 -0.00351 -0.00300
Cs3 -0.00015 -0.00006 0.00025
Cs4 0.00219 -0.00446 0.00296
Cs5 -0.00236 0.00549 0.00072
Cs6 0.00034 -0.00046 -0.00057
Cs7 0.00125 -0.00447 0.00034
Cs8 0.00008 -0.00047 -0.00017
Cs9 -0.00229 -0.00369 0.00330
Cs10 -0.00054 0.00063 -0.00013
Cs11 -0.00041 0.00491 -0.00126
Cs12 0.00023 -0.00070 0.00065
Cs13 0.00009 0.00057 0.00094
Cs14 -0.00163 0.00183 0.00088
Cs15 0.00115 0.00116 -0.00303

O19 moved by -0.00022 -0.01500 0.00002
O1 -0.00138 -0.00230 -0.00088
O2 -0.00441 -0.00330 0.00037
O3 0.00039 0.00023 0.00097
O4 0.00039 -0.00124 0.00005
O5 0.00166 -0.00366 0.00144
O6 -0.00076 -0.00075 -0.00003
O7 0.00603 -0.00375 0.00059
O8 -0.00006 -0.00177 -0.00028
O9 0.00083 -0.00254 -0.00404
O10 0.00136 -0.00268 -0.00016
O11 -0.00138 0.00234 -0.00014
O12 -0.00006 -0.00028 -0.00057
O13 -0.00090 0.00505 -0.00422
O14 -0.02088 -0.02014 0.04873
O15 -0.00188 0.00101 0.00038
O16 0.00221 0.00127 0.00001
O17 0.05481 -0.00359 -0.00287
O18 0.00066 0.00081 -0.00105
O19 -0.04403 0.42470 -0.00819
O20 -0.00158 -0.00322 0.01094
O21 -0.00024 -0.00090 0.00079
O22 -0.02562 -0.02377 -0.04109
O23 0.00034 -0.00302 -0.00079
O24 -0.00172 0.00199 0.00184
Na1 0.00005 -0.00054 0.00031
Na2 -0.00247 -0.01006 -0.00431
Na3 0.00222 0.00350 0.00230
P1 0.00007 -0.00033 0.00060
V1 0.03416 -0.36231 0.00113
V2 -0.00140 0.00562 -0.00058
As1 0.00014 0.00392 0.00317
Nb1 0.00040 -0.00294 0.00072
Nb2 0.00266 0.00514 -0.00532
Cs1 0.00180 -0.00589 0.00113
Cs2 -0.00190 0.00357 0.00227
Cs3 -0.00036 0.00079 0.00008
Cs4 -0.00170 0.00431 -0.00190
Cs5 0.00227 -0.00522 -0.00129
Cs6 0.00022 0.00090 0.00015
Cs7 -0.00026 0.00421 -0.00025
Cs8 -0.00082 0.00032 -0.00161
Cs9 0.00194 0.00419 -0.00129
Cs10 -0.00033 -0.00020 -0.00012
Cs11 -0.00010 -0.00530 0.00320
Cs12 0.00037 -0.00004 0.00050
Cs13 -0.00071 -0.00212 -0.00122
Cs14 -0.00054 -0.00036 0.00016
Cs15 0.00053 -0.00165 0.00040

O19 moved by 0.00407 0.00002 0.01444
O1 -0.00150 0.00002 0.00131
O2 -0.00099 0.00039 -0.00210
O3 0.00087 0.00049 0.00314
O4 0.00046 0.00150 0.00020
O5 0.00192 0.00159 -0.00193
O6 -0.00070 -0.00037 0.00072
O7 0.00378 -0.00450 -0.00290
O8 -0.00005 -0.00108 0.00117
O9 0.00048 0.00063 0.00163
O10 0.00045 0.00106 -0.00143
O11 0.00105 0.00190 0.00302
O12 0.00005 -0.00012 0.00205
O13 -0.00022 -0.00145 -0.00113
O14 0.00110 -0.02198 -0.00859
O15 -0.00139 0.00053 0.00161
O16 0.00279 0.00000 0.00096
O17 0.00089 -0.00549 -0.00414
O18 0.00052 0.00031 0.00099
O19 -0.02522 0.02227 -0.06990
O20 -0.00162 -0.00619 0.00958
O21 -0.00030 -0.00206 0.00079
O22 -0.00928 0.02557 -0.01371
O23 0.00006 -0.00005 0.00039
O24 -0.00260 0.00222 0.00385
Na1 -0.00003 -0.00008 -0.00072
Na2 -0.00009 0.00115 0.00354
Na3 -0.00053 -0.00032 -0.00011
P1 -0.00080 -0.00111 -0.00350
V1 0.02480 -0.01849 0.07545
V2 -0.00261 0.00109 0.00368
As1 0.00109 -0.00050 -0.00195
Nb1 0.00059 -0.00070 -0.00297
Nb2 0.00233 0.00347 -0.00576
Cs1 0.00517 0.00055 0.00447
Cs2 0.00005 -0.00005 -0.00004
Cs3 -0.00032 0.00042 -0.00110
Cs4 -0.00014 0.00009 0.00086
Cs5 0.00195 0.00000 0.00090
Cs6 0.00025 -0.00014 -0.00145
Cs7 0.00102 0.00057 0.00236
Cs8 -0.00067 0.00037 -0.00153
Cs9 0.00013 0.00039 0.00114
Cs10 -0.00030 0.00018 -0.00155
Cs11 -0.00112 -0.00107 0.00546
Cs12 0.00032 -0.00032 -0.00063
Cs13 -0.00030 -0.00021 -0.00145
Cs14 -0.00221 0.00057 0.00241
Cs15 0.00085 -0.00101 -0.00302

O19 moved by -0.00407 -0.00002 -0.01444
O1 -0.00135 -0.00118 -0.00177
O2 -0.00206 -0.00028 0.00205
O3 -0.00059 -0.00070 -0.00387
O4 0.00039 0.00009 -0.00167
O5 0.00009 0.00083 0.00012
O6 0.00269 0.00018 -0.00075
O7 -0.00372 0.00155 0.00293
O8 -0.00006 -0.00195 -0.00042
O9 0.00142 -0.00244 -0.00394
O10 0.00112 0.00015 0.00690
O11 0.00009 -0.00036 0.00030
O12 -0.00044 0.00012 -0.00214
O13 -0.00158 0.00372 -0.00611
O14 -0.00268 0.02076 0.01074
O15 -0.00124 -0.00015 -0.00061
O16 0.00247 0.00059 -0.00124
O17 0.00191 0.00554 0.00365
O18 0.00088 0.00068 -0.00186
O19 0.02434 -0.01855 0.06894
O20 0.00054 0.00431 -0.00731
O21 0.00006 -0.00073 -0.00064
O22 0.00796 -0.02588 0.01221
O23 -0.00093 0.00265 0.00000
O24 -0.00148 0.00114 0.00023
Na1 0.00037 0.00008 0.00151
Na2 0.00080 0.00007 -0.00368
Na3 0.00040 -0.00025 -0.00001
P1 -0.00100 -0.00017 0.00105
V1 -0.02255 0.01533 -0.07553
V2 0.00075 -0.00312 -0.00582
As1 0.00035 0.00210 0.00469
Nb1 0.00024 -0.00227 0.00332
Nb2 -0.00108 -0.00274 0.00415
Cs1 -0.00437 -0.00037 -0.00379
Cs2 -0.00080 0.00016 -0.00061
Cs3 -0.00020 0.00032 0.00143
Cs4 0.00057 -0.00018 0.00012
Cs5 -0.00197 0.00023 -0.00149
Cs6 0.00031 0.00060 0.00104
Cs7 -0.00006 0.00003 -0.00240
Cs8 -0.00008 -0.00050 -0.00025
Cs9 -0.00043 0.00017 0.00080
Cs10 -0.00057 0.00024 0.00131
Cs11 0.00071 0.00067 -0.00354
Cs12 0.00028 -0.00041 0.00178
Cs13 -0.00032 -0.00138 0.00117
Cs14 -0.00001 0.00081 -0.00138
Cs15 0.00082 0.00048 0.00039

O20 moved by 0.01500 -0.00002 0.00001
O1 -0.00116 -0.00052 -0.00075
O2 0.00129 0.00048 0.00120
O3 -0.01535 -0.01421 -0.01362
O4 0.00042 0.00069 -0.00117
O5 0.00250 0.00046 -0.00291
O6 0.01915 0.01021 -0.01061
O7 0.00421 -0.00281 -0.00251
O8 0.00048 -0.00143 0.00161
O9 0.00096 -0.00101 -0.00151
O10 0.00063 0.00027 0.00111
O11 0.00532 0.00456 0.00348
O12 -0.00040 -0.00002 0.00038
O13 -0.00100 0.00125 -0.00460
O14 -0.00077 -0.00076 0.00046
O15 0.00173 -0.00051 0.00074
O16 0.00261 0.00019 -0.00063
O17 -0.00025 -0.00030 0.00068
O18 0.00166 0.00162 0.00125
O19 -0.00189 0.00176 -0.00066
O20 -0.10253 -0.09178 0.09785
O21 -0.00007 -0.00117 -0.00034
O22 -0.00194 0.00080 -0.00088
O23 -0.01620 0.01676 0.01352
O24 -0.00206 0.00096 0.00148
Na1 0.00142 0.00030 -0.00175
Na2 0.00947 0.00511 -0.00526
Na3 0.00132 0.00008 -0.00076
P1 -0.00568 -0.00255 -0.00515
V1 0.00298 -0.00083 0.00027
V2 -0.00471 0.00062 0.00143
As1 0.00030 0.00103 0.00177
Nb1 0.00032 -0.00141 0.00129
Nb2 0.09930 0.07116 -0.07628
Cs1 0.00053 0.00000 0.00047
Cs2 -0.00190 -0.00068 -0.00136
Cs3 0.00072 -0.00004 0.00019
Cs4 0.00023 0.00001 0.00093
Cs5 0.00026 0.00120 -0.00214
Cs6 0.00025 0.00010 0.00095
Cs7 0.00331 0.00179 0.00097
Cs8 -0.00413 0.00177 -0.00205
Cs9 -0.00014 0.00028 0.00156
Cs10 -0.00183 0.00090 0.00067
Cs11 -0.00028 -0.00025 0.00178
Cs12 -0.00046 -0.00086 0.00093
Cs13 -0.00032 -0.00080 0.00004
Cs14 -0.00176 0.00066 0.00088
Cs15 0.00345 -0.00307 -0.00295

O20 moved by -0.01500 0.00002 -0.00001
O1 -0.00169 -0.00062 0.00029
O2 -0.00431 -0.00036 -0.00127
O3 0.01558 0.01406 0.01271
O4 0.00043 0.00092 -0.00032
O5 -0.00048 0.00197 0.00107
O6 -0.01692 -0.01072 0.01093
O7 -0.00416 -0.00014 0.00250
O8 -0.00059 -0.00162 -0.00084
O9 0.00094 -0.00078 -0.00078
O10 0.00094 0.00096 0.00433
O11 -0.00416 -0.00299 -0.00013
O12 0.00000 0.00002 -0.00044
O13 -0.00079 0.00099 -0.00266
O14 -0.00079 -0.00073 0.00130
O15 -0.00433 0.00089 0.00029
O16 0.00265 0.00039 0.00034
O17 0.00259 0.00037 -0.00119
O18 -0.00027 -0.00061 -0.00208
O19 0.00206 -0.00039 0.00044
O20 0.10053 0.09102 -0.09680
O21 -0.00017 -0.00162 0.00047
O22 0.00068 -0.00138 -0.00037
O23 0.01528 -0.01397 -0.01318
O24 -0.00201 0.00240 0.00260
Na1 -0.00104 -0.00029 0.00252
Na2 -0.00902 -0.00343 0.00397
Na3 -0.00143 -0.00066 0.00060
P1 0.00385 0.00125 0.00263
V1 -0.00095 0.00042 -0.00049
V2 0.00283 -0.00267 -0.00350
As1 0.00115 0.00054 0.00095
Nb1 0.00049 -0.00155 -0.00093
Nb2 -0.09758 -0.07192 0.07621
Cs1 0.00060 0.00026 0.00040
Cs2 0.00114 0.00076 0.00067
Cs3 -0.00121 0.00077 0.00014
Cs4 0.00022 -0.00013 0.00008
Cs5 -0.00057 -0.00085 0.00142
Cs6 0.00031 0.00034 -0.00135
Cs7 -0.00233 -0.00128 -0.00099
Cs8 0.00356 -0.00194 0.00031
Cs9 -0.00018 0.00026 0.00042
Cs10 0.00094 -0.00048 -0.00093
Cs11 -0.00031 -0.00010 0.00032
Cs12 0.00104 0.00012 0.00021
Cs13 -0.00030 -0.00077 -0.00033
Cs14 -0.00046 0.00072 0.00016
Cs15 -0.00174 0.00254 0.00030

O20 moved by 0.00022 0.01500 -0.00002
O1 -0.00141 -0.00055 -0.00124
O2 -0.00052 -0.00092 0.00024
O3 -0.01710 -0.02333 -0.02697
O4 0.00035 0.00102 -0.00169
O5 -0.00032 0.00054 0.00126
O6 0.03739 -0.00905 0.00625
O7 0.00138 -0.00575 -0.00234
O8 -0.00055 0.00291 0.00171
O9 0.00112 -0.00133 -0.00241
O10 0.00043 0.00032 0.00171
O11 0.00508 0.00504 0.00498
O12 -0.00105 0.00013 -0.00147
O13 -0.00115 0.00138 -0.00507
O14 0.00032 0.00079 -0.00214
O15 -0.00208 0.00146 0.00249
O16 0.00229 0.00009 -0.00082
O17 -0.00082 0.00136 -0.00051
O18 0.00212 0.00083 0.00234
O19 -0.00089 0.00309 -0.00532
O20 -0.09196 -0.20809 0.16590
O21 0.00016 -0.00022 -0.00068
O22 -0.00131 0.00381 -0.00340
O23 -0.00443 0.03759 -0.00319
O24 -0.00199 0.00042 0.00318
Na1 0.00097 0.00287 -0.00138
Na2 0.00419 0.00900 -0.00424
Na3 0.00145 -0.00435 -0.00139
P1 -0.00272 -0.00643 -0.00717
V1 0.00283 -0.00461 0.00461
V2 -0.00139 0.00326 -0.00118
As1 0.00079 0.00054 0.00340
Nb1 0.00084 -0.00229 0.00098
Nb2 0.07120 0.18462 -0.13316
Cs1 0.00077 0.00057 0.00164
Cs2 -0.00163 -0.00327 -0.00220
Cs3 0.00073 -0.00210 0.00119
Cs4 0.00024 -0.00046 0.00120
Cs5 0.00186 0.00374 -0.00119
Cs6 0.00016 0.00015 0.00197
Cs7 0.00065 0.00470 0.00077
Cs8 -0.00304 0.00337 -0.00292
Cs9 -0.00020 -0.00015 0.00175
Cs10 -0.00091 0.00257 -0.00025
Cs11 -0.00053 0.00033 0.00218
Cs12 -0.00034 -0.00227 0.00150
Cs13 -0.00031 -0.00078 0.00031
Cs14 -0.00150 -0.00014 0.00125
Cs15 0.00086 -0.00041 -0.00046

O20 moved by -0.00022 -0.01500 0.00002
O1 -0.00144 -0.00059 0.00079
O2 -0.00252 0.00106 -0.00029
O3 0.01769 0.02347 0.02637
O4 0.00051 0.00059 0.00022
O5 0.00232 0.00193 -0.00306
O6 -0.03568 0.00903 -0.00647
O7 -0.00136 0.00282 0.00240
O8 0.00045 -0.00592 -0.00096
O9 0.00077 -0.00045 0.00014
O10 0.00115 0.00093 0.00379
O11 -0.00391 -0.00353 -0.00168
O12 0.00066 -0.00012 0.00140
O13 -0.00064 0.00085 -0.00215
O14 -0.00188 -0.00227 0.00391
O15 -0.00057 -0.00109 -0.00150
O16 0.00296 0.00049 0.00055
O17 0.00314 -0.00129 0.00001
O18 -0.00070 0.00016 -0.00321
O19 0.00107 -0.00176 0.00509
O20 0.09509 0.21112 -0.17216
O21 -0.00040 -0.00257 0.00083
O22 0.00005 -0.00438 0.00206
O23 0.00346 -0.03522 0.00386
O24 -0.00210 0.00294 0.00096
Na1 -0.00063 -0.00284 0.00217
Na2 -0.00358 -0.00740 0.00293
Na3 -0.00161 0.00373 0.00126
P1 0.00093 0.00514 0.00473
V1 -0.00077 0.00424 -0.00477
V2 -0.00045 -0.00535 -0.00097
As1 0.00066 0.00103 -0.00069
Nb1 0.00000 -0.00068 -0.00068
Nb2 -0.07460 -0.18972 0.14017
Cs1 0.00036 -0.00030 -0.00079
Cs2 0.00091 0.00333 0.00154
Cs3 -0.00126 0.00281 -0.00087
Cs4 0.00021 0.00034 -0.00021
Cs5 -0.00192 -0.00343 0.00053
Cs6 0.00040 0.00030 -0.00239
Cs7 0.00030 -0.00433 -0.00099
Cs8 0.00238 -0.00350 0.00118
Cs9 -0.00012 0.00069 0.00020
Cs10 0.00005 -0.00213 0.00000
Cs11 -0.00006 -0.00067 -0.00010
Cs12 0.00095 0.00152 -0.00036
Cs13 -0.00030 -0.00079 -0.00061
Cs14 -0.00072 0.00153 -0.00022
Cs15 0.00078 0.00031 -0.00193

O20 moved by 0.00407 0.00002 0.01444
O1 -0.00147 -0.00076 0.00222
O2 0.00053 0.00089 -0.00003
O3 -0.00102 -0.00546 0.02630
O4 0.00068 0.00059 0.00166
O5 -0.00050 0.00291 -0.00429
O6 -0.03068 0.00818 -0.01417
O7 -0.00233 0.00053 0.00145
O8 0.00084 -0.00362 -0.00142
O9 0.00053 -0.00024 0.00216
O10 0.00060 0.00120 0.00540
O11 0.00024 -0.00097 -0.00360
O12 0.00087 -0.00051 0.00320
O13 -0.00018 0.00028 0.00057
O14 -0.00214 -0.00157 0.00475
O15 -0.00122 -0.00060 -0.00252
O16 0.00263 0.00063 0.00167
O17 0.00407 -0.00104 -0.00025
O18 0.00193 0.00147 -0.00238
O19 0.00184 -0.00853 0.00748
O20 0.06775 0.13764 -0.19580
O21 -0.00056 -0.00215 0.00208
O22 -0.00183 -0.00200 -0.00399
O23 0.01247 -0.02352 -0.01718
O24 -0.00295 0.00349 0.00496
Na1 -0.00198 -0.00198 -0.00220
Na2 -0.00102 -0.00146 0.00761
Na3 -0.00087 0.00029 0.00398
P1 -0.00139 0.00144 0.00478
V1 -0.00015 0.00796 -0.00170
V2 -0.00047 -0.00418 -0.00173
As1 0.00070 0.00092 -0.00358
Nb1 0.00107 -0.00166 -0.00489
Nb2 -0.04643 -0.11181 0.17726
Cs1 -0.00017 0.00034 -0.00206
Cs2 -0.00054 0.00046 0.00404
Cs3 -0.00151 0.00191 -0.00200
Cs4 -0.00028 -0.00008 -0.00168
Cs5 -0.00224 0.00015 0.00431
Cs6 0.00039 0.00036 -0.00341
Cs7 0.00080 -0.00211 0.00231
Cs8 0.00153 -0.00106 0.00357
Cs9 0.00013 0.00046 -0.00156
Cs10 0.00090 -0.00127 -0.00173
Cs11 0.00037 -0.00017 -0.00166
Cs12 0.00110 0.00079 -0.00108
Cs13 -0.00046 -0.00082 -0.00170
Cs14 -0.00057 0.00096 0.00018
Cs15 0.00101 0.00373 0.00468

O20 moved by -0.00407 -0.00002 -0.01444
O1 -0.00139 -0.00038 -0.00269
O2 -0.00361 -0.00076 -0.00003
O3 0.00109 0.00493 -0.02676
O4 0.00017 0.00101 -0.00316
O5 0.00253 -0.00047 0.00251
O6 0.03252 -0.00815 0.01398
O7 0.00237 -0.00344 -0.00140
O8 -0.00095 0.00058 0.00217
O9 0.00136 -0.00155 -0.00446
O10 0.00099 0.00004 0.00007
O11 0.00087 0.00247 0.00695
O12 -0.00126 0.00052 -0.00330
O13 -0.00161 0.00196 -0.00783
O14 0.00060 0.00009 -0.00301
O15 -0.00141 0.00097 0.00354
O16 0.00263 -0.00005 -0.00197
O17 -0.00176 0.00111 -0.00025
O18 -0.00054 -0.00048 0.00151
O19 -0.00168 0.01003 -0.00781
O20 -0.06511 -0.13405 0.19478
O21 0.00032 -0.00066 -0.00195
O22 0.00060 0.00140 0.00278
O23 -0.01320 0.02614 0.01743
O24 -0.00112 -0.00014 -0.00090
Na1 0.00233 0.00198 0.00300
Na2 0.00138 0.00290 -0.00857
Na3 0.00074 -0.00088 -0.00416
P1 -0.00039 -0.00271 -0.00724
V1 0.00220 -0.00843 0.00147
V2 -0.00137 0.00210 -0.00041
As1 0.00075 0.00065 0.00633
Nb1 -0.00025 -0.00129 0.00526
Nb2 0.04399 0.10695 -0.17516
Cs1 0.00131 -0.00008 0.00293
Cs2 -0.00020 -0.00037 -0.00475
Cs3 0.00099 -0.00117 0.00235
Cs4 0.00074 -0.00004 0.00270
Cs5 0.00212 0.00016 -0.00504
Cs6 0.00017 0.00008 0.00300
Cs7 0.00015 0.00246 -0.00261
Cs8 -0.00215 0.00087 -0.00535
Cs9 -0.00045 0.00008 0.00355
Cs10 -0.00178 0.00169 0.00151
Cs11 -0.00097 -0.00018 0.00377
Cs12 -0.00050 -0.00152 0.00225
Cs13 -0.00016 -0.00075 0.00143
Cs14 -0.00165 0.00044 0.00085
Cs15 0.00062 -0.00406 -0.00726

O21 moved by 0.01500 -0.00002 0.00001
O1 0.00206 -0.00142 0.00024
O2 -0.00237 0.00052 0.00025
O3 -0.00093 0.00079 -0.00133
O4 0.00706 0.00307 0.00007
O5 0.00106 0.00127 -0.00131
O6 -0.00004 -0.00030 0.00051
O7 -0.00006 -0.00135 -0.00020
O8 0.00249 -0.00277 -0.00103
O9 0.00226 -0.00004 -0.00077
O10 -0.00092 0.00008 0.00160
O11 0.00059 0.00049 0.00117
O12 0.00154 0.00123 0.00043
O13 -0.00887 -0.00262 -0.01429
O14 0.00120 0.00066 -0.00079
O15 -0.00031 -0.00002 0.00094
O16 0.00357 0.02103 -0.00268
O17 0.00202 -0.00073 0.00012
O18 0.00130 -0.00026 -0.00084
O19 0.00020 0.00082 -0.00034
O20 -0.00048 -0.00062 0.00059
O21 -0.06101 -0.06737 0.01912
O22 -0.00076 -0.00048 -0.00111
O23 -0.00148 0.00191 -0.00077
O24 -0.01671 -0.00383 0.01357
Na1 0.00040 -0.00052 0.00032
Na2 0.00006 0.00053 -0.00016
Na3 -0.00006 -0.00018 0.00047
P1 -0.00225 0.00084 -0.00069
V1 -0.00005 -0.00022 0.00113
V2 -0.00012 -0.00116 -0.00015
As1 -0.00508 -0.00269 0.00049
Nb1 0.06934 0.05257 -0.00404
Nb2 0.00233 -0.00041 -0.00001
Cs1 0.00082 -0.00033 0.00031
Cs2 -0.00037 0.00008 -0.00037
Cs3 0.00446 0.00083 -0.00249
Cs4 -0.00006 -0.00025 -0.00339
Cs5 -0.00001 0.00009 -0.00018
Cs6 0.00194 -0.00008 0.00010
Cs7 0.00020 0.00030 0.00031
Cs8 -0.00080 -0.00035 -0.00056
Cs9 0.00389 -0.00088 -0.00137
Cs10 -0.00071 -0.00026 -0.00084
Cs11 -0.00062 -0.00043 0.00151
Cs12 -0.00124 0.00054 -0.00275
Cs13 -0.00409 0.00112 -0.00051
Cs14 -0.00074 0.00072 0.00105
Cs15 0.00134 0.00008 -0.00131

O21 moved by -0.01500 0.00002 -0.00001
O1 -0.00491 0.00032 -0.00069
O2 -0.00069 -0.00038 -0.00031
O3 0.00120 -0.00098 0.00061
O4 -0.00614 -0.00142 -0.00155
O5 0.00096 0.00118 -0.00051
O6 0.00207 0.00012 -0.00054
O7 0.00010 -0.00157 0.00024
O8 -0.00259 -0.00030 0.00176
O9 -0.00038 -0.00172 -0.00149
O10 0.00251 0.00117 0.00387
O11 0.00055 0.00101 0.00215
O12 -0.00193 -0.00119 -0.00051
O13 0.00691 0.00494 0.00667
O14 -0.00276 -0.00217 0.00256
O15 -0.00231 0.00038 0.00007
O16 0.00200 -0.02085 0.00248
O17 0.00030 0.00079 -0.00063
O18 0.00009 0.00123 -0.00002
O19 -0.00004 0.00057 0.00009
O20 -0.00058 -0.00116 0.00153
O21 0.05989 0.06317 -0.01863
O22 -0.00049 -0.00012 -0.00016
O23 0.00058 0.00075 0.00118
O24 0.01236 0.00727 -0.00933
Na1 -0.00003 0.00050 0.00045
Na2 0.00004 0.00068 -0.00064
Na3 -0.00008 -0.00040 -0.00062
P1 0.00045 -0.00207 -0.00177
V1 0.00210 -0.00019 -0.00134
V2 -0.00173 -0.00093 -0.00197
As1 0.00653 0.00417 0.00223
Nb1 -0.06744 -0.05390 0.00431
Nb2 -0.00111 0.00105 -0.00159
Cs1 0.00033 0.00057 0.00058
Cs2 -0.00037 0.00000 -0.00031
Cs3 -0.00476 -0.00004 0.00254
Cs4 0.00058 0.00015 0.00441
Cs5 0.00001 0.00018 -0.00045
Cs6 -0.00141 0.00038 -0.00052
Cs7 0.00076 0.00019 -0.00034
Cs8 0.00005 0.00020 -0.00122
Cs9 -0.00445 0.00149 0.00356
Cs10 -0.00017 0.00066 0.00058
Cs11 0.00000 0.00007 0.00059
Cs12 0.00174 -0.00125 0.00383
Cs13 0.00345 -0.00264 0.00023
Cs14 -0.00149 0.00068 0.00001
Cs15 0.00033 -0.00059 -0.00133

O21 moved by 0.00022 0.01500 -0.00002
O1 -0.00551 0.00325 0.00023
O2 -0.00098 0.00072 -0.00017
O3 0.00007 0.00335 -0.00427
O4 0.00296 0.00016 -0.00051
O5 0.00092 0.00050 -0.00091
O6 -0.00004 0.00080 0.00002
O7 -0.00027 0.00018 -0.00033
O8 0.00084 -0.00453 -0.00179
O9 0.00165 0.00212 0.00101
O10 0.00069 0.00190 0.00620
O11 0.00034 -0.00001 0.00157
O12 0.00051 0.00289 -0.00132
O13 -0.01437 0.01014 -0.05599
O14 -0.00114 -0.00333 0.00152
O15 -0.00103 -0.00111 0.00104
O16 0.05717 0.00079 0.01040
O17 0.00063 -0.00082 -0.00059
O18 -0.00038 -0.00124 0.00175
O19 0.00003 0.00021 -0.00079
O20 -0.00030 0.00028 0.00021
O21 -0.06423 -0.41230 0.03822
O22 -0.00038 -0.00058 -0.00076
O23 -0.00076 0.00105 -0.00092
O24 -0.03119 0.02998 0.03726
Na1 0.00164 -0.00443 -0.00095
Na2 0.00003 0.00026 -0.00016
Na3 -0.00004 0.00014 0.00047
P1 -0.00077 0.00417 -0.00256
V1 0.00116 0.00048 -0.00025
V2 -0.00144 -0.00237 -0.00306
As1 0.00180 -0.00264 0.00144
Nb1 0.05064 0.35517 -0.03211
Nb2 0.00180 -0.00087 0.00217
Cs1 0.00216 -0.00333 0.00168
Cs2 -0.00039 0.00038 0.00004
Cs3 -0.00067 0.00518 0.00195
Cs4 0.00003 0.00455 -0.00242
Cs5 0.00002 -0.00016 -0.00006
Cs6 -0.00005 0.00434 0.00256
Cs7 0.00047 -0.00006 0.00001
Cs8 -0.00057 -0.00073 -0.00055
Cs9 0.00157 0.00599 -0.00032
Cs10 -0.00117 -0.00388 -0.00220
Cs11 -0.00140 -0.00346 0.00215
Cs12 0.00192 0.00419 0.00134
Cs13 -0.00110 0.00019 0.00051
Cs14 -0.00173 0.00193 0.00231
Cs15 0.00087 0.00058 -0.00304

O21 moved by -0.00022 -0.01500 0.00002
O1 0.00260 -0.00447 -0.00069
O2 -0.00207 -0.00060 0.00011
O3 0.00021 -0.00362 0.00345
O4 -0.00214 0.00135 -0.00098
O5 0.00110 0.00195 -0.00091
O6 0.00205 -0.00100 -0.00005
O7 0.00032 -0.00313 0.00037
O8 -0.00097 0.00155 0.00259
O9 0.00029 -0.00396 -0.00330
O10 0.00087 -0.00071 -0.00074
O11 0.00080 0.00154 0.00177
O12 -0.00088 -0.00294 0.00123
O13 0.01294 -0.00770 0.04990
O14 -0.00041 0.00190 0.00021
O15 -0.00162 0.00151 -0.00003
O16 -0.05313 0.00016 -0.01098
O17 0.00171 0.00091 0.00008
O18 0.00179 0.00227 -0.00264
O19 0.00013 0.00122 0.00057
O20 -0.00076 -0.00207 0.00190
O21 0.06964 0.43771 -0.04173
O22 -0.00087 -0.00001 -0.00051
O23 -0.00010 0.00156 0.00137
O24 0.02777 -0.02682 -0.03398
Na1 -0.00134 0.00445 0.00178
Na2 0.00007 0.00097 -0.00064
Na3 -0.00011 -0.00073 -0.00063
P1 -0.00102 -0.00553 0.00011
V1 0.00088 -0.00093 0.00006
V2 -0.00041 0.00031 0.00095
As1 -0.00037 0.00437 0.00130
Nb1 -0.05540 -0.38777 0.03603
Nb2 -0.00059 0.00159 -0.00372
Cs1 -0.00106 0.00362 -0.00086
Cs2 -0.00034 -0.00030 -0.00073
Cs3 0.00024 -0.00444 -0.00172
Cs4 0.00047 -0.00465 0.00354
Cs5 -0.00002 0.00042 -0.00059
Cs6 0.00070 -0.00274 -0.00290
Cs7 0.00049 0.00057 -0.00003
Cs8 -0.00017 0.00062 -0.00125
Cs9 -0.00193 -0.00546 0.00232
Cs10 0.00033 0.00432 0.00201
Cs11 0.00084 0.00314 -0.00010
Cs12 -0.00140 -0.00491 -0.00026
Cs13 0.00054 -0.00184 -0.00079
Cs14 -0.00048 -0.00056 -0.00129
Cs15 0.00080 -0.00112 0.00041

O21 moved by 0.00407 0.00002 0.01444
O1 -0.00063 -0.00066 -0.00294
O2 -0.00143 0.00046 0.00134
O3 0.00017 -0.00174 0.00056
O4 0.00156 0.00159 -0.00531
O5 0.00043 0.00030 0.00114
O6 0.00108 -0.00082 0.00125
O7 -0.00022 -0.00052 0.00099
O8 -0.00038 0.00075 0.00353
O9 0.00190 -0.00069 -0.00340
O10 0.00085 0.00222 0.00627
O11 0.00109 0.00174 0.00370
O12 -0.00057 -0.00063 -0.00287
O13 -0.00731 -0.01872 -0.01268
O14 -0.00126 -0.00267 0.00326
O15 -0.00144 0.00127 0.00161
O16 -0.00389 0.00991 -0.00699
O17 0.00142 -0.00071 0.00119
O18 0.00063 0.00166 -0.00021
O19 0.00018 0.00003 0.00052
O20 -0.00092 -0.00153 0.00305
O21 0.00141 0.01720 -0.04474
O22 0.00015 0.00022 0.00163
O23 -0.00022 0.00076 0.00212
O24 0.00316 0.00959 -0.01015
Na1 0.00020 0.00017 0.00111
Na2 0.00005 0.00069 -0.00152
Na3 -0.00016 -0.00027 -0.00154
P1 -0.00114 -0.00401 -0.00311
V1 0.00053 0.00051 -0.00309
V2 -0.00068 -0.00155 -0.00468
As1 -0.00040 -0.00016 0.00631
Nb1 0.01536 -0.01943 0.06412
Nb2 0.00063 0.00200 -0.00400
Cs1 0.00034 0.00019 0.00012
Cs2 -0.00029 0.00012 -0.00220
Cs3 -0.00307 0.00032 0.00555
Cs4 -0.00221 -0.00094 -0.00215
Cs5 -0.00003 0.00004 -0.00164
Cs6 0.00093 0.00203 0.00230
Cs7 0.00039 -0.00005 -0.00122
Cs8 -0.00036 0.00041 -0.00202
Cs9 -0.00194 0.00116 0.00530
Cs10 -0.00063 0.00022 0.00054
Cs11 -0.00006 -0.00014 0.00128
Cs12 -0.00185 0.00008 -0.00032
Cs13 -0.00131 -0.00025 0.00155
Cs14 -0.00094 0.00102 -0.00083
Cs15 0.00092 -0.00117 -0.00273

O21 moved by -0.00407 -0.00002 -0.01444
O1 -0.00221 -0.00047 0.00249
O2 -0.00163 -0.00032 -0.00140
O3 0.00012 0.00156 -0.00129
O4 -0.00070 0.00002 0.00383
O5 0.00160 0.00215 -0.00296
O6 0.00095 0.00065 -0.00128
O7 0.00025 -0.00239 -0.00095
O8 0.00027 -0.00382 -0.00280
O9 -0.00001 -0.00107 0.00111
O10 0.00071 -0.00097 -0.00079
O11 0.00004 -0.00023 -0.00037
O12 0.00018 0.00066 0.00281
O13 0.00538 0.02068 0.00513
O14 -0.00028 0.00117 -0.00151
O15 -0.00119 -0.00091 -0.00060
O16 0.00958 -0.00934 0.00689
O17 0.00092 0.00076 -0.00170
O18 0.00075 -0.00068 -0.00063
O19 -0.00001 0.00136 -0.00077
O20 -0.00015 -0.00025 -0.00094
O21 -0.00210 -0.02227 0.04536
O22 -0.00140 -0.00082 -0.00290
O23 -0.00066 0.00189 -0.00172
O24 -0.00740 -0.00618 0.01462
Na1 0.00017 -0.00019 -0.00035
Na2 0.00005 0.00053 0.00072
Na3 0.00002 -0.00031 0.00139
P1 -0.00064 0.00279 0.00064
V1 0.00150 -0.00092 0.00289
V2 -0.00116 -0.00054 0.00256
As1 0.00184 0.00170 -0.00360
Nb1 -0.01426 0.01905 -0.06445
Nb2 0.00058 -0.00136 0.00243
Cs1 0.00080 0.00005 0.00077
Cs2 -0.00045 -0.00003 0.00152
Cs3 0.00274 0.00045 -0.00535
Cs4 0.00273 0.00084 0.00326
Cs5 0.00003 0.00022 0.00101
Cs6 -0.00038 -0.00176 -0.00274
Cs7 0.00057 0.00055 0.00119
Cs8 -0.00038 -0.00056 0.00024
Cs9 0.00154 -0.00058 -0.00327
Cs10 -0.00025 0.00018 -0.00082
Cs11 -0.00054 -0.00022 0.00084
Cs12 0.00237 -0.00080 0.00137
Cs13 0.00068 -0.00131 -0.00183
Cs14 -0.00128 0.00038 0.00187
Cs15 0.00074 0.00068 0.00009

O22 moved by 0.01500 -0.00002 0.00001
O1 -0.00140 -0.00070 0.00077
O2 0.00229 -0.00006 -0.00022
O3 0.00027 0.00001 0.00075
O4 0.00045 0.00070 0.00031
O5 0.00606 0.00822 -0.00397
O6 0.00004 -0.00025 -0.00061
O7 0.00071 -0.00295 -0.00116
O8 0.00179 -0.00002 0.00264
O9 0.00067 -0.00053 0.00013
O10 0.00023 0.00068 -0.00085
O11 0.00874 -0.00078 0.01079
O12 0.00003 -0.00020 0.00135
O13 -0.00014 0.00043 -0.00408
O14 -0.02476 -0.01849 0.01634
O15 0.00240 0.00038 0.00161
O16 0.00214 0.00028 0.00069
O17 0.02924 0.00439 0.01493
O18 0.00067 0.00015 0.00293
O19 -0.01309 0.02625 -0.00531
O20 -0.00185 -0.00155 0.00016
O21 -0.00025 -0.00114 0.00091
O22 -0.15168 -0.07448 -0.15286
O23 -0.00291 0.00361 0.00168
O24 -0.00226 0.00195 0.00322
Na1 0.00025 0.00021 -0.00043
Na2 0.00455 0.00600 0.00072
Na3 0.00746 0.00163 0.00352
P1 -0.00578 -0.00337 -0.00995
V1 0.14588 0.05484 0.11283
V2 -0.00527 -0.00343 0.00411
As1 0.00074 0.00076 -0.00064
Nb1 0.00098 -0.00192 -0.00102
Nb2 0.00213 -0.00107 -0.00124
Cs1 -0.00176 -0.00122 -0.00064
Cs2 -0.00410 0.00283 0.00352
Cs3 -0.00013 0.00015 -0.00105
Cs4 -0.00152 0.00122 -0.00047
Cs5 -0.00287 -0.00133 0.00192
Cs6 0.00027 0.00025 -0.00084
Cs7 0.00323 -0.00272 0.00187
Cs8 -0.00104 0.00002 -0.00133
Cs9 0.00096 0.00096 0.00093
Cs10 -0.00050 0.00043 -0.00097
Cs11 0.00138 -0.00080 0.00069
Cs12 0.00017 -0.00053 -0.00027
Cs13 -0.00054 -0.00090 -0.00150
Cs14 -0.00511 0.00189 0.00299
Cs15 0.00327 0.00021 -0.00290

O22 moved by -0.01500 0.00002 -0.00001
O1 -0.00145 -0.00044 -0.00123
O2 -0.00530 0.00020 0.00016
O3 0.00000 -0.00023 -0.00150
O4 0.00040 0.00091 -0.00180
O5 -0.00402 -0.00569 0.00215
O6 0.00200 0.00006 0.00058
O7 -0.00067 0.00000 0.00119
O8 -0.00189 -0.00301 -0.00187
O9 0.00123 -0.00125 -0.00241
O10 0.00134 0.00057 0.00631
O11 -0.00753 0.00226 -0.00735
O12 -0.00042 0.00021 -0.00143
O13 -0.00164 0.00179 -0.00320
O14 0.02340 0.01726 -0.01450
O15 -0.00499 -0.00001 -0.00059
O16 0.00311 0.00030 -0.00098
O17 -0.02711 -0.00457 -0.01599
O18 0.00072 0.00084 -0.00377
O19 0.01340 -0.02481 0.00530
O20 0.00078 -0.00021 0.00194
O21 0.00001 -0.00165 -0.00078
O22 0.15115 0.07622 0.15674
O23 0.00203 -0.00099 -0.00130
O24 -0.00181 0.00141 0.00085
Na1 0.00011 -0.00020 0.00121
Na2 -0.00429 -0.00497 -0.00147
Na3 -0.00716 -0.00180 -0.00314
P1 0.00396 0.00207 0.00743
V1 -0.14552 -0.05788 -0.11851
V2 0.00338 0.00133 -0.00620
As1 0.00071 0.00081 0.00336
Nb1 -0.00016 -0.00104 0.00139
Nb2 -0.00093 0.00175 -0.00032
Cs1 0.00287 0.00150 0.00150
Cs2 0.00327 -0.00275 -0.00421
Cs3 -0.00038 0.00058 0.00138
Cs4 0.00195 -0.00135 0.00148
Cs5 0.00284 0.00160 -0.00256
Cs6 0.00029 0.00020 0.00043
Cs7 -0.00225 0.00323 -0.00189
Cs8 0.00029 -0.00015 -0.00046
Cs9 -0.00126 -0.00041 0.00104
Cs10 -0.00037 -0.00001 0.00072
Cs11 -0.00195 0.00045 0.00140
Cs12 0.00043 -0.00021 0.00142
Cs13 -0.00008 -0.00067 0.00122
Cs14 0.00310 -0.00050 -0.00205
Cs15 -0.00159 -0.00073 0.00032

O22 moved by 0.00022 0.01500 -0.00002
O1 -0.00131 -0.00058 0.00056
O2 -0.00176 0.00106 -0.00091
O3 0.00057 0.00054 0.00152
O4 0.00051 0.00079 0.00000
O5 0.00683 0.00642 -0.00444
O6 -0.00029 0.00053 0.00018
O7 -0.00111 0.00235 0.00038
O8 0.00050 -0.00295 0.00155
O9 0.00077 -0.00045 -0.00035
O10 0.00080 0.00031 -0.00027
O11 -0.00013 -0.00119 0.00040
O12 0.00003 -0.00006 0.00094
O13 -0.00059 0.00063 -0.00265
O14 -0.01751 -0.01947 0.01013
O15 -0.00131 -0.00073 0.00039
O16 0.00253 0.00026 0.00050
O17 0.01943 -0.01280 -0.00873
O18 0.00056 0.00003 -0.00003
O19 0.01256 0.02426 0.02257
O20 0.00054 0.00319 -0.00103
O21 -0.00030 -0.00168 0.00068
O22 -0.07757 -0.12165 -0.12179
O23 -0.00237 0.00760 0.00696
O24 -0.00226 0.00198 0.00285
Na1 0.00006 -0.00016 -0.00010
Na2 0.00263 0.00298 0.00224
Na3 0.00263 0.00636 0.00284
P1 -0.00117 0.00191 -0.00096
V1 0.05688 0.11673 0.08775
V2 -0.00285 -0.00607 0.00358
As1 0.00058 0.00069 0.00004
Nb1 0.00061 -0.00129 -0.00129
Nb2 0.00183 -0.00611 -0.00226
Cs1 -0.00064 -0.00134 -0.00028
Cs2 0.00259 0.00095 -0.00102
Cs3 -0.00035 0.00049 -0.00089
Cs4 -0.00008 0.00097 0.00059
Cs5 -0.00174 -0.00134 0.00125
Cs6 0.00030 0.00016 -0.00077
Cs7 0.00177 -0.00608 0.00116
Cs8 -0.00065 -0.00095 -0.00124
Cs9 0.00020 0.00099 0.00129
Cs10 -0.00035 0.00009 -0.00071
Cs11 0.00085 -0.00153 0.00002
Cs12 0.00032 -0.00030 -0.00025
Cs13 -0.00045 -0.00081 -0.00103
Cs14 -0.00304 0.00335 0.00241
Cs15 0.00096 0.00192 -0.00176

O22 moved by -0.00022 -0.01500 0.00002
O1 -0.00154 -0.00056 -0.00101
O2 -0.00131 -0.00092 0.00083
O3 -0.00029 -0.00075 -0.00224
O4 0.00034 0.00081 -0.00147
O5 -0.00473 -0.00394 0.00260
O6 0.00229 -0.00072 -0.00021
O7 0.00115 -0.00524 -0.00035
O8 -0.00061 -0.00010 -0.00079
O9 0.00112 -0.00132 -0.00193
O10 0.00078 0.00092 0.00571
O11 0.00126 0.00271 0.00292
O12 -0.00041 0.00007 -0.00100
O13 -0.00120 0.00161 -0.00457
O14 0.01606 0.01796 -0.00820
O15 -0.00132 0.00110 0.00062
O16 0.00273 0.00032 -0.00078
O17 -0.01693 0.01283 0.00833
O18 0.00083 0.00097 -0.00083
O19 -0.01275 -0.02306 -0.02346
O20 -0.00162 -0.00496 0.00316
O21 0.00006 -0.00112 -0.00053
O22 0.07734 0.12101 0.12278
O23 0.00149 -0.00493 -0.00647
O24 -0.00182 0.00138 0.00124
Na1 0.00029 0.00016 0.00088
Na2 -0.00223 -0.00241 -0.00290
Na3 -0.00249 -0.00681 -0.00270
P1 -0.00061 -0.00316 -0.00148
V1 -0.05638 -0.11655 -0.09033
V2 0.00097 0.00395 -0.00565
As1 0.00087 0.00089 0.00267
Nb1 0.00021 -0.00166 0.00162
Nb2 -0.00060 0.00675 0.00063
Cs1 0.00177 0.00158 0.00115
Cs2 -0.00333 -0.00082 0.00035
Cs3 -0.00016 0.00024 0.00121
Cs4 0.00052 -0.00106 0.00041
Cs5 0.00174 0.00158 -0.00188
Cs6 0.00026 0.00029 0.00035
Cs7 -0.00081 0.00670 -0.00123
Cs8 -0.00010 0.00081 -0.00055
Cs9 -0.00051 -0.00043 0.00068
Cs10 -0.00052 0.00032 0.00046
Cs11 -0.00144 0.00117 0.00207
Cs12 0.00028 -0.00043 0.00139
Cs13 -0.00018 -0.00077 0.00073
Cs14 0.00082 -0.00195 -0.00135
Cs15 0.00071 -0.00244 -0.00085

O22 moved by 0.00407 0.00002 0.01444
O1 -0.00127 -0.00091 0.00288
O2 0.00072 0.00030 -0.00255
O3 0.00116 0.00018 0.00430
O4 0.00070 0.00047 0.00246
O5 0.00552 0.00739 -0.00787
O6 -0.00268 0.00007 -0.00051
O7 -0.00026 -0.00139 -0.00303
O8 0.00190 0.00016 0.00349
O9 0.00034 0.00008 0.00230
O10 -0.00022 -0.00033 -0.00262
O11 0.01122 -0.00143 0.00898
O12 0.00050 -0.00056 0.00385
O13 0.00029 -0.00006 0.00072
O14 -0.01268 -0.01080 0.04067
O15 0.00106 -0.00010 0.00219
O16 0.00198 0.00045 0.00252
O17 0.04713 -0.01121 -0.01127
O18 0.00123 -0.00029 0.00413
O19 -0.01070 0.04675 -0.01210
O20 -0.00113 -0.00369 -0.00252
O21 -0.00061 -0.00144 0.00269
O22 -0.18471 -0.13172 -0.31745
O23 -0.00357 0.01240 0.00705
O24 -0.00322 0.00305 0.00779
Na1 -0.00053 0.00067 -0.00220
Na2 0.00085 0.00796 0.00879
Na3 0.00378 0.00113 0.00859
P1 -0.00500 -0.00297 -0.01065
V1 0.14557 0.09817 0.27314
V2 -0.00392 -0.00372 0.00674
As1 0.00056 0.00084 -0.00431
Nb1 0.00189 -0.00235 -0.00682
Nb2 0.00436 -0.00564 -0.00341
Cs1 -0.00271 -0.00281 -0.00156
Cs2 0.00179 -0.00027 0.00503
Cs3 -0.00055 -0.00017 -0.00337
Cs4 -0.00212 0.00264 -0.00193
Cs5 -0.00019 0.00061 0.00548
Cs6 0.00032 0.00032 -0.00243
Cs7 0.00237 -0.00447 0.00564
Cs8 -0.00125 -0.00006 -0.00083
Cs9 0.00185 0.00258 -0.00167
Cs10 0.00000 0.00073 -0.00290
Cs11 0.00251 -0.00269 -0.00158
Cs12 0.00040 -0.00076 -0.00228
Cs13 -0.00082 -0.00102 -0.00343
Cs14 -0.00470 0.00173 0.00730
Cs15 0.00283 0.00216 -0.00741

O22 moved by -0.00407 -0.00002 -0.01444
O1 -0.00157 -0.00023 -0.00334
O2 -0.00380 -0.00017 0.00250
O3 -0.00088 -0.00041 -0.00507
O4 0.00015 0.00114 -0.00395
O5 -0.00358 -0.00502 0.00607
O6 0.00470 -0.00026 0.00047
O7 0.00030 -0.00153 0.00308
O8 -0.00201 -0.00319 -0.00275
O9 0.00156 -0.00187 -0.00459
O10 0.00180 0.00157 0.00817
O11 -0.01005 0.00292 -0.00570
O12 -0.00089 0.00057 -0.00394
O13 -0.00208 0.00230 -0.00793
O14 0.01142 0.00956 -0.03982
O15 -0.00370 0.00048 -0.00119
O16 0.00329 0.00013 -0.00282
O17 -0.04573 0.01169 0.01124
O18 0.00017 0.00129 -0.00502
O19 0.01139 -0.04622 0.01251
O20 0.00007 0.00191 0.00459
O21 0.00037 -0.00135 -0.00256
O22 0.19566 0.14142 0.33407
O23 0.00269 -0.00974 -0.00666
O24 -0.00085 0.00031 -0.00370
Na1 0.00087 -0.00066 0.00300
Na2 -0.00064 -0.00702 -0.00950
Na3 -0.00299 -0.00096 -0.00789
P1 0.00321 0.00170 0.00825
V1 -0.15675 -0.10927 -0.29253
V2 0.00211 0.00168 -0.00895
As1 0.00089 0.00073 0.00704
Nb1 -0.00107 -0.00061 0.00715
Nb2 -0.00315 0.00633 0.00188
Cs1 0.00389 0.00312 0.00244
Cs2 -0.00260 0.00037 -0.00567
Cs3 0.00004 0.00089 0.00371
Cs4 0.00260 -0.00280 0.00294
Cs5 0.00017 -0.00036 -0.00613
Cs6 0.00024 0.00013 0.00202
Cs7 -0.00144 0.00514 -0.00567
Cs8 0.00051 -0.00007 -0.00094
Cs9 -0.00220 -0.00207 0.00363
Cs10 -0.00087 -0.00031 0.00266
Cs11 -0.00313 0.00237 0.00366
Cs12 0.00020 0.00002 0.00344
Cs13 0.00020 -0.00055 0.00317
Cs14 0.00265 -0.00037 -0.00631
Cs15 -0.00117 -0.00270 0.00492

O23 moved by 0.01500 -0.00002 0.00001
O1 -0.00081 -0.00034 -0.00060
O2 0.00059 -0.00044 0.00103
O3 -0.01403 0.00277 -0.01899
O4 0.00163 0.00154 0.00003
O5 0.00490 0.00295 -0.00499
O6 0.01339 -0.01722 -0.00220
O7 -0.00012 -0.00073 0.00006
O8 0.00840 -0.00767 0.00171
O9 0.00087 -0.00075 -0.00104
O10 0.00074 0.00057 0.00206
O11 0.00175 -0.00144 0.00102
O12 0.00000 0.00072 0.00026
O13 -0.00092 0.00103 -0.00372
O14 -0.00079 -0.00074 0.00085
O15 0.00287 -0.00148 0.00013
O16 0.00229 0.00012 -0.00065
O17 -0.00020 0.00064 0.00076
O18 0.00098 -0.00148 0.00042
O19 0.00010 -0.00009 0.00040
O20 -0.01634 -0.00472 0.01889
O21 -0.00115 -0.00172 0.00059
O22 -0.00311 -0.00219 -0.00319
O23 -0.09608 0.12145 0.03264
O24 -0.00246 0.00070 0.00184
Na1 0.00151 0.00076 0.00045
Na2 0.00116 0.00140 -0.00067
Na3 0.01047 -0.00339 -0.00399
P1 -0.00549 0.00775 -0.00137
V1 0.00289 0.00061 0.00082
V2 -0.00335 -0.00295 0.00067
As1 -0.00014 -0.00015 0.00129
Nb1 0.00103 -0.00071 0.00033
Nb2 0.09445 -0.09389 -0.02289
Cs1 0.00055 0.00010 0.00039
Cs2 -0.00108 -0.00131 -0.00232
Cs3 0.00171 -0.00039 -0.00273
Cs4 0.00023 -0.00006 0.00034
Cs5 -0.00122 0.00082 -0.00113
Cs6 0.00047 -0.00011 0.00062
Cs7 0.00246 -0.00092 0.00043
Cs8 -0.00540 -0.00311 -0.00143
Cs9 -0.00019 0.00025 0.00111
Cs10 -0.00152 0.00110 0.00054
Cs11 -0.00030 -0.00018 0.00114
Cs12 -0.00173 -0.00123 0.00233
Cs13 -0.00054 -0.00049 -0.00032
Cs14 -0.00169 0.00088 0.00078
Cs15 0.00323 0.00375 -0.00168

O23 moved by -0.01500 0.00002 -0.00001
O1 -0.00204 -0.00081 0.00014
O2 -0.00363 0.00058 -0.00109
O3 0.01422 -0.00309 0.01813
O4 -0.00078 0.00007 -0.00151
O5 -0.00286 -0.00047 0.00311
O6 -0.01116 0.01750 0.00226
O7 0.00016 -0.00218 -0.00002
O8 -0.00841 0.00454 -0.00092
O9 0.00102 -0.00104 -0.00125
O10 0.00084 0.00067 0.00339
O11 -0.00062 0.00293 0.00230
O12 -0.00040 -0.00071 -0.00033
O13 -0.00087 0.00121 -0.00353
O14 -0.00077 -0.00074 0.00092
O15 -0.00546 0.00182 0.00089
O16 0.00297 0.00046 0.00037
O17 0.00254 -0.00057 -0.00127
O18 0.00040 0.00245 -0.00126
O19 0.00007 0.00148 -0.00063
O20 0.01520 0.00277 -0.01673
O21 0.00091 -0.00108 -0.00045
O22 0.00184 0.00161 0.00194
O23 0.09354 -0.11957 -0.03184
O24 -0.00162 0.00265 0.00223
Na1 -0.00114 -0.00075 0.00034
Na2 -0.00104 -0.00017 -0.00015
Na3 -0.00987 0.00230 0.00320
P1 0.00369 -0.00891 -0.00111
V1 -0.00086 -0.00102 -0.00104
V2 0.00148 0.00083 -0.00276
As1 0.00158 0.00172 0.00143
Nb1 -0.00021 -0.00224 0.00003
Nb2 -0.09234 0.09571 0.02158
Cs1 0.00058 0.00016 0.00048
Cs2 0.00014 0.00135 0.00156
Cs3 -0.00217 0.00109 0.00310
Cs4 0.00022 -0.00007 0.00067
Cs5 0.00119 -0.00054 0.00049
Cs6 0.00009 0.00055 -0.00101
Cs7 -0.00149 0.00141 -0.00048
Cs8 0.00466 0.00295 -0.00036
Cs9 -0.00012 0.00029 0.00086
Cs10 0.00063 -0.00067 -0.00078
Cs11 -0.00029 -0.00017 0.00095
Cs12 0.00232 0.00048 -0.00120
Cs13 -0.00008 -0.00108 0.00004
Cs14 -0.00053 0.00052 0.00027
Cs15 -0.00153 -0.00422 -0.00095

O23 moved by 0.00022 0.01500 -0.00002
O1 -0.00186 -0.00138 0.00075
O2 -0.00190 -0.00103 -0.00034
O3 0.01771 0.00797 0.04618
O4 -0.00056 -0.00100 -0.00164
O5 -0.00001 -0.00233 0.00094
O6 -0.05085 -0.01285 -0.00397
O7 0.00060 -0.00261 -0.00134
O8 -0.00563 0.00034 -0.00133
O9 0.00106 -0.00107 -0.00029
O10 0.00082 0.00046 0.00321
O11 -0.00074 0.00445 0.00226
O12 0.00078 -0.00147 0.00200
O13 -0.00079 0.00135 -0.00309
O14 -0.00142 -0.00136 0.00292
O15 -0.00090 0.00354 0.00001
O16 0.00320 0.00110 0.00048
O17 0.00327 0.00054 -0.00025
O18 -0.00010 0.00367 -0.00237
O19 -0.00029 0.00506 -0.00142
O20 0.01482 0.03543 -0.02916
O21 0.00045 -0.00166 -0.00068
O22 0.00164 0.00594 0.01015
O23 0.12284 -0.37765 -0.08033
O24 -0.00185 0.00417 0.00105
Na1 -0.00181 -0.00429 -0.00016
Na2 -0.00150 -0.00343 0.00134
Na3 -0.00002 0.00418 -0.00026
P1 0.00052 -0.00681 0.00008
V1 -0.00270 -0.00489 -0.00576
V2 -0.00043 0.00150 -0.00154
As1 0.00102 0.00357 -0.00064
Nb1 -0.00037 -0.00247 0.00044
Nb2 -0.09621 0.33510 0.06169
Cs1 0.00040 -0.00021 0.00019
Cs2 -0.00276 0.00461 -0.00026
Cs3 -0.00045 0.00569 0.00329
Cs4 0.00010 0.00032 0.00010
Cs5 0.00168 -0.00335 0.00176
Cs6 0.00032 0.00092 -0.00294
Cs7 0.00049 0.00440 0.00187
Cs8 0.00010 0.00243 -0.00032
Cs9 0.00000 0.00064 0.00058
Cs10 0.00113 -0.00315 -0.00173
Cs11 -0.00010 -0.00051 0.00059
Cs12 -0.00035 0.00223 0.00144
Cs13 -0.00013 -0.00137 -0.00020
Cs14 -0.00078 0.00016 -0.00027
Cs15 0.00159 -0.00482 -0.00300

O23 moved by -0.00022 -0.01500 0.00002
O1 -0.00100 0.00022 -0.00119
O2 -0.00115 0.00115 0.00028
O3 -0.01700 -0.00828 -0.04605
O4 0.00140 0.00259 0.00015
O5 0.00196 0.00474 -0.00269
O6 0.05180 0.01210 0.00378
O7 -0.00056 -0.00036 0.00136
O8 0.00548 -0.00326 0.00206
O9 0.00083 -0.00071 -0.00198
O10 0.00076 0.00079 0.00229
O11 0.00190 -0.00290 0.00106
O12 -0.00116 0.00145 -0.00206
O13 -0.00099 0.00089 -0.00412
O14 -0.00013 -0.00011 -0.00116
O15 -0.00179 -0.00311 0.00098
O16 0.00206 -0.00051 -0.00075
O17 -0.00094 -0.00045 -0.00025
O18 0.00153 -0.00263 0.00149
O19 0.00046 -0.00366 0.00117
O20 -0.01558 -0.03675 0.03066
O21 -0.00068 -0.00112 0.00081
O22 -0.00288 -0.00647 -0.01145
O23 -0.11457 0.35853 0.07488
O24 -0.00223 -0.00077 0.00310
Na1 0.00211 0.00429 0.00092
Na2 0.00157 0.00465 -0.00210
Na3 0.00028 -0.00499 -0.00017
P1 -0.00231 0.00540 -0.00252
V1 0.00474 0.00444 0.00554
V2 -0.00140 -0.00351 -0.00062
As1 0.00043 -0.00196 0.00333
Nb1 0.00120 -0.00053 -0.00014
Nb2 0.08832 -0.31172 -0.05733
Cs1 0.00073 0.00048 0.00067
Cs2 0.00194 -0.00457 -0.00046
Cs3 -0.00003 -0.00498 -0.00284
Cs4 0.00035 -0.00044 0.00090
Cs5 -0.00164 0.00361 -0.00235
Cs6 0.00024 -0.00046 0.00249
Cs7 0.00046 -0.00383 -0.00198
Cs8 -0.00073 -0.00247 -0.00144
Cs9 -0.00032 -0.00010 0.00138
Cs10 -0.00196 0.00355 0.00145
Cs11 -0.00049 0.00017 0.00150
Cs12 0.00093 -0.00297 -0.00027
Cs13 -0.00048 -0.00021 -0.00008
Cs14 -0.00143 0.00121 0.00130
Cs15 0.00001 0.00362 0.00049

O23 moved by 0.00407 0.00002 0.01444
O1 -0.00091 -0.00019 0.00098
O2 -0.00030 -0.00089 0.00075
O3 -0.00858 0.01525 -0.00580
O4 0.00190 0.00204 0.00228
O5 -0.00099 -0.00073 0.00052
O6 -0.00733 -0.00637 -0.00554
O7 -0.00001 -0.00284 -0.00054
O8 0.00296 -0.00349 -0.00309
O9 0.00055 -0.00016 0.00096
O10 0.00094 0.00105 0.00511
O11 0.00009 0.00081 -0.00133
O12 0.00056 0.00092 0.00144
O13 -0.00044 0.00049 -0.00061
O14 -0.00177 -0.00144 0.00400
O15 -0.00026 0.00015 -0.00166
O16 0.00230 0.00011 0.00067
O17 0.00263 0.00062 0.00055
O18 0.00180 0.00012 -0.00238
O19 0.00019 0.00147 0.00019
O20 0.00803 -0.00553 -0.01492
O21 -0.00135 -0.00258 0.00240
O22 0.00014 0.00560 0.00510
O23 0.00460 -0.04069 -0.05348
O24 -0.00279 0.00162 0.00348
Na1 -0.00020 -0.00034 0.00022
Na2 0.00032 0.00022 0.00091
Na3 -0.00130 0.00089 0.00736
P1 -0.00227 0.00158 0.00328
V1 -0.00112 -0.00208 -0.00494
V2 -0.00092 0.00105 -0.00329
As1 0.00007 -0.00113 -0.00142
Nb1 0.00133 -0.00018 -0.00338
Nb2 0.00431 0.03318 0.06608
Cs1 0.00029 0.00024 -0.00093
Cs2 -0.00222 -0.00012 0.00196
Cs3 -0.00074 0.00117 0.00036
Cs4 0.00009 -0.00003 -0.00130
Cs5 -0.00030 0.00009 0.00100
Cs6 0.00051 -0.00020 -0.00166
Cs7 0.00058 0.00297 -0.00427
Cs8 -0.00084 -0.00009 0.00173
Cs9 -0.00015 0.00039 -0.00076
Cs10 -0.00014 -0.00018 -0.00021
Cs11 -0.00005 -0.00014 -0.00049
Cs12 0.00116 0.00002 0.00005
Cs13 -0.00060 -0.00036 -0.00126
Cs14 -0.00090 0.00011 -0.00032
Cs15 0.00113 -0.00241 0.00223

O23 moved by -0.00407 -0.00002 -0.01444
O1 -0.00194 -0.00095 -0.00145
O2 -0.00277 0.00104 -0.00081
O3 0.00865 -0.01521 0.00477
O4 -0.00102 -0.00041 -0.00374
O5 0.00302 0.00320 -0.00233
O6 0.00976 0.00622 0.00560
O7 0.00005 -0.00007 0.00060
O8 -0.00306 0.00044 0.00383
O9 0.00134 -0.00162 -0.00326
O10 0.00064 0.00019 0.00036
O11 0.00104 0.00069 0.00467
O12 -0.00094 -0.00089 -0.00154
O13 -0.00135 0.00175 -0.00664
O14 0.00021 -0.00004 -0.00225
O15 -0.00236 0.00021 0.00268
O16 0.00295 0.00046 -0.00097
O17 -0.00032 -0.00056 -0.00105
O18 -0.00040 0.00086 0.00150
O19 -0.00003 -0.00008 -0.00042
O20 -0.00918 0.00361 0.01735
O21 0.00110 -0.00023 -0.00225
O22 -0.00139 -0.00628 -0.00642
O23 -0.00622 0.04528 0.05457
O24 -0.00129 0.00171 0.00059
Na1 0.00056 0.00036 0.00059
Na2 -0.00021 0.00102 -0.00174
Na3 0.00126 -0.00153 -0.00753
P1 0.00047 -0.00283 -0.00574
V1 0.00319 0.00169 0.00476
V2 -0.00094 -0.00316 0.00116
As1 0.00136 0.00267 0.00416
Nb1 -0.00050 -0.00276 0.00374
Nb2 -0.00265 -0.03446 -0.06861
Cs1 0.00084 0.00003 0.00180
Cs2 0.00139 0.00016 -0.00273
Cs3 0.00037 -0.00050 0.00028
Cs4 0.00036 -0.00010 0.00232
Cs5 0.00029 0.00019 -0.00167
Cs6 0.00006 0.00064 0.00127
Cs7 0.00037 -0.00251 0.00422
Cs8 0.00010 -0.00005 -0.00352
Cs9 -0.00017 0.00015 0.00274
Cs10 -0.00074 0.00062 -0.00001
Cs11 -0.00055 -0.00020 0.00259
Cs12 -0.00057 -0.00077 0.00112
Cs13 -0.00002 -0.00120 0.00098
Cs14 -0.00133 0.00128 0.00135
Cs15 0.00054 0.00195 -0.00488

O24 moved by 0.01500 -0.00002 0.00001
O1 0.00168 -0.00048 0.00066
O2 -0.00167 0.00018 -0.00071
O3 -0.00293 -0.00134 -0.00154
O4 0.00182 0.00132 0.00087
O5 0.00133 0.00152 -0.00210
O6 -0.00013 0.00004 0.00043
O7 0.00010 -0.00161 -0.00072
O8 0.00107 0.00013 -0.00078
O9 0.00141 -0.00259 0.00128
O10 0.00039 0.00016 0.00121
O11 0.00076 0.00102 -0.00140
O12 0.00372 -0.00338 0.00179
O13 -0.01838 0.01674 -0.02856
O14 0.00004 -0.00018 0.00138
O15 0.00183 0.00035 -0.00012
O16 0.03468 -0.00299 -0.00727
O17 0.00050 0.00011 -0.00094
O18 0.00692 0.00268 -0.00798
O19 0.00011 0.00037 -0.00071
O20 -0.00056 -0.00084 0.00012
O21 -0.01461 -0.03060 0.00958
O22 -0.00085 -0.00051 -0.00179
O23 -0.00086 0.00152 -0.00045
O24 -0.16713 0.11425 0.15139
Na1 0.01294 -0.00911 -0.00849
Na2 0.00006 0.00062 0.00042
Na3 -0.00003 -0.00044 0.00080
P1 -0.00537 -0.00418 0.00524
V1 0.00172 0.00021 0.00056
V2 -0.00098 -0.00108 0.00069
As1 -0.00384 0.00287 -0.00254
Nb1 0.14950 -0.08309 -0.11191
Nb2 0.00239 0.00039 0.00070
Cs1 0.00181 -0.00047 0.00012
Cs2 -0.00039 -0.00008 0.00036
Cs3 0.00170 -0.00301 -0.00027
Cs4 0.00170 0.00021 0.00053
Cs5 -0.00001 0.00027 0.00045
Cs6 0.00331 0.00356 -0.00205
Cs7 0.00047 0.00029 0.00055
Cs8 -0.00092 0.00030 -0.00005
Cs9 -0.00266 0.00164 0.00218
Cs10 -0.00481 -0.00270 -0.00369
Cs11 -0.00200 -0.00086 0.00165
Cs12 -0.00184 0.00083 -0.00143
Cs13 -0.00377 -0.00241 0.00021
Cs14 -0.00145 0.00098 0.00209
Cs15 0.00326 -0.00062 0.00027

O24 moved by -0.01500 0.00002 -0.00001
O1 -0.00450 -0.00067 -0.00113
O2 -0.00138 -0.00005 0.00065
O3 0.00321 0.00117 0.00084
O4 -0.00097 0.00031 -0.00236
O5 0.00069 0.00093 0.00029
O6 0.00217 -0.00023 -0.00045
O7 -0.00006 -0.00132 0.00076
O8 -0.00117 -0.00316 0.00152
O9 0.00048 0.00079 -0.00356
O10 0.00119 0.00108 0.00426
O11 0.00037 0.00049 0.00471
O12 -0.00411 0.00336 -0.00187
O13 0.01674 -0.01473 0.02139
O14 -0.00159 -0.00130 0.00042
O15 -0.00443 0.00003 0.00113
O16 -0.02952 0.00381 0.00733
O17 0.00182 -0.00004 0.00044
O18 -0.00549 -0.00168 0.00704
O19 0.00006 0.00102 0.00047
O20 -0.00051 -0.00095 0.00201
O21 0.01452 0.02791 -0.00963
O22 -0.00040 -0.00008 0.00054
O23 -0.00003 0.00113 0.00087
O24 0.16454 -0.11444 -0.15260
Na1 -0.01217 0.00841 0.00866
Na2 0.00004 0.00060 -0.00122
Na3 -0.00011 -0.00014 -0.00096
P1 0.00356 0.00288 -0.00767
V1 0.00034 -0.00063 -0.00080
V2 -0.00088 -0.00100 -0.00281
As1 0.00526 -0.00129 0.00526
Nb1 -0.15111 0.08419 0.11786
Nb2 -0.00118 0.00027 -0.00231
Cs1 -0.00066 0.00073 0.00074
Cs2 -0.00035 0.00016 -0.00104
Cs3 -0.00215 0.00378 0.00058
Cs4 -0.00123 -0.00034 0.00047
Cs5 0.00000 0.00000 -0.00109
Cs6 -0.00274 -0.00315 0.00165
Cs7 0.00049 0.00021 -0.00058
Cs8 0.00018 -0.00043 -0.00174
Cs9 0.00233 -0.00111 -0.00021
Cs10 0.00389 0.00313 0.00347
Cs11 0.00138 0.00053 0.00043
Cs12 0.00242 -0.00157 0.00259
Cs13 0.00342 0.00086 -0.00034
Cs14 -0.00077 0.00041 -0.00106
Cs15 -0.00158 0.00011 -0.00295

O24 moved by 0.00022 0.01500 -0.00002
O1 -0.00090 0.00067 -0.00167
O2 -0.00159 0.00004 0.00063
O3 0.00205 0.00821 0.00819
O4 0.00071 0.00388 -0.00136
O5 0.00079 0.00120 -0.00008
O6 0.00323 0.00040 0.00015
O7 0.00000 -0.00153 0.00060
O8 0.00013 -0.00280 -0.00006
O9 -0.00059 -0.00019 -0.00338
O10 0.00117 0.00120 0.00318
O11 0.00047 0.00039 0.00264
O12 -0.00323 0.00440 -0.00156
O13 0.01326 -0.01618 0.01774
O14 -0.00138 -0.00124 0.00206
O15 -0.00145 -0.00058 0.00107
O16 -0.02271 -0.01287 -0.01144
O17 0.00144 -0.00004 0.00045
O18 -0.00056 -0.00217 0.00106
O19 0.00014 0.00039 0.00041
O20 -0.00125 -0.00213 0.00312
O21 -0.00602 0.02663 0.01013
O22 -0.00036 0.00000 0.00069
O23 -0.00142 0.00380 0.00042
O24 0.11089 -0.14480 -0.13721
Na1 -0.00852 0.01358 0.00929
Na2 0.00020 0.00084 -0.00113
Na3 0.00015 -0.00036 -0.00059
P1 -0.00047 0.00128 -0.00303
V1 0.00078 0.00004 -0.00174
V2 -0.00073 -0.00094 -0.00202
As1 0.00277 -0.00376 0.00492
Nb1 -0.08203 0.12978 0.10349
Nb2 -0.00126 -0.00259 -0.00703
Cs1 0.00013 0.00119 0.00098
Cs2 -0.00054 -0.00010 -0.00096
Cs3 -0.00328 -0.00273 0.00387
Cs4 -0.00051 -0.00145 -0.00016
Cs5 -0.00017 0.00027 -0.00116
Cs6 -0.00151 -0.00436 0.00026
Cs7 0.00049 0.00010 -0.00068
Cs8 -0.00012 -0.00071 -0.00154
Cs9 0.00100 -0.00173 0.00010
Cs10 -0.00343 0.00152 -0.00026
Cs11 -0.00001 0.00100 0.00116
Cs12 0.00139 -0.00204 0.00235
Cs13 0.00313 0.00195 0.00136
Cs14 -0.00086 0.00044 -0.00078
Cs15 0.00061 0.00211 -0.00247

O24 moved by -0.00022 -0.01500 0.00002
O1 -0.00197 -0.00182 0.00122
O2 -0.00146 0.00010 -0.00069
O3 -0.00179 -0.00848 -0.00904
O4 0.00014 -0.00231 -0.00012
O5 0.00123 0.00124 -0.00174
O6 -0.00122 -0.00058 -0.00018
O7 0.00004 -0.00139 -0.00057
O8 -0.00024 -0.00025 0.00081
O9 0.00250 -0.00159 0.00112
O10 0.00040 0.00003 0.00231
O11 0.00066 0.00113 0.00070
O12 0.00288 -0.00440 0.00148
O13 -0.01488 0.01834 -0.02498
O14 -0.00018 -0.00024 -0.00031
O15 -0.00118 0.00096 -0.00005
O16 0.02797 0.01339 0.01102
O17 0.00088 0.00010 -0.00096
O18 0.00194 0.00317 -0.00190
O19 0.00003 0.00102 -0.00066
O20 0.00019 0.00036 -0.00103
O21 0.00548 -0.02940 -0.00962
O22 -0.00089 -0.00060 -0.00196
O23 0.00054 -0.00118 -0.00001
O24 -0.11230 0.14803 0.13779
Na1 0.00959 -0.01409 -0.00917
Na2 -0.00010 0.00038 0.00033
Na3 -0.00030 -0.00022 0.00043
P1 -0.00131 -0.00254 0.00056
V1 0.00126 -0.00046 0.00154
V2 -0.00113 -0.00115 -0.00011
As1 -0.00134 0.00537 -0.00221
Nb1 0.07964 -0.13178 -0.09920
Nb2 0.00249 0.00327 0.00551
Cs1 0.00101 -0.00094 -0.00011
Cs2 -0.00020 0.00019 0.00027
Cs3 0.00277 0.00358 -0.00354
Cs4 0.00096 0.00134 0.00117
Cs5 0.00017 -0.00001 0.00052
Cs6 0.00204 0.00458 -0.00056
Cs7 0.00047 0.00040 0.00065
Cs8 -0.00062 0.00058 -0.00024
Cs9 -0.00131 0.00230 0.00187
Cs10 0.00255 -0.00115 0.00000
Cs11 -0.00058 -0.00136 0.00093
Cs12 -0.00079 0.00132 -0.00121
Cs13 -0.00373 -0.00355 -0.00164
Cs14 -0.00136 0.00095 0.00182
Cs15 0.00106 -0.00262 -0.00020

O24 moved by 0.00407 0.00002 0.01444
O1 -0.00209 -0.00010 -0.00287
O2 -0.00117 -0.00013 0.00168
O3 0.00138 0.00687 0.00233
O4 0.00019 0.00238 -0.00352
O5 0.00031 0.00043 0.00148
O6 0.00358 0.00038 0.00023
O7 -0.00011 -0.00112 0.00165
O8 -0.00054 -0.00337 0.00088
O9 0.00176 -0.00226 -0.00292
O10 0.00138 0.00137 0.00607
O11 0.00020 0.00057 0.00450
O12 -0.00132 0.00118 -0.00519
O13 -0.00545 0.00371 0.01847
O14 -0.00196 -0.00164 0.00471
O15 -0.00110 -0.00045 0.00183
O16 -0.02208 -0.01258 -0.02174
O17 0.00173 0.00000 0.00156
O18 -0.00401 -0.00115 0.00229
O19 0.00007 0.00081 0.00153
O20 -0.00108 0.00018 0.00388
O21 0.00705 0.02480 -0.01291
O22 0.00045 0.00041 0.00444
O23 -0.00074 0.00042 0.00153
O24 0.10143 -0.10387 -0.17522
Na1 -0.00295 0.00449 0.01027
Na2 0.00052 0.00048 -0.00259
Na3 0.00059 0.00026 -0.00200
P1 -0.00007 0.00239 -0.00554
V1 0.00017 -0.00054 -0.00541
V2 -0.00080 -0.00094 -0.00485
As1 0.00119 0.00007 0.00760
Nb1 -0.07302 0.07895 0.17300
Nb2 -0.00192 -0.00137 -0.00489
Cs1 -0.00058 0.00169 -0.00241
Cs2 -0.00081 0.00044 -0.00230
Cs3 0.00077 0.00293 0.00495
Cs4 -0.00068 -0.00130 -0.00136
Cs5 -0.00047 -0.00020 -0.00258
Cs6 -0.00006 -0.00272 0.00453
Cs7 0.00049 0.00012 -0.00160
Cs8 0.00010 -0.00062 -0.00176
Cs9 0.00142 -0.00163 -0.00076
Cs10 -0.00451 -0.00142 0.00300
Cs11 0.00057 0.00095 -0.00057
Cs12 -0.00030 0.00029 0.00408
Cs13 0.00281 -0.00048 0.00502
Cs14 -0.00076 0.00034 -0.00192
Cs15 0.00044 0.00099 -0.00658

O24 moved by -0.00407 -0.00002 -0.01444
O1 -0.00075 -0.00104 0.00243
O2 -0.00188 0.00027 -0.00176
O3 -0.00108 -0.00713 -0.00303
O4 0.00066 -0.00077 0.00205
O5 0.00172 0.00203 -0.00332
O6 -0.00157 -0.00057 -0.00026
O7 0.00016 -0.00181 -0.00162
O8 0.00042 0.00034 -0.00011
O9 0.00012 0.00048 0.00063
O10 0.00020 -0.00013 -0.00064
O11 0.00095 0.00095 -0.00117
O12 0.00091 -0.00116 0.00514
O13 0.00336 -0.00125 -0.02561
O14 0.00041 0.00017 -0.00299
O15 -0.00156 0.00083 -0.00082
O16 0.02726 0.01294 0.02128
O17 0.00059 0.00008 -0.00208
O18 0.00542 0.00214 -0.00312
O19 0.00009 0.00058 -0.00178
O20 0.00002 -0.00200 -0.00178
O21 -0.00719 -0.02760 0.01295
O22 -0.00171 -0.00101 -0.00577
O23 -0.00013 0.00226 -0.00111
O24 -0.10140 0.10401 0.17683
Na1 0.00354 -0.00470 -0.00956
Na2 -0.00043 0.00075 0.00181
Na3 -0.00074 -0.00085 0.00186
P1 -0.00170 -0.00368 0.00307
V1 0.00189 0.00013 0.00525
V2 -0.00105 -0.00114 0.00276
As1 0.00027 0.00150 -0.00489
Nb1 0.06958 -0.07845 -0.16987
Nb2 0.00314 0.00205 0.00329
Cs1 0.00171 -0.00142 0.00328
Cs2 0.00008 -0.00037 0.00163
Cs3 -0.00127 -0.00218 -0.00468
Cs4 0.00114 0.00117 0.00239
Cs5 0.00047 0.00047 0.00196
Cs6 0.00059 0.00310 -0.00496
Cs7 0.00047 0.00037 0.00159
Cs8 -0.00085 0.00049 -0.00002
Cs9 -0.00174 0.00217 0.00274
Cs10 0.00363 0.00184 -0.00331
Cs11 -0.00117 -0.00130 0.00268
Cs12 0.00091 -0.00104 -0.00296
Cs13 -0.00319 -0.00105 -0.00520
Cs14 -0.00147 0.00105 0.00297
Cs15 0.00121 -0.00150 0.00386

Na1 moved by 0.01500 -0.00002 0.00001
O1 -0.00433 -0.00015 -0.00158
O2 -0.00177 0.00008 -0.00007
O3 0.01324 0.00796 0.00033
O4 0.00007 0.00299 -0.00217
O5 0.00103 0.00121 -0.00020
O6 -0.00373 0.00006 0.00017
O7 0.00005 -0.00138 0.00021
O8 -0.00069 -0.00419 0.00174
O9 0.00162 -0.00086 -0.00427
O10 0.00079 0.00061 0.00316
O11 0.00082 0.00040 0.00528
O12 0.01543 -0.01468 0.00908
O13 -0.00028 0.00085 -0.00116
O14 -0.00075 -0.00070 0.00020
O15 -0.00466 -0.00041 0.00193
O16 -0.00175 -0.00035 -0.00092
O17 0.00106 0.00005 -0.00029
O18 0.01276 0.01031 -0.00750
O19 0.00006 0.00082 -0.00032
O20 0.00070 -0.00012 -0.00153
O21 0.00010 0.00010 0.00002
O22 -0.00056 -0.00042 -0.00139
O23 0.00088 -0.00065 -0.00056
O24 0.01030 -0.00724 -0.00455
Na1 -0.07193 0.00620 0.00396
Na2 -0.00066 0.00046 -0.00032
Na3 -0.00096 -0.00018 -0.00010
P1 0.00496 0.00471 -0.00917
V1 0.00116 -0.00028 0.00063
V2 -0.00072 -0.00098 -0.00157
As1 0.00504 -0.00348 0.00844
Nb1 0.00619 -0.00577 -0.00568
Nb2 0.00513 0.00465 0.00741
Cs1 0.00020 0.00029 0.00047
Cs2 0.00032 0.00020 -0.00034
Cs3 -0.00241 0.00057 0.00017
Cs4 -0.00021 -0.00011 0.00058
Cs5 0.00073 -0.00009 -0.00034
Cs6 0.00198 0.00386 -0.00512
Cs7 0.00042 0.00034 0.00037
Cs8 -0.00024 -0.00241 -0.00451
Cs9 0.00047 0.00013 0.00106
Cs10 0.00729 0.00009 -0.00014
Cs11 0.00015 -0.00006 0.00115
Cs12 0.00159 -0.00040 0.00060
Cs13 0.00017 0.00163 0.00332
Cs14 -0.00108 0.00069 0.00028
Cs15 0.00203 -0.00436 0.00327

Na1 moved by -0.01500 0.00002 -0.00001
O1 0.00151 -0.00098 0.00112
O2 -0.00129 0.00006 0.00001
O3 -0.01376 -0.00906 -0.00150
O4 0.00078 -0.00141 0.00072
O5 0.00099 0.00124 -0.00162
O6 0.00575 -0.00023 -0.00020
O7 -0.00001 -0.00155 -0.00017
O8 0.00058 0.00117 -0.00101
O9 0.00027 -0.00092 0.00199
O10 0.00079 0.00063 0.00232
O11 0.00032 0.00111 -0.00196
O12 -0.01527 0.01378 -0.00855
O13 -0.00151 0.00138 -0.00607
O14 -0.00081 -0.00078 0.00156
O15 0.00206 0.00077 -0.00092
O16 0.00699 0.00091 0.00061
O17 0.00127 0.00002 -0.00021
O18 -0.01092 -0.00863 0.00611
O19 0.00011 0.00058 0.00008
O20 -0.00177 -0.00165 0.00364
O21 -0.00034 -0.00289 0.00011
O22 -0.00069 -0.00018 0.00012
O23 -0.00176 0.00330 0.00097
O24 -0.01481 0.01128 0.00925
Na1 0.07249 -0.00576 -0.00343
Na2 0.00076 0.00076 -0.00048
Na3 0.00082 -0.00040 -0.00005
P1 -0.00679 -0.00595 0.00674
V1 0.00089 -0.00014 -0.00084
V2 -0.00114 -0.00110 -0.00055
As1 -0.00361 0.00500 -0.00576
Nb1 -0.00535 0.00284 0.00603
Nb2 -0.00391 -0.00403 -0.00899
Cs1 0.00093 -0.00002 0.00039
Cs2 -0.00106 -0.00012 -0.00034
Cs3 0.00190 0.00016 0.00017
Cs4 0.00066 -0.00002 0.00043
Cs5 -0.00074 0.00035 -0.00031
Cs6 -0.00139 -0.00345 0.00476
Cs7 0.00054 0.00016 -0.00039
Cs8 -0.00053 0.00227 0.00272
Cs9 -0.00078 0.00041 0.00090
Cs10 -0.00812 0.00033 -0.00010
Cs11 -0.00075 -0.00028 0.00094
Cs12 -0.00099 -0.00034 0.00054
Cs13 -0.00082 -0.00319 -0.00359
Cs14 -0.00114 0.00070 0.00075
Cs15 -0.00033 0.00389 -0.00595

Na1 moved by 0.00022 0.01500 -0.00002
O1 0.00087 -0.00106 0.00144
O2 -0.00141 0.00004 -0.00008
O3 0.00804 0.01188 -0.00003
O4 0.00062 -0.00247 0.00048
O5 0.00113 0.00086 -0.00143
O6 -0.00122 -0.00006 -0.00027
O7 0.00002 -0.00114 -0.00009
O8 -0.00051 -0.00545 0.00157
O9 0.00097 -0.00026 0.00219
O10 0.00075 0.00051 0.00283
O11 0.00027 0.00053 0.00565
O12 -0.01391 0.01773 -0.00944
O13 -0.00112 0.00197 -0.00633
O14 -0.00081 -0.00082 0.00051
O15 -0.00433 -0.00053 0.00218
O16 0.00441 0.00064 0.00007
O17 0.00128 0.00002 -0.00027
O18 0.01114 0.01527 -0.00892
O19 0.00000 0.00125 -0.00019
O20 -0.00021 0.00197 -0.00113
O21 -0.00062 -0.00580 0.00040
O22 -0.00042 -0.00046 -0.00001
O23 0.00033 -0.00301 -0.00037
O24 -0.01095 0.01578 0.00950
Na1 0.00482 -0.07785 0.00576
Na2 -0.00015 -0.00011 -0.00058
Na3 -0.00031 0.00067 -0.00029
P1 0.00468 0.00666 -0.00969
V1 0.00073 -0.00074 -0.00019
V2 -0.00111 -0.00124 -0.00080
As1 -0.00330 0.00589 -0.00606
Nb1 -0.00450 0.00380 0.00648
Nb2 0.00483 0.00392 0.00786
Cs1 0.00070 -0.00040 0.00039
Cs2 -0.00022 0.00084 -0.00045
Cs3 -0.00018 0.00726 0.00021
Cs4 0.00034 0.00051 0.00049
Cs5 0.00017 -0.00062 -0.00043
Cs6 0.00379 0.00138 -0.00458
Cs7 0.00051 0.00039 0.00028
Cs8 -0.00249 0.00083 0.00286
Cs9 -0.00030 0.00101 0.00093
Cs10 -0.00027 -0.00248 0.00010
Cs11 -0.00034 -0.00075 0.00097
Cs12 0.00027 0.00123 0.00067
Cs13 0.00237 0.00006 0.00396
Cs14 -0.00111 0.00080 0.00049
Cs15 -0.00324 0.00160 -0.00659

Na1 moved by -0.00022 -0.01500 0.00002
O1 -0.00371 -0.00008 -0.00188
O2 -0.00165 0.00010 0.00001
O3 -0.00861 -0.01274 -0.00109
O4 0.00022 0.00405 -0.00195
O5 0.00089 0.00159 -0.00039
O6 0.00323 -0.00012 0.00024
O7 0.00002 -0.00179 0.00013
O8 0.00039 0.00244 -0.00082
O9 0.00092 -0.00153 -0.00448
O10 0.00083 0.00073 0.00265
O11 0.00086 0.00099 -0.00231
O12 0.01451 -0.01856 0.01010
O13 -0.00066 0.00026 -0.00090
O14 -0.00074 -0.00066 0.00125
O15 0.00171 0.00091 -0.00118
O16 0.00084 -0.00006 -0.00036
O17 0.00105 0.00005 -0.00023
O18 -0.00891 -0.01351 0.00733
O19 0.00016 0.00015 -0.00006
O20 -0.00085 -0.00375 0.00323
O21 0.00040 0.00302 -0.00028
O22 -0.00083 -0.00013 -0.00126
O23 -0.00120 0.00565 0.00079
O24 0.00615 -0.01188 -0.00472
Na1 -0.00474 0.07804 -0.00525
Na2 0.00024 0.00133 -0.00022
Na3 0.00016 -0.00125 0.00013
P1 -0.00643 -0.00793 0.00723
V1 0.00132 0.00032 -0.00002
V2 -0.00074 -0.00084 -0.00132
As1 0.00480 -0.00433 0.00875
Nb1 0.00531 -0.00676 -0.00613
Nb2 -0.00365 -0.00325 -0.00943
Cs1 0.00043 0.00067 0.00048
Cs2 -0.00052 -0.00076 -0.00023
Cs3 -0.00033 -0.00654 0.00013
Cs4 0.00011 -0.00064 0.00052
Cs5 -0.00017 0.00088 -0.00021
Cs6 -0.00325 -0.00089 0.00419
Cs7 0.00045 0.00011 -0.00030
Cs8 0.00176 -0.00094 -0.00467
Cs9 -0.00002 -0.00047 0.00104
Cs10 -0.00061 0.00290 -0.00035
Cs11 -0.00026 0.00041 0.00112
Cs12 0.00033 -0.00197 0.00048
Cs13 -0.00297 -0.00165 -0.00421
Cs14 -0.00111 0.00059 0.00054
Cs15 0.00487 -0.00213 0.00391

Na1 moved by 0.00407 0.00002 0.01444
O1 -0.00307 -0.00018 -0.00047
O2 -0.00162 0.00016 -0.00112
O3 0.00778 0.00600 0.00707
O4 0.00008 0.00233 -0.00089
O5 0.00153 0.00176 -0.00292
O6 -0.00110 -0.00019 0.00046
O7 0.00018 -0.00180 -0.00121
O8 0.00024 -0.00049 0.00076
O9 0.00001 0.00044 -0.00399
O10 0.00037 0.00019 0.00002
O11 0.00155 0.00181 0.00076
O12 0.01271 -0.01355 0.01302
O13 -0.00076 0.00122 -0.00572
O14 -0.00019 -0.00018 -0.00191
O15 -0.00040 0.00028 0.00063
O16 0.00272 0.00014 0.00067
O17 0.00116 0.00001 -0.00133
O18 -0.00329 -0.00492 0.00841
O19 0.00005 0.00082 -0.00128
O20 -0.00222 -0.00233 -0.00166
O21 -0.00012 -0.00230 0.00081
O22 -0.00140 -0.00079 -0.00321
O23 -0.00003 0.00025 -0.00020
O24 -0.00702 0.00832 0.01244
Na1 -0.01587 0.00708 -0.05364
Na2 -0.00006 0.00034 0.00131
Na3 -0.00028 -0.00036 0.00091
P1 -0.00376 -0.00382 0.00080
V1 0.00120 -0.00024 0.00318
V2 -0.00120 -0.00112 0.00197
As1 0.00607 -0.00496 0.00567
Nb1 -0.00238 0.00150 0.00309
Nb2 0.00643 0.00572 0.00308
Cs1 0.00042 0.00012 0.00224
Cs2 -0.00026 0.00007 0.00067
Cs3 -0.00062 0.00023 -0.00310
Cs4 0.00003 -0.00008 0.00183
Cs5 0.00016 0.00007 0.00096
Cs6 -0.00436 -0.00355 0.00135
Cs7 0.00055 0.00041 0.00117
Cs8 -0.00371 0.00332 0.00165
Cs9 0.00008 0.00019 0.00203
Cs10 0.00159 0.00035 -0.00350
Cs11 -0.00014 -0.00014 0.00241
Cs12 0.00051 -0.00055 -0.00167
Cs13 0.00389 0.00407 0.00417
Cs14 -0.00119 0.00079 0.00161
Cs15 0.00574 -0.00643 0.00270

Na1 moved by -0.00407 -0.00002 -0.01444
O1 0.00023 -0.00096 0.00005
O2 -0.00143 -0.00002 0.00106
O3 -0.00788 -0.00660 -0.00791
O4 0.00076 -0.00075 -0.00055
O5 0.00049 0.00069 0.00110
O6 0.00311 0.00001 -0.00050
O7 -0.00014 -0.00112 0.00125
O8 -0.00034 -0.00252 -0.00004
O9 0.00185 -0.00218 0.00171
O10 0.00120 0.00105 0.00546
O11 -0.00044 -0.00031 0.00253
O12 -0.01247 0.01277 -0.01283
O13 -0.00101 0.00100 -0.00148
O14 -0.00137 -0.00131 0.00366
O15 -0.00219 0.00010 0.00035
O16 0.00250 0.00044 -0.00095
O17 0.00117 0.00005 0.00083
O18 0.00482 0.00603 -0.00927
O19 0.00012 0.00058 0.00104
O20 0.00122 0.00061 0.00378
O21 -0.00011 -0.00047 -0.00067
O22 0.00014 0.00019 0.00195
O23 -0.00085 0.00238 0.00061
O24 0.00268 -0.00473 -0.00829
Na1 0.01609 -0.00629 0.05420
Na2 0.00016 0.00088 -0.00212
Na3 0.00014 -0.00022 -0.00106
P1 0.00195 0.00252 -0.00313
V1 0.00084 -0.00018 -0.00338
V2 -0.00065 -0.00097 -0.00409
As1 -0.00456 0.00644 -0.00307
Nb1 0.00322 -0.00448 -0.00281
Nb2 -0.00529 -0.00515 -0.00457
Cs1 0.00071 0.00015 -0.00137
Cs2 -0.00048 0.00001 -0.00135
Cs3 0.00011 0.00051 0.00343
Cs4 0.00042 -0.00004 -0.00082
Cs5 -0.00017 0.00019 -0.00160
Cs6 0.00487 0.00396 -0.00179
Cs7 0.00041 0.00008 -0.00119
Cs8 0.00302 -0.00350 -0.00344
Cs9 -0.00039 0.00035 -0.00007
Cs10 -0.00247 0.00007 0.00325
Cs11 -0.00045 -0.00020 -0.00032
Cs12 0.00008 -0.00018 0.00281
Cs13 -0.00443 -0.00554 -0.00440
Cs14 -0.00103 0.00060 -0.00058
Cs15 -0.00415 0.00604 -0.00538

Na2 moved by 0.01500 -0.00002 0.00001
O1 -0.00145 -0.00058 -0.00031
O2 -0.00642 0.00026 -0.00030
O3 0.00109 0.00025 0.00202
O4 0.00047 0.00084 -0.00080
O5 0.00275 0.00308 -0.00224
O6 -0.00286 -0.00001 -0.00020
O7 0.00940 -0.00103 -0.00407
O8 -0.00080 -0.00424 -0.00188
O9 0.00096 -0.00094 -0.00138
O10 0.00177 0.00152 0.00661
O11 0.00638 0.00249 0.00305
O12 -0.00014 0.00007 -0.00042
O13 -0.00103 0.00125 -0.00297
O14 0.00126 0.00098 -0.00320
O15 -0.00480 0.00007 -0.00098
O16 0.00265 0.00032 -0.00021
O17 -0.00431 0.00117 -0.00028
O18 0.00115 0.00075 -0.00414
O19 0.00296 0.00326 -0.00162
O20 0.00852 0.00259 -0.00254
O21 -0.00011 -0.00142 0.00007
O22 0.00372 0.00211 -0.00114
O23 0.00066 -0.00023 0.00018
O24 -0.00202 0.00183 0.00254
Na1 -0.00054 -0.00018 0.00048
Na2 -0.05127 -0.00109 0.00599
Na3 -0.00257 0.00053 -0.00012
P1 0.00472 0.00274 0.00775
V1 0.01017 -0.01346 0.01230
V2 0.00364 -0.01042 -0.00443
As1 0.00072 0.00078 0.00172
Nb1 0.00050 -0.00156 -0.00031
Nb2 0.00394 0.00498 -0.00605
Cs1 0.00182 0.00060 0.00053
Cs2 0.00132 -0.00009 -0.00045
Cs3 -0.00080 0.00055 0.00030
Cs4 0.00098 -0.00048 0.00049
Cs5 0.00722 -0.00002 -0.00035
Cs6 0.00031 0.00028 -0.00047
Cs7 0.00011 0.00347 0.00122
Cs8 0.00031 -0.00277 0.00193
Cs9 -0.00076 -0.00009 0.00094
Cs10 0.00010 -0.00002 0.00000
Cs11 -0.00155 0.00033 0.00104
Cs12 0.00071 -0.00020 0.00073
Cs13 -0.00026 -0.00076 0.00020
Cs14 0.00033 0.00487 -0.00371
Cs15 0.00104 -0.00235 -0.00549

Na2 moved by -0.01500 0.00002 -0.00001
O1 -0.00141 -0.00057 -0.00015
O2 0.00337 -0.00012 0.00025
O3 -0.00081 -0.00046 -0.00275
O4 0.00038 0.00077 -0.00068
O5 -0.00073 -0.00063 0.00043
O6 0.00486 -0.00017 0.00016
O7 -0.00865 -0.00243 0.00353
O8 0.00069 0.00120 0.00264
O9 0.00094 -0.00085 -0.00091
O10 -0.00019 -0.00028 -0.00114
O11 -0.00482 -0.00063 0.00071
O12 -0.00025 -0.00006 0.00035
O13 -0.00076 0.00098 -0.00427
O14 -0.00282 -0.00247 0.00496
O15 0.00219 0.00030 0.00199
O16 0.00262 0.00026 -0.00007
O17 0.00661 -0.00111 -0.00021
O18 0.00025 0.00024 0.00327
O19 -0.00317 -0.00184 0.00103
O20 -0.00997 -0.00487 0.00515
O21 -0.00013 -0.00138 0.00007
O22 -0.00510 -0.00262 -0.00020
O23 -0.00153 0.00287 0.00024
O24 -0.00205 0.00153 0.00155
Na1 0.00088 0.00018 0.00031
Na2 0.05111 0.00271 -0.00656
Na3 0.00241 -0.00113 -0.00004
P1 -0.00650 -0.00398 -0.01020
V1 -0.00812 0.01321 -0.01269
V2 -0.00549 0.00833 0.00228
As1 0.00073 0.00079 0.00100
Nb1 0.00032 -0.00139 0.00065
Nb2 -0.00271 -0.00432 0.00447
Cs1 -0.00069 -0.00034 0.00032
Cs2 -0.00206 0.00018 -0.00023
Cs3 0.00028 0.00018 0.00004
Cs4 -0.00053 0.00036 0.00052
Cs5 -0.00722 0.00027 -0.00028
Cs6 0.00025 0.00017 0.00005
Cs7 0.00088 -0.00299 -0.00125
Cs8 -0.00108 0.00263 -0.00371
Cs9 0.00044 0.00063 0.00103
Cs10 -0.00097 0.00044 -0.00024
Cs11 0.00095 -0.00067 0.00107
Cs12 -0.00011 -0.00053 0.00042
Cs13 -0.00036 -0.00081 -0.00048
Cs14 -0.00257 -0.00344 0.00471
Cs15 0.00066 0.00184 0.00288

Na2 moved by 0.00022 0.01500 -0.00002
O1 -0.00136 -0.00066 -0.00009
O2 0.00030 -0.00035 -0.00005
O3 0.00050 0.00056 0.00214
O4 0.00044 0.00060 -0.00058
O5 0.00147 -0.00265 -0.00071
O6 -0.00068 -0.00023 0.00008
O7 -0.00286 0.00240 0.00219
O8 -0.00044 -0.00432 -0.00089
O9 0.00093 -0.00085 -0.00103
O10 0.00051 -0.00064 -0.00005
O11 0.00197 0.00609 0.00246
O12 -0.00005 -0.00002 0.00049
O13 -0.00094 0.00131 -0.00281
O14 -0.00112 -0.00190 0.00382
O15 -0.00356 -0.00010 -0.00092
O16 0.00276 0.00038 -0.00004
O17 0.00360 -0.00035 -0.00019
O18 0.00078 0.00098 -0.00322
O19 0.00012 0.01143 0.00042
O20 0.00364 0.00712 -0.00224
O21 -0.00020 -0.00175 0.00018
O22 0.00477 0.00270 0.00551
O23 0.00036 -0.00277 -0.00044
O24 -0.00203 0.00192 0.00192
Na1 0.00001 -0.00072 0.00015
Na2 -0.00256 -0.04669 0.00630
Na3 0.00039 0.00583 0.00151
P1 0.00251 0.00323 0.00581
V1 -0.01147 -0.00360 -0.01506
V2 -0.00494 0.00609 0.00227
As1 0.00057 0.00108 0.00099
Nb1 0.00024 -0.00122 -0.00023
Nb2 0.00394 0.00623 -0.00655
Cs1 0.00029 -0.00071 0.00054
Cs2 -0.00046 0.00160 -0.00011
Cs3 -0.00039 0.00094 0.00003
Cs4 0.00012 0.00065 0.00040
Cs5 0.00027 -0.00191 -0.00028
Cs6 0.00029 0.00022 -0.00041
Cs7 0.00376 0.00630 0.00291
Cs8 -0.00341 0.00198 -0.00455
Cs9 0.00004 0.00086 0.00084
Cs10 -0.00031 -0.00038 -0.00027
Cs11 0.00000 -0.00114 0.00151
Cs12 0.00038 0.00009 0.00045
Cs13 -0.00032 -0.00085 -0.00025
Cs14 0.00330 0.00386 -0.00404
Cs15 -0.00115 -0.00062 0.00208

Na2 moved by -0.00022 -0.01500 0.00002
O1 -0.00150 -0.00048 -0.00036
O2 -0.00333 0.00048 -0.00001
O3 -0.00022 -0.00077 -0.00288
O4 0.00041 0.00100 -0.00090
O5 0.00049 0.00509 -0.00105
O6 0.00268 0.00004 -0.00011
O7 0.00322 -0.00551 -0.00238
O8 0.00033 0.00130 0.00164
O9 0.00097 -0.00094 -0.00125
O10 0.00105 0.00187 0.00551
O11 -0.00058 -0.00439 0.00112
O12 -0.00034 0.00003 -0.00057
O13 -0.00085 0.00093 -0.00443
O14 -0.00043 0.00042 -0.00206
O15 0.00094 0.00048 0.00194
O16 0.00250 0.00021 -0.00025
O17 -0.00128 0.00042 -0.00032
O18 0.00062 0.00002 0.00236
O19 0.00005 -0.00996 -0.00064
O20 -0.00521 -0.00926 0.00486
O21 -0.00004 -0.00105 -0.00004
O22 -0.00631 -0.00261 -0.00692
O23 -0.00122 0.00539 0.00083
O24 -0.00205 0.00145 0.00218
Na1 0.00034 0.00072 0.00063
Na2 0.00293 0.04749 -0.00740
Na3 -0.00052 -0.00632 -0.00162
P1 -0.00429 -0.00452 -0.00829
V1 0.01341 0.00311 0.01476
V2 0.00314 -0.00807 -0.00444
As1 0.00088 0.00049 0.00173
Nb1 0.00058 -0.00174 0.00057
Nb2 -0.00273 -0.00553 0.00497
Cs1 0.00084 0.00097 0.00033
Cs2 -0.00028 -0.00153 -0.00057
Cs3 -0.00013 -0.00021 0.00030
Cs4 0.00034 -0.00077 0.00060
Cs5 -0.00027 0.00217 -0.00036
Cs6 0.00027 0.00023 -0.00001
Cs7 -0.00287 -0.00588 -0.00299
Cs8 0.00270 -0.00210 0.00280
Cs9 -0.00035 -0.00032 0.00113
Cs10 -0.00056 0.00080 0.00002
Cs11 -0.00059 0.00080 0.00060
Cs12 0.00022 -0.00082 0.00069
Cs13 -0.00030 -0.00072 -0.00003
Cs14 -0.00546 -0.00247 0.00501
Cs15 0.00283 0.00007 -0.00471

Na2 moved by 0.00407 0.00002 0.01444
O1 -0.00166 -0.00064 -0.00191
O2 -0.00040 -0.00012 0.00105
O3 0.00009 -0.00017 -0.00260
O4 0.00026 0.00084 -0.00220
O5 0.00059 0.00024 0.00276
O6 0.00191 0.00015 0.00043
O7 -0.00088 -0.00148 0.00695
O8 -0.00096 -0.00456 -0.00141
O9 0.00116 -0.00140 -0.00306
O10 0.00096 0.00049 0.00222
O11 0.00384 0.00243 0.00884
O12 -0.00057 0.00038 -0.00228
O13 -0.00115 0.00180 -0.00644
O14 -0.00021 0.00126 -0.00277
O15 -0.00458 -0.00007 -0.00069
O16 0.00252 0.00024 -0.00145
O17 -0.00348 0.00117 0.00066
O18 -0.00003 0.00005 -0.00408
O19 -0.00128 0.00531 0.00331
O20 -0.00259 -0.00335 0.00942
O21 0.00012 -0.00118 -0.00111
O22 0.00160 0.00281 0.00805
O23 -0.00039 0.00255 0.00159
O24 -0.00124 0.00100 -0.00024
Na1 0.00005 -0.00023 0.00211
Na2 -0.00757 0.00623 -0.04986
Na3 -0.00091 0.00172 -0.00279
P1 0.00540 0.00418 0.00780
V1 0.01397 -0.01842 0.00696
V2 -0.00274 0.00304 -0.00211
As1 0.00104 0.00085 0.00442
Nb1 0.00004 -0.00139 0.00368
Nb2 -0.00214 -0.00356 0.00223
Cs1 0.00109 0.00048 0.00149
Cs2 0.00039 0.00017 -0.00295
Cs3 -0.00046 0.00056 0.00165
Cs4 0.00040 -0.00039 0.00157
Cs5 0.00207 -0.00010 -0.00372
Cs6 0.00020 0.00021 0.00097
Cs7 0.00161 0.00346 -0.00137
Cs8 0.00284 -0.00479 0.00096
Cs9 -0.00029 -0.00005 0.00230
Cs10 -0.00029 0.00000 0.00130
Cs11 -0.00091 0.00060 0.00484
Cs12 0.00049 -0.00024 0.00188
Cs13 -0.00015 -0.00081 0.00112
Cs14 -0.00449 -0.00229 0.00048
Cs15 -0.00325 0.00301 0.00198

Na2 moved by -0.00407 -0.00002 -0.01444
O1 -0.00119 -0.00050 0.00145
O2 -0.00263 0.00025 -0.00111
O3 0.00021 -0.00003 0.00188
O4 0.00059 0.00077 0.00071
O5 0.00142 0.00219 -0.00456
O6 0.00008 -0.00034 -0.00046
O7 0.00102 -0.00154 -0.00694
O8 0.00084 0.00153 0.00218
O9 0.00074 -0.00039 0.00077
O10 0.00060 0.00075 0.00322
O11 -0.00209 -0.00043 -0.00493
O12 0.00018 -0.00037 0.00220
O13 -0.00064 0.00043 -0.00081
O14 -0.00133 -0.00275 0.00453
O15 0.00196 0.00044 0.00172
O16 0.00274 0.00034 0.00116
O17 0.00582 -0.00110 -0.00117
O18 0.00141 0.00093 0.00322
O19 0.00083 -0.00389 -0.00424
O20 0.00128 0.00134 -0.00717
O21 -0.00036 -0.00162 0.00125
O22 -0.00291 -0.00341 -0.00940
O23 -0.00048 0.00008 -0.00117
O24 -0.00283 0.00236 0.00433
Na1 0.00029 0.00023 -0.00131
Na2 0.00806 -0.00547 0.04919
Na3 0.00077 -0.00231 0.00261
P1 -0.00712 -0.00540 -0.01031
V1 -0.01219 0.01824 -0.00725
V2 0.00087 -0.00506 0.00001
As1 0.00041 0.00072 -0.00170
Nb1 0.00079 -0.00157 -0.00333
Nb2 0.00336 0.00425 -0.00386
Cs1 0.00003 -0.00022 -0.00062
Cs2 -0.00112 -0.00009 0.00226
Cs3 -0.00006 0.00018 -0.00131
Cs4 0.00005 0.00027 -0.00055
Cs5 -0.00206 0.00036 0.00307
Cs6 0.00036 0.00023 -0.00138
Cs7 -0.00064 -0.00297 0.00138
Cs8 -0.00355 0.00458 -0.00273
Cs9 -0.00002 0.00060 -0.00033
Cs10 -0.00058 0.00041 -0.00155
Cs11 0.00032 -0.00096 -0.00280
Cs12 0.00011 -0.00049 -0.00074
Cs13 -0.00047 -0.00076 -0.00141
Cs14 0.00228 0.00369 0.00059
Cs15 0.00486 -0.00349 -0.00459

Na3 moved by 0.01500 -0.00002 0.00001
O1 -0.00145 -0.00060 -0.00035
O2 -0.00505 0.00001 0.00001
O3 0.00135 0.00058 0.00257
O4 0.00051 0.00084 -0.00082
O5 0.00779 0.00380 -0.00333
O6 -0.00391 -0.00033 -0.00032
O7 0.00084 -0.00314 0.00019
O8 0.00788 -0.00143 0.00484
O9 0.00097 -0.00091 -0.00137
O10 0.00150 0.00090 0.00550
O11 0.00453 0.00269 0.00135
O12 -0.00009 0.00006 -0.00040
O13 -0.00100 0.00120 -0.00305
O14 0.00059 0.00004 -0.00206
O15 -0.00551 0.00207 -0.00048
O16 0.00252 0.00034 -0.00026
O17 -0.00345 0.00088 0.00016
O18 0.00208 0.00314 -0.00392
O19 0.00021 -0.00162 -0.00064
O20 0.00084 0.00062 -0.00017
O21 -0.00011 -0.00136 -0.00003
O22 0.00645 0.00195 0.00055
O23 0.00934 0.00127 -0.00368
O24 -0.00200 0.00190 0.00272
Na1 -0.00072 -0.00022 0.00043
Na2 -0.00244 0.00110 -0.00057
Na3 -0.05780 -0.00200 -0.00364
P1 0.00780 -0.01422 0.01149
V1 0.00686 0.00311 0.00755
V2 0.00281 0.00360 -0.00637
As1 0.00072 0.00080 0.00173
Nb1 0.00065 -0.00166 -0.00032
Nb2 0.00517 -0.00787 -0.00401
Cs1 0.00123 0.00045 0.00044
Cs2 0.00713 0.00028 -0.00083
Cs3 -0.00163 0.00075 0.00016
Cs4 0.00077 -0.00034 0.00053
Cs5 0.00178 -0.00016 -0.00049
Cs6 0.00032 0.00028 -0.00049
Cs7 0.00137 -0.00298 0.00298
Cs8 -0.00065 0.00340 0.00068
Cs9 -0.00056 0.00006 0.00103
Cs10 0.00026 -0.00010 -0.00001
Cs11 -0.00085 0.00004 0.00117
Cs12 0.00115 -0.00006 0.00112
Cs13 -0.00029 -0.00078 0.00017
Cs14 -0.00114 -0.00111 -0.00389
Cs15 0.00320 0.00471 -0.00584

Na3 moved by -0.01500 0.00002 -0.00001
O1 -0.00141 -0.00054 -0.00010
O2 0.00203 0.00011 -0.00006
O3 -0.00107 -0.00080 -0.00332
O4 0.00034 0.00077 -0.00066
O5 -0.00557 -0.00098 0.00115
O6 0.00593 0.00014 0.00028
O7 -0.00081 0.00022 -0.00015
O8 -0.00753 -0.00171 -0.00348
O9 0.00093 -0.00087 -0.00092
O10 0.00007 0.00033 -0.00004
O11 -0.00326 -0.00133 0.00206
O12 -0.00030 -0.00005 0.00033
O13 -0.00079 0.00104 -0.00419
O14 -0.00214 -0.00152 0.00381
O15 0.00292 -0.00169 0.00148
O16 0.00274 0.00024 -0.00002
O17 0.00576 -0.00080 -0.00065
O18 -0.00068 -0.00215 0.00306
O19 -0.00005 0.00301 0.00040
O20 -0.00191 -0.00241 0.00227
O21 -0.00013 -0.00144 0.00017
O22 -0.00816 -0.00295 -0.00236
O23 -0.01101 0.00190 0.00472
O24 -0.00208 0.00146 0.00136
Na1 0.00107 0.00023 0.00036
Na2 0.00255 0.00014 -0.00022
Na3 0.05810 0.00132 0.00289
P1 -0.00963 0.01284 -0.01381
V1 -0.00481 -0.00355 -0.00777
V2 -0.00469 -0.00569 0.00426
As1 0.00073 0.00077 0.00099
Nb1 0.00017 -0.00130 0.00067
Nb2 -0.00396 0.00856 0.00247
Cs1 -0.00011 -0.00019 0.00042
Cs2 -0.00782 -0.00018 0.00013
Cs3 0.00112 -0.00003 0.00015
Cs4 -0.00032 0.00021 0.00048
Cs5 -0.00179 0.00041 -0.00015
Cs6 0.00024 0.00016 0.00008
Cs7 -0.00038 0.00350 -0.00302
Cs8 -0.00013 -0.00352 -0.00246
Cs9 0.00024 0.00048 0.00093
Cs10 -0.00113 0.00052 -0.00023
Cs11 0.00025 -0.00038 0.00092
Cs12 -0.00055 -0.00068 0.00003
Cs13 -0.00032 -0.00079 -0.00045
Cs14 -0.00112 0.00250 0.00492
Cs15 -0.00152 -0.00529 0.00328

Na3 moved by 0.00022 0.01500 -0.00002
O1 -0.00153 -0.00058 -0.00020
O2 -0.00384 -0.00011 -0.00003
O3 -0.00007 -0.00124 -0.00244
O4 0.00038 0.00091 -0.00077
O5 0.00397 0.00878 -0.00398
O6 0.00200 -0.00045 -0.00014
O7 0.00098 -0.00613 -0.00073
O8 0.00072 0.00642 0.00212
O9 0.00093 -0.00096 -0.00113
O10 0.00115 0.00126 0.00586
O11 0.00299 0.00518 0.00482
O12 -0.00035 -0.00010 -0.00041
O13 -0.00080 0.00097 -0.00393
O14 -0.00018 0.00027 -0.00138
O15 0.00145 0.00114 0.00249
O16 0.00256 0.00028 -0.00008
O17 -0.00089 0.00061 -0.00031
O18 0.00118 0.00030 0.00330
O19 0.00036 -0.00314 -0.00024
O20 -0.00012 -0.00491 0.00152
O21 -0.00001 -0.00097 0.00006
O22 0.00106 0.00622 -0.00018
O23 -0.00326 0.00602 0.00229
O24 -0.00219 0.00161 0.00267
Na1 0.00027 0.00095 0.00030
Na2 0.00084 0.00664 0.00143
Na3 -0.00282 -0.05204 0.00470
P1 -0.01330 -0.00274 -0.01851
V1 0.00484 0.00332 0.00595
V2 0.00307 0.00614 -0.00749
As1 0.00093 0.00063 0.00147
Nb1 0.00061 -0.00194 -0.00001
Nb2 -0.00351 0.00728 0.00241
Cs1 0.00082 0.00089 0.00034
Cs2 -0.00001 -0.00220 -0.00023
Cs3 -0.00010 -0.00064 0.00082
Cs4 0.00040 -0.00066 0.00040
Cs5 -0.00038 0.00178 0.00004
Cs6 0.00026 0.00028 -0.00014
Cs7 -0.00296 0.00273 -0.00385
Cs8 0.00322 0.00635 0.00263
Cs9 -0.00036 -0.00019 0.00086
Cs10 -0.00051 0.00096 -0.00022
Cs11 -0.00053 0.00044 0.00100
Cs12 0.00020 -0.00092 0.00062
Cs13 -0.00030 -0.00077 -0.00021
Cs14 -0.00296 -0.00003 0.00418
Cs15 0.00580 0.00239 -0.00566

Na3 moved by -0.00022 -0.01500 0.00002
O1 -0.00133 -0.00056 -0.00027
O2 0.00080 0.00025 -0.00003
O3 0.00035 0.00104 0.00170
O4 0.00047 0.00070 -0.00071
O5 -0.00148 -0.00588 0.00158
O6 0.00000 0.00028 0.00011
O7 -0.00095 0.00323 0.00079
O8 -0.00090 -0.00951 -0.00147
O9 0.00097 -0.00082 -0.00116
O10 0.00042 -0.00003 -0.00040
O11 -0.00143 -0.00447 -0.00129
O12 -0.00004 0.00011 0.00033
O13 -0.00099 0.00127 -0.00332
O14 -0.00137 -0.00174 0.00312
O15 -0.00407 -0.00078 -0.00148
O16 0.00270 0.00030 -0.00021
O17 0.00321 -0.00054 -0.00020
O18 0.00020 0.00067 -0.00417
O19 -0.00019 0.00452 0.00000
O20 -0.00089 0.00314 0.00054
O21 -0.00023 -0.00184 0.00008
O22 -0.00260 -0.00697 -0.00139
O23 0.00211 -0.00323 -0.00167
O24 -0.00189 0.00174 0.00141
Na1 0.00008 -0.00095 0.00050
Na2 -0.00076 -0.00551 -0.00228
Na3 0.00237 0.05190 -0.00438
P1 0.01163 0.00153 0.01613
V1 -0.00279 -0.00373 -0.00615
V2 -0.00491 -0.00824 0.00536
As1 0.00052 0.00094 0.00125
Nb1 0.00022 -0.00102 0.00036
Nb2 0.00467 -0.00670 -0.00394
Cs1 0.00031 -0.00062 0.00053
Cs2 -0.00074 0.00228 -0.00046
Cs3 -0.00041 0.00137 -0.00051
Cs4 0.00005 0.00053 0.00062
Cs5 0.00038 -0.00151 -0.00068
Cs6 0.00030 0.00016 -0.00028
Cs7 0.00388 -0.00224 0.00378
Cs8 -0.00389 -0.00641 -0.00435
Cs9 0.00004 0.00073 0.00111
Cs10 -0.00036 -0.00054 -0.00002
Cs11 -0.00006 -0.00078 0.00109
Cs12 0.00040 0.00018 0.00053
Cs13 -0.00031 -0.00079 -0.00007
Cs14 0.00073 0.00145 -0.00314
Cs15 -0.00419 -0.00289 0.00308

Na3 moved by 0.00407 0.00002 0.01444
O1 -0.00165 -0.00055 -0.00178
O2 0.00007 0.00024 0.00079
O3 0.00033 -0.00034 -0.00145
O4 0.00006 0.00071 -0.00258
O5 -0.00008 -0.00136 0.00721
O6 0.00144 -0.00030 0.00081
O7 0.00010 0.00024 0.00138
O8 0.00688 -0.00041 0.01285
O9 0.00130 -0.00134 -0.00308
O10 0.00060 0.00047 0.00066
O11 0.00183 0.00413 0.00957
O12 -0.00060 0.00006 -0.00212
O13 -0.00123 0.00158 -0.00696
O14 0.00011 0.00020 -0.00299
O15 -0.00519 0.00322 0.00123
O16 0.00240 0.00019 -0.00140
O17 -0.00240 0.00054 0.00043
O18 0.00064 0.00409 -0.00236
O19 -0.00005 -0.00225 -0.00026
O20 -0.00082 -0.00174 0.00497
O21 0.00042 -0.00087 -0.00157
O22 0.00415 0.00268 0.00672
O23 -0.00120 0.00131 0.00751
O24 -0.00118 0.00124 0.00006
Na1 -0.00010 -0.00026 0.00140
Na2 -0.00066 0.00226 -0.00313
Na3 -0.01921 0.00383 -0.06234
P1 0.01194 -0.02073 0.00439
V1 0.00719 0.00410 0.00848
V2 -0.00392 -0.00521 0.00240
As1 0.00099 0.00109 0.00444
Nb1 0.00016 -0.00175 0.00384
Nb2 -0.00122 0.00440 -0.00211
Cs1 0.00073 0.00031 0.00148
Cs2 0.00171 0.00024 -0.00430
Cs3 -0.00123 0.00118 0.00508
Cs4 0.00027 -0.00030 0.00190
Cs5 0.00057 -0.00007 -0.00284
Cs6 0.00019 0.00030 0.00094
Cs7 0.00398 -0.00490 0.00166
Cs8 0.00103 0.00413 -0.00190
Cs9 -0.00015 -0.00004 0.00274
Cs10 -0.00020 -0.00004 0.00099
Cs11 -0.00048 0.00008 0.00247
Cs12 0.00097 -0.00009 0.00226
Cs13 -0.00018 -0.00085 0.00114
Cs14 -0.00538 0.00387 0.00504
Cs15 -0.00294 -0.00326 -0.00169

Na3 moved by -0.00407 -0.00002 -0.01444
O1 -0.00121 -0.00059 0.00132
O2 -0.00310 -0.00010 -0.00086
O3 -0.00004 0.00013 0.00073
O4 0.00079 0.00090 0.00110
O5 0.00236 0.00410 -0.00924
O6 0.00056 0.00012 -0.00084
O7 -0.00006 -0.00314 -0.00134
O8 -0.00590 -0.00283 -0.01088
O9 0.00059 -0.00044 0.00080
O10 0.00097 0.00076 0.00479
O11 -0.00067 -0.00260 -0.00618
O12 0.00021 -0.00006 0.00204
O13 -0.00056 0.00066 -0.00027
O14 -0.00165 -0.00167 0.00474
O15 0.00256 -0.00285 -0.00022
O16 0.00287 0.00039 0.00112
O17 0.00472 -0.00047 -0.00094
O18 0.00073 -0.00308 0.00151
O19 0.00022 0.00364 0.00002
O20 -0.00024 -0.00003 -0.00288
O21 -0.00065 -0.00193 0.00171
O22 -0.00623 -0.00393 -0.00873
O23 0.00021 0.00142 -0.00706
O24 -0.00290 0.00213 0.00404
Na1 0.00044 0.00026 -0.00061
Na2 0.00076 -0.00103 0.00235
Na3 0.01843 -0.00379 0.06180
P1 -0.01348 0.01929 -0.00678
V1 -0.00519 -0.00456 -0.00870
V2 0.00206 0.00311 -0.00448
As1 0.00046 0.00049 -0.00172
Nb1 0.00066 -0.00121 -0.00351
Nb2 0.00245 -0.00378 0.00051
Cs1 0.00040 -0.00005 -0.00061
Cs2 -0.00247 -0.00016 0.00362
Cs3 0.00071 -0.00044 -0.00469
Cs4 0.00018 0.00018 -0.00089
Cs5 -0.00058 0.00033 0.00220
Cs6 0.00037 0.00015 -0.00135
Cs7 -0.00306 0.00548 -0.00169
Cs8 -0.00178 -0.00424 0.00009
Cs9 -0.00017 0.00058 -0.00078
Cs10 -0.00066 0.00046 -0.00124
Cs11 -0.00012 -0.00043 -0.00038
Cs12 -0.00037 -0.00065 -0.00112
Cs13 -0.00043 -0.00072 -0.00143
Cs14 0.00323 -0.00253 -0.00405
Cs15 0.00460 0.00275 -0.00098

P1 moved by 0.01500 -0.00002 0.00001
O1 0.00134 0.00035 -0.00303
O2 0.00386 -0.00022 0.00338
O3 -0.00360 -0.00034 -0.00189
O4 0.00230 0.00126 -0.00022
O5 0.00285 0.00339 -0.00332
O6 -0.00343 0.00215 -0.00028
O7 0.00207 -0.00494 -0.00206
O8 0.10588 -0.05036 0.00111
O9 0.00150 -0.00126 -0.00065
O10 0.00092 0.00079 0.00257
O11 0.15015 0.04296 0.11070
O12 0.00290 -0.00148 0.00225
O13 -0.00101 0.00089 -0.00422
O14 -0.00123 -0.00080 0.00153
O15 0.45864 -0.06938 0.01108
O16 0.00072 -0.00053 -0.00331
O17 -0.00128 0.00044 0.00226
O18 0.16808 0.06991 -0.12063
O19 -0.00111 -0.00025 0.00032
O20 -0.00530 -0.00262 0.00189
O21 -0.00147 -0.00126 0.00019
O22 -0.00549 -0.00051 -0.00350
O23 -0.00503 0.00278 0.00008
O24 -0.00649 0.00216 0.00411
Na1 0.00604 0.00540 -0.00419
Na2 0.00566 0.00391 0.00448
Na3 0.00863 -0.01278 0.01060
P1 -0.92752 0.01315 -0.00152
V1 0.00530 0.00103 0.00041
V2 -0.00654 -0.00007 0.00005
As1 -0.00410 0.00074 -0.00018
Nb1 0.00495 -0.00195 0.00061
Nb2 0.01036 0.00021 -0.00035
Cs1 0.00044 0.00036 -0.00042
Cs2 0.00291 0.01166 -0.01288
Cs3 0.00423 -0.00615 -0.00614
Cs4 0.00017 -0.00028 0.00011
Cs5 0.00035 -0.00731 -0.01115
Cs6 0.00151 0.00010 -0.00011
Cs7 0.00179 0.00012 -0.00018
Cs8 -0.00458 0.00138 -0.00030
Cs9 -0.00014 -0.00002 0.00150
Cs10 -0.00191 -0.00808 0.01166
Cs11 -0.00027 0.00007 0.00139
Cs12 0.00049 0.00660 0.00889
Cs13 -0.00164 -0.00088 -0.00238
Cs14 -0.00243 0.00004 0.00284
Cs15 0.03052 -0.00040 -0.00111

P1 moved by -0.01500 0.00002 -0.00001
O1 -0.00419 -0.00150 0.00258
O2 -0.00688 0.00034 -0.00342
O3 0.00387 0.00013 0.00112
O4 -0.00145 0.00034 -0.00126
O5 -0.00084 -0.00094 0.00149
O6 0.00548 -0.00235 0.00024
O7 -0.00202 0.00199 0.00208
O8 -0.10450 0.04461 -0.00040
O9 0.00039 -0.00053 -0.00163
O10 0.00065 0.00045 0.00290
O11 -0.14900 -0.04346 -0.11230
O12 -0.00329 0.00147 -0.00232
O13 -0.00078 0.00135 -0.00303
O14 -0.00033 -0.00069 0.00026
O15 -0.41088 0.05925 -0.00856
O16 0.00456 0.00112 0.00302
O17 0.00362 -0.00037 -0.00275
O18 -0.16771 -0.07285 0.12651
O19 0.00127 0.00166 -0.00056
O20 0.00424 0.00088 0.00023
O21 0.00123 -0.00154 -0.00006
O22 0.00426 -0.00008 0.00230
O23 0.00417 -0.00021 0.00033
O24 0.00242 0.00120 -0.00007
Na1 -0.00571 -0.00549 0.00506
Na2 -0.00557 -0.00274 -0.00536
Na3 -0.00880 0.01241 -0.01099
P1 0.87513 0.00461 -0.00404
V1 -0.00326 -0.00146 -0.00067
V2 0.00465 -0.00201 -0.00217
As1 0.00554 0.00084 0.00289
Nb1 -0.00415 -0.00100 -0.00025
Nb2 -0.00917 0.00049 -0.00120
Cs1 0.00069 -0.00009 0.00128
Cs2 -0.00362 -0.01146 0.01204
Cs3 -0.00475 0.00695 0.00657
Cs4 0.00028 0.00015 0.00089
Cs5 -0.00034 0.00749 0.01043
Cs6 -0.00096 0.00035 -0.00030
Cs7 -0.00082 0.00038 0.00014
Cs8 0.00385 -0.00149 -0.00148
Cs9 -0.00018 0.00056 0.00047
Cs10 0.00104 0.00843 -0.01182
Cs11 -0.00033 -0.00041 0.00070
Cs12 0.00011 -0.00727 -0.00764
Cs13 0.00102 -0.00070 0.00210
Cs14 0.00021 0.00135 -0.00182
Cs15 -0.02916 -0.00015 -0.00152

P1 moved by 0.00022 0.01500 -0.00002
O1 -0.00159 -0.00240 -0.00010
O2 -0.00231 -0.00142 0.00036
O3 -0.00039 -0.00442 -0.00278
O4 -0.00009 -0.00076 -0.00286
O5 -0.00024 -0.00350 0.00733
O6 -0.00051 -0.00564 0.00005
O7 0.00079 -0.00643 -0.00179
O8 -0.05078 0.45153 0.01233
O9 0.00114 -0.00191 -0.00143
O10 0.00096 0.00082 0.00409
O11 0.04590 0.13808 0.09518
O12 -0.00047 -0.00456 0.00032
O13 -0.00097 0.00119 -0.00399
O14 -0.00077 -0.00028 0.00068
O15 -0.06107 0.11114 -0.00028
O16 0.00364 0.00229 0.00018
O17 0.00037 0.00183 0.00040
O18 0.07301 0.16933 -0.12177
O19 0.00027 0.00038 -0.00066
O20 -0.00250 -0.00667 0.00377
O21 0.00133 0.00343 -0.00388
O22 -0.00341 0.00228 -0.00234
O23 0.00782 -0.00488 0.00015
O24 -0.00566 0.00365 0.00624
Na1 0.00557 0.00729 -0.00444
Na2 0.00346 0.00448 0.00366
Na3 -0.01359 -0.00240 -0.01700
P1 -0.00367 -0.90132 0.02122
V1 0.00250 -0.00034 0.00103
V2 0.00041 0.00487 -0.00445
As1 0.00078 0.00422 0.00162
Nb1 0.00108 -0.00764 -0.00098
Nb2 0.00107 0.01153 -0.00042
Cs1 0.00064 0.00064 0.00057
Cs2 0.01138 0.00190 -0.01235
Cs3 -0.00812 0.00085 0.01269
Cs4 0.00029 -0.00048 0.00060
Cs5 -0.00587 0.00508 0.00618
Cs6 0.00018 0.00166 0.00006
Cs7 0.00035 0.00116 -0.00076
Cs8 -0.00075 0.02498 -0.00112
Cs9 -0.00022 -0.00017 0.00153
Cs10 -0.00749 0.00743 -0.00791
Cs11 -0.00042 0.00028 0.00106
Cs12 0.00788 0.00149 0.01170
Cs13 -0.00062 -0.00193 -0.00235
Cs14 -0.00162 -0.00098 0.00156
Cs15 0.00233 -0.00567 -0.00088

P1 moved by -0.00022 -0.01500 0.00002
O1 -0.00127 0.00126 -0.00037
O2 -0.00074 0.00155 -0.00041
O3 0.00067 0.00421 0.00201
O4 0.00094 0.00238 0.00137
O5 0.00226 0.00593 -0.00909
O6 0.00247 0.00546 -0.00008
O7 -0.00074 0.00350 0.00185
O8 0.04273 -0.40475 -0.00941
O9 0.00076 0.00012 -0.00086
O10 0.00062 0.00042 0.00141
O11 -0.04594 -0.13547 -0.09429
O12 0.00008 0.00458 -0.00044
O13 -0.00082 0.00105 -0.00325
O14 -0.00079 -0.00120 0.00109
O15 0.05627 -0.10904 0.00129
O16 0.00162 -0.00171 -0.00047
O17 0.00194 -0.00176 -0.00090
O18 -0.07559 -0.16930 0.12773
O19 -0.00011 0.00100 0.00042
O20 0.00145 0.00487 -0.00164
O21 -0.00157 -0.00622 0.00401
O22 0.00213 -0.00286 0.00105
O23 -0.00868 0.00754 0.00026
O24 0.00155 -0.00030 -0.00213
Na1 -0.00531 -0.00731 0.00532
Na2 -0.00341 -0.00325 -0.00452
Na3 0.01321 0.00184 0.01663
P1 0.01729 0.84847 -0.03013
V1 -0.00043 -0.00006 -0.00124
V2 -0.00225 -0.00694 0.00229
As1 0.00067 -0.00266 0.00113
Nb1 -0.00025 0.00467 0.00132
Nb2 0.00017 -0.01085 -0.00114
Cs1 0.00049 -0.00037 0.00029
Cs2 -0.01201 -0.00181 0.01154
Cs3 0.00753 -0.00010 -0.01228
Cs4 0.00017 0.00036 0.00041
Cs5 0.00594 -0.00482 -0.00691
Cs6 0.00038 -0.00121 -0.00047
Cs7 0.00061 -0.00066 0.00073
Cs8 -0.00001 -0.02529 -0.00069
Cs9 -0.00010 0.00071 0.00044
Cs10 0.00671 -0.00703 0.00779
Cs11 -0.00017 -0.00062 0.00103
Cs12 -0.00722 -0.00221 -0.01045
Cs13 0.00000 0.00036 0.00206
Cs14 -0.00061 0.00236 -0.00054
Cs15 -0.00063 0.00517 -0.00174

P1 moved by 0.00407 0.00002 0.01444
O1 -0.00174 0.00004 -0.00427
O2 0.00193 -0.00018 -0.00029
O3 0.00256 0.00310 0.00747
O4 0.00029 0.00082 -0.00431
O5 0.00180 0.00549 -0.00155
O6 -0.00031 0.00099 0.00478
O7 0.00224 -0.00944 -0.00581
O8 0.02874 -0.00197 0.09979
O9 0.00205 -0.00164 -0.00574
O10 -0.00051 -0.00042 -0.00369
O11 0.14062 0.09413 0.34180
O12 -0.00058 0.00322 -0.00435
O13 -0.00164 0.00238 -0.01238
O14 0.00041 0.00120 -0.00590
O15 0.12557 -0.01805 0.10007
O16 -0.00030 -0.00073 -0.00424
O17 0.00099 0.00052 -0.00166
O18 -0.07720 -0.10210 0.27442
O19 -0.00045 -0.00131 -0.00222
O20 -0.00560 -0.00705 0.00836
O21 0.00003 -0.00266 -0.00192
O22 -0.01028 0.00002 -0.00850
O23 -0.00180 0.00298 0.00471
O24 0.00295 0.00000 -0.00341
Na1 -0.00595 -0.00659 0.00329
Na2 0.01016 0.00813 0.00750
Na3 0.01424 -0.02038 0.00494
P1 -0.22989 0.03718 -0.83510
V1 0.00353 0.00149 0.00869
V2 -0.00459 0.00345 0.00469
As1 0.00091 0.00069 0.00848
Nb1 0.00115 0.00056 0.00956
Nb2 0.00305 0.00041 -0.01349
Cs1 0.00024 0.00032 0.00396
Cs2 -0.00899 -0.00595 -0.00181
Cs3 -0.00533 0.00751 0.00192
Cs4 -0.00028 -0.00029 0.00399
Cs5 -0.00971 0.00512 -0.00009
Cs6 0.00026 -0.00019 0.00174
Cs7 0.00121 0.00013 0.00039
Cs8 -0.00175 0.00241 -0.00804
Cs9 0.00038 -0.00008 0.00487
Cs10 0.00857 -0.01040 0.00693
Cs11 -0.00004 0.00014 0.00498
Cs12 0.00673 0.00869 0.00609
Cs13 -0.00028 -0.00068 0.00592
Cs14 -0.00223 -0.00091 0.00971
Cs15 0.00884 -0.00011 -0.01027

P1 moved by -0.00407 -0.00002 -0.01444
O1 -0.00110 -0.00118 0.00381
O2 -0.00500 0.00032 0.00021
O3 -0.00230 -0.00333 -0.00818
O4 0.00057 0.00077 0.00283
O5 0.00021 -0.00309 -0.00026
O6 0.00233 -0.00118 -0.00479
O7 -0.00219 0.00652 0.00583
O8 -0.02847 -0.00500 -0.09935
O9 -0.00015 -0.00014 0.00345
O10 0.00208 0.00165 0.00914
O11 -0.15735 -0.10837 -0.37440
O12 0.00021 -0.00320 0.00429
O13 -0.00015 -0.00014 0.00514
O14 -0.00196 -0.00268 0.00764
O15 -0.12733 0.01796 -0.10074
O16 0.00551 0.00130 0.00392
O17 0.00134 -0.00046 0.00114
O18 0.06847 0.09406 -0.26346
O19 0.00062 0.00273 0.00197
O20 0.00451 0.00524 -0.00626
O21 -0.00028 -0.00015 0.00206
O22 0.00908 -0.00060 0.00726
O23 0.00092 -0.00033 -0.00431
O24 -0.00704 0.00338 0.00755
Na1 0.00618 0.00648 -0.00247
Na2 -0.01017 -0.00702 -0.00840
Na3 -0.01473 0.02016 -0.00523
P1 0.25508 -0.00942 0.85878
V1 -0.00151 -0.00193 -0.00890
V2 0.00276 -0.00551 -0.00680
As1 0.00052 0.00088 -0.00577
Nb1 -0.00029 -0.00352 -0.00922
Nb2 -0.00181 0.00028 0.01188
Cs1 0.00089 -0.00006 -0.00308
Cs2 0.00833 0.00608 0.00116
Cs3 0.00474 -0.00673 -0.00160
Cs4 0.00073 0.00017 -0.00297
Cs5 0.00977 -0.00492 -0.00055
Cs6 0.00030 0.00064 -0.00216
Cs7 -0.00026 0.00038 -0.00040
Cs8 0.00101 -0.00252 0.00626
Cs9 -0.00070 0.00063 -0.00289
Cs10 -0.00932 0.01064 -0.00711
Cs11 -0.00056 -0.00049 -0.00288
Cs12 -0.00601 -0.00926 -0.00486
Cs13 -0.00035 -0.00090 -0.00617
Cs14 0.00001 0.00229 -0.00873
Cs15 -0.00713 -0.00040 0.00764

V1 moved by 0.01500 -0.00002 0.00001
O1 -0.00022 -0.00074 0.00072
O2 -0.00717 0.00199 -0.00023
O3 0.00012 -0.00001 -0.00092
O4 0.00182 0.00012 -0.00116
O5 -0.00342 -0.00134 0.00036
O6 0.00538 0.00013 0.00284
O7 -0.00477 0.00078 0.00009
O8 -0.00197 -0.00227 0.00037
O9 0.00377 -0.00112 -0.00340
O10 -0.00240 0.00021 0.00127
O11 -0.00450 0.00099 -0.00067
O12 0.00003 -0.00003 -0.00030
O13 -0.00496 0.00152 -0.00755
O14 0.11593 0.03950 -0.10216
O15 -0.00370 0.00011 0.00214
O16 0.00063 0.00020 0.00068
O17 0.35074 -0.06096 -0.01091
O18 -0.00036 0.00015 -0.00043
O19 0.08032 -0.03643 0.00188
O20 0.00143 0.00087 -0.00069
O21 -0.00119 -0.00126 -0.00014
O22 0.14583 0.05617 0.11878
O23 0.00142 -0.00241 -0.00254
O24 -0.00136 0.00143 0.00096
Na1 0.00031 -0.00029 0.00055
Na2 0.00916 -0.01207 0.01074
Na3 0.00573 0.00347 0.00473
P1 0.00338 0.00078 0.00023
V1 -0.74252 0.00225 -0.00904
V2 0.00776 -0.00124 -0.00158
As1 -0.00138 0.00148 0.00242
Nb1 0.00247 -0.00172 0.00272
Nb2 -0.00450 0.00156 0.00016
Cs1 0.00656 0.01385 0.01118
Cs2 0.00115 -0.00622 -0.01023
Cs3 -0.00014 0.00056 0.00049
Cs4 0.00085 -0.00704 0.01058
Cs5 0.00397 0.00950 -0.01084
Cs6 0.00098 0.00018 0.00039
Cs7 -0.00297 0.00203 0.00021
Cs8 0.00098 -0.00022 -0.00119
Cs9 0.00337 0.00440 -0.00323
Cs10 -0.00050 0.00009 -0.00057
Cs11 0.00499 -0.00759 -0.00643
Cs12 0.00024 -0.00030 -0.00005
Cs13 -0.00180 -0.00127 -0.00086
Cs14 0.03127 0.00133 -0.00056
Cs15 -0.00076 -0.00110 0.00120

V1 moved by -0.01500 0.00002 -0.00001
O1 -0.00264 -0.00041 -0.00119
O2 0.00411 -0.00190 0.00018
O3 0.00016 -0.00020 0.00019
O4 -0.00099 0.00150 -0.00032
O5 0.00550 0.00372 -0.00220
O6 -0.00344 -0.00032 -0.00291
O7 0.00487 -0.00364 -0.00005
O8 0.00188 -0.00079 0.00036
O9 -0.00191 -0.00066 0.00114
O10 0.00403 0.00101 0.00427
O11 0.00566 0.00053 0.00391
O12 -0.00042 0.00004 0.00022
O13 0.00321 0.00073 0.00045
O14 -0.11851 -0.03852 0.09995
O15 0.00107 0.00027 -0.00118
O16 0.00468 0.00038 -0.00098
O17 -0.38070 0.06898 0.01187
O18 0.00178 0.00085 -0.00049
O19 -0.08186 0.03811 -0.00187
O20 -0.00251 -0.00269 0.00290
O21 0.00096 -0.00157 0.00027
O22 -0.14553 -0.05292 -0.11302
O23 -0.00232 0.00510 0.00300
O24 -0.00274 0.00194 0.00315
Na1 0.00003 0.00029 0.00024
Na2 -0.00913 0.01308 -0.01138
Na3 -0.00595 -0.00401 -0.00484
P1 -0.00518 -0.00203 -0.00260
V1 0.77791 -0.01697 0.00389
V2 -0.00966 -0.00082 -0.00058
As1 0.00283 0.00008 0.00030
Nb1 -0.00168 -0.00122 -0.00246
Nb2 0.00581 -0.00089 -0.00179
Cs1 -0.00539 -0.01381 -0.01051
Cs2 -0.00189 0.00645 0.00976
Cs3 -0.00038 0.00017 -0.00016
Cs4 -0.00036 0.00708 -0.00978
Cs5 -0.00392 -0.00942 0.01038
Cs6 -0.00043 0.00027 -0.00081
Cs7 0.00392 -0.00148 -0.00026
Cs8 -0.00174 0.00009 -0.00059
Cs9 -0.00374 -0.00387 0.00520
Cs10 -0.00036 0.00033 0.00034
Cs11 -0.00564 0.00717 0.00847
Cs12 0.00036 -0.00044 0.00121
Cs13 0.00121 -0.00029 0.00061
Cs14 -0.03337 0.00008 0.00158
Cs15 0.00244 0.00058 -0.00385

V1 moved by 0.00022 0.01500 -0.00002
O1 -0.00148 -0.00249 -0.00107
O2 -0.00187 -0.00461 0.00044
O3 0.00034 0.00017 0.00055
O4 0.00037 -0.00154 0.00014
O5 -0.00097 -0.00386 0.00169
O6 0.00001 -0.00111 0.00019
O7 0.00593 -0.00761 0.00024
O8 -0.00015 -0.00140 -0.00033
O9 0.00127 -0.00332 -0.00442
O10 0.00035 -0.00303 0.00049
O11 -0.00201 0.00286 0.00013
O12 -0.00011 -0.00031 -0.00071
O13 -0.00136 0.00551 -0.00517
O14 0.04130 0.10898 -0.09736
O15 -0.00212 0.00148 0.00073
O16 0.00199 0.00134 0.00001
O17 -0.05637 0.08445 0.00143
O18 0.00052 0.00082 -0.00090
O19 -0.03703 0.36238 -0.00634
O20 -0.00114 -0.00526 0.00963
O21 -0.00015 -0.00068 0.00082
O22 0.05914 0.11565 0.09414
O23 0.00040 -0.00338 -0.00203
O24 -0.00161 0.00192 0.00157
Na1 0.00011 -0.00053 0.00038
Na2 -0.01299 -0.00268 -0.01536
Na3 0.00335 0.00319 0.00355
P1 0.00040 -0.00079 0.00018
V1 -0.00636 -0.70528 0.00889
V2 -0.00078 0.00840 -0.00127
As1 0.00020 0.00427 0.00333
Nb1 0.00060 -0.00330 0.00135
Nb2 0.00173 0.00603 -0.00396
Cs1 0.01491 0.00446 0.01167
Cs2 -0.00550 0.00418 0.00578
Cs3 -0.00031 0.00077 0.00020
Cs4 -0.00639 0.00668 -0.00649
Cs5 0.01007 0.00063 -0.00956
Cs6 0.00027 0.00099 0.00032
Cs7 0.00015 0.02652 -0.00052
Cs8 -0.00050 0.00061 -0.00150
Cs9 0.00352 0.00515 -0.00341
Cs10 -0.00037 -0.00018 -0.00013
Cs11 -0.00823 0.00190 0.01312
Cs12 0.00034 -0.00005 0.00054
Cs13 -0.00085 -0.00237 -0.00084
Cs14 0.00106 -0.00347 -0.00002
Cs15 0.00033 -0.00204 -0.00007

V1 moved by -0.00022 -0.01500 0.00002
O1 -0.00138 0.00137 0.00062
O2 -0.00108 0.00479 -0.00051
O3 -0.00007 -0.00040 -0.00135
O4 0.00047 0.00318 -0.00162
O5 0.00294 0.00640 -0.00354
O6 0.00206 0.00094 -0.00022
O7 -0.00599 0.00470 -0.00021
O8 0.00004 -0.00162 0.00110
O9 0.00062 0.00157 0.00220
O10 0.00122 0.00432 0.00506
O11 0.00321 -0.00137 0.00326
O12 -0.00028 0.00032 0.00065
O13 -0.00043 -0.00334 -0.00208
O14 -0.04092 -0.11210 0.09570
O15 -0.00049 -0.00111 0.00029
O16 0.00329 -0.00076 -0.00031
O17 0.05805 -0.08648 -0.00181
O18 0.00088 0.00018 0.00005
O19 0.04244 -0.39532 0.00679
O20 0.00009 0.00351 -0.00772
O21 -0.00009 -0.00210 -0.00068
O22 -0.05777 -0.11754 -0.09182
O23 -0.00128 0.00608 0.00241
O24 -0.00247 0.00143 0.00252
Na1 0.00024 0.00054 0.00041
Na2 0.01341 0.00401 0.01489
Na3 -0.00347 -0.00387 -0.00369
P1 -0.00222 -0.00052 -0.00269
V1 -0.00081 0.74421 -0.01004
V2 -0.00109 -0.01058 -0.00088
As1 0.00126 -0.00274 -0.00065
Nb1 0.00022 0.00033 -0.00101
Nb2 -0.00058 -0.00542 0.00250
Cs1 -0.01401 -0.00414 -0.01100
Cs2 0.00471 -0.00416 -0.00643
Cs3 -0.00020 -0.00005 0.00014
Cs4 0.00676 -0.00683 0.00743
Cs5 -0.01022 -0.00027 0.00906
Cs6 0.00029 -0.00055 -0.00073
Cs7 0.00084 -0.02605 0.00056
Cs8 -0.00023 -0.00075 -0.00027
Cs9 -0.00387 -0.00468 0.00539
Cs10 -0.00050 0.00061 -0.00011
Cs11 0.00782 -0.00224 -0.01128
Cs12 0.00025 -0.00069 0.00061
Cs13 0.00024 0.00081 0.00058
Cs14 -0.00327 0.00485 0.00104
Cs15 0.00134 0.00155 -0.00258

V1 moved by 0.00407 0.00002 0.01444
O1 -0.00163 0.00081 -0.00380
O2 -0.00219 0.00026 0.00394
O3 -0.00130 -0.00098 -0.00698
O4 -0.00012 0.00239 -0.00489
O5 -0.00470 -0.00526 0.00496
O6 0.00427 0.00002 -0.00108
O7 -0.00202 0.00115 0.00393
O8 -0.00090 -0.00290 -0.00313
O9 0.00126 -0.00175 -0.00379
O10 0.00261 0.00309 0.01346
O11 -0.00583 0.00101 -0.00485
O12 -0.00111 0.00078 -0.00464
O13 -0.00225 0.00103 -0.00631
O14 -0.05988 -0.07576 0.27320
O15 -0.00213 0.00023 -0.00247
O16 0.00434 -0.00033 -0.00365
O17 0.08749 -0.01467 0.07210
O18 0.00087 0.00146 -0.00578
O19 0.02428 -0.00952 0.07548
O20 0.00038 0.00411 -0.00107
O21 0.00078 -0.00153 -0.00332
O22 0.15734 0.10473 0.29212
O23 0.00098 -0.00523 -0.00567
O24 -0.00118 0.00001 -0.00379
Na1 0.00092 -0.00018 0.00352
Na2 0.01467 -0.01757 0.00633
Na3 0.00900 0.00654 0.00779
P1 0.00082 0.00086 0.00784
V1 -0.22258 -0.00129 -0.73784
V2 0.00213 -0.00063 -0.01309
As1 0.00129 -0.00081 0.00742
Nb1 -0.00169 0.00021 0.00692
Nb2 -0.00267 0.00321 0.00619
Cs1 0.01099 0.01252 0.00303
Cs2 -0.00748 0.00442 0.00085
Cs3 0.00003 0.00052 0.00427
Cs4 0.00903 -0.00939 0.00516
Cs5 -0.00793 -0.00494 0.00010
Cs6 0.00020 -0.00012 0.00208
Cs7 -0.00087 0.00388 -0.00568
Cs8 0.00032 -0.00026 0.00018
Cs9 -0.00602 -0.00670 0.00597
Cs10 -0.00091 -0.00001 0.00348
Cs11 -0.00701 0.00802 0.00262
Cs12 0.00021 -0.00021 0.00438
Cs13 0.00072 0.00019 0.00570
Cs14 0.00746 0.00032 -0.00886
Cs15 0.00002 -0.00174 0.00770

V1 moved by -0.00407 -0.00002 -0.01444
O1 -0.00123 -0.00196 0.00332
O2 -0.00092 -0.00011 -0.00401
O3 0.00158 0.00077 0.00623
O4 0.00097 -0.00082 0.00340
O5 0.00667 0.00765 -0.00670
O6 -0.00218 -0.00020 0.00109
O7 0.00210 -0.00410 -0.00387
O8 0.00076 -0.00016 0.00387
O9 0.00064 -0.00003 0.00146
O10 -0.00104 -0.00187 -0.00804
O11 0.00683 0.00053 0.00813
O12 0.00071 -0.00077 0.00454
O13 0.00046 0.00124 -0.00100
O14 0.06727 0.08209 -0.28617
O15 -0.00054 0.00014 0.00350
O16 0.00089 0.00092 0.00336
O17 -0.08579 0.01618 -0.07158
O18 0.00050 -0.00046 0.00490
O19 -0.02311 0.01237 -0.07546
O20 -0.00143 -0.00585 0.00327
O21 -0.00102 -0.00128 0.00344
O22 -0.14456 -0.09416 -0.27367
O23 -0.00182 0.00774 0.00603
O24 -0.00287 0.00334 0.00784
Na1 -0.00057 0.00016 -0.00272
Na2 -0.01425 0.01832 -0.00710
Na3 -0.00893 -0.00694 -0.00782
P1 -0.00254 -0.00209 -0.01023
V1 0.20096 -0.02086 0.73129
V2 -0.00394 -0.00139 0.01097
As1 0.00017 0.00241 -0.00466
Nb1 0.00251 -0.00316 -0.00651
Nb2 0.00382 -0.00247 -0.00778
Cs1 -0.00994 -0.01235 -0.00209
Cs2 0.00664 -0.00428 -0.00159
Cs3 -0.00055 0.00022 -0.00393
Cs4 -0.00872 0.00943 -0.00415
Cs5 0.00790 0.00518 -0.00085
Cs6 0.00036 0.00057 -0.00247
Cs7 0.00179 -0.00324 0.00559
Cs8 -0.00105 0.00013 -0.00199
Cs9 0.00579 0.00732 -0.00404
Cs10 0.00004 0.00042 -0.00372
Cs11 0.00651 -0.00846 -0.00046
Cs12 0.00039 -0.00052 -0.00323
Cs13 -0.00135 -0.00178 -0.00603
Cs14 -0.00954 0.00104 0.00985
Cs15 0.00162 0.00119 -0.01021

V2 moved by 0.01500 -0.00002 0.00001
O1 -0.00288 -0.00063 -0.00105
O2 0.39978 -0.02298 0.03103
O3 -0.00051 -0.00023 -0.00085
O4 -0.00080 0.00078 -0.00017
O5 0.12623 0.08130 -0.08041
O6 -0.00150 -0.00039 -0.00365
O7 0.10063 -0.08427 -0.01682
O8 0.00203 -0.00295 0.00210
O9 -0.00125 -0.00034 0.00129
O10 0.09103 0.01593 0.07012
O11 0.00274 0.00093 0.00443
O12 -0.00032 0.00002 0.00096
O13 0.00278 -0.00019 -0.00245
O14 -0.00373 -0.00142 0.00240
O15 0.00248 0.00010 -0.00181
O16 0.00323 0.00036 -0.00068
O17 -0.00392 0.00302 0.00032
O18 0.00146 0.00051 0.00030
O19 -0.00541 0.00119 -0.00031
O20 -0.00432 -0.00132 0.00255
O21 0.00069 -0.00194 0.00008
O22 -0.00498 -0.00211 -0.00255
O23 -0.00286 0.00185 0.00087
O24 -0.00209 0.00188 0.00218
Na1 0.00039 -0.00019 0.00006
Na2 0.00468 -0.00349 -0.00356
Na3 0.00373 0.00361 -0.00422
P1 -0.00654 0.00077 -0.00350
V1 0.00977 -0.00017 0.00055
V2 -0.75867 0.00224 -0.00662
As1 0.00291 0.00052 -0.00025
Nb1 -0.00085 -0.00117 -0.00065
Nb2 0.00649 0.00059 -0.00002
Cs1 0.00374 0.01313 -0.01126
Cs2 -0.00017 -0.01044 0.01128
Cs3 -0.00009 0.00047 -0.00029
Cs4 0.00201 -0.00555 -0.00894
Cs5 0.00159 0.01289 0.00944
Cs6 -0.00052 -0.00008 0.00024
Cs7 0.03401 -0.00018 0.00017
Cs8 -0.00378 -0.00112 -0.00435
Cs9 0.00288 0.00290 0.00510
Cs10 -0.00062 0.00006 0.00020
Cs11 0.00371 -0.00495 0.00722
Cs12 0.00014 -0.00026 0.00094
Cs13 0.00049 -0.00071 -0.00055
Cs14 -0.00576 0.00238 0.00227
Cs15 0.00197 -0.00034 -0.00112

V2 moved by -0.01500 0.00002 -0.00001
O1 0.00000 -0.00051 0.00058
O2 -0.36779 0.02048 -0.02746
O3 0.00077 0.00000 0.00005
O4 0.00163 0.00083 -0.00132
O5 -0.12391 -0.08294 0.08283
O6 0.00353 0.00019 0.00356
O7 -0.09896 0.08381 0.01778
O8 -0.00211 -0.00010 -0.00131
O9 0.00312 -0.00143 -0.00352
O10 -0.08727 -0.01533 -0.06573
O11 -0.00158 0.00060 -0.00102
O12 -0.00007 -0.00001 -0.00102
O13 -0.00452 0.00239 -0.00478
O14 0.00211 -0.00007 -0.00055
O15 -0.00504 0.00027 0.00278
O16 0.00203 0.00022 0.00039
O17 0.00625 -0.00291 -0.00081
O18 -0.00005 0.00048 -0.00115
O19 0.00553 0.00007 0.00009
O20 0.00322 -0.00049 -0.00052
O21 -0.00092 -0.00088 0.00004
O22 0.00366 0.00156 0.00126
O23 0.00196 0.00081 -0.00050
O24 -0.00199 0.00148 0.00190
Na1 -0.00003 0.00019 0.00073
Na2 -0.00447 0.00474 0.00277
Na3 -0.00378 -0.00422 0.00409
P1 0.00464 -0.00202 0.00099
V1 -0.00765 -0.00019 -0.00081
V2 0.71770 0.00047 -0.00323
As1 -0.00143 0.00103 0.00294
Nb1 0.00166 -0.00177 0.00100
Nb2 -0.00522 0.00009 -0.00145
Cs1 -0.00269 -0.01267 0.01194
Cs2 -0.00061 0.01031 -0.01174
Cs3 -0.00042 0.00026 0.00063
Cs4 -0.00158 0.00530 0.00975
Cs5 -0.00166 -0.01239 -0.00989
Cs6 0.00106 0.00052 -0.00062
Cs7 -0.03314 0.00068 -0.00017
Cs8 0.00303 0.00099 0.00253
Cs9 -0.00312 -0.00232 -0.00310
Cs10 -0.00026 0.00035 -0.00044
Cs11 -0.00425 0.00463 -0.00519
Cs12 0.00045 -0.00047 0.00022
Cs13 -0.00110 -0.00086 0.00027
Cs14 0.00354 -0.00099 -0.00124
Cs15 -0.00028 -0.00018 -0.00149

V2 moved by 0.00022 0.01500 -0.00002
O1 -0.00181 0.00058 0.00025
O2 -0.01641 0.07661 -0.00047
O3 -0.00002 0.00001 -0.00061
O4 0.00045 0.00178 -0.00115
O5 0.07988 0.19348 -0.11899
O6 0.00126 0.00185 -0.00029
O7 -0.08883 0.34940 0.05738
O8 0.00013 -0.00629 0.00202
O9 0.00030 0.00117 0.00098
O10 0.01694 0.09142 0.06994
O11 -0.00032 -0.00577 -0.00350
O12 -0.00016 0.00021 0.00061
O13 -0.00042 -0.00147 -0.00197
O14 -0.00181 -0.00327 0.00263
O15 -0.00131 -0.00196 -0.00071
O16 0.00260 -0.00034 -0.00002
O17 0.00310 -0.00446 -0.00038
O18 0.00058 -0.00010 -0.00141
O19 0.00472 -0.00610 0.00076
O20 0.00108 0.00341 -0.00267
O21 -0.00022 -0.00276 -0.00043
O22 -0.00304 -0.00532 -0.00279
O23 -0.00237 0.00386 0.00294
O24 -0.00208 0.00179 0.00216
Na1 0.00024 -0.00020 0.00030
Na2 -0.00940 0.00783 0.00650
Na3 0.00461 0.00690 -0.00574
P1 0.00004 0.00530 0.00319
V1 0.00095 0.00931 0.00032
V2 -0.00238 -0.75290 -0.00508
As1 0.00108 -0.00091 0.00018
Nb1 0.00033 0.00021 -0.00080
Nb2 0.00113 -0.00499 -0.00002
Cs1 0.01168 0.00553 -0.01084
Cs2 -0.00955 0.00682 -0.00897
Cs3 -0.00021 0.00045 -0.00017
Cs4 -0.00493 0.00298 0.00597
Cs5 0.01347 0.00729 0.01029
Cs6 0.00001 -0.00043 0.00019
Cs7 0.00343 -0.00734 0.00035
Cs8 -0.00104 -0.00606 0.00093
Cs9 0.00274 0.00251 0.00480
Cs10 -0.00048 0.00005 -0.00004
Cs11 -0.00470 0.00107 -0.00804
Cs12 0.00024 -0.00031 0.00032
Cs13 -0.00028 -0.00013 -0.00051
Cs14 -0.00003 0.02844 0.00339
Cs15 0.00082 0.00087 -0.00080

V2 moved by -0.00022 -0.01500 0.00002
O1 -0.00106 -0.00171 -0.00073
O2 0.01234 -0.07530 0.00116
O3 0.00029 -0.00023 -0.00017
O4 0.00039 -0.00016 -0.00035
O5 -0.08497 -0.19756 0.12725
O6 0.00077 -0.00202 0.00027
O7 0.07891 -0.32511 -0.05084
O8 -0.00025 0.00320 -0.00132
O9 0.00158 -0.00293 -0.00326
O10 -0.01674 -0.08870 -0.06526
O11 0.00143 0.00722 0.00665
O12 -0.00024 -0.00020 -0.00070
O13 -0.00138 0.00370 -0.00519
O14 0.00026 0.00173 -0.00077
O15 -0.00137 0.00232 0.00169
O16 0.00268 0.00091 -0.00029
O17 -0.00085 0.00450 -0.00011
O18 0.00082 0.00111 0.00048
O19 -0.00447 0.00751 -0.00098
O20 -0.00212 -0.00513 0.00475
O21 -0.00002 -0.00008 0.00054
O22 0.00188 0.00470 0.00154
O23 0.00149 -0.00123 -0.00251
O24 -0.00200 0.00157 0.00191
Na1 0.00011 0.00020 0.00051
Na2 0.00921 -0.00650 -0.00710
Na3 -0.00485 -0.00747 0.00568
P1 -0.00174 -0.00653 -0.00547
V1 0.00108 -0.00968 -0.00062
V2 0.01992 0.72762 -0.01370
As1 0.00038 0.00247 0.00256
Nb1 0.00047 -0.00313 0.00113
Nb2 0.00007 0.00563 -0.00156
Cs1 -0.01041 -0.00535 0.01155
Cs2 0.00895 -0.00670 0.00838
Cs3 -0.00031 0.00029 0.00052
Cs4 0.00541 -0.00304 -0.00500
Cs5 -0.01322 -0.00702 -0.01074
Cs6 0.00054 0.00087 -0.00057
Cs7 -0.00257 0.00781 -0.00043
Cs8 0.00031 0.00589 -0.00266
Cs9 -0.00303 -0.00193 -0.00283
Cs10 -0.00039 0.00036 -0.00018
Cs11 0.00401 -0.00145 0.00995
Cs12 0.00036 -0.00042 0.00085
Cs13 -0.00033 -0.00143 0.00024
Cs14 -0.00219 -0.02722 -0.00244
Cs15 0.00084 -0.00138 -0.00181

V2 moved by 0.00407 0.00002 0.01444
O1 -0.00349 0.00047 -0.00456
O2 0.13208 -0.00720 0.08411
O3 -0.00063 -0.00135 -0.00770
O4 -0.00131 0.00164 -0.00488
O5 -0.04381 -0.09544 0.16644
O6 -0.00273 -0.00054 -0.00405
O7 0.00981 0.02798 0.07834
O8 0.00016 0.00081 -0.00383
O9 0.00088 -0.00059 -0.00322
O10 0.08466 0.06348 0.35432
O11 0.00098 0.00087 0.00002
O12 -0.00119 0.00113 -0.00547
O13 0.00010 0.00114 -0.00468
O14 -0.00473 -0.00447 0.01098
O15 -0.00139 0.00103 -0.00267
O16 0.00268 -0.00074 -0.00362
O17 -0.00104 0.00124 0.00470
O18 0.00181 0.00149 -0.00443
O19 -0.00048 0.00042 0.00428
O20 0.00080 -0.00116 0.00019
O21 0.00096 -0.00346 -0.00377
O22 0.00312 0.00356 0.00527
O23 0.00056 0.00101 -0.00227
O24 -0.00037 0.00079 -0.00218
Na1 -0.00027 0.00021 0.00346
Na2 -0.00192 0.00276 -0.00146
Na3 -0.00420 -0.00535 0.00366
P1 -0.00136 -0.00352 0.00356
V1 0.00292 -0.00042 -0.01174
V2 -0.19771 0.00952 -0.70975
As1 0.00338 -0.00088 0.00771
Nb1 -0.00148 0.00113 0.00559
Nb2 0.00255 0.00185 0.00566
Cs1 -0.00832 -0.00666 -0.00199
Cs2 0.00927 -0.01162 0.00806
Cs3 -0.00083 0.00035 0.00419
Cs4 -0.00835 0.00556 0.00056
Cs5 0.00846 0.01195 0.00480
Cs6 -0.00080 -0.00074 0.00527
Cs7 0.00685 0.00096 -0.00708
Cs8 -0.00194 0.00312 0.01271
Cs9 0.00848 0.00778 0.00872
Cs10 -0.00009 0.00020 0.00373
Cs11 0.00724 -0.01037 0.00414
Cs12 0.00080 -0.00036 0.00491
Cs13 0.00024 -0.00049 0.00146
Cs14 -0.00134 0.00331 -0.00787
Cs15 0.00099 -0.00036 0.00042

V2 moved by -0.00407 -0.00002 -0.01444
O1 0.00069 -0.00164 0.00415
O2 -0.13147 0.00628 -0.08645
O3 0.00092 0.00115 0.00704
O4 0.00220 -0.00005 0.00343
O5 0.04136 0.09168 -0.16550
O6 0.00470 0.00035 0.00403
O7 -0.01038 -0.03146 -0.08005
O8 -0.00027 -0.00380 0.00461
O9 0.00104 -0.00122 0.00091
O10 -0.09058 -0.07075 -0.38047
O11 0.00018 0.00066 0.00341
O12 0.00081 -0.00113 0.00542
O13 -0.00194 0.00111 -0.00263
O14 0.00325 0.00306 -0.00941
O15 -0.00124 -0.00065 0.00372
O16 0.00256 0.00133 0.00336
O17 0.00339 -0.00118 -0.00522
O18 -0.00042 -0.00050 0.00361
O19 0.00059 0.00104 -0.00458
O20 -0.00190 -0.00067 0.00202
O21 -0.00122 0.00072 0.00395
O22 -0.00445 -0.00419 -0.00657
O23 -0.00144 0.00166 0.00273
O24 -0.00372 0.00257 0.00630
Na1 0.00061 -0.00020 -0.00269
Na2 0.00208 -0.00158 0.00055
Na3 0.00402 0.00473 -0.00387
P1 -0.00045 0.00221 -0.00613
V1 -0.00087 -0.00006 0.01168
V2 0.20471 0.00477 0.74043
As1 -0.00199 0.00248 -0.00501
Nb1 0.00235 -0.00414 -0.00525
Nb2 -0.00130 -0.00117 -0.00735
Cs1 0.00951 0.00698 0.00301
Cs2 -0.00986 0.01151 -0.00872
Cs3 0.00031 0.00038 -0.00388
Cs4 0.00897 -0.00580 0.00049
Cs5 -0.00839 -0.01155 -0.00546
Cs6 0.00139 0.00122 -0.00576
Cs7 -0.00590 -0.00044 0.00710
Cs8 0.00115 -0.00320 -0.01435
Cs9 -0.00894 -0.00737 -0.00686
Cs10 -0.00078 0.00023 -0.00401
Cs11 -0.00801 0.01028 -0.00207
Cs12 -0.00021 -0.00038 -0.00380
Cs13 -0.00087 -0.00108 -0.00174
Cs14 -0.00087 -0.00200 0.00898
Cs15 0.00068 -0.00016 -0.00308

As1 moved by 0.01500 -0.00002 0.00001
O1 0.39162 0.05631 0.01405
O2 -0.00366 -0.00015 0.00088
O3 -0.00337 0.00017 -0.00121
O4 0.07419 0.05672 -0.00488
O5 0.00128 0.00123 -0.00173
O6 -0.00033 0.00022 0.00162
O7 -0.00074 -0.00140 -0.00044
O8 0.00204 -0.00209 -0.00013
O9 0.12878 -0.06641 -0.10854
O10 -0.00242 0.00015 -0.00065
O11 0.00131 0.00097 0.00129
O12 0.10015 -0.03873 0.09708
O13 -0.00452 0.00197 -0.00521
O14 0.00314 0.00050 -0.00144
O15 0.00160 -0.00078 0.00279
O16 -0.00036 -0.00320 -0.00037
O17 0.00282 -0.00025 0.00081
O18 0.00292 0.00157 -0.00245
O19 0.00174 0.00127 -0.00021
O20 -0.00096 -0.00083 0.00115
O21 -0.00592 -0.00019 0.00054
O22 -0.00062 -0.00045 -0.00082
O23 -0.00130 0.00163 -0.00022
O24 -0.00660 0.00381 0.00381
Na1 0.00450 -0.00409 0.00469
Na2 0.00005 0.00045 -0.00007
Na3 -0.00008 -0.00009 0.00021
P1 -0.00574 -0.00052 0.00035
V1 -0.00108 -0.00071 0.00108
V2 0.00124 -0.00071 0.00114
As1 -0.73193 -0.00076 -0.00129
Nb1 0.00918 -0.00323 -0.00075
Nb2 0.00370 0.00001 -0.00089
Cs1 0.00459 -0.00335 -0.00538
Cs2 -0.00036 0.00023 -0.00077
Cs3 0.00465 0.00686 0.00708
Cs4 0.00379 0.00423 -0.00462
Cs5 -0.00001 -0.00007 -0.00086
Cs6 0.02953 0.00054 0.00019
Cs7 -0.00028 0.00045 -0.00035
Cs8 -0.00104 0.00013 0.00079
Cs9 0.00346 -0.01426 0.01419
Cs10 -0.00049 0.00769 -0.01130
Cs11 -0.00097 0.00492 0.01010
Cs12 0.00029 -0.00849 -0.00897
Cs13 -0.00545 -0.00184 -0.00004
Cs14 -0.00016 0.00065 0.00108
Cs15 0.00184 -0.00010 -0.00131

As1 moved by -0.01500 0.00002 -0.00001
O1 -0.35674 -0.05034 -0.01257
O2 0.00061 0.00028 -0.00094
O3 0.00366 -0.00038 0.00053
O4 -0.07212 -0.05400 0.00336
O5 0.00075 0.00123 -0.00010
O6 0.00236 -0.00040 -0.00164
O7 0.00078 -0.00154 0.00048
O8 -0.00214 -0.00094 0.00089
O9 -0.12750 0.06787 0.11157
O10 0.00398 0.00107 0.00608
O11 -0.00017 0.00055 0.00204
O12 -0.09957 0.03973 -0.09967
O13 0.00272 0.00027 -0.00206
O14 -0.00468 -0.00196 0.00319
O15 -0.00421 0.00115 -0.00177
O16 0.00565 0.00379 0.00008
O17 -0.00049 0.00032 -0.00132
O18 -0.00152 -0.00056 0.00157
O19 -0.00157 0.00014 -0.00003
O20 -0.00011 -0.00097 0.00098
O21 0.00568 -0.00254 -0.00040
O22 -0.00064 -0.00015 -0.00045
O23 0.00042 0.00103 0.00064
O24 0.00251 -0.00047 0.00029
Na1 -0.00415 0.00415 -0.00396
Na2 0.00005 0.00077 -0.00073
Na3 -0.00007 -0.00050 -0.00036
P1 0.00392 -0.00076 -0.00280
V1 0.00313 0.00028 -0.00128
V2 -0.00309 -0.00136 -0.00323
As1 0.69438 -0.01008 -0.00067
Nb1 -0.00836 0.00022 0.00111
Nb2 -0.00249 0.00065 -0.00072
Cs1 -0.00347 0.00363 0.00628
Cs2 -0.00038 -0.00014 0.00008
Cs3 -0.00515 -0.00619 -0.00683
Cs4 -0.00333 -0.00438 0.00568
Cs5 0.00001 0.00033 0.00022
Cs6 -0.02925 -0.00006 -0.00061
Cs7 0.00123 0.00005 0.00032
Cs8 0.00030 -0.00026 -0.00257
Cs9 -0.00379 0.01470 -0.01210
Cs10 -0.00041 -0.00722 0.01100
Cs11 0.00037 -0.00523 -0.00796
Cs12 0.00028 0.00769 0.01003
Cs13 0.00484 0.00023 -0.00025
Cs14 -0.00205 0.00074 -0.00004
Cs15 -0.00017 -0.00042 -0.00132

As1 moved by 0.00022 0.01500 -0.00002
O1 0.05647 0.07143 0.00298
O2 -0.00109 0.00134 -0.00012
O3 0.00197 0.00230 0.00264
O4 0.05435 0.34789 -0.01673
O5 0.00082 0.00149 -0.00050
O6 0.00069 0.00159 0.00004
O7 -0.00027 -0.00012 -0.00035
O8 0.00040 -0.00335 -0.00152
O9 -0.06546 0.13101 0.11324
O10 0.00167 0.00453 0.00520
O11 0.00047 -0.00011 0.00149
O12 -0.03855 0.09971 -0.09744
O13 -0.00025 -0.00284 -0.00147
O14 -0.00140 -0.00427 0.00428
O15 -0.00096 -0.00179 0.00086
O16 0.00337 -0.00565 -0.00049
O17 0.00102 -0.00153 -0.00011
O18 0.00088 -0.00257 0.00029
O19 0.00017 -0.00244 -0.00148
O20 -0.00030 -0.00114 0.00113
O21 -0.00364 -0.00485 0.00007
O22 -0.00065 -0.00040 -0.00057
O23 -0.00138 0.00410 -0.00151
O24 -0.00001 -0.00289 0.00075
Na1 -0.00403 0.00511 -0.00431
Na2 0.00005 0.00090 -0.00033
Na3 -0.00006 -0.00044 0.00023
P1 -0.00100 0.00280 -0.00132
V1 0.00169 0.00326 -0.00196
V2 -0.00114 -0.00272 -0.00270
As1 0.00016 -0.68631 -0.00268
Nb1 -0.00087 0.00771 0.00027
Nb2 0.00038 -0.00328 -0.00251
Cs1 -0.00287 0.00333 0.00585
Cs2 -0.00036 -0.00014 -0.00005
Cs3 0.00652 0.00120 0.01182
Cs4 0.00477 -0.00032 -0.00734
Cs5 0.00004 0.00038 -0.00016
Cs6 -0.00098 -0.00511 -0.00064
Cs7 0.00070 -0.00064 0.00042
Cs8 -0.00038 -0.00102 -0.00249
Cs9 -0.01435 0.00350 -0.01153
Cs10 0.00590 0.00603 -0.00773
Cs11 0.00431 0.00347 0.00689
Cs12 -0.00717 0.00184 0.01120
Cs13 0.00055 0.02629 -0.00066
Cs14 -0.00114 0.00172 0.00008
Cs15 0.00098 0.00101 -0.00103

As1 moved by -0.00022 -0.01500 0.00002
O1 -0.06048 -0.07382 -0.00346
O2 -0.00197 -0.00120 0.00006
O3 -0.00171 -0.00252 -0.00340
O4 -0.06099 -0.38327 0.01759
O5 0.00120 0.00096 -0.00133
O6 0.00133 -0.00178 -0.00006
O7 0.00030 -0.00281 0.00039
O8 -0.00051 0.00031 0.00229
O9 0.06405 -0.13198 -0.11002
O10 -0.00011 -0.00331 0.00025
O11 0.00067 0.00163 0.00185
O12 0.03720 -0.10070 0.09506
O13 -0.00155 0.00509 -0.00581
O14 -0.00014 0.00281 -0.00256
O15 -0.00168 0.00216 0.00016
O16 0.00183 0.00623 0.00021
O17 0.00132 0.00161 -0.00040
O18 0.00051 0.00356 -0.00113
O19 0.00000 0.00386 0.00124
O20 -0.00077 -0.00064 0.00098
O21 0.00340 0.00203 0.00006
O22 -0.00061 -0.00020 -0.00070
O23 0.00051 -0.00146 0.00193
O24 -0.00404 0.00625 0.00335
Na1 0.00432 -0.00511 0.00503
Na2 0.00005 0.00032 -0.00047
Na3 -0.00009 -0.00014 -0.00039
P1 -0.00078 -0.00408 -0.00116
V1 0.00035 -0.00370 0.00177
V2 -0.00070 0.00064 0.00059
As1 0.01412 0.72607 -0.00006
Nb1 0.00174 -0.01067 0.00010
Nb2 0.00084 0.00396 0.00094
Cs1 0.00398 -0.00306 -0.00495
Cs2 -0.00038 0.00022 -0.00064
Cs3 -0.00709 -0.00046 -0.01155
Cs4 -0.00435 0.00020 0.00839
Cs5 -0.00004 -0.00012 -0.00048
Cs6 0.00159 0.00555 0.00023
Cs7 0.00026 0.00114 -0.00045
Cs8 -0.00037 0.00089 0.00070
Cs9 0.01413 -0.00295 0.01361
Cs10 -0.00671 -0.00562 0.00739
Cs11 -0.00488 -0.00383 -0.00474
Cs12 0.00782 -0.00257 -0.01016
Cs13 -0.00120 -0.02763 0.00038
Cs14 -0.00107 -0.00033 0.00095
Cs15 0.00069 -0.00153 -0.00161

As1 moved by 0.00407 0.00002 0.01444
O1 0.11506 0.01717 0.06815
O2 -0.00125 0.00069 -0.00306
O3 -0.00658 -0.00147 -0.00517
O4 0.01657 0.00035 0.06426
O5 0.00218 0.00301 -0.00628
O6 0.00187 -0.00046 -0.00274
O7 0.00012 -0.00182 -0.00334
O8 0.00116 -0.00226 -0.00297
O9 -0.07407 0.09402 0.21706
O10 -0.00082 0.00020 -0.00288
O11 -0.00007 0.00022 -0.00361
O12 0.11771 -0.09976 0.32073
O13 0.00047 -0.00150 0.00418
O14 0.00092 0.00045 -0.00267
O15 0.00037 0.00008 -0.00208
O16 0.00214 0.00027 0.00525
O17 0.00146 -0.00048 -0.00304
O18 0.00252 0.00452 -0.00546
O19 0.00022 -0.00091 -0.00338
O20 -0.00024 0.00108 -0.00399
O21 -0.00254 -0.00100 0.00538
O22 -0.00254 -0.00158 -0.00582
O23 -0.00074 -0.00051 -0.00268
O24 -0.00703 0.00576 0.00982
Na1 0.00812 -0.00829 0.00397
Na2 0.00039 0.00021 0.00266
Na3 0.00028 -0.00013 0.00298
P1 -0.00368 -0.00034 0.00675
V1 0.00146 0.00157 0.00596
V2 -0.00188 -0.00207 0.00633
As1 -0.18355 -0.01244 -0.69542
Nb1 0.00290 -0.00246 -0.01241
Nb2 0.00138 0.00122 0.00732
Cs1 -0.00457 0.00473 0.00743
Cs2 -0.00071 0.00016 0.00312
Cs3 0.00834 0.01192 0.00405
Cs4 -0.00365 -0.00500 0.00315
Cs5 -0.00024 0.00011 0.00343
Cs6 0.00900 0.00022 -0.00830
Cs7 0.00078 0.00018 0.00375
Cs8 -0.00049 0.00053 0.00667
Cs9 0.01132 -0.01390 0.00821
Cs10 -0.01023 -0.00575 0.00007
Cs11 0.00648 0.00660 0.00797
Cs12 -0.00747 0.00653 0.00054
Cs13 -0.00133 -0.00004 -0.00715
Cs14 -0.00102 0.00098 0.00270
Cs15 0.00145 -0.00058 0.00056

As1 moved by -0.00407 -0.00002 -0.01444
O1 -0.11646 -0.01786 -0.07009
O2 -0.00181 -0.00056 0.00299
O3 0.00687 0.00124 0.00442
O4 -0.01541 0.00377 -0.06600
O5 -0.00016 -0.00055 0.00445
O6 0.00015 0.00027 0.00271
O7 -0.00009 -0.00110 0.00338
O8 -0.00128 -0.00076 0.00373
O9 0.06831 -0.08872 -0.21094
O10 0.00237 0.00104 0.00834
O11 0.00120 0.00130 0.00693
O12 -0.13003 0.11293 -0.35034
O13 -0.00229 0.00374 -0.01139
O14 -0.00246 -0.00192 0.00442
O15 -0.00301 0.00030 0.00308
O16 0.00313 0.00032 -0.00553
O17 0.00089 0.00056 0.00254
O18 -0.00112 -0.00350 0.00458
O19 -0.00004 0.00229 0.00313
O20 -0.00082 -0.00287 0.00610
O21 0.00230 -0.00180 -0.00525
O22 0.00129 0.00098 0.00454
O23 -0.00013 0.00315 0.00310
O24 0.00295 -0.00238 -0.00574
Na1 -0.00785 0.00839 -0.00327
Na2 -0.00029 0.00101 -0.00345
Na3 -0.00043 -0.00045 -0.00313
P1 0.00190 -0.00096 -0.00919
V1 0.00056 -0.00198 -0.00616
V2 0.00004 -0.00001 -0.00844
As1 0.20264 -0.00900 0.72095
Nb1 -0.00207 -0.00052 0.01273
Nb2 -0.00017 -0.00054 -0.00889
Cs1 0.00566 -0.00444 -0.00654
Cs2 -0.00003 -0.00008 -0.00380
Cs3 -0.00897 -0.01131 -0.00377
Cs4 0.00406 0.00485 -0.00215
Cs5 0.00024 0.00015 -0.00407
Cs6 -0.00839 0.00023 0.00789
Cs7 0.00017 0.00031 -0.00375
Cs8 -0.00025 -0.00065 -0.00846
Cs9 -0.01144 0.01420 -0.00618
Cs10 0.00938 0.00620 -0.00028
Cs11 -0.00699 -0.00683 -0.00581
Cs12 0.00813 -0.00731 0.00063
Cs13 0.00071 -0.00159 0.00686
Cs14 -0.00120 0.00041 -0.00166
Cs15 0.00022 0.00006 -0.00319

Nb1 moved by 0.01500 -0.00002 0.00001
O1 -0.00511 -0.00297 -0.00049
O2 -0.00025 0.00002 -0.00059
O3 0.00278 0.00245 0.00400
O4 -0.00616 0.00127 -0.00105
O5 0.00087 0.00062 -0.00063
O6 0.00526 -0.00049 -0.00266
O7 0.00049 -0.00115 0.00027
O8 -0.00215 -0.00156 0.00066
O9 -0.00292 0.00067 -0.00033
O10 0.00422 0.00145 0.00517
O11 -0.00045 0.00058 0.00160
O12 -0.00491 0.00090 -0.00068
O13 0.07400 -0.01676 0.05949
O14 -0.00396 -0.00172 0.00484
O15 -0.00366 0.00065 -0.00155
O16 0.34932 0.04786 0.04982
O17 -0.00101 0.00048 -0.00113
O18 -0.00398 0.00027 0.00131
O19 -0.00090 0.00073 0.00034
O20 -0.00062 -0.00047 0.00176
O21 0.06745 0.05002 -0.00408
O22 -0.00007 -0.00011 0.00073
O23 0.00018 0.00054 0.00098
O24 0.14943 -0.08417 -0.11771
Na1 0.00591 -0.00503 -0.00417
Na2 0.00014 0.00044 -0.00082
Na3 0.00016 -0.00010 -0.00041
P1 0.00365 -0.00001 -0.00181
V1 0.00308 -0.00007 -0.00284
V2 -0.00218 -0.00110 -0.00269
As1 0.00947 -0.00064 0.00147
Nb1 -0.68544 0.00641 0.01338
Nb2 -0.00446 -0.00001 -0.00326
Cs1 0.00296 -0.00277 0.00412
Cs2 -0.00055 0.00014 0.00006
Cs3 0.00690 0.00793 -0.00836
Cs4 0.00429 0.00460 0.00663
Cs5 -0.00015 0.00006 0.00001
Cs6 -0.00465 -0.00106 0.00032
Cs7 0.00088 0.00023 -0.00052
Cs8 0.00069 -0.00006 -0.00069
Cs9 0.00365 -0.01335 -0.01103
Cs10 0.00076 0.00774 0.00977
Cs11 0.00105 0.00445 -0.00669
Cs12 0.00330 -0.00866 0.01004
Cs13 0.03580 0.00045 0.00034
Cs14 -0.00231 0.00123 0.00113
Cs15 -0.00084 0.00012 -0.00403

Nb1 moved by -0.01500 0.00002 -0.00001
O1 0.00222 0.00187 0.00001
O2 -0.00281 0.00011 0.00055
O3 -0.00251 -0.00268 -0.00481
O4 0.00707 0.00022 -0.00045
O5 0.00115 0.00185 -0.00117
O6 -0.00330 0.00032 0.00267
O7 -0.00045 -0.00178 -0.00022
O8 0.00206 -0.00151 0.00010
O9 0.00487 -0.00242 -0.00203
O10 -0.00270 -0.00022 0.00028
O11 0.00161 0.00094 0.00179
O12 0.00456 -0.00086 0.00062
O13 -0.07722 0.01795 -0.06550
O14 0.00242 0.00024 -0.00320
O15 0.00103 -0.00029 0.00262
O16 -0.37239 -0.05265 -0.05545
O17 0.00339 -0.00041 0.00065
O18 0.00540 0.00070 -0.00207
O19 0.00108 0.00069 -0.00057
O20 -0.00045 -0.00132 0.00036
O21 -0.06929 -0.05263 0.00364
O22 -0.00120 -0.00049 -0.00201
O23 -0.00106 0.00212 -0.00056
O24 -0.15116 0.08248 0.11495
Na1 -0.00563 0.00497 0.00490
Na2 -0.00004 0.00078 0.00001
Na3 -0.00031 -0.00048 0.00024
P1 -0.00545 -0.00122 -0.00075
V1 -0.00108 -0.00038 0.00270
V2 0.00033 -0.00098 0.00057
As1 -0.00807 0.00226 0.00128
Nb1 0.71518 0.00190 -0.00133
Nb2 0.00574 0.00068 0.00169
Cs1 -0.00190 0.00307 -0.00326
Cs2 -0.00019 -0.00006 -0.00076
Cs3 -0.00749 -0.00711 0.00864
Cs4 -0.00390 -0.00469 -0.00558
Cs5 0.00015 0.00020 -0.00067
Cs6 0.00521 0.00144 -0.00069
Cs7 0.00008 0.00026 0.00049
Cs8 -0.00145 -0.00008 -0.00112
Cs9 -0.00381 0.01403 0.01314
Cs10 -0.00161 -0.00750 -0.01022
Cs11 -0.00159 -0.00488 0.00892
Cs12 -0.00265 0.00808 -0.00904
Cs13 -0.03644 -0.00202 -0.00059
Cs14 0.00012 0.00014 -0.00015
Cs15 0.00252 -0.00063 0.00141

Nb1 moved by 0.00022 0.01500 -0.00002
O1 -0.00087 -0.00745 0.00016
O2 -0.00191 -0.00085 -0.00030
O3 0.00000 -0.00540 -0.00174
O4 -0.00193 -0.00310 -0.00014
O5 0.00120 0.00196 -0.00130
O6 0.00075 -0.00148 0.00001
O7 0.00046 -0.00349 0.00026
O8 -0.00066 0.00243 0.00283
O9 0.00245 -0.00518 -0.00209
O10 -0.00010 -0.00256 -0.00120
O11 0.00089 0.00179 0.00130
O12 0.00059 -0.00466 0.00097
O13 -0.01662 0.08082 -0.07310
O14 0.00046 0.00348 -0.00149
O15 -0.00159 0.00228 -0.00034
O16 0.05676 0.06877 0.00696
O17 0.00170 0.00120 -0.00027
O18 0.00251 0.00323 -0.00353
O19 -0.00019 0.00218 0.00078
O20 -0.00047 -0.00171 0.00088
O21 0.05765 0.38480 -0.03753
O22 -0.00106 -0.00010 -0.00139
O23 0.00033 0.00035 0.00137
O24 -0.08103 0.13209 0.10266
Na1 -0.00401 0.00531 0.00461
Na2 -0.00003 0.00088 -0.00030
Na3 -0.00024 -0.00075 -0.00033
P1 -0.00131 -0.00683 0.00103
V1 0.00079 -0.00201 0.00167
V2 -0.00063 0.00064 0.00159
As1 -0.00088 0.01001 0.00084
Nb1 -0.01418 -0.70750 -0.00164
Nb2 0.00064 0.00339 -0.00064
Cs1 -0.00232 0.00390 -0.00367
Cs2 -0.00025 -0.00028 -0.00046
Cs3 0.00868 0.00087 -0.01147
Cs4 0.00513 0.00046 0.00933
Cs5 0.00008 0.00038 -0.00019
Cs6 0.00219 0.03297 -0.00083
Cs7 0.00046 0.00086 0.00043
Cs8 -0.00029 0.00095 -0.00099
Cs9 -0.01459 0.00472 0.01405
Cs10 0.00543 0.00597 0.00686
Cs11 0.00459 0.00472 -0.00493
Cs12 -0.00760 0.00074 -0.00823
Cs13 -0.00147 -0.00595 -0.00111
Cs14 -0.00051 -0.00080 -0.00041
Cs15 0.00103 -0.00202 0.00103

Nb1 moved by -0.00022 -0.01500 0.00002
O1 -0.00186 0.00624 -0.00063
O2 -0.00116 0.00097 0.00024
O3 0.00030 0.00517 0.00116
O4 0.00274 0.00474 -0.00135
O5 0.00082 0.00052 -0.00052
O6 0.00131 0.00129 -0.00004
O7 -0.00041 0.00053 -0.00021
O8 0.00053 -0.00541 -0.00203
O9 -0.00058 0.00334 -0.00026
O10 0.00167 0.00377 0.00656
O11 0.00025 -0.00026 0.00204
O12 -0.00101 0.00463 -0.00101
O13 0.01585 -0.07708 0.06746
O14 -0.00200 -0.00489 0.00324
O15 -0.00105 -0.00188 0.00134
O16 -0.05176 -0.06644 -0.00774
O17 0.00066 -0.00112 -0.00022
O18 -0.00108 -0.00221 0.00262
O19 0.00036 -0.00079 -0.00101
O20 -0.00060 -0.00011 0.00126
O21 -0.05219 -0.35806 0.03404
O22 -0.00020 -0.00049 0.00012
O23 -0.00121 0.00233 -0.00092
O24 0.08130 -0.12945 -0.10372
Na1 0.00441 -0.00522 -0.00386
Na2 0.00013 0.00035 -0.00051
Na3 0.00010 0.00016 0.00016
P1 -0.00048 0.00545 -0.00346
V1 0.00124 0.00160 -0.00188
V2 -0.00120 -0.00270 -0.00365
As1 0.00228 -0.00838 0.00189
Nb1 0.00420 0.67254 0.00970
Nb2 0.00054 -0.00272 -0.00106
Cs1 0.00342 -0.00355 0.00453
Cs2 -0.00049 0.00034 -0.00023
Cs3 -0.00900 -0.00019 0.01158
Cs4 -0.00459 -0.00065 -0.00815
Cs5 -0.00009 -0.00011 -0.00046
Cs6 -0.00163 -0.03248 0.00040
Cs7 0.00049 -0.00036 -0.00046
Cs8 -0.00044 -0.00107 -0.00081
Cs9 0.01409 -0.00432 -0.01192
Cs10 -0.00636 -0.00547 -0.00714
Cs11 -0.00522 -0.00500 0.00707
Cs12 0.00808 -0.00156 0.00925
Cs13 0.00091 0.00438 0.00084
Cs14 -0.00170 0.00216 0.00140
Cs15 0.00064 0.00150 -0.00363

Nb1 moved by 0.00407 0.00002 0.01444
O1 -0.00252 -0.00222 0.00664
O2 -0.00120 0.00092 -0.00366
O3 -0.00047 -0.00337 -0.00472
O4 -0.00029 0.00153 0.00615
O5 0.00220 0.00169 -0.00556
O6 0.00088 -0.00037 -0.00370
O7 0.00044 -0.00083 -0.00309
O8 -0.00033 -0.00101 -0.00323
O9 -0.00166 0.00109 0.00777
O10 0.00148 -0.00023 -0.00005
O11 -0.00062 0.00009 -0.00535
O12 0.00068 -0.00204 0.00595
O13 0.08291 -0.07604 0.34197
O14 0.00037 -0.00055 -0.00001
O15 -0.00257 0.00054 -0.00445
O16 0.14697 0.02020 0.08509
O17 -0.00207 -0.00012 -0.00438
O18 0.00261 0.00171 -0.00580
O19 -0.00060 0.00017 -0.00304
O20 0.00052 0.00001 -0.00416
O21 0.01457 -0.01981 0.06508
O22 -0.00162 -0.00164 -0.00694
O23 -0.00012 0.00137 -0.00320
O24 -0.06934 0.07633 0.17141
Na1 -0.00388 0.00479 0.00373
Na2 -0.00039 0.00018 0.00314
Na3 -0.00049 -0.00041 0.00366
P1 0.00072 -0.00157 0.00796
V1 0.00411 0.00094 0.00515
V2 -0.00208 -0.00198 0.00414
As1 0.00223 0.00047 -0.01097
Nb1 -0.18514 -0.00076 -0.69061
Nb2 0.00022 0.00048 0.00688
Cs1 0.00766 -0.00811 0.00653
Cs2 -0.00009 -0.00011 0.00410
Cs3 -0.00646 -0.00615 0.00289
Cs4 0.00791 0.00907 0.00380
Cs5 0.00037 0.00029 0.00423
Cs6 -0.00059 0.00085 -0.00739
Cs7 0.00062 0.00035 0.00250
Cs8 -0.00022 0.00022 0.00209
Cs9 -0.01003 0.00785 -0.00308
Cs10 0.00668 0.00928 0.00697
Cs11 -0.00731 -0.00499 0.00011
Cs12 0.00828 -0.00989 0.00781
Cs13 0.01062 -0.00063 -0.00777
Cs14 -0.00318 0.00263 0.00900
Cs15 0.00022 -0.00022 0.00644

Nb1 moved by -0.00407 -0.00002 -0.01444
O1 -0.00038 0.00108 -0.00707
O2 -0.00183 -0.00077 0.00356
O3 0.00071 0.00315 0.00385
O4 0.00116 0.00011 -0.00758
O5 -0.00017 0.00073 0.00371
O6 0.00112 0.00019 0.00364
O7 -0.00039 -0.00205 0.00310
O8 0.00024 -0.00206 0.00392
O9 0.00351 -0.00283 -0.00991
O10 0.00015 0.00148 0.00559
O11 0.00175 0.00141 0.00860
O12 -0.00103 0.00204 -0.00602
O13 -0.07876 0.07039 -0.32403
O14 -0.00195 -0.00098 0.00185
O15 -0.00003 -0.00017 0.00543
O16 -0.14676 -0.02124 -0.08397
O17 0.00431 0.00019 0.00382
O18 -0.00119 -0.00071 0.00486
O19 0.00074 0.00123 0.00277
O20 -0.00157 -0.00176 0.00622
O21 -0.01446 0.01635 -0.06363
O22 0.00038 0.00104 0.00564
O23 -0.00076 0.00125 0.00358
O24 0.07051 -0.07770 -0.17068
Na1 0.00425 -0.00482 -0.00288
Na2 0.00048 0.00102 -0.00391
Na3 0.00034 -0.00017 -0.00378
P1 -0.00255 0.00033 -0.01031
V1 -0.00199 -0.00135 -0.00538
V2 0.00020 -0.00013 -0.00627
As1 -0.00076 0.00106 0.01361
Nb1 0.17943 0.01275 0.66640
Nb2 0.00101 0.00018 -0.00834
Cs1 -0.00638 0.00820 -0.00558
Cs2 -0.00064 0.00020 -0.00474
Cs3 0.00594 0.00690 -0.00243
Cs4 -0.00731 -0.00899 -0.00282
Cs5 -0.00037 -0.00004 -0.00483
Cs6 0.00113 -0.00046 0.00694
Cs7 0.00034 0.00015 -0.00251
Cs8 -0.00053 -0.00035 -0.00384
Cs9 0.00970 -0.00727 0.00483
Cs10 -0.00763 -0.00897 -0.00720
Cs11 0.00660 0.00456 0.00191
Cs12 -0.00775 0.00926 -0.00666
Cs13 -0.01118 -0.00090 0.00745
Cs14 0.00090 -0.00120 -0.00781
Cs15 0.00148 -0.00030 -0.00908

Nb2 moved by 0.01500 -0.00002 0.00001
O1 -0.00276 -0.00093 0.00154
O2 -0.00525 0.00021 -0.00398
O3 0.09042 0.02966 0.09000
O4 -0.00155 0.00081 -0.00098
O5 -0.00293 0.00072 0.00137
O6 0.36561 -0.00377 0.00433
O7 -0.00215 -0.00093 0.00049
O8 -0.00652 -0.00083 0.00058
O9 0.00029 -0.00079 -0.00115
O10 0.00020 0.00051 0.00187
O11 -0.00369 -0.00048 0.00102
O12 -0.00425 -0.00026 -0.00106
O13 -0.00085 0.00098 -0.00386
O14 -0.00083 -0.00068 0.00134
O15 -0.00638 0.00243 0.00074
O16 0.00645 0.00116 0.00331
O17 0.00582 -0.00052 -0.00326
O18 -0.00395 -0.00065 0.00039
O19 0.00132 -0.00133 0.00127
O20 0.09748 0.07135 -0.07480
O21 0.00160 -0.00024 -0.00039
O22 0.00090 0.00089 0.00279
O23 0.09231 -0.09417 -0.02279
O24 -0.00026 -0.00020 -0.00104
Na1 0.00463 0.00420 0.00522
Na2 0.00331 0.00388 -0.00419
Na3 0.00444 -0.00448 -0.00328
P1 0.00884 -0.00039 -0.00147
V1 -0.00407 0.00099 -0.00199
V2 0.00490 -0.00058 -0.00076
As1 0.00381 0.00051 0.00133
Nb1 -0.00464 -0.00136 0.00119
Nb2 -0.68758 0.00308 -0.00616
Cs1 0.00039 0.00024 0.00108
Cs2 0.00282 0.01149 0.00965
Cs3 0.00489 -0.00662 0.00880
Cs4 0.00010 -0.00018 0.00086
Cs5 0.00251 -0.00929 0.01060
Cs6 -0.00090 0.00003 0.00223
Cs7 -0.00278 -0.00092 -0.00371
Cs8 0.03648 -0.00136 0.00007
Cs9 -0.00020 0.00019 0.00043
Cs10 0.00308 -0.00801 -0.01119
Cs11 -0.00020 -0.00006 0.00069
Cs12 0.00245 0.00519 -0.00707
Cs13 0.00076 -0.00087 -0.00029
Cs14 -0.00008 0.00063 0.00085
Cs15 -0.00400 0.00076 -0.00054

Nb2 moved by -0.01500 0.00002 -0.00001
O1 -0.00011 -0.00021 -0.00204
O2 0.00221 -0.00007 0.00399
O3 -0.09156 -0.02898 -0.08807
O4 0.00242 0.00081 -0.00051
O5 0.00499 0.00174 -0.00309
O6 -0.39475 0.00411 -0.00503
O7 0.00222 -0.00201 -0.00041
O8 0.00647 -0.00209 0.00016
O9 0.00162 -0.00100 -0.00116
O10 0.00140 0.00074 0.00367
O11 0.00489 0.00198 0.00234
O12 0.00390 0.00027 0.00090
O13 -0.00094 0.00126 -0.00336
O14 -0.00072 -0.00081 0.00040
O15 0.00374 -0.00208 0.00026
O16 -0.00127 -0.00060 -0.00366
O17 -0.00361 0.00061 0.00282
O18 0.00542 0.00164 -0.00129
O19 -0.00118 0.00278 -0.00156
O20 -0.09936 -0.07047 0.07409
O21 -0.00185 -0.00259 0.00054
O22 -0.00217 -0.00152 -0.00416
O23 -0.09445 0.09379 0.02242
O24 -0.00383 0.00362 0.00522
Na1 -0.00441 -0.00417 -0.00438
Na2 -0.00333 -0.00266 0.00339
Na3 -0.00471 0.00386 0.00312
P1 -0.01071 -0.00096 -0.00099
V1 0.00623 -0.00144 0.00184
V2 -0.00681 -0.00149 -0.00146
As1 -0.00238 0.00105 0.00146
Nb1 0.00557 -0.00161 -0.00089
Nb2 0.72349 -0.00345 0.00615
Cs1 0.00075 0.00003 -0.00023
Cs2 -0.00348 -0.01160 -0.01051
Cs3 -0.00550 0.00732 -0.00843
Cs4 0.00036 0.00005 0.00014
Cs5 -0.00243 0.00972 -0.01142
Cs6 0.00147 0.00042 -0.00270
Cs7 0.00373 0.00143 0.00376
Cs8 -0.03724 0.00121 -0.00187
Cs9 -0.00012 0.00035 0.00155
Cs10 -0.00390 0.00858 0.01115
Cs11 -0.00040 -0.00029 0.00141
Cs12 -0.00182 -0.00603 0.00836
Cs13 -0.00139 -0.00069 0.00001
Cs14 -0.00216 0.00076 0.00017
Cs15 0.00568 -0.00132 -0.00209

Nb2 moved by 0.00022 0.01500 -0.00002
O1 -0.00092 0.00085 -0.00074
O2 -0.00175 0.00216 -0.00064
O3 0.03095 0.08567 0.08227
O4 0.00116 0.00305 0.00112
O5 0.00281 0.00531 -0.00506
O6 -0.00001 0.06150 -0.00106
O7 -0.00150 0.00203 0.00245
O8 0.00408 -0.00850 0.00128
O9 0.00064 -0.00032 -0.00130
O10 0.00071 0.00082 0.00213
O11 -0.00082 -0.00449 0.00028
O12 -0.00095 0.00231 -0.00140
O13 -0.00088 0.00074 -0.00375
O14 -0.00067 -0.00074 0.00051
O15 0.00034 -0.00541 0.00074
O16 0.00276 -0.00101 -0.00015
O17 0.00138 -0.00164 -0.00078
O18 -0.00072 -0.00377 0.00055
O19 0.00060 -0.00417 0.00301
O20 0.07575 0.18920 -0.13923
O21 -0.00082 -0.00262 0.00202
O22 -0.00199 -0.00665 -0.00628
O23 -0.08892 0.31338 0.05817
O24 -0.00195 -0.00126 0.00018
Na1 0.00458 0.00352 0.00491
Na2 0.00482 0.00645 -0.00588
Na3 -0.00808 0.00672 0.00634
P1 -0.00087 0.01053 -0.00109
V1 0.00214 0.00550 0.00238
V2 -0.00059 -0.00634 0.00044
As1 0.00045 -0.00279 0.00232
Nb1 -0.00002 0.00158 0.00043
Nb2 -0.01608 -0.69041 -0.00175
Cs1 0.00057 0.00022 0.00020
Cs2 0.01089 0.00651 0.00928
Cs3 -0.00688 0.00273 -0.01207
Cs4 0.00024 -0.00021 0.00060
Cs5 -0.00985 0.00551 -0.00821
Cs6 0.00018 -0.00089 0.00215
Cs7 0.00000 -0.00669 0.00293
Cs8 0.00226 -0.00740 -0.00072
Cs9 -0.00027 0.00015 0.00081
Cs10 -0.00734 0.00387 0.00612
Cs11 -0.00034 -0.00009 0.00104
Cs12 0.00436 0.00118 -0.00527
Cs13 -0.00038 0.00004 -0.00023
Cs14 -0.00104 0.00166 0.00109
Cs15 0.00197 0.03220 -0.00008

Nb2 moved by -0.00022 -0.01500 0.00002
O1 -0.00195 -0.00201 0.00032
O2 -0.00132 -0.00204 0.00057
O3 -0.02915 -0.08676 -0.08131
O4 -0.00033 -0.00149 -0.00261
O5 -0.00081 -0.00293 0.00327
O6 0.00266 -0.06254 0.00039
O7 0.00154 -0.00494 -0.00242
O8 -0.00427 0.00545 -0.00057
O9 0.00125 -0.00146 -0.00095
O10 0.00087 0.00042 0.00337
O11 0.00190 0.00603 0.00304
O12 0.00061 -0.00234 0.00140
O13 -0.00090 0.00150 -0.00347
O14 -0.00091 -0.00077 0.00132
O15 -0.00292 0.00583 0.00024
O16 0.00252 0.00160 -0.00011
O17 0.00100 0.00171 0.00029
O18 0.00208 0.00482 -0.00149
O19 -0.00044 0.00561 -0.00322
O20 -0.07133 -0.18510 0.13184
O21 0.00060 -0.00021 -0.00189
O22 0.00078 0.00614 0.00523
O23 0.09726 -0.33346 -0.06391
O24 -0.00212 0.00466 0.00385
Na1 -0.00421 -0.00364 -0.00406
Na2 -0.00463 -0.00526 0.00499
Na3 0.00819 -0.00738 -0.00667
P1 -0.00091 -0.01186 -0.00130
V1 -0.00017 -0.00597 -0.00274
V2 -0.00124 0.00427 -0.00257
As1 0.00101 0.00444 0.00032
Nb1 0.00081 -0.00454 -0.00008
Nb2 0.00031 0.70958 0.01483
Cs1 0.00055 0.00004 0.00065
Cs2 -0.01179 -0.00635 -0.01007
Cs3 0.00645 -0.00191 0.01259
Cs4 0.00021 0.00010 0.00039
Cs5 0.00975 -0.00533 0.00752
Cs6 0.00038 0.00134 -0.00265
Cs7 0.00094 0.00723 -0.00299
Cs8 -0.00291 0.00729 -0.00100
Cs9 -0.00005 0.00041 0.00114
Cs10 0.00645 -0.00355 -0.00634
Cs11 -0.00025 -0.00026 0.00103
Cs12 -0.00379 -0.00183 0.00646
Cs13 -0.00023 -0.00162 -0.00006
Cs14 -0.00117 -0.00028 -0.00008
Cs15 -0.00031 -0.03264 -0.00249

Nb2 moved by 0.00407 0.00002 0.01444
O1 -0.00119 -0.00003 -0.00388
O2 -0.00611 0.00020 -0.00414
O3 0.11721 0.09342 0.35730
O4 -0.00035 0.00214 -0.00413
O5 0.00295 0.00129 -0.00162
O6 0.11089 -0.00120 0.06393
O7 0.00089 -0.00192 -0.00231
O8 -0.00182 -0.00135 0.00663
O9 0.00118 -0.00184 -0.00661
O10 -0.00013 -0.00073 -0.00511
O11 0.00207 0.00325 0.00804
O12 -0.00542 0.00146 -0.00536
O13 -0.00215 0.00221 -0.01125
O14 0.00127 0.00076 -0.00553
O15 -0.00336 -0.00002 0.00706
O16 0.00495 -0.00011 -0.00106
O17 0.00100 0.00007 -0.00329
O18 -0.00252 -0.00267 0.00769
O19 -0.00019 0.00446 -0.00452
O20 -0.04529 -0.10812 0.17583
O21 0.00113 0.00177 -0.00350
O22 -0.00068 -0.00139 -0.00229
O23 0.00378 0.03399 0.06806
O24 -0.00010 -0.00497 -0.00332
Na1 0.00944 0.00949 0.00330
Na2 -0.00409 -0.00394 0.00307
Na3 -0.00199 0.00171 -0.00131
P1 0.00220 -0.00017 -0.01415
V1 0.00057 -0.00295 0.00616
V2 0.00133 -0.00020 0.00541
As1 0.00149 -0.00097 0.00950
Nb1 -0.00341 -0.00119 0.00876
Nb2 -0.20221 -0.01707 -0.69267
Cs1 0.00115 -0.00009 0.00502
Cs2 0.00798 0.01017 0.00360
Cs3 0.00954 -0.01318 0.00500
Cs4 0.00059 -0.00022 0.00473
Cs5 0.01079 -0.01025 0.00669
Cs6 -0.00029 -0.00026 0.01160
Cs7 -0.00223 0.00447 0.01503
Cs8 0.00694 -0.00024 -0.00901
Cs9 -0.00045 -0.00026 0.00505
Cs10 -0.00916 0.00612 -0.00111
Cs11 -0.00094 -0.00004 0.00533
Cs12 -0.00421 -0.00398 -0.00139
Cs13 0.00040 -0.00044 0.00197
Cs14 -0.00120 0.00097 0.00271
Cs15 -0.00027 0.00184 -0.00989

Nb2 moved by -0.00407 -0.00002 -0.01444
O1 -0.00165 -0.00110 0.00342
O2 0.00312 -0.00005 0.00408
O3 -0.10810 -0.08453 -0.33284
O4 0.00118 -0.00050 0.00265
O5 -0.00090 0.00121 -0.00031
O6 -0.11088 0.00179 -0.06199
O7 -0.00084 -0.00102 0.00231
O8 0.00174 -0.00175 -0.00580
O9 0.00069 0.00006 0.00429
O10 0.00169 0.00196 0.01049
O11 -0.00089 -0.00174 -0.00471
O12 0.00490 -0.00143 0.00524
O13 0.00035 0.00002 0.00396
O14 -0.00281 -0.00222 0.00723
O15 0.00071 0.00037 -0.00603
O16 0.00038 0.00068 0.00082
O17 0.00133 0.00000 0.00275
O18 0.00388 0.00361 -0.00843
O19 0.00036 -0.00314 0.00428
O20 0.04863 0.11316 -0.17755
O21 -0.00134 -0.00450 0.00362
O22 -0.00063 0.00076 0.00088
O23 -0.00388 -0.03113 -0.06641
O24 -0.00395 0.00820 0.00737
Na1 -0.00883 -0.00921 -0.00249
Na2 0.00423 0.00519 -0.00382
Na3 0.00177 -0.00225 0.00128
P1 -0.00396 -0.00101 0.01158
V1 0.00150 0.00260 -0.00626
V2 -0.00322 -0.00190 -0.00741
As1 0.00000 0.00248 -0.00672
Nb1 0.00414 -0.00176 -0.00837
Nb2 0.19128 0.00075 0.66658
Cs1 -0.00002 0.00036 -0.00413
Cs2 -0.00875 -0.01016 -0.00420
Cs3 -0.00991 0.01366 -0.00472
Cs4 -0.00014 0.00009 -0.00368
Cs5 -0.01091 0.01064 -0.00730
Cs6 0.00082 0.00069 -0.01183
Cs7 0.00324 -0.00405 -0.01518
Cs8 -0.00765 0.00006 0.00719
Cs9 0.00013 0.00079 -0.00306
Cs10 0.00818 -0.00565 0.00073
Cs11 0.00034 -0.00030 -0.00321
Cs12 0.00477 0.00321 0.00240
Cs13 -0.00100 -0.00112 -0.00225
Cs14 -0.00102 0.00043 -0.00165
Cs15 0.00192 -0.00226 0.00719

Cs1 moved by 0.01500 -0.00002 0.00001
O1 -0.00343 -0.00034 0.00044
O2 0.00316 0.00071 -0.00062
O3 0.00011 -0.00021 -0.00105
O4 -0.00001 0.00215 0.00011
O5 -0.00059 -0.00038 0.00128
O6 0.00125 -0.00013 0.00000
O7 -0.00098 -0.00319 0.00157
O8 -0.00002 -0.00157 0.00049
O9 0.00722 -0.00557 -0.00845
O10 -0.00042 -0.00112 0.00386
O11 0.00044 0.00083 0.00204
O12 -0.00023 0.00014 0.00174
O13 0.00403 -0.00381 -0.00187
O14 -0.00331 -0.00310 0.00139
O15 -0.00125 0.00016 0.00052
O16 -0.00017 0.00005 -0.00059
O17 0.00694 -0.00076 -0.00019
O18 0.00070 0.00044 -0.00019
O19 0.00547 -0.00061 0.00356
O20 -0.00057 -0.00069 0.00029
O21 0.00013 0.00021 -0.00024
O22 -0.00294 -0.00147 -0.00342
O23 -0.00046 0.00115 -0.00008
O24 -0.00080 0.00122 0.00051
Na1 -0.00019 0.00014 0.00035
Na2 0.00131 0.00032 -0.00020
Na3 0.00060 -0.00005 -0.00009
P1 -0.00102 -0.00056 -0.00152
V1 0.00700 0.01428 0.00912
V2 0.00233 0.00986 -0.01118
As1 0.00474 -0.00271 -0.00510
Nb1 0.00285 -0.00438 0.00679
Nb2 0.00043 0.00035 -0.00012
Cs1 -0.04177 0.00101 0.00135
Cs2 -0.00097 0.00037 -0.00032
Cs3 -0.00059 0.00027 0.00018
Cs4 -0.00198 -0.00030 0.00047
Cs5 -0.00223 -0.00012 -0.00030
Cs6 0.00033 0.00153 0.00244
Cs7 0.00229 -0.00152 0.00163
Cs8 -0.00036 -0.00012 -0.00131
Cs9 0.00116 0.00033 0.00105
Cs10 -0.00015 0.00038 -0.00012
Cs11 0.00878 -0.00019 0.00080
Cs12 0.00055 -0.00052 0.00059
Cs13 0.00011 0.00083 -0.00261
Cs14 0.00172 -0.00299 -0.00199
Cs15 0.00083 -0.00030 -0.00096

Cs1 moved by -0.01500 0.00002 -0.00001
O1 0.00059 -0.00079 -0.00088
O2 -0.00627 -0.00060 0.00058
O3 0.00016 0.00000 0.00031
O4 0.00087 -0.00056 -0.00159
O5 0.00261 0.00283 -0.00310
O6 0.00078 -0.00006 -0.00002
O7 0.00092 0.00028 -0.00148
O8 -0.00009 -0.00147 0.00026
O9 -0.00518 0.00360 0.00583
O10 0.00192 0.00231 0.00161
O11 0.00070 0.00069 0.00129
O12 -0.00015 -0.00014 -0.00183
O13 -0.00596 0.00630 -0.00557
O14 0.00177 0.00159 0.00036
O15 -0.00139 0.00022 0.00049
O16 0.00543 0.00053 0.00032
O17 -0.00454 0.00083 -0.00028
O18 0.00070 0.00056 -0.00067
O19 -0.00486 0.00209 -0.00345
O20 -0.00050 -0.00110 0.00182
O21 -0.00037 -0.00302 0.00038
O22 0.00168 0.00088 0.00213
O23 -0.00042 0.00149 0.00049
O24 -0.00328 0.00214 0.00359
Na1 0.00054 -0.00014 0.00044
Na2 -0.00121 0.00090 -0.00059
Na3 -0.00074 -0.00053 -0.00006
P1 -0.00076 -0.00071 -0.00093
V1 -0.00496 -0.01449 -0.00919
V2 -0.00410 -0.01207 0.00917
As1 -0.00333 0.00427 0.00779
Nb1 -0.00201 0.00144 -0.00648
Nb2 0.00079 0.00032 -0.00145
Cs1 0.04257 -0.00096 -0.00049
Cs2 0.00023 -0.00029 -0.00037
Cs3 0.00008 0.00046 0.00015
Cs4 0.00243 0.00020 0.00055
Cs5 0.00223 0.00038 -0.00040
Cs6 0.00025 -0.00109 -0.00286
Cs7 -0.00133 0.00199 -0.00163
Cs8 -0.00038 -0.00001 -0.00048
Cs9 -0.00147 0.00021 0.00091
Cs10 -0.00073 0.00004 -0.00013
Cs11 -0.00942 -0.00015 0.00124
Cs12 0.00004 -0.00021 0.00055
Cs13 -0.00074 -0.00239 0.00231
Cs14 -0.00396 0.00445 0.00306
Cs15 0.00085 -0.00021 -0.00167

Cs1 moved by 0.00022 0.01500 -0.00002
O1 -0.00014 -0.00088 -0.00089
O2 -0.00299 0.00429 -0.00304
O3 0.00009 -0.00001 -0.00064
O4 0.00080 -0.00111 -0.00160
O5 -0.00039 -0.00217 0.00162
O6 0.00100 -0.00003 0.00010
O7 -0.00142 0.00319 0.00089
O8 -0.00006 -0.00184 0.00050
O9 -0.00274 0.00327 0.00353
O10 -0.00178 -0.00101 0.00292
O11 0.00040 0.00084 0.00133
O12 -0.00001 0.00005 -0.00169
O13 -0.00589 0.00868 -0.00620
O14 -0.00290 -0.00287 0.00096
O15 -0.00142 0.00012 0.00056
O16 0.00437 0.00053 0.00046
O17 -0.00029 0.00298 0.00079
O18 0.00058 0.00049 -0.00027
O19 0.00011 0.00675 0.00043
O20 -0.00066 -0.00045 0.00130
O21 -0.00057 -0.00485 0.00028
O22 -0.00201 -0.00175 -0.00337
O23 -0.00047 0.00098 0.00032
O24 -0.00262 0.00275 0.00381
Na1 0.00032 -0.00054 0.00034
Na2 0.00054 -0.00025 -0.00017
Na3 0.00026 0.00046 0.00002
P1 -0.00067 -0.00014 -0.00110
V1 0.01502 0.00406 0.00911
V2 0.01197 0.00438 -0.01187
As1 -0.00271 0.00401 0.00701
Nb1 -0.00248 0.00225 -0.00743
Nb2 0.00071 0.00042 -0.00105
Cs1 0.00096 -0.04594 0.00012
Cs2 -0.00078 0.00114 -0.00041
Cs3 -0.00007 0.00080 0.00009
Cs4 0.00013 0.00962 0.00108
Cs5 -0.00039 -0.00231 0.00047
Cs6 0.00160 0.00030 0.00248
Cs7 -0.00122 0.00133 -0.00142
Cs8 -0.00040 -0.00019 -0.00127
Cs9 -0.00006 0.00168 0.00103
Cs10 -0.00054 -0.00026 -0.00021
Cs11 -0.00056 -0.00259 0.00107
Cs12 0.00014 0.00000 0.00047
Cs13 0.00143 -0.00032 -0.00265
Cs14 -0.00499 0.00444 0.00347
Cs15 0.00081 -0.00031 -0.00126

Cs1 moved by -0.00022 -0.01500 0.00002
O1 -0.00269 -0.00028 0.00042
O2 -0.00012 -0.00443 0.00326
O3 0.00019 -0.00021 -0.00011
O4 0.00004 0.00269 0.00012
O5 0.00241 0.00463 -0.00346
O6 0.00102 -0.00016 -0.00013
O7 0.00145 -0.00616 -0.00084
O8 -0.00005 -0.00120 0.00025
O9 0.00478 -0.00512 -0.00602
O10 0.00335 0.00218 0.00258
O11 0.00073 0.00068 0.00199
O12 -0.00037 -0.00005 0.00159
O13 0.00378 -0.00615 -0.00134
O14 0.00133 0.00141 0.00078
O15 -0.00122 0.00026 0.00045
O16 0.00090 0.00006 -0.00074
O17 0.00267 -0.00257 -0.00104
O18 0.00082 0.00051 -0.00060
O19 0.00008 -0.00526 -0.00063
O20 -0.00040 -0.00134 0.00081
O21 0.00034 0.00204 -0.00013
O22 0.00076 0.00116 0.00209
O23 -0.00041 0.00167 0.00009
O24 -0.00146 0.00062 0.00029
Na1 0.00003 0.00053 0.00046
Na2 -0.00044 0.00146 -0.00064
Na3 -0.00040 -0.00104 -0.00017
P1 -0.00112 -0.00114 -0.00135
V1 -0.01278 -0.00455 -0.00919
V2 -0.01399 -0.00645 0.00990
As1 0.00414 -0.00238 -0.00427
Nb1 0.00327 -0.00520 0.00771
Nb2 0.00050 0.00025 -0.00053
Cs1 0.00037 0.04601 0.00052
Cs2 0.00004 -0.00107 -0.00026
Cs3 -0.00045 -0.00007 0.00024
Cs4 0.00034 -0.00985 -0.00013
Cs5 0.00040 0.00256 -0.00117
Cs6 -0.00104 0.00018 -0.00289
Cs7 0.00220 -0.00082 0.00141
Cs8 -0.00034 0.00006 -0.00051
Cs9 -0.00026 -0.00114 0.00093
Cs10 -0.00033 0.00067 -0.00004
Cs11 -0.00005 0.00225 0.00103
Cs12 0.00046 -0.00074 0.00068
Cs13 -0.00204 -0.00127 0.00235
Cs14 0.00268 -0.00301 -0.00238
Cs15 0.00086 -0.00021 -0.00137

Cs1 moved by 0.00407 0.00002 0.01444
O1 -0.00019 -0.00115 -0.00094
O2 0.00125 -0.00297 0.00481
O3 -0.00061 -0.00080 -0.00453
O4 0.00100 -0.00091 -0.00151
O5 0.00133 0.00237 -0.00221
O6 0.00052 0.00023 -0.00183
O7 0.00169 -0.00067 0.00052
O8 0.00027 -0.00182 -0.00125
O9 -0.00376 0.00303 0.00769
O10 0.00194 0.00137 0.01039
O11 0.00053 0.00014 -0.00066
O12 0.00028 -0.00034 -0.00290
O13 0.00365 -0.00453 0.00147
O14 -0.00330 -0.00317 0.00755
O15 -0.00079 -0.00019 -0.00174
O16 0.00067 0.00034 -0.00089
O17 0.00270 -0.00070 0.00240
O18 0.00138 0.00106 -0.00291
O19 0.00280 -0.00033 0.00476
O20 -0.00051 0.00033 -0.00166
O21 -0.00018 0.00026 -0.00031
O22 -0.00229 -0.00130 -0.00310
O23 -0.00049 0.00105 -0.00122
O24 -0.00199 0.00207 -0.00112
Na1 0.00012 0.00000 0.00217
Na2 0.00050 0.00063 0.00068
Na3 0.00012 -0.00031 0.00096
P1 -0.00175 -0.00046 0.00244
V1 0.01320 0.01457 0.00198
V2 -0.01123 -0.00866 -0.00323
As1 -0.00378 0.00512 0.00818
Nb1 0.00458 -0.00621 0.00701
Nb2 0.00119 0.00011 0.00379
Cs1 -0.01016 -0.00008 -0.05452
Cs2 -0.00056 0.00009 0.00118
Cs3 -0.00044 0.00042 0.00198
Cs4 -0.00030 0.00053 -0.00326
Cs5 -0.00081 0.00122 0.01200
Cs6 0.00336 0.00362 0.00531
Cs7 0.00261 -0.00182 0.00086
Cs8 -0.00053 -0.00014 0.00058
Cs9 -0.00003 0.00064 -0.00121
Cs10 -0.00040 0.00015 0.00178
Cs11 0.00256 -0.00035 -0.00281
Cs12 0.00043 -0.00035 0.00221
Cs13 -0.00338 -0.00351 0.00213
Cs14 -0.00222 0.00162 -0.00128
Cs15 0.00105 -0.00019 0.00031

Cs1 moved by -0.00407 -0.00002 -0.01444
O1 -0.00264 0.00000 0.00046
O2 -0.00435 0.00288 -0.00466
O3 0.00089 0.00058 0.00379
O4 -0.00015 0.00251 0.00002
O5 0.00068 0.00007 0.00041
O6 0.00150 -0.00042 0.00180
O7 -0.00166 -0.00227 -0.00042
O8 -0.00038 -0.00122 0.00200
O9 0.00596 -0.00504 -0.01029
O10 -0.00039 -0.00017 -0.00488
O11 0.00061 0.00137 0.00399
O12 -0.00067 0.00035 0.00281
O13 -0.00573 0.00716 -0.00896
O14 0.00174 0.00169 -0.00575
O15 -0.00184 0.00056 0.00275
O16 0.00460 0.00024 0.00061
O17 -0.00028 0.00086 -0.00278
O18 0.00002 -0.00006 0.00205
O19 -0.00231 0.00182 -0.00476
O20 -0.00057 -0.00211 0.00377
O21 -0.00006 -0.00306 0.00044
O22 0.00102 0.00070 0.00183
O23 -0.00039 0.00160 0.00164
O24 -0.00207 0.00126 0.00523
Na1 0.00023 0.00000 -0.00139
Na2 -0.00039 0.00059 -0.00148
Na3 -0.00026 -0.00027 -0.00112
P1 -0.00004 -0.00081 -0.00490
V1 -0.01099 -0.01476 -0.00220
V2 0.00934 0.00659 0.00100
As1 0.00526 -0.00357 -0.00545
Nb1 -0.00382 0.00334 -0.00669
Nb2 0.00003 0.00055 -0.00537
Cs1 0.01085 0.00007 0.05521
Cs2 -0.00019 0.00000 -0.00187
Cs3 -0.00008 0.00032 -0.00164
Cs4 0.00075 -0.00062 0.00429
Cs5 0.00078 -0.00093 -0.01225
Cs6 -0.00288 -0.00327 -0.00588
Cs7 -0.00163 0.00228 -0.00089
Cs8 -0.00021 0.00000 -0.00237
Cs9 -0.00029 -0.00009 0.00318
Cs10 -0.00048 0.00027 -0.00203
Cs11 -0.00316 0.00000 0.00493
Cs12 0.00017 -0.00039 -0.00106
Cs13 0.00281 0.00197 -0.00243
Cs14 0.00002 -0.00026 0.00228
Cs15 0.00063 -0.00032 -0.00294

Cs2 moved by 0.01500 -0.00002 0.00001
O1 -0.00141 -0.00055 -0.00013
O2 0.00455 0.00017 -0.00015
O3 -0.00091 -0.00072 -0.00273
O4 0.00036 0.00077 -0.00066
O5 0.00158 0.00359 -0.00389
O6 0.00584 -0.00058 -0.00021
O7 -0.00080 0.00027 -0.00021
O8 0.00226 -0.00222 0.00091
O9 0.00091 -0.00088 -0.00092
O10 0.00003 0.00054 0.00015
O11 -0.00170 -0.00263 0.00254
O12 -0.00028 -0.00003 0.00033
O13 -0.00079 0.00107 -0.00401
O14 -0.00200 -0.00117 0.00311
O15 0.00289 -0.00025 -0.00017
O16 0.00271 0.00025 -0.00006
O17 0.00431 0.00029 -0.00002
O18 -0.00035 -0.00130 0.00183
O19 -0.00014 0.00225 0.00039
O20 -0.00205 -0.00214 0.00131
O21 -0.00012 -0.00142 0.00015
O22 -0.00428 0.00273 0.00271
O23 -0.00092 -0.00101 -0.00144
O24 -0.00206 0.00151 0.00158
Na1 0.00087 0.00014 0.00032
Na2 0.00174 0.00049 -0.00010
Na3 0.00737 -0.00005 -0.00001
P1 0.00237 0.01092 -0.01109
V1 0.00251 -0.00538 -0.00792
V2 -0.00067 -0.01025 0.00879
As1 0.00073 0.00080 0.00101
Nb1 0.00023 -0.00135 0.00051
Nb2 0.00374 0.01170 0.00703
Cs1 -0.00004 -0.00027 0.00041
Cs2 -0.03539 -0.00543 -0.00017
Cs3 0.00067 0.00004 -0.00005
Cs4 -0.00042 0.00029 0.00030
Cs5 -0.00226 0.00016 -0.00016
Cs6 0.00024 0.00018 0.00003
Cs7 0.00555 0.00432 -0.00385
Cs8 0.00178 -0.00347 -0.00293
Cs9 0.00021 0.00046 0.00097
Cs10 -0.00100 0.00053 -0.00023
Cs11 0.00018 -0.00034 0.00096
Cs12 -0.00075 -0.00065 -0.00005
Cs13 -0.00032 -0.00080 -0.00038
Cs14 0.00136 0.00314 0.00447
Cs15 0.00367 -0.00369 0.00174

Cs2 moved by -0.01500 0.00002 -0.00001
O1 -0.00144 -0.00059 -0.00032
O2 -0.00767 -0.00007 0.00012
O3 0.00118 0.00051 0.00197
O4 0.00049 0.00084 -0.00082
O5 0.00012 -0.00103 0.00196
O6 -0.00377 0.00037 0.00019
O7 0.00083 -0.00319 0.00025
O8 -0.00263 -0.00088 0.00005
O9 0.00098 -0.00090 -0.00136
O10 0.00154 0.00069 0.00533
O11 0.00280 0.00418 0.00079
O12 -0.00012 0.00004 -0.00041
O13 -0.00100 0.00116 -0.00323
O14 0.00045 -0.00032 -0.00135
O15 -0.00554 0.00066 0.00117
O16 0.00256 0.00034 -0.00023
O17 -0.00191 -0.00023 -0.00047
O18 0.00174 0.00230 -0.00270
O19 0.00031 -0.00085 -0.00063
O20 0.00099 0.00035 0.00080
O21 -0.00012 -0.00138 -0.00001
O22 0.00309 -0.00330 -0.00394
O23 0.00030 0.00369 0.00196
O24 -0.00202 0.00185 0.00251
Na1 -0.00052 -0.00014 0.00047
Na2 -0.00164 0.00073 -0.00071
Na3 -0.00757 -0.00055 -0.00013
P1 -0.00416 -0.01232 0.00877
V1 -0.00053 0.00490 0.00761
V2 -0.00113 0.00827 -0.01102
As1 0.00072 0.00077 0.00171
Nb1 0.00059 -0.00160 -0.00016
Nb2 -0.00257 -0.01090 -0.00852
Cs1 0.00117 0.00053 0.00045
Cs2 0.03495 0.00531 -0.00073
Cs3 -0.00118 0.00069 0.00039
Cs4 0.00087 -0.00041 0.00072
Cs5 0.00226 0.00013 -0.00048
Cs6 0.00032 0.00027 -0.00044
Cs7 -0.00451 -0.00371 0.00371
Cs8 -0.00252 0.00339 0.00118
Cs9 -0.00053 0.00009 0.00100
Cs10 0.00013 -0.00011 -0.00002
Cs11 -0.00077 0.00000 0.00113
Cs12 0.00135 -0.00009 0.00119
Cs13 -0.00030 -0.00077 0.00010
Cs14 -0.00359 -0.00180 -0.00351
Cs15 -0.00197 0.00311 -0.00432

Cs2 moved by 0.00022 0.01500 -0.00002
O1 -0.00150 -0.00058 -0.00015
O2 -0.00099 0.00363 -0.00265
O3 -0.00051 -0.00120 -0.00290
O4 0.00041 0.00092 -0.00070
O5 0.00330 0.00459 -0.00110
O6 -0.00007 0.00357 0.00223
O7 0.00094 -0.00568 -0.00038
O8 -0.00179 0.00300 0.00111
O9 0.00090 -0.00094 -0.00110
O10 0.00169 0.00123 0.00604
O11 -0.00285 -0.00077 0.00257
O12 -0.00034 -0.00004 -0.00032
O13 -0.00082 0.00098 -0.00381
O14 0.00012 0.00017 -0.00145
O15 -0.00070 0.00387 -0.00199
O16 0.00262 0.00030 -0.00007
O17 0.00187 0.00265 0.00197
O18 -0.00084 -0.00034 0.00174
O19 0.00073 -0.00283 -0.00040
O20 -0.00129 -0.00419 0.00168
O21 -0.00008 -0.00106 0.00014
O22 0.00210 0.00057 -0.00172
O23 -0.00176 0.00593 0.00043
O24 -0.00216 0.00153 0.00250
Na1 0.00035 0.00080 0.00037
Na2 -0.00006 0.00218 -0.00022
Na3 0.00027 -0.00253 0.00007
P1 0.01067 0.00126 -0.01083
V1 -0.00526 0.00399 0.00605
V2 -0.01136 0.00573 -0.01009
As1 0.00091 0.00060 0.00142
Nb1 0.00051 -0.00179 -0.00002
Nb2 0.01225 0.00674 0.00668
Cs1 0.00089 0.00123 0.00038
Cs2 -0.00631 -0.04982 0.00351
Cs3 -0.00003 -0.00029 0.00015
Cs4 0.00056 -0.00102 0.00030
Cs5 -0.00007 0.01180 0.00079
Cs6 0.00027 0.00025 -0.00012
Cs7 0.00418 0.00135 -0.00254
Cs8 -0.00367 0.00284 0.00133
Cs9 -0.00043 -0.00020 0.00088
Cs10 -0.00071 0.00135 -0.00036
Cs11 -0.00059 0.00042 0.00099
Cs12 0.00010 -0.00164 0.00063
Cs13 -0.00029 -0.00075 -0.00019
Cs14 0.00123 0.00047 0.00293
Cs15 -0.00240 0.00173 -0.00379

Cs2 moved by -0.00022 -0.01500 0.00002
O1 -0.00135 -0.00056 -0.00031
O2 -0.00214 -0.00321 0.00227
O3 0.00079 0.00098 0.00213
O4 0.00044 0.00069 -0.00078
O5 -0.00128 -0.00207 -0.00077
O6 0.00216 -0.00339 -0.00194
O7 -0.00089 0.00277 0.00044
O8 0.00168 -0.00610 -0.00035
O9 0.00099 -0.00084 -0.00118
O10 -0.00011 0.00002 -0.00056
O11 0.00401 0.00224 0.00075
O12 -0.00005 0.00005 0.00024
O13 -0.00097 0.00125 -0.00343
O14 -0.00168 -0.00165 0.00321
O15 -0.00203 -0.00375 0.00324
O16 0.00265 0.00028 -0.00022
O17 0.00052 -0.00271 -0.00266
O18 0.00225 0.00132 -0.00261
O19 -0.00058 0.00422 0.00017
O20 0.00020 0.00242 0.00041
O21 -0.00016 -0.00174 0.00000
O22 -0.00336 -0.00120 0.00043
O23 0.00090 -0.00322 0.00004
O24 -0.00191 0.00182 0.00159
Na1 0.00000 -0.00080 0.00042
Na2 0.00016 -0.00096 -0.00058
Na3 -0.00040 0.00195 -0.00023
P1 -0.01260 -0.00246 0.00850
V1 0.00734 -0.00439 -0.00631
V2 0.00937 -0.00782 0.00784
As1 0.00054 0.00096 0.00130
Nb1 0.00032 -0.00117 0.00036
Nb2 -0.01090 -0.00610 -0.00815
Cs1 0.00024 -0.00096 0.00048
Cs2 0.00563 0.04976 -0.00426
Cs3 -0.00048 0.00102 0.00018
Cs4 -0.00010 0.00090 0.00072
Cs5 0.00006 -0.01174 -0.00147
Cs6 0.00029 0.00020 -0.00029
Cs7 -0.00318 -0.00088 0.00248
Cs8 0.00287 -0.00296 -0.00308
Cs9 0.00011 0.00075 0.00109
Cs10 -0.00016 -0.00093 0.00013
Cs11 -0.00001 -0.00077 0.00110
Cs12 0.00049 0.00090 0.00049
Cs13 -0.00033 -0.00082 -0.00010
Cs14 -0.00346 0.00095 -0.00191
Cs15 0.00413 -0.00224 0.00120

Cs2 moved by 0.00407 0.00002 0.01444
O1 -0.00130 -0.00063 -0.00222
O2 -0.00131 -0.00097 0.00426
O3 -0.00091 -0.00094 -0.00330
O4 0.00068 0.00076 -0.00293
O5 -0.00173 0.00114 0.00318
O6 0.00121 -0.00019 0.00352
O7 -0.00107 0.00211 0.00143
O8 0.00175 -0.00110 0.00268
O9 0.00159 -0.00137 -0.00343
O10 -0.00057 0.00059 -0.00110
O11 0.00263 0.00205 0.00726
O12 -0.00032 0.00015 -0.00217
O13 -0.00157 0.00164 -0.00744
O14 -0.00002 -0.00037 -0.00148
O15 -0.00095 -0.00069 0.00458
O16 0.00198 0.00027 -0.00195
O17 0.00356 0.00136 0.00570
O18 0.00216 0.00192 -0.00125
O19 0.00038 -0.00142 0.00019
O20 -0.00193 -0.00301 0.00580
O21 -0.00014 -0.00104 -0.00176
O22 0.00209 -0.00020 0.00454
O23 -0.00242 0.00086 0.00268
O24 -0.00137 0.00103 -0.00023
Na1 0.00036 -0.00007 0.00138
Na2 0.00041 0.00080 -0.00289
Na3 0.00151 -0.00011 -0.00389
P1 -0.01201 -0.00879 -0.00206
V1 -0.00815 0.00440 0.00174
V2 0.01008 -0.01194 0.00686
As1 0.00031 0.00109 0.00484
Nb1 0.00076 -0.00156 0.00457
Nb2 0.01125 0.01266 0.00248
Cs1 0.00043 -0.00005 0.00194
Cs2 -0.00957 0.00204 -0.04763
Cs3 -0.00033 0.00046 0.00194
Cs4 -0.00008 -0.00020 0.00397
Cs5 -0.00053 0.00036 -0.00501
Cs6 0.00037 0.00020 0.00132
Cs7 -0.00212 -0.00165 -0.00115
Cs8 -0.00209 0.00115 -0.00301
Cs9 0.00007 0.00012 0.00288
Cs10 -0.00058 0.00008 0.00156
Cs11 -0.00020 -0.00010 0.00255
Cs12 0.00010 -0.00005 0.00607
Cs13 -0.00039 -0.00082 0.00116
Cs14 0.00343 0.00397 0.00400
Cs15 0.00458 -0.00391 -0.00018

Cs2 moved by -0.00407 -0.00002 -0.01444
O1 -0.00155 -0.00052 0.00176
O2 -0.00182 0.00138 -0.00458
O3 0.00119 0.00073 0.00256
O4 0.00017 0.00084 0.00146
O5 0.00368 0.00141 -0.00513
O6 0.00089 0.00019 -0.00338
O7 0.00112 -0.00506 -0.00140
O8 -0.00193 -0.00198 -0.00184
O9 0.00031 -0.00041 0.00114
O10 0.00215 0.00063 0.00657
O11 -0.00151 -0.00056 -0.00391
O12 -0.00007 -0.00015 0.00210
O13 -0.00021 0.00060 0.00021
O14 -0.00153 -0.00111 0.00323
O15 -0.00176 0.00089 -0.00342
O16 0.00328 0.00031 0.00166
O17 -0.00113 -0.00155 -0.00656
O18 -0.00077 -0.00094 0.00041
O19 -0.00021 0.00283 -0.00044
O20 0.00087 0.00122 -0.00369
O21 -0.00010 -0.00176 0.00190
O22 -0.00334 -0.00042 -0.00586
O23 0.00165 0.00186 -0.00214
O24 -0.00271 0.00233 0.00433
Na1 -0.00001 0.00007 -0.00060
Na2 -0.00031 0.00042 0.00210
Na3 -0.00163 -0.00047 0.00375
P1 0.01019 0.00753 -0.00047
V1 0.01027 -0.00486 -0.00192
V2 -0.01213 0.01008 -0.00905
As1 0.00113 0.00049 -0.00212
Nb1 0.00007 -0.00140 -0.00423
Nb2 -0.00992 -0.01183 -0.00407
Cs1 0.00071 0.00032 -0.00108
Cs2 0.00890 -0.00226 0.04731
Cs3 -0.00019 0.00027 -0.00162
Cs4 0.00054 0.00008 -0.00300
Cs5 0.00053 -0.00005 0.00439
Cs6 0.00019 0.00025 -0.00173
Cs7 0.00307 0.00214 0.00117
Cs8 0.00136 -0.00130 0.00120
Cs9 -0.00039 0.00042 -0.00091
Cs10 -0.00029 0.00035 -0.00182
Cs11 -0.00040 -0.00024 -0.00045
Cs12 0.00049 -0.00068 -0.00486
Cs13 -0.00023 -0.00076 -0.00145
Cs14 -0.00577 -0.00265 -0.00304
Cs15 -0.00284 0.00334 -0.00244

Cs3 moved by 0.01500 -0.00002 0.00001
O1 -0.00402 -0.00143 -0.00106
O2 -0.00172 0.00005 0.00005
O3 0.00207 0.00038 -0.00117
O4 0.00498 0.00222 0.00381
O5 0.00103 0.00101 -0.00020
O6 -0.00248 -0.00004 -0.00013
O7 0.00004 -0.00138 0.00027
O8 0.00487 -0.00288 -0.00531
O9 0.00165 -0.00213 -0.00313
O10 0.00082 0.00064 0.00327
O11 0.00112 0.00234 0.00418
O12 0.00176 -0.00012 -0.00031
O13 -0.00040 0.00050 -0.00095
O14 -0.00081 -0.00076 0.00061
O15 -0.00414 0.00162 0.00116
O16 -0.00170 -0.00008 -0.00077
O17 0.00106 0.00007 -0.00015
O18 0.00211 0.00298 -0.00018
O19 0.00006 0.00080 -0.00018
O20 0.00043 0.00009 -0.00052
O21 0.00436 -0.00196 -0.00408
O22 -0.00051 -0.00040 -0.00098
O23 0.00146 0.00110 -0.00096
O24 -0.00015 -0.00136 0.00259
Na1 -0.00199 0.00009 0.00062
Na2 -0.00049 0.00048 -0.00045
Na3 -0.00145 -0.00011 -0.00068
P1 0.00358 -0.00856 -0.00775
V1 0.00114 -0.00027 0.00017
V2 -0.00076 -0.00099 -0.00169
As1 0.00561 0.00757 0.00898
Nb1 0.00761 0.00718 -0.00824
Nb2 0.00583 -0.00639 0.00785
Cs1 0.00023 0.00033 0.00034
Cs2 0.00056 0.00026 -0.00068
Cs3 -0.04721 -0.00070 0.00341
Cs4 -0.00047 -0.00023 0.00042
Cs5 0.00052 -0.00007 -0.00042
Cs6 0.00080 -0.00335 -0.00322
Cs7 0.00045 0.00028 0.00028
Cs8 -0.00027 0.00209 -0.00332
Cs9 0.00090 0.00008 0.00108
Cs10 0.00117 0.00015 0.00007
Cs11 0.00009 -0.00002 0.00101
Cs12 0.01169 -0.00028 0.00145
Cs13 -0.00030 -0.00328 0.00214
Cs14 -0.00107 0.00066 0.00016
Cs15 0.00192 0.00381 0.00262

Cs3 moved by -0.01500 0.00002 -0.00001
O1 0.00118 0.00028 0.00059
O2 -0.00134 0.00008 -0.00012
O3 -0.00186 -0.00049 0.00038
O4 -0.00397 -0.00054 -0.00503
O5 0.00099 0.00144 -0.00163
O6 0.00448 -0.00016 0.00011
O7 0.00000 -0.00155 -0.00024
O8 -0.00478 -0.00027 0.00577
O9 0.00024 0.00035 0.00085
O10 0.00076 0.00060 0.00220
O11 0.00002 -0.00082 -0.00085
O12 -0.00208 0.00021 0.00029
O13 -0.00139 0.00174 -0.00631
O14 -0.00074 -0.00072 0.00114
O15 0.00153 -0.00124 -0.00014
O16 0.00696 0.00068 0.00047
O17 0.00126 0.00000 -0.00036
O18 -0.00066 -0.00200 -0.00073
O19 0.00010 0.00059 -0.00006
O20 -0.00150 -0.00188 0.00263
O21 -0.00485 -0.00089 0.00455
O22 -0.00075 -0.00020 -0.00030
O23 -0.00241 0.00159 0.00129
O24 -0.00399 0.00473 0.00154
Na1 0.00233 -0.00010 0.00016
Na2 0.00059 0.00073 -0.00035
Na3 0.00130 -0.00047 0.00055
P1 -0.00540 0.00722 0.00524
V1 0.00091 -0.00015 -0.00037
V2 -0.00109 -0.00109 -0.00042
As1 -0.00419 -0.00593 -0.00620
Nb1 -0.00679 -0.01025 0.00869
Nb2 -0.00456 0.00711 -0.00950
Cs1 0.00090 -0.00006 0.00052
Cs2 -0.00129 -0.00017 -0.00001
Cs3 0.04645 0.00138 -0.00333
Cs4 0.00092 0.00011 0.00059
Cs5 -0.00052 0.00033 -0.00022
Cs6 -0.00022 0.00383 0.00282
Cs7 0.00051 0.00022 -0.00030
Cs8 -0.00049 -0.00222 0.00153
Cs9 -0.00122 0.00046 0.00090
Cs10 -0.00205 0.00027 -0.00032
Cs11 -0.00068 -0.00032 0.00109
Cs12 -0.01089 -0.00046 -0.00031
Cs13 -0.00034 0.00169 -0.00242
Cs14 -0.00115 0.00073 0.00088
Cs15 -0.00023 -0.00437 -0.00530

Cs3 moved by 0.00022 0.01500 -0.00002
O1 -0.00304 -0.00042 -0.00149
O2 -0.00159 0.00009 -0.00002
O3 0.00190 0.00160 0.00212
O4 0.00116 0.00434 -0.00040
O5 0.00092 0.00159 -0.00070
O6 0.00273 -0.00020 0.00034
O7 0.00001 -0.00169 0.00009
O8 -0.00099 0.00157 0.00123
O9 0.00085 -0.00179 -0.00355
O10 0.00080 0.00069 0.00256
O11 0.00065 0.00017 -0.00113
O12 -0.00100 0.00233 -0.00153
O13 -0.00087 0.00035 -0.00163
O14 -0.00074 -0.00066 0.00112
O15 0.00098 0.00003 -0.00055
O16 0.00166 -0.00008 -0.00008
O17 0.00110 0.00004 -0.00027
O18 0.00286 -0.00100 -0.00299
O19 0.00015 0.00027 -0.00009
O20 -0.00093 -0.00333 0.00276
O21 0.00041 0.00337 -0.00021
O22 -0.00084 -0.00017 -0.00112
O23 -0.00115 0.00669 0.00127
O24 -0.00542 -0.00154 0.00567
Na1 0.00035 0.00691 0.00019
Na2 0.00022 0.00118 -0.00026
Na3 0.00029 -0.00130 0.00065
P1 -0.00734 -0.00016 0.00787
V1 0.00122 0.00020 0.00000
V2 -0.00082 -0.00096 -0.00112
As1 0.00734 0.00159 0.01175
Nb1 0.00802 -0.00089 -0.00882
Nb2 -0.00632 0.00264 -0.01271
Cs1 0.00046 0.00057 0.00051
Cs2 -0.00068 -0.00061 -0.00015
Cs3 -0.00198 -0.03379 -0.00282
Cs4 0.00006 -0.00064 0.00058
Cs5 -0.00015 0.00071 -0.00022
Cs6 -0.00310 0.00370 0.00430
Cs7 0.00046 0.00015 -0.00025
Cs8 0.00153 0.00164 -0.00414
Cs9 0.00011 -0.00035 0.00106
Cs10 -0.00057 0.00218 -0.00040
Cs11 -0.00029 0.00030 0.00114
Cs12 0.00025 -0.00285 0.00033
Cs13 -0.00297 0.00226 -0.00418
Cs14 -0.00111 0.00062 0.00058
Cs15 0.00540 0.00468 0.00475

Cs3 moved by -0.00022 -0.01500 0.00002
O1 0.00018 -0.00071 0.00102
O2 -0.00146 0.00004 -0.00004
O3 -0.00176 -0.00146 -0.00293
O4 -0.00032 -0.00271 -0.00111
O5 0.00110 0.00087 -0.00112
O6 -0.00070 0.00002 -0.00037
O7 0.00003 -0.00123 -0.00006
O8 0.00086 -0.00462 -0.00044
O9 0.00104 0.00002 0.00125
O10 0.00077 0.00056 0.00291
O11 0.00048 0.00133 0.00447
O12 0.00076 -0.00197 0.00154
O13 -0.00092 0.00188 -0.00561
O14 -0.00081 -0.00083 0.00064
O15 -0.00362 0.00033 0.00157
O16 0.00360 0.00065 -0.00020
O17 0.00123 0.00003 -0.00024
O18 -0.00141 0.00181 0.00208
O19 0.00002 0.00113 -0.00016
O20 -0.00014 0.00154 -0.00064
O21 -0.00062 -0.00621 0.00032
O22 -0.00042 -0.00043 -0.00015
O23 0.00025 -0.00399 -0.00084
O24 0.00133 0.00476 -0.00157
Na1 -0.00001 -0.00689 0.00060
Na2 -0.00012 0.00004 -0.00054
Na3 -0.00044 0.00072 -0.00078
P1 0.00562 -0.00105 -0.01042
V1 0.00083 -0.00062 -0.00021
V2 -0.00103 -0.00112 -0.00100
As1 -0.00582 -0.00008 -0.00892
Nb1 -0.00727 -0.00199 0.00925
Nb2 0.00745 -0.00200 0.01100
Cs1 0.00067 -0.00030 0.00036
Cs2 -0.00005 0.00069 -0.00053
Cs3 0.00159 0.03414 0.00322
Cs4 0.00040 0.00051 0.00042
Cs5 0.00015 -0.00045 -0.00042
Cs6 0.00359 -0.00322 -0.00462
Cs7 0.00050 0.00035 0.00022
Cs8 -0.00225 -0.00177 0.00230
Cs9 -0.00043 0.00089 0.00090
Cs10 -0.00029 -0.00176 0.00015
Cs11 -0.00031 -0.00064 0.00096
Cs12 0.00031 0.00211 0.00082
Cs13 0.00241 -0.00385 0.00398
Cs14 -0.00111 0.00077 0.00046
Cs15 -0.00384 -0.00526 -0.00752

Cs3 moved by 0.00407 0.00002 0.01444
O1 -0.00391 -0.00251 0.00015
O2 -0.00160 0.00015 -0.00148
O3 0.00107 0.00208 0.00694
O4 0.00450 0.00106 0.00813
O5 0.00194 0.00247 -0.00372
O6 -0.00184 0.00035 0.00039
O7 0.00016 -0.00180 -0.00134
O8 -0.00209 -0.00199 0.00656
O9 0.00099 -0.00309 -0.00315
O10 0.00025 -0.00023 -0.00086
O11 0.00082 -0.00102 0.00001
O12 0.00041 -0.00184 0.00508
O13 -0.00076 0.00194 -0.00624
O14 0.00002 0.00027 -0.00245
O15 0.00081 -0.00174 0.00102
O16 0.00373 0.00090 0.00104
O17 0.00106 0.00010 -0.00175
O18 0.00124 -0.00270 0.00340
O19 0.00007 0.00081 -0.00140
O20 -0.00024 0.00035 -0.00155
O21 -0.00139 0.00026 0.00512
O22 -0.00176 -0.00132 -0.00394
O23 -0.00279 0.00429 0.00054
O24 -0.00194 0.00441 0.00714
Na1 -0.00041 0.00008 -0.00281
Na2 0.00003 0.00045 0.00103
Na3 -0.00044 0.00039 0.00460
P1 -0.00577 0.00930 0.00052
V1 0.00137 -0.00020 0.00398
V2 -0.00133 -0.00134 0.00292
As1 0.00885 0.01387 0.00546
Nb1 -0.00583 -0.01009 0.00280
Nb2 0.01020 -0.01336 0.00406
Cs1 0.00048 0.00012 0.00221
Cs2 -0.00033 0.00009 0.00141
Cs3 -0.00981 -0.00312 -0.05598
Cs4 -0.00015 -0.00017 0.00398
Cs5 0.00007 0.00013 0.00111
Cs6 -0.00255 0.00414 0.00007
Cs7 0.00060 0.00026 0.00164
Cs8 -0.00263 -0.00313 0.00081
Cs9 0.00038 0.00013 0.00283
Cs10 -0.00003 0.00037 -0.00316
Cs11 -0.00021 -0.00012 0.00255
Cs12 0.00260 -0.00055 -0.00454
Cs13 0.00226 -0.00580 0.00252
Cs14 -0.00124 0.00080 0.00203
Cs15 0.00519 0.00658 0.00230

Cs3 moved by -0.00407 -0.00002 -0.01444
O1 0.00104 0.00136 -0.00060
O2 -0.00145 -0.00002 0.00141
O3 -0.00085 -0.00227 -0.00780
O4 -0.00316 0.00072 -0.00897
O5 0.00008 -0.00002 0.00191
O6 0.00389 -0.00054 -0.00043
O7 -0.00012 -0.00113 0.00138
O8 0.00219 -0.00111 -0.00603
O9 0.00090 0.00128 0.00087
O10 0.00132 0.00146 0.00633
O11 0.00031 0.00255 0.00330
O12 -0.00075 0.00187 -0.00508
O13 -0.00102 0.00029 -0.00097
O14 -0.00158 -0.00175 0.00421
O15 -0.00343 0.00212 -0.00003
O16 0.00151 -0.00032 -0.00131
O17 0.00126 -0.00003 0.00124
O18 0.00018 0.00369 -0.00433
O19 0.00010 0.00059 0.00116
O20 -0.00083 -0.00216 0.00367
O21 0.00095 -0.00309 -0.00479
O22 0.00051 0.00073 0.00267
O23 0.00176 -0.00158 -0.00051
O24 -0.00217 -0.00108 -0.00300
Na1 0.00076 -0.00007 0.00360
Na2 0.00007 0.00077 -0.00183
Na3 0.00030 -0.00099 -0.00483
P1 0.00401 -0.01064 -0.00291
V1 0.00068 -0.00022 -0.00419
V2 -0.00053 -0.00073 -0.00505
As1 -0.00725 -0.01209 -0.00270
Nb1 0.00664 0.00711 -0.00254
Nb2 -0.00914 0.01427 -0.00569
Cs1 0.00064 0.00015 -0.00135
Cs2 -0.00041 -0.00001 -0.00209
Cs3 0.00905 0.00359 0.05623
Cs4 0.00059 0.00005 -0.00293
Cs5 -0.00007 0.00013 -0.00174
Cs6 0.00308 -0.00366 -0.00051
Cs7 0.00036 0.00024 -0.00166
Cs8 0.00192 0.00303 -0.00259
Cs9 -0.00068 0.00042 -0.00086
Cs10 -0.00084 0.00006 0.00291
Cs11 -0.00038 -0.00022 -0.00046
Cs12 -0.00201 -0.00019 0.00567
Cs13 -0.00283 0.00412 -0.00277
Cs14 -0.00098 0.00058 -0.00100
Cs15 -0.00361 -0.00726 -0.00499

Cs4 moved by 0.01500 -0.00002 0.00001
O1 -0.00357 -0.00124 0.00006
O2 0.00263 0.00117 0.00168
O3 0.00017 -0.00020 -0.00089
O4 0.00130 0.00024 -0.00081
O5 -0.00062 0.00038 0.00115
O6 0.00117 -0.00009 0.00008
O7 -0.00097 0.00051 0.00078
O8 -0.00004 -0.00158 0.00056
O9 0.00181 -0.00264 -0.00032
O10 0.00218 0.00105 0.00461
O11 0.00051 0.00080 0.00215
O12 0.00002 -0.00089 0.00168
O13 -0.00036 -0.00084 -0.00478
O14 -0.00171 0.00171 -0.00210
O15 -0.00128 0.00016 0.00064
O16 -0.00047 -0.00008 -0.00050
O17 0.00616 0.00048 -0.00135
O18 0.00068 0.00041 -0.00003
O19 -0.00027 0.00266 -0.00039
O20 -0.00052 -0.00088 0.00052
O21 -0.00048 -0.00164 -0.00242
O22 -0.00236 -0.00057 -0.00261
O23 -0.00043 0.00120 0.00006
O24 -0.00058 0.00092 0.00069
Na1 -0.00026 0.00012 0.00031
Na2 0.00080 0.00049 -0.00043
Na3 0.00047 -0.00013 -0.00018
P1 -0.00095 -0.00058 -0.00173
V1 0.00159 -0.00684 0.00902
V2 0.00088 -0.00621 -0.01050
As1 0.00427 0.00530 -0.00366
Nb1 0.00451 0.00330 0.00688
Nb2 0.00048 0.00035 -0.00037
Cs1 -0.00164 0.00003 0.00050
Cs2 -0.00101 0.00038 -0.00048
Cs3 -0.00096 0.00021 -0.00002
Cs4 -0.02692 0.00249 0.00425
Cs5 -0.00060 -0.00018 -0.00038
Cs6 0.00021 -0.00158 0.00179
Cs7 0.00218 0.00152 0.00225
Cs8 -0.00034 -0.00014 -0.00130
Cs9 0.00884 0.00122 0.00126
Cs10 -0.00010 0.00036 -0.00021
Cs11 0.00129 -0.00043 0.00112
Cs12 0.00078 -0.00055 0.00044
Cs13 0.00001 -0.00353 -0.00267
Cs14 0.00265 0.00365 -0.00326
Cs15 0.00083 -0.00029 -0.00109

Cs4 moved by -0.01500 0.00002 -0.00001
O1 0.00073 0.00008 -0.00050
O2 -0.00576 -0.00102 -0.00173
O3 0.00010 -0.00001 0.00014
O4 -0.00035 0.00139 -0.00080
O5 0.00264 0.00207 -0.00298
O6 0.00086 -0.00009 -0.00011
O7 0.00101 -0.00344 -0.00074
O8 -0.00007 -0.00147 0.00019
O9 0.00012 0.00087 -0.00200
O10 -0.00089 0.00035 0.00095
O11 0.00063 0.00072 0.00117
O12 -0.00041 0.00090 -0.00175
O13 -0.00151 0.00303 -0.00251
O14 0.00034 -0.00327 0.00388
O15 -0.00136 0.00021 0.00037
O16 0.00572 0.00067 0.00022
O17 -0.00375 -0.00043 0.00084
O18 0.00072 0.00059 -0.00083
O19 0.00044 -0.00126 0.00015
O20 -0.00054 -0.00091 0.00159
O21 0.00016 -0.00119 0.00253
O22 0.00111 -0.00002 0.00133
O23 -0.00045 0.00145 0.00035
O24 -0.00350 0.00244 0.00340
Na1 0.00061 -0.00012 0.00047
Na2 -0.00071 0.00073 -0.00037
Na3 -0.00062 -0.00046 0.00003
P1 -0.00084 -0.00070 -0.00072
V1 0.00038 0.00635 -0.00913
V2 -0.00270 0.00420 0.00851
As1 -0.00285 -0.00369 0.00635
Nb1 -0.00367 -0.00632 -0.00660
Nb2 0.00074 0.00032 -0.00121
Cs1 0.00277 0.00021 0.00036
Cs2 0.00028 -0.00030 -0.00021
Cs3 0.00044 0.00052 0.00036
Cs4 0.02755 -0.00256 -0.00328
Cs5 0.00060 0.00044 -0.00026
Cs6 0.00037 0.00204 -0.00221
Cs7 -0.00121 -0.00100 -0.00224
Cs8 -0.00040 0.00000 -0.00049
Cs9 -0.00915 -0.00067 0.00065
Cs10 -0.00077 0.00006 -0.00004
Cs11 -0.00189 0.00009 0.00098
Cs12 -0.00019 -0.00019 0.00070
Cs13 -0.00065 0.00194 0.00237
Cs14 -0.00492 -0.00233 0.00438
Cs15 0.00085 -0.00022 -0.00154

Cs4 moved by 0.00022 0.01500 -0.00002
O1 -0.00260 -0.00038 0.00037
O2 -0.00113 -0.00007 -0.00246
O3 0.00023 -0.00014 0.00027
O4 -0.00026 0.00362 0.00010
O5 0.00204 0.00354 -0.00268
O6 0.00106 -0.00009 -0.00004
O7 0.00101 -0.00446 -0.00071
O8 -0.00007 -0.00126 0.00037
O9 -0.00056 -0.00209 0.00097
O10 0.00170 0.00181 0.00170
O11 0.00075 0.00068 0.00199
O12 -0.00039 -0.00023 0.00163
O13 -0.00288 0.00012 -0.00614
O14 0.00215 -0.00032 0.00152
O15 -0.00121 0.00022 0.00054
O16 0.00170 0.00004 -0.00072
O17 0.00165 0.00097 0.00040
O18 0.00079 0.00048 -0.00056
O19 0.00047 -0.00367 -0.00010
O20 -0.00046 -0.00129 0.00101
O21 -0.00033 0.00317 -0.00085
O22 0.00063 0.00069 0.00180
O23 -0.00043 0.00170 0.00024
O24 -0.00174 0.00027 0.00067
Na1 0.00012 0.00058 0.00038
Na2 -0.00036 0.00132 -0.00062
Na3 -0.00034 -0.00088 -0.00024
P1 -0.00111 -0.00105 -0.00141
V1 -0.00597 0.00654 -0.00772
V2 -0.00635 0.00197 0.00625
As1 0.00511 0.00049 -0.00508
Nb1 0.00508 -0.00089 0.00830
Nb2 0.00049 0.00018 -0.00091
Cs1 0.00029 0.00993 0.00111
Cs2 -0.00003 -0.00092 -0.00059
Cs3 -0.00043 -0.00021 0.00010
Cs4 0.00235 -0.02654 0.00173
Cs5 0.00037 0.00102 -0.00035
Cs6 -0.00173 0.00226 -0.00351
Cs7 0.00161 0.00020 0.00134
Cs8 -0.00035 0.00001 -0.00069
Cs9 -0.00066 -0.00203 0.00118
Cs10 -0.00041 0.00070 -0.00012
Cs11 -0.00042 0.00154 0.00122
Cs12 0.00046 -0.00076 0.00058
Cs13 -0.00275 0.00234 0.00353
Cs14 0.00206 0.00112 -0.00235
Cs15 0.00086 -0.00020 -0.00143

Cs4 moved by -0.00022 -0.01500 0.00002
O1 -0.00026 -0.00074 -0.00082
O2 -0.00195 0.00027 0.00243
O3 0.00005 -0.00007 -0.00101
O4 0.00113 -0.00197 -0.00161
O5 -0.00002 -0.00109 0.00085
O6 0.00097 -0.00009 0.00001
O7 -0.00097 0.00155 0.00074
O8 -0.00004 -0.00178 0.00038
O9 0.00249 0.00045 -0.00329
O10 -0.00016 -0.00050 0.00383
O11 0.00039 0.00083 0.00134
O12 0.00000 0.00025 -0.00170
O13 0.00099 0.00193 -0.00113
O14 -0.00370 -0.00124 0.00029
O15 -0.00142 0.00016 0.00046
O16 0.00356 0.00053 0.00043
O17 0.00073 -0.00105 -0.00077
O18 0.00061 0.00051 -0.00030
O19 -0.00032 0.00506 -0.00016
O20 -0.00060 -0.00049 0.00111
O21 0.00005 -0.00603 0.00097
O22 -0.00189 -0.00129 -0.00308
O23 -0.00045 0.00095 0.00017
O24 -0.00233 0.00309 0.00342
Na1 0.00022 -0.00058 0.00041
Na2 0.00045 -0.00010 -0.00018
Na3 0.00020 0.00030 0.00009
P1 -0.00068 -0.00022 -0.00104
V1 0.00812 -0.00698 0.00762
V2 0.00444 -0.00407 -0.00831
As1 -0.00364 0.00100 0.00775
Nb1 -0.00430 -0.00201 -0.00804
Nb2 0.00073 0.00049 -0.00066
Cs1 0.00083 -0.00955 -0.00021
Cs2 -0.00071 0.00100 -0.00009
Cs3 -0.00008 0.00094 0.00025
Cs4 -0.00180 0.02652 -0.00085
Cs5 -0.00037 -0.00075 -0.00028
Cs6 0.00225 -0.00180 0.00304
Cs7 -0.00065 0.00028 -0.00136
Cs8 -0.00039 -0.00015 -0.00110
Cs9 0.00033 0.00257 0.00079
Cs10 -0.00046 -0.00028 -0.00012
Cs11 -0.00017 -0.00189 0.00087
Cs12 0.00014 0.00002 0.00058
Cs13 0.00219 -0.00394 -0.00390
Cs14 -0.00432 0.00028 0.00342
Cs15 0.00081 -0.00032 -0.00120

Cs4 moved by 0.00407 0.00002 0.01444
O1 -0.00016 0.00054 0.00013
O2 0.00241 -0.00271 -0.00034
O3 -0.00058 -0.00056 -0.00391
O4 0.00185 0.00195 0.00061
O5 0.00140 0.00129 -0.00235
O6 0.00074 -0.00024 -0.00158
O7 0.00044 -0.00295 -0.00027
O8 0.00036 -0.00173 -0.00150
O9 0.00183 0.00151 0.00144
O10 0.00309 0.00072 0.00926
O11 0.00020 0.00044 -0.00064
O12 -0.00002 0.00118 -0.00173
O13 -0.00120 -0.00177 0.00229
O14 -0.00421 -0.00040 0.00637
O15 -0.00106 0.00031 -0.00127
O16 0.00062 -0.00029 -0.00048
O17 -0.00008 0.00164 0.00156
O18 0.00128 0.00088 -0.00267
O19 -0.00047 0.00358 0.00030
O20 -0.00012 -0.00022 -0.00140
O21 -0.00399 -0.00427 -0.00231
O22 -0.00204 -0.00027 -0.00334
O23 -0.00059 0.00090 -0.00160
O24 -0.00161 0.00083 -0.00020
Na1 0.00012 0.00002 0.00168
Na2 0.00024 0.00048 0.00065
Na3 0.00009 -0.00035 0.00128
P1 -0.00129 -0.00052 0.00222
V1 0.01103 -0.00891 0.00427
V2 -0.00947 0.00298 -0.00110
As1 -0.00326 -0.00547 0.00407
Nb1 0.00736 0.00808 0.00363
Nb2 0.00092 0.00044 0.00343
Cs1 -0.00007 0.00069 -0.00333
Cs2 -0.00075 -0.00006 0.00318
Cs3 -0.00053 0.00040 0.00358
Cs4 -0.00354 0.00189 -0.02753
Cs5 -0.00014 0.00011 0.00113
Cs6 0.00238 -0.00350 0.00255
Cs7 0.00317 0.00213 0.00239
Cs8 -0.00042 0.00002 0.00054
Cs9 0.00163 0.00083 -0.00260
Cs10 -0.00040 0.00019 0.00136
Cs11 0.00014 -0.00042 -0.00169
Cs12 0.00041 -0.00036 0.00236
Cs13 -0.00272 0.00244 0.00080
Cs14 -0.00394 -0.00118 0.00049
Cs15 0.00097 -0.00028 0.00021

Cs4 moved by -0.00407 -0.00002 -0.01444
O1 -0.00268 -0.00168 -0.00060
O2 -0.00547 0.00292 0.00042
O3 0.00085 0.00034 0.00317
O4 -0.00091 -0.00031 -0.00225
O5 0.00062 0.00114 0.00054
O6 0.00129 0.00005 0.00155
O7 -0.00041 0.00004 0.00031
O8 -0.00047 -0.00131 0.00226
O9 0.00009 -0.00327 -0.00379
O10 -0.00151 0.00055 -0.00372
O11 0.00094 0.00107 0.00397
O12 -0.00038 -0.00118 0.00164
O13 -0.00064 0.00399 -0.00963
O14 0.00266 -0.00113 -0.00453
O15 -0.00157 0.00007 0.00228
O16 0.00466 0.00087 0.00019
O17 0.00247 -0.00176 -0.00184
O18 0.00012 0.00012 0.00180
O19 0.00063 -0.00217 -0.00054
O20 -0.00095 -0.00157 0.00351
O21 0.00369 0.00146 0.00232
O22 0.00077 -0.00031 0.00207
O23 -0.00029 0.00175 0.00201
O24 -0.00246 0.00253 0.00430
Na1 0.00023 -0.00002 -0.00089
Na2 -0.00014 0.00073 -0.00146
Na3 -0.00024 -0.00023 -0.00143
P1 -0.00050 -0.00076 -0.00468
V1 -0.00885 0.00833 -0.00444
V2 0.00755 -0.00503 -0.00108
As1 0.00473 0.00708 -0.00131
Nb1 -0.00665 -0.01119 -0.00333
Nb2 0.00030 0.00023 -0.00501
Cs1 0.00120 -0.00045 0.00417
Cs2 0.00000 0.00014 -0.00383
Cs3 0.00002 0.00033 -0.00328
Cs4 0.00394 -0.00171 0.02848
Cs5 0.00014 0.00015 -0.00178
Cs6 -0.00186 0.00403 -0.00301
Cs7 -0.00215 -0.00159 -0.00237
Cs8 -0.00032 -0.00015 -0.00233
Cs9 -0.00197 -0.00029 0.00459
Cs10 -0.00048 0.00023 -0.00161
Cs11 -0.00074 0.00007 0.00378
Cs12 0.00018 -0.00038 -0.00121
Cs13 0.00213 -0.00405 -0.00108
Cs14 0.00171 0.00257 0.00051
Cs15 0.00071 -0.00024 -0.00284

Cs5 moved by 0.01500 -0.00002 0.00001
O1 -0.00140 -0.00058 -0.00018
O2 0.00456 -0.00079 -0.00010
O3 -0.00094 -0.00031 -0.00282
O4 0.00038 0.00075 -0.00073
O5 -0.00079 -0.00046 -0.00037
O6 0.00669 0.00080 -0.00093
O7 0.00321 -0.00432 -0.00087
O8 0.00004 0.00068 0.00196
O9 0.00095 -0.00090 -0.00101
O10 -0.00015 -0.00027 -0.00044
O11 0.00051 0.00261 0.00419
O12 -0.00027 -0.00006 0.00030
O13 -0.00079 0.00104 -0.00413
O14 -0.00229 -0.00197 0.00390
O15 0.00228 -0.00006 0.00074
O16 0.00267 0.00029 -0.00009
O17 0.00538 -0.00038 -0.00073
O18 -0.00030 0.00036 0.00241
O19 0.00037 -0.00162 0.00180
O20 0.00006 0.00093 -0.00128
O21 -0.00013 -0.00138 0.00004
O22 -0.00347 -0.00200 0.00000
O23 -0.00164 0.00302 0.00024
O24 -0.00204 0.00151 0.00156
Na1 0.00091 0.00016 0.00036
Na2 0.00727 0.00078 -0.00031
Na3 0.00171 -0.00069 0.00002
P1 -0.00050 -0.00653 -0.01140
V1 0.00495 0.00991 -0.00951
V2 0.00072 0.01221 0.00716
As1 0.00072 0.00082 0.00111
Nb1 0.00026 -0.00139 0.00060
Nb2 0.00305 -0.00957 0.00989
Cs1 -0.00167 -0.00022 0.00028
Cs2 -0.00263 -0.00002 -0.00027
Cs3 0.00026 0.00021 0.00009
Cs4 -0.00037 0.00032 0.00053
Cs5 -0.03876 -0.00532 -0.00231
Cs6 0.00024 0.00018 0.00008
Cs7 0.00280 -0.00259 -0.00155
Cs8 0.00438 0.00474 -0.00570
Cs9 0.00029 0.00054 0.00103
Cs10 -0.00119 0.00057 -0.00035
Cs11 0.00056 -0.00058 0.00106
Cs12 -0.00012 -0.00064 0.00044
Cs13 -0.00033 -0.00081 -0.00038
Cs14 0.00058 -0.00169 0.00299
Cs15 0.00402 0.00274 0.00271

Cs5 moved by -0.01500 0.00002 -0.00001
O1 -0.00145 -0.00057 -0.00027
O2 -0.00767 0.00097 0.00002
O3 0.00121 0.00010 0.00207
O4 0.00047 0.00085 -0.00075
O5 0.00281 0.00292 -0.00144
O6 -0.00459 -0.00098 0.00090
O7 -0.00357 0.00130 0.00070
O8 -0.00017 -0.00372 -0.00122
O9 0.00095 -0.00088 -0.00128
O10 0.00173 0.00150 0.00593
O11 0.00038 -0.00101 -0.00080
O12 -0.00012 0.00007 -0.00037
O13 -0.00100 0.00120 -0.00311
O14 0.00073 0.00048 -0.00212
O15 -0.00496 0.00044 0.00025
O16 0.00259 0.00030 -0.00019
O17 -0.00301 0.00044 0.00020
O18 0.00168 0.00063 -0.00329
O19 -0.00002 0.00302 -0.00217
O20 -0.00077 -0.00281 0.00347
O21 -0.00011 -0.00142 0.00010
O22 0.00224 0.00139 -0.00125
O23 0.00076 -0.00036 0.00018
O24 -0.00204 0.00185 0.00253
Na1 -0.00056 -0.00016 0.00043
Na2 -0.00717 0.00045 -0.00051
Na3 -0.00186 0.00012 -0.00017
P1 -0.00120 0.00531 0.00904
V1 -0.00294 -0.01023 0.00918
V2 -0.00254 -0.01445 -0.00938
As1 0.00073 0.00075 0.00160
Nb1 0.00056 -0.00157 -0.00026
Nb2 -0.00189 0.01012 -0.01134
Cs1 0.00279 0.00049 0.00064
Cs2 0.00189 0.00007 -0.00042
Cs3 -0.00078 0.00053 0.00024
Cs4 0.00082 -0.00044 0.00048
Cs5 0.03891 0.00585 0.00172
Cs6 0.00032 0.00027 -0.00049
Cs7 -0.00184 0.00304 0.00150
Cs8 -0.00519 -0.00500 0.00404
Cs9 -0.00061 0.00000 0.00093
Cs10 0.00032 -0.00015 0.00008
Cs11 -0.00115 0.00023 0.00103
Cs12 0.00072 -0.00010 0.00071
Cs13 -0.00028 -0.00076 0.00010
Cs14 -0.00280 0.00311 -0.00199
Cs15 -0.00233 -0.00319 -0.00526

Cs5 moved by 0.00022 0.01500 -0.00002
O1 -0.00135 -0.00060 -0.00032
O2 -0.00248 0.00386 0.00177
O3 0.00076 0.00060 0.00184
O4 0.00044 0.00064 -0.00080
O5 -0.00018 -0.00221 0.00009
O6 0.00174 0.00112 0.00032
O7 -0.00122 0.00365 0.00047
O8 0.00125 -0.00476 -0.00039
O9 0.00103 -0.00091 -0.00127
O10 -0.00014 -0.00054 -0.00051
O11 0.00257 0.00171 0.00120
O12 -0.00006 0.00003 0.00019
O13 -0.00105 0.00138 -0.00344
O14 -0.00158 -0.00178 0.00330
O15 -0.00195 0.00287 0.00321
O16 0.00263 0.00032 -0.00021
O17 -0.00013 0.00367 -0.00238
O18 0.00240 0.00124 -0.00290
O19 -0.00075 0.00605 0.00000
O20 0.00052 0.00268 0.00074
O21 -0.00017 -0.00169 -0.00001
O22 -0.00215 -0.00175 0.00029
O23 0.00021 -0.00215 -0.00004
O24 -0.00190 0.00182 0.00165
Na1 -0.00004 -0.00074 0.00039
Na2 0.00000 -0.00143 -0.00059
Na3 -0.00033 0.00135 -0.00020
P1 -0.00830 0.00432 0.00594
V1 0.01060 0.00022 -0.00821
V2 0.01163 0.00612 0.00762
As1 0.00053 0.00104 0.00139
Nb1 0.00034 -0.00123 0.00036
Nb2 -0.00881 0.00577 -0.00877
Cs1 0.00028 -0.00230 0.00164
Cs2 -0.00037 0.01190 -0.00012
Cs3 -0.00045 0.00094 0.00022
Cs4 -0.00009 0.00083 0.00057
Cs5 -0.00616 -0.04722 -0.00196
Cs6 0.00030 0.00022 -0.00026
Cs7 -0.00189 0.00243 0.00130
Cs8 0.00406 0.00155 -0.00453
Cs9 0.00010 0.00076 0.00106
Cs10 -0.00017 -0.00101 0.00004
Cs11 0.00001 -0.00080 0.00117
Cs12 0.00048 0.00038 0.00076
Cs13 -0.00034 -0.00085 -0.00008
Cs14 -0.00345 0.00251 -0.00166
Cs15 0.00362 0.00001 0.00114

Cs5 moved by -0.00022 -0.01500 0.00002
O1 -0.00151 -0.00054 -0.00013
O2 -0.00065 -0.00413 -0.00215
O3 -0.00048 -0.00082 -0.00258
O4 0.00041 0.00096 -0.00068
O5 0.00221 0.00466 -0.00189
O6 0.00032 -0.00151 -0.00015
O7 0.00126 -0.00666 -0.00048
O8 -0.00136 0.00174 0.00114
O9 0.00087 -0.00088 -0.00102
O10 0.00171 0.00178 0.00600
O11 -0.00146 -0.00014 0.00216
O12 -0.00033 -0.00002 -0.00026
O13 -0.00075 0.00086 -0.00380
O14 0.00003 0.00030 -0.00153
O15 -0.00076 -0.00235 -0.00200
O16 0.00263 0.00026 -0.00007
O17 0.00251 -0.00336 0.00164
O18 -0.00100 -0.00024 0.00203
O19 0.00093 -0.00461 -0.00027
O20 -0.00155 -0.00452 0.00142
O21 -0.00007 -0.00111 0.00015
O22 0.00088 0.00117 -0.00156
O23 -0.00110 0.00479 0.00044
O24 -0.00217 0.00154 0.00244
Na1 0.00038 0.00074 0.00039
Na2 0.00009 0.00264 -0.00021
Na3 0.00018 -0.00194 0.00005
P1 0.00646 -0.00562 -0.00835
V1 -0.00847 -0.00071 0.00793
V2 -0.01368 -0.00822 -0.00990
As1 0.00092 0.00054 0.00133
Nb1 0.00049 -0.00173 -0.00002
Nb2 0.01013 -0.00506 0.00728
Cs1 0.00085 0.00258 -0.00072
Cs2 -0.00037 -0.01163 -0.00052
Cs3 -0.00006 -0.00021 0.00011
Cs4 0.00054 -0.00096 0.00043
Cs5 0.00629 0.04761 0.00142
Cs6 0.00026 0.00023 -0.00016
Cs7 0.00289 -0.00194 -0.00134
Cs8 -0.00487 -0.00168 0.00280
Cs9 -0.00042 -0.00021 0.00091
Cs10 -0.00070 0.00143 -0.00030
Cs11 -0.00061 0.00046 0.00092
Cs12 0.00012 -0.00112 0.00039
Cs13 -0.00028 -0.00072 -0.00020
Cs14 0.00120 -0.00112 0.00267
Cs15 -0.00193 -0.00054 -0.00375

Cs5 moved by 0.00407 0.00002 0.01444
O1 -0.00114 -0.00033 -0.00230
O2 -0.00016 -0.00041 0.00299
O3 -0.00110 -0.00010 -0.00369
O4 0.00047 0.00078 -0.00250
O5 -0.00099 -0.00167 0.00375
O6 0.00114 0.00103 0.00201
O7 0.00044 -0.00170 0.00292
O8 0.00152 -0.00341 0.00087
O9 0.00199 -0.00186 -0.00403
O10 -0.00048 -0.00053 -0.00038
O11 0.00360 0.00063 0.00661
O12 -0.00026 0.00048 -0.00252
O13 -0.00195 0.00237 -0.00767
O14 -0.00013 0.00017 -0.00094
O15 -0.00112 0.00311 0.00771
O16 0.00192 -0.00016 -0.00191
O17 0.00239 -0.00105 0.00303
O18 0.00247 0.00029 -0.00138
O19 0.00177 0.00103 0.00112
O20 -0.00209 -0.00122 0.00562
O21 0.00001 -0.00114 -0.00130
O22 0.00076 0.00072 0.00472
O23 -0.00154 0.00378 0.00177
O24 -0.00130 0.00081 -0.00057
Na1 0.00036 -0.00006 0.00167
Na2 0.00198 0.00069 -0.00376
Na3 0.00025 -0.00005 -0.00253
P1 -0.01123 0.00424 -0.00088
V1 -0.00810 -0.00628 0.00075
V2 0.00878 0.01246 0.00367
As1 0.00019 0.00096 0.00519
Nb1 0.00069 -0.00132 0.00472
Nb2 0.01193 -0.01014 0.00612
Cs1 0.00001 0.00082 0.01231
Cs2 -0.00082 0.00111 -0.00508
Cs3 -0.00021 0.00042 0.00160
Cs4 0.00000 0.00001 0.00199
Cs5 -0.01241 -0.00297 -0.05326
Cs6 0.00044 0.00020 0.00144
Cs7 -0.00034 0.00081 -0.00197
Cs8 -0.00390 -0.00259 -0.00171
Cs9 0.00005 0.00018 0.00242
Cs10 -0.00075 -0.00012 0.00422
Cs11 -0.00015 -0.00013 0.00264
Cs12 0.00027 -0.00030 0.00226
Cs13 -0.00046 -0.00086 0.00120
Cs14 0.00138 -0.00197 0.00145
Cs15 0.00580 0.00329 0.00160

Cs5 moved by -0.00407 -0.00002 -0.01444
O1 -0.00172 -0.00081 0.00183
O2 -0.00297 0.00043 -0.00319
O3 0.00137 -0.00010 0.00295
O4 0.00038 0.00083 0.00102
O5 0.00302 0.00414 -0.00558
O6 0.00095 -0.00140 -0.00183
O7 -0.00061 -0.00135 -0.00305
O8 -0.00163 0.00038 -0.00010
O9 -0.00010 0.00008 0.00175
O10 0.00206 0.00177 0.00585
O11 -0.00246 0.00090 -0.00322
O12 -0.00013 -0.00047 0.00244
O13 0.00016 -0.00014 0.00043
O14 -0.00142 -0.00165 0.00267
O15 -0.00164 -0.00245 -0.00635
O16 0.00334 0.00073 0.00162
O17 0.00001 0.00126 -0.00370
O18 -0.00106 0.00069 0.00053
O19 -0.00158 0.00039 -0.00143
O20 0.00113 -0.00066 -0.00341
O21 -0.00025 -0.00166 0.00144
O22 -0.00200 -0.00131 -0.00600
O23 0.00066 -0.00112 -0.00134
O24 -0.00278 0.00255 0.00466
Na1 -0.00001 0.00006 -0.00088
Na2 -0.00189 0.00053 0.00296
Na3 -0.00039 -0.00053 0.00237
P1 0.00936 -0.00547 -0.00165
V1 0.01017 0.00586 -0.00089
V2 -0.01077 -0.01476 -0.00582
As1 0.00125 0.00061 -0.00247
Nb1 0.00013 -0.00163 -0.00438
Nb2 -0.01055 0.01063 -0.00766
Cs1 0.00115 -0.00059 -0.01182
Cs2 0.00008 -0.00106 0.00437
Cs3 -0.00030 0.00031 -0.00127
Cs4 0.00045 -0.00014 -0.00097
Cs5 0.01247 0.00353 0.05276
Cs6 0.00012 0.00025 -0.00185
Cs7 0.00129 -0.00030 0.00196
Cs8 0.00314 0.00246 -0.00012
Cs9 -0.00037 0.00035 -0.00044
Cs10 -0.00013 0.00053 -0.00442
Cs11 -0.00045 -0.00021 -0.00054
Cs12 0.00032 -0.00044 -0.00111
Cs13 -0.00015 -0.00071 -0.00149
Cs14 -0.00363 0.00340 -0.00042
Cs15 -0.00401 -0.00373 -0.00418

Cs6 moved by 0.01500 -0.00002 0.00001
O1 -0.00235 -0.00035 -0.00003
O2 -0.00073 0.00016 -0.00033
O3 0.00290 0.00022 0.00008
O4 -0.00557 0.00140 -0.00077
O5 0.00091 0.00111 -0.00068
O6 0.00179 -0.00023 -0.00063
O7 0.00019 -0.00129 0.00015
O8 -0.00070 -0.00137 0.00058
O9 -0.00226 -0.00002 -0.00027
O10 0.00193 0.00058 0.00441
O11 0.00037 0.00073 0.00176
O12 -0.00755 0.00102 0.00003
O13 0.00084 0.00039 -0.00322
O14 -0.00171 -0.00102 0.00150
O15 -0.00203 0.00054 -0.00009
O16 0.00345 0.00213 0.00015
O17 0.00056 0.00008 -0.00065
O18 -0.00021 0.00042 0.00009
O19 -0.00046 0.00077 0.00000
O20 -0.00056 -0.00100 0.00116
O21 0.00156 -0.00179 0.00029
O22 -0.00064 -0.00028 -0.00059
O23 -0.00024 0.00135 0.00038
O24 0.00098 -0.00012 0.00087
Na1 0.00183 0.00350 -0.00489
Na2 0.00008 0.00061 -0.00049
Na3 -0.00004 -0.00031 -0.00018
P1 0.00034 -0.00076 -0.00160
V1 0.00173 -0.00023 -0.00037
V2 -0.00172 -0.00129 -0.00197
As1 0.03016 -0.00097 0.00210
Nb1 -0.00447 0.00044 0.00064
Nb2 -0.00055 0.00027 -0.00098
Cs1 0.00059 0.00146 0.00367
Cs2 -0.00040 0.00003 -0.00024
Cs3 0.00023 -0.00300 -0.00291
Cs4 0.00013 -0.00206 0.00274
Cs5 -0.00004 0.00015 -0.00014
Cs6 -0.02957 -0.00149 -0.00003
Cs7 0.00067 0.00023 -0.00002
Cs8 -0.00009 -0.00006 -0.00117
Cs9 0.00215 0.00328 -0.00140
Cs10 0.00347 -0.00286 0.00464
Cs11 0.00223 -0.00227 -0.00265
Cs12 0.00187 0.00102 0.00213
Cs13 0.00177 0.00045 -0.00009
Cs14 -0.00137 0.00073 0.00045
Cs15 0.00051 -0.00030 -0.00140

Cs6 moved by -0.01500 0.00002 -0.00001
O1 -0.00127 -0.00086 -0.00043
O2 -0.00232 -0.00002 0.00027
O3 -0.00262 -0.00045 -0.00090
O4 0.00643 0.00027 -0.00071
O5 0.00111 0.00134 -0.00115
O6 0.00020 0.00005 0.00060
O7 -0.00016 -0.00163 -0.00011
O8 0.00060 -0.00168 0.00017
O9 0.00448 -0.00176 -0.00195
O10 -0.00037 0.00065 0.00107
O11 0.00077 0.00079 0.00158
O12 0.00728 -0.00102 -0.00008
O13 -0.00262 0.00186 -0.00398
O14 0.00017 -0.00045 0.00024
O15 -0.00059 -0.00017 0.00111
O16 0.00173 -0.00156 -0.00044
O17 0.00177 -0.00001 0.00014
O18 0.00161 0.00057 -0.00095
O19 0.00063 0.00063 -0.00025
O20 -0.00050 -0.00077 0.00093
O21 -0.00179 -0.00099 -0.00013
O22 -0.00062 -0.00032 -0.00069
O23 -0.00063 0.00128 0.00003
O24 -0.00505 0.00351 0.00322
Na1 -0.00154 -0.00347 0.00564
Na2 0.00001 0.00060 -0.00030
Na3 -0.00011 -0.00027 0.00003
P1 -0.00214 -0.00051 -0.00086
V1 0.00031 -0.00019 0.00018
V2 -0.00014 -0.00079 -0.00015
As1 -0.02861 0.00245 0.00062
Nb1 0.00538 -0.00342 -0.00033
Nb2 0.00181 0.00042 -0.00052
Cs1 0.00051 -0.00119 -0.00279
Cs2 -0.00033 0.00006 -0.00044
Cs3 -0.00079 0.00371 0.00323
Cs4 0.00029 0.00192 -0.00173
Cs5 0.00004 0.00011 -0.00050
Cs6 0.03047 0.00194 -0.00045
Cs7 0.00029 0.00026 0.00001
Cs8 -0.00066 -0.00008 -0.00062
Cs9 -0.00246 -0.00279 0.00341
Cs10 -0.00437 0.00335 -0.00499
Cs11 -0.00284 0.00197 0.00482
Cs12 -0.00127 -0.00178 -0.00101
Cs13 -0.00239 -0.00200 -0.00020
Cs14 -0.00085 0.00066 0.00059
Cs15 0.00116 -0.00022 -0.00122

Cs6 moved by 0.00022 0.01500 -0.00002
O1 -0.00128 0.00201 -0.00013
O2 -0.00118 0.00046 0.00001
O3 0.00049 0.00285 0.00123
O4 0.00226 0.00211 -0.00075
O5 0.00092 0.00107 -0.00074
O6 0.00127 0.00037 -0.00004
O7 -0.00009 -0.00080 -0.00006
O8 0.00023 -0.00241 -0.00028
O9 -0.00050 0.00158 -0.00088
O10 0.00078 0.00178 0.00442
O11 0.00053 0.00049 0.00174
O12 -0.00144 0.00277 -0.00020
O13 -0.00008 -0.00413 -0.00344
O14 -0.00104 -0.00175 0.00151
O15 -0.00114 -0.00044 0.00075
O16 0.00178 -0.00335 -0.00036
O17 0.00124 -0.00048 -0.00014
O18 0.00058 -0.00048 0.00013
O19 0.00006 0.00003 -0.00050
O20 -0.00065 -0.00096 0.00123
O21 -0.00039 0.00154 0.00207
O22 -0.00060 -0.00036 -0.00054
O23 -0.00076 0.00201 -0.00013
O24 0.00138 -0.00268 -0.00199
Na1 0.00388 0.00110 -0.00464
Na2 0.00010 0.00060 -0.00043
Na3 -0.00001 -0.00023 -0.00002
P1 -0.00100 0.00080 -0.00164
V1 0.00099 0.00056 -0.00045
V2 -0.00124 -0.00169 -0.00202
As1 0.00144 -0.00453 0.00130
Nb1 -0.00092 0.03132 0.00119
Nb2 0.00040 -0.00077 -0.00121
Cs1 0.00187 0.00018 0.00368
Cs2 -0.00042 0.00007 -0.00035
Cs3 -0.00380 0.00382 0.00512
Cs4 -0.00156 0.00197 -0.00284
Cs5 -0.00005 0.00012 -0.00033
Cs6 -0.00191 -0.04003 0.00068
Cs7 0.00050 0.00005 -0.00009
Cs8 -0.00040 -0.00036 -0.00098
Cs9 0.00260 0.00231 -0.00126
Cs10 -0.00345 0.00055 -0.00280
Cs11 -0.00210 -0.00015 0.00313
Cs12 0.00179 0.00055 0.00213
Cs13 0.00117 0.00127 -0.00002
Cs14 -0.00114 0.00104 0.00056
Cs15 0.00090 0.00024 -0.00163

Cs6 moved by -0.00022 -0.01500 0.00002
O1 -0.00157 -0.00317 -0.00032
O2 -0.00186 -0.00033 -0.00007
O3 -0.00023 -0.00306 -0.00203
O4 -0.00142 -0.00057 -0.00073
O5 0.00110 0.00137 -0.00108
O6 0.00073 -0.00056 0.00001
O7 0.00013 -0.00212 0.00010
O8 -0.00034 -0.00063 0.00104
O9 0.00240 -0.00336 -0.00139
O10 0.00079 -0.00056 0.00107
O11 0.00061 0.00103 0.00159
O12 0.00107 -0.00277 0.00010
O13 -0.00171 0.00642 -0.00390
O14 -0.00051 0.00028 0.00024
O15 -0.00150 0.00082 0.00026
O16 0.00357 0.00395 0.00009
O17 0.00109 0.00056 -0.00037
O18 0.00081 0.00148 -0.00099
O19 0.00010 0.00138 0.00026
O20 -0.00041 -0.00081 0.00086
O21 0.00001 -0.00553 -0.00199
O22 -0.00065 -0.00024 -0.00073
O23 -0.00011 0.00061 0.00055
O24 -0.00542 0.00642 0.00599
Na1 -0.00351 -0.00116 0.00540
Na2 0.00000 0.00061 -0.00037
Na3 -0.00013 -0.00035 -0.00013
P1 -0.00079 -0.00208 -0.00083
V1 0.00106 -0.00099 0.00026
V2 -0.00062 -0.00039 -0.00011
As1 -0.00002 0.00620 0.00142
Nb1 0.00164 -0.03424 -0.00081
Nb2 0.00083 0.00147 -0.00030
Cs1 -0.00073 0.00005 -0.00281
Cs2 -0.00032 0.00001 -0.00033
Cs3 0.00336 -0.00311 -0.00490
Cs4 0.00205 -0.00209 0.00391
Cs5 0.00005 0.00014 -0.00031
Cs6 0.00254 0.04132 -0.00085
Cs7 0.00046 0.00045 0.00007
Cs8 -0.00034 0.00023 -0.00081
Cs9 -0.00296 -0.00176 0.00327
Cs10 0.00256 -0.00017 0.00254
Cs11 0.00150 -0.00023 -0.00103
Cs12 -0.00121 -0.00127 -0.00101
Cs13 -0.00177 -0.00285 -0.00026
Cs14 -0.00108 0.00035 0.00048
Cs15 0.00078 -0.00076 -0.00101

Cs6 moved by 0.00407 0.00002 0.01444
O1 -0.00116 -0.00040 0.00335
O2 -0.00234 0.00036 -0.00148
O3 -0.00124 -0.00188 0.00095
O4 -0.00125 0.00133 0.00219
O5 0.00188 0.00246 -0.00331
O6 -0.00148 -0.00026 -0.00146
O7 0.00048 -0.00249 -0.00130
O8 0.00005 -0.00168 -0.00053
O9 -0.00049 0.00004 0.00315
O10 0.00150 0.00098 -0.00289
O11 0.00032 0.00057 0.00016
O12 -0.00049 -0.00051 0.00456
O13 0.00047 -0.00178 0.00001
O14 -0.00065 -0.00043 -0.00015
O15 -0.00157 0.00043 -0.00066
O16 0.00311 0.00111 0.00193
O17 0.00068 -0.00003 -0.00157
O18 0.00080 0.00090 -0.00113
O19 -0.00018 0.00037 -0.00130
O20 0.00057 0.00114 -0.00242
O21 0.00064 0.00113 0.00257
O22 -0.00124 -0.00082 -0.00267
O23 0.00039 -0.00127 -0.00142
O24 -0.00299 0.00163 0.00695
Na1 -0.00410 -0.00318 0.00189
Na2 -0.00019 0.00043 0.00082
Na3 -0.00034 -0.00022 0.00112
P1 -0.00047 -0.00041 0.00060
V1 0.00180 0.00029 0.00192
V2 -0.00073 -0.00074 0.00409
As1 0.00912 -0.00012 -0.00666
Nb1 -0.00043 -0.00150 -0.00701
Nb2 0.00265 0.00258 0.01011
Cs1 0.00317 0.00309 0.00626
Cs2 -0.00015 0.00011 0.00115
Cs3 -0.00302 0.00378 0.00046
Cs4 0.00214 -0.00382 0.00337
Cs5 0.00026 0.00009 0.00129
Cs6 -0.00776 0.00030 -0.02886
Cs7 0.00048 0.00034 0.00120
Cs8 -0.00056 0.00008 0.00010
Cs9 -0.00155 -0.00091 0.00029
Cs10 0.00483 -0.00322 0.00249
Cs11 -0.00273 0.00133 0.00227
Cs12 0.00181 0.00110 0.00049
Cs13 0.00039 -0.00023 -0.00154
Cs14 -0.00127 0.00069 0.00127
Cs15 0.00084 -0.00072 -0.00063

Cs6 moved by -0.00407 -0.00002 -0.01444
O1 -0.00176 -0.00075 -0.00379
O2 -0.00071 -0.00023 0.00142
O3 0.00161 0.00171 -0.00234
O4 0.00209 0.00027 -0.00367
O5 0.00015 -0.00001 0.00149
O6 0.00352 0.00008 0.00144
O7 -0.00043 -0.00044 0.00134
O8 -0.00016 -0.00136 0.00128
O9 0.00248 -0.00180 -0.00537
O10 0.00009 0.00027 0.00838
O11 0.00081 0.00094 0.00317
O12 0.00011 0.00052 -0.00466
O13 -0.00225 0.00402 -0.00719
O14 -0.00092 -0.00106 0.00193
O15 -0.00106 -0.00006 0.00167
O16 0.00212 -0.00052 -0.00224
O17 0.00164 0.00010 0.00106
O18 0.00060 0.00009 0.00026
O19 0.00034 0.00103 0.00107
O20 -0.00165 -0.00295 0.00455
O21 -0.00086 -0.00392 -0.00240
O22 -0.00001 0.00023 0.00140
O23 -0.00128 0.00395 0.00185
O24 -0.00107 0.00176 -0.00289
Na1 0.00450 0.00322 -0.00107
Na2 0.00029 0.00080 -0.00162
Na3 0.00020 -0.00036 -0.00127
P1 -0.00132 -0.00086 -0.00305
V1 0.00026 -0.00070 -0.00214
V2 -0.00113 -0.00134 -0.00620
As1 -0.00762 0.00169 0.00934
Nb1 0.00127 -0.00143 0.00734
Nb2 -0.00145 -0.00194 -0.01184
Cs1 -0.00196 -0.00273 -0.00524
Cs2 -0.00059 -0.00004 -0.00183
Cs3 0.00252 -0.00308 -0.00010
Cs4 -0.00165 0.00362 -0.00232
Cs5 -0.00027 0.00018 -0.00193
Cs6 0.00808 -0.00005 0.02895
Cs7 0.00048 0.00015 -0.00123
Cs8 -0.00018 -0.00021 -0.00189
Cs9 0.00124 0.00147 0.00164
Cs10 -0.00584 0.00372 -0.00279
Cs11 0.00211 -0.00166 -0.00020
Cs12 -0.00123 -0.00185 0.00068
Cs13 -0.00101 -0.00134 0.00125
Cs14 -0.00095 0.00070 -0.00024
Cs15 0.00084 0.00021 -0.00200

Cs7 moved by 0.01500 -0.00002 0.00001
O1 -0.00102 -0.00061 0.00003
O2 -0.01093 0.00064 -0.00110
O3 0.00035 -0.00006 -0.00026
O4 0.00080 0.00073 -0.00089
O5 0.00126 -0.00293 0.00369
O6 0.00155 0.00020 0.00150
O7 -0.00514 -0.00189 0.00073
O8 -0.00074 -0.00125 0.00016
O9 0.00146 -0.00085 -0.00205
O10 -0.00345 0.00022 0.00386
O11 -0.00015 0.00075 0.00114
O12 -0.00013 -0.00002 -0.00035
O13 -0.00164 0.00129 -0.00379
O14 0.00066 -0.00033 0.00021
O15 -0.00212 0.00016 0.00103
O16 0.00244 0.00031 0.00008
O17 0.00195 -0.00172 -0.00068
O18 0.00051 0.00043 -0.00054
O19 0.00198 0.00145 -0.00010
O20 0.00228 -0.00077 0.00064
O21 -0.00040 -0.00141 0.00005
O22 0.00213 0.00096 0.00058
O23 0.00154 0.00130 -0.00023
O24 -0.00205 0.00169 0.00206
Na1 0.00012 0.00003 0.00049
Na2 -0.00036 0.00392 0.00087
Na3 0.00078 -0.00374 0.00336
P1 0.00041 -0.00079 -0.00083
V1 -0.00239 -0.00056 -0.00051
V2 0.03280 0.00151 -0.00396
As1 -0.00003 0.00102 0.00189
Nb1 0.00081 -0.00150 0.00020
Nb2 -0.00261 -0.00008 -0.00277
Cs1 0.00238 -0.00158 0.00212
Cs2 0.00463 0.00358 -0.00440
Cs3 -0.00028 0.00035 0.00030
Cs4 0.00192 0.00104 0.00276
Cs5 0.00233 -0.00228 -0.00181
Cs6 0.00047 0.00024 -0.00026
Cs7 -0.03240 0.00153 -0.00158
Cs8 0.00099 0.00028 0.00071
Cs9 -0.00049 -0.00035 -0.00070
Cs10 -0.00038 0.00023 -0.00022
Cs11 -0.00067 0.00111 -0.00050
Cs12 0.00032 -0.00038 0.00043
Cs13 -0.00049 -0.00079 -0.00008
Cs14 0.00050 -0.00083 0.00007
Cs15 0.00053 -0.00023 -0.00135

Cs7 moved by -0.01500 0.00002 -0.00001
O1 -0.00184 -0.00053 -0.00049
O2 0.00733 -0.00045 0.00101
O3 -0.00007 -0.00015 -0.00046
O4 0.00005 0.00088 -0.00059
O5 0.00134 0.00528 -0.00538
O6 0.00042 -0.00038 -0.00155
O7 0.00524 -0.00112 -0.00069
O8 0.00064 -0.00179 0.00059
O9 0.00042 -0.00093 -0.00024
O10 0.00507 0.00102 0.00171
O11 0.00130 0.00077 0.00218
O12 -0.00025 0.00003 0.00028
O13 -0.00015 0.00095 -0.00344
O14 -0.00221 -0.00116 0.00151
O15 -0.00051 0.00021 -0.00003
O16 0.00283 0.00027 -0.00037
O17 0.00030 0.00180 0.00018
O18 0.00090 0.00057 -0.00033
O19 -0.00182 -0.00001 -0.00015
O20 -0.00335 -0.00102 0.00154
O21 0.00017 -0.00139 0.00009
O22 -0.00337 -0.00157 -0.00185
O23 -0.00242 0.00134 0.00069
O24 -0.00203 0.00167 0.00204
Na1 0.00022 -0.00003 0.00030
Na2 0.00040 -0.00271 -0.00167
Na3 -0.00097 0.00313 -0.00349
P1 -0.00220 -0.00049 -0.00162
V1 0.00451 0.00011 0.00033
V2 -0.03438 -0.00350 0.00175
As1 0.00148 0.00055 0.00083
Nb1 0.00001 -0.00146 0.00013
Nb2 0.00390 0.00075 0.00106
Cs1 -0.00124 0.00189 -0.00128
Cs2 -0.00543 -0.00361 0.00384
Cs3 -0.00023 0.00039 0.00003
Cs4 -0.00147 -0.00119 -0.00180
Cs5 -0.00231 0.00259 0.00120
Cs6 0.00009 0.00021 -0.00016
Cs7 0.03309 -0.00089 0.00137
Cs8 -0.00174 -0.00040 -0.00247
Cs9 0.00015 0.00089 0.00267
Cs10 -0.00048 0.00019 -0.00003
Cs11 0.00004 -0.00144 0.00260
Cs12 0.00027 -0.00035 0.00071
Cs13 -0.00013 -0.00078 -0.00020
Cs14 -0.00272 0.00219 0.00095
Cs15 0.00115 -0.00028 -0.00129

Cs7 moved by 0.00022 0.01500 -0.00002
O1 -0.00147 -0.00010 -0.00020
O2 -0.00153 0.00212 0.00000
O3 -0.00009 -0.00021 -0.00144
O4 0.00039 0.00129 -0.00109
O5 0.00271 0.00530 -0.00310
O6 0.00205 0.00058 -0.00018
O7 -0.00357 0.00150 0.00100
O8 -0.00008 -0.00202 0.00086
O9 0.00096 -0.00033 -0.00052
O10 0.00148 0.00213 0.00277
O11 0.00070 -0.00022 0.00165
O12 -0.00026 0.00016 -0.00007
O13 -0.00085 0.00030 -0.00353
O14 -0.00177 -0.00579 0.00130
O15 -0.00119 -0.00051 0.00045
O16 0.00258 -0.00003 -0.00022
O17 0.00185 -0.00355 -0.00052
O18 0.00061 0.00022 -0.00033
O19 0.00131 -0.00327 -0.00026
O20 0.00105 0.00367 -0.00169
O21 -0.00007 -0.00172 -0.00026
O22 -0.00357 -0.00674 -0.00475
O23 -0.00158 0.00544 0.00340
O24 -0.00200 0.00153 0.00191
Na1 0.00026 0.00014 0.00054
Na2 0.00332 0.00673 0.00207
Na3 -0.00327 0.00220 -0.00449
P1 -0.00100 0.00028 -0.00131
V1 0.00272 0.02604 0.00302
V2 -0.00090 -0.00861 -0.00022
As1 0.00091 -0.00010 0.00124
Nb1 0.00040 -0.00086 0.00027
Nb2 -0.00062 -0.00663 0.00389
Cs1 -0.00118 0.00120 -0.00119
Cs2 0.00370 0.00116 -0.00350
Cs3 -0.00023 0.00027 0.00017
Cs4 0.00151 -0.00009 0.00211
Cs5 -0.00280 0.00232 0.00104
Cs6 0.00027 0.00003 -0.00011
Cs7 0.00118 -0.02694 0.00056
Cs8 0.00001 -0.00071 -0.00065
Cs9 -0.00078 0.00013 0.00292
Cs10 -0.00050 0.00032 0.00002
Cs11 0.00114 0.00104 -0.00165
Cs12 0.00027 -0.00047 0.00062
Cs13 -0.00031 -0.00052 -0.00010
Cs14 -0.00258 0.00269 0.00096
Cs15 0.00083 0.00066 -0.00139

Cs7 moved by -0.00022 -0.01500 0.00002
O1 -0.00138 -0.00105 -0.00026
O2 -0.00154 -0.00198 -0.00007
O3 0.00037 0.00000 0.00070
O4 0.00046 0.00032 -0.00039
O5 -0.00065 -0.00286 0.00129
O6 -0.00003 -0.00076 0.00016
O7 0.00362 -0.00433 -0.00096
O8 -0.00003 -0.00103 -0.00011
O9 0.00093 -0.00145 -0.00177
O10 0.00012 -0.00089 0.00266
O11 0.00043 0.00173 0.00166
O12 -0.00013 -0.00015 0.00000
O13 -0.00094 0.00193 -0.00370
O14 0.00019 0.00428 0.00055
O15 -0.00144 0.00088 0.00055
O16 0.00268 0.00061 -0.00006
O17 0.00056 0.00361 0.00002
O18 0.00079 0.00077 -0.00054
O19 -0.00119 0.00542 -0.00012
O20 -0.00212 -0.00531 0.00397
O21 -0.00017 -0.00109 0.00040
O22 0.00232 0.00592 0.00350
O23 0.00069 -0.00282 -0.00294
O24 -0.00208 0.00183 0.00219
Na1 0.00009 -0.00014 0.00024
Na2 -0.00314 -0.00545 -0.00281
Na3 0.00317 -0.00276 0.00438
P1 -0.00078 -0.00154 -0.00113
V1 -0.00076 -0.02648 -0.00331
V2 -0.00101 0.00646 -0.00188
As1 0.00053 0.00167 0.00148
Nb1 0.00042 -0.00209 0.00006
Nb2 0.00184 0.00726 -0.00555
Cs1 0.00228 -0.00096 0.00203
Cs2 -0.00449 -0.00105 0.00284
Cs3 -0.00029 0.00047 0.00016
Cs4 -0.00106 0.00000 -0.00110
Cs5 0.00275 -0.00207 -0.00165
Cs6 0.00029 0.00042 -0.00031
Cs7 -0.00019 0.02675 -0.00071
Cs8 -0.00076 0.00057 -0.00114
Cs9 0.00047 0.00044 -0.00095
Cs10 -0.00037 0.00009 -0.00027
Cs11 -0.00170 -0.00140 0.00370
Cs12 0.00033 -0.00027 0.00053
Cs13 -0.00031 -0.00105 -0.00019
Cs14 0.00038 -0.00130 0.00007
Cs15 0.00085 -0.00117 -0.00123

Cs7 moved by 0.00407 0.00002 0.01444
O1 -0.00118 -0.00046 -0.00181
O2 -0.00540 0.00036 0.00184
O3 -0.00097 -0.00133 -0.00498
O4 0.00034 0.00061 -0.00249
O5 0.00157 -0.00233 0.00517
O6 0.00405 -0.00034 -0.00088
O7 -0.00162 -0.00110 0.00257
O8 -0.00048 -0.00092 -0.00019
O9 0.00095 -0.00082 -0.00441
O10 0.00238 0.00128 0.00617
O11 0.00024 0.00069 0.00186
O12 -0.00057 0.00025 -0.00246
O13 -0.00136 0.00156 -0.00537
O14 -0.00124 -0.00331 0.00249
O15 -0.00143 0.00040 0.00032
O16 0.00260 0.00010 -0.00128
O17 0.00035 -0.00072 0.00125
O18 0.00066 0.00061 -0.00118
O19 0.00049 0.00118 0.00230
O20 0.00118 0.00008 0.00330
O21 0.00012 -0.00139 -0.00123
O22 0.00192 0.00115 0.00484
O23 0.00056 0.00318 -0.00426
O24 -0.00149 0.00103 0.00030
Na1 0.00052 0.00028 0.00149
Na2 0.00114 0.00434 -0.00179
Na3 0.00306 -0.00497 0.00172
P1 -0.00069 -0.00139 -0.00069
V1 0.00033 -0.00079 -0.00590
V2 0.00834 -0.00001 -0.00899
As1 0.00019 0.00127 0.00534
Nb1 0.00003 -0.00105 0.00283
Nb2 -0.00393 0.00317 0.01495
Cs1 0.00261 -0.00171 0.00133
Cs2 -0.00264 -0.00134 -0.00162
Cs3 0.00001 0.00013 0.00178
Cs4 0.00282 0.00149 0.00288
Cs5 -0.00084 0.00076 -0.00229
Cs6 0.00032 0.00015 0.00100
Cs7 -0.00985 0.00106 -0.02258
Cs8 0.00140 0.00026 0.00044
Cs9 -0.00138 0.00107 0.00341
Cs10 -0.00068 0.00042 0.00116
Cs11 -0.00198 -0.00193 0.00273
Cs12 0.00017 -0.00054 0.00194
Cs13 -0.00027 -0.00083 0.00069
Cs14 -0.00103 0.00050 -0.00081
Cs15 0.00068 -0.00011 -0.00087

Cs7 moved by -0.00407 -0.00002 -0.01444
O1 -0.00168 -0.00069 0.00135
O2 0.00233 -0.00022 -0.00191
O3 0.00124 0.00110 0.00421
O4 0.00051 0.00100 0.00101
O5 0.00060 0.00474 -0.00697
O6 -0.00200 0.00016 0.00086
O7 0.00168 -0.00183 -0.00251
O8 0.00036 -0.00211 0.00095
O9 0.00094 -0.00097 0.00215
O10 -0.00077 -0.00004 -0.00073
O11 0.00089 0.00083 0.00148
O12 0.00018 -0.00025 0.00239
O13 -0.00043 0.00068 -0.00188
O14 -0.00031 0.00182 -0.00078
O15 -0.00121 -0.00003 0.00070
O16 0.00266 0.00049 0.00099
O17 0.00196 0.00079 -0.00176
O18 0.00074 0.00039 0.00032
O19 -0.00032 0.00022 -0.00253
O20 -0.00223 -0.00168 -0.00084
O21 -0.00035 -0.00141 0.00137
O22 -0.00318 -0.00177 -0.00609
O23 -0.00141 -0.00050 0.00472
O24 -0.00258 0.00233 0.00379
Na1 -0.00017 -0.00028 -0.00071
Na2 -0.00105 -0.00311 0.00095
Na3 -0.00317 0.00431 -0.00186
P1 -0.00109 0.00011 -0.00178
V1 0.00174 0.00037 0.00572
V2 -0.01023 -0.00208 0.00683
As1 0.00126 0.00029 -0.00263
Nb1 0.00079 -0.00191 -0.00248
Nb2 0.00505 -0.00242 -0.01625
Cs1 -0.00150 0.00200 -0.00046
Cs2 0.00190 0.00142 0.00089
Cs3 -0.00052 0.00060 -0.00144
Cs4 -0.00242 -0.00165 -0.00190
Cs5 0.00085 -0.00050 0.00163
Cs6 0.00024 0.00029 -0.00141
Cs7 0.01070 -0.00072 0.02201
Cs8 -0.00212 -0.00039 -0.00221
Cs9 0.00109 -0.00055 -0.00146
Cs10 -0.00019 0.00000 -0.00141
Cs11 0.00140 0.00161 -0.00064
Cs12 0.00042 -0.00020 -0.00079
Cs13 -0.00034 -0.00074 -0.00097
Cs14 -0.00120 0.00090 0.00185
Cs15 0.00099 -0.00040 -0.00176

Cs8 moved by 0.01500 -0.00002 0.00001
O1 -0.00098 -0.00045 -0.00064
O2 -0.00016 0.00024 0.00183
O3 -0.00444 -0.00091 -0.00037
O4 0.00084 0.00087 -0.00064
O5 0.00363 0.00152 -0.00249
O6 0.00082 -0.00110 0.00078
O7 0.00168 -0.00152 -0.00054
O8 0.00269 -0.00145 0.00056
O9 0.00103 -0.00091 -0.00114
O10 0.00096 0.00062 0.00263
O11 0.00304 0.00193 0.00219
O12 0.00137 -0.00007 0.00027
O13 -0.00089 0.00113 -0.00363
O14 -0.00082 -0.00080 0.00084
O15 0.00019 -0.00140 0.00027
O16 0.00189 0.00002 -0.00091
O17 0.00007 0.00009 0.00057
O18 0.00290 0.00152 -0.00063
O19 -0.00044 0.00116 -0.00028
O20 -0.00455 -0.00353 0.00404
O21 -0.00054 -0.00159 0.00020
O22 -0.00129 -0.00056 -0.00136
O23 -0.00551 0.00184 0.00114
O24 -0.00259 0.00194 0.00269
Na1 0.00034 -0.00212 -0.00314
Na2 0.00077 -0.00245 0.00273
Na3 -0.00030 0.00326 0.00144
P1 -0.00515 -0.00097 -0.00149
V1 0.00238 -0.00036 0.00022
V2 -0.00437 -0.00166 -0.00164
As1 0.00005 0.00080 0.00142
Nb1 0.00149 -0.00142 0.00003
Nb2 0.03740 0.00236 -0.00358
Cs1 0.00058 0.00010 0.00026
Cs2 0.00178 -0.00330 -0.00276
Cs3 -0.00013 0.00224 -0.00223
Cs4 0.00025 -0.00004 0.00045
Cs5 0.00481 0.00458 -0.00539
Cs6 0.00057 0.00019 -0.00048
Cs7 0.00184 0.00062 0.00142
Cs8 -0.04354 0.00016 0.00000
Cs9 -0.00015 0.00029 0.00115
Cs10 0.00139 0.00243 0.00357
Cs11 -0.00030 -0.00021 0.00121
Cs12 0.00104 -0.00176 0.00257
Cs13 -0.00054 -0.00075 -0.00015
Cs14 -0.00142 0.00075 0.00053
Cs15 0.00233 -0.00126 -0.00148

Cs8 moved by -0.01500 0.00002 -0.00001
O1 -0.00187 -0.00069 0.00018
O2 -0.00284 -0.00010 -0.00187
O3 0.00462 0.00069 -0.00043
O4 0.00001 0.00073 -0.00084
O5 -0.00161 0.00094 0.00061
O6 0.00221 0.00082 -0.00070
O7 -0.00164 -0.00140 0.00054
O8 -0.00279 -0.00161 0.00020
O9 0.00086 -0.00087 -0.00114
O10 0.00061 0.00062 0.00281
O11 -0.00190 -0.00040 0.00113
O12 -0.00175 0.00007 -0.00031
O13 -0.00090 0.00111 -0.00361
O14 -0.00074 -0.00068 0.00092
O15 -0.00276 0.00175 0.00074
O16 0.00337 0.00056 0.00062
O17 0.00226 -0.00002 -0.00107
O18 -0.00150 -0.00051 -0.00021
O19 0.00060 0.00024 0.00005
O20 0.00315 0.00179 -0.00198
O21 0.00030 -0.00121 -0.00006
O22 0.00003 -0.00003 0.00009
O23 0.00453 0.00086 -0.00072
O24 -0.00149 0.00142 0.00139
Na1 0.00005 0.00213 0.00393
Na2 -0.00063 0.00368 -0.00354
Na3 0.00021 -0.00384 -0.00159
P1 0.00328 -0.00029 -0.00098
V1 -0.00033 -0.00006 -0.00044
V2 0.00245 -0.00042 -0.00037
As1 0.00138 0.00079 0.00128
Nb1 -0.00066 -0.00154 0.00032
Nb2 -0.03635 -0.00174 0.00207
Cs1 0.00055 0.00016 0.00060
Cs2 -0.00253 0.00332 0.00203
Cs3 -0.00035 -0.00152 0.00256
Cs4 0.00020 -0.00008 0.00056
Cs5 -0.00475 -0.00420 0.00463
Cs6 0.00000 0.00026 0.00008
Cs7 -0.00088 -0.00013 -0.00147
Cs8 0.04230 -0.00032 -0.00179
Cs9 -0.00017 0.00025 0.00082
Cs10 -0.00227 -0.00197 -0.00375
Cs11 -0.00029 -0.00013 0.00089
Cs12 -0.00046 0.00101 -0.00140
Cs13 -0.00008 -0.00082 -0.00013
Cs14 -0.00080 0.00064 0.00051
Cs15 -0.00065 0.00077 -0.00114

Cs8 moved by 0.00022 0.01500 -0.00002
O1 -0.00146 -0.00012 -0.00051
O2 -0.00071 0.00081 -0.00028
O3 0.00119 0.00175 -0.00022
O4 0.00053 0.00146 -0.00050
O5 0.00249 0.00538 -0.00349
O6 0.00071 0.00198 -0.00012
O7 -0.00094 0.00241 0.00260
O8 0.00004 -0.00755 0.00080
O9 0.00094 -0.00077 -0.00142
O10 0.00065 0.00061 0.00184
O11 -0.00063 -0.00722 0.00023
O12 -0.00033 0.00176 -0.00105
O13 -0.00091 0.00108 -0.00372
O14 -0.00083 -0.00087 0.00097
O15 -0.00151 -0.00584 0.00010
O16 0.00244 -0.00026 -0.00033
O17 0.00136 -0.00066 -0.00033
O18 -0.00035 -0.00681 -0.00076
O19 0.00006 0.00031 0.00033
O20 0.00126 0.00249 -0.00044
O21 -0.00040 -0.00207 0.00065
O22 -0.00055 -0.00118 -0.00066
O23 -0.00355 0.00378 0.00105
O24 -0.00168 0.00104 0.00137
Na1 -0.00217 0.00086 0.00455
Na2 -0.00265 0.00263 -0.00449
Na3 0.00335 0.00606 0.00327
P1 0.00054 0.02449 0.00093
V1 0.00088 0.00047 -0.00027
V2 -0.00205 -0.00700 0.00254
As1 0.00090 -0.00016 0.00190
Nb1 0.00044 -0.00047 0.00046
Nb2 -0.00013 -0.00695 -0.00061
Cs1 0.00051 0.00000 0.00037
Cs2 -0.00373 0.00294 0.00184
Cs3 0.00189 0.00207 -0.00365
Cs4 0.00016 0.00002 0.00061
Cs5 0.00499 0.00173 -0.00442
Cs6 0.00029 -0.00007 -0.00006
Cs7 0.00084 -0.00039 0.00025
Cs8 -0.00080 -0.02136 -0.00199
Cs9 -0.00010 0.00032 0.00103
Cs10 0.00187 0.00054 0.00266
Cs11 -0.00026 -0.00024 0.00108
Cs12 -0.00106 0.00050 -0.00148
Cs13 -0.00033 -0.00051 0.00008
Cs14 -0.00109 0.00136 0.00046
Cs15 -0.00013 0.00165 -0.00116

Cs8 moved by -0.00022 -0.01500 0.00002
O1 -0.00138 -0.00103 0.00005
O2 -0.00233 -0.00068 0.00021
O3 -0.00093 -0.00195 -0.00050
O4 0.00032 0.00013 -0.00098
O5 -0.00047 -0.00301 0.00154
O6 0.00132 -0.00215 0.00008
O7 0.00098 -0.00531 -0.00259
O8 -0.00012 0.00399 -0.00001
O9 0.00095 -0.00101 -0.00086
O10 0.00092 0.00062 0.00361
O11 0.00177 0.00884 0.00312
O12 -0.00006 -0.00175 0.00102
O13 -0.00088 0.00116 -0.00353
O14 -0.00073 -0.00061 0.00080
O15 -0.00120 0.00622 0.00090
O16 0.00282 0.00084 0.00004
O17 0.00097 0.00073 -0.00017
O18 0.00176 0.00788 -0.00015
O19 0.00010 0.00110 -0.00057
O20 -0.00235 -0.00425 0.00254
O21 0.00016 -0.00073 -0.00052
O22 -0.00069 0.00059 -0.00059
O23 0.00265 -0.00122 -0.00064
O24 -0.00239 0.00233 0.00271
Na1 0.00250 -0.00090 -0.00374
Na2 0.00272 -0.00144 0.00364
Na3 -0.00358 -0.00670 -0.00350
P1 -0.00228 -0.02575 -0.00332
V1 0.00116 -0.00090 0.00004
V2 0.00019 0.00493 -0.00459
As1 0.00053 0.00175 0.00079
Nb1 0.00038 -0.00250 -0.00011
Nb2 0.00137 0.00764 -0.00098
Cs1 0.00062 0.00026 0.00049
Cs2 0.00306 -0.00286 -0.00257
Cs3 -0.00244 -0.00133 0.00405
Cs4 0.00029 -0.00014 0.00040
Cs5 -0.00491 -0.00149 0.00373
Cs6 0.00027 0.00052 -0.00035
Cs7 0.00012 0.00089 -0.00027
Cs8 0.00007 0.02175 0.00030
Cs9 -0.00021 0.00022 0.00094
Cs10 -0.00272 -0.00016 -0.00289
Cs11 -0.00034 -0.00011 0.00101
Cs12 0.00168 -0.00121 0.00265
Cs13 -0.00029 -0.00106 -0.00036
Cs14 -0.00113 0.00003 0.00056
Cs15 0.00178 -0.00216 -0.00147

Cs8 moved by 0.00407 0.00002 0.01444
O1 -0.00261 -0.00029 -0.00259
O2 0.00194 -0.00022 -0.00109
O3 0.00169 0.00050 0.00279
O4 0.00027 0.00210 -0.00291
O5 0.00262 0.00207 -0.00122
O6 -0.00003 -0.00034 0.00267
O7 0.00094 0.00000 -0.00476
O8 0.00069 -0.00137 0.00406
O9 0.00156 -0.00148 -0.00452
O10 -0.00022 -0.00074 -0.00270
O11 0.00207 0.00275 0.00658
O12 -0.00011 0.00038 -0.00556
O13 -0.00130 0.00167 -0.00632
O14 -0.00046 -0.00039 -0.00068
O15 -0.00167 -0.00046 0.00317
O16 0.00187 -0.00012 -0.00163
O17 0.00119 0.00005 -0.00051
O18 0.00061 -0.00161 0.00249
O19 -0.00032 0.00152 -0.00073
O20 -0.00276 -0.00354 0.00663
O21 0.00008 -0.00112 -0.00111
O22 -0.00122 -0.00069 -0.00067
O23 -0.00233 0.00201 0.00322
O24 -0.00138 0.00111 0.00113
Na1 -0.00329 0.00312 0.00295
Na2 0.00293 -0.00376 0.00153
Na3 0.00138 0.00400 -0.00106
P1 -0.00148 -0.00091 -0.00860
V1 0.00110 -0.00083 0.00116
V2 -0.00513 0.00054 0.01311
As1 0.00215 -0.00077 0.00852
Nb1 0.00091 -0.00155 0.00303
Nb2 0.01157 0.00099 -0.00989
Cs1 0.00017 -0.00023 0.00197
Cs2 -0.00177 0.00130 -0.00252
Cs3 -0.00258 -0.00220 0.00187
Cs4 -0.00016 0.00015 0.00204
Cs5 -0.00338 -0.00213 -0.00113
Cs6 0.00009 0.00014 0.00078
Cs7 0.00236 0.00056 0.00127
Cs8 -0.01114 -0.00113 -0.02095
Cs9 0.00026 0.00026 0.00268
Cs10 0.00347 0.00333 0.00321
Cs11 0.00005 -0.00034 0.00277
Cs12 0.00199 -0.00235 0.00224
Cs13 -0.00032 -0.00060 0.00086
Cs14 -0.00129 0.00107 0.00124
Cs15 0.00100 -0.00043 -0.00278

Cs8 moved by -0.00407 -0.00002 -0.01444
O1 -0.00025 -0.00086 0.00212
O2 -0.00503 0.00036 0.00102
O3 -0.00145 -0.00072 -0.00350
O4 0.00058 -0.00048 0.00142
O5 -0.00061 0.00026 -0.00091
O6 0.00215 0.00015 -0.00273
O7 -0.00092 -0.00296 0.00480
O8 -0.00079 -0.00169 -0.00330
O9 0.00033 -0.00030 0.00224
O10 0.00180 0.00199 0.00820
O11 -0.00094 -0.00122 -0.00328
O12 -0.00026 -0.00038 0.00558
O13 -0.00049 0.00056 -0.00091
O14 -0.00109 -0.00109 0.00243
O15 -0.00093 0.00083 -0.00215
O16 0.00338 0.00070 0.00135
O17 0.00114 0.00002 -0.00001
O18 0.00079 0.00263 -0.00331
O19 0.00050 -0.00013 0.00048
O20 0.00162 0.00179 -0.00456
O21 -0.00033 -0.00168 0.00126
O22 -0.00003 0.00010 -0.00062
O23 0.00144 0.00064 -0.00282
O24 -0.00271 0.00225 0.00298
Na1 0.00359 -0.00308 -0.00218
Na2 -0.00286 0.00505 -0.00233
Na3 -0.00152 -0.00461 0.00096
P1 -0.00034 -0.00035 0.00614
V1 0.00094 0.00042 -0.00135
V2 0.00336 -0.00269 -0.01548
As1 -0.00071 0.00233 -0.00575
Nb1 -0.00008 -0.00141 -0.00271
Nb2 -0.01032 -0.00032 0.00836
Cs1 0.00096 0.00050 -0.00111
Cs2 0.00102 -0.00121 0.00188
Cs3 0.00204 0.00290 -0.00155
Cs4 0.00061 -0.00027 -0.00103
Cs5 0.00339 0.00239 0.00054
Cs6 0.00047 0.00031 -0.00120
Cs7 -0.00143 -0.00007 -0.00131
Cs8 0.01038 0.00109 0.01946
Cs9 -0.00058 0.00028 -0.00071
Cs10 -0.00425 -0.00284 -0.00341
Cs11 -0.00065 0.00000 -0.00068
Cs12 -0.00138 0.00159 -0.00110
Cs13 -0.00030 -0.00097 -0.00115
Cs14 -0.00093 0.00031 -0.00020
Cs15 0.00069 -0.00010 0.00015

Cs9 moved by 0.01500 -0.00002 0.00001
O1 0.00314 -0.00105 0.00120
O2 -0.00471 0.00014 -0.00047
O3 0.00008 0.00003 0.00025
O4 0.00737 0.00067 0.00387
O5 0.00195 0.00218 -0.00282
O6 0.00103 -0.00007 -0.00018
O7 0.00074 -0.00363 -0.00075
O8 -0.00007 -0.00147 0.00014
O9 -0.00087 0.00217 -0.00146
O10 0.00681 0.00633 0.00614
O11 0.00059 0.00070 0.00120
O12 -0.00068 0.00160 -0.00202
O13 -0.00196 0.00307 -0.00338
O14 0.00558 0.00617 -0.00288
O15 -0.00133 0.00020 0.00031
O16 0.00845 -0.00004 -0.00052
O17 -0.00173 0.00037 0.00013
O18 0.00066 0.00057 -0.00088
O19 0.00030 -0.00142 0.00011
O20 -0.00052 -0.00093 0.00135
O21 0.00421 0.00026 -0.00306
O22 0.00048 0.00004 0.00115
O23 -0.00047 0.00148 0.00022
O24 -0.00454 0.00288 0.00440
Na1 0.00080 -0.00015 0.00046
Na2 -0.00055 0.00081 -0.00037
Na3 -0.00048 -0.00048 0.00005
P1 -0.00087 -0.00070 -0.00067
V1 0.00459 0.00341 -0.00722
V2 0.00207 0.00182 0.00716
As1 0.00439 -0.01342 0.01213
Nb1 0.00410 -0.01597 -0.01119
Nb2 0.00057 0.00023 -0.00108
Cs1 0.00188 0.00021 0.00019
Cs2 0.00000 -0.00024 -0.00020
Cs3 0.00081 0.00062 0.00041
Cs4 0.00921 -0.00069 -0.00014
Cs5 0.00045 0.00038 -0.00023
Cs6 0.00259 0.00298 -0.00233
Cs7 0.00017 -0.00038 -0.00120
Cs8 -0.00036 -0.00001 -0.00045
Cs9 -0.05156 0.00011 -0.00391
Cs10 -0.00093 0.00002 0.00004
Cs11 -0.00254 0.00086 0.00087
Cs12 -0.00100 -0.00024 0.00114
Cs13 0.00212 0.00254 0.00178
Cs14 -0.00077 -0.00175 0.00423
Cs15 0.00083 -0.00020 -0.00153

Cs9 moved by -0.01500 0.00002 -0.00001
O1 -0.00603 -0.00009 -0.00168
O2 0.00167 -0.00001 0.00040
O3 0.00020 -0.00024 -0.00099
O4 -0.00696 0.00102 -0.00575
O5 0.00008 0.00027 0.00099
O6 0.00100 -0.00012 0.00015
O7 -0.00070 0.00069 0.00079
O8 -0.00004 -0.00157 0.00061
O9 0.00274 -0.00398 -0.00082
O10 -0.00505 -0.00482 -0.00038
O11 0.00055 0.00082 0.00213
O12 0.00028 -0.00160 0.00196
O13 0.00025 -0.00085 -0.00388
O14 -0.00727 -0.00796 0.00493
O15 -0.00130 0.00018 0.00070
O16 -0.00315 0.00060 0.00021
O17 0.00403 -0.00028 -0.00066
O18 0.00073 0.00042 0.00002
O19 -0.00014 0.00281 -0.00035
O20 -0.00055 -0.00086 0.00076
O21 -0.00414 -0.00310 0.00291
O22 -0.00173 -0.00064 -0.00242
O23 -0.00041 0.00117 0.00020
O24 0.00046 0.00048 -0.00029
Na1 -0.00045 0.00015 0.00032
Na2 0.00065 0.00041 -0.00043
Na3 0.00033 -0.00010 -0.00020
P1 -0.00091 -0.00058 -0.00179
V1 -0.00253 -0.00385 0.00704
V2 -0.00393 -0.00387 -0.00923
As1 -0.00286 0.01519 -0.00957
Nb1 -0.00336 0.01285 0.01141
Nb2 0.00065 0.00044 -0.00051
Cs1 -0.00075 0.00006 0.00068
Cs2 -0.00074 0.00032 -0.00048
Cs3 -0.00132 0.00011 -0.00009
Cs4 -0.00877 0.00056 0.00121
Cs5 -0.00045 -0.00012 -0.00041
Cs6 -0.00203 -0.00249 0.00188
Cs7 0.00081 0.00087 0.00117
Cs8 -0.00038 -0.00012 -0.00133
Cs9 0.05134 0.00052 0.00623
Cs10 0.00006 0.00039 -0.00028
Cs11 0.00195 -0.00122 0.00121
Cs12 0.00160 -0.00049 0.00003
Cs13 -0.00274 -0.00417 -0.00209
Cs14 -0.00148 0.00312 -0.00317
Cs15 0.00084 -0.00031 -0.00111

Cs9 moved by 0.00022 0.01500 -0.00002
O1 -0.00174 0.00729 -0.00608
O2 -0.00358 0.00013 -0.00042
O3 0.00027 -0.00017 0.00054
O4 0.00046 0.00547 -0.00190
O5 0.00151 0.00286 -0.00235
O6 0.00104 -0.00008 0.00009
O7 0.00050 -0.00389 -0.00070
O8 -0.00004 -0.00126 0.00048
O9 0.00415 -0.00263 -0.00094
O10 0.00737 0.00725 0.00668
O11 0.00076 0.00072 0.00207
O12 0.00132 -0.00044 0.00187
O13 0.00074 -0.00035 -0.00442
O14 0.00520 0.00639 -0.00301
O15 -0.00117 0.00019 0.00069
O16 0.00454 0.00142 0.00010
O17 -0.00124 0.00041 0.00024
O18 0.00082 0.00045 -0.00052
O19 0.00052 -0.00328 -0.00013
O20 -0.00053 -0.00132 0.00126
O21 -0.00121 0.00435 0.00123
O22 0.00007 0.00041 0.00161
O23 -0.00046 0.00170 0.00034
O24 -0.00070 -0.00034 -0.00027
Na1 0.00005 0.00074 0.00034
Na2 -0.00032 0.00121 -0.00064
Na3 -0.00029 -0.00075 -0.00034
P1 -0.00119 -0.00107 -0.00151
V1 0.00521 0.00468 -0.00864
V2 0.00173 0.00118 0.00619
As1 -0.01380 0.00397 -0.00908
Nb1 -0.01313 0.00307 0.01165
Nb2 0.00053 0.00020 -0.00132
Cs1 0.00065 0.00154 0.00079
Cs2 -0.00018 -0.00044 -0.00055
Cs3 -0.00043 -0.00025 0.00007
Cs4 0.00130 -0.00238 0.00081
Cs5 0.00028 0.00062 -0.00048
Cs6 0.00338 0.00226 -0.00235
Cs7 -0.00014 0.00009 0.00098
Cs8 -0.00035 -0.00002 -0.00090
Cs9 -0.00117 -0.05189 0.00932
Cs10 -0.00024 0.00132 -0.00047
Cs11 -0.00088 0.00912 0.00263
Cs12 0.00034 -0.00181 0.00044
Cs13 0.00280 0.00191 0.00186
Cs14 -0.00363 0.00167 -0.00389
Cs15 0.00087 -0.00022 -0.00139

Cs9 moved by -0.00022 -0.01500 0.00002
O1 -0.00121 -0.00799 0.00521
O2 0.00053 0.00000 0.00036
O3 0.00001 -0.00004 -0.00128
O4 0.00039 -0.00383 0.00040
O5 0.00052 -0.00041 0.00053
O6 0.00098 -0.00010 -0.00012
O7 -0.00046 0.00099 0.00072
O8 -0.00007 -0.00179 0.00027
O9 -0.00222 0.00087 -0.00133
O10 -0.00551 -0.00587 -0.00091
O11 0.00037 0.00079 0.00126
O12 -0.00171 0.00046 -0.00193
O13 -0.00250 0.00250 -0.00282
O14 -0.00710 -0.00812 0.00511
O15 -0.00146 0.00018 0.00031
O16 0.00072 -0.00104 -0.00055
O17 0.00359 -0.00034 -0.00075
O18 0.00058 0.00054 -0.00035
O19 -0.00034 0.00468 -0.00013
O20 -0.00054 -0.00047 0.00086
O21 0.00101 -0.00719 -0.00113
O22 -0.00133 -0.00101 -0.00290
O23 -0.00042 0.00095 0.00007
O24 -0.00338 0.00370 0.00438
Na1 0.00030 -0.00074 0.00044
Na2 0.00042 0.00001 -0.00016
Na3 0.00014 0.00017 0.00019
P1 -0.00060 -0.00019 -0.00095
V1 -0.00321 -0.00512 0.00851
V2 -0.00357 -0.00327 -0.00829
As1 0.01506 -0.00249 0.01164
Nb1 0.01411 -0.00594 -0.01144
Nb2 0.00068 0.00046 -0.00026
Cs1 0.00048 -0.00128 0.00008
Cs2 -0.00056 0.00052 -0.00014
Cs3 -0.00008 0.00098 0.00026
Cs4 -0.00085 0.00226 0.00018
Cs5 -0.00028 -0.00035 -0.00015
Cs6 -0.00277 -0.00181 0.00190
Cs7 0.00111 0.00040 -0.00101
Cs8 -0.00039 -0.00012 -0.00089
Cs9 0.00092 0.05229 -0.00722
Cs10 -0.00063 -0.00090 0.00021
Cs11 0.00028 -0.00937 -0.00048
Cs12 0.00026 0.00108 0.00074
Cs13 -0.00348 -0.00348 -0.00218
Cs14 0.00144 -0.00026 0.00497
Cs15 0.00080 -0.00029 -0.00123

Cs9 moved by 0.00407 0.00002 0.01444
O1 0.00065 -0.00430 0.00621
O2 -0.00482 -0.00020 -0.00061
O3 -0.00035 -0.00044 -0.00319
O4 0.00526 -0.00006 0.00597
O5 0.00070 0.00142 -0.00425
O6 0.00130 0.00007 -0.00179
O7 0.00039 -0.00406 -0.00110
O8 -0.00025 -0.00187 -0.00170
O9 -0.00180 0.00212 0.00308
O10 0.00884 0.00792 0.00945
O11 -0.00006 0.00030 -0.00129
O12 -0.00183 0.00199 -0.00236
O13 -0.00087 0.00103 0.00434
O14 -0.00427 -0.00533 0.00509
O15 -0.00155 0.00007 -0.00151
O16 0.00540 -0.00026 0.00222
O17 0.00246 0.00003 -0.00040
O18 0.00096 0.00082 -0.00269
O19 0.00031 0.00231 0.00007
O20 0.00002 -0.00017 -0.00158
O21 -0.00132 -0.00218 0.00417
O22 -0.00036 0.00010 -0.00277
O23 -0.00032 0.00098 -0.00157
O24 -0.00155 0.00112 0.00059
Na1 0.00042 -0.00009 0.00144
Na2 -0.00016 0.00053 0.00094
Na3 -0.00014 -0.00047 0.00171
P1 -0.00040 -0.00013 0.00266
V1 -0.00207 -0.00338 0.00406
V2 0.00388 0.00340 0.00789
As1 0.01420 -0.01524 0.00790
Nb1 -0.01021 0.00730 -0.00350
Nb2 0.00006 0.00016 0.00334
Cs1 0.00099 0.00020 -0.00185
Cs2 -0.00028 -0.00014 0.00159
Cs3 0.00011 0.00051 0.00206
Cs4 0.00298 -0.00006 -0.00336
Cs5 0.00017 0.00028 0.00112
Cs6 -0.00141 -0.00118 -0.00079
Cs7 -0.00125 0.00198 0.00257
Cs8 -0.00022 -0.00001 0.00088
Cs9 -0.01887 0.00775 -0.05561
Cs10 -0.00062 -0.00007 0.00169
Cs11 -0.00098 0.00021 -0.00283
Cs12 0.00038 -0.00005 0.00704
Cs13 0.00229 0.00219 -0.00051
Cs14 0.00341 -0.00491 0.00708
Cs15 0.00077 -0.00020 0.00009

Cs9 moved by -0.00407 -0.00002 -0.01444
O1 -0.00360 0.00347 -0.00687
O2 0.00174 0.00033 0.00055
O3 0.00063 0.00022 0.00244
O4 -0.00490 0.00181 -0.00781
O5 0.00129 0.00101 0.00240
O6 0.00072 -0.00026 0.00177
O7 -0.00035 0.00110 0.00114
O8 0.00015 -0.00116 0.00245
O9 0.00371 -0.00392 -0.00539
O10 -0.00680 -0.00621 -0.00358
O11 0.00120 0.00122 0.00462
O12 0.00146 -0.00200 0.00229
O13 -0.00089 0.00117 -0.01158
O14 0.00255 0.00369 -0.00322
O15 -0.00108 0.00031 0.00252
O16 -0.00011 0.00072 -0.00266
O17 -0.00016 0.00005 -0.00010
O18 0.00044 0.00018 0.00182
O19 -0.00014 -0.00094 -0.00030
O20 -0.00109 -0.00162 0.00369
O21 0.00118 -0.00065 -0.00413
O22 -0.00087 -0.00067 0.00152
O23 -0.00056 0.00167 0.00199
O24 -0.00250 0.00222 0.00348
Na1 -0.00007 0.00009 -0.00065
Na2 0.00025 0.00069 -0.00174
Na3 -0.00001 -0.00012 -0.00186
P1 -0.00139 -0.00115 -0.00512
V1 0.00412 0.00297 -0.00435
V2 -0.00565 -0.00539 -0.00993
As1 -0.01297 0.01708 -0.00525
Nb1 0.01102 -0.01023 0.00399
Nb2 0.00117 0.00051 -0.00491
Cs1 0.00014 0.00007 0.00271
Cs2 -0.00045 0.00021 -0.00228
Cs3 -0.00063 0.00022 -0.00172
Cs4 -0.00250 -0.00007 0.00435
Cs5 -0.00017 -0.00001 -0.00176
Cs6 0.00197 0.00162 0.00040
Cs7 0.00217 -0.00146 -0.00257
Cs8 -0.00053 -0.00012 -0.00266
Cs9 0.01870 -0.00791 0.05772
Cs10 -0.00025 0.00049 -0.00193
Cs11 0.00038 -0.00055 0.00490
Cs12 0.00022 -0.00069 -0.00599
Cs13 -0.00293 -0.00379 0.00024
Cs14 -0.00551 0.00612 -0.00586
Cs15 0.00090 -0.00032 -0.00272

Cs10 moved by 0.01500 -0.00002 0.00001
O1 0.00211 0.00010 -0.00044
O2 -0.00133 0.00006 0.00001
O3 -0.00116 0.00174 0.00175
O4 0.00062 -0.00072 0.00048
O5 0.00102 0.00126 -0.00147
O6 0.00504 0.00016 0.00068
O7 0.00001 -0.00154 -0.00015
O8 0.00026 0.00059 -0.00072
O9 0.00024 -0.00105 0.00112
O10 0.00077 0.00062 0.00239
O11 0.00018 0.00108 -0.00101
O12 0.00435 0.00017 0.00082
O13 -0.00148 0.00118 -0.00531
O14 -0.00078 -0.00077 0.00133
O15 0.00270 -0.00092 0.00103
O16 0.00605 0.00061 0.00028
O17 0.00122 0.00002 -0.00022
O18 0.00190 0.00221 -0.00253
O19 0.00011 0.00059 0.00001
O20 -0.00192 -0.00136 0.00285
O21 -0.00039 -0.00214 -0.00005
O22 -0.00070 -0.00021 -0.00017
O23 -0.00152 0.00290 0.00082
O24 -0.00636 -0.00127 -0.00097
Na1 0.00785 0.00006 0.00033
Na2 0.00059 0.00073 -0.00040
Na3 0.00062 -0.00037 -0.00003
P1 -0.00233 -0.00770 0.00848
V1 0.00095 -0.00014 -0.00058
V2 -0.00111 -0.00108 -0.00065
As1 0.00070 0.00704 -0.00877
Nb1 0.00156 0.00443 0.00729
Nb2 0.00409 -0.00667 -0.01085
Cs1 0.00086 0.00003 0.00039
Cs2 -0.00094 -0.00023 -0.00033
Cs3 0.00135 0.00020 0.00013
Cs4 0.00056 -0.00005 0.00045
Cs5 -0.00076 0.00041 -0.00042
Cs6 0.00423 -0.00287 0.00430
Cs7 0.00053 0.00018 -0.00028
Cs8 0.00146 0.00218 0.00256
Cs9 -0.00065 0.00047 0.00093
Cs10 -0.03300 0.00040 0.00278
Cs11 -0.00075 -0.00031 0.00105
Cs12 -0.00160 -0.00035 0.00046
Cs13 0.00149 -0.00305 -0.00336
Cs14 -0.00114 0.00070 0.00072
Cs15 0.00452 0.00265 -0.00473

Cs10 moved by -0.01500 0.00002 -0.00001
O1 -0.00496 -0.00122 -0.00007
O2 -0.00172 0.00007 -0.00007
O3 0.00166 -0.00203 -0.00252
O4 0.00022 0.00233 -0.00196
O5 0.00100 0.00119 -0.00034
O6 -0.00298 -0.00034 -0.00069
O7 0.00003 -0.00139 0.00019
O8 -0.00039 -0.00363 0.00148
O9 0.00165 -0.00073 -0.00341
O10 0.00081 0.00062 0.00308
O11 0.00095 0.00042 0.00434
O12 -0.00515 -0.00040 -0.00075
O13 -0.00030 0.00106 -0.00193
O14 -0.00078 -0.00072 0.00043
O15 -0.00535 0.00126 0.00002
O16 -0.00074 -0.00005 -0.00058
O17 0.00111 0.00005 -0.00029
O18 -0.00077 -0.00107 0.00156
O19 0.00006 0.00080 -0.00025
O20 0.00086 -0.00043 -0.00072
O21 0.00015 -0.00065 0.00019
O22 -0.00056 -0.00038 -0.00110
O23 0.00064 -0.00023 -0.00040
O24 0.00234 0.00460 0.00502
Na1 -0.00756 -0.00006 0.00046
Na2 -0.00049 0.00049 -0.00040
Na3 -0.00077 -0.00021 -0.00012
P1 0.00061 0.00648 -0.01101
V1 0.00109 -0.00028 0.00037
V2 -0.00074 -0.00100 -0.00147
As1 0.00078 -0.00553 0.01157
Nb1 -0.00082 -0.00734 -0.00688
Nb2 -0.00289 0.00725 0.00914
Cs1 0.00027 0.00024 0.00047
Cs2 0.00020 0.00031 -0.00035
Cs3 -0.00187 0.00053 0.00020
Cs4 -0.00011 -0.00008 0.00056
Cs5 0.00076 -0.00015 -0.00021
Cs6 -0.00362 0.00325 -0.00461
Cs7 0.00043 0.00031 0.00026
Cs8 -0.00221 -0.00236 -0.00441
Cs9 0.00033 0.00007 0.00103
Cs10 0.03250 0.00028 -0.00301
Cs11 0.00015 -0.00003 0.00103
Cs12 0.00220 -0.00039 0.00069
Cs13 -0.00211 0.00151 0.00313
Cs14 -0.00108 0.00068 0.00032
Cs15 -0.00280 -0.00310 0.00202

Cs10 moved by 0.00022 0.01500 -0.00002
O1 -0.00097 0.00195 -0.00249
O2 -0.00140 0.00006 0.00000
O3 0.00214 0.00129 -0.00084
O4 -0.00057 -0.00229 -0.00003
O5 0.00113 0.00090 -0.00118
O6 0.00141 0.00178 0.00003
O7 0.00005 -0.00118 0.00002
O8 0.00120 -0.00530 0.00097
O9 -0.00043 -0.00013 0.00121
O10 0.00081 0.00057 0.00298
O11 0.00224 0.00086 0.00456
O12 0.00028 0.00205 -0.00003
O13 -0.00137 0.00181 -0.00611
O14 -0.00087 -0.00087 0.00076
O15 -0.00280 0.00550 -0.00460
O16 0.00214 0.00584 0.00451
O17 0.00117 0.00003 -0.00021
O18 0.00290 0.00181 -0.00005
O19 -0.00002 0.00112 -0.00012
O20 0.00014 0.00144 -0.00065
O21 -0.00060 -0.00550 0.00022
O22 -0.00041 -0.00041 -0.00015
O23 0.00042 -0.00202 -0.00044
O24 -0.00502 0.00304 0.00113
Na1 0.00017 -0.00268 0.00058
Na2 -0.00017 0.00003 -0.00055
Na3 -0.00037 0.00046 -0.00025
P1 -0.00921 0.00660 -0.00975
V1 0.00090 -0.00060 -0.00030
V2 -0.00108 -0.00120 -0.00103
As1 0.00817 0.00661 -0.00709
Nb1 0.00808 0.00421 0.00764
Nb2 -0.00759 0.00408 0.00747
Cs1 0.00074 -0.00034 0.00032
Cs2 -0.00005 0.00117 -0.00058
Cs3 -0.00029 0.00233 0.00035
Cs4 0.00038 0.00043 0.00044
Cs5 0.00035 -0.00109 -0.00076
Cs6 -0.00276 0.00060 -0.00287
Cs7 0.00050 0.00036 0.00020
Cs8 0.00184 0.00030 0.00173
Cs9 -0.00035 0.00139 0.00074
Cs10 -0.00088 -0.04417 0.00385
Cs11 -0.00047 -0.00101 0.00080
Cs12 0.00057 0.00954 0.00066
Cs13 -0.00286 -0.00062 0.00245
Cs14 -0.00114 0.00079 0.00044
Cs15 0.00393 0.00052 -0.00394

Cs10 moved by -0.00022 -0.01500 0.00002
O1 -0.00194 -0.00323 0.00225
O2 -0.00165 0.00008 -0.00006
O3 -0.00183 -0.00158 0.00005
O4 0.00143 0.00388 -0.00146
O5 0.00089 0.00155 -0.00064
O6 0.00067 -0.00212 -0.00021
O7 -0.00001 -0.00175 0.00002
O8 -0.00129 0.00228 -0.00020
O9 0.00233 -0.00166 -0.00350
O10 0.00076 0.00067 0.00250
O11 -0.00110 0.00066 -0.00123
O12 -0.00078 -0.00214 0.00003
O13 -0.00042 0.00043 -0.00113
O14 -0.00069 -0.00061 0.00100
O15 0.00007 -0.00488 0.00527
O16 0.00321 -0.00498 -0.00444
O17 0.00115 0.00004 -0.00029
O18 -0.00153 -0.00073 -0.00087
O19 0.00019 0.00028 -0.00012
O20 -0.00120 -0.00323 0.00276
O21 0.00035 0.00271 -0.00010
O22 -0.00085 -0.00018 -0.00113
O23 -0.00130 0.00466 0.00086
O24 0.00093 0.00037 0.00298
Na1 0.00019 0.00268 0.00020
Na2 0.00027 0.00119 -0.00025
Na3 0.00022 -0.00104 0.00010
P1 0.00733 -0.00789 0.00721
V1 0.00115 0.00018 0.00010
V2 -0.00078 -0.00088 -0.00108
As1 -0.00680 -0.00501 0.00987
Nb1 -0.00718 -0.00718 -0.00721
Nb2 0.00888 -0.00338 -0.00912
Cs1 0.00039 0.00060 0.00055
Cs2 -0.00068 -0.00109 -0.00011
Cs3 -0.00023 -0.00160 -0.00001
Cs4 0.00007 -0.00055 0.00057
Cs5 -0.00035 0.00135 0.00013
Cs6 0.00334 -0.00012 0.00246
Cs7 0.00046 0.00014 -0.00022
Cs8 -0.00260 -0.00041 -0.00353
Cs9 0.00003 -0.00085 0.00123
Cs10 0.00011 0.04443 -0.00417
Cs11 -0.00013 0.00067 0.00128
Cs12 0.00002 -0.01034 0.00049
Cs13 0.00223 -0.00097 -0.00272
Cs14 -0.00108 0.00060 0.00060
Cs15 -0.00223 -0.00105 0.00128

Cs10 moved by 0.00407 0.00002 0.01444
O1 -0.00007 -0.00253 0.00574
O2 -0.00207 0.00005 -0.00162
O3 0.00199 0.00069 0.00691
O4 0.00206 0.00225 0.00011
O5 0.00149 0.00193 -0.00322
O6 0.00426 0.00009 0.00297
O7 -0.00015 -0.00195 -0.00163
O8 -0.00173 0.00191 0.00068
O9 0.00267 -0.00071 -0.00221
O10 -0.00004 0.00008 -0.00094
O11 -0.00172 0.00140 -0.00116
O12 0.00222 -0.00032 0.00511
O13 -0.00181 0.00130 -0.00730
O14 0.00028 -0.00001 -0.00221
O15 0.00005 -0.00404 0.00733
O16 0.00187 0.00351 0.00678
O17 0.00169 0.00007 -0.00181
O18 -0.00210 0.00115 0.00317
O19 0.00043 0.00066 -0.00161
O20 -0.00014 -0.00114 -0.00031
O21 -0.00088 -0.00363 0.00092
O22 -0.00146 -0.00083 -0.00306
O23 -0.00009 0.00020 0.00009
O24 -0.00669 0.00083 0.00538
Na1 0.00225 0.00022 -0.00299
Na2 0.00030 0.00050 0.00100
Na3 0.00022 -0.00041 0.00102
P1 0.00990 -0.01018 0.00523
V1 0.00057 -0.00018 0.00349
V2 -0.00067 -0.00099 0.00284
As1 -0.01006 -0.00463 0.00175
Nb1 0.01044 0.00680 0.00649
Nb2 -0.00919 0.00461 -0.00134
Cs1 0.00064 0.00002 0.00232
Cs2 -0.00062 -0.00026 0.00138
Cs3 0.00037 0.00006 -0.00293
Cs4 0.00023 -0.00005 0.00200
Cs5 -0.00041 0.00038 0.00401
Cs6 0.00604 -0.00328 0.00236
Cs7 0.00040 0.00037 0.00123
Cs8 0.00361 0.00313 0.00234
Cs9 -0.00014 0.00000 0.00274
Cs10 -0.00644 0.00367 -0.05277
Cs11 -0.00042 -0.00009 0.00443
Cs12 -0.00050 -0.00073 -0.00420
Cs13 -0.00359 0.00121 0.00085
Cs14 -0.00106 0.00080 0.00209
Cs15 -0.00193 -0.00190 -0.00142

Cs10 moved by -0.00407 -0.00002 -0.01444
O1 -0.00286 0.00111 -0.00584
O2 -0.00098 0.00009 0.00156
O3 -0.00169 -0.00093 -0.00769
O4 -0.00121 -0.00066 -0.00157
O5 0.00053 0.00052 0.00140
O6 -0.00218 -0.00049 -0.00324
O7 0.00019 -0.00097 0.00167
O8 0.00162 -0.00497 0.00006
O9 -0.00077 -0.00106 -0.00005
O10 0.00161 0.00117 0.00642
O11 0.00288 0.00010 0.00448
O12 -0.00261 0.00031 -0.00513
O13 0.00002 0.00092 0.00006
O14 -0.00183 -0.00148 0.00397
O15 -0.00281 0.00484 -0.00673
O16 0.00347 -0.00254 -0.00669
O17 0.00063 0.00000 0.00131
O18 0.00346 -0.00008 -0.00414
O19 -0.00026 0.00074 0.00137
O20 -0.00093 -0.00063 0.00240
O21 0.00064 0.00081 -0.00077
O22 0.00020 0.00023 0.00178
O23 -0.00078 0.00244 0.00032
O24 0.00258 0.00255 -0.00123
Na1 -0.00189 -0.00023 0.00379
Na2 -0.00021 0.00072 -0.00179
Na3 -0.00037 -0.00017 -0.00117
P1 -0.01184 0.00908 -0.00773
V1 0.00149 -0.00023 -0.00370
V2 -0.00118 -0.00110 -0.00495
As1 0.01143 0.00617 0.00087
Nb1 -0.00948 -0.00961 -0.00609
Nb2 0.01042 -0.00395 -0.00015
Cs1 0.00049 0.00024 -0.00146
Cs2 -0.00011 0.00035 -0.00206
Cs3 -0.00088 0.00068 0.00326
Cs4 0.00022 -0.00007 -0.00099
Cs5 0.00042 -0.00012 -0.00469
Cs6 -0.00534 0.00365 -0.00272
Cs7 0.00056 0.00012 -0.00125
Cs8 -0.00444 -0.00334 -0.00418
Cs9 -0.00018 0.00054 -0.00077
Cs10 0.00566 -0.00374 0.05243
Cs11 -0.00018 -0.00026 -0.00231
Cs12 0.00110 0.00002 0.00535
Cs13 0.00294 -0.00276 -0.00115
Cs14 -0.00117 0.00059 -0.00106
Cs15 0.00362 0.00138 -0.00118

Cs11 moved by 0.01500 -0.00002 0.00001
O1 0.00182 -0.00049 -0.00027
O2 -0.00478 0.00035 -0.00045
O3 0.00017 0.00001 0.00048
O4 0.00075 -0.00025 -0.00151
O5 0.00219 0.00255 -0.00264
O6 0.00086 -0.00009 0.00000
O7 0.00050 -0.00124 -0.00274
O8 -0.00008 -0.00144 0.00029
O9 0.00028 -0.00194 -0.00298
O10 0.00193 0.00127 0.00157
O11 0.00069 0.00069 0.00137
O12 -0.00033 -0.00019 -0.00175
O13 -0.00098 -0.00022 -0.00177
O14 0.00076 0.00213 0.00117
O15 -0.00135 0.00022 0.00049
O16 0.00651 -0.00036 0.00114
O17 -0.00268 0.00080 0.00012
O18 0.00071 0.00056 -0.00072
O19 0.00261 0.00053 -0.00170
O20 -0.00052 -0.00113 0.00175
O21 -0.00043 -0.00251 0.00041
O22 0.00104 0.00082 0.00182
O23 -0.00045 0.00152 0.00047
O24 -0.00373 0.00199 0.00342
Na1 0.00063 -0.00005 0.00043
Na2 -0.00121 0.00092 -0.00069
Na3 -0.00062 -0.00052 -0.00010
P1 -0.00087 -0.00076 -0.00096
V1 0.00635 -0.00827 -0.00857
V2 0.00304 -0.00548 0.00579
As1 0.00009 0.00538 0.00851
Nb1 0.00171 0.00341 -0.00747
Nb2 0.00071 0.00028 -0.00148
Cs1 0.00969 -0.00025 0.00085
Cs2 0.00010 -0.00026 -0.00037
Cs3 0.00013 0.00037 0.00015
Cs4 0.00182 -0.00021 0.00051
Cs5 0.00085 0.00043 -0.00039
Cs6 0.00282 -0.00164 -0.00347
Cs7 0.00013 0.00166 -0.00166
Cs8 -0.00038 -0.00003 -0.00052
Cs9 -0.00241 -0.00028 0.00091
Cs10 -0.00088 0.00005 -0.00011
Cs11 -0.02991 0.00218 0.00430
Cs12 0.00000 -0.00021 0.00056
Cs13 0.00257 -0.00393 0.00400
Cs14 -0.00070 0.00383 0.00348
Cs15 0.00085 -0.00022 -0.00165

Cs11 moved by -0.01500 0.00002 -0.00001
O1 -0.00470 -0.00068 -0.00021
O2 0.00174 -0.00021 0.00037
O3 0.00011 -0.00023 -0.00122
O4 0.00008 0.00185 0.00004
O5 -0.00017 -0.00009 0.00082
O6 0.00116 -0.00010 -0.00003
O7 -0.00040 -0.00171 0.00279
O8 -0.00003 -0.00160 0.00046
O9 0.00143 0.00009 0.00062
O10 -0.00027 -0.00010 0.00396
O11 0.00045 0.00082 0.00196
O12 -0.00007 0.00020 0.00168
O13 -0.00062 0.00256 -0.00550
O14 -0.00238 -0.00361 0.00063
O15 -0.00129 0.00015 0.00051
O16 -0.00120 0.00097 -0.00144
O17 0.00500 -0.00074 -0.00064
O18 0.00069 0.00044 -0.00015
O19 -0.00261 0.00095 0.00166
O20 -0.00055 -0.00066 0.00036
O21 0.00019 -0.00030 -0.00027
O22 -0.00229 -0.00142 -0.00310
O23 -0.00043 0.00113 -0.00005
O24 -0.00035 0.00137 0.00068
Na1 -0.00028 0.00005 0.00036
Na2 0.00130 0.00029 -0.00012
Na3 0.00048 -0.00007 -0.00005
P1 -0.00092 -0.00051 -0.00150
V1 -0.00429 0.00794 0.00848
V2 -0.00492 0.00335 -0.00785
As1 0.00143 -0.00384 -0.00584
Nb1 -0.00093 -0.00632 0.00773
Nb2 0.00051 0.00039 -0.00010
Cs1 -0.00852 0.00052 0.00005
Cs2 -0.00084 0.00034 -0.00031
Cs3 -0.00064 0.00036 0.00018
Cs4 -0.00137 0.00009 0.00050
Cs5 -0.00086 -0.00017 -0.00023
Cs6 -0.00224 0.00205 0.00299
Cs7 0.00084 -0.00117 0.00164
Cs8 -0.00036 -0.00011 -0.00126
Cs9 0.00209 0.00084 0.00106
Cs10 0.00001 0.00037 -0.00012
Cs11 0.02936 -0.00269 -0.00235
Cs12 0.00060 -0.00052 0.00060
Cs13 -0.00320 0.00242 -0.00437
Cs14 -0.00154 -0.00241 -0.00242
Cs15 0.00082 -0.00030 -0.00098

Cs11 moved by 0.00022 0.01500 -0.00002
O1 -0.00151 0.00110 0.00089
O2 0.00062 -0.00012 0.00046
O3 0.00003 -0.00004 -0.00089
O4 -0.00045 -0.00141 -0.00117
O5 0.00045 -0.00124 0.00073
O6 0.00098 -0.00008 -0.00001
O7 0.00028 0.00267 0.00192
O8 -0.00006 -0.00179 0.00036
O9 -0.00092 0.00031 -0.00190
O10 0.00176 0.00184 0.00546
O11 0.00037 0.00084 0.00125
O12 -0.00108 0.00026 -0.00176
O13 -0.00202 0.00211 -0.00260
O14 0.00045 -0.00119 -0.00104
O15 -0.00144 0.00016 0.00040
O16 0.00220 -0.00054 0.00294
O17 0.00336 -0.00060 -0.00077
O18 0.00061 0.00053 -0.00036
O19 0.00096 0.00584 -0.00130
O20 -0.00061 -0.00040 0.00109
O21 -0.00039 -0.00471 0.00020
O22 -0.00123 -0.00162 -0.00305
O23 -0.00045 0.00099 0.00025
O24 -0.00276 0.00288 0.00343
Na1 0.00029 -0.00058 0.00039
Na2 0.00052 -0.00036 0.00025
Na3 0.00013 0.00031 0.00013
P1 -0.00065 -0.00019 -0.00097
V1 -0.00633 0.00182 0.01049
V2 -0.00563 0.00024 -0.01029
As1 0.00576 0.00445 0.00699
Nb1 0.00515 0.00338 -0.00627
Nb2 0.00072 0.00042 -0.00070
Cs1 0.00068 -0.00229 0.00027
Cs2 -0.00053 0.00063 -0.00022
Cs3 -0.00010 0.00084 0.00017
Cs4 -0.00001 0.00166 0.00032
Cs5 -0.00040 -0.00049 -0.00016
Cs6 -0.00179 0.00028 0.00189
Cs7 0.00175 0.00148 -0.00223
Cs8 -0.00041 -0.00013 -0.00106
Cs9 0.00086 0.00945 0.00105
Cs10 -0.00058 -0.00063 0.00001
Cs11 0.00161 -0.03104 -0.00600
Cs12 0.00015 0.00026 0.00065
Cs13 -0.00338 -0.00016 -0.00316
Cs14 0.00221 0.00520 0.00520
Cs15 0.00081 -0.00030 -0.00122

Cs11 moved by -0.00022 -0.01500 0.00002
O1 -0.00138 -0.00236 -0.00151
O2 -0.00368 0.00025 -0.00052
O3 0.00025 -0.00017 0.00015
O4 0.00131 0.00300 -0.00030
O5 0.00157 0.00369 -0.00256
O6 0.00105 -0.00010 -0.00002
O7 -0.00021 -0.00566 -0.00187
O8 -0.00005 -0.00125 0.00039
O9 0.00279 -0.00214 -0.00043
O10 -0.00004 -0.00084 0.00009
O11 0.00076 0.00068 0.00208
O12 0.00069 -0.00025 0.00169
O13 0.00029 0.00022 -0.00469
O14 -0.00212 -0.00003 0.00284
O15 -0.00120 0.00021 0.00061
O16 0.00309 0.00118 -0.00322
O17 -0.00103 0.00068 0.00027
O18 0.00079 0.00046 -0.00051
O19 -0.00081 -0.00434 0.00105
O20 -0.00046 -0.00139 0.00102
O21 0.00013 0.00192 -0.00004
O22 -0.00002 0.00103 0.00177
O23 -0.00043 0.00166 0.00017
O24 -0.00132 0.00048 0.00066
Na1 0.00006 0.00058 0.00039
Na2 -0.00043 0.00157 -0.00107
Na3 -0.00028 -0.00089 -0.00028
P1 -0.00114 -0.00108 -0.00149
V1 0.00828 -0.00230 -0.01055
V2 0.00383 -0.00229 0.00827
As1 -0.00435 -0.00283 -0.00429
Nb1 -0.00426 -0.00634 0.00653
Nb2 0.00049 0.00025 -0.00088
Cs1 0.00046 0.00256 0.00059
Cs2 -0.00021 -0.00055 -0.00046
Cs3 -0.00041 -0.00010 0.00016
Cs4 0.00046 -0.00178 0.00069
Cs5 0.00039 0.00075 -0.00048
Cs6 0.00236 0.00019 -0.00231
Cs7 -0.00081 -0.00097 0.00223
Cs8 -0.00033 0.00000 -0.00073
Cs9 -0.00118 -0.00899 0.00087
Cs10 -0.00029 0.00105 -0.00025
Cs11 -0.00230 0.03067 0.00804
Cs12 0.00045 -0.00100 0.00049
Cs13 0.00273 -0.00144 0.00285
Cs14 -0.00435 -0.00375 -0.00405
Cs15 0.00087 -0.00021 -0.00141

Cs11 moved by 0.00407 0.00002 0.01444
O1 -0.00161 -0.00089 0.00265
O2 -0.00456 0.00048 -0.00019
O3 -0.00040 -0.00074 -0.00369
O4 -0.00089 -0.00154 -0.00068
O5 0.00141 0.00261 -0.00336
O6 0.00113 -0.00023 -0.00159
O7 -0.00394 0.00219 -0.00266
O8 -0.00005 -0.00161 -0.00134
O9 -0.00222 -0.00158 0.00133
O10 0.00149 0.00244 0.00880
O11 -0.00006 0.00020 -0.00119
O12 -0.00173 -0.00015 -0.00272
O13 0.00094 0.00113 0.00276
O14 -0.00085 -0.00378 0.00746
O15 -0.00153 0.00039 -0.00146
O16 0.00638 0.00408 -0.00195
O17 0.00307 -0.00059 -0.00006
O18 0.00100 0.00108 -0.00288
O19 0.00063 -0.00146 0.00406
O20 0.00018 0.00013 -0.00167
O21 0.00024 -0.00062 0.00025
O22 -0.00050 -0.00098 -0.00248
O23 -0.00035 0.00094 -0.00129
O24 -0.00191 0.00186 0.00063
Na1 0.00039 -0.00008 0.00174
Na2 -0.00031 0.00114 0.00337
Na3 -0.00011 -0.00040 0.00131
P1 -0.00056 -0.00066 0.00268
V1 -0.00472 0.00947 0.00110
V2 0.00617 -0.01107 0.00224
As1 0.00917 0.00745 0.00771
Nb1 -0.00672 -0.00581 -0.00063
Nb2 0.00029 0.00033 0.00339
Cs1 0.00283 0.00005 -0.00328
Cs2 -0.00032 -0.00009 0.00117
Cs3 -0.00020 0.00046 0.00168
Cs4 0.00073 0.00006 -0.00225
Cs5 0.00024 0.00034 0.00125
Cs6 -0.00261 0.00178 0.00117
Cs7 -0.00113 -0.00193 0.00165
Cs8 -0.00022 -0.00002 0.00089
Cs9 -0.00092 0.00162 -0.00284
Cs10 -0.00055 -0.00006 0.00323
Cs11 -0.00499 -0.00631 -0.03240
Cs12 0.00032 -0.00018 0.00232
Cs13 0.00459 -0.00483 0.00288
Cs14 0.00198 0.00566 0.00278
Cs15 0.00078 -0.00027 0.00011

Cs11 moved by -0.00407 -0.00002 -0.01444
O1 -0.00132 -0.00047 -0.00342
O2 0.00149 -0.00034 0.00013
O3 0.00067 0.00052 0.00294
O4 0.00175 0.00316 -0.00080
O5 0.00061 -0.00014 0.00153
O6 0.00089 0.00005 0.00157
O7 0.00402 -0.00514 0.00283
O8 -0.00007 -0.00143 0.00209
O9 0.00408 -0.00025 -0.00370
O10 0.00013 -0.00122 -0.00322
O11 0.00120 0.00132 0.00452
O12 0.00136 0.00016 0.00266
O13 -0.00270 0.00115 -0.01007
O14 -0.00075 0.00232 -0.00564
O15 -0.00110 -0.00001 0.00247
O16 -0.00114 -0.00348 0.00158
O17 -0.00076 0.00066 -0.00044
O18 0.00039 -0.00008 0.00202
O19 -0.00063 0.00291 -0.00407
O20 -0.00124 -0.00191 0.00378
O21 -0.00048 -0.00216 -0.00012
O22 -0.00073 0.00038 0.00123
O23 -0.00053 0.00172 0.00171
O24 -0.00216 0.00149 0.00345
Na1 -0.00005 0.00009 -0.00096
Na2 0.00040 0.00009 -0.00412
Na3 -0.00004 -0.00019 -0.00146
P1 -0.00123 -0.00061 -0.00514
V1 0.00672 -0.00983 -0.00138
V2 -0.00790 0.00881 -0.00431
As1 -0.00786 -0.00601 -0.00507
Nb1 0.00759 0.00286 0.00106
Nb2 0.00093 0.00033 -0.00497
Cs1 -0.00169 0.00023 0.00412
Cs2 -0.00041 0.00017 -0.00186
Cs3 -0.00032 0.00027 -0.00134
Cs4 -0.00028 -0.00019 0.00326
Cs5 -0.00024 -0.00007 -0.00189
Cs6 0.00321 -0.00134 -0.00158
Cs7 0.00206 0.00240 -0.00167
Cs8 -0.00052 -0.00011 -0.00268
Cs9 0.00061 -0.00109 0.00484
Cs10 -0.00032 0.00048 -0.00351
Cs11 0.00464 0.00614 0.03451
Cs12 0.00028 -0.00056 -0.00117
Cs13 -0.00532 0.00335 -0.00323
Cs14 -0.00415 -0.00417 -0.00171
Cs15 0.00089 -0.00024 -0.00274

Cs12 moved by 0.01500 -0.00002 0.00001
O1 0.00200 -0.00017 0.00006
O2 -0.00138 0.00006 -0.00009
O3 -0.00195 -0.00147 0.00109
O4 0.00211 0.00128 -0.00033
O5 0.00104 0.00141 -0.00154
O6 0.00339 -0.00046 0.00053
O7 0.00001 -0.00153 -0.00022
O8 0.00201 -0.00211 0.00097
O9 0.00057 0.00006 0.00029
O10 0.00070 0.00057 0.00226
O11 0.00003 -0.00044 -0.00021
O12 -0.00088 0.00253 0.00154
O13 -0.00152 0.00170 -0.00583
O14 -0.00067 -0.00067 0.00098
O15 0.00192 -0.00134 -0.00014
O16 0.00622 0.00146 -0.00065
O17 0.00122 0.00002 -0.00033
O18 -0.00052 -0.00211 -0.00149
O19 0.00011 0.00063 -0.00011
O20 -0.00128 -0.00152 0.00210
O21 -0.00155 0.00028 -0.00167
O22 -0.00076 -0.00028 -0.00050
O23 -0.00246 0.00071 0.00169
O24 -0.00417 0.00281 0.00201
Na1 0.00146 -0.00005 0.00025
Na2 0.00046 0.00068 -0.00032
Na3 0.00078 -0.00040 0.00038
P1 -0.00068 0.00690 0.00528
V1 0.00096 -0.00016 -0.00018
V2 -0.00108 -0.00109 -0.00049
As1 0.00075 -0.00669 -0.00671
Nb1 0.00336 -0.00941 0.00774
Nb2 0.00271 0.00439 -0.00609
Cs1 0.00082 -0.00003 0.00050
Cs2 -0.00142 -0.00014 -0.00023
Cs3 0.01094 0.00017 -0.00063
Cs4 0.00071 0.00009 0.00049
Cs5 -0.00042 0.00032 -0.00022
Cs6 0.00185 0.00171 0.00093
Cs7 0.00050 0.00022 -0.00015
Cs8 0.00039 -0.00145 0.00064
Cs9 -0.00146 0.00034 0.00143
Cs10 -0.00234 0.00050 -0.00043
Cs11 -0.00060 -0.00032 0.00115
Cs12 -0.02343 0.00328 -0.00061
Cs13 0.00033 0.00056 -0.00137
Cs14 -0.00114 0.00073 0.00084
Cs15 0.00234 -0.00155 -0.00261

Cs12 moved by -0.01500 0.00002 -0.00001
O1 -0.00488 -0.00097 -0.00051
O2 -0.00168 0.00007 0.00003
O3 0.00225 0.00124 -0.00181
O4 -0.00140 0.00037 -0.00103
O5 0.00098 0.00104 -0.00028
O6 -0.00133 0.00029 -0.00058
O7 0.00003 -0.00140 0.00025
O8 -0.00228 -0.00099 -0.00038
O9 0.00131 -0.00184 -0.00258
O10 0.00087 0.00067 0.00321
O11 0.00110 0.00195 0.00355
O12 0.00045 -0.00252 -0.00161
O13 -0.00027 0.00054 -0.00143
O14 -0.00089 -0.00081 0.00078
O15 -0.00459 0.00171 0.00114
O16 -0.00091 -0.00088 0.00040
O17 0.00111 0.00005 -0.00018
O18 0.00189 0.00313 0.00064
O19 0.00006 0.00077 -0.00014
O20 0.00022 -0.00027 0.00002
O21 0.00143 -0.00308 0.00188
O22 -0.00050 -0.00032 -0.00077
O23 0.00159 0.00192 -0.00125
O24 0.00010 0.00056 0.00206
Na1 -0.00111 0.00005 0.00054
Na2 -0.00036 0.00054 -0.00049
Na3 -0.00092 -0.00018 -0.00054
P1 -0.00106 -0.00823 -0.00781
V1 0.00109 -0.00025 -0.00003
V2 -0.00077 -0.00099 -0.00163
As1 0.00074 0.00831 0.00950
Nb1 -0.00259 0.00637 -0.00730
Nb2 -0.00155 -0.00367 0.00445
Cs1 0.00031 0.00030 0.00037
Cs2 0.00068 0.00022 -0.00043
Cs3 -0.01165 0.00056 0.00096
Cs4 -0.00026 -0.00021 0.00053
Cs5 0.00042 -0.00006 -0.00041
Cs6 -0.00129 -0.00124 -0.00133
Cs7 0.00045 0.00028 0.00012
Cs8 -0.00112 0.00132 -0.00244
Cs9 0.00114 0.00021 0.00052
Cs10 0.00146 -0.00008 0.00018
Cs11 0.00000 -0.00003 0.00094
Cs12 0.02442 -0.00399 0.00165
Cs13 -0.00093 -0.00214 0.00109
Cs14 -0.00108 0.00066 0.00020
Cs15 -0.00067 0.00101 -0.00004

Cs12 moved by 0.00022 0.01500 -0.00002
O1 -0.00076 -0.00067 -0.00198
O2 -0.00161 0.00010 -0.00005
O3 -0.00155 -0.00167 0.00060
O4 0.00144 0.00416 -0.00157
O5 0.00093 0.00152 -0.00077
O6 -0.00069 -0.00012 0.00124
O7 -0.00002 -0.00163 0.00006
O8 -0.00096 0.00152 -0.00010
O9 0.00209 -0.00160 -0.00293
O10 0.00078 0.00067 0.00257
O11 -0.00061 0.00024 -0.00031
O12 0.00239 -0.00164 -0.00161
O13 -0.00046 0.00041 -0.00147
O14 -0.00071 -0.00064 0.00098
O15 -0.00189 -0.00064 -0.00135
O16 0.00475 0.00076 0.00073
O17 0.00118 0.00002 -0.00028
O18 -0.00164 -0.00150 -0.00161
O19 0.00017 0.00037 -0.00010
O20 -0.00104 -0.00279 0.00242
O21 0.00077 0.00314 0.00026
O22 -0.00079 -0.00023 -0.00099
O23 -0.00132 0.00395 0.00087
O24 -0.00088 -0.00001 0.00238
Na1 0.00016 0.00160 0.00021
Na2 0.00022 0.00106 -0.00032
Na3 0.00025 -0.00084 0.00014
P1 0.00600 0.00125 0.00618
V1 0.00109 0.00011 0.00003
V2 -0.00082 -0.00099 -0.00108
As1 -0.00741 0.00297 0.01076
Nb1 -0.00789 -0.00029 -0.00728
Nb2 0.00628 0.00180 -0.00621
Cs1 0.00041 0.00050 0.00050
Cs2 -0.00067 -0.00122 0.00007
Cs3 0.00001 -0.00212 -0.00005
Cs4 0.00005 -0.00045 0.00056
Cs5 -0.00027 0.00089 -0.00018
Cs6 0.00171 0.00113 0.00096
Cs7 0.00047 0.00015 -0.00018
Cs8 -0.00175 0.00079 -0.00254
Cs9 -0.00006 -0.00117 0.00127
Cs10 -0.00043 0.01019 -0.00053
Cs11 -0.00015 0.00045 0.00120
Cs12 0.00356 -0.02149 0.00058
Cs13 0.00132 0.00058 -0.00164
Cs14 -0.00108 0.00063 0.00056
Cs15 -0.00057 0.00080 0.00001

Cs12 moved by -0.00022 -0.01500 0.00002
O1 -0.00211 -0.00036 0.00160
O2 -0.00144 0.00004 -0.00001
O3 0.00181 0.00147 -0.00133
O4 -0.00059 -0.00251 0.00010
O5 0.00109 0.00093 -0.00105
O6 0.00274 0.00004 -0.00135
O7 0.00006 -0.00129 -0.00002
O8 0.00084 -0.00461 0.00084
O9 -0.00019 -0.00017 0.00064
O10 0.00080 0.00057 0.00290
O11 0.00174 0.00126 0.00365
O12 -0.00276 0.00170 0.00153
O13 -0.00133 0.00183 -0.00578
O14 -0.00084 -0.00085 0.00078
O15 -0.00077 0.00090 0.00229
O16 0.00054 -0.00038 -0.00085
O17 0.00115 0.00005 -0.00023
O18 0.00306 0.00247 0.00077
O19 0.00000 0.00103 -0.00015
O20 -0.00002 0.00100 -0.00030
O21 -0.00100 -0.00598 -0.00009
O22 -0.00047 -0.00037 -0.00028
O23 0.00045 -0.00127 -0.00047
O24 -0.00321 0.00335 0.00169
Na1 0.00018 -0.00160 0.00058
Na2 -0.00012 0.00016 -0.00048
Na3 -0.00039 0.00026 -0.00029
P1 -0.00785 -0.00247 -0.00875
V1 0.00095 -0.00053 -0.00024
V2 -0.00103 -0.00109 -0.00104
As1 0.00876 -0.00146 -0.00793
Nb1 0.00877 -0.00261 0.00769
Nb2 -0.00503 -0.00116 0.00458
Cs1 0.00072 -0.00024 0.00037
Cs2 -0.00007 0.00131 -0.00074
Cs3 -0.00049 0.00285 0.00038
Cs4 0.00040 0.00033 0.00045
Cs5 0.00027 -0.00063 -0.00047
Cs6 -0.00114 -0.00069 -0.00136
Cs7 0.00049 0.00035 0.00016
Cs8 0.00100 -0.00093 0.00074
Cs9 -0.00026 0.00171 0.00067
Cs10 -0.00044 -0.00970 0.00028
Cs11 -0.00045 -0.00080 0.00089
Cs12 -0.00294 0.02076 0.00043
Cs13 -0.00195 -0.00214 0.00138
Cs14 -0.00115 0.00076 0.00047
Cs15 0.00227 -0.00131 -0.00266

Cs12 moved by 0.00407 0.00002 0.01444
O1 0.00039 -0.00299 0.00059
O2 -0.00220 0.00046 -0.00175
O3 0.00108 0.00092 0.00520
O4 0.00245 -0.00023 0.00111
O5 0.00145 0.00248 -0.00368
O6 0.00476 0.00184 0.00019
O7 0.00001 -0.00180 -0.00140
O8 -0.00088 -0.00319 0.00209
O9 0.00227 -0.00208 -0.00213
O10 -0.00039 -0.00051 -0.00149
O11 -0.00121 -0.00131 -0.00118
O12 0.00135 -0.00129 0.00486
O13 -0.00188 0.00231 -0.00751
O14 0.00063 0.00064 -0.00268
O15 -0.00099 -0.00388 0.00002
O16 0.00252 0.00258 0.00116
O17 0.00189 -0.00035 -0.00204
O18 -0.00195 -0.00308 0.00279
O19 0.00022 0.00075 -0.00136
O20 -0.00038 -0.00018 -0.00043
O21 -0.00365 -0.00015 -0.00029
O22 -0.00148 -0.00107 -0.00323
O23 0.00071 0.00196 -0.00042
O24 -0.00456 0.00373 0.00611
Na1 0.00055 0.00007 -0.00189
Na2 0.00031 0.00051 0.00089
Na3 0.00067 -0.00029 0.00159
P1 0.00708 0.01186 0.00374
V1 0.00040 -0.00022 0.00385
V2 -0.00063 -0.00131 0.00335
As1 -0.00844 0.00919 0.00165
Nb1 0.01044 -0.01225 0.00689
Nb2 -0.00623 -0.00410 -0.00199
Cs1 0.00065 -0.00002 0.00208
Cs2 -0.00125 0.00007 0.00528
Cs3 0.00366 0.00005 -0.00538
Cs4 0.00023 -0.00001 0.00232
Cs5 -0.00024 0.00037 0.00143
Cs6 0.00223 0.00213 -0.00043
Cs7 0.00035 0.00029 0.00135
Cs8 0.00172 -0.00244 0.00065
Cs9 0.00001 0.00014 0.00752
Cs10 -0.00106 0.00037 -0.00495
Cs11 -0.00040 -0.00013 0.00283
Cs12 -0.00716 0.00076 -0.02552
Cs13 -0.00190 -0.00219 -0.00015
Cs14 -0.00099 0.00080 0.00228
Cs15 -0.00018 0.00077 -0.00191

Cs12 moved by -0.00407 -0.00002 -0.01444
O1 -0.00326 0.00193 -0.00092
O2 -0.00086 -0.00033 0.00170
O3 -0.00079 -0.00112 -0.00598
O4 -0.00167 0.00187 -0.00247
O5 0.00058 -0.00003 0.00187
O6 -0.00272 -0.00195 -0.00034
O7 0.00003 -0.00114 0.00144
O8 0.00056 0.00006 -0.00158
O9 -0.00038 0.00031 -0.00013
O10 0.00196 0.00174 0.00696
O11 0.00236 0.00284 0.00451
O12 -0.00176 0.00132 -0.00490
O13 0.00009 -0.00007 0.00026
O14 -0.00218 -0.00211 0.00444
O15 -0.00171 0.00424 0.00091
O16 0.00281 -0.00209 -0.00129
O17 0.00044 0.00042 0.00154
O18 0.00336 0.00410 -0.00371
O19 -0.00005 0.00065 0.00112
O20 -0.00067 -0.00160 0.00253
O21 0.00348 -0.00270 0.00058
O22 0.00022 0.00048 0.00196
O23 -0.00159 0.00069 0.00081
O24 0.00047 -0.00037 -0.00200
Na1 -0.00021 -0.00007 0.00268
Na2 -0.00021 0.00070 -0.00169
Na3 -0.00083 -0.00030 -0.00174
P1 -0.00898 -0.01334 -0.00626
V1 0.00166 -0.00020 -0.00406
V2 -0.00123 -0.00077 -0.00547
As1 0.00983 -0.00759 0.00099
Nb1 -0.00947 0.00911 -0.00648
Nb2 0.00746 0.00478 0.00048
Cs1 0.00048 0.00028 -0.00122
Cs2 0.00053 0.00001 -0.00604
Cs3 -0.00417 0.00068 0.00573
Cs4 0.00022 -0.00011 -0.00132
Cs5 0.00025 -0.00011 -0.00207
Cs6 -0.00166 -0.00166 0.00000
Cs7 0.00061 0.00021 -0.00137
Cs8 -0.00250 0.00235 -0.00244
Cs9 -0.00034 0.00040 -0.00546
Cs10 0.00018 0.00003 0.00471
Cs11 -0.00020 -0.00021 -0.00074
Cs12 0.00794 -0.00125 0.02658
Cs13 0.00128 0.00062 -0.00015
Cs14 -0.00123 0.00059 -0.00124
Cs15 0.00185 -0.00128 -0.00070

Cs13 moved by 0.01500 -0.00002 0.00001
O1 0.00000 0.00121 -0.00005
O2 -0.00222 -0.00009 0.00040
O3 -0.00073 -0.00024 -0.00121
O4 0.00309 0.00057 -0.00093
O5 0.00098 0.00125 -0.00096
O6 0.00023 0.00006 0.00055
O7 -0.00033 -0.00136 -0.00007
O8 0.00052 -0.00152 0.00018
O9 0.00359 -0.00246 -0.00153
O10 -0.00037 0.00049 0.00197
O11 0.00073 0.00081 0.00141
O12 0.00217 -0.00123 -0.00008
O13 -0.00734 0.00213 -0.00407
O14 0.00099 -0.00068 -0.00157
O15 -0.00053 0.00004 0.00098
O16 0.00763 -0.00023 -0.00491
O17 0.00245 -0.00011 0.00027
O18 0.00254 0.00073 -0.00148
O19 0.00062 0.00108 -0.00026
O20 -0.00054 -0.00090 0.00090
O21 -0.00391 -0.00221 0.00010
O22 -0.00085 -0.00043 -0.00109
O23 -0.00067 0.00151 -0.00003
O24 -0.00584 0.00515 0.00611
Na1 0.00069 0.00266 0.00456
Na2 0.00010 0.00060 -0.00025
Na3 -0.00006 -0.00029 0.00005
P1 -0.00225 -0.00093 -0.00080
V1 -0.00048 -0.00072 0.00138
V2 -0.00013 -0.00103 -0.00070
As1 -0.00446 0.00171 0.00176
Nb1 0.03650 -0.00313 0.00131
Nb2 0.00169 0.00024 -0.00037
Cs1 0.00101 0.00185 -0.00290
Cs2 -0.00038 0.00006 -0.00043
Cs3 -0.00022 -0.00232 0.00282
Cs4 0.00058 -0.00254 -0.00210
Cs5 -0.00003 0.00010 -0.00047
Cs6 0.00237 0.00165 -0.00007
Cs7 0.00030 0.00025 0.00008
Cs8 -0.00061 -0.00008 -0.00084
Cs9 0.00227 0.00340 0.00302
Cs10 0.00136 -0.00239 -0.00406
Cs11 0.00259 -0.00330 0.00543
Cs12 0.00092 0.00127 -0.00127
Cs13 -0.04456 -0.00104 -0.00030
Cs14 -0.00067 0.00066 0.00047
Cs15 0.00125 -0.00024 -0.00093

Cs13 moved by -0.01500 0.00002 -0.00001
O1 -0.00279 -0.00235 -0.00042
O2 -0.00084 0.00023 -0.00046
O3 0.00100 0.00003 0.00048
O4 -0.00222 0.00105 -0.00057
O5 0.00104 0.00120 -0.00086
O6 0.00179 -0.00025 -0.00057
O7 0.00037 -0.00157 0.00011
O8 -0.00063 -0.00151 0.00057
O9 -0.00170 0.00066 -0.00075
O10 0.00193 0.00075 0.00349
O11 0.00041 0.00070 0.00191
O12 -0.00255 0.00122 -0.00003
O13 0.00548 0.00010 -0.00327
O14 -0.00252 -0.00079 0.00340
O15 -0.00209 0.00033 0.00004
O16 -0.00109 0.00092 0.00438
O17 -0.00014 0.00018 -0.00077
O18 -0.00114 0.00027 0.00057
O19 -0.00045 0.00030 0.00002
O20 -0.00053 -0.00089 0.00122
O21 0.00365 -0.00068 0.00004
O22 -0.00039 -0.00016 -0.00016
O23 -0.00021 0.00115 0.00045
O24 0.00134 -0.00182 -0.00216
Na1 -0.00029 -0.00267 -0.00379
Na2 0.00000 0.00062 -0.00055
Na3 -0.00009 -0.00030 -0.00020
P1 0.00042 -0.00036 -0.00163
V1 0.00254 0.00032 -0.00163
V2 -0.00172 -0.00105 -0.00141
As1 0.00582 -0.00011 0.00099
Nb1 -0.03574 0.00031 -0.00096
Nb2 -0.00046 0.00042 -0.00122
Cs1 0.00016 -0.00159 0.00377
Cs2 -0.00036 0.00002 -0.00026
Cs3 -0.00026 0.00307 -0.00249
Cs4 -0.00008 0.00242 0.00312
Cs5 0.00003 0.00016 -0.00017
Cs6 -0.00180 -0.00122 -0.00034
Cs7 0.00066 0.00025 -0.00010
Cs8 -0.00014 -0.00005 -0.00095
Cs9 -0.00260 -0.00281 -0.00102
Cs10 -0.00224 0.00276 0.00375
Cs11 -0.00318 0.00289 -0.00325
Cs12 -0.00035 -0.00198 0.00239
Cs13 0.04311 -0.00061 0.00046
Cs14 -0.00155 0.00073 0.00058
Cs15 0.00043 -0.00027 -0.00171

Cs13 moved by 0.00022 0.01500 -0.00002
O1 -0.00107 -0.00651 -0.00056
O2 -0.00157 -0.00046 0.00003
O3 0.00001 -0.00102 -0.00107
O4 0.00042 -0.00157 -0.00091
O5 0.00099 0.00113 -0.00089
O6 0.00106 -0.00055 -0.00006
O7 0.00008 -0.00197 0.00028
O8 -0.00018 -0.00078 0.00089
O9 0.00183 -0.00432 -0.00266
O10 0.00062 -0.00053 0.00206
O11 0.00060 0.00098 0.00158
O12 0.00058 -0.00734 -0.00081
O13 -0.00181 0.00324 -0.00408
O14 -0.00069 0.00105 -0.00113
O15 -0.00140 0.00074 0.00036
O16 0.00248 0.00195 -0.00052
O17 0.00148 0.00051 -0.00035
O18 0.00088 0.00218 -0.00106
O19 0.00004 0.00205 0.00050
O20 -0.00055 -0.00089 0.00103
O21 0.00171 -0.00038 0.00008
O22 -0.00074 -0.00032 -0.00085
O23 -0.00015 0.00075 0.00057
O24 -0.00373 0.00450 0.00285
Na1 0.00257 0.00088 0.00475
Na2 0.00007 0.00054 -0.00043
Na3 -0.00006 -0.00028 -0.00015
P1 -0.00102 -0.00180 -0.00107
V1 0.00051 -0.00179 0.00107
V2 -0.00084 -0.00039 -0.00077
As1 -0.00032 0.02774 0.00241
Nb1 0.00219 -0.00673 -0.00002
Nb2 0.00054 0.00117 -0.00041
Cs1 0.00218 0.00062 -0.00291
Cs2 -0.00038 0.00007 -0.00037
Cs3 -0.00276 0.00343 -0.00430
Cs4 -0.00253 0.00310 0.00464
Cs5 -0.00003 0.00007 -0.00039
Cs6 0.00153 0.00229 0.00002
Cs7 0.00048 0.00051 -0.00005
Cs8 -0.00034 0.00021 -0.00071
Cs9 0.00326 0.00296 0.00319
Cs10 -0.00268 0.00040 0.00252
Cs11 -0.00342 0.00049 -0.00223
Cs12 0.00167 0.00098 -0.00131
Cs13 -0.00122 -0.02668 0.00198
Cs14 -0.00108 0.00037 0.00056
Cs15 0.00081 -0.00059 -0.00127

Cs13 moved by -0.00022 -0.01500 0.00002
O1 -0.00185 0.00537 0.00011
O2 -0.00149 0.00059 -0.00010
O3 0.00028 0.00080 0.00033
O4 0.00049 0.00381 -0.00061
O5 0.00104 0.00133 -0.00093
O6 0.00097 0.00036 0.00003
O7 -0.00004 -0.00096 -0.00024
O8 0.00007 -0.00224 -0.00013
O9 0.00006 0.00217 0.00045
O10 0.00095 0.00176 0.00340
O11 0.00054 0.00054 0.00174
O12 -0.00097 0.00729 0.00079
O13 0.00001 -0.00102 -0.00311
O14 -0.00086 -0.00252 0.00293
O15 -0.00122 -0.00037 0.00065
O16 0.00277 -0.00137 0.00026
O17 0.00084 -0.00044 -0.00016
O18 0.00052 -0.00119 0.00014
O19 0.00013 -0.00066 -0.00074
O20 -0.00052 -0.00090 0.00109
O21 -0.00194 -0.00233 0.00005
O22 -0.00051 -0.00028 -0.00042
O23 -0.00073 0.00190 -0.00014
O24 -0.00036 -0.00115 0.00124
Na1 -0.00224 -0.00083 -0.00398
Na2 0.00003 0.00068 -0.00037
Na3 -0.00008 -0.00030 -0.00001
P1 -0.00080 0.00049 -0.00135
V1 0.00154 0.00138 -0.00130
V2 -0.00102 -0.00169 -0.00134
As1 0.00183 -0.02625 0.00027
Nb1 -0.00134 0.00369 0.00033
Nb2 0.00068 -0.00050 -0.00117
Cs1 -0.00107 -0.00033 0.00380
Cs2 -0.00036 0.00000 -0.00031
Cs3 0.00220 -0.00268 0.00455
Cs4 0.00292 -0.00319 -0.00355
Cs5 0.00002 0.00020 -0.00024
Cs6 -0.00099 -0.00184 -0.00045
Cs7 0.00049 -0.00002 0.00003
Cs8 -0.00041 -0.00034 -0.00108
Cs9 -0.00352 -0.00242 -0.00118
Cs10 0.00182 0.00006 -0.00277
Cs11 0.00285 -0.00080 0.00435
Cs12 -0.00106 -0.00174 0.00243
Cs13 0.00060 0.02485 -0.00238
Cs14 -0.00114 0.00102 0.00048
Cs15 0.00087 0.00007 -0.00136

Cs13 moved by 0.00407 0.00002 0.01444
O1 -0.00100 -0.00008 0.00247
O2 -0.00153 0.00023 -0.00089
O3 -0.00059 -0.00052 -0.00161
O4 0.00109 0.00078 0.00252
O5 0.00128 0.00173 -0.00236
O6 0.00099 -0.00022 -0.00087
O7 -0.00011 -0.00144 -0.00093
O8 0.00050 -0.00035 -0.00145
O9 0.00099 -0.00098 0.00278
O10 0.00036 0.00056 0.00135
O11 0.00023 0.00063 -0.00179
O12 0.00101 -0.00240 0.00303
O13 -0.00042 0.00021 0.00105
O14 -0.00047 -0.00086 -0.00452
O15 0.00023 0.00040 -0.00129
O16 0.00028 -0.00015 0.00149
O17 0.00279 -0.00040 -0.00152
O18 0.00193 0.00122 -0.00643
O19 0.00001 0.00185 -0.00141
O20 -0.00035 -0.00045 -0.00060
O21 -0.00150 -0.00097 0.00186
O22 -0.00200 -0.00117 -0.00370
O23 -0.00067 0.00131 -0.00093
O24 -0.00286 0.00405 0.00814
Na1 0.00361 0.00456 0.00484
Na2 0.00039 0.00050 0.00081
Na3 0.00023 -0.00036 0.00116
P1 -0.00341 -0.00279 0.00551
V1 -0.00011 -0.00102 0.00640
V2 -0.00111 -0.00139 0.00074
As1 -0.00057 0.00057 -0.00556
Nb1 0.01062 -0.00291 -0.00725
Nb2 0.00075 0.00023 0.00148
Cs1 -0.00171 -0.00179 0.00249
Cs2 -0.00060 0.00001 0.00101
Cs3 0.00191 -0.00426 0.00289
Cs4 -0.00213 0.00290 0.00142
Cs5 -0.00024 0.00018 0.00105
Cs6 0.00090 0.00073 -0.00158
Cs7 0.00049 0.00030 0.00083
Cs8 -0.00045 0.00014 0.00013
Cs9 0.00238 0.00305 0.00062
Cs10 -0.00305 0.00204 0.00071
Cs11 0.00456 -0.00401 0.00418
Cs12 -0.00071 -0.00136 0.00042
Cs13 -0.01239 0.00126 -0.01765
Cs14 -0.00088 0.00078 0.00114
Cs15 0.00132 -0.00033 -0.00017

Cs13 moved by -0.00407 -0.00002 -0.01444
O1 -0.00184 -0.00107 -0.00293
O2 -0.00153 -0.00010 0.00083
O3 0.00087 0.00031 0.00086
O4 -0.00024 0.00081 -0.00400
O5 0.00074 0.00072 0.00054
O6 0.00103 0.00003 0.00084
O7 0.00015 -0.00148 0.00097
O8 -0.00061 -0.00270 0.00221
O9 0.00090 -0.00080 -0.00506
O10 0.00122 0.00068 0.00414
O11 0.00090 0.00088 0.00512
O12 -0.00141 0.00239 -0.00315
O13 -0.00138 0.00201 -0.00826
O14 -0.00106 -0.00061 0.00635
O15 -0.00289 -0.00003 0.00230
O16 0.00499 0.00073 -0.00175
O17 -0.00044 0.00046 0.00101
O18 -0.00054 -0.00023 0.00554
O19 0.00015 -0.00044 0.00116
O20 -0.00071 -0.00133 0.00271
O21 0.00126 -0.00182 -0.00173
O22 0.00074 0.00056 0.00242
O23 -0.00021 0.00133 0.00134
O24 -0.00142 -0.00074 -0.00418
Na1 -0.00332 -0.00466 -0.00412
Na2 -0.00029 0.00072 -0.00161
Na3 -0.00037 -0.00022 -0.00131
P1 0.00164 0.00154 -0.00802
V1 0.00215 0.00060 -0.00655
V2 -0.00074 -0.00069 -0.00287
As1 0.00201 0.00101 0.00829
Nb1 -0.00990 -0.00005 0.00761
Nb2 0.00046 0.00044 -0.00305
Cs1 0.00279 0.00201 -0.00160
Cs2 -0.00014 0.00007 -0.00169
Cs3 -0.00247 0.00511 -0.00260
Cs4 0.00255 -0.00298 -0.00042
Cs5 0.00024 0.00008 -0.00169
Cs6 -0.00034 -0.00028 0.00117
Cs7 0.00047 0.00020 -0.00085
Cs8 -0.00030 -0.00027 -0.00191
Cs9 -0.00268 -0.00247 0.00132
Cs10 0.00221 -0.00163 -0.00094
Cs11 -0.00504 0.00357 -0.00202
Cs12 0.00131 0.00063 0.00075
Cs13 0.01209 -0.00270 0.01741
Cs14 -0.00134 0.00061 -0.00011
Cs15 0.00034 -0.00018 -0.00246

Cs14 moved by 0.01500 -0.00002 0.00001
O1 -0.00197 -0.00044 -0.00079
O2 0.00044 -0.00139 -0.00017
O3 0.00014 -0.00009 -0.00019
O4 -0.00022 0.00081 -0.00058
O5 0.00371 0.00260 -0.00175
O6 0.00024 -0.00020 -0.00054
O7 0.00218 -0.00177 -0.00018
O8 0.00048 -0.00131 0.00058
O9 0.00008 -0.00085 -0.00057
O10 0.00286 0.00088 0.00260
O11 0.00268 0.00070 0.00287
O12 -0.00034 0.00003 0.00001
O13 0.00134 0.00112 -0.00171
O14 -0.00600 -0.00191 0.00169
O15 -0.00048 0.00027 0.00021
O16 0.00370 0.00032 -0.00042
O17 -0.00469 0.00229 0.00036
O18 0.00085 0.00056 -0.00014
O19 -0.00339 0.00025 -0.00028
O20 -0.00118 -0.00127 0.00180
O21 0.00026 -0.00203 0.00014
O22 -0.00490 -0.00217 -0.00326
O23 -0.00102 0.00166 0.00059
O24 -0.00238 0.00193 0.00251
Na1 0.00021 0.00000 0.00030
Na2 0.00153 0.00493 -0.00431
Na3 -0.00006 -0.00213 -0.00454
P1 -0.00223 -0.00113 -0.00203
V1 0.03323 0.00142 -0.00039
V2 -0.00563 0.00003 0.00000
As1 0.00167 0.00073 0.00119
Nb1 -0.00080 -0.00087 -0.00158
Nb2 0.00165 0.00038 -0.00117
Cs1 0.00340 -0.00379 -0.00155
Cs2 0.00210 0.00238 0.00378
Cs3 -0.00022 0.00037 0.00002
Cs4 0.00403 0.00310 -0.00355
Cs5 0.00168 -0.00225 0.00184
Cs6 0.00002 0.00020 -0.00030
Cs7 0.00210 -0.00125 -0.00037
Cs8 -0.00068 -0.00004 -0.00100
Cs9 0.00021 -0.00226 0.00553
Cs10 -0.00046 0.00018 -0.00006
Cs11 0.00014 0.00308 0.00409
Cs12 0.00027 -0.00033 0.00071
Cs13 0.00013 -0.00076 -0.00003
Cs14 -0.03592 -0.00175 0.00238
Cs15 0.00122 -0.00022 -0.00172

Cs14 moved by -0.01500 0.00002 -0.00001
O1 -0.00089 -0.00070 0.00033
O2 -0.00341 0.00152 0.00011
O3 0.00013 -0.00012 -0.00056
O4 0.00106 0.00080 -0.00089
O5 -0.00169 -0.00012 -0.00007
O6 0.00179 0.00001 0.00051
O7 -0.00214 -0.00117 0.00022
O8 -0.00059 -0.00172 0.00019
O9 0.00181 -0.00094 -0.00171
O10 -0.00128 0.00040 0.00283
O11 -0.00155 0.00081 0.00051
O12 -0.00005 -0.00002 -0.00008
O13 -0.00311 0.00111 -0.00559
O14 0.00424 0.00043 0.00013
O15 -0.00214 0.00010 0.00080
O16 0.00155 0.00026 0.00013
O17 0.00770 -0.00225 -0.00083
O18 0.00054 0.00043 -0.00071
O19 0.00356 0.00124 0.00004
O20 0.00011 -0.00051 0.00031
O21 -0.00050 -0.00076 0.00000
O22 0.00332 0.00158 0.00204
O23 0.00014 0.00099 -0.00018
O24 -0.00169 0.00143 0.00158
Na1 0.00014 0.00000 0.00049
Na2 -0.00138 -0.00376 0.00354
Na3 -0.00003 0.00156 0.00439
P1 0.00040 -0.00016 -0.00047
V1 -0.03141 -0.00196 0.00020
V2 0.00368 -0.00219 -0.00210
As1 -0.00022 0.00084 0.00153
Nb1 0.00163 -0.00210 0.00196
Nb2 -0.00043 0.00028 -0.00040
Cs1 -0.00227 0.00398 0.00237
Cs2 -0.00284 -0.00225 -0.00438
Cs3 -0.00030 0.00036 0.00031
Cs4 -0.00354 -0.00314 0.00446
Cs5 -0.00170 0.00247 -0.00244
Cs6 0.00053 0.00025 -0.00012
Cs7 -0.00113 0.00177 0.00035
Cs8 -0.00006 -0.00009 -0.00080
Cs9 -0.00049 0.00282 -0.00358
Cs10 -0.00041 0.00024 -0.00019
Cs11 -0.00070 -0.00346 -0.00202
Cs12 0.00033 -0.00040 0.00044
Cs13 -0.00075 -0.00081 -0.00027
Cs14 0.03357 0.00329 -0.00144
Cs15 0.00046 -0.00030 -0.00090

Cs14 moved by 0.00022 0.01500 -0.00002
O1 -0.00143 -0.00130 -0.00045
O2 -0.00286 -0.00293 -0.00023
O3 0.00010 -0.00022 -0.00064
O4 0.00053 0.00026 -0.00028
O5 -0.00147 0.00263 0.00398
O6 0.00098 -0.00063 -0.00012
O7 0.00294 -0.01216 -0.00164
O8 0.00003 -0.00028 0.00005
O9 0.00107 -0.00177 -0.00184
O10 0.00012 -0.00543 0.00365
O11 0.00078 0.00241 0.00321
O12 -0.00019 -0.00017 -0.00021
O13 -0.00077 0.00324 -0.00590
O14 -0.00034 0.00159 0.00052
O15 -0.00095 0.00081 0.00079
O16 0.00202 0.00061 -0.00029
O17 0.00141 0.00183 0.00000
O18 0.00076 0.00063 -0.00004
O19 -0.00177 0.00178 0.00026
O20 -0.00057 -0.00173 0.00134
O21 -0.00009 -0.00016 0.00039
O22 0.00050 0.00232 0.00007
O23 -0.00027 0.00081 -0.00044
O24 -0.00176 0.00142 0.00160
Na1 0.00017 0.00011 0.00049
Na2 0.00420 0.00379 -0.00472
Na3 -0.00188 -0.00106 0.00368
P1 -0.00158 -0.00232 -0.00274
V1 0.00214 -0.00431 -0.00064
V2 0.00077 0.02693 0.00124
As1 0.00069 0.00181 0.00166
Nb1 0.00094 -0.00296 0.00200
Nb2 0.00056 0.00130 -0.00050
Cs1 -0.00306 0.00385 0.00240
Cs2 0.00214 -0.00022 0.00247
Cs3 -0.00030 0.00029 0.00029
Cs4 0.00330 0.00034 -0.00236
Cs5 -0.00235 0.00195 -0.00239
Cs6 0.00031 0.00057 -0.00023
Cs7 -0.00102 0.00224 0.00020
Cs8 -0.00032 0.00060 -0.00051
Cs9 -0.00260 0.00122 -0.00402
Cs10 -0.00043 0.00031 -0.00002
Cs11 0.00279 0.00428 0.00526
Cs12 0.00033 -0.00044 0.00068
Cs13 -0.00034 -0.00111 -0.00004
Cs14 -0.00418 -0.03021 -0.00467
Cs15 0.00092 -0.00051 -0.00131

Cs14 moved by -0.00022 -0.01500 0.00002
O1 -0.00143 0.00016 -0.00001
O2 -0.00027 0.00305 0.00016
O3 0.00017 0.00001 -0.00012
O4 0.00031 0.00135 -0.00121
O5 0.00346 0.00035 -0.00557
O6 0.00104 0.00045 0.00008
O7 -0.00291 0.00893 0.00173
O8 -0.00014 -0.00275 0.00070
O9 0.00082 -0.00001 -0.00044
O10 0.00144 0.00672 0.00192
O11 0.00037 -0.00091 0.00016
O12 -0.00020 0.00018 0.00013
O13 -0.00101 -0.00102 -0.00142
O14 -0.00124 -0.00307 0.00122
O15 -0.00167 -0.00044 0.00022
O16 0.00322 -0.00003 0.00000
O17 0.00091 -0.00177 -0.00051
O18 0.00064 0.00037 -0.00082
O19 0.00195 -0.00046 -0.00050
O20 -0.00049 -0.00005 0.00076
O21 -0.00015 -0.00263 -0.00026
O22 -0.00177 -0.00289 -0.00133
O23 -0.00061 0.00185 0.00086
O24 -0.00232 0.00193 0.00247
Na1 0.00018 -0.00010 0.00030
Na2 -0.00418 -0.00255 0.00398
Na3 0.00173 0.00042 -0.00383
P1 -0.00023 0.00102 0.00026
V1 -0.00006 0.00398 0.00042
V2 -0.00252 -0.02870 -0.00331
As1 0.00076 -0.00024 0.00106
Nb1 -0.00011 -0.00001 -0.00161
Nb2 0.00065 -0.00064 -0.00107
Cs1 0.00428 -0.00360 -0.00159
Cs2 -0.00286 0.00026 -0.00314
Cs3 -0.00022 0.00044 0.00005
Cs4 -0.00281 -0.00050 0.00335
Cs5 0.00239 -0.00168 0.00178
Cs6 0.00025 -0.00012 -0.00019
Cs7 0.00195 -0.00174 -0.00022
Cs8 -0.00042 -0.00073 -0.00126
Cs9 0.00225 -0.00070 0.00594
Cs10 -0.00044 0.00011 -0.00022
Cs11 -0.00347 -0.00468 -0.00328
Cs12 0.00027 -0.00030 0.00048
Cs13 -0.00028 -0.00046 -0.00024
Cs14 0.00198 0.03121 0.00543
Cs15 0.00075 0.00000 -0.00132

Cs14 moved by 0.00407 0.00002 0.01444
O1 -0.00190 -0.00019 -0.00175
O2 -0.00202 -0.00078 0.00170
O3 -0.00023 -0.00049 -0.00252
O4 -0.00009 0.00107 -0.00201
O5 -0.00035 0.00124 0.00531
O6 0.00042 -0.00034 -0.00115
O7 0.00039 -0.00187 0.00287
O8 -0.00019 -0.00279 -0.00239
O9 0.00077 -0.00099 -0.00184
O10 0.00268 0.00320 0.00947
O11 0.00050 0.00138 -0.00273
O12 -0.00050 0.00030 -0.00164
O13 -0.00031 0.00114 -0.00681
O14 -0.00466 -0.00265 0.00688
O15 -0.00276 0.00039 -0.00179
O16 0.00116 -0.00012 -0.00184
O17 0.00085 0.00071 0.00266
O18 0.00132 0.00123 -0.00394
O19 -0.00084 0.00090 0.00172
O20 -0.00036 -0.00030 0.00084
O21 0.00049 0.00015 -0.00140
O22 0.00065 0.00097 0.00476
O23 -0.00035 0.00065 -0.00059
O24 -0.00062 0.00048 -0.00070
Na1 -0.00005 -0.00002 0.00153
Na2 -0.00362 -0.00250 -0.00040
Na3 -0.00435 0.00282 0.00446
P1 0.00098 0.00020 0.00717
V1 0.00878 -0.00026 -0.00921
V2 -0.00051 0.00205 -0.00966
As1 0.00152 0.00035 0.00335
Nb1 0.00069 -0.00219 0.00789
Nb2 0.00121 0.00091 0.00119
Cs1 -0.00110 0.00194 -0.00117
Cs2 0.00420 0.00298 0.00324
Cs3 -0.00059 0.00043 0.00174
Cs4 -0.00242 -0.00193 0.00046
Cs5 0.00286 -0.00265 0.00052
Cs6 0.00014 0.00026 0.00054
Cs7 0.00050 0.00027 -0.00132
Cs8 -0.00044 -0.00010 -0.00021
Cs9 0.00342 -0.00464 0.00759
Cs10 -0.00025 0.00012 0.00141
Cs11 0.00263 0.00507 0.00330
Cs12 0.00059 -0.00032 0.00228
Cs13 -0.00024 -0.00074 0.00053
Cs14 -0.00862 -0.00503 -0.02791
Cs15 0.00060 -0.00033 -0.00041

Cs14 moved by -0.00407 -0.00002 -0.01444
O1 -0.00095 -0.00095 0.00129
O2 -0.00100 0.00092 -0.00175
O3 0.00051 0.00028 0.00178
O4 0.00094 0.00053 0.00052
O5 0.00236 0.00139 -0.00706
O6 0.00160 0.00015 0.00112
O7 -0.00035 -0.00109 -0.00283
O8 0.00007 -0.00025 0.00313
O9 0.00113 -0.00079 -0.00046
O10 -0.00113 -0.00195 -0.00407
O11 0.00065 0.00012 0.00622
O12 0.00011 -0.00030 0.00156
O13 -0.00144 0.00105 -0.00061
O14 0.00304 0.00119 -0.00522
O15 0.00012 -0.00002 0.00279
O16 0.00411 0.00070 0.00157
O17 0.00157 -0.00065 -0.00318
O18 0.00008 -0.00023 0.00308
O19 0.00100 0.00048 -0.00197
O20 -0.00071 -0.00149 0.00129
O21 -0.00073 -0.00296 0.00155
O22 -0.00198 -0.00158 -0.00603
O23 -0.00053 0.00199 0.00101
O24 -0.00347 0.00289 0.00480
Na1 0.00039 0.00002 -0.00074
Na2 0.00370 0.00371 -0.00045
Na3 0.00413 -0.00336 -0.00459
P1 -0.00278 -0.00150 -0.00957
V1 -0.00672 -0.00015 0.00908
V2 -0.00138 -0.00417 0.00756
As1 -0.00008 0.00123 -0.00062
Nb1 0.00014 -0.00077 -0.00762
Nb2 0.00001 -0.00024 -0.00278
Cs1 0.00222 -0.00166 0.00208
Cs2 -0.00482 -0.00282 -0.00385
Cs3 0.00008 0.00030 -0.00140
Cs4 0.00288 0.00182 0.00058
Cs5 -0.00282 0.00287 -0.00116
Cs6 0.00042 0.00019 -0.00095
Cs7 0.00047 0.00022 0.00129
Cs8 -0.00030 -0.00003 -0.00159
Cs9 -0.00386 0.00535 -0.00582
Cs10 -0.00062 0.00029 -0.00166
Cs11 -0.00329 -0.00554 -0.00124
Cs12 0.00000 -0.00042 -0.00114
Cs13 -0.00038 -0.00083 -0.00081
Cs14 0.00652 0.00627 0.02912
Cs15 0.00107 -0.00019 -0.00222

Cs15 moved by 0.01500 -0.00002 0.00001
O1 -0.00197 -0.00079 0.00025
O2 -0.00253 0.00012 -0.00076
O3 0.00216 0.00020 -0.00037
O4 -0.00014 0.00068 -0.00098
O5 0.00037 0.00082 -0.00030
O6 0.00248 -0.00116 -0.00001
O7 -0.00064 -0.00106 0.00027
O8 -0.00692 -0.00250 0.00041
O9 0.00085 -0.00087 -0.00130
O10 0.00074 0.00058 0.00266
O11 -0.00684 0.00017 0.00206
O12 -0.00119 0.00006 -0.00053
O13 -0.00091 0.00118 -0.00372
O14 -0.00077 -0.00076 0.00088
O15 -0.00870 0.00038 0.00017
O16 0.00337 0.00053 0.00098
O17 0.00216 -0.00008 -0.00109
O18 -0.00438 -0.00042 0.00057
O19 0.00044 0.00099 -0.00021
O20 0.00206 -0.00090 0.00053
O21 0.00038 -0.00137 0.00002
O22 0.00180 -0.00021 0.00072
O23 0.00193 0.00209 -0.00015
O24 0.00038 0.00142 0.00098
Na1 0.00133 -0.00409 0.00523
Na2 0.00021 -0.00139 -0.00467
Na3 0.00227 0.00468 -0.00468
P1 0.02902 0.00043 -0.00137
V1 -0.00056 -0.00068 -0.00045
V2 0.00020 -0.00107 -0.00122
As1 0.00172 0.00092 0.00173
Nb1 -0.00125 -0.00126 -0.00002
Nb2 -0.00419 0.00153 -0.00059
Cs1 0.00056 0.00011 0.00065
Cs2 0.00245 -0.00324 0.00270
Cs3 0.00080 0.00500 0.00444
Cs4 0.00022 -0.00004 0.00064
Cs5 0.00317 0.00284 0.00384
Cs6 -0.00004 0.00029 -0.00012
Cs7 0.00017 0.00024 -0.00008
Cs8 0.00111 -0.00105 -0.00115
Cs9 -0.00016 0.00031 0.00092
Cs10 0.00320 0.00319 -0.00399
Cs11 -0.00028 -0.00020 0.00099
Cs12 0.00181 -0.00180 -0.00089
Cs13 0.00010 -0.00082 0.00026
Cs14 -0.00073 0.00077 0.00016
Cs15 -0.02525 -0.00374 -0.00340

Cs15 moved by -0.01500 0.00002 -0.00001
O1 -0.00088 -0.00035 -0.00072
O2 -0.00053 0.00001 0.00070
O3 -0.00187 -0.00044 -0.00034
O4 0.00100 0.00093 -0.00051
O5 0.00166 0.00163 -0.00151
O6 -0.00054 0.00098 -0.00002
O7 0.00069 -0.00186 -0.00023
O8 0.00681 -0.00063 0.00035
O9 0.00105 -0.00092 -0.00099
O10 0.00084 0.00066 0.00282
O11 0.00813 0.00135 0.00131
O12 0.00081 -0.00004 0.00044
O13 -0.00088 0.00105 -0.00351
O14 -0.00078 -0.00072 0.00086
O15 0.00561 0.00002 0.00083
O16 0.00187 0.00004 -0.00128
O17 0.00014 0.00016 0.00060
O18 0.00609 0.00142 -0.00141
O19 -0.00027 0.00040 -0.00004
O20 -0.00314 -0.00091 0.00159
O21 -0.00062 -0.00142 0.00012
O22 -0.00305 -0.00039 -0.00205
O23 -0.00283 0.00057 0.00057
O24 -0.00446 0.00195 0.00316
Na1 -0.00103 0.00406 -0.00441
Na2 -0.00017 0.00260 0.00386
Na3 -0.00245 -0.00520 0.00448
P1 -0.03067 -0.00166 -0.00111
V1 0.00264 0.00027 0.00029
V2 -0.00206 -0.00101 -0.00091
As1 -0.00028 0.00065 0.00100
Nb1 0.00211 -0.00171 0.00033
Nb2 0.00549 -0.00080 -0.00102
Cs1 0.00058 0.00016 0.00021
Cs2 -0.00319 0.00338 -0.00344
Cs3 -0.00135 -0.00421 -0.00407
Cs4 0.00023 -0.00009 0.00037
Cs5 -0.00318 -0.00264 -0.00456
Cs6 0.00061 0.00016 -0.00030
Cs7 0.00079 0.00026 0.00006
Cs8 -0.00186 0.00090 -0.00064
Cs9 -0.00016 0.00023 0.00105
Cs10 -0.00411 -0.00285 0.00384
Cs11 -0.00031 -0.00014 0.00111
Cs12 -0.00121 0.00109 0.00207
Cs13 -0.00072 -0.00075 -0.00053
Cs14 -0.00150 0.00062 0.00086
Cs15 0.02696 0.00319 0.00073

Cs15 moved by 0.00022 0.01500 -0.00002
O1 -0.00160 -0.00114 0.00004
O2 -0.00145 -0.00055 0.00001
O3 -0.00063 -0.00701 0.00003
O4 0.00011 0.00006 -0.00138
O5 0.00083 0.00027 -0.00027
O6 0.00042 -0.00326 -0.00017
O7 0.00017 -0.00231 -0.00063
O8 -0.00227 0.00038 0.00045
O9 0.00100 -0.00110 -0.00106
O10 0.00077 0.00052 0.00269
O11 0.00132 0.00350 0.00191
O12 -0.00021 -0.00116 0.00051
O13 -0.00086 0.00117 -0.00343
O14 -0.00091 -0.00083 0.00128
O15 -0.00107 0.00291 0.00049
O16 0.00259 0.00084 -0.00012
O17 0.00159 0.00047 -0.00017
O18 0.00140 0.00344 -0.00096
O19 -0.00002 0.00210 -0.00086
O20 -0.00328 -0.00148 0.00577
O21 0.00023 -0.00054 -0.00099
O22 -0.00012 0.00189 0.00176
O23 0.00362 -0.00260 -0.00327
O24 -0.00237 0.00405 0.00347
Na1 -0.00391 0.00189 -0.00483
Na2 -0.00204 0.00029 0.00350
Na3 0.00502 0.00233 -0.00471
P1 -0.00059 -0.00608 -0.00101
V1 0.00016 -0.00200 -0.00139
V2 -0.00099 0.00009 -0.00115
As1 0.00090 0.00206 0.00098
Nb1 0.00077 -0.00326 0.00006
Nb2 0.00157 0.03267 0.00101
Cs1 0.00052 0.00008 0.00051
Cs2 -0.00376 0.00202 -0.00313
Cs3 0.00390 0.00537 0.00633
Cs4 0.00019 0.00000 0.00050
Cs5 0.00299 0.00042 0.00255
Cs6 0.00024 0.00073 -0.00067
Cs7 0.00050 0.00116 0.00012
Cs8 -0.00135 0.00184 -0.00078
Cs9 -0.00010 0.00031 0.00103
Cs10 0.00248 0.00101 -0.00269
Cs11 -0.00026 -0.00021 0.00101
Cs12 -0.00097 0.00067 0.00198
Cs13 -0.00029 -0.00112 -0.00022
Cs14 -0.00107 0.00044 0.00043
Cs15 -0.00318 -0.04032 -0.00450

Cs15 moved by -0.00022 -0.01500 0.00002
O1 -0.00126 0.00000 -0.00049
O2 -0.00160 0.00068 -0.00007
O3 0.00091 0.00674 -0.00088
O4 0.00074 0.00155 -0.00010
O5 0.00118 0.00218 -0.00153
O6 0.00168 0.00307 0.00013
O7 -0.00013 -0.00062 0.00067
O8 0.00213 -0.00334 0.00030
O9 0.00089 -0.00069 -0.00122
O10 0.00080 0.00072 0.00279
O11 -0.00017 -0.00199 0.00139
O12 -0.00018 0.00116 -0.00059
O13 -0.00092 0.00106 -0.00379
O14 -0.00065 -0.00066 0.00048
O15 -0.00157 -0.00252 0.00050
O16 0.00266 -0.00026 -0.00015
O17 0.00073 -0.00040 -0.00033
O18 0.00002 -0.00244 0.00010
O19 0.00019 -0.00072 0.00063
O20 0.00226 -0.00086 -0.00389
O21 -0.00046 -0.00223 0.00112
O22 -0.00114 -0.00246 -0.00307
O23 -0.00442 0.00595 0.00353
O24 -0.00172 -0.00069 0.00070
Na1 0.00429 -0.00184 0.00566
Na2 0.00215 0.00097 -0.00430
Na3 -0.00508 -0.00295 0.00450
P1 -0.00121 0.00472 -0.00142
V1 0.00190 0.00159 0.00120
V2 -0.00086 -0.00216 -0.00098
As1 0.00055 -0.00048 0.00174
Nb1 0.00007 0.00026 0.00022
Nb2 -0.00045 -0.03219 -0.00260
Cs1 0.00061 0.00019 0.00035
Cs2 0.00296 -0.00195 0.00240
Cs3 -0.00431 -0.00458 -0.00585
Cs4 0.00026 -0.00012 0.00051
Cs5 -0.00302 -0.00012 -0.00320
Cs6 0.00032 -0.00028 0.00027
Cs7 0.00046 -0.00067 -0.00017
Cs8 0.00063 -0.00197 -0.00100
Cs9 -0.00021 0.00023 0.00094
Cs10 -0.00339 -0.00056 0.00246
Cs11 -0.00034 -0.00013 0.00108
Cs12 0.00154 -0.00143 -0.00082
Cs13 -0.00033 -0.00045 -0.00007
Cs14 -0.00115 0.00095 0.00061
Cs15 0.00463 0.03976 0.00226

Cs15 moved by 0.00407 0.00002 0.01444
O1 -0.00155 -0.00055 -0.00112
O2 -0.00220 0.00008 -0.00097
O3 0.00205 0.00300 0.00505
O4 0.00005 0.00058 -0.00195
O5 0.00116 0.00176 -0.00102
O6 0.00057 -0.00031 0.00191
O7 0.00011 -0.00216 -0.00065
O8 -0.00225 -0.00177 0.00349
O9 0.00116 -0.00115 -0.00262
O10 0.00039 0.00021 0.00069
O11 0.00073 0.00133 0.00652
O12 -0.00073 0.00030 -0.00100
O13 -0.00163 0.00204 -0.00797
O14 0.00058 0.00053 -0.00317
O15 -0.00315 0.00016 0.00428
O16 0.00454 0.00047 -0.00111
O17 -0.00053 0.00047 -0.00170
O18 -0.00209 -0.00078 0.00480
O19 0.00026 -0.00087 -0.00186
O20 -0.00139 -0.00024 0.00731
O21 0.00002 -0.00307 -0.00136
O22 -0.00151 -0.00068 -0.00607
O23 -0.00014 -0.00012 0.00377
O24 0.00020 0.00047 -0.00384
Na1 0.00496 -0.00628 0.00451
Na2 -0.00390 0.00338 0.00286
Na3 -0.00382 -0.00309 -0.00041
P1 0.00742 0.00004 -0.01031
V1 0.00301 0.00085 0.00803
V2 -0.00045 -0.00056 0.00061
As1 0.00100 0.00110 0.00333
Nb1 -0.00269 0.00088 0.00867
Nb2 0.00007 0.00185 -0.00950
Cs1 0.00090 0.00018 0.00202
Cs2 0.00327 -0.00327 0.00080
Cs3 0.00391 0.00757 0.00392
Cs4 0.00044 -0.00016 0.00201
Cs5 0.00464 0.00314 0.00261
Cs6 0.00010 -0.00005 0.00052
Cs7 0.00037 0.00017 0.00043
Cs8 -0.00014 -0.00018 -0.00238
Cs9 -0.00036 0.00021 0.00243
Cs10 -0.00270 -0.00144 -0.00041
Cs11 -0.00062 -0.00008 0.00254
Cs12 -0.00053 0.00054 -0.00010
Cs13 0.00018 -0.00075 0.00101
Cs14 -0.00140 0.00073 0.00144
Cs15 -0.00834 -0.00445 -0.02602

Cs15 moved by -0.00407 -0.00002 -0.01444
O1 -0.00131 -0.00059 0.00067
O2 -0.00085 0.00005 0.00090
O3 -0.00175 -0.00323 -0.00572
O4 0.00079 0.00103 0.00048
O5 0.00087 0.00069 -0.00081
O6 0.00143 0.00012 -0.00195
O7 -0.00007 -0.00077 0.00068
O8 0.00214 -0.00126 -0.00272
O9 0.00073 -0.00063 0.00034
O10 0.00119 0.00103 0.00477
O11 0.00044 0.00018 -0.00320
O12 0.00034 -0.00029 0.00094
O13 -0.00016 0.00020 0.00071
O14 -0.00214 -0.00202 0.00493
O15 0.00046 0.00021 -0.00326
O16 0.00075 0.00011 0.00083
O17 0.00287 -0.00041 0.00120
O18 0.00356 0.00176 -0.00559
O19 -0.00009 0.00227 0.00163
O20 0.00035 -0.00171 -0.00525
O21 -0.00026 0.00024 0.00149
O22 0.00026 0.00011 0.00463
O23 -0.00073 0.00281 -0.00333
O24 -0.00422 0.00286 0.00805
Na1 -0.00452 0.00615 -0.00368
Na2 0.00405 -0.00219 -0.00367
Na3 0.00368 0.00250 0.00031
P1 -0.00919 -0.00131 0.00778
V1 -0.00096 -0.00125 -0.00829
V2 -0.00141 -0.00152 -0.00271
As1 0.00045 0.00047 -0.00062
Nb1 0.00347 -0.00381 -0.00823
Nb2 0.00118 -0.00116 0.00789
Cs1 0.00023 0.00009 -0.00115
Cs2 -0.00407 0.00341 -0.00148
Cs3 -0.00432 -0.00665 -0.00352
Cs4 0.00001 0.00004 -0.00100
Cs5 -0.00476 -0.00295 -0.00329
Cs6 0.00045 0.00050 -0.00094
Cs7 0.00059 0.00033 -0.00044
Cs8 -0.00061 0.00005 0.00060
Cs9 0.00005 0.00033 -0.00046
Cs10 0.00181 0.00185 0.00012
Cs11 0.00002 -0.00026 -0.00045
Cs12 0.00112 -0.00128 0.00122
Cs13 -0.00079 -0.00081 -0.00129
Cs14 -0.00082 0.00066 -0.00040
Cs15 0.00977 0.00404 0.02328
```

### The modes' shifts

Each relaxed mode's eigenvector was applied to the two cells' dynamical matrices, which gives its frequency in each to first order and keeps the modes paired. The bulk modulus from the two cells is 0.8520/0.02400 = 35.5 GPa. For the highest mode the slope is (1016.83 − 1010.17)/0.8520 = 7.81 cm⁻¹ per GPa, and its Grüneisen parameter, the modulus times the slope over the frequency, is 35.5 × 7.81/1013.6 = 0.27. An error bar is half the difference between the slopes from squeezing and from stretching, so it holds both the noise and the curvature.

| cm⁻¹ | Symmetry | Squeezed | Stretched | Slope (cm⁻¹ per GPa) | Grüneisen parameter | Kinetic energy and motion |
| --- | --- | --- | --- | --- | --- | --- |
| 28.33 | A | 29.45 | 27.52 | 2.27 ± 0.30 | 2.85 | Cs 78%, O 19% |
| 29.03 | A | 30.29 | 28.11 | 2.56 ± 0.35 | 3.13 | Cs 77%, O 16% |
| 31.63 | A | 33.71 | 30.02 | 4.33 ± 0.45 | 4.86 | Cs 64%, O 32% |
| 34.08 | A | 35.67 | 32.81 | 3.36 ± 0.30 | 3.50 | Cs 65%, O 30% |
| 35.83 | A | 36.82 | 35.08 | 2.04 ± 0.23 | 2.02 | Cs 80%, O 15% |
| 38.43 | A | 39.24 | 37.79 | 1.71 ± 0.17 | 1.58 | Cs 71%, O 22% |
| 40.71 | A | 42.44 | 39.18 | 3.83 ± 0.13 | 3.34 | Cs 83% |
| 41.41 | A | 43.11 | 39.82 | 3.87 ± 0.04 | 3.31 | Cs 86% |
| 41.58 | A | 43.33 | 40.11 | 3.79 ± 0.22 | 3.23 | Cs 70%, O 21% |
| 44.70 | A | 46.20 | 43.36 | 3.33 ± 0.12 | 2.65 | Cs 84% |
| 45.12 | A | 46.22 | 44.09 | 2.50 ± 0.02 | 1.97 | Cs 80% |
| 46.67 | A | 48.41 | 45.10 | 3.89 ± 0.10 | 2.96 | Cs 78% |
| 47.82 | A | 49.43 | 46.37 | 3.59 ± 0.09 | 2.67 | Cs 77%, O 18% |
| 50.07 | A | 51.05 | 49.17 | 2.20 ± 0.04 | 1.56 | Cs 85% |
| 51.18 | A | 52.53 | 49.94 | 3.05 ± 0.06 | 2.12 | Cs 82% |
| 52.14 | A | 53.72 | 50.68 | 3.57 ± 0.04 | 2.43 | Cs 86% |
| 52.55 | A | 53.87 | 51.33 | 2.98 ± 0.05 | 2.01 | Cs 78% |
| 53.11 | A | 54.60 | 51.78 | 3.31 ± 0.11 | 2.21 | Cs 80% |
| 54.00 | A | 55.16 | 52.92 | 2.63 ± 0.03 | 1.73 | Cs 84% |
| 55.93 | A | 57.36 | 54.58 | 3.26 ± 0.02 | 2.07 | Cs 80% |
| 56.66 | A | 58.11 | 55.30 | 3.29 ± 0.02 | 2.06 | Cs 87% |
| 57.37 | A | 58.96 | 55.89 | 3.60 ± 0.03 | 2.23 | Cs 87% |
| 59.31 | A | 61.10 | 57.60 | 4.10 ± 0.03 | 2.45 | Cs 92% |
| 60.67 | A | 61.85 | 59.57 | 2.68 ± 0.04 | 1.57 | Cs 80% |
| 61.10 | A | 62.92 | 59.34 | 4.20 ± 0.05 | 2.44 | Cs 86% |
| 61.67 | A | 63.44 | 60.01 | 4.02 ± 0.02 | 2.31 | Cs 84% |
| 62.39 | A | 63.82 | 61.02 | 3.28 ± 0.02 | 1.87 | Cs 85% |
| 64.44 | A | 65.87 | 63.10 | 3.26 ± 0.01 | 1.79 | Cs 79% |
| 66.09 | A | 67.89 | 64.34 | 4.17 ± 0.05 | 2.24 | Cs 92% |
| 66.80 | A | 68.40 | 65.29 | 3.66 ± 0.02 | 1.94 | Cs 79% |
| 68.73 | A | 70.41 | 67.13 | 3.84 ± 0.02 | 1.98 | Cs 84% |
| 69.97 | A | 71.31 | 68.72 | 3.05 ± 0.03 | 1.55 | Cs 79% |
| 71.10 | A | 72.46 | 69.85 | 3.06 ± 0.05 | 1.53 | Cs 70%, O 21% |
| 71.59 | A | 73.36 | 69.89 | 4.07 ± 0.02 | 2.02 | Cs 88% |
| 72.23 | A | 73.66 | 70.89 | 3.25 ± 0.01 | 1.60 | Cs 70%, O 20% |
| 73.09 | A | 74.80 | 71.47 | 3.91 ± 0.01 | 1.90 | Cs 83% |
| 74.33 | A | 75.59 | 73.14 | 2.88 ± 0.03 | 1.37 | Cs 82% |
| 75.26 | A | 77.19 | 73.46 | 4.37 ± 0.03 | 2.06 | Cs 78%, O 17% |
| 77.98 | A | 79.67 | 76.41 | 3.82 ± 0.04 | 1.74 | Cs 60%, O 30% |
| 78.47 | A | 80.73 | 76.34 | 5.16 ± 0.01 | 2.33 | Cs 74%, O 21% |
| 78.97 | A | 80.88 | 77.13 | 4.40 ± 0.04 | 1.98 | Cs 80% |
| 80.15 | A | 81.85 | 78.59 | 3.83 ± 0.07 | 1.69 | Cs 60%, O 32% |
| 84.14 | A | 86.02 | 82.38 | 4.27 ± 0.04 | 1.80 | Cs 68%, O 25% |
| 85.01 | A | 86.81 | 83.33 | 4.09 ± 0.02 | 1.71 | Cs 86% |
| 87.06 | A | 89.25 | 84.95 | 5.04 ± 0.05 | 2.05 | Cs 79% |
| 89.29 | A | 91.71 | 87.09 | 5.42 ± 0.11 | 2.16 | Cs 57%, O 33% |
| 89.99 | A | 92.12 | 87.94 | 4.91 ± 0.03 | 1.94 | Cs 76%, O 17% |
| 92.93 | A | 95.71 | 90.31 | 6.35 ± 0.01 | 2.43 | O 44%, Cs 38% |
| 96.45 | A | 99.38 | 93.61 | 6.78 ± 0.08 | 2.50 | O 40%, Cs 36% |
| 98.67 | A | 101.51 | 96.00 | 6.47 ± 0.02 | 2.33 | O 46%, Cs 35% |
| 99.92 | A | 102.84 | 97.11 | 6.73 ± 0.05 | 2.39 | O 49%, Cs 34% |
| 102.88 | A | 105.92 | 100.01 | 6.93 ± 0.03 | 2.39 | O 54%, Cs 24% |
| 106.56 | A | 109.72 | 103.54 | 7.26 ± 0.03 | 2.42 | O 41%, Cs 36%, Nb 17% |
| 107.42 | A | 110.71 | 104.27 | 7.56 ± 0.05 | 2.50 | O 52%, Cs 28% |
| 110.01 | A | 113.57 | 106.56 | 8.23 ± 0.09 | 2.66 | O 49%, Cs 27% |
| 111.15 | A | 114.17 | 108.27 | 6.93 ± 0.03 | 2.21 | O 40%, Cs 33%, Nb 17% |
| 112.59 | A | 115.58 | 109.84 | 6.73 ± 0.10 | 2.12 | O 60%, Cs 25% |
| 113.52 | A | 116.11 | 111.08 | 5.90 ± 0.02 | 1.84 | O 64%, Cs 16% |
| 114.99 | A | 118.07 | 112.02 | 7.10 ± 0.05 | 2.19 | O 56%, Cs 25% |
| 116.88 | A | 119.78 | 114.09 | 6.69 ± 0.06 | 2.03 | O 53%, Cs 17% |
| 118.96 | A | 121.83 | 116.17 | 6.64 ± 0.08 | 1.98 | O 47%, Nb 23%, Cs 20% |
| 119.71 | A | 122.44 | 117.14 | 6.22 ± 0.02 | 1.84 | O 70% |
| 122.23 | A | 124.82 | 119.80 | 5.90 ± 0.04 | 1.71 | O 62% |
| 126.33 | A | 129.19 | 123.58 | 6.58 ± 0.05 | 1.85 | O 52%, Cs 22% |
| 127.92 | A | 130.83 | 125.19 | 6.61 ± 0.02 | 1.84 | O 51%, Cs 22% |
| 130.17 | A | 133.19 | 127.25 | 6.97 ± 0.07 | 1.90 | O 55%, Cs 17% |
| 132.17 | A | 135.03 | 129.47 | 6.53 ± 0.01 | 1.75 | O 64%, Cs 16% |
| 139.89 | A | 143.19 | 136.73 | 7.58 ± 0.05 | 1.92 | O 72% |
| 142.59 | A | 146.04 | 139.23 | 7.99 ± 0.11 | 1.99 | O 61%, V 22% |
| 143.58 | A | 146.98 | 140.27 | 7.88 ± 0.10 | 1.95 | O 55%, Cs 17% |
| 147.69 | A | 150.87 | 144.69 | 7.26 ± 0.02 | 1.75 | O 82% |
| 151.32 | A | 154.33 | 148.44 | 6.92 ± 0.04 | 1.62 | O 73% |
| 153.96 | A | 157.15 | 150.89 | 7.35 ± 0.06 | 1.70 | O 79% |
| 158.71 | A | 162.06 | 155.46 | 7.75 ± 0.10 | 1.73 | O 66% |
| 166.49 | A | 170.10 | 163.04 | 8.29 ± 0.04 | 1.77 | O 75% |
| 168.96 | A | 173.01 | 165.04 | 9.35 ± 0.11 | 1.96 | O 87% |
| 172.01 | A | 175.88 | 168.26 | 8.94 ± 0.10 | 1.85 | O 82% |
| 179.94 | A | 183.49 | 176.47 | 8.24 ± 0.12 | 1.63 | O 66% |
| 188.56 | A | 192.61 | 184.58 | 9.42 ± 0.18 | 1.77 | Na 74%, O 21% |
| 202.69 | A | 206.32 | 199.11 | 8.46 ± 0.17 | 1.48 | Na 83% |
| 211.72 | A | 215.31 | 208.17 | 8.38 ± 0.18 | 1.41 | Na 80%, O 18% |
| 217.22 | A | 219.73 | 214.71 | 5.89 ± 0.16 | 0.96 | Na 77%, O 18% |
| 223.26 | A | 226.57 | 219.99 | 7.72 ± 0.16 | 1.23 | Na 80%, O 15% |
| 230.45 | A | 234.54 | 226.43 | 9.52 ± 0.17 | 1.47 | Na 82% |
| 244.21 | A | 248.14 | 240.31 | 9.20 ± 0.22 | 1.34 | Na 77%, O 18% |
| 248.31 | A | 252.71 | 243.95 | 10.28 ± 0.24 | 1.47 | Na 67%, O 27% |
| 258.24 | A | 261.73 | 254.78 | 8.16 ± 0.20 | 1.12 | Na 60%, O 33% |
| 275.60 | A | 276.35 | 275.06 | 1.52 ± 0.22 | 0.20 | O 92% |
| 278.66 | A | 279.62 | 277.79 | 2.15 ± 0.06 | 0.27 | O 93% |
| 282.60 | A | 283.51 | 281.76 | 2.06 ± 0.04 | 0.26 | O 86% |
| 289.56 | A | 289.62 | 289.61 | 0.01 ± 0.13 | 0.00 | O 82%, Nb 16% |
| 296.16 | A | 296.69 | 295.73 | 1.12 ± 0.08 | 0.13 | O 82% |
| 301.15 | A | 301.93 | 300.43 | 1.76 ± 0.04 | 0.21 | O 83% |
| 303.97 | A | 305.31 | 302.71 | 3.05 ± 0.02 | 0.36 | O 91% |
| 306.36 | A | 307.10 | 305.66 | 1.69 ± 0.01 | 0.20 | O 83% |
| 312.10 | A | 313.72 | 310.56 | 3.71 ± 0.01 | 0.42 | O 89% |
| 315.11 | A | 316.19 | 314.11 | 2.45 ± 0.03 | 0.28 | O 95% |
| 319.70 | A | 321.42 | 318.05 | 3.96 ± 0.03 | 0.44 | O 80% |
| 322.49 | A | 324.57 | 320.50 | 4.78 ± 0.04 | 0.53 | O 97% |
| 325.30 | A | 327.18 | 323.50 | 4.32 ± 0.02 | 0.47 | O 80% |
| 328.65 | A | 330.23 | 327.14 | 3.63 ± 0.01 | 0.39 | O 96% |
| 331.24 | A | 332.60 | 329.98 | 3.08 ± 0.03 | 0.33 | O 95% |
| 339.52 | A | 341.40 | 337.71 | 4.33 ± 0.05 | 0.45 | O 98% |
| 352.03 | A | 352.23 | 351.88 | 0.41 ± 0.05 | 0.04 | O 78%, V 21% |
| 361.70 | A | 362.77 | 360.69 | 2.43 ± 0.01 | 0.24 | O 81%, V 19% |
| 367.46 | A | 368.08 | 366.89 | 1.40 ± 0.03 | 0.14 | O 78%, V 21% |
| 372.60 | A | 373.33 | 371.91 | 1.67 ± 0.01 | 0.16 | O 78%, V 19% |
| 376.54 | A | 378.22 | 374.94 | 3.84 ± 0.01 | 0.36 | O 78%, V 20% |
| 381.04 | A | 381.92 | 380.22 | 2.00 ± 0.01 | 0.19 | O 77%, As 19% |
| 383.41 | A | 384.40 | 382.46 | 2.28 ± 0.02 | 0.21 | O 78%, As 21% |
| 390.28 | A | 391.98 | 388.66 | 3.90 ± 0.02 | 0.35 | O 83% |
| 391.76 | A | 393.31 | 390.29 | 3.54 ± 0.01 | 0.32 | O 95% |
| 406.42 | A | 408.28 | 404.60 | 4.32 ± 0.06 | 0.38 | O 76%, As 21% |
| 415.74 | A | 417.57 | 413.96 | 4.23 ± 0.05 | 0.36 | O 99% |
| 541.12 | A | 542.12 | 540.17 | 2.29 ± 0.01 | 0.15 | O 77%, P 23% |
| 548.92 | A | 550.00 | 547.87 | 2.50 ± 0.04 | 0.16 | O 76%, P 23% |
| 564.46 | A | 565.88 | 563.08 | 3.29 ± 0.06 | 0.21 | O 77%, P 23% |
| 722.34 | A | 725.48 | 719.00 | 7.61 ± 0.44 | 0.37 | O 79%, Nb 21% |
| 732.12 | A | 735.19 | 728.92 | 7.35 ± 0.36 | 0.36 | O 79%, Nb 21% |
| 733.16 | A | 736.52 | 729.78 | 7.91 ± 0.25 | 0.38 | O 79%, Nb 20% |
| 739.26 | A | 742.42 | 736.01 | 7.52 ± 0.33 | 0.36 | O 79%, Nb 20% |
| 740.24 | A | 743.16 | 737.16 | 7.05 ± 0.38 | 0.34 | O 79%, Nb 20% |
| 755.43 | A | 758.59 | 752.10 | 7.62 ± 0.41 | 0.36 | O 80%, Nb 19% |
| 780.47 | A | 783.56 | 777.30 | 7.35 ± 0.30 | 0.33 | O 81%, As 18% |
| 787.71 | A | 790.47 | 784.94 | 6.50 ± 0.19 | 0.29 | O 81%, As 19% |
| 796.32 | A | 799.60 | 792.96 | 7.79 ± 0.29 | 0.35 | O 71%, V 27% |
| 797.81 | A | 801.18 | 794.38 | 7.97 ± 0.30 | 0.35 | O 84% |
| 802.76 | A | 805.44 | 800.05 | 6.33 ± 0.23 | 0.28 | O 66%, V 34% |
| 805.61 | A | 808.54 | 802.52 | 7.07 ± 0.40 | 0.31 | O 67%, V 33% |
| 813.56 | A | 816.71 | 810.34 | 7.48 ± 0.29 | 0.33 | O 82% |
| 817.03 | A | 819.60 | 814.40 | 6.10 ± 0.23 | 0.26 | O 66%, V 33% |
| 821.44 | A | 824.27 | 818.56 | 6.70 ± 0.25 | 0.29 | O 69%, V 28% |
| 829.99 | A | 833.02 | 826.94 | 7.13 ± 0.22 | 0.30 | O 99% |
| 830.81 | A | 833.76 | 827.62 | 7.21 ± 0.47 | 0.31 | O 97% |
| 835.27 | A | 838.29 | 832.13 | 7.23 ± 0.36 | 0.31 | O 94% |
| 837.94 | A | 840.81 | 834.96 | 6.87 ± 0.33 | 0.29 | O 94% |
| 848.58 | A | 851.69 | 845.31 | 7.49 ± 0.39 | 0.31 | O 77%, V 22% |
| 906.02 | A | 908.51 | 903.44 | 5.94 ± 0.28 | 0.23 | O 99%; stretches P–O |
| 983.88 | A | 986.58 | 981.04 | 6.50 ± 0.35 | 0.23 | O 56%, P 44%; stretches P–O |
| 998.36 | A | 1000.71 | 995.97 | 5.57 ± 0.20 | 0.20 | O 54%, P 46%; stretches P–O |
| 1013.60 | A | 1016.83 | 1010.17 | 7.81 ± 0.44 | 0.27 | O 57%, P 43%; stretches P–O |

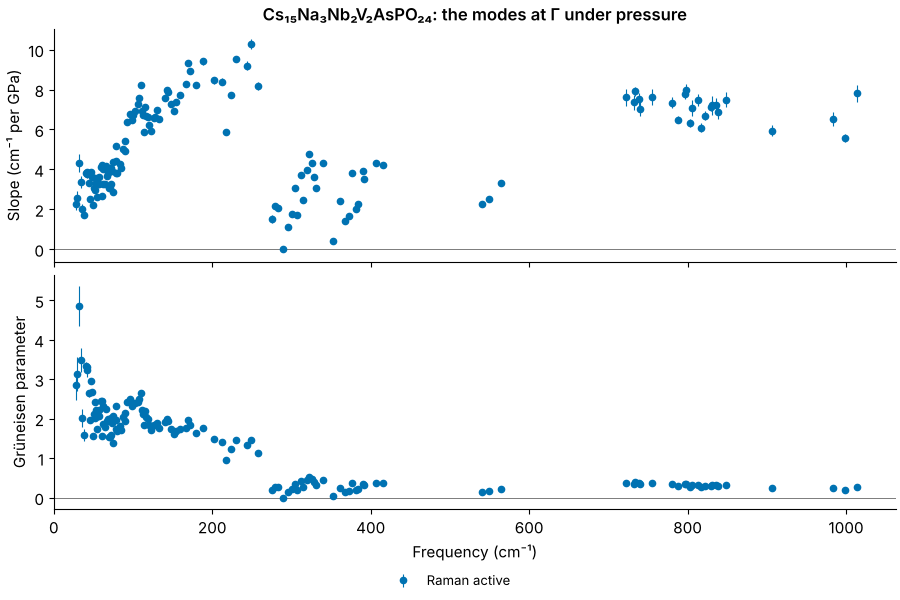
The slope with pressure (top) and the Grüneisen parameter (bottom) of each mode at Γ of ordering F2-38 (P1). An error bar is half the difference between the slopes from squeezing and from stretching.

The error bars are numerical, and rounded up. They leave out the functional's own error, which is usually the larger, and all effects of temperature.


```
Our DFT code, r²SCAN+rVV10, the forces in the squeezed cell: 48 atoms (P1 at rest), 3×3×2 k-points, 500 eV, 5 s (median of 289 runs) on one NVIDIA GB200 GPU
Our DFT code, r²SCAN+rVV10, the forces in the stretched cell: 48 atoms (P1 at rest), 3×3×2 k-points, 500 eV, 5 s (median of 289 runs) on one NVIDIA GB200 GPU
```

## The linear electro-optic effect: polymorph F2 of Cs15Na3Nb2V2AsPO24

### Ordering F2-1 (P1)

It stands for 44% of the polymorph at 300 K. Its modes are its own, so what follows isn't averaged with other orderings.

The modes are from r²SCAN+rVV10, and the response to a field from r²SCAN, in our DFT code.

A field changes the inverse of ε∞ by r times the field, which is the linear electro-optic effect. In a field too fast for the crystal to change its shape, r has two parts. The electrons' is −4d/n⁴ along a principal axis, from the second-harmonic tensor d that was calculated with the piezoelectricity. In pm/V, with the light's pairs xx, yy, zz, yz, xz and xy as rows and the field along x, y and z as columns, it is:

```
-0.163  -0.060   0.069
 0.099  -0.041   0.032
-0.030   0.019   0.050
-0.173   0.032   0.019
 0.069  -0.173  -0.030
-0.060   0.099  -0.173
```

The ions' part comes from modes that both carry a dipole p and have a Raman tensor R. A field E moves the mode by p·E/ω², which changes ε∞ by 4πR/V times that. The dipoles and tensors are those calculated for the infrared and Raman spectra. Each mode gives the following to r₁₁, the largest entry of the whole, and to its own largest entry, in pm/V:

| cm⁻¹ | Symmetry | Size of p (e/√amu) | Size of R (Å²/√amu) | To r₁₁ | Its largest |
| --- | --- | --- | --- | --- | --- |
| 27.7 | A | 0.0137 | 0.067 | 0.0022 | 0.0261 |
| 34.3 | A | 0.0438 | 0.202 | -0.0076 | 0.1659 |
| 38.0 | A | 0.1070 | 0.107 | -0.0083 | 0.1617 |
| 39.5 | A | 0.0622 | 0.108 | -0.0126 | 0.0930 |
| 40.8 | A | 0.0545 | 0.052 | 0.0084 | 0.0454 |
| 41.8 | A | 0.0411 | 0.074 | -0.0059 | 0.0217 |
| 44.2 | A | 0.0682 | 0.069 | 0.0018 | 0.0431 |
| 45.6 | A | 0.0772 | 0.174 | 0.0002 | 0.1210 |
| 45.9 | A | 0.0322 | 0.132 | -0.0010 | 0.0322 |
| 47.2 | A | 0.0287 | 0.131 | -0.0145 | 0.0239 |
| 48.8 | A | 0.0648 | 0.145 | 0.0098 | 0.0658 |
| 49.8 | A | 0.1095 | 0.150 | 0.0033 | 0.0896 |
| 50.5 | A | 0.1057 | 0.121 | 0.0307 | 0.0805 |
| 52.3 | A | 0.0258 | 0.186 | 0.0201 | 0.0383 |
| 53.3 | A | 0.1371 | 0.207 | 0.0107 | 0.2197 |
| 55.3 | A | 0.0734 | 0.218 | 0.0091 | 0.1223 |
| 56.0 | A | 0.0189 | 0.102 | -0.0029 | 0.0116 |
| 56.6 | A | 0.0424 | 0.205 | -0.0050 | 0.0363 |
| 58.0 | A | 0.1008 | 0.081 | 0.0003 | 0.0442 |
| 59.1 | A | 0.1155 | 0.099 | -0.0344 | 0.0493 |
| 60.3 | A | 0.0642 | 0.078 | -0.0012 | 0.0433 |
| 60.9 | A | 0.0569 | 0.131 | -0.0427 | 0.0427 |
| 62.6 | A | 0.0733 | 0.201 | 0.0069 | 0.0750 |
| 63.3 | A | 0.0248 | 0.249 | -0.0214 | 0.0307 |
| 63.8 | A | 0.1152 | 0.186 | 0.0081 | 0.0913 |
| 64.8 | A | 0.0901 | 0.156 | -0.0691 | 0.0691 |
| 65.1 | A | 0.0543 | 0.202 | -0.0089 | 0.0394 |
| 66.1 | A | 0.0959 | 0.227 | 0.0194 | 0.0660 |
| 66.8 | A | 0.1214 | 0.181 | 0.0141 | 0.1057 |
| 67.6 | A | 0.0642 | 0.137 | -0.0060 | 0.0288 |
| 69.3 | A | 0.2032 | 0.099 | 0.0030 | 0.1156 |
| 70.6 | A | 0.0909 | 0.144 | -0.0131 | 0.0420 |
| 71.8 | A | 0.0712 | 0.132 | -0.0098 | 0.0306 |
| 72.8 | A | 0.0886 | 0.285 | -0.0115 | 0.0909 |
| 74.1 | A | 0.0795 | 0.227 | -0.0242 | 0.0532 |
| 75.3 | A | 0.0237 | 0.208 | -0.0018 | 0.0168 |
| 76.8 | A | 0.1710 | 0.114 | -0.0001 | 0.0490 |
| 78.1 | A | 0.1133 | 0.131 | -0.0157 | 0.0480 |
| 78.7 | A | 0.1872 | 0.120 | 0.0184 | 0.0616 |
| 80.2 | A | 0.1501 | 0.271 | -0.0394 | 0.1151 |
| 81.2 | A | 0.1551 | 0.160 | 0.0149 | 0.0647 |
| 85.1 | A | 0.1218 | 0.075 | -0.0089 | 0.0214 |
| 87.6 | A | 0.0746 | 0.091 | 0.0190 | 0.0190 |
| 88.5 | A | 0.2212 | 0.125 | -0.0028 | 0.0781 |
| 92.5 | A | 0.3043 | 0.250 | 0.0139 | 0.1513 |
| 93.5 | A | 0.4013 | 0.179 | -0.0063 | 0.2477 |
| 95.2 | A | 0.3339 | 0.185 | -0.0639 | 0.0981 |
| 97.8 | A | 0.3967 | 0.167 | -0.0566 | 0.1297 |
| 102.0 | A | 0.2939 | 0.284 | -0.0303 | 0.1361 |
| 102.8 | A | 0.2924 | 0.200 | 0.0174 | 0.1295 |
| 105.0 | A | 0.2382 | 0.181 | -0.0314 | 0.0648 |
| 107.3 | A | 0.4571 | 0.210 | -0.0085 | 0.1534 |
| 109.6 | A | 0.1860 | 0.275 | -0.0012 | 0.0600 |
| 111.3 | A | 0.1868 | 0.155 | -0.0144 | 0.0310 |
| 112.7 | A | 0.3542 | 0.270 | -0.0102 | 0.1154 |
| 114.9 | A | 0.1414 | 0.108 | -0.0005 | 0.0248 |
| 115.5 | A | 0.1262 | 0.327 | 0.0037 | 0.0410 |
| 116.5 | A | 0.3419 | 0.164 | -0.0136 | 0.0860 |
| 122.3 | A | 0.1065 | 0.111 | -0.0091 | 0.0103 |
| 124.5 | A | 0.1812 | 0.300 | 0.0090 | 0.0726 |
| 125.3 | A | 0.3506 | 0.286 | 0.0045 | 0.1158 |
| 125.5 | A | 0.2207 | 0.292 | 0.0101 | 0.0856 |
| 127.9 | A | 0.0893 | 0.226 | 0.0015 | 0.0275 |
| 129.9 | A | 0.3717 | 0.226 | -0.0028 | 0.0990 |
| 134.1 | A | 0.2108 | 0.328 | 0.0135 | 0.0818 |
| 134.9 | A | 0.1660 | 0.140 | 0.0135 | 0.0214 |
| 138.3 | A | 0.1852 | 0.259 | -0.0001 | 0.0561 |
| 139.6 | A | 0.2458 | 0.276 | -0.0094 | 0.0752 |
| 142.4 | A | 0.2755 | 0.233 | -0.0048 | 0.0564 |
| 144.3 | A | 0.1378 | 0.242 | -0.0186 | 0.0212 |
| 145.8 | A | 0.0917 | 0.103 | -0.0015 | 0.0095 |
| 147.9 | A | 0.1493 | 0.121 | 0.0050 | 0.0214 |
| 151.3 | A | 0.2914 | 0.236 | 0.0186 | 0.0653 |
| 157.3 | A | 0.0739 | 0.126 | -0.0012 | 0.0077 |
| 159.6 | A | 0.0868 | 0.255 | -0.0081 | 0.0120 |
| 167.7 | A | 0.1380 | 0.183 | -0.0002 | 0.0244 |
| 174.1 | A | 0.1092 | 0.302 | 0.0001 | 0.0165 |
| 179.7 | A | 0.1882 | 0.170 | 0.0083 | 0.0188 |
| 184.6 | A | 0.4729 | 0.171 | 0.0089 | 0.0424 |
| 191.0 | A | 0.3821 | 0.242 | 0.0081 | 0.0547 |
| 200.4 | A | 0.3901 | 0.291 | -0.0224 | 0.0355 |
| 203.1 | A | 0.2545 | 0.257 | 0.0098 | 0.0270 |
| 208.8 | A | 0.2161 | 0.283 | -0.0056 | 0.0218 |
| 221.6 | A | 0.1249 | 0.269 | 0.0010 | 0.0111 |
| 228.4 | A | 0.3183 | 0.229 | 0.0117 | 0.0204 |
| 239.4 | A | 0.4704 | 0.161 | -0.0135 | 0.0246 |
| 252.9 | A | 0.4155 | 0.266 | -0.0003 | 0.0290 |
| 278.6 | A | 0.1797 | 0.984 | -0.0059 | 0.0442 |
| 282.2 | A | 0.0756 | 1.531 | 0.0002 | 0.0289 |
| 284.7 | A | 0.0810 | 1.918 | -0.0005 | 0.0359 |
| 290.9 | A | 0.2507 | 1.179 | 0.0007 | 0.0602 |
| 293.4 | A | 0.4278 | 0.760 | 0.0117 | 0.0551 |
| 295.7 | A | 0.2311 | 0.988 | 0.0214 | 0.0565 |
| 301.3 | A | 0.0944 | 0.944 | -0.0004 | 0.0157 |
| 302.4 | A | 0.1471 | 1.362 | 0.0026 | 0.0334 |
| 306.3 | A | 0.3392 | 0.415 | -0.0155 | 0.0223 |
| 314.1 | A | 0.1951 | 1.009 | 0.0058 | 0.0555 |
| 318.8 | A | 0.1945 | 1.768 | -0.0077 | 0.0453 |
| 320.0 | A | 0.3166 | 0.888 | 0.0029 | 0.0576 |
| 329.2 | A | 0.1898 | 1.605 | -0.0224 | 0.0584 |
| 334.5 | A | 0.1050 | 1.214 | 0.0020 | 0.0219 |
| 335.2 | A | 0.0972 | 0.635 | 0.0003 | 0.0137 |
| 343.5 | A | 0.0780 | 1.725 | -0.0079 | 0.0237 |
| 355.6 | A | 0.0571 | 0.749 | -0.0035 | 0.0075 |
| 364.7 | A | 0.2802 | 0.620 | 0.0154 | 0.0246 |
| 366.9 | A | 0.2406 | 0.478 | -0.0015 | 0.0165 |
| 371.5 | A | 0.2034 | 0.259 | 0.0049 | 0.0071 |
| 379.0 | A | 0.3228 | 1.025 | -0.0001 | 0.0458 |
| 382.9 | A | 0.3665 | 0.773 | 0.0314 | 0.0314 |
| 384.5 | A | 0.3443 | 0.403 | -0.0060 | 0.0184 |
| 387.8 | A | 0.3809 | 0.498 | 0.0267 | 0.0267 |
| 395.0 | A | 0.1207 | 0.602 | -0.0009 | 0.0077 |
| 410.0 | A | 0.4933 | 0.762 | 0.0048 | 0.0461 |
| 416.8 | A | 0.1123 | 0.580 | -0.0012 | 0.0068 |
| 544.7 | A | 0.3749 | 0.509 | -0.0105 | 0.0126 |
| 549.6 | A | 0.3715 | 0.540 | -0.0022 | 0.0156 |
| 558.5 | A | 0.3593 | 0.464 | -0.0026 | 0.0109 |
| 722.3 | A | 0.7748 | 0.711 | 0.0038 | 0.0270 |
| 725.3 | A | 1.0857 | 0.634 | 0.0071 | 0.0322 |
| 725.8 | A | 1.3518 | 0.673 | 0.0083 | 0.0297 |
| 733.9 | A | 1.0680 | 1.093 | -0.0430 | 0.0563 |
| 740.5 | A | 1.3273 | 0.292 | 0.0011 | 0.0157 |
| 743.5 | A | 0.4033 | 0.785 | -0.0100 | 0.0152 |
| 771.6 | A | 0.8050 | 1.616 | 0.0000 | 0.0842 |
| 788.9 | A | 0.5184 | 2.144 | -0.0565 | 0.0565 |
| 792.3 | A | 0.8849 | 1.764 | 0.0064 | 0.0599 |
| 801.4 | A | 0.8670 | 2.471 | 0.0463 | 0.0635 |
| 803.6 | A | 0.9727 | 0.348 | -0.0073 | 0.0084 |
| 806.1 | A | 1.0097 | 1.494 | -0.0011 | 0.0521 |
| 809.4 | A | 1.2207 | 0.904 | -0.0254 | 0.0254 |
| 820.5 | A | 0.2749 | 2.408 | -0.0233 | 0.0284 |
| 822.6 | A | 0.3250 | 3.038 | 0.0016 | 0.0379 |
| 826.0 | A | 0.2276 | 1.450 | 0.0021 | 0.0159 |
| 829.4 | A | 0.0850 | 2.672 | 0.0006 | 0.0078 |
| 832.9 | A | 0.1611 | 4.424 | -0.0052 | 0.0251 |
| 834.7 | A | 0.2515 | 1.906 | 0.0037 | 0.0175 |
| 846.0 | A | 0.6038 | 2.674 | -0.0064 | 0.0618 |
| 902.3 | A | 0.0504 | 2.432 | -0.0013 | 0.0029 |
| 984.4 | A | 0.8882 | 0.907 | 0.0004 | 0.0240 |
| 998.7 | A | 0.9385 | 1.165 | 0.0115 | 0.0143 |
| 1000.1 | A | 0.9274 | 0.870 | 0.0026 | 0.0132 |

Together with the electrons' part, the tensor at zero strain is:

```
-0.549  -0.229   0.519
 0.066   0.210  -0.063
 0.032  -0.104   0.494
-0.403   0.148  -0.181
 0.276  -0.453  -0.266
-0.181   0.287  -0.213
```

So r₁₁ is -0.163 from the electrons plus -0.386 from the ions, or -0.549 pm/V. The bound on d gives an error of 0.007, an error of 0.323 Å² in each atom's Raman slopes 0.242, the tests of the frequencies 0.001 and the error of ε∞ 0.009, which is 0.242 in quadrature. A slow field also strains the crystal, which adds a part that isn't included. The light's frequency is taken as zero.

The error bars are numerical, and rounded up. They leave out the functional's own error, which is usually the larger, and all effects of temperature.

### Ordering F2-16 (P1)

It stands for 30% of the polymorph at 300 K. Its modes are its own, so what follows isn't averaged with other orderings.

The modes are from r²SCAN+rVV10, and the response to a field from r²SCAN, in our DFT code.

A field changes the inverse of ε∞ by r times the field, which is the linear electro-optic effect. In a field too fast for the crystal to change its shape, r has two parts. The electrons' is −4d/n⁴ along a principal axis, from the second-harmonic tensor d that was calculated with the piezoelectricity. In pm/V, with the light's pairs xx, yy, zz, yz, xz and xy as rows and the field along x, y and z as columns, it is:

```
-0.153  -0.078   0.049
 0.121  -0.008  -0.030
-0.044   0.036   0.061
-0.195  -0.030   0.037
 0.048  -0.194  -0.044
-0.078   0.120  -0.194
```

The ions' part comes from modes that both carry a dipole p and have a Raman tensor R. A field E moves the mode by p·E/ω², which changes ε∞ by 4πR/V times that. The dipoles and tensors are those calculated for the infrared and Raman spectra. Each mode gives the following to r₁₁, the largest entry of the whole, and to its own largest entry, in pm/V:

| cm⁻¹ | Symmetry | Size of p (e/√amu) | Size of R (Å²/√amu) | To r₁₁ | Its largest |
| --- | --- | --- | --- | --- | --- |
| 28.1 | A | 0.0214 | 0.066 | 0.0029 | 0.0383 |
| 34.6 | A | 0.0408 | 0.182 | -0.0017 | 0.1419 |
| 38.9 | A | 0.0583 | 0.131 | -0.0157 | 0.0759 |
| 39.6 | A | 0.0523 | 0.063 | -0.0007 | 0.0488 |
| 40.2 | A | 0.0540 | 0.079 | -0.0117 | 0.0665 |
| 40.9 | A | 0.0424 | 0.087 | -0.0130 | 0.0290 |
| 43.8 | A | 0.0550 | 0.065 | 0.0025 | 0.0362 |
| 45.5 | A | 0.0833 | 0.183 | 0.0002 | 0.1639 |
| 46.4 | A | 0.0371 | 0.120 | 0.0115 | 0.0302 |
| 47.7 | A | 0.0310 | 0.114 | -0.0260 | 0.0296 |
| 49.2 | A | 0.0673 | 0.135 | -0.0011 | 0.0634 |
| 49.9 | A | 0.0739 | 0.120 | 0.0252 | 0.0786 |
| 50.8 | A | 0.0664 | 0.114 | 0.0149 | 0.0667 |
| 51.9 | A | 0.0461 | 0.166 | 0.0275 | 0.0536 |
| 53.1 | A | 0.1382 | 0.193 | 0.0139 | 0.1798 |
| 55.1 | A | 0.0397 | 0.078 | -0.0040 | 0.0216 |
| 55.6 | A | 0.0862 | 0.203 | 0.0092 | 0.1273 |
| 55.7 | A | 0.0646 | 0.208 | -0.0169 | 0.0663 |
| 58.8 | A | 0.1196 | 0.056 | -0.0099 | 0.0349 |
| 59.9 | A | 0.0756 | 0.095 | -0.0042 | 0.0312 |
| 60.6 | A | 0.0688 | 0.085 | -0.0228 | 0.0367 |
| 61.2 | A | 0.0562 | 0.158 | -0.0106 | 0.0731 |
| 62.4 | A | 0.0347 | 0.194 | -0.0243 | 0.0456 |
| 62.8 | A | 0.0452 | 0.208 | 0.0107 | 0.0463 |
| 63.6 | A | 0.1475 | 0.203 | -0.0223 | 0.1215 |
| 64.9 | A | 0.0484 | 0.169 | -0.0289 | 0.0409 |
| 65.5 | A | 0.0310 | 0.143 | -0.0099 | 0.0168 |
| 66.4 | A | 0.1053 | 0.260 | -0.0205 | 0.0754 |
| 66.9 | A | 0.1101 | 0.214 | 0.0179 | 0.0760 |
| 67.5 | A | 0.1069 | 0.131 | -0.0243 | 0.0635 |
| 69.2 | A | 0.1766 | 0.111 | 0.0136 | 0.1028 |
| 71.1 | A | 0.1418 | 0.116 | 0.0020 | 0.0657 |
| 71.7 | A | 0.0777 | 0.164 | -0.0088 | 0.0401 |
| 73.4 | A | 0.1060 | 0.274 | -0.0338 | 0.1023 |
| 74.3 | A | 0.0263 | 0.222 | -0.0006 | 0.0197 |
| 75.7 | A | 0.0606 | 0.202 | 0.0053 | 0.0311 |
| 77.3 | A | 0.1103 | 0.128 | 0.0075 | 0.0367 |
| 78.4 | A | 0.2388 | 0.274 | -0.0084 | 0.2097 |
| 78.9 | A | 0.1637 | 0.120 | -0.0555 | 0.0674 |
| 79.8 | A | 0.1570 | 0.220 | 0.0368 | 0.0899 |
| 82.5 | A | 0.1932 | 0.154 | 0.0004 | 0.0836 |
| 85.2 | A | 0.0958 | 0.085 | -0.0024 | 0.0197 |
| 87.5 | A | 0.1883 | 0.041 | -0.0060 | 0.0208 |
| 88.8 | A | 0.0719 | 0.195 | 0.0054 | 0.0300 |
| 92.3 | A | 0.2461 | 0.249 | -0.0497 | 0.1135 |
| 93.7 | A | 0.3332 | 0.091 | -0.0118 | 0.0697 |
| 95.0 | A | 0.3774 | 0.183 | -0.0388 | 0.1431 |
| 97.7 | A | 0.5685 | 0.264 | -0.0063 | 0.2755 |
| 101.8 | A | 0.1834 | 0.193 | 0.0171 | 0.0560 |
| 102.7 | A | 0.2057 | 0.181 | 0.0143 | 0.0605 |
| 105.2 | A | 0.1293 | 0.266 | 0.0011 | 0.0504 |
| 107.2 | A | 0.4617 | 0.216 | -0.0289 | 0.1343 |
| 109.1 | A | 0.1379 | 0.309 | -0.0002 | 0.0627 |
| 111.3 | A | 0.3766 | 0.281 | -0.0063 | 0.1085 |
| 112.9 | A | 0.2889 | 0.289 | -0.0334 | 0.1136 |
| 113.5 | A | 0.1607 | 0.233 | -0.0012 | 0.0524 |
| 115.7 | A | 0.1387 | 0.177 | -0.0159 | 0.0322 |
| 116.0 | A | 0.2990 | 0.143 | -0.0156 | 0.0591 |
| 119.0 | A | 0.2915 | 0.219 | 0.0028 | 0.0816 |
| 119.8 | A | 0.1106 | 0.122 | 0.0001 | 0.0182 |
| 122.0 | A | 0.1618 | 0.169 | -0.0172 | 0.0226 |
| 125.0 | A | 0.0542 | 0.283 | -0.0017 | 0.0171 |
| 127.4 | A | 0.3037 | 0.159 | 0.0119 | 0.0631 |
| 131.5 | A | 0.2553 | 0.235 | 0.0052 | 0.0721 |
| 133.7 | A | 0.1194 | 0.185 | 0.0025 | 0.0225 |
| 136.0 | A | 0.1578 | 0.150 | 0.0122 | 0.0175 |
| 137.1 | A | 0.3496 | 0.245 | 0.0031 | 0.0875 |
| 139.6 | A | 0.2174 | 0.249 | -0.0034 | 0.0792 |
| 141.5 | A | 0.2178 | 0.207 | -0.0038 | 0.0408 |
| 143.8 | A | 0.1790 | 0.216 | 0.0041 | 0.0366 |
| 147.3 | A | 0.1656 | 0.173 | -0.0010 | 0.0441 |
| 148.9 | A | 0.2204 | 0.245 | 0.0235 | 0.0424 |
| 150.1 | A | 0.1344 | 0.124 | 0.0092 | 0.0132 |
| 151.1 | A | 0.2440 | 0.154 | 0.0088 | 0.0249 |
| 159.5 | A | 0.0675 | 0.288 | -0.0087 | 0.0096 |
| 167.0 | A | 0.1705 | 0.254 | -0.0016 | 0.0321 |
| 173.2 | A | 0.1096 | 0.322 | -0.0002 | 0.0195 |
| 178.9 | A | 0.1586 | 0.147 | 0.0078 | 0.0127 |
| 184.4 | A | 0.4931 | 0.090 | 0.0026 | 0.0364 |
| 191.0 | A | 0.3804 | 0.222 | 0.0060 | 0.0450 |
| 200.6 | A | 0.3938 | 0.294 | -0.0246 | 0.0294 |
| 202.4 | A | 0.1470 | 0.294 | 0.0006 | 0.0171 |
| 207.6 | A | 0.2163 | 0.283 | 0.0018 | 0.0253 |
| 224.6 | A | 0.0455 | 0.278 | -0.0004 | 0.0034 |
| 227.9 | A | 0.3225 | 0.267 | 0.0056 | 0.0282 |
| 240.7 | A | 0.4921 | 0.162 | -0.0012 | 0.0278 |
| 251.4 | A | 0.4234 | 0.243 | 0.0001 | 0.0233 |
| 278.6 | A | 0.1667 | 1.047 | -0.0050 | 0.0480 |
| 284.3 | A | 0.1041 | 1.637 | 0.0003 | 0.0306 |
| 284.8 | A | 0.0876 | 1.949 | -0.0007 | 0.0361 |
| 291.2 | A | 0.3163 | 0.607 | 0.0087 | 0.0441 |
| 294.0 | A | 0.3708 | 0.813 | 0.0031 | 0.0448 |
| 295.4 | A | 0.2107 | 1.079 | 0.0153 | 0.0612 |
| 301.4 | A | 0.0468 | 1.131 | 0.0048 | 0.0092 |
| 305.8 | A | 0.3493 | 0.326 | -0.0132 | 0.0199 |
| 307.5 | A | 0.1163 | 1.492 | 0.0029 | 0.0365 |
| 311.2 | A | 0.1714 | 1.109 | -0.0039 | 0.0376 |
| 317.8 | A | 0.1504 | 2.012 | 0.0047 | 0.0536 |
| 319.8 | A | 0.3578 | 0.570 | -0.0104 | 0.0368 |
| 321.0 | A | 0.1508 | 1.006 | -0.0165 | 0.0228 |
| 330.8 | A | 0.1504 | 0.911 | 0.0008 | 0.0220 |
| 338.4 | A | 0.0760 | 0.836 | -0.0006 | 0.0124 |
| 342.6 | A | 0.1196 | 1.810 | -0.0128 | 0.0310 |
| 358.8 | A | 0.1895 | 0.537 | -0.0074 | 0.0141 |
| 362.8 | A | 0.1196 | 1.034 | 0.0051 | 0.0184 |
| 367.9 | A | 0.1925 | 0.963 | 0.0061 | 0.0248 |
| 373.9 | A | 0.4391 | 0.494 | 0.0301 | 0.0301 |
| 378.7 | A | 0.3955 | 0.966 | 0.0348 | 0.0374 |
| 383.6 | A | 0.2150 | 0.481 | 0.0050 | 0.0148 |
| 389.4 | A | 0.3223 | 0.650 | 0.0002 | 0.0299 |
| 391.1 | A | 0.3458 | 0.445 | 0.0015 | 0.0156 |
| 394.4 | A | 0.3302 | 0.510 | -0.0001 | 0.0255 |
| 395.8 | A | 0.3618 | 0.745 | -0.0003 | 0.0265 |
| 416.8 | A | 0.0419 | 0.554 | -0.0009 | 0.0023 |
| 544.6 | A | 0.3728 | 0.520 | -0.0105 | 0.0138 |
| 549.8 | A | 0.3636 | 0.556 | -0.0029 | 0.0157 |
| 558.6 | A | 0.3614 | 0.466 | -0.0028 | 0.0109 |
| 722.2 | A | 0.6894 | 0.674 | 0.0015 | 0.0251 |
| 726.1 | A | 1.4080 | 0.619 | 0.0119 | 0.0273 |
| 726.7 | A | 0.9828 | 0.569 | 0.0074 | 0.0253 |
| 734.0 | A | 1.1017 | 0.998 | -0.0357 | 0.0509 |
| 739.9 | A | 1.3201 | 0.337 | -0.0006 | 0.0149 |
| 742.7 | A | 0.5044 | 0.736 | -0.0131 | 0.0200 |
| 778.0 | A | 1.1035 | 1.010 | 0.0022 | 0.0481 |
| 786.6 | A | 0.5411 | 1.261 | -0.0259 | 0.0259 |
| 789.1 | A | 0.7526 | 1.425 | -0.0555 | 0.0555 |
| 793.1 | A | 0.4963 | 2.800 | 0.0260 | 0.0462 |
| 806.9 | A | 0.4065 | 1.765 | 0.0048 | 0.0269 |
| 809.1 | A | 1.2588 | 0.747 | 0.0089 | 0.0408 |
| 814.9 | A | 1.2533 | 1.097 | 0.0140 | 0.0490 |
| 817.3 | A | 0.8426 | 0.988 | -0.0150 | 0.0267 |
| 819.5 | A | 0.4424 | 2.411 | -0.0067 | 0.0391 |
| 826.0 | A | 0.1392 | 2.299 | 0.0052 | 0.0100 |
| 829.3 | A | 0.1637 | 4.161 | -0.0071 | 0.0208 |
| 834.4 | A | 0.1086 | 0.498 | 0.0001 | 0.0014 |
| 838.5 | A | 0.3858 | 4.934 | -0.0101 | 0.0604 |
| 847.9 | A | 0.1010 | 1.509 | -0.0003 | 0.0035 |
| 902.5 | A | 0.0435 | 2.445 | -0.0012 | 0.0026 |
| 984.8 | A | 0.8829 | 0.890 | 0.0006 | 0.0242 |
| 999.0 | A | 0.9428 | 1.153 | 0.0123 | 0.0150 |
| 1000.0 | A | 0.9224 | 0.900 | 0.0006 | 0.0163 |

Together with the electrons' part, the tensor at zero strain is:

```
-0.501  -0.361   0.399
 0.074   0.298  -0.208
-0.009  -0.040   0.375
-0.386   0.053  -0.061
 0.212  -0.412  -0.323
-0.200   0.319  -0.224
```

So r₁₁ is -0.153 from the electrons plus -0.348 from the ions, or -0.501 pm/V. The bound on d gives an error of 0.007, an error of 0.298 Å² in each atom's Raman slopes 0.230, the tests of the frequencies 0.001 and the error of ε∞ 0.008, which is 0.230 in quadrature. A slow field also strains the crystal, which adds a part that isn't included. The light's frequency is taken as zero.

The error bars are numerical, and rounded up. They leave out the functional's own error, which is usually the larger, and all effects of temperature.

### Ordering F2-38 (P1)

It stands for 25% of the polymorph at 300 K. Its modes are its own, so what follows isn't averaged with other orderings.

The modes are from r²SCAN+rVV10, and the response to a field from r²SCAN, in our DFT code.

A field changes the inverse of ε∞ by r times the field, which is the linear electro-optic effect. In a field too fast for the crystal to change its shape, r has two parts. The electrons' is −4d/n⁴ along a principal axis, from the second-harmonic tensor d that was calculated with the piezoelectricity. In pm/V, with the light's pairs xx, yy, zz, yz, xz and xy as rows and the field along x, y and z as columns, it is:

```
-0.132   0.030  -0.030
-0.010  -0.019  -0.009
-0.100  -0.008   0.055
-0.191  -0.009  -0.007
-0.030  -0.190  -0.099
 0.031  -0.011  -0.190
```

The ions' part comes from modes that both carry a dipole p and have a Raman tensor R. A field E moves the mode by p·E/ω², which changes ε∞ by 4πR/V times that. The dipoles and tensors are those calculated for the infrared and Raman spectra. Each mode gives the following to r₅₃, the largest entry of the whole, and to its own largest entry, in pm/V:

| cm⁻¹ | Symmetry | Size of p (e/√amu) | Size of R (Å²/√amu) | To r₅₃ | Its largest |
| --- | --- | --- | --- | --- | --- |
| 28.3 | A | 0.0707 | 0.055 | 0.0572 | 0.1256 |
| 29.0 | A | 0.1082 | 0.092 | -0.2061 | 0.2272 |
| 31.6 | A | 0.0725 | 0.063 | -0.0241 | 0.1012 |
| 34.1 | A | 0.0264 | 0.087 | -0.0026 | 0.0327 |
| 35.8 | A | 0.1090 | 0.125 | 0.1356 | 0.2944 |
| 38.4 | A | 0.1118 | 0.154 | 0.1712 | 0.1902 |
| 40.7 | A | 0.0512 | 0.072 | -0.0202 | 0.0382 |
| 41.4 | A | 0.0885 | 0.159 | -0.0602 | 0.1538 |
| 41.6 | A | 0.0643 | 0.041 | 0.0017 | 0.0270 |
| 44.7 | A | 0.0582 | 0.134 | -0.0054 | 0.0658 |
| 45.1 | A | 0.0549 | 0.100 | -0.0178 | 0.0418 |
| 46.7 | A | 0.0901 | 0.153 | 0.0783 | 0.1110 |
| 47.8 | A | 0.0776 | 0.130 | -0.0575 | 0.0575 |
| 50.1 | A | 0.1281 | 0.190 | -0.0563 | 0.1250 |
| 51.2 | A | 0.0804 | 0.132 | -0.0488 | 0.0706 |
| 52.1 | A | 0.0697 | 0.089 | 0.0105 | 0.0555 |
| 52.6 | A | 0.1714 | 0.083 | 0.0617 | 0.1353 |
| 53.1 | A | 0.1108 | 0.166 | -0.0912 | 0.0912 |
| 54.0 | A | 0.1067 | 0.085 | -0.0402 | 0.0756 |
| 55.9 | A | 0.0362 | 0.078 | -0.0005 | 0.0179 |
| 56.7 | A | 0.0883 | 0.114 | -0.0129 | 0.0630 |
| 57.4 | A | 0.0666 | 0.152 | -0.0362 | 0.0523 |
| 59.3 | A | 0.1283 | 0.136 | -0.0554 | 0.0965 |
| 60.7 | A | 0.0799 | 0.150 | 0.0080 | 0.0542 |
| 61.1 | A | 0.1420 | 0.239 | -0.0115 | 0.1415 |
| 61.7 | A | 0.1186 | 0.135 | -0.0393 | 0.0916 |
| 62.4 | A | 0.1290 | 0.242 | -0.0452 | 0.1268 |
| 64.4 | A | 0.1072 | 0.201 | 0.0375 | 0.1346 |
| 66.1 | A | 0.1819 | 0.204 | 0.0832 | 0.1825 |
| 66.8 | A | 0.0558 | 0.235 | 0.0007 | 0.0568 |
| 68.7 | A | 0.2124 | 0.073 | -0.0192 | 0.0629 |
| 70.0 | A | 0.0780 | 0.233 | -0.0531 | 0.0737 |
| 71.1 | A | 0.0712 | 0.177 | -0.0182 | 0.0522 |
| 71.6 | A | 0.0515 | 0.211 | 0.0011 | 0.0344 |
| 72.2 | A | 0.1304 | 0.119 | -0.0389 | 0.0511 |
| 73.1 | A | 0.0688 | 0.264 | 0.0022 | 0.0878 |
| 74.3 | A | 0.0735 | 0.253 | -0.0191 | 0.0646 |
| 75.3 | A | 0.1220 | 0.148 | 0.0378 | 0.0600 |
| 78.0 | A | 0.2015 | 0.187 | -0.0842 | 0.0842 |
| 78.5 | A | 0.1812 | 0.244 | 0.0017 | 0.1881 |
| 79.0 | A | 0.1551 | 0.190 | -0.0124 | 0.0732 |
| 80.2 | A | 0.0969 | 0.131 | -0.0085 | 0.0272 |
| 84.1 | A | 0.0425 | 0.159 | -0.0022 | 0.0171 |
| 85.0 | A | 0.0468 | 0.067 | -0.0053 | 0.0079 |
| 87.1 | A | 0.1638 | 0.179 | -0.0072 | 0.1023 |
| 89.3 | A | 0.2273 | 0.159 | -0.0370 | 0.0806 |
| 90.0 | A | 0.0754 | 0.183 | -0.0004 | 0.0400 |
| 92.9 | A | 0.5265 | 0.213 | 0.0043 | 0.2103 |
| 96.4 | A | 0.4818 | 0.205 | 0.0378 | 0.2987 |
| 98.7 | A | 0.3078 | 0.162 | 0.1014 | 0.1085 |
| 99.9 | A | 0.3228 | 0.156 | -0.0014 | 0.0915 |
| 102.9 | A | 0.1786 | 0.333 | 0.0258 | 0.1337 |
| 106.6 | A | 0.3843 | 0.152 | 0.0046 | 0.1033 |
| 107.4 | A | 0.1723 | 0.293 | 0.0377 | 0.0704 |
| 110.0 | A | 0.1670 | 0.320 | -0.0570 | 0.0774 |
| 111.2 | A | 0.2631 | 0.169 | 0.0001 | 0.0668 |
| 112.6 | A | 0.1312 | 0.296 | -0.0292 | 0.0606 |
| 113.5 | A | 0.2808 | 0.164 | -0.0034 | 0.0638 |
| 115.0 | A | 0.2737 | 0.242 | -0.0428 | 0.0641 |
| 116.9 | A | 0.2017 | 0.157 | 0.0032 | 0.0373 |
| 119.0 | A | 0.2715 | 0.162 | -0.0279 | 0.0476 |
| 119.7 | A | 0.1679 | 0.364 | 0.0544 | 0.0544 |
| 122.2 | A | 0.2433 | 0.189 | -0.0334 | 0.0529 |
| 126.3 | A | 0.2021 | 0.246 | 0.0507 | 0.0507 |
| 127.9 | A | 0.2458 | 0.215 | -0.0143 | 0.0541 |
| 130.2 | A | 0.3079 | 0.174 | -0.0285 | 0.0525 |
| 132.2 | A | 0.1591 | 0.333 | -0.0241 | 0.0728 |
| 139.9 | A | 0.1809 | 0.192 | 0.0132 | 0.0344 |
| 142.6 | A | 0.1643 | 0.133 | 0.0032 | 0.0239 |
| 143.6 | A | 0.2930 | 0.228 | 0.0478 | 0.0478 |
| 147.7 | A | 0.1844 | 0.089 | 0.0017 | 0.0197 |
| 151.3 | A | 0.2185 | 0.201 | -0.0023 | 0.0330 |
| 154.0 | A | 0.1273 | 0.277 | -0.0024 | 0.0319 |
| 158.7 | A | 0.0953 | 0.264 | -0.0084 | 0.0152 |
| 166.5 | A | 0.1806 | 0.315 | 0.0324 | 0.0364 |
| 169.0 | A | 0.1454 | 0.250 | 0.0032 | 0.0228 |
| 172.0 | A | 0.1082 | 0.138 | 0.0000 | 0.0151 |
| 179.9 | A | 0.1540 | 0.232 | -0.0184 | 0.0191 |
| 188.6 | A | 0.4073 | 0.116 | -0.0002 | 0.0421 |
| 202.7 | A | 0.4569 | 0.090 | -0.0047 | 0.0167 |
| 211.7 | A | 0.0919 | 0.297 | -0.0063 | 0.0097 |
| 217.2 | A | 0.3477 | 0.336 | -0.0516 | 0.0516 |
| 223.3 | A | 0.2909 | 0.404 | -0.0031 | 0.0359 |
| 230.4 | A | 0.3105 | 0.232 | -0.0008 | 0.0311 |
| 244.2 | A | 0.4166 | 0.318 | -0.0132 | 0.0360 |
| 248.3 | A | 0.4190 | 0.302 | 0.0062 | 0.0479 |
| 258.2 | A | 0.2597 | 0.347 | 0.0074 | 0.0235 |
| 275.6 | A | 0.1653 | 1.157 | 0.0094 | 0.0423 |
| 278.7 | A | 0.1241 | 1.559 | 0.0254 | 0.0554 |
| 282.6 | A | 0.2245 | 1.526 | 0.0110 | 0.0909 |
| 289.6 | A | 0.3286 | 1.147 | 0.0130 | 0.0686 |
| 296.2 | A | 0.1758 | 0.589 | -0.0023 | 0.0225 |
| 301.1 | A | 0.4140 | 1.054 | -0.0485 | 0.0614 |
| 304.0 | A | 0.1973 | 1.335 | 0.0088 | 0.0392 |
| 306.4 | A | 0.3051 | 0.713 | 0.0066 | 0.0272 |
| 312.1 | A | 0.1498 | 0.884 | -0.0032 | 0.0290 |
| 315.1 | A | 0.1834 | 1.048 | -0.0009 | 0.0337 |
| 319.7 | A | 0.3883 | 0.988 | -0.0308 | 0.0563 |
| 322.5 | A | 0.1280 | 0.874 | -0.0047 | 0.0225 |
| 325.3 | A | 0.1359 | 0.844 | 0.0014 | 0.0193 |
| 328.6 | A | 0.1316 | 2.023 | -0.0147 | 0.0478 |
| 331.2 | A | 0.1209 | 1.921 | 0.0125 | 0.0311 |
| 339.5 | A | 0.0851 | 0.720 | 0.0023 | 0.0109 |
| 352.0 | A | 0.2159 | 0.521 | 0.0003 | 0.0182 |
| 361.7 | A | 0.0236 | 0.772 | -0.0014 | 0.0023 |
| 367.5 | A | 0.1947 | 0.612 | 0.0097 | 0.0097 |
| 372.6 | A | 0.3208 | 0.812 | 0.0091 | 0.0353 |
| 376.5 | A | 0.0813 | 0.766 | -0.0019 | 0.0058 |
| 381.0 | A | 0.3559 | 0.401 | 0.0002 | 0.0218 |
| 383.4 | A | 0.5217 | 0.673 | -0.0007 | 0.0473 |
| 390.3 | A | 0.2556 | 0.637 | -0.0011 | 0.0188 |
| 391.8 | A | 0.1790 | 0.493 | 0.0040 | 0.0102 |
| 406.4 | A | 0.4828 | 0.761 | 0.0424 | 0.0424 |
| 415.7 | A | 0.1225 | 0.425 | -0.0020 | 0.0038 |
| 541.1 | A | 0.3636 | 0.446 | 0.0003 | 0.0132 |
| 548.9 | A | 0.3616 | 0.328 | 0.0000 | 0.0080 |
| 564.5 | A | 0.3782 | 0.469 | 0.0114 | 0.0114 |
| 722.3 | A | 1.1556 | 0.852 | 0.0214 | 0.0316 |
| 732.1 | A | 0.5254 | 0.476 | 0.0001 | 0.0133 |
| 733.2 | A | 1.1101 | 0.554 | -0.0001 | 0.0290 |
| 739.3 | A | 1.3562 | 1.055 | -0.0109 | 0.0747 |
| 740.2 | A | 1.0689 | 1.055 | -0.0081 | 0.0400 |
| 755.4 | A | 0.7804 | 0.812 | -0.0034 | 0.0276 |
| 780.5 | A | 0.7670 | 2.015 | -0.0005 | 0.0907 |
| 787.7 | A | 0.6230 | 1.863 | 0.0009 | 0.0688 |
| 796.3 | A | 1.2789 | 1.460 | -0.0046 | 0.0759 |
| 797.8 | A | 0.6922 | 2.617 | -0.0125 | 0.0515 |
| 802.8 | A | 1.3117 | 0.444 | 0.0021 | 0.0153 |
| 805.6 | A | 0.3044 | 1.116 | -0.0050 | 0.0069 |
| 813.6 | A | 0.8831 | 1.233 | -0.0122 | 0.0426 |
| 817.0 | A | 0.3029 | 1.712 | 0.0004 | 0.0239 |
| 821.4 | A | 0.3483 | 1.864 | -0.0032 | 0.0296 |
| 830.0 | A | 0.0560 | 2.306 | 0.0001 | 0.0037 |
| 830.8 | A | 0.3857 | 3.385 | -0.0003 | 0.0422 |
| 835.3 | A | 0.2879 | 4.864 | 0.0030 | 0.0312 |
| 837.9 | A | 0.3006 | 2.049 | -0.0031 | 0.0220 |
| 848.6 | A | 0.8780 | 1.942 | 0.0079 | 0.0622 |
| 906.0 | A | 0.0651 | 2.305 | 0.0001 | 0.0040 |
| 983.9 | A | 0.8655 | 1.043 | -0.0057 | 0.0211 |
| 998.4 | A | 0.8903 | 0.954 | 0.0010 | 0.0184 |
| 1013.6 | A | 0.8413 | 0.697 | -0.0005 | 0.0151 |

Together with the electrons' part, the tensor at zero strain is:

```
-0.325   0.105  -0.058
-0.099  -0.026  -0.295
-0.119  -0.086   0.168
-0.361  -0.149   0.174
-0.075  -0.216  -0.464
 0.095  -0.206  -0.246
```

So r₅₃ is -0.099 from the electrons plus -0.364 from the ions, or -0.464 pm/V. The bound on d gives an error of 0.008, an error of 0.331 Å² in each atom's Raman slopes 0.568, the tests of the frequencies 0.001 and the error of ε∞ 0.000, which is 0.568 in quadrature. A slow field also strains the crystal, which adds a part that isn't included. The light's frequency is taken as zero.

The error bars are numerical, and rounded up. They leave out the functional's own error, which is usually the larger, and all effects of temperature.

## Photoelasticity: polymorph F2 of Cs15Na3Nb2V2AsPO24

### Ordering F2-1 (P1)

It stands for 44% of the polymorph at 300 K. Its modes are its own, so what follows isn't averaged with other orderings.

The modes are from r²SCAN+rVV10, and the response to a field from r²SCAN, in our DFT code.

A strain changes the refractive indices. The photoelastic tensor p is the slope of the inverse of ε∞ against the strain.

The relaxed cell was strained in each of the six ways, in both senses, with the atoms held at their fractional places. The stress in GPa, positive in tension, and the forces in eV/Å are from r²SCAN+rVV10 on a mesh of 4×3×2 k-points. ε∞ is from r²SCAN on a mesh of 3×2×2. Shears are engineering strains, and tensors are listed as xx, yy, zz, yz, xz and xy. Our DFT code returned:

```
strain xx +1%
stress 1.3672 0.3895 0.4155 -0.0062 0.0368 -0.0278
ε∞ 2.904735 2.890266 2.900503 0.002792 -0.002632 0.004944
O1 0.43552 0.04908 0.07334
O2 0.46086 -0.06874 -0.02098
O3 0.06218 0.04729 -0.09470
O4 -0.02080 -0.07898 0.00591
O5 -0.06252 -0.02403 -0.06320
O6 -0.44376 0.07458 0.00048
O7 -0.02453 0.01289 -0.00171
O8 -0.03580 0.08190 0.02172
O9 -0.02472 0.01796 -0.07911
O10 -0.07327 -0.01046 0.05860
O11 -0.04939 -0.05681 0.05950
O12 -0.06555 0.07410 0.10240
O13 0.13189 -0.09373 -0.03555
O14 0.01722 -0.00519 0.07899
O15 0.47261 -0.00571 0.01120
O16 -0.54587 -0.03281 -0.08259
O17 -0.44643 0.02481 -0.06011
O18 -0.03272 -0.02458 -0.07913
O19 0.02352 -0.07953 -0.02724
O20 0.05600 0.04508 0.08674
O21 0.10221 0.06094 -0.00497
O22 0.05217 0.09871 -0.07357
O23 -0.00274 -0.06282 0.00601
O24 0.02923 0.00996 0.01929
Na1 0.00432 -0.00300 0.01198
Na2 -0.00034 -0.00051 -0.01010
Na3 0.00168 -0.00312 0.00170
P1 0.24948 0.04608 0.09652
V1 -0.30120 -0.00202 -0.00775
V2 0.26049 -0.08951 -0.00936
As1 -0.27459 0.08141 0.02170
Nb1 0.32128 -0.02902 0.07357
Nb2 -0.32016 -0.05933 -0.08822
Cs1 0.00931 0.00930 0.00901
Cs2 0.00596 0.00945 0.00242
Cs3 0.01516 0.00829 0.00000
Cs4 0.00138 -0.00083 0.01014
Cs5 0.00913 -0.01663 0.00664
Cs6 0.05258 -0.00431 -0.00848
Cs7 0.02170 -0.00462 0.00443
Cs8 -0.01105 -0.00194 0.00088
Cs9 -0.00697 -0.00365 -0.00969
Cs10 -0.01098 -0.00300 -0.00215
Cs11 -0.00084 0.00711 -0.00750
Cs12 -0.01751 -0.00016 -0.00229
Cs13 -0.01094 0.01006 -0.00289
Cs14 -0.01814 -0.00758 0.00728
Cs15 0.00497 0.00357 0.00080

strain xx -1%
stress -1.4881 -0.4124 -0.4424 0.0070 -0.0450 0.0323
ε∞ 2.930487 2.913584 2.924520 0.002858 -0.002698 0.005566
O1 -0.47212 -0.05416 -0.07964
O2 -0.50756 0.07861 0.02117
O3 -0.06088 -0.04754 0.09707
O4 0.01973 0.07732 -0.00459
O5 0.06445 0.02273 0.06658
O6 0.48444 -0.08250 -0.00281
O7 0.02801 -0.01781 0.00308
O8 0.03584 -0.08364 -0.02218
O9 0.02423 -0.01853 0.08449
O10 0.07173 0.00827 -0.05508
O11 0.04999 0.06170 -0.06441
O12 0.06501 -0.07595 -0.10550
O13 -0.13699 0.10168 0.04081
O14 -0.01740 0.00621 -0.07699
O15 -0.51600 0.00669 -0.01361
O16 0.59519 0.03508 0.09516
O17 0.48494 -0.02751 0.06636
O18 0.03205 0.02568 0.07949
O19 -0.02288 0.08253 0.02722
O20 -0.05759 -0.04423 -0.09180
O21 -0.10427 -0.06537 0.00649
O22 -0.04908 -0.10251 0.07476
O23 0.00275 0.06352 -0.00908
O24 -0.02948 -0.01004 -0.02364
Na1 -0.00240 0.00041 -0.01039
Na2 -0.00219 0.00046 0.01186
Na3 0.00078 0.00209 0.00196
P1 -0.29563 -0.04992 -0.11165
V1 0.34672 -0.00528 0.01259
V2 -0.30228 0.09918 0.01186
As1 0.31902 -0.08346 -0.02926
Nb1 -0.36614 0.03076 -0.08372
Nb2 0.36399 0.06874 0.09257
Cs1 -0.00931 -0.01167 -0.01279
Cs2 -0.00459 -0.00940 -0.00225
Cs3 -0.01710 -0.00739 0.00167
Cs4 -0.00155 0.00264 -0.01255
Cs5 -0.01001 0.01696 -0.00458
Cs6 -0.05728 0.00509 0.00919
Cs7 -0.02261 0.00530 -0.00596
Cs8 0.01121 0.00254 0.00092
Cs9 0.00663 0.00488 0.00677
Cs10 0.01070 0.00359 0.00345
Cs11 0.00120 -0.00812 0.00593
Cs12 0.01866 0.00013 0.00370
Cs13 0.01370 -0.01054 0.00304
Cs14 0.01851 0.00785 -0.00779
Cs15 -0.00417 -0.00508 0.00207

strain yy +1%
stress 0.3884 1.2816 0.4896 -0.0058 -0.0607 -0.0221
ε∞ 2.906092 2.891177 2.899676 0.002778 -0.002981 0.005273
O1 0.07111 0.00127 0.01159
O2 0.01885 -0.03455 0.00733
O3 0.04307 0.05253 -0.08058
O4 -0.09848 -0.41708 0.04814
O5 -0.02181 -0.08020 -0.05716
O6 -0.05936 0.01251 -0.00546
O7 -0.06789 0.45059 -0.00215
O8 -0.11067 0.37178 0.06820
O9 -0.01996 0.03539 -0.09658
O10 -0.01279 -0.07531 0.05409
O11 -0.06837 -0.16993 0.13367
O12 -0.08165 0.09758 0.11666
O13 0.12868 -0.29974 -0.09853
O14 0.00618 0.00582 0.05926
O15 0.05423 0.00654 0.00541
O16 -0.02044 -0.01998 0.02790
O17 -0.06379 0.00765 -0.01302
O18 -0.02488 -0.04216 -0.05895
O19 0.11874 -0.34973 -0.11338
O20 0.04616 0.07143 0.08914
O21 0.11954 0.41539 -0.10989
O22 0.11170 0.20622 -0.15101
O23 0.05481 -0.45232 0.00219
O24 -0.02813 0.00352 0.02696
Na1 0.00706 -0.00510 0.01174
Na2 0.00244 -0.01588 -0.00555
Na3 0.00147 0.01572 0.00646
P1 -0.18652 -0.06453 0.14967
V1 0.14289 -0.13311 -0.13949
V2 -0.06992 0.29447 -0.00054
As1 0.07868 -0.26761 -0.01481
Nb1 -0.16541 0.12741 0.19452
Nb2 0.12226 0.26599 -0.07265
Cs1 -0.01224 0.01376 0.00896
Cs2 -0.00107 0.00577 0.00224
Cs3 0.00447 0.03082 -0.00742
Cs4 -0.00415 -0.00323 -0.00218
Cs5 -0.00084 -0.00503 -0.00270
Cs6 -0.01139 -0.02044 -0.00489
Cs7 -0.00463 0.00303 0.01608
Cs8 0.00843 -0.01740 -0.00707
Cs9 0.00219 0.01263 -0.01227
Cs10 -0.00988 0.00405 -0.00001
Cs11 0.00780 -0.00335 0.00483
Cs12 -0.00980 0.01571 0.00068
Cs13 0.00337 -0.04182 -0.00806
Cs14 0.00538 0.02616 0.01992
Cs15 -0.00541 -0.03527 -0.00133

strain yy -1%
stress -0.4135 -1.3841 -0.5239 0.0074 0.0667 0.0261
ε∞ 2.928715 2.912924 2.925381 0.002879 -0.002356 0.005238
O1 -0.07119 -0.00047 -0.01027
O2 -0.01875 0.03615 -0.00894
O3 -0.04266 -0.05144 0.08114
O4 0.10873 0.44862 -0.05150
O5 0.02277 0.08078 0.06001
O6 0.06231 -0.01176 0.00372
O7 0.07986 -0.50172 0.00287
O8 0.12211 -0.39960 -0.07609
O9 0.01982 -0.03555 0.10218
O10 0.00952 0.07564 -0.05006
O11 0.07253 0.17822 -0.14497
O12 0.08510 -0.09731 -0.12115
O13 -0.14269 0.31868 0.11086
O14 -0.00622 -0.00540 -0.05641
O15 -0.05504 -0.00578 -0.00673
O16 0.01813 0.01979 -0.02821
O17 0.06334 -0.00800 0.01338
O18 0.02474 0.04389 0.05809
O19 -0.13054 0.37556 0.12501
O20 -0.04891 -0.07052 -0.09399
O21 -0.13042 -0.44785 0.12389
O22 -0.11773 -0.21280 0.15957
O23 -0.06173 0.49229 -0.00509
O24 0.02944 -0.00324 -0.03105
Na1 -0.00668 0.00270 -0.00983
Na2 -0.00353 0.01404 0.00664
Na3 0.00002 -0.01544 -0.00281
P1 0.20892 0.07682 -0.17128
V1 -0.15723 0.14757 0.15674
V2 0.07580 -0.33827 0.00308
As1 -0.09058 0.32078 0.01032
Nb1 0.18324 -0.14690 -0.21554
Nb2 -0.13651 -0.30198 0.07535
Cs1 0.01417 -0.01596 -0.01316
Cs2 0.00278 -0.00556 -0.00214
Cs3 -0.00562 -0.03153 0.00983
Cs4 0.00463 0.00516 -0.00060
Cs5 0.00055 0.00445 0.00519
Cs6 0.01286 0.02308 0.00407
Cs7 0.00658 -0.00245 -0.01981
Cs8 -0.00932 0.02056 0.01014
Cs9 -0.00283 -0.01202 0.00977
Cs10 0.00988 -0.00360 0.00120
Cs11 -0.00807 0.00289 -0.00636
Cs12 0.01059 -0.01650 0.00048
Cs13 -0.00132 0.04619 0.00920
Cs14 -0.00693 -0.02922 -0.02051
Cs15 0.00607 0.03697 0.00374

strain zz +1%
stress 0.4150 0.4899 1.2716 -0.0100 0.0202 0.0368
ε∞ 2.905909 2.889261 2.902336 0.002679 -0.002405 0.005359
O1 0.07951 0.00960 0.01403
O2 0.01272 0.01173 0.00481
O3 0.12131 0.12068 -0.28837
O4 -0.01733 -0.07738 0.00363
O5 -0.11787 -0.09195 -0.28675
O6 -0.05050 0.00327 -0.00739
O7 0.01745 0.01537 0.00728
O8 -0.02434 0.06208 0.04111
O9 -0.07579 0.10087 -0.36964
O10 -0.10115 -0.10953 0.32292
O11 -0.06825 -0.12200 0.16634
O12 -0.12406 0.14252 0.19382
O13 0.02901 -0.06788 -0.10387
O14 0.06705 0.02441 0.43883
O15 0.05083 -0.00242 -0.00415
O16 -0.02725 0.00214 -0.06501
O17 -0.08109 0.01274 -0.00548
O18 -0.10905 -0.08671 -0.37259
O19 0.04484 -0.09854 -0.04193
O20 0.11647 0.09933 0.28092
O21 0.01148 0.05521 -0.10063
O22 0.07776 0.11632 -0.09257
O23 -0.00011 -0.05030 -0.00070
O24 0.05220 -0.01648 0.54000
Na1 -0.00489 0.00129 -0.00608
Na2 -0.00933 0.00890 0.00597
Na3 0.01092 -0.01058 -0.00076
P1 -0.05844 0.01495 -0.26267
V1 0.14626 0.13879 0.13908
V2 -0.19220 -0.16898 -0.00133
As1 0.19150 0.17377 -0.03038
Nb1 -0.10108 -0.05760 -0.26191
Nb2 0.14346 -0.17555 0.14935
Cs1 -0.00096 0.00618 -0.01299
Cs2 -0.00180 -0.00203 -0.00566
Cs3 0.00207 0.00219 -0.00088
Cs4 -0.00302 -0.01323 -0.00897
Cs5 0.00329 0.00599 0.00500
Cs6 -0.01425 -0.00187 -0.02010
Cs7 -0.00627 0.00050 -0.00787
Cs8 0.01218 -0.01597 0.01066
Cs9 -0.00218 0.00519 -0.01495
Cs10 0.00058 0.00817 0.00390
Cs11 0.00193 0.00282 -0.00652
Cs12 -0.00618 0.00423 0.00444
Cs13 0.00948 0.00678 0.00082
Cs14 0.00039 0.00697 0.02612
Cs15 -0.00533 0.00598 0.02116

strain zz -1%
stress -0.4430 -0.5237 -1.3713 0.0121 -0.0260 -0.0417
ε∞ 2.928925 2.914621 2.922964 0.002972 -0.002956 0.005151
O1 -0.07957 -0.00904 -0.01193
O2 -0.01226 -0.01194 -0.00688
O3 -0.12993 -0.12955 0.30203
O4 0.01648 0.07528 -0.00133
O5 0.12980 0.09891 0.30775
O6 0.05303 -0.00202 0.00602
O7 -0.01573 -0.01980 -0.00605
O8 0.02477 -0.06283 -0.04241
O9 0.08446 -0.11298 0.40383
O10 0.10823 0.11863 -0.34147
O11 0.07242 0.13287 -0.17475
O12 0.13178 -0.15059 -0.19781
O13 -0.03102 0.07246 0.10974
O14 -0.07602 -0.02722 -0.47604
O15 -0.05155 0.00301 0.00288
O16 0.02555 -0.00408 0.06690
O17 0.08132 -0.01293 0.00535
O18 0.12021 0.09609 0.39753
O19 -0.04697 0.10342 0.04120
O20 -0.12818 -0.10560 -0.29943
O21 -0.01042 -0.05918 0.10541
O22 -0.07915 -0.12039 0.09101
O23 0.00005 0.05020 -0.00209
O24 -0.05849 0.01825 -0.59839
Na1 0.00603 -0.00380 0.00669
Na2 0.00883 -0.00965 -0.00432
Na3 -0.01029 0.00933 0.00408
P1 0.06618 -0.01505 0.31195
V1 -0.16064 -0.15987 -0.15686
V2 0.20992 0.18569 0.00399
As1 -0.21461 -0.18541 0.02845
Nb1 0.11211 0.06082 0.30085
Nb2 -0.15907 0.19624 -0.18004
Cs1 0.00081 -0.00730 0.01088
Cs2 0.00396 0.00297 0.00666
Cs3 -0.00297 -0.00112 0.00311
Cs4 0.00280 0.01545 0.00748
Cs5 -0.00394 -0.00771 -0.00323
Cs6 0.01534 0.00228 0.02202
Cs7 0.00736 0.00107 0.00765
Cs8 -0.01320 0.01739 -0.01052
Cs9 0.00186 -0.00417 0.01231
Cs10 -0.00130 -0.00822 -0.00273
Cs11 -0.00060 -0.00336 0.00500
Cs12 0.00636 -0.00417 -0.00295
Cs13 -0.00769 -0.00677 -0.00072
Cs14 -0.00195 -0.00848 -0.03016
Cs15 0.00592 -0.00716 -0.02069

strain yz +2%
stress -0.0310 -0.0348 -0.0482 0.8790 0.0659 -0.0957
ε∞ 2.917518 2.901681 2.912510 0.001842 -0.002518 0.005354
O1 0.00336 0.01041 0.01678
O2 0.00279 0.01273 0.00740
O3 -0.06691 -0.13081 0.20518
O4 0.00739 0.06462 -0.06101
O5 -0.11142 -0.14941 -0.22126
O6 -0.00168 -0.00402 -0.00637
O7 -0.00228 0.02048 0.09920
O8 -0.03316 0.12264 0.08056
O9 0.02001 -0.09791 0.19965
O10 0.09714 0.17203 -0.26286
O11 0.06706 0.22139 -0.22491
O12 -0.10491 0.17981 0.20626
O13 0.14359 -0.25465 -0.19943
O14 -0.00948 0.04408 0.04896
O15 -0.00383 0.00067 -0.00103
O16 -0.03267 0.02695 0.00518
O17 0.01376 -0.01396 0.01047
O18 -0.04294 -0.09102 -0.15978
O19 0.04238 -0.17874 -0.10469
O20 0.06529 0.12453 0.16956
O21 -0.11803 -0.29982 0.22021
O22 -0.09264 -0.22387 0.14952
O23 -0.00503 0.00649 -0.07968
O24 -0.00400 0.15893 -0.01993
Na1 -0.01394 0.01250 0.01003
Na2 0.03542 0.00715 0.00870
Na3 -0.01943 -0.01444 0.00546
P1 -0.00592 0.33563 0.00682
V1 -0.01991 -0.27105 0.29594
V2 0.00703 0.00420 -0.31759
As1 -0.02167 -0.04256 0.36805
Nb1 0.04444 0.38196 -0.11407
Nb2 0.05696 -0.15008 -0.36399
Cs1 0.03403 0.00527 -0.00595
Cs2 0.02602 0.00022 0.00800
Cs3 0.02203 -0.00585 -0.00693
Cs4 -0.01638 0.01070 -0.02728
Cs5 -0.03603 -0.00144 0.01238
Cs6 -0.00280 -0.01522 0.00682
Cs7 -0.00744 0.01151 0.00665
Cs8 0.00703 -0.00238 -0.01262
Cs9 0.06211 -0.01511 -0.00346
Cs10 0.03390 -0.00369 0.01924
Cs11 -0.01131 -0.01013 0.00679
Cs12 -0.01886 0.00904 0.00113
Cs13 0.01050 -0.00009 -0.00331
Cs14 0.00015 0.02639 0.01983
Cs15 0.00029 0.00590 0.00135

strain yz -2%
stress -0.0043 -0.0083 -0.0039 -0.8718 -0.0614 0.0927
ε∞ 2.917622 2.902529 2.912887 0.003854 -0.002833 0.005173
O1 -0.00327 -0.00987 -0.01426
O2 -0.00022 -0.01162 -0.01020
O3 0.06206 0.12660 -0.19481
O4 -0.00905 -0.06883 0.06124
O5 0.11993 0.15441 0.23425
O6 0.00220 0.00625 0.00517
O7 0.00235 -0.02925 -0.09713
O8 0.03387 -0.12843 -0.08301
O9 -0.01984 0.09494 -0.18713
O10 -0.09348 -0.16654 0.25156
O11 -0.05701 -0.19998 0.20530
O12 0.11625 -0.18956 -0.21989
O13 -0.15689 0.27089 0.21354
O14 0.01181 -0.04337 -0.04293
O15 0.00466 0.00030 -0.00113
O16 0.02673 -0.02824 -0.00586
O17 -0.01498 0.01294 -0.01014
O18 0.04371 0.09446 0.16599
O19 -0.04626 0.19058 0.10826
O20 -0.07202 -0.12778 -0.18093
O21 0.11038 0.27907 -0.20809
O22 0.08481 0.21020 -0.14128
O23 0.00656 -0.00712 0.07600
O24 0.00839 -0.15640 0.00904
Na1 0.01550 -0.01751 -0.00872
Na2 -0.03720 -0.00704 -0.01002
Na3 0.02094 0.01293 0.00063
P1 0.02206 -0.32893 -0.02165
V1 0.00928 0.24866 -0.27834
V2 -0.00005 0.00720 0.31739
As1 0.00556 0.03860 -0.36831
Nb1 -0.03485 -0.37822 0.09405
Nb2 -0.06714 0.16939 0.36633
Cs1 -0.03147 -0.00915 0.00167
Cs2 -0.02408 -0.00137 -0.00437
Cs3 -0.02309 0.00844 0.00819
Cs4 0.01667 -0.00629 0.02387
Cs5 0.03581 0.00139 -0.01257
Cs6 0.00573 0.01246 -0.00746
Cs7 0.00963 -0.01022 -0.00743
Cs8 -0.00876 0.00321 0.01522
Cs9 -0.06086 0.01643 0.00114
Cs10 -0.03421 -0.00031 -0.01815
Cs11 0.01051 0.00927 -0.00618
Cs12 0.01963 -0.00862 -0.00062
Cs13 -0.00965 0.00088 0.00324
Cs14 -0.00158 -0.02807 -0.02286
Cs15 0.00095 -0.00680 0.00135

strain xz +2%
stress 0.0695 -0.1446 0.0246 0.0637 0.7525 -0.0139
ε∞ 2.917927 2.901694 2.913334 0.002666 -0.000488 0.005515
O1 0.10315 0.01080 0.07480
O2 -0.03260 0.00318 0.09733
O3 -0.15018 -0.07347 0.21415
O4 0.00629 0.00088 -0.01301
O5 -0.17361 -0.10622 -0.24206
O6 -0.00273 0.00360 -0.07257
O7 0.00750 -0.00493 0.02937
O8 0.02892 -0.04728 -0.02524
O9 -0.06678 0.01986 -0.14230
O10 0.16600 0.10048 -0.23521
O11 0.09002 0.08763 -0.12193
O12 0.15598 -0.11474 -0.18723
O13 -0.12560 0.16128 0.10893
O14 0.06510 -0.01057 0.11425
O15 0.02221 -0.00057 0.07820
O16 -0.21887 -0.01921 -0.17640
O17 -0.07947 0.00107 -0.07919
O18 -0.11125 -0.03261 -0.18059
O19 -0.02488 0.05641 0.04482
O20 0.13202 0.07306 0.20470
O21 -0.05617 -0.12878 0.06389
O22 -0.10081 -0.09997 0.10721
O23 0.01202 -0.01188 -0.00965
O24 0.14634 -0.00549 0.09694
Na1 0.01389 -0.01976 -0.00695
Na2 -0.01439 0.03256 -0.01572
Na3 0.00635 -0.02422 0.02091
P1 0.21740 -0.02060 -0.10774
V1 -0.03202 -0.02935 0.27101
V2 -0.00605 0.00220 -0.37696
As1 0.04272 -0.01802 0.38682
Nb1 0.16363 0.04615 -0.18855
Nb2 -0.19150 0.06591 0.28745
Cs1 -0.00303 0.02952 0.00859
Cs2 0.00453 0.02670 -0.00901
Cs3 -0.00779 0.03188 0.00325
Cs4 -0.00523 -0.01104 -0.00147
Cs5 0.00328 -0.03856 -0.00228
Cs6 0.00225 -0.00089 -0.01395
Cs7 0.00972 -0.00813 -0.01026
Cs8 -0.00021 0.00595 0.00600
Cs9 -0.00154 0.05775 -0.00838
Cs10 0.00092 0.02780 0.00890
Cs11 0.00618 -0.01071 0.00062
Cs12 0.00353 -0.01610 -0.00679
Cs13 -0.00689 0.00598 0.01119
Cs14 0.00259 0.00196 -0.01119
Cs15 -0.00095 0.00045 0.00528

strain xz -2%
stress -0.0936 0.1100 -0.0676 -0.0637 -0.7576 0.0089
ε∞ 2.917563 2.902509 2.911986 0.002979 -0.004734 0.005026
O1 -0.10292 -0.00890 -0.07409
O2 0.02987 -0.00531 -0.09854
O3 0.14359 0.06758 -0.20091
O4 -0.00693 -0.00449 0.01634
O5 0.18483 0.11399 0.26262
O6 0.00452 -0.00095 0.07114
O7 -0.00484 0.00163 -0.02855
O8 -0.02920 0.04796 0.02541
O9 0.06804 -0.02056 0.14900
O10 -0.16174 -0.09576 0.22502
O11 -0.08676 -0.07951 0.11539
O12 -0.14881 0.10564 0.17683
O13 0.12309 -0.15268 -0.10414
O14 -0.06650 0.01228 -0.11172
O15 -0.02189 -0.00066 -0.08168
O16 0.22805 0.01830 0.18450
O17 0.07881 -0.00064 0.08154
O18 0.11471 0.03650 0.18939
O19 0.02464 -0.05430 -0.04649
O20 -0.14093 -0.07723 -0.22156
O21 0.05749 0.12486 -0.06260
O22 0.09971 0.09514 -0.10774
O23 -0.01126 0.01051 0.00560
O24 -0.15308 0.00508 -0.10773
Na1 -0.01073 0.01658 0.00755
Na2 0.01312 -0.03305 0.01912
Na3 -0.00540 0.02331 -0.01798
P1 -0.22203 0.02001 0.10306
V1 0.02535 0.01607 -0.27417
V2 0.02246 0.00803 0.38175
As1 -0.06233 0.01068 -0.39691
Nb1 -0.15897 -0.04439 0.18434
Nb2 0.18047 -0.05473 -0.28382
Cs1 0.00225 -0.03207 -0.01019
Cs2 -0.00236 -0.02694 0.00985
Cs3 0.00628 -0.02962 -0.00152
Cs4 0.00537 0.01351 0.00262
Cs5 -0.00380 0.03829 0.00415
Cs6 -0.00148 0.00043 0.01262
Cs7 -0.00794 0.00953 0.00939
Cs8 -0.00038 -0.00419 -0.00368
Cs9 0.00124 -0.05607 0.00509
Cs10 -0.00365 -0.02686 -0.00815
Cs11 -0.00554 0.00848 -0.00382
Cs12 -0.00233 0.01659 0.00792
Cs13 0.01022 -0.00751 -0.01188
Cs14 -0.00325 -0.00170 0.01064
Cs15 0.00096 -0.00287 -0.00301

strain xy +2%
stress -0.0708 -0.0642 0.0602 -0.0939 -0.0090 0.7123
ε∞ 2.917290 2.901586 2.912877 0.003096 -0.002146 0.007986
O1 0.07310 0.06449 0.00228
O2 -0.16034 0.10726 0.00671
O3 0.06670 0.07240 -0.08031
O4 -0.08533 -0.16657 0.00226
O5 -0.06836 -0.05774 -0.10463
O6 0.13689 -0.10587 -0.00499
O7 0.09949 -0.14631 0.00051
O8 0.12176 -0.19817 -0.03403
O9 0.01256 -0.02611 0.03379
O10 -0.05007 -0.05599 0.11100
O11 -0.08605 -0.10914 0.08237
O12 0.10003 -0.12006 -0.11955
O13 -0.28459 0.33208 0.15502
O14 -0.00948 0.01872 0.00830
O15 -0.00372 0.08153 -0.00200
O16 -0.06797 -0.16267 -0.02216
O17 0.04438 -0.05710 0.00740
O18 -0.03684 -0.02487 -0.05708
O19 -0.08862 0.20306 0.05121
O20 0.07163 0.06378 0.08241
O21 0.21322 0.26824 -0.11185
O22 0.13374 0.16390 -0.08560
O23 -0.08814 0.07865 -0.01090
O24 0.02134 -0.05780 -0.01744
Na1 0.00148 0.00818 -0.00624
Na2 -0.00936 0.00608 0.02871
Na3 0.00533 -0.00539 -0.02557
P1 0.10872 -0.37730 -0.02367
V1 0.00296 0.27504 -0.01237
V2 -0.18168 -0.11794 0.00197
As1 0.15819 0.16504 -0.02983
Nb1 -0.06563 -0.32769 0.02246
Nb2 -0.12362 0.25878 0.05791
Cs1 0.03026 -0.03162 0.02463
Cs2 0.01460 0.00424 0.02233
Cs3 0.01567 0.00868 0.02760
Cs4 -0.00652 -0.00899 -0.01211
Cs5 -0.02969 -0.00591 -0.03897
Cs6 0.00777 -0.01403 -0.00343
Cs7 -0.01495 0.00697 -0.00466
Cs8 0.00588 0.00085 0.00375
Cs9 -0.00057 0.00283 0.05328
Cs10 -0.01102 -0.01224 0.03320
Cs11 0.01022 0.02085 -0.00637
Cs12 0.00473 -0.01185 -0.01353
Cs13 0.01388 -0.01367 0.00852
Cs14 -0.00623 -0.00169 -0.00263
Cs15 0.00421 0.00504 0.00229

strain xy -2%
stress 0.0491 0.0320 -0.0968 0.0945 0.0138 -0.7073
ε∞ 2.918204 2.902616 2.912550 0.002539 -0.003136 0.002515
O1 -0.07111 -0.06575 0.00027
O2 0.15445 -0.10271 -0.00768
O3 -0.06652 -0.07060 0.08167
O4 0.08744 0.16892 -0.00049
O5 0.06784 0.05621 0.10830
O6 -0.13098 0.10310 0.00319
O7 -0.09200 0.13543 0.00079
O8 -0.11730 0.18733 0.03132
O9 -0.01334 0.02737 -0.02961
O10 0.04740 0.05283 -0.10711
O11 0.08927 0.11558 -0.08978
O12 -0.09746 0.11848 0.11323
O13 0.26479 -0.30514 -0.13684
O14 0.00892 -0.01729 -0.00405
O15 0.00415 -0.07863 0.00252
O16 0.07369 0.16317 0.01977
O17 -0.04773 0.05549 -0.00889
O18 0.03616 0.02527 0.05547
O19 0.08526 -0.19048 -0.04841
O20 -0.07243 -0.06212 -0.08644
O21 -0.22410 -0.29043 0.12206
O22 -0.13791 -0.17404 0.09207
O23 0.08376 -0.07726 0.00751
O24 -0.01939 0.05698 0.01561
Na1 0.00032 -0.01048 0.00706
Na2 0.00562 -0.00704 -0.02793
Na3 -0.00190 0.00520 0.03006
P1 -0.08826 0.37434 0.00301
V1 -0.01019 -0.27388 0.02187
V2 0.18057 0.11922 -0.00080
As1 -0.15802 -0.15412 0.02463
Nb1 0.07822 0.32464 -0.03377
Nb2 0.11434 -0.25477 -0.05824
Cs1 -0.02567 0.02730 -0.02779
Cs2 -0.01450 -0.00538 -0.02263
Cs3 -0.01876 -0.01105 -0.02538
Cs4 0.00831 0.01171 0.00899
Cs5 0.03007 0.00660 0.04015
Cs6 -0.00725 0.01321 0.00243
Cs7 0.01631 -0.00558 0.00401
Cs8 -0.00569 -0.00101 -0.00237
Cs9 -0.00050 -0.00117 -0.05782
Cs10 0.01160 0.01274 -0.03221
Cs11 -0.01315 -0.02263 0.00464
Cs12 -0.00226 0.01066 0.01448
Cs13 -0.01258 0.01414 -0.00849
Cs14 0.00480 0.00186 0.00065
Cs15 -0.00430 -0.00628 0.00096
```

For the strain xx, ε∞ xx has the slope (2.904735 − 2.930487)/0.02 = -1.2876. The slope of the inverse is −ε∞⁻¹ (slope) ε∞⁻¹. Here and for the indices, ε∞ is the unstrained one of the permittivity's run, from a mesh of 3×2×2, whose xx, yy, zz, yz, xz and xy are 2.9187, 2.9078, 2.9139, 0.0029, -0.0023, 0.0057. With the light's pairs xx, yy, zz, yz, xz and xy as rows and the strains as columns, and averaged over the symmetry, p with the atoms held is:

```
 0.151   0.133   0.135   0.000  -0.001   0.003
 0.138   0.129   0.150   0.002   0.002   0.003
 0.141   0.151   0.121   0.001  -0.004  -0.001
 0.000   0.000   0.001   0.006   0.001  -0.002
 0.000   0.004  -0.003  -0.001  -0.012  -0.003
 0.003  -0.001  -0.002  -0.001  -0.001  -0.016
```

The strain's forces shift the atoms by the inverse of the force constants times those forces, and the Raman tensors turn the shifts into a further change of ε∞, 4π/V times their product. That adds:

```
 0.106   0.052   0.054  -0.002   0.001  -0.002
 0.049   0.107   0.056   0.002   0.009  -0.006
 0.053   0.048   0.112   0.008  -0.002   0.001
-0.001  -0.005   0.000   0.016   0.003   0.000
-0.004   0.002  -0.003   0.003   0.021  -0.002
-0.002   0.006  -0.002   0.007  -0.002   0.014
```

So the whole tensor is:

```
 0.257   0.185   0.189  -0.001   0.000   0.001
 0.187   0.236   0.206   0.005   0.012  -0.003
 0.194   0.199   0.234   0.009  -0.006   0.000
-0.001  -0.005   0.002   0.022   0.004  -0.001
-0.004   0.006  -0.006   0.002   0.009  -0.005
 0.001   0.006  -0.004   0.006  -0.004  -0.002
```

The strain xx was repeated from a mesh of 4×3×2, which returned these values of ε∞ for its two senses:

```
2.905228 2.894234 2.900563 0.002844 -0.002555 0.005288
2.931073 2.917521 2.924590 0.002910 -0.002610 0.005921
```

Its largest entry is p₁₁ = 0.257. The tests of the frequencies move the ions' part by up to 0.0003, and the Raman tensors' error by up to 0.0059. That repeat moves its column by up to 0.0005. In quadrature, and rounded up, that is ±0.006. The cutoff and the size of the strains weren't tested.

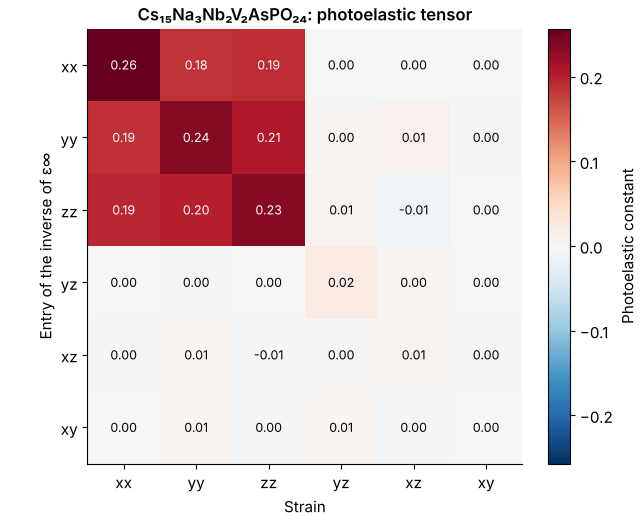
The photoelastic constants of ordering F2-1 (P1), with the atoms free: the change of each entry of the inverse of ε∞ for each strain.

The same stresses and forces give the elastic constants in GPa, with the atoms free:

```
53.9  28.2  27.8  -3.0  -0.8   0.4
28.2  45.5  31.9  -0.7   1.4   0.0
27.8  31.9  50.6   0.0  -2.2   0.1
-3.0  -0.7   0.0  20.1   0.0   1.3
-0.8   1.4  -2.2   0.0  18.0  -1.7
 0.4   0.0   0.1   1.3  -1.7  17.3
```

Their inverse gives the strains for a pressure of 1 GPa as -0.8773, -1.0848, -0.8140, -0.1729, -0.0531, 0.0303%. Through p, ε∞ then changes by 0.04937, 0.04981 and 0.04902 along x, y and z, and over 2n that is 0.01445, 0.01461 and 0.01436 in the index for each GPa.

Sound bends light in proportion to n⁶p²/ρv³. The density ρ is 4676 kg/m³, and the speed v of a compression along each axis, taken as √(C/ρ) with that axis's own constant, is 3397, 3119 and 3289 m/s. With the light's polarisation as rows and the sound's direction as columns, the figures in 10⁻¹⁵ s³/kg are:

```
8.96  6.00  5.33
4.70  9.65  6.25
5.08  6.90  8.10
```

That leaves out the coupling to shear waves along an axis of low symmetry.

The error bars are numerical, and rounded up. They leave out the functional's own error, which is usually the larger, and all effects of temperature.

### Ordering F2-16 (P1)

It stands for 30% of the polymorph at 300 K. Its modes are its own, so what follows isn't averaged with other orderings.

The modes are from r²SCAN+rVV10, and the response to a field from r²SCAN, in our DFT code.

A strain changes the refractive indices. The photoelastic tensor p is the slope of the inverse of ε∞ against the strain.

The relaxed cell was strained in each of the six ways, in both senses, with the atoms held at their fractional places. The stress in GPa, positive in tension, and the forces in eV/Å are from r²SCAN+rVV10 on a mesh of 4×3×2 k-points. ε∞ is from r²SCAN on a mesh of 3×2×2. Shears are engineering strains, and tensors are listed as xx, yy, zz, yz, xz and xy. Our DFT code returned:

```
strain xx +1%
stress 1.3644 0.3923 0.4168 -0.0053 0.0370 -0.0220
ε∞ 2.905831 2.891719 2.903762 0.004886 -0.004100 0.005310
O1 -0.54650 -0.03175 -0.08454
O2 -0.44528 0.02571 -0.06060
O3 -0.04433 -0.01391 -0.03799
O4 0.10534 0.06539 -0.00838
O5 0.04970 0.10084 -0.07197
O6 0.50302 -0.00079 0.00774
O7 0.02321 -0.08346 -0.02745
O8 -0.00356 -0.05965 0.00640
O9 0.13240 -0.09496 -0.03803
O10 0.01583 -0.00431 0.07767
O11 0.06269 0.04515 0.09390
O12 0.03089 0.00952 0.02085
O13 -0.02533 0.01786 -0.08399
O14 -0.06054 -0.02871 0.08967
O15 -0.44279 0.07671 0.00382
O16 0.43445 0.04587 0.07169
O17 0.43081 -0.07392 -0.02636
O18 0.06244 0.04648 -0.09341
O19 -0.01254 0.06164 -0.00668
O20 -0.05470 -0.02889 0.02884
O21 -0.02177 -0.07903 0.00525
O22 -0.06533 -0.05040 -0.09759
O23 -0.04593 0.03930 0.01003
O24 -0.06505 0.07518 0.10322
Na1 0.00172 -0.00138 0.00951
Na2 0.00217 -0.00083 -0.00733
Na3 -0.00015 -0.00163 0.00044
P1 0.24879 0.04202 0.10079
V1 -0.26640 0.07919 0.03460
V2 0.25800 -0.09484 -0.01583
As1 -0.29710 -0.00182 -0.00373
Nb1 0.32231 -0.02931 0.07515
Nb2 -0.32061 -0.05709 -0.08405
Cs1 0.00720 0.01200 0.01055
Cs2 0.00380 0.00681 -0.00107
Cs3 0.01483 0.00713 -0.00026
Cs4 -0.00083 -0.00290 0.01343
Cs5 0.00928 -0.01215 0.00242
Cs6 -0.01005 0.00983 -0.00439
Cs7 -0.01746 -0.00907 0.01024
Cs8 -0.00693 0.00519 -0.00183
Cs9 -0.00521 -0.00381 -0.00960
Cs10 -0.00889 -0.00135 -0.00047
Cs11 -0.00121 0.00827 -0.00715
Cs12 -0.01717 -0.00219 -0.00045
Cs13 0.05331 -0.00437 -0.00813
Cs14 0.02507 -0.00474 0.00615
Cs15 -0.01162 -0.00289 -0.00109

strain xx -1%
stress -1.4858 -0.4142 -0.4354 0.0054 -0.0435 0.0274
ε∞ 2.931787 2.915017 2.927936 0.005044 -0.004319 0.005784
O1 0.59452 0.03376 0.09384
O2 0.48393 -0.02805 0.06554
O3 0.04427 0.01356 0.03778
O4 -0.10687 -0.06459 0.00696
O5 -0.04852 -0.10562 0.07464
O6 -0.56009 -0.00014 -0.00838
O7 -0.02216 0.08104 0.02525
O8 0.00382 0.06073 -0.00694
O9 -0.13709 0.10013 0.03642
O10 -0.01517 0.00595 -0.07659
O11 -0.06163 -0.04548 -0.09431
O12 -0.03112 -0.01003 -0.01831
O13 0.02363 -0.01793 0.08401
O14 0.06279 0.02905 -0.08842
O15 0.48089 -0.08457 -0.00647
O16 -0.47096 -0.04995 -0.07986
O17 -0.46800 0.08158 0.02876
O18 -0.06301 -0.04548 0.09635
O19 0.01174 -0.06297 0.00589
O20 0.05554 0.02759 -0.03010
O21 0.02233 0.07951 -0.00479
O22 0.06488 0.05127 0.10374
O23 0.04653 -0.04255 -0.01040
O24 0.06314 -0.07510 -0.10467
Na1 -0.00071 0.00178 -0.00981
Na2 -0.00315 0.00176 0.00906
Na3 0.00052 0.00199 -0.00114
P1 -0.29151 -0.04839 -0.11134
V1 0.30598 -0.08756 -0.04051
V2 -0.29787 0.10288 0.01733
As1 0.35088 0.00430 0.00744
Nb1 -0.36459 0.03375 -0.08294
Nb2 0.36327 0.06293 0.09394
Cs1 -0.00653 -0.01256 -0.01061
Cs2 -0.00459 -0.00678 -0.00004
Cs3 -0.01552 -0.00675 0.00026
Cs4 -0.00006 0.00280 -0.01294
Cs5 -0.00970 0.01214 -0.00256
Cs6 0.01156 -0.01003 0.00312
Cs7 0.01785 0.00947 -0.01035
Cs8 0.00817 -0.00466 0.00142
Cs9 0.00613 0.00336 0.00935
Cs10 0.00934 0.00179 0.00165
Cs11 0.00127 -0.00756 0.00671
Cs12 0.01800 0.00208 0.00087
Cs13 -0.05728 0.00395 0.00934
Cs14 -0.02779 0.00427 -0.00720
Cs15 0.01296 0.00331 -0.00097

strain yy +1%
stress 0.3904 1.2754 0.4981 -0.0025 -0.0614 -0.0222
ε∞ 2.907294 2.892464 2.902997 0.005037 -0.004577 0.005484
O1 -0.02136 -0.02067 0.02740
O2 -0.06550 0.00668 -0.01436
O3 0.00085 -0.04331 -0.02737
O4 0.11906 0.41245 -0.11138
O5 0.10977 0.20386 -0.14988
O6 0.00448 -0.00796 -0.00611
O7 0.12249 -0.35173 -0.11449
O8 0.04997 -0.45160 0.00213
O9 0.13002 -0.30482 -0.10120
O10 0.00679 0.00493 0.05864
O11 0.04590 0.07040 0.08865
O12 -0.02760 0.00328 0.03200
O13 -0.01979 0.03827 -0.09803
O14 -0.02242 -0.05799 0.08099
O15 -0.06155 0.01513 -0.00587
O16 0.07129 0.00153 0.01042
O17 0.06627 -0.02204 0.00765
O18 0.04182 0.05368 -0.08195
O19 -0.06467 0.43332 -0.00761
O20 -0.05781 -0.17351 0.12078
O21 -0.09860 -0.41475 0.04747
O22 -0.05025 -0.07360 -0.08694
O23 -0.11485 0.38132 0.07067
O24 -0.08247 0.10159 0.11802
Na1 0.00518 -0.00545 0.00933
Na2 0.00424 -0.02345 -0.00963
Na3 0.00530 0.01669 0.00122
P1 -0.18443 -0.05754 0.15025
V1 0.06442 -0.27953 -0.00245
V2 -0.06506 0.29359 0.00153
As1 0.15588 -0.12617 -0.14199
Nb1 -0.16374 0.12884 0.19662
Nb2 0.12235 0.26038 -0.07098
Cs1 -0.00934 0.01184 0.01124
Cs2 -0.00514 0.00653 0.00049
Cs3 0.00597 0.03324 -0.00544
Cs4 -0.00426 -0.00342 -0.00175
Cs5 -0.00008 -0.00780 -0.00391
Cs6 0.00296 -0.03978 -0.01046
Cs7 0.00407 0.03433 0.01971
Cs8 -0.00377 -0.03495 -0.00213
Cs9 0.00358 0.01311 -0.01397
Cs10 -0.00858 0.00226 -0.00067
Cs11 0.00614 -0.00267 0.00815
Cs12 -0.00938 0.01810 -0.00050
Cs13 -0.01117 -0.02321 -0.00462
Cs14 -0.00620 0.00214 0.01650
Cs15 0.00923 -0.02157 -0.00617

strain yy -1%
stress -0.4161 -1.3760 -0.5247 0.0035 0.0690 0.0275
ε∞ 2.929927 2.914524 2.928735 0.004905 -0.003850 0.005613
O1 0.01762 0.02033 -0.03105
O2 0.06532 -0.00676 0.01325
O3 -0.00266 0.04427 0.02644
O4 -0.12924 -0.43916 0.12232
O5 -0.11793 -0.21138 0.16008
O6 -0.00784 0.00790 0.00653
O7 -0.13389 0.37189 0.12394
O8 -0.05631 0.49222 -0.00254
O9 -0.14387 0.32143 0.10668
O10 -0.00608 -0.00385 -0.05675
O11 -0.04575 -0.07066 -0.08842
O12 0.02895 -0.00345 -0.02925
O13 0.01848 -0.03802 0.09818
O14 0.02435 0.05889 -0.07899
O15 0.06228 -0.01400 0.00419
O16 -0.07112 -0.00015 -0.01091
O17 -0.06700 0.02115 -0.00773
O18 -0.04318 -0.05140 0.08321
O19 0.07155 -0.47202 0.00646
O20 0.06075 0.17839 -0.12969
O21 0.11064 0.44821 -0.05161
O22 0.05099 0.07371 0.09205
O23 0.12750 -0.41695 -0.07968
O24 0.08458 -0.09951 -0.12102
Na1 -0.00577 0.00601 -0.00935
Na2 -0.00388 0.02292 0.01082
Na3 -0.00594 -0.01502 -0.00177
P1 0.21031 0.06601 -0.16727
V1 -0.07372 0.32226 -0.00025
V2 0.07203 -0.33963 -0.00065
As1 -0.16840 0.15192 0.15993
Nb1 0.18416 -0.14540 -0.21525
Nb2 -0.13815 -0.29914 0.07931
Cs1 0.01189 -0.01213 -0.01169
Cs2 0.00471 -0.00615 -0.00160
Cs3 -0.00597 -0.03456 0.00619
Cs4 0.00402 0.00351 0.00187
Cs5 0.00015 0.00693 0.00419
Cs6 -0.00208 0.04430 0.01023
Cs7 -0.00544 -0.03758 -0.01969
Cs8 0.00353 0.03886 0.00128
Cs9 -0.00297 -0.01405 0.01421
Cs10 0.00938 -0.00196 0.00172
Cs11 -0.00673 0.00374 -0.00855
Cs12 0.00980 -0.01896 0.00078
Cs13 0.01349 0.02493 0.00433
Cs14 0.00648 -0.00264 -0.01957
Cs15 -0.00904 0.02474 0.00512

strain zz +1%
stress 0.4121 0.4950 1.2759 -0.0077 0.0237 0.0347
ε∞ 2.907052 2.890689 2.905601 0.004816 -0.003737 0.005611
O1 -0.02854 0.00280 -0.06758
O2 -0.07958 0.01377 -0.00720
O3 -0.11157 -0.08656 -0.38269
O4 0.01223 0.06036 -0.10528
O5 0.07752 0.11785 -0.09286
O6 0.00091 0.01070 0.00617
O7 0.04281 -0.09867 -0.04251
O8 -0.00043 -0.05143 0.00016
O9 0.02651 -0.06812 -0.10401
O10 0.06879 0.02611 0.44093
O11 0.12117 0.09700 0.28006
O12 0.04927 -0.01300 0.54191
O13 -0.07518 0.10107 -0.37052
O14 -0.10383 -0.10797 0.33579
O15 -0.05173 0.00301 -0.00701
O16 0.08193 0.00850 0.01276
O17 0.06065 -0.01435 0.00271
O18 0.11967 0.11964 -0.28979
O19 -0.00960 0.05890 0.00608
O20 -0.06018 -0.11011 0.17033
O21 -0.01578 -0.07613 0.00290
O22 -0.12353 -0.10339 -0.26040
O23 0.00278 0.02958 0.03895
O24 -0.12336 0.14102 0.19374
Na1 -0.00064 0.00655 -0.00546
Na2 -0.00463 0.01320 0.00810
Na3 0.00554 -0.01036 -0.00368
P1 -0.05512 0.00801 -0.25963
V1 0.18016 0.16731 -0.06634
V2 -0.19188 -0.16794 0.00256
As1 0.15839 0.14593 0.13606
Nb1 -0.10064 -0.06023 -0.26296
Nb2 0.13912 -0.17635 0.15062
Cs1 -0.00208 0.00552 -0.01424
Cs2 -0.00047 -0.00181 -0.00604
Cs3 0.00365 -0.00100 -0.00421
Cs4 -0.00059 -0.01554 -0.00894
Cs5 0.00017 0.00493 0.00707
Cs6 0.00710 0.00507 0.00549
Cs7 0.00234 0.00128 0.02778
Cs8 -0.00349 0.00617 0.02163
Cs9 -0.00246 0.00301 -0.01447
Cs10 -0.00106 0.00873 0.00180
Cs11 0.00123 0.00637 -0.00674
Cs12 -0.00595 0.00537 0.00236
Cs13 -0.01249 -0.00055 -0.01607
Cs14 -0.01011 0.00092 -0.00683
Cs15 0.01299 -0.01522 0.00952

strain zz -1%
stress -0.4403 -0.5279 -1.3678 0.0093 -0.0280 -0.0381
ε∞ 2.930184 2.916082 2.926370 0.005127 -0.004711 0.005483
O1 0.02548 -0.00501 0.06613
O2 0.08008 -0.01375 0.00569
O3 0.12357 0.09572 0.41319
O4 -0.01059 -0.05919 0.10711
O5 -0.08095 -0.12276 0.09273
O6 -0.00414 -0.01190 -0.00652
O7 -0.04445 0.09802 0.03966
O8 0.00067 0.05184 -0.00045
O9 -0.02795 0.06987 0.10282
O10 -0.07709 -0.02838 -0.47900
O11 -0.13013 -0.10430 -0.29319
O12 -0.05546 0.01394 -0.59344
O13 0.08264 -0.11275 0.39907
O14 0.11569 0.11832 -0.35471
O15 0.05193 -0.00121 0.00570
O16 -0.08186 -0.00727 -0.01251
O17 -0.06112 0.01312 -0.00326
O18 -0.13020 -0.12737 0.30460
O19 0.00871 -0.05946 -0.00738
O20 0.06334 0.11598 -0.17848
O21 0.01648 0.07614 -0.00155
O22 0.13270 0.11088 0.27692
O23 -0.00395 -0.03226 -0.04065
O24 0.12970 -0.14721 -0.19632
Na1 0.00067 -0.00615 0.00413
Na2 0.00559 -0.01300 -0.00643
Na3 -0.00684 0.01062 0.00290
P1 0.06611 -0.01026 0.31370
V1 -0.20012 -0.18421 0.07262
V2 0.21137 0.18256 -0.00227
As1 -0.17089 -0.15944 -0.15600
Nb1 0.11403 0.06618 0.30446
Nb2 -0.15597 0.19387 -0.17534
Cs1 0.00266 -0.00464 0.01576
Cs2 0.00033 0.00283 0.00589
Cs3 -0.00336 0.00153 0.00492
Cs4 -0.00041 0.01595 0.01028
Cs5 -0.00032 -0.00679 -0.00751
Cs6 -0.00627 -0.00461 -0.00715
Cs7 -0.00386 -0.00234 -0.03137
Cs8 0.00318 -0.00531 -0.02464
Cs9 0.00337 -0.00361 0.01447
Cs10 0.00122 -0.00895 -0.00071
Cs11 -0.00028 -0.00525 0.00638
Cs12 0.00574 -0.00551 -0.00185
Cs13 0.01424 -0.00037 0.01816
Cs14 0.00971 -0.00041 0.00717
Cs15 -0.01300 0.01624 -0.01366

strain yz +2%
stress -0.0287 -0.0273 -0.0392 0.8897 0.0597 -0.1094
ε∞ 2.918753 2.903674 2.916431 0.004356 -0.004185 0.005347
O1 -0.03189 0.02600 0.00413
O2 0.01284 -0.01396 0.00940
O3 -0.07086 -0.12583 -0.17330
O4 -0.11934 -0.30048 0.22056
O5 -0.09056 -0.22448 0.14990
O6 -0.00400 -0.03041 0.03315
O7 0.04537 -0.18293 -0.10871
O8 -0.00567 0.00942 -0.07673
O9 0.14320 -0.25476 -0.20285
O10 -0.01101 0.04396 0.04105
O11 0.07590 0.12608 0.17814
O12 -0.00385 0.15888 -0.00844
O13 0.01822 -0.09711 0.19531
O14 0.05225 0.13821 -0.22356
O15 -0.00425 -0.00393 -0.00588
O16 0.00187 0.00968 0.01711
O17 0.00213 0.01293 -0.02531
O18 -0.06866 -0.13153 0.21147
O19 -0.00715 0.01333 0.07740
O20 0.11597 0.26295 -0.27097
O21 0.00806 0.06589 -0.06053
O22 -0.08023 -0.12819 -0.19210
O23 -0.06059 0.14243 0.11685
O24 -0.10466 0.17888 0.20812
Na1 -0.01027 0.01583 0.00813
Na2 0.03014 0.00486 0.01760
Na3 -0.02400 -0.01939 -0.00237
P1 -0.00456 0.33675 0.00025
V1 0.00574 -0.01965 0.34660
V2 0.00450 -0.00030 -0.32722
As1 -0.00860 -0.26718 0.29745
Nb1 0.04383 0.38596 -0.10585
Nb2 0.05551 -0.15318 -0.36208
Cs1 0.03483 0.00467 -0.00334
Cs2 0.02386 -0.00741 0.00112
Cs3 0.01806 0.00035 -0.01564
Cs4 -0.02103 0.01197 -0.02819
Cs5 -0.03015 -0.00474 0.01410
Cs6 0.01130 -0.00105 -0.00202
Cs7 0.00202 0.02900 0.01982
Cs8 -0.00272 0.00961 -0.00369
Cs9 0.06192 -0.01534 0.00348
Cs10 0.03288 -0.00188 0.01965
Cs11 -0.01429 -0.00485 0.01502
Cs12 -0.01914 0.00802 0.00000
Cs13 -0.00272 -0.01576 0.00641
Cs14 -0.00896 0.01159 0.01119
Cs15 0.00879 -0.00294 -0.02463

strain yz -2%
stress -0.0072 -0.0154 -0.0050 -0.8837 -0.0538 0.1083
ε∞ 2.918814 2.903494 2.915650 0.005573 -0.004265 0.005783
O1 0.02467 -0.02769 -0.00805
O2 -0.01378 0.01329 -0.01037
O3 0.07270 0.12933 0.18474
O4 0.11212 0.28484 -0.21123
O5 0.08071 0.21008 -0.14013
O6 0.00239 0.03002 -0.03415
O7 -0.04881 0.18928 0.11001
O8 0.00749 -0.00965 0.07543
O9 -0.15585 0.26810 0.21003
O10 0.01408 -0.04254 -0.03599
O11 -0.07986 -0.13028 -0.18432
O12 0.00838 -0.15696 0.00445
O13 -0.01921 0.09452 -0.18804
O14 -0.04763 -0.13383 0.21595
O15 0.00271 0.00657 0.00482
O16 -0.00158 -0.00863 -0.01637
O17 -0.00075 -0.01338 0.02401
O18 0.06194 0.12844 -0.20053
O19 0.00461 -0.01401 -0.07709
O20 -0.10253 -0.24265 0.24951
O21 -0.00810 -0.06781 0.05984
O22 0.08555 0.13329 0.20358
O23 0.06204 -0.15519 -0.12054
O24 0.11457 -0.18665 -0.22014
Na1 0.01087 -0.01773 -0.00861
Na2 -0.03043 -0.00403 -0.01853
Na3 0.02375 0.01928 0.00431
P1 0.02401 -0.33221 -0.01066
V1 -0.01473 0.00998 -0.34745
V2 0.00413 0.00963 0.32531
As1 -0.00706 0.25232 -0.27929
Nb1 -0.03188 -0.37959 0.08825
Nb2 -0.06708 0.16937 0.37009
Cs1 -0.03151 -0.00629 0.00286
Cs2 -0.02432 0.00676 0.00172
Cs3 -0.01847 0.00209 0.01468
Cs4 0.02011 -0.00934 0.02754
Cs5 0.03095 0.00418 -0.01649
Cs6 -0.01156 0.00217 0.00071
Cs7 -0.00338 -0.03094 -0.02280
Cs8 0.00262 -0.00847 0.00312
Cs9 -0.05992 0.01487 -0.00270
Cs10 -0.03229 -0.00206 -0.01865
Cs11 0.01401 0.00518 -0.01389
Cs12 0.01937 -0.00783 -0.00028
Cs13 0.00649 0.01169 -0.00654
Cs14 0.00985 -0.01140 -0.01118
Cs15 -0.00939 0.00387 0.02306

strain xz +2%
stress 0.0681 -0.1470 0.0346 0.0562 0.7435 -0.0112
ε∞ 2.919317 2.902945 2.916959 0.004692 -0.002247 0.005684
O1 -0.21839 -0.02017 -0.17704
O2 -0.08051 0.00062 -0.08213
O3 -0.12987 -0.06154 -0.21609
O4 -0.05810 -0.12824 0.06668
O5 -0.09558 -0.09552 0.10173
O6 0.01342 0.00167 0.08880
O7 -0.02195 0.05125 0.04008
O8 0.01081 -0.01018 -0.00836
O9 -0.12151 0.15821 0.10131
O10 0.06393 -0.01252 0.10429
O11 0.14532 0.07490 0.21805
O12 0.14366 -0.00301 0.09976
O13 -0.06804 0.02156 -0.14786
O14 0.13421 0.05055 -0.20428
O15 0.00185 0.00178 -0.07009
O16 0.10346 0.01057 0.07483
O17 -0.03187 0.00227 0.07949
O18 -0.15204 -0.07579 0.22362
O19 -0.00290 0.00254 -0.01405
O20 0.09860 0.11937 -0.12691
O21 0.00615 0.00384 -0.01146
O22 -0.15251 -0.07933 -0.20153
O23 0.03077 -0.06109 0.00680
O24 0.15366 -0.11616 -0.18347
Na1 0.01662 -0.01354 -0.00842
Na2 -0.01726 0.03642 -0.01049
Na3 -0.00112 -0.02961 0.01553
P1 0.21769 -0.02104 -0.10456
V1 0.06221 0.00649 0.35937
V2 -0.01494 0.00000 -0.38998
As1 -0.01707 -0.01595 0.28189
Nb1 0.16270 0.04698 -0.17592
Nb2 -0.19063 0.06147 0.28884
Cs1 -0.00418 0.03033 0.01272
Cs2 0.00069 0.02513 -0.00602
Cs3 -0.00245 0.02389 0.00231
Cs4 -0.00445 -0.01566 0.00730
Cs5 -0.00037 -0.03529 -0.00859
Cs6 -0.00809 0.00730 0.01309
Cs7 0.00506 0.00250 -0.00210
Cs8 -0.00377 0.00059 -0.00106
Cs9 -0.00097 0.05740 -0.00363
Cs10 0.00282 0.02641 0.00220
Cs11 0.00890 -0.01293 0.00026
Cs12 0.00337 -0.01599 -0.01008
Cs13 0.00303 -0.00201 -0.01614
Cs14 0.00769 -0.00857 -0.00455
Cs15 0.00198 0.01006 -0.00418

strain xz -2%
stress -0.0923 0.1134 -0.0686 -0.0573 -0.7474 0.0076
ε∞ 2.918577 2.904158 2.915034 0.005223 -0.006096 0.005432
O1 0.22626 0.01912 0.18198
O2 0.08035 -0.00002 0.08302
O3 0.13399 0.06665 0.23007
O4 0.05982 0.12932 -0.06827
O5 0.09265 0.09004 -0.10079
O6 -0.01954 -0.00484 -0.09176
O7 0.02253 -0.05490 -0.04397
O8 -0.00991 0.00936 0.00698
O9 0.11962 -0.15262 -0.10351
O10 -0.06445 0.01484 -0.10267
O11 -0.15229 -0.08053 -0.23090
O12 -0.15017 0.00203 -0.10373
O13 0.06808 -0.02182 0.14904
O14 -0.12743 -0.04748 0.19685
O15 -0.00254 0.00134 0.06856
O16 -0.10296 -0.00797 -0.07588
O17 0.03292 -0.00560 -0.07859
O18 0.14346 0.07112 -0.20966
O19 0.00285 -0.00252 0.01294
O20 -0.09593 -0.11466 0.12242
O21 -0.00546 -0.00528 0.01397
O22 0.16031 0.08598 0.21886
O23 -0.03227 0.05976 -0.00649
O24 -0.14815 0.10916 0.17482
Na1 -0.01436 0.01330 0.00733
Na2 0.01752 -0.03601 0.01381
Na3 0.00004 0.03026 -0.01684
P1 -0.21911 0.01821 0.10425
V1 -0.07967 -0.01439 -0.36722
V2 0.03370 0.00864 0.39391
As1 0.01416 0.00761 -0.28898
Nb1 -0.15596 -0.04267 0.17408
Nb2 0.17853 -0.05367 -0.27994
Cs1 0.00419 -0.03080 -0.01046
Cs2 -0.00090 -0.02465 0.00614
Cs3 0.00218 -0.02158 -0.00251
Cs4 0.00360 0.01706 -0.00369
Cs5 0.00073 0.03432 0.00865
Cs6 0.01028 -0.00847 -0.01512
Cs7 -0.00544 -0.00179 0.00200
Cs8 0.00323 -0.00104 0.00001
Cs9 0.00178 -0.05776 0.00319
Cs10 -0.00434 -0.02623 -0.00190
Cs11 -0.00847 0.01205 -0.00248
Cs12 -0.00238 0.01645 0.01029
Cs13 -0.00149 0.00042 0.01526
Cs14 -0.00794 0.00897 0.00446
Cs15 -0.00165 -0.00875 0.00247

strain xy +2%
stress -0.0606 -0.0654 0.0583 -0.1089 -0.0062 0.7198
ε∞ 2.918698 2.902928 2.916045 0.004852 -0.003739 0.008382
O1 -0.06702 -0.16225 -0.02380
O2 0.04526 -0.05584 0.00632
O3 -0.04160 -0.00103 -0.07558
O4 0.21424 0.27191 -0.11505
O5 0.13692 0.16837 -0.08914
O6 -0.00325 0.09146 -0.00036
O7 -0.09195 0.20475 0.05160
O8 -0.08340 0.06850 -0.00717
O9 -0.28551 0.33335 0.15110
O10 -0.00796 0.02022 0.00835
O11 0.07673 0.06094 0.08587
O12 0.02002 -0.05705 -0.01271
O13 0.01326 -0.02627 0.03312
O14 -0.04764 -0.05080 0.07056
O15 0.14125 -0.10961 -0.00634
O16 0.06951 0.06394 0.00057
O17 -0.13816 0.10080 0.00666
O18 0.06326 0.06990 -0.07749
O19 0.08960 -0.11340 -0.00356
O20 -0.09653 -0.11609 0.11346
O21 -0.08631 -0.16824 0.00205
O22 -0.08409 -0.07547 -0.08149
O23 0.13857 -0.23917 -0.06004
O24 0.09810 -0.12026 -0.11790
Na1 0.00279 0.01027 -0.00703
Na2 -0.00587 0.01633 0.03011
Na3 -0.00226 -0.00573 -0.02665
P1 0.10748 -0.38130 -0.02007
V1 0.16391 0.14405 -0.00381
V2 -0.18738 -0.10675 -0.00135
As1 -0.00236 0.29781 0.00295
Nb1 -0.06696 -0.33364 0.02336
Nb2 -0.11779 0.26111 0.05806
Cs1 0.03065 -0.02999 0.02704
Cs2 0.01269 0.00159 0.02128
Cs3 0.01242 0.01198 0.01852
Cs4 -0.00980 -0.00595 -0.01559
Cs5 -0.02422 -0.01112 -0.03572
Cs6 0.01211 -0.01374 0.01002
Cs7 -0.00706 -0.01165 0.00136
Cs8 0.00530 0.00178 0.00034
Cs9 -0.00080 -0.00002 0.05449
Cs10 -0.00794 -0.01302 0.03131
Cs11 0.01278 0.01792 -0.00999
Cs12 0.00496 -0.01179 -0.01382
Cs13 0.00890 -0.01472 -0.00216
Cs14 -0.02188 0.00819 -0.00362
Cs15 0.00702 0.00971 0.00196

strain xy -2%
stress 0.0380 0.0339 -0.0871 0.1088 0.0126 -0.7131
ε∞ 2.919179 2.904199 2.916050 0.005061 -0.004652 0.002691
O1 0.07123 0.16245 0.01804
O2 -0.04851 0.05462 -0.00931
O3 0.03990 -0.00020 0.07400
O4 -0.22468 -0.28875 0.12243
O5 -0.14330 -0.17954 0.09721
O6 -0.00298 -0.08906 0.00262
O7 0.08891 -0.19765 -0.05089
O8 0.07933 -0.06691 0.00636
O9 0.26608 -0.30882 -0.13989
O10 0.00824 -0.01812 -0.00498
O11 -0.07439 -0.06036 -0.08492
O12 -0.01822 0.05590 0.01755
O13 -0.01522 0.02790 -0.03432
O14 0.05003 0.04960 -0.06723
O15 -0.13700 0.10712 0.00446
O16 -0.06704 -0.06462 0.00017
O17 0.13479 -0.09854 -0.00633
O18 -0.06486 -0.06692 0.07949
O19 -0.08604 0.11067 0.00288
O20 0.09918 0.11790 -0.12023
O21 0.09014 0.17299 -0.00124
O22 0.08320 0.07550 0.08683
O23 -0.13343 0.22132 0.05515
O24 -0.09690 0.12051 0.11311
Na1 -0.00197 -0.00963 0.00603
Na2 0.00377 -0.01597 -0.02934
Na3 0.00387 0.00659 0.02687
P1 -0.08333 0.37544 0.00406
V1 -0.16536 -0.14353 0.00058
V2 0.18736 0.10663 0.00106
As1 -0.00124 -0.28437 0.00963
Nb1 0.08206 0.33327 -0.03245
Nb2 0.10677 -0.26066 -0.05284
Cs1 -0.02538 0.02765 -0.02679
Cs2 -0.01447 -0.00199 -0.02198
Cs3 -0.01445 -0.01459 -0.01844
Cs4 0.01059 0.00715 0.01510
Cs5 0.02540 0.01108 0.03552
Cs6 -0.01204 0.01448 -0.01121
Cs7 0.00577 0.01197 -0.00290
Cs8 -0.00589 -0.00086 -0.00028
Cs9 0.00103 0.00016 -0.05640
Cs10 0.00946 0.01328 -0.03060
Cs11 -0.01570 -0.01828 0.00891
Cs12 -0.00278 0.01049 0.01381
Cs13 -0.00754 0.01282 0.00166
Cs14 0.02133 -0.00793 0.00370
Cs15 -0.00570 -0.01021 -0.00460
```

For the strain xx, ε∞ xx has the slope (2.905831 − 2.931787)/0.02 = -1.2978. The slope of the inverse is −ε∞⁻¹ (slope) ε∞⁻¹. Here and for the indices, ε∞ is the unstrained one of the permittivity's run, from a mesh of 3×2×2, whose xx, yy, zz, yz, xz and xy are 2.9201, 2.9093, 2.9173, 0.0051, -0.0038, 0.0060. With the light's pairs xx, yy, zz, yz, xz and xy as rows and the strains as columns, and averaged over the symmetry, p with the atoms held is:

```
 0.152   0.133   0.136   0.000  -0.002   0.001
 0.138   0.130   0.150  -0.001   0.004   0.004
 0.142   0.151   0.122  -0.002  -0.006   0.000
 0.000  -0.001   0.001   0.004   0.002   0.001
-0.001   0.005  -0.005   0.000  -0.011  -0.003
 0.002   0.000  -0.001   0.001  -0.001  -0.017
```

The strain's forces shift the atoms by the inverse of the force constants times those forces, and the Raman tensors turn the shifts into a further change of ε∞, 4π/V times their product. That adds:

```
 0.105   0.054   0.053  -0.002   0.001   0.000
 0.051   0.101   0.056   0.003   0.009  -0.007
 0.052   0.051   0.114   0.009  -0.001  -0.001
 0.000  -0.002   0.000   0.018   0.002  -0.002
-0.003   0.000  -0.001   0.001   0.021  -0.001
-0.003   0.006  -0.004   0.006  -0.003   0.016
```

So the whole tensor is:

```
 0.258   0.187   0.189  -0.002  -0.001   0.001
 0.189   0.232   0.206   0.003   0.012  -0.003
 0.194   0.202   0.236   0.007  -0.007  -0.001
 0.000  -0.004   0.001   0.022   0.003  -0.001
-0.004   0.005  -0.006   0.000   0.009  -0.004
-0.001   0.006  -0.006   0.007  -0.003  -0.001
```

The strain xx was repeated from a mesh of 4×3×2, which returned these values of ε∞ for its two senses:

```
2.906344 2.895674 2.903841 0.004958 -0.004017 0.005682
2.932395 2.918946 2.928026 0.005116 -0.004225 0.006168
```

Its largest entry is p₁₁ = 0.258. The tests of the frequencies move the ions' part by up to 0.0003, and the Raman tensors' error by up to 0.0051. That repeat moves its column by up to 0.0006. In quadrature, and rounded up, that is ±0.006. The cutoff and the size of the strains weren't tested.

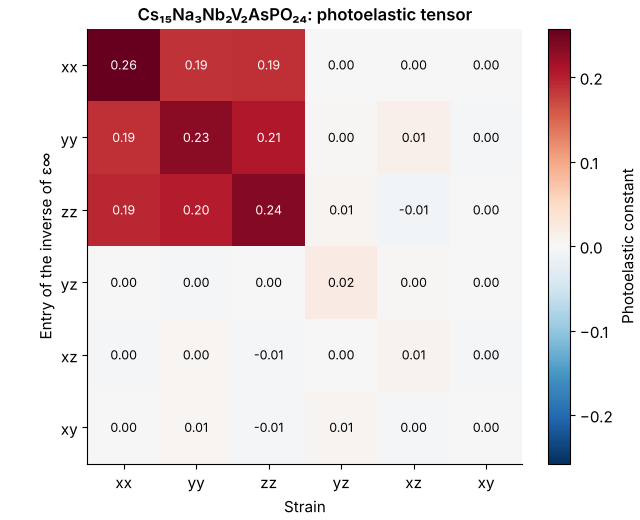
The photoelastic constants of ordering F2-16 (P1), with the atoms free: the change of each entry of the inverse of ε∞ for each strain.

The same stresses and forces give the elastic constants in GPa, with the atoms free:

```
53.4  28.1  27.6  -2.9  -0.8   0.6
28.1  45.8  31.9  -0.5   1.2   0.0
27.6  31.9  50.5   0.2  -2.0  -0.1
-2.9  -0.5   0.2  20.3  -0.4   1.0
-0.8   1.2  -2.0  -0.4  17.9  -1.7
 0.6   0.0  -0.1   1.0  -1.7  17.5
```

Their inverse gives the strains for a pressure of 1 GPa as -0.9000, -1.0619, -0.8200, -0.1525, -0.0623, 0.0266%. Through p, ε∞ then changes by 0.04984, 0.04960 and 0.04964 along x, y and z, and over 2n that is 0.01458, 0.01454 and 0.01453 in the index for each GPa.

Sound bends light in proportion to n⁶p²/ρv³. The density ρ is 4677 kg/m³, and the speed v of a compression along each axis, taken as √(C/ρ) with that axis's own constant, is 3379, 3128 and 3287 m/s. With the light's polarisation as rows and the sound's direction as columns, the figures in 10⁻¹⁵ s³/kg are:

```
9.15  6.06  5.35
4.87  9.23  6.28
5.15  7.08  8.35
```

That leaves out the coupling to shear waves along an axis of low symmetry.

The error bars are numerical, and rounded up. They leave out the functional's own error, which is usually the larger, and all effects of temperature.

### Ordering F2-38 (P1)

It stands for 25% of the polymorph at 300 K. Its modes are its own, so what follows isn't averaged with other orderings.

The modes are from r²SCAN+rVV10, and the response to a field from r²SCAN, in our DFT code.

A strain changes the refractive indices. The photoelastic tensor p is the slope of the inverse of ε∞ against the strain.

The relaxed cell was strained in each of the six ways, in both senses, with the atoms held at their fractional places. The stress in GPa, positive in tension, and the forces in eV/Å are from r²SCAN+rVV10 on a mesh of 4×3×2 k-points. ε∞ is from r²SCAN on a mesh of 3×3×2. Shears are engineering strains, and tensors are listed as xx, yy, zz, yz, xz and xy. Our DFT code returned:

```
strain xx +1%
stress 1.3679 0.3570 0.4515 -0.0049 0.0191 -0.0147
ε∞ 2.904071 2.896653 2.893041 0.005954 -0.002257 0.006665
O1 -0.46237 -0.06968 -0.01103
O2 -0.44942 0.03010 -0.04821
O3 -0.01653 -0.01837 -0.08594
O4 0.03621 0.01911 0.00517
O5 0.06202 0.07342 -0.07907
O6 0.47756 -0.00832 0.01057
O7 0.03071 -0.07121 -0.01056
O8 0.03093 -0.01974 0.00322
O9 0.08293 -0.03182 -0.06994
O10 0.03413 0.00837 0.06957
O11 0.08922 0.01286 0.05809
O12 0.04425 0.00303 0.04114
O13 -0.03297 0.01883 -0.08227
O14 -0.06315 -0.03003 0.09415
O15 -0.56522 0.08331 -0.01036
O16 0.43299 0.07256 0.07839
O17 0.42341 -0.08467 -0.02580
O18 0.11460 0.02698 -0.07581
O19 -0.01170 0.06232 -0.00877
O20 -0.04151 -0.06775 0.07366
O21 -0.01415 -0.07369 0.01091
O22 -0.07012 -0.05086 -0.09901
O23 -0.02062 0.08916 0.01738
O24 -0.08801 0.07537 0.11425
Na1 0.00614 -0.00277 0.00643
Na2 0.00100 -0.00095 -0.00170
Na3 0.00449 -0.00295 0.00885
P1 0.26445 -0.09505 0.01696
V1 -0.24165 0.08715 0.03007
V2 0.29035 -0.03149 0.05095
As1 0.27543 0.08457 0.03613
Nb1 -0.28835 -0.09175 -0.10975
Nb2 -0.34834 0.01152 -0.01207
Cs1 0.01332 0.00721 0.00693
Cs2 -0.01312 0.01460 0.00291
Cs3 0.01604 -0.00170 0.00518
Cs4 -0.00518 -0.00208 0.01413
Cs5 -0.00583 -0.01306 0.00609
Cs6 -0.01388 0.00173 -0.00311
Cs7 -0.00213 -0.00632 0.01229
Cs8 0.02857 0.00279 -0.00215
Cs9 -0.00903 -0.00561 -0.01976
Cs10 -0.01762 -0.00592 -0.00100
Cs11 -0.00488 0.00697 -0.00835
Cs12 -0.01936 -0.00395 0.00030
Cs13 0.03723 0.00037 -0.01677
Cs14 0.01640 -0.00318 0.00929
Cs15 -0.00719 0.00066 -0.00150

strain xx -1%
stress -1.4880 -0.3770 -0.4766 0.0041 -0.0240 0.0176
ε∞ 2.929601 2.918755 2.918275 0.006038 -0.002447 0.006944
O1 0.50796 0.07776 0.01265
O2 0.49007 -0.03292 0.05285
O3 0.01542 0.01815 0.08731
O4 -0.03712 -0.01990 -0.00709
O5 -0.06103 -0.07564 0.08234
O6 -0.51958 0.00861 -0.01120
O7 -0.03032 0.07161 0.01036
O8 -0.03099 0.01932 -0.00200
O9 -0.08382 0.03235 0.07169
O10 -0.03428 -0.00827 -0.06996
O11 -0.09076 -0.01237 -0.05908
O12 -0.04599 -0.00367 -0.04323
O13 0.03217 -0.01873 0.08167
O14 0.06242 0.03002 -0.09605
O15 0.61823 -0.09379 0.01262
O16 -0.46915 -0.07992 -0.08780
O17 -0.45885 0.09403 0.02773
O18 -0.11713 -0.02699 0.07958
O19 0.01127 -0.06286 0.00911
O20 0.04043 0.06882 -0.07407
O21 0.01354 0.07447 -0.01171
O22 0.06968 0.05291 0.10309
O23 0.01845 -0.08973 -0.01672
O24 0.08765 -0.07805 -0.12005
Na1 -0.00598 0.00316 -0.00619
Na2 -0.00118 0.00185 0.00135
Na3 -0.00484 0.00231 -0.01034
P1 -0.31347 0.10578 -0.02092
V1 0.28056 -0.09837 -0.03383
V2 -0.33345 0.03581 -0.05732
As1 -0.31938 -0.09297 -0.03633
Nb1 0.32989 0.10127 0.12260
Nb2 0.39739 -0.01285 0.01302
Cs1 -0.01411 -0.00738 -0.00746
Cs2 0.01374 -0.01512 -0.00407
Cs3 -0.01748 0.00193 -0.00558
Cs4 0.00557 0.00181 -0.01398
Cs5 0.00586 0.01376 -0.00657
Cs6 0.01498 -0.00146 0.00337
Cs7 0.00227 0.00682 -0.01339
Cs8 -0.03148 -0.00314 0.00152
Cs9 0.00942 0.00540 0.02174
Cs10 0.01894 0.00676 0.00115
Cs11 0.00471 -0.00713 0.00906
Cs12 0.02087 0.00414 -0.00030
Cs13 -0.04086 -0.00090 0.01937
Cs14 -0.01793 0.00334 -0.00962
Cs15 0.00769 -0.00001 0.00069

strain yy +1%
stress 0.3566 1.3085 0.4865 -0.0086 -0.0394 -0.0104
ε∞ 2.905766 2.895995 2.892667 0.005928 -0.002463 0.006954
O1 -0.01699 -0.03438 0.00728
O2 -0.05354 0.01369 -0.00680
O3 -0.02339 -0.02423 -0.07268
O4 0.07598 0.45501 -0.01769
O5 0.07956 0.15402 -0.12676
O6 0.06276 0.00712 0.00595
O7 0.10546 -0.38208 -0.06424
O8 0.06580 -0.56566 -0.01458
O9 0.03388 -0.08969 -0.07837
O10 0.01181 0.03736 0.06337
O11 0.01595 0.10772 0.06260
O12 -0.00314 -0.04090 0.03960
O13 -0.01822 0.02980 -0.08999
O14 -0.02396 -0.05584 0.07838
O15 -0.02293 0.05334 -0.00030
O16 0.07247 0.00963 0.00740
O17 0.06263 -0.03257 0.00478
O18 0.02740 0.10763 -0.06163
O19 -0.05282 0.44270 -0.00839
O20 -0.07973 -0.16283 0.15759
O21 -0.07440 -0.43650 0.05055
O22 -0.05165 -0.07209 -0.08965
O23 -0.12428 0.38053 0.07397
O24 -0.07318 0.06419 0.09941
Na1 0.00187 -0.00268 0.00318
Na2 -0.00328 -0.01491 -0.00865
Na3 -0.00218 0.00762 0.00577
P1 -0.08112 0.27374 0.02161
V1 0.06177 -0.29439 0.00094
V2 -0.13026 0.16518 0.12486
As1 -0.09001 -0.26433 0.04191
Nb1 0.09304 0.31253 -0.06563
Nb2 0.16161 -0.17157 -0.14627
Cs1 -0.00175 0.00321 0.01352
Cs2 -0.00027 0.00516 0.00563
Cs3 -0.00636 0.01370 -0.00397
Cs4 -0.00280 -0.00086 -0.00626
Cs5 -0.00157 -0.00511 -0.00243
Cs6 0.00023 -0.03780 -0.01255
Cs7 0.00590 0.03362 0.01171
Cs8 -0.00562 -0.02429 -0.01148
Cs9 0.00106 0.00878 -0.01260
Cs10 -0.00329 0.00553 -0.00013
Cs11 -0.00161 -0.00323 0.01718
Cs12 0.00216 0.00137 0.00458
Cs13 -0.00182 0.01223 0.00262
Cs14 -0.00448 0.00403 0.01090
Cs15 0.01335 0.00657 -0.01417

strain yy -1%
stress -0.3775 -1.4189 -0.5147 0.0093 0.0433 0.0138
ε∞ 2.927492 2.919755 2.918661 0.006072 -0.002258 0.006666
O1 0.01571 0.03482 -0.00882
O2 0.05426 -0.01419 0.00658
O3 0.02330 0.02387 0.07345
O4 -0.08529 -0.50146 0.01933
O5 -0.08351 -0.15714 0.13424
O6 -0.06267 -0.00779 -0.00542
O7 -0.11630 0.41240 0.07170
O8 -0.07377 0.61982 0.01736
O9 -0.03470 0.09054 0.08088
O10 -0.01177 -0.03754 -0.06328
O11 -0.01524 -0.11041 -0.06373
O12 0.00346 0.04228 -0.04142
O13 0.01806 -0.02878 0.08938
O14 0.02346 0.05604 -0.07925
O15 0.02274 -0.05405 0.00135
O16 -0.07371 -0.00888 -0.00815
O17 -0.06265 0.03287 -0.00479
O18 -0.02753 -0.11016 0.06415
O19 0.05829 -0.48176 0.00807
O20 0.08349 0.16539 -0.16439
O21 0.08209 0.47345 -0.05631
O22 0.05236 0.07287 0.09228
O23 0.13643 -0.40776 -0.08214
O24 0.07507 -0.06289 -0.10363
Na1 -0.00234 0.00288 -0.00311
Na2 0.00445 0.01379 0.00810
Na3 0.00043 -0.00647 -0.00625
P1 0.09015 -0.32539 -0.02603
V1 -0.06831 0.33740 -0.00195
V2 0.14462 -0.19151 -0.13801
As1 0.10307 0.31045 -0.04298
Nb1 -0.10263 -0.35638 0.07452
Nb2 -0.17765 0.19843 0.15945
Cs1 0.00219 -0.00315 -0.01439
Cs2 0.00015 -0.00456 -0.00672
Cs3 0.00649 -0.01461 0.00415
Cs4 0.00286 0.00029 0.00638
Cs5 0.00158 0.00488 0.00234
Cs6 -0.00021 0.04150 0.01445
Cs7 -0.00559 -0.03625 -0.01179
Cs8 0.00550 0.02587 0.01077
Cs9 -0.00084 -0.00971 0.01417
Cs10 0.00369 -0.00544 0.00021
Cs11 0.00120 0.00335 -0.01695
Cs12 -0.00223 -0.00156 -0.00457
Cs13 0.00166 -0.01346 -0.00256
Cs14 0.00441 -0.00517 -0.01215
Cs15 -0.01422 -0.00668 0.01551

strain zz +1%
stress 0.4484 0.4834 1.2424 -0.0023 0.0146 0.0253
ε∞ 2.904624 2.895035 2.895853 0.005821 -0.002312 0.006463
O1 -0.01688 0.01370 -0.01243
O2 -0.06605 0.01514 -0.00373
O3 -0.11566 -0.10575 -0.38472
O4 -0.01242 0.01684 -0.02066
O5 0.08484 0.11675 -0.15028
O6 0.06399 -0.00727 -0.00567
O7 0.02895 -0.06590 -0.02281
O8 -0.03233 -0.02079 -0.01286
O9 0.09301 -0.10064 -0.23754
O10 0.07086 0.06865 0.40681
O11 0.12035 0.09637 0.39001
O12 0.10911 -0.10539 0.35734
O13 -0.08110 0.08924 -0.37772
O14 -0.10850 -0.09895 0.33586
O15 -0.01564 -0.02841 -0.01565
O16 0.08189 0.01777 0.00380
O17 0.05954 -0.01998 0.00902
O18 0.11717 0.11789 -0.34655
O19 -0.01056 0.06075 0.00217
O20 -0.08573 -0.13892 0.17482
O21 -0.01701 -0.08087 0.00197
O22 -0.12253 -0.09381 -0.25073
O23 -0.03076 0.07125 0.02932
O24 -0.12410 0.11895 0.19752
Na1 -0.01043 0.00441 0.01173
Na2 -0.00994 0.00537 0.00860
Na3 0.00539 -0.00769 -0.00583
P1 -0.18920 -0.16582 -0.03591
V1 0.19203 0.15673 -0.07004
V2 -0.11352 -0.13455 -0.19363
As1 -0.16911 0.17536 -0.07743
Nb1 0.15410 -0.15128 0.15179
Nb2 0.16260 0.17619 0.16119
Cs1 0.00595 -0.00146 -0.01055
Cs2 -0.00871 -0.00171 -0.01008
Cs3 0.00128 0.00212 0.00648
Cs4 -0.00041 -0.01039 -0.00273
Cs5 0.00198 0.00004 -0.00526
Cs6 0.00941 0.00909 -0.02243
Cs7 0.00539 -0.00075 0.01837
Cs8 -0.00495 0.00179 -0.00678
Cs9 0.00083 -0.00027 -0.00089
Cs10 0.00068 0.00544 0.00813
Cs11 -0.00821 0.00198 0.00015
Cs12 -0.00775 -0.00013 0.01463
Cs13 -0.00801 -0.00615 0.00227
Cs14 -0.01189 0.01367 -0.00529
Cs15 0.01203 -0.00854 -0.00379

strain zz -1%
stress -0.4799 -0.5179 -1.3273 0.0009 -0.0195 -0.0278
ε∞ 2.928690 2.920430 2.915700 0.006170 -0.002417 0.007156
O1 0.01504 -0.01530 0.01195
O2 0.06740 -0.01535 0.00338
O3 0.12759 0.11610 0.41119
O4 0.01341 -0.01680 0.02038
O5 -0.08868 -0.12259 0.15419
O6 -0.06372 0.00678 0.00614
O7 -0.02986 0.06688 0.02317
O8 0.03373 0.01946 0.01363
O9 -0.09986 0.10821 0.25101
O10 -0.07889 -0.07641 -0.44074
O11 -0.13158 -0.10550 -0.41783
O12 -0.12124 0.11675 -0.38792
O13 0.08996 -0.09900 0.40677
O14 0.11811 0.10779 -0.35761
O15 0.01423 0.02995 0.01725
O16 -0.08319 -0.01772 -0.00356
O17 -0.05956 0.01970 -0.01038
O18 -0.12676 -0.12728 0.36819
O19 0.00981 -0.06106 -0.00280
O20 0.08984 0.14629 -0.17800
O21 0.01683 0.08169 -0.00142
O22 0.13155 0.10111 0.26360
O23 0.03036 -0.07131 -0.02967
O24 0.13118 -0.12563 -0.20440
Na1 0.01083 -0.00507 -0.01170
Na2 0.01108 -0.00496 -0.00901
Na3 -0.00715 0.00740 0.00473
P1 0.21075 0.18435 0.04251
V1 -0.21068 -0.17348 0.07867
V2 0.12576 0.14792 0.22260
As1 0.19069 -0.19344 0.09472
Nb1 -0.16949 0.16679 -0.17565
Nb2 -0.17862 -0.19281 -0.18530
Cs1 -0.00682 0.00240 0.00993
Cs2 0.00903 0.00283 0.01051
Cs3 -0.00183 -0.00197 -0.00606
Cs4 0.00003 0.01038 0.00321
Cs5 -0.00228 -0.00071 0.00571
Cs6 -0.01037 -0.00976 0.02617
Cs7 -0.00538 0.00026 -0.02088
Cs8 0.00500 -0.00144 0.00710
Cs9 -0.00103 0.00000 0.00183
Cs10 -0.00031 -0.00555 -0.00840
Cs11 0.00894 -0.00137 0.00033
Cs12 0.00847 0.00018 -0.01490
Cs13 0.00832 0.00605 -0.00194
Cs14 0.01190 -0.01414 0.00641
Cs15 -0.01251 0.00942 0.00296

strain yz +2%
stress -0.0264 -0.0367 -0.0302 0.8734 0.0402 -0.0649
ε∞ 2.916718 2.908023 2.905617 0.005239 -0.002743 0.006970
O1 -0.02155 0.00890 0.02040
O2 0.00434 -0.00060 0.02339
O3 -0.03891 -0.08027 -0.18252
O4 -0.01263 -0.05968 0.10571
O5 -0.08363 -0.20026 0.18879
O6 -0.01043 0.00380 -0.00808
O7 0.01395 -0.09750 -0.07635
O8 0.00459 -0.04392 -0.16157
O9 0.12191 -0.19853 -0.22363
O10 0.00649 0.09254 0.13686
O11 0.11185 0.19297 0.22363
O12 -0.07218 0.12986 -0.23099
O13 0.01192 -0.08369 0.17321
O14 0.04582 0.12596 -0.19577
O15 0.00012 -0.00600 -0.04507
O16 0.00903 0.00342 0.02176
O17 -0.00059 0.00865 -0.02900
O18 -0.13669 -0.22016 0.27175
O19 0.00016 0.00151 0.08832
O20 0.08291 0.21904 -0.22746
O21 0.00418 0.06863 -0.07502
O22 -0.07351 -0.12191 -0.17021
O23 -0.02773 0.12738 0.05328
O24 -0.09019 0.14118 0.16784
Na1 -0.05145 0.01222 0.01963
Na2 0.02383 0.01227 -0.00115
Na3 -0.03193 -0.01238 -0.00205
P1 0.04211 0.06994 -0.31499
V1 -0.00142 -0.00552 0.31152
V2 0.04449 0.23622 -0.27624
As1 -0.04151 0.08852 0.35476
Nb1 0.04262 -0.14518 -0.30576
Nb2 -0.02578 -0.27495 0.36575
Cs1 0.05701 0.00278 -0.01529
Cs2 0.03103 0.00130 0.00315
Cs3 0.02466 -0.00618 -0.00148
Cs4 -0.00709 0.00615 -0.02218
Cs5 -0.02994 0.00090 -0.00035
Cs6 0.00123 -0.01145 0.00530
Cs7 -0.00358 0.00731 0.00967
Cs8 -0.00034 -0.00860 -0.00056
Cs9 0.07846 -0.00537 -0.00387
Cs10 0.03156 0.00383 0.01163
Cs11 -0.01001 0.00558 0.00429
Cs12 -0.02014 0.01177 -0.00211
Cs13 -0.00783 0.00076 -0.00984
Cs14 0.00024 0.00760 0.02289
Cs15 0.00459 -0.00881 -0.00194

strain yz -2%
stress -0.0083 -0.0008 -0.0237 -0.8676 -0.0352 0.0623
ε∞ 2.916839 2.907931 2.906002 0.006813 -0.001951 0.006626
O1 0.01776 -0.00826 -0.02119
O2 -0.00524 -0.00139 -0.02431
O3 0.04082 0.08258 0.19042
O4 0.01522 0.05515 -0.10570
O5 0.07430 0.18777 -0.17555
O6 0.01119 -0.00350 0.00793
O7 -0.01340 0.10006 0.07811
O8 -0.00014 0.05067 0.16336
O9 -0.13268 0.20923 0.23933
O10 -0.00468 -0.09365 -0.14026
O11 -0.11861 -0.20178 -0.23653
O12 0.06661 -0.12381 0.21564
O13 -0.01238 0.08309 -0.16951
O14 -0.04418 -0.12347 0.18746
O15 -0.00497 0.00774 0.04660
O16 -0.00890 -0.00383 -0.02005
O17 0.00292 -0.00757 0.02732
O18 0.12538 0.21034 -0.25412
O19 -0.00308 -0.00166 -0.08737
O20 -0.07303 -0.20195 0.21187
O21 -0.00578 -0.07000 0.07392
O22 0.07841 0.12708 0.17745
O23 0.02708 -0.13002 -0.05357
O24 0.09795 -0.14649 -0.17847
Na1 0.05153 -0.01461 -0.02046
Na2 -0.02263 -0.01145 -0.00155
Na3 0.03083 0.01090 0.00457
P1 -0.02483 -0.05735 0.30857
V1 -0.00555 -0.00375 -0.31065
V2 -0.03644 -0.22223 0.26373
As1 0.05875 -0.10112 -0.35592
Nb1 -0.05007 0.15635 0.31321
Nb2 0.01487 0.25724 -0.35340
Cs1 -0.05656 -0.00323 0.01619
Cs2 -0.03053 -0.00331 -0.00104
Cs3 -0.02357 0.00698 0.00232
Cs4 0.00720 -0.00440 0.02120
Cs5 0.03000 0.00080 -0.00275
Cs6 -0.00242 0.01187 -0.00472
Cs7 0.00336 -0.00839 -0.01151
Cs8 0.00044 0.00851 0.00003
Cs9 -0.07786 0.00491 0.00464
Cs10 -0.03136 -0.00632 -0.01249
Cs11 0.01026 -0.00595 -0.00350
Cs12 0.02058 -0.01113 0.00150
Cs13 0.00877 -0.00178 0.01042
Cs14 0.00043 -0.00762 -0.02218
Cs15 -0.00573 0.00878 0.00107

strain xz +2%
stress 0.0285 -0.0998 0.0093 0.0366 0.8143 -0.0105
ε∞ 2.916894 2.907562 2.906224 0.005344 -0.001591 0.006906
O1 -0.04770 -0.01486 -0.10736
O2 -0.06809 0.00048 -0.09964
O3 -0.08962 -0.03212 -0.18163
O4 0.00276 -0.02230 -0.01374
O5 -0.12282 -0.09224 0.13986
O6 0.01675 -0.00113 0.06065
O7 -0.00912 0.02879 0.03458
O8 -0.00426 -0.00270 -0.06227
O9 -0.19027 0.13079 0.22479
O10 0.08951 0.00266 0.13112
O11 0.20663 0.10706 0.26143
O12 0.13108 -0.06873 0.22100
O13 -0.07553 0.01609 -0.14768
O14 0.14019 0.04120 -0.20422
O15 -0.02233 0.01083 -0.15421
O16 0.11125 0.01336 0.07216
O17 -0.02097 -0.00153 0.07323
O18 -0.23974 -0.14235 0.27708
O19 -0.01004 0.00152 -0.01282
O20 0.08663 0.09420 -0.13434
O21 0.00661 0.00157 -0.01756
O22 -0.15331 -0.07571 -0.19199
O23 0.01088 -0.03272 -0.01318
O24 0.16797 -0.09211 -0.18159
Na1 0.01126 -0.05107 -0.01033
Na2 -0.00447 0.02800 -0.01902
Na3 0.01282 -0.02948 0.00771
P1 0.03953 0.03751 -0.36358
V1 0.04722 0.00434 0.37461
V2 0.11780 0.04299 -0.21587
As1 0.08832 -0.05692 -0.35020
Nb1 -0.22085 0.04590 0.30938
Nb2 -0.03615 -0.03559 0.29953
Cs1 -0.01014 0.05304 0.02390
Cs2 0.01065 0.03168 -0.01168
Cs3 0.01155 0.03041 -0.00214
Cs4 0.00280 -0.00371 0.00372
Cs5 0.00692 -0.03463 -0.00123
Cs6 -0.00526 -0.00123 0.01235
Cs7 0.01510 -0.00497 -0.00398
Cs8 0.00064 -0.00223 0.00695
Cs9 -0.01319 0.07877 0.00447
Cs10 -0.00066 0.02507 0.00319
Cs11 0.00976 -0.00994 -0.01679
Cs12 0.00850 -0.01866 -0.00938
Cs13 -0.01644 -0.00448 -0.00733
Cs14 0.01112 -0.00008 -0.01399
Cs15 -0.00329 0.00526 0.00603

strain xz -2%
stress -0.0574 0.0655 -0.0584 -0.0388 -0.8133 0.0078
ε∞ 2.917101 2.908174 2.905317 0.006646 -0.003048 0.006711
O1 0.04957 0.01161 0.10753
O2 0.06940 0.00128 0.10183
O3 0.09284 0.03543 0.19089
O4 -0.00398 0.02420 0.01269
O5 0.11910 0.08659 -0.13520
O6 -0.01379 -0.00089 -0.06190
O7 0.00903 -0.03077 -0.03602
O8 0.00643 -0.00154 0.06316
O9 0.18216 -0.12091 -0.21186
O10 -0.09116 -0.00159 -0.13405
O11 -0.21757 -0.11490 -0.28018
O12 -0.13789 0.07410 -0.23714
O13 0.07652 -0.01559 0.14972
O14 -0.13552 -0.03847 0.19243
O15 0.02858 -0.00703 0.15692
O16 -0.11249 -0.01202 -0.07353
O17 0.02243 -0.00078 -0.07287
O18 0.22716 0.13060 -0.25762
O19 0.01037 -0.00135 0.01294
O20 -0.08463 -0.08977 0.13235
O21 -0.00605 -0.00211 0.01902
O22 0.16129 0.08330 0.20713
O23 -0.01271 0.03413 0.01465
O24 -0.15985 0.08312 0.16809
Na1 -0.01046 0.04910 0.00925
Na2 0.00562 -0.02705 0.01920
Na3 -0.01321 0.02934 -0.01042
P1 -0.02018 -0.01883 0.36248
V1 -0.06488 -0.01380 -0.37981
V2 -0.11328 -0.03653 0.21491
As1 -0.07211 0.04383 0.35049
Nb1 0.20913 -0.03829 -0.29700
Nb2 0.02758 0.02849 -0.30493
Cs1 0.00721 -0.05235 -0.02040
Cs2 -0.00953 -0.03120 0.01135
Cs3 -0.01145 -0.02939 0.00064
Cs4 -0.00250 0.00363 -0.00244
Cs5 -0.00701 0.03527 0.00034
Cs6 0.00515 -0.00012 -0.01200
Cs7 -0.01442 0.00625 0.00404
Cs8 -0.00124 0.00060 -0.00812
Cs9 0.01367 -0.07919 -0.00291
Cs10 0.00040 -0.02454 -0.00359
Cs11 -0.00857 0.00872 0.01580
Cs12 -0.00690 0.01936 0.00847
Cs13 0.01624 0.00504 0.00790
Cs14 -0.01157 -0.00066 0.01408
Cs15 0.00312 -0.00423 -0.00630

strain xy +2%
stress -0.0403 -0.0346 0.0369 -0.0635 -0.0072 0.6499
ε∞ 2.916906 2.907939 2.905599 0.006560 -0.002230 0.010812
O1 -0.14866 -0.09634 -0.01275
O2 0.05502 -0.08240 0.00463
O3 -0.00923 -0.01222 -0.04694
O4 0.09902 0.16124 -0.01907
O5 0.11791 0.12923 -0.08670
O6 -0.00850 0.05051 -0.00567
O7 -0.10241 0.19189 0.02142
O8 -0.15725 0.13496 -0.00207
O9 -0.10546 0.10978 0.14007
O10 0.01274 0.02285 0.02760
O11 0.06671 0.05864 0.11777
O12 -0.00970 0.00708 -0.07795
O13 0.02535 -0.02437 0.03204
O14 -0.05353 -0.04498 0.06439
O15 0.19996 -0.17609 0.00362
O16 0.12635 0.06975 0.00985
O17 -0.16238 0.10117 0.00131
O18 0.09140 0.09831 -0.13628
O19 0.08392 -0.08957 -0.00363
O20 -0.07942 -0.10904 0.09032
O21 -0.07221 -0.12854 0.00421
O22 -0.08595 -0.06929 -0.07642
O23 0.09540 -0.20185 -0.02764
O24 0.11825 -0.10949 -0.10897
Na1 -0.00681 -0.00246 -0.04927
Na2 -0.01145 -0.00380 0.02422
Na3 0.00086 0.00126 -0.03146
P1 -0.19083 -0.14517 0.02788
V1 0.18737 0.12050 -0.00651
V2 -0.07010 -0.25318 0.02587
As1 0.18061 -0.18924 -0.05599
Nb1 -0.20111 0.20487 0.04735
Nb2 0.02355 0.30701 -0.02260
Cs1 0.02119 -0.00985 0.05079
Cs2 0.02084 0.00092 0.02779
Cs3 0.00368 -0.01304 0.02765
Cs4 -0.00437 -0.00493 -0.00479
Cs5 -0.02462 -0.00591 -0.03428
Cs6 -0.00536 -0.01491 -0.00035
Cs7 -0.00159 -0.00641 -0.00382
Cs8 -0.00094 0.00130 -0.00179
Cs9 -0.00919 -0.00267 0.06485
Cs10 -0.01567 -0.00192 0.02805
Cs11 0.01365 0.00293 -0.00801
Cs12 -0.00771 0.00285 -0.01241
Cs13 0.01818 0.00651 -0.00583
Cs14 -0.02187 0.00848 0.00134
Cs15 0.00439 0.00570 -0.00176

strain xy -2%
stress 0.0242 0.0137 -0.0691 0.0637 0.0111 -0.6453
ε∞ 2.916934 2.907871 2.906085 0.005412 -0.002452 0.002780
O1 0.15259 0.09973 0.01152
O2 -0.05519 0.07986 -0.00638
O3 0.00712 0.00953 0.04620
O4 -0.10291 -0.16801 0.01795
O5 -0.12158 -0.13379 0.09329
O6 0.01159 -0.04887 0.00733
O7 0.09883 -0.18258 -0.02067
O8 0.15040 -0.12773 0.00249
O9 0.10374 -0.10797 -0.13473
O10 -0.01321 -0.02288 -0.02560
O11 -0.06366 -0.05830 -0.11806
O12 0.01135 -0.01012 0.07789
O13 -0.02559 0.02544 -0.03373
O14 0.05270 0.04385 -0.06440
O15 -0.18979 0.16936 -0.00289
O16 -0.12790 -0.07179 -0.01026
O17 0.15727 -0.09750 -0.00105
O18 -0.09101 -0.09680 0.14125
O19 -0.08053 0.08846 0.00341
O20 0.08101 0.11180 -0.09309
O21 0.07435 0.12977 -0.00379
O22 0.08513 0.07106 0.07904
O23 -0.09290 0.19143 0.02619
O24 -0.11597 0.10767 0.10234
Na1 0.00750 0.00404 0.04895
Na2 0.01136 0.00367 -0.02534
Na3 -0.00076 -0.00045 0.03125
P1 0.18644 0.14341 -0.03349
V1 -0.18470 -0.12239 0.00592
V2 0.07784 0.24914 -0.03351
As1 -0.17982 0.19382 0.05430
Nb1 0.19745 -0.20274 -0.03997
Nb2 -0.03308 -0.29999 0.02793
Cs1 -0.01991 0.00796 -0.05126
Cs2 -0.02102 -0.00167 -0.02890
Cs3 -0.00305 0.01172 -0.02717
Cs4 0.00579 0.00606 0.00426
Cs5 0.02566 0.00735 0.03324
Cs6 0.00487 0.01505 0.00116
Cs7 0.00231 0.00685 0.00280
Cs8 -0.00015 -0.00176 0.00203
Cs9 0.00903 0.00381 -0.06549
Cs10 0.01671 0.00207 -0.02763
Cs11 -0.01437 -0.00449 0.00785
Cs12 0.00757 -0.00265 0.01246
Cs13 -0.01837 -0.00662 0.00568
Cs14 0.02079 -0.00763 -0.00002
Cs15 -0.00392 -0.00612 0.00078
```

For the strain xx, ε∞ xx has the slope (2.904071 − 2.929601)/0.02 = -1.2765. The slope of the inverse is −ε∞⁻¹ (slope) ε∞⁻¹. Here and for the indices, ε∞ is the unstrained one of the permittivity's run, from a mesh of 3×3×2, whose xx, yy, zz, yz, xz and xy are 2.9165, 2.9075, 2.9054, 0.0060, -0.0024, 0.0068. With the light's pairs xx, yy, zz, yz, xz and xy as rows and the strains as columns, and averaged over the symmetry, p with the atoms held is:

```
 0.150   0.128   0.141   0.000   0.001   0.000
 0.131   0.141   0.150   0.000   0.002   0.000
 0.149   0.154   0.118   0.001  -0.003   0.001
 0.000   0.000   0.002   0.005   0.004  -0.003
-0.001   0.001   0.000   0.002  -0.004  -0.001
 0.001  -0.002   0.003  -0.001  -0.001  -0.024
```

The strain's forces shift the atoms by the inverse of the force constants times those forces, and the Raman tensors turn the shifts into a further change of ε∞, 4π/V times their product. That adds:

```
 0.107   0.041   0.057  -0.003   0.000  -0.001
 0.045   0.119   0.062  -0.001   0.004  -0.005
 0.049   0.040   0.115   0.007   0.003  -0.003
-0.003  -0.004  -0.001   0.019  -0.003   0.001
 0.004   0.000  -0.005   0.003   0.023  -0.003
 0.000   0.012  -0.002   0.004  -0.005   0.012
```

So the whole tensor is:

```
 0.257   0.169   0.198  -0.003   0.000  -0.001
 0.176   0.260   0.212  -0.002   0.006  -0.005
 0.198   0.194   0.233   0.008   0.000  -0.002
-0.003  -0.004   0.001   0.024   0.000  -0.002
 0.003   0.002  -0.006   0.005   0.019  -0.004
 0.001   0.010   0.002   0.003  -0.006  -0.011
```

The strain yy was repeated from a mesh of 4×3×2, which returned these values of ε∞ for its two senses:

```
2.906166 2.896011 2.892731 0.005928 -0.002402 0.006972
2.927888 2.919772 2.918724 0.006071 -0.002198 0.006685
```

Its largest entry is p₂₂ = 0.260. The tests of the frequencies move the ions' part by up to 0.0004, and the Raman tensors' error by up to 0.0070. That repeat moves its column by up to 0.0000. In quadrature, and rounded up, that is ±0.008. The cutoff and the size of the strains weren't tested.

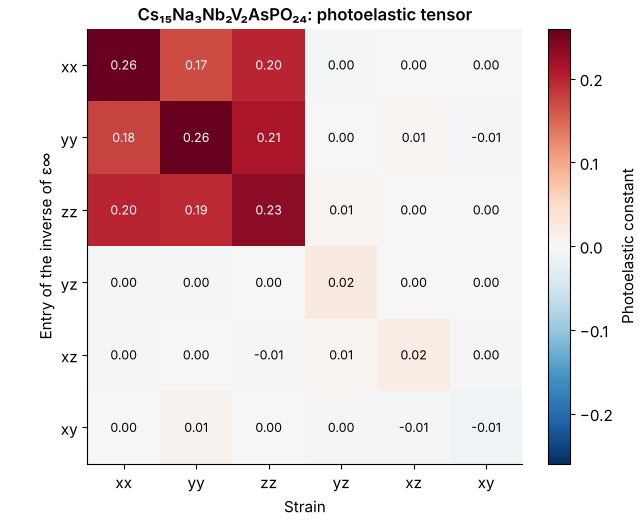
The photoelastic constants of ordering F2-38 (P1), with the atoms free: the change of each entry of the inverse of ε∞ for each strain.

The same stresses and forces give the elastic constants in GPa, with the atoms free:

```
54.9  25.9  29.1  -2.9   0.4  -1.0
25.9  50.6  32.1  -1.7   1.1   0.8
29.1  32.1  42.1   1.3  -1.3   0.9
-2.9  -1.7   1.3  17.3   0.6  -0.6
 0.4   1.1  -1.3   0.6  16.7  -0.7
-1.0   0.8   0.9  -0.6  -0.7  15.7
```

Their inverse gives the strains for a pressure of 1 GPa as -0.8093, -0.8055, -1.2009, -0.1200, -0.0161, 0.0544%. Through p, ε∞ then changes by 0.04953, 0.05128 and 0.05039 along x, y and z, and over 2n that is 0.01450, 0.01504 and 0.01478 in the index for each GPa.

Sound bends light in proportion to n⁶p²/ρv³. The density ρ is 4670 kg/m³, and the speed v of a compression along each axis, taken as √(C/ρ) with that axis's own constant, is 3430, 3293 and 3001 m/s. With the light's polarisation as rows and the sound's direction as columns, the figures in 10⁻¹⁵ s³/kg are:

```
 8.69   4.26   7.74
 4.04   9.95   8.77
 5.12   5.53  10.51
```

That leaves out the coupling to shear waves along an axis of low symmetry.

The error bars are numerical, and rounded up. They leave out the functional's own error, which is usually the larger, and all effects of temperature.


```
Our DFT code, r²SCAN+rVV10, the stress and forces of a strained cell: 48 atoms (P1 at rest), 4×3×2 k-points, 500 eV, 15 s (median of 12 runs) on one NVIDIA GB200 GPU
Our DFT code, r²SCAN, ε∞ of a strained cell: 48 atoms (P1 at rest), 3×2×2 k-points, 500 eV, 57 s (median of 12 runs) on one NVIDIA GB200 GPU
Our DFT code, r²SCAN, ε∞ of a strained cell, from a finer mesh: 48 atoms (P1 at rest), 4×3×2 k-points, 500 eV, 92 s (median of 2 runs) on one NVIDIA GB200 GPU
```

## Thermal expansion and heat capacity of polymorph F2

The phonons here are calculated in the learned interatomic potential that was used for the structure search.

A harmonic crystal doesn't expand. A real one does because its frequencies change with strain, so that straining it can lower the phonons' free energy at the cost of some elastic energy. Two routes are taken. The first expands to first order about the static structure, which gives every direction. The second finds the least of the free energy over several volumes, which also gives the bulk modulus against temperature, but it keeps the static shape of the cell at each volume. Neither includes the change of frequency that the phonons' own amplitudes bring.

Polymorph F2 is an ensemble of orderings. The values are for ordering F2-5 (P1, 48 atoms), ordering F2-16 (P1, 48 atoms) and ordering F2-38 (P1, 48 atoms), which stand for 44%, 30% and 25% of its weight at 300 K, each for itself and for any uncalculated orderings that are assigned to it. Its values are their averages with those weights, scaled to add up to one, at every temperature, and a spread is their weighted standard deviation. Each is a periodic ordering, so disorder within a crystal isn't included.

### Ordering F2-5

The ordering (P1, 48 atoms) was taken from DFT and relaxed again in the learned potential, since phonons need a structure at rest in the forces that are used. Its volume went from 21.023 to 21.024 Å³ per atom, a change of 0.0%, and the furthest that an atom moved within the cell was 0.056 Å. The conventional cell is then a = 8.444, b = 8.722 and c = 14.237 Å, with α = 89.3°, β = 74.3° and γ = 88.4°.

The force constants come from moving each of the 48 atoms of the primitive cell by ±0.02 Å along three axes, in a supercell of 1872 atoms whose shortest repeat is 36.2 Å. On a mesh of 8×8×6 wave vectors, which avoids Γ, the frequencies reach 30.84 THz and average 8.27 THz. As interpolated, the lowest is imaginary, at 0.07i THz, and the 0.00% of the modes that are imaginary or under 0.1 THz are left out of every sum.

The softest interpolated modes were calculated again in supercells that hold their wave vectors, which are given in the conventional cell's reciprocal axes.

| q | Atoms in the supercell | Lowest mode as interpolated (THz) | Calculated directly (THz) |
| --- | --- | --- | --- |
| (−1/13, 1/13, −1/13) | 624 | 0.07i | 0.19 |

The mesh's modes are spread as follows, per atom of the crystal. Each mode is divided among the elements by their shares of its kinetic energy.

| Frequency (THz) | All | O | Na | P | V | As | Nb | Cs |
| --- | --- | --- | --- | --- | --- | --- | --- | --- |
| 0.00 to 1.03 | 0.0893 | 0.0133 | 0.0016 | 0.0006 | 0.0016 | 0.0024 | 0.0031 | 0.0667 |
| 1.03 to 2.06 | 0.5920 | 0.0667 | 0.0041 | 0.0021 | 0.0052 | 0.0066 | 0.0131 | 0.4942 |
| 2.06 to 3.08 | 0.4081 | 0.0817 | 0.0044 | 0.0019 | 0.0102 | 0.0074 | 0.0171 | 0.2854 |
| 3.08 to 4.11 | 0.3475 | 0.2007 | 0.0110 | 0.0056 | 0.0188 | 0.0109 | 0.0335 | 0.0671 |
| 4.11 to 5.14 | 0.2091 | 0.1459 | 0.0108 | 0.0079 | 0.0148 | 0.0056 | 0.0064 | 0.0177 |
| 5.14 to 6.17 | 0.1341 | 0.0471 | 0.0761 | 0.0014 | 0.0033 | 0.0007 | 0.0014 | 0.0040 |
| 6.17 to 7.20 | 0.0732 | 0.0100 | 0.0590 | 0.0001 | 0.0014 | 0.0011 | 0.0008 | 0.0008 |
| 7.20 to 8.23 | 0.0215 | 0.0052 | 0.0149 | 0.0007 | 0.0001 | 0.0000 | 0.0004 | 0.0002 |
| 8.23 to 9.25 | 0.1725 | 0.1545 | 0.0022 | 0.0001 | 0.0005 | 0.0004 | 0.0143 | 0.0005 |
| 9.25 to 10.28 | 0.1602 | 0.1477 | 0.0018 | 0.0001 | 0.0012 | 0.0007 | 0.0084 | 0.0003 |
| 10.28 to 11.31 | 0.1009 | 0.0804 | 0.0005 | 0.0000 | 0.0194 | 0.0004 | 0.0001 | 0.0001 |
| 11.31 to 12.34 | 0.0872 | 0.0729 | 0.0005 | 0.0001 | 0.0047 | 0.0089 | 0.0001 | 0.0001 |
| 12.34 to 13.37 | 0.0417 | 0.0370 | 0.0002 | 0.0001 | 0.0001 | 0.0042 | 0.0000 | 0.0000 |
| 16.45 to 17.48 | 0.0625 | 0.0489 | 0.0001 | 0.0134 | 0.0000 | 0.0000 | 0.0000 | 0.0000 |
| 20.56 to 21.59 | 0.0074 | 0.0058 | 0.0000 | 0.0000 | 0.0000 | 0.0000 | 0.0016 | 0.0000 |
| 21.59 to 22.62 | 0.1161 | 0.0909 | 0.0000 | 0.0000 | 0.0017 | 0.0003 | 0.0232 | 0.0000 |
| 22.62 to 23.65 | 0.0112 | 0.0082 | 0.0000 | 0.0000 | 0.0017 | 0.0009 | 0.0003 | 0.0000 |
| 23.65 to 24.68 | 0.1710 | 0.1345 | 0.0001 | 0.0000 | 0.0269 | 0.0089 | 0.0005 | 0.0000 |
| 24.68 to 25.71 | 0.1110 | 0.0938 | 0.0001 | 0.0001 | 0.0133 | 0.0031 | 0.0006 | 0.0000 |
| 26.73 to 27.76 | 0.0208 | 0.0208 | 0.0000 | 0.0000 | 0.0000 | 0.0000 | 0.0000 | 0.0000 |
| 28.79 to 29.82 | 0.0039 | 0.0022 | 0.0000 | 0.0017 | 0.0000 | 0.0000 | 0.0000 | 0.0000 |
| 29.82 to 30.85 | 0.0586 | 0.0320 | 0.0000 | 0.0265 | 0.0001 | 0.0000 | 0.0000 | 0.0000 |

#### Heat capacity and entropy

With x = hν/kT, a mode adds k·x²eˣ/(eˣ − 1)² to the heat capacity, k[x/(eˣ − 1) − ln(1 − e⁻ˣ)] to the entropy, and hν/2 + kT ln(1 − e⁻ˣ) to the free energy. These are averaged over the mesh, and given per atom. The mean square frequency is 136.25 THz², which corresponds to a Debye temperature of (h/k)·√(5⟨ν²⟩/3) = 723 K.

| T (K) | Free energy (meV) | Energy (meV) | Entropy (k) | Cv (k) | Cv (J/(g K)) |
| --- | --- | --- | --- | --- | --- |
| 0 | 51.30 | 51.30 | 0.0000 | 0.0000 | 0.0000 |
| 30 | 51.06 | 51.86 | 0.3128 | 0.6084 | 0.0855 |
| 40 | 50.70 | 52.50 | 0.5227 | 0.8546 | 0.1201 |
| 50 | 50.15 | 53.32 | 0.7356 | 1.0539 | 0.1481 |
| 75 | 48.02 | 56.01 | 1.2358 | 1.4115 | 0.1983 |
| 100 | 44.87 | 59.33 | 1.6773 | 1.6564 | 0.2328 |
| 125 | 40.83 | 63.10 | 2.0674 | 1.8385 | 0.2584 |
| 150 | 35.99 | 67.22 | 2.4157 | 1.9808 | 0.2783 |
| 200 | 24.25 | 76.24 | 3.0166 | 2.1947 | 0.3084 |
| 250 | 10.13 | 86.05 | 3.5241 | 2.3528 | 0.3306 |
| 300 | −6.02 | 96.46 | 3.9643 | 2.4745 | 0.3477 |
| 350 | −23.96 | 107.34 | 4.3531 | 2.5691 | 0.3610 |
| 400 | −43.47 | 118.57 | 4.7012 | 2.6429 | 0.3714 |
| 450 | −64.42 | 130.09 | 5.0160 | 2.7008 | 0.3795 |
| 500 | −86.66 | 141.83 | 5.3030 | 2.7467 | 0.3860 |
| 600 | −134.60 | 165.81 | 5.8101 | 2.8130 | 0.3953 |
| 700 | −186.59 | 190.25 | 6.2473 | 2.8572 | 0.4015 |
| 800 | −242.12 | 215.01 | 6.6309 | 2.8878 | 0.4058 |
| 900 | −300.75 | 239.99 | 6.9724 | 2.9097 | 0.4089 |
| 1000 | −362.18 | 265.14 | 7.2798 | 2.9259 | 0.4111 |

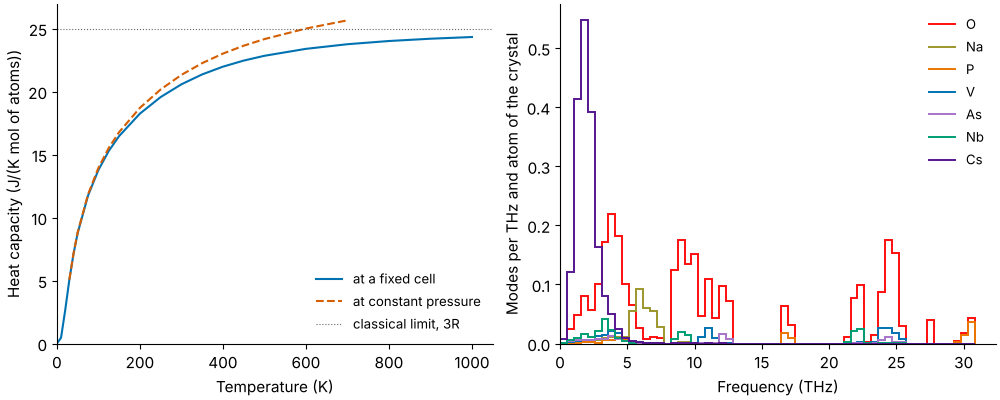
The lattice's heat capacity in ordering F2-5 (left), and the density of the phonons from which it comes, divided among the elements by their shares of each mode's kinetic energy (right). The curve at constant pressure ends before the strain from warming passes 1.7% in the mean or 3% in one direction.

#### Stiffness

The cell was strained by ±0.6% in each of the six Voigt directions, with shears as engineering strains, and its atoms were relaxed each time. x, y and z are the Cartesian axes in which the conventional cell's unit vectors are a = (1.000, 0.000, 0.000), b = (0.028, 1.000, 0.000), c = (0.270, 0.005, 0.963). Stresses are in GPa, and positive in tension.

| Strain | xx | yy | zz | yz | xz | xy | Energy (meV/atom) | Largest shift (Å) |
| --- | --- | --- | --- | --- | --- | --- | --- | --- |
| +xx | 0.294 | 0.161 | 0.164 | −0.021 | −0.006 | 0.002 | 0.117 | 0.022 |
| −xx | −0.322 | −0.169 | −0.168 | 0.019 | 0.005 | −0.002 | 0.127 | 0.021 |
| +yy | 0.162 | 0.257 | 0.180 | −0.003 | 0.007 | −0.001 | 0.103 | 0.027 |
| −yy | −0.169 | −0.273 | −0.188 | 0.004 | −0.008 | 0.001 | 0.107 | 0.028 |
| +zz | 0.163 | 0.180 | 0.292 | −0.001 | −0.011 | 0.000 | 0.116 | 0.021 |
| −zz | −0.169 | −0.189 | −0.309 | 0.000 | 0.013 | 0.000 | 0.122 | 0.020 |
| +yz | −0.020 | −0.005 | −0.002 | 0.117 | −0.002 | 0.008 | 0.047 | 0.021 |
| −yz | 0.018 | 0.003 | −0.001 | −0.118 | 0.002 | −0.007 | 0.048 | 0.021 |
| +xz | −0.006 | 0.007 | −0.013 | −0.002 | 0.107 | −0.010 | 0.044 | 0.017 |
| −xz | 0.005 | −0.009 | 0.011 | 0.002 | −0.107 | 0.010 | 0.044 | 0.016 |
| +xy | 0.002 | −0.002 | −0.001 | 0.007 | −0.010 | 0.106 | 0.043 | 0.013 |
| −xy | −0.002 | −0.001 | −0.001 | −0.008 | 0.010 | −0.105 | 0.043 | 0.013 |

Each column of the stiffness is the difference between two such stresses over 0.012. So C₁₁ = (0.294 − (−0.322))/0.012 = 51.4 GPa. Making the matrix symmetric and giving it the relaxed structure's symmetry changes no entry by more than 0.1 GPa.

| C (GPa) | xx | yy | zz | yz | xz | xy |
| --- | --- | --- | --- | --- | --- | --- |
| xx | 51.4 | 27.5 | 27.6 | −3.2 | −0.9 | 0.3 |
| yy | 27.5 | 44.2 | 30.7 | −0.7 | 1.3 | −0.1 |
| zz | 27.6 | 30.7 | 50.0 | −0.1 | −2.1 | 0.0 |
| yz | −3.2 | −0.7 | −0.1 | 19.6 | −0.3 | 1.3 |
| xz | −0.9 | 1.3 | −2.1 | −0.3 | 17.8 | −1.7 |
| xy | 0.3 | −0.1 | 0.0 | 1.3 | −1.7 | 17.6 |

Its least eigenvalue is 14.1 GPa, so it resists every strain. Its inverse is the compliance S, and one over the sum of S's upper left nine entries is the static bulk modulus under even pressure, 35.0 GPa.

#### Grüneisen parameters

The force constants were calculated again in each of the twelve strained cells. A mode with eigenvector e and angular frequency ω then has γᵢ = −⟨e|∂D/∂εᵢ|e⟩/(2ω²) = −∂ln ω/∂εᵢ, where D is the dynamical matrix, and its volume parameter is the mean of γ along x, y and z. The optical modes at Γ are these. Modes within 0.005 THz share their mean. No separate long-range electric term is added to the phonons, so the splitting of longitudinal from transverse optical modes is missing at Γ and rough near it.

| Mode | THz | Mostly | γ xx | γ yy | γ zz | γ volume |
| --- | --- | --- | --- | --- | --- | --- |
| 4 | 0.82 | Cs 75% | 4.65 | −3.16 | 3.91 | 1.80 |
| 5 | 0.96 | Cs 74% | 4.98 | 2.90 | 4.15 | 4.01 |
| 6 | 1.07 | Cs 68% | 1.63 | 0.21 | 4.57 | 2.14 |
| 7 | 1.15 | Cs 83% | 3.67 | 1.29 | 2.52 | 2.49 |
| 8 | 1.19 | Cs 83% | 2.91 | 0.81 | 3.67 | 2.46 |
| 9 | 1.23 | Cs 83% | 1.28 | 1.73 | 2.56 | 1.86 |
| 10 | 1.29 | Cs 86% | 2.31 | 2.39 | 2.25 | 2.32 |
| 11 | 1.32 | Cs 90% | 2.03 | 3.71 | 2.58 | 2.77 |
| 12 | 1.34 | Cs 89% | 3.93 | 1.48 | 2.72 | 2.71 |
| 13 | 1.39 | Cs 91% | 2.72 | 1.77 | 3.22 | 2.57 |
| 14 | 1.43 | Cs 89% | 2.11 | 1.44 | 3.53 | 2.36 |
| 15 | 1.46 | Cs 84% | 2.05 | 3.07 | 3.32 | 2.82 |
| 16 | 1.48 | Cs 77% | 1.63 | 1.06 | 2.08 | 1.59 |
| 17 | 1.52 | Cs 86% | 4.70 | 1.78 | 1.54 | 2.67 |
| 18 | 1.56 | Cs 80% | 2.29 | 1.52 | 2.84 | 2.22 |
| 19 | 1.62 | Cs 91% | 3.36 | 1.84 | 2.29 | 2.49 |
| 20 | 1.64 | Cs 71% | 2.50 | 2.28 | 3.22 | 2.67 |
| 21 | 1.65 | Cs 90% | 2.39 | 1.68 | 1.98 | 2.02 |
| 22 | 1.71 | Cs 78% | 1.99 | 1.59 | 2.39 | 1.99 |
| 23 | 1.74 | Cs 79% | 2.78 | 1.22 | 2.21 | 2.07 |
| 24 | 1.79 | Cs 80% | 2.10 | 1.39 | 2.26 | 1.92 |
| 25 | 1.80 | Cs 83% | 2.19 | 1.32 | 1.89 | 1.80 |
| 26 | 1.84 | Cs 86% | 2.75 | 1.69 | 2.03 | 2.16 |
| 27 | 1.87 | Cs 87% | 3.22 | 1.55 | 1.46 | 2.08 |
| 28 | 1.90 | Cs 87% | 2.37 | 2.02 | 2.26 | 2.21 |
| 29 | 1.90 | Cs 88% | 2.00 | 1.00 | 1.89 | 1.63 |
| 30 | 1.95 | Cs 76% | 2.04 | 1.07 | 1.93 | 1.68 |
| 31 | 1.97 | Cs 83% | 2.13 | 1.55 | 1.95 | 1.88 |
| 32 | 1.97 | Cs 85% | 1.76 | 1.75 | 2.90 | 2.14 |
| 33 | 1.99 | Cs 91% | 2.47 | 1.26 | 2.43 | 2.05 |
| 34 | 2.04 | Cs 82% | 1.72 | 1.81 | 2.45 | 1.99 |
| 35 | 2.09 | Cs 78% | 1.38 | 1.47 | 2.04 | 1.63 |
| 36 | 2.12 | Cs 78% | 1.94 | 1.81 | 1.90 | 1.88 |
| 37 | 2.16 | Cs 82% | 1.91 | 1.59 | 1.34 | 1.61 |
| 38 | 2.19 | Cs 80% | 1.96 | 1.49 | 1.55 | 1.67 |
| 39 | 2.23 | Cs 84% | 2.11 | 1.93 | 2.37 | 2.14 |
| 40 | 2.28 | Cs 60% | 1.57 | 1.71 | 1.52 | 1.60 |
| 41 | 2.32 | Cs 83% | 2.31 | 1.83 | 1.86 | 2.00 |
| 42 | 2.33 | Cs 86% | 2.50 | 1.76 | 2.48 | 2.25 |
| 43 | 2.38 | Cs 81% | 2.07 | 1.79 | 2.11 | 1.99 |
| 44 | 2.41 | Cs 72% | 2.01 | 1.51 | 2.25 | 1.92 |
| 45 | 2.52 | Cs 83% | 1.76 | 1.27 | 2.06 | 1.70 |
| 46 | 2.60 | Cs 85% | 1.50 | 1.91 | 2.00 | 1.81 |
| 47 | 2.64 | Cs 76% | 1.80 | 1.58 | 2.13 | 1.84 |
| 48 | 2.74 | Cs 40% | 2.43 | 2.06 | 2.73 | 2.41 |
| 49 | 2.78 | Cs 40% | 1.68 | 3.10 | 3.16 | 2.65 |
| 50 | 2.80 | Cs 55% | 3.30 | 2.21 | 2.37 | 2.63 |
| 51 | 2.88 | O 46% | 3.31 | 1.75 | 2.21 | 2.42 |
| 52 | 3.00 | O 56% | 2.79 | 4.01 | 1.71 | 2.84 |
| 53 | 3.03 | Cs 43% | 2.34 | 2.68 | 2.65 | 2.56 |
| 54 | 3.09 | O 65% | 2.12 | 1.84 | 2.18 | 2.05 |
| 55 | 3.16 | O 45% | 3.45 | 2.04 | 2.28 | 2.59 |
| 56 | 3.25 | O 43% | 1.85 | 2.52 | 2.03 | 2.13 |
| 57 | 3.28 | O 45% | 2.77 | 2.72 | 1.85 | 2.44 |
| 58 | 3.36 | O 58% | 1.74 | 2.78 | 2.30 | 2.27 |
| 59 | 3.41 | O 50% | 1.75 | 3.07 | 2.05 | 2.29 |
| 60 | 3.44 | O 57% | 1.94 | 1.72 | 2.69 | 2.11 |
| 61 | 3.48 | O 45% | 2.41 | 1.69 | 2.12 | 2.07 |
| 62 | 3.63 | O 62% | 2.23 | 2.13 | 1.93 | 2.09 |
| 63 | 3.69 | O 63% | 2.01 | 1.66 | 2.02 | 1.90 |
| 64 | 3.70 | O 53% | 2.31 | 2.02 | 2.44 | 2.26 |
| 65 | 3.74 | O 66% | 1.21 | 1.93 | 2.14 | 1.76 |
| 66 | 3.82 | O 56% | 2.06 | 2.06 | 2.09 | 2.07 |
| 67 | 3.87 | O 53% | 1.41 | 2.09 | 2.39 | 1.96 |
| 68 | 3.98 | O 73% | 2.12 | 1.95 | 2.01 | 2.02 |
| 69 | 3.99 | O 72% | 1.95 | 2.01 | 2.08 | 2.01 |
| 70 | 4.12 | O 78% | 1.80 | 1.82 | 2.43 | 2.02 |
| 71 | 4.16 | O 71% | 1.98 | 1.82 | 2.37 | 2.05 |
| 72 | 4.23 | O 73% | 1.52 | 1.86 | 1.79 | 1.72 |
| 73 | 4.32 | O 71% | 1.04 | 1.55 | 2.54 | 1.71 |
| 74 | 4.33 | O 69% | 1.42 | 1.79 | 1.92 | 1.71 |
| 75 | 4.38 | O 69% | 1.34 | 1.89 | 1.85 | 1.69 |
| 76 | 4.50 | O 68% | 1.62 | 2.01 | 1.84 | 1.82 |
| 77 | 4.68 | O 82% | 1.40 | 1.63 | 1.36 | 1.46 |
| 78 | 4.77 | O 70% | 1.15 | 1.62 | 1.94 | 1.57 |
| 79 | 4.99 | O 64% | 1.28 | 1.96 | 1.55 | 1.60 |
| 80 | 5.17 | O 76% | 1.36 | 1.94 | 1.96 | 1.75 |
| 81 | 5.33 | Na 47% | 0.96 | 2.11 | 1.34 | 1.47 |
| 82 | 5.42 | Na 77% | 1.52 | 1.65 | 1.63 | 1.60 |
| 83 | 5.69 | O 51% | 1.19 | 1.81 | 1.22 | 1.40 |
| 84 | 5.84 | Na 77% | 1.94 | 2.67 | 1.71 | 2.11 |
| 85 | 5.94 | Na 79% | 1.65 | 2.14 | 2.33 | 2.04 |
| 86 | 6.15 | Na 90% | 1.84 | 1.13 | 1.67 | 1.55 |
| 87 | 6.52 | Na 83% | 1.58 | 1.88 | 1.74 | 1.73 |
| 88 | 6.69 | Na 82% | 1.98 | 1.55 | 2.00 | 1.84 |
| 89 | 7.09 | Na 75% | 1.56 | 1.45 | 1.97 | 1.66 |
| 90 | 7.57 | Na 72% | 1.62 | 1.68 | 0.62 | 1.31 |
| 91 | 8.41 | O 94% | 0.36 | 0.15 | 0.34 | 0.28 |
| 92 | 8.53 | O 96% | 0.25 | 0.24 | 0.39 | 0.30 |
| 93 | 8.59 | O 95% | 0.19 | 0.25 | 0.52 | 0.32 |
| 94 | 8.83 | O 84% | 0.02 | 0.13 | 0.14 | 0.10 |
| 95 | 8.89 | O 83% | 0.31 | 0.11 | 0.22 | 0.21 |
| 96 | 8.91 | O 86% | 0.13 | 0.41 | 0.13 | 0.22 |
| 97 | 9.07 | O 88% | 0.37 | 0.46 | 0.39 | 0.41 |
| 98 | 9.21 | O 92% | 0.24 | 0.22 | 0.39 | 0.28 |
| 99 | 9.25 | O 84% | 0.21 | 0.32 | 0.21 | 0.25 |
| 100 | 9.45 | O 92% | 0.30 | 0.34 | 0.39 | 0.34 |
| 101 | 9.53 | O 91% | 0.29 | 0.47 | 0.33 | 0.36 |
| 102 | 9.66 | O 81% | 0.32 | 0.44 | 0.49 | 0.42 |
| 103 | 9.81 | O 96% | 0.18 | 0.31 | 0.35 | 0.28 |
| 104 | 9.97 | O 98% | 0.41 | 0.41 | 0.37 | 0.39 |
| 105 | 10.17 | O 95% | 0.34 | 0.43 | 0.43 | 0.40 |
| 106 | 10.27 | O 97% | 0.32 | 0.40 | 0.49 | 0.40 |
| 107 | 10.62 | O 79% | 0.27 | 0.11 | 0.11 | 0.16 |
| 108 | 10.89 | O 77% | 0.27 | 0.18 | 0.17 | 0.21 |
| 109 | 10.95 | O 80% | −0.03 | 0.13 | 0.33 | 0.14 |
| 110 | 11.08 | O 78% | 0.26 | 0.25 | 0.19 | 0.23 |
| 111 | 11.38 | O 82% | 0.15 | 0.27 | 0.32 | 0.25 |
| 112 | 11.46 | O 80% | 0.25 | 0.32 | 0.28 | 0.28 |
| 113 | 11.81 | O 77% | 0.12 | 0.16 | 0.23 | 0.17 |
| 114 | 11.90 | O 81% | 0.26 | 0.18 | 0.12 | 0.19 |
| 115 | 12.06 | O 95% | 0.32 | 0.32 | 0.17 | 0.27 |
| 116 | 12.61 | O 80% | 0.30 | 0.26 | 0.37 | 0.31 |
| 117 | 12.73 | O 97% | 0.22 | 0.32 | 0.38 | 0.31 |
| 118 | 16.70 | O 78% | 0.15 | 0.12 | 0.13 | 0.13 |
| 119 | 16.82 | O 78% | 0.17 | 0.22 | 0.10 | 0.16 |
| 120 | 17.13 | O 78% | 0.08 | 0.14 | 0.25 | 0.16 |
| 121 | 21.72 | O 78% | 0.33 | 0.29 | 0.41 | 0.34 |
| 122 | 21.81 | O 78% | 0.33 | 0.36 | 0.50 | 0.40 |
| 123 | 21.83 | O 79% | 0.34 | 0.29 | 0.41 | 0.35 |
| 124 | 22.07 | O 79% | 0.43 | 0.39 | 0.26 | 0.36 |
| 125 | 22.23 | O 79% | 0.50 | 0.42 | 0.36 | 0.42 |
| 126 | 22.35 | O 79% | 0.38 | 0.45 | 0.38 | 0.40 |
| 127 | 23.51 | O 73% | 0.33 | 0.32 | 0.23 | 0.30 |
| 128 | 23.83 | O 74% | 0.28 | 0.33 | 0.22 | 0.28 |
| 129 | 23.95 | O 67% | 0.33 | 0.33 | 0.43 | 0.36 |
| 130 | 24.05 | O 72% | 0.41 | 0.20 | 0.26 | 0.29 |
| 131 | 24.22 | O 78% | 0.43 | 0.22 | 0.33 | 0.33 |
| 132 | 24.28 | O 79% | 0.31 | 0.27 | 0.28 | 0.29 |
| 133 | 24.47 | O 83% | 0.35 | 0.30 | 0.31 | 0.32 |
| 134 | 24.51 | O 82% | 0.35 | 0.29 | 0.25 | 0.30 |
| 135 | 24.60 | O 81% | 0.27 | 0.25 | 0.35 | 0.29 |
| 136 | 24.67 | O 85% | 0.36 | 0.32 | 0.32 | 0.33 |
| 137 | 24.75 | O 97% | 0.35 | 0.32 | 0.36 | 0.34 |
| 138 | 24.80 | O 87% | 0.31 | 0.31 | 0.43 | 0.35 |
| 139 | 24.90 | O 97% | 0.33 | 0.32 | 0.27 | 0.31 |
| 140 | 25.35 | O 74% | 0.29 | 0.29 | 0.40 | 0.33 |
| 141 | 27.46 | O 100% | 0.23 | 0.23 | 0.27 | 0.24 |
| 142 | 29.93 | O 55% | 0.27 | 0.28 | 0.29 | 0.28 |
| 143 | 30.38 | O 54% | 0.18 | 0.20 | 0.25 | 0.21 |
| 144 | 30.40 | O 54% | 0.27 | 0.20 | 0.20 | 0.22 |

Over the whole mesh, with the branches numbered by frequency at each wave vector:

| Branch | Range (THz) | Mean γ | Its standard deviation | Heat capacity at 300 K (k) | Mostly |
| --- | --- | --- | --- | --- | --- |
| 1 | 0.07i to 0.85 | 2.57 | 0.85 | 0.994 | Cs 74% |
| 2 | 0.13 to 0.96 | 2.42 | 0.97 | 0.999 | Cs 73% |
| 3 | 0.38 to 1.02 | 2.48 | 0.80 | 0.998 | Cs 75% |
| 4 | 0.78 to 1.09 | 2.56 | 0.73 | 0.998 | Cs 76% |
| 5 | 0.88 to 1.12 | 2.64 | 0.62 | 0.998 | Cs 77% |
| 6 | 0.97 to 1.17 | 2.56 | 0.56 | 0.997 | Cs 79% |
| 7 | 1.06 to 1.22 | 2.52 | 0.50 | 0.997 | Cs 81% |
| 8 | 1.15 to 1.25 | 2.42 | 0.36 | 0.997 | Cs 83% |
| 9 | 1.20 to 1.29 | 2.38 | 0.34 | 0.997 | Cs 84% |
| 10 | 1.23 to 1.33 | 2.49 | 0.29 | 0.996 | Cs 86% |
| 11 | 1.28 to 1.37 | 2.56 | 0.28 | 0.996 | Cs 87% |
| 12 | 1.31 to 1.40 | 2.54 | 0.26 | 0.996 | Cs 87% |
| 13 | 1.35 to 1.43 | 2.48 | 0.23 | 0.996 | Cs 88% |
| 14 | 1.39 to 1.46 | 2.44 | 0.26 | 0.996 | Cs 88% |
| 15 | 1.43 to 1.51 | 2.45 | 0.22 | 0.995 | Cs 87% |
| 16 | 1.47 to 1.56 | 2.32 | 0.25 | 0.995 | Cs 86% |
| 17 | 1.50 to 1.60 | 2.32 | 0.24 | 0.995 | Cs 86% |
| 18 | 1.53 to 1.62 | 2.25 | 0.21 | 0.995 | Cs 86% |
| 19 | 1.58 to 1.66 | 2.26 | 0.23 | 0.994 | Cs 86% |
| 20 | 1.61 to 1.67 | 2.24 | 0.23 | 0.994 | Cs 85% |
| 21 | 1.65 to 1.70 | 2.18 | 0.21 | 0.994 | Cs 85% |
| 22 | 1.67 to 1.74 | 2.12 | 0.20 | 0.994 | Cs 85% |
| 23 | 1.72 to 1.77 | 2.09 | 0.20 | 0.994 | Cs 83% |
| 24 | 1.74 to 1.81 | 2.11 | 0.21 | 0.993 | Cs 82% |
| 25 | 1.77 to 1.85 | 2.18 | 0.23 | 0.993 | Cs 82% |
| 26 | 1.80 to 1.89 | 2.21 | 0.24 | 0.993 | Cs 81% |
| 27 | 1.83 to 1.90 | 2.22 | 0.23 | 0.993 | Cs 80% |
| 28 | 1.86 to 1.93 | 2.19 | 0.25 | 0.992 | Cs 81% |
| 29 | 1.89 to 1.96 | 2.15 | 0.22 | 0.992 | Cs 80% |
| 30 | 1.92 to 2.00 | 2.05 | 0.20 | 0.992 | Cs 79% |
| 31 | 1.94 to 2.03 | 1.98 | 0.19 | 0.992 | Cs 81% |
| 32 | 1.98 to 2.06 | 1.94 | 0.16 | 0.991 | Cs 81% |
| 33 | 2.00 to 2.09 | 1.91 | 0.14 | 0.991 | Cs 81% |
| 34 | 2.04 to 2.13 | 1.90 | 0.16 | 0.991 | Cs 81% |
| 35 | 2.06 to 2.16 | 1.94 | 0.13 | 0.991 | Cs 83% |
| 36 | 2.09 to 2.19 | 1.89 | 0.12 | 0.990 | Cs 83% |
| 37 | 2.12 to 2.23 | 1.87 | 0.14 | 0.990 | Cs 83% |
| 38 | 2.15 to 2.29 | 1.90 | 0.13 | 0.990 | Cs 83% |
| 39 | 2.20 to 2.32 | 1.92 | 0.14 | 0.989 | Cs 83% |
| 40 | 2.26 to 2.37 | 1.98 | 0.13 | 0.989 | Cs 83% |
| 41 | 2.29 to 2.43 | 1.97 | 0.11 | 0.988 | Cs 83% |
| 42 | 2.33 to 2.48 | 2.03 | 0.16 | 0.988 | Cs 83% |
| 43 | 2.38 to 2.55 | 1.98 | 0.13 | 0.987 | Cs 80% |
| 44 | 2.42 to 2.59 | 1.95 | 0.12 | 0.987 | Cs 79% |
| 45 | 2.50 to 2.64 | 1.91 | 0.15 | 0.986 | Cs 75% |
| 46 | 2.57 to 2.68 | 1.97 | 0.15 | 0.985 | Cs 73% |
| 47 | 2.62 to 2.73 | 2.06 | 0.21 | 0.985 | Cs 69% |
| 48 | 2.70 to 2.79 | 2.38 | 0.13 | 0.984 | Cs 51% |
| 49 | 2.75 to 2.85 | 2.41 | 0.16 | 0.983 | Cs 49% |
| 50 | 2.80 to 2.90 | 2.32 | 0.18 | 0.983 | Cs 42% |
| 51 | 2.89 to 2.96 | 2.33 | 0.14 | 0.982 | O 43% |
| 52 | 2.97 to 3.09 | 2.42 | 0.13 | 0.981 | O 43% |
| 53 | 3.02 to 3.19 | 2.49 | 0.10 | 0.980 | O 48% |
| 54 | 3.10 to 3.23 | 2.29 | 0.09 | 0.979 | O 51% |
| 55 | 3.16 to 3.28 | 2.34 | 0.09 | 0.978 | O 51% |
| 56 | 3.25 to 3.35 | 2.27 | 0.14 | 0.977 | O 50% |
| 57 | 3.28 to 3.41 | 2.23 | 0.12 | 0.977 | O 49% |
| 58 | 3.36 to 3.46 | 2.20 | 0.09 | 0.975 | O 53% |
| 59 | 3.40 to 3.54 | 2.14 | 0.09 | 0.975 | O 56% |
| 60 | 3.44 to 3.59 | 2.04 | 0.08 | 0.974 | O 54% |
| 61 | 3.49 to 3.67 | 2.00 | 0.12 | 0.973 | O 52% |
| 62 | 3.63 to 3.71 | 1.96 | 0.12 | 0.972 | O 58% |
| 63 | 3.67 to 3.76 | 2.05 | 0.13 | 0.971 | O 62% |
| 64 | 3.70 to 3.82 | 2.01 | 0.13 | 0.970 | O 64% |
| 65 | 3.75 to 3.90 | 1.99 | 0.13 | 0.969 | O 63% |
| 66 | 3.80 to 3.95 | 1.93 | 0.11 | 0.968 | O 64% |
| 67 | 3.88 to 4.01 | 1.94 | 0.08 | 0.967 | O 66% |
| 68 | 3.97 to 4.08 | 1.92 | 0.10 | 0.966 | O 67% |
| 69 | 3.99 to 4.15 | 1.89 | 0.10 | 0.965 | O 70% |
| 70 | 4.07 to 4.24 | 1.89 | 0.12 | 0.964 | O 70% |
| 71 | 4.15 to 4.26 | 1.95 | 0.12 | 0.963 | O 73% |
| 72 | 4.21 to 4.31 | 1.83 | 0.12 | 0.962 | O 71% |
| 73 | 4.25 to 4.36 | 1.75 | 0.11 | 0.961 | O 68% |
| 74 | 4.31 to 4.46 | 1.73 | 0.14 | 0.960 | O 72% |
| 75 | 4.38 to 4.52 | 1.73 | 0.09 | 0.959 | O 67% |
| 76 | 4.50 to 4.71 | 1.62 | 0.10 | 0.955 | O 66% |
| 77 | 4.67 to 4.77 | 1.63 | 0.10 | 0.954 | O 75% |
| 78 | 4.74 to 4.86 | 1.59 | 0.06 | 0.952 | O 72% |
| 79 | 4.90 to 5.00 | 1.57 | 0.05 | 0.949 | O 63% |
| 80 | 5.14 to 5.22 | 1.76 | 0.05 | 0.945 | O 75% |
| 81 | 5.29 to 5.36 | 1.39 | 0.07 | 0.942 | O 49% |
| 82 | 5.43 to 5.59 | 1.59 | 0.03 | 0.938 | Na 66% |
| 83 | 5.62 to 5.81 | 1.42 | 0.10 | 0.934 | Na 49% |
| 84 | 5.82 to 5.95 | 2.05 | 0.10 | 0.930 | Na 74% |
| 85 | 5.94 to 6.09 | 1.92 | 0.10 | 0.927 | Na 79% |
| 86 | 6.13 to 6.25 | 1.54 | 0.07 | 0.922 | Na 86% |
| 87 | 6.49 to 6.54 | 1.74 | 0.02 | 0.914 | Na 82% |
| 88 | 6.67 to 6.80 | 1.81 | 0.03 | 0.909 | Na 82% |
| 89 | 7.05 to 7.24 | 1.66 | 0.05 | 0.899 | Na 75% |
| 90 | 7.55 to 7.72 | 1.23 | 0.03 | 0.885 | Na 69% |
| 91 | 8.41 to 8.50 | 0.20 | 0.05 | 0.861 | O 91% |
| 92 | 8.52 to 8.58 | 0.28 | 0.03 | 0.858 | O 94% |
| 93 | 8.57 to 8.62 | 0.28 | 0.06 | 0.856 | O 94% |
| 94 | 8.68 to 8.84 | 0.20 | 0.06 | 0.851 | O 87% |
| 95 | 8.75 to 8.90 | 0.15 | 0.04 | 0.849 | O 85% |
| 96 | 8.81 to 8.97 | 0.32 | 0.08 | 0.847 | O 88% |
| 97 | 8.86 to 9.08 | 0.33 | 0.06 | 0.844 | O 88% |
| 98 | 9.09 to 9.22 | 0.27 | 0.05 | 0.839 | O 89% |
| 99 | 9.21 to 9.34 | 0.25 | 0.02 | 0.835 | O 89% |
| 100 | 9.38 to 9.54 | 0.37 | 0.02 | 0.829 | O 85% |
| 101 | 9.49 to 9.64 | 0.35 | 0.02 | 0.826 | O 92% |
| 102 | 9.60 to 9.76 | 0.38 | 0.02 | 0.822 | O 87% |
| 103 | 9.75 to 9.84 | 0.31 | 0.03 | 0.818 | O 95% |
| 104 | 9.92 to 9.99 | 0.31 | 0.05 | 0.813 | O 98% |
| 105 | 10.06 to 10.18 | 0.37 | 0.02 | 0.807 | O 96% |
| 106 | 10.22 to 10.29 | 0.47 | 0.02 | 0.803 | O 96% |
| 107 | 10.57 to 10.69 | 0.13 | 0.02 | 0.791 | O 78% |
| 108 | 10.67 to 10.89 | 0.16 | 0.02 | 0.784 | O 79% |
| 109 | 10.95 to 11.01 | 0.18 | 0.03 | 0.778 | O 79% |
| 110 | 11.05 to 11.13 | 0.28 | 0.02 | 0.774 | O 79% |
| 111 | 11.16 to 11.38 | 0.26 | 0.01 | 0.769 | O 82% |
| 112 | 11.42 to 11.48 | 0.30 | 0.00 | 0.762 | O 80% |
| 113 | 11.81 to 11.90 | 0.18 | 0.01 | 0.748 | O 79% |
| 114 | 11.90 to 12.02 | 0.21 | 0.03 | 0.744 | O 85% |
| 115 | 12.02 to 12.16 | 0.25 | 0.02 | 0.740 | O 90% |
| 116 | 12.57 to 12.67 | 0.31 | 0.00 | 0.720 | O 81% |
| 117 | 12.70 to 12.78 | 0.30 | 0.01 | 0.716 | O 96% |
| 118 | 16.69 to 16.73 | 0.13 | 0.00 | 0.569 | O 78% |
| 119 | 16.81 to 16.86 | 0.16 | 0.00 | 0.565 | O 79% |
| 120 | 17.13 to 17.17 | 0.16 | 0.00 | 0.554 | O 79% |
| 121 | 21.56 to 21.73 | 0.35 | 0.01 | 0.401 | O 78% |
| 122 | 21.74 to 21.91 | 0.37 | 0.01 | 0.396 | O 79% |
| 123 | 21.89 to 22.18 | 0.38 | 0.02 | 0.388 | O 79% |
| 124 | 22.08 to 22.31 | 0.38 | 0.02 | 0.383 | O 79% |
| 125 | 22.23 to 22.46 | 0.39 | 0.01 | 0.379 | O 78% |
| 126 | 22.35 to 22.66 | 0.39 | 0.02 | 0.374 | O 78% |
| 127 | 23.52 to 23.78 | 0.29 | 0.01 | 0.341 | O 73% |
| 128 | 23.74 to 24.02 | 0.29 | 0.02 | 0.335 | O 71% |
| 129 | 23.96 to 24.12 | 0.34 | 0.02 | 0.329 | O 75% |
| 130 | 24.08 to 24.24 | 0.32 | 0.02 | 0.327 | O 75% |
| 131 | 24.23 to 24.37 | 0.31 | 0.02 | 0.323 | O 79% |
| 132 | 24.28 to 24.47 | 0.30 | 0.01 | 0.320 | O 75% |
| 133 | 24.47 to 24.59 | 0.32 | 0.02 | 0.317 | O 84% |
| 134 | 24.50 to 24.65 | 0.32 | 0.02 | 0.315 | O 89% |
| 135 | 24.61 to 24.72 | 0.33 | 0.01 | 0.313 | O 87% |
| 136 | 24.66 to 24.80 | 0.34 | 0.01 | 0.311 | O 93% |
| 137 | 24.75 to 24.93 | 0.33 | 0.01 | 0.309 | O 85% |
| 138 | 24.79 to 24.95 | 0.31 | 0.01 | 0.307 | O 95% |
| 139 | 24.90 to 25.24 | 0.31 | 0.02 | 0.304 | O 77% |
| 140 | 25.29 to 25.53 | 0.32 | 0.01 | 0.293 | O 72% |
| 141 | 27.45 to 27.48 | 0.24 | 0.00 | 0.244 | O 100% |
| 142 | 29.80 to 30.13 | 0.28 | 0.00 | 0.195 | O 55% |
| 143 | 30.35 to 30.58 | 0.22 | 0.00 | 0.185 | O 54% |
| 144 | 30.44 to 30.84 | 0.22 | 0.00 | 0.180 | O 54% |

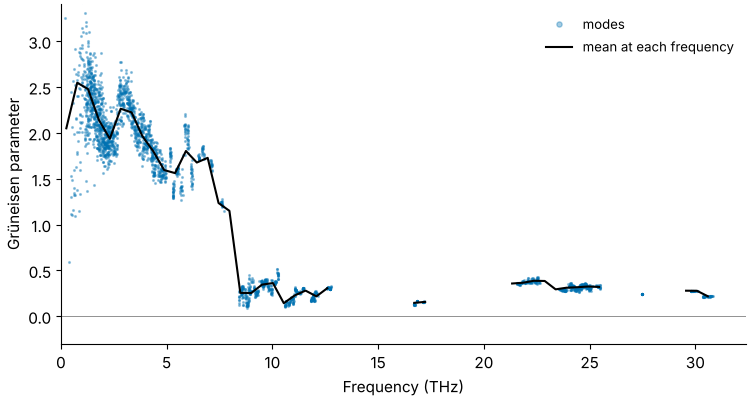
The volume Grüneisen parameters of 2,500 modes of ordering F2-5 picked at random from the mesh, of which 20 lie outside the plot. A positive one softens as the crystal swells. Modes with a negative one hold 0.0% of the heat capacity at 300 K.

#### Expansion to first order

Warming at a fixed cell builds up a thermal pressure, positive in compression, whose slope with temperature is Σ c·γᵢ/V over the modes, where c is a mode's heat capacity. Letting the cell yield turns that into α = S·Σ c·γ/V. At 300 K, Cv = 2.4745 k per atom and V = 21.024 Å³ per atom, so Cv/V = 1.6250 MPa/K.

| Direction | γ, weighted by heat capacity | Thermal pressure's slope (MPa/K) | α (10⁻⁶/K) |
| --- | --- | --- | --- |
| xx | 1.626 | 2.642 | 25.44 |
| yy | 1.492 | 2.425 | 16.86 |
| zz | 1.709 | 2.778 | 31.46 |
| yz | −0.101 | −0.165 | −3.25 |
| xz | 0.057 | 0.092 | 8.56 |
| xy | −0.036 | −0.058 | −2.67 |

The first three add up to a volume coefficient of 73.8×10⁻⁶/K, and the shears are engineering strains. The tensor's principal values are 16.6, 23.2, 33.9×10⁻⁶/K. Zero-point motion alone swells the static cell by 0.74% in volume. The heat capacity at constant pressure adds T·V·α·C·α, which is 0.0900 k per atom at 300 K.

| T (K) | γ = αBV/Cv | α along a (10⁻⁶/K) | along b | along c | α volume | Volume over the static one (%) | Cp (J/(K mol of atoms)) |
| --- | --- | --- | --- | --- | --- | --- | --- |
| 30 | 2.211 | 10.26 | 1.77 | 13.93 | 25.22 | 0.768 | 5.068 |
| 40 | 2.173 | 13.99 | 3.75 | 18.06 | 34.82 | 0.799 | 7.129 |
| 50 | 2.141 | 16.60 | 5.72 | 21.12 | 42.29 | 0.837 | 8.805 |
| 75 | 2.055 | 20.32 | 9.55 | 25.86 | 54.37 | 0.960 | 11.839 |
| 100 | 1.966 | 22.16 | 11.94 | 28.41 | 61.03 | 1.105 | 13.944 |
| 125 | 1.887 | 23.19 | 13.44 | 29.93 | 65.01 | 1.263 | 15.530 |
| 150 | 1.821 | 23.85 | 14.44 | 30.92 | 67.60 | 1.429 | 16.785 |
| 200 | 1.719 | 24.63 | 15.64 | 32.10 | 70.71 | 1.775 | 18.707 |
| 250 | 1.645 | 25.10 | 16.34 | 32.78 | 72.54 | 2.134 | 20.166 |
| 300 | 1.590 | 25.44 | 16.79 | 33.23 | 73.75 | 2.500 | 21.322 |
| 350 | 1.549 | 25.68 | 17.10 | 33.54 | 74.61 | 2.871 | 22.253 |
| 400 | 1.519 | 25.87 | 17.32 | 33.76 | 75.24 | 3.245 | 23.011 |
| 450 | 1.496 | 26.01 | 17.49 | 33.93 | 75.71 | 3.623 | 23.637 |
| 500 | 1.478 | 26.12 | 17.62 | 34.06 | 76.07 | 4.002 | 24.162 |
| 600 | 1.452 | 26.28 | 17.79 | 34.24 | 76.58 | 4.766 | 25.000 |
| 700 | 1.436 | 26.38 | 17.91 | 34.36 | 76.92 | 5.533 | 25.652 |

Under 30 K the mesh is too coarse for the few modes that count. By 800 K the strain from warming has passed 1.7% in the mean or 3% in one direction, and a theory of first order gives no value.

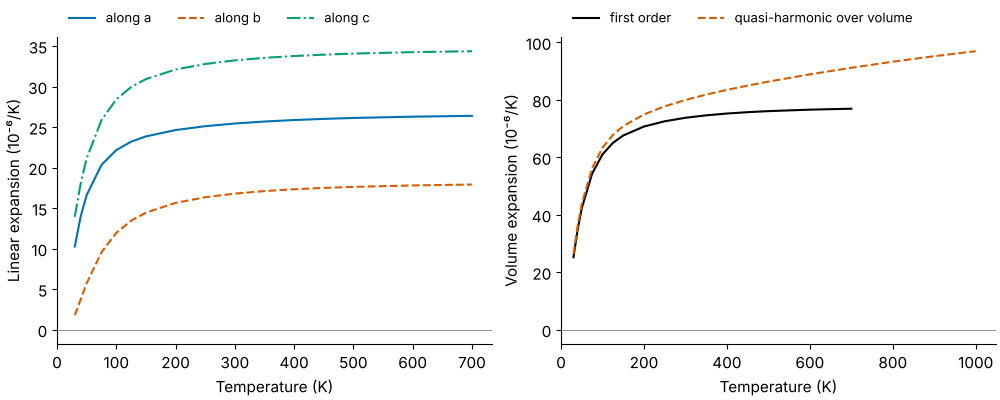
The coefficients of thermal expansion of ordering F2-5, along the conventional cell's axes to first order (left) and of its volume (right). The first-order curves end before the strain from warming passes 1.7% in the mean or 3% in one direction. The quasi-harmonic curve ends where its least free energy leaves the volumes in the fit, or at 1,000 K.

#### The quasi-harmonic approximation over volume

At each of these volumes the cell's shape and the atoms were relaxed in the static potential, and the phonons were calculated again. Energies are in meV per atom, the static one being measured from the static minimum.

| Change (%) | Volume (Å³/atom) | Static energy | Static pressure (GPa) | Lowest mode (THz) | Mean (THz) | Phonons' free energy at 0 K | 300 K | 600 K | 900 K | In the fit |
| --- | --- | --- | --- | --- | --- | --- | --- | --- | --- | --- |
| −3.5 | 20.288 | 3.05 | 1.381 | 0.05i | 8.471 | 52.55 | −2.00 | −126.96 | −289.42 | no |
| −2.0 | 20.603 | 0.96 | 0.751 | 0.06i | 8.383 | 52.00 | −3.70 | −130.19 | −294.21 | yes |
| −1.0 | 20.814 | 0.24 | 0.363 | 0.06i | 8.326 | 51.65 | −4.82 | −132.31 | −297.36 | yes |
| 0.0 | 21.024 | 0.00 | 0.000 | 0.06i | 8.270 | 51.30 | −6.01 | −134.57 | −300.71 | yes |
| 1.0 | 21.234 | 0.22 | −0.338 | 0.07i | 8.216 | 50.97 | −7.14 | −136.74 | −303.94 | yes |
| 2.0 | 21.444 | 0.88 | −0.654 | 0.08i | 8.164 | 50.65 | −8.26 | −138.88 | −307.11 | yes |
| 3.5 | 21.760 | 2.60 | −1.086 | 0.09i | 8.090 | 50.18 | −9.93 | −142.08 | −311.87 | yes |
| 5.0 | 22.075 | 5.12 | −1.472 | 0.10i | 8.019 | 49.74 | −11.59 | −145.25 | −316.58 | yes |
| 7.0 | 22.495 | 9.58 | −1.913 | 0.12i | 7.931 | 49.20 | −13.76 | −149.44 | −322.81 | yes |
| 9.5 | 23.021 | 16.57 | −2.310 | 0.15i | 7.846 | 48.68 | −15.98 | −153.71 | −329.17 | yes |

Modes that are imaginary or under 0.1 THz are left out of the sums, and take their entropy with them. So the fit uses the longest run of volumes round the static one in which a real lowest mode keeps a third of its frequency, the share that is left out changes by under 0.05%, the cell relaxed, and the results lie on smooth curves.

The static energy is fitted by a third-order Birch–Murnaghan curve, which gives the calculated pressures within 0.05 GPa, and the phonons' free energy by a parabola, which misses it at 300 K by at most 0.142 meV per atom. Their sum F is least at the equilibrium volume. There B = V·∂²F/∂V², α = (∂s/∂V)/B with s the entropy, and Cp = Cv + T·V·B·α².

| T (K) | Volume (Å³/atom) | B (GPa) | α volume (10⁻⁶/K) | The same to first order | Cp (J/(K mol of atoms)) |
| --- | --- | --- | --- | --- | --- |
| 0 | 21.1781 | 34.9 | 0.0 | 0.0 | 0.000 |
| 50 | 21.1999 | 34.6 | 43.8 | 42.3 | 8.929 |
| 75 | 21.2265 | 34.3 | 56.3 | 54.4 | 11.952 |
| 100 | 21.2585 | 34.0 | 63.4 | 61.0 | 14.046 |
| 125 | 21.2936 | 33.7 | 67.8 | 65.0 | 15.623 |
| 150 | 21.3304 | 33.3 | 70.8 | 67.6 | 16.873 |
| 200 | 21.4084 | 32.7 | 74.9 | 70.7 | 18.793 |
| 250 | 21.4906 | 32.1 | 77.7 | 72.5 | 20.258 |
| 300 | 21.5752 | 31.4 | 80.0 | 73.8 | 21.424 |
| 350 | 21.6629 | 30.8 | 81.8 | 74.6 | 22.366 |
| 400 | 21.7523 | 30.2 | 83.5 | 75.2 | 23.137 |
| 450 | 21.8442 | 29.6 | 85.0 | 75.7 | 23.778 |
| 500 | 21.9379 | 29.0 | 86.3 | 76.1 | 24.320 |
| 600 | 22.1313 | 27.8 | 88.9 | 76.6 | 25.194 |
| 700 | 22.3314 | 26.7 | 91.2 | 76.9 | 25.887 |
| 800 | 22.5381 | 25.6 | 93.3 | none | 26.468 |
| 900 | 22.7515 | 24.6 | 95.2 | none | 26.974 |
| 1000 | 22.9715 | 23.6 | 96.9 | none | 27.428 |

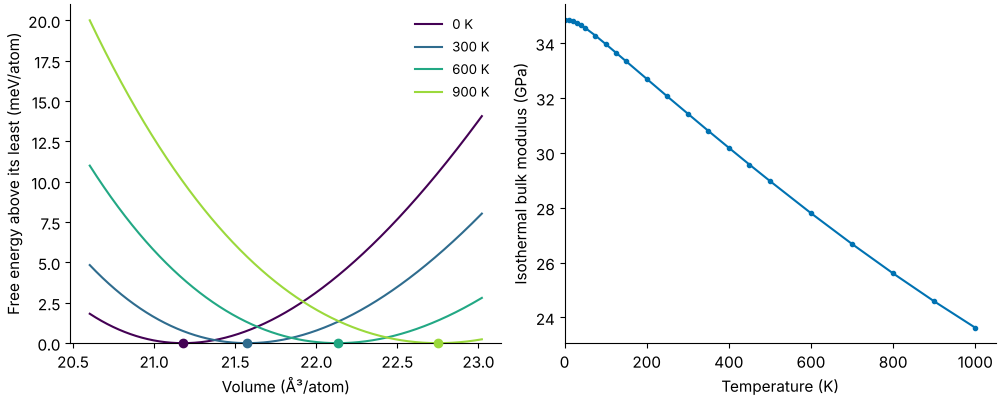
The fitted quasi-harmonic free energy of ordering F2-5 against volume, each curve measured from its own lowest value, with a dot on each minimum that lies inside the range (left). The bulk modulus is the curvature at the minimum (right).

#### Error bars

The first-order calculation was repeated with a supercell of 816 atoms, a mesh of 6×6×4 and strains of ±1.0%. Its lowest mode is 0.06 THz. At 300 K the two runs give the following.

| Run | α along a (10⁻⁶/K) | along b | along c | α volume | γ = αBV/Cv | Static B (GPa) | Cp (J/(K mol of atoms)) | Entropy (J/(K mol of atoms)) |
| --- | --- | --- | --- | --- | --- | --- | --- | --- |
| Main | 25.44 | 16.79 | 33.23 | 73.75 | 1.59 | 35.04 | 21.32 | 32.96 |
| Repeated | 25.02 | 18.65 | 31.86 | 72.94 | 1.57 | 35.05 | 21.30 | 32.96 |

The fit over volume was repeated without an outer volume.

| Fit | B (GPa) | α volume (10⁻⁶/K) |
| --- | --- | --- |
| All volumes | 31.43 | 79.96 |
| Without the smallest | 31.83 | 79.67 |
| Without the largest | 30.40 | 83.53 |

The potential was tested against r²SCAN+rVV10 in a cell of 48 atoms of ordering F2-5, at rest and with every atom moved at random by about 0.06 Å along each axis, one way and then the opposite way. The part of the forces that changes sign is harmonic, and the part that keeps its sign is anharmonic.

| Part | DFT's rms force (eV/Å) | The potential's over DFT's, by least squares | Rms miss |
| --- | --- | --- | --- |
| Harmonic | 1.6846 | 1.01 | 2% |
| Anharmonic | 0.4193 | 1.02 | 5% |

Scaling each set of constants to match DFT gives a further row. The expansion goes as the cubic constants over the square of the harmonic ones, γ as their plain ratio, B as the harmonic ones, and the entropy as −1.5R times their logarithm.

| Value | Source | Arithmetic | Change |
| --- | --- | --- | --- |
| Volume expansion, first order (10⁻⁶/K) | supercell, mesh and strain | 72.94 − 73.75 | −0.81 |
| Volume expansion, first order (10⁻⁶/K) | the two theories | 79.96 − 73.75 | 6.21 |
| Volume expansion, first order (10⁻⁶/K) | the overall force ratio to DFT | 73.75 × (1.01²/1.02 − 1) | 0.01 |
| Volume expansion, quasi-harmonic over volume (10⁻⁶/K) | the two theories | 73.75 − 79.96 | −6.21 |
| Volume expansion, quasi-harmonic over volume (10⁻⁶/K) | the fit's range | 83.53 − 79.96 | 3.57 |
| Volume expansion, quasi-harmonic over volume (10⁻⁶/K) | the overall force ratio to DFT | 79.96 × (1.01²/1.02 − 1) | 0.01 |
| Grüneisen parameter, αBV/Cv | supercell, mesh and strain | 1.57 − 1.59 | −0.02 |
| Grüneisen parameter, αBV/Cv | the two theories | 6.21 × 0.0216, which is BV/Cv in 10⁶ K | 0.13 |
| Grüneisen parameter, αBV/Cv | the overall force ratio to DFT | 1.59 × (1.01/1.02 − 1) | −0.02 |
| Cp (J/(K mol of atoms)) | supercell, mesh and strain | 21.30 − 21.32 | −0.02 |
| Cp (J/(K mol of atoms)) | the expansion's bar | 2 × 6.26/73.75 × 0.75, which is Cp − Cv | 0.13 |
| Vibrational entropy (J/(K mol of atoms)) | supercell, mesh and strain | 32.96 − 32.96 | 0.00 |
| Vibrational entropy (J/(K mol of atoms)) | the overall force ratio to DFT | 1.5R × ln 1.01 | 0.12 |
| Static bulk modulus (GPa) | supercell, mesh and strain | 35.05 − 35.04 | 0.01 |
| Static bulk modulus (GPa) | the overall force ratio to DFT | 35.04 × (1/1.01 − 1) | −0.35 |
| Bulk modulus, quasi-harmonic over volume (GPa) | the fit's range | 30.40 − 31.43 | −1.03 |
| Bulk modulus, quasi-harmonic over volume (GPa) | the overall force ratio to DFT | 31.43 × (1/1.01 − 1) | −0.31 |

A value's bar is the root of the sum of the squares of its changes, and at least one in the last place that is printed.

### Ordering F2-16

The ordering (P1, 48 atoms) was taken from DFT and relaxed again in the learned potential, since phonons need a structure at rest in the forces that are used. Its volume went from 21.021 to 21.022 Å³ per atom, a change of 0.0%, and the furthest that an atom moved within the cell was 0.052 Å. The conventional cell is then a = 8.445, b = 8.736 and c = 14.225 Å, with α = 89.2°, β = 74.2° and γ = 88.3°.

The force constants come from moving each of the 48 atoms of the primitive cell by ±0.02 Å along three axes, in a supercell of 1872 atoms whose shortest repeat is 36.2 Å. On a mesh of 8×8×6 wave vectors, which avoids Γ, the frequencies reach 30.86 THz and average 8.27 THz. As interpolated, the lowest is imaginary, at 0.04i THz, and the 0.00% of the modes that are imaginary or under 0.1 THz are left out of every sum.

The mesh's modes are spread as follows, per atom of the crystal. Each mode is divided among the elements by their shares of its kinetic energy.

| Frequency (THz) | All | O | Na | P | V | As | Nb | Cs |
| --- | --- | --- | --- | --- | --- | --- | --- | --- |
| 0.00 to 1.03 | 0.0857 | 0.0114 | 0.0015 | 0.0006 | 0.0017 | 0.0014 | 0.0031 | 0.0660 |
| 1.03 to 2.06 | 0.5953 | 0.0679 | 0.0043 | 0.0021 | 0.0070 | 0.0042 | 0.0133 | 0.4965 |
| 2.06 to 3.09 | 0.4076 | 0.0838 | 0.0043 | 0.0019 | 0.0103 | 0.0083 | 0.0170 | 0.2820 |
| 3.09 to 4.12 | 0.3543 | 0.2042 | 0.0115 | 0.0054 | 0.0156 | 0.0158 | 0.0332 | 0.0686 |
| 4.12 to 5.14 | 0.2096 | 0.1448 | 0.0121 | 0.0081 | 0.0158 | 0.0037 | 0.0067 | 0.0184 |
| 5.14 to 6.17 | 0.1387 | 0.0434 | 0.0845 | 0.0014 | 0.0028 | 0.0010 | 0.0016 | 0.0039 |
| 6.17 to 7.20 | 0.0624 | 0.0099 | 0.0489 | 0.0001 | 0.0020 | 0.0003 | 0.0006 | 0.0006 |
| 7.20 to 8.23 | 0.0214 | 0.0051 | 0.0150 | 0.0007 | 0.0001 | 0.0000 | 0.0004 | 0.0002 |
| 8.23 to 9.26 | 0.1658 | 0.1471 | 0.0022 | 0.0001 | 0.0006 | 0.0002 | 0.0151 | 0.0005 |
| 9.26 to 10.29 | 0.1675 | 0.1551 | 0.0018 | 0.0001 | 0.0025 | 0.0002 | 0.0075 | 0.0003 |
| 10.29 to 11.32 | 0.0833 | 0.0669 | 0.0005 | 0.0000 | 0.0152 | 0.0005 | 0.0001 | 0.0001 |
| 11.32 to 12.35 | 0.1250 | 0.1027 | 0.0007 | 0.0001 | 0.0078 | 0.0135 | 0.0001 | 0.0001 |
| 12.35 to 13.37 | 0.0208 | 0.0206 | 0.0001 | 0.0001 | 0.0000 | 0.0000 | 0.0000 | 0.0000 |
| 16.46 to 17.49 | 0.0625 | 0.0489 | 0.0001 | 0.0134 | 0.0000 | 0.0000 | 0.0000 | 0.0000 |
| 20.58 to 21.60 | 0.0091 | 0.0071 | 0.0000 | 0.0000 | 0.0000 | 0.0000 | 0.0020 | 0.0000 |
| 21.60 to 22.63 | 0.1128 | 0.0882 | 0.0000 | 0.0000 | 0.0018 | 0.0002 | 0.0225 | 0.0000 |
| 22.63 to 23.66 | 0.0033 | 0.0025 | 0.0000 | 0.0000 | 0.0001 | 0.0000 | 0.0005 | 0.0000 |
| 23.66 to 24.69 | 0.1670 | 0.1278 | 0.0001 | 0.0001 | 0.0279 | 0.0105 | 0.0006 | 0.0000 |
| 24.69 to 25.72 | 0.1245 | 0.1076 | 0.0001 | 0.0001 | 0.0137 | 0.0024 | 0.0006 | 0.0000 |
| 26.75 to 27.78 | 0.0208 | 0.0208 | 0.0000 | 0.0000 | 0.0000 | 0.0000 | 0.0000 | 0.0000 |
| 28.81 to 29.83 | 0.0036 | 0.0020 | 0.0000 | 0.0016 | 0.0000 | 0.0000 | 0.0000 | 0.0000 |
| 29.83 to 30.86 | 0.0589 | 0.0322 | 0.0000 | 0.0267 | 0.0000 | 0.0000 | 0.0000 | 0.0000 |

#### Heat capacity and entropy

With x = hν/kT, a mode adds k·x²eˣ/(eˣ − 1)² to the heat capacity, k[x/(eˣ − 1) − ln(1 − e⁻ˣ)] to the entropy, and hν/2 + kT ln(1 − e⁻ˣ) to the free energy. These are averaged over the mesh, and given per atom. The mean square frequency is 136.26 THz², which corresponds to a Debye temperature of (h/k)·√(5⟨ν²⟩/3) = 723 K.

| T (K) | Free energy (meV) | Energy (meV) | Entropy (k) | Cv (k) | Cv (J/(g K)) |
| --- | --- | --- | --- | --- | --- |
| 0 | 51.28 | 51.28 | 0.0000 | 0.0000 | 0.0000 |
| 30 | 51.04 | 51.84 | 0.3116 | 0.6087 | 0.0855 |
| 40 | 50.68 | 52.48 | 0.5218 | 0.8560 | 0.1203 |
| 50 | 50.14 | 53.30 | 0.7351 | 1.0558 | 0.1484 |
| 75 | 48.00 | 55.99 | 1.2361 | 1.4133 | 0.1986 |
| 100 | 44.85 | 59.31 | 1.6781 | 1.6578 | 0.2330 |
| 125 | 40.81 | 63.09 | 2.0685 | 1.8397 | 0.2585 |
| 150 | 35.97 | 67.21 | 2.4169 | 1.9817 | 0.2785 |
| 200 | 24.22 | 76.24 | 3.0180 | 2.1953 | 0.3085 |
| 250 | 10.10 | 86.05 | 3.5256 | 2.3532 | 0.3307 |
| 300 | −6.06 | 96.46 | 3.9659 | 2.4748 | 0.3478 |
| 350 | −24.01 | 107.34 | 4.3548 | 2.5692 | 0.3610 |
| 400 | −43.53 | 118.57 | 4.7028 | 2.6430 | 0.3714 |
| 450 | −64.48 | 130.09 | 5.0176 | 2.7009 | 0.3795 |
| 500 | −86.73 | 141.83 | 5.3047 | 2.7467 | 0.3860 |
| 600 | −134.68 | 165.81 | 5.8117 | 2.8131 | 0.3953 |
| 700 | −186.69 | 190.25 | 6.2489 | 2.8572 | 0.4015 |
| 800 | −242.23 | 215.01 | 6.6325 | 2.8878 | 0.4058 |
| 900 | −300.88 | 239.99 | 6.9740 | 2.9097 | 0.4089 |
| 1000 | −362.33 | 265.14 | 7.2815 | 2.9259 | 0.4111 |

#### Stiffness

The cell was strained by ±0.6% in each of the six Voigt directions, with shears as engineering strains, and its atoms were relaxed each time. x, y and z are the Cartesian axes in which the conventional cell's unit vectors are a = (1.000, 0.000, 0.000), b = (0.030, 1.000, 0.000), c = (0.273, 0.005, 0.962). Stresses are in GPa, and positive in tension.

| Strain | xx | yy | zz | yz | xz | xy | Energy (meV/atom) | Largest shift (Å) |
| --- | --- | --- | --- | --- | --- | --- | --- | --- |
| +xx | 0.293 | 0.162 | 0.161 | −0.018 | −0.006 | 0.003 | 0.119 | 0.020 |
| −xx | −0.320 | −0.168 | −0.166 | 0.017 | 0.005 | −0.003 | 0.126 | 0.019 |
| +yy | 0.162 | 0.259 | 0.181 | −0.002 | 0.006 | −0.002 | 0.105 | 0.027 |
| −yy | −0.169 | −0.273 | −0.188 | 0.003 | −0.007 | 0.001 | 0.109 | 0.027 |
| +zz | 0.160 | 0.180 | 0.290 | 0.001 | −0.010 | −0.001 | 0.117 | 0.017 |
| −zz | −0.166 | −0.188 | −0.307 | −0.001 | 0.012 | 0.001 | 0.121 | 0.017 |
| +yz | −0.019 | −0.003 | 0.000 | 0.119 | −0.004 | 0.006 | 0.048 | 0.020 |
| −yz | 0.016 | 0.001 | −0.002 | −0.119 | 0.003 | −0.006 | 0.049 | 0.020 |
| +xz | −0.007 | 0.006 | −0.012 | −0.004 | 0.106 | −0.011 | 0.043 | 0.016 |
| −xz | 0.005 | −0.008 | 0.011 | 0.004 | −0.107 | 0.010 | 0.042 | 0.016 |
| +xy | 0.003 | −0.002 | −0.002 | 0.006 | −0.010 | 0.106 | 0.043 | 0.013 |
| −xy | −0.003 | 0.000 | 0.000 | −0.006 | 0.010 | −0.106 | 0.043 | 0.013 |

Each column of the stiffness is the difference between two such stresses over 0.012. So C₁₁ = (0.293 − (−0.320))/0.012 = 51.1 GPa. Making the matrix symmetric and giving it the relaxed structure's symmetry changes no entry by more than 0.1 GPa.

| C (GPa) | xx | yy | zz | yz | xz | xy |
| --- | --- | --- | --- | --- | --- | --- |
| xx | 51.1 | 27.6 | 27.2 | −2.9 | −1.0 | 0.6 |
| yy | 27.6 | 44.3 | 30.7 | −0.4 | 1.2 | −0.2 |
| zz | 27.2 | 30.7 | 49.8 | 0.2 | −1.9 | −0.1 |
| yz | −2.9 | −0.4 | 0.2 | 19.9 | −0.6 | 1.0 |
| xz | −1.0 | 1.2 | −1.9 | −0.6 | 17.7 | −1.7 |
| xy | 0.6 | −0.2 | −0.1 | 1.0 | −1.7 | 17.6 |

Its least eigenvalue is 14.2 GPa, so it resists every strain. Its inverse is the compliance S, and one over the sum of S's upper left nine entries is the static bulk modulus under even pressure, 35.0 GPa.

#### Grüneisen parameters

The force constants were calculated again in each of the twelve strained cells. A mode with eigenvector e and angular frequency ω then has γᵢ = −⟨e|∂D/∂εᵢ|e⟩/(2ω²) = −∂ln ω/∂εᵢ, where D is the dynamical matrix, and its volume parameter is the mean of γ along x, y and z. The optical modes at Γ are these. Modes within 0.005 THz share their mean. No separate long-range electric term is added to the phonons, so the splitting of longitudinal from transverse optical modes is missing at Γ and rough near it.

| Mode | THz | Mostly | γ xx | γ yy | γ zz | γ volume |
| --- | --- | --- | --- | --- | --- | --- |
| 4 | 0.82 | Cs 76% | 5.42 | −2.40 | 2.99 | 2.00 |
| 5 | 0.97 | Cs 79% | 2.90 | 3.20 | 0.87 | 2.32 |
| 6 | 1.12 | Cs 73% | 2.97 | −0.18 | 1.20 | 1.33 |
| 7 | 1.15 | Cs 86% | 3.93 | 0.68 | 2.44 | 2.35 |
| 8 | 1.18 | Cs 79% | 1.73 | 2.00 | 3.23 | 2.32 |
| 9 | 1.21 | Cs 88% | 0.99 | 1.14 | 5.02 | 2.39 |
| 10 | 1.28 | Cs 83% | 1.08 | 2.64 | 2.91 | 2.21 |
| 11 | 1.32 | Cs 91% | 3.31 | 3.64 | 2.80 | 3.25 |
| 12 | 1.35 | Cs 90% | 3.75 | 1.88 | 2.31 | 2.65 |
| 13 | 1.40 | Cs 91% | 2.35 | 2.24 | 2.66 | 2.41 |
| 14 | 1.44 | Cs 86% | 2.52 | 2.41 | 2.50 | 2.48 |
| 15 | 1.46 | Cs 87% | 2.19 | 2.77 | 3.89 | 2.95 |
| 16 | 1.48 | Cs 88% | 2.04 | 1.74 | 2.00 | 1.93 |
| 17 | 1.53 | Cs 80% | 3.09 | 1.88 | 3.02 | 2.66 |
| 18 | 1.55 | Cs 79% | 3.34 | 0.33 | 2.06 | 1.91 |
| 19 | 1.60 | Cs 84% | 2.58 | 2.31 | 2.63 | 2.51 |
| 20 | 1.62 | Cs 86% | 2.30 | 1.79 | 2.44 | 2.18 |
| 21 | 1.64 | Cs 85% | 2.06 | 2.16 | 2.20 | 2.14 |
| 22 | 1.73 | Cs 82% | 2.75 | 1.03 | 2.56 | 2.11 |
| 23 | 1.76 | Cs 79% | 2.67 | 1.65 | 1.70 | 2.01 |
| 24 | 1.79 | Cs 73% | 2.24 | 1.49 | 2.56 | 2.10 |
| 25 | 1.81 | Cs 83% | 2.40 | 1.69 | 1.94 | 2.01 |
| 26 | 1.83 | Cs 79% | 2.02 | 1.45 | 1.69 | 1.72 |
| 27 | 1.85 | Cs 92% | 2.91 | 1.50 | 1.65 | 2.02 |
| 28 | 1.89 | Cs 85% | 1.31 | 1.10 | 1.87 | 1.43 |
| 29 | 1.90 | Cs 89% | 2.59 | 1.80 | 2.06 | 2.15 |
| 30 | 1.95 | Cs 70% | 1.61 | 0.92 | 2.28 | 1.60 |
| 31 | 1.97 | Cs 83% | 2.92 | 1.80 | 1.71 | 2.14 |
| 32 | 1.99 | Cs 85% | 1.91 | 1.47 | 2.82 | 2.07 |
| 33 | 1.99 | Cs 91% | 2.26 | 1.75 | 2.23 | 2.08 |
| 34 | 2.04 | Cs 85% | 1.73 | 1.73 | 2.23 | 1.90 |
| 35 | 2.10 | Cs 80% | 1.77 | 1.86 | 2.26 | 1.96 |
| 36 | 2.12 | Cs 79% | 1.58 | 1.50 | 1.65 | 1.58 |
| 37 | 2.17 | Cs 81% | 2.08 | 1.78 | 1.35 | 1.73 |
| 38 | 2.20 | Cs 79% | 2.13 | 1.46 | 1.74 | 1.78 |
| 39 | 2.25 | Cs 79% | 1.60 | 1.80 | 1.60 | 1.67 |
| 40 | 2.29 | Cs 64% | 1.59 | 1.90 | 1.55 | 1.68 |
| 41 | 2.32 | Cs 82% | 2.28 | 1.55 | 2.13 | 1.99 |
| 42 | 2.35 | Cs 82% | 1.96 | 1.72 | 2.58 | 2.09 |
| 43 | 2.37 | Cs 76% | 2.45 | 1.81 | 2.47 | 2.24 |
| 44 | 2.44 | Cs 68% | 2.08 | 1.86 | 2.37 | 2.10 |
| 45 | 2.53 | Cs 78% | 1.99 | 1.55 | 1.90 | 1.81 |
| 46 | 2.59 | Cs 78% | 2.20 | 1.59 | 2.22 | 2.01 |
| 47 | 2.64 | Cs 78% | 1.57 | 2.12 | 2.10 | 1.93 |
| 48 | 2.73 | Cs 42% | 2.56 | 1.92 | 2.55 | 2.34 |
| 49 | 2.76 | Cs 52% | 2.74 | 2.25 | 2.02 | 2.33 |
| 50 | 2.80 | Cs 44% | 2.04 | 3.09 | 3.26 | 2.80 |
| 51 | 2.89 | O 41% | 3.56 | 2.20 | 2.24 | 2.67 |
| 52 | 3.01 | O 55% | 2.65 | 4.23 | 1.49 | 2.79 |
| 53 | 3.02 | O 57% | 2.64 | 1.26 | 3.01 | 2.30 |
| 54 | 3.10 | O 54% | 2.33 | 2.26 | 2.25 | 2.28 |
| 55 | 3.16 | O 47% | 3.42 | 2.01 | 2.01 | 2.48 |
| 56 | 3.23 | O 44% | 2.18 | 2.20 | 2.12 | 2.16 |
| 57 | 3.29 | O 51% | 1.74 | 2.52 | 2.27 | 2.18 |
| 58 | 3.34 | O 40% | 2.03 | 3.40 | 1.95 | 2.46 |
| 59 | 3.39 | O 52% | 1.85 | 1.59 | 2.63 | 2.02 |
| 60 | 3.42 | O 58% | 2.00 | 2.47 | 1.55 | 2.01 |
| 61 | 3.45 | O 46% | 2.02 | 2.53 | 2.14 | 2.23 |
| 62 | 3.53 | O 38% | 2.30 | 1.98 | 2.17 | 2.15 |
| 63 | 3.56 | O 63% | 1.42 | 1.14 | 1.88 | 1.48 |
| 64 | 3.61 | O 62% | 1.95 | 2.31 | 2.15 | 2.14 |
| 65 | 3.71 | O 63% | 2.04 | 2.07 | 2.08 | 2.07 |
| 66 | 3.77 | O 64% | 1.71 | 2.43 | 2.48 | 2.21 |
| 67 | 3.94 | O 63% | 2.03 | 1.76 | 2.03 | 1.94 |
| 68 | 3.97 | O 74% | 1.92 | 1.80 | 1.95 | 1.89 |
| 69 | 4.03 | O 69% | 1.82 | 2.42 | 2.77 | 2.34 |
| 70 | 4.08 | O 70% | 1.90 | 1.93 | 2.32 | 2.05 |
| 71 | 4.18 | O 69% | 1.60 | 1.90 | 3.00 | 2.17 |
| 72 | 4.21 | O 71% | 1.39 | 1.76 | 1.55 | 1.57 |
| 73 | 4.28 | O 73% | 1.53 | 1.88 | 1.77 | 1.73 |
| 74 | 4.32 | O 85% | 1.79 | 2.38 | 1.79 | 1.98 |
| 75 | 4.42 | O 70% | 1.78 | 1.85 | 1.82 | 1.82 |
| 76 | 4.46 | O 83% | 1.24 | 1.75 | 1.69 | 1.56 |
| 77 | 4.50 | O 63% | 1.51 | 2.02 | 2.15 | 1.89 |
| 78 | 4.75 | O 63% | 1.19 | 1.59 | 2.01 | 1.59 |
| 79 | 4.96 | O 63% | 1.46 | 1.86 | 1.62 | 1.65 |
| 80 | 5.15 | O 75% | 1.32 | 2.05 | 1.86 | 1.74 |
| 81 | 5.33 | O 50% | 0.96 | 1.97 | 1.23 | 1.38 |
| 82 | 5.40 | Na 83% | 1.42 | 1.57 | 1.54 | 1.51 |
| 83 | 5.71 | O 52% | 1.12 | 1.79 | 1.18 | 1.36 |
| 84 | 5.85 | Na 77% | 1.74 | 2.67 | 1.73 | 2.05 |
| 85 | 5.96 | Na 80% | 1.49 | 1.42 | 1.55 | 1.49 |
| 86 | 6.07 | Na 86% | 1.64 | 1.89 | 2.38 | 1.97 |
| 87 | 6.61 | Na 79% | 1.47 | 1.62 | 1.95 | 1.68 |
| 88 | 6.72 | Na 82% | 1.86 | 1.42 | 1.98 | 1.76 |
| 89 | 7.08 | Na 73% | 1.64 | 1.50 | 2.13 | 1.75 |
| 90 | 7.50 | Na 73% | 1.65 | 1.71 | 0.45 | 1.27 |
| 91 | 8.41 | O 93% | 0.30 | 0.19 | 0.29 | 0.26 |
| 92 | 8.56 | O 96% | 0.29 | 0.28 | 0.39 | 0.32 |
| 93 | 8.59 | O 95% | 0.16 | 0.23 | 0.50 | 0.30 |
| 94 | 8.83 | O 81% | 0.10 | 0.11 | 0.03 | 0.08 |
| 95 | 8.89 | O 87% | 0.26 | 0.23 | 0.38 | 0.29 |
| 96 | 8.91 | O 85% | 0.08 | 0.34 | 0.09 | 0.17 |
| 97 | 9.06 | O 87% | 0.29 | 0.41 | 0.39 | 0.36 |
| 98 | 9.24 | O 82% | 0.22 | 0.36 | 0.24 | 0.27 |
| 99 | 9.34 | O 91% | 0.33 | 0.30 | 0.39 | 0.34 |
| 100 | 9.36 | O 96% | 0.35 | 0.28 | 0.37 | 0.33 |
| 101 | 9.54 | O 90% | 0.18 | 0.39 | 0.34 | 0.31 |
| 102 | 9.65 | O 82% | 0.32 | 0.39 | 0.43 | 0.38 |
| 103 | 9.73 | O 96% | 0.19 | 0.33 | 0.38 | 0.30 |
| 104 | 9.92 | O 98% | 0.39 | 0.42 | 0.39 | 0.40 |
| 105 | 10.09 | O 93% | 0.27 | 0.40 | 0.43 | 0.37 |
| 106 | 10.25 | O 96% | 0.21 | 0.35 | 0.42 | 0.33 |
| 107 | 10.73 | O 78% | 0.23 | 0.15 | 0.08 | 0.15 |
| 108 | 10.84 | O 81% | 0.14 | 0.21 | 0.25 | 0.20 |
| 109 | 10.99 | O 79% | 0.31 | 0.18 | 0.19 | 0.23 |
| 110 | 11.21 | O 81% | 0.12 | 0.21 | 0.37 | 0.23 |
| 111 | 11.42 | O 80% | 0.25 | 0.30 | 0.31 | 0.29 |
| 112 | 11.59 | O 81% | 0.31 | 0.29 | 0.48 | 0.36 |
| 113 | 11.73 | O 78% | 0.24 | 0.18 | 0.16 | 0.19 |
| 114 | 12.02 | O 90% | 0.30 | 0.31 | 0.17 | 0.26 |
| 115 | 12.07 | O 82% | 0.25 | 0.30 | 0.19 | 0.25 |
| 116 | 12.17 | O 79% | 0.06 | 0.17 | 0.20 | 0.14 |
| 117 | 12.71 | O 99% | 0.21 | 0.32 | 0.38 | 0.30 |
| 118 | 16.70 | O 78% | 0.15 | 0.11 | 0.11 | 0.12 |
| 119 | 16.83 | O 78% | 0.17 | 0.21 | 0.10 | 0.16 |
| 120 | 17.12 | O 78% | 0.09 | 0.15 | 0.24 | 0.16 |
| 121 | 21.71 | O 78% | 0.31 | 0.31 | 0.41 | 0.34 |
| 122 | 21.82 | O 78% | 0.40 | 0.31 | 0.36 | 0.36 |
| 123 | 21.84 | O 78% | 0.32 | 0.33 | 0.51 | 0.38 |
| 124 | 22.07 | O 79% | 0.40 | 0.40 | 0.29 | 0.36 |
| 125 | 22.22 | O 79% | 0.49 | 0.40 | 0.36 | 0.41 |
| 126 | 22.31 | O 78% | 0.39 | 0.43 | 0.37 | 0.39 |
| 127 | 23.67 | O 73% | 0.34 | 0.34 | 0.27 | 0.31 |
| 128 | 23.94 | O 71% | 0.31 | 0.33 | 0.21 | 0.28 |
| 129 | 24.00 | O 68% | 0.35 | 0.32 | 0.39 | 0.35 |
| 130 | 24.08 | O 89% | 0.33 | 0.17 | 0.22 | 0.24 |
| 131 | 24.19 | O 74% | 0.33 | 0.25 | 0.35 | 0.31 |
| 132 | 24.23 | O 75% | 0.38 | 0.27 | 0.32 | 0.32 |
| 133 | 24.34 | O 72% | 0.34 | 0.28 | 0.33 | 0.32 |
| 134 | 24.52 | O 73% | 0.33 | 0.27 | 0.32 | 0.31 |
| 135 | 24.58 | O 83% | 0.34 | 0.33 | 0.28 | 0.32 |
| 136 | 24.74 | O 91% | 0.32 | 0.26 | 0.37 | 0.31 |
| 137 | 24.76 | O 98% | 0.35 | 0.32 | 0.34 | 0.34 |
| 138 | 24.81 | O 92% | 0.31 | 0.34 | 0.40 | 0.35 |
| 139 | 24.89 | O 98% | 0.34 | 0.32 | 0.26 | 0.31 |
| 140 | 25.37 | O 71% | 0.30 | 0.32 | 0.38 | 0.33 |
| 141 | 27.47 | O 100% | 0.23 | 0.23 | 0.28 | 0.24 |
| 142 | 29.95 | O 55% | 0.27 | 0.27 | 0.29 | 0.28 |
| 143 | 30.39 | O 54% | 0.26 | 0.19 | 0.21 | 0.22 |
| 144 | 30.40 | O 54% | 0.18 | 0.20 | 0.25 | 0.21 |

Over the whole mesh, with the branches numbered by frequency at each wave vector:

| Branch | Range (THz) | Mean γ | Its standard deviation | Heat capacity at 300 K (k) | Mostly |
| --- | --- | --- | --- | --- | --- |
| 1 | 0.04i to 0.87 | 1.90 | 0.74 | 0.994 | Cs 75% |
| 2 | 0.14 to 0.97 | 2.17 | 0.68 | 0.999 | Cs 76% |
| 3 | 0.38 to 1.06 | 2.13 | 0.63 | 0.998 | Cs 77% |
| 4 | 0.79 to 1.09 | 2.22 | 0.55 | 0.998 | Cs 79% |
| 5 | 0.89 to 1.14 | 2.17 | 0.48 | 0.998 | Cs 80% |
| 6 | 0.97 to 1.17 | 2.22 | 0.42 | 0.997 | Cs 81% |
| 7 | 1.08 to 1.22 | 2.30 | 0.36 | 0.997 | Cs 82% |
| 8 | 1.15 to 1.25 | 2.30 | 0.40 | 0.997 | Cs 83% |
| 9 | 1.19 to 1.29 | 2.30 | 0.32 | 0.997 | Cs 84% |
| 10 | 1.24 to 1.32 | 2.36 | 0.29 | 0.996 | Cs 86% |
| 11 | 1.27 to 1.36 | 2.49 | 0.31 | 0.996 | Cs 87% |
| 12 | 1.32 to 1.40 | 2.49 | 0.33 | 0.996 | Cs 87% |
| 13 | 1.35 to 1.43 | 2.42 | 0.28 | 0.996 | Cs 88% |
| 14 | 1.37 to 1.47 | 2.43 | 0.28 | 0.996 | Cs 88% |
| 15 | 1.42 to 1.51 | 2.45 | 0.22 | 0.995 | Cs 87% |
| 16 | 1.46 to 1.55 | 2.36 | 0.27 | 0.995 | Cs 87% |
| 17 | 1.48 to 1.58 | 2.36 | 0.23 | 0.995 | Cs 87% |
| 18 | 1.53 to 1.61 | 2.27 | 0.26 | 0.995 | Cs 86% |
| 19 | 1.56 to 1.65 | 2.24 | 0.24 | 0.995 | Cs 85% |
| 20 | 1.60 to 1.67 | 2.25 | 0.29 | 0.994 | Cs 84% |
| 21 | 1.64 to 1.71 | 2.12 | 0.24 | 0.994 | Cs 84% |
| 22 | 1.68 to 1.73 | 2.09 | 0.20 | 0.994 | Cs 85% |
| 23 | 1.71 to 1.77 | 2.05 | 0.22 | 0.994 | Cs 83% |
| 24 | 1.74 to 1.81 | 2.04 | 0.21 | 0.993 | Cs 81% |
| 25 | 1.76 to 1.84 | 2.14 | 0.24 | 0.993 | Cs 82% |
| 26 | 1.80 to 1.87 | 2.15 | 0.24 | 0.993 | Cs 80% |
| 27 | 1.83 to 1.90 | 2.20 | 0.24 | 0.993 | Cs 79% |
| 28 | 1.87 to 1.95 | 2.17 | 0.26 | 0.992 | Cs 79% |
| 29 | 1.89 to 1.97 | 2.15 | 0.26 | 0.992 | Cs 80% |
| 30 | 1.93 to 2.00 | 2.02 | 0.20 | 0.992 | Cs 80% |
| 31 | 1.94 to 2.04 | 1.98 | 0.17 | 0.992 | Cs 82% |
| 32 | 1.98 to 2.06 | 1.93 | 0.16 | 0.991 | Cs 81% |
| 33 | 2.00 to 2.09 | 1.94 | 0.16 | 0.991 | Cs 82% |
| 34 | 2.04 to 2.13 | 1.93 | 0.15 | 0.991 | Cs 83% |
| 35 | 2.07 to 2.16 | 1.91 | 0.13 | 0.990 | Cs 83% |
| 36 | 2.10 to 2.19 | 1.85 | 0.16 | 0.990 | Cs 83% |
| 37 | 2.13 to 2.24 | 1.86 | 0.14 | 0.990 | Cs 82% |
| 38 | 2.18 to 2.30 | 1.89 | 0.16 | 0.989 | Cs 82% |
| 39 | 2.22 to 2.32 | 1.93 | 0.15 | 0.989 | Cs 82% |
| 40 | 2.26 to 2.37 | 2.00 | 0.14 | 0.989 | Cs 82% |
| 41 | 2.31 to 2.45 | 2.00 | 0.13 | 0.988 | Cs 81% |
| 42 | 2.34 to 2.48 | 2.03 | 0.15 | 0.988 | Cs 79% |
| 43 | 2.38 to 2.55 | 2.02 | 0.13 | 0.987 | Cs 77% |
| 44 | 2.45 to 2.58 | 1.94 | 0.13 | 0.987 | Cs 72% |
| 45 | 2.50 to 2.65 | 1.97 | 0.13 | 0.986 | Cs 71% |
| 46 | 2.56 to 2.68 | 1.98 | 0.16 | 0.986 | Cs 74% |
| 47 | 2.61 to 2.74 | 2.11 | 0.19 | 0.985 | Cs 69% |
| 48 | 2.71 to 2.80 | 2.40 | 0.13 | 0.984 | Cs 54% |
| 49 | 2.77 to 2.85 | 2.39 | 0.15 | 0.983 | Cs 50% |
| 50 | 2.81 to 2.92 | 2.40 | 0.17 | 0.983 | Cs 44% |
| 51 | 2.89 to 2.99 | 2.29 | 0.15 | 0.982 | O 47% |
| 52 | 2.95 to 3.06 | 2.41 | 0.09 | 0.981 | O 45% |
| 53 | 3.03 to 3.17 | 2.40 | 0.11 | 0.980 | O 48% |
| 54 | 3.11 to 3.22 | 2.33 | 0.10 | 0.979 | O 52% |
| 55 | 3.17 to 3.26 | 2.31 | 0.09 | 0.978 | O 52% |
| 56 | 3.22 to 3.32 | 2.26 | 0.10 | 0.978 | O 49% |
| 57 | 3.26 to 3.40 | 2.24 | 0.10 | 0.977 | O 50% |
| 58 | 3.34 to 3.45 | 2.15 | 0.10 | 0.976 | O 52% |
| 59 | 3.38 to 3.51 | 2.10 | 0.09 | 0.975 | O 52% |
| 60 | 3.41 to 3.56 | 2.07 | 0.11 | 0.974 | O 52% |
| 61 | 3.46 to 3.62 | 1.99 | 0.11 | 0.974 | O 51% |
| 62 | 3.53 to 3.65 | 1.86 | 0.11 | 0.973 | O 56% |
| 63 | 3.57 to 3.71 | 1.88 | 0.14 | 0.972 | O 58% |
| 64 | 3.62 to 3.79 | 1.98 | 0.13 | 0.971 | O 62% |
| 65 | 3.70 to 3.86 | 2.00 | 0.10 | 0.970 | O 62% |
| 66 | 3.78 to 3.95 | 1.97 | 0.09 | 0.969 | O 63% |
| 67 | 3.91 to 4.02 | 2.00 | 0.12 | 0.967 | O 70% |
| 68 | 3.97 to 4.06 | 1.94 | 0.11 | 0.966 | O 73% |
| 69 | 4.02 to 4.14 | 1.91 | 0.15 | 0.965 | O 72% |
| 70 | 4.08 to 4.21 | 1.88 | 0.15 | 0.964 | O 68% |
| 71 | 4.14 to 4.27 | 1.80 | 0.11 | 0.963 | O 72% |
| 72 | 4.22 to 4.34 | 1.87 | 0.09 | 0.962 | O 73% |
| 73 | 4.27 to 4.37 | 1.87 | 0.11 | 0.961 | O 70% |
| 74 | 4.32 to 4.45 | 1.87 | 0.11 | 0.960 | O 74% |
| 75 | 4.40 to 4.49 | 1.77 | 0.10 | 0.959 | O 74% |
| 76 | 4.47 to 4.59 | 1.67 | 0.08 | 0.957 | O 74% |
| 77 | 4.50 to 4.71 | 1.66 | 0.11 | 0.956 | O 63% |
| 78 | 4.72 to 4.84 | 1.79 | 0.08 | 0.953 | O 62% |
| 79 | 4.84 to 4.98 | 1.59 | 0.07 | 0.950 | O 59% |
| 80 | 5.12 to 5.19 | 1.73 | 0.05 | 0.945 | O 74% |
| 81 | 5.29 to 5.35 | 1.30 | 0.06 | 0.942 | O 50% |
| 82 | 5.41 to 5.62 | 1.51 | 0.03 | 0.938 | Na 68% |
| 83 | 5.61 to 5.82 | 1.42 | 0.08 | 0.934 | Na 50% |
| 84 | 5.83 to 5.96 | 1.85 | 0.15 | 0.930 | Na 74% |
| 85 | 5.88 to 6.04 | 1.54 | 0.08 | 0.927 | Na 81% |
| 86 | 6.08 to 6.19 | 1.90 | 0.03 | 0.924 | Na 82% |
| 87 | 6.58 to 6.64 | 1.69 | 0.01 | 0.912 | Na 80% |
| 88 | 6.72 to 6.83 | 1.70 | 0.03 | 0.908 | Na 82% |
| 89 | 7.02 to 7.25 | 1.75 | 0.06 | 0.899 | Na 73% |
| 90 | 7.48 to 7.66 | 1.19 | 0.03 | 0.887 | Na 70% |
| 91 | 8.41 to 8.51 | 0.19 | 0.04 | 0.861 | O 91% |
| 92 | 8.54 to 8.59 | 0.30 | 0.03 | 0.857 | O 94% |
| 93 | 8.57 to 8.63 | 0.28 | 0.06 | 0.856 | O 93% |
| 94 | 8.68 to 8.84 | 0.19 | 0.06 | 0.851 | O 87% |
| 95 | 8.76 to 8.91 | 0.14 | 0.04 | 0.849 | O 84% |
| 96 | 8.82 to 8.97 | 0.31 | 0.08 | 0.847 | O 88% |
| 97 | 8.87 to 9.11 | 0.35 | 0.07 | 0.844 | O 88% |
| 98 | 9.15 to 9.27 | 0.27 | 0.02 | 0.837 | O 84% |
| 99 | 9.34 to 9.41 | 0.23 | 0.04 | 0.832 | O 94% |
| 100 | 9.36 to 9.50 | 0.36 | 0.02 | 0.830 | O 93% |
| 101 | 9.43 to 9.60 | 0.37 | 0.02 | 0.827 | O 88% |
| 102 | 9.57 to 9.73 | 0.38 | 0.02 | 0.823 | O 87% |
| 103 | 9.69 to 9.80 | 0.34 | 0.02 | 0.820 | O 92% |
| 104 | 9.83 to 9.93 | 0.33 | 0.04 | 0.815 | O 97% |
| 105 | 10.05 to 10.14 | 0.37 | 0.01 | 0.809 | O 95% |
| 106 | 10.11 to 10.25 | 0.35 | 0.02 | 0.806 | O 95% |
| 107 | 10.57 to 10.73 | 0.15 | 0.01 | 0.790 | O 78% |
| 108 | 10.76 to 10.86 | 0.18 | 0.03 | 0.784 | O 80% |
| 109 | 10.83 to 11.00 | 0.21 | 0.02 | 0.781 | O 80% |
| 110 | 11.16 to 11.26 | 0.26 | 0.01 | 0.770 | O 82% |
| 111 | 11.39 to 11.44 | 0.30 | 0.01 | 0.763 | O 80% |
| 112 | 11.58 to 11.63 | 0.37 | 0.01 | 0.756 | O 81% |
| 113 | 11.73 to 11.93 | 0.20 | 0.02 | 0.749 | O 81% |
| 114 | 11.92 to 12.03 | 0.24 | 0.02 | 0.743 | O 90% |
| 115 | 12.06 to 12.18 | 0.23 | 0.02 | 0.739 | O 82% |
| 116 | 12.15 to 12.33 | 0.19 | 0.02 | 0.734 | O 79% |
| 117 | 12.69 to 12.72 | 0.29 | 0.00 | 0.717 | O 99% |
| 118 | 16.69 to 16.73 | 0.12 | 0.00 | 0.569 | O 78% |
| 119 | 16.82 to 16.87 | 0.16 | 0.00 | 0.564 | O 79% |
| 120 | 17.12 to 17.16 | 0.16 | 0.00 | 0.554 | O 78% |
| 121 | 21.56 to 21.71 | 0.35 | 0.00 | 0.401 | O 78% |
| 122 | 21.74 to 21.90 | 0.36 | 0.01 | 0.396 | O 78% |
| 123 | 21.89 to 22.14 | 0.38 | 0.02 | 0.388 | O 78% |
| 124 | 22.09 to 22.29 | 0.38 | 0.02 | 0.383 | O 79% |
| 125 | 22.22 to 22.50 | 0.39 | 0.01 | 0.379 | O 78% |
| 126 | 22.32 to 22.71 | 0.39 | 0.02 | 0.373 | O 78% |
| 127 | 23.66 to 23.95 | 0.31 | 0.02 | 0.337 | O 73% |
| 128 | 23.88 to 24.02 | 0.29 | 0.02 | 0.333 | O 72% |
| 129 | 24.01 to 24.12 | 0.30 | 0.03 | 0.329 | O 80% |
| 130 | 24.08 to 24.20 | 0.30 | 0.02 | 0.327 | O 80% |
| 131 | 24.18 to 24.31 | 0.31 | 0.02 | 0.324 | O 75% |
| 132 | 24.25 to 24.44 | 0.33 | 0.02 | 0.321 | O 74% |
| 133 | 24.34 to 24.56 | 0.32 | 0.02 | 0.318 | O 75% |
| 134 | 24.52 to 24.71 | 0.33 | 0.02 | 0.314 | O 82% |
| 135 | 24.57 to 24.78 | 0.32 | 0.01 | 0.311 | O 90% |
| 136 | 24.73 to 24.81 | 0.33 | 0.01 | 0.310 | O 94% |
| 137 | 24.76 to 24.88 | 0.33 | 0.02 | 0.309 | O 89% |
| 138 | 24.81 to 24.93 | 0.32 | 0.01 | 0.307 | O 92% |
| 139 | 24.89 to 25.34 | 0.33 | 0.02 | 0.305 | O 83% |
| 140 | 25.28 to 25.61 | 0.33 | 0.01 | 0.292 | O 71% |
| 141 | 27.46 to 27.49 | 0.24 | 0.00 | 0.244 | O 100% |
| 142 | 29.81 to 30.14 | 0.28 | 0.00 | 0.195 | O 55% |
| 143 | 30.34 to 30.57 | 0.21 | 0.00 | 0.185 | O 54% |
| 144 | 30.45 to 30.86 | 0.22 | 0.00 | 0.180 | O 54% |

#### Expansion to first order

Warming at a fixed cell builds up a thermal pressure, positive in compression, whose slope with temperature is Σ c·γᵢ/V over the modes, where c is a mode's heat capacity. Letting the cell yield turns that into α = S·Σ c·γ/V. At 300 K, Cv = 2.4748 k per atom and V = 21.022 Å³ per atom, so Cv/V = 1.6253 MPa/K.

| Direction | γ, weighted by heat capacity | Thermal pressure's slope (MPa/K) | α (10⁻⁶/K) |
| --- | --- | --- | --- |
| xx | 1.622 | 2.635 | 27.15 |
| yy | 1.474 | 2.396 | 16.79 |
| zz | 1.642 | 2.668 | 28.87 |
| yz | −0.124 | −0.202 | −5.36 |
| xz | 0.103 | 0.167 | 12.04 |
| xy | −0.083 | −0.135 | −6.61 |

The first three add up to a volume coefficient of 72.8×10⁻⁶/K, and the shears are engineering strains. The tensor's principal values are 15.7, 22.0, 35.1×10⁻⁶/K. Zero-point motion alone swells the static cell by 0.74% in volume. The heat capacity at constant pressure adds T·V·α·C·α, which is 0.0881 k per atom at 300 K.

| T (K) | γ = αBV/Cv | α along a (10⁻⁶/K) | along b | along c | α volume | Volume over the static one (%) | Cp (J/(K mol of atoms)) |
| --- | --- | --- | --- | --- | --- | --- | --- |
| 30 | 2.137 | 11.71 | 1.69 | 12.86 | 24.43 | 0.764 | 5.070 |
| 40 | 2.115 | 15.61 | 3.65 | 16.89 | 34.01 | 0.793 | 7.139 |
| 50 | 2.092 | 18.32 | 5.63 | 19.86 | 41.48 | 0.831 | 8.819 |
| 75 | 2.017 | 22.12 | 9.47 | 24.48 | 53.53 | 0.951 | 11.852 |
| 100 | 1.932 | 23.95 | 11.85 | 27.00 | 60.16 | 1.094 | 13.952 |
| 125 | 1.856 | 24.97 | 13.33 | 28.52 | 64.12 | 1.250 | 15.534 |
| 150 | 1.792 | 25.61 | 14.30 | 29.51 | 66.69 | 1.414 | 16.785 |
| 200 | 1.693 | 26.37 | 15.48 | 30.72 | 69.79 | 1.755 | 18.702 |
| 250 | 1.620 | 26.83 | 16.16 | 31.41 | 71.60 | 2.109 | 20.156 |
| 300 | 1.566 | 27.15 | 16.59 | 31.87 | 72.81 | 2.471 | 21.308 |
| 350 | 1.526 | 27.39 | 16.90 | 32.19 | 73.66 | 2.837 | 22.236 |
| 400 | 1.496 | 27.57 | 17.12 | 32.42 | 74.29 | 3.207 | 22.990 |
| 450 | 1.474 | 27.71 | 17.28 | 32.59 | 74.76 | 3.579 | 23.613 |
| 500 | 1.456 | 27.82 | 17.40 | 32.72 | 75.12 | 3.954 | 24.135 |
| 600 | 1.431 | 27.98 | 17.57 | 32.90 | 75.63 | 4.708 | 24.966 |
| 700 | 1.415 | 28.08 | 17.68 | 33.02 | 75.96 | 5.466 | 25.612 |

Under 30 K the mesh is too coarse for the few modes that count. By 800 K the strain from warming has passed 1.7% in the mean or 3% in one direction, and a theory of first order gives no value.

#### The quasi-harmonic approximation over volume

At each of these volumes the cell's shape and the atoms were relaxed in the static potential, and the phonons were calculated again. Energies are in meV per atom, the static one being measured from the static minimum.

| Change (%) | Volume (Å³/atom) | Static energy | Static pressure (GPa) | Lowest mode (THz) | Mean (THz) | Phonons' free energy at 0 K | 300 K | 600 K | 900 K | In the fit |
| --- | --- | --- | --- | --- | --- | --- | --- | --- | --- | --- |
| −3.5 | 20.287 | 3.04 | 1.377 | 0.04i | 8.467 | 52.53 | −2.07 | −127.09 | −289.62 | yes |
| −2.0 | 20.602 | 0.96 | 0.748 | 0.05i | 8.378 | 51.97 | −3.80 | −130.39 | −294.50 | yes |
| −1.0 | 20.812 | 0.23 | 0.362 | 0.03i | 8.322 | 51.62 | −4.92 | −132.50 | −297.64 | yes |
| 0.0 | 21.022 | 0.00 | 0.000 | 0.05i | 8.266 | 51.28 | −6.06 | −134.68 | −300.88 | yes |
| 1.0 | 21.233 | 0.22 | −0.338 | 0.04i | 8.212 | 50.95 | −7.20 | −136.85 | −304.10 | yes |
| 2.0 | 21.443 | 0.88 | −0.653 | 0.05i | 8.160 | 50.62 | −8.34 | −139.03 | −307.33 | yes |
| 3.5 | 21.758 | 2.60 | −1.085 | 0.06i | 8.085 | 50.16 | −10.03 | −142.28 | −312.17 | yes |
| 5.0 | 22.074 | 5.12 | −1.471 | 0.07i | 8.014 | 49.72 | −11.72 | −145.53 | −317.00 | yes |
| 7.0 | 22.494 | 9.58 | −1.913 | 0.10i | 7.926 | 49.17 | −13.95 | −149.82 | −323.39 | yes |
| 9.5 | 23.020 | 16.48 | −2.269 | 0.12i | 7.863 | 48.78 | −15.61 | −153.02 | −328.14 | no |

Modes that are imaginary or under 0.1 THz are left out of the sums, and take their entropy with them. So the fit uses the longest run of volumes round the static one in which a real lowest mode keeps a third of its frequency, the share that is left out changes by under 0.05%, the cell relaxed, and the results lie on smooth curves.

The static energy is fitted by a third-order Birch–Murnaghan curve, which gives the calculated pressures within 0.01 GPa, and the phonons' free energy by a parabola, which misses it at 300 K by at most 0.017 meV per atom. Their sum F is least at the equilibrium volume. There B = V·∂²F/∂V², α = (∂s/∂V)/B with s the entropy, and Cp = Cv + T·V·B·α².

| T (K) | Volume (Å³/atom) | B (GPa) | α volume (10⁻⁶/K) | The same to first order | Cp (J/(K mol of atoms)) |
| --- | --- | --- | --- | --- | --- |
| 0 | 21.1768 | 34.2 | 0.0 | 0.0 | 0.000 |
| 50 | 21.1983 | 33.8 | 44.3 | 41.5 | 8.942 |
| 75 | 21.2259 | 33.5 | 57.2 | 53.5 | 11.967 |
| 100 | 21.2585 | 33.1 | 64.8 | 60.2 | 14.059 |
| 125 | 21.2943 | 32.7 | 69.7 | 64.1 | 15.638 |
| 150 | 21.3324 | 32.3 | 73.3 | 66.7 | 16.891 |
| 200 | 21.4135 | 31.5 | 78.5 | 69.8 | 18.825 |
| 250 | 21.5002 | 30.6 | 82.7 | 71.6 | 20.313 |
| 300 | 21.5912 | 29.8 | 86.4 | 72.8 | 21.511 |
| 350 | 21.6867 | 28.9 | 89.9 | 73.7 | 22.498 |
| 400 | 21.7866 | 28.1 | 93.5 | 74.3 | 23.325 |
| 450 | 21.8903 | 27.2 | 97.0 | 74.8 | 24.036 |
| 500 | 21.9990 | 26.3 | 100.7 | 75.1 | 24.664 |
| 600 | 22.2303 | 24.5 | 108.8 | 75.6 | 25.771 |
| 700 | 22.4835 | 22.7 | 118.0 | 76.0 | 26.798 |

By 800 K the least free energy has left the volumes in the fit, and no value is given.

#### Error bars

The first-order calculation was repeated with a supercell of 816 atoms, a mesh of 6×6×4 and strains of ±1.0%. Its lowest mode is 0.03 THz. At 300 K the two runs give the following.

| Run | α along a (10⁻⁶/K) | along b | along c | α volume | γ = αBV/Cv | Static B (GPa) | Cp (J/(K mol of atoms)) | Entropy (J/(K mol of atoms)) |
| --- | --- | --- | --- | --- | --- | --- | --- | --- |
| Main | 27.15 | 16.59 | 31.87 | 72.81 | 1.57 | 34.97 | 21.31 | 32.97 |
| Repeated | 25.17 | 20.03 | 31.26 | 74.02 | 1.59 | 34.99 | 21.33 | 32.98 |

The fit over volume was repeated without an outer volume.

| Fit | B (GPa) | α volume (10⁻⁶/K) |
| --- | --- | --- |
| All volumes | 29.78 | 86.41 |
| Without the smallest | 29.76 | 86.47 |
| Without the largest | 29.87 | 86.33 |

The potential was tested against r²SCAN+rVV10 in a cell of 48 atoms of ordering F2-16, at rest and with every atom moved at random by about 0.06 Å along each axis, one way and then the opposite way. The part of the forces that changes sign is harmonic, and the part that keeps its sign is anharmonic.

| Part | DFT's rms force (eV/Å) | The potential's over DFT's, by least squares | Rms miss |
| --- | --- | --- | --- |
| Harmonic | 1.5260 | 1.00 | 1% |
| Anharmonic | 0.4535 | 1.00 | 2% |

Scaling each set of constants to match DFT gives a further row. The expansion goes as the cubic constants over the square of the harmonic ones, γ as their plain ratio, B as the harmonic ones, and the entropy as −1.5R times their logarithm.

| Value | Source | Arithmetic | Change |
| --- | --- | --- | --- |
| Volume expansion, first order (10⁻⁶/K) | supercell, mesh and strain | 74.02 − 72.81 | 1.21 |
| Volume expansion, first order (10⁻⁶/K) | the two theories | 86.41 − 72.81 | 13.60 |
| Volume expansion, first order (10⁻⁶/K) | the overall force ratio to DFT | 72.81 × (1.00²/1.00 − 1) | 0.00 |
| Volume expansion, quasi-harmonic over volume (10⁻⁶/K) | the two theories | 72.81 − 86.41 | −13.60 |
| Volume expansion, quasi-harmonic over volume (10⁻⁶/K) | the fit's range | 86.33 − 86.41 | −0.08 |
| Volume expansion, quasi-harmonic over volume (10⁻⁶/K) | the overall force ratio to DFT | 86.41 × (1.00²/1.00 − 1) | 0.00 |
| Grüneisen parameter, αBV/Cv | supercell, mesh and strain | 1.59 − 1.57 | 0.02 |
| Grüneisen parameter, αBV/Cv | the two theories | 13.60 × 0.0215, which is BV/Cv in 10⁶ K | 0.29 |
| Grüneisen parameter, αBV/Cv | the overall force ratio to DFT | 1.57 × (1.00/1.00 − 1) | 0.00 |
| Cp (J/(K mol of atoms)) | supercell, mesh and strain | 21.33 − 21.31 | 0.02 |
| Cp (J/(K mol of atoms)) | the expansion's bar | 2 × 13.65/72.81 × 0.73, which is Cp − Cv | 0.27 |
| Vibrational entropy (J/(K mol of atoms)) | supercell, mesh and strain | 32.98 − 32.97 | 0.01 |
| Vibrational entropy (J/(K mol of atoms)) | the overall force ratio to DFT | 1.5R × ln 1.00 | 0.00 |
| Static bulk modulus (GPa) | supercell, mesh and strain | 34.99 − 34.97 | 0.02 |
| Static bulk modulus (GPa) | the overall force ratio to DFT | 34.97 × (1/1.00 − 1) | 0.00 |
| Bulk modulus, quasi-harmonic over volume (GPa) | the fit's range | 29.87 − 29.78 | 0.09 |
| Bulk modulus, quasi-harmonic over volume (GPa) | the overall force ratio to DFT | 29.78 × (1/1.00 − 1) | 0.00 |

A value's bar is the root of the sum of the squares of its changes, and at least one in the last place that is printed.

### Ordering F2-38

The ordering (P1, 48 atoms) was taken from DFT and relaxed again in the learned potential, since phonons need a structure at rest in the forces that are used. Its volume went from 21.040 to 21.040 Å³ per atom, a change of 0.0%, and the furthest that an atom moved within the cell was 0.063 Å. The conventional cell is then a = 8.434, b = 8.559 and c = 14.545 Å, with α = 89.5°, β = 74.2° and γ = 89.0°.

The force constants come from moving each of the 48 atoms of the primitive cell by ±0.02 Å along three axes, in a supercell of 1872 atoms whose shortest repeat is 36.2 Å. On a mesh of 8×8×4 wave vectors, which avoids Γ, the frequencies reach 30.96 THz and average 8.26 THz. The lowest is 0.02 THz, so none on this mesh is imaginary.

The softest interpolated modes were calculated again in supercells that hold their wave vectors, which are given in the conventional cell's reciprocal axes.

| q | Atoms in the supercell | Lowest mode as interpolated (THz) | Calculated directly (THz) |
| --- | --- | --- | --- |
| (−1/9, 1/9, −1/9) | 432 | 0.18i | 0.29 |
| (1/8, −1/8, 1/8) | 384 | 0.15i | 0.32 |

The mesh's modes are spread as follows, per atom of the crystal. Each mode is divided among the elements by their shares of its kinetic energy.

| Frequency (THz) | All | O | Na | P | V | As | Nb | Cs |
| --- | --- | --- | --- | --- | --- | --- | --- | --- |
| 0.00 to 1.03 | 0.1289 | 0.0250 | 0.0020 | 0.0006 | 0.0022 | 0.0023 | 0.0037 | 0.0932 |
| 1.03 to 2.06 | 0.5770 | 0.0683 | 0.0041 | 0.0024 | 0.0074 | 0.0055 | 0.0134 | 0.4759 |
| 2.06 to 3.10 | 0.4201 | 0.0969 | 0.0052 | 0.0036 | 0.0098 | 0.0058 | 0.0168 | 0.2820 |
| 3.10 to 4.13 | 0.3317 | 0.1868 | 0.0122 | 0.0050 | 0.0157 | 0.0151 | 0.0323 | 0.0646 |
| 4.13 to 5.16 | 0.1882 | 0.1296 | 0.0094 | 0.0048 | 0.0165 | 0.0045 | 0.0066 | 0.0167 |
| 5.16 to 6.19 | 0.1006 | 0.0444 | 0.0481 | 0.0020 | 0.0018 | 0.0006 | 0.0014 | 0.0023 |
| 6.19 to 7.22 | 0.0869 | 0.0125 | 0.0698 | 0.0008 | 0.0012 | 0.0002 | 0.0014 | 0.0011 |
| 7.22 to 8.26 | 0.0417 | 0.0101 | 0.0286 | 0.0009 | 0.0001 | 0.0010 | 0.0007 | 0.0003 |
| 8.26 to 9.29 | 0.1631 | 0.1434 | 0.0030 | 0.0001 | 0.0005 | 0.0002 | 0.0154 | 0.0005 |
| 9.29 to 10.32 | 0.1702 | 0.1570 | 0.0034 | 0.0001 | 0.0013 | 0.0007 | 0.0074 | 0.0004 |
| 10.32 to 11.35 | 0.1042 | 0.0826 | 0.0005 | 0.0000 | 0.0206 | 0.0001 | 0.0001 | 0.0001 |
| 11.35 to 12.38 | 0.0872 | 0.0731 | 0.0003 | 0.0001 | 0.0041 | 0.0094 | 0.0001 | 0.0001 |
| 12.38 to 13.42 | 0.0378 | 0.0332 | 0.0005 | 0.0001 | 0.0001 | 0.0038 | 0.0000 | 0.0000 |
| 16.51 to 17.54 | 0.0625 | 0.0484 | 0.0002 | 0.0139 | 0.0000 | 0.0000 | 0.0000 | 0.0000 |
| 20.64 to 21.67 | 0.0125 | 0.0098 | 0.0000 | 0.0000 | 0.0001 | 0.0000 | 0.0026 | 0.0000 |
| 21.67 to 22.70 | 0.0916 | 0.0720 | 0.0000 | 0.0000 | 0.0009 | 0.0002 | 0.0185 | 0.0000 |
| 22.70 to 23.74 | 0.0327 | 0.0242 | 0.0000 | 0.0000 | 0.0044 | 0.0003 | 0.0037 | 0.0000 |
| 23.74 to 24.77 | 0.1799 | 0.1421 | 0.0001 | 0.0001 | 0.0267 | 0.0102 | 0.0006 | 0.0000 |
| 24.77 to 25.80 | 0.0999 | 0.0853 | 0.0001 | 0.0001 | 0.0115 | 0.0025 | 0.0005 | 0.0000 |
| 26.83 to 27.86 | 0.0208 | 0.0207 | 0.0000 | 0.0001 | 0.0000 | 0.0000 | 0.0000 | 0.0000 |
| 28.90 to 29.93 | 0.0036 | 0.0020 | 0.0000 | 0.0016 | 0.0000 | 0.0000 | 0.0000 | 0.0000 |
| 29.93 to 30.96 | 0.0589 | 0.0325 | 0.0000 | 0.0263 | 0.0001 | 0.0000 | 0.0000 | 0.0000 |

#### Heat capacity and entropy

With x = hν/kT, a mode adds k·x²eˣ/(eˣ − 1)² to the heat capacity, k[x/(eˣ − 1) − ln(1 − e⁻ˣ)] to the entropy, and hν/2 + kT ln(1 − e⁻ˣ) to the free energy. These are averaged over the mesh, and given per atom. The mean square frequency is 136.69 THz², which corresponds to a Debye temperature of (h/k)·√(5⟨ν²⟩/3) = 724 K.

| T (K) | Free energy (meV) | Energy (meV) | Entropy (k) | Cv (k) | Cv (J/(g K)) |
| --- | --- | --- | --- | --- | --- |
| 0 | 51.22 | 51.22 | 0.0000 | 0.0000 | 0.0000 |
| 30 | 50.93 | 51.83 | 0.3468 | 0.6357 | 0.0893 |
| 40 | 50.54 | 52.49 | 0.5641 | 0.8777 | 0.1233 |
| 50 | 49.96 | 53.33 | 0.7816 | 1.0715 | 0.1506 |
| 75 | 47.72 | 56.04 | 1.2868 | 1.4189 | 0.1994 |
| 100 | 44.46 | 59.37 | 1.7297 | 1.6593 | 0.2332 |
| 125 | 40.31 | 63.14 | 2.1202 | 1.8396 | 0.2585 |
| 150 | 35.36 | 67.27 | 2.4686 | 1.9810 | 0.2784 |
| 200 | 23.39 | 76.29 | 3.0694 | 2.1941 | 0.3083 |
| 250 | 9.04 | 86.10 | 3.5768 | 2.3519 | 0.3305 |
| 300 | −7.34 | 96.50 | 4.0168 | 2.4735 | 0.3476 |
| 350 | −25.50 | 107.37 | 4.4055 | 2.5680 | 0.3609 |
| 400 | −45.25 | 118.60 | 4.7534 | 2.6418 | 0.3712 |
| 450 | −66.42 | 130.11 | 5.0681 | 2.6998 | 0.3794 |
| 500 | −88.88 | 141.85 | 5.3550 | 2.7458 | 0.3858 |
| 600 | −137.27 | 165.82 | 5.8619 | 2.8122 | 0.3952 |
| 700 | −189.71 | 190.25 | 6.2990 | 2.8565 | 0.4014 |
| 800 | −245.67 | 215.01 | 6.6825 | 2.8871 | 0.4057 |
| 900 | −304.76 | 239.99 | 7.0239 | 2.9091 | 0.4088 |
| 1000 | −366.63 | 265.13 | 7.3313 | 2.9253 | 0.4111 |

#### Stiffness

The cell was strained by ±0.6% in each of the six Voigt directions, with shears as engineering strains, and its atoms were relaxed each time. x, y and z are the Cartesian axes in which the conventional cell's unit vectors are a = (1.000, 0.000, 0.000), b = (0.017, 1.000, 0.000), c = (0.273, 0.004, 0.962). Stresses are in GPa, and positive in tension.

| Strain | xx | yy | zz | yz | xz | xy | Energy (meV/atom) | Largest shift (Å) |
| --- | --- | --- | --- | --- | --- | --- | --- | --- |
| +xx | 0.296 | 0.161 | 0.171 | −0.021 | −0.004 | −0.006 | 0.120 | 0.029 |
| −xx | −0.320 | −0.165 | −0.177 | 0.020 | 0.003 | 0.005 | 0.126 | 0.026 |
| +yy | 0.162 | 0.279 | 0.192 | −0.002 | 0.012 | 0.002 | 0.113 | 0.035 |
| −yy | −0.165 | −0.297 | −0.197 | 0.004 | −0.011 | −0.004 | 0.117 | 0.030 |
| +zz | 0.170 | 0.189 | 0.232 | 0.009 | −0.013 | 0.008 | 0.094 | 0.045 |
| −zz | −0.178 | −0.199 | −0.242 | −0.009 | 0.015 | −0.010 | 0.096 | 0.045 |
| +yz | −0.022 | −0.003 | 0.008 | 0.101 | −0.006 | −0.001 | 0.041 | 0.053 |
| −yz | 0.018 | 0.004 | −0.010 | −0.100 | 0.003 | 0.000 | 0.041 | 0.052 |
| +xz | −0.003 | 0.011 | −0.014 | −0.005 | 0.098 | −0.005 | 0.040 | 0.027 |
| −xz | 0.003 | −0.012 | 0.013 | 0.004 | −0.099 | 0.004 | 0.041 | 0.027 |
| +xy | −0.007 | 0.004 | 0.008 | 0.000 | −0.005 | 0.094 | 0.038 | 0.041 |
| −xy | 0.005 | −0.004 | −0.008 | 0.001 | 0.004 | −0.094 | 0.038 | 0.040 |

Each column of the stiffness is the difference between two such stresses over 0.012. So C₁₁ = (0.296 − (−0.320))/0.012 = 51.3 GPa. Making the matrix symmetric and giving it the relaxed structure's symmetry changes no entry by more than 0.1 GPa.

| C (GPa) | xx | yy | zz | yz | xz | xy |
| --- | --- | --- | --- | --- | --- | --- |
| xx | 51.3 | 27.2 | 29.0 | −3.4 | −0.6 | −0.9 |
| yy | 27.2 | 48.0 | 32.4 | −0.5 | 1.9 | 0.6 |
| zz | 29.0 | 32.4 | 39.5 | 1.5 | −2.3 | 1.4 |
| yz | −3.4 | −0.5 | 1.5 | 16.8 | −0.7 | −0.1 |
| xz | −0.6 | 1.9 | −2.3 | −0.7 | 16.4 | −0.8 |
| xy | −0.9 | 0.6 | 1.4 | −0.1 | −0.8 | 15.6 |

Its least eigenvalue is 8.7 GPa, so it resists every strain. Its inverse is the compliance S, and one over the sum of S's upper left nine entries is the static bulk modulus under even pressure, 34.7 GPa.

#### Grüneisen parameters

The force constants were calculated again in each of the twelve strained cells. A mode with eigenvector e and angular frequency ω then has γᵢ = −⟨e|∂D/∂εᵢ|e⟩/(2ω²) = −∂ln ω/∂εᵢ, where D is the dynamical matrix, and its volume parameter is the mean of γ along x, y and z. The optical modes at Γ are these. Modes within 0.005 THz share their mean. No separate long-range electric term is added to the phonons, so the splitting of longitudinal from transverse optical modes is missing at Γ and rough near it.

| Mode | THz | Mostly | γ xx | γ yy | γ zz | γ volume |
| --- | --- | --- | --- | --- | --- | --- |
| 4 | 0.74 | Cs 65% | 4.35 | 6.46 | 0.34 | 3.72 |
| 5 | 0.80 | Cs 57% | 4.20 | 5.51 | 11.11 | 6.94 |
| 6 | 0.88 | Cs 74% | 1.01 | 1.55 | 5.34 | 2.63 |
| 7 | 0.93 | Cs 82% | 4.52 | 0.69 | 6.26 | 3.82 |
| 8 | 1.02 | Cs 73% | 6.28 | 2.15 | 2.80 | 3.75 |
| 9 | 1.06 | Cs 82% | −0.04 | 3.39 | 3.86 | 2.40 |
| 10 | 1.13 | Cs 75% | 6.68 | 2.33 | 3.04 | 4.01 |
| 11 | 1.19 | Cs 81% | 3.35 | 4.61 | 3.54 | 3.84 |
| 12 | 1.27 | Cs 79% | 2.93 | 2.27 | 3.78 | 2.99 |
| 13 | 1.28 | Cs 90% | 2.09 | 1.53 | 4.81 | 2.81 |
| 14 | 1.30 | Cs 81% | 2.86 | 1.93 | 1.59 | 2.13 |
| 15 | 1.35 | Cs 79% | 3.20 | 1.85 | 3.19 | 2.75 |
| 16 | 1.37 | Cs 78% | 5.66 | 0.46 | 2.24 | 2.79 |
| 17 | 1.44 | Cs 86% | 2.75 | 2.27 | 2.35 | 2.46 |
| 18 | 1.49 | Cs 85% | 3.02 | 1.05 | 1.66 | 1.91 |
| 19 | 1.54 | Cs 81% | 1.77 | 2.17 | 2.99 | 2.31 |
| 20 | 1.57 | Cs 86% | 2.04 | 1.64 | 2.35 | 2.01 |
| 21 | 1.58 | Cs 76% | 2.05 | 1.67 | 2.26 | 1.99 |
| 22 | 1.60 | Cs 90% | 1.94 | 2.25 | 2.14 | 2.11 |
| 23 | 1.67 | Cs 83% | 2.35 | 1.97 | 1.79 | 2.04 |
| 24 | 1.69 | Cs 77% | 1.13 | 1.41 | 3.60 | 2.05 |
| 25 | 1.71 | Cs 85% | 1.27 | 1.07 | 2.63 | 1.66 |
| 26 | 1.78 | Cs 89% | 2.60 | 2.29 | 3.08 | 2.66 |
| 27 | 1.80 | Cs 84% | 1.47 | 2.27 | 2.17 | 1.97 |
| 28 | 1.82 | Cs 88% | 2.20 | 2.27 | 2.41 | 2.29 |
| 29 | 1.84 | Cs 82% | 2.01 | 1.91 | 2.14 | 2.02 |
| 30 | 1.86 | Cs 84% | 2.10 | 1.39 | 1.67 | 1.72 |
| 31 | 1.92 | Cs 80% | 2.06 | 1.78 | 2.21 | 2.01 |
| 32 | 1.95 | Cs 81% | 2.13 | 2.50 | 2.02 | 2.22 |
| 33 | 1.98 | Cs 92% | 2.47 | 2.14 | 1.81 | 2.14 |
| 34 | 2.02 | Cs 85% | 2.28 | 2.57 | 1.68 | 2.18 |
| 35 | 2.08 | Cs 79% | 2.13 | 1.31 | 1.84 | 1.76 |
| 36 | 2.12 | Cs 75% | 2.03 | 1.43 | 1.37 | 1.61 |
| 37 | 2.15 | Cs 79% | 1.95 | 1.48 | 2.47 | 1.97 |
| 38 | 2.16 | Cs 74% | 2.07 | 1.75 | 1.76 | 1.86 |
| 39 | 2.21 | Cs 84% | 1.82 | 1.31 | 2.51 | 1.88 |
| 40 | 2.25 | Cs 78% | 1.39 | 1.32 | 1.46 | 1.39 |
| 41 | 2.26 | Cs 75% | 1.26 | 1.31 | 1.72 | 1.43 |
| 42 | 2.33 | Cs 72% | 2.31 | 1.92 | 2.22 | 2.15 |
| 43 | 2.33 | Cs 68% | 2.31 | 1.92 | 2.22 | 2.15 |
| 44 | 2.36 | Cs 73% | 1.81 | 1.90 | 2.33 | 2.01 |
| 45 | 2.42 | Cs 75% | 1.70 | 1.83 | 2.02 | 1.85 |
| 46 | 2.53 | Cs 78% | 1.87 | 1.77 | 2.09 | 1.91 |
| 47 | 2.57 | Cs 65% | 1.81 | 2.65 | 2.45 | 2.30 |
| 48 | 2.60 | Cs 78% | 1.47 | 2.50 | 2.05 | 2.01 |
| 49 | 2.69 | Cs 71% | 2.22 | 2.15 | 2.50 | 2.29 |
| 50 | 2.72 | Cs 58% | 1.97 | 2.27 | 2.60 | 2.28 |
| 51 | 2.75 | O 42% | 2.42 | 3.58 | 2.15 | 2.71 |
| 52 | 2.89 | Cs 41% | 2.74 | 2.38 | 2.78 | 2.63 |
| 53 | 2.96 | O 46% | 2.56 | 2.42 | 1.74 | 2.24 |
| 54 | 2.98 | O 57% | 3.02 | 1.95 | 3.39 | 2.79 |
| 55 | 3.07 | O 51% | 2.43 | 2.37 | 2.52 | 2.44 |
| 56 | 3.18 | O 40% | 2.69 | 2.58 | 2.15 | 2.47 |
| 57 | 3.22 | O 49% | 2.34 | 2.28 | 2.62 | 2.42 |
| 58 | 3.32 | O 66% | 1.46 | 3.03 | 2.34 | 2.28 |
| 59 | 3.35 | O 56% | 2.42 | 2.51 | 2.11 | 2.34 |
| 60 | 3.36 | O 45% | 2.42 | 2.51 | 2.11 | 2.34 |
| 61 | 3.40 | O 38% | 2.20 | 2.11 | 2.50 | 2.27 |
| 62 | 3.42 | O 60% | 1.65 | 2.17 | 3.20 | 2.34 |
| 63 | 3.53 | O 54% | 2.75 | 1.67 | 1.82 | 2.08 |
| 64 | 3.56 | O 65% | 1.42 | 2.03 | 2.50 | 1.98 |
| 65 | 3.60 | O 69% | 1.42 | 1.73 | 2.56 | 1.90 |
| 66 | 3.66 | O 55% | 1.75 | 1.85 | 1.68 | 1.76 |
| 67 | 3.76 | O 52% | 1.57 | 2.06 | 1.91 | 1.85 |
| 68 | 3.85 | O 52% | 1.61 | 1.82 | 1.95 | 1.80 |
| 69 | 3.90 | O 56% | 1.72 | 1.82 | 1.95 | 1.83 |
| 70 | 3.97 | O 64% | 1.04 | 1.82 | 2.09 | 1.65 |
| 71 | 4.17 | O 78% | 1.51 | 1.93 | 1.90 | 1.78 |
| 72 | 4.24 | O 61% | 2.31 | 1.93 | 2.10 | 2.11 |
| 73 | 4.29 | O 57% | 1.67 | 1.91 | 1.99 | 1.86 |
| 74 | 4.37 | O 82% | 1.96 | 2.03 | 1.60 | 1.86 |
| 75 | 4.50 | O 75% | 1.37 | 2.18 | 1.46 | 1.67 |
| 76 | 4.55 | O 75% | 1.65 | 1.72 | 1.57 | 1.64 |
| 77 | 4.68 | O 62% | 1.67 | 2.03 | 1.55 | 1.75 |
| 78 | 4.96 | O 75% | 1.65 | 1.66 | 1.83 | 1.71 |
| 79 | 5.05 | O 75% | 1.88 | 1.83 | 1.96 | 1.89 |
| 80 | 5.21 | O 90% | 1.19 | 2.03 | 2.06 | 1.76 |
| 81 | 5.35 | O 71% | 1.34 | 1.87 | 1.80 | 1.67 |
| 82 | 5.55 | Na 75% | 1.95 | 1.10 | 1.64 | 1.56 |
| 83 | 5.91 | Na 82% | 1.64 | 1.54 | 1.59 | 1.59 |
| 84 | 6.22 | Na 74% | 1.45 | 1.91 | 0.40 | 1.25 |
| 85 | 6.23 | Na 82% | 1.50 | 1.75 | 0.32 | 1.19 |
| 86 | 6.44 | Na 84% | 1.78 | 1.39 | 0.91 | 1.36 |
| 87 | 6.76 | Na 83% | 1.80 | 1.29 | 1.80 | 1.63 |
| 88 | 6.98 | Na 77% | 2.10 | 2.63 | −0.27 | 1.49 |
| 89 | 7.39 | Na 71% | 1.39 | 1.57 | 1.88 | 1.62 |
| 90 | 7.62 | Na 66% | 1.43 | 1.88 | 0.47 | 1.26 |
| 91 | 8.37 | O 96% | 0.30 | 0.08 | 0.41 | 0.26 |
| 92 | 8.41 | O 94% | 0.16 | 0.22 | 0.37 | 0.25 |
| 93 | 8.54 | O 87% | 0.15 | 0.12 | 0.25 | 0.17 |
| 94 | 8.77 | O 82% | −0.06 | 0.19 | −0.06 | 0.02 |
| 95 | 8.94 | O 82% | 0.29 | 0.08 | 0.03 | 0.13 |
| 96 | 9.08 | O 88% | 0.27 | 0.48 | 0.21 | 0.32 |
| 97 | 9.13 | O 87% | 0.23 | 0.43 | 0.18 | 0.28 |
| 98 | 9.26 | O 85% | 0.00 | 0.39 | 0.12 | 0.17 |
| 99 | 9.41 | O 94% | 0.11 | 0.24 | 0.26 | 0.20 |
| 100 | 9.53 | O 80% | 0.41 | 0.42 | 0.39 | 0.40 |
| 101 | 9.67 | O 84% | 0.32 | 0.58 | 0.63 | 0.51 |
| 102 | 9.75 | O 96% | 0.30 | 0.32 | 0.29 | 0.30 |
| 103 | 9.80 | O 94% | 0.43 | 0.55 | 0.41 | 0.46 |
| 104 | 9.83 | O 96% | 0.25 | 0.40 | 0.58 | 0.41 |
| 105 | 9.96 | O 93% | 0.28 | 0.17 | 0.50 | 0.32 |
| 106 | 10.13 | O 98% | 0.36 | 0.53 | 0.45 | 0.45 |
| 107 | 10.50 | O 78% | 0.12 | 0.14 | 0.00 | 0.09 |
| 108 | 10.82 | O 81% | 0.17 | 0.16 | 0.42 | 0.25 |
| 109 | 10.97 | O 78% | 0.23 | 0.25 | 0.04 | 0.17 |
| 110 | 11.13 | O 78% | 0.17 | 0.19 | 0.18 | 0.18 |
| 111 | 11.22 | O 79% | 0.24 | 0.35 | 0.44 | 0.34 |
| 112 | 11.59 | O 80% | 0.22 | 0.34 | 0.51 | 0.36 |
| 113 | 11.86 | O 89% | 0.21 | 0.22 | 0.20 | 0.21 |
| 114 | 11.99 | O 78% | 0.01 | 0.05 | 0.63 | 0.23 |
| 115 | 12.01 | O 88% | 0.16 | 0.24 | 0.28 | 0.23 |
| 116 | 12.45 | O 76% | 0.38 | 0.47 | 0.11 | 0.32 |
| 117 | 12.67 | O 98% | 0.31 | 0.35 | 0.34 | 0.33 |
| 118 | 16.59 | O 77% | 0.19 | 0.15 | 0.06 | 0.13 |
| 119 | 16.83 | O 77% | 0.12 | 0.13 | 0.17 | 0.14 |
| 120 | 17.25 | O 77% | 0.23 | 0.23 | 0.11 | 0.19 |
| 121 | 21.67 | O 79% | 0.35 | 0.31 | 0.46 | 0.37 |
| 122 | 21.97 | O 79% | 0.48 | 0.37 | 0.32 | 0.39 |
| 123 | 21.97 | O 78% | 0.48 | 0.37 | 0.32 | 0.39 |
| 124 | 22.20 | O 79% | 0.43 | 0.36 | 0.34 | 0.38 |
| 125 | 22.23 | O 79% | 0.39 | 0.44 | 0.26 | 0.36 |
| 126 | 22.73 | O 80% | 0.38 | 0.33 | 0.36 | 0.35 |
| 127 | 23.66 | O 65% | 0.39 | 0.39 | 0.29 | 0.36 |
| 128 | 23.90 | O 66% | 0.43 | 0.28 | 0.20 | 0.30 |
| 129 | 23.93 | O 69% | 0.35 | 0.35 | 0.31 | 0.34 |
| 130 | 23.97 | O 79% | 0.26 | 0.39 | 0.36 | 0.34 |
| 131 | 24.14 | O 77% | 0.39 | 0.28 | 0.30 | 0.32 |
| 132 | 24.28 | O 84% | 0.33 | 0.31 | 0.30 | 0.31 |
| 133 | 24.37 | O 69% | 0.38 | 0.33 | 0.20 | 0.30 |
| 134 | 24.43 | O 79% | 0.50 | 0.40 | 0.06 | 0.32 |
| 135 | 24.58 | O 89% | 0.34 | 0.32 | 0.28 | 0.32 |
| 136 | 24.70 | O 93% | 0.30 | 0.35 | 0.19 | 0.28 |
| 137 | 24.85 | O 88% | 0.34 | 0.36 | 0.36 | 0.35 |
| 138 | 24.88 | O 99% | 0.38 | 0.31 | 0.30 | 0.33 |
| 139 | 24.90 | O 98% | 0.35 | 0.34 | 0.27 | 0.32 |
| 140 | 25.29 | O 71% | 0.36 | 0.40 | 0.27 | 0.34 |
| 141 | 27.59 | O 100% | 0.25 | 0.26 | 0.14 | 0.22 |
| 142 | 29.91 | O 55% | 0.20 | 0.34 | 0.15 | 0.23 |
| 143 | 30.36 | O 54% | 0.19 | 0.15 | 0.16 | 0.17 |
| 144 | 30.79 | O 56% | 0.33 | 0.34 | 0.13 | 0.26 |

Over the whole mesh, with the branches numbered by frequency at each wave vector:

| Branch | Range (THz) | Mean γ | Its standard deviation | Heat capacity at 300 K (k) | Mostly |
| --- | --- | --- | --- | --- | --- |
| 1 | 0.02 to 0.64 | 5.75 | 3.20 | 0.976 | Cs 66% |
| 2 | 0.18 to 0.83 | 3.41 | 1.23 | 0.999 | Cs 72% |
| 3 | 0.41 to 0.87 | 3.90 | 1.17 | 0.999 | Cs 71% |
| 4 | 0.72 to 0.98 | 3.59 | 0.79 | 0.998 | Cs 73% |
| 5 | 0.78 to 1.04 | 3.49 | 0.88 | 0.998 | Cs 74% |
| 6 | 0.85 to 1.10 | 3.19 | 0.67 | 0.998 | Cs 76% |
| 7 | 0.89 to 1.18 | 3.19 | 0.53 | 0.998 | Cs 79% |
| 8 | 0.96 to 1.20 | 2.85 | 0.37 | 0.997 | Cs 79% |
| 9 | 1.04 to 1.23 | 2.81 | 0.39 | 0.997 | Cs 80% |
| 10 | 1.11 to 1.26 | 2.89 | 0.43 | 0.997 | Cs 81% |
| 11 | 1.16 to 1.30 | 2.81 | 0.40 | 0.997 | Cs 81% |
| 12 | 1.19 to 1.33 | 2.80 | 0.39 | 0.996 | Cs 82% |
| 13 | 1.24 to 1.36 | 2.67 | 0.34 | 0.996 | Cs 82% |
| 14 | 1.28 to 1.41 | 2.63 | 0.33 | 0.996 | Cs 83% |
| 15 | 1.33 to 1.44 | 2.62 | 0.29 | 0.996 | Cs 83% |
| 16 | 1.39 to 1.47 | 2.51 | 0.23 | 0.996 | Cs 85% |
| 17 | 1.40 to 1.51 | 2.47 | 0.23 | 0.995 | Cs 84% |
| 18 | 1.46 to 1.54 | 2.36 | 0.23 | 0.995 | Cs 85% |
| 19 | 1.49 to 1.58 | 2.38 | 0.23 | 0.995 | Cs 85% |
| 20 | 1.54 to 1.62 | 2.32 | 0.22 | 0.995 | Cs 85% |
| 21 | 1.58 to 1.65 | 2.33 | 0.19 | 0.994 | Cs 85% |
| 22 | 1.61 to 1.69 | 2.26 | 0.19 | 0.994 | Cs 86% |
| 23 | 1.66 to 1.73 | 2.14 | 0.22 | 0.994 | Cs 83% |
| 24 | 1.69 to 1.77 | 2.13 | 0.17 | 0.994 | Cs 83% |
| 25 | 1.73 to 1.80 | 2.17 | 0.20 | 0.993 | Cs 83% |
| 26 | 1.76 to 1.83 | 2.18 | 0.20 | 0.993 | Cs 82% |
| 27 | 1.79 to 1.87 | 2.14 | 0.20 | 0.993 | Cs 82% |
| 28 | 1.82 to 1.90 | 2.08 | 0.23 | 0.993 | Cs 81% |
| 29 | 1.85 to 1.93 | 2.02 | 0.21 | 0.992 | Cs 81% |
| 30 | 1.87 to 1.96 | 2.01 | 0.19 | 0.992 | Cs 82% |
| 31 | 1.92 to 1.98 | 2.01 | 0.18 | 0.992 | Cs 83% |
| 32 | 1.94 to 2.02 | 1.96 | 0.16 | 0.992 | Cs 81% |
| 33 | 1.99 to 2.06 | 1.90 | 0.17 | 0.991 | Cs 81% |
| 34 | 2.01 to 2.10 | 1.95 | 0.16 | 0.991 | Cs 81% |
| 35 | 2.04 to 2.13 | 1.96 | 0.19 | 0.991 | Cs 81% |
| 36 | 2.08 to 2.19 | 1.91 | 0.17 | 0.990 | Cs 80% |
| 37 | 2.11 to 2.20 | 1.93 | 0.18 | 0.990 | Cs 81% |
| 38 | 2.13 to 2.24 | 1.95 | 0.19 | 0.990 | Cs 79% |
| 39 | 2.17 to 2.27 | 1.98 | 0.18 | 0.990 | Cs 79% |
| 40 | 2.21 to 2.29 | 1.90 | 0.17 | 0.989 | Cs 80% |
| 41 | 2.23 to 2.36 | 1.92 | 0.19 | 0.989 | Cs 79% |
| 42 | 2.28 to 2.38 | 1.99 | 0.23 | 0.989 | Cs 75% |
| 43 | 2.33 to 2.43 | 1.95 | 0.18 | 0.988 | Cs 75% |
| 44 | 2.36 to 2.48 | 2.03 | 0.15 | 0.988 | Cs 74% |
| 45 | 2.40 to 2.56 | 2.00 | 0.11 | 0.987 | Cs 73% |
| 46 | 2.47 to 2.58 | 2.04 | 0.15 | 0.987 | Cs 69% |
| 47 | 2.51 to 2.64 | 2.06 | 0.17 | 0.986 | Cs 69% |
| 48 | 2.57 to 2.69 | 2.11 | 0.20 | 0.985 | Cs 69% |
| 49 | 2.65 to 2.75 | 2.09 | 0.17 | 0.985 | Cs 66% |
| 50 | 2.72 to 2.83 | 2.19 | 0.20 | 0.984 | Cs 59% |
| 51 | 2.78 to 2.90 | 2.57 | 0.21 | 0.983 | Cs 47% |
| 52 | 2.88 to 2.98 | 2.42 | 0.14 | 0.982 | O 40% |
| 53 | 2.95 to 3.03 | 2.65 | 0.16 | 0.981 | O 49% |
| 54 | 3.01 to 3.11 | 2.39 | 0.16 | 0.980 | O 44% |
| 55 | 3.07 to 3.18 | 2.40 | 0.15 | 0.979 | O 47% |
| 56 | 3.17 to 3.25 | 2.29 | 0.11 | 0.978 | O 49% |
| 57 | 3.22 to 3.30 | 2.30 | 0.10 | 0.978 | O 52% |
| 58 | 3.27 to 3.35 | 2.28 | 0.09 | 0.977 | O 50% |
| 59 | 3.34 to 3.43 | 2.19 | 0.09 | 0.976 | O 56% |
| 60 | 3.38 to 3.48 | 2.15 | 0.13 | 0.975 | O 53% |
| 61 | 3.41 to 3.55 | 2.15 | 0.10 | 0.975 | O 58% |
| 62 | 3.44 to 3.61 | 2.12 | 0.10 | 0.974 | O 55% |
| 63 | 3.52 to 3.66 | 2.03 | 0.11 | 0.973 | O 58% |
| 64 | 3.58 to 3.75 | 1.88 | 0.13 | 0.972 | O 57% |
| 65 | 3.60 to 3.79 | 1.88 | 0.16 | 0.971 | O 60% |
| 66 | 3.66 to 3.85 | 1.77 | 0.16 | 0.970 | O 63% |
| 67 | 3.77 to 3.99 | 1.72 | 0.12 | 0.969 | O 59% |
| 68 | 3.84 to 4.02 | 1.80 | 0.07 | 0.968 | O 61% |
| 69 | 3.91 to 4.07 | 1.80 | 0.12 | 0.967 | O 60% |
| 70 | 3.97 to 4.16 | 1.68 | 0.12 | 0.965 | O 60% |
| 71 | 4.11 to 4.25 | 1.74 | 0.07 | 0.964 | O 63% |
| 72 | 4.23 to 4.36 | 1.86 | 0.11 | 0.962 | O 65% |
| 73 | 4.30 to 4.46 | 1.78 | 0.07 | 0.960 | O 69% |
| 74 | 4.37 to 4.51 | 1.75 | 0.08 | 0.959 | O 72% |
| 75 | 4.46 to 4.58 | 1.77 | 0.07 | 0.958 | O 72% |
| 76 | 4.55 to 4.67 | 1.63 | 0.06 | 0.956 | O 70% |
| 77 | 4.60 to 4.84 | 1.76 | 0.06 | 0.954 | O 65% |
| 78 | 4.92 to 5.02 | 1.75 | 0.05 | 0.949 | O 71% |
| 79 | 5.00 to 5.11 | 1.74 | 0.07 | 0.947 | O 74% |
| 80 | 5.17 to 5.23 | 1.78 | 0.03 | 0.944 | O 85% |
| 81 | 5.23 to 5.35 | 1.81 | 0.05 | 0.943 | O 81% |
| 82 | 5.56 to 5.73 | 1.59 | 0.05 | 0.935 | Na 76% |
| 83 | 5.91 to 6.06 | 1.47 | 0.11 | 0.927 | Na 80% |
| 84 | 6.09 to 6.25 | 1.07 | 0.15 | 0.923 | Na 76% |
| 85 | 6.17 to 6.35 | 1.20 | 0.11 | 0.921 | Na 81% |
| 86 | 6.44 to 6.54 | 1.36 | 0.02 | 0.915 | Na 83% |
| 87 | 6.69 to 6.81 | 1.64 | 0.04 | 0.909 | Na 84% |
| 88 | 6.97 to 7.15 | 1.47 | 0.04 | 0.901 | Na 75% |
| 89 | 7.35 to 7.53 | 1.62 | 0.05 | 0.891 | Na 71% |
| 90 | 7.62 to 7.72 | 1.24 | 0.03 | 0.883 | Na 66% |
| 91 | 8.27 to 8.38 | 0.20 | 0.03 | 0.865 | O 94% |
| 92 | 8.42 to 8.51 | 0.20 | 0.08 | 0.860 | O 91% |
| 93 | 8.52 to 8.59 | 0.16 | 0.07 | 0.858 | O 88% |
| 94 | 8.74 to 8.81 | 0.07 | 0.04 | 0.851 | O 84% |
| 95 | 8.79 to 8.97 | 0.19 | 0.03 | 0.847 | O 86% |
| 96 | 8.85 to 9.10 | 0.25 | 0.05 | 0.844 | O 87% |
| 97 | 9.00 to 9.16 | 0.23 | 0.05 | 0.841 | O 87% |
| 98 | 9.19 to 9.31 | 0.23 | 0.05 | 0.836 | O 85% |
| 99 | 9.39 to 9.45 | 0.24 | 0.03 | 0.830 | O 94% |
| 100 | 9.49 to 9.59 | 0.37 | 0.03 | 0.826 | O 86% |
| 101 | 9.57 to 9.68 | 0.40 | 0.06 | 0.824 | O 89% |
| 102 | 9.66 to 9.77 | 0.34 | 0.03 | 0.821 | O 93% |
| 103 | 9.76 to 9.83 | 0.42 | 0.03 | 0.818 | O 96% |
| 104 | 9.80 to 9.91 | 0.41 | 0.02 | 0.816 | O 92% |
| 105 | 9.90 to 10.05 | 0.43 | 0.04 | 0.813 | O 93% |
| 106 | 10.05 to 10.20 | 0.44 | 0.01 | 0.808 | O 97% |
| 107 | 10.50 to 10.63 | 0.10 | 0.01 | 0.792 | O 79% |
| 108 | 10.65 to 10.83 | 0.16 | 0.04 | 0.786 | O 79% |
| 109 | 10.81 to 10.97 | 0.18 | 0.02 | 0.782 | O 80% |
| 110 | 10.87 to 11.14 | 0.20 | 0.02 | 0.778 | O 80% |
| 111 | 11.21 to 11.35 | 0.37 | 0.01 | 0.767 | O 79% |
| 112 | 11.48 to 11.60 | 0.36 | 0.01 | 0.759 | O 80% |
| 113 | 11.85 to 11.89 | 0.23 | 0.01 | 0.747 | O 93% |
| 114 | 11.98 to 12.04 | 0.22 | 0.01 | 0.742 | O 82% |
| 115 | 12.02 to 12.17 | 0.23 | 0.02 | 0.739 | O 82% |
| 116 | 12.35 to 12.56 | 0.32 | 0.01 | 0.727 | O 77% |
| 117 | 12.66 to 12.71 | 0.33 | 0.00 | 0.717 | O 97% |
| 118 | 16.57 to 16.62 | 0.14 | 0.00 | 0.574 | O 78% |
| 119 | 16.83 to 16.88 | 0.14 | 0.00 | 0.564 | O 78% |
| 120 | 17.23 to 17.29 | 0.19 | 0.00 | 0.550 | O 77% |
| 121 | 21.61 to 21.80 | 0.37 | 0.00 | 0.400 | O 78% |
| 122 | 21.96 to 22.05 | 0.37 | 0.02 | 0.390 | O 79% |
| 123 | 22.01 to 22.25 | 0.38 | 0.01 | 0.386 | O 79% |
| 124 | 22.15 to 22.33 | 0.38 | 0.01 | 0.383 | O 79% |
| 125 | 22.27 to 22.54 | 0.39 | 0.01 | 0.377 | O 79% |
| 126 | 22.74 to 23.04 | 0.35 | 0.00 | 0.362 | O 79% |
| 127 | 23.65 to 23.89 | 0.33 | 0.02 | 0.338 | O 65% |
| 128 | 23.84 to 23.96 | 0.36 | 0.01 | 0.333 | O 70% |
| 129 | 23.94 to 24.12 | 0.32 | 0.01 | 0.330 | O 75% |
| 130 | 23.98 to 24.22 | 0.32 | 0.01 | 0.327 | O 76% |
| 131 | 24.15 to 24.34 | 0.32 | 0.00 | 0.323 | O 83% |
| 132 | 24.27 to 24.49 | 0.33 | 0.01 | 0.321 | O 80% |
| 133 | 24.36 to 24.60 | 0.32 | 0.01 | 0.318 | O 78% |
| 134 | 24.44 to 24.70 | 0.31 | 0.01 | 0.315 | O 87% |
| 135 | 24.60 to 24.76 | 0.29 | 0.01 | 0.312 | O 87% |
| 136 | 24.70 to 24.91 | 0.33 | 0.02 | 0.309 | O 86% |
| 137 | 24.82 to 24.94 | 0.33 | 0.01 | 0.307 | O 91% |
| 138 | 24.88 to 24.98 | 0.32 | 0.00 | 0.306 | O 94% |
| 139 | 24.90 to 25.12 | 0.33 | 0.01 | 0.304 | O 85% |
| 140 | 25.11 to 25.74 | 0.35 | 0.01 | 0.298 | O 72% |
| 141 | 27.58 to 27.61 | 0.22 | 0.00 | 0.242 | O 100% |
| 142 | 29.89 to 30.19 | 0.24 | 0.01 | 0.193 | O 56% |
| 143 | 30.36 to 30.62 | 0.19 | 0.02 | 0.184 | O 54% |
| 144 | 30.80 to 30.96 | 0.24 | 0.01 | 0.177 | O 56% |

#### Expansion to first order

Warming at a fixed cell builds up a thermal pressure, positive in compression, whose slope with temperature is Σ c·γᵢ/V over the modes, where c is a mode's heat capacity. Letting the cell yield turns that into α = S·Σ c·γ/V. At 300 K, Cv = 2.4735 k per atom and V = 21.040 Å³ per atom, so Cv/V = 1.6231 MPa/K.

| Direction | γ, weighted by heat capacity | Thermal pressure's slope (MPa/K) | α (10⁻⁶/K) |
| --- | --- | --- | --- |
| xx | 1.657 | 2.689 | 13.28 |
| yy | 1.629 | 2.645 | 2.71 |
| zz | 1.797 | 2.917 | 64.80 |
| yz | −0.150 | −0.244 | −16.38 |
| xz | 0.221 | 0.358 | 29.36 |
| xy | −0.125 | −0.203 | −16.90 |

The first three add up to a volume coefficient of 80.8×10⁻⁶/K, and the shears are engineering strains. The tensor's principal values are −2.0, 12.6, 70.2×10⁻⁶/K. Zero-point motion alone swells the static cell by 0.74% in volume. The heat capacity at constant pressure adds T·V·α·C·α, which is 0.1142 k per atom at 300 K.

| T (K) | γ = αBV/Cv | α along a (10⁻⁶/K) | along b | along c | α volume | Volume over the static one (%) | Cp (J/(K mol of atoms)) |
| --- | --- | --- | --- | --- | --- | --- | --- |
| 30 | 2.693 | 2.97 | −6.62 | 38.00 | 32.34 | 0.777 | 5.303 |
| 40 | 2.558 | 4.97 | −6.15 | 46.00 | 42.39 | 0.814 | 7.336 |
| 50 | 2.471 | 6.44 | −5.40 | 51.66 | 50.00 | 0.861 | 8.975 |
| 75 | 2.312 | 8.85 | −3.35 | 59.52 | 61.95 | 1.002 | 11.943 |
| 100 | 2.183 | 10.26 | −1.74 | 63.15 | 68.42 | 1.166 | 14.029 |
| 125 | 2.081 | 11.12 | −0.60 | 65.11 | 72.28 | 1.342 | 15.618 |
| 150 | 1.999 | 11.69 | 0.20 | 66.30 | 74.79 | 1.526 | 16.884 |
| 200 | 1.878 | 12.42 | 1.25 | 67.61 | 77.82 | 1.908 | 18.835 |
| 250 | 1.792 | 12.91 | 1.93 | 68.26 | 79.61 | 2.302 | 20.326 |
| 300 | 1.729 | 13.28 | 2.42 | 68.59 | 80.79 | 2.704 | 21.516 |
| 350 | 1.683 | 13.56 | 2.79 | 68.78 | 81.63 | 3.110 | 22.480 |
| 400 | 1.648 | 13.79 | 3.07 | 68.89 | 82.24 | 3.519 | 23.272 |
| 450 | 1.622 | 13.97 | 3.29 | 68.96 | 82.70 | 3.932 | 23.932 |

Under 30 K the mesh is too coarse for the few modes that count. By 500 K the strain from warming has passed 1.7% in the mean or 3% in one direction, and a theory of first order gives no value.

#### The quasi-harmonic approximation over volume

At each of these volumes the cell's shape and the atoms were relaxed in the static potential, and the phonons were calculated again. Energies are in meV per atom, the static one being measured from the static minimum.

| Change (%) | Volume (Å³/atom) | Static energy | Static pressure (GPa) | Lowest mode (THz) | Mean (THz) | Phonons' free energy at 0 K | 300 K | 600 K | 900 K | In the fit |
| --- | --- | --- | --- | --- | --- | --- | --- | --- | --- | --- |
| −3.5 | 20.303 | 3.03 | 1.376 | 0.05 | 8.457 | 52.46 | −3.08 | −129.15 | −292.71 | no |
| −2.0 | 20.619 | 0.96 | 0.745 | 0.06 | 8.369 | 51.92 | −4.89 | −132.60 | −297.83 | no |
| −1.0 | 20.829 | 0.23 | 0.359 | 0.01 | 8.311 | 51.56 | −6.13 | −134.94 | −301.31 | no |
| 0.0 | 21.040 | 0.00 | 0.000 | 0.03 | 8.256 | 51.22 | −7.35 | −137.30 | −304.81 | no |
| 1.0 | 21.250 | 0.22 | −0.335 | 0.03i | 8.203 | 50.89 | −8.55 | −139.59 | −308.21 | no |
| 2.0 | 21.461 | 0.87 | −0.648 | 0.10i | 8.151 | 50.57 | −9.79 | −141.96 | −311.74 | no |
| 3.5 | 21.776 | 2.57 | −1.075 | 0.07i | 8.078 | 50.11 | −11.59 | −145.43 | −316.89 | no |
| 5.0 | 22.092 | 5.08 | −1.458 | 0.09i | 8.011 | 49.70 | −13.23 | −148.58 | −321.59 | no |
| 7.0 | 22.513 | 9.51 | −1.905 | 0.13i | 7.925 | 49.16 | −15.51 | −152.98 | −328.14 | no |
| 9.5 | 23.039 | 16.22 | −2.223 | 0.20i | 7.869 | 48.82 | −16.38 | −154.52 | −330.32 | no |

Modes that are imaginary or under 0.1 THz are left out of the sums, and take their entropy with them. So the fit uses the longest run of volumes round the static one in which a real lowest mode keeps a third of its frequency, the share that is left out changes by under 0.05%, the cell relaxed, and the results lie on smooth curves.

Fewer than five volumes remain, or the least free energy lies outside them even at 0 K, so this route gives no value.

#### Error bars

The first-order calculation was repeated with a supercell of 912 atoms, a mesh of 6×6×4 and strains of ±1.0%. Its lowest mode is 0.09 THz. At 300 K the two runs give the following.

| Run | α along a (10⁻⁶/K) | along b | along c | α volume | γ = αBV/Cv | Static B (GPa) | Cp (J/(K mol of atoms)) | Entropy (J/(K mol of atoms)) |
| --- | --- | --- | --- | --- | --- | --- | --- | --- |
| Main | 13.28 | 2.42 | 68.59 | 80.79 | 1.73 | 34.75 | 21.52 | 33.40 |
| Repeated | 11.76 | 0.49 | 72.57 | 81.10 | 1.74 | 34.78 | 21.54 | 33.42 |

The potential was tested against r²SCAN+rVV10 in a cell of 48 atoms of ordering F2-38, at rest and with every atom moved at random by about 0.06 Å along each axis, one way and then the opposite way. The part of the forces that changes sign is harmonic, and the part that keeps its sign is anharmonic.

| Part | DFT's rms force (eV/Å) | The potential's over DFT's, by least squares | Rms miss |
| --- | --- | --- | --- |
| Harmonic | 1.5604 | 1.01 | 3% |
| Anharmonic | 0.4192 | 1.03 | 5% |

Scaling each set of constants to match DFT gives a further row. The expansion goes as the cubic constants over the square of the harmonic ones, γ as their plain ratio, B as the harmonic ones, and the entropy as −1.5R times their logarithm.

| Value | Source | Arithmetic | Change |
| --- | --- | --- | --- |
| Volume expansion, first order (10⁻⁶/K) | supercell, mesh and strain | 81.10 − 80.79 | 0.31 |
| Volume expansion, first order (10⁻⁶/K) | the overall force ratio to DFT | 80.79 × (1.01²/1.03 − 1) | −0.78 |
| Grüneisen parameter, αBV/Cv | supercell, mesh and strain | 1.74 − 1.73 | 0.01 |
| Grüneisen parameter, αBV/Cv | the overall force ratio to DFT | 1.73 × (1.01/1.03 − 1) | −0.03 |
| Cp (J/(K mol of atoms)) | supercell, mesh and strain | 21.54 − 21.52 | 0.02 |
| Cp (J/(K mol of atoms)) | the expansion's bar | 2 × 0.84/84.74 × 0.95, which is Cp − Cv; 84.74 is the sum of the principal expansions without their signs | 0.02 |
| Vibrational entropy (J/(K mol of atoms)) | supercell, mesh and strain | 33.42 − 33.40 | 0.02 |
| Vibrational entropy (J/(K mol of atoms)) | the overall force ratio to DFT | 1.5R × ln 1.01 | 0.12 |
| Static bulk modulus (GPa) | supercell, mesh and strain | 34.78 − 34.75 | 0.03 |
| Static bulk modulus (GPa) | the overall force ratio to DFT | 34.75 × (1/1.01 − 1) | −0.34 |

A value's bar is the root of the sum of the squares of its changes, and at least one in the last place that is printed.

### The polymorph's values

| At 300 K | Value | Error bar | The bar covers | Spread among orderings |
| --- | --- | --- | --- | --- |
| Volume expansion, first order (10⁻⁶/K) | 75.2 | ±7.1 | supercell, mesh and strain; the two theories (for some orderings); the overall force ratio to DFT | 3.3 |
| Grüneisen parameter, αBV/Cv | 1.62 | ±0.16 | supercell, mesh and strain; the two theories (for some orderings); the overall force ratio to DFT | 0.07 |
| Cp (J/(K mol of atoms)) | 21.37 | ±0.15 | supercell, mesh and strain; the expansion's bar | 0.09 |
| Vibrational entropy (J/(K mol of atoms)) | 33.08 | ±0.09 | supercell, mesh and strain; the overall force ratio to DFT | 0.19 |
| Static bulk modulus (GPa) | 34.9 | ±0.2 | supercell, mesh and strain; the overall force ratio to DFT | 0.1 |
| Cp (J/(g K)) | 0.361 | ±0.002 | supercell, mesh and strain; the expansion's bar | 0.001 |
| Debye temperature of the hot limit, from the mean square frequency (K) | 724 | not calculated | nothing | 1 |

The linear expansion of ordering F2-5 at 300 K, to first order and in 10⁻⁶/K, is:

| Run | Along a | Along b | Along c | Least principal value | Middle | Greatest |
| --- | --- | --- | --- | --- | --- | --- |
| Main | 25.4 | 16.8 | 33.2 | 16.6 | 23.2 | 33.9 |
| Repeated with other settings | 25.0 | 18.6 | 31.9 | 18.4 | 21.2 | 33.4 |

As a test, six supercells were drawn from the harmonic phonons' own distribution of displacements, with zero-point motion. This is the rms force that the harmonic constants miss in them, as a share of the whole, at the first of 100, 300 and 600 K where it passes 40%. The test's supercell is smaller than the phonons', and has harmonic constants of its own. A large share need not shift an element's mean frequency much.

| T (K) | All atoms of ordering F2-5 | O | Na | P | V | As | Nb | Cs |
| --- | --- | --- | --- | --- | --- | --- | --- | --- |
| 300 | 35% | 42% | 44% | 24% | 20% | 27% | 26% | 39% |
| 600 | 51% | 60% | 57% | 31% | 29% | 31% | 32% | 59% |

| T (K) | All atoms of ordering F2-16 | O | Na | P | V | As | Nb | Cs |
| --- | --- | --- | --- | --- | --- | --- | --- | --- |
| 300 | 36% | 43% | 44% | 22% | 21% | 24% | 27% | 46% |
| 600 | 56% | 64% | 59% | 31% | 30% | 29% | 39% | 69% |

| T (K) | All atoms of ordering F2-38 | O | Na | P | V | As | Nb | Cs |
| --- | --- | --- | --- | --- | --- | --- | --- | --- |
| 300 | 48% | 57% | 42% | 20% | 29% | 33% | 34% | 49% |

Each error bar is the weighted mean of the orderings' own. No bar covers anharmonicity beyond the quasi-harmonic level or the functional's error. The test against DFT enters only as overall ratios of the forces in a fixed cell, and strains nothing, so the potential's error can be far over these bars, most of all in the bulk modulus. For ordering F2-38 the route over volume gave too little to compare with, so the expansion's bar lacks the two theories' difference, which may be its largest part. With the force constants interpolated between the supercell's own wave vectors, ordering F2-5 has imaginary modes down to 0.07i THz, which are left out of any sum that meets them. At q = (−1/13, 1/13, −1/13) in the conventional cell's reciprocal axes, interpolation gives 0.07i THz, and a supercell that holds that wave vector gives 0.19 THz. So that mode is an artefact of the interpolation. With the force constants interpolated between the supercell's own wave vectors, ordering F2-16 has imaginary modes down to 0.04i THz, which are left out of any sum that meets them. They may be artefacts of that interpolation. With the force constants interpolated between the supercell's own wave vectors, ordering F2-38 has imaginary modes down to 0.18i THz, which are left out of any sum that meets them. At q = (−1/9, 1/9, −1/9) in the conventional cell's reciprocal axes, interpolation gives 0.18i THz, and a supercell that holds that wave vector gives 0.29 THz. So that mode is an artefact of the interpolation. In ordering F2-5 51% of the rms force at 600 K isn't harmonic, so its values at that temperature and above are rough. For Na in ordering F2-5 44% of the rms force isn't harmonic at 300 K, so that element's motion is rough from there. In ordering F2-16 56% of the rms force at 600 K isn't harmonic, so its values at that temperature and above are rough. For Cs in ordering F2-16 46% of the rms force isn't harmonic at 300 K, so that element's motion is rough from there. In ordering F2-38 48% of the rms force at 300 K isn't harmonic, so its values at that temperature and above are rough. No separate long-range electric term is added to the phonons, so the splitting of longitudinal from transverse optical modes is missing at Γ and rough near it. Values above room temperature assume that the phase survives.

## Thermal conductivity of the lattice of polymorph F2

The phonons here are calculated in the learned interatomic potential that was used for the structure search.

Phonons carry heat in two ways. Each mode travels as a particle until it is scattered, which gives κ = Σ c·v·v·τ/V from its heat capacity c, group velocity v and lifetime τ. Where branches lie closer together than their widths, heat also passes between them like a wave. That second part, the coherence, comes from the terms of the Green–Kubo formula that join two different branches at one wave vector, each weighted by a Lorentzian of their difference in frequency with the sum of their widths. It is negligible in simple crystals, but its share grows with temperature, and it can dominate in large or soft cells. Both need the modes' widths, and so the cubic part of the energy.

Polymorph F2 is an ensemble of orderings. The values are for ordering F2-5 (P1, 48 atoms), ordering F2-16 (P1, 48 atoms) and ordering F2-38 (P1, 48 atoms), which stand for 44%, 30% and 25% of its weight at 300 K, each for itself and for any uncalculated orderings that are assigned to it. Its values are their averages with those weights, scaled to add up to one, at every temperature, and a spread is their weighted standard deviation. Each is a periodic ordering, so disorder within a crystal isn't included.

### Ordering F2-5

The structure (48 atoms in the primitive cell) is at rest in the potential, and its harmonic constants come from a supercell of 1872 atoms.

#### How anharmonic it is

Six supercells were drawn at each temperature from the harmonic phonons' own distribution of displacements, with zero-point motion and without modes under 0.3 THz. The measure is the rms of the force that the harmonic constants miss, over the rms of the whole force. The test's supercell is smaller than the phonons', and has harmonic constants of its own. Perturbation theory is taken here to be rough where that passes 0.4.

| T (K) | All atoms | O | Na | P | V | As | Nb | Cs |
| --- | --- | --- | --- | --- | --- | --- | --- | --- |
| 100 | 0.194 | 0.208 | 0.265 | 0.198 | 0.163 | 0.177 | 0.165 | 0.237 |
| 300 | 0.352 | 0.417 | 0.441 | 0.243 | 0.203 | 0.269 | 0.258 | 0.391 |
| 600 | 0.510 | 0.596 | 0.566 | 0.308 | 0.288 | 0.308 | 0.323 | 0.586 |

#### Third-order force constants

Each atom of the primitive cell was moved by ±0.03 Å along each axis, together with each atom within 5.92 Å of it, in a supercell of 192 atoms. That took 68,544 supercells. From the force F on a third atom, Φ = −[F(+,+) − F(+,−) − F(−,+) + F(−,−)]/(4h²), where h is the step. The constants were kept for the 35,820 ordered sets of three atoms, the first in the primitive cell, that all lie within that range of one another. They should not depend on the order of the three, and averaging over the orders changed them by 0.26%. They should also sum to zero over any one atom, since moving the whole crystal costs nothing. The cut-off breaks that rule slightly, and restoring it changed them by 0.36%.

#### Widths

A mode decays into two others, or merges with one, at a rate given by the golden rule, and its width is that rate over 2π. The sum runs over a mesh of 90 wave vectors, of which 46 are distinct, with tetrahedra for the conservation of energy. Natural isotopes add a width that doesn't depend on temperature. Widths here are full widths in THz, and a lifetime is τ = 1/(2π × width). These are the optical modes at Γ. The rule fails for a mode that is wider than its frequency, and overstates the isotopes' width in a flat branch. No separate long-range electric term is added to the phonons, so the splitting of longitudinal from transverse optical modes is missing at Γ and rough near it.

| Mode | THz | Width at 100 K | 300 K | 600 K | From isotopes | Lifetime at 300 K (ps) |
| --- | --- | --- | --- | --- | --- | --- |
| 4 | 0.82 | 0.0339 | 0.1103 | 0.2224 | 0.0000 | 1.44 |
| 5 | 0.96 | 0.0463 | 0.1486 | 0.2993 | 0.0000 | 1.07 |
| 6 | 1.07 | 0.0789 | 0.2547 | 0.5134 | 0.0000 | 0.625 |
| 7 | 1.15 | 0.0226 | 0.0745 | 0.1505 | 0.0000 | 2.14 |
| 8 | 1.19 | 0.0334 | 0.1092 | 0.2204 | 0.0000 | 1.46 |
| 9 | 1.23 | 0.0268 | 0.0895 | 0.1810 | 0.0000 | 1.78 |
| 10 | 1.29 | 0.0364 | 0.1190 | 0.2400 | 0.0000 | 1.34 |
| 11 | 1.32 | 0.0254 | 0.0845 | 0.1709 | 0.0000 | 1.88 |
| 12 | 1.34 | 0.0259 | 0.0850 | 0.1717 | 0.0000 | 1.87 |
| 13 | 1.39 | 0.0349 | 0.1153 | 0.2330 | 0.0000 | 1.38 |
| 14 | 1.43 | 0.0303 | 0.0991 | 0.1999 | 0.0000 | 1.61 |
| 15 | 1.46 | 0.0297 | 0.0967 | 0.1950 | 0.0000 | 1.65 |
| 16 | 1.48 | 0.0485 | 0.1570 | 0.3165 | 0.0000 | 1.01 |
| 17 | 1.52 | 0.0276 | 0.0913 | 0.1845 | 0.0000 | 1.74 |
| 18 | 1.56 | 0.0338 | 0.1105 | 0.2230 | 0.0000 | 1.44 |
| 19 | 1.62 | 0.0323 | 0.1052 | 0.2122 | 0.0000 | 1.51 |
| 20 | 1.64 | 0.0448 | 0.1465 | 0.2956 | 0.0000 | 1.09 |
| 21 | 1.65 | 0.0291 | 0.0974 | 0.1969 | 0.0000 | 1.63 |
| 22 | 1.71 | 0.0587 | 0.1855 | 0.3729 | 0.0000 | 0.858 |
| 23 | 1.74 | 0.0330 | 0.1080 | 0.2181 | 0.0000 | 1.47 |
| 24 | 1.79 | 0.0284 | 0.0934 | 0.1886 | 0.0000 | 1.70 |
| 25 | 1.80 | 0.0351 | 0.1145 | 0.2310 | 0.0000 | 1.39 |
| 26 | 1.84 | 0.0288 | 0.0922 | 0.1856 | 0.0000 | 1.73 |
| 27 | 1.87 | 0.0332 | 0.1091 | 0.2202 | 0.0000 | 1.46 |
| 28 | 1.90 | 0.0325 | 0.1049 | 0.2114 | 0.0000 | 1.52 |
| 29 | 1.90 | 0.0297 | 0.0959 | 0.1934 | 0.0000 | 1.66 |
| 30 | 1.95 | 0.0371 | 0.1192 | 0.2401 | 0.0000 | 1.34 |
| 31 | 1.97 | 0.0327 | 0.1072 | 0.2164 | 0.0000 | 1.49 |
| 32 | 1.97 | 0.0463 | 0.1466 | 0.2948 | 0.0000 | 1.09 |
| 33 | 1.99 | 0.0390 | 0.1235 | 0.2484 | 0.0000 | 1.29 |
| 34 | 2.04 | 0.0416 | 0.1327 | 0.2672 | 0.0000 | 1.20 |
| 35 | 2.09 | 0.0360 | 0.1137 | 0.2288 | 0.0000 | 1.40 |
| 36 | 2.12 | 0.0454 | 0.1437 | 0.2889 | 0.0000 | 1.11 |
| 37 | 2.16 | 0.0356 | 0.1152 | 0.2323 | 0.0000 | 1.38 |
| 38 | 2.19 | 0.0352 | 0.1119 | 0.2252 | 0.0000 | 1.42 |
| 39 | 2.23 | 0.0875 | 0.2685 | 0.5384 | 0.0000 | 0.593 |
| 40 | 2.28 | 0.0594 | 0.1860 | 0.3737 | 0.0000 | 0.856 |
| 41 | 2.32 | 0.0498 | 0.1590 | 0.3202 | 0.0000 | 1.00 |
| 42 | 2.33 | 0.0496 | 0.1553 | 0.3122 | 0.0000 | 1.02 |
| 43 | 2.38 | 0.0544 | 0.1689 | 0.3392 | 0.0000 | 0.942 |
| 44 | 2.41 | 0.0717 | 0.2240 | 0.4501 | 0.0000 | 0.711 |
| 45 | 2.52 | 0.0632 | 0.1939 | 0.3890 | 0.0000 | 0.821 |
| 46 | 2.60 | 0.0615 | 0.1875 | 0.3758 | 0.0000 | 0.849 |
| 47 | 2.64 | 0.0659 | 0.2051 | 0.4120 | 0.0000 | 0.776 |
| 48 | 2.74 | 0.0852 | 0.2629 | 0.5278 | 0.0001 | 0.605 |
| 49 | 2.78 | 0.1253 | 0.3822 | 0.7663 | 0.0000 | 0.416 |
| 50 | 2.80 | 0.1160 | 0.3533 | 0.7085 | 0.0001 | 0.450 |
| 51 | 2.88 | 0.1100 | 0.3367 | 0.6753 | 0.0001 | 0.473 |
| 52 | 3.00 | 0.1188 | 0.3605 | 0.7223 | 0.0001 | 0.441 |
| 53 | 3.03 | 0.0972 | 0.2970 | 0.5956 | 0.0001 | 0.536 |
| 54 | 3.09 | 0.1036 | 0.3236 | 0.6505 | 0.0000 | 0.492 |
| 55 | 3.16 | 0.1272 | 0.3809 | 0.7620 | 0.0001 | 0.418 |
| 56 | 3.25 | 0.0851 | 0.2588 | 0.5188 | 0.0000 | 0.615 |
| 57 | 3.28 | 0.1188 | 0.3625 | 0.7273 | 0.0001 | 0.439 |
| 58 | 3.36 | 0.1077 | 0.3280 | 0.6577 | 0.0000 | 0.485 |
| 59 | 3.41 | 0.1123 | 0.3430 | 0.6882 | 0.0001 | 0.464 |
| 60 | 3.44 | 0.1247 | 0.3816 | 0.7653 | 0.0001 | 0.417 |
| 61 | 3.48 | 0.1121 | 0.3332 | 0.6664 | 0.0001 | 0.477 |
| 62 | 3.63 | 0.0946 | 0.2839 | 0.5683 | 0.0000 | 0.560 |
| 63 | 3.69 | 0.1039 | 0.3091 | 0.6181 | 0.0001 | 0.515 |
| 64 | 3.70 | 0.1053 | 0.3130 | 0.6260 | 0.0001 | 0.508 |
| 65 | 3.74 | 0.0930 | 0.2822 | 0.5655 | 0.0002 | 0.564 |
| 66 | 3.82 | 0.0839 | 0.2547 | 0.5108 | 0.0000 | 0.625 |
| 67 | 3.87 | 0.1037 | 0.3084 | 0.6166 | 0.0001 | 0.516 |
| 68 | 3.98 | 0.1125 | 0.3318 | 0.6636 | 0.0003 | 0.479 |
| 69 | 3.99 | 0.1026 | 0.3022 | 0.6041 | 0.0002 | 0.526 |
| 70 | 4.12 | 0.1111 | 0.3391 | 0.6812 | 0.0004 | 0.469 |
| 71 | 4.16 | 0.1184 | 0.3561 | 0.7134 | 0.0001 | 0.447 |
| 72 | 4.23 | 0.1100 | 0.3380 | 0.6792 | 0.0001 | 0.471 |
| 73 | 4.32 | 0.1484 | 0.4460 | 0.8933 | 0.0008 | 0.356 |
| 74 | 4.33 | 0.1264 | 0.3926 | 0.7902 | 0.0003 | 0.405 |
| 75 | 4.38 | 0.0893 | 0.2689 | 0.5390 | 0.0004 | 0.591 |
| 76 | 4.50 | 0.1241 | 0.3831 | 0.7701 | 0.0002 | 0.415 |
| 77 | 4.68 | 0.1147 | 0.3366 | 0.6729 | 0.0005 | 0.472 |
| 78 | 4.77 | 0.1734 | 0.5319 | 1.0729 | 0.0004 | 0.299 |
| 79 | 4.99 | 0.1218 | 0.3752 | 0.7562 | 0.0000 | 0.424 |
| 80 | 5.17 | 0.0998 | 0.3074 | 0.6196 | 0.0034 | 0.512 |
| 81 | 5.33 | 0.1842 | 0.5529 | 1.1114 | 0.0009 | 0.287 |
| 82 | 5.42 | 0.2322 | 0.7266 | 1.4663 | 0.0000 | 0.219 |
| 83 | 5.69 | 0.1684 | 0.5012 | 1.0062 | 0.0007 | 0.317 |
| 84 | 5.84 | 0.1740 | 0.5005 | 0.9987 | 0.0001 | 0.318 |
| 85 | 5.94 | 0.1248 | 0.3844 | 0.7754 | 0.0000 | 0.414 |
| 86 | 6.15 | 0.1700 | 0.5288 | 1.0654 | 0.0000 | 0.301 |
| 87 | 6.52 | 0.2292 | 0.6281 | 1.2466 | 0.0002 | 0.253 |
| 88 | 6.69 | 0.0789 | 0.2331 | 0.4674 | 0.0001 | 0.682 |
| 89 | 7.09 | 0.1472 | 0.4110 | 0.8176 | 0.0001 | 0.387 |
| 90 | 7.57 | 0.1309 | 0.3622 | 0.7208 | 0.0004 | 0.439 |
| 91 | 8.41 | 0.0391 | 0.0996 | 0.1959 | 0.0000 | 1.60 |
| 92 | 8.53 | 0.0519 | 0.1327 | 0.2611 | 0.0048 | 1.16 |
| 93 | 8.59 | 0.0228 | 0.0600 | 0.1186 | 0.0325 | 1.72 |
| 94 | 8.83 | 0.0209 | 0.0558 | 0.1105 | 0.0027 | 2.72 |
| 95 | 8.89 | 0.0244 | 0.0640 | 0.1264 | 0.0033 | 2.36 |
| 96 | 8.91 | 0.0158 | 0.0405 | 0.0798 | 0.0024 | 3.71 |
| 97 | 9.07 | 0.0270 | 0.0710 | 0.1404 | 0.0000 | 2.24 |
| 98 | 9.21 | 0.0365 | 0.1031 | 0.2058 | 0.0003 | 1.54 |
| 99 | 9.25 | 0.0258 | 0.0662 | 0.1304 | 0.0029 | 2.30 |
| 100 | 9.45 | 0.0791 | 0.1914 | 0.3739 | 0.0021 | 0.822 |
| 101 | 9.53 | 0.0948 | 0.2249 | 0.4380 | 0.0017 | 0.702 |
| 102 | 9.66 | 0.0459 | 0.1149 | 0.2251 | 0.0024 | 1.36 |
| 103 | 9.81 | 0.0409 | 0.1029 | 0.2021 | 0.0052 | 1.47 |
| 104 | 9.97 | 0.0494 | 0.1197 | 0.2339 | 0.0092 | 1.23 |
| 105 | 10.17 | 0.0795 | 0.1983 | 0.3890 | 0.0016 | 0.796 |
| 106 | 10.27 | 0.0956 | 0.2326 | 0.4545 | 0.0022 | 0.678 |
| 107 | 10.62 | 0.0607 | 0.1354 | 0.2613 | 0.0097 | 1.10 |
| 108 | 10.89 | 0.0546 | 0.1231 | 0.2378 | 0.0000 | 1.29 |
| 109 | 10.95 | 0.0560 | 0.1256 | 0.2427 | 0.0005 | 1.26 |
| 110 | 11.08 | 0.0806 | 0.1770 | 0.3408 | 0.0053 | 0.873 |
| 111 | 11.38 | 0.0502 | 0.1173 | 0.2284 | 0.0002 | 1.35 |
| 112 | 11.46 | 0.0736 | 0.1597 | 0.3069 | 0.0136 | 0.918 |
| 113 | 11.81 | 0.0505 | 0.1229 | 0.2455 | 0.0000 | 1.29 |
| 114 | 11.90 | 0.0271 | 0.0876 | 0.1879 | 0.0000 | 1.82 |
| 115 | 12.06 | 0.0185 | 0.0591 | 0.1231 | 0.0123 | 2.23 |
| 116 | 12.61 | 0.0506 | 0.1273 | 0.2573 | 0.0234 | 1.06 |
| 117 | 12.73 | 0.0232 | 0.1060 | 0.2311 | 0.0386 | 1.10 |
| 118 | 16.70 | 0.1008 | 0.1948 | 0.3630 | 0.0695 | 0.602 |
| 119 | 16.82 | 0.0543 | 0.1023 | 0.1898 | 0.1171 | 0.725 |
| 120 | 17.13 | 0.0112 | 0.0250 | 0.0533 | 0.0078 | 4.85 |
| 121 | 21.72 | 0.0059 | 0.0215 | 0.0450 | 0.0022 | 6.72 |
| 122 | 21.81 | 0.0149 | 0.0445 | 0.0914 | 0.0325 | 2.07 |
| 123 | 21.83 | 0.0053 | 0.0188 | 0.0394 | 0.0258 | 3.57 |
| 124 | 22.07 | 0.0084 | 0.0333 | 0.0707 | 0.0089 | 3.78 |
| 125 | 22.23 | 0.0093 | 0.0323 | 0.0674 | 0.0136 | 3.47 |
| 126 | 22.35 | 0.0116 | 0.0390 | 0.0809 | 0.0260 | 2.45 |
| 127 | 23.51 | 0.0239 | 0.0816 | 0.1679 | 0.0000 | 1.95 |
| 128 | 23.83 | 0.0312 | 0.0653 | 0.1237 | 0.0308 | 1.66 |
| 129 | 23.95 | 0.0226 | 0.0675 | 0.1357 | 0.0043 | 2.22 |
| 130 | 24.05 | 0.0161 | 0.0491 | 0.0994 | 0.0068 | 2.85 |
| 131 | 24.22 | 0.0090 | 0.0256 | 0.0511 | 0.0147 | 3.95 |
| 132 | 24.28 | 0.0102 | 0.0279 | 0.0553 | 0.0215 | 3.22 |
| 133 | 24.47 | 0.0311 | 0.0551 | 0.0998 | 0.0001 | 2.88 |
| 134 | 24.51 | 0.0127 | 0.0296 | 0.0567 | 0.0331 | 2.54 |
| 135 | 24.60 | 0.0172 | 0.0422 | 0.0816 | 0.0450 | 1.83 |
| 136 | 24.67 | 0.0154 | 0.0392 | 0.0762 | 0.0775 | 1.36 |
| 137 | 24.75 | 0.0207 | 0.0458 | 0.0864 | 0.0632 | 1.46 |
| 138 | 24.80 | 0.0241 | 0.0582 | 0.1118 | 0.0163 | 2.14 |
| 139 | 24.90 | 0.0412 | 0.0871 | 0.1625 | 0.1102 | 0.807 |
| 140 | 25.35 | 0.0478 | 0.1162 | 0.2230 | 0.0122 | 1.24 |
| 141 | 27.46 | 0.0063 | 0.0288 | 0.0630 | the rule fails | none |
| 142 | 29.93 | 0.0101 | 0.0239 | 0.0458 | 0.0190 | 3.70 |
| 143 | 30.38 | 0.0136 | 0.0278 | 0.0509 | 0.0436 | 2.23 |
| 144 | 30.40 | 0.0146 | 0.0293 | 0.0536 | 0.0438 | 2.17 |

Over the whole mesh at 300 K, with the branches numbered by frequency and the means weighted by heat capacity:

| Branch | Mean THz | Heat capacity (kJ/(m³ K)) | Mean speed (km/s) | Mean width (THz) | Particle conductivity (mW/(m K)) |
| --- | --- | --- | --- | --- | --- |
| 1 | 0.65 | 13.5 | 0.983 | 0.0907 | 24.8 |
| 2 | 0.77 | 13.5 | 0.971 | 0.0898 | 27.4 |
| 3 | 0.89 | 13.5 | 0.619 | 0.0942 | 13.3 |
| 4 | 0.97 | 13.7 | 0.579 | 0.0968 | 6.1 |
| 5 | 1.03 | 13.7 | 0.433 | 0.1183 | 2.2 |
| 6 | 1.10 | 13.6 | 0.377 | 0.1072 | 1.3 |
| 7 | 1.15 | 13.6 | 0.335 | 0.1030 | 1.3 |
| 8 | 1.21 | 13.6 | 0.278 | 0.0938 | 0.8 |
| 9 | 1.25 | 13.6 | 0.307 | 0.0956 | 1.3 |
| 10 | 1.29 | 13.6 | 0.232 | 0.0981 | 0.5 |
| 11 | 1.32 | 13.6 | 0.222 | 0.0951 | 0.5 |
| 12 | 1.36 | 13.6 | 0.218 | 0.1011 | 0.4 |
| 13 | 1.40 | 13.6 | 0.190 | 0.0926 | 0.4 |
| 14 | 1.43 | 13.6 | 0.198 | 0.0933 | 0.4 |
| 15 | 1.47 | 13.6 | 0.220 | 0.1042 | 0.4 |
| 16 | 1.51 | 13.6 | 0.240 | 0.1026 | 0.5 |
| 17 | 1.55 | 13.6 | 0.195 | 0.1085 | 0.3 |
| 18 | 1.58 | 13.6 | 0.194 | 0.1050 | 0.3 |
| 19 | 1.61 | 13.6 | 0.210 | 0.1081 | 0.4 |
| 20 | 1.64 | 13.6 | 0.205 | 0.1214 | 0.3 |
| 21 | 1.68 | 13.6 | 0.196 | 0.1183 | 0.3 |
| 22 | 1.71 | 13.6 | 0.184 | 0.1123 | 0.3 |
| 23 | 1.74 | 13.6 | 0.178 | 0.1188 | 0.2 |
| 24 | 1.77 | 13.6 | 0.213 | 0.1204 | 0.4 |
| 25 | 1.81 | 13.6 | 0.191 | 0.1295 | 0.3 |
| 26 | 1.83 | 13.6 | 0.194 | 0.1294 | 0.3 |
| 27 | 1.87 | 13.6 | 0.202 | 0.1307 | 0.3 |
| 28 | 1.89 | 13.6 | 0.189 | 0.1364 | 0.2 |
| 29 | 1.92 | 13.6 | 0.244 | 0.1437 | 0.4 |
| 30 | 1.96 | 13.6 | 0.188 | 0.1403 | 0.2 |
| 31 | 1.99 | 13.6 | 0.186 | 0.1430 | 0.2 |
| 32 | 2.02 | 13.6 | 0.211 | 0.1457 | 0.3 |
| 33 | 2.05 | 13.6 | 0.205 | 0.1482 | 0.3 |
| 34 | 2.08 | 13.6 | 0.192 | 0.1426 | 0.2 |
| 35 | 2.11 | 13.6 | 0.214 | 0.1477 | 0.3 |
| 36 | 2.14 | 13.5 | 0.192 | 0.1391 | 0.2 |
| 37 | 2.18 | 13.5 | 0.227 | 0.1387 | 0.3 |
| 38 | 2.22 | 13.5 | 0.228 | 0.1420 | 0.4 |
| 39 | 2.26 | 13.5 | 0.222 | 0.1515 | 0.3 |
| 40 | 2.30 | 13.5 | 0.236 | 0.1563 | 0.4 |
| 41 | 2.34 | 13.5 | 0.296 | 0.1611 | 0.5 |
| 42 | 2.39 | 13.5 | 0.231 | 0.1634 | 0.3 |
| 43 | 2.44 | 13.5 | 0.296 | 0.1692 | 0.5 |
| 44 | 2.50 | 13.5 | 0.302 | 0.1738 | 0.5 |
| 45 | 2.57 | 13.5 | 0.278 | 0.1920 | 0.4 |
| 46 | 2.62 | 13.5 | 0.209 | 0.2044 | 0.2 |
| 47 | 2.67 | 13.5 | 0.207 | 0.2137 | 0.2 |
| 48 | 2.75 | 13.5 | 0.242 | 0.2989 | 0.2 |
| 49 | 2.80 | 13.5 | 0.234 | 0.3293 | 0.2 |
| 50 | 2.86 | 13.4 | 0.182 | 0.3659 | 0.1 |
| 51 | 2.93 | 13.4 | 0.210 | 0.3428 | 0.1 |
| 52 | 3.02 | 13.4 | 0.221 | 0.2912 | 0.1 |
| 53 | 3.11 | 13.4 | 0.299 | 0.3468 | 0.2 |
| 54 | 3.17 | 13.4 | 0.176 | 0.3507 | 0.1 |
| 55 | 3.23 | 13.4 | 0.221 | 0.3533 | 0.1 |
| 56 | 3.29 | 13.4 | 0.202 | 0.3511 | 0.1 |
| 57 | 3.34 | 13.4 | 0.253 | 0.3570 | 0.1 |
| 58 | 3.42 | 13.3 | 0.192 | 0.3223 | 0.1 |
| 59 | 3.47 | 13.3 | 0.256 | 0.3357 | 0.2 |
| 60 | 3.52 | 13.3 | 0.239 | 0.3497 | 0.1 |
| 61 | 3.59 | 13.3 | 0.260 | 0.3218 | 0.2 |
| 62 | 3.66 | 13.3 | 0.193 | 0.3030 | 0.1 |
| 63 | 3.72 | 13.3 | 0.132 | 0.3273 | 0.0 |
| 64 | 3.78 | 13.3 | 0.207 | 0.3290 | 0.1 |
| 65 | 3.84 | 13.3 | 0.291 | 0.3134 | 0.2 |
| 66 | 3.90 | 13.2 | 0.254 | 0.3158 | 0.2 |
| 67 | 3.97 | 13.2 | 0.204 | 0.3262 | 0.1 |
| 68 | 4.02 | 13.2 | 0.235 | 0.3359 | 0.1 |
| 69 | 4.08 | 13.2 | 0.270 | 0.3870 | 0.2 |
| 70 | 4.14 | 13.2 | 0.242 | 0.3401 | 0.1 |
| 71 | 4.20 | 13.2 | 0.241 | 0.3832 | 0.1 |
| 72 | 4.27 | 13.2 | 0.215 | 0.3512 | 0.1 |
| 73 | 4.32 | 13.2 | 0.194 | 0.3262 | 0.1 |
| 74 | 4.38 | 13.1 | 0.247 | 0.3350 | 0.1 |
| 75 | 4.47 | 13.1 | 0.239 | 0.3192 | 0.2 |
| 76 | 4.63 | 13.1 | 0.339 | 0.3618 | 0.3 |
| 77 | 4.71 | 13.1 | 0.163 | 0.3639 | 0.1 |
| 78 | 4.80 | 13.0 | 0.187 | 0.4288 | 0.1 |
| 79 | 4.94 | 13.0 | 0.171 | 0.4704 | 0.1 |
| 80 | 5.17 | 12.9 | 0.153 | 0.3543 | 0.1 |
| 81 | 5.32 | 12.9 | 0.109 | 0.5529 | 0.0 |
| 82 | 5.50 | 12.8 | 0.231 | 0.6717 | 0.1 |
| 83 | 5.69 | 12.8 | 0.259 | 0.5461 | 0.1 |
| 84 | 5.86 | 12.7 | 0.163 | 0.4479 | 0.1 |
| 85 | 6.00 | 12.7 | 0.226 | 0.4171 | 0.1 |
| 86 | 6.18 | 12.6 | 0.188 | 0.4838 | 0.1 |
| 87 | 6.52 | 12.5 | 0.081 | 0.6024 | 0.0 |
| 88 | 6.70 | 12.4 | 0.183 | 0.2220 | 0.1 |
| 89 | 7.11 | 12.3 | 0.267 | 0.5033 | 0.1 |
| 90 | 7.61 | 12.1 | 0.276 | 0.3778 | 0.2 |
| 91 | 8.45 | 11.8 | 0.144 | 0.0973 | 0.2 |
| 92 | 8.55 | 11.7 | 0.113 | 0.0977 | 0.1 |
| 93 | 8.59 | 11.7 | 0.108 | 0.0770 | 0.1 |
| 94 | 8.76 | 11.6 | 0.242 | 0.0647 | 0.7 |
| 95 | 8.82 | 11.6 | 0.281 | 0.0620 | 1.0 |
| 96 | 8.90 | 11.6 | 0.250 | 0.0727 | 0.6 |
| 97 | 8.99 | 11.5 | 0.308 | 0.0825 | 0.8 |
| 98 | 9.17 | 11.5 | 0.196 | 0.1103 | 0.3 |
| 99 | 9.27 | 11.4 | 0.219 | 0.0882 | 0.4 |
| 100 | 9.47 | 11.3 | 0.248 | 0.1364 | 0.3 |
| 101 | 9.57 | 11.3 | 0.245 | 0.1853 | 0.2 |
| 102 | 9.67 | 11.2 | 0.285 | 0.1408 | 0.4 |
| 103 | 9.81 | 11.2 | 0.173 | 0.1151 | 0.2 |
| 104 | 9.96 | 11.1 | 0.128 | 0.1422 | 0.1 |
| 105 | 10.13 | 11.0 | 0.205 | 0.2104 | 0.1 |
| 106 | 10.25 | 11.0 | 0.114 | 0.3253 | 0.0 |
| 107 | 10.62 | 10.8 | 0.151 | 0.1001 | 0.2 |
| 108 | 10.80 | 10.7 | 0.311 | 0.0666 | 1.2 |
| 109 | 10.98 | 10.6 | 0.096 | 0.1794 | 0.0 |
| 110 | 11.09 | 10.6 | 0.147 | 0.1836 | 0.1 |
| 111 | 11.24 | 10.5 | 0.334 | 0.1284 | 0.7 |
| 112 | 11.44 | 10.4 | 0.097 | 0.1377 | 0.0 |
| 113 | 11.84 | 10.2 | 0.147 | 0.1497 | 0.1 |
| 114 | 11.95 | 10.2 | 0.201 | 0.1113 | 0.3 |
| 115 | 12.07 | 10.1 | 0.197 | 0.0817 | 0.3 |
| 116 | 12.61 | 9.9 | 0.138 | 0.1318 | 0.1 |
| 117 | 12.72 | 9.8 | 0.099 | 0.1819 | 0.1 |
| 118 | 16.71 | 7.8 | 0.070 | 0.2448 | 0.0 |
| 119 | 16.83 | 7.7 | 0.082 | 0.1848 | 0.0 |
| 120 | 17.14 | 7.6 | 0.076 | 0.1130 | 0.0 |
| 121 | 21.63 | 5.5 | 0.271 | 0.0610 | 0.5 |
| 122 | 21.81 | 5.4 | 0.278 | 0.0597 | 0.6 |
| 123 | 22.05 | 5.3 | 0.418 | 0.0476 | 1.3 |
| 124 | 22.21 | 5.2 | 0.408 | 0.0529 | 1.2 |
| 125 | 22.35 | 5.2 | 0.404 | 0.0612 | 1.1 |
| 126 | 22.53 | 5.1 | 0.545 | 0.0734 | 1.7 |
| 127 | 23.65 | 4.7 | 0.375 | 0.0980 | 0.5 |
| 128 | 23.86 | 4.6 | 0.407 | 0.0975 | 0.8 |
| 129 | 24.07 | 4.5 | 0.219 | 0.0751 | 0.2 |
| 130 | 24.16 | 4.5 | 0.313 | 0.0671 | 0.9 |
| 131 | 24.28 | 4.4 | 0.272 | 0.0626 | 0.5 |
| 132 | 24.40 | 4.4 | 0.309 | 0.0870 | 0.7 |
| 133 | 24.53 | 4.3 | 0.226 | 0.0872 | 0.2 |
| 134 | 24.60 | 4.3 | 0.229 | 0.1100 | 0.3 |
| 135 | 24.67 | 4.3 | 0.203 | 0.0997 | 0.2 |
| 136 | 24.75 | 4.3 | 0.203 | 0.1054 | 0.3 |
| 137 | 24.83 | 4.2 | 0.284 | 0.0771 | 0.3 |
| 138 | 24.91 | 4.2 | 0.170 | 0.1865 | 0.1 |
| 139 | 25.01 | 4.2 | 0.639 | 0.0800 | 2.0 |
| 140 | 25.42 | 4.0 | 0.455 | 0.1359 | 0.4 |
| 141 | 27.47 | 3.3 | 0.049 | the rule fails | 0.0 |
| 142 | 29.88 | 2.7 | 0.401 | 0.1059 | 1.0 |
| 143 | 30.44 | 2.5 | 0.371 | 0.0410 | 0.7 |
| 144 | 30.71 | 2.5 | 0.534 | 0.0489 | 1.8 |

The heat capacity comes to 1.62 MJ/(m³ K), and the last column to 0.122 W/(m K). The mean mode moves at 0.24 km/s and has a width of 0.21 THz, against a mean spacing between branches of 30.84/144 = 0.21 THz. Weighted by the particle conductivity, the median speed is 1.34 km/s, the median lifetime 3.4 ps and the median mean free path 4.4 nm.

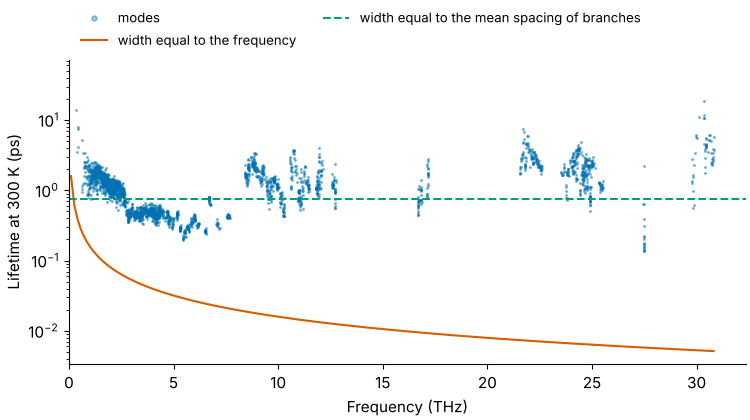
The lifetimes at 300 K of 2,500 modes of ordering F2-5, picked at random from the mesh's distinct wave vectors. Modes below the dashed line overlap their neighbours, as do some above it where branches crowd. Below the solid line a mode would hardly oscillate, and none of those drawn lies there. The short lifetimes in flat branches from 27.5 THz up are probably artefacts of the rule for isotopes, which fails there.

#### The conductivity

Conductivities are in W/(m K). x, y and z are the Cartesian axes in which the conventional cell's unit vectors are a = (1.000, 0.000, 0.000), b = (0.028, 1.000, 0.000), c = (0.270, 0.005, 0.963).

| T (K) | xx | yy | zz | yz | xz | xy | Mean as particles | Mean between branches | Mean in total | Width ÷ frequency, capped at 100%, mean by heat capacity |
| --- | --- | --- | --- | --- | --- | --- | --- | --- | --- | --- |
| 50 | 0.942 | 0.648 | 0.733 | 0.019 | −0.047 | 0.089 | 0.690 | 0.084 | 0.774 | 1.2% |
| 100 | 0.524 | 0.436 | 0.453 | 0.003 | −0.014 | 0.033 | 0.308 | 0.163 | 0.471 | 2.5% |
| 150 | 0.431 | 0.396 | 0.392 | −0.001 | −0.005 | 0.017 | 0.207 | 0.199 | 0.407 | 3.6% |
| 200 | 0.397 | 0.385 | 0.370 | −0.002 | −0.001 | 0.009 | 0.162 | 0.221 | 0.384 | 4.6% |
| 300 | 0.375 | 0.383 | 0.358 | −0.003 | 0.004 | 0.002 | 0.122 | 0.249 | 0.372 | 6.3% |
| 400 | 0.370 | 0.385 | 0.355 | −0.004 | 0.006 | −0.002 | 0.102 | 0.268 | 0.370 | 8.0% |
| 500 | 0.368 | 0.386 | 0.354 | −0.004 | 0.007 | −0.004 | 0.088 | 0.281 | 0.369 | 9.8% |
| 600 | 0.366 | 0.385 | 0.354 | −0.004 | 0.008 | −0.005 | 0.078 | 0.290 | 0.368 | 11.5% |
| 750 | 0.364 | 0.384 | 0.354 | −0.004 | 0.009 | −0.006 | 0.066 | 0.301 | 0.367 | 14.1% |
| 900 | 0.362 | 0.382 | 0.355 | −0.005 | 0.010 | −0.007 | 0.057 | 0.309 | 0.366 | 16.8% |

At 300 K the principal values are 0.356, 0.376 and 0.383, and the terms between branches give 67% of the mean. From 300 to 600 K the mean goes as T to the power −0.01, where particles with a classical heat capacity would give −1. The value at 50 K hangs on few modes, and is the least sure.

With the heat capacity C, the mean conductivity gives the diffusivity κ/C, which sets how fast a change of temperature spreads, and the effusivity √(κC), which sets how much heat a surface takes up.

| T (K) | κ (W/(m K)) | C (MJ/(m³ K)) | Diffusivity (mm²/s) | Effusivity (W √s/(m² K)) |
| --- | --- | --- | --- | --- |
| 100 | 0.471 | 1.09 | 0.433 | 720 |
| 300 | 0.372 | 1.62 | 0.229 | 780 |
| 600 | 0.368 | 1.85 | 0.199 | 820 |

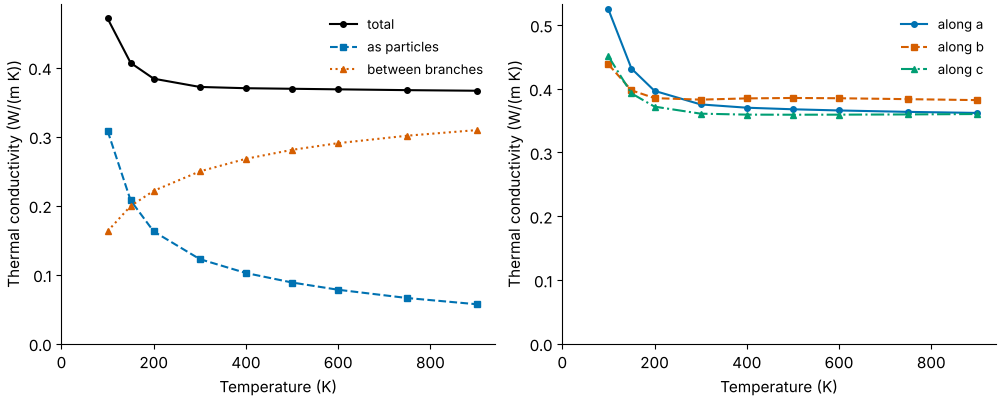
The lattice's thermal conductivity of ordering F2-5, from the first run (on a mesh, with Lorentzian lines), as the mean over directions with its two parts (left), and in total along the conventional cell's axes (right).

#### Which phonons carry it

| Frequency (THz) | Particle conductivity at 300 K (mW/(m K)) |
| --- | --- |
| 0.00 to 1.54 | 81.7 |
| 1.54 to 3.08 | 10.1 |
| 3.08 to 4.63 | 3.4 |
| 4.63 to 6.17 | 0.7 |
| 6.17 to 7.71 | 0.5 |
| 7.71 to 9.25 | 3.9 |
| 9.25 to 10.80 | 2.6 |
| 10.80 to 12.34 | 2.0 |
| 12.34 to 13.88 | 0.2 |
| 13.88 to 15.42 | 0.0 |
| 15.42 to 16.96 | 0.0 |
| 16.96 to 18.51 | 0.0 |
| 18.51 to 20.05 | 0.0 |
| 20.05 to 21.59 | 0.0 |
| 21.59 to 23.13 | 6.4 |
| 23.13 to 24.68 | 4.2 |
| 24.68 to 26.22 | 3.1 |
| 26.22 to 27.76 | 0.0 |
| 27.76 to 29.30 | 0.0 |
| 29.30 to 30.84 | 3.4 |

| Mean free path up to (nm) | Share of the particle conductivity |
| --- | --- |
| 0.060 | 0.2% |
| 0.12 | 1.7% |
| 0.24 | 6.3% |
| 0.48 | 15.3% |
| 0.96 | 26.1% |
| 1.9 | 37.2% |
| 3.9 | 46.2% |
| 7.7 | 62.7% |
| 15 | 82.2% |

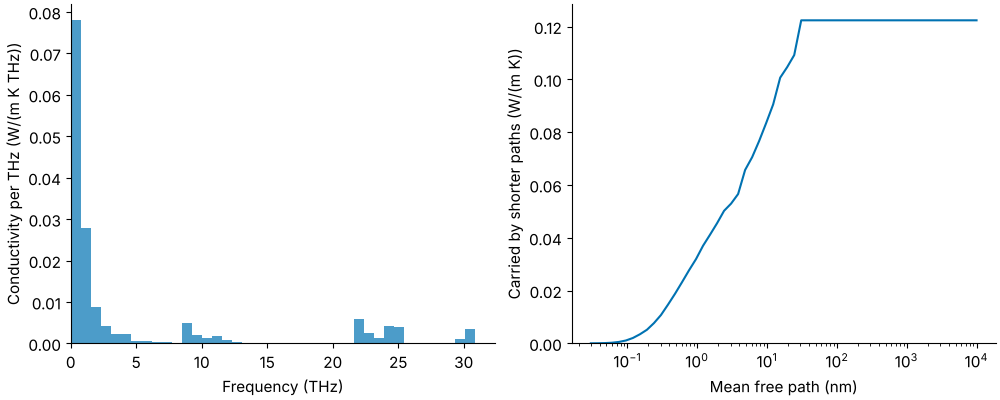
Which phonons of ordering F2-5 carry the particle part of the conductivity at 300 K, by frequency (left) and accumulated over mean free path (right). Half of it comes from under 0.8 THz, and half from paths shorter than 4.4 nm.

Walls a distance L apart add a rate of about v/L to each mode. This is the mean conductivity with them, taking the terms between branches as unchanged, beside that of an isotopically pure crystal.

| T (K) | Large crystal | L = 10 nm | L = 30 nm | L = 100 nm | L = 1,000 nm | No isotopes |
| --- | --- | --- | --- | --- | --- | --- |
| 100 | 0.471 | 0.294 | 0.351 | 0.410 | 0.462 | 0.472 |
| 300 | 0.372 | 0.332 | 0.351 | 0.364 | 0.371 | 0.381 |
| 600 | 0.368 | 0.352 | 0.361 | 0.366 | 0.368 | 0.377 |

#### Convergence

At 300 K, as means over directions in W/(m K):

| Run | Wave vectors | Range of the constants (Å) | As particles | Between branches | Total |
| --- | --- | --- | --- | --- | --- |
| Main | 90 | 5.92 | 0.122 | 0.249 | 0.372 |
| Coarser mesh | 32 | 5.92 | 0.086 | 0.250 | 0.337 |
| Coarser mesh and shorter range | 32 | 4.85 | 0.090 | 0.251 | 0.341 |

The bar below also uses the test against r²SCAN+rVV10 that was made for the thermal expansion, in which the potential's harmonic forces were 1.01 times DFT's, and its anharmonic ones 1.02 times.

The runs' differences give an error bar on the mean at 300 K. Where the finer mesh gives more, what a mesh misses is taken to go as its spacing. The particle part goes as the harmonic constants to the power 3.5, over the square of the cubic ones, and the coherence roughly as the root of the harmonic ones. Scaling each set to match DFT's forces gives the last two rows.

| Source | Arithmetic | Change (W/(m K)) |
| --- | --- | --- |
| Mesh, carried on to an endless one | (0.372 − 0.337)/(∛(90/32) − 1) | 0.085 |
| Range of the constants | 0.341 − 0.337 | 0.004 |
| The potential against DFT, in the particle part | 0.122 × (1.02²/1.01^3.5 − 1) | 0.001 |
| The potential against DFT, in the coherence | 0.249 × (1/√1.01 − 1) | −0.001 |

The root of the sum of their squares is 0.085 W/(m K).

A finite mesh misses the longest sound waves, and relaxation times treat collisions that keep the crystal momentum as if they resisted the flow. Both tend to make the value too low, and leaving out four-phonon scattering and defects makes it too high.

### Ordering F2-16

The structure (48 atoms in the primitive cell) is at rest in the potential, and its harmonic constants come from a supercell of 1872 atoms.

#### How anharmonic it is

Six supercells were drawn at each temperature from the harmonic phonons' own distribution of displacements, with zero-point motion and without modes under 0.3 THz. The measure is the rms of the force that the harmonic constants miss, over the rms of the whole force. The test's supercell is smaller than the phonons', and has harmonic constants of its own. Perturbation theory is taken here to be rough where that passes 0.4.

| T (K) | All atoms | O | Na | P | V | As | Nb | Cs |
| --- | --- | --- | --- | --- | --- | --- | --- | --- |
| 100 | 0.200 | 0.219 | 0.302 | 0.194 | 0.141 | 0.168 | 0.190 | 0.242 |
| 300 | 0.365 | 0.434 | 0.440 | 0.221 | 0.210 | 0.240 | 0.269 | 0.464 |
| 600 | 0.565 | 0.637 | 0.592 | 0.308 | 0.302 | 0.294 | 0.393 | 0.689 |

#### Third-order force constants

Each atom of the primitive cell was moved by ±0.03 Å along each axis, together with each atom within 6.08 Å of it, in a supercell of 192 atoms. That took 75,024 supercells. From the force F on a third atom, Φ = −[F(+,+) − F(+,−) − F(−,+) + F(−,−)]/(4h²), where h is the step. The constants were kept for the 43,014 ordered sets of three atoms, the first in the primitive cell, that all lie within that range of one another. They should not depend on the order of the three, and averaging over the orders changed them by 0.27%. They should also sum to zero over any one atom, since moving the whole crystal costs nothing. The cut-off breaks that rule slightly, and restoring it changed them by 0.37%.

#### Widths

A mode decays into two others, or merges with one, at a rate given by the golden rule, and its width is that rate over 2π. The sum runs over a mesh of 90 wave vectors, of which 46 are distinct, with tetrahedra for the conservation of energy. Natural isotopes add a width that doesn't depend on temperature. Widths here are full widths in THz, and a lifetime is τ = 1/(2π × width). These are the optical modes at Γ. The rule fails for a mode that is wider than its frequency, and overstates the isotopes' width in a flat branch. No separate long-range electric term is added to the phonons, so the splitting of longitudinal from transverse optical modes is missing at Γ and rough near it.

| Mode | THz | Width at 100 K | 300 K | 600 K | From isotopes | Lifetime at 300 K (ps) |
| --- | --- | --- | --- | --- | --- | --- |
| 4 | 0.82 | 0.0306 | 0.0997 | 0.2013 | 0.0000 | 1.60 |
| 5 | 0.97 | 0.0295 | 0.0951 | 0.1917 | 0.0000 | 1.67 |
| 6 | 1.12 | 0.0336 | 0.1180 | 0.2401 | 0.0000 | 1.35 |
| 7 | 1.15 | 0.0224 | 0.0732 | 0.1477 | 0.0000 | 2.17 |
| 8 | 1.18 | 0.0395 | 0.1351 | 0.2740 | 0.0000 | 1.18 |
| 9 | 1.21 | 0.0276 | 0.0906 | 0.1829 | 0.0000 | 1.76 |
| 10 | 1.28 | 0.0319 | 0.1071 | 0.2168 | 0.0000 | 1.49 |
| 11 | 1.32 | 0.0221 | 0.0729 | 0.1473 | 0.0000 | 2.18 |
| 12 | 1.35 | 0.0265 | 0.0871 | 0.1757 | 0.0000 | 1.83 |
| 13 | 1.40 | 0.0299 | 0.0982 | 0.1984 | 0.0000 | 1.62 |
| 14 | 1.44 | 0.0281 | 0.0929 | 0.1876 | 0.0000 | 1.71 |
| 15 | 1.46 | 0.0278 | 0.0915 | 0.1847 | 0.0000 | 1.74 |
| 16 | 1.48 | 0.0259 | 0.0863 | 0.1743 | 0.0000 | 1.85 |
| 17 | 1.53 | 0.0314 | 0.1045 | 0.2113 | 0.0000 | 1.52 |
| 18 | 1.55 | 0.0257 | 0.0839 | 0.1694 | 0.0000 | 1.90 |
| 19 | 1.60 | 0.0349 | 0.1152 | 0.2326 | 0.0000 | 1.38 |
| 20 | 1.62 | 0.0276 | 0.0920 | 0.1860 | 0.0000 | 1.73 |
| 21 | 1.64 | 0.0389 | 0.1264 | 0.2550 | 0.0000 | 1.26 |
| 22 | 1.73 | 0.0325 | 0.1063 | 0.2146 | 0.0000 | 1.50 |
| 23 | 1.76 | 0.0334 | 0.1096 | 0.2212 | 0.0000 | 1.45 |
| 24 | 1.79 | 0.0371 | 0.1211 | 0.2444 | 0.0000 | 1.31 |
| 25 | 1.81 | 0.0282 | 0.0933 | 0.1884 | 0.0000 | 1.71 |
| 26 | 1.83 | 0.0321 | 0.1056 | 0.2132 | 0.0000 | 1.51 |
| 27 | 1.85 | 0.0264 | 0.0872 | 0.1762 | 0.0000 | 1.82 |
| 28 | 1.89 | 0.0290 | 0.0940 | 0.1896 | 0.0000 | 1.69 |
| 29 | 1.90 | 0.0298 | 0.0963 | 0.1940 | 0.0000 | 1.65 |
| 30 | 1.95 | 0.0417 | 0.1337 | 0.2692 | 0.0000 | 1.19 |
| 31 | 1.97 | 0.0383 | 0.1259 | 0.2542 | 0.0000 | 1.26 |
| 32 | 1.99 | 0.0395 | 0.1278 | 0.2575 | 0.0000 | 1.25 |
| 33 | 1.99 | 0.0351 | 0.1129 | 0.2275 | 0.0000 | 1.41 |
| 34 | 2.04 | 0.0362 | 0.1157 | 0.2330 | 0.0000 | 1.38 |
| 35 | 2.10 | 0.0371 | 0.1176 | 0.2366 | 0.0000 | 1.35 |
| 36 | 2.12 | 0.0326 | 0.1044 | 0.2103 | 0.0000 | 1.52 |
| 37 | 2.17 | 0.0401 | 0.1307 | 0.2638 | 0.0000 | 1.22 |
| 38 | 2.20 | 0.0358 | 0.1148 | 0.2313 | 0.0000 | 1.39 |
| 39 | 2.25 | 0.0414 | 0.1322 | 0.2662 | 0.0000 | 1.20 |
| 40 | 2.29 | 0.0523 | 0.1660 | 0.3340 | 0.0000 | 0.959 |
| 41 | 2.32 | 0.0430 | 0.1382 | 0.2784 | 0.0000 | 1.15 |
| 42 | 2.35 | 0.0517 | 0.1611 | 0.3236 | 0.0000 | 0.988 |
| 43 | 2.37 | 0.0480 | 0.1537 | 0.3098 | 0.0000 | 1.04 |
| 44 | 2.44 | 0.0830 | 0.2620 | 0.5273 | 0.0000 | 0.607 |
| 45 | 2.53 | 0.0468 | 0.1461 | 0.2936 | 0.0000 | 1.09 |
| 46 | 2.59 | 0.0561 | 0.1733 | 0.3480 | 0.0000 | 0.918 |
| 47 | 2.64 | 0.0460 | 0.1448 | 0.2912 | 0.0000 | 1.10 |
| 48 | 2.73 | 0.0880 | 0.2694 | 0.5402 | 0.0000 | 0.591 |
| 49 | 2.76 | 0.0805 | 0.2494 | 0.5010 | 0.0000 | 0.638 |
| 50 | 2.80 | 0.1118 | 0.3398 | 0.6810 | 0.0001 | 0.468 |
| 51 | 2.89 | 0.1001 | 0.3041 | 0.6094 | 0.0000 | 0.523 |
| 52 | 3.01 | 0.1208 | 0.3636 | 0.7279 | 0.0001 | 0.438 |
| 53 | 3.02 | 0.1249 | 0.3839 | 0.7703 | 0.0001 | 0.414 |
| 54 | 3.10 | 0.0896 | 0.2740 | 0.5495 | 0.0001 | 0.581 |
| 55 | 3.16 | 0.1481 | 0.4426 | 0.8853 | 0.0001 | 0.360 |
| 56 | 3.23 | 0.0959 | 0.2944 | 0.5908 | 0.0001 | 0.541 |
| 57 | 3.29 | 0.1021 | 0.3153 | 0.6329 | 0.0000 | 0.505 |
| 58 | 3.34 | 0.0826 | 0.2512 | 0.5034 | 0.0000 | 0.634 |
| 59 | 3.39 | 0.1498 | 0.4568 | 0.9157 | 0.0001 | 0.348 |
| 60 | 3.42 | 0.1050 | 0.3242 | 0.6511 | 0.0001 | 0.491 |
| 61 | 3.45 | 0.1041 | 0.3108 | 0.6218 | 0.0001 | 0.512 |
| 62 | 3.53 | 0.0811 | 0.2394 | 0.4783 | 0.0001 | 0.665 |
| 63 | 3.56 | 0.0946 | 0.2815 | 0.5630 | 0.0001 | 0.565 |
| 64 | 3.61 | 0.0966 | 0.2973 | 0.5968 | 0.0002 | 0.535 |
| 65 | 3.71 | 0.0779 | 0.2294 | 0.4581 | 0.0001 | 0.694 |
| 66 | 3.77 | 0.1216 | 0.3594 | 0.7182 | 0.0001 | 0.443 |
| 67 | 3.94 | 0.1086 | 0.3240 | 0.6484 | 0.0000 | 0.491 |
| 68 | 3.97 | 0.1150 | 0.3396 | 0.6786 | 0.0008 | 0.468 |
| 69 | 4.03 | 0.0725 | 0.2145 | 0.4288 | 0.0005 | 0.740 |
| 70 | 4.08 | 0.0996 | 0.2936 | 0.5869 | 0.0001 | 0.542 |
| 71 | 4.18 | 0.1568 | 0.4788 | 0.9605 | 0.0002 | 0.332 |
| 72 | 4.21 | 0.1101 | 0.3459 | 0.6973 | 0.0003 | 0.460 |
| 73 | 4.28 | 0.1227 | 0.3763 | 0.7558 | 0.0002 | 0.423 |
| 74 | 4.32 | 0.1821 | 0.5543 | 1.1121 | 0.0009 | 0.287 |
| 75 | 4.42 | 0.0956 | 0.2873 | 0.5760 | 0.0003 | 0.554 |
| 76 | 4.46 | 0.1176 | 0.3491 | 0.6984 | 0.0004 | 0.455 |
| 77 | 4.50 | 0.1038 | 0.3069 | 0.6137 | 0.0003 | 0.518 |
| 78 | 4.75 | 0.1884 | 0.5642 | 1.1318 | 0.0003 | 0.282 |
| 79 | 4.96 | 0.1243 | 0.3838 | 0.7733 | 0.0002 | 0.415 |
| 80 | 5.15 | 0.1042 | 0.3112 | 0.6248 | 0.0037 | 0.505 |
| 81 | 5.33 | 0.1618 | 0.4777 | 0.9580 | 0.0016 | 0.332 |
| 82 | 5.40 | 0.3034 | 0.9181 | 1.8430 | 0.0000 | 0.173 |
| 83 | 5.71 | 0.1919 | 0.5401 | 1.0742 | 0.0006 | 0.294 |
| 84 | 5.85 | 0.1669 | 0.4800 | 0.9578 | 0.0001 | 0.332 |
| 85 | 5.96 | 0.1496 | 0.4586 | 0.9238 | 0.0000 | 0.347 |
| 86 | 6.07 | 0.1046 | 0.3550 | 0.7262 | 0.0000 | 0.448 |
| 87 | 6.61 | 0.1896 | 0.5278 | 1.0504 | 0.0002 | 0.301 |
| 88 | 6.72 | 0.1051 | 0.2985 | 0.5953 | 0.0000 | 0.533 |
| 89 | 7.08 | 0.1819 | 0.5010 | 0.9946 | 0.0001 | 0.318 |
| 90 | 7.50 | 0.1501 | 0.4039 | 0.8000 | 0.0003 | 0.394 |
| 91 | 8.41 | 0.0373 | 0.0955 | 0.1880 | 0.0000 | 1.67 |
| 92 | 8.56 | 0.0483 | 0.1210 | 0.2374 | 0.0141 | 1.18 |
| 93 | 8.59 | 0.0196 | 0.0518 | 0.1023 | 0.0262 | 2.04 |
| 94 | 8.83 | 0.0239 | 0.0625 | 0.1233 | 0.0037 | 2.41 |
| 95 | 8.89 | 0.0317 | 0.0806 | 0.1584 | 0.0032 | 1.90 |
| 96 | 8.91 | 0.0164 | 0.0423 | 0.0834 | 0.0021 | 3.59 |
| 97 | 9.06 | 0.0274 | 0.0700 | 0.1376 | 0.0015 | 2.23 |
| 98 | 9.24 | 0.0311 | 0.0766 | 0.1500 | 0.0063 | 1.92 |
| 99 | 9.34 | 0.0435 | 0.1111 | 0.2189 | 0.0004 | 1.43 |
| 100 | 9.36 | 0.0559 | 0.1420 | 0.2794 | 0.0065 | 1.07 |
| 101 | 9.54 | 0.0511 | 0.1264 | 0.2476 | 0.0016 | 1.24 |
| 102 | 9.65 | 0.0433 | 0.1106 | 0.2172 | 0.0031 | 1.40 |
| 103 | 9.73 | 0.0304 | 0.0777 | 0.1530 | 0.0020 | 2.00 |
| 104 | 9.92 | 0.0527 | 0.1341 | 0.2637 | 0.0032 | 1.16 |
| 105 | 10.09 | 0.0562 | 0.1397 | 0.2739 | 0.0178 | 1.01 |
| 106 | 10.25 | 0.0553 | 0.1359 | 0.2661 | 0.0000 | 1.17 |
| 107 | 10.73 | 0.0366 | 0.0838 | 0.1624 | 0.0000 | 1.90 |
| 108 | 10.84 | 0.0421 | 0.0988 | 0.1924 | 0.0147 | 1.40 |
| 109 | 10.99 | 0.0370 | 0.0856 | 0.1668 | 0.0007 | 1.84 |
| 110 | 11.21 | 0.0461 | 0.1060 | 0.2059 | 0.0150 | 1.31 |
| 111 | 11.42 | 0.0981 | 0.2125 | 0.4084 | 0.0570 | 0.591 |
| 112 | 11.59 | 0.1398 | 0.2966 | 0.5677 | 0.0406 | 0.472 |
| 113 | 11.73 | 0.0215 | 0.0544 | 0.1101 | 0.0057 | 2.65 |
| 114 | 12.02 | 0.0230 | 0.0706 | 0.1580 | 0.0097 | 1.98 |
| 115 | 12.07 | 0.0405 | 0.0983 | 0.2029 | 0.0076 | 1.50 |
| 116 | 12.17 | 0.0210 | 0.0638 | 0.1386 | 0.0060 | 2.28 |
| 117 | 12.71 | 0.0320 | 0.1530 | 0.3353 | 0.0204 | 0.918 |
| 118 | 16.70 | 0.0413 | 0.0799 | 0.1490 | 0.0674 | 1.08 |
| 119 | 16.83 | 0.0551 | 0.1032 | 0.1914 | 0.1030 | 0.772 |
| 120 | 17.12 | 0.0154 | 0.0318 | 0.0646 | 0.0605 | 1.72 |
| 121 | 21.71 | 0.0093 | 0.0315 | 0.0658 | 0.0000 | 5.05 |
| 122 | 21.82 | 0.0095 | 0.0288 | 0.0592 | 0.0275 | 2.83 |
| 123 | 21.84 | 0.0125 | 0.0403 | 0.0836 | 0.0217 | 2.57 |
| 124 | 22.07 | 0.0088 | 0.0375 | 0.0805 | 0.0116 | 3.24 |
| 125 | 22.22 | 0.0084 | 0.0333 | 0.0708 | 0.0151 | 3.29 |
| 126 | 22.31 | 0.0081 | 0.0301 | 0.0633 | 0.0204 | 3.15 |
| 127 | 23.67 | 0.0272 | 0.0887 | 0.1811 | 0.0122 | 1.58 |
| 128 | 23.94 | 0.0166 | 0.0413 | 0.0807 | 0.0303 | 2.22 |
| 129 | 24.00 | 0.0235 | 0.0592 | 0.1160 | 0.0062 | 2.43 |
| 130 | 24.08 | 0.0733 | 0.1071 | 0.1844 | 0.1407 | 0.642 |
| 131 | 24.19 | 0.0181 | 0.0389 | 0.0741 | 0.0019 | 3.90 |
| 132 | 24.23 | 0.0178 | 0.0478 | 0.0946 | 0.0047 | 3.03 |
| 133 | 24.34 | 0.0245 | 0.0491 | 0.0916 | 0.0098 | 2.71 |
| 134 | 24.52 | 0.0190 | 0.0413 | 0.0784 | 0.0154 | 2.81 |
| 135 | 24.58 | 0.0132 | 0.0313 | 0.0602 | 0.0104 | 3.82 |
| 136 | 24.74 | 0.0185 | 0.0477 | 0.0928 | 0.0344 | 1.94 |
| 137 | 24.76 | 0.0214 | 0.0478 | 0.0902 | 0.0614 | 1.46 |
| 138 | 24.81 | 0.0199 | 0.0473 | 0.0907 | 0.0346 | 1.94 |
| 139 | 24.89 | 0.0313 | 0.0664 | 0.1238 | 0.1234 | 0.839 |
| 140 | 25.37 | 0.0434 | 0.1052 | 0.2018 | 0.0100 | 1.38 |
| 141 | 27.47 | 0.0053 | 0.0249 | 0.0547 | the rule fails | none |
| 142 | 29.95 | 0.0107 | 0.0250 | 0.0475 | 0.0194 | 3.58 |
| 143 | 30.39 | 0.0020 | 0.0039 | 0.0071 | 0.0442 | 3.31 |
| 144 | 30.40 | 0.0062 | 0.0124 | 0.0226 | 0.0443 | 2.81 |

Over the whole mesh at 300 K, with the branches numbered by frequency and the means weighted by heat capacity:

| Branch | Mean THz | Heat capacity (kJ/(m³ K)) | Mean speed (km/s) | Mean width (THz) | Particle conductivity (mW/(m K)) |
| --- | --- | --- | --- | --- | --- |
| 1 | 0.66 | 13.5 | 1.016 | 0.0580 | 31.0 |
| 2 | 0.78 | 13.5 | 0.934 | 0.0622 | 31.8 |
| 3 | 0.90 | 13.5 | 0.672 | 0.0758 | 16.6 |
| 4 | 0.97 | 13.7 | 0.610 | 0.0797 | 8.5 |
| 5 | 1.05 | 13.7 | 0.422 | 0.0853 | 2.3 |
| 6 | 1.10 | 13.6 | 0.396 | 0.0848 | 2.3 |
| 7 | 1.16 | 13.6 | 0.355 | 0.0870 | 1.4 |
| 8 | 1.21 | 13.6 | 0.273 | 0.0875 | 0.9 |
| 9 | 1.25 | 13.6 | 0.264 | 0.0841 | 0.9 |
| 10 | 1.29 | 13.6 | 0.245 | 0.0854 | 0.6 |
| 11 | 1.32 | 13.6 | 0.241 | 0.0846 | 0.6 |
| 12 | 1.36 | 13.6 | 0.192 | 0.0851 | 0.4 |
| 13 | 1.40 | 13.6 | 0.215 | 0.0833 | 0.5 |
| 14 | 1.43 | 13.6 | 0.223 | 0.0850 | 0.6 |
| 15 | 1.47 | 13.6 | 0.244 | 0.0843 | 0.7 |
| 16 | 1.51 | 13.6 | 0.230 | 0.0854 | 0.6 |
| 17 | 1.54 | 13.6 | 0.219 | 0.0899 | 0.5 |
| 18 | 1.57 | 13.6 | 0.181 | 0.0955 | 0.3 |
| 19 | 1.61 | 13.6 | 0.207 | 0.0974 | 0.4 |
| 20 | 1.64 | 13.6 | 0.222 | 0.1018 | 0.4 |
| 21 | 1.67 | 13.6 | 0.209 | 0.0995 | 0.4 |
| 22 | 1.71 | 13.6 | 0.164 | 0.1026 | 0.2 |
| 23 | 1.74 | 13.6 | 0.212 | 0.1041 | 0.4 |
| 24 | 1.77 | 13.6 | 0.217 | 0.1054 | 0.4 |
| 25 | 1.81 | 13.6 | 0.183 | 0.1099 | 0.3 |
| 26 | 1.83 | 13.6 | 0.182 | 0.1169 | 0.3 |
| 27 | 1.87 | 13.6 | 0.192 | 0.1230 | 0.3 |
| 28 | 1.90 | 13.6 | 0.186 | 0.1292 | 0.2 |
| 29 | 1.93 | 13.6 | 0.215 | 0.1294 | 0.3 |
| 30 | 1.96 | 13.6 | 0.189 | 0.1260 | 0.2 |
| 31 | 1.99 | 13.6 | 0.185 | 0.1310 | 0.2 |
| 32 | 2.02 | 13.6 | 0.204 | 0.1257 | 0.3 |
| 33 | 2.05 | 13.6 | 0.177 | 0.1291 | 0.2 |
| 34 | 2.08 | 13.6 | 0.191 | 0.1243 | 0.3 |
| 35 | 2.12 | 13.6 | 0.217 | 0.1243 | 0.3 |
| 36 | 2.15 | 13.5 | 0.203 | 0.1263 | 0.3 |
| 37 | 2.19 | 13.5 | 0.215 | 0.1284 | 0.3 |
| 38 | 2.23 | 13.5 | 0.221 | 0.1265 | 0.4 |
| 39 | 2.27 | 13.5 | 0.199 | 0.1307 | 0.3 |
| 40 | 2.31 | 13.5 | 0.200 | 0.1355 | 0.3 |
| 41 | 2.36 | 13.5 | 0.267 | 0.1415 | 0.5 |
| 42 | 2.40 | 13.5 | 0.238 | 0.1515 | 0.4 |
| 43 | 2.45 | 13.5 | 0.284 | 0.1629 | 0.5 |
| 44 | 2.50 | 13.5 | 0.258 | 0.1774 | 0.3 |
| 45 | 2.56 | 13.5 | 0.283 | 0.1727 | 0.4 |
| 46 | 2.62 | 13.5 | 0.256 | 0.1752 | 0.4 |
| 47 | 2.67 | 13.5 | 0.230 | 0.2094 | 0.2 |
| 48 | 2.76 | 13.5 | 0.255 | 0.2541 | 0.2 |
| 49 | 2.81 | 13.5 | 0.219 | 0.2810 | 0.1 |
| 50 | 2.87 | 13.4 | 0.207 | 0.2993 | 0.1 |
| 51 | 2.94 | 13.4 | 0.176 | 0.3350 | 0.1 |
| 52 | 3.00 | 13.4 | 0.195 | 0.3566 | 0.1 |
| 53 | 3.11 | 13.4 | 0.232 | 0.3446 | 0.1 |
| 54 | 3.17 | 13.4 | 0.189 | 0.3423 | 0.1 |
| 55 | 3.21 | 13.4 | 0.172 | 0.3673 | 0.1 |
| 56 | 3.27 | 13.4 | 0.240 | 0.3598 | 0.1 |
| 57 | 3.33 | 13.4 | 0.219 | 0.3380 | 0.1 |
| 58 | 3.40 | 13.3 | 0.192 | 0.3198 | 0.1 |
| 59 | 3.45 | 13.3 | 0.219 | 0.3397 | 0.1 |
| 60 | 3.49 | 13.3 | 0.248 | 0.3483 | 0.2 |
| 61 | 3.54 | 13.3 | 0.240 | 0.3133 | 0.2 |
| 62 | 3.59 | 13.3 | 0.200 | 0.2965 | 0.1 |
| 63 | 3.65 | 13.3 | 0.268 | 0.3016 | 0.2 |
| 64 | 3.72 | 13.3 | 0.294 | 0.3230 | 0.2 |
| 65 | 3.80 | 13.3 | 0.298 | 0.3094 | 0.3 |
| 66 | 3.88 | 13.3 | 0.266 | 0.3306 | 0.2 |
| 67 | 3.96 | 13.2 | 0.196 | 0.3547 | 0.1 |
| 68 | 4.02 | 13.2 | 0.161 | 0.3282 | 0.1 |
| 69 | 4.07 | 13.2 | 0.199 | 0.3548 | 0.1 |
| 70 | 4.13 | 13.2 | 0.261 | 0.3354 | 0.2 |
| 71 | 4.21 | 13.2 | 0.215 | 0.4015 | 0.1 |
| 72 | 4.27 | 13.2 | 0.216 | 0.3909 | 0.1 |
| 73 | 4.32 | 13.2 | 0.172 | 0.3568 | 0.1 |
| 74 | 4.39 | 13.1 | 0.193 | 0.3691 | 0.1 |
| 75 | 4.44 | 13.1 | 0.218 | 0.3337 | 0.1 |
| 76 | 4.52 | 13.1 | 0.221 | 0.3254 | 0.1 |
| 77 | 4.61 | 13.1 | 0.348 | 0.4038 | 0.3 |
| 78 | 4.78 | 13.0 | 0.210 | 0.4245 | 0.1 |
| 79 | 4.92 | 13.0 | 0.213 | 0.4533 | 0.1 |
| 80 | 5.15 | 12.9 | 0.144 | 0.3354 | 0.0 |
| 81 | 5.31 | 12.9 | 0.090 | 0.5179 | 0.0 |
| 82 | 5.51 | 12.8 | 0.289 | 0.7771 | 0.1 |
| 83 | 5.70 | 12.8 | 0.293 | 0.5787 | 0.1 |
| 84 | 5.87 | 12.7 | 0.174 | 0.4336 | 0.1 |
| 85 | 5.97 | 12.7 | 0.244 | 0.4754 | 0.1 |
| 86 | 6.12 | 12.6 | 0.171 | 0.3485 | 0.1 |
| 87 | 6.61 | 12.5 | 0.077 | 0.5424 | 0.0 |
| 88 | 6.75 | 12.4 | 0.164 | 0.3040 | 0.1 |
| 89 | 7.09 | 12.3 | 0.306 | 0.5280 | 0.2 |
| 90 | 7.55 | 12.1 | 0.285 | 0.3879 | 0.2 |
| 91 | 8.45 | 11.8 | 0.148 | 0.0962 | 0.2 |
| 92 | 8.56 | 11.7 | 0.087 | 0.0991 | 0.1 |
| 93 | 8.60 | 11.7 | 0.108 | 0.0819 | 0.1 |
| 94 | 8.76 | 11.6 | 0.244 | 0.0701 | 0.6 |
| 95 | 8.82 | 11.6 | 0.257 | 0.0663 | 0.8 |
| 96 | 8.90 | 11.6 | 0.235 | 0.0828 | 0.5 |
| 97 | 9.00 | 11.5 | 0.329 | 0.0838 | 1.0 |
| 98 | 9.21 | 11.5 | 0.176 | 0.0704 | 0.3 |
| 99 | 9.37 | 11.4 | 0.120 | 0.1077 | 0.1 |
| 100 | 9.43 | 11.4 | 0.234 | 0.1084 | 0.4 |
| 101 | 9.52 | 11.3 | 0.320 | 0.1142 | 0.6 |
| 102 | 9.64 | 11.3 | 0.302 | 0.1130 | 0.6 |
| 103 | 9.76 | 11.2 | 0.193 | 0.1040 | 0.3 |
| 104 | 9.89 | 11.2 | 0.163 | 0.1434 | 0.1 |
| 105 | 10.09 | 11.1 | 0.134 | 0.1767 | 0.1 |
| 106 | 10.17 | 11.0 | 0.188 | 0.1181 | 0.2 |
| 107 | 10.65 | 10.8 | 0.203 | 0.0750 | 0.4 |
| 108 | 10.81 | 10.7 | 0.136 | 0.0910 | 0.1 |
| 109 | 10.91 | 10.7 | 0.249 | 0.0745 | 0.7 |
| 110 | 11.20 | 10.5 | 0.168 | 0.1186 | 0.2 |
| 111 | 11.42 | 10.4 | 0.067 | 0.2604 | 0.0 |
| 112 | 11.60 | 10.3 | 0.070 | 0.3276 | 0.0 |
| 113 | 11.81 | 10.2 | 0.318 | 0.0675 | 1.1 |
| 114 | 11.98 | 10.2 | 0.186 | 0.0711 | 0.3 |
| 115 | 12.10 | 10.1 | 0.152 | 0.0958 | 0.2 |
| 116 | 12.22 | 10.0 | 0.288 | 0.0943 | 0.6 |
| 117 | 12.70 | 9.8 | 0.054 | 0.2105 | 0.0 |
| 118 | 16.70 | 7.8 | 0.073 | 0.2038 | 0.0 |
| 119 | 16.84 | 7.7 | 0.085 | 0.1514 | 0.0 |
| 120 | 17.13 | 7.6 | 0.079 | 0.1158 | 0.0 |
| 121 | 21.62 | 5.5 | 0.240 | 0.0688 | 0.4 |
| 122 | 21.81 | 5.4 | 0.256 | 0.0644 | 0.5 |
| 123 | 22.04 | 5.3 | 0.365 | 0.0498 | 1.0 |
| 124 | 22.20 | 5.2 | 0.372 | 0.0500 | 1.1 |
| 125 | 22.36 | 5.2 | 0.466 | 0.0608 | 1.3 |
| 126 | 22.54 | 5.1 | 0.614 | 0.0733 | 2.0 |
| 127 | 23.78 | 4.6 | 0.364 | 0.0805 | 0.6 |
| 128 | 23.95 | 4.5 | 0.252 | 0.0902 | 0.2 |
| 129 | 24.09 | 4.5 | 0.205 | 0.1671 | 0.1 |
| 130 | 24.14 | 4.5 | 0.221 | 0.1083 | 0.2 |
| 131 | 24.26 | 4.4 | 0.259 | 0.0800 | 0.4 |
| 132 | 24.36 | 4.4 | 0.346 | 0.0665 | 0.6 |
| 133 | 24.50 | 4.3 | 0.327 | 0.0518 | 0.8 |
| 134 | 24.63 | 4.3 | 0.350 | 0.0559 | 0.7 |
| 135 | 24.72 | 4.3 | 0.208 | 0.0746 | 0.4 |
| 136 | 24.77 | 4.2 | 0.160 | 0.1082 | 0.1 |
| 137 | 24.81 | 4.2 | 0.235 | 0.0951 | 0.2 |
| 138 | 24.89 | 4.2 | 0.201 | 0.1445 | 0.1 |
| 139 | 24.98 | 4.2 | 0.676 | 0.0986 | 2.7 |
| 140 | 25.46 | 4.0 | 0.541 | 0.1220 | 0.6 |
| 141 | 27.48 | 3.3 | 0.050 | the rule fails | 0.0 |
| 142 | 29.90 | 2.7 | 0.401 | 0.1137 | 0.9 |
| 143 | 30.44 | 2.5 | 0.361 | 0.0458 | 0.5 |
| 144 | 30.72 | 2.5 | 0.534 | 0.0511 | 1.7 |

The heat capacity comes to 1.62 MJ/(m³ K), and the last column to 0.142 W/(m K). The mean mode moves at 0.24 km/s and has a width of 0.20 THz, against a mean spacing between branches of 30.86/144 = 0.21 THz. Weighted by the particle conductivity, the median speed is 1.44 km/s, the median lifetime 3.7 ps and the median mean free path 5.5 nm.

#### The conductivity

Conductivities are in W/(m K). x, y and z are the Cartesian axes in which the conventional cell's unit vectors are a = (1.000, 0.000, 0.000), b = (0.030, 1.000, 0.000), c = (0.273, 0.005, 0.962).

| T (K) | xx | yy | zz | yz | xz | xy | Mean as particles | Mean between branches | Mean in total | Width ÷ frequency, capped at 100%, mean by heat capacity |
| --- | --- | --- | --- | --- | --- | --- | --- | --- | --- | --- |
| 50 | 1.079 | 0.891 | 0.846 | 0.035 | −0.035 | 0.075 | 0.860 | 0.079 | 0.939 | 1.0% |
| 100 | 0.573 | 0.527 | 0.495 | 0.010 | −0.010 | 0.026 | 0.372 | 0.160 | 0.532 | 2.3% |
| 150 | 0.463 | 0.452 | 0.420 | 0.005 | −0.002 | 0.012 | 0.248 | 0.197 | 0.445 | 3.3% |
| 200 | 0.420 | 0.425 | 0.393 | 0.003 | 0.001 | 0.005 | 0.192 | 0.220 | 0.412 | 4.2% |
| 300 | 0.390 | 0.408 | 0.376 | 0.000 | 0.005 | −0.002 | 0.142 | 0.249 | 0.391 | 5.9% |
| 400 | 0.380 | 0.403 | 0.372 | −0.001 | 0.007 | −0.005 | 0.117 | 0.268 | 0.385 | 7.5% |
| 500 | 0.375 | 0.400 | 0.369 | −0.002 | 0.009 | −0.007 | 0.100 | 0.281 | 0.382 | 9.1% |
| 600 | 0.371 | 0.398 | 0.368 | −0.003 | 0.010 | −0.008 | 0.088 | 0.291 | 0.379 | 10.7% |
| 750 | 0.368 | 0.394 | 0.367 | −0.003 | 0.011 | −0.009 | 0.074 | 0.302 | 0.376 | 13.1% |
| 900 | 0.365 | 0.391 | 0.366 | −0.003 | 0.011 | −0.009 | 0.063 | 0.311 | 0.374 | 15.6% |

At 300 K the principal values are 0.375, 0.391 and 0.408, and the terms between branches give 64% of the mean. From 300 to 600 K the mean goes as T to the power −0.05, where particles with a classical heat capacity would give −1. The value at 50 K hangs on few modes, and is the least sure.

With the heat capacity C, the mean conductivity gives the diffusivity κ/C, which sets how fast a change of temperature spreads, and the effusivity √(κC), which sets how much heat a surface takes up.

| T (K) | κ (W/(m K)) | C (MJ/(m³ K)) | Diffusivity (mm²/s) | Effusivity (W √s/(m² K)) |
| --- | --- | --- | --- | --- |
| 100 | 0.532 | 1.09 | 0.488 | 760 |
| 300 | 0.391 | 1.62 | 0.241 | 800 |
| 600 | 0.379 | 1.85 | 0.205 | 840 |

#### Which phonons carry it

| Frequency (THz) | Particle conductivity at 300 K (mW/(m K)) |
| --- | --- |
| 0.00 to 1.54 | 99.9 |
| 1.54 to 3.09 | 10.7 |
| 3.09 to 4.63 | 3.4 |
| 4.63 to 6.17 | 0.8 |
| 6.17 to 7.72 | 0.4 |
| 7.72 to 9.26 | 3.6 |
| 9.26 to 10.80 | 2.8 |
| 10.80 to 12.34 | 3.2 |
| 12.34 to 13.89 | 0.0 |
| 13.89 to 15.43 | 0.0 |
| 15.43 to 16.97 | 0.0 |
| 16.97 to 18.52 | 0.0 |
| 18.52 to 20.06 | 0.0 |
| 20.06 to 21.60 | 0.0 |
| 21.60 to 23.15 | 6.3 |
| 23.15 to 24.69 | 3.8 |
| 24.69 to 26.23 | 3.9 |
| 26.23 to 27.77 | 0.0 |
| 27.77 to 29.32 | 0.0 |
| 29.32 to 30.86 | 3.1 |

| Mean free path up to (nm) | Share of the particle conductivity |
| --- | --- |
| 0.12 | 1.4% |
| 0.24 | 4.8% |
| 0.48 | 12.5% |
| 0.96 | 23.2% |
| 1.9 | 34.7% |
| 3.9 | 42.6% |
| 7.7 | 59.3% |
| 15 | 75.8% |

Walls a distance L apart add a rate of about v/L to each mode. This is the mean conductivity with them, taking the terms between branches as unchanged, beside that of an isotopically pure crystal.

| T (K) | Large crystal | L = 10 nm | L = 30 nm | L = 100 nm | L = 1,000 nm | No isotopes |
| --- | --- | --- | --- | --- | --- | --- |
| 100 | 0.532 | 0.306 | 0.376 | 0.451 | 0.520 | 0.533 |
| 300 | 0.391 | 0.341 | 0.365 | 0.381 | 0.390 | 0.399 |
| 600 | 0.379 | 0.359 | 0.370 | 0.376 | 0.379 | 0.385 |

#### Convergence

At 300 K, as means over directions in W/(m K):

| Run | Wave vectors | Range of the constants (Å) | As particles | Between branches | Total |
| --- | --- | --- | --- | --- | --- |
| Main | 90 | 6.08 | 0.142 | 0.249 | 0.391 |
| Coarser mesh | 32 | 6.08 | 0.104 | 0.249 | 0.353 |
| Coarser mesh and shorter range | 32 | 4.99 | 0.104 | 0.250 | 0.354 |

The bar below also uses the test against r²SCAN+rVV10 that was made for the thermal expansion, in which the potential's harmonic forces were 1.00 times DFT's, and its anharmonic ones 1.00 times.

The runs' differences give an error bar on the mean at 300 K. Where the finer mesh gives more, what a mesh misses is taken to go as its spacing. The particle part goes as the harmonic constants to the power 3.5, over the square of the cubic ones, and the coherence roughly as the root of the harmonic ones. Scaling each set to match DFT's forces gives the last two rows.

| Source | Arithmetic | Change (W/(m K)) |
| --- | --- | --- |
| Mesh, carried on to an endless one | (0.391 − 0.353)/(∛(90/32) − 1) | 0.092 |
| Range of the constants | 0.354 − 0.353 | 0.001 |
| The potential against DFT, in the particle part | 0.142 × (1.00²/1.00^3.5 − 1) | 0.000 |
| The potential against DFT, in the coherence | 0.249 × (1/√1.00 − 1) | 0.000 |

The root of the sum of their squares is 0.092 W/(m K).

A finite mesh misses the longest sound waves, and relaxation times treat collisions that keep the crystal momentum as if they resisted the flow. Both tend to make the value too low, and leaving out four-phonon scattering and defects makes it too high.

### Ordering F2-38

The structure (48 atoms in the primitive cell) is at rest in the potential, and its harmonic constants come from a supercell of 1872 atoms.

#### How anharmonic it is

Six supercells were drawn at each temperature from the harmonic phonons' own distribution of displacements, with zero-point motion and without modes under 0.3 THz. The measure is the rms of the force that the harmonic constants miss, over the rms of the whole force. The test's supercell is smaller than the phonons', and has harmonic constants of its own. Perturbation theory is taken here to be rough where that passes 0.4.

| T (K) | All atoms | O | Na | P | V | As | Nb | Cs |
| --- | --- | --- | --- | --- | --- | --- | --- | --- |
| 100 | 0.229 | 0.253 | 0.289 | 0.182 | 0.220 | 0.190 | 0.175 | 0.274 |
| 300 | 0.475 | 0.573 | 0.420 | 0.202 | 0.286 | 0.331 | 0.336 | 0.493 |
| 600 | 0.759 | 0.810 | 0.540 | 0.274 | 0.357 | 0.415 | 0.496 | 0.892 |

#### Third-order force constants

Each atom of the primitive cell was moved by ±0.03 Å along each axis, together with each atom within 6.06 Å of it, in a supercell of 192 atoms. That took 74,376 supercells. From the force F on a third atom, Φ = −[F(+,+) − F(+,−) − F(−,+) + F(−,−)]/(4h²), where h is the step. The constants were kept for the 42,282 ordered sets of three atoms, the first in the primitive cell, that all lie within that range of one another. They should not depend on the order of the three, and averaging over the orders changed them by 0.28%. They should also sum to zero over any one atom, since moving the whole crystal costs nothing. The cut-off breaks that rule slightly, and restoring it changed them by 0.36%.

#### Widths

A mode decays into two others, or merges with one, at a rate given by the golden rule, and its width is that rate over 2π. The sum runs over a mesh of 90 wave vectors, of which 46 are distinct, with tetrahedra for the conservation of energy. Natural isotopes add a width that doesn't depend on temperature. Widths here are full widths in THz, and a lifetime is τ = 1/(2π × width). These are the optical modes at Γ. The rule fails for a mode that is wider than its frequency, and overstates the isotopes' width in a flat branch. No separate long-range electric term is added to the phonons, so the splitting of longitudinal from transverse optical modes is missing at Γ and rough near it.

| Mode | THz | Width at 100 K | 300 K | 600 K | From isotopes | Lifetime at 300 K (ps) |
| --- | --- | --- | --- | --- | --- | --- |
| 4 | 0.74 | 0.2320 | 0.7174 | overdamped | 0.0000 | 0.222 |
| 5 | 0.80 | 0.5551 | overdamped | overdamped | 0.0000 | overdamped |
| 6 | 0.88 | 0.0701 | 0.2209 | 0.4442 | 0.0000 | 0.720 |
| 7 | 0.93 | 0.1911 | 0.5901 | overdamped | 0.0000 | 0.270 |
| 8 | 1.02 | 0.0738 | 0.2328 | 0.4681 | 0.0000 | 0.684 |
| 9 | 1.06 | 0.0599 | 0.1886 | 0.3792 | 0.0000 | 0.844 |
| 10 | 1.13 | 0.0850 | 0.2668 | 0.5361 | 0.0000 | 0.597 |
| 11 | 1.19 | 0.0763 | 0.2398 | 0.4820 | 0.0000 | 0.664 |
| 12 | 1.27 | 0.0659 | 0.2074 | 0.4170 | 0.0000 | 0.767 |
| 13 | 1.28 | 0.2271 | 0.6878 | overdamped | 0.0000 | 0.231 |
| 14 | 1.30 | 0.1012 | 0.3142 | 0.6307 | 0.0000 | 0.506 |
| 15 | 1.35 | 0.1695 | 0.5160 | 1.0335 | 0.0000 | 0.308 |
| 16 | 1.37 | 0.2359 | 0.7132 | overdamped | 0.0000 | 0.223 |
| 17 | 1.44 | 0.1734 | 0.5268 | 1.0550 | 0.0000 | 0.302 |
| 18 | 1.49 | 0.0677 | 0.2119 | 0.4256 | 0.0000 | 0.751 |
| 19 | 1.54 | 0.0921 | 0.2851 | 0.5722 | 0.0000 | 0.558 |
| 20 | 1.57 | 0.1588 | 0.4843 | 0.9704 | 0.0000 | 0.329 |
| 21 | 1.58 | 0.0614 | 0.1945 | 0.3913 | 0.0000 | 0.818 |
| 22 | 1.60 | 0.4561 | 1.3641 | overdamped | 0.0000 | 0.117 |
| 23 | 1.67 | 0.0547 | 0.1716 | 0.3448 | 0.0000 | 0.928 |
| 24 | 1.69 | 0.1065 | 0.3263 | 0.6542 | 0.0000 | 0.488 |
| 25 | 1.71 | 0.0622 | 0.1928 | 0.3870 | 0.0000 | 0.825 |
| 26 | 1.78 | 0.1109 | 0.3420 | 0.6861 | 0.0000 | 0.465 |
| 27 | 1.80 | 0.0730 | 0.2277 | 0.4573 | 0.0000 | 0.699 |
| 28 | 1.82 | 0.1529 | 0.4647 | 0.9307 | 0.0000 | 0.343 |
| 29 | 1.84 | 0.0908 | 0.2820 | 0.5661 | 0.0000 | 0.564 |
| 30 | 1.86 | 0.2350 | 0.7055 | 1.4113 | 0.0000 | 0.226 |
| 31 | 1.92 | 0.0862 | 0.2650 | 0.5315 | 0.0000 | 0.601 |
| 32 | 1.95 | 0.1085 | 0.3331 | 0.6680 | 0.0000 | 0.478 |
| 33 | 1.98 | 0.0602 | 0.1875 | 0.3766 | 0.0000 | 0.849 |
| 34 | 2.02 | 0.0798 | 0.2475 | 0.4968 | 0.0000 | 0.643 |
| 35 | 2.08 | 0.1934 | 0.5864 | 1.1743 | 0.0000 | 0.271 |
| 36 | 2.12 | 0.1242 | 0.3776 | 0.7566 | 0.0000 | 0.421 |
| 37 | 2.15 | 0.0746 | 0.2311 | 0.4639 | 0.0000 | 0.689 |
| 38 | 2.16 | 0.0559 | 0.1761 | 0.3542 | 0.0000 | 0.904 |
| 39 | 2.21 | 0.0874 | 0.2680 | 0.5374 | 0.0000 | 0.594 |
| 40 | 2.25 | 0.1302 | 0.3940 | 0.7888 | 0.0000 | 0.404 |
| 41 | 2.26 | 0.1052 | 0.3213 | 0.6439 | 0.0000 | 0.495 |
| 42 | 2.33 | 0.1045 | 0.3192 | 0.6397 | 0.0000 | 0.499 |
| 43 | 2.33 | 0.1276 | 0.3898 | 0.7815 | 0.0000 | 0.408 |
| 44 | 2.36 | 0.0743 | 0.2321 | 0.4663 | 0.0000 | 0.686 |
| 45 | 2.42 | 0.1004 | 0.3067 | 0.6147 | 0.0000 | 0.519 |
| 46 | 2.53 | 0.0853 | 0.2613 | 0.5243 | 0.0000 | 0.609 |
| 47 | 2.57 | 0.1207 | 0.3675 | 0.7365 | 0.0000 | 0.433 |
| 48 | 2.60 | 0.0767 | 0.2338 | 0.4687 | 0.0000 | 0.681 |
| 49 | 2.69 | 0.2007 | 0.5998 | 1.1996 | 0.0000 | 0.265 |
| 50 | 2.72 | 0.1085 | 0.3310 | 0.6642 | 0.0000 | 0.481 |
| 51 | 2.75 | 0.1559 | 0.4732 | 0.9480 | 0.0000 | 0.336 |
| 52 | 2.89 | 0.1276 | 0.3852 | 0.7714 | 0.0000 | 0.413 |
| 53 | 2.96 | 0.1286 | 0.3901 | 0.7814 | 0.0000 | 0.408 |
| 54 | 2.98 | 0.1419 | 0.4239 | 0.8478 | 0.0002 | 0.375 |
| 55 | 3.07 | 0.1528 | 0.4601 | 0.9211 | 0.0001 | 0.346 |
| 56 | 3.18 | 0.1359 | 0.4064 | 0.8130 | 0.0000 | 0.392 |
| 57 | 3.22 | 0.1339 | 0.4052 | 0.8120 | 0.0001 | 0.393 |
| 58 | 3.32 | 0.1316 | 0.3953 | 0.7913 | 0.0004 | 0.402 |
| 59 | 3.35 | 0.1400 | 0.4237 | 0.8487 | 0.0001 | 0.376 |
| 60 | 3.36 | 0.1463 | 0.4357 | 0.8713 | 0.0001 | 0.365 |
| 61 | 3.40 | 0.1364 | 0.4008 | 0.8002 | 0.0000 | 0.397 |
| 62 | 3.42 | 0.1339 | 0.4018 | 0.8042 | 0.0002 | 0.396 |
| 63 | 3.53 | 0.1195 | 0.3609 | 0.7233 | 0.0001 | 0.441 |
| 64 | 3.56 | 0.1061 | 0.3159 | 0.6318 | 0.0002 | 0.504 |
| 65 | 3.60 | 0.0974 | 0.2903 | 0.5808 | 0.0003 | 0.548 |
| 66 | 3.66 | 0.1184 | 0.3534 | 0.7072 | 0.0001 | 0.450 |
| 67 | 3.76 | 0.0964 | 0.2887 | 0.5778 | 0.0001 | 0.551 |
| 68 | 3.85 | 0.1106 | 0.3281 | 0.6560 | 0.0001 | 0.485 |
| 69 | 3.90 | 0.1074 | 0.3193 | 0.6387 | 0.0001 | 0.498 |
| 70 | 3.97 | 0.1486 | 0.4420 | 0.8843 | 0.0002 | 0.360 |
| 71 | 4.17 | 0.1460 | 0.4386 | 0.8791 | 0.0006 | 0.362 |
| 72 | 4.24 | 0.1055 | 0.3078 | 0.6145 | 0.0000 | 0.517 |
| 73 | 4.29 | 0.0992 | 0.2924 | 0.5842 | 0.0002 | 0.544 |
| 74 | 4.37 | 0.1362 | 0.4166 | 0.8366 | 0.0002 | 0.382 |
| 75 | 4.50 | 0.1308 | 0.4044 | 0.8135 | 0.0006 | 0.393 |
| 76 | 4.55 | 0.1217 | 0.3765 | 0.7585 | 0.0003 | 0.422 |
| 77 | 4.68 | 0.1300 | 0.3964 | 0.7955 | 0.0002 | 0.401 |
| 78 | 4.96 | 0.0981 | 0.2909 | 0.5837 | 0.0015 | 0.544 |
| 79 | 5.05 | 0.1189 | 0.3521 | 0.7046 | 0.0011 | 0.451 |
| 80 | 5.21 | 0.1341 | 0.3809 | 0.7585 | 0.0048 | 0.413 |
| 81 | 5.35 | 0.1068 | 0.3155 | 0.6317 | 0.0000 | 0.504 |
| 82 | 5.55 | 0.2077 | 0.6711 | 1.3606 | 0.0000 | 0.237 |
| 83 | 5.91 | 0.2368 | 0.7105 | 1.4288 | 0.0000 | 0.224 |
| 84 | 6.22 | 0.1526 | 0.4659 | 0.9357 | 0.0000 | 0.342 |
| 85 | 6.23 | 0.1537 | 0.4644 | 0.9313 | 0.0000 | 0.343 |
| 86 | 6.44 | 0.1126 | 0.3289 | 0.6578 | 0.0000 | 0.484 |
| 87 | 6.76 | 0.1307 | 0.3761 | 0.7506 | 0.0000 | 0.423 |
| 88 | 6.98 | 0.1604 | 0.4561 | 0.9082 | 0.0000 | 0.349 |
| 89 | 7.39 | 0.1622 | 0.4427 | 0.8783 | 0.0004 | 0.359 |
| 90 | 7.62 | 0.1310 | 0.3722 | 0.7416 | 0.0000 | 0.428 |
| 91 | 8.37 | 0.0522 | 0.1402 | 0.2774 | 0.0013 | 1.12 |
| 92 | 8.41 | 0.0369 | 0.1035 | 0.2057 | 0.0000 | 1.54 |
| 93 | 8.54 | 0.0460 | 0.1184 | 0.2331 | 0.0252 | 1.11 |
| 94 | 8.77 | 0.0450 | 0.1163 | 0.2289 | 0.0107 | 1.25 |
| 95 | 8.94 | 0.0371 | 0.1000 | 0.1979 | 0.0041 | 1.53 |
| 96 | 9.08 | 0.0580 | 0.1554 | 0.3070 | 0.0012 | 1.02 |
| 97 | 9.13 | 0.0558 | 0.1486 | 0.2935 | 0.0045 | 1.04 |
| 98 | 9.26 | 0.0413 | 0.1084 | 0.2137 | 0.0042 | 1.41 |
| 99 | 9.41 | 0.0290 | 0.0813 | 0.1619 | 0.0062 | 1.82 |
| 100 | 9.53 | 0.0678 | 0.1690 | 0.3310 | 0.0073 | 0.903 |
| 101 | 9.67 | 0.0788 | 0.2136 | 0.4237 | 0.0017 | 0.739 |
| 102 | 9.75 | 0.0455 | 0.1237 | 0.2455 | 0.0012 | 1.27 |
| 103 | 9.80 | 0.0356 | 0.0998 | 0.1990 | 0.0056 | 1.51 |
| 104 | 9.83 | 0.0413 | 0.1136 | 0.2257 | 0.0021 | 1.38 |
| 105 | 9.96 | 0.0358 | 0.0958 | 0.1896 | 0.0020 | 1.63 |
| 106 | 10.13 | 0.1353 | 0.3138 | 0.6091 | 0.0084 | 0.494 |
| 107 | 10.50 | 0.0457 | 0.1080 | 0.2102 | 0.0001 | 1.47 |
| 108 | 10.82 | 0.0243 | 0.0635 | 0.1253 | 0.0072 | 2.25 |
| 109 | 10.97 | 0.0305 | 0.0748 | 0.1461 | 0.0006 | 2.11 |
| 110 | 11.13 | 0.0296 | 0.0718 | 0.1402 | 0.0002 | 2.21 |
| 111 | 11.22 | 0.0462 | 0.1051 | 0.2032 | 0.0003 | 1.51 |
| 112 | 11.59 | 0.0592 | 0.1378 | 0.2681 | 0.0010 | 1.15 |
| 113 | 11.86 | 0.0199 | 0.0646 | 0.1351 | 0.0019 | 2.39 |
| 114 | 11.99 | 0.0430 | 0.1142 | 0.2357 | 0.0202 | 1.18 |
| 115 | 12.01 | 0.0223 | 0.0664 | 0.1436 | 0.0094 | 2.10 |
| 116 | 12.45 | 0.0585 | 0.1579 | 0.3307 | 0.0071 | 0.965 |
| 117 | 12.67 | 0.0368 | 0.1328 | 0.2797 | 0.0154 | 1.07 |
| 118 | 16.59 | 0.0681 | 0.1317 | 0.2454 | 0.0630 | 0.817 |
| 119 | 16.83 | 0.0771 | 0.1405 | 0.2591 | 0.0872 | 0.699 |
| 120 | 17.25 | 0.0122 | 0.0253 | 0.0495 | 0.0800 | 1.51 |
| 121 | 21.67 | 0.0143 | 0.0589 | 0.1263 | 0.0834 | 1.12 |
| 122 | 21.97 | 0.0121 | 0.0458 | 0.0967 | 0.0145 | 2.64 |
| 123 | 21.97 | 0.0124 | 0.0487 | 0.1031 | 0.0244 | 2.18 |
| 124 | 22.20 | 0.0171 | 0.0599 | 0.1246 | 0.0338 | 1.70 |
| 125 | 22.23 | 0.0299 | 0.0928 | 0.1876 | 0.0330 | 1.27 |
| 126 | 22.73 | 0.0304 | 0.1035 | 0.2129 | 0.0000 | 1.54 |
| 127 | 23.66 | 0.0410 | 0.1415 | 0.2910 | 0.0038 | 1.10 |
| 128 | 23.90 | 0.0215 | 0.0640 | 0.1288 | 0.0054 | 2.30 |
| 129 | 23.93 | 0.0216 | 0.0677 | 0.1372 | 0.0494 | 1.36 |
| 130 | 23.97 | 0.0379 | 0.0766 | 0.1437 | 0.0110 | 1.82 |
| 131 | 24.14 | 0.0545 | 0.0991 | 0.1815 | 0.0378 | 1.16 |
| 132 | 24.28 | 0.0446 | 0.0922 | 0.1736 | 0.0202 | 1.42 |
| 133 | 24.37 | 0.0126 | 0.0365 | 0.0728 | 0.0056 | 3.78 |
| 134 | 24.43 | 0.1543 | 0.2551 | 0.4548 | 0.0270 | 0.564 |
| 135 | 24.58 | 0.0404 | 0.0877 | 0.1659 | 0.0107 | 1.62 |
| 136 | 24.70 | 0.0220 | 0.0560 | 0.1090 | 0.0430 | 1.61 |
| 137 | 24.85 | 0.0624 | 0.1384 | 0.2620 | 0.0335 | 0.926 |
| 138 | 24.88 | 0.0530 | 0.1140 | 0.2133 | 0.0504 | 0.968 |
| 139 | 24.90 | 0.0787 | 0.1711 | 0.3208 | 0.1395 | 0.512 |
| 140 | 25.29 | 0.0642 | 0.1653 | 0.3212 | 0.0056 | 0.931 |
| 141 | 27.59 | 0.0083 | 0.0381 | 0.0835 | the rule fails | none |
| 142 | 29.91 | 0.0250 | 0.0637 | 0.1236 | 0.0237 | 1.82 |
| 143 | 30.36 | 0.0230 | 0.0503 | 0.0941 | 0.0070 | 2.78 |
| 144 | 30.79 | 0.0255 | 0.0561 | 0.1049 | 0.0000 | 2.84 |

Over the whole mesh at 300 K, with the branches numbered by frequency and the means weighted by heat capacity:

| Branch | Mean THz | Heat capacity (kJ/(m³ K)) | Mean speed (km/s) | Mean width (THz) | Particle conductivity (mW/(m K)) |
| --- | --- | --- | --- | --- | --- |
| 1 | 0.53 | 13.5 | 0.729 | overdamped | 6.8 |
| 2 | 0.66 | 13.5 | 0.865 | 0.3845 | 6.4 |
| 3 | 0.77 | 13.5 | 0.598 | 0.6070 | 4.1 |
| 4 | 0.86 | 13.6 | 0.401 | 0.5508 | 0.4 |
| 5 | 0.92 | 13.6 | 0.454 | 0.4685 | 0.6 |
| 6 | 0.98 | 13.6 | 0.412 | 0.3766 | 0.5 |
| 7 | 1.05 | 13.6 | 0.384 | 0.2759 | 0.5 |
| 8 | 1.11 | 13.6 | 0.392 | 0.2875 | 0.9 |
| 9 | 1.16 | 13.6 | 0.352 | 0.3473 | 0.4 |
| 10 | 1.21 | 13.6 | 0.298 | 0.3690 | 0.3 |
| 11 | 1.25 | 13.6 | 0.240 | 0.3520 | 0.2 |
| 12 | 1.28 | 13.6 | 0.257 | 0.3390 | 0.2 |
| 13 | 1.32 | 13.6 | 0.230 | 0.3828 | 0.2 |
| 14 | 1.35 | 13.6 | 0.237 | 0.4548 | 0.2 |
| 15 | 1.39 | 13.6 | 0.217 | 0.4665 | 0.1 |
| 16 | 1.43 | 13.6 | 0.212 | 0.5383 | 0.1 |
| 17 | 1.46 | 13.6 | 0.210 | 0.5299 | 0.1 |
| 18 | 1.50 | 13.6 | 0.218 | 0.5283 | 0.1 |
| 19 | 1.54 | 13.6 | 0.251 | 0.5466 | 0.1 |
| 20 | 1.58 | 13.6 | 0.198 | 0.4957 | 0.1 |
| 21 | 1.61 | 13.6 | 0.215 | 0.5414 | 0.1 |
| 22 | 1.65 | 13.6 | 0.226 | 0.4859 | 0.1 |
| 23 | 1.69 | 13.6 | 0.232 | 0.4487 | 0.1 |
| 24 | 1.73 | 13.6 | 0.243 | 0.4693 | 0.1 |
| 25 | 1.76 | 13.6 | 0.201 | 0.4033 | 0.1 |
| 26 | 1.80 | 13.6 | 0.193 | 0.3374 | 0.1 |
| 27 | 1.83 | 13.6 | 0.215 | 0.3075 | 0.1 |
| 28 | 1.86 | 13.6 | 0.229 | 0.3833 | 0.1 |
| 29 | 1.89 | 13.6 | 0.202 | 0.3532 | 0.1 |
| 30 | 1.92 | 13.6 | 0.209 | 0.3470 | 0.1 |
| 31 | 1.95 | 13.6 | 0.205 | 0.2861 | 0.1 |
| 32 | 1.99 | 13.6 | 0.193 | 0.3245 | 0.1 |
| 33 | 2.02 | 13.6 | 0.203 | 0.3491 | 0.1 |
| 34 | 2.05 | 13.5 | 0.215 | 0.3479 | 0.1 |
| 35 | 2.09 | 13.5 | 0.208 | 0.3283 | 0.1 |
| 36 | 2.12 | 13.5 | 0.209 | 0.3118 | 0.1 |
| 37 | 2.15 | 13.5 | 0.193 | 0.2746 | 0.1 |
| 38 | 2.19 | 13.5 | 0.220 | 0.3070 | 0.1 |
| 39 | 2.22 | 13.5 | 0.209 | 0.3011 | 0.1 |
| 40 | 2.25 | 13.5 | 0.198 | 0.3178 | 0.1 |
| 41 | 2.28 | 13.5 | 0.197 | 0.2967 | 0.1 |
| 42 | 2.33 | 13.5 | 0.191 | 0.3079 | 0.1 |
| 43 | 2.37 | 13.5 | 0.210 | 0.3120 | 0.1 |
| 44 | 2.41 | 13.5 | 0.268 | 0.3126 | 0.3 |
| 45 | 2.46 | 13.5 | 0.248 | 0.3079 | 0.2 |
| 46 | 2.52 | 13.5 | 0.280 | 0.3200 | 0.2 |
| 47 | 2.56 | 13.5 | 0.298 | 0.3402 | 0.3 |
| 48 | 2.62 | 13.5 | 0.201 | 0.3809 | 0.1 |
| 49 | 2.70 | 13.5 | 0.214 | 0.3530 | 0.1 |
| 50 | 2.77 | 13.5 | 0.231 | 0.3670 | 0.1 |
| 51 | 2.85 | 13.4 | 0.218 | 0.4277 | 0.1 |
| 52 | 2.93 | 13.4 | 0.194 | 0.4160 | 0.1 |
| 53 | 2.99 | 13.4 | 0.156 | 0.4923 | 0.0 |
| 54 | 3.05 | 13.4 | 0.237 | 0.4150 | 0.1 |
| 55 | 3.12 | 13.4 | 0.192 | 0.4111 | 0.1 |
| 56 | 3.21 | 13.4 | 0.194 | 0.4248 | 0.1 |
| 57 | 3.26 | 13.4 | 0.214 | 0.3899 | 0.1 |
| 58 | 3.31 | 13.4 | 0.197 | 0.3853 | 0.1 |
| 59 | 3.37 | 13.3 | 0.211 | 0.3992 | 0.1 |
| 60 | 3.43 | 13.3 | 0.234 | 0.3840 | 0.1 |
| 61 | 3.48 | 13.3 | 0.245 | 0.3895 | 0.1 |
| 62 | 3.54 | 13.3 | 0.245 | 0.3783 | 0.1 |
| 63 | 3.60 | 13.3 | 0.248 | 0.3848 | 0.1 |
| 64 | 3.65 | 13.3 | 0.277 | 0.3655 | 0.2 |
| 65 | 3.72 | 13.3 | 0.252 | 0.3630 | 0.2 |
| 66 | 3.78 | 13.3 | 0.267 | 0.3694 | 0.2 |
| 67 | 3.87 | 13.2 | 0.346 | 0.3534 | 0.3 |
| 68 | 3.93 | 13.2 | 0.283 | 0.3727 | 0.2 |
| 69 | 3.99 | 13.2 | 0.292 | 0.3547 | 0.2 |
| 70 | 4.08 | 13.2 | 0.293 | 0.3459 | 0.2 |
| 71 | 4.18 | 13.2 | 0.254 | 0.3665 | 0.1 |
| 72 | 4.28 | 13.1 | 0.268 | 0.3602 | 0.2 |
| 73 | 4.39 | 13.1 | 0.268 | 0.3593 | 0.2 |
| 74 | 4.45 | 13.1 | 0.250 | 0.3836 | 0.1 |
| 75 | 4.52 | 13.1 | 0.183 | 0.4186 | 0.1 |
| 76 | 4.60 | 13.1 | 0.188 | 0.3724 | 0.1 |
| 77 | 4.70 | 13.0 | 0.381 | 0.4113 | 0.3 |
| 78 | 4.97 | 13.0 | 0.192 | 0.3311 | 0.1 |
| 79 | 5.05 | 13.0 | 0.203 | 0.3334 | 0.1 |
| 80 | 5.20 | 12.9 | 0.106 | 0.3562 | 0.0 |
| 81 | 5.27 | 12.9 | 0.159 | 0.3415 | 0.1 |
| 82 | 5.63 | 12.8 | 0.260 | 0.6055 | 0.1 |
| 83 | 5.97 | 12.7 | 0.277 | 0.6498 | 0.1 |
| 84 | 6.16 | 12.6 | 0.247 | 0.5044 | 0.1 |
| 85 | 6.24 | 12.6 | 0.260 | 0.4297 | 0.1 |
| 86 | 6.49 | 12.5 | 0.144 | 0.3152 | 0.1 |
| 87 | 6.73 | 12.4 | 0.165 | 0.3640 | 0.1 |
| 88 | 7.04 | 12.3 | 0.312 | 0.4549 | 0.2 |
| 89 | 7.40 | 12.2 | 0.232 | 0.4555 | 0.1 |
| 90 | 7.67 | 12.1 | 0.183 | 0.4139 | 0.1 |
| 91 | 8.32 | 11.8 | 0.155 | 0.1483 | 0.1 |
| 92 | 8.47 | 11.8 | 0.148 | 0.1259 | 0.1 |
| 93 | 8.55 | 11.7 | 0.132 | 0.1253 | 0.1 |
| 94 | 8.77 | 11.6 | 0.115 | 0.1080 | 0.1 |
| 95 | 8.88 | 11.6 | 0.253 | 0.1089 | 0.4 |
| 96 | 8.98 | 11.5 | 0.348 | 0.1132 | 0.8 |
| 97 | 9.09 | 11.5 | 0.263 | 0.1093 | 0.5 |
| 98 | 9.25 | 11.4 | 0.205 | 0.1183 | 0.3 |
| 99 | 9.42 | 11.4 | 0.119 | 0.1004 | 0.1 |
| 100 | 9.54 | 11.3 | 0.168 | 0.1544 | 0.1 |
| 101 | 9.63 | 11.3 | 0.206 | 0.1536 | 0.2 |
| 102 | 9.71 | 11.2 | 0.189 | 0.1406 | 0.2 |
| 103 | 9.80 | 11.2 | 0.145 | 0.1292 | 0.1 |
| 104 | 9.86 | 11.2 | 0.212 | 0.1271 | 0.2 |
| 105 | 9.95 | 11.1 | 0.242 | 0.1140 | 0.3 |
| 106 | 10.12 | 11.0 | 0.241 | 0.2632 | 0.2 |
| 107 | 10.57 | 10.8 | 0.204 | 0.0923 | 0.3 |
| 108 | 10.75 | 10.7 | 0.286 | 0.0837 | 0.8 |
| 109 | 10.87 | 10.7 | 0.248 | 0.0668 | 0.7 |
| 110 | 10.99 | 10.6 | 0.387 | 0.0641 | 1.7 |
| 111 | 11.29 | 10.5 | 0.213 | 0.1485 | 0.2 |
| 112 | 11.53 | 10.4 | 0.203 | 0.1891 | 0.1 |
| 113 | 11.87 | 10.2 | 0.076 | 0.1243 | 0.0 |
| 114 | 12.00 | 10.1 | 0.100 | 0.1047 | 0.1 |
| 115 | 12.10 | 10.1 | 0.250 | 0.0970 | 0.4 |
| 116 | 12.42 | 9.9 | 0.262 | 0.1725 | 0.3 |
| 117 | 12.68 | 9.8 | 0.072 | 0.1813 | 0.0 |
| 118 | 16.59 | 7.8 | 0.084 | 0.1873 | 0.0 |
| 119 | 16.84 | 7.7 | 0.086 | 0.2066 | 0.0 |
| 120 | 17.25 | 7.5 | 0.081 | 0.1012 | 0.0 |
| 121 | 21.67 | 5.5 | 0.245 | 0.1654 | 0.2 |
| 122 | 22.00 | 5.3 | 0.171 | 0.0829 | 0.2 |
| 123 | 22.11 | 5.3 | 0.350 | 0.0636 | 0.6 |
| 124 | 22.23 | 5.2 | 0.341 | 0.0815 | 0.5 |
| 125 | 22.42 | 5.1 | 0.371 | 0.0841 | 0.6 |
| 126 | 22.93 | 4.9 | 0.431 | 0.1843 | 0.4 |
| 127 | 23.74 | 4.6 | 0.418 | 0.1112 | 0.6 |
| 128 | 23.92 | 4.6 | 0.181 | 0.1422 | 0.1 |
| 129 | 24.03 | 4.5 | 0.249 | 0.1276 | 0.2 |
| 130 | 24.15 | 4.5 | 0.287 | 0.1053 | 0.4 |
| 131 | 24.29 | 4.4 | 0.267 | 0.1417 | 0.4 |
| 132 | 24.39 | 4.4 | 0.362 | 0.1461 | 0.3 |
| 133 | 24.49 | 4.3 | 0.360 | 0.1681 | 0.4 |
| 134 | 24.61 | 4.3 | 0.334 | 0.1084 | 0.7 |
| 135 | 24.70 | 4.3 | 0.265 | 0.1173 | 0.2 |
| 136 | 24.81 | 4.2 | 0.276 | 0.1199 | 0.2 |
| 137 | 24.88 | 4.2 | 0.189 | 0.1897 | 0.1 |
| 138 | 24.91 | 4.2 | 0.146 | 0.2045 | 0.0 |
| 139 | 25.01 | 4.2 | 0.472 | 0.1790 | 0.5 |
| 140 | 25.25 | 4.1 | 0.898 | 0.1374 | 1.8 |
| 141 | 27.60 | 3.3 | 0.038 | the rule fails | 0.0 |
| 142 | 30.01 | 2.6 | 0.413 | 0.0867 | 0.4 |
| 143 | 30.48 | 2.5 | 0.396 | 0.0594 | 0.5 |
| 144 | 30.88 | 2.4 | 0.295 | 0.1155 | 0.1 |

The heat capacity comes to 1.62 MJ/(m³ K), and the last column to 0.0498 W/(m K). The mean mode moves at 0.25 km/s. Weighted by the particle conductivity, the median speed is 0.62 km/s, the median lifetime 1.3 ps and the median mean free path 0.93 nm.

#### The conductivity

Conductivities are in W/(m K). x, y and z are the Cartesian axes in which the conventional cell's unit vectors are a = (1.000, 0.000, 0.000), b = (0.017, 1.000, 0.000), c = (0.273, 0.004, 0.962).

| T (K) | xx | yy | zz | yz | xz | xy | Mean as particles | Mean between branches | Mean in total | Width ÷ frequency, capped at 100%, mean by heat capacity |
| --- | --- | --- | --- | --- | --- | --- | --- | --- | --- | --- |
| 50 | 0.341 | 0.299 | 0.289 | 0.008 | −0.022 | 0.009 | 0.179 | 0.131 | 0.310 | 3.9% |
| 100 | 0.301 | 0.296 | 0.287 | 0.005 | −0.007 | 0.005 | 0.097 | 0.197 | 0.295 | 6.5% |
| 150 | 0.297 | 0.304 | 0.293 | 0.003 | −0.002 | 0.004 | 0.072 | 0.225 | 0.298 | 8.7% |
| 200 | 0.299 | 0.311 | 0.299 | 0.001 | 0.000 | 0.004 | 0.061 | 0.243 | 0.303 | 10.6% |
| 300 | 0.310 | 0.324 | 0.313 | −0.001 | 0.004 | 0.003 | 0.050 | 0.266 | 0.316 | 14.1% |
| 400 | 0.320 | 0.334 | 0.325 | −0.002 | 0.006 | 0.003 | 0.043 | 0.283 | 0.326 | 17.3% |
| 500 | 0.326 | 0.340 | 0.335 | −0.003 | 0.007 | 0.003 | 0.038 | 0.296 | 0.334 | 20.4% |
| 600 | 0.331 | 0.345 | 0.343 | −0.004 | 0.008 | 0.003 | 0.034 | 0.306 | 0.340 | 23.3% |
| 750 | 0.336 | 0.351 | 0.354 | −0.005 | 0.009 | 0.003 | 0.029 | 0.318 | 0.347 | 27.4% |
| 900 | 0.340 | 0.355 | 0.365 | −0.006 | 0.010 | 0.003 | 0.025 | 0.328 | 0.353 | 31.3% |

At 300 K the principal values are 0.308, 0.316 and 0.325, and the terms between branches give 84% of the mean. From 300 to 600 K the mean goes as T to the power 0.10, where particles with a classical heat capacity would give −1. The value at 50 K hangs on few modes, and is the least sure.

With the heat capacity C, the mean conductivity gives the diffusivity κ/C, which sets how fast a change of temperature spreads, and the effusivity √(κC), which sets how much heat a surface takes up.

| T (K) | κ (W/(m K)) | C (MJ/(m³ K)) | Diffusivity (mm²/s) | Effusivity (W √s/(m² K)) |
| --- | --- | --- | --- | --- |
| 100 | 0.295 | 1.09 | 0.271 | 570 |
| 300 | 0.316 | 1.62 | 0.195 | 720 |
| 600 | 0.340 | 1.85 | 0.184 | 790 |

#### Which phonons carry it

| Frequency (THz) | Particle conductivity at 300 K (mW/(m K)) |
| --- | --- |
| 0.00 to 1.55 | 22.2 |
| 1.55 to 3.10 | 4.8 |
| 3.10 to 4.64 | 3.2 |
| 4.64 to 6.19 | 0.9 |
| 6.19 to 7.74 | 0.6 |
| 7.74 to 9.29 | 2.4 |
| 9.29 to 10.83 | 2.7 |
| 10.83 to 12.38 | 3.2 |
| 12.38 to 13.93 | 0.3 |
| 13.93 to 15.48 | 0.0 |
| 15.48 to 17.02 | 0.0 |
| 17.02 to 18.57 | 0.0 |
| 18.57 to 20.12 | 0.0 |
| 20.12 to 21.67 | 0.0 |
| 21.67 to 23.22 | 2.5 |
| 23.22 to 24.76 | 3.3 |
| 24.76 to 26.31 | 2.5 |
| 26.31 to 27.86 | 0.0 |
| 27.86 to 29.41 | 0.0 |
| 29.41 to 30.95 | 1.1 |

| Mean free path up to (nm) | Share of the particle conductivity |
| --- | --- |
| 0.060 | 1.1% |
| 0.12 | 7.6% |
| 0.24 | 22.8% |
| 0.48 | 37.4% |
| 0.96 | 50.9% |
| 1.9 | 70.0% |
| 3.9 | 79.2% |
| 7.7 | 87.8% |

Walls a distance L apart add a rate of about v/L to each mode. This is the mean conductivity with them, taking the terms between branches as unchanged, beside that of an isotopically pure crystal.

| T (K) | Large crystal | L = 10 nm | L = 30 nm | L = 100 nm | L = 1,000 nm | No isotopes |
| --- | --- | --- | --- | --- | --- | --- |
| 100 | 0.295 | 0.262 | 0.276 | 0.287 | 0.294 | 0.295 |
| 300 | 0.316 | 0.309 | 0.313 | 0.315 | 0.316 | 0.320 |
| 600 | 0.340 | 0.337 | 0.339 | 0.339 | 0.340 | 0.342 |

#### Convergence

At 300 K, as means over directions in W/(m K):

| Run | Wave vectors | Range of the constants (Å) | As particles | Between branches | Total |
| --- | --- | --- | --- | --- | --- |
| Main | 90 | 6.06 | 0.050 | 0.266 | 0.316 |
| Coarser mesh | 32 | 6.06 | 0.038 | 0.267 | 0.305 |
| Coarser mesh and shorter range | 32 | 4.97 | 0.038 | 0.268 | 0.306 |

The bar below also uses the test against r²SCAN+rVV10 that was made for the thermal expansion, in which the potential's harmonic forces were 1.01 times DFT's, and its anharmonic ones 1.03 times.

The runs' differences give an error bar on the mean at 300 K. Where the finer mesh gives more, what a mesh misses is taken to go as its spacing. The particle part goes as the harmonic constants to the power 3.5, over the square of the cubic ones, and the coherence roughly as the root of the harmonic ones. Scaling each set to match DFT's forces gives the last two rows.

| Source | Arithmetic | Change (W/(m K)) |
| --- | --- | --- |
| Mesh, carried on to an endless one | (0.316 − 0.305)/(∛(90/32) − 1) | 0.027 |
| Range of the constants | 0.306 − 0.305 | 0.001 |
| The potential against DFT, in the particle part | 0.050 × (1.03²/1.01^3.5 − 1) | 0.001 |
| The potential against DFT, in the coherence | 0.266 × (1/√1.01 − 1) | −0.001 |

The root of the sum of their squares is 0.027 W/(m K).

A finite mesh misses the longest sound waves, and relaxation times treat collisions that keep the crystal momentum as if they resisted the flow. Both tend to make the value too low, and leaving out four-phonon scattering and defects makes it too high.

### The polymorph's values

| T (K) | Mean over directions (W/(m K)) | Share from coherence between branches | Spread among orderings |
| --- | --- | --- | --- |
| 100 | 0.445 | 38% | 0.091 |
| 200 | 0.372 | 61% | 0.042 |
| 300 | 0.364 | 70% | 0.029 |
| 600 | 0.364 | 81% | 0.015 |
| 900 | 0.365 | 86% | 0.0077 |

At 300 K the mean is 0.36 ± 0.07 W/(m K). That bar is the mean's alone, and covers the mesh and the range of the third-order constants, and the potential's difference from DFT. It doesn't cover the harmonic supercell's size, four-phonon scattering, the shift of frequencies with temperature or defects, which may matter more.

At 300 K ordering F2-5 conducts 0.375, 0.383 and 0.361 W/(m K) along its conventional axes a, b and c. Half of its particle part comes from mean free paths under 4.4 nm, and grains of 30 nm would bring the average over the orderings down to 0.345 W/(m K).

The error bar is the weighted mean of the orderings' own, which are 0.085 for ordering F2-5, 0.092 for ordering F2-16 and 0.027 for ordering F2-38. In ordering F2-38 the modes' widths at 300 K average 14% of their frequencies, counting none as over 100%, and modes wider than their frequency hold 1.1% of the heat capacity. The theory takes the widths to be small, so the value is far rougher than its bar. With the force constants interpolated between the supercell's own wave vectors, ordering F2-5 has imaginary modes down to 0.07i THz, which are left out of any sum that meets them. At q = (−1/13, 1/13, −1/13) in the conventional cell's reciprocal axes, interpolation gives 0.07i THz, and a supercell that holds that wave vector gives 0.19 THz. So that mode is an artefact of the interpolation. With the force constants interpolated between the supercell's own wave vectors, ordering F2-16 has imaginary modes down to 0.04i THz, which are left out of any sum that meets them. They may be artefacts of that interpolation. With the force constants interpolated between the supercell's own wave vectors, ordering F2-38 has imaginary modes down to 0.18i THz, which are left out of any sum that meets them. At q = (−1/9, 1/9, −1/9) in the conventional cell's reciprocal axes, interpolation gives 0.18i THz, and a supercell that holds that wave vector gives 0.29 THz. So that mode is an artefact of the interpolation. In ordering F2-5 51% of the rms force at 600 K isn't harmonic, so its values at that temperature and above are rough. For Na in ordering F2-5 44% of the rms force isn't harmonic at 300 K, so that element's motion is rough from there. In ordering F2-16 56% of the rms force at 600 K isn't harmonic, so its values at that temperature and above are rough. For Cs in ordering F2-16 46% of the rms force isn't harmonic at 300 K, so that element's motion is rough from there. In ordering F2-38 48% of the rms force at 300 K isn't harmonic, so its values at that temperature and above are rough. No separate long-range electric term is added to the phonons, so the splitting of longitudinal from transverse optical modes is missing at Γ and rough near it. The values are for a perfect crystal, and assume that the phase survives at each temperature.

The terms between branches here have Lorentzian lines, which overstate the pairs of modes that lie far apart in frequency. A rough test took the modes as damped oscillators instead, with 16 wave vectors, a small supercell and the widths found before. At 300 K it lowers the mean conductivity of ordering F2-38 by 12%, or 15% in the worst direction. So the values with Lorentzians are probably too high by about that much, which their bars don't cover.

## Powder patterns and thermal motion of polymorph F2

DFT here is VASP in r²SCAN+rVV10.

The phonons here are calculated in the learned interatomic potential that was used for the structure search.

A powder pattern is how a laboratory would recognise the phase. The lines' places follow from the cell by Bragg's law, λ = 2d sin θ, and their strengths from the structure factor F = Σ f·exp(−2π² g·U·g)·exp(2πi g·r), summed over the atoms. Here g is the reciprocal vector of length 1/d, r an atom's place, U its tensor of mean square displacements, and f its scattering strength. For X-rays f starts at the atomic number and falls with sin θ/λ, and for neutrons it's a fixed length, which doesn't grow with the atomic number. Both come from standard tables for neutral, natural atoms. The wavelength is set to λ = 1.5406 Å (copper Kα₁) throughout.

Polymorph F2 is an ensemble of orderings. Patterns were simulated for ordering F2-5 (P1, 48 atoms), ordering F2-16 (P1, 48 atoms) and ordering F2-38 (P1, 48 atoms), which stand for 44%, 30% and 25% of its weight at 300 K, each for itself and for any uncalculated orderings that are assigned to it. The drawn pattern is their sum with those weights. Each is a periodic ordering, so disorder within a crystal isn't included.

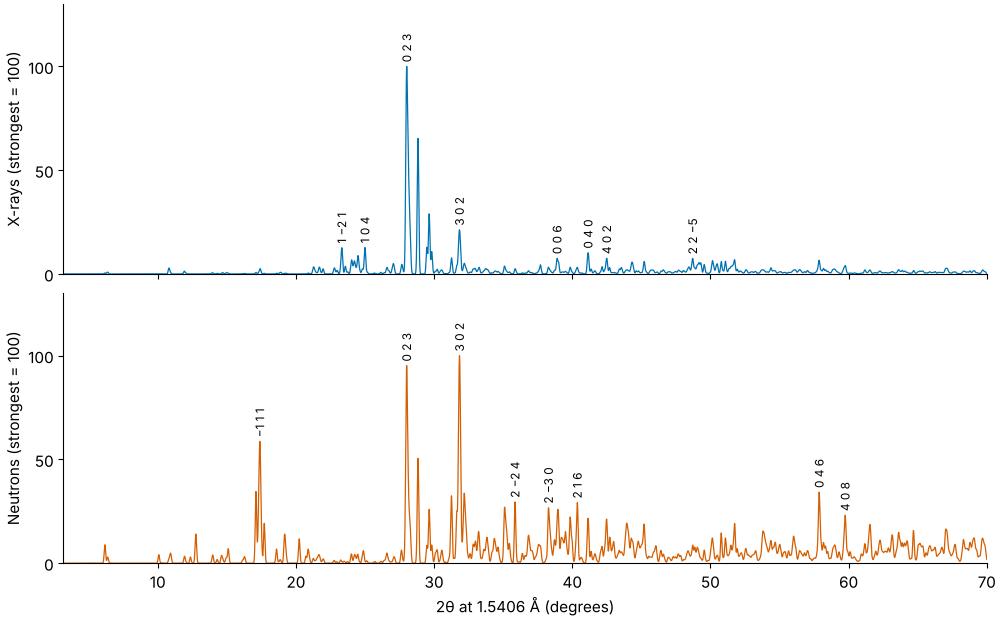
The calculated powder pattern of ordering F2-5, ordering F2-16 and ordering F2-38, added by their weights as separate crystallites, for X-rays (top) and neutrons (bottom). Lines are given a full width of 0.12°, and some strong peaks are labelled, in the conventional cell of ordering F2-5, by the reflection that adds the most at their top.

### Ordering F2-5

DFT's static cell, in P1, has a = 8.432, b = 8.714 and c = 14.267 Å, with α = 89.4°, β = 74.4° and γ = 88.4°. The thermal strain comes from the learned potential's phonons in twelve strained cells. To first order it is the elastic compliance times Σ E·γ/V, where E is a mode's energy with its zero-point part, γ its Grüneisen tensor and V the volume. At 300 K that gives 0.85%, 0.60% and 1.10% along a, b and c. The cell then has a = 8.504, b = 8.766 and c = 14.423 Å, with α = 89.5°, β = 74.3° and γ = 88.5°, which is 2.5% larger in volume. The fractional coordinates are left as DFT's.

#### Thermal motion

An atom of mass m has U = Σ E·e·e*/(m·ω²), averaged over the mesh's wave vectors and summed over the branches, where E is a mode's energy with its zero-point part and e the atom's part of its eigenvector. These come from the learned potential's harmonic phonons, on a mesh of 8×8×6. A finite mesh misses a little of the longest waves' motion. At 300 K the distinct sites have the following, in Å², with B = 8π²U for the mean.

| Element and Wyckoff letter | x | y | z | Least U | Middle | Greatest | Mean U | B |
| --- | --- | --- | --- | --- | --- | --- | --- | --- |
| O a | 0.0111 | 0.5304 | 0.3283 | 0.0125 | 0.0169 | 0.0321 | 0.0205 | 1.62 |
| O a | 0.3691 | 0.4754 | 0.7007 | 0.0105 | 0.0228 | 0.0280 | 0.0204 | 1.61 |
| O a | 0.5312 | 0.5666 | 0.1041 | 0.0109 | 0.0209 | 0.0345 | 0.0221 | 1.74 |
| O a | 0.7638 | 0.3633 | 0.3439 | 0.0117 | 0.0205 | 0.0501 | 0.0274 | 2.17 |
| O a | 0.0334 | 0.3318 | 0.7561 | 0.0115 | 0.0255 | 0.0465 | 0.0278 | 2.20 |
| O a | 0.3186 | 0.5168 | 0.9868 | 0.0110 | 0.0200 | 0.0218 | 0.0176 | 1.39 |
| O a | 0.0627 | 0.6762 | 0.7283 | 0.0107 | 0.0293 | 0.0460 | 0.0287 | 2.26 |
| O a | 0.9668 | 0.1982 | 0.0031 | 0.0122 | 0.0211 | 0.0229 | 0.0187 | 1.48 |
| O a | 0.7269 | 0.6546 | 0.3472 | 0.0125 | 0.0309 | 0.0481 | 0.0305 | 2.41 |
| O a | 0.1820 | 0.4747 | 0.5517 | 0.0120 | 0.0306 | 0.0413 | 0.0280 | 2.21 |
| O a | 0.9546 | 0.9334 | 0.9023 | 0.0113 | 0.0299 | 0.0365 | 0.0259 | 2.05 |
| O a | 0.8745 | 0.5221 | 0.1912 | 0.0123 | 0.0187 | 0.0200 | 0.0170 | 1.34 |
| O a | 0.3103 | 0.9441 | 0.4590 | 0.0131 | 0.0382 | 0.0583 | 0.0365 | 2.88 |
| O a | 0.7785 | 0.0625 | 0.5732 | 0.0118 | 0.0294 | 0.1139 | 0.0517 | 4.08 |
| O a | 0.1983 | 0.9672 | 0.0037 | 0.0107 | 0.0171 | 0.0278 | 0.0185 | 1.46 |
| O a | 0.1119 | 0.9840 | 0.3137 | 0.0109 | 0.0240 | 0.0565 | 0.0305 | 2.41 |
| O a | 0.4574 | 0.0209 | 0.6818 | 0.0114 | 0.0209 | 0.0253 | 0.0192 | 1.52 |
| O a | 0.8666 | 0.9234 | 0.1071 | 0.0110 | 0.0234 | 0.0370 | 0.0238 | 1.88 |
| O a | 0.6973 | 0.7939 | 0.6783 | 0.0139 | 0.0183 | 0.0266 | 0.0196 | 1.55 |
| O a | 0.6268 | 0.6461 | 0.9069 | 0.0115 | 0.0251 | 0.0335 | 0.0234 | 1.84 |
| O a | 0.3702 | 0.2099 | 0.3187 | 0.0124 | 0.0267 | 0.0607 | 0.0333 | 2.63 |
| O a | 0.7030 | 0.0588 | 0.7784 | 0.0126 | 0.0280 | 0.0837 | 0.0414 | 3.27 |
| O a | 0.6060 | 0.3350 | 0.9598 | 0.0112 | 0.0206 | 0.0376 | 0.0231 | 1.83 |
| O a | 0.4704 | 0.8877 | 0.2405 | 0.0105 | 0.0299 | 0.0407 | 0.0271 | 2.14 |
| Na a | 0.6905 | 0.7226 | 0.1816 | 0.0142 | 0.0190 | 0.0232 | 0.0188 | 1.48 |
| Na a | 0.8208 | 0.7999 | 0.8080 | 0.0148 | 0.0157 | 0.0196 | 0.0167 | 1.32 |
| Na a | 0.8416 | 0.1922 | 0.8706 | 0.0161 | 0.0166 | 0.0187 | 0.0171 | 1.35 |
| P a | 0.8437 | 0.5170 | 0.3039 | 0.0112 | 0.0126 | 0.0130 | 0.0123 | 0.97 |
| V a | 0.9969 | 0.0029 | 0.0050 | 0.0096 | 0.0107 | 0.0118 | 0.0107 | 0.84 |
| V a | 0.5199 | 0.5154 | 0.9900 | 0.0099 | 0.0102 | 0.0128 | 0.0110 | 0.87 |
| As a | 0.6587 | 0.9874 | 0.6778 | 0.0102 | 0.0128 | 0.0194 | 0.0141 | 1.12 |
| Nb a | 0.1587 | 0.4878 | 0.6847 | 0.0092 | 0.0106 | 0.0117 | 0.0105 | 0.83 |
| Nb a | 0.3187 | 0.0044 | 0.3323 | 0.0096 | 0.0114 | 0.0123 | 0.0111 | 0.88 |
| Cs a | 0.4946 | 0.7254 | 0.5416 | 0.0166 | 0.0186 | 0.0252 | 0.0201 | 1.59 |
| Cs a | 0.3314 | 0.2297 | 0.8614 | 0.0145 | 0.0175 | 0.0233 | 0.0184 | 1.45 |
| Cs a | 0.6697 | 0.2674 | 0.1577 | 0.0148 | 0.0181 | 0.0183 | 0.0171 | 1.35 |
| Cs a | 0.4883 | 0.2473 | 0.5137 | 0.0160 | 0.0184 | 0.0259 | 0.0201 | 1.59 |
| Cs a | 0.3342 | 0.7642 | 0.8320 | 0.0147 | 0.0161 | 0.0193 | 0.0167 | 1.32 |
| Cs a | 0.3770 | 0.5421 | 0.3319 | 0.0174 | 0.0193 | 0.0248 | 0.0205 | 1.62 |
| Cs a | 0.7050 | 0.4519 | 0.7248 | 0.0146 | 0.0261 | 0.0315 | 0.0241 | 1.90 |
| Cs a | 0.9535 | 0.5441 | 0.9698 | 0.0187 | 0.0209 | 0.0289 | 0.0228 | 1.80 |
| Cs a | 0.0056 | 0.2694 | 0.4587 | 0.0151 | 0.0185 | 0.0222 | 0.0186 | 1.47 |
| Cs a | 0.1677 | 0.7393 | 0.1588 | 0.0138 | 0.0175 | 0.0187 | 0.0167 | 1.31 |
| Cs a | 0.9848 | 0.7497 | 0.4953 | 0.0159 | 0.0213 | 0.0270 | 0.0214 | 1.69 |
| Cs a | 0.1593 | 0.2766 | 0.1556 | 0.0184 | 0.0216 | 0.0300 | 0.0234 | 1.84 |
| Cs a | 0.7714 | 0.9901 | 0.3284 | 0.0150 | 0.0247 | 0.0297 | 0.0231 | 1.83 |
| Cs a | 0.1099 | 0.0168 | 0.6723 | 0.0187 | 0.0221 | 0.0233 | 0.0214 | 1.69 |
| Cs a | 0.5577 | 0.9426 | 0.0167 | 0.0169 | 0.0228 | 0.0367 | 0.0254 | 2.01 |

| T (K) | Mean U of O | Mean U of Na | Mean U of P | Mean U of V | Mean U of As | Mean U of Nb | Mean U of Cs |
| --- | --- | --- | --- | --- | --- | --- | --- |
| 0 | 0.0054 | 0.0043 | 0.0022 | 0.0018 | 0.0018 | 0.0015 | 0.0022 |
| 100 | 0.0104 | 0.0072 | 0.0047 | 0.0041 | 0.0051 | 0.0039 | 0.0071 |
| 200 | 0.0182 | 0.0122 | 0.0084 | 0.0074 | 0.0095 | 0.0073 | 0.0139 |
| 300 | 0.0264 | 0.0175 | 0.0123 | 0.0108 | 0.0141 | 0.0108 | 0.0207 |
| 400 | 0.0347 | 0.0231 | 0.0162 | 0.0143 | 0.0187 | 0.0143 | 0.0275 |
| 600 | 0.0516 | 0.0342 | 0.0240 | 0.0213 | 0.0280 | 0.0214 | 0.0412 |
| 900 | 0.0770 | 0.0511 | 0.0359 | 0.0319 | 0.0419 | 0.0320 | 0.0617 |

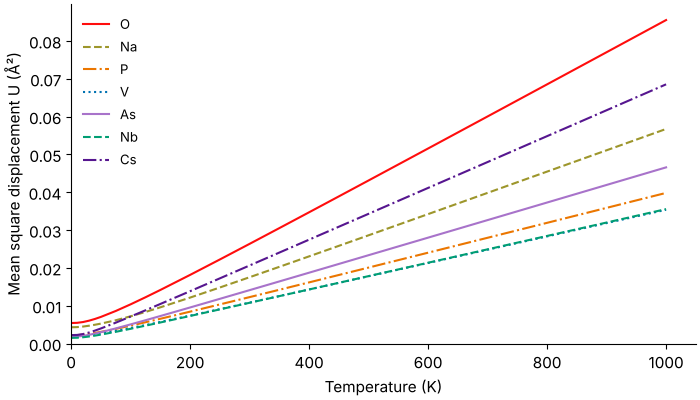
The harmonic mean square displacement along one direction in ordering F2-5, averaged over directions and over each element's atoms. What remains at 0 K is zero-point motion.

#### The strongest X-ray line, worked through

For 0 2 3, d = 3.1852 Å, so 2θ = 27.99° and sin θ/λ = 0.1570 per Å. Each element's sum is over its atoms in the calculated cell of 48, and holds their phases and thermal factors.

| Element | f (electrons) | Sum, real part | Imaginary part |
| --- | --- | --- | --- |
| O | 6.36 | −1.808 | −0.235 |
| Na | 8.92 | 2.880 | 0.062 |
| P | 11.43 | 0.919 | −0.326 |
| V | 18.42 | 1.949 | 0.131 |
| As | 28.00 | 0.964 | 0.051 |
| Nb | 34.51 | 1.941 | 0.216 |
| Cs | 46.82 | 13.653 | 0.993 |

Adding f times each sum gives |F| = 795.6 electrons. The line's strength is |F|² times the number of equivalent reflections, 2, times the Lorentz and polarisation factor (1 + cos²2θ)/(sin²θ·cos θ) = 31.4. Neutrons have the same form without the factor 1 + cos²2θ.

#### Lines

From 2θ = 3.1° to 70°, 625 distinct reflections reach 1% of the strongest for X-rays or for neutrons. These are the 150 strongest. Reflections that overlap are listed apart.

| h k l | d (Å) | 2θ (°) | Equivalents | X-ray F (electrons) | X-ray strength (strongest = 100) | Neutron F (fm) | Neutron strength (strongest = 100) |
| --- | --- | --- | --- | --- | --- | --- | --- |
| 0 0 2 | 6.9412 | 12.74 | 2 | 9.7 | 0.1 | 28.0 | 34.7 |
| 1 1 0 | 6.0572 | 14.61 | 2 | 16.5 | 0.2 | 16.1 | 8.7 |
| 1 −1 1 | 5.8609 | 15.10 | 2 | 28.4 | 0.5 | 20.0 | 12.6 |
| 1 1 −1 | 5.1809 | 17.10 | 2 | 58.1 | 1.5 | 51.2 | 64.8 |
| 1 1 2 | 5.1039 | 17.36 | 2 | 52.2 | 1.2 | 46.5 | 51.9 |
| −1 1 1 | 5.0907 | 17.41 | 2 | 88.6 | 3.3 | 45.3 | 49.0 |
| 1 −1 2 | 5.0037 | 17.71 | 2 | 35.9 | 0.5 | 39.2 | 35.5 |
| 0 0 3 | 4.6275 | 19.16 | 2 | 42.3 | 0.6 | 39.2 | 30.3 |
| 0 2 0 | 4.3816 | 20.25 | 2 | 18.1 | 0.1 | 36.0 | 23.0 |
| 2 0 1 | 4.2492 | 20.89 | 2 | 49.3 | 0.7 | 27.0 | 12.2 |
| 1 −2 1 | 3.8093 | 23.33 | 2 | 291.3 | 19.7 | 6.1 | 0.5 |
| 0 2 −2 | 3.7014 | 24.02 | 2 | 200.1 | 8.7 | 27.0 | 9.3 |
| 2 −1 2 | 3.6297 | 24.51 | 2 | 219.2 | 10.0 | 6.9 | 0.6 |
| 2 0 3 | 3.5852 | 24.81 | 2 | 154.9 | 4.9 | 25.3 | 7.7 |
| −1 2 1 | 3.5733 | 24.90 | 2 | 78.8 | 1.3 | 24.0 | 6.8 |
| 1 0 4 | 3.5610 | 24.99 | 2 | 346.2 | 24.1 | 8.6 | 0.9 |
| 2 −1 3 | 3.2909 | 27.07 | 2 | 224.1 | 8.5 | 17.4 | 3.1 |
| 1 −1 4 | 3.2839 | 27.13 | 2 | 102.6 | 1.8 | 25.3 | 6.4 |
| 1 2 −2 | 3.2263 | 27.63 | 2 | 103.2 | 1.7 | 32.0 | 10.0 |
| 0 1 −4 | 3.2243 | 27.64 | 2 | 230.3 | 8.6 | 9.7 | 0.9 |
| 0 2 3 | 3.1852 | 27.99 | 2 | 795.6 | 100.0 | 98.1 | 91.6 |
| −1 2 2 | 3.1849 | 27.99 | 2 | 20.8 | 0.1 | 27.2 | 7.0 |
| 0 2 −3 | 3.1781 | 28.05 | 2 | 635.3 | 63.5 | 79.1 | 59.3 |
| 2 0 −2 | 3.1686 | 28.14 | 2 | 744.8 | 86.6 | 74.3 | 52.0 |
| 2 0 4 | 3.0924 | 28.85 | 2 | 604.8 | 54.2 | 75.8 | 51.7 |
| 2 2 1 | 3.0921 | 28.85 | 2 | 744.4 | 82.1 | 74.9 | 50.4 |
| 2 −2 1 | 3.0103 | 29.65 | 2 | 637.2 | 56.7 | 73.6 | 46.2 |
| 2 −2 0 | 2.9535 | 30.24 | 2 | 168.5 | 3.8 | 31.8 | 8.3 |
| 0 3 0 | 2.9211 | 30.58 | 2 | 147.1 | 2.8 | 37.1 | 11.1 |
| 0 3 1 | 2.8598 | 31.25 | 2 | 93.3 | 1.1 | 49.6 | 19.0 |
| 0 3 −1 | 2.8572 | 31.28 | 2 | 305.6 | 11.6 | 66.8 | 34.4 |
| 3 0 1 | 2.8251 | 31.65 | 2 | 243.1 | 7.2 | 78.0 | 46.0 |
| 3 0 2 | 2.8112 | 31.81 | 2 | 446.3 | 23.9 | 115.6 | 100.0 |
| 1 2 −3 | 2.8076 | 31.85 | 2 | 352.6 | 14.9 | 97.5 | 70.9 |
| −1 2 3 | 2.7818 | 32.15 | 2 | 162.8 | 3.1 | 49.3 | 17.8 |
| 1 2 4 | 2.7816 | 32.15 | 2 | 132.5 | 2.1 | 55.2 | 22.4 |
| 0 0 5 | 2.7765 | 32.21 | 2 | 240.8 | 6.8 | 71.9 | 37.8 |
| 1 3 1 | 2.7700 | 32.29 | 2 | 104.0 | 1.3 | 40.1 | 11.7 |
| −1 1 4 | 2.7668 | 32.33 | 2 | 123.8 | 1.8 | 38.6 | 10.8 |
| 3 0 0 | 2.7275 | 32.81 | 2 | 127.8 | 1.8 | 33.1 | 7.7 |
| 3 1 1 | 2.7099 | 33.03 | 2 | 68.4 | 0.5 | 33.0 | 7.6 |
| 0 3 2 | 2.6946 | 33.22 | 2 | 83.1 | 0.8 | 40.3 | 11.2 |
| 3 0 3 | 2.6904 | 33.27 | 2 | 120.1 | 1.6 | 44.6 | 13.7 |
| 1 3 2 | 2.6630 | 33.63 | 2 | 148.2 | 2.3 | 43.0 | 12.5 |
| 0 1 5 | 2.6485 | 33.82 | 2 | 104.7 | 1.2 | 52.7 | 18.5 |
| 0 1 −5 | 2.6451 | 33.86 | 2 | 210.4 | 4.6 | 38.7 | 10.0 |
| 2 1 −3 | 2.6098 | 34.33 | 2 | 112.4 | 1.3 | 62.5 | 25.3 |
| −2 1 3 | 2.5871 | 34.64 | 2 | 139.4 | 1.9 | 37.1 | 8.8 |
| 2 1 5 | 2.5553 | 35.09 | 2 | 233.1 | 5.3 | 62.2 | 24.1 |
| 2 2 4 | 2.5519 | 35.14 | 2 | 137.1 | 1.8 | 65.6 | 26.8 |
| −2 2 2 | 2.5454 | 35.23 | 2 | 124.7 | 1.5 | 55.5 | 19.1 |
| 2 −2 4 | 2.5019 | 35.86 | 2 | 205.6 | 3.9 | 93.3 | 52.1 |
| 1 2 −4 | 2.4395 | 36.81 | 2 | 106.6 | 1.0 | 42.5 | 10.3 |
| −3 1 1 | 2.4323 | 36.93 | 2 | 72.7 | 0.5 | 37.3 | 7.9 |
| −1 2 4 | 2.4236 | 37.06 | 2 | 103.0 | 0.9 | 37.0 | 7.7 |
| 1 −2 5 | 2.3929 | 37.56 | 2 | 131.0 | 1.4 | 42.6 | 10.0 |
| 2 −3 0 | 2.3495 | 38.28 | 2 | 234.3 | 4.4 | 87.3 | 40.6 |
| 3 −2 1 | 2.3462 | 38.33 | 2 | 80.7 | 0.5 | 39.8 | 8.4 |
| −1 1 5 | 2.3436 | 38.38 | 2 | 164.4 | 2.2 | 46.1 | 11.3 |
| 0 2 −5 | 2.3429 | 38.39 | 2 | 73.1 | 0.4 | 37.5 | 7.4 |
| 2 2 −3 | 2.3275 | 38.65 | 2 | 135.2 | 1.4 | 44.8 | 10.5 |
| 0 0 6 | 2.3137 | 38.89 | 2 | 526.5 | 21.5 | 88.4 | 40.4 |
| 2 3 −1 | 2.3089 | 38.98 | 2 | 142.8 | 1.6 | 73.8 | 28.0 |
| 2 0 6 | 2.2987 | 39.16 | 2 | 41.7 | 0.1 | 35.8 | 6.5 |
| −2 2 3 | 2.2956 | 39.21 | 2 | 59.7 | 0.3 | 37.5 | 7.2 |
| 1 3 −3 | 2.2859 | 39.39 | 2 | 101.9 | 0.8 | 42.8 | 9.2 |
| 2 1 −4 | 2.2779 | 39.53 | 2 | 84.2 | 0.5 | 48.0 | 11.6 |
| −2 1 4 | 2.2632 | 39.80 | 2 | 107.9 | 0.9 | 35.3 | 6.2 |
| −2 3 1 | 2.2600 | 39.86 | 2 | 266.0 | 5.2 | 77.5 | 29.7 |
| 2 −2 5 | 2.2531 | 39.98 | 2 | 132.9 | 1.3 | 59.4 | 17.4 |
| 2 1 6 | 2.2325 | 40.37 | 2 | 269.7 | 5.2 | 104.1 | 52.4 |
| 0 4 0 | 2.1908 | 41.17 | 2 | 582.8 | 23.2 | 98.7 | 45.5 |
| −3 2 1 | 2.1813 | 41.36 | 2 | 247.7 | 4.1 | 42.8 | 8.5 |
| 1 4 0 | 2.1297 | 42.41 | 2 | 201.1 | 2.6 | 44.2 | 8.6 |
| −2 3 2 | 2.1282 | 42.44 | 2 | 28.1 | 0.1 | 38.6 | 6.6 |
| 4 0 2 | 2.1246 | 42.52 | 2 | 483.1 | 14.8 | 77.2 | 26.3 |
| 1 2 6 | 2.1161 | 42.70 | 2 | 70.7 | 0.3 | 44.8 | 8.8 |
| 3 0 −3 | 2.1124 | 42.77 | 2 | 56.5 | 0.2 | 41.0 | 7.3 |
| 4 0 1 | 2.1078 | 42.87 | 2 | 104.9 | 0.7 | 37.7 | 6.2 |
| 1 −4 0 | 2.1031 | 42.97 | 2 | 66.7 | 0.3 | 37.8 | 6.2 |
| 1 −4 1 | 2.1005 | 43.03 | 2 | 64.1 | 0.3 | 58.6 | 14.8 |
| 1 0 −6 | 2.0834 | 43.40 | 2 | 279.7 | 4.7 | 38.5 | 6.3 |
| 1 0 7 | 2.0595 | 43.93 | 2 | 88.1 | 0.5 | 67.4 | 18.9 |
| 3 3 2 | 2.0533 | 44.07 | 2 | 50.8 | 0.2 | 62.2 | 16.0 |
| −3 1 3 | 2.0450 | 44.26 | 2 | 116.1 | 0.8 | 63.8 | 16.7 |
| 3 2 5 | 2.0411 | 44.34 | 2 | 352.0 | 7.2 | 25.6 | 2.7 |
| 4 −1 3 | 2.0231 | 44.76 | 2 | 70.4 | 0.3 | 44.5 | 8.0 |
| 2 −2 6 | 2.0220 | 44.79 | 2 | 186.5 | 2.0 | 41.3 | 6.9 |
| 0 3 −5 | 2.0102 | 45.06 | 2 | 34.0 | 0.1 | 41.7 | 6.9 |
| 3 3 3 | 2.0052 | 45.18 | 2 | 59.1 | 0.2 | 57.7 | 13.2 |
| 3 −3 1 | 2.0043 | 45.20 | 2 | 77.6 | 0.3 | 46.6 | 8.6 |
| 3 −2 5 | 2.0032 | 45.23 | 2 | 367.4 | 7.5 | 60.0 | 14.3 |
| 1 −1 7 | 2.0010 | 45.28 | 2 | 62.5 | 0.2 | 47.6 | 9.0 |
| 3 −3 0 | 1.9690 | 46.06 | 2 | 89.9 | 0.4 | 43.5 | 7.3 |
| 2 4 1 | 1.9689 | 46.06 | 2 | 104.0 | 0.6 | 46.4 | 8.3 |
| 4 −1 4 | 1.9552 | 46.40 | 2 | 65.8 | 0.2 | 42.7 | 6.9 |
| 2 2 −5 | 1.8671 | 48.73 | 2 | 404.5 | 7.6 | 55.3 | 10.7 |
| 1 −4 4 | 1.8550 | 49.07 | 2 | 288.3 | 3.8 | 46.8 | 7.5 |
| −2 2 5 | 1.8514 | 49.17 | 2 | 516.6 | 12.2 | 36.7 | 4.6 |
| 2 2 7 | 1.8383 | 49.55 | 2 | 406.9 | 7.4 | 52.5 | 9.4 |
| 2 4 −2 | 1.8178 | 50.14 | 2 | 434.7 | 8.3 | 63.7 | 13.5 |
| 2 4 4 | 1.8057 | 50.50 | 2 | 525.8 | 11.9 | 46.7 | 7.1 |
| 4 2 −1 | 1.7966 | 50.78 | 2 | 511.9 | 11.1 | 93.1 | 28.2 |
| −2 4 2 | 1.7867 | 51.08 | 2 | 507.1 | 10.8 | 78.6 | 19.9 |
| 4 2 5 | 1.7697 | 51.61 | 2 | 390.0 | 6.2 | 68.7 | 15.0 |
| −4 2 1 | 1.7653 | 51.74 | 2 | 463.3 | 8.7 | 90.6 | 25.9 |
| 4 −1 6 | 1.7481 | 52.29 | 2 | 144.5 | 0.8 | 45.2 | 6.3 |
| 0 5 1 | 1.7393 | 52.57 | 2 | 144.1 | 0.8 | 47.2 | 6.8 |
| 0 4 −5 | 1.7180 | 53.28 | 2 | 197.7 | 1.5 | 49.8 | 7.5 |
| 4 2 −2 | 1.7036 | 53.76 | 2 | 177.6 | 1.2 | 64.0 | 12.1 |
| 0 5 2 | 1.7002 | 53.88 | 2 | 234.0 | 2.0 | 52.1 | 8.0 |
| 3 0 8 | 1.6857 | 54.38 | 2 | 342.8 | 4.3 | 63.4 | 11.7 |
| 4 −3 4 | 1.6403 | 56.02 | 2 | 195.1 | 1.3 | 48.3 | 6.5 |
| 0 3 −7 | 1.6391 | 56.06 | 2 | 180.0 | 1.1 | 57.6 | 9.2 |
| 0 4 6 | 1.5926 | 57.85 | 2 | 529.9 | 8.9 | 129.5 | 44.3 |
| 0 4 −6 | 1.5890 | 57.99 | 2 | 222.8 | 1.6 | 52.0 | 7.1 |
| 4 0 −4 | 1.5843 | 58.18 | 2 | 437.7 | 6.0 | 85.4 | 19.1 |
| 1 −1 9 | 1.5688 | 58.81 | 2 | 293.8 | 2.6 | 56.2 | 8.1 |
| 4 0 8 | 1.5462 | 59.76 | 2 | 226.7 | 1.5 | 85.3 | 18.3 |
| 4 4 2 | 1.5461 | 59.77 | 2 | 455.5 | 6.1 | 85.4 | 18.3 |
| 0 0 9 | 1.5425 | 59.92 | 2 | 63.0 | 0.1 | 65.9 | 10.9 |
| 0 1 9 | 1.5197 | 60.91 | 2 | 141.7 | 0.6 | 56.6 | 7.8 |
| 1 4 −6 | 1.5131 | 61.21 | 2 | 221.9 | 1.4 | 53.7 | 7.0 |
| 1 5 −4 | 1.5079 | 61.44 | 2 | 135.0 | 0.5 | 50.4 | 6.1 |
| 3 5 1 | 1.5074 | 61.46 | 2 | 104.2 | 0.3 | 57.3 | 7.9 |
| 4 −4 2 | 1.5051 | 61.57 | 2 | 306.1 | 2.6 | 102.1 | 25.0 |
| −5 1 2 | 1.4770 | 62.87 | 2 | 133.5 | 0.5 | 52.2 | 6.3 |
| 0 4 7 | 1.4719 | 63.11 | 2 | 119.4 | 0.4 | 57.6 | 7.7 |
| 2 0 −8 | 1.4614 | 63.62 | 2 | 318.6 | 2.6 | 76.7 | 13.4 |
| 5 1 7 | 1.4590 | 63.74 | 2 | 235.5 | 1.4 | 88.7 | 18.0 |
| 0 2 9 | 1.4560 | 63.88 | 2 | 342.7 | 3.0 | 84.7 | 16.3 |
| 5 −2 6 | 1.4486 | 64.25 | 2 | 125.4 | 0.4 | 75.5 | 12.9 |
| 5 −1 7 | 1.4474 | 64.31 | 2 | 149.7 | 0.6 | 61.7 | 8.6 |
| 5 −3 1 | 1.4395 | 64.70 | 2 | 251.2 | 1.6 | 101.5 | 23.0 |
| 1 5 −5 | 1.4264 | 65.37 | 2 | 227.4 | 1.2 | 54.0 | 6.4 |
| 6 0 3 | 1.4164 | 65.89 | 2 | 283.7 | 1.9 | 73.7 | 11.8 |
| 0 5 −6 | 1.3956 | 67.00 | 2 | 151.9 | 0.5 | 65.7 | 9.2 |
| 0 6 3 | 1.3937 | 67.10 | 2 | 422.5 | 4.1 | 102.2 | 22.2 |
| 2 6 1 | 1.3928 | 67.16 | 2 | 363.5 | 3.0 | 58.9 | 7.4 |
| 0 6 −3 | 1.3919 | 67.20 | 2 | 220.6 | 1.1 | 62.4 | 8.3 |
| 5 1 8 | 1.3818 | 67.76 | 2 | 197.9 | 0.9 | 65.0 | 8.8 |
| −1 2 9 | 1.3723 | 68.30 | 2 | 228.6 | 1.1 | 77.2 | 12.4 |
| 2 −6 0 | 1.3647 | 68.73 | 2 | 201.1 | 0.9 | 58.1 | 6.9 |
| 6 0 0 | 1.3637 | 68.78 | 2 | 292.7 | 1.9 | 69.3 | 9.9 |
| 6 −1 5 | 1.3588 | 69.07 | 2 | 139.7 | 0.4 | 55.4 | 6.3 |
| 0 4 −8 | 1.3588 | 69.07 | 2 | 124.9 | 0.3 | 60.4 | 7.4 |
| 6 2 3 | 1.3584 | 69.09 | 2 | 273.1 | 1.6 | 60.2 | 7.4 |
| 1 6 4 | 1.3576 | 69.14 | 2 | 169.6 | 0.6 | 59.0 | 7.1 |
| 3 4 8 | 1.3476 | 69.73 | 2 | 303.4 | 1.9 | 84.8 | 14.5 |
| −3 4 5 | 1.3462 | 69.81 | 2 | 216.7 | 1.0 | 68.7 | 9.5 |

### Ordering F2-16

DFT's static cell, in P1, has a = 8.437, b = 8.728 and c = 14.246 Å, with α = 89.3°, β = 74.2° and γ = 88.3°. The thermal strain comes from the learned potential's phonons in twelve strained cells. To first order it is the elastic compliance times Σ E·γ/V, where E is a mode's energy with its zero-point part, γ its Grüneisen tensor and V the volume. At 300 K that gives 0.90%, 0.59% and 1.06% along a, b and c. The cell then has a = 8.513, b = 8.780 and c = 14.397 Å, with α = 89.4°, β = 74.0° and γ = 88.4°, which is 2.5% larger in volume. The fractional coordinates are left as DFT's.

#### Thermal motion

An atom of mass m has U = Σ E·e·e*/(m·ω²), averaged over the mesh's wave vectors and summed over the branches, where E is a mode's energy with its zero-point part and e the atom's part of its eigenvector. These come from the learned potential's harmonic phonons, on a mesh of 8×8×6. A finite mesh misses a little of the longest waves' motion. At 300 K the distinct sites have the following, in Å², with B = 8π²U for the mean.

| Element and Wyckoff letter | x | y | z | Least U | Middle | Greatest | Mean U | B |
| --- | --- | --- | --- | --- | --- | --- | --- | --- |
| O a | 0.0110 | 0.5274 | 0.3282 | 0.0124 | 0.0170 | 0.0327 | 0.0207 | 1.64 |
| O a | 0.3682 | 0.4778 | 0.7006 | 0.0105 | 0.0226 | 0.0283 | 0.0205 | 1.62 |
| O a | 0.5366 | 0.5716 | 0.1014 | 0.0108 | 0.0218 | 0.0373 | 0.0233 | 1.84 |
| O a | 0.7607 | 0.3641 | 0.3456 | 0.0118 | 0.0204 | 0.0507 | 0.0276 | 2.18 |
| O a | 0.0355 | 0.3307 | 0.7561 | 0.0113 | 0.0254 | 0.0481 | 0.0283 | 2.23 |
| O a | 0.3203 | 0.5146 | 0.9897 | 0.0112 | 0.0206 | 0.0233 | 0.0183 | 1.45 |
| O a | 0.0591 | 0.6750 | 0.7274 | 0.0107 | 0.0292 | 0.0457 | 0.0285 | 2.25 |
| O a | 0.9652 | 0.1973 | 0.0034 | 0.0121 | 0.0208 | 0.0224 | 0.0184 | 1.46 |
| O a | 0.7282 | 0.6554 | 0.3479 | 0.0125 | 0.0325 | 0.0492 | 0.0314 | 2.48 |
| O a | 0.1823 | 0.4734 | 0.5511 | 0.0121 | 0.0307 | 0.0414 | 0.0281 | 2.22 |
| O a | 0.9567 | 0.9327 | 0.9014 | 0.0113 | 0.0315 | 0.0352 | 0.0260 | 2.05 |
| O a | 0.8730 | 0.5209 | 0.1918 | 0.0122 | 0.0190 | 0.0203 | 0.0172 | 1.36 |
| O a | 0.3080 | 0.9422 | 0.4600 | 0.0131 | 0.0381 | 0.0592 | 0.0368 | 2.91 |
| O a | 0.7756 | 0.0550 | 0.5682 | 0.0118 | 0.0280 | 0.0742 | 0.0380 | 3.00 |
| O a | 0.1979 | 0.9676 | 0.0043 | 0.0107 | 0.0171 | 0.0282 | 0.0187 | 1.47 |
| O a | 0.1114 | 0.9829 | 0.3139 | 0.0109 | 0.0239 | 0.0582 | 0.0310 | 2.45 |
| O a | 0.4547 | 0.0221 | 0.6830 | 0.0109 | 0.0207 | 0.0248 | 0.0188 | 1.48 |
| O a | 0.8656 | 0.9223 | 0.1068 | 0.0109 | 0.0234 | 0.0353 | 0.0232 | 1.83 |
| O a | 0.6942 | 0.7917 | 0.6796 | 0.0129 | 0.0192 | 0.0238 | 0.0186 | 1.47 |
| O a | 0.6260 | 0.6448 | 0.9059 | 0.0117 | 0.0277 | 0.0355 | 0.0250 | 1.97 |
| O a | 0.3676 | 0.2092 | 0.3201 | 0.0124 | 0.0265 | 0.0612 | 0.0334 | 2.63 |
| O a | 0.7068 | 0.0633 | 0.7765 | 0.0120 | 0.0285 | 0.0671 | 0.0358 | 2.83 |
| O a | 0.6095 | 0.3394 | 0.9597 | 0.0111 | 0.0219 | 0.0389 | 0.0240 | 1.89 |
| O a | 0.4708 | 0.8883 | 0.2411 | 0.0104 | 0.0294 | 0.0410 | 0.0270 | 2.13 |
| Na a | 0.6910 | 0.7228 | 0.1810 | 0.0142 | 0.0192 | 0.0229 | 0.0188 | 1.48 |
| Na a | 0.8186 | 0.7981 | 0.8094 | 0.0146 | 0.0157 | 0.0204 | 0.0169 | 1.34 |
| Na a | 0.8416 | 0.1954 | 0.8719 | 0.0157 | 0.0164 | 0.0180 | 0.0167 | 1.32 |
| P a | 0.8429 | 0.5163 | 0.3046 | 0.0112 | 0.0126 | 0.0130 | 0.0123 | 0.97 |
| V a | 0.6579 | 0.9864 | 0.6773 | 0.0097 | 0.0125 | 0.0154 | 0.0125 | 0.99 |
| V a | 0.9966 | 0.0023 | 0.0048 | 0.0096 | 0.0105 | 0.0118 | 0.0106 | 0.84 |
| As a | 0.5214 | 0.5167 | 0.9899 | 0.0100 | 0.0105 | 0.0130 | 0.0112 | 0.88 |
| Nb a | 0.1582 | 0.4876 | 0.6842 | 0.0091 | 0.0104 | 0.0118 | 0.0104 | 0.82 |
| Nb a | 0.3174 | 0.0036 | 0.3331 | 0.0095 | 0.0113 | 0.0123 | 0.0110 | 0.87 |
| Cs a | 0.4937 | 0.7247 | 0.5418 | 0.0167 | 0.0181 | 0.0258 | 0.0202 | 1.60 |
| Cs a | 0.3318 | 0.2283 | 0.8599 | 0.0145 | 0.0176 | 0.0237 | 0.0186 | 1.47 |
| Cs a | 0.6692 | 0.2664 | 0.1592 | 0.0146 | 0.0182 | 0.0187 | 0.0172 | 1.36 |
| Cs a | 0.4866 | 0.2436 | 0.5149 | 0.0158 | 0.0181 | 0.0255 | 0.0198 | 1.56 |
| Cs a | 0.3308 | 0.7643 | 0.8311 | 0.0150 | 0.0155 | 0.0195 | 0.0167 | 1.32 |
| Cs a | 0.3765 | 0.5415 | 0.3318 | 0.0174 | 0.0200 | 0.0248 | 0.0207 | 1.64 |
| Cs a | 0.7049 | 0.4488 | 0.7242 | 0.0147 | 0.0251 | 0.0288 | 0.0229 | 1.80 |
| Cs a | 0.9542 | 0.5424 | 0.9708 | 0.0192 | 0.0219 | 0.0276 | 0.0229 | 1.81 |
| Cs a | 0.0048 | 0.2692 | 0.4593 | 0.0155 | 0.0189 | 0.0219 | 0.0188 | 1.48 |
| Cs a | 0.1649 | 0.7399 | 0.1599 | 0.0139 | 0.0174 | 0.0190 | 0.0168 | 1.32 |
| Cs a | 0.9804 | 0.7487 | 0.4964 | 0.0154 | 0.0211 | 0.0266 | 0.0210 | 1.66 |
| Cs a | 0.1592 | 0.2758 | 0.1557 | 0.0183 | 0.0220 | 0.0308 | 0.0237 | 1.87 |
| Cs a | 0.7708 | 0.9895 | 0.3296 | 0.0150 | 0.0255 | 0.0267 | 0.0224 | 1.77 |
| Cs a | 0.1052 | 0.0163 | 0.6726 | 0.0174 | 0.0217 | 0.0232 | 0.0208 | 1.64 |
| Cs a | 0.5556 | 0.9431 | 0.0176 | 0.0172 | 0.0233 | 0.0376 | 0.0260 | 2.06 |

| T (K) | Mean U of O | Mean U of Na | Mean U of P | Mean U of V | Mean U of As | Mean U of Nb | Mean U of Cs |
| --- | --- | --- | --- | --- | --- | --- | --- |
| 0 | 0.0054 | 0.0043 | 0.0022 | 0.0019 | 0.0016 | 0.0015 | 0.0022 |
| 100 | 0.0102 | 0.0072 | 0.0047 | 0.0043 | 0.0041 | 0.0039 | 0.0071 |
| 200 | 0.0178 | 0.0121 | 0.0084 | 0.0079 | 0.0076 | 0.0073 | 0.0138 |
| 300 | 0.0258 | 0.0175 | 0.0123 | 0.0116 | 0.0112 | 0.0107 | 0.0206 |
| 400 | 0.0339 | 0.0230 | 0.0162 | 0.0153 | 0.0148 | 0.0142 | 0.0274 |
| 600 | 0.0504 | 0.0341 | 0.0240 | 0.0228 | 0.0221 | 0.0213 | 0.0410 |
| 900 | 0.0752 | 0.0509 | 0.0359 | 0.0341 | 0.0331 | 0.0318 | 0.0614 |

#### The strongest X-ray line, worked through

For 0 2 3, d = 3.1840 Å, so 2θ = 28.00° and sin θ/λ = 0.1570 per Å. Each element's sum is over its atoms in the calculated cell of 48, and holds their phases and thermal factors.

| Element | f (electrons) | Sum, real part | Imaginary part |
| --- | --- | --- | --- |
| O | 6.35 | −1.948 | −0.394 |
| Na | 8.92 | 2.880 | 0.118 |
| P | 11.43 | 0.921 | −0.321 |
| V | 18.42 | 1.944 | 0.146 |
| As | 27.99 | 0.979 | 0.019 |
| Nb | 34.50 | 1.943 | 0.211 |
| Cs | 46.82 | 13.729 | 0.945 |

Adding f times each sum gives |F| = 798.4 electrons. The line's strength is |F|² times the number of equivalent reflections, 2, times the Lorentz and polarisation factor (1 + cos²2θ)/(sin²θ·cos θ) = 31.3. Neutrons have the same form without the factor 1 + cos²2θ.

#### Lines

From 2θ = 3.1° to 70°, 609 distinct reflections reach 1% of the strongest for X-rays or for neutrons. These are the 150 strongest. Reflections that overlap are listed apart.

| h k l | d (Å) | 2θ (°) | Equivalents | X-ray F (electrons) | X-ray strength (strongest = 100) | Neutron F (fm) | Neutron strength (strongest = 100) |
| --- | --- | --- | --- | --- | --- | --- | --- |
| 0 0 1 | 13.8408 | 6.38 | 2 | 18.9 | 1.1 | 7.9 | 9.8 |
| 0 1 0 | 8.7765 | 10.07 | 2 | 14.1 | 0.3 | 14.2 | 12.6 |
| 1 0 1 | 8.0840 | 10.94 | 2 | 10.5 | 0.1 | 13.9 | 10.3 |
| 0 0 2 | 6.9204 | 12.78 | 2 | 13.3 | 0.1 | 20.0 | 15.7 |
| 1 0 −1 | 6.3226 | 14.00 | 2 | 40.9 | 1.1 | 17.3 | 9.8 |
| 1 0 2 | 6.1892 | 14.30 | 2 | 17.6 | 0.2 | 14.3 | 6.4 |
| 1 1 −1 | 5.1764 | 17.12 | 2 | 55.7 | 1.4 | 52.0 | 59.3 |
| 1 1 2 | 5.1114 | 17.34 | 2 | 55.3 | 1.3 | 46.7 | 46.6 |
| −1 1 1 | 5.0849 | 17.43 | 2 | 91.0 | 3.5 | 44.9 | 42.8 |
| 1 −1 2 | 5.0062 | 17.70 | 2 | 40.2 | 0.7 | 40.1 | 33.1 |
| 0 0 3 | 4.6136 | 19.22 | 2 | 40.0 | 0.5 | 38.9 | 26.5 |
| 1 0 3 | 4.5956 | 19.30 | 2 | 34.0 | 0.4 | 20.0 | 7.0 |
| 0 2 0 | 4.3882 | 20.22 | 2 | 14.0 | 0.1 | 35.9 | 20.4 |
| 2 0 1 | 4.2539 | 20.87 | 2 | 50.4 | 0.7 | 26.8 | 10.7 |
| 1 −2 1 | 3.8134 | 23.31 | 2 | 300.2 | 20.8 | 5.6 | 0.4 |
| 0 2 −2 | 3.7014 | 24.02 | 2 | 185.5 | 7.5 | 13.2 | 2.0 |
| 1 2 −1 | 3.6372 | 24.45 | 2 | 77.5 | 1.3 | 25.4 | 7.1 |
| 2 −1 2 | 3.6339 | 24.48 | 2 | 231.8 | 11.2 | 13.9 | 2.1 |
| −1 2 1 | 3.5737 | 24.90 | 2 | 60.3 | 0.7 | 28.7 | 8.7 |
| 1 0 4 | 3.5571 | 25.01 | 2 | 352.0 | 24.7 | 2.6 | 0.1 |
| 2 −1 3 | 3.2941 | 27.05 | 2 | 215.6 | 7.9 | 12.6 | 1.4 |
| 0 1 −4 | 3.2160 | 27.72 | 2 | 244.4 | 9.6 | 19.7 | 3.4 |
| 0 2 3 | 3.1840 | 28.00 | 2 | 798.4 | 100.0 | 97.7 | 80.9 |
| 0 2 −3 | 3.1753 | 28.08 | 2 | 637.8 | 63.4 | 81.2 | 55.6 |
| 2 0 −2 | 3.1613 | 28.21 | 2 | 742.5 | 85.2 | 73.4 | 45.0 |
| 2 2 1 | 3.0977 | 28.80 | 2 | 743.2 | 81.6 | 74.6 | 44.6 |
| 2 0 4 | 3.0946 | 28.83 | 2 | 608.0 | 54.5 | 76.3 | 46.7 |
| 2 −2 1 | 3.0128 | 29.63 | 2 | 637.0 | 56.4 | 73.6 | 41.3 |
| −2 1 2 | 2.9566 | 30.20 | 2 | 97.0 | 1.3 | 28.2 | 5.8 |
| 0 3 0 | 2.9255 | 30.53 | 2 | 134.5 | 2.4 | 31.9 | 7.3 |
| 1 0 5 | 2.8729 | 31.11 | 2 | 112.9 | 1.6 | 30.6 | 6.5 |
| 0 3 1 | 2.8639 | 31.21 | 2 | 90.5 | 1.0 | 45.1 | 14.0 |
| 0 3 −1 | 2.8607 | 31.24 | 2 | 318.1 | 12.6 | 75.5 | 39.3 |
| 3 0 1 | 2.8273 | 31.62 | 2 | 239.6 | 6.9 | 74.8 | 37.7 |
| 3 0 2 | 2.8151 | 31.76 | 2 | 455.6 | 24.9 | 122.4 | 100.0 |
| 1 2 −3 | 2.8033 | 31.90 | 2 | 350.3 | 14.6 | 96.7 | 61.9 |
| 1 2 4 | 2.7826 | 32.14 | 2 | 125.5 | 1.8 | 50.0 | 16.3 |
| −1 2 3 | 2.7779 | 32.20 | 2 | 163.6 | 3.1 | 52.5 | 18.0 |
| 1 3 1 | 2.7752 | 32.23 | 2 | 104.1 | 1.3 | 36.1 | 8.5 |
| 0 0 5 | 2.7682 | 32.31 | 2 | 233.4 | 6.3 | 69.4 | 31.1 |
| −1 1 4 | 2.7586 | 32.43 | 2 | 125.3 | 1.8 | 39.7 | 10.1 |
| 0 2 −4 | 2.7135 | 32.98 | 2 | 132.2 | 1.9 | 35.7 | 7.9 |
| 0 3 2 | 2.6973 | 33.19 | 2 | 92.6 | 0.9 | 46.5 | 13.3 |
| 3 0 3 | 2.6947 | 33.22 | 2 | 126.2 | 1.7 | 43.4 | 11.5 |
| 1 3 2 | 2.6678 | 33.57 | 2 | 144.5 | 2.2 | 42.0 | 10.6 |
| 0 1 5 | 2.6421 | 33.90 | 2 | 97.6 | 1.0 | 47.4 | 13.3 |
| 0 1 −5 | 2.6379 | 33.96 | 2 | 202.3 | 4.2 | 35.2 | 7.3 |
| 2 1 −3 | 2.6033 | 34.42 | 2 | 95.5 | 0.9 | 50.3 | 14.5 |
| 2 2 −2 | 2.5882 | 34.63 | 2 | 65.0 | 0.4 | 32.6 | 6.1 |
| −2 1 3 | 2.5806 | 34.74 | 2 | 138.6 | 1.9 | 35.5 | 7.1 |
| 2 1 5 | 2.5565 | 35.07 | 2 | 248.8 | 6.0 | 72.0 | 28.8 |
| 2 2 4 | 2.5557 | 35.08 | 2 | 133.6 | 1.7 | 63.2 | 22.2 |
| 3 0 −1 | 2.5463 | 35.22 | 2 | 106.1 | 1.1 | 37.7 | 7.8 |
| −2 2 2 | 2.5425 | 35.27 | 2 | 125.5 | 1.5 | 56.2 | 17.4 |
| 2 −2 4 | 2.5031 | 35.85 | 2 | 204.5 | 3.9 | 93.3 | 46.5 |
| 2 3 1 | 2.4424 | 36.77 | 2 | 102.1 | 0.9 | 33.8 | 5.8 |
| 1 2 −4 | 2.4344 | 36.89 | 2 | 122.9 | 1.3 | 53.5 | 14.5 |
| −1 2 4 | 2.4190 | 37.14 | 2 | 105.5 | 0.9 | 46.5 | 10.8 |
| 3 2 2 | 2.4001 | 37.44 | 2 | 65.0 | 0.4 | 39.2 | 7.6 |
| 1 −2 5 | 2.3906 | 37.60 | 2 | 138.6 | 1.6 | 48.2 | 11.4 |
| 2 −3 0 | 2.3509 | 38.25 | 2 | 229.3 | 4.2 | 82.3 | 32.1 |
| 3 2 0 | 2.3438 | 38.37 | 2 | 55.6 | 0.2 | 37.7 | 6.7 |
| −1 1 5 | 2.3363 | 38.50 | 2 | 159.1 | 2.0 | 40.8 | 7.8 |
| 2 2 −3 | 2.3238 | 38.72 | 2 | 135.0 | 1.4 | 47.4 | 10.4 |
| 2 3 −1 | 2.3104 | 38.95 | 2 | 140.9 | 1.5 | 72.3 | 24.0 |
| 0 0 6 | 2.3068 | 39.01 | 2 | 531.9 | 21.6 | 89.1 | 36.3 |
| 1 3 −3 | 2.2847 | 39.41 | 2 | 99.0 | 0.7 | 40.9 | 7.5 |
| 2 1 −4 | 2.2713 | 39.65 | 2 | 83.6 | 0.5 | 48.5 | 10.5 |
| −2 3 1 | 2.2603 | 39.85 | 2 | 275.3 | 5.5 | 83.8 | 30.9 |
| −2 1 4 | 2.2566 | 39.92 | 2 | 113.1 | 0.9 | 36.9 | 6.0 |
| 2 −2 5 | 2.2532 | 39.98 | 2 | 126.9 | 1.2 | 55.3 | 13.4 |
| 2 1 6 | 2.2324 | 40.37 | 2 | 261.7 | 4.8 | 98.9 | 42.1 |
| 0 4 0 | 2.1941 | 41.11 | 2 | 582.4 | 23.1 | 97.9 | 40.0 |
| −3 2 1 | 2.1800 | 41.38 | 2 | 263.3 | 4.6 | 50.4 | 10.5 |
| 2 3 −2 | 2.1676 | 41.63 | 2 | 153.6 | 1.6 | 38.0 | 5.9 |
| 1 4 0 | 2.1331 | 42.34 | 2 | 204.1 | 2.7 | 45.4 | 8.2 |
| −2 3 2 | 2.1273 | 42.46 | 2 | 53.7 | 0.2 | 49.3 | 9.6 |
| 4 0 2 | 2.1270 | 42.47 | 2 | 479.3 | 14.5 | 75.6 | 22.5 |
| 1 2 6 | 2.1145 | 42.73 | 2 | 71.8 | 0.3 | 51.8 | 10.5 |
| 1 −4 0 | 2.1056 | 42.92 | 2 | 69.6 | 0.3 | 45.8 | 8.1 |
| 1 −4 1 | 2.1031 | 42.97 | 2 | 62.9 | 0.2 | 57.1 | 12.6 |
| 1 0 −6 | 2.0761 | 43.56 | 2 | 278.8 | 4.6 | 40.5 | 6.2 |
| 4 1 1 | 2.0635 | 43.84 | 2 | 79.3 | 0.4 | 40.6 | 6.1 |
| 3 3 2 | 2.0573 | 43.98 | 2 | 49.1 | 0.1 | 59.0 | 12.9 |
| 1 0 7 | 2.0553 | 44.02 | 2 | 86.5 | 0.4 | 64.2 | 15.2 |
| 3 2 5 | 2.0445 | 44.27 | 2 | 359.4 | 7.4 | 31.6 | 3.6 |
| −3 1 3 | 2.0406 | 44.36 | 2 | 118.6 | 0.8 | 62.8 | 14.4 |
| 4 −1 1 | 2.0381 | 44.41 | 2 | 125.1 | 0.9 | 39.9 | 5.8 |
| 3 3 3 | 2.0095 | 45.08 | 2 | 67.1 | 0.2 | 55.5 | 10.9 |
| 0 3 −5 | 2.0079 | 45.12 | 2 | 34.7 | 0.1 | 42.3 | 6.3 |
| 3 −3 1 | 2.0057 | 45.17 | 2 | 71.8 | 0.3 | 41.6 | 6.1 |
| 3 −2 5 | 2.0047 | 45.19 | 2 | 372.9 | 7.6 | 63.6 | 14.3 |
| 1 −1 7 | 1.9970 | 45.38 | 2 | 54.7 | 0.2 | 41.5 | 6.0 |
| 2 4 1 | 1.9725 | 45.97 | 2 | 103.9 | 0.6 | 47.5 | 7.7 |
| 3 −3 0 | 1.9695 | 46.05 | 2 | 89.7 | 0.4 | 43.1 | 6.3 |
| 4 −1 4 | 1.9578 | 46.34 | 2 | 59.5 | 0.2 | 47.9 | 7.7 |
| 3 0 7 | 1.8626 | 48.86 | 2 | 87.7 | 0.4 | 44.8 | 6.2 |
| 2 2 −5 | 1.8624 | 48.86 | 2 | 402.1 | 7.4 | 52.6 | 8.5 |
| 1 −4 4 | 1.8558 | 49.05 | 2 | 289.1 | 3.8 | 46.4 | 6.6 |
| −2 2 5 | 1.8468 | 49.30 | 2 | 520.1 | 12.2 | 36.4 | 4.0 |
| 2 2 7 | 1.8382 | 49.55 | 2 | 414.2 | 7.7 | 53.0 | 8.5 |
| 2 4 −2 | 1.8186 | 50.12 | 2 | 429.0 | 8.0 | 62.4 | 11.5 |
| −2 3 4 | 1.8174 | 50.16 | 2 | 96.5 | 0.4 | 45.2 | 6.0 |
| 2 4 4 | 1.8088 | 50.41 | 2 | 531.9 | 12.1 | 49.1 | 7.1 |
| 4 2 −1 | 1.7963 | 50.79 | 2 | 501.9 | 10.6 | 87.6 | 22.2 |
| −2 4 2 | 1.7869 | 51.07 | 2 | 506.9 | 10.7 | 78.2 | 17.5 |
| 4 2 5 | 1.7731 | 51.50 | 2 | 392.7 | 6.3 | 70.8 | 14.2 |
| −4 2 1 | 1.7642 | 51.78 | 2 | 459.0 | 8.5 | 89.6 | 22.5 |
| 4 −1 6 | 1.7500 | 52.23 | 2 | 159.4 | 1.0 | 52.6 | 7.6 |
| 0 5 1 | 1.7419 | 52.49 | 2 | 145.3 | 0.8 | 46.3 | 5.9 |
| 0 5 −1 | 1.7408 | 52.53 | 2 | 90.4 | 0.3 | 46.3 | 5.9 |
| 4 3 1 | 1.7333 | 52.77 | 2 | 92.2 | 0.3 | 46.1 | 5.8 |
| 0 5 2 | 1.7025 | 53.80 | 2 | 244.2 | 2.2 | 59.1 | 9.2 |
| 4 2 −2 | 1.7023 | 53.81 | 2 | 186.7 | 1.3 | 66.1 | 11.5 |
| 3 0 8 | 1.6856 | 54.39 | 2 | 349.4 | 4.4 | 67.6 | 11.8 |
| −2 3 5 | 1.6682 | 55.00 | 2 | 57.2 | 0.1 | 49.6 | 6.3 |
| 0 3 −7 | 1.6361 | 56.17 | 2 | 198.1 | 1.3 | 68.6 | 11.6 |
| 2 5 0 | 1.6285 | 56.46 | 2 | 236.9 | 1.9 | 49.9 | 6.1 |
| 0 4 6 | 1.5920 | 57.87 | 2 | 539.2 | 9.1 | 130.5 | 40.0 |
| 0 4 −6 | 1.5876 | 58.05 | 2 | 227.5 | 1.6 | 55.1 | 7.1 |
| 4 0 −4 | 1.5807 | 58.33 | 2 | 434.3 | 5.8 | 84.6 | 16.6 |
| 1 −1 9 | 1.5652 | 58.96 | 2 | 298.2 | 2.7 | 58.8 | 7.9 |
| 0 5 −4 | 1.5637 | 59.03 | 2 | 226.6 | 1.5 | 56.6 | 7.3 |
| 5 0 6 | 1.5510 | 59.56 | 2 | 316.9 | 3.0 | 55.5 | 6.9 |
| 4 4 2 | 1.5489 | 59.65 | 2 | 452.2 | 6.0 | 84.4 | 16.0 |
| 4 0 8 | 1.5473 | 59.71 | 2 | 230.7 | 1.6 | 84.6 | 16.0 |
| 0 0 9 | 1.5379 | 60.12 | 2 | 60.7 | 0.1 | 66.7 | 9.8 |
| 3 5 1 | 1.5100 | 61.35 | 2 | 100.2 | 0.3 | 53.7 | 6.2 |
| 1 2 −8 | 1.5091 | 61.38 | 2 | 103.7 | 0.3 | 53.0 | 6.0 |
| 4 −4 2 | 1.5064 | 61.51 | 2 | 306.0 | 2.6 | 102.3 | 22.4 |
| 0 4 7 | 1.4709 | 63.16 | 2 | 120.4 | 0.4 | 63.2 | 8.2 |
| 5 1 7 | 1.4613 | 63.63 | 2 | 243.3 | 1.5 | 90.8 | 16.8 |
| 2 0 −8 | 1.4563 | 63.87 | 2 | 320.4 | 2.6 | 75.2 | 11.5 |
| 0 2 9 | 1.4526 | 64.05 | 2 | 353.2 | 3.1 | 88.0 | 15.6 |
| 5 −2 6 | 1.4504 | 64.16 | 2 | 123.7 | 0.4 | 70.7 | 10.1 |
| 5 −1 7 | 1.4492 | 64.22 | 2 | 147.0 | 0.5 | 59.7 | 7.2 |
| 5 −3 1 | 1.4401 | 64.68 | 2 | 256.4 | 1.6 | 102.3 | 20.8 |
| 1 5 −5 | 1.4259 | 65.40 | 2 | 228.2 | 1.2 | 54.9 | 5.9 |
| 6 0 3 | 1.4180 | 65.81 | 2 | 284.2 | 1.9 | 73.3 | 10.4 |
| 1 −6 2 | 1.4165 | 65.88 | 2 | 115.6 | 0.3 | 63.3 | 7.8 |
| 0 6 3 | 1.3955 | 67.01 | 2 | 427.5 | 4.1 | 106.4 | 21.4 |
| 2 6 1 | 1.3952 | 67.02 | 2 | 360.5 | 2.9 | 56.0 | 5.9 |
| 0 5 −6 | 1.3950 | 67.03 | 2 | 152.2 | 0.5 | 58.2 | 6.4 |
| 0 6 −3 | 1.3932 | 67.13 | 2 | 221.3 | 1.1 | 64.1 | 7.8 |
| 5 1 8 | 1.3837 | 67.65 | 2 | 195.8 | 0.9 | 66.8 | 8.3 |
| −1 2 9 | 1.3684 | 68.52 | 2 | 225.9 | 1.1 | 74.7 | 10.3 |
| 6 0 0 | 1.3636 | 68.79 | 2 | 283.8 | 1.7 | 66.1 | 8.0 |
| 6 2 3 | 1.3604 | 68.98 | 2 | 265.7 | 1.5 | 56.5 | 5.8 |
| 3 4 8 | 1.3489 | 69.65 | 2 | 313.0 | 2.1 | 92.0 | 15.2 |
| −3 4 5 | 1.3444 | 69.92 | 2 | 212.1 | 0.9 | 64.1 | 7.3 |

### Ordering F2-38

DFT's static cell, in P1, has a = 8.421, b = 8.549 and c = 14.585 Å, with α = 89.6°, β = 74.1° and γ = 89.1°. The thermal strain comes from the learned potential's phonons in twelve strained cells. To first order it is the elastic compliance times Σ E·γ/V, where E is a mode's energy with its zero-point part, γ its Grüneisen tensor and V the volume. At 300 K that gives 0.52%, 0.22% and 2.08% along a, b and c. The cell then has a = 8.464, b = 8.567 and c = 14.889 Å, with α = 89.9°, β = 73.9° and γ = 89.3°, which is 2.7% larger in volume. The fractional coordinates are left as DFT's.

#### Thermal motion

An atom of mass m has U = Σ E·e·e*/(m·ω²), averaged over the mesh's wave vectors and summed over the branches, where E is a mode's energy with its zero-point part and e the atom's part of its eigenvector. These come from the learned potential's harmonic phonons, on a mesh of 8×8×4. A finite mesh misses a little of the longest waves' motion. At 300 K the distinct sites have the following, in Å², with B = 8π²U for the mean.

| Element and Wyckoff letter | x | y | z | Least U | Middle | Greatest | Mean U | B |
| --- | --- | --- | --- | --- | --- | --- | --- | --- |
| O a | 0.0352 | 0.5348 | 0.3280 | 0.0127 | 0.0185 | 0.0399 | 0.0237 | 1.87 |
| O a | 0.3491 | 0.4766 | 0.7052 | 0.0109 | 0.0185 | 0.0282 | 0.0192 | 1.52 |
| O a | 0.5241 | 0.5701 | 0.1083 | 0.0112 | 0.0270 | 0.0351 | 0.0244 | 1.93 |
| O a | 0.8005 | 0.3089 | 0.3308 | 0.0132 | 0.0190 | 0.0470 | 0.0264 | 2.08 |
| O a | 0.0307 | 0.3573 | 0.7707 | 0.0123 | 0.0256 | 0.0533 | 0.0304 | 2.40 |
| O a | 0.2945 | 0.5118 | 0.9867 | 0.0100 | 0.0206 | 0.0283 | 0.0196 | 1.55 |
| O a | 0.0757 | 0.6771 | 0.7191 | 0.0114 | 0.0253 | 0.0402 | 0.0256 | 2.02 |
| O a | 0.9664 | 0.1814 | 0.9991 | 0.0125 | 0.0192 | 0.0212 | 0.0176 | 1.39 |
| O a | 0.7024 | 0.6055 | 0.4034 | 0.0127 | 0.0529 | 0.1120 | 0.0592 | 4.67 |
| O a | 0.1620 | 0.4492 | 0.5773 | 0.0131 | 0.0305 | 0.0695 | 0.0377 | 2.98 |
| O a | 0.9661 | 0.9407 | 0.9013 | 0.0137 | 0.0232 | 0.0600 | 0.0323 | 2.55 |
| O a | 0.8359 | 0.5593 | 0.2067 | 0.0122 | 0.0223 | 0.0737 | 0.0361 | 2.85 |
| O a | 0.3152 | 0.9547 | 0.4544 | 0.0160 | 0.0473 | 0.1530 | 0.0721 | 5.69 |
| O a | 0.7890 | 0.0538 | 0.5679 | 0.0122 | 0.0366 | 0.0892 | 0.0460 | 3.63 |
| O a | 0.1762 | 0.9676 | 0.9980 | 0.0115 | 0.0175 | 0.0260 | 0.0184 | 1.45 |
| O a | 0.1223 | 0.9799 | 0.3079 | 0.0128 | 0.0269 | 0.1282 | 0.0560 | 4.42 |
| O a | 0.4645 | 0.0322 | 0.6804 | 0.0115 | 0.0230 | 0.0248 | 0.0198 | 1.56 |
| O a | 0.8737 | 0.9221 | 0.0819 | 0.0118 | 0.0258 | 0.0673 | 0.0350 | 2.76 |
| O a | 0.6942 | 0.7898 | 0.6788 | 0.0123 | 0.0208 | 0.0265 | 0.0199 | 1.57 |
| O a | 0.6303 | 0.6525 | 0.8994 | 0.0116 | 0.0279 | 0.0324 | 0.0240 | 1.89 |
| O a | 0.3684 | 0.2228 | 0.3160 | 0.0117 | 0.0223 | 0.1786 | 0.0709 | 5.60 |
| O a | 0.7235 | 0.0657 | 0.7701 | 0.0126 | 0.0289 | 0.0765 | 0.0393 | 3.10 |
| O a | 0.6019 | 0.3109 | 0.9596 | 0.0103 | 0.0252 | 0.0354 | 0.0237 | 1.87 |
| O a | 0.4886 | 0.9035 | 0.2395 | 0.0108 | 0.0333 | 0.0585 | 0.0342 | 2.70 |
| Na a | 0.6889 | 0.7434 | 0.1563 | 0.0142 | 0.0172 | 0.0296 | 0.0203 | 1.60 |
| Na a | 0.8331 | 0.8032 | 0.8046 | 0.0152 | 0.0185 | 0.0205 | 0.0181 | 1.43 |
| Na a | 0.8468 | 0.1937 | 0.8721 | 0.0157 | 0.0172 | 0.0193 | 0.0174 | 1.37 |
| P a | 0.9961 | 0.0014 | 0.9957 | 0.0110 | 0.0121 | 0.0182 | 0.0138 | 1.09 |
| V a | 0.6667 | 0.9887 | 0.6747 | 0.0103 | 0.0118 | 0.0171 | 0.0131 | 1.03 |
| V a | 0.1523 | 0.4896 | 0.6936 | 0.0099 | 0.0110 | 0.0162 | 0.0124 | 0.98 |
| As a | 0.8420 | 0.5033 | 0.3178 | 0.0108 | 0.0129 | 0.0178 | 0.0138 | 1.09 |
| Nb a | 0.3255 | 0.0117 | 0.3295 | 0.0097 | 0.0121 | 0.0164 | 0.0127 | 1.01 |
| Nb a | 0.5129 | 0.5105 | 0.9885 | 0.0089 | 0.0098 | 0.0116 | 0.0101 | 0.80 |
| Cs a | 0.4602 | 0.7333 | 0.5581 | 0.0163 | 0.0186 | 0.0221 | 0.0190 | 1.50 |
| Cs a | 0.3169 | 0.2283 | 0.8551 | 0.0144 | 0.0175 | 0.0222 | 0.0181 | 1.43 |
| Cs a | 0.6757 | 0.2534 | 0.1598 | 0.0148 | 0.0172 | 0.0228 | 0.0183 | 1.44 |
| Cs a | 0.4977 | 0.2632 | 0.5121 | 0.0198 | 0.0236 | 0.0293 | 0.0242 | 1.91 |
| Cs a | 0.3282 | 0.7682 | 0.8271 | 0.0150 | 0.0153 | 0.0195 | 0.0166 | 1.31 |
| Cs a | 0.3896 | 0.5593 | 0.3235 | 0.0162 | 0.0231 | 0.0239 | 0.0211 | 1.66 |
| Cs a | 0.7104 | 0.4446 | 0.7176 | 0.0184 | 0.0245 | 0.0294 | 0.0241 | 1.90 |
| Cs a | 0.9558 | 0.5429 | 0.9681 | 0.0143 | 0.0326 | 0.0368 | 0.0279 | 2.20 |
| Cs a | 0.0215 | 0.2644 | 0.4581 | 0.0158 | 0.0185 | 0.0219 | 0.0187 | 1.48 |
| Cs a | 0.1582 | 0.7449 | 0.1547 | 0.0145 | 0.0169 | 0.0257 | 0.0190 | 1.50 |
| Cs a | 0.9905 | 0.7387 | 0.5082 | 0.0164 | 0.0250 | 0.0370 | 0.0261 | 2.06 |
| Cs a | 0.1434 | 0.2594 | 0.1578 | 0.0217 | 0.0243 | 0.0297 | 0.0252 | 1.99 |
| Cs a | 0.7739 | 0.9571 | 0.3398 | 0.0178 | 0.0271 | 0.0539 | 0.0329 | 2.60 |
| Cs a | 0.1114 | 0.0455 | 0.6689 | 0.0187 | 0.0230 | 0.0312 | 0.0243 | 1.92 |
| Cs a | 0.5502 | 0.9630 | 0.0027 | 0.0181 | 0.0283 | 0.0433 | 0.0299 | 2.36 |

| T (K) | Mean U of O | Mean U of Na | Mean U of P | Mean U of V | Mean U of As | Mean U of Nb | Mean U of Cs |
| --- | --- | --- | --- | --- | --- | --- | --- |
| 0 | 0.0058 | 0.0043 | 0.0023 | 0.0019 | 0.0018 | 0.0015 | 0.0023 |
| 100 | 0.0129 | 0.0075 | 0.0052 | 0.0047 | 0.0050 | 0.0041 | 0.0079 |
| 200 | 0.0231 | 0.0129 | 0.0094 | 0.0087 | 0.0093 | 0.0077 | 0.0154 |
| 300 | 0.0338 | 0.0186 | 0.0138 | 0.0127 | 0.0138 | 0.0114 | 0.0230 |
| 400 | 0.0446 | 0.0245 | 0.0181 | 0.0168 | 0.0183 | 0.0151 | 0.0307 |
| 600 | 0.0664 | 0.0363 | 0.0270 | 0.0251 | 0.0274 | 0.0226 | 0.0459 |
| 900 | 0.0993 | 0.0542 | 0.0403 | 0.0375 | 0.0410 | 0.0338 | 0.0688 |

#### The strongest X-ray line, worked through

For 0 2 3, d = 3.1832 Å, so 2θ = 28.01° and sin θ/λ = 0.1571 per Å. Each element's sum is over its atoms in the calculated cell of 48, and holds their phases and thermal factors.

| Element | f (electrons) | Sum, real part | Imaginary part |
| --- | --- | --- | --- |
| O | 6.35 | −2.079 | −0.400 |
| Na | 8.92 | 2.846 | −0.121 |
| P | 11.43 | 0.967 | −0.061 |
| V | 18.41 | 1.880 | 0.370 |
| As | 27.99 | 0.944 | −0.242 |
| Nb | 34.50 | 1.951 | −0.011 |
| Cs | 46.82 | 13.166 | 0.904 |

Adding f times each sum gives |F| = 768.9 electrons. The line's strength is |F|² times the number of equivalent reflections, 2, times the Lorentz and polarisation factor (1 + cos²2θ)/(sin²θ·cos θ) = 31.3. Neutrons have the same form without the factor 1 + cos²2θ.

#### Lines

From 2θ = 3.1° to 70°, 638 distinct reflections reach 1% of the strongest for X-rays or for neutrons. These are the 150 strongest. Reflections that overlap are listed apart.

| h k l | d (Å) | 2θ (°) | Equivalents | X-ray F (electrons) | X-ray strength (strongest = 100) | Neutron F (fm) | Neutron strength (strongest = 100) |
| --- | --- | --- | --- | --- | --- | --- | --- |
| 0 0 1 | 14.3055 | 6.17 | 2 | 28.5 | 3.0 | 16.2 | 58.8 |
| 0 0 2 | 7.1527 | 12.36 | 2 | 19.8 | 0.4 | 18.7 | 19.6 |
| 1 1 0 | 5.9330 | 14.92 | 2 | 38.2 | 0.9 | 13.8 | 7.4 |
| 1 −1 1 | 5.8549 | 15.12 | 2 | 29.1 | 0.5 | 14.8 | 8.2 |
| 0 1 2 | 5.4848 | 16.15 | 2 | 12.1 | 0.1 | 15.9 | 8.4 |
| 1 1 −1 | 5.1282 | 17.28 | 2 | 53.8 | 1.3 | 51.3 | 76.0 |
| 1 1 2 | 5.0968 | 17.39 | 2 | 44.8 | 0.9 | 46.7 | 62.4 |
| −1 1 1 | 5.0787 | 17.45 | 2 | 77.5 | 2.7 | 45.7 | 59.3 |
| 1 −1 2 | 5.0616 | 17.51 | 2 | 35.3 | 0.6 | 41.4 | 48.3 |
| 0 0 3 | 4.7685 | 18.59 | 2 | 45.3 | 0.8 | 41.7 | 43.5 |
| 0 2 0 | 4.2834 | 20.72 | 2 | 20.6 | 0.1 | 32.7 | 21.7 |
| 2 0 1 | 4.2318 | 20.98 | 2 | 56.9 | 1.0 | 26.7 | 14.1 |
| 1 −2 0 | 3.7716 | 23.57 | 2 | 172.6 | 7.3 | 10.2 | 1.6 |
| 1 −2 1 | 3.7701 | 23.58 | 2 | 249.6 | 15.1 | 4.5 | 0.3 |
| 1 0 −3 | 3.6913 | 24.09 | 2 | 199.0 | 9.2 | 5.3 | 0.4 |
| 1 0 4 | 3.6700 | 24.23 | 2 | 290.1 | 19.3 | 13.3 | 2.6 |
| 2 −1 2 | 3.6466 | 24.39 | 2 | 200.2 | 9.1 | 2.8 | 0.1 |
| 2 0 3 | 3.6304 | 24.50 | 2 | 179.1 | 7.2 | 18.7 | 5.1 |
| 2 −1 3 | 3.3320 | 26.73 | 2 | 199.7 | 7.4 | 18.6 | 4.3 |
| 0 1 −4 | 3.3028 | 26.97 | 2 | 256.2 | 12.0 | 4.0 | 0.2 |
| 1 2 −2 | 3.1962 | 27.89 | 2 | 125.6 | 2.7 | 33.0 | 12.5 |
| 0 2 −3 | 3.1899 | 27.95 | 2 | 632.5 | 68.0 | 86.2 | 84.8 |
| 0 2 3 | 3.1832 | 28.01 | 2 | 768.9 | 100.0 | 93.8 | 100.0 |
| 2 0 −2 | 3.1768 | 28.07 | 2 | 707.6 | 84.3 | 75.7 | 64.9 |
| 2 0 4 | 3.1536 | 28.28 | 2 | 650.1 | 70.0 | 85.5 | 81.5 |
| 2 2 1 | 3.0281 | 29.47 | 2 | 708.7 | 76.2 | 68.8 | 48.8 |
| 2 −2 1 | 2.9931 | 29.83 | 2 | 651.8 | 62.8 | 69.5 | 48.7 |
| −2 1 2 | 2.9688 | 30.08 | 2 | 129.3 | 2.4 | 42.4 | 17.8 |
| 0 0 5 | 2.8611 | 31.24 | 2 | 246.9 | 8.2 | 54.6 | 27.6 |
| 0 3 0 | 2.8556 | 31.30 | 2 | 128.1 | 2.2 | 40.4 | 15.0 |
| −1 1 4 | 2.8120 | 31.80 | 2 | 134.6 | 2.3 | 43.3 | 16.7 |
| 3 0 1 | 2.8096 | 31.82 | 2 | 299.1 | 11.5 | 86.6 | 66.9 |
| 1 1 5 | 2.8070 | 31.86 | 2 | 96.3 | 1.2 | 29.1 | 7.5 |
| 1 2 −3 | 2.8059 | 31.87 | 2 | 295.4 | 11.2 | 87.8 | 68.6 |
| 3 0 2 | 2.8056 | 31.87 | 2 | 381.5 | 18.7 | 104.3 | 96.7 |
| 0 3 −1 | 2.8015 | 31.92 | 2 | 354.1 | 16.0 | 84.1 | 62.7 |
| 0 3 1 | 2.7992 | 31.95 | 2 | 131.3 | 2.2 | 61.3 | 33.3 |
| 2 2 −1 | 2.7953 | 31.99 | 2 | 83.7 | 0.9 | 28.5 | 7.2 |
| 1 2 4 | 2.7913 | 32.04 | 2 | 165.7 | 3.5 | 51.0 | 22.9 |
| −1 2 3 | 2.7866 | 32.09 | 2 | 169.4 | 3.6 | 55.2 | 26.7 |
| 0 2 −4 | 2.7481 | 32.56 | 2 | 123.8 | 1.9 | 31.9 | 8.7 |
| 0 2 4 | 2.7424 | 32.63 | 2 | 108.9 | 1.4 | 29.3 | 7.3 |
| 0 1 −5 | 2.7155 | 32.96 | 2 | 214.9 | 5.5 | 33.0 | 9.1 |
| 0 1 5 | 2.7120 | 33.00 | 2 | 81.2 | 0.8 | 39.9 | 13.3 |
| 3 0 0 | 2.7108 | 33.02 | 2 | 146.5 | 2.5 | 30.1 | 7.5 |
| 1 3 1 | 2.7020 | 33.13 | 2 | 122.7 | 1.8 | 36.4 | 11.0 |
| 3 0 3 | 2.6999 | 33.15 | 2 | 147.0 | 2.5 | 39.0 | 12.6 |
| 3 1 1 | 2.6791 | 33.42 | 2 | 116.1 | 1.6 | 34.6 | 9.7 |
| 0 3 −2 | 2.6540 | 33.75 | 2 | 242.1 | 6.6 | 48.9 | 19.1 |
| 0 3 2 | 2.6501 | 33.80 | 2 | 114.7 | 1.5 | 45.9 | 16.8 |
| 2 1 −3 | 2.6181 | 34.22 | 2 | 99.2 | 1.1 | 52.5 | 21.5 |
| 1 3 2 | 2.6085 | 34.35 | 2 | 121.5 | 1.6 | 33.6 | 8.7 |
| −2 1 3 | 2.6042 | 34.41 | 2 | 200.0 | 4.3 | 47.2 | 17.2 |
| 2 1 5 | 2.5983 | 34.49 | 2 | 216.8 | 5.1 | 60.4 | 28.0 |
| 2 −1 5 | 2.5895 | 34.61 | 2 | 97.1 | 1.0 | 39.6 | 12.0 |
| 2 2 4 | 2.5484 | 35.19 | 2 | 129.4 | 1.7 | 60.5 | 27.1 |
| −2 2 2 | 2.5394 | 35.32 | 2 | 107.1 | 1.2 | 52.4 | 20.2 |
| 2 −2 4 | 2.5308 | 35.44 | 2 | 200.5 | 4.1 | 83.8 | 51.4 |
| 3 0 4 | 2.5230 | 35.55 | 2 | 117.5 | 1.4 | 38.2 | 10.6 |
| 1 2 −4 | 2.4550 | 36.57 | 2 | 157.4 | 2.4 | 51.3 | 18.1 |
| −1 2 4 | 2.4411 | 36.79 | 2 | 133.4 | 1.7 | 50.4 | 17.3 |
| 1 −2 5 | 2.4376 | 36.84 | 2 | 127.3 | 1.5 | 39.5 | 10.7 |
| −3 1 1 | 2.4258 | 37.03 | 2 | 103.2 | 1.0 | 41.3 | 11.5 |
| 1 1 −5 | 2.3958 | 37.51 | 2 | 135.2 | 1.6 | 34.4 | 7.8 |
| −1 1 5 | 2.3888 | 37.62 | 2 | 222.9 | 4.4 | 47.3 | 14.7 |
| 0 0 6 | 2.3842 | 37.70 | 2 | 500.4 | 22.3 | 73.0 | 34.8 |
| 1 −1 6 | 2.3823 | 37.73 | 2 | 123.9 | 1.4 | 36.4 | 8.6 |
| 3 2 2 | 2.3593 | 38.11 | 2 | 91.9 | 0.7 | 36.1 | 8.3 |
| 3 −2 2 | 2.3348 | 38.53 | 2 | 69.0 | 0.4 | 38.5 | 9.3 |
| 2 −3 0 | 2.3240 | 38.71 | 2 | 183.1 | 2.8 | 66.0 | 27.1 |
| 2 2 −3 | 2.3187 | 38.81 | 2 | 163.8 | 2.2 | 50.4 | 15.8 |
| −2 2 3 | 2.2996 | 39.14 | 2 | 28.6 | 0.1 | 36.9 | 8.3 |
| 2 1 −4 | 2.2966 | 39.19 | 2 | 111.1 | 1.0 | 64.5 | 25.3 |
| 2 −2 5 | 2.2911 | 39.29 | 2 | 171.0 | 2.4 | 73.7 | 32.9 |
| −2 1 4 | 2.2868 | 39.37 | 2 | 103.2 | 0.9 | 46.1 | 12.8 |
| 2 1 6 | 2.2799 | 39.49 | 2 | 253.7 | 5.2 | 95.3 | 54.5 |
| 2 −1 6 | 2.2744 | 39.59 | 2 | 120.9 | 1.2 | 35.5 | 7.5 |
| 2 3 −1 | 2.2622 | 39.82 | 2 | 91.9 | 0.7 | 55.4 | 18.1 |
| −2 3 1 | 2.2380 | 40.27 | 2 | 238.5 | 4.4 | 73.7 | 31.5 |
| −3 2 1 | 2.1726 | 41.53 | 2 | 211.0 | 3.2 | 45.8 | 11.5 |
| 1 2 6 | 2.1482 | 42.03 | 2 | 100.0 | 0.7 | 48.7 | 12.8 |
| 0 4 0 | 2.1417 | 42.16 | 2 | 545.9 | 20.7 | 94.8 | 48.1 |
| 1 0 7 | 2.1262 | 42.48 | 2 | 112.2 | 0.9 | 65.2 | 22.4 |
| 4 0 2 | 2.1159 | 42.70 | 2 | 497.5 | 16.7 | 78.6 | 32.3 |
| −2 3 2 | 2.1131 | 42.76 | 2 | 100.9 | 0.7 | 39.7 | 8.2 |
| 1 −4 1 | 2.0652 | 43.80 | 2 | 105.4 | 0.7 | 51.9 | 13.4 |
| 1 −4 0 | 2.0651 | 43.80 | 2 | 82.4 | 0.4 | 47.6 | 11.3 |
| 2 −2 6 | 2.0643 | 43.82 | 2 | 190.0 | 2.3 | 38.4 | 7.3 |
| −3 1 3 | 2.0512 | 44.12 | 2 | 94.1 | 0.6 | 49.9 | 12.3 |
| 0 0 7 | 2.0436 | 44.29 | 2 | 201.6 | 2.5 | 49.7 | 12.1 |
| 4 −1 1 | 2.0299 | 44.60 | 2 | 148.5 | 1.3 | 43.2 | 9.0 |
| 3 −2 5 | 2.0287 | 44.63 | 2 | 303.1 | 5.6 | 49.4 | 11.8 |
| 4 −1 3 | 2.0261 | 44.69 | 2 | 52.7 | 0.2 | 41.6 | 8.3 |
| 3 3 1 | 2.0147 | 44.96 | 2 | 147.2 | 1.3 | 50.4 | 12.2 |
| 3 3 2 | 2.0127 | 45.00 | 2 | 102.2 | 0.6 | 68.7 | 22.5 |
| 3 −3 1 | 1.9911 | 45.52 | 2 | 100.6 | 0.6 | 57.2 | 15.3 |
| 3 3 3 | 1.9722 | 45.98 | 2 | 29.2 | 0.0 | 47.2 | 10.3 |
| 2 4 1 | 1.9199 | 47.31 | 2 | 125.1 | 0.8 | 42.0 | 7.7 |
| 3 3 4 | 1.8997 | 47.84 | 2 | 171.4 | 1.5 | 54.4 | 12.7 |
| −2 2 5 | 1.8683 | 48.70 | 2 | 448.1 | 10.1 | 23.2 | 2.3 |
| 2 2 7 | 1.8671 | 48.73 | 2 | 403.9 | 8.2 | 45.1 | 8.5 |
| 2 4 −2 | 1.7842 | 51.15 | 2 | 378.3 | 6.4 | 70.3 | 19.0 |
| 2 4 4 | 1.7777 | 51.35 | 2 | 493.9 | 10.8 | 53.7 | 11.0 |
| 4 2 −1 | 1.7744 | 51.46 | 2 | 437.4 | 8.4 | 81.7 | 25.4 |
| −2 4 2 | 1.7675 | 51.67 | 2 | 478.2 | 10.0 | 83.2 | 26.1 |
| 4 2 5 | 1.7652 | 51.75 | 2 | 415.1 | 7.5 | 76.5 | 22.0 |
| −4 2 1 | 1.7591 | 51.94 | 2 | 434.6 | 8.2 | 84.4 | 26.7 |
| 0 4 −5 | 1.7163 | 53.34 | 2 | 134.4 | 0.7 | 47.2 | 8.0 |
| 1 −2 8 | 1.7041 | 53.75 | 2 | 166.9 | 1.1 | 49.0 | 8.5 |
| 0 5 1 | 1.7008 | 53.86 | 2 | 157.6 | 1.0 | 53.1 | 9.9 |
| 2 2 −6 | 1.6993 | 53.91 | 2 | 211.7 | 1.8 | 50.3 | 8.9 |
| 5 0 2 | 1.6905 | 54.21 | 2 | 90.5 | 0.3 | 49.8 | 8.6 |
| 5 0 3 | 1.6890 | 54.27 | 2 | 104.3 | 0.4 | 46.3 | 7.5 |
| 4 2 −2 | 1.6873 | 54.33 | 2 | 180.3 | 1.3 | 66.5 | 15.4 |
| 2 −2 8 | 1.6848 | 54.41 | 2 | 147.3 | 0.8 | 54.6 | 10.4 |
| 2 −4 5 | 1.6783 | 54.64 | 2 | 154.5 | 0.9 | 55.6 | 10.6 |
| 1 5 −1 | 1.6585 | 55.35 | 2 | 69.4 | 0.2 | 47.6 | 7.7 |
| 0 2 −8 | 1.6514 | 55.61 | 2 | 152.5 | 0.9 | 48.6 | 7.9 |
| 1 −5 2 | 1.6504 | 55.65 | 2 | 187.0 | 1.3 | 47.8 | 7.6 |
| 5 −1 1 | 1.6344 | 56.24 | 2 | 146.5 | 0.8 | 48.8 | 7.8 |
| 1 −1 9 | 1.6186 | 56.84 | 2 | 293.3 | 3.0 | 54.2 | 9.5 |
| 0 4 −6 | 1.5949 | 57.76 | 2 | 218.2 | 1.6 | 65.8 | 13.7 |
| 0 4 6 | 1.5916 | 57.89 | 2 | 472.7 | 7.6 | 124.7 | 48.9 |
| 0 0 9 | 1.5895 | 57.97 | 2 | 59.5 | 0.1 | 63.7 | 12.7 |
| 4 0 −4 | 1.5884 | 58.02 | 2 | 354.9 | 4.2 | 79.0 | 19.6 |
| 4 0 8 | 1.5768 | 58.49 | 2 | 292.2 | 2.8 | 101.0 | 31.6 |
| 4 4 2 | 1.5140 | 61.16 | 2 | 411.4 | 5.1 | 74.6 | 16.1 |
| 4 −4 2 | 1.4965 | 61.96 | 2 | 341.5 | 3.4 | 102.3 | 29.7 |
| 2 0 −8 | 1.4916 | 62.18 | 2 | 278.5 | 2.2 | 77.4 | 16.9 |
| 0 2 −9 | 1.4912 | 62.20 | 2 | 218.8 | 1.4 | 56.7 | 9.1 |
| 1 5 −4 | 1.4897 | 62.28 | 2 | 173.7 | 0.9 | 71.1 | 14.2 |
| 0 2 9 | 1.4892 | 62.30 | 2 | 319.7 | 2.9 | 83.9 | 19.8 |
| 5 1 −2 | 1.4791 | 62.77 | 2 | 77.2 | 0.2 | 60.6 | 10.2 |
| 0 4 7 | 1.4770 | 62.87 | 2 | 189.6 | 1.0 | 72.5 | 14.6 |
| −5 1 2 | 1.4735 | 63.04 | 2 | 145.3 | 0.6 | 69.8 | 13.5 |
| 3 5 1 | 1.4705 | 63.18 | 2 | 166.1 | 0.8 | 70.8 | 13.9 |
| 5 1 7 | 1.4698 | 63.21 | 2 | 185.7 | 1.0 | 90.2 | 22.4 |
| 5 −1 7 | 1.4653 | 63.43 | 2 | 138.6 | 0.5 | 64.6 | 11.5 |
| 4 0 9 | 1.4646 | 63.47 | 2 | 98.3 | 0.3 | 55.0 | 8.3 |
| 5 −2 6 | 1.4610 | 63.64 | 2 | 127.4 | 0.4 | 66.8 | 12.2 |
| 5 −3 1 | 1.4334 | 65.01 | 2 | 201.7 | 1.1 | 82.1 | 17.8 |
| −3 1 7 | 1.4279 | 65.29 | 2 | 249.6 | 1.6 | 62.2 | 10.2 |
| 6 0 3 | 1.4106 | 66.20 | 2 | 266.9 | 1.8 | 69.5 | 12.5 |
| 5 1 8 | 1.3970 | 66.92 | 2 | 180.6 | 0.8 | 63.0 | 10.1 |
| 1 −6 2 | 1.3904 | 67.29 | 2 | 124.1 | 0.4 | 55.3 | 7.7 |
| 0 6 −3 | 1.3686 | 68.51 | 2 | 182.9 | 0.8 | 60.4 | 9.0 |
| 0 6 3 | 1.3670 | 68.60 | 2 | 351.3 | 2.9 | 83.3 | 17.1 |
| 6 0 0 | 1.3554 | 69.27 | 2 | 255.9 | 1.5 | 78.3 | 14.9 |
| 3 4 8 | 1.3490 | 69.64 | 2 | 257.8 | 1.5 | 77.9 | 14.6 |
| −3 4 5 | 1.3454 | 69.86 | 2 | 245.4 | 1.4 | 71.3 | 12.2 |

### Limits

As a test, six supercells were drawn from the harmonic phonons' own distribution of displacements, with zero-point motion. This is the rms force that the harmonic constants miss in them, as a share of the whole, at the first of 100, 300 and 600 K where it passes 40%. The test's supercell is smaller than the phonons', and has harmonic constants of its own. A large share need not shift an element's mean frequency much.

| T (K) | All atoms of ordering F2-5 | O | Na | P | V | As | Nb | Cs |
| --- | --- | --- | --- | --- | --- | --- | --- | --- |
| 300 | 35% | 42% | 44% | 24% | 20% | 27% | 26% | 39% |
| 600 | 51% | 60% | 57% | 31% | 29% | 31% | 32% | 59% |

| T (K) | All atoms of ordering F2-16 | O | Na | P | V | As | Nb | Cs |
| --- | --- | --- | --- | --- | --- | --- | --- | --- |
| 300 | 36% | 43% | 44% | 22% | 21% | 24% | 27% | 46% |
| 600 | 56% | 64% | 59% | 31% | 30% | 29% | 39% | 69% |

| T (K) | All atoms of ordering F2-38 | O | Na | P | V | As | Nb | Cs |
| --- | --- | --- | --- | --- | --- | --- | --- | --- |
| 300 | 48% | 57% | 42% | 20% | 29% | 33% | 34% | 49% |

Texture, absorption, anomalous scattering and diffuse scattering are left out. Each ordering is periodic, so lines that come only from its order would be weaker, broader or absent in a disordered sample. With the force constants interpolated between the supercell's own wave vectors, ordering F2-5 has imaginary modes down to 0.07i THz, which are left out of any sum that meets them. At q = (−1/13, 1/13, −1/13) in the conventional cell's reciprocal axes, interpolation gives 0.07i THz, and a supercell that holds that wave vector gives 0.19 THz. So that mode is an artefact of the interpolation. With the force constants interpolated between the supercell's own wave vectors, ordering F2-16 has imaginary modes down to 0.04i THz, which are left out of any sum that meets them. They may be artefacts of that interpolation. With the force constants interpolated between the supercell's own wave vectors, ordering F2-38 has imaginary modes down to 0.18i THz, which are left out of any sum that meets them. At q = (−1/9, 1/9, −1/9) in the conventional cell's reciprocal axes, interpolation gives 0.18i THz, and a supercell that holds that wave vector gives 0.29 THz. So that mode is an artefact of the interpolation. In ordering F2-5 51% of the rms force at 600 K isn't harmonic, so its values at that temperature and above are rough. For Na in ordering F2-5 44% of the rms force isn't harmonic at 300 K, so that element's motion is rough from there. In ordering F2-16 56% of the rms force at 600 K isn't harmonic, so its values at that temperature and above are rough. For Cs in ordering F2-16 46% of the rms force isn't harmonic at 300 K, so that element's motion is rough from there. In ordering F2-38 48% of the rms force at 300 K isn't harmonic, so its values at that temperature and above are rough. No separate long-range electric term is added to the phonons, so the splitting of longitudinal from transverse optical modes is missing at Γ and rough near it.



Further known sources of error: the mesh of k-points or wave vectors; the form of the fit or interpolation.

## Local structure and the atoms' vibrations of polymorph F2

The phonons here are calculated in the learned interatomic potential that was used for the structure search.

Total scattering and X-ray absorption fine structure see distances between atoms, blurred by vibration. Neighbours tend to move together, so the blur is less than their separate motions would give. For two atoms joined by the unit vector d, the mean square relative displacement is σ² = d·U₁·d + d·U₂·d − 2⟨(d·u₁)(d·u₂)⟩, where U is an atom's own mean square displacement and the last term is summed over all the phonons with their phases.

Polymorph F2 is an ensemble of orderings. This covers ordering F2-5 (P1, 48 atoms), ordering F2-16 (P1, 48 atoms) and ordering F2-38 (P1, 48 atoms), which stand for 44%, 30% and 25% of its weight at 300 K, each for itself and for any uncalculated orderings that are assigned to it.

### Ordering F2-5

The phonons are the learned potential's, from a supercell of 1872 atoms and a mesh of 8×8×6 wave vectors. Distances are those of its static structure, with no thermal expansion.

#### Near contacts

Each row is a set of contacts that symmetry makes equal, in the first shell of its two elements. Two elements are listed if their shortest distance is within 1.25 times the larger of their nearest-neighbour distances. A shell ends at the widest gap in their distances that begins within 1.35 times the shortest. σ² is in Å². The last column is the share of the two atoms' separate motion at 300 K that their moving together removes.

| Pair | Length (Å) | In the primitive cell | σ² at 20 K | σ² at 100 K | σ² at 200 K | σ² at 300 K | σ² at 450 K | σ² at 600 K | Correlation |
| --- | --- | --- | --- | --- | --- | --- | --- | --- | --- |
| Na–O | 2.297 | 1 | 0.0054 | 0.0062 | 0.0086 | 0.0115 | 0.0162 | 0.0210 | 56% |
| Na–O | 2.307 | 1 | 0.0059 | 0.0067 | 0.0093 | 0.0125 | 0.0177 | 0.0231 | 63% |
| Na–O | 2.319 | 1 | 0.0056 | 0.0065 | 0.0091 | 0.0123 | 0.0174 | 0.0227 | 53% |
| Na–O | 2.322 | 1 | 0.0058 | 0.0069 | 0.0100 | 0.0136 | 0.0194 | 0.0253 | 54% |
| Na–O | 2.326 | 1 | 0.0058 | 0.0067 | 0.0095 | 0.0128 | 0.0181 | 0.0237 | 57% |
| Na–O | 2.329 | 1 | 0.0065 | 0.0074 | 0.0103 | 0.0138 | 0.0196 | 0.0256 | 59% |
| Na–O | 2.336 | 1 | 0.0058 | 0.0069 | 0.0100 | 0.0135 | 0.0193 | 0.0252 | 55% |
| Na–O | 2.361 | 1 | 0.0068 | 0.0078 | 0.0109 | 0.0148 | 0.0211 | 0.0275 | 56% |
| Na–O | 2.389 | 1 | 0.0070 | 0.0085 | 0.0127 | 0.0176 | 0.0253 | 0.0332 | 46% |
| Na–O | 2.395 | 1 | 0.0070 | 0.0088 | 0.0133 | 0.0184 | 0.0266 | 0.0349 | 48% |
| Na–O | 2.419 | 1 | 0.0082 | 0.0099 | 0.0147 | 0.0204 | 0.0294 | 0.0387 | 47% |
| Na–O | 2.426 | 1 | 0.0079 | 0.0102 | 0.0159 | 0.0224 | 0.0325 | 0.0428 | 46% |
| Na–O | 2.518 | 1 | 0.0107 | 0.0158 | 0.0263 | 0.0378 | 0.0556 | 0.0736 | 27% |
| Na–O | 2.524 | 1 | 0.0102 | 0.0141 | 0.0229 | 0.0327 | 0.0479 | 0.0634 | 37% |
| Na–O | 2.529 | 1 | 0.0107 | 0.0150 | 0.0246 | 0.0351 | 0.0516 | 0.0682 | 25% |
| P–O | 1.547 | 1 | 0.0016 | 0.0016 | 0.0016 | 0.0016 | 0.0018 | 0.0020 | 94% |
| P–O | 1.547 | 1 | 0.0016 | 0.0016 | 0.0016 | 0.0016 | 0.0018 | 0.0020 | 93% |
| P–O | 1.550 | 1 | 0.0016 | 0.0016 | 0.0016 | 0.0017 | 0.0018 | 0.0020 | 94% |
| P–O | 1.556 | 1 | 0.0016 | 0.0016 | 0.0017 | 0.0017 | 0.0018 | 0.0020 | 93% |
| V–O | 1.714 | 1 | 0.0017 | 0.0017 | 0.0018 | 0.0018 | 0.0021 | 0.0024 | 91% |
| V–O | 1.717 | 1 | 0.0017 | 0.0017 | 0.0018 | 0.0018 | 0.0021 | 0.0024 | 91% |
| V–O | 1.719 | 1 | 0.0017 | 0.0017 | 0.0018 | 0.0019 | 0.0021 | 0.0024 | 92% |
| V–O | 1.721 | 1 | 0.0017 | 0.0017 | 0.0018 | 0.0018 | 0.0021 | 0.0024 | 92% |
| V–O | 1.723 | 1 | 0.0017 | 0.0017 | 0.0018 | 0.0019 | 0.0021 | 0.0024 | 91% |
| V–O | 1.726 | 1 | 0.0017 | 0.0018 | 0.0018 | 0.0019 | 0.0021 | 0.0025 | 92% |
| V–O | 1.727 | 1 | 0.0017 | 0.0018 | 0.0018 | 0.0019 | 0.0021 | 0.0025 | 91% |
| V–O | 1.727 | 1 | 0.0017 | 0.0017 | 0.0018 | 0.0019 | 0.0021 | 0.0025 | 92% |
| As–O | 1.689 | 1 | 0.0016 | 0.0016 | 0.0016 | 0.0017 | 0.0018 | 0.0021 | 94% |
| As–O | 1.692 | 1 | 0.0016 | 0.0016 | 0.0016 | 0.0017 | 0.0019 | 0.0021 | 92% |
| As–O | 1.695 | 1 | 0.0016 | 0.0016 | 0.0016 | 0.0017 | 0.0019 | 0.0022 | 95% |
| As–O | 1.701 | 1 | 0.0016 | 0.0016 | 0.0016 | 0.0017 | 0.0019 | 0.0022 | 94% |
| Nb–O | 1.844 | 1 | 0.0016 | 0.0016 | 0.0017 | 0.0018 | 0.0020 | 0.0024 | 92% |
| Nb–O | 1.846 | 1 | 0.0017 | 0.0017 | 0.0017 | 0.0018 | 0.0021 | 0.0024 | 91% |
| Nb–O | 1.846 | 1 | 0.0016 | 0.0016 | 0.0017 | 0.0018 | 0.0020 | 0.0024 | 92% |
| Nb–O | 1.848 | 1 | 0.0017 | 0.0017 | 0.0017 | 0.0018 | 0.0021 | 0.0024 | 93% |
| Nb–O | 1.852 | 1 | 0.0016 | 0.0016 | 0.0017 | 0.0018 | 0.0020 | 0.0024 | 92% |
| Nb–O | 1.855 | 1 | 0.0017 | 0.0017 | 0.0017 | 0.0018 | 0.0021 | 0.0025 | 92% |
| Nb–O | 1.858 | 1 | 0.0017 | 0.0017 | 0.0017 | 0.0018 | 0.0021 | 0.0025 | 93% |
| Nb–O | 1.860 | 1 | 0.0017 | 0.0017 | 0.0017 | 0.0018 | 0.0021 | 0.0025 | 92% |
| Cs–O | 2.820 | 1 | 0.0037 | 0.0053 | 0.0085 | 0.0119 | 0.0173 | 0.0227 | 54% |
| Cs–O | 2.838 | 1 | 0.0040 | 0.0058 | 0.0093 | 0.0132 | 0.0191 | 0.0251 | 62% |
| Cs–O | 2.865 | 1 | 0.0049 | 0.0065 | 0.0103 | 0.0144 | 0.0209 | 0.0276 | 71% |
| Cs–O | 2.899 | 1 | 0.0041 | 0.0066 | 0.0111 | 0.0158 | 0.0230 | 0.0303 | 50% |
| Cs–O | 2.905 | 1 | 0.0053 | 0.0070 | 0.0110 | 0.0155 | 0.0225 | 0.0296 | 68% |
| Cs–O | 2.910 | 1 | 0.0051 | 0.0066 | 0.0101 | 0.0141 | 0.0205 | 0.0269 | 58% |
| Cs–O | 2.915 | 1 | 0.0055 | 0.0069 | 0.0106 | 0.0149 | 0.0216 | 0.0284 | 57% |
| Cs–O | 2.923 | 1 | 0.0053 | 0.0066 | 0.0099 | 0.0138 | 0.0200 | 0.0263 | 55% |
| Cs–O | 2.945 | 1 | 0.0040 | 0.0064 | 0.0106 | 0.0152 | 0.0221 | 0.0291 | 41% |
| Cs–O | 2.957 | 1 | 0.0044 | 0.0079 | 0.0137 | 0.0197 | 0.0289 | 0.0382 | 39% |
| Cs–O | 2.966 | 1 | 0.0056 | 0.0077 | 0.0123 | 0.0175 | 0.0255 | 0.0336 | 53% |
| Cs–O | 2.967 | 1 | 0.0058 | 0.0077 | 0.0122 | 0.0172 | 0.0251 | 0.0331 | 57% |
| Cs–O | 2.974 | 1 | 0.0052 | 0.0077 | 0.0129 | 0.0184 | 0.0269 | 0.0355 | 52% |
| Cs–O | 2.977 | 1 | 0.0062 | 0.0102 | 0.0176 | 0.0255 | 0.0376 | 0.0498 | 57% |
| Cs–O | 2.985 | 1 | 0.0064 | 0.0086 | 0.0138 | 0.0196 | 0.0287 | 0.0379 | 53% |
| Cs–O | 2.987 | 1 | 0.0064 | 0.0092 | 0.0151 | 0.0215 | 0.0315 | 0.0416 | 63% |
| Cs–O | 2.989 | 1 | 0.0055 | 0.0074 | 0.0116 | 0.0163 | 0.0238 | 0.0313 | 54% |
| Cs–O | 2.990 | 1 | 0.0065 | 0.0094 | 0.0156 | 0.0223 | 0.0327 | 0.0433 | 59% |
| Cs–O | 2.998 | 1 | 0.0065 | 0.0090 | 0.0146 | 0.0208 | 0.0304 | 0.0402 | 48% |
| Cs–O | 3.012 | 1 | 0.0065 | 0.0088 | 0.0143 | 0.0203 | 0.0297 | 0.0392 | 51% |
| Cs–O | 3.012 | 1 | 0.0067 | 0.0100 | 0.0167 | 0.0239 | 0.0352 | 0.0465 | 60% |
| Cs–O | 3.019 | 1 | 0.0063 | 0.0091 | 0.0150 | 0.0214 | 0.0314 | 0.0415 | 50% |
| Cs–O | 3.025 | 1 | 0.0064 | 0.0093 | 0.0155 | 0.0222 | 0.0326 | 0.0431 | 53% |
| Cs–O | 3.038 | 1 | 0.0053 | 0.0111 | 0.0201 | 0.0293 | 0.0433 | 0.0574 | 34% |
| Cs–O | 3.039 | 1 | 0.0055 | 0.0073 | 0.0115 | 0.0162 | 0.0235 | 0.0310 | 47% |
| Cs–O | 3.042 | 1 | 0.0051 | 0.0099 | 0.0175 | 0.0254 | 0.0375 | 0.0497 | 34% |
| Cs–O | 3.047 | 1 | 0.0058 | 0.0096 | 0.0166 | 0.0239 | 0.0352 | 0.0467 | 45% |
| Cs–O | 3.052 | 1 | 0.0049 | 0.0096 | 0.0171 | 0.0248 | 0.0366 | 0.0485 | 29% |
| Cs–O | 3.053 | 1 | 0.0068 | 0.0096 | 0.0158 | 0.0226 | 0.0331 | 0.0438 | 39% |
| Cs–O | 3.057 | 1 | 0.0067 | 0.0099 | 0.0164 | 0.0235 | 0.0346 | 0.0457 | 42% |
| Cs–O | 3.062 | 1 | 0.0069 | 0.0098 | 0.0160 | 0.0230 | 0.0337 | 0.0446 | 44% |
| Cs–O | 3.065 | 1 | 0.0065 | 0.0097 | 0.0160 | 0.0230 | 0.0337 | 0.0446 | 42% |
| Cs–O | 3.069 | 1 | 0.0060 | 0.0082 | 0.0130 | 0.0184 | 0.0268 | 0.0354 | 43% |
| Cs–O | 3.072 | 1 | 0.0062 | 0.0085 | 0.0136 | 0.0193 | 0.0282 | 0.0372 | 47% |
| Cs–O | 3.073 | 1 | 0.0062 | 0.0104 | 0.0180 | 0.0261 | 0.0384 | 0.0509 | 46% |
| Cs–O | 3.074 | 1 | 0.0067 | 0.0095 | 0.0156 | 0.0223 | 0.0326 | 0.0431 | 40% |
| Cs–O | 3.078 | 1 | 0.0068 | 0.0098 | 0.0161 | 0.0231 | 0.0339 | 0.0448 | 41% |
| Cs–O | 3.078 | 1 | 0.0068 | 0.0099 | 0.0164 | 0.0235 | 0.0345 | 0.0457 | 44% |
| Cs–O | 3.079 | 1 | 0.0071 | 0.0101 | 0.0167 | 0.0240 | 0.0352 | 0.0466 | 42% |
| Cs–O | 3.079 | 1 | 0.0073 | 0.0109 | 0.0183 | 0.0263 | 0.0387 | 0.0512 | 40% |
| Cs–O | 3.082 | 1 | 0.0060 | 0.0086 | 0.0141 | 0.0201 | 0.0294 | 0.0388 | 45% |
| Cs–O | 3.087 | 1 | 0.0070 | 0.0132 | 0.0235 | 0.0343 | 0.0507 | 0.0673 | 36% |
| Cs–O | 3.089 | 1 | 0.0049 | 0.0089 | 0.0156 | 0.0226 | 0.0332 | 0.0440 | 25% |
| Cs–O | 3.091 | 1 | 0.0053 | 0.0110 | 0.0198 | 0.0289 | 0.0427 | 0.0566 | 26% |
| Cs–O | 3.092 | 1 | 0.0063 | 0.0113 | 0.0199 | 0.0288 | 0.0425 | 0.0564 | 35% |
| Cs–O | 3.095 | 1 | 0.0067 | 0.0101 | 0.0170 | 0.0245 | 0.0359 | 0.0476 | 40% |
| Cs–O | 3.097 | 1 | 0.0077 | 0.0136 | 0.0241 | 0.0352 | 0.0520 | 0.0690 | 40% |
| Cs–O | 3.101 | 1 | 0.0063 | 0.0095 | 0.0158 | 0.0227 | 0.0333 | 0.0441 | 42% |
| Cs–O | 3.104 | 1 | 0.0076 | 0.0119 | 0.0203 | 0.0293 | 0.0433 | 0.0573 | 45% |
| Cs–O | 3.111 | 1 | 0.0077 | 0.0116 | 0.0196 | 0.0282 | 0.0416 | 0.0551 | 34% |
| Cs–O | 3.111 | 1 | 0.0068 | 0.0098 | 0.0162 | 0.0233 | 0.0342 | 0.0452 | 37% |
| Cs–O | 3.127 | 1 | 0.0070 | 0.0102 | 0.0169 | 0.0243 | 0.0357 | 0.0472 | 42% |
| Cs–O | 3.131 | 1 | 0.0071 | 0.0111 | 0.0189 | 0.0272 | 0.0401 | 0.0531 | 37% |
| Cs–O | 3.140 | 1 | 0.0061 | 0.0119 | 0.0213 | 0.0310 | 0.0458 | 0.0607 | 23% |
| Cs–O | 3.143 | 1 | 0.0080 | 0.0125 | 0.0215 | 0.0312 | 0.0460 | 0.0609 | 35% |
| Cs–O | 3.148 | 1 | 0.0062 | 0.0117 | 0.0207 | 0.0301 | 0.0445 | 0.0590 | 22% |
| Cs–O | 3.150 | 1 | 0.0050 | 0.0095 | 0.0168 | 0.0244 | 0.0360 | 0.0476 | 20% |
| Cs–O | 3.150 | 1 | 0.0080 | 0.0127 | 0.0220 | 0.0319 | 0.0471 | 0.0624 | 38% |
| Cs–O | 3.156 | 1 | 0.0083 | 0.0132 | 0.0228 | 0.0331 | 0.0489 | 0.0649 | 31% |
| Cs–O | 3.167 | 1 | 0.0076 | 0.0118 | 0.0201 | 0.0290 | 0.0428 | 0.0567 | 31% |
| Cs–O | 3.190 | 1 | 0.0078 | 0.0135 | 0.0235 | 0.0342 | 0.0505 | 0.0670 | 29% |
| Cs–O | 3.191 | 1 | 0.0107 | 0.0209 | 0.0381 | 0.0560 | 0.0832 | 0.1106 | 27% |
| Cs–O | 3.203 | 1 | 0.0081 | 0.0130 | 0.0224 | 0.0324 | 0.0479 | 0.0635 | 23% |
| Cs–O | 3.204 | 1 | 0.0080 | 0.0132 | 0.0228 | 0.0332 | 0.0490 | 0.0649 | 24% |
| Cs–O | 3.208 | 1 | 0.0072 | 0.0117 | 0.0200 | 0.0290 | 0.0427 | 0.0566 | 26% |
| Cs–O | 3.215 | 1 | 0.0075 | 0.0122 | 0.0209 | 0.0302 | 0.0445 | 0.0590 | 34% |
| Cs–O | 3.223 | 1 | 0.0091 | 0.0175 | 0.0317 | 0.0465 | 0.0691 | 0.0917 | 31% |
| Cs–O | 3.229 | 1 | 0.0077 | 0.0128 | 0.0221 | 0.0320 | 0.0473 | 0.0627 | 30% |
| Cs–O | 3.232 | 1 | 0.0098 | 0.0194 | 0.0353 | 0.0519 | 0.0771 | 0.1024 | 25% |
| Cs–O | 3.233 | 1 | 0.0114 | 0.0238 | 0.0438 | 0.0646 | 0.0962 | 0.1279 | 16% |
| Cs–O | 3.235 | 1 | 0.0078 | 0.0130 | 0.0226 | 0.0327 | 0.0483 | 0.0641 | 28% |
| Cs–O | 3.237 | 1 | 0.0118 | 0.0248 | 0.0460 | 0.0678 | 0.1010 | 0.1343 | 11% |
| Cs–O | 3.239 | 1 | 0.0078 | 0.0125 | 0.0214 | 0.0311 | 0.0458 | 0.0608 | 32% |
| Cs–O | 3.254 | 1 | 0.0075 | 0.0173 | 0.0322 | 0.0474 | 0.0705 | 0.0937 | 8% |
| Cs–O | 3.256 | 1 | 0.0118 | 0.0255 | 0.0472 | 0.0697 | 0.1038 | 0.1380 | 15% |
| Cs–O | 3.265 | 1 | 0.0088 | 0.0151 | 0.0266 | 0.0387 | 0.0573 | 0.0761 | 15% |
| Cs–O | 3.272 | 1 | 0.0086 | 0.0144 | 0.0252 | 0.0367 | 0.0543 | 0.0721 | 23% |
| Cs–O | 3.273 | 1 | 0.0081 | 0.0160 | 0.0289 | 0.0423 | 0.0627 | 0.0833 | 12% |
| Cs–O | 3.280 | 1 | 0.0080 | 0.0137 | 0.0240 | 0.0350 | 0.0517 | 0.0685 | 19% |
| Cs–O | 3.285 | 1 | 0.0084 | 0.0153 | 0.0272 | 0.0397 | 0.0588 | 0.0780 | 24% |
| Cs–O | 3.285 | 1 | 0.0080 | 0.0134 | 0.0233 | 0.0338 | 0.0499 | 0.0662 | 19% |
| Cs–O | 3.304 | 1 | 0.0119 | 0.0250 | 0.0464 | 0.0684 | 0.1019 | 0.1354 | 14% |
| Cs–O | 3.309 | 1 | 0.0097 | 0.0182 | 0.0328 | 0.0481 | 0.0714 | 0.0949 | 15% |
| Cs–O | 3.317 | 1 | 0.0097 | 0.0179 | 0.0321 | 0.0471 | 0.0699 | 0.0928 | 14% |
| Cs–O | 3.342 | 1 | 0.0128 | 0.0285 | 0.0533 | 0.0789 | 0.1176 | 0.1564 | 2% |
| Cs–O | 3.365 | 1 | 0.0105 | 0.0220 | 0.0405 | 0.0596 | 0.0887 | 0.1179 | 17% |
| Cs–O | 3.367 | 1 | 0.0100 | 0.0201 | 0.0367 | 0.0539 | 0.0801 | 0.1064 | 13% |
| Cs–O | 3.373 | 1 | 0.0100 | 0.0193 | 0.0351 | 0.0515 | 0.0765 | 0.1016 | 1% |
| Cs–O | 3.373 | 1 | 0.0100 | 0.0208 | 0.0381 | 0.0560 | 0.0833 | 0.1107 | 1% |
| Cs–O | 3.375 | 1 | 0.0095 | 0.0177 | 0.0318 | 0.0466 | 0.0691 | 0.0918 | 6% |
| Cs–O | 3.379 | 1 | 0.0096 | 0.0183 | 0.0330 | 0.0484 | 0.0718 | 0.0954 | 9% |
| Cs–O | 3.386 | 1 | 0.0094 | 0.0170 | 0.0302 | 0.0442 | 0.0656 | 0.0871 | 9% |
| Cs–O | 3.435 | 1 | 0.0092 | 0.0181 | 0.0326 | 0.0477 | 0.0709 | 0.0941 | 14% |
| Cs–O | 3.436 | 1 | 0.0092 | 0.0174 | 0.0313 | 0.0458 | 0.0679 | 0.0902 | 8% |
| Cs–O | 3.481 | 1 | 0.0107 | 0.0249 | 0.0463 | 0.0684 | 0.1018 | 0.1354 | −9% |
| Cs–O | 3.494 | 1 | 0.0136 | 0.0390 | 0.0750 | 0.1115 | 0.1665 | 0.2216 | −10% |
| Cs–O | 3.502 | 1 | 0.0114 | 0.0257 | 0.0478 | 0.0706 | 0.1052 | 0.1399 | 3% |
| Cs–O | 3.512 | 1 | 0.0151 | 0.0459 | 0.0888 | 0.1321 | 0.1975 | 0.2630 | −16% |
| Cs–O | 3.513 | 1 | 0.0099 | 0.0197 | 0.0359 | 0.0527 | 0.0783 | 0.1041 | 5% |
| Cs–O | 3.515 | 1 | 0.0109 | 0.0250 | 0.0466 | 0.0688 | 0.1025 | 0.1363 | 2% |
| Cs–O | 3.525 | 1 | 0.0117 | 0.0276 | 0.0518 | 0.0767 | 0.1143 | 0.1520 | −15% |
| Cs–O | 3.531 | 1 | 0.0090 | 0.0230 | 0.0432 | 0.0639 | 0.0952 | 0.1265 | −5% |
| Cs–O | 3.531 | 1 | 0.0092 | 0.0176 | 0.0317 | 0.0465 | 0.0689 | 0.0915 | 8% |
| Cs–O | 3.533 | 1 | 0.0114 | 0.0249 | 0.0461 | 0.0681 | 0.1013 | 0.1348 | −2% |
| Cs–O | 3.537 | 1 | 0.0122 | 0.0296 | 0.0557 | 0.0825 | 0.1230 | 0.1636 | −2% |
| Cs–O | 3.571 | 1 | 0.0091 | 0.0168 | 0.0300 | 0.0439 | 0.0651 | 0.0864 | 9% |
| Cs–O | 3.579 | 1 | 0.0126 | 0.0294 | 0.0551 | 0.0815 | 0.1214 | 0.1615 | −18% |
| Cs–Na | 3.310 | 1 | 0.0051 | 0.0076 | 0.0125 | 0.0180 | 0.0264 | 0.0349 | 48% |
| Cs–Na | 3.344 | 1 | 0.0055 | 0.0080 | 0.0134 | 0.0192 | 0.0282 | 0.0374 | 50% |
| Cs–Na | 3.347 | 1 | 0.0056 | 0.0081 | 0.0136 | 0.0195 | 0.0287 | 0.0380 | 59% |
| Cs–Na | 3.414 | 1 | 0.0058 | 0.0098 | 0.0169 | 0.0246 | 0.0363 | 0.0481 | 52% |
| Cs–Na | 3.435 | 1 | 0.0056 | 0.0089 | 0.0152 | 0.0220 | 0.0324 | 0.0430 | 44% |
| Cs–Na | 3.439 | 1 | 0.0055 | 0.0088 | 0.0149 | 0.0215 | 0.0317 | 0.0420 | 46% |
| Cs–Na | 3.449 | 1 | 0.0056 | 0.0082 | 0.0138 | 0.0198 | 0.0291 | 0.0386 | 49% |
| Cs–Na | 3.498 | 1 | 0.0057 | 0.0095 | 0.0164 | 0.0237 | 0.0350 | 0.0464 | 50% |
| Cs–Na | 3.527 | 1 | 0.0062 | 0.0111 | 0.0195 | 0.0285 | 0.0422 | 0.0560 | 34% |
| Cs–Na | 3.574 | 1 | 0.0057 | 0.0092 | 0.0157 | 0.0228 | 0.0336 | 0.0445 | 40% |
| Cs–Na | 3.582 | 1 | 0.0061 | 0.0104 | 0.0181 | 0.0263 | 0.0389 | 0.0516 | 37% |
| Cs–Na | 3.653 | 1 | 0.0063 | 0.0110 | 0.0193 | 0.0281 | 0.0416 | 0.0551 | 38% |

Where a shell is narrow, a measurement sees its thermal σ² and the static variance of its lengths added together. By kind, and split at any gap of over 0.2 Å, these are:

| Pair | Contacts in the primitive cell | Mean length (Å) | Static variance (Å²) | Thermal σ² at 20 K (Å²) | At 300 K | Range of lengths (Å) | Range of σ² at 300 K |
| --- | --- | --- | --- | --- | --- | --- | --- |
| Na–O | 15 | 2.386 | 0.0062 | 0.0073 | 0.0193 | 2.297 to 2.529 | 0.0115 to 0.0378 |
| P–O | 4 | 1.550 | 0.0000 | 0.0016 | 0.0017 | 1.547 to 1.556 | 0.0016 to 0.0017 |
| V–O | 8 | 1.722 | 0.0000 | 0.0017 | 0.0019 | 1.714 to 1.727 | 0.0018 to 0.0019 |
| As–O | 4 | 1.694 | 0.0000 | 0.0016 | 0.0017 | 1.689 to 1.701 | 0.0017 to 0.0017 |
| Nb–O | 8 | 1.851 | 0.0000 | 0.0017 | 0.0018 | 1.844 to 1.860 | 0.0018 to 0.0018 |
| Cs–O | 107 | 3.177 | 0.0348 | 0.0078 | 0.0366 | 2.820 to 3.579 | 0.0119 to 0.1321 |
| Cs–Na | 12 | 3.464 | 0.0102 | 0.0057 | 0.0228 | 3.310 to 3.653 | 0.0180 to 0.0285 |

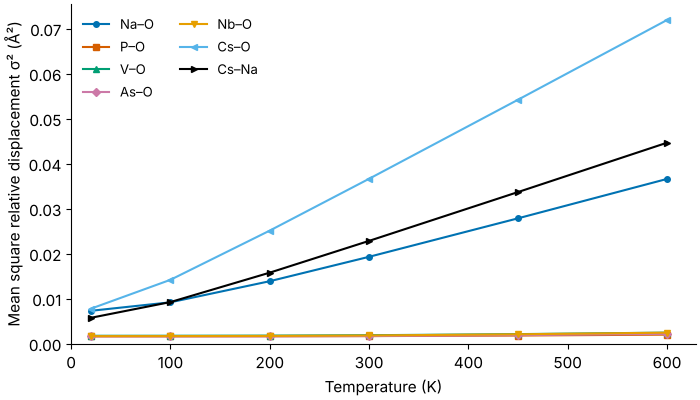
The mean σ² of each kind of near contact in ordering F2-5. A stiff bond has a small value that rises slowly.

#### Pair distribution

Every pair within 13.5 Å adds a Gaussian of variance σ² at its distance. With ρᵢⱼ(r) the pairs of two elements per Å and per atom, each counted from both of its atoms, ρ the atoms per Å³ and w an element's weight, G(r) = Σ wᵢ·wⱼ·ρᵢⱼ(r)/(⟨w⟩²·r) − 4πr·ρ. Here ρ = 1/21.024. For X-rays w is taken as the atomic number, and for neutrons it is the natural element's scattering length in pymatgen's table. That length is negative for V, whose pairs with the other elements give negative peaks. At 300 K, in 1/Å²:

| r (Å) | X-rays | neutrons |
| --- | --- | --- |
| 1.20 | −0.72 | −0.72 |
| 1.30 | −0.78 | −0.78 |
| 1.40 | −0.84 | −0.84 |
| 1.50 | −0.80 | −0.36 |
| 1.60 | −0.83 | −0.36 |
| 1.70 | −0.18 | 0.13 |
| 1.80 | −0.54 | 0.16 |
| 1.90 | −0.71 | 0.08 |
| 2.00 | −1.19 | −1.18 |
| 2.10 | −1.24 | −1.17 |
| 2.20 | −1.26 | −1.02 |
| 2.30 | −1.28 | −0.86 |
| 2.40 | −1.34 | −0.85 |
| 2.50 | −1.38 | −0.52 |
| 2.60 | −1.44 | −0.85 |
| 2.70 | −1.31 | −0.36 |
| 2.80 | −0.90 | 0.96 |
| 2.90 | −0.45 | 1.27 |
| 3.00 | −0.09 | 1.75 |
| 3.10 | −0.11 | 1.47 |
| 3.20 | −0.39 | 0.69 |
| 3.30 | −0.63 | 0.19 |
| 3.40 | −0.61 | −0.07 |
| 3.50 | −0.09 | −0.19 |
| 3.60 | 0.99 | −0.22 |
| 3.70 | 2.31 | −0.11 |
| 3.80 | 3.24 | 0.10 |
| 3.90 | 3.45 | 0.24 |
| 4.00 | 3.11 | 0.22 |
| 4.10 | 2.46 | 0.05 |
| 4.20 | 1.63 | −0.21 |
| 4.30 | 0.86 | −0.43 |
| 4.40 | 0.34 | −0.54 |
| 4.50 | 0.09 | −0.55 |
| 4.60 | 0.01 | −0.48 |
| 4.70 | −0.17 | −0.37 |
| 4.80 | −0.56 | −0.26 |
| 4.90 | −1.02 | −0.14 |
| 5.00 | −1.39 | −0.07 |
| 5.10 | −1.61 | −0.09 |
| 5.20 | −1.70 | −0.14 |
| 5.30 | −1.72 | −0.14 |
| 5.40 | −1.71 | −0.15 |
| 5.50 | −1.66 | −0.20 |
| 5.60 | −1.52 | −0.24 |
| 5.70 | −1.25 | −0.21 |
| 5.80 | −0.87 | −0.09 |
| 5.90 | −0.42 | 0.08 |
| 6.00 | −0.06 | 0.23 |
| 6.10 | 0.16 | 0.31 |
| 6.20 | 0.32 | 0.36 |
| 6.30 | 0.42 | 0.42 |
| 6.40 | 0.40 | 0.46 |
| 6.50 | 0.32 | 0.45 |
| 6.60 | 0.35 | 0.43 |
| 6.70 | 0.51 | 0.42 |
| 6.80 | 0.75 | 0.41 |
| 6.90 | 1.04 | 0.43 |
| 7.00 | 1.34 | 0.45 |
| 7.10 | 1.61 | 0.43 |
| 7.20 | 1.80 | 0.35 |
| 7.30 | 1.80 | 0.22 |
| 7.40 | 1.56 | 0.07 |
| 7.50 | 1.17 | −0.05 |
| 7.60 | 0.78 | −0.12 |
| 7.70 | 0.41 | −0.18 |
| 7.80 | −0.03 | −0.32 |
| 7.90 | −0.56 | −0.55 |
| 8.00 | −1.09 | −0.77 |

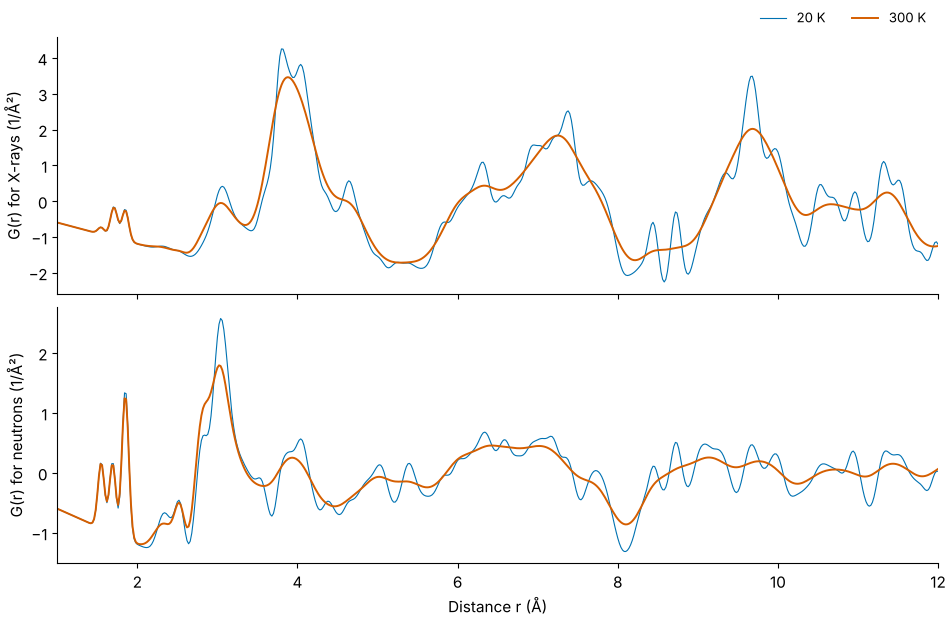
The reduced pair distribution function of ordering F2-5 at 20 and 300 K, weighted for X-rays and for neutrons. The peaks' widths come from harmonic vibration alone, with no instrument's blur.

#### Kinetic energies and isotopes

An atom's kinetic energy K is half of its share of every mode's energy, and its mean force constant is its mass times its mean square angular frequency. K exceeds the classical 3kT/2 by an amount that, when hot, goes as the force constant over the mass, so among one element's sites the stiffest draws the heavy isotopes most. Modes too soft to count elsewhere are given their classical energy here. For a nominal isotope one unit heavier than the element's mean mass m, whether or not it has one, ln β = (K/kT − 3/2)/(m + 1), to first order in the mass. For the first site below at 300 K that is (57.546/25.852 − 1.5)/(16.00 + 1) = 42.71×10⁻³. Between two phases at equilibrium the difference of their 1000 ln β is the vibrational part of the fractionation, per thousand. In the heaviest elements the nucleus's size matters more.

| Element | Atoms | Nearest neighbour (Å) | K at 20 K (meV) | K at 300 K | K at 600 K | Force constant (N/m) | 1000 ln β at 300 K | At 600 K |
| --- | --- | --- | --- | --- | --- | --- | --- | --- |
| O | 1 | 1.547 | 42.464 | 57.546 | 88.441 | 295 | 42.71 | 12.39 |
| O | 1 | 1.846 | 34.249 | 51.724 | 84.794 | 192 | 29.46 | 8.23 |
| O | 1 | 1.723 | 34.670 | 52.128 | 85.067 | 200 | 30.38 | 8.55 |
| O | 1 | 1.547 | 40.819 | 56.937 | 88.118 | 286 | 41.32 | 12.02 |
| O | 1 | 1.860 | 33.888 | 51.603 | 84.721 | 190 | 29.18 | 8.15 |
| O | 1 | 1.714 | 35.414 | 52.364 | 85.194 | 203 | 30.92 | 8.69 |
| O | 1 | 1.846 | 34.002 | 51.968 | 84.970 | 197 | 30.01 | 8.44 |
| O | 1 | 1.719 | 36.502 | 52.853 | 85.455 | 210 | 32.03 | 8.99 |
| O | 1 | 1.550 | 40.666 | 56.971 | 88.131 | 287 | 41.40 | 12.03 |
| O | 1 | 1.855 | 33.756 | 51.442 | 84.614 | 187 | 28.82 | 8.03 |
| O | 1 | 1.721 | 34.535 | 52.423 | 85.271 | 206 | 31.05 | 8.78 |
| O | 1 | 1.556 | 43.198 | 57.665 | 88.442 | 294 | 42.98 | 12.39 |
| O | 1 | 1.858 | 32.848 | 51.182 | 84.475 | 183 | 28.23 | 7.87 |
| O | 1 | 1.689 | 35.839 | 53.508 | 85.899 | 223 | 33.52 | 9.49 |
| O | 1 | 1.717 | 35.889 | 52.511 | 85.263 | 205 | 31.25 | 8.77 |
| O | 1 | 1.844 | 33.756 | 51.800 | 84.863 | 194 | 29.63 | 8.31 |
| O | 1 | 1.692 | 37.822 | 53.865 | 86.045 | 226 | 34.33 | 9.66 |
| O | 1 | 1.727 | 34.070 | 51.907 | 84.943 | 197 | 29.88 | 8.40 |
| O | 1 | 1.701 | 38.662 | 54.066 | 86.105 | 227 | 34.79 | 9.73 |
| O | 1 | 1.727 | 35.920 | 52.657 | 85.351 | 207 | 31.58 | 8.87 |
| O | 1 | 1.848 | 33.694 | 51.691 | 84.786 | 192 | 29.38 | 8.23 |
| O | 1 | 1.695 | 36.373 | 53.627 | 85.952 | 224 | 33.79 | 9.55 |
| O | 1 | 1.726 | 34.489 | 52.004 | 84.988 | 198 | 30.10 | 8.46 |
| O | 1 | 1.852 | 33.675 | 51.783 | 84.864 | 194 | 29.59 | 8.31 |
| Na | 1 | 2.297 | 18.080 | 41.765 | 79.074 | 56 | 4.82 | 1.22 |
| Na | 1 | 2.307 | 19.214 | 42.087 | 79.238 | 62 | 5.34 | 1.36 |
| Na | 1 | 2.322 | 17.810 | 41.620 | 78.998 | 53 | 4.58 | 1.16 |
| P | 1 | 1.547 | 58.160 | 69.646 | 96.080 | 986 | 37.34 | 11.20 |
| V | 1 | 1.717 | 38.479 | 55.261 | 86.949 | 800 | 12.28 | 3.50 |
| V | 1 | 1.714 | 38.379 | 55.168 | 86.888 | 795 | 12.21 | 3.47 |
| As | 1 | 1.689 | 30.059 | 50.358 | 84.075 | 813 | 5.90 | 1.66 |
| Nb | 1 | 1.846 | 25.407 | 47.694 | 82.518 | 763 | 3.67 | 1.02 |
| Nb | 1 | 1.844 | 25.466 | 47.718 | 82.532 | 765 | 3.68 | 1.02 |
| Cs | 1 | 2.865 | 6.688 | 39.215 | 77.775 | 46 | 0.13 | 0.03 |
| Cs | 1 | 3.069 | 6.603 | 39.187 | 77.761 | 43 | 0.12 | 0.03 |
| Cs | 1 | 2.915 | 7.562 | 39.339 | 77.838 | 60 | 0.16 | 0.04 |
| Cs | 1 | 3.047 | 6.373 | 39.153 | 77.744 | 40 | 0.11 | 0.03 |
| Cs | 1 | 2.985 | 7.060 | 39.250 | 77.793 | 50 | 0.14 | 0.03 |
| Cs | 1 | 2.899 | 6.243 | 39.141 | 77.738 | 38 | 0.10 | 0.03 |
| Cs | 1 | 2.945 | 5.988 | 39.120 | 77.728 | 36 | 0.10 | 0.02 |
| Cs | 1 | 3.042 | 5.667 | 39.072 | 77.704 | 31 | 0.08 | 0.02 |
| Cs | 1 | 2.838 | 7.155 | 39.285 | 77.811 | 54 | 0.15 | 0.04 |
| Cs | 1 | 2.923 | 7.151 | 39.271 | 77.804 | 52 | 0.14 | 0.04 |
| Cs | 1 | 3.025 | 6.288 | 39.148 | 77.742 | 39 | 0.11 | 0.03 |
| Cs | 1 | 3.101 | 5.558 | 39.057 | 77.696 | 30 | 0.08 | 0.02 |
| Cs | 1 | 2.820 | 6.433 | 39.177 | 77.757 | 42 | 0.12 | 0.03 |
| Cs | 1 | 2.957 | 6.224 | 39.144 | 77.740 | 39 | 0.11 | 0.03 |
| Cs | 1 | 2.987 | 5.899 | 39.110 | 77.723 | 35 | 0.10 | 0.02 |

### Ordering F2-16

The phonons are the learned potential's, from a supercell of 1872 atoms and a mesh of 8×8×6 wave vectors. Distances are those of its static structure, with no thermal expansion.

#### Near contacts

Each row is a set of contacts that symmetry makes equal, in the first shell of its two elements. Two elements are listed if their shortest distance is within 1.25 times the larger of their nearest-neighbour distances. A shell ends at the widest gap in their distances that begins within 1.35 times the shortest. σ² is in Å². The last column is the share of the two atoms' separate motion at 300 K that their moving together removes.

| Pair | Length (Å) | In the primitive cell | σ² at 20 K | σ² at 100 K | σ² at 200 K | σ² at 300 K | σ² at 450 K | σ² at 600 K | Correlation |
| --- | --- | --- | --- | --- | --- | --- | --- | --- | --- |
| Na–O | 2.285 | 1 | 0.0053 | 0.0062 | 0.0087 | 0.0118 | 0.0166 | 0.0216 | 56% |
| Na–O | 2.300 | 1 | 0.0054 | 0.0063 | 0.0087 | 0.0116 | 0.0164 | 0.0213 | 55% |
| Na–O | 2.302 | 1 | 0.0059 | 0.0067 | 0.0092 | 0.0124 | 0.0175 | 0.0229 | 64% |
| Na–O | 2.332 | 1 | 0.0058 | 0.0069 | 0.0099 | 0.0134 | 0.0190 | 0.0249 | 56% |
| Na–O | 2.332 | 1 | 0.0059 | 0.0069 | 0.0097 | 0.0132 | 0.0187 | 0.0244 | 56% |
| Na–O | 2.334 | 1 | 0.0066 | 0.0076 | 0.0106 | 0.0143 | 0.0203 | 0.0265 | 59% |
| Na–O | 2.342 | 1 | 0.0059 | 0.0070 | 0.0099 | 0.0135 | 0.0192 | 0.0251 | 52% |
| Na–O | 2.350 | 1 | 0.0066 | 0.0080 | 0.0118 | 0.0162 | 0.0233 | 0.0305 | 50% |
| Na–O | 2.371 | 1 | 0.0071 | 0.0083 | 0.0118 | 0.0161 | 0.0229 | 0.0301 | 53% |
| Na–O | 2.396 | 1 | 0.0070 | 0.0088 | 0.0133 | 0.0185 | 0.0267 | 0.0351 | 48% |
| Na–O | 2.398 | 1 | 0.0078 | 0.0092 | 0.0135 | 0.0186 | 0.0267 | 0.0351 | 50% |
| Na–O | 2.400 | 1 | 0.0076 | 0.0099 | 0.0155 | 0.0218 | 0.0316 | 0.0416 | 47% |
| Na–O | 2.534 | 1 | 0.0112 | 0.0171 | 0.0289 | 0.0417 | 0.0614 | 0.0813 | 22% |
| Na–O | 2.550 | 1 | 0.0111 | 0.0160 | 0.0266 | 0.0382 | 0.0561 | 0.0743 | 21% |
| Na–O | 2.594 | 1 | 0.0119 | 0.0181 | 0.0308 | 0.0445 | 0.0656 | 0.0869 | 21% |
| P–O | 1.547 | 1 | 0.0016 | 0.0016 | 0.0016 | 0.0016 | 0.0018 | 0.0020 | 94% |
| P–O | 1.547 | 1 | 0.0016 | 0.0016 | 0.0016 | 0.0016 | 0.0018 | 0.0020 | 93% |
| P–O | 1.550 | 1 | 0.0016 | 0.0016 | 0.0016 | 0.0017 | 0.0018 | 0.0020 | 94% |
| P–O | 1.556 | 1 | 0.0016 | 0.0016 | 0.0017 | 0.0017 | 0.0018 | 0.0020 | 93% |
| V–O | 1.715 | 1 | 0.0017 | 0.0017 | 0.0018 | 0.0018 | 0.0021 | 0.0024 | 93% |
| V–O | 1.716 | 1 | 0.0017 | 0.0017 | 0.0018 | 0.0018 | 0.0021 | 0.0024 | 91% |
| V–O | 1.717 | 1 | 0.0017 | 0.0017 | 0.0018 | 0.0018 | 0.0021 | 0.0024 | 91% |
| V–O | 1.719 | 1 | 0.0017 | 0.0017 | 0.0018 | 0.0019 | 0.0021 | 0.0024 | 92% |
| V–O | 1.721 | 1 | 0.0017 | 0.0017 | 0.0018 | 0.0018 | 0.0021 | 0.0024 | 92% |
| V–O | 1.725 | 1 | 0.0018 | 0.0018 | 0.0018 | 0.0019 | 0.0021 | 0.0025 | 93% |
| V–O | 1.726 | 1 | 0.0017 | 0.0018 | 0.0018 | 0.0019 | 0.0021 | 0.0025 | 91% |
| V–O | 1.727 | 1 | 0.0017 | 0.0017 | 0.0018 | 0.0019 | 0.0021 | 0.0025 | 94% |
| As–O | 1.691 | 1 | 0.0016 | 0.0016 | 0.0016 | 0.0017 | 0.0019 | 0.0021 | 92% |
| As–O | 1.696 | 1 | 0.0016 | 0.0016 | 0.0016 | 0.0017 | 0.0019 | 0.0022 | 92% |
| As–O | 1.698 | 1 | 0.0016 | 0.0016 | 0.0016 | 0.0017 | 0.0019 | 0.0022 | 93% |
| As–O | 1.699 | 1 | 0.0016 | 0.0016 | 0.0016 | 0.0017 | 0.0019 | 0.0022 | 93% |
| Nb–O | 1.843 | 1 | 0.0016 | 0.0016 | 0.0017 | 0.0018 | 0.0020 | 0.0024 | 92% |
| Nb–O | 1.846 | 1 | 0.0017 | 0.0017 | 0.0017 | 0.0018 | 0.0021 | 0.0024 | 91% |
| Nb–O | 1.846 | 1 | 0.0016 | 0.0016 | 0.0017 | 0.0018 | 0.0020 | 0.0024 | 92% |
| Nb–O | 1.849 | 1 | 0.0017 | 0.0017 | 0.0017 | 0.0018 | 0.0021 | 0.0024 | 93% |
| Nb–O | 1.852 | 1 | 0.0016 | 0.0016 | 0.0017 | 0.0018 | 0.0020 | 0.0024 | 92% |
| Nb–O | 1.855 | 1 | 0.0017 | 0.0017 | 0.0017 | 0.0018 | 0.0021 | 0.0025 | 92% |
| Nb–O | 1.858 | 1 | 0.0017 | 0.0017 | 0.0017 | 0.0018 | 0.0021 | 0.0024 | 92% |
| Nb–O | 1.858 | 1 | 0.0017 | 0.0017 | 0.0017 | 0.0018 | 0.0021 | 0.0025 | 93% |
| Cs–O | 2.819 | 1 | 0.0037 | 0.0053 | 0.0085 | 0.0119 | 0.0172 | 0.0226 | 54% |
| Cs–O | 2.864 | 1 | 0.0042 | 0.0056 | 0.0088 | 0.0124 | 0.0179 | 0.0235 | 64% |
| Cs–O | 2.865 | 1 | 0.0049 | 0.0066 | 0.0103 | 0.0145 | 0.0210 | 0.0277 | 71% |
| Cs–O | 2.900 | 1 | 0.0051 | 0.0065 | 0.0100 | 0.0139 | 0.0202 | 0.0266 | 59% |
| Cs–O | 2.906 | 1 | 0.0053 | 0.0070 | 0.0110 | 0.0155 | 0.0225 | 0.0297 | 68% |
| Cs–O | 2.909 | 1 | 0.0042 | 0.0068 | 0.0114 | 0.0162 | 0.0237 | 0.0312 | 48% |
| Cs–O | 2.915 | 1 | 0.0055 | 0.0070 | 0.0107 | 0.0149 | 0.0216 | 0.0285 | 57% |
| Cs–O | 2.921 | 1 | 0.0053 | 0.0066 | 0.0099 | 0.0137 | 0.0199 | 0.0261 | 56% |
| Cs–O | 2.949 | 1 | 0.0040 | 0.0064 | 0.0107 | 0.0153 | 0.0222 | 0.0293 | 40% |
| Cs–O | 2.963 | 1 | 0.0058 | 0.0077 | 0.0121 | 0.0171 | 0.0249 | 0.0328 | 57% |
| Cs–O | 2.965 | 1 | 0.0056 | 0.0078 | 0.0124 | 0.0176 | 0.0256 | 0.0338 | 53% |
| Cs–O | 2.966 | 1 | 0.0061 | 0.0099 | 0.0171 | 0.0247 | 0.0363 | 0.0481 | 59% |
| Cs–O | 2.969 | 1 | 0.0052 | 0.0078 | 0.0129 | 0.0184 | 0.0269 | 0.0355 | 53% |
| Cs–O | 2.975 | 1 | 0.0063 | 0.0084 | 0.0135 | 0.0192 | 0.0280 | 0.0370 | 54% |
| Cs–O | 2.979 | 1 | 0.0064 | 0.0092 | 0.0151 | 0.0216 | 0.0317 | 0.0419 | 60% |
| Cs–O | 2.984 | 1 | 0.0045 | 0.0075 | 0.0128 | 0.0184 | 0.0269 | 0.0356 | 39% |
| Cs–O | 2.994 | 1 | 0.0058 | 0.0078 | 0.0123 | 0.0174 | 0.0253 | 0.0334 | 52% |
| Cs–O | 3.007 | 1 | 0.0064 | 0.0088 | 0.0141 | 0.0200 | 0.0293 | 0.0387 | 51% |
| Cs–O | 3.014 | 1 | 0.0065 | 0.0095 | 0.0158 | 0.0226 | 0.0332 | 0.0439 | 63% |
| Cs–O | 3.019 | 1 | 0.0064 | 0.0092 | 0.0151 | 0.0216 | 0.0317 | 0.0419 | 49% |
| Cs–O | 3.027 | 1 | 0.0066 | 0.0093 | 0.0151 | 0.0216 | 0.0317 | 0.0419 | 47% |
| Cs–O | 3.028 | 1 | 0.0064 | 0.0094 | 0.0156 | 0.0224 | 0.0328 | 0.0434 | 52% |
| Cs–O | 3.032 | 1 | 0.0066 | 0.0095 | 0.0156 | 0.0223 | 0.0327 | 0.0433 | 43% |
| Cs–O | 3.034 | 1 | 0.0048 | 0.0092 | 0.0163 | 0.0236 | 0.0348 | 0.0461 | 30% |
| Cs–O | 3.036 | 1 | 0.0050 | 0.0097 | 0.0171 | 0.0248 | 0.0365 | 0.0484 | 35% |
| Cs–O | 3.036 | 1 | 0.0067 | 0.0094 | 0.0154 | 0.0220 | 0.0322 | 0.0426 | 47% |
| Cs–O | 3.037 | 1 | 0.0068 | 0.0097 | 0.0161 | 0.0230 | 0.0338 | 0.0446 | 42% |
| Cs–O | 3.038 | 1 | 0.0055 | 0.0073 | 0.0115 | 0.0162 | 0.0235 | 0.0310 | 48% |
| Cs–O | 3.042 | 1 | 0.0068 | 0.0104 | 0.0175 | 0.0252 | 0.0370 | 0.0490 | 59% |
| Cs–O | 3.054 | 1 | 0.0052 | 0.0101 | 0.0178 | 0.0259 | 0.0382 | 0.0506 | 34% |
| Cs–O | 3.059 | 1 | 0.0059 | 0.0099 | 0.0172 | 0.0248 | 0.0366 | 0.0484 | 43% |
| Cs–O | 3.059 | 1 | 0.0063 | 0.0086 | 0.0138 | 0.0196 | 0.0286 | 0.0378 | 46% |
| Cs–O | 3.073 | 1 | 0.0071 | 0.0101 | 0.0166 | 0.0238 | 0.0349 | 0.0461 | 42% |
| Cs–O | 3.074 | 1 | 0.0060 | 0.0082 | 0.0131 | 0.0186 | 0.0272 | 0.0359 | 42% |
| Cs–O | 3.075 | 1 | 0.0068 | 0.0098 | 0.0161 | 0.0231 | 0.0339 | 0.0448 | 41% |
| Cs–O | 3.076 | 1 | 0.0061 | 0.0104 | 0.0180 | 0.0260 | 0.0383 | 0.0507 | 45% |
| Cs–O | 3.081 | 1 | 0.0068 | 0.0098 | 0.0162 | 0.0232 | 0.0341 | 0.0450 | 44% |
| Cs–O | 3.083 | 1 | 0.0049 | 0.0089 | 0.0156 | 0.0225 | 0.0331 | 0.0439 | 26% |
| Cs–O | 3.085 | 1 | 0.0068 | 0.0124 | 0.0219 | 0.0319 | 0.0472 | 0.0626 | 36% |
| Cs–O | 3.088 | 1 | 0.0067 | 0.0101 | 0.0170 | 0.0244 | 0.0359 | 0.0475 | 41% |
| Cs–O | 3.088 | 1 | 0.0061 | 0.0087 | 0.0142 | 0.0203 | 0.0297 | 0.0393 | 44% |
| Cs–O | 3.090 | 1 | 0.0077 | 0.0136 | 0.0240 | 0.0349 | 0.0517 | 0.0686 | 42% |
| Cs–O | 3.095 | 1 | 0.0070 | 0.0104 | 0.0174 | 0.0251 | 0.0369 | 0.0488 | 36% |
| Cs–O | 3.099 | 1 | 0.0076 | 0.0113 | 0.0191 | 0.0275 | 0.0405 | 0.0536 | 36% |
| Cs–O | 3.099 | 1 | 0.0063 | 0.0096 | 0.0160 | 0.0230 | 0.0337 | 0.0446 | 42% |
| Cs–O | 3.099 | 1 | 0.0063 | 0.0113 | 0.0199 | 0.0288 | 0.0426 | 0.0564 | 34% |
| Cs–O | 3.100 | 1 | 0.0054 | 0.0113 | 0.0204 | 0.0298 | 0.0441 | 0.0585 | 24% |
| Cs–O | 3.110 | 1 | 0.0077 | 0.0120 | 0.0206 | 0.0298 | 0.0440 | 0.0583 | 44% |
| Cs–O | 3.113 | 1 | 0.0067 | 0.0099 | 0.0164 | 0.0234 | 0.0344 | 0.0455 | 38% |
| Cs–O | 3.115 | 1 | 0.0075 | 0.0117 | 0.0200 | 0.0289 | 0.0426 | 0.0564 | 38% |
| Cs–O | 3.117 | 1 | 0.0081 | 0.0125 | 0.0215 | 0.0312 | 0.0460 | 0.0609 | 37% |
| Cs–O | 3.118 | 1 | 0.0070 | 0.0101 | 0.0167 | 0.0240 | 0.0352 | 0.0465 | 43% |
| Cs–O | 3.125 | 1 | 0.0067 | 0.0098 | 0.0163 | 0.0234 | 0.0343 | 0.0454 | 38% |
| Cs–O | 3.131 | 1 | 0.0070 | 0.0111 | 0.0188 | 0.0271 | 0.0399 | 0.0529 | 37% |
| Cs–O | 3.132 | 1 | 0.0061 | 0.0119 | 0.0214 | 0.0311 | 0.0460 | 0.0610 | 24% |
| Cs–O | 3.145 | 1 | 0.0082 | 0.0130 | 0.0224 | 0.0326 | 0.0481 | 0.0637 | 32% |
| Cs–O | 3.155 | 1 | 0.0081 | 0.0128 | 0.0221 | 0.0320 | 0.0473 | 0.0627 | 33% |
| Cs–O | 3.165 | 1 | 0.0087 | 0.0147 | 0.0258 | 0.0377 | 0.0557 | 0.0740 | 28% |
| Cs–O | 3.166 | 1 | 0.0051 | 0.0108 | 0.0195 | 0.0284 | 0.0419 | 0.0556 | 14% |
| Cs–O | 3.173 | 1 | 0.0065 | 0.0131 | 0.0237 | 0.0346 | 0.0512 | 0.0680 | 16% |
| Cs–O | 3.178 | 1 | 0.0076 | 0.0131 | 0.0228 | 0.0331 | 0.0489 | 0.0649 | 33% |
| Cs–O | 3.193 | 1 | 0.0080 | 0.0128 | 0.0220 | 0.0319 | 0.0471 | 0.0625 | 24% |
| Cs–O | 3.198 | 1 | 0.0108 | 0.0214 | 0.0391 | 0.0576 | 0.0856 | 0.1138 | 26% |
| Cs–O | 3.207 | 1 | 0.0072 | 0.0117 | 0.0200 | 0.0289 | 0.0425 | 0.0564 | 26% |
| Cs–O | 3.213 | 1 | 0.0075 | 0.0122 | 0.0208 | 0.0301 | 0.0445 | 0.0589 | 33% |
| Cs–O | 3.216 | 1 | 0.0081 | 0.0134 | 0.0233 | 0.0338 | 0.0500 | 0.0663 | 22% |
| Cs–O | 3.221 | 1 | 0.0092 | 0.0179 | 0.0324 | 0.0476 | 0.0706 | 0.0938 | 31% |
| Cs–O | 3.223 | 1 | 0.0077 | 0.0129 | 0.0223 | 0.0324 | 0.0478 | 0.0634 | 30% |
| Cs–O | 3.226 | 1 | 0.0114 | 0.0237 | 0.0437 | 0.0645 | 0.0959 | 0.1276 | 16% |
| Cs–O | 3.227 | 1 | 0.0079 | 0.0131 | 0.0227 | 0.0330 | 0.0487 | 0.0646 | 28% |
| Cs–O | 3.247 | 1 | 0.0080 | 0.0135 | 0.0235 | 0.0341 | 0.0504 | 0.0669 | 25% |
| Cs–O | 3.249 | 1 | 0.0119 | 0.0255 | 0.0473 | 0.0698 | 0.1039 | 0.1381 | 15% |
| Cs–O | 3.251 | 1 | 0.0079 | 0.0152 | 0.0274 | 0.0401 | 0.0594 | 0.0789 | 14% |
| Cs–O | 3.253 | 1 | 0.0079 | 0.0132 | 0.0229 | 0.0333 | 0.0491 | 0.0651 | 19% |
| Cs–O | 3.254 | 1 | 0.0121 | 0.0262 | 0.0486 | 0.0718 | 0.1069 | 0.1422 | 8% |
| Cs–O | 3.260 | 1 | 0.0080 | 0.0132 | 0.0230 | 0.0333 | 0.0493 | 0.0653 | 33% |
| Cs–O | 3.271 | 1 | 0.0088 | 0.0151 | 0.0266 | 0.0388 | 0.0574 | 0.0762 | 15% |
| Cs–O | 3.278 | 1 | 0.0077 | 0.0182 | 0.0339 | 0.0500 | 0.0743 | 0.0988 | 5% |
| Cs–O | 3.285 | 1 | 0.0086 | 0.0145 | 0.0253 | 0.0368 | 0.0545 | 0.0722 | 22% |
| Cs–O | 3.288 | 1 | 0.0085 | 0.0157 | 0.0280 | 0.0409 | 0.0607 | 0.0805 | 23% |
| Cs–O | 3.292 | 1 | 0.0095 | 0.0177 | 0.0319 | 0.0467 | 0.0693 | 0.0920 | 19% |
| Cs–O | 3.302 | 1 | 0.0097 | 0.0182 | 0.0328 | 0.0481 | 0.0713 | 0.0947 | 16% |
| Cs–O | 3.312 | 1 | 0.0096 | 0.0176 | 0.0316 | 0.0463 | 0.0687 | 0.0912 | 15% |
| Cs–O | 3.312 | 1 | 0.0120 | 0.0256 | 0.0474 | 0.0700 | 0.1043 | 0.1387 | 13% |
| Cs–O | 3.319 | 1 | 0.0082 | 0.0141 | 0.0248 | 0.0360 | 0.0533 | 0.0707 | 18% |
| Cs–O | 3.329 | 1 | 0.0127 | 0.0284 | 0.0530 | 0.0784 | 0.1168 | 0.1553 | 5% |
| Cs–O | 3.339 | 1 | 0.0097 | 0.0184 | 0.0332 | 0.0487 | 0.0723 | 0.0960 | 11% |
| Cs–O | 3.343 | 1 | 0.0095 | 0.0196 | 0.0358 | 0.0526 | 0.0781 | 0.1037 | 5% |
| Cs–O | 3.361 | 1 | 0.0094 | 0.0172 | 0.0308 | 0.0451 | 0.0668 | 0.0888 | 7% |
| Cs–O | 3.379 | 1 | 0.0102 | 0.0202 | 0.0367 | 0.0540 | 0.0802 | 0.1065 | −1% |
| Cs–O | 3.380 | 1 | 0.0098 | 0.0190 | 0.0345 | 0.0506 | 0.0751 | 0.0997 | 8% |
| Cs–O | 3.380 | 1 | 0.0093 | 0.0168 | 0.0300 | 0.0438 | 0.0650 | 0.0863 | 9% |
| Cs–O | 3.417 | 1 | 0.0119 | 0.0314 | 0.0597 | 0.0886 | 0.1322 | 0.1759 | −5% |
| Cs–O | 3.424 | 1 | 0.0111 | 0.0249 | 0.0462 | 0.0682 | 0.1015 | 0.1350 | 1% |
| Cs–O | 3.426 | 1 | 0.0093 | 0.0183 | 0.0330 | 0.0485 | 0.0719 | 0.0956 | 12% |
| Cs–O | 3.467 | 1 | 0.0093 | 0.0180 | 0.0325 | 0.0477 | 0.0708 | 0.0940 | 5% |
| Cs–O | 3.471 | 1 | 0.0108 | 0.0256 | 0.0477 | 0.0704 | 0.1049 | 0.1395 | −8% |
| Cs–O | 3.508 | 1 | 0.0095 | 0.0188 | 0.0342 | 0.0502 | 0.0745 | 0.0990 | 7% |
| Cs–O | 3.519 | 1 | 0.0130 | 0.0346 | 0.0660 | 0.0980 | 0.1463 | 0.1947 | −9% |
| Cs–O | 3.520 | 1 | 0.0114 | 0.0259 | 0.0482 | 0.0712 | 0.1060 | 0.1410 | 1% |
| Cs–O | 3.521 | 1 | 0.0118 | 0.0280 | 0.0527 | 0.0779 | 0.1162 | 0.1545 | −16% |
| Cs–O | 3.532 | 1 | 0.0114 | 0.0246 | 0.0454 | 0.0670 | 0.0997 | 0.1326 | −2% |
| Cs–O | 3.535 | 1 | 0.0100 | 0.0200 | 0.0364 | 0.0535 | 0.0795 | 0.1056 | 3% |
| Cs–O | 3.548 | 1 | 0.0094 | 0.0181 | 0.0326 | 0.0479 | 0.0711 | 0.0944 | 9% |
| Cs–O | 3.551 | 1 | 0.0116 | 0.0261 | 0.0485 | 0.0717 | 0.1067 | 0.1419 | −1% |
| Cs–O | 3.571 | 1 | 0.0092 | 0.0243 | 0.0459 | 0.0680 | 0.1013 | 0.1347 | −8% |
| Cs–O | 3.583 | 1 | 0.0125 | 0.0290 | 0.0544 | 0.0804 | 0.1199 | 0.1595 | −17% |
| Cs–Na | 3.309 | 1 | 0.0051 | 0.0075 | 0.0124 | 0.0177 | 0.0261 | 0.0345 | 48% |
| Cs–Na | 3.344 | 1 | 0.0056 | 0.0081 | 0.0135 | 0.0195 | 0.0287 | 0.0380 | 50% |
| Cs–Na | 3.370 | 1 | 0.0056 | 0.0082 | 0.0137 | 0.0197 | 0.0290 | 0.0384 | 57% |
| Cs–Na | 3.407 | 1 | 0.0054 | 0.0085 | 0.0143 | 0.0206 | 0.0304 | 0.0402 | 45% |
| Cs–Na | 3.408 | 1 | 0.0058 | 0.0097 | 0.0168 | 0.0244 | 0.0361 | 0.0479 | 53% |
| Cs–Na | 3.432 | 1 | 0.0056 | 0.0089 | 0.0151 | 0.0218 | 0.0321 | 0.0425 | 46% |
| Cs–Na | 3.454 | 1 | 0.0055 | 0.0081 | 0.0135 | 0.0195 | 0.0287 | 0.0380 | 49% |
| Cs–Na | 3.526 | 1 | 0.0058 | 0.0094 | 0.0162 | 0.0234 | 0.0345 | 0.0458 | 49% |
| Cs–Na | 3.539 | 1 | 0.0063 | 0.0115 | 0.0203 | 0.0297 | 0.0439 | 0.0583 | 34% |
| Cs–Na | 3.564 | 1 | 0.0060 | 0.0101 | 0.0174 | 0.0253 | 0.0375 | 0.0497 | 38% |
| Cs–Na | 3.574 | 1 | 0.0058 | 0.0093 | 0.0159 | 0.0230 | 0.0339 | 0.0449 | 41% |
| Cs–Na | 3.619 | 1 | 0.0062 | 0.0106 | 0.0184 | 0.0268 | 0.0396 | 0.0526 | 38% |

Where a shell is narrow, a measurement sees its thermal σ² and the static variance of its lengths added together. By kind, and split at any gap of over 0.2 Å, these are:

| Pair | Contacts in the primitive cell | Mean length (Å) | Static variance (Å²) | Thermal σ² at 20 K (Å²) | At 300 K | Range of lengths (Å) | Range of σ² at 300 K |
| --- | --- | --- | --- | --- | --- | --- | --- |
| Na–O | 15 | 2.388 | 0.0086 | 0.0074 | 0.0204 | 2.285 to 2.594 | 0.0116 to 0.0445 |
| P–O | 4 | 1.550 | 0.0000 | 0.0016 | 0.0017 | 1.547 to 1.556 | 0.0016 to 0.0017 |
| V–O | 8 | 1.721 | 0.0000 | 0.0017 | 0.0019 | 1.715 to 1.727 | 0.0018 to 0.0019 |
| As–O | 4 | 1.696 | 0.0000 | 0.0016 | 0.0017 | 1.691 to 1.699 | 0.0017 to 0.0017 |
| Nb–O | 8 | 1.851 | 0.0000 | 0.0017 | 0.0018 | 1.843 to 1.858 | 0.0018 to 0.0018 |
| Cs–O | 107 | 3.176 | 0.0336 | 0.0077 | 0.0360 | 2.819 to 3.583 | 0.0119 to 0.0980 |
| Cs–Na | 12 | 3.462 | 0.0092 | 0.0057 | 0.0226 | 3.309 to 3.619 | 0.0177 to 0.0297 |

#### Pair distribution

Every pair within 13.5 Å adds a Gaussian of variance σ² at its distance. With ρᵢⱼ(r) the pairs of two elements per Å and per atom, each counted from both of its atoms, ρ the atoms per Å³ and w an element's weight, G(r) = Σ wᵢ·wⱼ·ρᵢⱼ(r)/(⟨w⟩²·r) − 4πr·ρ. Here ρ = 1/21.022. For X-rays w is taken as the atomic number, and for neutrons it is the natural element's scattering length in pymatgen's table. That length is negative for V, whose pairs with the other elements give negative peaks. At 300 K, in 1/Å²:

| r (Å) | X-rays | neutrons |
| --- | --- | --- |
| 1.20 | −0.72 | −0.72 |
| 1.30 | −0.78 | −0.78 |
| 1.40 | −0.84 | −0.84 |
| 1.50 | −0.80 | −0.36 |
| 1.60 | −0.83 | −0.37 |
| 1.70 | −0.18 | 0.13 |
| 1.80 | −0.54 | 0.17 |
| 1.90 | −0.71 | 0.08 |
| 2.00 | −1.19 | −1.18 |
| 2.10 | −1.24 | −1.17 |
| 2.20 | −1.26 | −1.01 |
| 2.30 | −1.28 | −0.85 |
| 2.40 | −1.34 | −0.86 |
| 2.50 | −1.38 | −0.54 |
| 2.60 | −1.44 | −0.87 |
| 2.70 | −1.32 | −0.35 |
| 2.80 | −0.91 | 0.95 |
| 2.90 | −0.45 | 1.23 |
| 3.00 | −0.10 | 1.72 |
| 3.10 | −0.11 | 1.45 |
| 3.20 | −0.38 | 0.69 |
| 3.30 | −0.62 | 0.21 |
| 3.40 | −0.60 | −0.07 |
| 3.50 | −0.08 | −0.19 |
| 3.60 | 1.04 | −0.16 |
| 3.70 | 2.39 | 0.00 |
| 3.80 | 3.28 | 0.21 |
| 3.90 | 3.42 | 0.30 |
| 4.00 | 3.08 | 0.24 |
| 4.10 | 2.45 | 0.03 |
| 4.20 | 1.62 | −0.26 |
| 4.30 | 0.81 | −0.53 |
| 4.40 | 0.25 | −0.67 |
| 4.50 | 0.02 | −0.66 |
| 4.60 | −0.01 | −0.51 |
| 4.70 | −0.14 | −0.33 |
| 4.80 | −0.51 | −0.21 |
| 4.90 | −0.99 | −0.09 |
| 5.00 | −1.38 | −0.02 |
| 5.10 | −1.62 | −0.04 |
| 5.20 | −1.71 | −0.07 |
| 5.30 | −1.72 | −0.06 |
| 5.40 | −1.70 | −0.07 |
| 5.50 | −1.65 | −0.16 |
| 5.60 | −1.53 | −0.25 |
| 5.70 | −1.26 | −0.25 |
| 5.80 | −0.86 | −0.11 |
| 5.90 | −0.40 | 0.09 |
| 6.00 | −0.05 | 0.23 |
| 6.10 | 0.13 | 0.28 |
| 6.20 | 0.27 | 0.33 |
| 6.30 | 0.41 | 0.44 |
| 6.40 | 0.44 | 0.49 |
| 6.50 | 0.39 | 0.45 |
| 6.60 | 0.43 | 0.38 |
| 6.70 | 0.55 | 0.32 |
| 6.80 | 0.73 | 0.29 |
| 6.90 | 0.96 | 0.31 |
| 7.00 | 1.26 | 0.39 |
| 7.10 | 1.59 | 0.46 |
| 7.20 | 1.82 | 0.43 |
| 7.30 | 1.83 | 0.30 |
| 7.40 | 1.58 | 0.13 |
| 7.50 | 1.18 | 0.00 |
| 7.60 | 0.79 | −0.11 |
| 7.70 | 0.42 | −0.24 |
| 7.80 | −0.03 | −0.43 |
| 7.90 | −0.59 | −0.64 |
| 8.00 | −1.13 | −0.82 |

#### Kinetic energies and isotopes

An atom's kinetic energy K is half of its share of every mode's energy, and its mean force constant is its mass times its mean square angular frequency. K exceeds the classical 3kT/2 by an amount that, when hot, goes as the force constant over the mass, so among one element's sites the stiffest draws the heavy isotopes most. Modes too soft to count elsewhere are given their classical energy here. For a nominal isotope one unit heavier than the element's mean mass m, whether or not it has one, ln β = (K/kT − 3/2)/(m + 1), to first order in the mass. For the first site below at 300 K that is (57.534/25.852 − 1.5)/(16.00 + 1) = 42.68×10⁻³. Between two phases at equilibrium the difference of their 1000 ln β is the vibrational part of the fractionation, per thousand. In the heaviest elements the nucleus's size matters more.

| Element | Atoms | Nearest neighbour (Å) | K at 20 K (meV) | K at 300 K | K at 600 K | Force constant (N/m) | 1000 ln β at 300 K | At 600 K |
| --- | --- | --- | --- | --- | --- | --- | --- | --- |
| O | 1 | 1.547 | 42.445 | 57.534 | 88.432 | 294 | 42.68 | 12.37 |
| O | 1 | 1.846 | 34.287 | 51.733 | 84.798 | 192 | 29.48 | 8.24 |
| O | 1 | 1.696 | 36.895 | 53.561 | 85.885 | 222 | 33.64 | 9.48 |
| O | 1 | 1.547 | 40.784 | 56.922 | 88.109 | 286 | 41.29 | 12.01 |
| O | 1 | 1.858 | 33.973 | 51.665 | 84.759 | 191 | 29.32 | 8.20 |
| O | 1 | 1.691 | 37.460 | 53.663 | 85.927 | 223 | 33.87 | 9.52 |
| O | 1 | 1.846 | 34.012 | 51.964 | 84.966 | 197 | 30.00 | 8.43 |
| O | 1 | 1.719 | 36.653 | 52.903 | 85.479 | 211 | 32.14 | 9.01 |
| O | 1 | 1.550 | 40.640 | 56.990 | 88.147 | 287 | 41.44 | 12.05 |
| O | 1 | 1.855 | 33.719 | 51.437 | 84.613 | 187 | 28.81 | 8.03 |
| O | 1 | 1.721 | 34.434 | 52.376 | 85.244 | 205 | 30.94 | 8.75 |
| O | 1 | 1.556 | 43.185 | 57.676 | 88.452 | 294 | 43.00 | 12.40 |
| O | 1 | 1.858 | 32.809 | 51.164 | 84.465 | 183 | 28.18 | 7.86 |
| O | 1 | 1.715 | 33.738 | 52.077 | 85.074 | 201 | 30.26 | 8.55 |
| O | 1 | 1.717 | 35.923 | 52.530 | 85.275 | 205 | 31.29 | 8.78 |
| O | 1 | 1.843 | 33.778 | 51.825 | 84.879 | 195 | 29.69 | 8.33 |
| O | 1 | 1.716 | 35.635 | 52.497 | 85.272 | 205 | 31.22 | 8.78 |
| O | 1 | 1.726 | 34.148 | 51.947 | 84.968 | 197 | 29.97 | 8.43 |
| O | 1 | 1.725 | 36.425 | 52.709 | 85.347 | 207 | 31.70 | 8.86 |
| O | 1 | 1.699 | 37.950 | 54.062 | 86.165 | 229 | 34.78 | 9.79 |
| O | 1 | 1.849 | 33.658 | 51.659 | 84.765 | 191 | 29.31 | 8.20 |
| O | 1 | 1.727 | 33.773 | 52.038 | 85.039 | 199 | 30.17 | 8.51 |
| O | 1 | 1.698 | 36.791 | 53.483 | 85.835 | 220 | 33.46 | 9.42 |
| O | 1 | 1.852 | 33.698 | 51.790 | 84.867 | 194 | 29.61 | 8.32 |
| Na | 1 | 2.300 | 18.030 | 41.744 | 79.064 | 55 | 4.78 | 1.22 |
| Na | 1 | 2.285 | 18.855 | 41.987 | 79.188 | 60 | 5.17 | 1.32 |
| Na | 1 | 2.332 | 18.085 | 41.712 | 79.045 | 55 | 4.73 | 1.20 |
| P | 1 | 1.547 | 58.163 | 69.651 | 96.084 | 987 | 37.35 | 11.21 |
| V | 1 | 1.715 | 38.402 | 55.263 | 86.949 | 800 | 12.28 | 3.50 |
| V | 1 | 1.717 | 38.485 | 55.269 | 86.953 | 801 | 12.28 | 3.50 |
| As | 1 | 1.691 | 30.007 | 50.253 | 84.012 | 805 | 5.85 | 1.64 |
| Nb | 1 | 1.846 | 25.411 | 47.698 | 82.520 | 763 | 3.67 | 1.02 |
| Nb | 1 | 1.843 | 25.457 | 47.715 | 82.530 | 765 | 3.68 | 1.02 |
| Cs | 1 | 2.865 | 6.660 | 39.212 | 77.774 | 46 | 0.13 | 0.03 |
| Cs | 1 | 3.036 | 6.568 | 39.183 | 77.759 | 43 | 0.12 | 0.03 |
| Cs | 1 | 2.915 | 7.542 | 39.335 | 77.836 | 59 | 0.16 | 0.04 |
| Cs | 1 | 3.032 | 6.394 | 39.157 | 77.747 | 40 | 0.11 | 0.03 |
| Cs | 1 | 2.975 | 7.044 | 39.248 | 77.792 | 50 | 0.14 | 0.03 |
| Cs | 1 | 2.909 | 6.188 | 39.134 | 77.735 | 38 | 0.10 | 0.03 |
| Cs | 1 | 2.949 | 6.057 | 39.126 | 77.731 | 37 | 0.10 | 0.03 |
| Cs | 1 | 3.034 | 5.668 | 39.073 | 77.704 | 31 | 0.09 | 0.02 |
| Cs | 1 | 2.864 | 7.118 | 39.283 | 77.810 | 54 | 0.15 | 0.04 |
| Cs | 1 | 2.921 | 7.148 | 39.271 | 77.804 | 52 | 0.14 | 0.04 |
| Cs | 1 | 3.028 | 6.313 | 39.152 | 77.744 | 40 | 0.11 | 0.03 |
| Cs | 1 | 3.099 | 5.549 | 39.057 | 77.696 | 30 | 0.08 | 0.02 |
| Cs | 1 | 2.819 | 6.478 | 39.183 | 77.759 | 43 | 0.12 | 0.03 |
| Cs | 1 | 2.979 | 6.294 | 39.152 | 77.744 | 40 | 0.11 | 0.03 |
| Cs | 1 | 3.014 | 5.851 | 39.104 | 77.720 | 35 | 0.09 | 0.02 |

### Ordering F2-38

The phonons are the learned potential's, from a supercell of 1872 atoms and a mesh of 8×8×4 wave vectors. Distances are those of its static structure, with no thermal expansion.

#### Near contacts

Each row is a set of contacts that symmetry makes equal, in the first shell of its two elements. Two elements are listed if their shortest distance is within 1.25 times the larger of their nearest-neighbour distances. A shell ends at the widest gap in their distances that begins within 1.35 times the shortest. σ² is in Å². The last column is the share of the two atoms' separate motion at 300 K that their moving together removes.

| Pair | Length (Å) | In the primitive cell | σ² at 20 K | σ² at 100 K | σ² at 200 K | σ² at 300 K | σ² at 450 K | σ² at 600 K | Correlation |
| --- | --- | --- | --- | --- | --- | --- | --- | --- | --- |
| Na–O | 2.241 | 1 | 0.0054 | 0.0062 | 0.0083 | 0.0109 | 0.0153 | 0.0199 | 79% |
| Na–O | 2.250 | 1 | 0.0048 | 0.0055 | 0.0073 | 0.0096 | 0.0134 | 0.0174 | 62% |
| Na–O | 2.261 | 1 | 0.0053 | 0.0062 | 0.0087 | 0.0117 | 0.0165 | 0.0216 | 62% |
| Na–O | 2.301 | 1 | 0.0054 | 0.0062 | 0.0086 | 0.0116 | 0.0163 | 0.0212 | 57% |
| Na–O | 2.313 | 1 | 0.0063 | 0.0072 | 0.0100 | 0.0135 | 0.0191 | 0.0249 | 68% |
| Na–O | 2.330 | 1 | 0.0056 | 0.0067 | 0.0095 | 0.0129 | 0.0183 | 0.0239 | 56% |
| Na–O | 2.331 | 1 | 0.0057 | 0.0068 | 0.0098 | 0.0134 | 0.0190 | 0.0248 | 59% |
| Na–O | 2.342 | 1 | 0.0065 | 0.0075 | 0.0106 | 0.0144 | 0.0205 | 0.0268 | 60% |
| Na–O | 2.344 | 1 | 0.0067 | 0.0075 | 0.0104 | 0.0140 | 0.0199 | 0.0260 | 61% |
| Na–O | 2.345 | 1 | 0.0065 | 0.0076 | 0.0109 | 0.0149 | 0.0212 | 0.0278 | 59% |
| Na–O | 2.357 | 1 | 0.0064 | 0.0079 | 0.0118 | 0.0163 | 0.0234 | 0.0307 | 51% |
| Na–O | 2.453 | 1 | 0.0087 | 0.0109 | 0.0167 | 0.0235 | 0.0341 | 0.0449 | 43% |
| Na–O | 2.460 | 1 | 0.0088 | 0.0111 | 0.0171 | 0.0239 | 0.0347 | 0.0458 | 40% |
| Na–O | 2.530 | 1 | 0.0106 | 0.0148 | 0.0243 | 0.0347 | 0.0509 | 0.0673 | 33% |
| P–O | 1.547 | 1 | 0.0016 | 0.0016 | 0.0016 | 0.0017 | 0.0018 | 0.0020 | 93% |
| P–O | 1.547 | 1 | 0.0016 | 0.0016 | 0.0016 | 0.0016 | 0.0018 | 0.0020 | 94% |
| P–O | 1.552 | 1 | 0.0016 | 0.0016 | 0.0016 | 0.0017 | 0.0018 | 0.0020 | 93% |
| P–O | 1.556 | 1 | 0.0016 | 0.0016 | 0.0017 | 0.0017 | 0.0018 | 0.0020 | 95% |
| V–O | 1.715 | 1 | 0.0017 | 0.0017 | 0.0018 | 0.0018 | 0.0021 | 0.0024 | 94% |
| V–O | 1.716 | 1 | 0.0017 | 0.0017 | 0.0018 | 0.0019 | 0.0021 | 0.0024 | 91% |
| V–O | 1.717 | 1 | 0.0017 | 0.0017 | 0.0018 | 0.0019 | 0.0021 | 0.0024 | 94% |
| V–O | 1.719 | 1 | 0.0017 | 0.0017 | 0.0018 | 0.0019 | 0.0021 | 0.0024 | 92% |
| V–O | 1.720 | 1 | 0.0017 | 0.0017 | 0.0018 | 0.0019 | 0.0021 | 0.0024 | 92% |
| V–O | 1.725 | 1 | 0.0017 | 0.0018 | 0.0018 | 0.0019 | 0.0021 | 0.0025 | 92% |
| V–O | 1.729 | 1 | 0.0017 | 0.0017 | 0.0018 | 0.0019 | 0.0021 | 0.0025 | 94% |
| V–O | 1.730 | 1 | 0.0017 | 0.0018 | 0.0018 | 0.0019 | 0.0021 | 0.0025 | 94% |
| As–O | 1.690 | 1 | 0.0016 | 0.0016 | 0.0016 | 0.0017 | 0.0019 | 0.0021 | 94% |
| As–O | 1.693 | 1 | 0.0016 | 0.0016 | 0.0016 | 0.0017 | 0.0019 | 0.0022 | 93% |
| As–O | 1.695 | 1 | 0.0016 | 0.0016 | 0.0016 | 0.0017 | 0.0019 | 0.0022 | 94% |
| As–O | 1.695 | 1 | 0.0016 | 0.0016 | 0.0016 | 0.0017 | 0.0019 | 0.0022 | 95% |
| Nb–O | 1.842 | 1 | 0.0016 | 0.0016 | 0.0017 | 0.0018 | 0.0020 | 0.0024 | 92% |
| Nb–O | 1.843 | 1 | 0.0016 | 0.0016 | 0.0017 | 0.0018 | 0.0020 | 0.0024 | 91% |
| Nb–O | 1.844 | 1 | 0.0016 | 0.0017 | 0.0017 | 0.0018 | 0.0021 | 0.0024 | 93% |
| Nb–O | 1.847 | 1 | 0.0016 | 0.0016 | 0.0017 | 0.0018 | 0.0020 | 0.0024 | 92% |
| Nb–O | 1.855 | 1 | 0.0017 | 0.0017 | 0.0017 | 0.0018 | 0.0021 | 0.0024 | 91% |
| Nb–O | 1.855 | 1 | 0.0016 | 0.0016 | 0.0017 | 0.0018 | 0.0021 | 0.0024 | 92% |
| Nb–O | 1.856 | 1 | 0.0016 | 0.0017 | 0.0017 | 0.0018 | 0.0021 | 0.0024 | 92% |
| Nb–O | 1.861 | 1 | 0.0017 | 0.0017 | 0.0018 | 0.0019 | 0.0022 | 0.0026 | 94% |
| Cs–O | 2.812 | 1 | 0.0036 | 0.0054 | 0.0087 | 0.0122 | 0.0177 | 0.0232 | 68% |
| Cs–O | 2.836 | 1 | 0.0041 | 0.0054 | 0.0084 | 0.0117 | 0.0170 | 0.0223 | 69% |
| Cs–O | 2.856 | 1 | 0.0045 | 0.0059 | 0.0092 | 0.0128 | 0.0186 | 0.0244 | 72% |
| Cs–O | 2.861 | 1 | 0.0041 | 0.0060 | 0.0098 | 0.0138 | 0.0201 | 0.0265 | 58% |
| Cs–O | 2.882 | 1 | 0.0048 | 0.0066 | 0.0106 | 0.0149 | 0.0217 | 0.0285 | 69% |
| Cs–O | 2.890 | 1 | 0.0040 | 0.0063 | 0.0104 | 0.0148 | 0.0215 | 0.0283 | 47% |
| Cs–O | 2.938 | 1 | 0.0051 | 0.0066 | 0.0102 | 0.0143 | 0.0207 | 0.0272 | 56% |
| Cs–O | 2.939 | 1 | 0.0040 | 0.0064 | 0.0107 | 0.0152 | 0.0221 | 0.0292 | 39% |
| Cs–O | 2.950 | 1 | 0.0059 | 0.0078 | 0.0123 | 0.0174 | 0.0253 | 0.0334 | 61% |
| Cs–O | 2.952 | 1 | 0.0053 | 0.0071 | 0.0111 | 0.0156 | 0.0227 | 0.0299 | 54% |
| Cs–O | 2.954 | 1 | 0.0056 | 0.0073 | 0.0114 | 0.0160 | 0.0233 | 0.0307 | 55% |
| Cs–O | 2.955 | 1 | 0.0058 | 0.0077 | 0.0121 | 0.0171 | 0.0249 | 0.0329 | 57% |
| Cs–O | 2.975 | 1 | 0.0046 | 0.0088 | 0.0154 | 0.0223 | 0.0329 | 0.0435 | 40% |
| Cs–O | 2.978 | 1 | 0.0057 | 0.0078 | 0.0122 | 0.0173 | 0.0252 | 0.0332 | 55% |
| Cs–O | 2.988 | 1 | 0.0058 | 0.0080 | 0.0126 | 0.0179 | 0.0261 | 0.0344 | 50% |
| Cs–O | 3.001 | 1 | 0.0061 | 0.0083 | 0.0135 | 0.0192 | 0.0280 | 0.0370 | 52% |
| Cs–O | 3.008 | 1 | 0.0048 | 0.0089 | 0.0156 | 0.0226 | 0.0332 | 0.0439 | 39% |
| Cs–O | 3.009 | 1 | 0.0050 | 0.0103 | 0.0185 | 0.0270 | 0.0398 | 0.0527 | 37% |
| Cs–O | 3.011 | 1 | 0.0061 | 0.0085 | 0.0137 | 0.0195 | 0.0285 | 0.0376 | 52% |
| Cs–O | 3.013 | 1 | 0.0054 | 0.0096 | 0.0167 | 0.0242 | 0.0356 | 0.0472 | 43% |
| Cs–O | 3.013 | 1 | 0.0058 | 0.0081 | 0.0130 | 0.0184 | 0.0268 | 0.0354 | 49% |
| Cs–O | 3.015 | 1 | 0.0068 | 0.0097 | 0.0160 | 0.0229 | 0.0336 | 0.0444 | 50% |
| Cs–O | 3.016 | 1 | 0.0047 | 0.0083 | 0.0143 | 0.0206 | 0.0302 | 0.0400 | 35% |
| Cs–O | 3.023 | 1 | 0.0072 | 0.0110 | 0.0186 | 0.0268 | 0.0395 | 0.0523 | 61% |
| Cs–O | 3.023 | 1 | 0.0062 | 0.0084 | 0.0135 | 0.0191 | 0.0280 | 0.0369 | 51% |
| Cs–O | 3.040 | 1 | 0.0059 | 0.0080 | 0.0126 | 0.0178 | 0.0259 | 0.0342 | 54% |
| Cs–O | 3.041 | 1 | 0.0071 | 0.0101 | 0.0168 | 0.0241 | 0.0354 | 0.0468 | 41% |
| Cs–O | 3.043 | 1 | 0.0071 | 0.0105 | 0.0175 | 0.0251 | 0.0369 | 0.0489 | 52% |
| Cs–O | 3.048 | 1 | 0.0058 | 0.0103 | 0.0180 | 0.0260 | 0.0384 | 0.0508 | 41% |
| Cs–O | 3.051 | 1 | 0.0059 | 0.0082 | 0.0132 | 0.0187 | 0.0273 | 0.0360 | 45% |
| Cs–O | 3.058 | 1 | 0.0066 | 0.0094 | 0.0154 | 0.0220 | 0.0323 | 0.0427 | 56% |
| Cs–O | 3.060 | 1 | 0.0056 | 0.0076 | 0.0121 | 0.0171 | 0.0249 | 0.0329 | 48% |
| Cs–O | 3.065 | 1 | 0.0069 | 0.0100 | 0.0165 | 0.0236 | 0.0347 | 0.0459 | 46% |
| Cs–O | 3.073 | 1 | 0.0073 | 0.0108 | 0.0181 | 0.0261 | 0.0383 | 0.0508 | 39% |
| Cs–O | 3.079 | 1 | 0.0068 | 0.0096 | 0.0156 | 0.0223 | 0.0327 | 0.0433 | 39% |
| Cs–O | 3.080 | 1 | 0.0074 | 0.0117 | 0.0200 | 0.0290 | 0.0427 | 0.0566 | 47% |
| Cs–O | 3.083 | 1 | 0.0068 | 0.0095 | 0.0155 | 0.0221 | 0.0325 | 0.0429 | 43% |
| Cs–O | 3.100 | 1 | 0.0077 | 0.0124 | 0.0213 | 0.0309 | 0.0456 | 0.0605 | 48% |
| Cs–O | 3.102 | 1 | 0.0048 | 0.0089 | 0.0155 | 0.0224 | 0.0330 | 0.0436 | 25% |
| Cs–O | 3.102 | 1 | 0.0065 | 0.0096 | 0.0159 | 0.0227 | 0.0333 | 0.0441 | 45% |
| Cs–O | 3.104 | 1 | 0.0059 | 0.0135 | 0.0250 | 0.0367 | 0.0544 | 0.0722 | 21% |
| Cs–O | 3.106 | 1 | 0.0075 | 0.0122 | 0.0210 | 0.0304 | 0.0449 | 0.0595 | 34% |
| Cs–O | 3.109 | 1 | 0.0070 | 0.0110 | 0.0187 | 0.0270 | 0.0397 | 0.0526 | 43% |
| Cs–O | 3.115 | 1 | 0.0079 | 0.0125 | 0.0215 | 0.0311 | 0.0459 | 0.0608 | 38% |
| Cs–O | 3.119 | 1 | 0.0069 | 0.0100 | 0.0165 | 0.0237 | 0.0348 | 0.0460 | 37% |
| Cs–O | 3.119 | 1 | 0.0078 | 0.0118 | 0.0200 | 0.0289 | 0.0426 | 0.0565 | 32% |
| Cs–O | 3.129 | 1 | 0.0083 | 0.0140 | 0.0246 | 0.0358 | 0.0530 | 0.0703 | 48% |
| Cs–O | 3.133 | 1 | 0.0070 | 0.0104 | 0.0173 | 0.0249 | 0.0366 | 0.0485 | 40% |
| Cs–O | 3.142 | 1 | 0.0098 | 0.0196 | 0.0358 | 0.0527 | 0.0782 | 0.1039 | 50% |
| Cs–O | 3.144 | 1 | 0.0079 | 0.0135 | 0.0236 | 0.0344 | 0.0508 | 0.0674 | 43% |
| Cs–O | 3.146 | 1 | 0.0068 | 0.0116 | 0.0201 | 0.0291 | 0.0429 | 0.0569 | 36% |
| Cs–O | 3.152 | 1 | 0.0066 | 0.0104 | 0.0177 | 0.0254 | 0.0374 | 0.0495 | 35% |
| Cs–O | 3.154 | 1 | 0.0085 | 0.0144 | 0.0251 | 0.0366 | 0.0541 | 0.0718 | 29% |
| Cs–O | 3.158 | 1 | 0.0058 | 0.0130 | 0.0239 | 0.0350 | 0.0519 | 0.0689 | 12% |
| Cs–O | 3.161 | 1 | 0.0090 | 0.0156 | 0.0275 | 0.0402 | 0.0595 | 0.0790 | 46% |
| Cs–O | 3.172 | 1 | 0.0081 | 0.0129 | 0.0221 | 0.0320 | 0.0473 | 0.0626 | 30% |
| Cs–O | 3.177 | 1 | 0.0095 | 0.0170 | 0.0304 | 0.0445 | 0.0660 | 0.0876 | 32% |
| Cs–O | 3.178 | 1 | 0.0077 | 0.0164 | 0.0301 | 0.0441 | 0.0655 | 0.0870 | 23% |
| Cs–O | 3.179 | 1 | 0.0094 | 0.0176 | 0.0316 | 0.0463 | 0.0687 | 0.0913 | 45% |
| Cs–O | 3.182 | 1 | 0.0082 | 0.0133 | 0.0230 | 0.0333 | 0.0492 | 0.0653 | 27% |
| Cs–O | 3.183 | 1 | 0.0149 | 0.0402 | 0.0766 | 0.1138 | 0.1700 | 0.2263 | 25% |
| Cs–O | 3.184 | 1 | 0.0080 | 0.0137 | 0.0240 | 0.0349 | 0.0515 | 0.0684 | 29% |
| Cs–O | 3.191 | 1 | 0.0099 | 0.0193 | 0.0350 | 0.0514 | 0.0764 | 0.1015 | 30% |
| Cs–O | 3.201 | 1 | 0.0080 | 0.0132 | 0.0231 | 0.0335 | 0.0495 | 0.0657 | 30% |
| Cs–O | 3.218 | 1 | 0.0070 | 0.0151 | 0.0276 | 0.0405 | 0.0600 | 0.0797 | 23% |
| Cs–O | 3.221 | 1 | 0.0142 | 0.0372 | 0.0707 | 0.1050 | 0.1567 | 0.2086 | 36% |
| Cs–O | 3.221 | 1 | 0.0089 | 0.0151 | 0.0266 | 0.0388 | 0.0575 | 0.0763 | 26% |
| Cs–O | 3.233 | 1 | 0.0102 | 0.0219 | 0.0402 | 0.0592 | 0.0881 | 0.1171 | 33% |
| Cs–O | 3.233 | 1 | 0.0099 | 0.0183 | 0.0329 | 0.0483 | 0.0716 | 0.0952 | 21% |
| Cs–O | 3.260 | 1 | 0.0079 | 0.0146 | 0.0257 | 0.0375 | 0.0555 | 0.0737 | 26% |
| Cs–O | 3.266 | 1 | 0.0083 | 0.0135 | 0.0234 | 0.0340 | 0.0502 | 0.0666 | 23% |
| Cs–O | 3.268 | 1 | 0.0089 | 0.0167 | 0.0301 | 0.0441 | 0.0654 | 0.0869 | 17% |
| Cs–O | 3.273 | 1 | 0.0090 | 0.0175 | 0.0316 | 0.0463 | 0.0688 | 0.0913 | 25% |
| Cs–O | 3.280 | 1 | 0.0081 | 0.0143 | 0.0251 | 0.0366 | 0.0541 | 0.0718 | 16% |
| Cs–O | 3.281 | 1 | 0.0083 | 0.0135 | 0.0234 | 0.0340 | 0.0502 | 0.0665 | 26% |
| Cs–O | 3.292 | 1 | 0.0179 | 0.0539 | 0.1040 | 0.1550 | 0.2317 | 0.3085 | 12% |
| Cs–O | 3.296 | 1 | 0.0093 | 0.0178 | 0.0320 | 0.0469 | 0.0696 | 0.0924 | 8% |
| Cs–O | 3.307 | 1 | 0.0087 | 0.0151 | 0.0266 | 0.0387 | 0.0573 | 0.0761 | 18% |
| Cs–O | 3.308 | 1 | 0.0100 | 0.0210 | 0.0385 | 0.0567 | 0.0843 | 0.1120 | 17% |
| Cs–O | 3.309 | 1 | 0.0091 | 0.0165 | 0.0294 | 0.0430 | 0.0638 | 0.0847 | 20% |
| Cs–O | 3.310 | 1 | 0.0099 | 0.0302 | 0.0579 | 0.0861 | 0.1284 | 0.1709 | −11% |
| Cs–O | 3.316 | 1 | 0.0099 | 0.0196 | 0.0357 | 0.0525 | 0.0780 | 0.1036 | 17% |
| Cs–O | 3.323 | 1 | 0.0099 | 0.0206 | 0.0376 | 0.0553 | 0.0822 | 0.1092 | 12% |
| Cs–O | 3.351 | 1 | 0.0227 | 0.0750 | 0.1463 | 0.2183 | 0.3267 | 0.4352 | −10% |
| Cs–O | 3.360 | 1 | 0.0228 | 0.0756 | 0.1475 | 0.2202 | 0.3295 | 0.4389 | −12% |
| Cs–O | 3.368 | 1 | 0.0110 | 0.0243 | 0.0450 | 0.0664 | 0.0988 | 0.1314 | −2% |
| Cs–O | 3.371 | 1 | 0.0098 | 0.0198 | 0.0361 | 0.0531 | 0.0789 | 0.1049 | 16% |
| Cs–O | 3.382 | 1 | 0.0088 | 0.0170 | 0.0307 | 0.0450 | 0.0667 | 0.0886 | 13% |
| Cs–O | 3.383 | 1 | 0.0154 | 0.0471 | 0.0910 | 0.1355 | 0.2025 | 0.2697 | −10% |
| Cs–O | 3.388 | 1 | 0.0104 | 0.0267 | 0.0506 | 0.0750 | 0.1117 | 0.1486 | −3% |
| Cs–O | 3.405 | 1 | 0.0131 | 0.0349 | 0.0664 | 0.0985 | 0.1470 | 0.1956 | −4% |
| Cs–O | 3.438 | 1 | 0.0103 | 0.0227 | 0.0420 | 0.0619 | 0.0920 | 0.1223 | 20% |
| Cs–O | 3.440 | 1 | 0.0113 | 0.0255 | 0.0476 | 0.0703 | 0.1047 | 0.1392 | 8% |
| Cs–O | 3.441 | 1 | 0.0103 | 0.0203 | 0.0368 | 0.0541 | 0.0804 | 0.1069 | 3% |
| Cs–O | 3.447 | 1 | 0.0133 | 0.0337 | 0.0638 | 0.0946 | 0.1411 | 0.1878 | −10% |
| Cs–O | 3.452 | 1 | 0.0150 | 0.0443 | 0.0853 | 0.1269 | 0.1897 | 0.2526 | −14% |
| Cs–O | 3.475 | 1 | 0.0084 | 0.0156 | 0.0278 | 0.0406 | 0.0601 | 0.0798 | 18% |
| Cs–O | 3.484 | 1 | 0.0133 | 0.0328 | 0.0619 | 0.0917 | 0.1368 | 0.1820 | −8% |
| Cs–O | 3.498 | 1 | 0.0110 | 0.0277 | 0.0520 | 0.0769 | 0.1147 | 0.1525 | 3% |
| Cs–O | 3.498 | 1 | 0.0217 | 0.0718 | 0.1399 | 0.2087 | 0.3122 | 0.4159 | −35% |
| Cs–Na | 3.358 | 1 | 0.0054 | 0.0090 | 0.0153 | 0.0221 | 0.0326 | 0.0433 | 44% |
| Cs–Na | 3.367 | 1 | 0.0059 | 0.0105 | 0.0184 | 0.0268 | 0.0396 | 0.0525 | 58% |
| Cs–Na | 3.369 | 1 | 0.0057 | 0.0100 | 0.0173 | 0.0251 | 0.0372 | 0.0493 | 47% |
| Cs–Na | 3.404 | 1 | 0.0053 | 0.0082 | 0.0138 | 0.0198 | 0.0292 | 0.0387 | 50% |
| Cs–Na | 3.433 | 1 | 0.0054 | 0.0083 | 0.0139 | 0.0201 | 0.0295 | 0.0391 | 52% |
| Cs–Na | 3.484 | 1 | 0.0061 | 0.0108 | 0.0190 | 0.0277 | 0.0409 | 0.0543 | 47% |
| Cs–Na | 3.488 | 1 | 0.0060 | 0.0111 | 0.0196 | 0.0287 | 0.0424 | 0.0563 | 38% |
| Cs–Na | 3.490 | 1 | 0.0055 | 0.0090 | 0.0155 | 0.0224 | 0.0330 | 0.0438 | 45% |
| Cs–Na | 3.507 | 1 | 0.0067 | 0.0135 | 0.0243 | 0.0356 | 0.0528 | 0.0701 | 46% |
| Cs–Na | 3.533 | 1 | 0.0060 | 0.0106 | 0.0185 | 0.0269 | 0.0398 | 0.0528 | 44% |
| Cs–Na | 3.596 | 1 | 0.0060 | 0.0096 | 0.0164 | 0.0238 | 0.0352 | 0.0467 | 46% |
| Cs–Na | 3.600 | 1 | 0.0062 | 0.0111 | 0.0195 | 0.0284 | 0.0420 | 0.0558 | 41% |
| Cs–P | 3.513 | 1 | 0.0033 | 0.0055 | 0.0095 | 0.0138 | 0.0204 | 0.0269 | 52% |
| Cs–P | 3.673 | 1 | 0.0033 | 0.0056 | 0.0098 | 0.0142 | 0.0209 | 0.0277 | 54% |
| Cs–P | 3.703 | 1 | 0.0046 | 0.0104 | 0.0194 | 0.0286 | 0.0425 | 0.0565 | 33% |
| Cs–P | 3.735 | 1 | 0.0037 | 0.0068 | 0.0120 | 0.0175 | 0.0259 | 0.0344 | 47% |
| Cs–P | 3.747 | 1 | 0.0037 | 0.0068 | 0.0122 | 0.0178 | 0.0263 | 0.0348 | 44% |
| Cs–P | 3.774 | 1 | 0.0048 | 0.0113 | 0.0210 | 0.0310 | 0.0462 | 0.0614 | 17% |
| Cs–P | 4.004 | 1 | 0.0060 | 0.0165 | 0.0314 | 0.0466 | 0.0695 | 0.0925 | −3% |
| Cs–V | 3.498 | 1 | 0.0030 | 0.0053 | 0.0094 | 0.0137 | 0.0202 | 0.0268 | 57% |
| Cs–V | 3.527 | 1 | 0.0029 | 0.0050 | 0.0087 | 0.0127 | 0.0188 | 0.0249 | 58% |
| Cs–V | 3.654 | 1 | 0.0031 | 0.0057 | 0.0101 | 0.0148 | 0.0219 | 0.0291 | 47% |
| Cs–V | 3.660 | 1 | 0.0028 | 0.0044 | 0.0077 | 0.0111 | 0.0164 | 0.0217 | 57% |
| Cs–V | 3.687 | 1 | 0.0036 | 0.0075 | 0.0137 | 0.0202 | 0.0300 | 0.0399 | 32% |
| Cs–V | 3.750 | 1 | 0.0032 | 0.0057 | 0.0101 | 0.0148 | 0.0219 | 0.0290 | 56% |
| Cs–V | 3.761 | 1 | 0.0033 | 0.0059 | 0.0107 | 0.0156 | 0.0231 | 0.0307 | 49% |
| Cs–V | 3.779 | 1 | 0.0037 | 0.0080 | 0.0148 | 0.0218 | 0.0324 | 0.0430 | 25% |
| Cs–V | 3.826 | 1 | 0.0037 | 0.0075 | 0.0138 | 0.0204 | 0.0303 | 0.0402 | 43% |
| Cs–V | 3.840 | 1 | 0.0037 | 0.0076 | 0.0139 | 0.0204 | 0.0303 | 0.0403 | 36% |
| Cs–V | 3.862 | 1 | 0.0044 | 0.0112 | 0.0212 | 0.0315 | 0.0469 | 0.0624 | 23% |
| Cs–V | 3.929 | 1 | 0.0043 | 0.0105 | 0.0197 | 0.0292 | 0.0435 | 0.0578 | 38% |
| Cs–V | 3.938 | 1 | 0.0039 | 0.0084 | 0.0156 | 0.0230 | 0.0343 | 0.0456 | 33% |
| Cs–V | 3.939 | 1 | 0.0052 | 0.0140 | 0.0267 | 0.0396 | 0.0591 | 0.0787 | 22% |
| Cs–V | 4.013 | 1 | 0.0047 | 0.0120 | 0.0228 | 0.0337 | 0.0503 | 0.0670 | 8% |
| Cs–As | 3.495 | 1 | 0.0025 | 0.0041 | 0.0072 | 0.0105 | 0.0156 | 0.0207 | 65% |
| Cs–As | 3.583 | 1 | 0.0035 | 0.0075 | 0.0139 | 0.0206 | 0.0306 | 0.0407 | 41% |
| Cs–As | 3.684 | 1 | 0.0027 | 0.0047 | 0.0084 | 0.0123 | 0.0182 | 0.0241 | 63% |
| Cs–As | 3.704 | 1 | 0.0028 | 0.0050 | 0.0090 | 0.0131 | 0.0194 | 0.0258 | 58% |
| Cs–As | 3.834 | 1 | 0.0038 | 0.0090 | 0.0170 | 0.0253 | 0.0377 | 0.0501 | 28% |
| Cs–As | 3.925 | 1 | 0.0040 | 0.0097 | 0.0183 | 0.0272 | 0.0406 | 0.0540 | 27% |
| Cs–As | 3.945 | 1 | 0.0041 | 0.0105 | 0.0200 | 0.0297 | 0.0443 | 0.0590 | 25% |
| Cs–As | 4.045 | 1 | 0.0046 | 0.0127 | 0.0244 | 0.0363 | 0.0542 | 0.0722 | 10% |
| Cs–Nb | 3.467 | 1 | 0.0026 | 0.0047 | 0.0085 | 0.0125 | 0.0186 | 0.0247 | 58% |
| Cs–Nb | 3.691 | 1 | 0.0030 | 0.0058 | 0.0106 | 0.0156 | 0.0232 | 0.0309 | 33% |
| Cs–Nb | 3.787 | 1 | 0.0027 | 0.0050 | 0.0090 | 0.0132 | 0.0195 | 0.0260 | 49% |
| Cs–Nb | 3.824 | 1 | 0.0028 | 0.0054 | 0.0098 | 0.0144 | 0.0214 | 0.0284 | 52% |
| Cs–Nb | 3.829 | 1 | 0.0027 | 0.0049 | 0.0088 | 0.0129 | 0.0192 | 0.0255 | 52% |
| Cs–Nb | 3.837 | 1 | 0.0028 | 0.0054 | 0.0099 | 0.0146 | 0.0217 | 0.0288 | 44% |
| Cs–Nb | 3.857 | 1 | 0.0033 | 0.0075 | 0.0141 | 0.0209 | 0.0312 | 0.0415 | 30% |
| Cs–Nb | 3.868 | 1 | 0.0036 | 0.0082 | 0.0155 | 0.0230 | 0.0343 | 0.0457 | 37% |
| Cs–Nb | 3.871 | 1 | 0.0038 | 0.0091 | 0.0172 | 0.0256 | 0.0381 | 0.0508 | 35% |
| Cs–Nb | 3.897 | 1 | 0.0029 | 0.0059 | 0.0108 | 0.0160 | 0.0238 | 0.0316 | 50% |
| Cs–Nb | 3.903 | 1 | 0.0033 | 0.0074 | 0.0138 | 0.0204 | 0.0304 | 0.0405 | 32% |
| Cs–Nb | 3.904 | 1 | 0.0034 | 0.0075 | 0.0141 | 0.0209 | 0.0311 | 0.0414 | 23% |
| Cs–Nb | 3.996 | 1 | 0.0034 | 0.0077 | 0.0145 | 0.0214 | 0.0319 | 0.0425 | 41% |
| Cs–Nb | 4.008 | 1 | 0.0040 | 0.0099 | 0.0188 | 0.0279 | 0.0416 | 0.0554 | 35% |
| Cs–Nb | 4.029 | 1 | 0.0040 | 0.0104 | 0.0199 | 0.0295 | 0.0441 | 0.0587 | 36% |
| Cs–Nb | 4.044 | 1 | 0.0041 | 0.0105 | 0.0200 | 0.0297 | 0.0444 | 0.0591 | 22% |

Where a shell is narrow, a measurement sees its thermal σ² and the static variance of its lengths added together. By kind, and split at any gap of over 0.2 Å, these are:

| Pair | Contacts in the primitive cell | Mean length (Å) | Static variance (Å²) | Thermal σ² at 20 K (Å²) | At 300 K | Range of lengths (Å) | Range of σ² at 300 K |
| --- | --- | --- | --- | --- | --- | --- | --- |
| Na–O | 14 | 2.347 | 0.0064 | 0.0066 | 0.0161 | 2.241 to 2.530 | 0.0096 to 0.0347 |
| P–O | 4 | 1.550 | 0.0000 | 0.0016 | 0.0017 | 1.547 to 1.556 | 0.0016 to 0.0017 |
| V–O | 8 | 1.721 | 0.0000 | 0.0017 | 0.0019 | 1.715 to 1.730 | 0.0018 to 0.0019 |
| As–O | 4 | 1.693 | 0.0000 | 0.0016 | 0.0017 | 1.690 to 1.695 | 0.0017 to 0.0017 |
| Nb–O | 8 | 1.850 | 0.0000 | 0.0016 | 0.0018 | 1.842 to 1.861 | 0.0018 to 0.0019 |
| Cs–O | 100 | 3.160 | 0.0278 | 0.0084 | 0.0453 | 2.812 to 3.498 | 0.0117 to 0.2202 |
| Cs–Na | 12 | 3.469 | 0.0065 | 0.0059 | 0.0256 | 3.358 to 3.600 | 0.0198 to 0.0356 |
| Cs–P from 3.51 Å | 6 | 3.691 | 0.0074 | 0.0039 | 0.0205 | 3.513 to 3.774 | 0.0138 to 0.0310 |
| Cs–P from 4.00 Å | 1 | 4.004 | 0.0000 | 0.0060 | 0.0466 | 4.004 to 4.004 | 0.0466 to 0.0466 |
| Cs–V | 15 | 3.778 | 0.0215 | 0.0037 | 0.0215 | 3.498 to 4.013 | 0.0111 to 0.0396 |
| Cs–As | 8 | 3.777 | 0.0320 | 0.0035 | 0.0219 | 3.495 to 4.045 | 0.0105 to 0.0363 |
| Cs–Nb from 3.47 Å | 1 | 3.467 | 0.0000 | 0.0026 | 0.0125 | 3.467 to 3.467 | 0.0125 to 0.0125 |
| Cs–Nb from 3.69 Å | 15 | 3.890 | 0.0088 | 0.0033 | 0.0204 | 3.691 to 4.044 | 0.0129 to 0.0297 |

#### Pair distribution

Every pair within 13.5 Å adds a Gaussian of variance σ² at its distance. With ρᵢⱼ(r) the pairs of two elements per Å and per atom, each counted from both of its atoms, ρ the atoms per Å³ and w an element's weight, G(r) = Σ wᵢ·wⱼ·ρᵢⱼ(r)/(⟨w⟩²·r) − 4πr·ρ. Here ρ = 1/21.040. For X-rays w is taken as the atomic number, and for neutrons it is the natural element's scattering length in pymatgen's table. That length is negative for V, whose pairs with the other elements give negative peaks. At 300 K, in 1/Å²:

| r (Å) | X-rays | neutrons |
| --- | --- | --- |
| 1.20 | −0.72 | −0.72 |
| 1.30 | −0.78 | −0.78 |
| 1.40 | −0.84 | −0.83 |
| 1.50 | −0.80 | −0.36 |
| 1.60 | −0.83 | −0.35 |
| 1.70 | −0.18 | 0.13 |
| 1.80 | −0.53 | 0.18 |
| 1.90 | −0.72 | 0.06 |
| 2.00 | −1.19 | −1.17 |
| 2.10 | −1.23 | −1.13 |
| 2.20 | −1.24 | −0.94 |
| 2.30 | −1.27 | −0.83 |
| 2.40 | −1.34 | −0.90 |
| 2.50 | −1.38 | −0.59 |
| 2.60 | −1.43 | −0.86 |
| 2.70 | −1.28 | −0.30 |
| 2.80 | −0.88 | 0.97 |
| 2.90 | −0.47 | 1.21 |
| 3.00 | −0.18 | 1.64 |
| 3.10 | −0.22 | 1.29 |
| 3.20 | −0.45 | 0.57 |
| 3.30 | −0.57 | 0.21 |
| 3.40 | −0.40 | 0.05 |
| 3.50 | 0.01 | −0.06 |
| 3.60 | 0.80 | −0.08 |
| 3.70 | 2.19 | 0.12 |
| 3.80 | 3.55 | 0.40 |
| 3.90 | 4.00 | 0.47 |
| 4.00 | 3.41 | 0.26 |
| 4.10 | 2.32 | −0.09 |
| 4.20 | 1.26 | −0.45 |
| 4.30 | 0.51 | −0.69 |
| 4.40 | 0.08 | −0.74 |
| 4.50 | −0.08 | −0.63 |
| 4.60 | −0.10 | −0.42 |
| 4.70 | −0.16 | −0.18 |
| 4.80 | −0.47 | −0.03 |
| 4.90 | −0.94 | 0.00 |
| 5.00 | −1.34 | −0.04 |
| 5.10 | −1.62 | −0.14 |
| 5.20 | −1.77 | −0.26 |
| 5.30 | −1.83 | −0.32 |
| 5.40 | −1.79 | −0.30 |
| 5.50 | −1.67 | −0.24 |
| 5.60 | −1.47 | −0.16 |
| 5.70 | −1.13 | −0.05 |
| 5.80 | −0.61 | 0.06 |
| 5.90 | −0.06 | 0.16 |
| 6.00 | 0.25 | 0.25 |
| 6.10 | 0.24 | 0.32 |
| 6.20 | 0.12 | 0.40 |
| 6.30 | 0.12 | 0.47 |
| 6.40 | 0.26 | 0.49 |
| 6.50 | 0.45 | 0.48 |
| 6.60 | 0.65 | 0.47 |
| 6.70 | 0.81 | 0.46 |
| 6.80 | 0.97 | 0.46 |
| 6.90 | 1.20 | 0.49 |
| 7.00 | 1.46 | 0.52 |
| 7.10 | 1.57 | 0.48 |
| 7.20 | 1.40 | 0.35 |
| 7.30 | 1.06 | 0.15 |
| 7.40 | 0.80 | −0.02 |
| 7.50 | 0.69 | −0.13 |
| 7.60 | 0.61 | −0.26 |
| 7.70 | 0.38 | −0.44 |
| 7.80 | −0.02 | −0.61 |
| 7.90 | −0.53 | −0.73 |
| 8.00 | −1.02 | −0.79 |

#### Kinetic energies and isotopes

An atom's kinetic energy K is half of its share of every mode's energy, and its mean force constant is its mass times its mean square angular frequency. K exceeds the classical 3kT/2 by an amount that, when hot, goes as the force constant over the mass, so among one element's sites the stiffest draws the heavy isotopes most. Modes too soft to count elsewhere are given their classical energy here. For a nominal isotope one unit heavier than the element's mean mass m, whether or not it has one, ln β = (K/kT − 3/2)/(m + 1), to first order in the mass. For the first site below at 300 K that is (53.950/25.852 − 1.5)/(16.00 + 1) = 34.52×10⁻³. Between two phases at equilibrium the difference of their 1000 ln β is the vibrational part of the fractionation, per thousand. In the heaviest elements the nucleus's size matters more.

| Element | Atoms | Nearest neighbour (Å) | K at 20 K (meV) | K at 300 K | K at 600 K | Force constant (N/m) | 1000 ln β at 300 K | At 600 K |
| --- | --- | --- | --- | --- | --- | --- | --- | --- |
| O | 1 | 1.693 | 37.961 | 53.950 | 86.088 | 227 | 34.52 | 9.71 |
| O | 1 | 1.716 | 35.691 | 52.460 | 85.236 | 204 | 31.13 | 8.74 |
| O | 1 | 1.847 | 34.533 | 52.069 | 85.013 | 198 | 30.24 | 8.48 |
| O | 1 | 1.695 | 37.659 | 53.759 | 85.967 | 224 | 34.09 | 9.57 |
| O | 1 | 1.730 | 34.948 | 52.246 | 85.120 | 201 | 30.65 | 8.61 |
| O | 1 | 1.843 | 34.407 | 51.841 | 84.871 | 194 | 29.72 | 8.32 |
| O | 1 | 1.725 | 34.395 | 52.068 | 85.032 | 199 | 30.24 | 8.51 |
| O | 1 | 1.552 | 43.161 | 57.768 | 88.534 | 297 | 43.21 | 12.49 |
| O | 1 | 1.690 | 35.631 | 53.459 | 85.868 | 222 | 33.41 | 9.46 |
| O | 1 | 1.717 | 34.048 | 52.074 | 85.052 | 200 | 30.26 | 8.53 |
| O | 1 | 1.556 | 40.679 | 56.924 | 88.083 | 285 | 41.29 | 11.98 |
| O | 1 | 1.695 | 38.161 | 54.207 | 86.251 | 232 | 35.11 | 9.89 |
| O | 1 | 1.861 | 32.202 | 50.949 | 84.342 | 180 | 27.70 | 7.72 |
| O | 1 | 1.715 | 33.379 | 52.040 | 85.062 | 200 | 30.18 | 8.54 |
| O | 1 | 1.547 | 42.418 | 57.448 | 88.379 | 293 | 42.48 | 12.31 |
| O | 1 | 1.844 | 33.846 | 51.810 | 84.859 | 194 | 29.66 | 8.31 |
| O | 1 | 1.720 | 35.419 | 52.325 | 85.161 | 202 | 30.83 | 8.65 |
| O | 1 | 1.547 | 40.698 | 57.234 | 88.343 | 293 | 42.00 | 12.27 |
| O | 1 | 1.719 | 36.056 | 52.668 | 85.352 | 207 | 31.61 | 8.87 |
| O | 1 | 1.856 | 34.629 | 51.994 | 84.953 | 196 | 30.07 | 8.42 |
| O | 1 | 1.842 | 33.900 | 51.919 | 84.925 | 196 | 29.90 | 8.38 |
| O | 1 | 1.729 | 34.012 | 52.114 | 85.075 | 200 | 30.35 | 8.55 |
| O | 1 | 1.855 | 34.055 | 51.696 | 84.783 | 192 | 29.40 | 8.22 |
| O | 1 | 1.855 | 33.302 | 51.734 | 84.847 | 194 | 29.48 | 8.30 |
| Na | 1 | 2.241 | 19.964 | 42.449 | 79.429 | 69 | 5.92 | 1.51 |
| Na | 1 | 2.301 | 17.966 | 41.684 | 79.032 | 54 | 4.69 | 1.19 |
| Na | 1 | 2.330 | 19.237 | 42.098 | 79.244 | 62 | 5.35 | 1.36 |
| P | 1 | 1.547 | 58.130 | 69.649 | 96.086 | 987 | 37.35 | 11.21 |
| V | 1 | 1.715 | 38.371 | 55.234 | 86.930 | 799 | 12.25 | 3.49 |
| V | 1 | 1.716 | 38.240 | 55.126 | 86.861 | 792 | 12.17 | 3.46 |
| As | 1 | 1.690 | 30.149 | 50.369 | 84.081 | 814 | 5.91 | 1.66 |
| Nb | 1 | 1.842 | 25.358 | 47.702 | 82.523 | 763 | 3.68 | 1.02 |
| Nb | 1 | 1.843 | 25.623 | 47.763 | 82.562 | 770 | 3.70 | 1.03 |
| Cs | 1 | 2.812 | 7.221 | 39.287 | 77.812 | 54 | 0.15 | 0.04 |
| Cs | 1 | 2.988 | 6.916 | 39.234 | 77.785 | 48 | 0.13 | 0.03 |
| Cs | 1 | 2.952 | 7.204 | 39.277 | 77.807 | 53 | 0.14 | 0.04 |
| Cs | 1 | 3.106 | 5.801 | 39.083 | 77.709 | 32 | 0.09 | 0.02 |
| Cs | 1 | 3.001 | 7.135 | 39.260 | 77.798 | 51 | 0.14 | 0.03 |
| Cs | 1 | 2.890 | 6.278 | 39.145 | 77.741 | 39 | 0.11 | 0.03 |
| Cs | 1 | 3.008 | 5.682 | 39.076 | 77.706 | 32 | 0.09 | 0.02 |
| Cs | 1 | 2.939 | 5.647 | 39.078 | 77.707 | 32 | 0.09 | 0.02 |
| Cs | 1 | 2.836 | 7.493 | 39.341 | 77.839 | 60 | 0.16 | 0.04 |
| Cs | 1 | 2.938 | 7.038 | 39.256 | 77.796 | 51 | 0.14 | 0.03 |
| Cs | 1 | 3.015 | 6.096 | 39.125 | 77.730 | 37 | 0.10 | 0.03 |
| Cs | 1 | 3.146 | 5.395 | 39.037 | 77.686 | 27 | 0.07 | 0.02 |
| Cs | 1 | 2.861 | 5.883 | 39.109 | 77.722 | 35 | 0.10 | 0.02 |
| Cs | 1 | 3.016 | 6.059 | 39.124 | 77.730 | 37 | 0.10 | 0.03 |
| Cs | 1 | 3.043 | 5.640 | 39.084 | 77.710 | 33 | 0.09 | 0.02 |

### Limits

As a test, six supercells were drawn from the harmonic phonons' own distribution of displacements, with zero-point motion. This is the rms force that the harmonic constants miss in them, as a share of the whole, at the first of 100, 300 and 600 K where it passes 40%. The test's supercell is smaller than the phonons', and has harmonic constants of its own. A large share need not shift an element's mean frequency much.

| T (K) | All atoms of ordering F2-5 | O | Na | P | V | As | Nb | Cs |
| --- | --- | --- | --- | --- | --- | --- | --- | --- |
| 300 | 35% | 42% | 44% | 24% | 20% | 27% | 26% | 39% |
| 600 | 51% | 60% | 57% | 31% | 29% | 31% | 32% | 59% |

| T (K) | All atoms of ordering F2-16 | O | Na | P | V | As | Nb | Cs |
| --- | --- | --- | --- | --- | --- | --- | --- | --- |
| 300 | 36% | 43% | 44% | 22% | 21% | 24% | 27% | 46% |
| 600 | 56% | 64% | 59% | 31% | 30% | 29% | 39% | 69% |

| T (K) | All atoms of ordering F2-38 | O | Na | P | V | As | Nb | Cs |
| --- | --- | --- | --- | --- | --- | --- | --- | --- |
| 300 | 48% | 57% | 42% | 20% | 29% | 33% | 34% | 49% |

The motion is harmonic, so the peaks are symmetric. These values have no error bar of their own. With the force constants interpolated between the supercell's own wave vectors, ordering F2-5 has imaginary modes down to 0.07i THz, which are left out of any sum that meets them. At q = (−1/13, 1/13, −1/13) in the conventional cell's reciprocal axes, interpolation gives 0.07i THz, and a supercell that holds that wave vector gives 0.19 THz. So that mode is an artefact of the interpolation. With the force constants interpolated between the supercell's own wave vectors, ordering F2-16 has imaginary modes down to 0.04i THz, which are left out of any sum that meets them. They may be artefacts of that interpolation. With the force constants interpolated between the supercell's own wave vectors, ordering F2-38 has imaginary modes down to 0.18i THz, which are left out of any sum that meets them. At q = (−1/9, 1/9, −1/9) in the conventional cell's reciprocal axes, interpolation gives 0.18i THz, and a supercell that holds that wave vector gives 0.29 THz. So that mode is an artefact of the interpolation. In ordering F2-5 51% of the rms force at 600 K isn't harmonic, so its values at that temperature and above are rough. For Na in ordering F2-5 44% of the rms force isn't harmonic at 300 K, so that element's motion is rough from there. In ordering F2-16 56% of the rms force at 600 K isn't harmonic, so its values at that temperature and above are rough. For Cs in ordering F2-16 46% of the rms force isn't harmonic at 300 K, so that element's motion is rough from there. In ordering F2-38 48% of the rms force at 300 K isn't harmonic, so its values at that temperature and above are rough. No separate long-range electric term is added to the phonons, so the splitting of longitudinal from transverse optical modes is missing at Γ and rough near it. The Cs–O shell has no clear end, as the next distance after 3.579 Å is 3.651 Å. The list of Cs–Na contacts stops at a gap after 3.653 Å. The next, at 3.948 Å, is still a close one, so the count doesn't give the coordination number.

## Optical properties of Cs15Na3Nb2V2AsPO24 in polymorph F2

Values are weighted means over 3 orderings of this polymorph, ordering F2-1 (P1) (44%), ordering F2-16 (P1) (30%) and ordering F2-38 (P1) (25%), which together stand for 100% of its weight at 300 K. Each one's share includes the orderings that it stands for, which have no DFT of their own or relax to nearly the same structure.

### Ordering F2-1 (P1)

#### Set-up

The cell has 48 atoms, and these vectors in Å, which fix the axes x, y and z and all fractional coordinates: a₁ = (8.4318, -0.0013, 0.0008); a₂ = (0.2407, 8.7092, -0.0062); a₃ = (3.8417, 0.0536, 13.7380). The ground state is that of r²SCAN+rVV10 in VASP, at 600 eV on a 2×2×2 mesh, with 372 valence electrons.

```
       N       E                     dE             d eps       ncg     rms          rms(c)
DAV:   1    -0.762578427354E+03   -0.76258E+03   -0.13719E+01  6208   0.250E+01    0.273E+01
DAV:   2    -0.762305445811E+03    0.27298E+00   -0.78688E+00  6920   0.265E+01    0.132E+01
DAV:   3    -0.762209245088E+03    0.96201E-01   -0.68621E+00  6840   0.293E+01    0.102E+01
DAV:   4    -0.761052586100E+03    0.11567E+01   -0.12176E+00  6872   0.100E+01    0.238E+00
DAV:   5    -0.761063818147E+03   -0.11232E-01   -0.40880E-01  7048   0.373E+00    0.203E+00
DAV:   6    -0.761054604610E+03    0.92135E-02   -0.27413E-02  6792   0.113E+00    0.113E+00
DAV:   7    -0.761054390927E+03    0.21368E-03   -0.47241E-03  6768   0.596E-01    0.864E-01
DAV:   8    -0.761052019507E+03    0.23714E-02   -0.30926E-03  6456   0.458E-01    0.284E-01
DAV:   9    -0.761051500927E+03    0.51858E-03   -0.14428E-03  6264   0.294E-01    0.924E-02
DAV:  10    -0.761051477535E+03    0.23392E-04   -0.23685E-04  5360   0.970E-02    0.323E-02
DAV:  11    -0.761051459254E+03    0.18281E-04   -0.11938E-05  3072   0.427E-02    0.165E-02
DAV:  12    -0.761051453113E+03    0.61412E-05   -0.89720E-06  3008   0.298E-02
   1 F= -.76105145E+03 E0= -.76105145E+03  d E =-.144748E-28
```

Its density was then held while many empty bands were found on other meshes. ε₂ is the sum of the squared dipoles of all the vertical transitions at each energy, integrated by tetrahedra, and ε₁ follows from it by the Kramers–Kronig relation. This treats electrons and holes as independent, so it has no excitons, no local fields and no transitions that need a phonon. These are the optical run's main settings.

```
ENCUT = 600
NBANDS = 468
ISMEAR = -5
SIGMA = 0.03
METAGGA = R2SCAN
LUSE_VDW = True
BPARAM = 11.95
CPARAM = 0.0093
ICHARG = 11
LOPTICS = True
OMEGAMAX = 120
NEDOS = 12001
CSHIFT = 1e-06
```

#### Convergence

On the 2×2×2 mesh VASP's real part begins with the static tensor:

```
  frequency dependent      REAL DIELECTRIC FUNCTION (independent particle, no local field effects) density-density
     E(ev)        X           Y           Z          XY          YZ          ZX
    0.000000    3.176717    3.156630    3.160088    0.004694   -0.001208   -0.004887
```

On the 3×3×2 mesh VASP's real part begins with the static tensor:

```
  frequency dependent      REAL DIELECTRIC FUNCTION (independent particle, no local field effects) density-density
     E(ev)        X           Y           Z          XY          YZ          ZX
    0.000000    3.184271    3.161394    3.163953    0.006040   -0.002359   -0.004659
```

| Mesh | Distinct points | Bands | Complete to (eV) | Least direct gap (eV) | ε₁(0) along x | Along y | Along z | Mean |
| --- | --- | --- | --- | --- | --- | --- | --- | --- |
| 2×2×2 | 8 | 480 | 20.27 | 4.138 | 3.177 | 3.157 | 3.160 | 3.164 |
| 3×3×2 | 10 | 480 | 20.25 | 4.138 | 3.184 | 3.161 | 3.164 | 3.170 |

A run is complete up to its top band's lowest level, measured from the valence top. VASP rounds the number of bands up to suit its processors, so two meshes can have unlike numbers. The finer mesh is the one used from here on. As a check, the static limit was also summed directly from the dipoles at the mesh's points, as ε = 1 + (8π e²/V) Σ w r²/ΔE, where r² is the squared dipole as a mean over x, y and z, with e² = 14.400 eV Å, V = 1008.81 Å³ and w each point's weight with its spins. That gives 3.164, against 3.170 from VASP. Up to 18 eV, where both runs are complete, this sum is 3.018 on the coarser mesh and 3.019 on the finer. The table shows how this sum and the oscillator strengths build up with the transitions' energy.

| Up to (eV) | ε₁(0) so far | Electrons' worth of strength |
| --- | --- | --- |
| 5 | 1.084 | 1.39 |
| 6 | 1.183 | 3.72 |
| 7 | 1.448 | 11.95 |
| 8 | 1.734 | 23.72 |
| 9 | 1.974 | 36.27 |
| 10 | 2.110 | 45.21 |
| 11 | 2.213 | 53.52 |
| 12 | 2.315 | 63.46 |
| 14 | 2.628 | 102.49 |
| 16 | 2.873 | 142.50 |
| 18 | 3.019 | 172.80 |
| 20 | 3.085 | 190.13 |
| 22 | 3.124 | 202.61 |
| 24 | 3.141 | 208.93 |
| 26 | 3.148 | 212.19 |
| 28 | 3.151 | 213.79 |
| 30 | 3.152 | 214.15 |
| all | 3.164 | 228.79 |

A complete set of bands would give about the cell's 372 electrons, so 143 are missing, all in transitions above 20.25 eV. One electron's strength at the energy ΔE adds (4π e² ħ²/mV)/ΔE² = 1.37 eV²/ΔE² to the static permittivity. So the permittivity here is too low, by at most 143 × 1.37/20.25² = 0.48, and by less as far as those transitions lie higher.

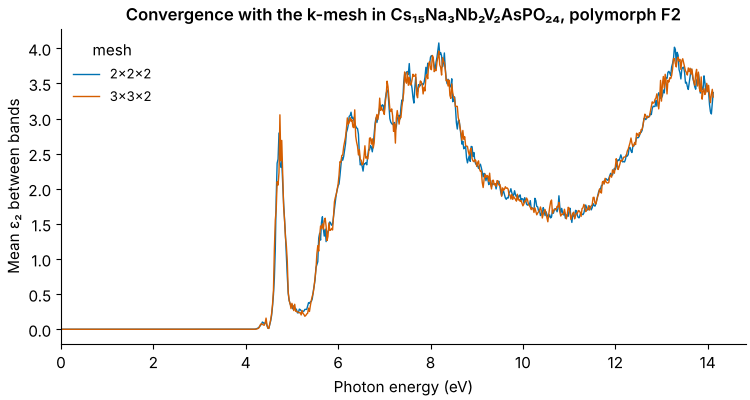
Ordering F2-1 (P1). The mean ε₂ of transitions between bands on each k-mesh, as calculated, with no shift and no further smoothing.

#### The gap

The band edges were sought on the finer mesh and in a further run at the held density, at Γ and at the band edges' own points. These are VASP's levels in eV round the gap, where the edges and the least direct gap lie.

```
 k-point     2 :       0.0000    0.0000    0.0000
  band No.  band energies     occupation
    185       1.9899      2.00000
    186       2.0649      2.00000
    187       6.2061      0.00000
    188       6.2579      0.00000
 k-point     1 :       0.0000    0.0000    0.5000
  band No.  band energies     occupation
    185       1.9896      2.00000
    186       2.0641      2.00000
    187       6.2022      0.00000
    188       6.2706      0.00000
```

So r²SCAN+rVV10 has the valence top at Γ and the conduction bottom at (0, 0, 0.5), and its gap is 6.2022 − 2.0649 = 4.137 eV. The least direct gap is 4.138 eV, at (0, 0, 0.5).

A semilocal functional tends to make gaps too narrow, so the levels were calculated again in the hybrid HSE06. A gap needs fewer k-points than a spectrum does. It was run at 500 eV on a 2×2×1 mesh, with the band edges' own points added at no weight where the mesh lacks them. r²SCAN was run first with the same settings and no rVV10, to give the starting orbitals and a gap to compare with.

```
 k-point     1 :       0.0000    0.0000    0.0000
  band No.  band energies     occupation
    185       2.0128      2.00000
    186       2.0871      2.00000
    187       6.2419      0.00000
    188       6.2969      0.00000
 k-point     5 :       0.0000    0.0000    0.5000
  band No.  band energies     occupation
    185       2.0125      2.00000
    186       2.0864      2.00000
    187       6.2379      0.00000
    188       6.3020      0.00000
```

Its gap is 6.2379 − 2.0871 = 4.151 eV, and its least direct gap among these few points 4.152 eV. The hybrid then took these settings and cycles.

```
ENCUT = 500
NBANDS = 224
GGA = PE
LHFCALC = True
HFSCREEN = 0.20787
PRECFOCK = Fast
```

```
       N       E                     dE             d eps       ncg     rms          rms(c)
DAV:   1    -0.379458710458E+03   -0.37946E+03   -0.85674E+00  3200   0.152E+01    0.475E+01
DAV:   2    -0.379422449104E+03    0.36261E-01   -0.60558E-01  4064   0.538E+00    0.412E+01
DAV:   3    -0.379431685175E+03   -0.92361E-02   -0.96942E-02  4096   0.194E+00    0.322E+01
DAV:   4    -0.379424586632E+03    0.70985E-02   -0.19574E-02  3712   0.696E-01    0.245E+01
DAV:   5    -0.379424604585E+03   -0.17953E-04   -0.96320E-03  3136   0.491E-01    0.185E+01
DAV:   6    -0.379424459232E+03    0.14535E-03   -0.14749E-03  2032   0.306E-01    0.140E+01
DAV:   7    -0.379424530072E+03   -0.70841E-04   -0.18404E-03  1904   0.240E-01
   1 F= -.37942453E+03 E0= -.37942453E+03  d E =-.180390E-25
```

These are its levels at every point that was run.

```
 k-point     1 :       0.0000    0.0000    0.0000
  band No.  band energies     occupation
    185       1.2092      2.00000
    186       1.2842      2.00000
    187       6.6274      0.00000
    188       6.7242      0.00000
 k-point     2 :       0.5000    0.0000    0.0000
  band No.  band energies     occupation
    185       1.2088      2.00000
    186       1.2750      2.00000
    187       6.8620      0.00000
    188       6.8804      0.00000
 k-point     3 :       0.0000    0.5000    0.0000
  band No.  band energies     occupation
    185       1.1905      2.00000
    186       1.2191      2.00000
    187       6.8472      0.00000
    188       6.8667      0.00000
 k-point     4 :       0.5000    0.5000    0.0000
  band No.  band energies     occupation
    185       1.1810      2.00000
    186       1.2033      2.00000
    187       6.8936      0.00000
    188       6.9122      0.00000
 k-point     5 :       0.0000    0.0000    0.5000
  band No.  band energies     occupation
    185       1.2095      2.00000
    186       1.2836      2.00000
    187       6.7073      0.00000
    188       6.7774      0.00000
```

The valence top lies at Γ and the conduction bottom at Γ, so the gap is 6.6274 − 1.2842 = 5.343 eV. Among these points the least direct gap is 5.343 eV, at Γ. At the same settings the hybrid thus changes the gap by +1.192 eV. Those settings, with no rVV10, a lower cutoff and fewer points, take the gap from r²SCAN+rVV10's 4.137 to 4.151 eV, which no error bar here covers. Against the gap of the spectrum's own bands, HSE06's lies 5.3432 − 4.1373 = 1.2059 eV higher. Moving all their empty levels up by that puts their least direct gap at 4.138 + 1.206 = 5.34 eV.

For an error bar both were run again on a 1×1×1 mesh. First r²SCAN, then HSE06:

```
 k-point     1 :       0.0000    0.0000    0.0000
  band No.  band energies     occupation
    185       2.0406      2.00000
    186       2.1367      2.00000
    187       6.2515      0.00000
    188       6.3074      0.00000
 k-point     2 :       0.0000    0.0000    0.5000
  band No.  band energies     occupation
    185       2.0403      2.00000
    186       2.1361      2.00000
    187       6.2476      0.00000
    188       6.3127      0.00000
```

```
 k-point     1 :       0.0000    0.0000    0.0000
  band No.  band energies     occupation
    185       1.2293      2.00000
    186       1.3147      2.00000
    187       6.6418      0.00000
    188       6.7414      0.00000
```

Here the gaps are 6.2476 − 2.1367 = 4.111 eV and 6.6418 − 1.3147 = 5.327 eV, so the hybrid's change is +1.216 eV. HSE06's gaps on the two meshes differ by |5.3432 − 5.3271| = 0.0161 eV.

Spin–orbit coupling was left out, since no p, d or f shell of arsenic or a heavier element makes up 5% of either band edge.

#### Which transitions are allowed

A transition's oscillator strength along an axis is f = ΔE |r|² / (ħ²/2m), with r the dipole between its two states, read from VASP's file WAVEDER. It is added up over degenerate levels, for one spin. ħ²/2m is 3.810 eV Å². Here and below, physical constants are CODATA's. V1 is the highest filled band and C1 the lowest empty one. Here a transition counts as allowed if f reaches 0.05 along some axis, as forbidden if it stays under 0.001, and as weak in between. These are the lowest at the points of the further run, among those from at most the 11 highest filled bands to at most the 7 lowest empty ones, with r²SCAN+rVV10's own energies.

At (0, 0, 0.5):

| ΔE (eV) | From | To | r² along x, y, z (Å²) | f along x | f along y | f along z | Kind |
| --- | --- | --- | --- | --- | --- | --- | --- |
| 4.138 | V1 (O p 96%) | C1 (V d 77% and O p 15%) | 0.0000, 0.0002, 0.0000 | 0.0000 | 0.0002 | 0.0000 | forbidden |
| 4.207 | V1 (O p 96%) | C2 (V d 76% and O p 17%) | 0.0000, 0.0000, 0.0000 | 0.0000 | 0.0000 | 0.0001 | forbidden |
| 4.213 | V2 (O p 95%) | C1 (V d 77% and O p 15%) | 0.0010, 0.0034, 0.0001 | 0.0011 | 0.0037 | 0.0001 | weak |
| 4.276 | V1 (O p 96%) | C3 (V d 76% and O p 19%) | 0.0000, 0.0000, 0.0003 | 0.0000 | 0.0000 | 0.0004 | forbidden |
| 4.281 | V2 (O p 95%) | C2 (V d 76% and O p 17%) | 0.0000, 0.0000, 0.0049 | 0.0000 | 0.0000 | 0.0055 | weak |
| 4.294 | V3 (O p 97%) | C1 (V d 77% and O p 15%) | 0.0005, 0.0007, 0.0018 | 0.0006 | 0.0008 | 0.0021 | weak |
| 4.351 | V2 (O p 95%) | C3 (V d 76% and O p 19%) | 0.0018, 0.0008, 0.0000 | 0.0020 | 0.0010 | 0.0000 | weak |
| 4.362 | V3 (O p 97%) | C2 (V d 76% and O p 17%) | 0.0027, 0.0008, 0.0002 | 0.0031 | 0.0009 | 0.0002 | weak |
| 4.395 | V1 (O p 96%) | C4 (V d 76% and O p 20%) | 0.0000, 0.0001, 0.0000 | 0.0000 | 0.0001 | 0.0000 | forbidden |
| 4.432 | V3 (O p 97%) | C3 (V d 76% and O p 19%) | 0.0026, 0.0000, 0.0044 | 0.0030 | 0.0000 | 0.0052 | weak |
| 4.459 | V1 (O p 96%) | C5 (Cs s 47% and Cs d 13%) | 0.0005, 0.0002, 0.0011 | 0.0006 | 0.0002 | 0.0013 | weak |
| 4.469 | V2 (O p 95%) | C4 (V d 76% and O p 20%) | 0.0042, 0.0048, 0.0001 | 0.0049 | 0.0056 | 0.0001 | weak |

At Γ:

| ΔE (eV) | From | To | r² along x, y, z (Å²) | f along x | f along y | f along z | Kind |
| --- | --- | --- | --- | --- | --- | --- | --- |
| 4.141 | V1 (O p 96%) | C1 (V d 77% and O p 15%) | 0.0001, 0.0002, 0.0000 | 0.0001 | 0.0002 | 0.0000 | forbidden |
| 4.193 | V1 (O p 96%) | C2 (V d 71% and O p 16%) | 0.0003, 0.0001, 0.0015 | 0.0003 | 0.0001 | 0.0016 | weak |
| 4.216 | V2 (O p 95%) | C1 (V d 77% and O p 15%) | 0.0011, 0.0029, 0.0000 | 0.0012 | 0.0032 | 0.0000 | weak |
| 4.268 | V2 (O p 95%) | C2 (V d 71% and O p 16%) | 0.0002, 0.0002, 0.0057 | 0.0002 | 0.0002 | 0.0063 | weak |
| 4.275 | V1 (O p 96%) | C3 (V d 76% and O p 19%) | 0.0000, 0.0004, 0.0005 | 0.0000 | 0.0004 | 0.0006 | forbidden |
| 4.299 | V3 (O p 97%) | C1 (V d 77% and O p 15%) | 0.0003, 0.0006, 0.0014 | 0.0003 | 0.0007 | 0.0015 | weak |
| 4.332 | V1 (O p 96%) | C4 (Cs s 42% and V d 22%) | 0.0005, 0.0001, 0.0017 | 0.0006 | 0.0001 | 0.0019 | weak |
| 4.350 | V2 (O p 95%) | C3 (V d 76% and O p 19%) | 0.0023, 0.0007, 0.0011 | 0.0026 | 0.0008 | 0.0012 | weak |
| 4.351 | V3 (O p 97%) | C2 (V d 71% and O p 16%) | 0.0031, 0.0004, 0.0002 | 0.0035 | 0.0005 | 0.0002 | weak |
| 4.394 | V1 (O p 96%) | C5 (V d 76% and O p 20%) | 0.0001, 0.0001, 0.0001 | 0.0001 | 0.0001 | 0.0001 | forbidden |
| 4.407 | V2 (O p 95%) | C4 (Cs s 42% and V d 22%) | 0.0016, 0.0003, 0.0000 | 0.0019 | 0.0003 | 0.0000 | weak |
| 4.433 | V3 (O p 97%) | C3 (V d 76% and O p 19%) | 0.0022, 0.0000, 0.0047 | 0.0026 | 0.0000 | 0.0055 | weak |

The lowest transition, at (0, 0, 0.5), goes from O p 96% to V d 77% and O p 15%. It is forbidden. The lowest allowed one at the points listed lies 0.361 eV higher, at (0, 0, 0.5).

#### The spectrum

These are rows of VASP's imaginary part, every 0.1 eV and then every 0.5, on the 3×3×2 mesh, from just under the gap, before any shift.

```
  frequency dependent IMAGINARY DIELECTRIC FUNCTION (independent particle, no local field effects) density-density
     E(ev)      X         Y         Z        XY        YZ        ZX
    3.900000    0.000000    0.000000    0.000000    0.000000    0.000000    0.000000
    4.000000    0.000000    0.000000    0.000000    0.000000    0.000000    0.000000
    4.100000    0.000000    0.000000    0.000000    0.000000    0.000000    0.000000
    4.200000    0.000578    0.000779    0.000580   -0.000147    0.000261   -0.000245
    4.300000    0.030849    0.031021    0.038758    0.009597    0.000300    0.003700
    4.400000    0.071645    0.043076    0.063072    0.007205    0.000794    0.041329
    4.500000    0.001793    0.001338    0.001406   -0.001076   -0.000281   -0.000050
    4.600000    0.757525    0.549700    0.210968   -0.449766    0.007289    0.002989
    4.700000    1.561151    1.961912    1.616502    0.482754   -0.107701    0.070092
    4.800000    1.440921    2.481320    2.025500    0.595073   -0.023064   -0.236161
    4.900000    0.801086    0.880823    1.196511   -0.327179   -0.131033    0.020110
    5.000000    0.341604    0.350442    0.346686    0.129008   -0.031588   -0.002936
    5.100000    0.316692    0.250719    0.224476   -0.100151    0.009434   -0.049469
    5.200000    0.194266    0.212652    0.166184    0.005550   -0.007500    0.010962
    5.300000    0.193889    0.237171    0.168908   -0.001169   -0.037726    0.051230
    5.400000    0.391422    0.381092    0.316789    0.003081   -0.062270   -0.142777
    5.500000    0.638005    0.816559    0.764723    0.021279    0.020642    0.005239
    5.600000    1.504065    1.525577    1.127517    0.129790   -0.135796   -0.061963
    5.700000    1.825723    1.237278    1.172841    0.020232    0.208939   -0.103947
    5.800000    1.526086    1.388470    1.534979    0.022327    0.123164   -0.114276
    5.900000    1.629255    1.606087    1.614425    0.171182    0.212275    0.043400
    6.000000    2.446262    1.693035    1.982989   -0.001274   -0.103205    0.130273
    6.100000    2.852765    2.062867    2.446245    0.078595   -0.081199   -0.067037
    6.200000    3.227473    2.642918    3.201325   -0.072063    0.133811   -0.470792
    6.300000    3.737811    2.762054    2.789996   -0.305833    0.004611    0.074462
    6.400000    2.378623    2.740833    2.914792   -0.123057   -0.099189   -0.029356
    6.500000    2.396523    2.210641    2.629107   -0.030995    0.189494   -0.005243
    6.600000    2.204461    2.485620    2.341215    0.054485    0.075547   -0.154544
    6.700000    2.544189    3.048123    2.760486    0.155894    0.017894    0.052748
    6.800000    2.806710    2.756755    2.882747    0.050720    0.179471   -0.161863
    6.900000    3.632170    3.072971    3.261703    0.100829    0.079254   -0.060456
    7.000000    3.173989    2.798673    3.040735   -0.010292   -0.119186    0.108724
    7.100000    3.377145    3.253192    3.429236    0.447591    0.045584    0.171555
    7.200000    2.630684    2.814928    2.934915    0.171399   -0.121544    0.090917
    7.300000    2.702779    3.279863    3.236996    0.152244   -0.115167   -0.045082
    7.400000    3.311343    3.350800    3.211886   -0.060664   -0.114032   -0.053408
    7.500000    3.868277    3.742202    3.750083   -0.138391   -0.233901    0.249356
    7.600000    3.811851    3.475261    3.410366   -0.167914   -0.127621    0.141769
    7.700000    3.368396    3.187133    3.150868    0.154755    0.038216    0.007337
    7.800000    3.244276    3.605458    3.636369    0.167277   -0.053959    0.143225
    7.900000    3.245668    3.771272    3.561190   -0.273572    0.121307    0.125942
    8.000000    3.278220    3.816378    3.822843    0.081932    0.159515   -0.112952
    8.100000    3.565926    3.985449    3.478319    0.141160    0.003424   -0.099893
    8.200000    3.471294    3.975847    3.585365   -0.046235    0.336222   -0.094623
    8.300000    3.783763    3.735920    3.663408    0.019278    0.142775   -0.019472
    8.400000    3.543106    3.710220    3.616913    0.236574   -0.207564   -0.157032
    8.500000    3.400061    3.363950    3.244054    0.089023    0.065259    0.017265
    8.600000    2.986485    3.113695    2.962387    0.226808    0.018977    0.220458
    8.700000    2.790773    2.946422    2.924101    0.060021    0.082820    0.078484
    8.800000    2.688452    2.532402    2.648864    0.024676    0.092443    0.225771
    8.900000    2.505696    2.254388    2.494099   -0.088294   -0.050810    0.139492
    9.000000    2.327055    2.225969    2.222968    0.025260   -0.046990    0.009795
    9.100000    2.414388    2.210867    2.313333    0.109403    0.125588    0.031661
    9.200000    2.094398    2.100564    2.238438    0.046959   -0.075863    0.133203
    9.300000    2.028830    2.050900    2.144837   -0.041043   -0.106010    0.045485
    9.400000    2.057160    1.904926    2.251831    0.009400    0.006722   -0.033352
    9.500000    1.892815    2.179649    2.169158   -0.030998   -0.043822   -0.037156
    9.600000    1.869114    1.914802    2.127227   -0.028271   -0.012483   -0.075931
    9.700000    1.910642    1.869573    1.961638   -0.123314   -0.084467   -0.044853
    9.800000    1.836432    1.855132    1.931064   -0.098983   -0.087975    0.105736
    9.900000    1.709120    1.801275    1.988141   -0.023727   -0.046059    0.049928
   10.000000    1.567346    1.767591    1.887896   -0.027144   -0.181282    0.045396
   10.100000    1.695574    2.002270    1.881274    0.002792   -0.097299   -0.003004
   10.200000    1.604736    1.806051    1.713343   -0.056667   -0.074555   -0.042422
   10.300000    1.601374    1.711678    1.638346   -0.047814   -0.112391   -0.042241
   10.400000    1.652829    1.673110    1.740308   -0.071021   -0.030335   -0.046228
   10.500000    1.671226    1.603102    1.661259   -0.029814   -0.135048   -0.038036
   10.600000    1.789850    1.733746    1.816386   -0.035687   -0.106179   -0.085277
   10.700000    1.657005    1.685784    1.658474   -0.015180   -0.024106   -0.054917
   10.800000    1.604848    1.730821    1.644063   -0.015715   -0.006612   -0.006668
   10.900000    1.819748    1.592149    1.688998   -0.083534   -0.034928   -0.014108
   11.000000    1.846290    1.741452    1.688665    0.021811   -0.070599   -0.055260
   11.100000    1.800506    1.632733    1.620940   -0.055350   -0.062963   -0.094856
   11.200000    1.819267    1.657048    1.569254   -0.122480   -0.049128   -0.066255
   11.300000    1.875863    1.778065    1.609648   -0.141020    0.019602   -0.011168
   11.400000    1.708600    1.803817    1.523251   -0.053650   -0.068228    0.013522
   11.500000    2.008123    1.879910    1.447458   -0.156157    0.090891   -0.033572
   11.600000    1.974050    1.865762    1.638277   -0.006438    0.049290   -0.082331
   11.700000    2.228978    1.849064    1.580331   -0.130975   -0.010676   -0.001593
   11.800000    2.331577    1.973909    1.872638   -0.049931   -0.052249   -0.005372
   11.900000    2.475227    2.042809    2.131872    0.099923   -0.159759   -0.078061
   12.000000    2.600158    2.181225    2.139977    0.095810   -0.106074   -0.141091
   12.100000    2.591518    2.201265    2.177484    0.102949   -0.042977   -0.092501
   12.200000    2.500128    2.453700    2.292280    0.034774   -0.088884   -0.132068
   12.300000    2.851763    2.484081    2.554146   -0.089616    0.000608   -0.181985
   12.400000    2.803297    2.466470    2.539680    0.155659   -0.107786   -0.078057
   12.500000    2.998094    2.449326    2.838269    0.032570   -0.060412   -0.243472
   12.600000    2.968405    2.772039    2.899621   -0.089216   -0.049770   -0.213127
   12.700000    3.038246    2.950295    2.983314   -0.222739    0.073173   -0.282941
   12.800000    3.328543    2.931662    3.303882   -0.126484    0.133553   -0.169028
   12.900000    3.348750    3.341620    3.539357    0.253585    0.003684    0.106288
   13.000000    3.153483    2.965187    3.174063    0.039220    0.008899    0.002790
   13.100000    3.368175    3.603217    3.675214    0.176904   -0.062982    0.044636
   13.200000    3.433406    3.418864    3.743002    0.212033    0.313244    0.169362
   13.300000    3.633669    3.826930    3.835125    0.408693    0.275192    0.204422
   13.400000    4.051191    3.834979    3.719477    0.151990    0.252630    0.533021
   13.500000    3.878595    3.701312    3.653916    0.280694    0.426995    0.468536
   13.600000    3.446605    4.004530    3.346829    0.252987    0.146423   -0.110159
   13.700000    3.385730    3.782678    3.559811    0.084198    0.058165    0.126501
   13.800000    3.785320    3.866823    3.675334   -0.116513   -0.019047    0.007102
   13.900000    3.370341    3.283431    3.654338   -0.016383    0.095603    0.140210
   14.000000    3.379789    3.287291    3.305202    0.245209    0.001970    0.165633
   14.100000    3.326254    3.581810    3.923186    0.088379   -0.273201    0.117429
   14.500000    3.003098    3.105056    3.319979    0.023916   -0.205132    0.034091
   15.000000    2.831786    2.695947    2.877084    0.041827   -0.008266   -0.057143
   15.500000    2.581315    2.637073    2.617168   -0.120696   -0.027737    0.004488
   16.000000    2.372132    2.431744    2.494273   -0.095057   -0.053250   -0.018792
   16.500000    2.304393    2.165154    2.240004   -0.059310    0.006138   -0.050090
   17.000000    1.800973    1.940044    1.943797    0.012848   -0.042748   -0.050312
   17.500000    1.630596    1.711931    1.484696   -0.032545    0.008917    0.059000
   18.000000    1.218228    1.262525    1.309049    0.019705    0.023398   -0.015616
   18.500000    1.052824    1.100367    1.009495   -0.047732    0.011489    0.013766
   19.000000    0.920886    0.974334    1.009335    0.006372    0.063318   -0.008740
   19.500000    0.781226    0.814988    0.880793   -0.004401    0.013569    0.029462
   20.000000    0.792692    0.788475    0.776577   -0.036711    0.008146    0.019976
```

Every transition under 30 eV was moved up by the 1.206 eV that brings the gap to HSE06's, with its dipole kept, and ε₁ was found again. That takes the mean static permittivity from 3.17 to 2.93, with principal values from 2.92 to 2.94.

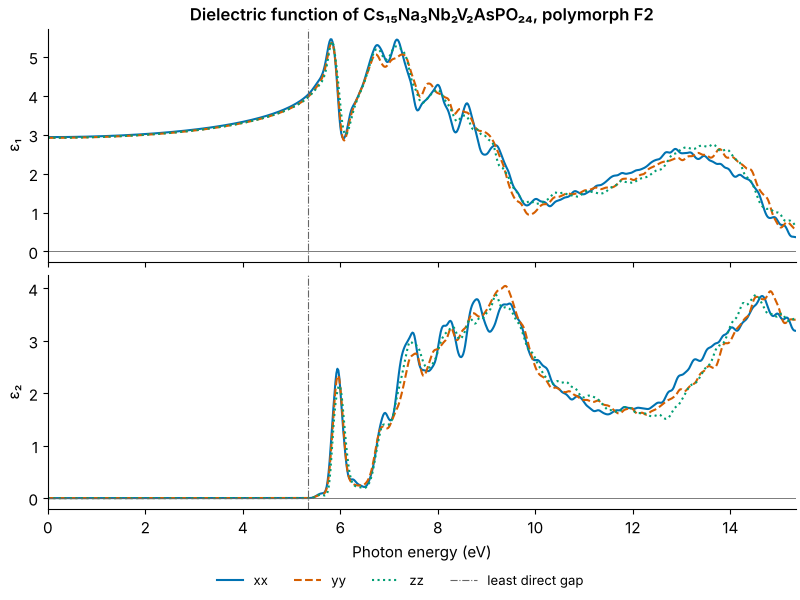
Ordering F2-1 (P1). The real (top) and imaginary (bottom) diagonal parts of the dielectric tensor from independent transitions in r²SCAN+rVV10, moved up by 1.21 eV to HSE06's gap, smoothed by 0.05 eV.

The table gives the tensor that results, in the axes above, each value as a mean over 0.02 eV. The complex index is n + ik = √ε, the absorption coefficient is α = 4πk/λ, and the reflectance face on is |(√ε − 1)/(√ε + 1)|². In the table n, k and α are those of the mean of the tensor's diagonal, and R is the mean over its three principal polarisations.

| Energy (eV) | ε₁ xx | ε₁ yy | ε₁ zz | ε₁ xy | ε₁ xz | ε₁ yz | ε₂ xx | ε₂ yy | ε₂ zz | ε₂ xy | ε₂ xz | ε₂ yz | n | k | α (1/µm) | R (%) |
| --- | --- | --- | --- | --- | --- | --- | --- | --- | --- | --- | --- | --- | --- | --- | --- | --- |
| 0.0 | 2.94 | 2.92 | 2.92 | 0.00 | 0.00 | 0.00 | 0.00 | 0.00 | 0.00 | 0.00 | 0.00 | 0.00 | 1.711 | 0.000 | 0.00 | 6.9 |
| 0.5 | 2.94 | 2.92 | 2.93 | 0.00 | 0.00 | 0.00 | 0.00 | 0.00 | 0.00 | 0.00 | 0.00 | 0.00 | 1.712 | 0.000 | 0.00 | 6.9 |
| 1.0 | 2.96 | 2.94 | 2.94 | 0.01 | 0.00 | 0.00 | 0.00 | 0.00 | 0.00 | 0.00 | 0.00 | 0.00 | 1.716 | 0.000 | 0.00 | 6.9 |
| 1.5 | 2.98 | 2.96 | 2.96 | 0.01 | 0.00 | 0.00 | 0.00 | 0.00 | 0.00 | 0.00 | 0.00 | 0.00 | 1.723 | 0.000 | 0.00 | 7.0 |
| 2.0 | 3.02 | 3.00 | 3.00 | 0.01 | 0.00 | 0.00 | 0.00 | 0.00 | 0.00 | 0.00 | 0.00 | 0.00 | 1.733 | 0.000 | 0.00 | 7.2 |
| 2.5 | 3.06 | 3.04 | 3.05 | 0.01 | 0.00 | 0.00 | 0.00 | 0.00 | 0.00 | 0.00 | 0.00 | 0.00 | 1.747 | 0.000 | 0.00 | 7.4 |
| 3.0 | 3.13 | 3.11 | 3.11 | 0.01 | 0.00 | 0.00 | 0.00 | 0.00 | 0.00 | 0.00 | 0.00 | 0.00 | 1.765 | 0.000 | 0.00 | 7.7 |
| 3.5 | 3.22 | 3.19 | 3.19 | 0.01 | 0.00 | 0.00 | 0.00 | 0.00 | 0.00 | 0.00 | 0.00 | 0.00 | 1.789 | 0.000 | 0.00 | 8.0 |
| 4.0 | 3.33 | 3.30 | 3.30 | 0.01 | -0.01 | 0.00 | 0.00 | 0.00 | 0.00 | 0.00 | 0.00 | 0.00 | 1.820 | 0.000 | 0.00 | 8.4 |
| 4.4 | 3.45 | 3.42 | 3.42 | 0.01 | -0.01 | 0.00 | 0.00 | 0.00 | 0.00 | 0.00 | 0.00 | 0.00 | 1.852 | 0.000 | 0.00 | 8.9 |
| 4.5 | 3.49 | 3.46 | 3.46 | 0.01 | -0.01 | 0.00 | 0.00 | 0.00 | 0.00 | 0.00 | 0.00 | 0.00 | 1.862 | 0.000 | 0.00 | 9.1 |
| 4.6 | 3.53 | 3.49 | 3.49 | 0.01 | -0.01 | 0.00 | 0.00 | 0.00 | 0.00 | 0.00 | 0.00 | 0.00 | 1.872 | 0.000 | 0.00 | 9.2 |
| 4.7 | 3.57 | 3.54 | 3.54 | 0.01 | -0.01 | 0.00 | 0.00 | 0.00 | 0.00 | 0.00 | 0.00 | 0.00 | 1.884 | 0.000 | 0.00 | 9.4 |
| 4.8 | 3.62 | 3.58 | 3.58 | 0.01 | -0.01 | 0.00 | 0.00 | 0.00 | 0.00 | 0.00 | 0.00 | 0.00 | 1.896 | 0.000 | 0.00 | 9.6 |
| 4.9 | 3.67 | 3.63 | 3.63 | 0.01 | -0.01 | 0.00 | 0.00 | 0.00 | 0.00 | 0.00 | 0.00 | 0.00 | 1.910 | 0.000 | 0.00 | 9.8 |
| 5.0 | 3.74 | 3.69 | 3.69 | 0.01 | -0.01 | 0.00 | 0.00 | 0.00 | 0.00 | 0.00 | 0.00 | 0.00 | 1.925 | 0.000 | 0.00 | 10.0 |
| 5.1 | 3.80 | 3.76 | 3.75 | 0.01 | -0.01 | 0.00 | 0.00 | 0.00 | 0.00 | 0.00 | 0.00 | 0.00 | 1.942 | 0.000 | 0.00 | 10.2 |
| 5.2 | 3.88 | 3.83 | 3.83 | 0.01 | 0.00 | 0.00 | 0.00 | 0.00 | 0.00 | 0.00 | 0.00 | 0.00 | 1.961 | 0.000 | 0.00 | 10.5 |
| 5.3 | 3.98 | 3.92 | 3.91 | 0.01 | 0.00 | 0.00 | 0.00 | 0.00 | 0.00 | 0.00 | 0.00 | 0.00 | 1.985 | 0.000 | 0.00 | 10.9 |
| 5.4 | 4.11 | 4.04 | 4.03 | 0.01 | 0.00 | 0.00 | 0.00 | 0.00 | 0.00 | 0.00 | 0.00 | 0.00 | 2.015 | 0.000 | 0.01 | 11.3 |
| 5.5 | 4.30 | 4.21 | 4.19 | 0.01 | 0.01 | 0.00 | 0.03 | 0.03 | 0.03 | 0.01 | 0.00 | 0.00 | 2.058 | 0.008 | 0.42 | 12.0 |
| 5.6 | 4.46 | 4.38 | 4.32 | -0.06 | 0.02 | -0.01 | 0.07 | 0.04 | 0.06 | 0.01 | 0.03 | 0.00 | 2.094 | 0.014 | 0.79 | 12.5 |
| 5.7 | 4.82 | 4.71 | 4.57 | -0.12 | -0.05 | -0.01 | 0.02 | 0.01 | 0.01 | 0.00 | 0.00 | 0.00 | 2.167 | 0.003 | 0.17 | 13.6 |
| 5.8 | 5.76 | 5.54 | 5.46 | -0.05 | -0.05 | 0.04 | 0.72 | 0.54 | 0.21 | -0.44 | 0.00 | 0.01 | 2.366 | 0.103 | 6.08 | 16.6 |
| 5.9 | 5.11 | 5.16 | 4.68 | 0.58 | 0.16 | -0.23 | 1.91 | 2.23 | 2.06 | 0.55 | 0.02 | -0.03 | 2.279 | 0.453 | 27.11 | 16.7 |
| 6.0 | 2.61 | 3.15 | 3.62 | -0.10 | -0.23 | 0.32 | 2.03 | 2.48 | 2.52 | 0.50 | -0.04 | -0.21 | 1.875 | 0.625 | 37.99 | 13.4 |
| 6.1 | 2.70 | 2.71 | 2.91 | -0.02 | -0.08 | -0.12 | 0.90 | 0.84 | 1.34 | -0.34 | -0.01 | -0.07 | 1.692 | 0.304 | 18.79 | 7.9 |
| 6.2 | 3.65 | 3.46 | 3.33 | 0.08 | -0.01 | 0.04 | 0.33 | 0.36 | 0.35 | 0.08 | -0.01 | -0.05 | 1.867 | 0.093 | 5.84 | 9.2 |
| 6.3 | 3.77 | 3.80 | 3.79 | -0.08 | -0.03 | 0.00 | 0.31 | 0.25 | 0.21 | -0.03 | -0.03 | 0.02 | 1.946 | 0.066 | 4.22 | 10.4 |
| 6.4 | 4.11 | 4.08 | 4.07 | 0.00 | 0.00 | -0.02 | 0.23 | 0.22 | 0.19 | 0.02 | 0.03 | 0.00 | 2.022 | 0.053 | 3.42 | 11.5 |
| 6.5 | 4.41 | 4.38 | 4.37 | 0.02 | -0.04 | -0.01 | 0.19 | 0.23 | 0.16 | 0.00 | 0.04 | -0.03 | 2.095 | 0.046 | 3.04 | 12.5 |
| 6.6 | 4.89 | 4.75 | 4.78 | 0.00 | -0.05 | -0.01 | 0.32 | 0.34 | 0.27 | 0.00 | -0.09 | -0.05 | 2.193 | 0.071 | 4.78 | 14.0 |
| 6.7 | 5.28 | 5.10 | 5.20 | 0.14 | -0.02 | -0.04 | 0.62 | 0.79 | 0.66 | -0.01 | -0.01 | 0.01 | 2.284 | 0.151 | 10.28 | 15.5 |
| 6.8 | 5.33 | 5.03 | 5.26 | -0.04 | -0.01 | 0.03 | 1.38 | 1.40 | 1.01 | 0.14 | -0.05 | -0.10 | 2.298 | 0.275 | 18.97 | 16.1 |
| 6.9 | 5.14 | 4.72 | 4.89 | -0.02 | -0.09 | 0.38 | 1.79 | 1.44 | 1.29 | 0.01 | -0.05 | 0.03 | 2.243 | 0.336 | 23.51 | 15.6 |
| 7.0 | 4.89 | 4.93 | 5.00 | 0.08 | -0.05 | 0.05 | 1.51 | 1.34 | 1.53 | 0.10 | -0.09 | 0.12 | 2.247 | 0.324 | 23.00 | 15.6 |
| 7.1 | 5.44 | 5.00 | 5.38 | -0.04 | 0.12 | -0.06 | 1.49 | 1.57 | 1.57 | 0.12 | 0.00 | 0.21 | 2.320 | 0.333 | 23.97 | 16.7 |
| 7.2 | 5.53 | 5.02 | 5.18 | -0.01 | -0.05 | -0.15 | 2.39 | 1.73 | 2.02 | 0.00 | 0.11 | -0.07 | 2.332 | 0.439 | 32.03 | 17.4 |
| 7.3 | 4.95 | 5.03 | 5.13 | -0.06 | -0.15 | 0.11 | 2.85 | 2.12 | 2.47 | 0.10 | -0.06 | -0.08 | 2.308 | 0.537 | 39.73 | 17.8 |
| 7.4 | 4.53 | 4.84 | 4.84 | -0.18 | -0.12 | 0.04 | 3.11 | 2.71 | 3.08 | -0.03 | -0.39 | 0.12 | 2.272 | 0.652 | 48.93 | 18.4 |
| 7.5 | 3.99 | 4.38 | 4.25 | -0.03 | 0.23 | -0.05 | 3.46 | 2.73 | 2.74 | -0.22 | 0.08 | -0.01 | 2.163 | 0.688 | 52.29 | 17.5 |
| 7.6 | 3.52 | 3.87 | 3.91 | 0.09 | 0.14 | 0.14 | 2.41 | 2.77 | 2.89 | -0.14 | -0.07 | -0.10 | 2.049 | 0.656 | 50.55 | 15.7 |
| 7.7 | 3.83 | 4.05 | 3.76 | 0.11 | -0.15 | 0.10 | 2.43 | 2.22 | 2.58 | -0.03 | 0.08 | 0.17 | 2.054 | 0.586 | 45.76 | 15.1 |
| 7.8 | 3.89 | 4.23 | 3.89 | 0.10 | -0.04 | 0.00 | 2.38 | 2.57 | 2.51 | 0.01 | -0.16 | 0.06 | 2.088 | 0.596 | 47.09 | 15.6 |
| 7.9 | 4.01 | 4.24 | 4.12 | 0.03 | 0.04 | -0.01 | 2.59 | 2.91 | 2.67 | 0.14 | 0.01 | 0.06 | 2.130 | 0.639 | 51.20 | 16.5 |
| 8.0 | 4.45 | 4.10 | 4.34 | 0.11 | 0.00 | -0.09 | 2.77 | 2.82 | 2.83 | 0.01 | -0.17 | 0.16 | 2.171 | 0.646 | 52.39 | 17.1 |
| 8.1 | 3.88 | 4.06 | 4.09 | 0.10 | 0.26 | -0.15 | 3.51 | 2.99 | 3.17 | 0.10 | -0.06 | 0.06 | 2.140 | 0.754 | 61.87 | 17.9 |
| 8.2 | 3.74 | 3.95 | 3.77 | 0.12 | 0.16 | -0.10 | 3.22 | 2.87 | 3.12 | 0.00 | 0.10 | -0.10 | 2.088 | 0.735 | 61.11 | 17.1 |
| 8.3 | 3.06 | 3.34 | 3.54 | -0.08 | 0.03 | -0.11 | 3.40 | 3.28 | 3.35 | 0.45 | 0.18 | 0.04 | 2.003 | 0.835 | 70.21 | 17.6 |
| 8.4 | 2.96 | 3.61 | 3.21 | 0.00 | -0.04 | -0.23 | 2.75 | 2.89 | 3.01 | 0.17 | 0.11 | -0.04 | 1.951 | 0.739 | 62.90 | 15.7 |
| 8.5 | 3.41 | 3.54 | 3.45 | -0.27 | -0.03 | -0.09 | 2.68 | 3.30 | 3.18 | 0.17 | -0.03 | -0.11 | 2.010 | 0.759 | 65.35 | 16.6 |
| 8.6 | 4.00 | 3.59 | 3.55 | -0.12 | 0.00 | 0.00 | 3.19 | 3.27 | 3.26 | -0.05 | -0.06 | -0.11 | 2.078 | 0.779 | 67.89 | 17.6 |
| 8.7 | 3.45 | 3.33 | 3.13 | -0.16 | 0.06 | -0.04 | 3.73 | 3.59 | 3.52 | -0.09 | 0.18 | -0.14 | 2.024 | 0.892 | 78.68 | 18.5 |
| 8.8 | 3.09 | 3.07 | 3.27 | 0.05 | 0.11 | -0.02 | 3.76 | 3.49 | 3.33 | -0.23 | 0.09 | -0.15 | 1.984 | 0.890 | 79.35 | 18.2 |
| 8.9 | 2.42 | 3.00 | 2.78 | 0.06 | -0.03 | 0.15 | 3.48 | 3.39 | 3.40 | 0.15 | 0.00 | 0.03 | 1.885 | 0.908 | 81.95 | 17.6 |
| 9.0 | 2.44 | 3.01 | 2.97 | -0.05 | -0.02 | 0.20 | 3.30 | 3.63 | 3.65 | 0.12 | 0.13 | -0.06 | 1.912 | 0.922 | 84.12 | 18.0 |
| 9.1 | 2.79 | 2.92 | 2.93 | 0.12 | -0.24 | -0.07 | 3.24 | 3.79 | 3.54 | -0.26 | 0.12 | 0.20 | 1.928 | 0.914 | 84.33 | 18.1 |
| 9.2 | 2.77 | 2.64 | 2.29 | 0.10 | -0.16 | 0.02 | 3.31 | 3.93 | 3.98 | 0.06 | -0.13 | 0.09 | 1.884 | 0.992 | 92.54 | 19.0 |
| 9.3 | 2.47 | 2.30 | 2.13 | 0.13 | 0.08 | 0.20 | 3.60 | 3.97 | 3.49 | 0.14 | -0.08 | -0.06 | 1.823 | 1.011 | 95.27 | 18.9 |
| 9.4 | 2.08 | 1.90 | 1.93 | 0.01 | 0.12 | 0.08 | 3.63 | 4.13 | 3.70 | -0.02 | -0.10 | 0.33 | 1.770 | 1.080 | 102.85 | 19.9 |
| 9.5 | 1.80 | 1.55 | 1.75 | 0.01 | 0.13 | -0.25 | 3.85 | 3.82 | 3.73 | 0.04 | -0.05 | 0.16 | 1.712 | 1.110 | 106.91 | 20.3 |
| 9.6 | 1.53 | 1.29 | 1.58 | 0.06 | 0.07 | -0.25 | 3.49 | 3.62 | 3.46 | 0.19 | -0.13 | -0.12 | 1.625 | 1.084 | 105.43 | 19.5 |
| 9.7 | 1.32 | 1.27 | 1.33 | -0.06 | 0.16 | 0.00 | 3.39 | 3.32 | 3.26 | 0.11 | -0.01 | 0.02 | 1.562 | 1.064 | 104.64 | 18.8 |
| 9.8 | 1.16 | 0.97 | 1.18 | -0.15 | 0.22 | 0.12 | 3.03 | 3.15 | 3.00 | 0.24 | 0.16 | -0.02 | 1.476 | 1.037 | 103.03 | 18.1 |
| 9.9 | 1.26 | 0.97 | 1.40 | -0.17 | 0.12 | 0.00 | 2.74 | 2.83 | 2.80 | 0.04 | 0.07 | 0.05 | 1.457 | 0.957 | 96.04 | 16.3 |
| 10.0 | 1.42 | 0.98 | 1.18 | -0.06 | -0.08 | -0.06 | 2.63 | 2.54 | 2.64 | -0.01 | 0.25 | 0.08 | 1.424 | 0.914 | 92.68 | 15.2 |
| 10.1 | 1.21 | 1.13 | 1.20 | -0.13 | -0.07 | -0.15 | 2.57 | 2.31 | 2.53 | -0.09 | 0.12 | -0.04 | 1.400 | 0.883 | 90.40 | 14.4 |
| 10.2 | 1.30 | 1.19 | 1.31 | -0.10 | -0.07 | 0.05 | 2.44 | 2.29 | 2.30 | 0.04 | 0.01 | -0.05 | 1.401 | 0.836 | 86.40 | 13.3 |
| 10.3 | 1.07 | 1.25 | 1.33 | -0.09 | 0.02 | -0.04 | 2.37 | 2.13 | 2.26 | 0.07 | 0.07 | 0.09 | 1.375 | 0.819 | 85.51 | 12.9 |
| 10.4 | 1.25 | 1.41 | 1.59 | -0.08 | -0.10 | -0.11 | 2.15 | 2.13 | 2.24 | 0.01 | 0.14 | -0.06 | 1.416 | 0.768 | 80.94 | 11.9 |
| 10.5 | 1.25 | 1.36 | 1.43 | -0.08 | -0.18 | -0.05 | 2.10 | 2.07 | 2.18 | -0.04 | 0.07 | -0.10 | 1.388 | 0.762 | 81.06 | 11.7 |
| 10.6 | 1.42 | 1.42 | 1.51 | -0.10 | -0.09 | 0.03 | 2.01 | 1.95 | 2.24 | 0.02 | -0.04 | 0.01 | 1.410 | 0.733 | 78.79 | 11.1 |
| 10.7 | 1.39 | 1.52 | 1.37 | -0.12 | -0.06 | -0.08 | 1.90 | 2.11 | 2.16 | -0.06 | -0.02 | -0.04 | 1.402 | 0.735 | 79.69 | 11.1 |
| 10.8 | 1.60 | 1.51 | 1.44 | -0.11 | -0.02 | -0.07 | 1.89 | 1.93 | 2.14 | -0.04 | -0.08 | -0.01 | 1.417 | 0.701 | 76.79 | 10.5 |
| 10.9 | 1.47 | 1.47 | 1.37 | -0.07 | 0.09 | -0.06 | 1.94 | 1.90 | 1.98 | -0.15 | -0.03 | -0.09 | 1.387 | 0.699 | 77.18 | 10.3 |
| 11.0 | 1.43 | 1.59 | 1.55 | 0.08 | 0.01 | -0.02 | 1.84 | 1.86 | 1.94 | -0.11 | 0.11 | -0.10 | 1.404 | 0.668 | 74.50 | 9.8 |
| 11.1 | 1.55 | 1.55 | 1.53 | 0.03 | -0.09 | -0.08 | 1.75 | 1.84 | 2.01 | -0.03 | 0.06 | -0.05 | 1.408 | 0.662 | 74.47 | 9.7 |
| 11.2 | 1.61 | 1.63 | 1.51 | -0.01 | -0.11 | 0.03 | 1.60 | 1.80 | 1.90 | -0.03 | 0.04 | -0.18 | 1.407 | 0.628 | 71.32 | 9.1 |
| 11.3 | 1.68 | 1.62 | 1.45 | 0.01 | -0.03 | 0.04 | 1.71 | 1.96 | 1.88 | -0.03 | -0.01 | -0.09 | 1.418 | 0.653 | 74.75 | 9.6 |
| 11.4 | 1.77 | 1.63 | 1.50 | -0.04 | -0.08 | 0.03 | 1.61 | 1.80 | 1.76 | -0.05 | -0.05 | -0.09 | 1.415 | 0.608 | 70.28 | 8.8 |
| 11.5 | 1.86 | 1.60 | 1.58 | -0.02 | -0.10 | 0.05 | 1.57 | 1.75 | 1.62 | -0.05 | -0.04 | -0.10 | 1.420 | 0.579 | 67.51 | 8.3 |
| 11.6 | 1.93 | 1.59 | 1.59 | -0.04 | -0.06 | 0.04 | 1.66 | 1.70 | 1.75 | -0.07 | -0.04 | -0.02 | 1.434 | 0.594 | 69.83 | 8.7 |
| 11.7 | 1.90 | 1.70 | 1.71 | 0.03 | -0.03 | 0.02 | 1.68 | 1.64 | 1.67 | -0.04 | -0.03 | -0.11 | 1.449 | 0.574 | 68.08 | 8.4 |
| 11.8 | 2.08 | 1.90 | 1.88 | 0.02 | -0.12 | 0.06 | 1.82 | 1.73 | 1.82 | -0.03 | -0.06 | -0.10 | 1.517 | 0.590 | 70.56 | 9.2 |
| 11.9 | 2.01 | 1.87 | 1.80 | 0.04 | 0.01 | 0.06 | 1.71 | 1.71 | 1.70 | -0.01 | -0.07 | -0.01 | 1.491 | 0.572 | 68.99 | 8.7 |
| 12.0 | 1.98 | 1.75 | 1.70 | -0.06 | 0.04 | 0.09 | 1.66 | 1.78 | 1.68 | -0.01 | -0.02 | -0.04 | 1.466 | 0.583 | 70.87 | 8.7 |
| 12.1 | 2.09 | 1.90 | 1.85 | -0.04 | -0.04 | 0.04 | 1.79 | 1.61 | 1.68 | -0.09 | -0.03 | -0.04 | 1.505 | 0.562 | 68.93 | 8.7 |
| 12.2 | 2.12 | 1.94 | 1.88 | -0.01 | -0.06 | 0.07 | 1.78 | 1.73 | 1.67 | -0.01 | -0.05 | -0.05 | 1.519 | 0.569 | 70.33 | 8.9 |
| 12.3 | 2.15 | 2.11 | 1.90 | -0.03 | 0.03 | 0.05 | 1.75 | 1.61 | 1.62 | -0.05 | -0.11 | -0.04 | 1.532 | 0.542 | 67.61 | 8.6 |
| 12.4 | 2.32 | 2.15 | 2.04 | 0.01 | 0.02 | 0.05 | 1.79 | 1.68 | 1.56 | -0.11 | -0.08 | -0.05 | 1.568 | 0.535 | 67.28 | 8.9 |
| 12.5 | 2.38 | 2.25 | 2.15 | 0.10 | 0.03 | 0.04 | 1.86 | 1.74 | 1.57 | -0.14 | -0.02 | 0.04 | 1.598 | 0.540 | 68.35 | 9.2 |
| 12.6 | 2.46 | 2.34 | 2.10 | 0.02 | 0.03 | 0.07 | 1.76 | 1.79 | 1.56 | -0.03 | 0.00 | -0.07 | 1.606 | 0.531 | 67.78 | 9.2 |
| 12.7 | 2.61 | 2.37 | 2.30 | 0.06 | -0.05 | 0.07 | 1.99 | 1.85 | 1.46 | -0.14 | -0.03 | 0.08 | 1.648 | 0.536 | 69.06 | 9.7 |
| 12.8 | 2.54 | 2.41 | 2.51 | 0.11 | -0.04 | -0.07 | 1.97 | 1.86 | 1.63 | -0.02 | -0.07 | 0.06 | 1.669 | 0.546 | 70.80 | 10.1 |
| 12.9 | 2.70 | 2.45 | 2.47 | 0.06 | 0.05 | 0.00 | 2.26 | 1.90 | 1.67 | -0.11 | -0.03 | -0.02 | 1.694 | 0.573 | 74.98 | 10.7 |
| 13.0 | 2.50 | 2.25 | 2.64 | 0.14 | -0.05 | -0.08 | 2.33 | 2.11 | 1.89 | -0.06 | 0.00 | -0.02 | 1.690 | 0.625 | 82.31 | 11.4 |
| 13.1 | 2.49 | 2.44 | 2.69 | 0.20 | -0.13 | -0.01 | 2.46 | 2.03 | 2.07 | 0.07 | -0.06 | -0.14 | 1.717 | 0.637 | 84.62 | 11.8 |
| 13.2 | 2.66 | 2.47 | 2.66 | 0.14 | -0.09 | 0.08 | 2.53 | 2.16 | 2.15 | 0.08 | -0.14 | -0.11 | 1.739 | 0.656 | 87.76 | 12.3 |
| 13.3 | 2.39 | 2.57 | 2.68 | 0.03 | -0.03 | 0.12 | 2.63 | 2.20 | 2.19 | 0.11 | -0.10 | -0.03 | 1.733 | 0.675 | 90.96 | 12.6 |
| 13.4 | 2.37 | 2.49 | 2.73 | 0.07 | -0.04 | 0.05 | 2.55 | 2.47 | 2.33 | 0.01 | -0.13 | -0.06 | 1.740 | 0.704 | 95.63 | 13.1 |
| 13.5 | 2.46 | 2.55 | 2.69 | 0.02 | 0.00 | 0.09 | 2.82 | 2.44 | 2.53 | -0.04 | -0.18 | 0.01 | 1.763 | 0.736 | 100.71 | 13.8 |
| 13.6 | 2.33 | 2.37 | 2.73 | 0.05 | -0.01 | 0.06 | 2.82 | 2.48 | 2.54 | 0.15 | -0.09 | -0.10 | 1.743 | 0.750 | 103.40 | 13.8 |
| 13.7 | 2.25 | 2.49 | 2.70 | -0.03 | 0.05 | 0.08 | 2.98 | 2.44 | 2.84 | 0.04 | -0.26 | -0.06 | 1.758 | 0.783 | 108.75 | 14.5 |
| 13.8 | 2.33 | 2.68 | 2.57 | -0.11 | 0.07 | 0.19 | 2.97 | 2.80 | 2.90 | -0.06 | -0.23 | -0.06 | 1.784 | 0.810 | 113.24 | 15.2 |
| 13.9 | 2.09 | 2.39 | 2.64 | 0.07 | 0.19 | 0.17 | 3.08 | 2.98 | 3.00 | -0.23 | -0.30 | 0.08 | 1.763 | 0.857 | 120.70 | 15.8 |
| 14.0 | 2.08 | 2.45 | 2.55 | 0.24 | 0.44 | 0.04 | 3.35 | 2.97 | 3.33 | -0.13 | -0.17 | 0.11 | 1.782 | 0.903 | 128.08 | 16.9 |
| 14.1 | 1.85 | 2.36 | 2.34 | 0.22 | 0.37 | 0.17 | 3.28 | 3.27 | 3.44 | 0.21 | 0.05 | -0.03 | 1.757 | 0.949 | 135.61 | 17.5 |
| 14.2 | 2.05 | 2.16 | 2.28 | 0.17 | 0.35 | 0.22 | 3.25 | 3.24 | 3.52 | 0.04 | 0.01 | -0.04 | 1.752 | 0.952 | 137.00 | 17.5 |
| 14.3 | 1.82 | 2.14 | 1.78 | 0.29 | 0.14 | 0.41 | 3.39 | 3.55 | 3.75 | 0.14 | 0.09 | -0.12 | 1.725 | 1.032 | 149.51 | 18.9 |
| 14.4 | 1.78 | 2.16 | 1.86 | 0.18 | 0.14 | 0.19 | 3.49 | 3.41 | 3.81 | 0.23 | 0.23 | 0.29 | 1.731 | 1.032 | 150.56 | 18.7 |
| 14.5 | 1.55 | 1.86 | 1.55 | -0.01 | 0.24 | 0.01 | 3.66 | 3.84 | 3.91 | 0.37 | 0.18 | 0.34 | 1.703 | 1.116 | 164.07 | 20.3 |
| 14.6 | 1.53 | 1.51 | 1.13 | 0.01 | 0.07 | 0.04 | 3.92 | 3.84 | 3.74 | 0.15 | 0.49 | 0.25 | 1.654 | 1.159 | 171.56 | 21.1 |
| 14.7 | 1.08 | 1.37 | 0.99 | -0.06 | -0.05 | 0.00 | 3.85 | 3.74 | 3.65 | 0.30 | 0.37 | 0.40 | 1.592 | 1.177 | 175.42 | 21.3 |
| 14.8 | 0.85 | 1.34 | 1.07 | -0.23 | -0.03 | -0.06 | 3.53 | 4.02 | 3.50 | 0.23 | -0.10 | 0.14 | 1.570 | 1.173 | 175.95 | 21.3 |
| 14.9 | 0.90 | 0.77 | 0.96 | -0.19 | 0.12 | -0.13 | 3.36 | 3.77 | 3.50 | 0.05 | 0.07 | 0.08 | 1.504 | 1.178 | 177.85 | 21.5 |
| 15.0 | 0.64 | 0.59 | 1.08 | 0.01 | 0.11 | -0.17 | 3.62 | 3.70 | 3.48 | -0.11 | 0.00 | 0.03 | 1.492 | 1.207 | 183.55 | 22.2 |
| 15.1 | 0.75 | 0.73 | 0.74 | -0.18 | 0.03 | -0.17 | 3.32 | 3.21 | 3.52 | 0.01 | 0.13 | 0.13 | 1.445 | 1.160 | 177.52 | 21.1 |
| 15.2 | 0.41 | 0.80 | 0.80 | 0.05 | -0.01 | -0.17 | 3.48 | 3.36 | 3.41 | 0.17 | 0.16 | 0.04 | 1.440 | 1.186 | 182.74 | 21.8 |
| 15.3 | 0.40 | 0.60 | 0.82 | -0.05 | 0.11 | -0.19 | 3.21 | 3.41 | 3.57 | 0.03 | 0.10 | -0.10 | 1.424 | 1.192 | 184.92 | 22.1 |
| 15.5 | 0.47 | 0.47 | 0.50 | -0.08 | 0.00 | -0.11 | 2.95 | 3.38 | 3.54 | 0.01 | 0.19 | 0.02 | 1.379 | 1.193 | 187.42 | 22.1 |
| 16.0 | 0.06 | 0.07 | 0.02 | -0.20 | -0.10 | 0.00 | 2.87 | 3.21 | 2.93 | -0.02 | 0.00 | -0.03 | 1.236 | 1.216 | 197.15 | 23.7 |
| 16.5 | 0.13 | -0.01 | -0.01 | -0.19 | 0.01 | -0.02 | 2.72 | 2.64 | 2.55 | -0.03 | -0.06 | 0.02 | 1.157 | 1.140 | 190.60 | 22.3 |
| 17.0 | -0.13 | -0.17 | -0.18 | -0.06 | -0.09 | 0.01 | 2.46 | 2.59 | 2.63 | -0.04 | 0.02 | -0.07 | 1.097 | 1.168 | 201.32 | 23.9 |
| 17.5 | -0.41 | -0.40 | -0.39 | 0.03 | 0.00 | 0.01 | 2.58 | 2.40 | 2.40 | -0.03 | -0.08 | -0.06 | 1.023 | 1.203 | 213.29 | 26.1 |
| 18.0 | -0.71 | -0.49 | -0.71 | 0.07 | 0.05 | 0.03 | 2.05 | 2.18 | 2.13 | 0.00 | -0.07 | -0.03 | 0.888 | 1.194 | 217.83 | 28.9 |
| 18.5 | -0.72 | -0.62 | -0.75 | -0.01 | 0.02 | 0.04 | 1.71 | 1.82 | 1.80 | -0.02 | -0.05 | 0.03 | 0.778 | 1.141 | 213.99 | 30.3 |
| 19.0 | -0.68 | -0.63 | -0.76 | 0.02 | 0.05 | 0.01 | 1.36 | 1.50 | 1.41 | 0.02 | -0.05 | -0.05 | 0.667 | 1.067 | 205.46 | 31.9 |
| 19.5 | -0.50 | -0.59 | -0.56 | -0.01 | 0.00 | -0.01 | 1.23 | 1.26 | 1.17 | -0.01 | 0.03 | 0.05 | 0.628 | 0.971 | 191.97 | 30.1 |
| 20.0 | -0.49 | -0.50 | -0.46 | 0.02 | 0.00 | -0.03 | 1.02 | 1.03 | 1.00 | 0.02 | 0.04 | -0.02 | 0.566 | 0.896 | 181.53 | 30.5 |
| 20.5 | -0.42 | -0.40 | -0.40 | 0.03 | 0.02 | 0.01 | 0.92 | 0.85 | 0.88 | -0.02 | 0.00 | -0.02 | 0.532 | 0.830 | 172.55 | 29.9 |
| 21.0 | -0.30 | -0.27 | -0.34 | 0.00 | 0.01 | 0.01 | 0.81 | 0.83 | 0.82 | -0.01 | 0.01 | -0.01 | 0.533 | 0.767 | 163.35 | 27.4 |

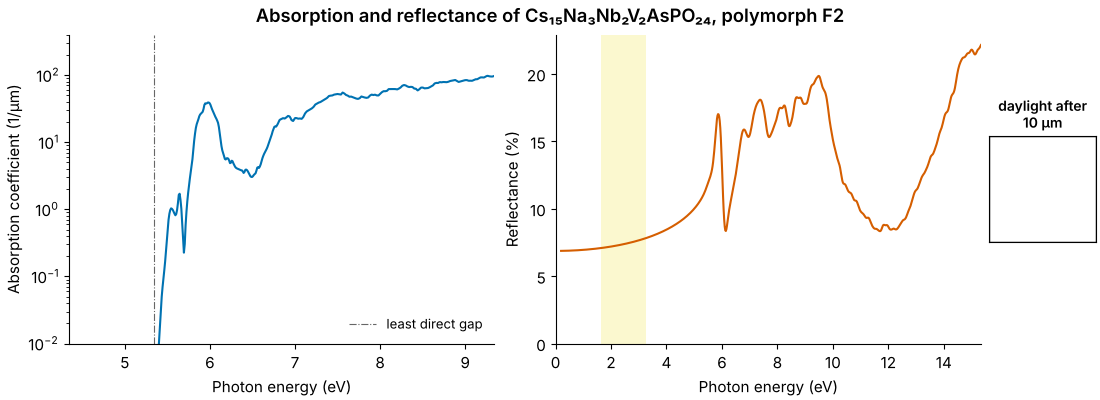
Ordering F2-1 (P1). The absorption coefficient of the mean permittivity (left), and the reflectance face on as a mean over polarisations, smoothed by 0.05 eV (middle), moved up by 1.21 eV to HSE06's gap. Yellow marks the visible range. The square is the colour of daylight after 10 µm of the crystal, with no loss to reflection.

Daylight that has passed 10 µm of the crystal has the CIELAB coordinates L* 100, a* 0, b* 0, which is colourless. With no shift it has L* 100, a* 0, b* 0, which is colourless. Daylight and the eye are the CIE's standards, D65 and the observer of 1931.

These are the most prominent peaks of the mean ε₂ between bands below 15 eV, after smoothing by 0.1 eV. The shares are those of the transitions within 0.25 eV of each, by the shells on which they start and end.

| Energy (eV) | ε₂ | Largest shares |
| --- | --- | --- |
| 5.96 | 1.80 | O p → V d 72% and O p → O p 17% |
| 7.48 | 2.84 | O p → V d 21%, O p → Nb d 20% and O p → O p 19% |
| 9.34 | 3.76 | O p → Cs d 30%, O p → O p 13% and O p → Nb d 11% |
| 14.60 | 3.78 | Cs p → Cs d 32%, Cs p → O p 11% and O p → Cs d 10% |

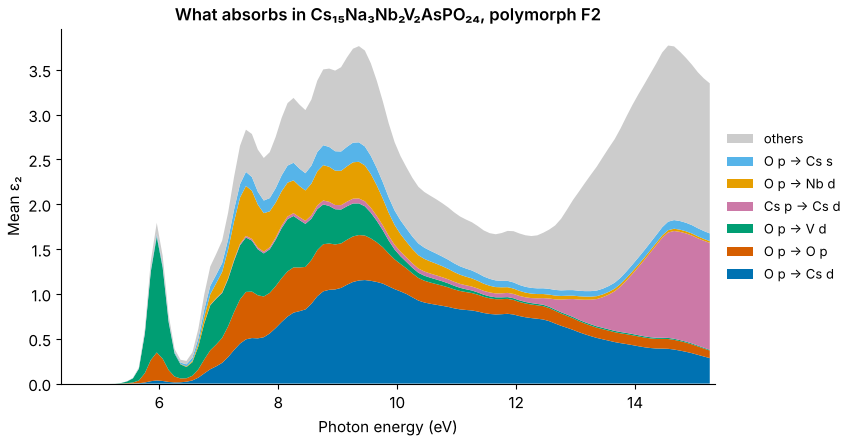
Ordering F2-1 (P1). The mean ε₂, moved up by 1.21 eV to HSE06's gap, smoothed by 0.1 eV and split by the shells on which its transitions start and end. The shares are those at the coarser mesh's points, by the states' weights in the atoms' spheres.

#### Energy loss and films

A fast electron loses energy in proportion to −Im(1/ε), which peaks at a plasmon, where ε₁ passes through zero. A peak at which ε₁ stays far from zero comes from transitions between bands, and the main plasmon can lie above the range shown. Local fields, which are left out, move such peaks, and transitions above 30 eV count here only by their static part. The curve is highest near the end of its range, and isn't reliable there, since local fields can damp such a rise strongly and the calculated bands are running out.

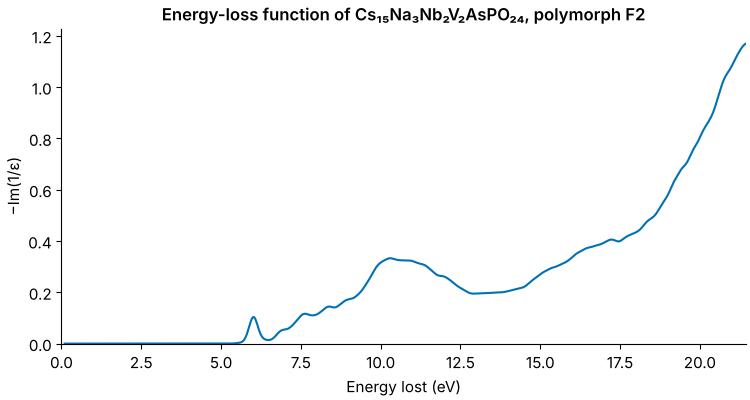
Ordering F2-1 (P1). The loss function of the mean permittivity, as fast electrons would see it at small angles, moved up by 1.21 eV to HSE06's gap, smoothed by 0.1 eV.

| Peak (eV) | −Im(1/ε) | ε₁ there | ε₂ there |
| --- | --- | --- | --- |
| 10.30 | 0.33 | 1.22 | 2.25 |

A free-standing film of thickness d passes the share |(1 − r²) e^(iδ) / (1 − r² e^(2iδ))|² of the light, with r = (√ε − 1)/(√ε + 1) and δ = 2π √ε d/λ. The table gives it in %, for the mean permittivity.

| Wavelength (nm) | 50 nm | 200 nm | 1000 nm |
| --- | --- | --- | --- |
| 193 | 76.8 | 35.7 | 1.5 |
| 248 | 82.9 | 95.1 | 67.1 |
| 355 | 72.6 | 99.9 | 98.0 |
| 405 | 74.3 | 84.4 | 83.0 |
| 486 | 77.9 | 75.0 | 89.7 |
| 589 | 82.3 | 91.3 | 96.5 |
| 656 | 84.7 | 99.0 | 83.8 |
| 1064 | 92.9 | 79.4 | 87.7 |
| 1550 | 96.4 | 76.4 | 89.2 |
| 2500 | 98.6 | 84.5 | 78.9 |

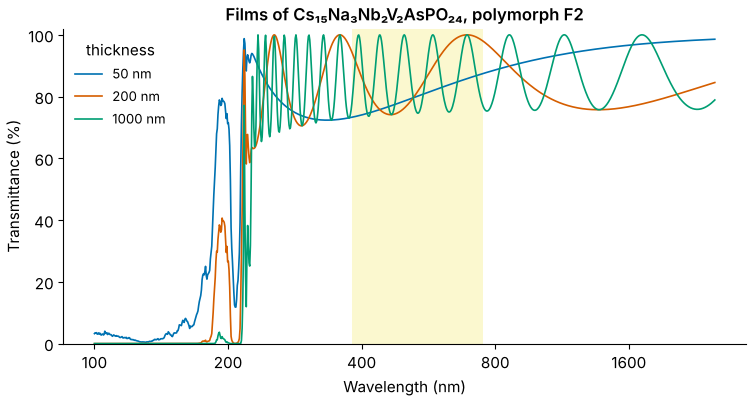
Ordering F2-1 (P1). The transmittance of free-standing films of fine grains, with their interference fringes, moved up by 1.21 eV to HSE06's gap. Yellow marks the visible range.

#### Refractive index

Under the gap the principal indices are the roots of the tensor's eigenvalues, and the birefringence is the greatest less the least. The lattice's part, which lowers the index in the infrared, is left out.

| Wavelength (nm) | Least | Middle | Greatest | Mean | Birefringence |
| --- | --- | --- | --- | --- | --- |
| 248 | 1.920 | 1.921 | 1.933 | 1.925 | 0.013 |
| 355 | 1.785 | 1.786 | 1.793 | 1.788 | 0.009 |
| 405 | 1.764 | 1.765 | 1.772 | 1.767 | 0.008 |
| 486 | 1.746 | 1.747 | 1.753 | 1.748 | 0.007 |
| 589 | 1.733 | 1.734 | 1.740 | 1.736 | 0.007 |
| 656 | 1.728 | 1.729 | 1.735 | 1.730 | 0.007 |
| 1064 | 1.715 | 1.716 | 1.722 | 1.718 | 0.007 |
| 1550 | 1.711 | 1.712 | 1.718 | 1.714 | 0.007 |
| 2500 | 1.709 | 1.710 | 1.716 | 1.712 | 0.007 |
| 5000 | 1.708 | 1.709 | 1.715 | 1.711 | 0.007 |

The Abbe number is (n₅₈₉ − 1)/(n₄₈₆ − n₆₅₆) = 0.7356/0.01791 = 41. Infrared phonons and excitons, which are missing, would both lower it.

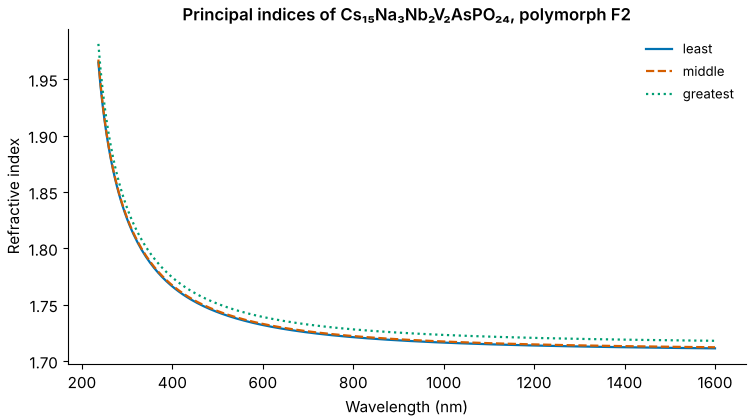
Ordering F2-1 (P1). The three principal refractive indices where the crystal doesn't absorb by direct transitions, moved up by 1.21 eV to HSE06's gap. The lattice's part is left out.

Up to 4.01 eV the mean permittivity fits Sellmeier's form n² = 1.7642 + 1.1619 λ²/(λ² − 0.02387), with λ in µm, and misses by 2.1e-04 as a root mean square. From it come the group index, n − λ dn/dλ, and the dispersion of the group velocity, λ³/(2πc²) d²n/dλ². The lattice's part, which turns the dispersion negative in the infrared, is left out.

| Wavelength (nm) | Index | Group index | Dispersion (fs²/mm) |
| --- | --- | --- | --- |
| 355 | 1.788 | 1.976 | 451 |
| 405 | 1.767 | 1.899 | 339 |
| 486 | 1.748 | 1.831 | 243 |
| 589 | 1.736 | 1.789 | 181 |
| 656 | 1.730 | 1.772 | 156 |
| 1064 | 1.718 | 1.733 | 86 |
| 1550 | 1.714 | 1.721 | 57 |
| 2500 | 1.712 | 1.715 | 35 |

#### Excitons

The gap is indirect, so this is the exciton between the two band edges, and not the one that light makes directly. The band structure's run gave the edges' curvatures along x, y and z, as inverse masses in units of the free electron's: 0.052, 0.399, 0.010 for holes and 0.430, 0.430, 0.052 for electrons. Their means are 0.154 and 0.304, so the reduced mass is μ = 1/(0.154 + 0.304) = 2.185. With the electronic permittivity ε = 2.93, the hydrogen model binds an exciton by 13.606 eV × μ/ε² = 3472 meV, at a radius of 0.529 Å × ε/μ = 0.7 Å. That radius is under 8 Å, the least at which the model is trusted here, so the number only says that the exciton is tightly bound.

#### Error bars

Each value was found again from the coarser mesh's spectrum, and with the gap raised by its own error bar. Its error bar is the root of the sum of the two changes' squares. That covers the sampling of the Brillouin zone alone, and not along a₃, where both meshes have the same count. The last column has each value with r²SCAN+rVV10's own gap, and so shows how much it hangs on the functional. Neither covers excitons, local fields or the lattice's motion.

|  | Finer mesh | Coarser mesh | Gap raised by its error bar | ± | With no shift |
| --- | --- | --- | --- | --- | --- |
| Mean electronic permittivity after the shift | 2.926 | 2.921 | 2.923 | 0.006 | 3.170 |
| Least principal permittivity | 2.917 | 2.913 | 2.914 | 0.005 | 3.160 |
| Greatest principal permittivity | 2.940 | 2.933 | 2.937 | 0.008 | 3.187 |
| Mean index at 589 nm | 1.7356 | 1.7339 | 1.7346 | 0.0019 | 1.8196 |
| Birefringence at 589 nm without local fields | 0.0072 | 0.0064 | 0.0072 | 0.0008 | 0.0087 |
| Abbe number | 41.1 | 41.1 | 41.2 | 0.2 | 27.8 |
| Energy at which absorption first reaches 1 per µm (eV) | 5.536 | 5.545 | 5.552 | 0.018 | 4.423 |
| Absorption 0.5 eV above the least direct gap (1/µm) | 18.34 | 14.00 | 18.85 | 4.37 | 14.80 |
| Absorption 1 eV above the least direct gap (1/µm) | 3.94 | 3.91 | 3.98 | 0.05 | 3.18 |
| Reflectance at 589 nm (%) | 7.23 | 7.21 | 7.22 | 0.03 | 8.45 |

The error bar of HSE06's gaps is the 0.0161 eV between its two meshes, and covers the mesh alone.

### Ordering F2-16 (P1)

#### Set-up

The cell has 48 atoms, and these vectors in Å, which fix the axes x, y and z and all fractional coordinates: a₁ = (8.4368, -0.0028, -0.0023); a₂ = (0.2617, 8.7241, -0.0043); a₃ = (3.8795, 0.0660, 13.7072). The ground state is that of r²SCAN+rVV10 in VASP, at 600 eV on a 2×2×2 mesh, with 372 valence electrons.

```
       N       E                     dE             d eps       ncg     rms          rms(c)
DAV:   1    -0.762874684997E+03   -0.76287E+03   -0.14269E+01  6256   0.268E+01    0.277E+01
DAV:   2    -0.762418894539E+03    0.45579E+00   -0.91608E+00  6848   0.284E+01    0.137E+01
DAV:   3    -0.762154142518E+03    0.26475E+00   -0.76249E+00  6824   0.309E+01    0.104E+01
DAV:   4    -0.761005020217E+03    0.11491E+01   -0.12939E+00  6912   0.101E+01    0.240E+00
DAV:   5    -0.761016887484E+03   -0.11867E-01   -0.40420E-01  6992   0.371E+00    0.214E+00
DAV:   6    -0.761008376787E+03    0.85107E-02   -0.31302E-02  6872   0.134E+00    0.122E+00
DAV:   7    -0.761006937581E+03    0.14392E-02   -0.43104E-03  6904   0.618E-01    0.941E-01
DAV:   8    -0.761005419208E+03    0.15184E-02   -0.26572E-03  6560   0.327E-01    0.332E-01
DAV:   9    -0.761004820918E+03    0.59829E-03   -0.12525E-03  6120   0.279E-01    0.139E-01
DAV:  10    -0.761004793127E+03    0.27791E-04   -0.19327E-04  5248   0.825E-02    0.535E-02
DAV:  11    -0.761004764772E+03    0.28355E-04   -0.13969E-05  3072   0.459E-02    0.205E-02
DAV:  12    -0.761004755359E+03    0.94132E-05   -0.13399E-05  3088   0.376E-02
   1 F= -.76100476E+03 E0= -.76100476E+03  d E =-.104178E-26
```

Its density was then held while many empty bands were found on other meshes. ε₂ is the sum of the squared dipoles of all the vertical transitions at each energy, integrated by tetrahedra, and ε₁ follows from it by the Kramers–Kronig relation. This treats electrons and holes as independent, so it has no excitons, no local fields and no transitions that need a phonon. These are the optical run's main settings.

```
ENCUT = 600
NBANDS = 468
ISMEAR = -5
SIGMA = 0.03
METAGGA = R2SCAN
LUSE_VDW = True
BPARAM = 11.95
CPARAM = 0.0093
ICHARG = 11
LOPTICS = True
OMEGAMAX = 120
NEDOS = 12001
CSHIFT = 1e-06
```

#### Convergence

On the 2×2×2 mesh VASP's real part begins with the static tensor:

```
  frequency dependent      REAL DIELECTRIC FUNCTION (independent particle, no local field effects) density-density
     E(ev)        X           Y           Z          XY          YZ          ZX
    0.000000    3.173891    3.155951    3.165941    0.000736   -0.003663   -0.004723
```

On the 3×3×2 mesh VASP's real part begins with the static tensor:

```
  frequency dependent      REAL DIELECTRIC FUNCTION (independent particle, no local field effects) density-density
     E(ev)        X           Y           Z          XY          YZ          ZX
    0.000000    3.184544    3.164270    3.173913    0.000586   -0.004300   -0.003577
```

| Mesh | Distinct points | Bands | Complete to (eV) | Least direct gap (eV) | ε₁(0) along x | Along y | Along z | Mean |
| --- | --- | --- | --- | --- | --- | --- | --- | --- |
| 2×2×2 | 8 | 480 | 20.29 | 4.181 | 3.174 | 3.156 | 3.166 | 3.165 |
| 3×3×2 | 10 | 480 | 20.39 | 4.181 | 3.184 | 3.164 | 3.174 | 3.174 |

A run is complete up to its top band's lowest level, measured from the valence top. VASP rounds the number of bands up to suit its processors, so two meshes can have unlike numbers. The finer mesh is the one used from here on. As a check, the static limit was also summed directly from the dipoles at the mesh's points, as ε = 1 + (8π e²/V) Σ w r²/ΔE, where r² is the squared dipole as a mean over x, y and z, with e² = 14.400 eV Å, V = 1009.00 Å³ and w each point's weight with its spins. That gives 3.165, against 3.174 from VASP. Up to 18 eV, where both runs are complete, this sum is 3.018 on the coarser mesh and 3.019 on the finer. The table shows how this sum and the oscillator strengths build up with the transitions' energy.

| Up to (eV) | ε₁(0) so far | Electrons' worth of strength |
| --- | --- | --- |
| 5 | 1.085 | 1.40 |
| 6 | 1.186 | 3.80 |
| 7 | 1.451 | 12.01 |
| 8 | 1.734 | 23.69 |
| 9 | 1.976 | 36.33 |
| 10 | 2.112 | 45.22 |
| 11 | 2.212 | 53.34 |
| 12 | 2.312 | 63.07 |
| 14 | 2.629 | 102.53 |
| 16 | 2.874 | 142.45 |
| 18 | 3.019 | 172.83 |
| 20 | 3.086 | 190.22 |
| 22 | 3.124 | 202.50 |
| 24 | 3.141 | 208.85 |
| 26 | 3.148 | 212.09 |
| 28 | 3.151 | 213.66 |
| 30 | 3.152 | 214.04 |
| all | 3.165 | 228.65 |

A complete set of bands would give about the cell's 372 electrons, so 143 are missing, all in transitions above 20.39 eV. One electron's strength at the energy ΔE adds (4π e² ħ²/mV)/ΔE² = 1.37 eV²/ΔE² to the static permittivity. So the permittivity here is too low, by at most 143 × 1.37/20.39² = 0.47, and by less as far as those transitions lie higher.

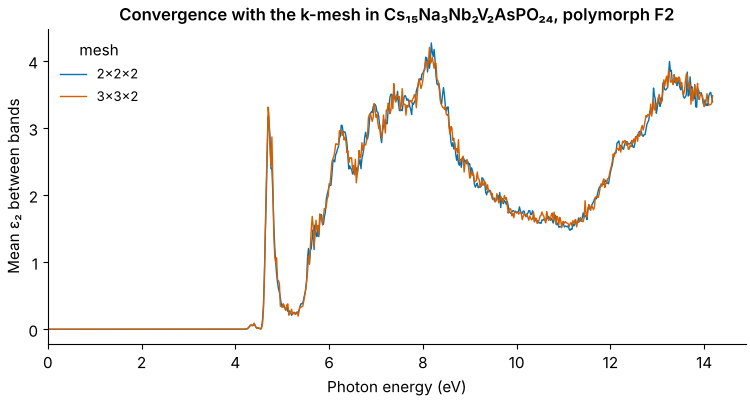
Ordering F2-16 (P1). The mean ε₂ of transitions between bands on each k-mesh, as calculated, with no shift and no further smoothing.

#### The gap

The band edges were sought on the finer mesh and in a further run at the held density, at Γ and at the band edges' own points. These are VASP's levels in eV round the gap, where the edges and the least direct gap lie.

```
 k-point     2 :       0.0000    0.0000    0.0000
  band No.  band energies     occupation
    185       1.9888      2.00000
    186       2.0648      2.00000
    187       6.2531      0.00000
    188       6.2953      0.00000
 k-point     1 :       0.0000    0.0000    0.5000
  band No.  band energies     occupation
    185       1.9875      2.00000
    186       2.0640      2.00000
    187       6.2448      0.00000
    188       6.2938      0.00000
```

So r²SCAN+rVV10 has the valence top at Γ and the conduction bottom at (0, 0, 0.5), and its gap is 6.2448 − 2.0648 = 4.180 eV. The least direct gap is 4.181 eV, at (0, 0, 0.5).

A semilocal functional tends to make gaps too narrow, so the levels were calculated again in the hybrid HSE06. A gap needs fewer k-points than a spectrum does. It was run at 500 eV on a 2×2×1 mesh, with the band edges' own points added at no weight where the mesh lacks them. r²SCAN was run first with the same settings and no rVV10, to give the starting orbitals and a gap to compare with.

```
 k-point     1 :       0.0000    0.0000    0.0000
  band No.  band energies     occupation
    185       2.0119      2.00000
    186       2.0873      2.00000
    187       6.2892      0.00000
    188       6.3242      0.00000
 k-point     5 :       0.0000    0.0000    0.5000
  band No.  band energies     occupation
    185       2.0108      2.00000
    186       2.0867      2.00000
    187       6.2766      0.00000
    188       6.3223      0.00000
```

Its gap is 6.2766 − 2.0873 = 4.189 eV, and its least direct gap among these few points 4.190 eV. The hybrid then took these settings and cycles.

```
ENCUT = 500
NBANDS = 224
GGA = PE
LHFCALC = True
HFSCREEN = 0.20787
PRECFOCK = Fast
```

```
       N       E                     dE             d eps       ncg     rms          rms(c)
DAV:   1    -0.379413571386E+03   -0.37941E+03   -0.85545E+00  3216   0.153E+01    0.473E+01
DAV:   2    -0.379378240150E+03    0.35331E-01   -0.60993E-01  4032   0.544E+00    0.412E+01
DAV:   3    -0.379387347144E+03   -0.91070E-02   -0.98666E-02  4112   0.195E+00    0.322E+01
DAV:   4    -0.379380242487E+03    0.71047E-02   -0.19495E-02  3696   0.691E-01    0.245E+01
DAV:   5    -0.379380225553E+03    0.16934E-04   -0.97287E-03  3136   0.494E-01    0.185E+01
DAV:   6    -0.379380077763E+03    0.14779E-03   -0.13569E-03  1984   0.308E-01    0.140E+01
DAV:   7    -0.379380150182E+03   -0.72420E-04   -0.19025E-03  2064   0.245E-01
   1 F= -.37938015E+03 E0= -.37938015E+03  d E =-.852849E-31
```

These are its levels at every point that was run.

```
 k-point     1 :       0.0000    0.0000    0.0000
  band No.  band energies     occupation
    185       1.2078      2.00000
    186       1.2855      2.00000
    187       6.6238      0.00000
    188       6.7920      0.00000
 k-point     2 :       0.5000    0.0000    0.0000
  band No.  band energies     occupation
    185       1.2057      2.00000
    186       1.2776      2.00000
    187       6.8455      0.00000
    188       6.8636      0.00000
 k-point     3 :       0.0000    0.5000    0.0000
  band No.  band energies     occupation
    185       1.1865      2.00000
    186       1.2211      2.00000
    187       6.8164      0.00000
    188       6.8402      0.00000
 k-point     4 :       0.5000    0.5000    0.0000
  band No.  band energies     occupation
    185       1.1806      2.00000
    186       1.2058      2.00000
    187       6.8677      0.00000
    188       6.8828      0.00000
 k-point     5 :       0.0000    0.0000    0.5000
  band No.  band energies     occupation
    185       1.2065      2.00000
    186       1.2850      2.00000
    187       6.7498      0.00000
    188       6.8121      0.00000
```

The valence top lies at Γ and the conduction bottom at Γ, so the gap is 6.6238 − 1.2855 = 5.338 eV. Among these points the least direct gap is 5.338 eV, at Γ. At the same settings the hybrid thus changes the gap by +1.149 eV. Those settings, with no rVV10, a lower cutoff and fewer points, take the gap from r²SCAN+rVV10's 4.180 to 4.189 eV, which no error bar here covers. Against the gap of the spectrum's own bands, HSE06's lies 5.3383 − 4.1800 = 1.1583 eV higher. Moving all their empty levels up by that puts their least direct gap at 4.181 + 1.158 = 5.34 eV.

For an error bar both were run again on a 1×1×1 mesh. First r²SCAN, then HSE06:

```
 k-point     1 :       0.0000    0.0000    0.0000
  band No.  band energies     occupation
    185       2.0398      2.00000
    186       2.1367      2.00000
    187       6.2949      0.00000
    188       6.3312      0.00000
 k-point     2 :       0.0000    0.0000    0.5000
  band No.  band energies     occupation
    185       2.0388      2.00000
    186       2.1362      2.00000
    187       6.2830      0.00000
    188       6.3281      0.00000
```

```
 k-point     1 :       0.0000    0.0000    0.0000
  band No.  band energies     occupation
    185       1.2275      2.00000
    186       1.3156      2.00000
    187       6.6386      0.00000
    188       6.8054      0.00000
```

Here the gaps are 6.2830 − 2.1367 = 4.146 eV and 6.6386 − 1.3156 = 5.323 eV, so the hybrid's change is +1.177 eV. HSE06's gaps on the two meshes differ by |5.3383 − 5.3230| = 0.0153 eV.

Spin–orbit coupling was left out, since no p, d or f shell of arsenic or a heavier element makes up 5% of either band edge.

#### Which transitions are allowed

A transition's oscillator strength along an axis is f = ΔE |r|² / (ħ²/2m), with r the dipole between its two states, read from VASP's file WAVEDER. It is added up over degenerate levels, for one spin. ħ²/2m is 3.810 eV Å². Here and below, physical constants are CODATA's. V1 is the highest filled band and C1 the lowest empty one. Here a transition counts as allowed if f reaches 0.05 along some axis, as forbidden if it stays under 0.001, and as weak in between. These are the lowest at the points of the further run, among those from at most the 11 highest filled bands to at most the 7 lowest empty ones, with r²SCAN+rVV10's own energies.

At (0, 0, 0.5):

| ΔE (eV) | From | To | r² along x, y, z (Å²) | f along x | f along y | f along z | Kind |
| --- | --- | --- | --- | --- | --- | --- | --- |
| 4.181 | V1 (O p 96%) | C1 (V d 76% and O p 16%) | 0.0000, 0.0002, 0.0001 | 0.0000 | 0.0002 | 0.0001 | forbidden |
| 4.230 | V1 (O p 96%) | C2 (V d 76% and O p 18%) | 0.0000, 0.0000, 0.0002 | 0.0000 | 0.0001 | 0.0002 | forbidden |
| 4.257 | V2 (O p 95%) | C1 (V d 76% and O p 16%) | 0.0001, 0.0022, 0.0004 | 0.0001 | 0.0024 | 0.0005 | weak |
| 4.282 | V1 (O p 96%) | C3 (V d 75% and O p 18%) | 0.0000, 0.0000, 0.0002 | 0.0000 | 0.0000 | 0.0002 | forbidden |
| 4.306 | V2 (O p 95%) | C2 (V d 76% and O p 18%) | 0.0011, 0.0001, 0.0025 | 0.0012 | 0.0001 | 0.0028 | weak |
| 4.311 | V1 (O p 96%) | C4 (V d 76% and O p 18%) | 0.0000, 0.0002, 0.0000 | 0.0000 | 0.0002 | 0.0001 | forbidden |
| 4.339 | V3 (O p 97%) | C1 (V d 76% and O p 16%) | 0.0001, 0.0001, 0.0005 | 0.0001 | 0.0001 | 0.0006 | forbidden |
| 4.359 | V2 (O p 95%) | C3 (V d 75% and O p 18%) | 0.0003, 0.0023, 0.0046 | 0.0003 | 0.0026 | 0.0053 | weak |
| 4.388 | V2 (O p 95%) | C4 (V d 76% and O p 18%) | 0.0009, 0.0039, 0.0007 | 0.0010 | 0.0045 | 0.0008 | weak |
| 4.388 | V3 (O p 97%) | C2 (V d 76% and O p 18%) | 0.0003, 0.0002, 0.0031 | 0.0003 | 0.0003 | 0.0036 | weak |
| 4.440 | V3 (O p 97%) | C3 (V d 75% and O p 18%) | 0.0000, 0.0005, 0.0003 | 0.0000 | 0.0006 | 0.0003 | forbidden |
| 4.469 | V3 (O p 97%) | C4 (V d 76% and O p 18%) | 0.0011, 0.0002, 0.0009 | 0.0014 | 0.0003 | 0.0011 | weak |

At Γ:

| ΔE (eV) | From | To | r² along x, y, z (Å²) | f along x | f along y | f along z | Kind |
| --- | --- | --- | --- | --- | --- | --- | --- |
| 4.188 | V1 (O p 96%) | C1 (V d 71% and O p 16%) | 0.0001, 0.0001, 0.0009 | 0.0001 | 0.0002 | 0.0009 | forbidden |
| 4.231 | V1 (O p 96%) | C2 (V d 76% and O p 17%) | 0.0000, 0.0000, 0.0002 | 0.0000 | 0.0000 | 0.0003 | forbidden |
| 4.264 | V2 (O p 95%) | C1 (V d 71% and O p 16%) | 0.0006, 0.0046, 0.0056 | 0.0006 | 0.0052 | 0.0063 | weak |
| 4.268 | V1 (O p 96%) | C3 (V d 69% and O p 17%) | 0.0001, 0.0000, 0.0003 | 0.0001 | 0.0000 | 0.0003 | forbidden |
| 4.294 | V1 (O p 96%) | C4 (V d 74% and O p 18%) | 0.0000, 0.0000, 0.0006 | 0.0001 | 0.0000 | 0.0006 | forbidden |
| 4.306 | V2 (O p 95%) | C2 (V d 76% and O p 17%) | 0.0017, 0.0005, 0.0007 | 0.0019 | 0.0006 | 0.0008 | weak |
| 4.337 | V1 (O p 96%) | C5 (V d 42%, Cs s 27% and O p 13%) | 0.0003, 0.0010, 0.0009 | 0.0004 | 0.0012 | 0.0010 | weak |
| 4.344 | V2 (O p 95%) | C3 (V d 69% and O p 17%) | 0.0005, 0.0002, 0.0008 | 0.0006 | 0.0002 | 0.0009 | forbidden |
| 4.347 | V3 (O p 97%) | C1 (V d 71% and O p 16%) | 0.0005, 0.0016, 0.0004 | 0.0006 | 0.0018 | 0.0004 | weak |
| 4.370 | V2 (O p 95%) | C4 (V d 74% and O p 18%) | 0.0004, 0.0040, 0.0002 | 0.0005 | 0.0045 | 0.0002 | weak |
| 4.390 | V3 (O p 97%) | C2 (V d 76% and O p 17%) | 0.0012, 0.0000, 0.0001 | 0.0014 | 0.0000 | 0.0001 | weak |
| 4.413 | V2 (O p 95%) | C5 (V d 42%, Cs s 27% and O p 13%) | 0.0000, 0.0000, 0.0007 | 0.0000 | 0.0000 | 0.0008 | forbidden |

The lowest transition, at (0, 0, 0.5), goes from O p 96% to V d 76% and O p 16%. It is forbidden. The lowest allowed one at the points listed lies 0.398 eV higher, at Γ.

#### The spectrum

These are rows of VASP's imaginary part, every 0.1 eV and then every 0.5, on the 3×3×2 mesh, from just under the gap, before any shift.

```
  frequency dependent IMAGINARY DIELECTRIC FUNCTION (independent particle, no local field effects) density-density
     E(ev)      X         Y         Z        XY        YZ        ZX
    3.900000    0.000000    0.000000    0.000000    0.000000    0.000000    0.000000
    4.000000    0.000000    0.000000    0.000000    0.000000    0.000000    0.000000
    4.100000    0.000000    0.000000    0.000000    0.000000    0.000000    0.000000
    4.200000    0.000250    0.000287    0.001060    0.000131   -0.000166   -0.000244
    4.300000    0.023566    0.035264    0.061058   -0.000774   -0.017565   -0.010669
    4.400000    0.083588    0.145883    0.076722   -0.062621   -0.032215    0.018092
    4.500000    0.003151    0.014007    0.021689   -0.001114    0.001411    0.001005
    4.600000    0.197199    0.509174    0.183570    0.095008   -0.019449    0.103069
    4.700000    3.657441    2.749572    2.411984   -1.127053   -0.050339   -0.309585
    4.800000    1.776944    2.599227    3.555420   -0.877628    0.162646   -0.811268
    4.900000    0.841597    0.758362    0.462677    0.406363    0.035737    0.025190
    5.000000    0.393936    0.342742    0.204493    0.032583   -0.013262    0.080928
    5.100000    0.414100    0.478594    0.233986    0.037154   -0.132115    0.004321
    5.200000    0.410630    0.309327    0.225552    0.022466   -0.035286    0.081005
    5.300000    0.249767    0.264824    0.178246    0.028728   -0.031168    0.043359
    5.400000    0.306369    0.324026    0.361636   -0.054908    0.013463    0.050267
    5.500000    0.591211    0.634302    0.707231   -0.052920    0.100208    0.009297
    5.600000    1.082073    1.253386    1.148667    0.038410    0.033857    0.085639
    5.700000    1.791386    1.271060    1.452515   -0.259588   -0.094939    0.153823
    5.800000    1.993221    1.799101    1.842715    0.098797   -0.245125   -0.373582
    5.900000    1.825933    1.535692    2.255296    0.203099   -0.071742    0.056307
    6.000000    2.485741    1.907219    2.319649    0.083939   -0.211462    0.014033
    6.100000    2.810295    2.390281    2.456972    0.135867   -0.069200    0.102262
    6.200000    2.737564    2.603373    2.842161    0.027891   -0.137841   -0.208935
    6.300000    3.194591    3.100749    2.931040   -0.372132   -0.177922    0.116585
    6.400000    2.381223    2.620516    3.186668   -0.146634    0.245980    0.036248
    6.500000    2.279190    2.241977    2.331536   -0.018362    0.190924   -0.011710
    6.600000    2.250359    2.304117    2.331294    0.026054    0.027881   -0.087342
    6.700000    2.852344    2.933705    2.726923   -0.032614    0.211584   -0.438249
    6.800000    2.967730    2.660088    3.021038   -0.138840   -0.018551    0.135050
    6.900000    3.251418    3.221616    3.099899   -0.098382   -0.061682    0.092479
    7.000000    3.164178    3.054087    3.117938    0.114090   -0.158926    0.086351
    7.100000    2.932616    2.818252    3.010016    0.202385    0.178069   -0.167536
    7.200000    2.861199    2.963697    2.835893    0.048047   -0.222082    0.015424
    7.300000    2.841367    3.265807    3.455945   -0.223549   -0.164212   -0.089680
    7.400000    3.400962    3.771965    3.116576   -0.080787   -0.015861   -0.116005
    7.500000    3.389649    3.516068    3.546012   -0.277114    0.114683   -0.044839
    7.600000    3.344850    3.639865    3.019651    0.080839   -0.172016    0.013275
    7.700000    2.971573    3.539623    3.586402   -0.194873   -0.066998    0.112378
    7.800000    3.322743    3.262926    3.550636    0.022943    0.132693    0.091971
    7.900000    3.571533    4.037481    3.727649   -0.022270   -0.019779    0.011562
    8.000000    3.643525    4.000306    3.711062    0.179314    0.137630   -0.160463
    8.100000    3.648109    4.147765    3.605373    0.159733   -0.074491   -0.118778
    8.200000    4.226264    4.444478    3.876345    0.260203    0.161953    0.089137
    8.300000    3.887453    3.795232    3.546967    0.005563    0.107820   -0.042374
    8.400000    3.393617    3.344635    3.501831    0.050950    0.034702    0.003696
    8.500000    3.119829    3.165674    3.203286    0.174363   -0.131220    0.006950
    8.600000    2.987960    3.266321    2.878996    0.151386   -0.028815   -0.094096
    8.700000    2.686041    2.650468    2.674631   -0.004473    0.168450    0.237201
    8.800000    2.538997    2.380224    2.365730    0.056709    0.006112    0.142085
    8.900000    2.680117    2.452116    2.435210   -0.015284    0.096061    0.068496
    9.000000    2.306498    2.111270    2.318466    0.002356    0.081013   -0.014094
    9.100000    2.319552    2.137300    2.307402   -0.103758    0.043313    0.138784
    9.200000    2.157761    2.235216    2.430888    0.068774    0.021667    0.037232
    9.300000    2.111566    2.110960    2.258838   -0.078487    0.026434   -0.014528
    9.400000    2.041165    2.049955    2.023356   -0.032878    0.023839    0.064956
    9.500000    1.815769    1.977721    1.979431   -0.088690    0.044722   -0.001602
    9.600000    1.821339    1.909003    2.068117   -0.069246   -0.029264   -0.008615
    9.700000    1.816728    1.881920    1.950832   -0.050234    0.010095    0.045522
    9.800000    1.722618    1.922517    1.925697   -0.006882    0.025458    0.031848
    9.900000    1.539604    1.638677    1.734931   -0.006336   -0.111971    0.018645
   10.000000    1.684377    1.705017    1.932562    0.031669   -0.133052    0.028293
   10.100000    1.717540    1.705180    1.759480   -0.014977   -0.097515   -0.076369
   10.200000    1.606723    1.720659    1.756813    0.036421   -0.034258   -0.103090
   10.300000    1.551128    1.721247    1.700225   -0.082099   -0.002433   -0.006400
   10.400000    1.653692    1.723256    1.615184   -0.083013   -0.051274   -0.021283
   10.500000    1.843544    1.593928    1.665123   -0.072633   -0.033856    0.011481
   10.600000    1.656396    1.596522    1.627842    0.002347   -0.062601   -0.052261
   10.700000    1.594742    1.774574    1.734861    0.005739   -0.184238   -0.018139
   10.800000    1.819480    1.637628    1.906757   -0.139284    0.014621   -0.081505
   10.900000    1.520830    1.529896    1.468064   -0.123610   -0.022432    0.046306
   11.000000    1.605025    1.605042    1.586723   -0.063505   -0.003919   -0.034336
   11.100000    1.698396    1.474072    1.501303    0.013870   -0.006352   -0.007014
   11.200000    1.862197    1.590019    1.513918   -0.009055   -0.074258   -0.025649
   11.300000    1.732533    1.614383    1.575090    0.080642   -0.110904   -0.097063
   11.400000    1.750809    1.570211    1.501302   -0.102285   -0.031050   -0.032889
   11.500000    1.820908    1.658340    1.562901   -0.125600   -0.064705    0.000449
   11.600000    2.082035    1.816456    1.726970   -0.137010    0.017880   -0.012055
   11.700000    2.128372    1.885233    1.905508   -0.075217    0.006868   -0.054094
   11.800000    2.418033    2.111787    1.994157   -0.033033   -0.107369   -0.016909
   11.900000    2.428060    2.115622    2.047491    0.104137   -0.177778   -0.026903
   12.000000    2.462813    2.382338    2.303762    0.027260   -0.034258   -0.032939
   12.100000    2.747397    2.611539    2.586277    0.131278   -0.062340   -0.091043
   12.200000    2.903536    2.769942    2.671859   -0.022629   -0.180049   -0.125779
   12.300000    3.139511    2.635050    2.805496   -0.047997   -0.038429   -0.241480
   12.400000    2.858237    2.442732    2.634754   -0.056110   -0.027331   -0.116080
   12.500000    2.998625    2.640413    2.894259    0.004697    0.006943   -0.192337
   12.600000    3.097066    2.982511    2.851736    0.004555    0.204882   -0.210391
   12.700000    2.951555    2.870334    2.890242   -0.095625    0.197787   -0.309427
   12.800000    3.220732    3.163573    3.320556   -0.092529    0.071295   -0.238765
   12.900000    3.358282    3.127088    3.374452    0.190066    0.129619    0.109944
   13.000000    3.301942    3.385772    3.440102    0.106138    0.282820    0.113363
   13.100000    3.372332    3.167383    3.588710    0.055428    0.252921    0.017427
   13.200000    3.860896    3.830112    3.950186   -0.009000    0.278180    0.096295
   13.300000    3.795508    3.724113    3.507215    0.231718    0.242262    0.041036
   13.400000    3.461974    3.907261    3.539040    0.246975    0.127734    0.103693
   13.500000    3.677566    3.450155    3.713552   -0.026626    0.282402    0.184867
   13.600000    3.936354    4.022755    3.542885    0.135390    0.275523    0.012849
   13.700000    3.717375    3.871103    3.519863    0.049216    0.137198    0.126104
   13.800000    3.486606    4.066372    3.324131    0.011317    0.167208   -0.115216
   13.900000    3.421541    3.228971    3.578316    0.066235    0.207057    0.068561
   14.000000    3.400625    3.263862    3.216424    0.039983   -0.148698    0.187367
   14.100000    3.460290    3.041579    3.537425    0.128450   -0.079610    0.051713
   14.500000    2.978956    3.256645    3.295191    0.070971   -0.137211    0.050445
   15.000000    2.726092    2.958831    3.071805   -0.017377   -0.100794   -0.090705
   15.500000    2.674732    2.610964    2.614504   -0.026357   -0.060155    0.072393
   16.000000    2.516097    2.460076    2.392302   -0.176144   -0.014044   -0.056759
   16.500000    2.173957    2.208719    2.287895   -0.052515   -0.005485   -0.111169
   17.000000    1.868104    2.027470    2.039729    0.052323   -0.023877   -0.004573
   17.500000    1.490611    1.574461    1.512463   -0.026328    0.045112    0.022488
   18.000000    1.263345    1.409762    1.361409   -0.041260    0.061135    0.054134
   18.500000    1.127991    1.084443    1.119749   -0.006147   -0.010551    0.038063
   19.000000    1.022133    0.970521    1.011110   -0.016375    0.000012   -0.022668
   19.500000    0.826453    0.769065    0.814862   -0.013748    0.003516    0.076735
   20.000000    0.749832    0.782439    0.756845   -0.028555    0.014960    0.024991
```

Every transition under 30 eV was moved up by the 1.158 eV that brings the gap to HSE06's, with its dipole kept, and ε₁ was found again. That takes the mean static permittivity from 3.17 to 2.94, with principal values from 2.93 to 2.95.

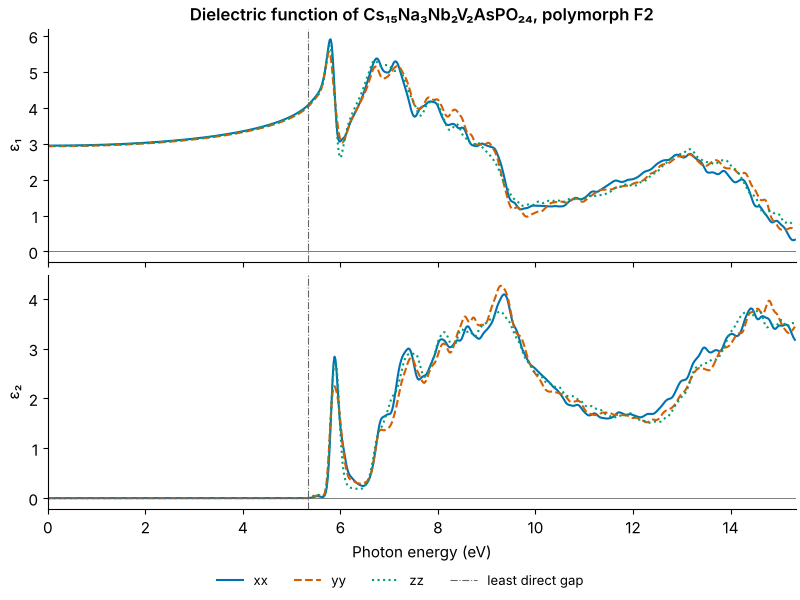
Ordering F2-16 (P1). The real (top) and imaginary (bottom) diagonal parts of the dielectric tensor from independent transitions in r²SCAN+rVV10, moved up by 1.16 eV to HSE06's gap, smoothed by 0.05 eV.

The table gives the tensor that results, in the axes above, each value as a mean over 0.02 eV. The complex index is n + ik = √ε, the absorption coefficient is α = 4πk/λ, and the reflectance face on is |(√ε − 1)/(√ε + 1)|². In the table n, k and α are those of the mean of the tensor's diagonal, and R is the mean over its three principal polarisations.

| Energy (eV) | ε₁ xx | ε₁ yy | ε₁ zz | ε₁ xy | ε₁ xz | ε₁ yz | ε₂ xx | ε₂ yy | ε₂ zz | ε₂ xy | ε₂ xz | ε₂ yz | n | k | α (1/µm) | R (%) |
| --- | --- | --- | --- | --- | --- | --- | --- | --- | --- | --- | --- | --- | --- | --- | --- | --- |
| 0.0 | 2.95 | 2.93 | 2.94 | 0.00 | 0.00 | 0.00 | 0.00 | 0.00 | 0.00 | 0.00 | 0.00 | 0.00 | 1.714 | 0.000 | 0.00 | 6.9 |
| 0.5 | 2.95 | 2.93 | 2.94 | 0.00 | 0.00 | 0.00 | 0.00 | 0.00 | 0.00 | 0.00 | 0.00 | 0.00 | 1.715 | 0.000 | 0.00 | 6.9 |
| 1.0 | 2.97 | 2.95 | 2.96 | 0.00 | 0.00 | 0.00 | 0.00 | 0.00 | 0.00 | 0.00 | 0.00 | 0.00 | 1.720 | 0.000 | 0.00 | 7.0 |
| 1.5 | 2.99 | 2.97 | 2.98 | 0.00 | 0.00 | 0.00 | 0.00 | 0.00 | 0.00 | 0.00 | 0.00 | 0.00 | 1.727 | 0.000 | 0.00 | 7.1 |
| 2.0 | 3.03 | 3.01 | 3.02 | 0.00 | 0.00 | 0.00 | 0.00 | 0.00 | 0.00 | 0.00 | 0.00 | 0.00 | 1.737 | 0.000 | 0.00 | 7.3 |
| 2.5 | 3.08 | 3.06 | 3.07 | 0.00 | 0.00 | 0.00 | 0.00 | 0.00 | 0.00 | 0.00 | 0.00 | 0.00 | 1.751 | 0.000 | 0.00 | 7.5 |
| 3.0 | 3.14 | 3.12 | 3.13 | 0.00 | 0.00 | 0.00 | 0.00 | 0.00 | 0.00 | 0.00 | 0.00 | 0.00 | 1.770 | 0.000 | 0.00 | 7.7 |
| 3.5 | 3.23 | 3.21 | 3.22 | 0.00 | 0.00 | 0.00 | 0.00 | 0.00 | 0.00 | 0.00 | 0.00 | 0.00 | 1.794 | 0.000 | 0.00 | 8.1 |
| 4.0 | 3.35 | 3.32 | 3.33 | 0.00 | 0.00 | -0.01 | 0.00 | 0.00 | 0.00 | 0.00 | 0.00 | 0.00 | 1.826 | 0.000 | 0.00 | 8.5 |
| 4.4 | 3.47 | 3.44 | 3.46 | 0.00 | 0.00 | -0.01 | 0.00 | 0.00 | 0.00 | 0.00 | 0.00 | 0.00 | 1.860 | 0.000 | 0.00 | 9.0 |
| 4.5 | 3.51 | 3.48 | 3.50 | 0.00 | 0.00 | -0.01 | 0.00 | 0.00 | 0.00 | 0.00 | 0.00 | 0.00 | 1.870 | 0.000 | 0.00 | 9.2 |
| 4.6 | 3.55 | 3.52 | 3.54 | 0.00 | 0.00 | -0.01 | 0.00 | 0.00 | 0.00 | 0.00 | 0.00 | 0.00 | 1.881 | 0.000 | 0.00 | 9.3 |
| 4.7 | 3.60 | 3.56 | 3.58 | 0.00 | 0.00 | -0.01 | 0.00 | 0.00 | 0.00 | 0.00 | 0.00 | 0.00 | 1.892 | 0.000 | 0.00 | 9.5 |
| 4.8 | 3.65 | 3.61 | 3.63 | 0.00 | 0.00 | -0.01 | 0.00 | 0.00 | 0.00 | 0.00 | 0.00 | 0.00 | 1.905 | 0.000 | 0.00 | 9.7 |
| 4.9 | 3.70 | 3.67 | 3.68 | 0.00 | 0.00 | -0.01 | 0.00 | 0.00 | 0.00 | 0.00 | 0.00 | 0.00 | 1.920 | 0.000 | 0.00 | 9.9 |
| 5.0 | 3.77 | 3.73 | 3.75 | 0.00 | 0.00 | -0.01 | 0.00 | 0.00 | 0.00 | 0.00 | 0.00 | 0.00 | 1.936 | 0.000 | 0.00 | 10.2 |
| 5.1 | 3.84 | 3.80 | 3.82 | -0.01 | 0.00 | -0.01 | 0.00 | 0.00 | 0.00 | 0.00 | 0.00 | 0.00 | 1.954 | 0.000 | 0.00 | 10.4 |
| 5.2 | 3.92 | 3.88 | 3.90 | -0.01 | 0.00 | -0.01 | 0.00 | 0.00 | 0.00 | 0.00 | 0.00 | 0.00 | 1.975 | 0.000 | 0.00 | 10.7 |
| 5.3 | 4.02 | 3.98 | 4.00 | -0.01 | 0.00 | -0.01 | 0.00 | 0.00 | 0.00 | 0.00 | 0.00 | 0.00 | 2.001 | 0.000 | 0.00 | 11.1 |
| 5.4 | 4.16 | 4.12 | 4.15 | -0.01 | 0.00 | -0.02 | 0.00 | 0.00 | 0.01 | 0.00 | 0.00 | 0.00 | 2.035 | 0.001 | 0.05 | 11.6 |
| 5.5 | 4.32 | 4.26 | 4.28 | -0.03 | 0.02 | 0.00 | 0.05 | 0.05 | 0.10 | 0.00 | -0.01 | -0.02 | 2.070 | 0.015 | 0.86 | 12.2 |
| 5.6 | 4.52 | 4.43 | 4.47 | -0.01 | 0.02 | 0.01 | 0.01 | 0.03 | 0.04 | 0.01 | 0.00 | 0.00 | 2.115 | 0.007 | 0.40 | 12.8 |
| 5.7 | 5.04 | 5.01 | 4.99 | -0.02 | 0.06 | -0.01 | 0.00 | 0.00 | 0.00 | 0.00 | 0.00 | 0.00 | 2.239 | 0.001 | 0.04 | 14.6 |
| 5.8 | 6.39 | 6.10 | 6.39 | -0.25 | -0.02 | -0.03 | 1.13 | 1.77 | 1.64 | 0.42 | 0.45 | 0.11 | 2.526 | 0.300 | 17.62 | 19.4 |
| 5.9 | 3.08 | 3.94 | 4.01 | 0.14 | -0.09 | -0.24 | 3.13 | 1.81 | 3.05 | -0.50 | -0.01 | -0.37 | 2.027 | 0.656 | 39.25 | 15.8 |
| 6.0 | 3.16 | 2.88 | 2.35 | 0.86 | 0.27 | 0.14 | 1.16 | 1.29 | 0.78 | -0.18 | 0.23 | 0.22 | 1.702 | 0.317 | 19.25 | 8.2 |
| 6.1 | 2.95 | 3.12 | 3.24 | -0.17 | 0.00 | -0.13 | 1.03 | 0.68 | 0.24 | 0.56 | 0.16 | 0.06 | 1.771 | 0.184 | 11.40 | 8.6 |
| 6.2 | 3.57 | 3.63 | 3.70 | -0.03 | -0.08 | -0.05 | 0.54 | 0.34 | 0.20 | 0.02 | 0.06 | -0.03 | 1.909 | 0.093 | 5.87 | 9.9 |
| 6.3 | 3.81 | 3.81 | 3.98 | -0.02 | -0.03 | 0.04 | 0.27 | 0.21 | 0.15 | 0.00 | 0.05 | -0.02 | 1.966 | 0.054 | 3.43 | 10.6 |
| 6.4 | 4.15 | 4.12 | 4.30 | 0.01 | -0.04 | 0.00 | 0.27 | 0.28 | 0.16 | -0.02 | 0.06 | -0.01 | 2.048 | 0.058 | 3.77 | 11.9 |
| 6.5 | 4.51 | 4.43 | 4.65 | 0.00 | -0.03 | 0.00 | 0.18 | 0.25 | 0.18 | 0.01 | 0.02 | -0.04 | 2.129 | 0.048 | 3.15 | 13.0 |
| 6.6 | 4.93 | 4.79 | 5.02 | 0.04 | -0.05 | 0.04 | 0.35 | 0.31 | 0.40 | -0.03 | 0.04 | 0.02 | 2.218 | 0.079 | 5.30 | 14.4 |
| 6.7 | 5.36 | 5.25 | 5.43 | 0.11 | -0.03 | -0.03 | 0.78 | 0.79 | 1.05 | 0.09 | -0.21 | 0.05 | 2.320 | 0.188 | 12.78 | 16.1 |
| 6.8 | 5.29 | 4.88 | 5.08 | 0.00 | -0.02 | -0.06 | 1.86 | 1.50 | 1.66 | 0.28 | 0.27 | -0.02 | 2.284 | 0.366 | 25.23 | 16.3 |
| 6.9 | 4.91 | 4.72 | 5.21 | 0.11 | -0.30 | -0.03 | 1.60 | 1.24 | 1.61 | 0.14 | 0.07 | -0.13 | 2.248 | 0.330 | 23.07 | 15.6 |
| 7.0 | 4.72 | 4.86 | 5.22 | 0.05 | 0.08 | 0.04 | 1.66 | 1.42 | 1.83 | 0.14 | -0.08 | 0.05 | 2.250 | 0.364 | 25.80 | 15.9 |
| 7.1 | 5.33 | 5.15 | 4.96 | -0.01 | -0.08 | -0.04 | 1.87 | 1.67 | 1.99 | 0.12 | 0.01 | -0.07 | 2.304 | 0.400 | 28.76 | 16.8 |
| 7.2 | 5.19 | 5.28 | 5.12 | -0.05 | -0.09 | -0.01 | 2.65 | 2.06 | 2.29 | 0.19 | -0.07 | -0.17 | 2.334 | 0.500 | 36.51 | 17.9 |
| 7.3 | 4.72 | 4.91 | 4.83 | -0.12 | -0.12 | 0.10 | 3.03 | 2.44 | 2.82 | -0.08 | -0.24 | -0.02 | 2.277 | 0.607 | 44.92 | 18.0 |
| 7.4 | 4.25 | 4.62 | 4.40 | -0.18 | 0.17 | 0.08 | 3.15 | 2.82 | 2.87 | -0.01 | 0.07 | -0.11 | 2.207 | 0.668 | 50.09 | 17.8 |
| 7.5 | 3.73 | 4.04 | 4.24 | 0.02 | -0.11 | 0.26 | 2.76 | 2.92 | 2.90 | -0.02 | 0.02 | -0.08 | 2.112 | 0.677 | 51.46 | 16.7 |
| 7.6 | 3.97 | 4.05 | 3.81 | -0.04 | -0.06 | 0.04 | 2.32 | 2.54 | 2.82 | -0.04 | -0.08 | 0.13 | 2.079 | 0.615 | 47.37 | 15.7 |
| 7.7 | 4.09 | 4.04 | 3.88 | 0.05 | -0.04 | -0.04 | 2.46 | 2.15 | 2.35 | 0.03 | -0.05 | 0.11 | 2.077 | 0.559 | 43.64 | 15.1 |
| 7.8 | 4.16 | 4.33 | 4.23 | -0.09 | -0.13 | 0.04 | 2.70 | 2.49 | 2.78 | 0.01 | -0.18 | 0.31 | 2.150 | 0.618 | 48.86 | 16.5 |
| 7.9 | 4.12 | 4.20 | 4.20 | -0.02 | 0.32 | -0.15 | 2.85 | 2.61 | 2.78 | -0.19 | -0.19 | 0.16 | 2.141 | 0.641 | 51.33 | 16.7 |
| 8.0 | 4.18 | 4.33 | 4.18 | 0.06 | 0.01 | -0.22 | 3.29 | 2.85 | 3.37 | -0.14 | 0.23 | -0.02 | 2.181 | 0.726 | 58.86 | 18.1 |
| 8.1 | 3.82 | 4.03 | 3.89 | 0.22 | -0.03 | -0.11 | 3.17 | 2.96 | 3.41 | 0.01 | 0.07 | -0.23 | 2.116 | 0.751 | 61.62 | 17.6 |
| 8.2 | 3.45 | 3.57 | 3.41 | 0.07 | -0.05 | 0.11 | 2.99 | 2.90 | 3.31 | 0.05 | -0.13 | 0.08 | 2.014 | 0.761 | 63.26 | 16.6 |
| 8.3 | 3.64 | 4.02 | 3.62 | -0.04 | 0.17 | -0.28 | 3.08 | 2.96 | 2.99 | 0.19 | -0.11 | -0.21 | 2.070 | 0.726 | 61.12 | 16.8 |
| 8.4 | 3.39 | 3.96 | 3.67 | -0.29 | 0.00 | -0.11 | 3.26 | 3.41 | 3.15 | -0.20 | 0.07 | -0.33 | 2.072 | 0.789 | 67.20 | 17.6 |
| 8.5 | 3.50 | 3.85 | 3.15 | -0.01 | 0.08 | 0.30 | 3.28 | 3.64 | 3.49 | -0.22 | 0.01 | -0.18 | 2.053 | 0.845 | 72.78 | 18.2 |
| 8.6 | 3.30 | 3.17 | 3.24 | 0.09 | -0.05 | 0.18 | 3.52 | 3.63 | 3.33 | -0.28 | -0.06 | 0.12 | 1.999 | 0.873 | 76.14 | 18.1 |
| 8.7 | 3.00 | 3.55 | 2.95 | 0.22 | 0.05 | -0.07 | 3.31 | 3.51 | 3.27 | -0.23 | -0.07 | -0.02 | 1.973 | 0.852 | 75.16 | 17.5 |
| 8.8 | 2.90 | 2.92 | 3.10 | 0.07 | 0.11 | 0.13 | 3.14 | 3.19 | 3.29 | 0.07 | 0.11 | -0.16 | 1.916 | 0.837 | 74.64 | 16.7 |
| 8.9 | 3.14 | 2.89 | 2.80 | 0.05 | -0.05 | 0.18 | 3.31 | 3.47 | 3.44 | -0.20 | 0.04 | 0.10 | 1.930 | 0.883 | 79.63 | 17.6 |
| 9.0 | 2.93 | 2.92 | 2.62 | 0.19 | -0.11 | 0.05 | 3.40 | 3.49 | 3.46 | -0.05 | 0.06 | 0.12 | 1.908 | 0.904 | 82.48 | 17.7 |
| 9.1 | 2.80 | 2.90 | 2.48 | 0.22 | -0.17 | 0.04 | 3.51 | 3.86 | 3.59 | 0.36 | -0.03 | 0.29 | 1.909 | 0.957 | 88.24 | 18.5 |
| 9.2 | 2.85 | 2.78 | 2.41 | 0.15 | 0.05 | -0.05 | 3.93 | 4.02 | 3.81 | 0.10 | -0.29 | 0.06 | 1.927 | 1.017 | 94.82 | 19.7 |
| 9.3 | 2.50 | 2.09 | 2.03 | 0.01 | 0.14 | 0.07 | 4.24 | 4.36 | 3.95 | 0.18 | -0.13 | -0.03 | 1.862 | 1.123 | 105.88 | 21.2 |
| 9.4 | 1.86 | 1.69 | 1.79 | 0.00 | 0.08 | -0.03 | 4.05 | 4.14 | 3.51 | 0.20 | 0.05 | 0.19 | 1.742 | 1.119 | 106.62 | 20.5 |
| 9.5 | 1.40 | 1.16 | 1.44 | 0.01 | 0.01 | 0.01 | 3.51 | 3.85 | 3.53 | 0.25 | 0.07 | -0.03 | 1.613 | 1.125 | 108.36 | 20.3 |
| 9.6 | 1.43 | 1.25 | 1.40 | 0.01 | 0.01 | -0.16 | 3.45 | 3.31 | 3.16 | 0.09 | -0.06 | 0.10 | 1.571 | 1.053 | 102.43 | 18.6 |
| 9.7 | 1.12 | 1.11 | 1.19 | -0.07 | 0.09 | 0.06 | 3.05 | 3.37 | 3.15 | 0.17 | 0.00 | -0.20 | 1.505 | 1.060 | 104.17 | 18.6 |
| 9.8 | 1.18 | 0.91 | 1.26 | -0.18 | 0.19 | 0.11 | 2.85 | 2.90 | 2.71 | 0.08 | -0.03 | -0.07 | 1.440 | 0.979 | 97.26 | 16.8 |
| 9.9 | 1.30 | 1.13 | 1.35 | -0.11 | -0.04 | -0.05 | 2.59 | 2.66 | 2.69 | 0.10 | 0.21 | 0.04 | 1.448 | 0.914 | 91.72 | 15.2 |
| 10.0 | 1.27 | 1.11 | 1.41 | -0.14 | -0.03 | 0.01 | 2.65 | 2.53 | 2.50 | -0.04 | 0.06 | -0.02 | 1.434 | 0.892 | 90.45 | 14.7 |
| 10.1 | 1.26 | 1.12 | 1.38 | -0.09 | -0.13 | -0.07 | 2.53 | 2.47 | 2.57 | -0.05 | -0.03 | -0.03 | 1.428 | 0.885 | 90.59 | 14.5 |
| 10.2 | 1.27 | 1.24 | 1.42 | -0.08 | 0.03 | -0.05 | 2.50 | 2.22 | 2.34 | 0.09 | 0.00 | 0.02 | 1.415 | 0.833 | 86.07 | 13.3 |
| 10.3 | 1.33 | 1.42 | 1.47 | -0.04 | -0.11 | -0.02 | 2.36 | 2.08 | 2.24 | -0.02 | 0.07 | 0.00 | 1.422 | 0.784 | 81.82 | 12.3 |
| 10.4 | 1.39 | 1.39 | 1.41 | -0.11 | -0.10 | -0.08 | 2.21 | 2.12 | 2.15 | -0.01 | -0.03 | -0.01 | 1.409 | 0.766 | 80.73 | 11.8 |
| 10.5 | 1.25 | 1.35 | 1.36 | -0.02 | 0.02 | 0.00 | 2.07 | 2.12 | 2.32 | -0.11 | -0.15 | 0.01 | 1.388 | 0.781 | 83.09 | 12.0 |
| 10.6 | 1.22 | 1.38 | 1.42 | -0.09 | -0.01 | -0.03 | 1.95 | 2.12 | 2.08 | 0.01 | 0.01 | 0.13 | 1.376 | 0.744 | 79.93 | 11.2 |
| 10.7 | 1.43 | 1.41 | 1.48 | -0.02 | 0.00 | -0.10 | 1.86 | 1.88 | 1.97 | -0.08 | 0.04 | -0.01 | 1.383 | 0.688 | 74.63 | 10.1 |
| 10.8 | 1.56 | 1.53 | 1.45 | -0.01 | 0.01 | -0.09 | 1.81 | 1.93 | 2.06 | -0.02 | -0.01 | 0.02 | 1.408 | 0.686 | 75.09 | 10.2 |
| 10.9 | 1.44 | 1.47 | 1.51 | 0.02 | -0.03 | -0.10 | 1.99 | 2.02 | 1.96 | -0.04 | 0.03 | -0.06 | 1.405 | 0.708 | 78.26 | 10.6 |
| 11.0 | 1.55 | 1.39 | 1.51 | 0.02 | -0.05 | -0.08 | 1.78 | 1.75 | 1.82 | -0.02 | 0.02 | 0.00 | 1.379 | 0.647 | 72.11 | 9.3 |
| 11.1 | 1.61 | 1.51 | 1.62 | 0.01 | -0.03 | -0.04 | 1.59 | 1.67 | 1.75 | 0.00 | 0.01 | -0.08 | 1.392 | 0.600 | 67.51 | 8.5 |
| 11.2 | 1.70 | 1.59 | 1.52 | -0.07 | -0.07 | -0.03 | 1.70 | 1.65 | 1.81 | -0.06 | 0.00 | -0.14 | 1.407 | 0.611 | 69.37 | 8.8 |
| 11.3 | 1.69 | 1.74 | 1.65 | 0.00 | -0.09 | 0.03 | 1.59 | 1.65 | 1.81 | 0.03 | -0.04 | -0.05 | 1.428 | 0.589 | 67.51 | 8.5 |
| 11.4 | 1.74 | 1.71 | 1.53 | -0.08 | 0.04 | 0.01 | 1.61 | 1.71 | 1.68 | 0.00 | -0.03 | -0.07 | 1.416 | 0.588 | 67.92 | 8.4 |
| 11.5 | 1.88 | 1.82 | 1.65 | -0.04 | -0.05 | 0.00 | 1.59 | 1.73 | 1.66 | 0.01 | -0.02 | -0.05 | 1.453 | 0.571 | 66.51 | 8.4 |
| 11.6 | 1.95 | 1.74 | 1.69 | -0.05 | 0.01 | 0.04 | 1.62 | 1.60 | 1.52 | -0.12 | -0.02 | -0.02 | 1.447 | 0.547 | 64.26 | 7.9 |
| 11.7 | 1.98 | 1.78 | 1.78 | 0.07 | -0.01 | -0.01 | 1.77 | 1.75 | 1.72 | -0.10 | -0.01 | -0.02 | 1.481 | 0.589 | 69.90 | 8.9 |
| 11.8 | 1.96 | 1.87 | 1.86 | -0.01 | -0.02 | -0.02 | 1.76 | 1.78 | 1.71 | -0.10 | -0.05 | -0.06 | 1.496 | 0.585 | 69.92 | 8.9 |
| 11.9 | 2.02 | 1.88 | 1.91 | -0.04 | 0.01 | 0.10 | 1.73 | 1.67 | 1.73 | -0.03 | -0.04 | -0.02 | 1.503 | 0.569 | 68.63 | 8.8 |
| 12.0 | 2.04 | 1.92 | 1.82 | 0.01 | 0.04 | 0.04 | 1.61 | 1.53 | 1.58 | -0.08 | -0.02 | 0.00 | 1.486 | 0.530 | 64.50 | 8.0 |
| 12.1 | 2.05 | 1.84 | 1.83 | 0.08 | -0.04 | -0.02 | 1.67 | 1.62 | 1.55 | -0.06 | 0.06 | -0.04 | 1.485 | 0.544 | 66.66 | 8.2 |
| 12.2 | 2.22 | 1.98 | 1.92 | 0.09 | -0.03 | -0.01 | 1.64 | 1.57 | 1.61 | 0.01 | -0.02 | -0.07 | 1.521 | 0.527 | 65.13 | 8.3 |
| 12.3 | 2.25 | 2.12 | 2.06 | 0.04 | -0.03 | -0.01 | 1.70 | 1.55 | 1.48 | 0.04 | -0.06 | -0.01 | 1.550 | 0.508 | 63.39 | 8.3 |
| 12.4 | 2.34 | 2.18 | 2.15 | 0.02 | -0.04 | -0.03 | 1.68 | 1.67 | 1.53 | 0.06 | -0.03 | -0.07 | 1.577 | 0.516 | 64.88 | 8.7 |
| 12.5 | 2.48 | 2.30 | 2.23 | -0.09 | 0.03 | 0.04 | 1.76 | 1.57 | 1.58 | 0.02 | -0.06 | -0.12 | 1.611 | 0.508 | 64.40 | 8.9 |
| 12.6 | 2.62 | 2.51 | 2.50 | -0.07 | 0.03 | 0.02 | 1.82 | 1.70 | 1.54 | -0.10 | 0.00 | -0.08 | 1.673 | 0.504 | 64.35 | 9.6 |
| 12.7 | 2.53 | 2.45 | 2.47 | 0.04 | -0.06 | 0.09 | 2.06 | 1.85 | 1.64 | -0.28 | -0.02 | 0.00 | 1.671 | 0.553 | 71.21 | 10.2 |
| 12.8 | 2.60 | 2.53 | 2.64 | 0.12 | -0.05 | 0.00 | 1.91 | 1.75 | 1.70 | -0.03 | -0.03 | 0.01 | 1.693 | 0.527 | 68.42 | 10.1 |
| 12.9 | 2.70 | 2.67 | 2.64 | 0.12 | -0.01 | 0.01 | 2.17 | 1.87 | 1.87 | -0.06 | 0.01 | 0.04 | 1.730 | 0.569 | 74.39 | 11.0 |
| 13.0 | 2.63 | 2.65 | 2.73 | 0.17 | -0.06 | -0.02 | 2.38 | 2.12 | 2.13 | 0.05 | -0.05 | -0.13 | 1.751 | 0.631 | 83.15 | 12.1 |
| 13.1 | 2.64 | 2.71 | 2.84 | 0.07 | -0.06 | 0.12 | 2.37 | 2.20 | 2.17 | 0.14 | -0.04 | -0.11 | 1.770 | 0.634 | 84.24 | 12.4 |
| 13.2 | 2.76 | 2.71 | 2.89 | 0.08 | -0.14 | 0.09 | 2.66 | 2.43 | 2.45 | 0.12 | -0.12 | -0.06 | 1.809 | 0.695 | 92.93 | 13.6 |
| 13.3 | 2.59 | 2.55 | 2.64 | -0.04 | -0.08 | 0.10 | 2.84 | 2.54 | 2.71 | 0.10 | -0.23 | -0.08 | 1.779 | 0.758 | 102.18 | 14.2 |
| 13.4 | 2.62 | 2.40 | 2.60 | -0.09 | -0.06 | 0.15 | 2.91 | 2.60 | 2.67 | 0.07 | -0.16 | -0.11 | 1.770 | 0.770 | 104.63 | 14.4 |
| 13.5 | 2.17 | 2.37 | 2.49 | -0.02 | 0.06 | 0.18 | 2.96 | 2.61 | 2.66 | 0.01 | -0.15 | -0.02 | 1.725 | 0.796 | 108.92 | 14.4 |
| 13.6 | 2.22 | 2.49 | 2.52 | 0.01 | 0.03 | 0.19 | 2.87 | 2.57 | 2.76 | -0.09 | -0.18 | 0.01 | 1.740 | 0.785 | 108.19 | 14.4 |
| 13.7 | 2.18 | 2.58 | 2.41 | 0.02 | 0.04 | 0.28 | 3.06 | 2.81 | 2.76 | -0.01 | -0.14 | 0.04 | 1.750 | 0.821 | 113.96 | 15.1 |
| 13.8 | 2.20 | 2.51 | 2.56 | -0.06 | 0.06 | 0.10 | 2.81 | 3.02 | 2.89 | -0.07 | -0.25 | 0.24 | 1.761 | 0.825 | 115.46 | 15.2 |
| 13.9 | 2.29 | 2.32 | 2.60 | 0.05 | 0.19 | 0.02 | 3.22 | 3.07 | 3.06 | -0.18 | -0.21 | 0.17 | 1.781 | 0.876 | 123.36 | 16.2 |
| 14.0 | 2.11 | 2.35 | 2.40 | 0.17 | 0.46 | 0.00 | 3.30 | 3.02 | 3.31 | -0.12 | -0.23 | 0.10 | 1.765 | 0.909 | 129.02 | 16.9 |
| 14.1 | 1.83 | 2.14 | 2.28 | 0.11 | 0.33 | 0.13 | 3.21 | 3.23 | 3.37 | 0.20 | 0.15 | 0.00 | 1.727 | 0.948 | 135.41 | 17.2 |
| 14.2 | 1.95 | 2.06 | 2.12 | 0.04 | 0.18 | 0.20 | 3.31 | 3.42 | 3.76 | -0.03 | -0.02 | 0.00 | 1.745 | 1.002 | 144.17 | 18.3 |
| 14.3 | 1.91 | 2.27 | 1.89 | 0.11 | 0.22 | 0.19 | 3.79 | 3.47 | 3.89 | 0.03 | 0.16 | 0.07 | 1.769 | 1.050 | 152.14 | 19.4 |
| 14.4 | 1.73 | 2.00 | 1.61 | 0.15 | 0.25 | 0.03 | 3.96 | 3.85 | 3.75 | 0.14 | 0.24 | 0.19 | 1.736 | 1.111 | 162.12 | 20.4 |
| 14.5 | 1.14 | 1.84 | 1.64 | 0.06 | 0.13 | 0.01 | 3.69 | 3.61 | 3.69 | 0.18 | 0.11 | 0.14 | 1.661 | 1.102 | 161.93 | 20.0 |
| 14.6 | 1.39 | 1.36 | 1.26 | -0.11 | 0.16 | -0.01 | 3.55 | 3.72 | 3.82 | 0.01 | 0.22 | 0.26 | 1.623 | 1.139 | 168.58 | 20.6 |
| 14.7 | 0.94 | 1.52 | 0.90 | 0.03 | -0.06 | -0.08 | 3.56 | 3.62 | 3.45 | 0.04 | 0.18 | 0.18 | 1.554 | 1.139 | 169.77 | 20.6 |
| 14.8 | 0.72 | 1.03 | 1.14 | -0.08 | 0.04 | -0.14 | 3.66 | 4.09 | 3.60 | 0.11 | 0.28 | 0.24 | 1.560 | 1.213 | 181.91 | 22.2 |
| 14.9 | 0.80 | 0.93 | 1.06 | -0.08 | -0.06 | -0.10 | 3.34 | 3.76 | 3.60 | 0.02 | 0.05 | 0.04 | 1.519 | 1.174 | 177.36 | 21.4 |
| 15.0 | 0.78 | 0.64 | 1.22 | 0.01 | 0.09 | -0.16 | 3.59 | 3.61 | 3.52 | -0.01 | 0.13 | 0.16 | 1.509 | 1.183 | 179.92 | 21.6 |
| 15.1 | 0.78 | 0.58 | 0.70 | 0.05 | 0.11 | -0.24 | 3.46 | 3.43 | 3.57 | 0.05 | 0.14 | 0.11 | 1.457 | 1.197 | 183.21 | 22.0 |
| 15.2 | 0.42 | 0.79 | 0.90 | 0.10 | -0.02 | -0.18 | 3.44 | 3.30 | 3.49 | 0.19 | 0.26 | 0.00 | 1.447 | 1.179 | 181.57 | 21.6 |
| 15.3 | 0.30 | 0.67 | 0.72 | 0.03 | 0.09 | -0.06 | 3.05 | 3.60 | 3.41 | 0.10 | 0.13 | -0.14 | 1.408 | 1.191 | 184.63 | 22.1 |
| 15.5 | 0.45 | 0.50 | 0.26 | 0.03 | -0.08 | -0.06 | 3.05 | 3.49 | 3.54 | 0.09 | 0.45 | 0.12 | 1.377 | 1.222 | 191.92 | 22.8 |
| 16.0 | 0.20 | 0.19 | 0.18 | -0.08 | -0.08 | -0.02 | 2.90 | 3.00 | 2.86 | 0.00 | -0.04 | -0.06 | 1.249 | 1.170 | 189.67 | 22.3 |
| 16.5 | -0.12 | -0.23 | 0.00 | -0.04 | -0.01 | -0.01 | 2.81 | 2.65 | 2.61 | -0.04 | 0.09 | 0.01 | 1.136 | 1.186 | 198.31 | 23.9 |
| 17.0 | -0.19 | -0.31 | -0.25 | -0.03 | -0.06 | 0.00 | 2.44 | 2.43 | 2.42 | -0.08 | -0.07 | -0.10 | 1.046 | 1.160 | 199.84 | 24.4 |
| 17.5 | -0.48 | -0.42 | -0.41 | 0.00 | -0.04 | 0.00 | 2.53 | 2.35 | 2.38 | -0.08 | -0.08 | -0.07 | 1.005 | 1.205 | 213.66 | 26.5 |
| 18.0 | -0.75 | -0.42 | -0.61 | 0.09 | 0.07 | 0.01 | 1.92 | 2.02 | 2.02 | 0.05 | -0.06 | -0.04 | 0.859 | 1.154 | 210.62 | 28.3 |
| 18.5 | -0.78 | -0.71 | -0.75 | -0.04 | 0.01 | 0.04 | 1.81 | 1.72 | 1.76 | 0.01 | -0.05 | -0.03 | 0.764 | 1.153 | 216.22 | 31.2 |
| 19.0 | -0.70 | -0.64 | -0.68 | -0.01 | 0.02 | 0.00 | 1.34 | 1.44 | 1.40 | -0.03 | 0.03 | -0.03 | 0.661 | 1.054 | 202.88 | 31.7 |
| 19.5 | -0.54 | -0.62 | -0.61 | 0.05 | 0.00 | -0.05 | 1.14 | 1.18 | 1.13 | -0.03 | 0.00 | 0.03 | 0.593 | 0.970 | 191.71 | 31.8 |
| 20.0 | -0.43 | -0.48 | -0.48 | 0.00 | -0.01 | 0.01 | 1.11 | 1.03 | 1.02 | 0.00 | 0.01 | -0.02 | 0.586 | 0.900 | 182.38 | 29.6 |
| 20.5 | -0.38 | -0.39 | -0.43 | -0.02 | 0.04 | 0.02 | 0.80 | 0.81 | 0.85 | 0.00 | 0.03 | -0.02 | 0.507 | 0.809 | 168.10 | 30.7 |
| 21.0 | -0.33 | -0.29 | -0.30 | 0.01 | -0.01 | 0.00 | 0.78 | 0.76 | 0.79 | -0.03 | 0.04 | 0.01 | 0.513 | 0.755 | 160.76 | 28.3 |
| 21.5 | -0.22 | -0.23 | -0.26 | 0.03 | -0.02 | 0.00 | 0.71 | 0.71 | 0.75 | 0.01 | 0.01 | 0.01 | 0.512 | 0.707 | 154.05 | 26.5 |

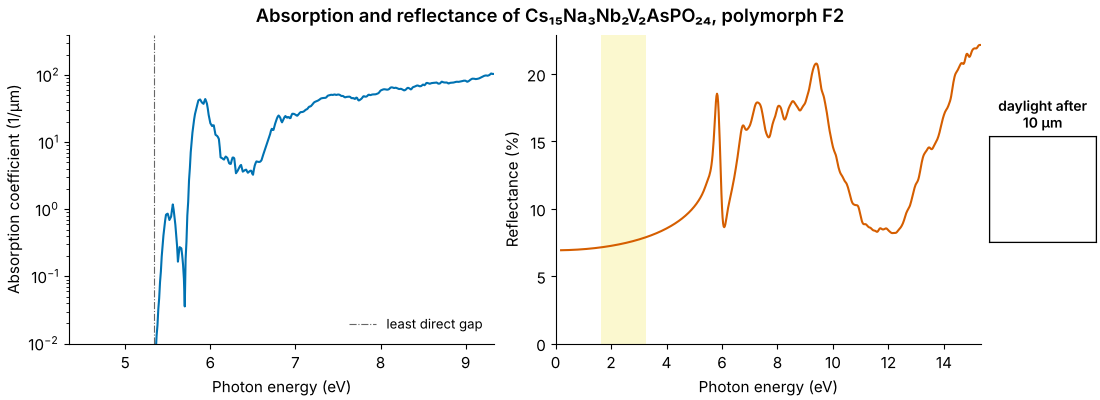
Ordering F2-16 (P1). The absorption coefficient of the mean permittivity (left), and the reflectance face on as a mean over polarisations, smoothed by 0.05 eV (middle), moved up by 1.16 eV to HSE06's gap. Yellow marks the visible range. The square is the colour of daylight after 10 µm of the crystal, with no loss to reflection.

Daylight that has passed 10 µm of the crystal has the CIELAB coordinates L* 100, a* 0, b* 0, which is colourless. With no shift it has L* 100, a* 0, b* 0, which is colourless. Daylight and the eye are the CIE's standards, D65 and the observer of 1931.

These are the most prominent peaks of the mean ε₂ between bands below 15 eV, after smoothing by 0.1 eV. The shares are those of the transitions within 0.25 eV of each, by the shells on which they start and end.

| Energy (eV) | ε₂ | Largest shares |
| --- | --- | --- |
| 5.90 | 1.92 | O p → V d 72% and O p → O p 17% |
| 9.30 | 3.93 | O p → Cs d 30%, O p → O p 13% and O p → Nb d 11% |
| 14.50 | 3.71 | Cs p → Cs d 30%, Cs p → O p 12% and O p → Cs d 10% |

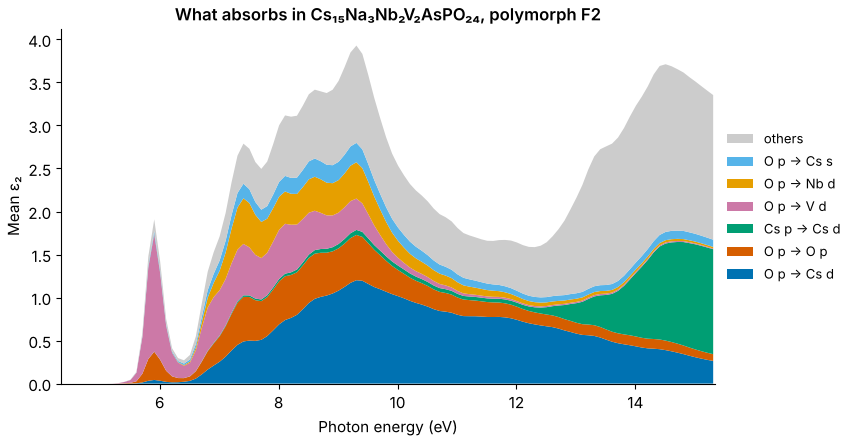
Ordering F2-16 (P1). The mean ε₂, moved up by 1.16 eV to HSE06's gap, smoothed by 0.1 eV and split by the shells on which its transitions start and end. The shares are those at the coarser mesh's points, by the states' weights in the atoms' spheres.

#### Energy loss and films

A fast electron loses energy in proportion to −Im(1/ε), which peaks at a plasmon, where ε₁ passes through zero. A peak at which ε₁ stays far from zero comes from transitions between bands, and the main plasmon can lie above the range shown. Local fields, which are left out, move such peaks, and transitions above 30 eV count here only by their static part. The curve is highest near the end of its range, and isn't reliable there, since local fields can damp such a rise strongly and the calculated bands are running out.

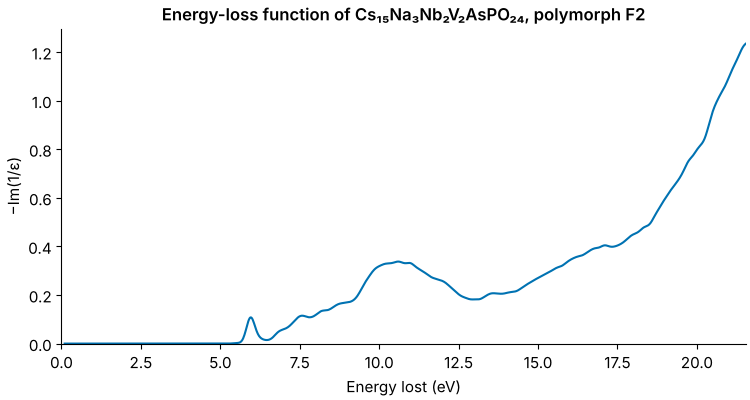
Ordering F2-16 (P1). The loss function of the mean permittivity, as fast electrons would see it at small angles, moved up by 1.16 eV to HSE06's gap, smoothed by 0.1 eV.

| Peak (eV) | −Im(1/ε) | ε₁ there | ε₂ there |
| --- | --- | --- | --- |
| 10.60 | 0.34 | 1.34 | 2.05 |

A free-standing film of thickness d passes the share |(1 − r²) e^(iδ) / (1 − r² e^(2iδ))|² of the light, with r = (√ε − 1)/(√ε + 1) and δ = 2π √ε d/λ. The table gives it in %, for the mean permittivity.

| Wavelength (nm) | 50 nm | 200 nm | 1000 nm |
| --- | --- | --- | --- |
| 193 | 76.4 | 34.8 | 1.6 |
| 248 | 83.1 | 93.4 | 69.1 |
| 355 | 72.4 | 99.8 | 96.3 |
| 405 | 74.0 | 84.6 | 84.7 |
| 486 | 77.7 | 74.7 | 88.2 |
| 589 | 82.2 | 91.0 | 97.3 |
| 656 | 84.6 | 98.9 | 82.8 |
| 1064 | 92.8 | 79.3 | 87.1 |
| 1550 | 96.4 | 76.2 | 88.7 |
| 2500 | 98.6 | 84.4 | 78.6 |

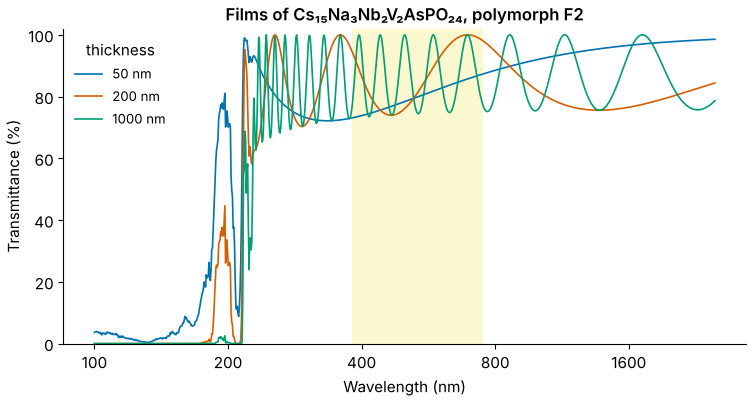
Ordering F2-16 (P1). The transmittance of free-standing films of fine grains, with their interference fringes, moved up by 1.16 eV to HSE06's gap. Yellow marks the visible range.

#### Refractive index

Under the gap the principal indices are the roots of the tensor's eigenvalues, and the birefringence is the greatest less the least. The lattice's part, which lowers the index in the infrared, is left out.

| Wavelength (nm) | Least | Middle | Greatest | Mean | Birefringence |
| --- | --- | --- | --- | --- | --- |
| 248 | 1.930 | 1.936 | 1.941 | 1.936 | 0.011 |
| 355 | 1.790 | 1.794 | 1.797 | 1.793 | 0.007 |
| 405 | 1.769 | 1.772 | 1.776 | 1.772 | 0.007 |
| 486 | 1.749 | 1.753 | 1.756 | 1.753 | 0.006 |
| 589 | 1.737 | 1.740 | 1.743 | 1.740 | 0.006 |
| 656 | 1.731 | 1.734 | 1.737 | 1.734 | 0.006 |
| 1064 | 1.719 | 1.722 | 1.724 | 1.722 | 0.006 |
| 1550 | 1.715 | 1.718 | 1.720 | 1.718 | 0.006 |
| 2500 | 1.713 | 1.715 | 1.718 | 1.715 | 0.006 |
| 5000 | 1.712 | 1.714 | 1.717 | 1.714 | 0.006 |

The Abbe number is (n₅₈₉ − 1)/(n₄₈₆ − n₆₅₆) = 0.7396/0.01830 = 40. Infrared phonons and excitons, which are missing, would both lower it.

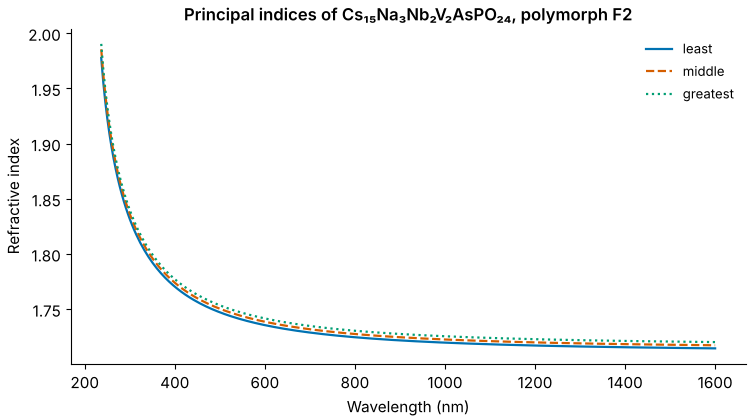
Ordering F2-16 (P1). The three principal refractive indices where the crystal doesn't absorb by direct transitions, moved up by 1.16 eV to HSE06's gap. The lattice's part is left out.

Up to 4.00 eV the mean permittivity fits Sellmeier's form n² = 1.7764 + 1.1618 λ²/(λ² − 0.02436), with λ in µm, and misses by 2.2e-04 as a root mean square. From it come the group index, n − λ dn/dλ, and the dispersion of the group velocity, λ³/(2πc²) d²n/dλ². The lattice's part, which turns the dispersion negative in the infrared, is left out.

| Wavelength (nm) | Index | Group index | Dispersion (fs²/mm) |
| --- | --- | --- | --- |
| 355 | 1.793 | 1.986 | 466 |
| 405 | 1.772 | 1.906 | 349 |
| 486 | 1.753 | 1.838 | 249 |
| 589 | 1.740 | 1.794 | 185 |
| 656 | 1.734 | 1.777 | 159 |
| 1064 | 1.722 | 1.737 | 88 |
| 1550 | 1.718 | 1.725 | 58 |
| 2500 | 1.715 | 1.718 | 35 |

#### Excitons

The gap is indirect, so this is the exciton between the two band edges, and not the one that light makes directly. The band structure's run gave the edges' curvatures along x, y and z, as inverse masses in units of the free electron's: 0.052, 0.399, 0.010 for holes and 0.283, 0.157, 0.168 for electrons. Their means are 0.154 and 0.203, so the reduced mass is μ = 1/(0.154 + 0.203) = 2.806. With the electronic permittivity ε = 2.94, the hydrogen model binds an exciton by 13.606 eV × μ/ε² = 4424 meV, at a radius of 0.529 Å × ε/μ = 0.6 Å. That radius is under 8 Å, the least at which the model is trusted here, so the number only says that the exciton is tightly bound.

#### Error bars

Each value was found again from the coarser mesh's spectrum, and with the gap raised by its own error bar. Its error bar is the root of the sum of the two changes' squares. That covers the sampling of the Brillouin zone alone, and not along a₃, where both meshes have the same count. The last column has each value with r²SCAN+rVV10's own gap, and so shows how much it hangs on the functional. Neither covers excitons, local fields or the lattice's motion.

|  | Finer mesh | Coarser mesh | Gap raised by its error bar | ± | With no shift |
| --- | --- | --- | --- | --- | --- |
| Mean electronic permittivity after the shift | 2.938 | 2.929 | 2.935 | 0.009 | 3.174 |
| Least principal permittivity | 2.928 | 2.920 | 2.926 | 0.008 | 3.163 |
| Greatest principal permittivity | 2.948 | 2.939 | 2.945 | 0.009 | 3.186 |
| Mean index at 589 nm | 1.7396 | 1.7370 | 1.7387 | 0.0028 | 1.8210 |
| Birefringence at 589 nm without local fields | 0.0061 | 0.0059 | 0.0061 | 0.0002 | 0.0073 |
| Abbe number | 40.4 | 40.5 | 40.6 | 0.2 | 27.8 |
| Energy at which absorption first reaches 1 per µm (eV) | 5.551 | 5.553 | 5.571 | 0.020 | 4.582 |
| Absorption 0.5 eV above the least direct gap (1/µm) | 32.80 | 32.40 | 33.24 | 0.59 | 26.01 |
| Absorption 1 eV above the least direct gap (1/µm) | 4.17 | 3.96 | 4.21 | 0.22 | 3.37 |
| Reflectance at 589 nm (%) | 7.29 | 7.25 | 7.27 | 0.04 | 8.47 |

The error bar of HSE06's gaps is the 0.0153 eV between its two meshes, and covers the mesh alone.

### Ordering F2-38 (P1)

#### Set-up

The cell has 48 atoms, and these vectors in Å, which fix the axes x, y and z and all fractional coordinates: a₁ = (8.4209, -0.0029, 0.0048); a₂ = (0.1426, 8.5476, -0.0035); a₃ = (3.9761, 0.0431, 14.0328). The ground state is that of r²SCAN+rVV10 in VASP, at 600 eV on a 2×2×2 mesh, with 372 valence electrons.

```
       N       E                     dE             d eps       ncg     rms          rms(c)
DAV:   1    -0.762757989336E+03   -0.76276E+03   -0.14189E+01  6248   0.259E+01    0.276E+01
DAV:   2    -0.762386337600E+03    0.37165E+00   -0.90713E+00  6760   0.277E+01    0.137E+01
DAV:   3    -0.762175244064E+03    0.21109E+00   -0.77320E+00  6808   0.312E+01    0.105E+01
DAV:   4    -0.760986990014E+03    0.11883E+01   -0.13155E+00  6896   0.100E+01    0.254E+00
DAV:   5    -0.760995329084E+03   -0.83391E-02   -0.44068E-01  6992   0.387E+00    0.219E+00
DAV:   6    -0.760986402016E+03    0.89271E-02   -0.30516E-02  6792   0.121E+00    0.118E+00
DAV:   7    -0.760986162692E+03    0.23932E-03   -0.50791E-03  6944   0.671E-01    0.913E-01
DAV:   8    -0.760983891360E+03    0.22713E-02   -0.28908E-03  6360   0.449E-01    0.345E-01
DAV:   9    -0.760983220174E+03    0.67119E-03   -0.16988E-03  6616   0.315E-01    0.127E-01
DAV:  10    -0.760983191058E+03    0.29116E-04   -0.23522E-04  5056   0.827E-02    0.325E-02
DAV:  11    -0.760983170284E+03    0.20774E-04   -0.11594E-05  3040   0.372E-02    0.177E-02
DAV:  12    -0.760983163689E+03    0.65946E-05   -0.10423E-05  3008   0.329E-02
   1 F= -.76098316E+03 E0= -.76098316E+03  d E =-.594787E-33
```

Its density was then held while many empty bands were found on other meshes. ε₂ is the sum of the squared dipoles of all the vertical transitions at each energy, integrated by tetrahedra, and ε₁ follows from it by the Kramers–Kronig relation. This treats electrons and holes as independent, so it has no excitons, no local fields and no transitions that need a phonon. These are the optical run's main settings.

```
ENCUT = 600
NBANDS = 469
ISMEAR = -5
SIGMA = 0.03
METAGGA = R2SCAN
LUSE_VDW = True
BPARAM = 11.95
CPARAM = 0.0093
ICHARG = 11
LOPTICS = True
OMEGAMAX = 120
NEDOS = 12001
CSHIFT = 1e-06
```

#### Convergence

On the 2×2×2 mesh VASP's real part begins with the static tensor:

```
  frequency dependent      REAL DIELECTRIC FUNCTION (independent particle, no local field effects) density-density
     E(ev)        X           Y           Z          XY          YZ          ZX
    0.000000    3.169977    3.152879    3.165347    0.002148    0.002499   -0.003339
```

On the 3×3×2 mesh VASP's real part begins with the static tensor:

```
  frequency dependent      REAL DIELECTRIC FUNCTION (independent particle, no local field effects) density-density
     E(ev)        X           Y           Z          XY          YZ          ZX
    0.000000    3.180341    3.162908    3.175325    0.001853    0.003558   -0.003895
```

| Mesh | Distinct points | Bands | Complete to (eV) | Least direct gap (eV) | ε₁(0) along x | Along y | Along z | Mean |
| --- | --- | --- | --- | --- | --- | --- | --- | --- |
| 2×2×2 | 8 | 480 | 20.31 | 4.152 | 3.170 | 3.153 | 3.165 | 3.163 |
| 3×3×2 | 10 | 480 | 20.39 | 4.152 | 3.180 | 3.163 | 3.175 | 3.173 |

A run is complete up to its top band's lowest level, measured from the valence top. VASP rounds the number of bands up to suit its processors, so two meshes can have unlike numbers. The finer mesh is the one used from here on. As a check, the static limit was also summed directly from the dipoles at the mesh's points, as ε = 1 + (8π e²/V) Σ w r²/ΔE, where r² is the squared dipole as a mean over x, y and z, with e² = 14.400 eV Å, V = 1009.90 Å³ and w each point's weight with its spins. That gives 3.163, against 3.173 from VASP. Up to 18 eV, where both runs are complete, this sum is 3.017 on the coarser mesh and 3.018 on the finer. The table shows how this sum and the oscillator strengths build up with the transitions' energy.

| Up to (eV) | ε₁(0) so far | Electrons' worth of strength |
| --- | --- | --- |
| 5 | 1.086 | 1.41 |
| 6 | 1.183 | 3.72 |
| 7 | 1.451 | 12.05 |
| 8 | 1.741 | 24.01 |
| 9 | 1.977 | 36.38 |
| 10 | 2.111 | 45.13 |
| 11 | 2.211 | 53.18 |
| 12 | 2.311 | 62.98 |
| 14 | 2.627 | 102.45 |
| 16 | 2.873 | 142.54 |
| 18 | 3.018 | 172.76 |
| 20 | 3.084 | 190.01 |
| 22 | 3.123 | 202.52 |
| 24 | 3.139 | 208.76 |
| 26 | 3.147 | 212.11 |
| 28 | 3.150 | 213.74 |
| 30 | 3.150 | 214.12 |
| all | 3.163 | 228.71 |

A complete set of bands would give about the cell's 372 electrons, so 143 are missing, all in transitions above 20.39 eV. One electron's strength at the energy ΔE adds (4π e² ħ²/mV)/ΔE² = 1.37 eV²/ΔE² to the static permittivity. So the permittivity here is too low, by at most 143 × 1.37/20.39² = 0.47, and by less as far as those transitions lie higher.

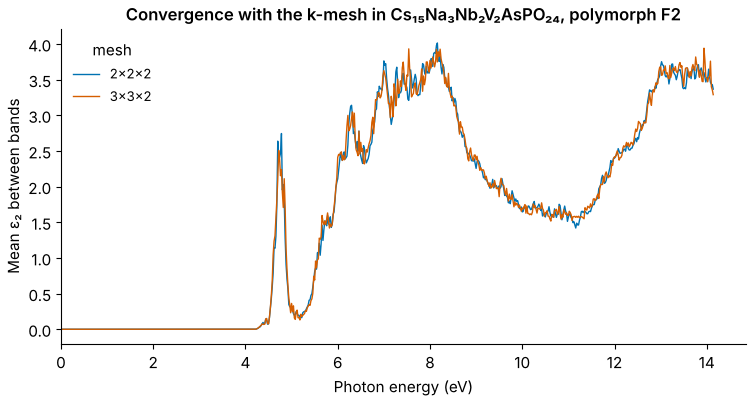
Ordering F2-38 (P1). The mean ε₂ of transitions between bands on each k-mesh, as calculated, with no shift and no further smoothing.

#### The gap

The band edges were sought on the finer mesh and in a further run at the held density, at Γ and at the band edges' own points. These are VASP's levels in eV round the gap, where the edges and the least direct gap lie.

```
 k-point     1 :       0.0000    0.0000    0.5000
  band No.  band energies     occupation
    185       1.9590      2.00000
    186       2.0245      2.00000
    187       6.1766      0.00000
    188       6.2589      0.00000
```

So r²SCAN+rVV10 has the valence top at (0, 0, 0.5) and the conduction bottom at (0, 0, 0.5), and its gap is 6.1766 − 2.0245 = 4.152 eV. The least direct gap is 4.152 eV, at (0, 0, 0.5).

A semilocal functional tends to make gaps too narrow, so the levels were calculated again in the hybrid HSE06. A gap needs fewer k-points than a spectrum does. It was run at 500 eV on a 2×2×1 mesh, with the band edges' own points added at no weight where the mesh lacks them. r²SCAN was run first with the same settings and no rVV10, to give the starting orbitals and a gap to compare with.

```
 k-point     5 :       0.0000    0.0000    0.5000
  band No.  band energies     occupation
    185       1.9839      2.00000
    186       2.0483      2.00000
    187       6.2090      0.00000
    188       6.2891      0.00000
```

Its gap is 6.2090 − 2.0483 = 4.161 eV, and its least direct gap among these few points 4.161 eV. The hybrid then took these settings and cycles.

```
ENCUT = 500
NBANDS = 224
GGA = PE
LHFCALC = True
HFSCREEN = 0.20787
PRECFOCK = Fast
```

```
       N       E                     dE             d eps       ncg     rms          rms(c)
DAV:   1    -0.379370797606E+03   -0.37937E+03   -0.85439E+00  3168   0.152E+01    0.474E+01
DAV:   2    -0.379340882355E+03    0.29915E-01   -0.62713E-01  4064   0.538E+00    0.413E+01
DAV:   3    -0.379348639941E+03   -0.77576E-02   -0.94984E-02  4096   0.194E+00    0.323E+01
DAV:   4    -0.379341600795E+03    0.70391E-02   -0.19434E-02  3712   0.677E-01    0.245E+01
DAV:   5    -0.379341496222E+03    0.10457E-03   -0.97116E-03  3216   0.489E-01    0.185E+01
DAV:   6    -0.379341331061E+03    0.16516E-03   -0.13237E-03  1984   0.297E-01    0.140E+01
DAV:   7    -0.379341389056E+03   -0.57994E-04   -0.18838E-03  1968   0.244E-01
   1 F= -.37934139E+03 E0= -.37934139E+03  d E =-.193010E-36
```

These are its levels at every point that was run.

```
 k-point     1 :       0.0000    0.0000    0.0000
  band No.  band energies     occupation
    185       1.1868      2.00000
    186       1.2426      2.00000
    187       6.6476      0.00000
    188       6.7115      0.00000
 k-point     2 :       0.5000    0.0000    0.0000
  band No.  band energies     occupation
    185       1.1781      2.00000
    186       1.2301      2.00000
    187       6.8449      0.00000
    188       6.8690      0.00000
 k-point     3 :       0.0000    0.5000    0.0000
  band No.  band energies     occupation
    185       1.1860      2.00000
    186       1.2231      2.00000
    187       6.8204      0.00000
    188       6.8482      0.00000
 k-point     4 :       0.5000    0.5000    0.0000
  band No.  band energies     occupation
    185       1.1775      2.00000
    186       1.2179      2.00000
    187       6.8371      0.00000
    188       6.9149      0.00000
 k-point     5 :       0.0000    0.0000    0.5000
  band No.  band energies     occupation
    185       1.1830      2.00000
    186       1.2431      2.00000
    187       6.6822      0.00000
    188       6.7640      0.00000
```

The valence top lies at (0, 0, 0.5) and the conduction bottom at Γ, so the gap is 6.6476 − 1.2431 = 5.404 eV. Among these points the least direct gap is 5.405 eV, at Γ. At the same settings the hybrid thus changes the gap by +1.244 eV. Those settings, with no rVV10, a lower cutoff and fewer points, take the gap from r²SCAN+rVV10's 4.152 to 4.161 eV, which no error bar here covers. Against the gap of the spectrum's own bands, HSE06's lies 5.4045 − 4.1521 = 1.2524 eV higher. Moving all their empty levels up by that puts their least direct gap at 4.152 + 1.252 = 5.40 eV.

For an error bar both were run again on a 1×1×1 mesh. First r²SCAN, then HSE06:

```
 k-point     2 :       0.0000    0.0000    0.5000
  band No.  band energies     occupation
    185       2.0224      2.00000
    186       2.0817      2.00000
    187       6.2175      0.00000
    188       6.2986      0.00000
```

```
 k-point     1 :       0.0000    0.0000    0.0000
  band No.  band energies     occupation
    185       1.2140      2.00000
    186       1.2626      2.00000
    187       6.6614      0.00000
    188       6.7278      0.00000
```

Here the gaps are 6.2175 − 2.0817 = 4.136 eV and 6.6614 − 1.2626 = 5.399 eV, so the hybrid's change is +1.263 eV. HSE06's gaps on the two meshes differ by |5.4045 − 5.3988| = 0.0057 eV.

Spin–orbit coupling was left out, since no p, d or f shell of arsenic or a heavier element makes up 5% of either band edge.

#### Which transitions are allowed

A transition's oscillator strength along an axis is f = ΔE |r|² / (ħ²/2m), with r the dipole between its two states, read from VASP's file WAVEDER. It is added up over degenerate levels, for one spin. ħ²/2m is 3.810 eV Å². Here and below, physical constants are CODATA's. V1 is the highest filled band and C1 the lowest empty one. Here a transition counts as allowed if f reaches 0.05 along some axis, as forbidden if it stays under 0.001, and as weak in between. These are the lowest at the points of the further run, among those from at most the 11 highest filled bands to at most the 7 lowest empty ones, with r²SCAN+rVV10's own energies.

At (0, 0, 0.5):

| ΔE (eV) | From | To | r² along x, y, z (Å²) | f along x | f along y | f along z | Kind |
| --- | --- | --- | --- | --- | --- | --- | --- |
| 4.152 | V1 (O p 96%) | C1 (V d 77% and O p 15%) | 0.0002, 0.0001, 0.0002 | 0.0002 | 0.0001 | 0.0002 | forbidden |
| 4.218 | V2 (O p 97%) | C1 (V d 77% and O p 15%) | 0.0000, 0.0005, 0.0028 | 0.0000 | 0.0005 | 0.0031 | weak |
| 4.234 | V1 (O p 96%) | C2 (V d 76% and O p 16%) | 0.0032, 0.0000, 0.0001 | 0.0036 | 0.0000 | 0.0001 | weak |
| 4.247 | V3 (O p 97%) | C1 (V d 77% and O p 15%) | 0.0015, 0.0033, 0.0001 | 0.0017 | 0.0037 | 0.0001 | weak |
| 4.300 | V2 (O p 97%) | C2 (V d 76% and O p 16%) | 0.0001, 0.0005, 0.0004 | 0.0001 | 0.0006 | 0.0005 | forbidden |
| 4.329 | V3 (O p 97%) | C2 (V d 76% and O p 16%) | 0.0001, 0.0035, 0.0000 | 0.0001 | 0.0040 | 0.0000 | weak |
| 4.345 | V1 (O p 96%) | C3 (V d 76% and O p 18%) | 0.0007, 0.0007, 0.0003 | 0.0008 | 0.0008 | 0.0003 | forbidden |
| 4.403 | V1 (O p 96%) | C4 (V d 76% and O p 20%) | 0.0003, 0.0001, 0.0000 | 0.0003 | 0.0001 | 0.0001 | forbidden |
| 4.411 | V2 (O p 97%) | C3 (V d 76% and O p 18%) | 0.0000, 0.0002, 0.0002 | 0.0000 | 0.0003 | 0.0003 | forbidden |
| 4.440 | V3 (O p 97%) | C3 (V d 76% and O p 18%) | 0.0068, 0.0019, 0.0116 | 0.0079 | 0.0023 | 0.0135 | weak |
| 4.469 | V2 (O p 97%) | C4 (V d 76% and O p 20%) | 0.0000, 0.0010, 0.0011 | 0.0000 | 0.0012 | 0.0013 | weak |
| 4.483 | V4 (O p 95%) | C1 (V d 77% and O p 15%) | 0.1468, 0.0745, 0.0016 | 0.1728 | 0.0876 | 0.0019 | allowed |

At Γ:

| ΔE (eV) | From | To | r² along x, y, z (Å²) | f along x | f along y | f along z | Kind |
| --- | --- | --- | --- | --- | --- | --- | --- |
| 4.152 | V1 (O p 96%) | C1 (V d 77% and O p 15%) | 0.0001, 0.0000, 0.0001 | 0.0002 | 0.0000 | 0.0001 | forbidden |
| 4.215 | V2 (O p 97%) | C1 (V d 77% and O p 15%) | 0.0000, 0.0009, 0.0006 | 0.0000 | 0.0010 | 0.0007 | weak |
| 4.234 | V1 (O p 96%) | C2 (V d 76% and O p 16%) | 0.0016, 0.0000, 0.0003 | 0.0018 | 0.0000 | 0.0003 | weak |
| 4.248 | V3 (O p 97%) | C1 (V d 77% and O p 15%) | 0.0010, 0.0030, 0.0000 | 0.0011 | 0.0033 | 0.0000 | weak |
| 4.297 | V2 (O p 97%) | C2 (V d 76% and O p 16%) | 0.0000, 0.0006, 0.0000 | 0.0001 | 0.0007 | 0.0001 | forbidden |
| 4.330 | V3 (O p 97%) | C2 (V d 76% and O p 16%) | 0.0001, 0.0031, 0.0002 | 0.0001 | 0.0036 | 0.0003 | weak |
| 4.346 | V1 (O p 96%) | C3 (V d 75% and O p 18%) | 0.0001, 0.0001, 0.0000 | 0.0001 | 0.0001 | 0.0000 | forbidden |
| 4.399 | V1 (O p 96%) | C4 (V d 60%, O p 17% and Cs s 13%) | 0.0015, 0.0000, 0.0001 | 0.0018 | 0.0000 | 0.0001 | weak |
| 4.409 | V1 (O p 96%) | C5 (V d 45%, Cs s 24% and O p 15%) | 0.0001, 0.0000, 0.0001 | 0.0001 | 0.0000 | 0.0001 | forbidden |
| 4.409 | V2 (O p 97%) | C3 (V d 75% and O p 18%) | 0.0000, 0.0007, 0.0001 | 0.0001 | 0.0008 | 0.0001 | forbidden |
| 4.442 | V3 (O p 97%) | C3 (V d 75% and O p 18%) | 0.0068, 0.0033, 0.0083 | 0.0079 | 0.0038 | 0.0096 | weak |
| 4.462 | V2 (O p 97%) | C4 (V d 60%, O p 17% and Cs s 13%) | 0.0000, 0.0007, 0.0002 | 0.0000 | 0.0009 | 0.0003 | forbidden |

The lowest transition, at (0, 0, 0.5), goes from O p 96% to V d 77% and O p 15%. It is forbidden. The lowest allowed one at the points listed lies 0.330 eV higher, at Γ.

#### The spectrum

These are rows of VASP's imaginary part, every 0.1 eV and then every 0.5, on the 3×3×2 mesh, from just under the gap, before any shift.

```
  frequency dependent IMAGINARY DIELECTRIC FUNCTION (independent particle, no local field effects) density-density
     E(ev)      X         Y         Z        XY        YZ        ZX
    3.900000    0.000000    0.000000    0.000000    0.000000    0.000000    0.000000
    4.000000    0.000000    0.000000    0.000000    0.000000    0.000000    0.000000
    4.100000    0.000000    0.000000    0.000000    0.000000    0.000000    0.000000
    4.200000    0.000722    0.000127    0.001063   -0.000019    0.000003   -0.000684
    4.300000    0.035391    0.022021    0.036238   -0.009426    0.002748   -0.005443
    4.400000    0.069799    0.079435    0.065791    0.013752    0.028453    0.006088
    4.500000    0.101055    0.057329    0.039656   -0.073450   -0.005189    0.002967
    4.600000    1.106625    0.918306    1.281135   -0.712961   -0.145380    0.080764
    4.700000    1.718197    2.000413    2.638254   -0.067274   -0.218048    0.163388
    4.800000    1.331124    1.856610    1.715973    0.233792    0.000014    0.244533
    4.900000    0.896447    0.646162    0.701118   -0.305808    0.307185   -0.262856
    5.000000    0.428204    0.506927    0.318983   -0.106191   -0.034050   -0.030398
    5.100000    0.308082    0.247705    0.171471    0.007252    0.003785    0.041747
    5.200000    0.303953    0.197347    0.235484    0.008635    0.000380    0.082535
    5.300000    0.310834    0.274528    0.251456    0.026929   -0.028547    0.017318
    5.400000    0.323885    0.341721    0.304751    0.026307   -0.008667    0.049413
    5.500000    0.774942    0.768267    0.433352   -0.073899    0.018069    0.026226
    5.600000    1.432486    0.974729    1.438340   -0.124027    0.082850   -0.095289
    5.700000    1.477473    1.206440    1.374711   -0.084417   -0.024066    0.038536
    5.800000    1.327218    1.366007    1.461342    0.076495    0.161334   -0.032278
    5.900000    1.642438    1.586494    1.544732    0.161388    0.130556    0.037894
    6.000000    2.920037    2.100109    2.401864    0.593752    0.316656   -0.028380
    6.100000    2.397892    1.998683    2.581507    0.179910   -0.105227   -0.124039
    6.200000    3.386495    2.673373    2.551838    0.077191   -0.151878    0.052838
    6.300000    2.828141    3.047099    2.856718   -0.246714   -0.247789    0.182977
    6.400000    2.318254    2.509758    2.755037   -0.019608   -0.045531   -0.067099
    6.500000    2.257460    2.945281    3.167127   -0.050150    0.357081   -0.222477
    6.600000    2.516796    2.498750    2.463331    0.285205    0.065398   -0.152019
    6.700000    2.839130    2.439421    2.629686    0.251467    0.014862   -0.263722
    6.800000    3.137600    2.951045    2.989387   -0.057972   -0.028588   -0.072715
    6.900000    3.427393    3.107661    3.361391   -0.112118   -0.013548   -0.216622
    7.000000    3.192484    3.589168    4.190615   -0.066387   -0.031141   -0.028967
    7.100000    2.967245    3.176584    3.418840   -0.119211   -0.177322    0.031240
    7.200000    2.611145    2.819778    3.173564    0.030838   -0.163387    0.021026
    7.300000    3.196896    3.429482    3.745463   -0.235036   -0.102558   -0.252693
    7.400000    3.886920    3.937286    3.639734   -0.115705   -0.085160   -0.156541
    7.500000    3.254423    3.456053    3.973653   -0.326137   -0.149144    0.123746
    7.600000    2.983094    3.521765    3.017258   -0.098252    0.251805    0.049075
    7.700000    3.201780    3.562210    3.097048   -0.101078    0.023754    0.053032
    7.800000    3.342450    3.430093    3.181577    0.221761    0.222070    0.037165
    7.900000    3.658809    3.277701    3.516872    0.379117    0.310115   -0.041332
    8.000000    3.808858    3.807464    4.061905    0.368223    0.166224   -0.090884
    8.100000    3.823645    3.947234    3.394318    0.200979    0.113308   -0.128442
    8.200000    3.771798    4.132980    3.481406    0.184286    0.119877   -0.073060
    8.300000    3.846122    3.609636    3.430940    0.044964   -0.068025    0.016495
    8.400000    3.766456    3.800777    3.473277    0.068102   -0.023734   -0.032877
    8.500000    3.335872    3.238682    3.026196    0.078615    0.105155    0.304775
    8.600000    3.093464    2.982767    2.647255    0.004295   -0.109344    0.047414
    8.700000    2.712892    2.981635    2.806763    0.103683    0.048154   -0.008276
    8.800000    2.536594    2.658676    2.552262    0.076434    0.008162    0.073601
    8.900000    2.433067    2.384330    2.404674   -0.072647    0.139539    0.107604
    9.000000    2.299414    2.275811    2.350015   -0.010760    0.050884    0.094501
    9.100000    2.394385    2.232620    2.250919   -0.026564   -0.024385   -0.037765
    9.200000    2.031649    2.146495    2.104650   -0.237829   -0.115418    0.036352
    9.300000    2.285221    2.035381    1.988298   -0.170271   -0.061674   -0.021221
    9.400000    2.138991    2.005369    2.200159   -0.202361   -0.107577    0.057589
    9.500000    1.941353    1.701285    1.922106   -0.089779    0.017976    0.003828
    9.600000    1.913659    2.097354    2.137411   -0.024069    0.074543    0.041261
    9.700000    1.690793    1.701789    1.925666   -0.060201   -0.106167    0.009950
    9.800000    1.800730    1.696019    1.911380   -0.051939   -0.049527    0.070537
    9.900000    1.808865    1.719079    1.856712   -0.094246   -0.123524    0.084225
   10.000000    1.598464    1.761704    1.698886    0.054962   -0.095268   -0.027780
   10.100000    1.731840    1.871989    1.789030   -0.054738   -0.039571   -0.111481
   10.200000    1.525755    1.650468    1.588934   -0.022542    0.032192    0.011249
   10.300000    1.532052    1.712499    1.720746   -0.021840   -0.075031   -0.032639
   10.400000    1.772666    1.671244    1.569088   -0.040873    0.054854   -0.060926
   10.500000    1.619470    1.698009    1.569995   -0.078253   -0.026456    0.052957
   10.600000    1.492927    1.631715    1.518743   -0.040922   -0.022544   -0.041254
   10.700000    1.604128    1.769780    1.590443   -0.051418   -0.006601    0.012001
   10.800000    1.858675    1.717004    1.651737    0.027360    0.042549   -0.059537
   10.900000    1.862604    1.601175    1.611412    0.016324    0.036469    0.036683
   11.000000    1.664290    1.438672    1.561077    0.010130    0.033476    0.015746
   11.100000    1.685457    1.569528    1.468052    0.020867    0.029662   -0.019906
   11.200000    1.612284    1.524996    1.519981   -0.036716   -0.035507    0.011514
   11.300000    1.637304    1.658658    1.458653    0.052627    0.099989   -0.012504
   11.400000    1.829602    1.683199    1.458927    0.016107   -0.033218    0.019835
   11.500000    1.834177    1.714021    1.553500   -0.015901   -0.062096   -0.020078
   11.600000    1.986601    1.886207    1.570032   -0.022524    0.003923   -0.005349
   11.700000    2.139310    2.019719    1.811555    0.039314    0.044289    0.004555
   11.800000    2.312280    2.199587    1.870470    0.179286   -0.039260   -0.068186
   11.900000    2.326663    2.159769    1.971092    0.071156   -0.040482   -0.067070
   12.000000    2.696664    2.169448    2.309612    0.045718    0.090204   -0.089738
   12.100000    2.607675    2.322314    2.202921    0.055009    0.062387   -0.180418
   12.200000    2.747278    2.486875    2.369792    0.069843   -0.072528   -0.193162
   12.300000    2.912526    2.563262    2.454615    0.013556   -0.065138   -0.266821
   12.400000    2.637400    2.536583    2.494690    0.119978   -0.038578   -0.223382
   12.500000    3.058470    2.696881    2.695157   -0.100049    0.094385   -0.230182
   12.600000    2.923806    2.770148    2.750076   -0.125870    0.097824   -0.051663
   12.700000    3.075027    2.969315    3.017124   -0.139305    0.097990   -0.158699
   12.800000    3.265351    3.052715    3.026531    0.051750    0.064963   -0.081811
   12.900000    3.557757    3.549133    3.431327   -0.097103    0.290712   -0.016829
   13.000000    3.682059    3.748044    3.738946    0.004656    0.104343    0.134802
   13.100000    3.660780    3.773683    3.799428   -0.070787    0.112230    0.079478
   13.200000    3.607874    3.698799    4.175199   -0.070840   -0.044328   -0.068794
   13.300000    3.527794    3.418276    3.725109   -0.052520    0.099125    0.087591
   13.400000    3.634647    3.724102    3.940119    0.244101    0.038200    0.090933
   13.500000    3.276180    3.342919    3.573863    0.072042    0.050834    0.127853
   13.600000    3.590496    3.499648    3.820522    0.025808   -0.039748    0.101523
   13.700000    3.439155    3.714594    3.913547   -0.018831   -0.111396    0.179317
   13.800000    3.688934    3.521245    3.907222    0.054395   -0.272248    0.023996
   13.900000    3.147113    3.617257    3.636613   -0.072486   -0.233486    0.020807
   14.000000    3.494945    3.284939    3.593365   -0.019951   -0.147752    0.144048
   14.100000    3.114621    3.152170    3.452149    0.053477    0.000317    0.135648
   14.500000    2.880051    3.285461    3.449513   -0.039349    0.110558    0.091615
   15.000000    2.914022    2.789759    2.677628    0.070254   -0.035173    0.058248
   15.500000    2.521959    2.536766    2.508137   -0.181162    0.007352    0.057567
   16.000000    2.401481    2.346345    2.368066   -0.037647    0.034490   -0.112187
   16.500000    2.390265    2.446737    2.234250    0.038970   -0.017780   -0.046451
   17.000000    1.979578    1.980798    1.874214   -0.025609   -0.041499   -0.028214
   17.500000    1.549230    1.642687    1.488910   -0.049332    0.009933   -0.021092
   18.000000    1.203278    1.325327    1.321087   -0.011406   -0.002487   -0.007603
   18.500000    1.134426    1.124769    1.238844   -0.010982   -0.010767    0.085160
   19.000000    0.949067    0.897793    0.958800    0.006793    0.021540    0.040900
   19.500000    0.854595    0.849398    0.802435   -0.009823    0.008360   -0.044946
   20.000000    0.769112    0.803261    0.755563    0.007502   -0.012569    0.031288
```

Every transition under 30 eV was moved up by the 1.252 eV that brings the gap to HSE06's, with its dipole kept, and ε₁ was found again. That takes the mean static permittivity from 3.17 to 2.92, with principal values from 2.91 to 2.93.

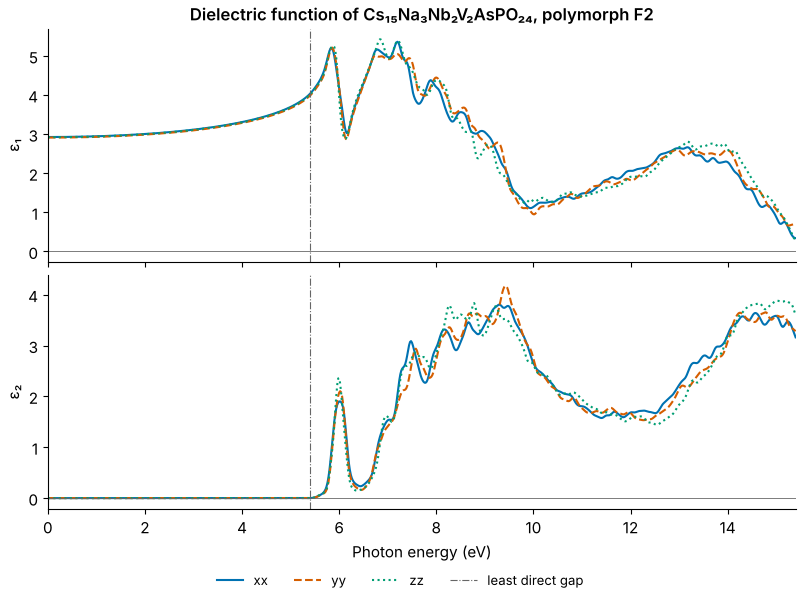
Ordering F2-38 (P1). The real (top) and imaginary (bottom) diagonal parts of the dielectric tensor from independent transitions in r²SCAN+rVV10, moved up by 1.25 eV to HSE06's gap, smoothed by 0.05 eV.

The table gives the tensor that results, in the axes above, each value as a mean over 0.02 eV. The complex index is n + ik = √ε, the absorption coefficient is α = 4πk/λ, and the reflectance face on is |(√ε − 1)/(√ε + 1)|². In the table n, k and α are those of the mean of the tensor's diagonal, and R is the mean over its three principal polarisations.

| Energy (eV) | ε₁ xx | ε₁ yy | ε₁ zz | ε₁ xy | ε₁ xz | ε₁ yz | ε₂ xx | ε₂ yy | ε₂ zz | ε₂ xy | ε₂ xz | ε₂ yz | n | k | α (1/µm) | R (%) |
| --- | --- | --- | --- | --- | --- | --- | --- | --- | --- | --- | --- | --- | --- | --- | --- | --- |
| 0.0 | 2.93 | 2.91 | 2.92 | 0.00 | 0.00 | 0.00 | 0.00 | 0.00 | 0.00 | 0.00 | 0.00 | 0.00 | 1.709 | 0.000 | 0.00 | 6.8 |
| 0.5 | 2.93 | 2.92 | 2.93 | 0.00 | 0.00 | 0.00 | 0.00 | 0.00 | 0.00 | 0.00 | 0.00 | 0.00 | 1.710 | 0.000 | 0.00 | 6.9 |
| 1.0 | 2.94 | 2.93 | 2.94 | 0.00 | 0.00 | 0.00 | 0.00 | 0.00 | 0.00 | 0.00 | 0.00 | 0.00 | 1.714 | 0.000 | 0.00 | 6.9 |
| 1.5 | 2.97 | 2.95 | 2.96 | 0.00 | 0.00 | 0.00 | 0.00 | 0.00 | 0.00 | 0.00 | 0.00 | 0.00 | 1.721 | 0.000 | 0.00 | 7.0 |
| 2.0 | 3.00 | 2.99 | 3.00 | 0.00 | 0.00 | 0.00 | 0.00 | 0.00 | 0.00 | 0.00 | 0.00 | 0.00 | 1.731 | 0.000 | 0.00 | 7.2 |
| 2.5 | 3.05 | 3.03 | 3.05 | 0.00 | 0.00 | 0.00 | 0.00 | 0.00 | 0.00 | 0.00 | 0.00 | 0.00 | 1.745 | 0.000 | 0.00 | 7.4 |
| 3.0 | 3.11 | 3.10 | 3.11 | 0.00 | 0.00 | 0.00 | 0.00 | 0.00 | 0.00 | 0.00 | 0.00 | 0.00 | 1.762 | 0.000 | 0.00 | 7.6 |
| 3.5 | 3.20 | 3.18 | 3.19 | 0.00 | 0.00 | 0.00 | 0.00 | 0.00 | 0.00 | 0.00 | 0.00 | 0.00 | 1.786 | 0.000 | 0.00 | 8.0 |
| 4.0 | 3.31 | 3.29 | 3.30 | 0.00 | 0.00 | 0.00 | 0.00 | 0.00 | 0.00 | 0.00 | 0.00 | 0.00 | 1.816 | 0.000 | 0.00 | 8.4 |
| 4.5 | 3.46 | 3.44 | 3.45 | 0.00 | 0.00 | 0.00 | 0.00 | 0.00 | 0.00 | 0.00 | 0.00 | 0.00 | 1.858 | 0.000 | 0.00 | 9.0 |
| 4.6 | 3.50 | 3.47 | 3.49 | 0.00 | 0.00 | 0.00 | 0.00 | 0.00 | 0.00 | 0.00 | 0.00 | 0.00 | 1.868 | 0.000 | 0.00 | 9.2 |
| 4.7 | 3.54 | 3.51 | 3.53 | 0.00 | 0.00 | 0.00 | 0.00 | 0.00 | 0.00 | 0.00 | 0.00 | 0.00 | 1.879 | 0.000 | 0.00 | 9.3 |
| 4.8 | 3.59 | 3.56 | 3.58 | 0.00 | 0.00 | 0.00 | 0.00 | 0.00 | 0.00 | 0.00 | 0.00 | 0.00 | 1.891 | 0.000 | 0.00 | 9.5 |
| 4.9 | 3.64 | 3.61 | 3.63 | 0.00 | 0.00 | 0.00 | 0.00 | 0.00 | 0.00 | 0.00 | 0.00 | 0.00 | 1.904 | 0.000 | 0.00 | 9.7 |
| 5.0 | 3.69 | 3.66 | 3.68 | 0.00 | 0.00 | 0.00 | 0.00 | 0.00 | 0.00 | 0.00 | 0.00 | 0.00 | 1.918 | 0.000 | 0.00 | 9.9 |
| 5.1 | 3.76 | 3.72 | 3.75 | 0.00 | 0.00 | 0.00 | 0.00 | 0.00 | 0.00 | 0.00 | 0.00 | 0.00 | 1.935 | 0.000 | 0.00 | 10.1 |
| 5.2 | 3.83 | 3.79 | 3.82 | 0.00 | 0.00 | 0.00 | 0.00 | 0.00 | 0.00 | 0.00 | 0.00 | 0.00 | 1.953 | 0.000 | 0.00 | 10.4 |
| 5.3 | 3.92 | 3.88 | 3.90 | -0.01 | 0.00 | 0.00 | 0.00 | 0.00 | 0.00 | 0.00 | 0.00 | 0.00 | 1.975 | 0.000 | 0.00 | 10.7 |
| 5.4 | 4.03 | 3.98 | 4.01 | -0.01 | 0.00 | 0.00 | 0.00 | 0.00 | 0.00 | 0.00 | 0.00 | 0.00 | 2.002 | 0.000 | 0.00 | 11.1 |
| 5.5 | 4.18 | 4.12 | 4.16 | -0.02 | 0.00 | 0.01 | 0.01 | 0.00 | 0.01 | 0.00 | 0.00 | 0.00 | 2.038 | 0.002 | 0.11 | 11.7 |
| 5.6 | 4.36 | 4.31 | 4.32 | -0.02 | 0.01 | 0.01 | 0.06 | 0.06 | 0.07 | -0.01 | -0.02 | 0.02 | 2.081 | 0.015 | 0.85 | 12.3 |
| 5.7 | 4.63 | 4.52 | 4.55 | -0.09 | -0.01 | -0.03 | 0.15 | 0.12 | 0.18 | 0.06 | 0.10 | 0.08 | 2.138 | 0.034 | 1.98 | 13.2 |
| 5.8 | 5.18 | 5.11 | 5.25 | -0.21 | 0.01 | -0.09 | 0.46 | 0.32 | 0.31 | -0.35 | -0.01 | -0.02 | 2.277 | 0.080 | 4.73 | 15.3 |
| 5.9 | 5.06 | 5.27 | 5.30 | 0.62 | 0.00 | 0.00 | 1.72 | 1.53 | 0.97 | -0.33 | -0.15 | 0.16 | 2.303 | 0.305 | 18.24 | 16.4 |
| 6.0 | 4.10 | 4.32 | 3.49 | 0.36 | -0.10 | 0.09 | 1.82 | 2.34 | 2.73 | 0.61 | 0.17 | -0.67 | 2.068 | 0.555 | 33.78 | 15.1 |
| 6.1 | 3.33 | 2.80 | 2.82 | -0.43 | -0.22 | 0.43 | 2.23 | 2.28 | 1.37 | 0.53 | -0.40 | 0.08 | 1.810 | 0.541 | 33.47 | 11.9 |
| 6.2 | 3.07 | 3.05 | 3.10 | -0.03 | 0.14 | -0.11 | 0.51 | 0.46 | 0.22 | -0.23 | -0.02 | 0.05 | 1.757 | 0.114 | 7.14 | 7.7 |
| 6.3 | 3.57 | 3.53 | 3.68 | 0.09 | 0.07 | -0.01 | 0.36 | 0.27 | 0.16 | -0.15 | -0.02 | 0.03 | 1.897 | 0.070 | 4.44 | 9.7 |
| 6.4 | 3.91 | 3.87 | 4.04 | 0.05 | 0.02 | -0.01 | 0.20 | 0.16 | 0.13 | -0.03 | 0.01 | 0.00 | 1.985 | 0.041 | 2.66 | 10.9 |
| 6.5 | 4.31 | 4.27 | 4.33 | 0.05 | -0.01 | 0.01 | 0.26 | 0.15 | 0.18 | 0.01 | 0.03 | -0.01 | 2.075 | 0.048 | 3.15 | 12.2 |
| 6.6 | 4.62 | 4.58 | 4.66 | -0.01 | 0.01 | 0.05 | 0.36 | 0.30 | 0.27 | 0.02 | 0.01 | -0.06 | 2.150 | 0.072 | 4.82 | 13.4 |
| 6.7 | 5.04 | 5.05 | 4.96 | -0.02 | -0.05 | 0.06 | 0.44 | 0.51 | 0.42 | -0.02 | 0.05 | 0.00 | 2.243 | 0.102 | 6.90 | 14.8 |
| 6.8 | 5.16 | 4.90 | 5.34 | 0.05 | -0.10 | 0.06 | 1.09 | 0.98 | 0.64 | 0.01 | -0.02 | 0.00 | 2.275 | 0.198 | 13.68 | 15.5 |
| 6.9 | 5.09 | 5.08 | 5.42 | 0.14 | -0.15 | 0.07 | 1.35 | 1.28 | 1.59 | -0.14 | -0.22 | 0.11 | 2.300 | 0.306 | 21.41 | 16.2 |
| 7.0 | 5.01 | 5.02 | 4.84 | 0.16 | 0.05 | 0.17 | 1.54 | 1.33 | 1.61 | 0.03 | 0.22 | -0.03 | 2.251 | 0.332 | 23.57 | 15.7 |
| 7.1 | 5.00 | 4.94 | 5.04 | 0.18 | -0.04 | 0.06 | 1.49 | 1.51 | 1.39 | 0.13 | 0.04 | 0.05 | 2.258 | 0.324 | 23.31 | 15.7 |
| 7.2 | 5.53 | 5.06 | 5.50 | 0.20 | 0.00 | 0.05 | 1.95 | 1.83 | 1.89 | 0.29 | -0.02 | 0.21 | 2.350 | 0.402 | 29.37 | 17.4 |
| 7.3 | 4.84 | 4.93 | 5.10 | -0.21 | -0.06 | -0.28 | 2.51 | 2.23 | 2.62 | 0.35 | -0.02 | 0.18 | 2.290 | 0.536 | 39.65 | 17.6 |
| 7.4 | 4.96 | 4.95 | 4.64 | -0.29 | 0.08 | -0.13 | 2.63 | 1.97 | 2.54 | 0.09 | -0.09 | -0.10 | 2.264 | 0.526 | 39.46 | 17.2 |
| 7.5 | 3.87 | 4.96 | 4.63 | -0.29 | 0.11 | -0.10 | 3.09 | 2.53 | 2.76 | -0.29 | 0.18 | -0.22 | 2.210 | 0.632 | 48.02 | 17.5 |
| 7.6 | 3.84 | 4.08 | 4.25 | 0.03 | -0.32 | 0.25 | 2.81 | 3.08 | 2.83 | -0.20 | 0.14 | -0.18 | 2.127 | 0.683 | 52.64 | 17.0 |
| 7.7 | 3.88 | 4.18 | 4.29 | 0.16 | -0.14 | 0.27 | 2.33 | 2.69 | 2.67 | 0.01 | -0.09 | 0.21 | 2.117 | 0.605 | 47.25 | 16.0 |
| 7.8 | 4.08 | 3.95 | 3.89 | 0.17 | -0.10 | -0.09 | 2.25 | 2.31 | 2.81 | 0.08 | -0.20 | 0.31 | 2.078 | 0.591 | 46.73 | 15.4 |
| 7.9 | 4.43 | 4.16 | 4.24 | 0.02 | -0.09 | -0.15 | 2.72 | 2.36 | 2.45 | 0.21 | -0.07 | 0.06 | 2.149 | 0.584 | 46.72 | 16.2 |
| 8.0 | 4.11 | 4.52 | 4.40 | -0.27 | 0.00 | -0.01 | 2.96 | 2.86 | 2.96 | -0.01 | 0.03 | 0.02 | 2.188 | 0.669 | 54.24 | 17.5 |
| 8.1 | 3.96 | 4.33 | 4.29 | -0.19 | -0.05 | -0.11 | 3.26 | 3.17 | 3.24 | -0.02 | -0.34 | 0.04 | 2.178 | 0.741 | 60.80 | 18.2 |
| 8.2 | 3.56 | 4.10 | 4.35 | -0.01 | 0.19 | -0.12 | 3.32 | 3.13 | 3.45 | -0.08 | -0.20 | 0.03 | 2.143 | 0.770 | 64.00 | 18.2 |
| 8.3 | 3.28 | 3.58 | 3.36 | -0.11 | 0.12 | -0.20 | 3.26 | 3.37 | 3.80 | -0.18 | 0.03 | -0.06 | 2.033 | 0.855 | 71.90 | 18.1 |
| 8.4 | 3.43 | 3.60 | 3.50 | 0.02 | 0.11 | -0.12 | 2.78 | 3.06 | 3.40 | -0.03 | 0.00 | -0.23 | 2.022 | 0.762 | 64.86 | 16.7 |
| 8.5 | 3.54 | 3.59 | 3.05 | -0.03 | -0.21 | 0.17 | 3.12 | 3.07 | 3.66 | -0.11 | 0.14 | -0.27 | 2.014 | 0.814 | 70.15 | 17.5 |
| 8.6 | 3.60 | 3.76 | 2.97 | -0.08 | 0.11 | 0.08 | 3.28 | 3.35 | 3.52 | -0.17 | -0.06 | -0.25 | 2.034 | 0.831 | 72.46 | 17.9 |
| 8.7 | 2.88 | 3.08 | 3.08 | 0.05 | 0.16 | 0.08 | 3.45 | 3.67 | 3.42 | -0.27 | -0.04 | -0.13 | 1.955 | 0.899 | 79.27 | 18.1 |
| 8.8 | 3.00 | 3.31 | 2.30 | 0.24 | -0.03 | 0.19 | 3.44 | 3.61 | 4.42 | -0.04 | 0.12 | 0.15 | 1.956 | 0.978 | 87.19 | 19.5 |
| 8.9 | 3.17 | 2.92 | 2.56 | 0.31 | -0.04 | 0.12 | 3.24 | 3.52 | 3.28 | 0.04 | 0.02 | 0.01 | 1.910 | 0.876 | 79.03 | 17.3 |
| 9.0 | 3.16 | 2.81 | 2.70 | 0.34 | -0.12 | 0.28 | 3.45 | 3.59 | 3.08 | 0.09 | 0.09 | 0.17 | 1.914 | 0.881 | 80.37 | 17.4 |
| 9.1 | 2.98 | 2.47 | 2.69 | 0.31 | -0.07 | 0.14 | 3.51 | 3.36 | 3.40 | 0.21 | -0.12 | 0.23 | 1.881 | 0.909 | 83.81 | 17.6 |
| 9.2 | 2.59 | 2.65 | 2.46 | 0.07 | -0.05 | -0.09 | 3.78 | 3.42 | 3.95 | 0.26 | 0.09 | 0.31 | 1.881 | 0.988 | 92.10 | 18.9 |
| 9.3 | 2.44 | 2.90 | 1.92 | -0.07 | 0.01 | -0.11 | 3.92 | 3.70 | 3.65 | 0.32 | -0.13 | 0.10 | 1.856 | 1.012 | 95.42 | 19.2 |
| 9.4 | 2.19 | 2.30 | 1.94 | -0.11 | 0.08 | -0.13 | 3.66 | 4.26 | 3.65 | 0.14 | -0.32 | 0.20 | 1.811 | 1.065 | 101.45 | 19.8 |
| 9.5 | 1.85 | 1.49 | 1.69 | -0.20 | 0.11 | -0.18 | 3.77 | 4.03 | 3.52 | 0.16 | 0.04 | 0.02 | 1.703 | 1.107 | 106.55 | 20.2 |
| 9.6 | 1.48 | 1.52 | 1.55 | -0.11 | 0.07 | -0.10 | 3.45 | 3.76 | 3.25 | 0.02 | 0.15 | -0.04 | 1.630 | 1.069 | 104.05 | 19.1 |
| 9.7 | 1.37 | 1.25 | 1.34 | -0.12 | 0.16 | -0.04 | 3.29 | 3.43 | 3.12 | 0.05 | 0.09 | -0.04 | 1.558 | 1.053 | 103.51 | 18.6 |
| 9.8 | 1.25 | 1.09 | 1.28 | -0.08 | -0.03 | -0.03 | 3.23 | 3.14 | 3.03 | 0.02 | -0.05 | -0.07 | 1.511 | 1.037 | 102.98 | 18.1 |
| 9.9 | 1.14 | 1.14 | 1.40 | 0.03 | 0.04 | 0.07 | 2.94 | 2.96 | 2.51 | 0.12 | 0.04 | 0.06 | 1.463 | 0.957 | 96.07 | 16.2 |
| 10.0 | 1.19 | 0.87 | 1.22 | -0.20 | 0.07 | 0.00 | 2.62 | 2.79 | 2.70 | 0.13 | 0.09 | 0.05 | 1.415 | 0.955 | 96.81 | 16.2 |
| 10.1 | 1.30 | 1.16 | 1.42 | -0.22 | -0.01 | -0.01 | 2.44 | 2.39 | 2.40 | -0.05 | 0.14 | 0.08 | 1.419 | 0.849 | 86.91 | 13.7 |
| 10.2 | 1.27 | 1.19 | 1.43 | -0.11 | -0.07 | -0.14 | 2.42 | 2.41 | 2.37 | 0.01 | 0.17 | 0.09 | 1.419 | 0.845 | 87.34 | 13.6 |
| 10.3 | 1.22 | 1.12 | 1.24 | -0.18 | -0.13 | -0.18 | 2.29 | 2.29 | 2.40 | -0.02 | -0.04 | -0.02 | 1.380 | 0.843 | 87.99 | 13.5 |
| 10.4 | 1.27 | 1.26 | 1.24 | -0.23 | -0.01 | -0.14 | 2.29 | 2.15 | 2.26 | -0.17 | -0.01 | -0.02 | 1.383 | 0.808 | 85.14 | 12.7 |
| 10.5 | 1.37 | 1.13 | 1.29 | -0.01 | -0.02 | -0.07 | 2.09 | 2.07 | 2.05 | -0.13 | -0.06 | -0.10 | 1.358 | 0.761 | 81.00 | 11.5 |
| 10.6 | 1.36 | 1.36 | 1.52 | -0.06 | 0.03 | -0.02 | 2.04 | 1.96 | 2.03 | -0.18 | 0.08 | -0.12 | 1.391 | 0.722 | 77.60 | 10.8 |
| 10.7 | 1.40 | 1.39 | 1.44 | 0.01 | -0.04 | 0.06 | 2.00 | 1.92 | 2.01 | -0.11 | 0.00 | -0.05 | 1.385 | 0.713 | 77.32 | 10.6 |
| 10.8 | 1.31 | 1.52 | 1.50 | 0.05 | -0.03 | 0.02 | 2.08 | 2.02 | 2.16 | -0.09 | 0.01 | 0.03 | 1.411 | 0.740 | 81.00 | 11.3 |
| 10.9 | 1.44 | 1.35 | 1.45 | 0.01 | -0.03 | -0.13 | 1.83 | 1.91 | 2.02 | -0.01 | -0.04 | -0.03 | 1.376 | 0.696 | 76.93 | 10.2 |
| 11.0 | 1.49 | 1.46 | 1.39 | 0.01 | 0.01 | 0.00 | 1.79 | 1.75 | 1.94 | -0.06 | 0.02 | -0.10 | 1.374 | 0.665 | 74.12 | 9.6 |
| 11.1 | 1.49 | 1.54 | 1.46 | 0.04 | -0.02 | -0.01 | 1.78 | 1.67 | 1.85 | -0.03 | 0.02 | -0.06 | 1.381 | 0.640 | 72.03 | 9.1 |
| 11.2 | 1.52 | 1.61 | 1.47 | 0.07 | -0.06 | 0.00 | 1.70 | 1.67 | 1.81 | -0.03 | 0.00 | -0.05 | 1.386 | 0.622 | 70.63 | 8.8 |
| 11.3 | 1.64 | 1.67 | 1.53 | -0.04 | -0.06 | 0.05 | 1.64 | 1.73 | 1.83 | 0.01 | -0.05 | -0.07 | 1.411 | 0.614 | 70.29 | 8.8 |
| 11.4 | 1.73 | 1.70 | 1.55 | 0.00 | -0.01 | 0.09 | 1.55 | 1.65 | 1.65 | -0.08 | 0.03 | -0.09 | 1.411 | 0.573 | 66.22 | 8.1 |
| 11.5 | 1.84 | 1.83 | 1.65 | 0.03 | -0.04 | 0.05 | 1.70 | 1.76 | 1.76 | -0.07 | -0.06 | 0.01 | 1.458 | 0.596 | 69.53 | 8.9 |
| 11.6 | 1.96 | 1.79 | 1.60 | -0.01 | 0.00 | 0.11 | 1.62 | 1.84 | 1.62 | -0.02 | -0.02 | -0.03 | 1.456 | 0.582 | 68.47 | 8.6 |
| 11.7 | 1.81 | 1.71 | 1.60 | 0.00 | 0.03 | 0.00 | 1.72 | 1.69 | 1.64 | -0.03 | 0.02 | -0.02 | 1.432 | 0.588 | 69.69 | 8.5 |
| 11.8 | 1.85 | 1.75 | 1.72 | 0.05 | -0.07 | 0.05 | 1.66 | 1.68 | 1.55 | -0.03 | 0.00 | 0.02 | 1.446 | 0.565 | 67.57 | 8.2 |
| 11.9 | 2.04 | 1.88 | 1.84 | 0.02 | -0.02 | 0.05 | 1.69 | 1.66 | 1.48 | -0.05 | -0.01 | -0.01 | 1.487 | 0.541 | 65.24 | 8.2 |
| 12.0 | 2.05 | 1.78 | 1.91 | 0.08 | -0.02 | 0.04 | 1.76 | 1.69 | 1.52 | -0.04 | -0.04 | 0.05 | 1.490 | 0.555 | 67.54 | 8.4 |
| 12.1 | 2.11 | 1.85 | 1.88 | 0.06 | 0.01 | 0.01 | 1.64 | 1.52 | 1.55 | 0.00 | -0.05 | 0.01 | 1.491 | 0.526 | 64.51 | 8.0 |
| 12.2 | 2.08 | 1.96 | 1.93 | 0.06 | -0.02 | 0.03 | 1.70 | 1.55 | 1.61 | 0.04 | 0.04 | 0.00 | 1.510 | 0.536 | 66.32 | 8.3 |
| 12.3 | 2.11 | 2.07 | 1.84 | 0.06 | -0.03 | 0.00 | 1.76 | 1.53 | 1.59 | 0.04 | -0.02 | 0.04 | 1.515 | 0.536 | 66.85 | 8.4 |
| 12.4 | 2.22 | 2.10 | 2.05 | 0.02 | -0.01 | -0.02 | 1.70 | 1.54 | 1.49 | 0.01 | -0.03 | 0.03 | 1.544 | 0.511 | 64.23 | 8.3 |
| 12.5 | 2.28 | 2.28 | 2.09 | 0.07 | 0.00 | 0.02 | 1.67 | 1.62 | 1.42 | -0.04 | 0.01 | 0.01 | 1.570 | 0.499 | 63.26 | 8.4 |
| 12.6 | 2.54 | 2.37 | 2.32 | 0.04 | -0.03 | -0.06 | 1.74 | 1.65 | 1.44 | 0.01 | -0.07 | -0.01 | 1.629 | 0.494 | 63.03 | 8.9 |
| 12.7 | 2.51 | 2.39 | 2.36 | 0.01 | -0.03 | -0.01 | 1.86 | 1.73 | 1.54 | 0.07 | 0.01 | 0.00 | 1.640 | 0.521 | 67.06 | 9.4 |
| 12.8 | 2.56 | 2.51 | 2.48 | 0.00 | -0.03 | 0.05 | 2.03 | 1.80 | 1.65 | -0.04 | 0.01 | 0.00 | 1.678 | 0.545 | 70.67 | 10.1 |
| 12.9 | 2.63 | 2.57 | 2.57 | 0.10 | -0.07 | 0.01 | 2.04 | 1.92 | 1.65 | 0.02 | -0.02 | 0.04 | 1.701 | 0.550 | 71.97 | 10.5 |
| 13.0 | 2.64 | 2.63 | 2.66 | 0.11 | -0.10 | -0.02 | 2.19 | 2.16 | 1.86 | 0.09 | -0.01 | -0.05 | 1.732 | 0.598 | 78.82 | 11.4 |
| 13.1 | 2.56 | 2.40 | 2.72 | -0.08 | -0.09 | 0.06 | 2.30 | 2.22 | 1.91 | 0.06 | -0.05 | -0.01 | 1.717 | 0.625 | 82.93 | 11.7 |
| 13.2 | 2.70 | 2.49 | 2.86 | -0.02 | -0.11 | 0.08 | 2.54 | 2.18 | 2.21 | 0.00 | -0.09 | 0.03 | 1.765 | 0.655 | 87.64 | 12.6 |
| 13.3 | 2.51 | 2.58 | 2.61 | 0.01 | -0.13 | -0.01 | 2.70 | 2.34 | 2.39 | 0.06 | -0.11 | 0.03 | 1.750 | 0.708 | 95.40 | 13.2 |
| 13.4 | 2.48 | 2.56 | 2.70 | -0.02 | -0.04 | -0.02 | 2.59 | 2.44 | 2.23 | 0.07 | -0.20 | -0.04 | 1.749 | 0.692 | 94.00 | 13.0 |
| 13.5 | 2.40 | 2.49 | 2.66 | -0.07 | -0.02 | 0.03 | 2.83 | 2.53 | 2.42 | -0.03 | -0.18 | 0.03 | 1.751 | 0.739 | 101.16 | 13.7 |
| 13.6 | 2.23 | 2.53 | 2.77 | -0.09 | 0.05 | 0.05 | 2.76 | 2.56 | 2.48 | 0.04 | -0.22 | 0.05 | 1.750 | 0.743 | 102.40 | 13.8 |
| 13.7 | 2.45 | 2.54 | 2.78 | -0.17 | 0.10 | 0.12 | 2.88 | 2.73 | 2.69 | -0.03 | -0.17 | 0.04 | 1.785 | 0.774 | 107.47 | 14.6 |
| 13.8 | 2.17 | 2.46 | 2.64 | -0.09 | 0.19 | 0.07 | 3.01 | 2.77 | 2.89 | -0.18 | -0.18 | 0.18 | 1.760 | 0.821 | 114.86 | 15.1 |
| 13.9 | 2.23 | 2.49 | 2.79 | 0.07 | 0.14 | 0.03 | 3.06 | 2.77 | 2.88 | -0.16 | -0.17 | 0.09 | 1.780 | 0.815 | 114.88 | 15.3 |
| 14.0 | 2.32 | 2.58 | 2.65 | 0.12 | 0.20 | 0.04 | 3.21 | 3.12 | 3.35 | -0.05 | -0.13 | 0.10 | 1.817 | 0.888 | 125.99 | 16.7 |
| 14.1 | 2.11 | 2.46 | 2.56 | -0.02 | 0.25 | 0.08 | 3.43 | 3.47 | 3.15 | -0.01 | 0.01 | 0.24 | 1.801 | 0.929 | 132.79 | 17.3 |
| 14.2 | 2.05 | 2.23 | 2.60 | -0.02 | 0.30 | -0.16 | 3.38 | 3.61 | 3.54 | -0.04 | -0.06 | 0.13 | 1.801 | 0.975 | 140.28 | 18.2 |
| 14.3 | 1.79 | 1.84 | 2.32 | 0.03 | 0.18 | -0.08 | 3.58 | 3.63 | 3.56 | -0.11 | 0.22 | -0.06 | 1.745 | 1.030 | 149.24 | 18.8 |
| 14.4 | 1.52 | 1.68 | 2.03 | 0.03 | 0.02 | -0.11 | 3.48 | 3.49 | 3.75 | -0.01 | 0.08 | 0.13 | 1.691 | 1.056 | 154.12 | 19.1 |
| 14.5 | 1.68 | 1.59 | 1.87 | 0.16 | 0.16 | -0.11 | 3.60 | 3.46 | 3.79 | -0.03 | 0.00 | 0.13 | 1.690 | 1.069 | 157.14 | 19.4 |
| 14.6 | 1.30 | 1.58 | 1.64 | 0.19 | 0.16 | -0.17 | 3.63 | 3.38 | 3.80 | 0.02 | 0.09 | 0.03 | 1.645 | 1.096 | 162.13 | 19.8 |
| 14.7 | 1.11 | 1.40 | 1.37 | -0.02 | 0.15 | -0.22 | 3.44 | 3.73 | 3.87 | 0.16 | 0.16 | -0.05 | 1.612 | 1.142 | 170.14 | 20.7 |
| 14.8 | 1.22 | 1.26 | 1.50 | -0.02 | -0.03 | -0.19 | 3.40 | 3.93 | 3.66 | 0.10 | 0.20 | -0.07 | 1.616 | 1.133 | 169.99 | 20.5 |
| 14.9 | 1.12 | 1.20 | 1.29 | -0.01 | 0.13 | -0.17 | 3.61 | 3.35 | 3.81 | -0.01 | 0.00 | -0.08 | 1.580 | 1.136 | 171.61 | 20.5 |
| 15.0 | 0.95 | 1.18 | 1.14 | 0.02 | 0.00 | -0.14 | 3.62 | 3.61 | 3.87 | 0.03 | 0.07 | -0.09 | 1.572 | 1.176 | 178.83 | 21.4 |
| 15.1 | 0.63 | 0.95 | 0.99 | -0.04 | 0.11 | 0.01 | 3.30 | 3.49 | 3.93 | 0.02 | -0.02 | -0.23 | 1.505 | 1.186 | 181.54 | 21.6 |
| 15.2 | 0.82 | 0.66 | 0.83 | 0.07 | 0.15 | 0.08 | 3.65 | 3.75 | 4.22 | -0.14 | 0.26 | -0.12 | 1.536 | 1.262 | 194.35 | 23.4 |
| 15.3 | 0.47 | 0.74 | 0.72 | 0.07 | 0.03 | 0.14 | 3.39 | 3.33 | 3.90 | 0.09 | 0.29 | -0.10 | 1.456 | 1.215 | 188.34 | 22.4 |
| 15.4 | 0.35 | 0.74 | 0.32 | 0.10 | -0.05 | 0.13 | 3.06 | 3.25 | 3.51 | 0.07 | 0.12 | -0.02 | 1.375 | 1.191 | 185.90 | 22.1 |
| 15.5 | 0.39 | 0.60 | 0.55 | -0.02 | -0.05 | 0.05 | 3.09 | 3.54 | 3.20 | 0.16 | 0.14 | -0.01 | 1.384 | 1.185 | 186.12 | 21.9 |
| 16.0 | 0.09 | -0.12 | -0.15 | -0.02 | -0.10 | -0.07 | 3.04 | 2.92 | 3.01 | 0.09 | 0.02 | -0.08 | 1.211 | 1.235 | 200.35 | 24.5 |
| 16.5 | 0.06 | -0.07 | -0.08 | 0.02 | -0.03 | 0.07 | 2.70 | 2.61 | 2.91 | 0.07 | -0.03 | -0.14 | 1.163 | 1.177 | 196.88 | 23.3 |
| 17.0 | -0.13 | -0.18 | -0.25 | 0.02 | -0.09 | -0.01 | 2.46 | 2.42 | 2.49 | 0.02 | -0.01 | 0.08 | 1.066 | 1.150 | 198.22 | 23.8 |
| 17.5 | -0.33 | -0.26 | -0.38 | 0.02 | -0.04 | 0.04 | 2.49 | 2.43 | 2.39 | -0.05 | 0.02 | -0.03 | 1.032 | 1.179 | 209.13 | 25.2 |
| 18.0 | -0.60 | -0.58 | -0.64 | -0.04 | -0.01 | -0.09 | 2.15 | 2.18 | 2.07 | 0.05 | -0.06 | -0.04 | 0.898 | 1.189 | 216.91 | 28.4 |
| 18.5 | -0.85 | -0.74 | -0.78 | -0.01 | 0.04 | 0.01 | 1.73 | 1.85 | 1.67 | -0.02 | -0.02 | -0.04 | 0.752 | 1.163 | 218.12 | 32.0 |
| 19.0 | -0.76 | -0.70 | -0.62 | 0.00 | -0.01 | 0.07 | 1.38 | 1.43 | 1.49 | -0.11 | 0.02 | 0.00 | 0.670 | 1.070 | 205.96 | 32.0 |
| 19.5 | -0.50 | -0.54 | -0.50 | -0.03 | -0.01 | 0.02 | 1.10 | 1.16 | 1.15 | -0.06 | 0.01 | 0.02 | 0.606 | 0.939 | 185.67 | 30.1 |
| 20.0 | -0.46 | -0.44 | -0.46 | 0.05 | 0.01 | 0.01 | 1.05 | 1.05 | 1.02 | 0.01 | 0.02 | 0.01 | 0.584 | 0.892 | 180.78 | 29.3 |
| 20.5 | -0.42 | -0.45 | -0.51 | 0.03 | -0.02 | 0.02 | 0.90 | 0.92 | 0.87 | 0.00 | 0.03 | 0.00 | 0.526 | 0.857 | 178.03 | 31.3 |
| 21.0 | -0.29 | -0.34 | -0.31 | 0.02 | -0.02 | 0.00 | 0.81 | 0.77 | 0.76 | 0.02 | 0.01 | -0.02 | 0.514 | 0.761 | 161.89 | 28.4 |
| 21.5 | -0.23 | -0.26 | -0.27 | -0.01 | 0.01 | -0.01 | 0.72 | 0.75 | 0.74 | -0.01 | 0.03 | 0.00 | 0.514 | 0.717 | 156.32 | 26.8 |

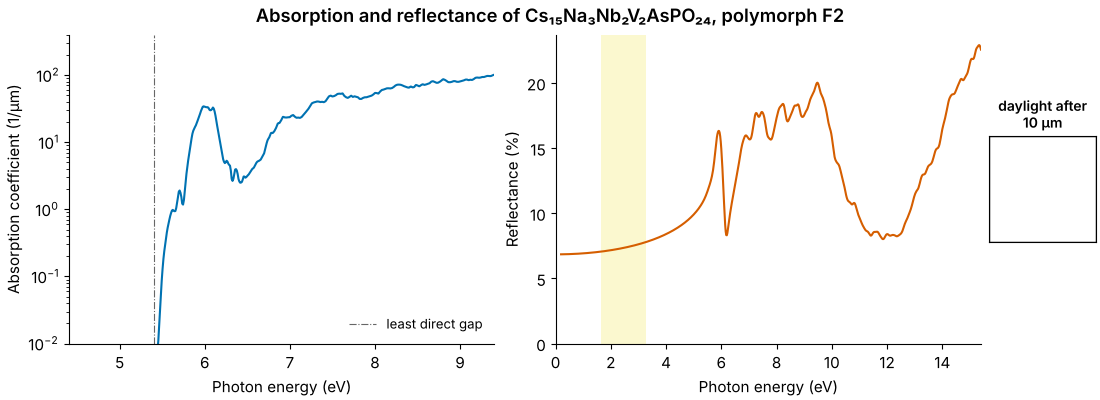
Ordering F2-38 (P1). The absorption coefficient of the mean permittivity (left), and the reflectance face on as a mean over polarisations, smoothed by 0.05 eV (middle), moved up by 1.25 eV to HSE06's gap. Yellow marks the visible range. The square is the colour of daylight after 10 µm of the crystal, with no loss to reflection.

Daylight that has passed 10 µm of the crystal has the CIELAB coordinates L* 100, a* 0, b* 0, which is colourless. With no shift it has L* 100, a* 0, b* 0, which is colourless. Daylight and the eye are the CIE's standards, D65 and the observer of 1931.

These are the most prominent peaks of the mean ε₂ between bands below 15 eV, after smoothing by 0.1 eV. The shares are those of the transitions within 0.25 eV of each, by the shells on which they start and end.

| Energy (eV) | ε₂ | Largest shares |
| --- | --- | --- |
| 6.00 | 1.72 | O p → V d 72% and O p → O p 17% |
| 9.40 | 3.76 | O p → Cs d 30%, O p → O p 14% and O p → Nb d 11% |

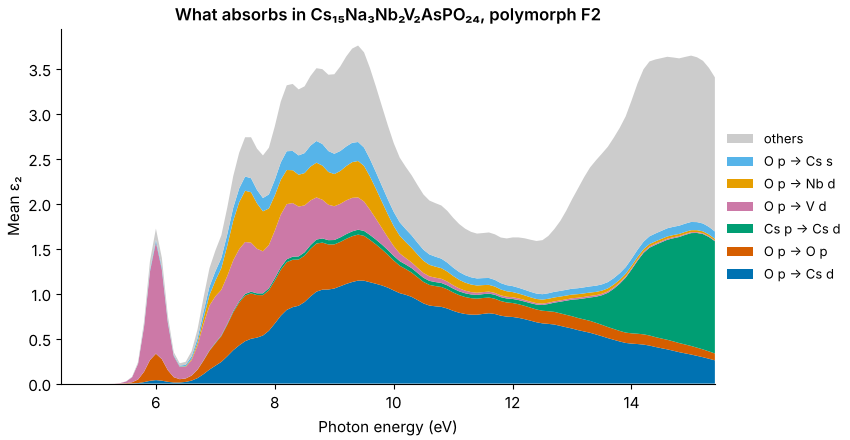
Ordering F2-38 (P1). The mean ε₂, moved up by 1.25 eV to HSE06's gap, smoothed by 0.1 eV and split by the shells on which its transitions start and end. The shares are those at the coarser mesh's points, by the states' weights in the atoms' spheres.

#### Energy loss and films

A fast electron loses energy in proportion to −Im(1/ε), which peaks at a plasmon, where ε₁ passes through zero. A peak at which ε₁ stays far from zero comes from transitions between bands, and the main plasmon can lie above the range shown. Local fields, which are left out, move such peaks, and transitions above 30 eV count here only by their static part. The curve is highest near the end of its range, and isn't reliable there, since local fields can damp such a rise strongly and the calculated bands are running out.

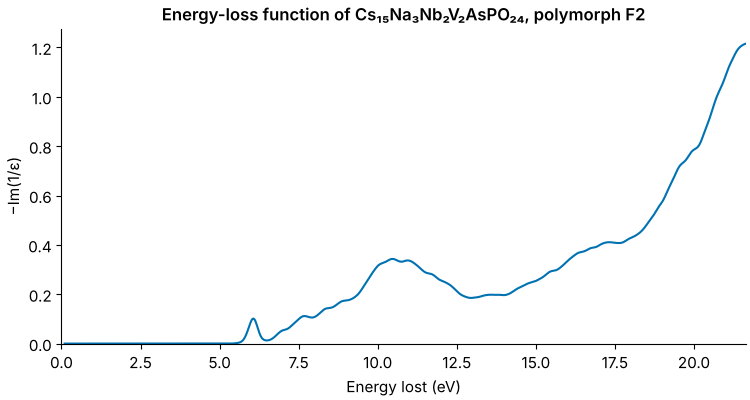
Ordering F2-38 (P1). The loss function of the mean permittivity, as fast electrons would see it at small angles, moved up by 1.25 eV to HSE06's gap, smoothed by 0.1 eV.

| Peak (eV) | −Im(1/ε) | ε₁ there | ε₂ there |
| --- | --- | --- | --- |
| 10.46 | 0.34 | 1.25 | 2.12 |

A free-standing film of thickness d passes the share |(1 − r²) e^(iδ) / (1 − r² e^(2iδ))|² of the light, with r = (√ε − 1)/(√ε + 1) and δ = 2π √ε d/λ. The table gives it in %, for the mean permittivity.

| Wavelength (nm) | 50 nm | 200 nm | 1000 nm |
| --- | --- | --- | --- |
| 193 | 84.7 | 50.5 | 6.6 |
| 248 | 82.8 | 96.1 | 67.4 |
| 355 | 72.7 | 99.9 | 98.8 |
| 405 | 74.4 | 84.2 | 82.1 |
| 486 | 78.0 | 75.1 | 90.5 |
| 589 | 82.4 | 91.5 | 96.1 |
| 656 | 84.8 | 99.1 | 84.3 |
| 1064 | 93.0 | 79.4 | 88.0 |
| 1550 | 96.4 | 76.5 | 89.4 |
| 2500 | 98.6 | 84.6 | 79.0 |

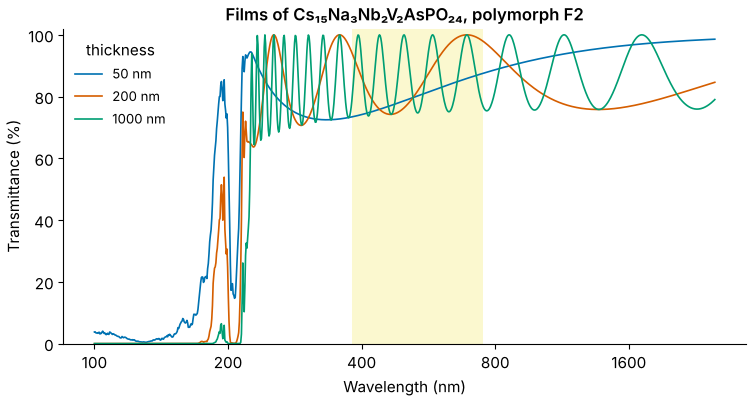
Ordering F2-38 (P1). The transmittance of free-standing films of fine grains, with their interference fringes, moved up by 1.25 eV to HSE06's gap. Yellow marks the visible range.

#### Refractive index

Under the gap the principal indices are the roots of the tensor's eigenvalues, and the birefringence is the greatest less the least. The lattice's part, which lowers the index in the infrared, is left out.

| Wavelength (nm) | Least | Middle | Greatest | Mean | Birefringence |
| --- | --- | --- | --- | --- | --- |
| 248 | 1.913 | 1.919 | 1.922 | 1.918 | 0.009 |
| 355 | 1.782 | 1.786 | 1.788 | 1.785 | 0.006 |
| 405 | 1.762 | 1.765 | 1.768 | 1.765 | 0.006 |
| 486 | 1.743 | 1.747 | 1.749 | 1.746 | 0.006 |
| 589 | 1.731 | 1.734 | 1.736 | 1.734 | 0.005 |
| 656 | 1.726 | 1.729 | 1.731 | 1.729 | 0.005 |
| 1064 | 1.713 | 1.717 | 1.718 | 1.716 | 0.005 |
| 1550 | 1.709 | 1.713 | 1.715 | 1.712 | 0.005 |
| 2500 | 1.707 | 1.711 | 1.712 | 1.710 | 0.005 |
| 5000 | 1.706 | 1.710 | 1.711 | 1.709 | 0.005 |

The Abbe number is (n₅₈₉ − 1)/(n₄₈₆ − n₆₅₆) = 0.7336/0.01768 = 41. Infrared phonons and excitons, which are missing, would both lower it.

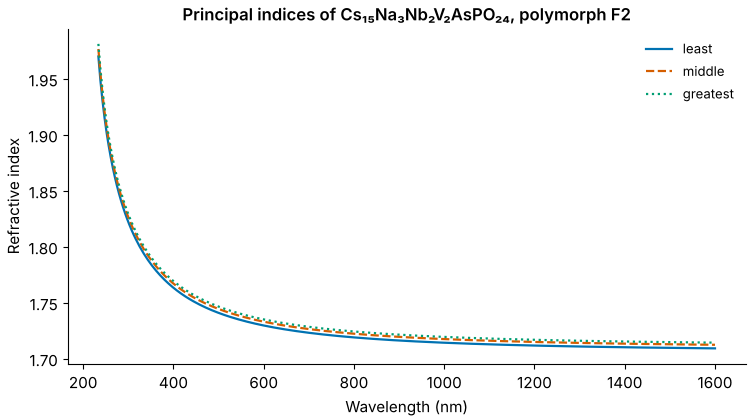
Ordering F2-38 (P1). The three principal refractive indices where the crystal doesn't absorb by direct transitions, moved up by 1.25 eV to HSE06's gap. The lattice's part is left out.

Up to 4.05 eV the mean permittivity fits Sellmeier's form n² = 1.7592 + 1.1611 λ²/(λ² − 0.02359), with λ in µm, and misses by 2.2e-04 as a root mean square. From it come the group index, n − λ dn/dλ, and the dispersion of the group velocity, λ³/(2πc²) d²n/dλ². The lattice's part, which turns the dispersion negative in the infrared, is left out.

| Wavelength (nm) | Index | Group index | Dispersion (fs²/mm) |
| --- | --- | --- | --- |
| 355 | 1.785 | 1.970 | 442 |
| 405 | 1.765 | 1.894 | 333 |
| 486 | 1.746 | 1.828 | 240 |
| 589 | 1.733 | 1.786 | 178 |
| 656 | 1.728 | 1.770 | 154 |
| 1064 | 1.716 | 1.731 | 85 |
| 1550 | 1.712 | 1.719 | 57 |
| 2500 | 1.710 | 1.713 | 34 |

#### Excitons

The gap is indirect, so this is the exciton between the two band edges, and not the one that light makes directly. The band structure's run gave the edges' curvatures along x, y and z, as inverse masses in units of the free electron's: 0.073, 0.094, 0.000 for holes and 0.441, 0.388, 0.021 for electrons. Their means are 0.056 and 0.283, so the reduced mass is μ = 1/(0.056 + 0.283) = 2.950. With the electronic permittivity ε = 2.92, the hydrogen model binds an exciton by 13.606 eV × μ/ε² = 4707 meV, at a radius of 0.529 Å × ε/μ = 0.5 Å. That radius is under 8 Å, the least at which the model is trusted here, so the number only says that the exciton is tightly bound.

#### Error bars

Each value was found again from the coarser mesh's spectrum, and with the gap raised by its own error bar. Its error bar is the root of the sum of the two changes' squares. That covers the sampling of the Brillouin zone alone, and not along a₃, where both meshes have the same count. The last column has each value with r²SCAN+rVV10's own gap, and so shows how much it hangs on the functional. Neither covers excitons, local fields or the lattice's motion.

|  | Finer mesh | Coarser mesh | Gap raised by its error bar | ± | With no shift |
| --- | --- | --- | --- | --- | --- |
| Mean electronic permittivity after the shift | 2.920 | 2.911 | 2.919 | 0.009 | 3.173 |
| Least principal permittivity | 2.911 | 2.902 | 2.910 | 0.009 | 3.161 |
| Greatest principal permittivity | 2.928 | 2.919 | 2.927 | 0.010 | 3.182 |
| Mean index at 589 nm | 1.7336 | 1.7308 | 1.7332 | 0.0028 | 1.8206 |
| Birefringence at 589 nm without local fields | 0.0054 | 0.0053 | 0.0054 | 0.0001 | 0.0066 |
| Abbe number | 41.5 | 41.6 | 41.5 | 0.1 | 27.8 |
| Energy at which absorption first reaches 1 per µm (eV) | 5.663 | 5.611 | 5.618 | 0.068 | 4.427 |
| Absorption 0.5 eV above the least direct gap (1/µm) | 18.98 | 16.21 | 18.99 | 2.77 | 14.80 |
| Absorption 1 eV above the least direct gap (1/µm) | 2.62 | 3.14 | 2.64 | 0.52 | 2.12 |
| Reflectance at 589 nm (%) | 7.20 | 7.16 | 7.20 | 0.04 | 8.46 |

The error bar of HSE06's gaps is the 0.0057 eV between its two meshes, and covers the mesh alone.

### Means over the orderings

The weights are scaled to add to one: 0.444, 0.303 and 0.253. The spread is the weighted standard deviation, and the error bar is the weighted mean of the orderings' own.

|  | F2-1 (P1) | F2-16 (P1) | F2-38 (P1) | Weighted mean | Spread |
| --- | --- | --- | --- | --- | --- |
| Gap in r²SCAN+rVV10 (eV) | 4.14 | 4.18 | 4.15 | 4.15 | 0.02 |
| Least direct gap in r²SCAN+rVV10 (eV) | 4.14 | 4.18 | 4.15 | 4.15 | 0.02 |
| Gap in HSE06 (eV) | 5.34 | 5.34 | 5.40 | 5.36 ± 0.01 | 0.03 |
| Least direct gap after the shift (eV) | 5.34 | 5.34 | 5.40 | 5.36 ± 0.01 | 0.03 |
| Mean electronic permittivity after the shift | 2.93 | 2.94 | 2.92 | 2.93 ± 0.01 | 0.01 |
| Most that the missing bands could add to it, by the sum rule | 0.48 | 0.47 | 0.47 | 0.47 | 0.00 |
| Least principal permittivity | 2.92 | 2.93 | 2.91 | 2.92 ± 0.01 | 0.01 |
| Greatest principal permittivity | 2.94 | 2.95 | 2.93 | 2.94 ± 0.01 | 0.01 |
| Mean permittivity with no shift | 3.17 | 3.17 | 3.17 | 3.17 | 0.00 |
| Mean index at 589 nm | 1.736 | 1.740 | 1.734 | 1.736 ± 0.002 | 0.002 |
| Birefringence at 589 nm without local fields | 0.007 | 0.006 | 0.005 | 0.006 ± 0.001 | 0.001 |
| Abbe number | 41 | 40 | 41 | 41 ± 1 | 0 |
| Energy at which absorption first reaches 1 per µm (eV) | 5.54 | 5.55 | 5.66 | 5.57 ± 0.03 | 0.05 |
| Absorption 0.5 eV above the least direct gap (1/µm) | 18.3 | 32.8 | 19.0 | 22.9 ± 2.8 | 6.5 |
| Absorption 1 eV above the least direct gap (1/µm) | 3.9 | 4.2 | 2.6 | 3.7 ± 0.2 | 0.6 |
| Exciton's radius in the hydrogen model (Å) | 0.7 | 0.6 | 0.5 | 0.6 | 0.1 |
| Reflectance at 589 nm (%) | 7.2 | 7.3 | 7.2 | 7.2 ± 0.1 | 0.0 |

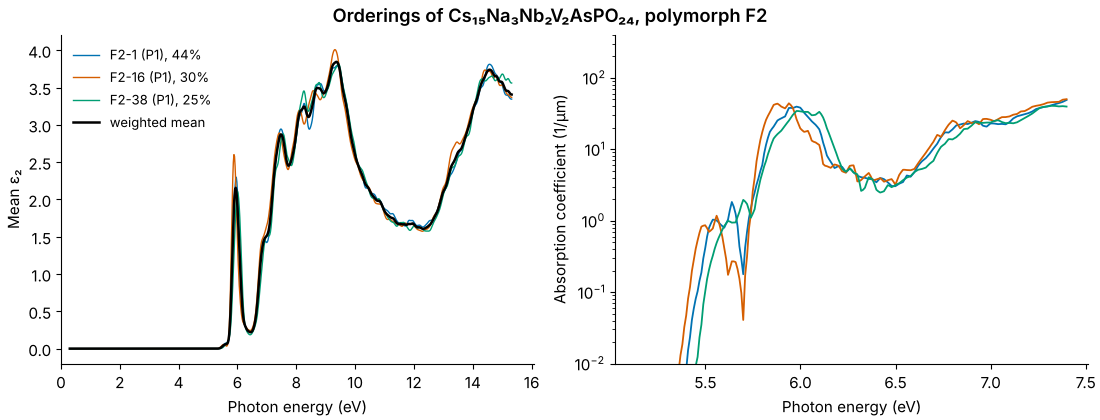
The mean ε₂ of each ordering, with the weight that it stands for at 300 K, and their weighted mean, smoothed by 0.05 eV (left), and each one's absorption near its edge (right). Any shift is each ordering's own.

### Limits

The shift rests on HSE06. Another hybrid can give another gap, which the error bars don't cover.

The exciton's radius is too small for the hydrogen model, so its binding is only a rough size.

Local fields differ between the axes, so they can change the birefringence by far more than its error bar here. A self-consistent response to a field includes them, and this spectrum doesn't.



Further known sources of error: the limited number of empty bands.

## Carrier masses and polarons of Cs15Na3Nb2V2AsPO24 (F2)

The bands are VASP's, in r²SCAN, with a Hubbard U where the polymorph has one.

The values are those of one ordering, F2-1, which stands for 44% of the polymorph at 300 K. The other orderings are left out, and so is the scattering by disorder. The share of F2-1 includes that of F2-5, which relaxed to nearly the same energy, volume and gap.

### The bands

The cell, in Å, is the one relaxed in r²SCAN+rVV10, with 48 atoms. Tensors below are in its Cartesian frame, directions in square brackets are the nearest short multiples of its vectors, within 8°, and k-points are fractions of its reciprocal vectors.

```
    8.4318    -0.0013     0.0008
    0.2407     8.7092    -0.0062
    3.8417     0.0536    13.7380
```

The density was found in r²SCAN without spin–orbit coupling, in VASP, with plane waves to 500 eV on a 3×3×2 mesh. rVV10, which serves the forces, is left out.

VASP printed these iterations, with the energy, its change and the residuals:

```
       N       E                     dE             d eps       ncg     rms          rms(c)
DAV:   1    -0.775028280351E+03   -0.77503E+03   -0.12550E+01  7470   0.211E+01    0.249E+01
DAV:   2    -0.774660075428E+03    0.36820E+00   -0.59805E+00  8205   0.196E+01    0.119E+01
DAV:   3    -0.774807583536E+03   -0.14751E+00   -0.66199E+00  8640   0.237E+01    0.926E+00
DAV:   4    -0.773740648314E+03    0.10669E+01   -0.95600E-01  8310   0.743E+00    0.221E+00
DAV:   5    -0.773738241000E+03    0.24073E-02   -0.32945E-01  8910   0.331E+00    0.195E+00
DAV:   6    -0.773730173737E+03    0.80673E-02   -0.25065E-02  8295   0.102E+00    0.922E-01
DAV:   7    -0.773728398967E+03    0.17748E-02   -0.68943E-03  7395   0.647E-01    0.686E-01
DAV:   8    -0.773726837447E+03    0.15615E-02   -0.19943E-03  7365   0.338E-01    0.297E-01
DAV:   9    -0.773726384477E+03    0.45297E-03   -0.10333E-03  6810   0.254E-01    0.540E-02
DAV:  10    -0.773726362766E+03    0.21711E-04   -0.10899E-04  4680   0.606E-02    0.240E-02
DAV:  11    -0.773726348843E+03    0.13923E-04   -0.43845E-05  3825   0.690E-02    0.144E-02
DAV:  12    -0.773726345422E+03    0.34215E-05   -0.30620E-05  3420   0.365E-02
   1 F= -.77372635E+03 E0= -.77372635E+03  d E =-.155174E-63
```

Transport needs the bands' slopes within a few kT of each edge, which a uniform mesh smooths over where a valley is narrow. So the levels were found on a 6×6×4 mesh. No band bends sharply enough near an edge to need a finer spacing there. The mesh has 76 distinct k-points. 26 valence and 10 conduction bands come within 1.2 eV of the edges, and BoltzTraP2 fitted each by a Fourier series that reaches 101 Å in real space.

These are the levels in eV that VASP returned at those k-points, beginning with the nearest to either edge. V1 is the highest valence level and C1 the lowest conduction level.

| k | V3 | V2 | V1 | C1 | C2 | C3 |
| --- | --- | --- | --- | --- | --- | --- |
| (0, 0, 0.5) | 1.9299 | 2.0117 | 2.0853 | 6.2377 | 6.3017 | 6.3681 |
| (0, 0, 0) | 1.9286 | 2.0119 | 2.0859 | 6.2416 | 6.2967 | 6.3680 |
| (0, 0, 0.25) | 1.9293 | 2.0118 | 2.0857 | 6.2397 | 6.2996 | 6.3680 |
| (0.167, 0, 0) | 1.9249 | 2.0103 | 2.0833 | 6.2646 | 6.3110 | 6.3752 |
| (0.167, 0, 0.25) | 1.9255 | 2.0104 | 2.0831 | 6.2637 | 6.3113 | 6.3753 |
| (0.167, 0, −0.25) | 1.9254 | 2.0100 | 2.0829 | 6.2620 | 6.3131 | 6.3742 |
| (0.167, 0, 0.5) | 1.9260 | 2.0101 | 2.0826 | 6.2612 | 6.3134 | 6.3744 |
| (0.333, 0, 0) | 1.9170 | 2.0080 | 2.0786 | 6.3211 | 6.3396 | 6.3865 |
| (0.333, 0, 0.25) | 1.9178 | 2.0080 | 2.0785 | 6.3211 | 6.3383 | 6.3872 |
| (0.333, 0, −0.25) | 1.9174 | 2.0078 | 2.0783 | 6.3192 | 6.3401 | 6.3851 |
| (0.333, 0, 0.5) | 1.9182 | 2.0077 | 2.0782 | 6.3192 | 6.3387 | 6.3858 |
| (0.5, 0, 0) | 1.9127 | 2.0074 | 2.0767 | 6.3561 | 6.3695 | 6.3840 |
| (0.5, 0, 0.25) | 1.9135 | 2.0071 | 2.0764 | 6.3543 | 6.3693 | 6.3840 |
| (0.5, 0, 0.5) | 1.9144 | 2.0069 | 2.0763 | 6.3527 | 6.3691 | 6.3839 |
| (0, 0.167, 0) | 1.9295 | 2.0090 | 2.0665 | 6.2628 | 6.3077 | 6.3687 |
| (0, 0.167, 0.25) | 1.9302 | 2.0087 | 2.0661 | 6.2610 | 6.3084 | 6.3688 |
| (0, 0.167, −0.25) | 1.9296 | 2.0090 | 2.0660 | 6.2612 | 6.3107 | 6.3681 |
| (0, 0.167, 0.5) | 1.9304 | 2.0088 | 2.0656 | 6.2593 | 6.3110 | 6.3684 |
| (0.167, −0.167, 0) | 1.9272 | 2.0095 | 2.0639 | 6.2925 | 6.3231 | 6.3734 |
| (0.167, −0.167, 0.25) | 1.9274 | 2.0097 | 2.0638 | 6.2920 | 6.3244 | 6.3725 |
| (0.167, −0.167, −0.25) | 1.9278 | 2.0090 | 2.0636 | 6.2906 | 6.3245 | 6.3724 |
| (0.167, −0.167, 0.5) | 1.9280 | 2.0092 | 2.0635 | 6.2900 | 6.3258 | 6.3715 |
| (0.167, 0.167, 0) | 1.9244 | 2.0052 | 2.0630 | 6.2732 | 6.3196 | 6.3785 |
| (0.167, 0.167, 0.25) | 1.9252 | 2.0052 | 2.0629 | 6.2723 | 6.3188 | 6.3788 |
| (0.167, 0.167, −0.25) | 1.9245 | 2.0051 | 2.0623 | 6.2712 | 6.3212 | 6.3782 |
| (0.167, 0.167, 0.5) | 1.9252 | 2.0051 | 2.0621 | 6.2702 | 6.3203 | 6.3785 |
| (0.333, −0.167, −0.25) | 1.9202 | 2.0065 | 2.0589 | 6.3415 | 6.3555 | 6.3832 |
| (0.333, −0.167, 0) | 1.9197 | 2.0068 | 2.0588 | 6.3420 | 6.3562 | 6.3846 |
| (0.333, −0.167, 0.25) | 1.9201 | 2.0070 | 2.0587 | 6.3412 | 6.3560 | 6.3847 |
| (0.333, −0.167, 0.5) | 1.9206 | 2.0066 | 2.0587 | 6.3409 | 6.3551 | 6.3834 |
| (0.333, 0.167, 0.25) | 1.9175 | 2.0029 | 2.0581 | 6.3195 | 6.3459 | 6.3929 |
| (0.333, 0.167, 0) | 1.9168 | 2.0029 | 2.0579 | 6.3195 | 6.3473 | 6.3925 |
| (0.333, 0.167, 0.5) | 1.9176 | 2.0028 | 2.0574 | 6.3182 | 6.3456 | 6.3920 |
| (0.333, 0.167, −0.25) | 1.9168 | 2.0028 | 2.0572 | 6.3183 | 6.3471 | 6.3917 |
| (0.5, 0.167, 0.25) | 1.9149 | 2.0038 | 2.0564 | 6.3579 | 6.3777 | 6.3909 |
| (0.5, 0.167, 0) | 1.9142 | 2.0039 | 2.0562 | 6.3589 | 6.3784 | 6.3910 |
| (0.5, 0.167, 0.5) | 1.9153 | 2.0038 | 2.0560 | 6.3570 | 6.3767 | 6.3913 |
| (0.5, 0.167, −0.25) | 1.9147 | 2.0040 | 2.0558 | 6.3580 | 6.3773 | 6.3914 |
| (0, 0.333, 0) | 1.9305 | 2.0012 | 2.0331 | 6.3159 | 6.3314 | 6.3673 |
| (0, 0.333, −0.25) | 1.9304 | 2.0014 | 2.0327 | 6.3151 | 6.3329 | 6.3665 |
| (0, 0.333, 0.25) | 1.9311 | 2.0010 | 2.0324 | 6.3145 | 6.3307 | 6.3679 |
| (0, 0.333, 0.5) | 1.9310 | 2.0013 | 2.0320 | 6.3136 | 6.3322 | 6.3672 |
| (0.167, −0.333, 0.25) | 1.9284 | 2.0016 | 2.0305 | 6.3392 | 6.3516 | 6.3726 |
| (0.167, −0.333, 0) | 1.9286 | 2.0016 | 2.0301 | 6.3387 | 6.3520 | 6.3734 |
| (0.167, −0.333, 0.5) | 1.9289 | 2.0013 | 2.0300 | 6.3385 | 6.3508 | 6.3728 |
| (0.167, −0.333, −0.25) | 1.9291 | 2.0013 | 2.0295 | 6.3381 | 6.3511 | 6.3736 |
| (0.167, 0.333, 0.25) | 1.9264 | 1.9973 | 2.0292 | 6.3152 | 6.3391 | 6.3788 |
| (0.167, 0.333, 0) | 1.9259 | 1.9974 | 2.0291 | 6.3162 | 6.3405 | 6.3785 |
| (0.167, 0.333, 0.5) | 1.9261 | 1.9975 | 2.0279 | 6.3143 | 6.3395 | 6.3787 |
| (0.167, 0.333, −0.25) | 1.9256 | 1.9975 | 2.0279 | 6.3153 | 6.3408 | 6.3783 |
| (0.333, −0.333, 0.5) | 1.9221 | 1.9982 | 2.0247 | 6.3641 | 6.3805 | 6.3968 |
| (0.333, −0.333, 0.25) | 1.9218 | 1.9987 | 2.0243 | 6.3637 | 6.3824 | 6.3971 |
| (0.333, −0.333, −0.25) | 1.9222 | 1.9982 | 2.0241 | 6.3651 | 6.3806 | 6.3967 |
| (0.333, 0.333, 0.25) | 1.9194 | 1.9940 | 2.0239 | 6.3443 | 6.3650 | 6.3961 |
| (0.333, −0.333, 0) | 1.9219 | 1.9988 | 2.0236 | 6.3647 | 6.3825 | 6.3970 |
| (0.333, 0.333, 0) | 1.9190 | 1.9942 | 2.0230 | 6.3447 | 6.3663 | 6.3960 |
| (0.333, 0.333, 0.5) | 1.9191 | 1.9944 | 2.0228 | 6.3444 | 6.3638 | 6.3957 |
| (0.333, 0.333, −0.25) | 1.9187 | 1.9946 | 2.0219 | 6.3447 | 6.3651 | 6.3957 |
| (0, 0.5, 0) | 1.9306 | 1.9944 | 2.0218 | 6.3448 | 6.3602 | 6.3803 |
| (0.5, 0.333, 0.25) | 1.9172 | 1.9946 | 2.0218 | 6.3691 | 6.3955 | 6.3997 |
| (0.5, 0.333, 0.5) | 1.9171 | 1.9949 | 2.0215 | 6.3689 | 6.3946 | 6.3996 |
| (0, 0.5, 0.25) | 1.9307 | 1.9945 | 2.0210 | 6.3436 | 6.3607 | 6.3799 |
| (0.5, 0.333, 0) | 1.9169 | 1.9952 | 2.0207 | 6.3703 | 6.3958 | 6.3999 |
| (0, 0.5, 0.5) | 1.9309 | 1.9947 | 2.0203 | 6.3426 | 6.3610 | 6.3796 |
| (0.5, 0.333, −0.25) | 1.9168 | 1.9954 | 2.0203 | 6.3700 | 6.3949 | 6.3996 |
| (0.167, 0.5, 0.25) | 1.9277 | 1.9919 | 2.0188 | 6.3550 | 6.3683 | 6.3774 |
| (0.167, 0.5, 0) | 1.9276 | 1.9922 | 2.0182 | 6.3560 | 6.3683 | 6.3783 |
| (0.167, 0.5, 0.5) | 1.9278 | 1.9923 | 2.0176 | 6.3541 | 6.3685 | 6.3775 |
| (0.167, 0.5, −0.25) | 1.9277 | 1.9924 | 2.0169 | 6.3550 | 6.3686 | 6.3784 |
| (0.333, 0.5, 0.25) | 1.9214 | 1.9879 | 2.0130 | 6.3721 | 6.3866 | 6.3948 |
| (0.333, 0.5, 0.5) | 1.9212 | 1.9879 | 2.0127 | 6.3718 | 6.3859 | 6.3942 |
| (0.333, 0.5, 0) | 1.9213 | 1.9885 | 2.0114 | 6.3731 | 6.3864 | 6.3956 |
| (0.333, 0.5, −0.25) | 1.9212 | 1.9884 | 2.0110 | 6.3729 | 6.3857 | 6.3951 |
| (0.5, 0.5, 0.5) | 1.9178 | 1.9859 | 2.0103 | 6.3789 | 6.3963 | 6.4071 |
| (0.5, 0.5, 0.25) | 1.9179 | 1.9865 | 2.0093 | 6.3798 | 6.3961 | 6.4080 |
| (0.5, 0.5, 0) | 1.9180 | 1.9870 | 2.0082 | 6.3808 | 6.3958 | 6.4088 |

BoltzTraP2 returned 2.0859 eV for the valence band's top and 6.2377 eV for the conduction band's bottom. Their difference is a gap of 4.152 eV, against 4.139 eV in the run that relaxed the cell, which had rVV10 and other settings. A semilocal gap is too narrow, and a hybrid functional widens it by mixing in exact exchange. In separate runs in our DFT code, the dielectric-dependent hybrid of r²SCAN made this state's gap 3.035 eV wider than r²SCAN did, so for transport the two sides were moved that much further apart. That matters only for carriers that heat excites across it, and leaves the masses as they are.

A series can swing between its points, so 28 further k-points beside the edges were calculated and kept out of the fit:

| k | V1 calculated | V1 fitted | C1 calculated | C1 fitted |
| --- | --- | --- | --- | --- |
| (0.005, −0.012, −0.011) | 2.0858 | 2.0858 | 6.2418 | 6.2417 |
| (−0.026, −0.009, 0.028) | 2.0858 | 2.0858 | 6.2421 | 6.2421 |
| (−0.016, 0.032, −0.071) | 2.0851 | 2.0851 | 6.2427 | 6.2426 |
| (−0.068, 0.059, 0.057) | 2.0828 | 2.0828 | 6.2497 | 6.2494 |
| (0.005, −0.012, 0.239) | 2.0856 | 2.0856 | 6.2400 | 6.2400 |
| (−0.026, −0.009, 0.278) | 2.0854 | 2.0855 | 6.2397 | 6.2397 |
| (−0.016, 0.032, 0.179) | 2.0850 | 2.0850 | 6.2417 | 6.2416 |
| (−0.068, 0.059, 0.307) | 2.0824 | 2.0824 | 6.2471 | 6.2468 |
| (0.005, −0.012, 0.489) | 2.0852 | 2.0852 | 6.2378 | 6.2379 |
| (−0.026, −0.009, −0.472) | 2.0852 | 2.0852 | 6.2383 | 6.2383 |
| (−0.016, 0.032, 0.429) | 2.0845 | 2.0845 | 6.2391 | 6.2390 |
| (−0.068, 0.059, −0.443) | 2.0822 | 2.0822 | 6.2465 | 6.2461 |
| (0.005, 0.155, 0.239) | 2.0684 | 2.0685 | 6.2580 | 6.2579 |
| (−0.026, 0.158, 0.278) | 2.0677 | 2.0678 | 6.2606 | 6.2606 |
| (−0.016, 0.199, 0.179) | 2.0595 | 2.0595 | 6.2715 | 6.2720 |
| (−0.068, 0.226, 0.307) | 2.0529 | 2.0528 | 6.2853 | 6.2862 |
| (0.005, 0.155, 0.489) | 2.0680 | 2.0680 | 6.2561 | 6.2560 |
| (−0.026, 0.158, −0.472) | 2.0674 | 2.0674 | 6.2595 | 6.2594 |
| (−0.016, 0.199, 0.429) | 2.0589 | 2.0589 | 6.2693 | 6.2699 |
| (−0.068, 0.226, −0.443) | 2.0528 | 2.0528 | 6.2849 | 6.2860 |
| (0.171, −0.012, −0.011) | 2.0831 | 2.0831 | 6.2666 | 6.2668 |
| (0.14, −0.009, 0.028) | 2.0840 | 2.0840 | 6.2588 | 6.2586 |
| (0.15, 0.032, −0.071) | 2.0827 | 2.0828 | 6.2588 | 6.2587 |
| (0.099, 0.059, 0.057) | 2.0821 | 2.0821 | 6.2502 | 6.2498 |
| (0.171, −0.012, 0.239) | 2.0829 | 2.0829 | 6.2661 | 6.2661 |
| (0.14, −0.009, 0.278) | 2.0836 | 2.0837 | 6.2574 | 6.2571 |
| (0.15, 0.032, 0.179) | 2.0827 | 2.0828 | 6.2590 | 6.2588 |
| (0.099, 0.059, 0.307) | 2.0817 | 2.0817 | 6.2481 | 6.2477 |

Over all the bands, weighted by how near each level is to its edge, the root mean square miss is 0.4 meV. The series doesn't overshoot the calculated edges.

### Valleys and band edges

A valley is a minimum of a band's distance from the gap. Minima with a barrier of under 15 meV between them count as one valley, which is placed at a point of symmetry if it holds one, and its depth is that of its lowest point. These lie within 0.3 eV of their edge. Copies are those that symmetry makes, less any that are joined in that way, and more copies or bands hold more carriers at the same energy.

| Carriers | k | Depth (eV) | Copies | Bands |
| --- | --- | --- | --- | --- |
| holes | (0, 0, 0) | 0.000 | 1 | 1 |
| holes | (0, 0, 0) | 0.074 | 1 | 1 |
| holes | (0, 0.5, 0.5) | 0.155 | 1 | 1 |
| electrons | (0, 0, 0.5) | 0.000 | 1 | 1 |
| electrons | (0, 0, 0) | 0.059 | 1 | 1 |
| electrons | (0, 0, 0) | 0.127 | 1 | 1 |
| electrons | (0, 0.5, 0) | 0.153 | 1 | 1 |
| electrons | (0, 0, 0) | 0.286 | 1 | 1 |

The highest valence band is 0.08 eV wide among the calculated points, and the lowest conduction band 0.14 eV.

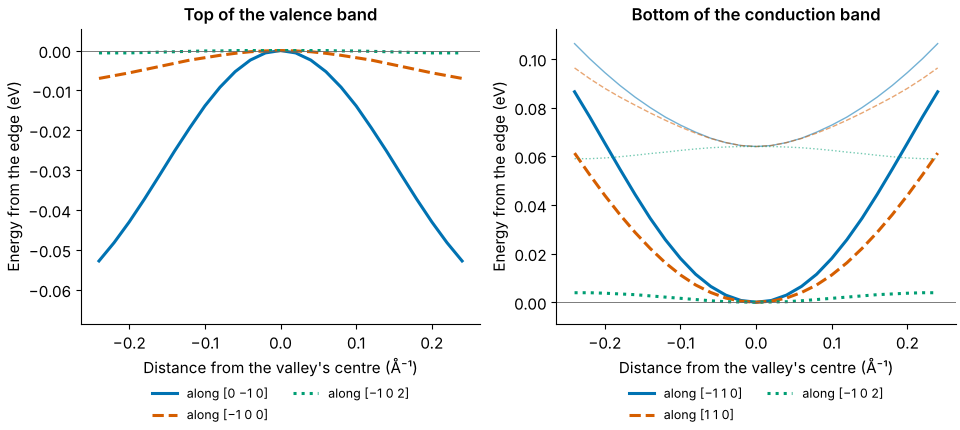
The interpolated bands of Cs15Na3Nb2V2AsPO24 (F2) near each edge, in r²SCAN, along the three principal axes of that side's conductivity. Thick lines are the band at the edge, and thin ones any of the next three that come into view. The two panels have their own scales.

The band at the holes' edge, in eV from that edge, through k = (0, 0, 0):

| Distance (Å⁻¹) | Along [0 −1 0] | Along [−1 0 0] | Along [−1 0 2] |
| --- | --- | --- | --- |
| −0.24 | −0.0528 | −0.0070 | −0.0006 |
| −0.22 | −0.0482 | −0.0063 | −0.0006 |
| −0.20 | −0.0430 | −0.0056 | −0.0006 |
| −0.18 | −0.0373 | −0.0048 | −0.0005 |
| −0.16 | −0.0313 | −0.0040 | −0.0004 |
| −0.14 | −0.0252 | −0.0032 | −0.0003 |
| −0.12 | −0.0194 | −0.0024 | −0.0002 |
| −0.10 | −0.0139 | −0.0018 | −0.0001 |
| −0.08 | −0.0092 | −0.0012 | −0.0001 |
| −0.06 | −0.0053 | −0.0007 | 0.0000 |
| −0.04 | −0.0024 | −0.0003 | 0.0000 |
| −0.02 | −0.0006 | −0.0001 | 0.0000 |
| 0.00 | 0.0000 | 0.0000 | 0.0000 |
| 0.02 | −0.0006 | −0.0001 | 0.0000 |
| 0.04 | −0.0024 | −0.0003 | 0.0000 |
| 0.06 | −0.0053 | −0.0007 | 0.0000 |
| 0.08 | −0.0092 | −0.0012 | −0.0001 |
| 0.10 | −0.0139 | −0.0018 | −0.0001 |
| 0.12 | −0.0194 | −0.0024 | −0.0002 |
| 0.14 | −0.0252 | −0.0032 | −0.0003 |
| 0.16 | −0.0313 | −0.0040 | −0.0004 |
| 0.18 | −0.0373 | −0.0048 | −0.0005 |
| 0.20 | −0.0430 | −0.0056 | −0.0006 |
| 0.22 | −0.0482 | −0.0063 | −0.0006 |
| 0.24 | −0.0528 | −0.0070 | −0.0006 |

Its rise is its mean move away from the gap at ±0.04 Å⁻¹, and a parabola has m/mₑ = 3.81 eV Å² × k² over that rise. These masses are the fitted series' at this one point, and the next section's average over all the warm carriers. A rise that is smaller than the fit's miss of 0.4 meV gives only a rough one.

| Along | Rise (meV) | Mass (mₑ) |
| --- | --- | --- |
| [0 −1 0] | 2.40 | 2.5 |
| [−1 0 0] | 0.30 | 20 |
| [−1 0 2] | 0.00 | flat |

The band at the electrons' edge, in eV from that edge, through k = (0, 0, 0.5):

| Distance (Å⁻¹) | Along [−1 1 0] | Along [1 1 0] | Along [−1 0 2] |
| --- | --- | --- | --- |
| −0.24 | 0.0865 | 0.0613 | 0.0039 |
| −0.22 | 0.0762 | 0.0524 | 0.0039 |
| −0.20 | 0.0654 | 0.0439 | 0.0037 |
| −0.18 | 0.0547 | 0.0360 | 0.0034 |
| −0.16 | 0.0443 | 0.0287 | 0.0031 |
| −0.14 | 0.0345 | 0.0221 | 0.0026 |
| −0.12 | 0.0257 | 0.0162 | 0.0021 |
| −0.10 | 0.0180 | 0.0112 | 0.0016 |
| −0.08 | 0.0115 | 0.0071 | 0.0011 |
| −0.06 | 0.0065 | 0.0040 | 0.0006 |
| −0.04 | 0.0029 | 0.0017 | 0.0002 |
| −0.02 | 0.0007 | 0.0004 | 0.0001 |
| 0.00 | 0.0000 | 0.0000 | 0.0000 |
| 0.02 | 0.0007 | 0.0004 | 0.0001 |
| 0.04 | 0.0029 | 0.0017 | 0.0002 |
| 0.06 | 0.0065 | 0.0040 | 0.0006 |
| 0.08 | 0.0115 | 0.0071 | 0.0011 |
| 0.10 | 0.0180 | 0.0112 | 0.0016 |
| 0.12 | 0.0257 | 0.0162 | 0.0021 |
| 0.14 | 0.0345 | 0.0221 | 0.0026 |
| 0.16 | 0.0443 | 0.0287 | 0.0031 |
| 0.18 | 0.0547 | 0.0360 | 0.0034 |
| 0.20 | 0.0654 | 0.0439 | 0.0037 |
| 0.22 | 0.0762 | 0.0524 | 0.0039 |
| 0.24 | 0.0865 | 0.0613 | 0.0039 |

Its rises and masses are found in the same way.

| Along | Rise (meV) | Mass (mₑ) |
| --- | --- | --- |
| [−1 1 0] | 2.90 | 2.1 |
| [1 1 0] | 1.70 | 3.6 |
| [−1 0 2] | 0.20 | flat |

### Effective masses

The mass that counts for conduction averages over every valley and band that the carriers occupy. With one time τ between collisions, σ = ne²τ/m, so the calculated σ/τ and n give the tensor 1/m without any knowledge of τ.

For holes at 300 K, BoltzTraP2 returned these densities and conductivities, with σ/τ in 10¹⁶ S/(m s):

| Fermi level into the band (eV) | Holes per cm³ | xx | xy | xz | yy | yz | zz |
| --- | --- | --- | --- | --- | --- | --- | --- |
| −0.280 | 1.38×10¹⁶ | 0.0002 | 0.0002 | 0.0000 | 0.0071 | 0.0000 | 0.0000 |
| −0.260 | 2.99×10¹⁶ | 0.0004 | 0.0005 | 0.0000 | 0.0154 | 0.0000 | 0.0000 |
| −0.240 | 6.47×10¹⁶ | 0.0008 | 0.0010 | 0.0000 | 0.0335 | 0.0000 | 0.0000 |
| −0.220 | 1.40×10¹⁷ | 0.0018 | 0.0021 | 0.0000 | 0.0726 | −0.0001 | 0.0000 |
| −0.200 | 3.04×10¹⁷ | 0.0038 | 0.0046 | 0.0000 | 0.1573 | −0.0001 | 0.0001 |
| −0.180 | 6.59×10¹⁷ | 0.0082 | 0.0099 | 0.0000 | 0.3408 | −0.0003 | 0.0002 |
| −0.160 | 1.43×10¹⁸ | 0.0179 | 0.0215 | 0.0000 | 0.7380 | −0.0006 | 0.0004 |
| −0.140 | 3.09×10¹⁸ | 0.0386 | 0.0465 | −0.0001 | 1.5966 | −0.0013 | 0.0008 |
| −0.120 | 6.68×10¹⁸ | 0.0833 | 0.1005 | −0.0002 | 3.4466 | −0.0028 | 0.0017 |
| −0.100 | 1.44×10¹⁹ | 0.1787 | 0.2157 | −0.0004 | 7.4045 | −0.0061 | 0.0036 |
| −0.080 | 3.09×10¹⁹ | 0.3788 | 0.4583 | −0.0009 | 15.7465 | −0.0130 | 0.0076 |
| −0.060 | 6.53×10¹⁹ | 0.7842 | 0.9520 | −0.0020 | 32.7832 | −0.0271 | 0.0159 |

Between those rows, the 1.0×10¹⁷ holes per cm³ of a net doping of 10¹⁷ have this σ/τ, in the same unit:

```
    0.001252     0.001509    -0.000003
    0.001509     0.051738    -0.000043
   -0.000003    -0.000043     0.000025
```

Dividing by ne²/mₑ = 0.2818, also in that unit, gives 1/m in 1/mₑ:

```
    0.00444     0.00535    -0.00001
    0.00535     0.18360    -0.00015
   -0.00001    -0.00015     0.00009
```

Its principal masses are 5.4 along [0 1 0], over 30 along [1 0 0] and over 30 along [−1 0 2]. The conductivity mass of grains side by side is their harmonic mean, 15.9 mₑ. The Fermi level lies 0.229 eV from the edge, inside the gap, where one parabolic band of free electrons would hold 3.60×10¹⁵ per cm³. The density-of-states mass is therefore (1.00×10¹⁷/3.60×10¹⁵)^(2/3) = 9.17 mₑ.

With four different tenths of the k-points left out of the fit, though never the two at the edges, the conductivity mass is 15.96, 15.98, 15.98 and 15.97. Its largest change, 0.039 mₑ, is taken as the error from the sampling.

For electrons at 300 K, BoltzTraP2 returned these densities and conductivities, with σ/τ in 10¹⁶ S/(m s):

| Fermi level into the band (eV) | Electrons per cm³ | xx | xy | xz | yy | yz | zz |
| --- | --- | --- | --- | --- | --- | --- | --- |
| −0.260 | 1.13×10¹⁶ | 0.0083 | −0.0017 | 0.0000 | 0.0081 | 0.0000 | 0.0000 |
| −0.240 | 2.45×10¹⁶ | 0.0180 | −0.0037 | 0.0000 | 0.0175 | 0.0000 | 0.0001 |
| −0.220 | 5.32×10¹⁶ | 0.0391 | −0.0080 | 0.0000 | 0.0379 | 0.0000 | 0.0002 |
| −0.200 | 1.15×10¹⁷ | 0.0847 | −0.0173 | 0.0000 | 0.0822 | −0.0001 | 0.0004 |
| −0.180 | 2.50×10¹⁷ | 0.1836 | −0.0374 | 0.0000 | 0.1782 | −0.0001 | 0.0009 |
| −0.160 | 5.41×10¹⁷ | 0.3978 | −0.0811 | 0.0001 | 0.3861 | −0.0003 | 0.0020 |
| −0.140 | 1.17×10¹⁸ | 0.8612 | −0.1756 | 0.0002 | 0.8359 | −0.0006 | 0.0043 |
| −0.120 | 2.54×10¹⁸ | 1.8620 | −0.3795 | 0.0005 | 1.8073 | −0.0014 | 0.0093 |
| −0.100 | 5.48×10¹⁸ | 4.0139 | −0.8174 | 0.0011 | 3.8954 | −0.0029 | 0.0200 |
| −0.080 | 1.18×10¹⁹ | 8.5985 | −1.7486 | 0.0022 | 8.3422 | −0.0063 | 0.0425 |
| −0.060 | 2.51×10¹⁹ | 18.1806 | −3.6857 | 0.0047 | 17.6276 | −0.0135 | 0.0880 |
| −0.040 | 5.24×10¹⁹ | 37.4550 | −7.5439 | 0.0093 | 36.2675 | −0.0284 | 0.1744 |

Between those rows, the 1.0×10¹⁷ electrons per cm³ of a net doping of 10¹⁷ have this σ/τ, in the same unit:

```
    0.073521    -0.014991     0.000019
   -0.014991     0.071368    -0.000054
    0.000019    -0.000054     0.000369
```

Dividing by ne²/mₑ = 0.2818, also in that unit, gives 1/m in 1/mₑ:

```
    0.26090    -0.05320     0.00007
   -0.05320     0.25326    -0.00019
    0.00007    -0.00019     0.00131
```

Its principal masses are 3.2 along [1 −1 0], 4.9 along [1 1 0] and over 30 along [−1 0 2]. The conductivity mass of grains side by side is their harmonic mean, 5.82 mₑ. The Fermi level lies 0.204 eV from the edge, inside the gap, where one parabolic band of free electrons would hold 9.51×10¹⁵ per cm³. The density-of-states mass is therefore (1.00×10¹⁷/9.51×10¹⁵)^(2/3) = 4.80 mₑ.

With four different tenths of the k-points left out of the fit, though never the two at the edges, the conductivity mass is 5.823, 5.816, 5.824 and 5.818. Its largest change, 0.0046 mₑ, is taken as the error from the sampling. BoltzTraP2's four fits and sums, for both carriers, took 13 s on 4 CPUs (AMD EPYC).

Hotter carriers reach further from the edge, where a band is no longer a parabola and other valleys begin:

| Carriers | T (K) | Lightest | Middle | Heaviest | Conductivity mass | Density-of-states mass |
| --- | --- | --- | --- | --- | --- | --- |
| holes | 300 | 5.44 | over 30 | over 30 | 15.9 | 9.17 |
| holes | 600 | 12.8 | over 30 | over 30 | over 30 | 7.57 |
| holes | 900 | 22.6 | over 30 | over 30 | over 30 | 6.56 |
| electrons | 300 | 3.22 | 4.91 | over 30 | 5.82 | 4.80 |
| electrons | 600 | 7.24 | 10.3 | over 30 | 12.7 | 5.45 |
| electrons | 900 | 12.1 | 16.7 | over 30 | 20.9 | 5.46 |

### Polarons

A carrier in a polar crystal polarises the ions round it, and drags that cloud along. The coupling comes from the gap between the electronic permittivity ε∞ and the static one ε₀, which were calculated with the infrared response:

```
    2.919     0.006    -0.002
    0.006     2.908     0.003
   -0.002     0.003     2.914
```

```
    8.063    -0.115     0.295
   -0.115     8.204    -0.024
    0.295    -0.024     9.159
```

For long waves along x, y and z the longitudinal modes are the zeros of ε(ω), and each contributes a part of 1/ε∞ − 1/ε₀, here divided by three for the mean over the directions. The strongest are:

| Wave along | Energy (meV) | Frequency (THz) | Part of 1/ε∞ − 1/ε₀ |
| --- | --- | --- | --- |
| z | 19.0 | 4.59 | 0.0108 |
| x | 103.8 | 25.10 | 0.0070 |
| x | 19.3 | 4.67 | 0.0070 |
| z | 30.4 | 7.35 | 0.0063 |
| y | 23.9 | 5.78 | 0.0059 |
| y | 26.2 | 6.33 | 0.0058 |
| y | 19.3 | 4.66 | 0.0057 |
| y | 14.9 | 3.61 | 0.0050 |
| z | 25.3 | 6.13 | 0.0046 |
| z | 18.7 | 4.51 | 0.0044 |
| z | 105.9 | 25.61 | 0.0042 |
| z | 93.4 | 22.59 | 0.0041 |
| x | 18.2 | 4.40 | 0.0038 |
| y | 102.7 | 24.82 | 0.0038 |
| x | 16.3 | 3.94 | 0.0034 |
| y | 25.5 | 6.18 | 0.0033 |
| y | 31.8 | 7.69 | 0.0032 |
| y | 16.4 | 3.96 | 0.0032 |
| z | 24.3 | 5.87 | 0.0031 |
| y | 103.0 | 24.90 | 0.0029 |
| x | 31.7 | 7.67 | 0.0028 |
| x | 19.6 | 4.73 | 0.0028 |
| x | 125.0 | 30.24 | 0.0026 |
| y | 125.0 | 30.23 | 0.0026 |
| x | 17.1 | 4.13 | 0.0025 |
| x | 93.0 | 22.50 | 0.0024 |
| x | 19.8 | 4.80 | 0.0024 |
| x | 26.1 | 6.31 | 0.0024 |
| x | 48.5 | 11.73 | 0.0024 |
| x | 30.0 | 7.26 | 0.0022 |

All of them add up to 0.2249. They are replaced by the one phonon that a slow carrier would absorb as often, which is 24.9 meV at 300 K.

For holes, with their conductivity mass at 300 K, Fröhlich's coupling is α = (1/ε∞ − 1/ε₀) √(m Ry/ħω) = 0.2249 × √(15.9 × 13.606/0.0249) = 20.99. Feynman's model ties the carrier by a spring to a second particle that stands for the cloud, and chooses its two frequencies v and w, in units of ω, to make the energy least. At 0 K they are 60.58 and 1.04, which binds the polaron by 1230 meV. At 300 K the free energy is least for 65.00 and 1.65. The length √(ħ/mω) is 4.4 Å, so the radius is 4.4 × √(3v/(2(v² − w²))) = 0.67 Å. That is under 5 Å, no more than a few bonds, so the continuum fails: its binding isn't to be believed, and its mass and mobility aren't given. Such a carrier is likely to trap itself on one site and move by hopping.

For electrons, with their conductivity mass at 300 K, Fröhlich's coupling is α = (1/ε∞ − 1/ε₀) √(m Ry/ħω) = 0.2249 × √(5.82 × 13.606/0.0249) = 12.68. Feynman's model ties the carrier by a spring to a second particle that stands for the cloud, and chooses its two frequencies v and w, in units of ω, to make the energy least. At 0 K they are 21.02 and 1.11, which binds the polaron by 496 meV. At 300 K the free energy is least for 26.13 and 2.59. The length √(ħ/mω) is 7.3 Å, so the radius is 7.3 × √(3v/(2(v² − w²))) = 1.7 Å. That is under 5 Å, no more than a few bonds, so the continuum fails: its binding isn't to be believed, and its mass and mobility aren't given. Such a carrier is likely to trap itself on one site and move by hopping.

| Carriers | T (K) | Phonon (meV) | α | v | w | Radius (Å) |
| --- | --- | --- | --- | --- | --- | --- |
| holes | 300 | 24.9 | 20.99 | 65.00 | 1.65 | 0.67 |
| holes | 600 | 25.9 | 20.58 | 65.98 | 3.75 | 0.65 |
| holes | 900 | 26.0 | 20.54 | 69.85 | 6.93 | 0.63 |
| electrons | 300 | 24.9 | 12.68 | 26.13 | 2.59 | 1.7 |
| electrons | 600 | 25.9 | 12.43 | 30.35 | 6.63 | 1.6 |
| electrons | 900 | 26.0 | 12.41 | 36.56 | 11.71 | 1.5 |

The model takes one round, parabolic band, with its mass at 300 K in every row, and one phonon, and leaves out the short-range pull of the lattice, which can trap a carrier even where the radius is large.

### The undoped crystal, and its dopants

A band holds carriers as N = 2(m kT/2πħ²)^(3/2) levels at its edge would, with m the density-of-states mass above. Heat then excites nᵢ = √(N_c N_v) exp(−E_g/2kT) of each kind. The gap is 4.152 + 3.035 = 7.187 eV, with the correction from the dielectric-dependent hybrid of r²SCAN, and is kept at its value for atoms at rest. Hybrids differ in how much exact exchange they mix in, and so in the gap. In the calculation of this polymorph's optics, HSE06 widens it by 5.357 − 4.154 = 1.203 eV. That would multiply nᵢ at 300 K by exp((3.035 − 1.203) eV/2kT), which is about 2.4×10¹⁵, and shows how uncertain nᵢ is.

| T (K) | N_c (per cm³) | N_v (per cm³) | E_g/2kT | nᵢ (per cm³) | Fermi level above the valence top (eV) |
| --- | --- | --- | --- | --- | --- |
| 300 | 2.64×10²⁰ | 6.96×10²⁰ | 139.00 | 1.84×10⁻⁴⁰ | 3.606 |
| 600 | 9.04×10²⁰ | 1.48×10²¹ | 69.50 | 7.58×10⁻¹⁰ | 3.606 |
| 900 | 1.66×10²¹ | 2.19×10²¹ | 46.33 | 14.4 | 3.604 |

A singly charged acceptor that kept the band's shape would hold one of its holes as a hydrogen atom does. With the mean static permittivity of 8.475, it is bound by 13.606 eV × 15.9/8.475² = 3020 meV, at a radius of 0.529 Å × 8.475/15.9 = 0.28 Å. That is under 5 Å, too small for this picture, so the real level depends on the dopant and is likely to be deep.

A singly charged donor that kept the band's shape would hold one of its electrons as a hydrogen atom does. With the mean static permittivity of 8.475, it is bound by 13.606 eV × 5.82/8.475² = 1100 meV, at a radius of 0.529 Å × 8.475/5.82 = 0.77 Å. That is under 5 Å, too small for this picture, so the real level depends on the dopant and is likely to be deep.

### Limits

A mass's error bar is its largest change when a tenth of the k-points is left out of the fit. That covers the sampling alone, and not the functional or the model. No Boltzmann mobility is given for holes. The holes' conductivity mass is over 3 electron masses, so they would go only about an atomic spacing between collisions, and band transport doesn't describe them. No Boltzmann mobility is given for electrons. The electrons' conductivity mass is over 3 electron masses, so they would go only about an atomic spacing between collisions, and band transport doesn't describe them. Whether the crystal can be doped is a question for its defects.

## The gap against temperature of Cs15Na3Nb2V2AsPO24 in polymorph F2

Structure: F2-1 (P1), 48 atoms, which stands for 44% of the polymorph's weight at 300 K; these results are for that ordering alone

Atoms move even at 0 K, and that moves the band edges. The shift is found here by freezing the motion. In a supercell every phonon is given its root mean square amplitude at a temperature, with a random sign, and DFT gives the levels of that one arrangement. Each pattern of signs is calculated forward and reversed, which cancels every term that is odd in the displacements, and several patterns show how much is left of the cross terms between modes. The same signs serve at every temperature. Freezing the atoms is sound between levels that lie far more than a phonon's energy apart, and is rough for closer ones.

The levels are from VASP with r²SCAN+rVV10 at a cutoff of 500 eV. The density is summed at the one wave vector (¼, ¼, ¼) of the supercell, which can split degenerate levels a little, and the wave vectors of the band edges are added with no weight. The weighted point alone sets the Fermi level, so the occupations that VASP prints at the others mean nothing, and the edges are found by counting bands. Only differences from the same supercell at rest are used. A single edge's shift is measured from the cell's mean electrostatic potential, and only the gap's is free of that reference.

### The supercells and their phonons

A displaced supercell samples only the phonons whose waves fit it, so it should be wide in every direction. Among the multiples of the cell of its size, the roundest was taken, and a smaller one to show how much the size matters.

| Supercell | Atoms | Rows, in the cell's vectors | Lengths (Å) | Volume (Å³) |
| --- | --- | --- | --- | --- |
| Main | 96 | 1 −1 0; 1 1 0; 0 0 1 | 11.96, 12.29, 14.27 | 2018 |
| Small | 48 | 1 0 0; 0 1 0; 0 0 1 | 8.43, 8.71, 14.27 | 1009 |

The phonons come from PET-MAD, a potential learned from r²SCAN, which is the one meant here unless another is named, by displacements of 0.02 Å at DFT's lattice. Its atoms were first relaxed, and moved by at most 0.058 Å. The modes are then laid on DFT's own positions. The main supercell has 285 modes besides the translations, all real. Their frequencies in THz are:

```
0.81 0.85 0.94 0.98 1.00 1.09 1.10 1.14 1.15 1.16 1.18 1.21 1.22 1.23 1.29 1.32
1.33 1.34 1.36 1.38 1.39 1.39 1.44 1.45 1.46 1.49 1.50 1.51 1.52 1.56 1.57 1.58
1.61 1.62 1.62 1.63 1.66 1.67 1.71 1.71 1.72 1.74 1.75 1.79 1.80 1.83 1.88 1.88
1.88 1.91 1.92 1.94 1.95 1.95 1.96 1.98 2.00 2.02 2.03 2.04 2.06 2.08 2.11 2.12
2.13 2.14 2.16 2.17 2.18 2.21 2.23 2.24 2.28 2.31 2.34 2.36 2.38 2.40 2.41 2.44
2.46 2.46 2.51 2.58 2.62 2.63 2.63 2.65 2.66 2.69 2.73 2.75 2.79 2.82 2.84 2.85
2.88 2.91 3.00 3.04 3.06 3.07 3.16 3.16 3.19 3.21 3.25 3.26 3.32 3.35 3.35 3.39
3.41 3.44 3.45 3.49 3.53 3.60 3.63 3.64 3.70 3.71 3.76 3.76 3.78 3.79 3.85 3.87
3.88 3.96 3.99 4.01 4.05 4.07 4.13 4.14 4.19 4.23 4.27 4.27 4.33 4.34 4.35 4.37
4.44 4.46 4.53 4.54 4.67 4.72 4.76 4.77 4.86 4.90 4.98 5.21 5.24 5.33 5.37 5.49
5.58 5.67 5.74 5.99 6.01 6.07 6.11 6.28 6.29 6.67 6.67 6.78 6.79 7.19 7.21 7.39
7.41 8.12 8.18 8.25 8.29 8.38 8.40 8.43 8.50 8.52 8.59 8.59 8.59 8.64 8.87 8.88
8.91 8.91 8.99 9.22 9.30 9.33 9.35 9.39 9.40 9.65 9.68 9.80 9.86 9.93 9.96 10.10
10.14 10.50 10.56 10.61 10.83 10.86 10.91 11.07 11.08 11.09 11.27 11.41 11.41 11.46 11.47 11.55
11.57 11.70 11.73 12.16 12.21 12.35 12.36 16.18 16.19 16.35 16.36 16.57 16.59 20.92 21.06 21.19
21.21 21.23 21.46 21.50 21.60 21.68 21.69 21.72 21.89 23.09 23.31 23.51 23.52 23.68 23.70 23.77
23.81 23.83 23.87 24.01 24.08 24.09 24.11 24.20 24.27 24.32 24.44 24.66 24.72 24.76 24.89 24.91
24.96 25.07 25.25 25.36 25.42 26.93 26.95 29.28 29.38 29.77 29.91 30.00 30.08
```

A mode of angular frequency ω has the mean square amplitude σ² = (ħ/2ω) coth(ħω/2kT), in coordinates weighted by the square root of the mass. Summed over the modes, that gives each element's root mean square displacement along one axis, in pm:

| T (K) | O | Na | P | V | As | Nb | Cs |
| --- | --- | --- | --- | --- | --- | --- | --- |
| 0 | 7.3 | 6.4 | 4.6 | 4.1 | 4.0 | 3.8 | 4.5 |
| 75 | 8.7 | 7.2 | 5.5 | 4.9 | 5.4 | 4.8 | 6.6 |
| 150 | 10.9 | 8.7 | 7.0 | 6.3 | 7.1 | 6.3 | 9.1 |
| 300 | 14.8 | 11.6 | 9.5 | 8.5 | 9.8 | 8.7 | 12.7 |
| 600 | 20.6 | 16.2 | 13.2 | 11.9 | 13.8 | 12.2 | 17.9 |

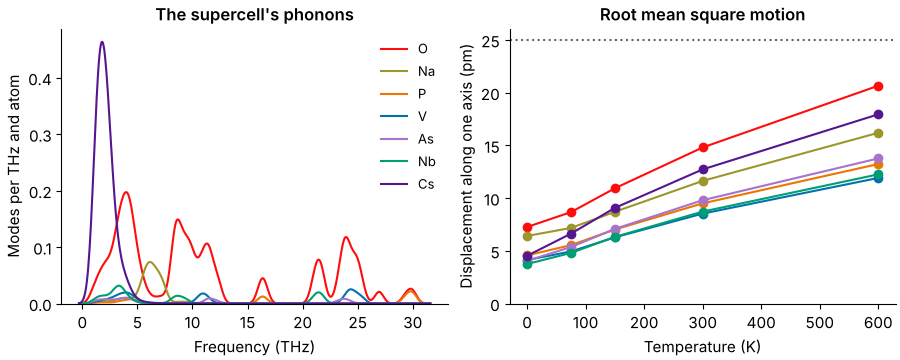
The phonons from which the supercell of 96 atoms is displaced, divided among the elements by their shares of each mode's kinetic energy (left), and each element's harmonic motion (right). Temperatures at which any element passes the dotted line aren't used.

Harmonic motion is taken as a guide only up to 25 pm, and the supercells are displaced as at 0, 300 and 600 K.

### The main supercell, of 96 atoms

At rest its 744 electrons fill 372 bands. VASP's settings, its cycles and its levels round the gap were:

```
ENCUT = 500
EDIFF = 2.88e-05
NBANDS = 459
ISMEAR = 0
SIGMA = 0.02
METAGGA = R2SCAN
LUSE_VDW = True
BPARAM = 11.95
CPARAM = 0.0093
ISYM = -1
```

```
       N       E                     dE             d eps       ncg     rms          rms(c)
DAV:   1    -0.152381142562E+04   -0.15238E+04   -0.24311E+01  4545   0.201E+01    0.349E+01
DAV:   2    -0.152345200151E+04    0.35942E+00   -0.94452E+00  5145   0.202E+01    0.158E+01
DAV:   3    -0.152390146725E+04   -0.44947E+00   -0.95421E+00  5100   0.229E+01    0.127E+01
DAV:   4    -0.152197537370E+04    0.19261E+01   -0.18741E+00  5025   0.853E+00    0.312E+00
DAV:   5    -0.152202223327E+04   -0.46860E-01   -0.70953E-01  5280   0.329E+00    0.282E+00
DAV:   6    -0.152199415099E+04    0.28082E-01   -0.77208E-02  4995   0.156E+00    0.175E+00
DAV:   7    -0.152198442687E+04    0.97241E-02   -0.15252E-02  5130   0.643E-01    0.116E+00
DAV:   8    -0.152198211540E+04    0.23115E-02   -0.62669E-03  5085   0.293E-01    0.255E-01
DAV:   9    -0.152198150039E+04    0.61501E-03   -0.15962E-03  4755   0.190E-01    0.109E-01
DAV:  10    -0.152198141969E+04    0.80699E-04   -0.32004E-04  3780   0.957E-02    0.699E-02
DAV:  11    -0.152198139403E+04    0.25662E-04   -0.45708E-05  2655   0.549E-02    0.270E-02
DAV:  12    -0.152198136866E+04    0.25375E-04   -0.19603E-05  2415   0.438E-02
   1 F= -.15219814E+04 E0= -.15219814E+04  d E =-.316973E-68
```

```
 k-point     2 :       0.0000    0.0000    0.0000
  band No.  band energies     occupation
    367       1.8963      2.00000
    368       1.9070      2.00000
    369       1.9650      2.00000
    370       1.9862      2.00000
    371       1.9901      2.00000
    372       2.0649      2.00000
    373       6.2075      0.00000
    374       6.2592      0.00000
    375       6.3416      0.00000
    376       6.3545      0.00000
    377       6.3704      0.00000
    378       6.3851      0.00000
 k-point     3 :       0.0000    0.0000   -0.5000
  band No.  band energies     occupation
    367       1.8961      2.00000
    368       1.9083      2.00000
    369       1.9639      2.00000
    370       1.9884      2.00000
    371       1.9899      2.00000
    372       2.0642      2.00000
    373       6.2036      0.00000
    374       6.2720      0.00000
    375       6.3416      0.00000
    376       6.3521      0.00000
    377       6.3709      0.00000
    378       6.3833      0.00000
```
The first 9 conduction levels, from the gap outwards: 6.2036 6.2720 6.3416 6.3521 6.3709 6.3833 6.4189 6.4602 6.5245

In the supercell's zone the valence edge lies at Γ, and the conduction edge at (0, 0, −0.5). The gap at rest is 6.2036 − 2.0649 = 4.1387 eV, the energy is −1521.9814 eV, and the root mean square force 0.006 eV/Å.

Vibrations mix levels that are closer than a phonon's energy, which here reaches 124 meV. So each edge is followed as the mean of a group of levels, cut off at the widest spacing that starts within 100 meV of the edge and ends beyond 35 meV. That is one level for the valence edge, at 2.0649 eV, and the mean of 2 levels within 0.068 eV for the conduction edge, at 6.2378 eV. Their separation at rest is 4.1729 eV, and its change is taken as the gap's shift.

#### Main supercell at 0 K

Pattern 1, forward: 12 cycles, energy −1519.5218 eV, root mean square force 0.755 eV/Å.

```
 k-point     2 :       0.0000    0.0000    0.0000
  band No.  band energies     occupation
    367       1.8800      2.00000
    368       1.9263      2.00000
    369       1.9826      2.00000
    370       2.0727      2.00000
    371       2.1117      2.00000
    372       2.1595      2.00000
    373       6.0387      0.00000
    374       6.1090      0.00000
    375       6.2285      0.00000
    376       6.2494      0.00000
    377       6.3223      0.00000
    378       6.3509      0.00000
 k-point     3 :       0.0000    0.0000   -0.5000
  band No.  band energies     occupation
    367       1.8803      2.00000
    368       1.9269      2.00000
    369       1.9812      2.00000
    370       2.0717      2.00000
    371       2.1115      2.00000
    372       2.1606      2.00000
    373       6.0379      0.00000
    374       6.1084      0.00000
    375       6.2316      0.00000
    376       6.2522      0.00000
    377       6.3418      0.00000
    378       6.3744      0.00000
```
The first 9 conduction levels, from the gap outwards: 6.0379 6.1084 6.2316 6.2522 6.3418 6.3744 6.4388 6.4929 6.5740

Pattern 1, reversed: 12 cycles, energy −1519.4949 eV, root mean square force 0.790 eV/Å.

```
 k-point     2 :       0.0000    0.0000    0.0000
  band No.  band energies     occupation
    367       1.8792      2.00000
    368       1.9026      2.00000
    369       1.9230      2.00000
    370       1.9659      2.00000
    371       1.9845      2.00000
    372       2.0650      2.00000
    373       5.9416      0.00000
    374       6.0072      0.00000
    375       6.2807      0.00000
    376       6.3420      0.00000
    377       6.3716      0.00000
    378       6.4082      0.00000
 k-point     3 :       0.0000    0.0000   -0.5000
  band No.  band energies     occupation
    367       1.8765      2.00000
    368       1.9011      2.00000
    369       1.9269      2.00000
    370       1.9686      2.00000
    371       1.9839      2.00000
    372       2.0640      2.00000
    373       5.9412      0.00000
    374       6.0065      0.00000
    375       6.3109      0.00000
    376       6.3402      0.00000
    377       6.4017      0.00000
    378       6.4740      0.00000
```
The first 9 conduction levels, from the gap outwards: 5.9412 6.0065 6.3109 6.3402 6.4017 6.4740 6.4866 6.5983 6.6474

Pattern 2, forward: 12 cycles, energy −1519.4876 eV, root mean square force 0.748 eV/Å.

```
 k-point     2 :       0.0000    0.0000    0.0000
  band No.  band energies     occupation
    367       1.7812      2.00000
    368       1.8305      2.00000
    369       1.9660      2.00000
    370       2.0075      2.00000
    371       2.0555      2.00000
    372       2.1038      2.00000
    373       5.9897      0.00000
    374       6.1059      0.00000
    375       6.3155      0.00000
    376       6.3643      0.00000
    377       6.4109      0.00000
    378       6.4152      0.00000
 k-point     3 :       0.0000    0.0000   -0.5000
  band No.  band energies     occupation
    367       1.7848      2.00000
    368       1.8296      2.00000
    369       1.9644      2.00000
    370       2.0091      2.00000
    371       2.0555      2.00000
    372       2.1051      2.00000
    373       5.9885      0.00000
    374       6.1054      0.00000
    375       6.3571      0.00000
    376       6.3836      0.00000
    377       6.4100      0.00000
    378       6.4632      0.00000
```
The first 9 conduction levels, from the gap outwards: 5.9885 6.1054 6.3571 6.3836 6.4100 6.4632 6.5025 6.5137 6.6083

Pattern 2, reversed: 12 cycles, energy −1519.4545 eV, root mean square force 0.778 eV/Å.

```
 k-point     2 :       0.0000    0.0000    0.0000
  band No.  band energies     occupation
    367       1.9787      2.00000
    368       1.9808      2.00000
    369       2.0326      2.00000
    370       2.0604      2.00000
    371       2.1542      2.00000
    372       2.2386      2.00000
    373       6.0662      0.00000
    374       6.1040      0.00000
    375       6.1783      0.00000
    376       6.2099      0.00000
    377       6.2868      0.00000
    378       6.3000      0.00000
 k-point     3 :       0.0000    0.0000   -0.5000
  band No.  band energies     occupation
    367       1.9800      2.00000
    368       1.9808      2.00000
    369       2.0325      2.00000
    370       2.0602      2.00000
    371       2.1532      2.00000
    372       2.2388      2.00000
    373       6.0663      0.00000
    374       6.1069      0.00000
    375       6.1780      0.00000
    376       6.2108      0.00000
    377       6.2920      0.00000
    378       6.3181      0.00000
```
The first 9 conduction levels, from the gap outwards: 6.0663 6.1069 6.1780 6.2108 6.2920 6.3181 6.4063 6.4783 6.6247

Pattern 3, forward: 12 cycles, energy −1519.5405 eV, root mean square force 0.770 eV/Å.

```
 k-point     2 :       0.0000    0.0000    0.0000
  band No.  band energies     occupation
    367       1.8801      2.00000
    368       1.9105      2.00000
    369       1.9425      2.00000
    370       1.9550      2.00000
    371       2.1210      2.00000
    372       2.3212      2.00000
    373       6.0769      0.00000
    374       6.1885      0.00000
    375       6.2509      0.00000
    376       6.3181      0.00000
    377       6.3701      0.00000
    378       6.3940      0.00000
 k-point     3 :       0.0000    0.0000   -0.5000
  band No.  band energies     occupation
    367       1.8740      2.00000
    368       1.9086      2.00000
    369       1.9427      2.00000
    370       1.9543      2.00000
    371       2.1211      2.00000
    372       2.3206      2.00000
    373       6.0757      0.00000
    374       6.1934      0.00000
    375       6.3006      0.00000
    376       6.3158      0.00000
    377       6.3861      0.00000
    378       6.4444      0.00000
```
The first 9 conduction levels, from the gap outwards: 6.0757 6.1934 6.3006 6.3158 6.3861 6.4444 6.4868 6.5099 6.5647

Pattern 3, reversed: 12 cycles, energy −1519.4989 eV, root mean square force 0.825 eV/Å.

```
 k-point     2 :       0.0000    0.0000    0.0000
  band No.  band energies     occupation
    367       1.9068      2.00000
    368       1.9368      2.00000
    369       1.9503      2.00000
    370       2.0889      2.00000
    371       2.1016      2.00000
    372       2.2113      2.00000
    373       6.1161      0.00000
    374       6.1464      0.00000
    375       6.1744      0.00000
    376       6.2583      0.00000
    377       6.2628      0.00000
    378       6.2905      0.00000
 k-point     3 :       0.0000    0.0000   -0.5000
  band No.  band energies     occupation
    367       1.9069      2.00000
    368       1.9399      2.00000
    369       1.9495      2.00000
    370       2.0880      2.00000
    371       2.1011      2.00000
    372       2.2133      2.00000
    373       6.1139      0.00000
    374       6.1462      0.00000
    375       6.1741      0.00000
    376       6.2593      0.00000
    377       6.2633      0.00000
    378       6.3068      0.00000
```
The first 9 conduction levels, from the gap outwards: 6.1139 6.1462 6.1741 6.2593 6.2633 6.3068 6.4001 6.4502 6.5002

| Pattern | Separation, forward (eV) | Reversed (eV) | Their mean (eV) | Less that at rest (meV) | Valence edge's shift (meV) | Conduction edge's shift (meV) |
| --- | --- | --- | --- | --- | --- | --- |
| 1 | 3.9137 | 3.9089 | 3.9113 | −261.6 | +47.3 | −214.3 |
| 2 | 3.9432 | 3.8480 | 3.8956 | −277.3 | +106.3 | −171.0 |
| 3 | 3.8133 | 3.9188 | 3.8661 | −306.8 | +201.4 | −105.5 |

The mean shift of the gap is −281.9 meV, with a standard error of 13.3 meV over the 3 patterns.

#### Main supercell at 300 K

Pattern 1, forward: 12 cycles, energy −1516.8532 eV, root mean square force 0.802 eV/Å.

```
 k-point     2 :       0.0000    0.0000    0.0000
  band No.  band energies     occupation
    367       1.8607      2.00000
    368       1.9020      2.00000
    369       1.9323      2.00000
    370       2.0114      2.00000
    371       2.0443      2.00000
    372       2.1543      2.00000
    373       6.0097      0.00000
    374       6.0783      0.00000
    375       6.1515      0.00000
    376       6.1968      0.00000
    377       6.2313      0.00000
    378       6.2800      0.00000
 k-point     3 :       0.0000    0.0000   -0.5000
  band No.  band energies     occupation
    367       1.8688      2.00000
    368       1.9027      2.00000
    369       1.9259      2.00000
    370       2.0110      2.00000
    371       2.0444      2.00000
    372       2.1558      2.00000
    373       6.0096      0.00000
    374       6.0796      0.00000
    375       6.1665      0.00000
    376       6.1988      0.00000
    377       6.2410      0.00000
    378       6.3056      0.00000
```
The first 9 conduction levels, from the gap outwards: 6.0096 6.0796 6.1665 6.1988 6.2410 6.3056 6.3219 6.3703 6.4150

Pattern 1, reversed: 13 cycles, energy −1517.0708 eV, root mean square force 0.827 eV/Å.

```
 k-point     2 :       0.0000    0.0000    0.0000
  band No.  band energies     occupation
    367       1.9157      2.00000
    368       1.9272      2.00000
    369       1.9488      2.00000
    370       1.9687      2.00000
    371       2.0137      2.00000
    372       2.0146      2.00000
    373       5.7604      0.00000
    374       5.8188      0.00000
    375       6.2322      0.00000
    376       6.3273      0.00000
    377       6.3570      0.00000
    378       6.4857      0.00000
 k-point     3 :       0.0000    0.0000   -0.5000
  band No.  band energies     occupation
    367       1.9216      2.00000
    368       1.9283      2.00000
    369       1.9414      2.00000
    370       1.9726      2.00000
    371       2.0121      2.00000
    372       2.0149      2.00000
    373       5.7594      0.00000
    374       5.8182      0.00000
    375       6.2570      0.00000
    376       6.3521      0.00000
    377       6.4338      0.00000
    378       6.4930      0.00000
```
The first 9 conduction levels, from the gap outwards: 5.7594 5.8182 6.2570 6.3521 6.4338 6.4930 6.5146 6.6020 6.6477

Pattern 2, forward: 12 cycles, energy −1516.5967 eV, root mean square force 0.825 eV/Å.

```
 k-point     2 :       0.0000    0.0000    0.0000
  band No.  band energies     occupation
    367       1.8299      2.00000
    368       1.8392      2.00000
    369       1.9357      2.00000
    370       1.9734      2.00000
    371       2.0524      2.00000
    372       2.1335      2.00000
    373       5.9657      0.00000
    374       6.1175      0.00000
    375       6.2247      0.00000
    376       6.3111      0.00000
    377       6.3650      0.00000
    378       6.3759      0.00000
 k-point     3 :       0.0000    0.0000   -0.5000
  band No.  band energies     occupation
    367       1.8344      2.00000
    368       1.8398      2.00000
    369       1.9332      2.00000
    370       1.9769      2.00000
    371       2.0508      2.00000
    372       2.1343      2.00000
    373       5.9640      0.00000
    374       6.1172      0.00000
    375       6.3072      0.00000
    376       6.3309      0.00000
    377       6.3603      0.00000
    378       6.3818      0.00000
```
The first 9 conduction levels, from the gap outwards: 5.9640 6.1172 6.3072 6.3309 6.3603 6.3818 6.4420 6.5413 6.6476

Pattern 2, reversed: 12 cycles, energy −1516.7420 eV, root mean square force 0.852 eV/Å.

```
 k-point     2 :       0.0000    0.0000    0.0000
  band No.  band energies     occupation
    367       1.9778      2.00000
    368       2.0079      2.00000
    369       2.0483      2.00000
    370       2.0832      2.00000
    371       2.2474      2.00000
    372       2.3304      2.00000
    373       5.9268      0.00000
    374       6.0679      0.00000
    375       6.1396      0.00000
    376       6.1560      0.00000
    377       6.2222      0.00000
    378       6.2339      0.00000
 k-point     3 :       0.0000    0.0000   -0.5000
  band No.  band energies     occupation
    367       1.9772      2.00000
    368       2.0084      2.00000
    369       2.0483      2.00000
    370       2.0826      2.00000
    371       2.2468      2.00000
    372       2.3309      2.00000
    373       5.9283      0.00000
    374       6.0656      0.00000
    375       6.1476      0.00000
    376       6.1561      0.00000
    377       6.2260      0.00000
    378       6.3066      0.00000
```
The first 9 conduction levels, from the gap outwards: 5.9283 6.0656 6.1476 6.1561 6.2260 6.3066 6.3131 6.3918 6.5500

Pattern 3, forward: 12 cycles, energy −1516.9833 eV, root mean square force 0.827 eV/Å.

```
 k-point     2 :       0.0000    0.0000    0.0000
  band No.  band energies     occupation
    367       1.8859      2.00000
    368       1.9320      2.00000
    369       1.9479      2.00000
    370       1.9970      2.00000
    371       2.1708      2.00000
    372       2.3868      2.00000
    373       6.0092      0.00000
    374       6.0682      0.00000
    375       6.1191      0.00000
    376       6.1483      0.00000
    377       6.1922      0.00000
    378       6.2626      0.00000
 k-point     3 :       0.0000    0.0000   -0.5000
  band No.  band energies     occupation
    367       1.8790      2.00000
    368       1.9318      2.00000
    369       1.9454      2.00000
    370       1.9965      2.00000
    371       2.1710      2.00000
    372       2.3862      2.00000
    373       6.0079      0.00000
    374       6.0817      0.00000
    375       6.1263      0.00000
    376       6.1485      0.00000
    377       6.1904      0.00000
    378       6.3190      0.00000
```
The first 9 conduction levels, from the gap outwards: 6.0079 6.0817 6.1263 6.1485 6.1904 6.3190 6.3694 6.5371 6.6171

Pattern 3, reversed: 12 cycles, energy −1517.1525 eV, root mean square force 0.873 eV/Å.

```
 k-point     2 :       0.0000    0.0000    0.0000
  band No.  band energies     occupation
    367       1.9282      2.00000
    368       1.9374      2.00000
    369       2.0697      2.00000
    370       2.0898      2.00000
    371       2.1294      2.00000
    372       2.2558      2.00000
    373       6.0157      0.00000
    374       6.0875      0.00000
    375       6.1007      0.00000
    376       6.1912      0.00000
    377       6.1979      0.00000
    378       6.2725      0.00000
 k-point     3 :       0.0000    0.0000   -0.5000
  band No.  band energies     occupation
    367       1.9315      2.00000
    368       1.9414      2.00000
    369       2.0680      2.00000
    370       2.0884      2.00000
    371       2.1298      2.00000
    372       2.2578      2.00000
    373       6.0140      0.00000
    374       6.0895      0.00000
    375       6.0978      0.00000
    376       6.1945      0.00000
    377       6.2677      0.00000
    378       6.2765      0.00000
```
The first 9 conduction levels, from the gap outwards: 6.0140 6.0895 6.0978 6.1945 6.2677 6.2765 6.2878 6.3539 6.4089

| Pattern | Separation, forward (eV) | Reversed (eV) | Their mean (eV) | Less that at rest (meV) | Valence edge's shift (meV) | Conduction edge's shift (meV) |
| --- | --- | --- | --- | --- | --- | --- |
| 1 | 3.8903 | 3.7742 | 3.8323 | −340.7 | +19.6 | −321.1 |
| 2 | 3.9071 | 3.6665 | 3.7868 | −386.1 | +167.1 | −219.0 |
| 3 | 3.6580 | 3.7960 | 3.7270 | −445.9 | +256.4 | −189.5 |

The mean shift of the gap is −390.9 meV, with a standard error of 30.5 meV over the 3 patterns.

#### Main supercell at 600 K

Pattern 1, forward: 12 cycles, energy −1512.0363 eV, root mean square force 1.028 eV/Å.

```
 k-point     2 :       0.0000    0.0000    0.0000
  band No.  band energies     occupation
    367       1.8746      2.00000
    368       1.8968      2.00000
    369       1.9292      2.00000
    370       1.9490      2.00000
    371       2.0304      2.00000
    372       2.1787      2.00000
    373       5.9381      0.00000
    374       6.0016      0.00000
    375       6.0281      0.00000
    376       6.0993      0.00000
    377       6.1485      0.00000
    378       6.1646      0.00000
 k-point     3 :       0.0000    0.0000   -0.5000
  band No.  band energies     occupation
    367       1.8576      2.00000
    368       1.8991      2.00000
    369       1.9305      2.00000
    370       1.9454      2.00000
    371       2.0308      2.00000
    372       2.1808      2.00000
    373       5.9428      0.00000
    374       6.0024      0.00000
    375       6.0402      0.00000
    376       6.1109      0.00000
    377       6.1478      0.00000
    378       6.1902      0.00000
```
The first 9 conduction levels, from the gap outwards: 5.9428 6.0024 6.0402 6.1109 6.1478 6.1902 6.2307 6.2641 6.2795

Pattern 1, reversed: 12 cycles, energy −1512.6739 eV, root mean square force 1.019 eV/Å.

```
 k-point     2 :       0.0000    0.0000    0.0000
  band No.  band energies     occupation
    367       1.9273      2.00000
    368       1.9616      2.00000
    369       1.9881      2.00000
    370       2.0204      2.00000
    371       2.0772      2.00000
    372       2.1460      2.00000
    373       5.4954      0.00000
    374       5.5579      0.00000
    375       6.1472      0.00000
    376       6.2472      0.00000
    377       6.3163      0.00000
    378       6.4819      0.00000
 k-point     3 :       0.0000    0.0000   -0.5000
  band No.  band energies     occupation
    367       1.9278      2.00000
    368       1.9639      2.00000
    369       1.9826      2.00000
    370       2.0203      2.00000
    371       2.0779      2.00000
    372       2.1465      2.00000
    373       5.4942      0.00000
    374       5.5576      0.00000
    375       6.1682      0.00000
    376       6.3084      0.00000
    377       6.3542      0.00000
    378       6.4789      0.00000
```
The first 9 conduction levels, from the gap outwards: 5.4942 5.5576 6.1682 6.3084 6.3542 6.4789 6.5428 6.5511 6.6079

Pattern 2, forward: 12 cycles, energy −1511.1562 eV, root mean square force 1.095 eV/Å.

```
 k-point     2 :       0.0000    0.0000    0.0000
  band No.  band energies     occupation
    367       1.9048      2.00000
    368       1.9319      2.00000
    369       1.9496      2.00000
    370       1.9586      2.00000
    371       2.0796      2.00000
    372       2.2016      2.00000
    373       5.8642      0.00000
    374       5.9668      0.00000
    375       6.0554      0.00000
    376       6.0872      0.00000
    377       6.2050      0.00000
    378       6.2345      0.00000
 k-point     3 :       0.0000    0.0000   -0.5000
  band No.  band energies     occupation
    367       1.9076      2.00000
    368       1.9302      2.00000
    369       1.9431      2.00000
    370       1.9679      2.00000
    371       2.0778      2.00000
    372       2.2020      2.00000
    373       5.8632      0.00000
    374       5.9840      0.00000
    375       6.0546      0.00000
    376       6.1452      0.00000
    377       6.2047      0.00000
    378       6.2408      0.00000
```
The first 9 conduction levels, from the gap outwards: 5.8632 5.9840 6.0546 6.1452 6.2047 6.2408 6.3098 6.3434 6.3640

Pattern 2, reversed: 12 cycles, energy −1511.7635 eV, root mean square force 1.086 eV/Å.

```
 k-point     2 :       0.0000    0.0000    0.0000
  band No.  band energies     occupation
    367       1.9618      2.00000
    368       2.0202      2.00000
    369       2.0437      2.00000
    370       2.1608      2.00000
    371       2.3575      2.00000
    372       2.4724      2.00000
    373       5.7394      0.00000
    374       5.9730      0.00000
    375       6.0410      0.00000
    376       6.0939      0.00000
    377       6.1209      0.00000
    378       6.1779      0.00000
 k-point     3 :       0.0000    0.0000   -0.5000
  band No.  band energies     occupation
    367       1.9605      2.00000
    368       2.0206      2.00000
    369       2.0442      2.00000
    370       2.1599      2.00000
    371       2.3570      2.00000
    372       2.4731      2.00000
    373       5.7404      0.00000
    374       5.9713      0.00000
    375       6.0683      0.00000
    376       6.0991      0.00000
    377       6.1498      0.00000
    378       6.1835      0.00000
```
The first 9 conduction levels, from the gap outwards: 5.7404 5.9713 6.0683 6.0991 6.1498 6.1835 6.1990 6.2126 6.2574

Pattern 3, forward: 12 cycles, energy −1512.4807 eV, root mean square force 1.039 eV/Å.

```
 k-point     2 :       0.0000    0.0000    0.0000
  band No.  band energies     occupation
    367       1.9036      2.00000
    368       1.9444      2.00000
    369       2.0386      2.00000
    370       2.0645      2.00000
    371       2.2463      2.00000
    372       2.4923      2.00000
    373       5.8584      0.00000
    374       5.8719      0.00000
    375       5.9421      0.00000
    376       5.9743      0.00000
    377       6.0438      0.00000
    378       6.1132      0.00000
 k-point     3 :       0.0000    0.0000   -0.5000
  band No.  band energies     occupation
    367       1.8938      2.00000
    368       1.9458      2.00000
    369       2.0380      2.00000
    370       2.0633      2.00000
    371       2.2468      2.00000
    372       2.4916      2.00000
    373       5.8648      0.00000
    374       5.8710      0.00000
    375       5.9426      0.00000
    376       5.9743      0.00000
    377       6.0553      0.00000
    378       6.1381      0.00000
```
The first 9 conduction levels, from the gap outwards: 5.8648 5.8710 5.9426 5.9743 6.0553 6.1381 6.1924 6.5323 6.5839

Pattern 3, reversed: 12 cycles, energy −1513.1088 eV, root mean square force 1.065 eV/Å.

```
 k-point     2 :       0.0000    0.0000    0.0000
  band No.  band energies     occupation
    367       1.9728      2.00000
    368       2.0516      2.00000
    369       2.0999      2.00000
    370       2.1870      2.00000
    371       2.2863      2.00000
    372       2.3091      2.00000
    373       5.8279      0.00000
    374       5.9752      0.00000
    375       6.0166      0.00000
    376       6.0597      0.00000
    377       6.1224      0.00000
    378       6.2128      0.00000
 k-point     3 :       0.0000    0.0000   -0.5000
  band No.  band energies     occupation
    367       1.9690      2.00000
    368       2.0553      2.00000
    369       2.0977      2.00000
    370       2.1863      2.00000
    371       2.2855      2.00000
    372       2.3113      2.00000
    373       5.8272      0.00000
    374       5.9723      0.00000
    375       6.0201      0.00000
    376       6.1191      0.00000
    377       6.1309      0.00000
    378       6.2096      0.00000
```
The first 9 conduction levels, from the gap outwards: 5.8272 5.9723 6.0201 6.1191 6.1309 6.2096 6.2173 6.2587 6.3059

| Pattern | Separation, forward (eV) | Reversed (eV) | Their mean (eV) | Less that at rest (meV) | Valence edge's shift (meV) | Conduction edge's shift (meV) |
| --- | --- | --- | --- | --- | --- | --- |
| 1 | 3.7939 | 3.3799 | 3.5869 | −586.0 | +97.4 | −488.6 |
| 2 | 3.7220 | 3.3835 | 3.5527 | −620.2 | +272.1 | −348.1 |
| 3 | 3.3756 | 3.5907 | 3.4831 | −689.8 | +335.8 | −354.0 |

The mean shift of the gap is −632.0 meV, with a standard error of 30.5 meV over the 3 patterns.

### The small supercell, of 48 atoms

At rest its 372 electrons fill 186 bands. VASP's settings, its cycles and its levels round the gap were:

```
ENCUT = 500
EDIFF = 1.44e-05
NBANDS = 230
ISMEAR = 0
SIGMA = 0.02
METAGGA = R2SCAN
LUSE_VDW = True
BPARAM = 11.95
CPARAM = 0.0093
ISYM = -1
```

```
       N       E                     dE             d eps       ncg     rms          rms(c)
DAV:   1    -0.765062836704E+03   -0.76506E+03   -0.17713E+01  2385   0.343E+01    0.262E+01
DAV:   2    -0.762660819084E+03    0.24020E+01   -0.14199E+01  2445   0.281E+01    0.152E+01
DAV:   3    -0.762021135081E+03    0.63968E+00   -0.12195E+01  2685   0.300E+01    0.986E+00
DAV:   4    -0.760988071450E+03    0.10331E+01   -0.13312E+00  2490   0.800E+00    0.241E+00
DAV:   5    -0.760991394171E+03   -0.33227E-02   -0.19734E-01  2595   0.210E+00    0.166E+00
DAV:   6    -0.760991611075E+03   -0.21690E-03   -0.19522E-02  2565   0.101E+00    0.804E-01
DAV:   7    -0.760990211560E+03    0.13995E-02   -0.50434E-03  2610   0.604E-01    0.548E-01
DAV:   8    -0.760989903852E+03    0.30771E-03   -0.24344E-03  2565   0.397E-01    0.273E-01
DAV:   9    -0.760989520885E+03    0.38297E-03   -0.86376E-04  2430   0.163E-01    0.132E-01
DAV:  10    -0.760989423056E+03    0.97829E-04   -0.25434E-04  2190   0.916E-02    0.440E-02
DAV:  11    -0.760989424334E+03   -0.12781E-05   -0.26255E-05  1455   0.361E-02    0.176E-02
DAV:  12    -0.760989416269E+03    0.80647E-05   -0.85467E-06  1170   0.243E-02
   1 F= -.76098942E+03 E0= -.76098942E+03  d E =-.328935E-23
```

```
 k-point     2 :       0.0000    0.0000    0.0000
  band No.  band energies     occupation
    181       1.6477      2.00000
    182       1.6617      2.00000
    183       1.7055      2.00000
    184       1.9055      2.00000
    185       1.9885      2.00000
    186       2.0627      2.00000
    187       6.2084      0.00000
    188       6.2601      0.00000
    189       6.3424      0.00000
    190       6.3990      0.00000
    191       6.4613      0.00000
    192       7.1111      0.00000
 k-point     3 :       0.0000    0.0000   -0.5000
  band No.  band energies     occupation
    181       1.6288      2.00000
    182       1.6666      2.00000
    183       1.7053      2.00000
    184       1.9067      2.00000
    185       1.9882      2.00000
    186       2.0621      2.00000
    187       6.2045      0.00000
    188       6.2728      0.00000
    189       6.3424      0.00000
    190       6.4612      0.00000
    191       6.5265      0.00000
    192       7.0034      0.00000
```

In the supercell's zone the valence edge lies at Γ, and the conduction edge at (0, 0, −0.5). The gap at rest is 6.2045 − 2.0627 = 4.1418 eV, the energy is −760.9894 eV, and the root mean square force 0.009 eV/Å.

Vibrations mix levels that are closer than a phonon's energy, which here reaches 124 meV. So each edge is followed as the mean of a group of levels, cut off at the widest spacing that starts within 100 meV of the edge and ends beyond 35 meV. That is the mean of 2 levels within 0.074 eV for the valence edge, at 2.0256 eV, and the mean of 2 levels within 0.068 eV for the conduction edge, at 6.2386 eV. Their separation at rest is 4.2130 eV, and its change is taken as the gap's shift.

#### Small supercell at 300 K

Pattern 1, forward: 12 cycles, energy −758.4376 eV, root mean square force 0.851 eV/Å.

```
 k-point     2 :       0.0000    0.0000    0.0000
  band No.  band energies     occupation
    181       1.6764      2.00000
    182       1.7775      2.00000
    183       1.9052      2.00000
    184       2.2373      2.00000
    185       2.4484      2.00000
    186       2.6260      2.00000
    187       5.9392      0.00000
    188       6.0781      0.00000
    189       6.1670      0.00000
    190       6.3119      0.00000
    191       6.3786      0.00000
    192       6.5093      0.00000
 k-point     3 :       0.0000    0.0000   -0.5000
  band No.  band energies     occupation
    181       1.6638      2.00000
    182       1.7771      2.00000
    183       1.9065      2.00000
    184       2.2378      2.00000
    185       2.4475      2.00000
    186       2.6257      2.00000
    187       5.9482      0.00000
    188       6.0825      0.00000
    189       6.2118      0.00000
    190       6.3115      0.00000
    191       6.3832      0.00000
    192       6.5627      0.00000
```

Pattern 1, reversed: 12 cycles, energy −758.5291 eV, root mean square force 0.875 eV/Å.

```
 k-point     2 :       0.0000    0.0000    0.0000
  band No.  band energies     occupation
    181       1.7426      2.00000
    182       1.7617      2.00000
    183       1.7937      2.00000
    184       1.8539      2.00000
    185       1.8927      2.00000
    186       1.9570      2.00000
    187       5.9387      0.00000
    188       5.9817      0.00000
    189       6.1182      0.00000
    190       6.1635      0.00000
    191       6.3093      0.00000
    192       6.7963      0.00000
 k-point     3 :       0.0000    0.0000   -0.5000
  band No.  band energies     occupation
    181       1.7617      2.00000
    182       1.7697      2.00000
    183       1.7918      2.00000
    184       1.8518      2.00000
    185       1.8892      2.00000
    186       1.9565      2.00000
    187       5.9373      0.00000
    188       5.9879      0.00000
    189       6.1218      0.00000
    190       6.1693      0.00000
    191       6.4167      0.00000
    192       6.7910      0.00000
```

Pattern 2, forward: 12 cycles, energy −758.4946 eV, root mean square force 0.870 eV/Å.

```
 k-point     2 :       0.0000    0.0000    0.0000
  band No.  band energies     occupation
    181       1.7852      2.00000
    182       1.8132      2.00000
    183       1.8309      2.00000
    184       1.8622      2.00000
    185       1.9103      2.00000
    186       1.9559      2.00000
    187       6.0966      0.00000
    188       6.1019      0.00000
    189       6.1854      0.00000
    190       6.2212      0.00000
    191       6.3509      0.00000
    192       6.9465      0.00000
 k-point     3 :       0.0000    0.0000   -0.5000
  band No.  band energies     occupation
    181       1.8039      2.00000
    182       1.8239      2.00000
    183       1.8341      2.00000
    184       1.8503      2.00000
    185       1.9116      2.00000
    186       1.9581      2.00000
    187       6.0951      0.00000
    188       6.1186      0.00000
    189       6.1889      0.00000
    190       6.2955      0.00000
    191       6.3523      0.00000
    192       6.9228      0.00000
```

Pattern 2, reversed: 12 cycles, energy −758.2153 eV, root mean square force 0.942 eV/Å.

```
 k-point     2 :       0.0000    0.0000    0.0000
  band No.  band energies     occupation
    181       1.6597      2.00000
    182       1.6908      2.00000
    183       1.7789      2.00000
    184       2.0755      2.00000
    185       2.3837      2.00000
    186       2.4993      2.00000
    187       5.4936      0.00000
    188       5.6042      0.00000
    189       5.7964      0.00000
    190       5.9602      0.00000
    191       6.2745      0.00000
    192       6.4907      0.00000
 k-point     3 :       0.0000    0.0000   -0.5000
  band No.  band energies     occupation
    181       1.6625      2.00000
    182       1.6780      2.00000
    183       1.7786      2.00000
    184       2.0766      2.00000
    185       2.3839      2.00000
    186       2.4989      2.00000
    187       5.4929      0.00000
    188       5.6034      0.00000
    189       5.7954      0.00000
    190       5.9610      0.00000
    191       6.3979      0.00000
    192       6.5038      0.00000
```

| Pattern | Separation, forward (eV) | Reversed (eV) | Their mean (eV) | Less that at rest (meV) | Valence edge's shift (meV) | Conduction edge's shift (meV) |
| --- | --- | --- | --- | --- | --- | --- |
| 1 | 3.4781 | 4.0377 | 3.7580 | −455.1 | +205.4 | −249.7 |
| 2 | 4.1738 | 3.1066 | 3.6402 | −572.8 | +161.7 | −411.2 |

The mean shift of the gap is −514.0 meV, with a standard error of 58.9 meV over the 2 patterns.

### Wider groups of levels

Displacements also make the edge's levels repel those a little further out. That narrows the gap in the real crystal too, but a supercell holds only a few of those levels, and one that happens to lie close can push far too hard. In a flat band the outermost level is also just that of the site which the displacements favour most. The mean of a wider group, cut off at the widest spacing between 0.15 and 0.35 eV from the edge, has none of these effects among its own levels, real or not, though it keeps those with deeper ones, and may take in other bands that move differently. Its difference from the edge's own shift is counted as an error. In the main supercell the wide groups have 6 and 9 of the valence and conduction levels, whose means lie 4.4014 eV apart at rest. In the small supercell the wide groups have 3 and 5 of the valence and conduction levels, whose means lie 4.3759 eV apart at rest.

| Supercell | T (K) | Pattern | Separation, forward (eV) | Reversed (eV) | Their mean less that at rest (meV) |
| --- | --- | --- | --- | --- | --- |
| Main | 0 | 1 | 4.2948 | 4.4029 | −52.6 |
| Main | 0 | 2 | 4.4128 | 4.2237 | −83.1 |
| Main | 0 | 3 | 4.3424 | 4.2578 | −101.3 |
| Main | 300 | 1 | 4.2501 | 4.3550 | −98.9 |
| Main | 300 | 2 | 4.3829 | 4.1158 | −152.1 |
| Main | 300 | 3 | 4.2130 | 4.1528 | −218.5 |
| Main | 600 | 1 | 4.1578 | 4.2092 | −217.9 |
| Main | 600 | 2 | 4.1634 | 3.9285 | −355.5 |
| Main | 600 | 3 | 4.0134 | 3.9668 | −411.4 |
| Small | 300 | 1 | 3.7502 | 4.2254 | −388.1 |
| Small | 300 | 2 | 4.3006 | 3.5306 | −460.3 |

### The amplitudes against DFT's forces

The displaced supercells also test the amplitudes. DFT's forces F do the work W = −F·u against the displacements u, which for harmonic motion is twice the energy E above rest. So 2E − W/2 is the quadratic part of DFT's energy, which should equal the potential's harmonic energy, and W/2 − E is the quartic part.

| T (K) | Pattern | Potential's harmonic energy (eV) | E, mean of the pair (eV) | W, mean of the pair (eV) | Quadratic part (eV) | Quartic part (eV) |
| --- | --- | --- | --- | --- | --- | --- |
| 0 | 1 | 2.430 | 2.473 | 4.963 | 2.465 | 0.009 |
| 0 | 2 | 2.430 | 2.510 | 5.046 | 2.497 | 0.013 |
| 0 | 3 | 2.430 | 2.462 | 4.932 | 2.457 | 0.005 |
| 300 | 1 | 4.566 | 5.019 | 10.837 | 4.620 | 0.399 |
| 300 | 2 | 4.566 | 5.312 | 11.796 | 4.726 | 0.586 |
| 300 | 3 | 4.566 | 4.913 | 10.421 | 4.616 | 0.297 |
| 600 | 1 | 7.866 | 9.626 | 22.568 | 7.969 | 1.658 |
| 600 | 2 | 7.866 | 10.522 | 25.666 | 8.210 | 2.311 |
| 600 | 3 | 7.866 | 9.187 | 20.806 | 7.970 | 1.216 |

The mean work over twice the potential's mean harmonic energy is r = 1.025 at 0 K, r = 1.206 at 300 K and r = 1.463 at 600 K. A ratio above 1, from either part, means that DFT's own amplitudes would be smaller. Their squares, and with them the shift, go as 1/√r at 0 K and nearer to 1/r when warm.

### Polar waves longer than the supercell

A periodic supercell holds no wave longer than itself, and so misses the long-range field of those longitudinal optical phonons, which binds a free electron and a free hole. That part is added by Fröhlich's model, to lowest order, over a sphere of wave vectors with the volume of the supercell's zone. Its radius is q = (6π²/2018)^(1/3) = 0.3085 Å⁻¹. A phonon of energy ħω and strength s moves an edge of mass m into the gap by s (e²k/π) [(n + 1) arctan(q/k) + (n/2) ln|(q − k)/(q + k)|], where k = √(2mω/ħ), n is its Bose occupation and e² = 14.400 eV Å. The second term, for absorption, works against the first, so this part need not grow on warming. Its singularity at q = k is rounded off over a tenth of k.

The phonons and strengths are the poles of the inverse of the direction-averaged permittivity, from this structure's Born charges, modes at Γ and electronic permittivity, ε∞ = 2.914. Those three are taken from the calculation of the permittivity and Born charges, by perturbation theory and finite displacements. The strengths add up to 0.2247, which is 1/ε∞ less the inverse of the static permittivity. The bands' curvatures are second differences of VASP's r²SCAN levels in the relaxed structure, at each edge and 0.05 Å⁻¹ to either side of it:

| Inverse mass (1/mₑ) | Along x | Along y | Along z |
| --- | --- | --- | --- |
| Holes | 0.052 | 0.399 | 0.010 |
| Electrons | 0.430 | 0.430 | 0.052 |

The masses are the inverses of these, and are capped at 50 electron masses. An inverse mass under 0.1 means that the level moves by under 1 meV over that step, or the wrong way, so it shows little more than that the band is flat there. The formula is averaged over 400 directions d, along each of which the inverse mass is the sum of d²/m over x, y and z.

| Phonon (meV) | Strength s | Hole at 0 K (meV) | Electron at 0 K (meV) | Hole at 300 K (meV) | Electron at 300 K (meV) | Hole at 600 K (meV) | Electron at 600 K (meV) |
| --- | --- | --- | --- | --- | --- | --- | --- |
| 4.25 | 0.0002 | 0.1 | 0.1 | 0.7 | 0.6 | 1.2 | 1.1 |
| 4.74 | 0.0011 | 0.7 | 0.5 | 2.7 | 2.4 | 4.9 | 4.5 |
| 4.91 | 0.0005 | 0.3 | 0.2 | 1.1 | 1.0 | 2.0 | 1.9 |
| 5.06 | 0.0003 | 0.2 | 0.1 | 0.8 | 0.7 | 1.4 | 1.3 |
| 5.19 | 0.0002 | 0.1 | 0.1 | 0.4 | 0.4 | 0.7 | 0.7 |
| 5.49 | 0.0003 | 0.2 | 0.2 | 0.7 | 0.7 | 1.3 | 1.3 |
| 5.67 | 0.0003 | 0.2 | 0.2 | 0.7 | 0.6 | 1.2 | 1.2 |
| 5.69 | 0.0002 | 0.1 | 0.1 | 0.4 | 0.4 | 0.8 | 0.8 |
| 6.06 | 0.0002 | 0.1 | 0.1 | 0.3 | 0.3 | 0.6 | 0.6 |
| 6.20 | 0.0004 | 0.3 | 0.2 | 0.8 | 0.8 | 1.5 | 1.5 |
| 6.29 | 0.0010 | 0.6 | 0.5 | 1.8 | 1.7 | 3.1 | 3.2 |
| 6.64 | 0.0012 | 0.8 | 0.6 | 2.1 | 2.1 | 3.5 | 3.7 |
| 6.87 | 0.0003 | 0.2 | 0.2 | 0.6 | 0.6 | 1.0 | 1.0 |
| 7.21 | 0.0004 | 0.2 | 0.2 | 0.6 | 0.6 | 1.0 | 1.1 |
| 7.35 | 0.0007 | 0.5 | 0.3 | 1.1 | 1.1 | 1.8 | 2.0 |
| 7.48 | 0.0002 | 0.1 | 0.1 | 0.3 | 0.3 | 0.5 | 0.6 |
| 7.55 | 0.0002 | 0.1 | 0.1 | 0.3 | 0.3 | 0.5 | 0.6 |
| 7.77 | 0.0002 | 0.1 | 0.1 | 0.3 | 0.3 | 0.4 | 0.5 |
| 7.93 | 0.0004 | 0.3 | 0.2 | 0.6 | 0.6 | 0.9 | 1.1 |
| 8.04 | 0.0002 | 0.2 | 0.1 | 0.3 | 0.3 | 0.5 | 0.6 |
| 8.08 | 0.0002 | 0.1 | 0.1 | 0.2 | 0.3 | 0.4 | 0.5 |
| 8.21 | 0.0002 | 0.2 | 0.1 | 0.3 | 0.3 | 0.5 | 0.6 |
| 8.30 | 0.0005 | 0.4 | 0.3 | 0.7 | 0.8 | 1.1 | 1.4 |
| 8.38 | 0.0002 | 0.1 | 0.1 | 0.3 | 0.3 | 0.4 | 0.5 |
| 8.66 | 0.0012 | 0.9 | 0.6 | 1.6 | 1.8 | 2.5 | 3.1 |
| 8.77 | 0.0005 | 0.4 | 0.3 | 0.7 | 0.8 | 1.2 | 1.4 |
| 8.91 | 0.0002 | 0.2 | 0.1 | 0.3 | 0.3 | 0.5 | 0.6 |
| 9.04 | 0.0003 | 0.2 | 0.2 | 0.4 | 0.4 | 0.6 | 0.8 |
| 9.20 | 0.0002 | 0.1 | 0.1 | 0.3 | 0.3 | 0.4 | 0.5 |
| 9.55 | 0.0004 | 0.3 | 0.2 | 0.6 | 0.6 | 0.8 | 1.1 |
| 9.70 | 0.0001 | 0.1 | 0.1 | 0.2 | 0.2 | 0.2 | 0.3 |
| 9.81 | 0.0007 | 0.6 | 0.4 | 0.9 | 1.1 | 1.4 | 1.8 |
| 9.97 | 0.0005 | 0.4 | 0.3 | 0.6 | 0.7 | 0.9 | 1.3 |
| 10.11 | 0.0010 | 0.8 | 0.6 | 1.3 | 1.4 | 1.8 | 2.5 |
| 10.56 | 0.0002 | 0.2 | 0.1 | 0.3 | 0.3 | 0.4 | 0.6 |
| 11.02 | 0.0005 | 0.4 | 0.3 | 0.5 | 0.6 | 0.7 | 1.1 |
| 11.50 | 0.0001 | 0.1 | 0.1 | 0.2 | 0.2 | 0.2 | 0.3 |
| 11.69 | 0.0005 | 0.4 | 0.3 | 0.6 | 0.7 | 0.8 | 1.2 |
| 11.92 | 0.0011 | 0.9 | 0.7 | 1.2 | 1.5 | 1.6 | 2.4 |
| 12.33 | 0.0024 | 1.9 | 1.5 | 2.5 | 3.0 | 3.1 | 4.9 |
| 12.68 | 0.0002 | 0.2 | 0.1 | 0.2 | 0.3 | 0.3 | 0.4 |
| 12.87 | 0.0014 | 1.1 | 0.8 | 1.4 | 1.7 | 1.7 | 2.7 |
| 13.08 | 0.0008 | 0.7 | 0.5 | 0.8 | 1.0 | 1.0 | 1.6 |
| 13.52 | 0.0011 | 1.0 | 0.7 | 1.1 | 1.4 | 1.3 | 2.2 |
| 13.68 | 0.0015 | 1.3 | 1.0 | 1.5 | 1.8 | 1.7 | 2.9 |
| 13.84 | 0.0006 | 0.5 | 0.4 | 0.6 | 0.7 | 0.7 | 1.2 |
| 14.17 | 0.0016 | 1.4 | 1.0 | 1.5 | 1.9 | 1.8 | 3.0 |
| 14.28 | 0.0005 | 0.4 | 0.3 | 0.5 | 0.6 | 0.5 | 0.9 |
| 14.35 | 0.0004 | 0.3 | 0.2 | 0.3 | 0.4 | 0.4 | 0.7 |
| 14.86 | 0.0079 | 6.8 | 5.2 | 7.4 | 9.2 | 8.2 | 14.4 |
| 15.18 | 0.0005 | 0.4 | 0.3 | 0.4 | 0.5 | 0.5 | 0.8 |
| 15.45 | 0.0001 | 0.1 | 0.1 | 0.1 | 0.1 | 0.1 | 0.2 |
| 15.80 | 0.0022 | 1.9 | 1.5 | 2.0 | 2.4 | 2.1 | 3.8 |
| 15.89 | 0.0013 | 1.1 | 0.9 | 1.2 | 1.4 | 1.2 | 2.2 |
| 16.45 | 0.0043 | 3.8 | 2.9 | 3.9 | 4.8 | 4.0 | 7.3 |
| 16.69 | 0.0006 | 0.5 | 0.4 | 0.5 | 0.6 | 0.5 | 1.0 |
| 16.92 | 0.0052 | 4.7 | 3.6 | 4.7 | 5.7 | 4.7 | 8.7 |
| 17.20 | 0.0009 | 0.8 | 0.6 | 0.8 | 1.0 | 0.8 | 1.4 |
| 17.47 | 0.0030 | 2.7 | 2.1 | 2.6 | 3.2 | 2.6 | 4.8 |
| 17.84 | 0.0016 | 1.4 | 1.1 | 1.4 | 1.7 | 1.3 | 2.5 |
| 18.03 | 0.0023 | 2.1 | 1.6 | 2.0 | 2.4 | 1.9 | 3.6 |
| 18.18 | 0.0060 | 5.4 | 4.2 | 5.3 | 6.3 | 5.0 | 9.4 |
| 18.45 | 0.0049 | 4.4 | 3.5 | 4.3 | 5.1 | 4.0 | 7.5 |
| 19.23 | 0.0212 | 19.5 | 15.3 | 18.5 | 22.0 | 17.1 | 31.8 |
| 19.54 | 0.0037 | 3.4 | 2.7 | 3.2 | 3.8 | 3.0 | 5.5 |
| 19.82 | 0.0031 | 2.8 | 2.2 | 2.7 | 3.1 | 2.4 | 4.5 |
| 20.84 | 0.0016 | 1.5 | 1.2 | 1.4 | 1.7 | 1.3 | 2.3 |
| 21.61 | 0.0005 | 0.5 | 0.4 | 0.5 | 0.5 | 0.4 | 0.7 |
| 22.32 | 0.0007 | 0.7 | 0.5 | 0.6 | 0.7 | 0.5 | 0.9 |
| 23.18 | 0.0046 | 4.5 | 3.5 | 4.1 | 4.5 | 3.5 | 6.1 |
| 23.99 | 0.0076 | 7.3 | 5.9 | 6.7 | 7.4 | 5.7 | 9.7 |
| 25.04 | 0.0021 | 2.1 | 1.6 | 1.9 | 2.0 | 1.6 | 2.6 |
| 25.45 | 0.0089 | 8.7 | 7.0 | 8.0 | 8.6 | 6.8 | 11.1 |
| 26.05 | 0.0074 | 7.3 | 5.9 | 6.7 | 7.1 | 5.6 | 9.0 |
| 27.50 | 0.0006 | 0.6 | 0.5 | 0.6 | 0.6 | 0.5 | 0.7 |
| 28.46 | 0.0032 | 3.2 | 2.6 | 2.9 | 3.0 | 2.5 | 3.7 |
| 30.01 | 0.0074 | 7.5 | 6.1 | 6.9 | 6.9 | 5.7 | 8.4 |
| 31.66 | 0.0077 | 7.9 | 6.5 | 7.3 | 7.2 | 6.1 | 8.5 |
| 34.57 | 0.0006 | 0.7 | 0.5 | 0.6 | 0.6 | 0.5 | 0.7 |
| 34.99 | 0.0001 | 0.1 | 0.1 | 0.1 | 0.1 | 0.1 | 0.1 |
| 35.30 | 0.0001 | 0.1 | 0.1 | 0.1 | 0.1 | 0.1 | 0.1 |
| 36.11 | 0.0004 | 0.4 | 0.3 | 0.3 | 0.3 | 0.3 | 0.4 |
| 36.53 | 0.0014 | 1.5 | 1.2 | 1.4 | 1.3 | 1.2 | 1.5 |
| 36.78 | 0.0032 | 3.4 | 2.8 | 3.2 | 3.0 | 2.7 | 3.4 |
| 37.37 | 0.0002 | 0.2 | 0.1 | 0.2 | 0.1 | 0.1 | 0.2 |
| 37.52 | 0.0005 | 0.5 | 0.4 | 0.5 | 0.4 | 0.4 | 0.5 |
| 38.12 | 0.0029 | 3.1 | 2.6 | 2.9 | 2.7 | 2.4 | 3.0 |
| 38.99 | 0.0008 | 0.8 | 0.7 | 0.8 | 0.7 | 0.6 | 0.8 |
| 39.55 | 0.0002 | 0.2 | 0.2 | 0.2 | 0.2 | 0.2 | 0.2 |
| 39.83 | 0.0033 | 3.5 | 2.9 | 3.3 | 3.1 | 2.8 | 3.3 |
| 40.86 | 0.0009 | 1.0 | 0.8 | 0.9 | 0.9 | 0.8 | 0.9 |
| 41.49 | 0.0002 | 0.2 | 0.2 | 0.2 | 0.2 | 0.2 | 0.2 |
| 41.57 | 0.0003 | 0.3 | 0.3 | 0.3 | 0.3 | 0.3 | 0.3 |
| 42.59 | 0.0001 | 0.1 | 0.1 | 0.1 | 0.1 | 0.1 | 0.1 |
| 45.27 | 0.0005 | 0.6 | 0.5 | 0.5 | 0.5 | 0.5 | 0.5 |
| 45.54 | 0.0007 | 0.8 | 0.7 | 0.8 | 0.7 | 0.7 | 0.7 |
| 46.10 | 0.0004 | 0.5 | 0.4 | 0.5 | 0.4 | 0.4 | 0.4 |
| 47.05 | 0.0006 | 0.7 | 0.6 | 0.6 | 0.6 | 0.5 | 0.6 |
| 47.54 | 0.0004 | 0.5 | 0.4 | 0.4 | 0.4 | 0.4 | 0.4 |
| 47.79 | 0.0013 | 1.5 | 1.3 | 1.4 | 1.3 | 1.2 | 1.3 |
| 48.29 | 0.0039 | 4.4 | 3.7 | 4.1 | 3.7 | 3.5 | 3.8 |
| 49.00 | 0.0004 | 0.4 | 0.3 | 0.4 | 0.3 | 0.3 | 0.3 |
| 51.07 | 0.0035 | 4.0 | 3.4 | 3.8 | 3.4 | 3.2 | 3.4 |
| 51.70 | 0.0003 | 0.4 | 0.3 | 0.3 | 0.3 | 0.3 | 0.3 |
| 67.60 | 0.0005 | 0.6 | 0.5 | 0.5 | 0.5 | 0.5 | 0.5 |
| 68.23 | 0.0007 | 0.8 | 0.7 | 0.8 | 0.7 | 0.7 | 0.7 |
| 69.32 | 0.0007 | 0.8 | 0.7 | 0.8 | 0.7 | 0.7 | 0.7 |
| 90.49 | 0.0009 | 1.1 | 1.0 | 1.1 | 1.0 | 1.0 | 0.9 |
| 91.29 | 0.0007 | 0.9 | 0.8 | 0.9 | 0.8 | 0.8 | 0.7 |
| 92.15 | 0.0001 | 0.1 | 0.1 | 0.1 | 0.1 | 0.1 | 0.1 |
| 93.12 | 0.0077 | 9.4 | 8.4 | 9.3 | 8.3 | 8.7 | 7.7 |
| 95.93 | 0.0016 | 1.9 | 1.7 | 1.9 | 1.7 | 1.8 | 1.6 |
| 97.86 | 0.0001 | 0.2 | 0.2 | 0.2 | 0.2 | 0.2 | 0.1 |
| 98.44 | 0.0007 | 0.9 | 0.8 | 0.9 | 0.8 | 0.8 | 0.7 |
| 99.44 | 0.0001 | 0.1 | 0.1 | 0.1 | 0.1 | 0.1 | 0.1 |
| 99.76 | 0.0002 | 0.2 | 0.2 | 0.2 | 0.2 | 0.2 | 0.2 |
| 100.14 | 0.0002 | 0.3 | 0.3 | 0.3 | 0.3 | 0.3 | 0.3 |
| 101.64 | 0.0015 | 1.8 | 1.6 | 1.8 | 1.6 | 1.7 | 1.5 |
| 101.89 | 0.0010 | 1.2 | 1.1 | 1.2 | 1.1 | 1.2 | 1.0 |
| 102.33 | 0.0017 | 2.1 | 1.8 | 2.0 | 1.8 | 1.9 | 1.7 |
| 102.77 | 0.0050 | 6.2 | 5.6 | 6.2 | 5.5 | 5.8 | 5.2 |
| 102.90 | 0.0053 | 6.5 | 5.8 | 6.5 | 5.8 | 6.1 | 5.4 |
| 103.31 | 0.0009 | 1.1 | 1.0 | 1.1 | 1.0 | 1.0 | 0.9 |
| 103.63 | 0.0036 | 4.5 | 4.0 | 4.4 | 4.0 | 4.2 | 3.7 |
| 105.33 | 0.0074 | 9.2 | 8.3 | 9.1 | 8.2 | 8.7 | 7.7 |
| 122.30 | 0.0011 | 1.4 | 1.3 | 1.4 | 1.3 | 1.4 | 1.2 |
| 124.79 | 0.0066 | 8.2 | 7.5 | 8.2 | 7.5 | 8.0 | 7.1 |
| Sum | 0.2247 | 224.0 | 184.2 | 233.4 | 243.7 | 236.9 | 321.7 |

Both edges move into the gap, so its shift is minus their sum. A band isn't parabolic over the whole sphere, so the sum is repeated with every mass halved and doubled, and the larger change is its error bar.

| T (K) | Shift of the gap (meV) | With the masses halved | Doubled | Error bar |
| --- | --- | --- | --- | --- |
| 0 | −408.2 | −340.7 | −471.5 | 67.5 |
| 300 | −477.1 | −448.0 | −476.7 | 29.1 |
| 600 | −558.6 | −592.0 | −465.2 | 93.4 |

Fröhlich's coupling constant, the sum of s e²k/2ħω averaged over directions, is 16.42 for holes and 10.30 for electrons with these masses. The carriers' calculation uses its own bands' thermally averaged masses and one effective phonon, so its constants differ.

### Thermal expansion

The expansion hasn't been calculated up to these temperatures, so the shifts are at a fixed lattice.

### Error bars and the sum

The sampling error is the standard error over the patterns. The error from the choice of levels is the difference from the wide groups' mean shifts, of −79.0 meV at 0 K, −156.5 meV at 300 K and −328.3 meV at 600 K. The error from the size is the difference between the two supercells' wide groups at 300 K, |−156.5 − (−424.2)| = 267.7 meV, or that difference's standard error of 50.0 meV if it is more. It includes the smaller supercell's sampling noise and its coarser sum over the electrons' wave vectors, and tests no direction in which the two are equally long. At another temperature it is multiplied by the ratio of the wide groups' shifts, capped at 2. The error from the amplitudes is the shift times |1/√r − 1| at 0 K, and times |1/r − 1| above.

| T (K) | Sampling (meV) | Choice of levels (meV) | Supercell's size, by the wider groups (meV) | Amplitudes (meV) | In quadrature (meV) | DFT's restoring work over the harmonic one |
| --- | --- | --- | --- | --- | --- | --- |
| 0 | 13.3 | 202.9 | 135.1 | 3.5 | 244.2 | 1.03 |
| 300 | 30.5 | 234.4 | 267.7 | 66.9 | 363.3 | 1.21 |
| 600 | 30.5 | 303.7 | 535.4 | 200.0 | 648.0 | 1.46 |

The parts add up as follows, and their bars in quadrature.

| T (K) | In the supercell (meV) | By longer polar waves (meV) | In all (meV) |
| --- | --- | --- | --- |
| 0 | −282 ± 244 | −408 ± 67 | −690 ± 253 |
| 300 | −391 ± 363 | −477 ± 29 | −868 ± 364 |
| 600 | −632 ± 648 | −559 ± 93 | −1191 ± 655 |

Between 300 and 600 K the slope is (−1191 − (−868))/300 = −1.077 meV/K. The patterns' own slopes in the supercell are −0.818, −0.780 and −0.813 meV/K, with a standard error of 0.012. The errors from the levels, the size and the amplitudes change between those temperatures by 0.231, 0.892 and 0.444 meV/K, and all four in quadrature give ±1.023 meV/K.

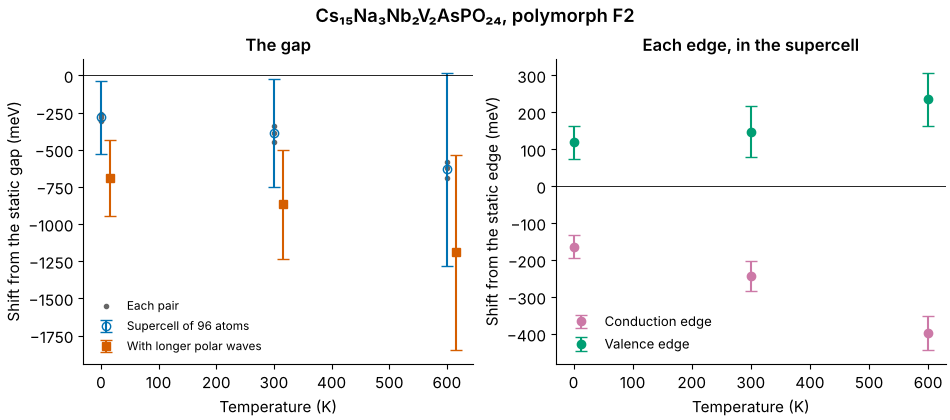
The gap's shift from its value with the atoms at rest, with its error bars (left), and each edge's shift in the main supercell, with its standard error (right). Points of one temperature are set a little apart.

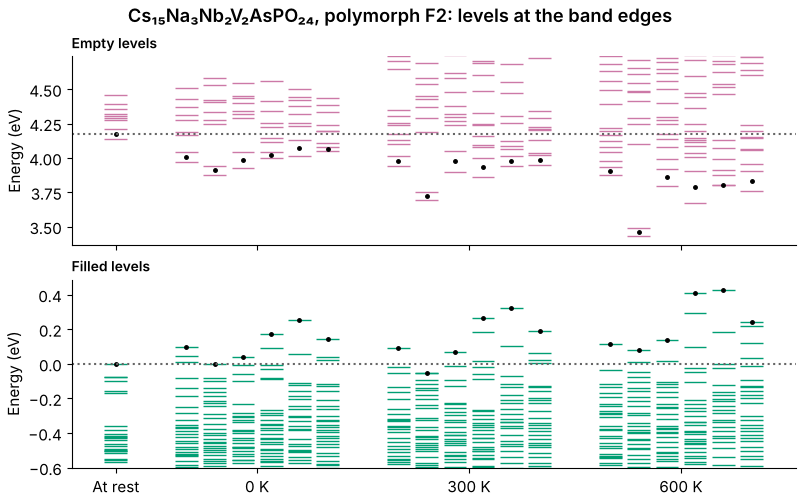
The levels at each band edge's wave vector in the main supercell, at rest and in each displaced arrangement that is used, measured from the highest filled level at rest. Black dots are the means that stand for the edges, and the dotted lines are those at rest.

### Limits

No bar covers the functional's error in the coupling. Self-trapping and spin–orbit coupling are left out. Each edge is followed at one wave vector, and another may pass it.

The valence edge lies among many close levels, so its outermost ones pick out whichever sites the displacements favour. Reversal doesn't cancel that, and it grows with the supercell. Its wider group moves by +42, +56 and +104 meV, which that edge's standard errors don't cover, and the error from the choice of levels is one-sided, towards a smaller shift.

At 600 K DFT's restoring work is over 1.25 times the harmonic one. The amplitudes' error is then one-sided, towards a smaller shift.

Fröhlich's coupling constant is 16.4 for holes and 10.3 for electrons, from the masses at the very edges and summed over all polar phonons (thermally averaged masses and one effective phonon, as used for mobility, give other values). The longer polar waves are taken only to lowest order, which no bar covers.

The longer polar waves' part is for a free electron and a free hole, and would be smaller for a bound pair. Its bar is from halving and doubling the masses.

Thermal expansion is left out.

### Wall time and hardware

Phonons by finite displacements in PET-MAD, supercells of 96 and 48 atoms: 126 s of wall time on 16 virtual x86-64 CPUs (AMD EPYC), loading included
